# Simulated properties of In2Ni3Si3, polymorph S26 (part 2 of 2)

The nominal charges in In2Ni3Si3 are In +3, Ni +2 and Si -4. A structure search gave the polymorphs and their orderings their names. Our DFT code, like VASP, is a plane-wave DFT code. These logs supplement a report on the compound, whose other calculations supply the inputs that aren't derived here.

S26, an ordered state, as partly relaxed in r²SCAN+rVV10 with no U, in fractional coordinates:
P1; a 3.748, b 4.743, c 55.093, α 92.2, β 90.8, γ 90.1
In 0.336 0.042 0.230
In 0.840 0.504 0.244
In 0.979 0.745 0.557
In 0.112 0.244 0.473
In 0.874 0.261 0.421
In 0.795 0.827 0.035
In 0.302 0.310 0.052
In 0.422 0.746 0.441
In 0.248 0.403 0.758
In 0.752 0.863 0.772
In 0.746 0.745 0.501
In 0.801 0.328 0.001
In 0.785 0.576 0.949
In 0.355 0.246 0.527
In 0.529 0.253 0.581
In 0.291 0.036 0.965
Si 0.354 0.583 0.319
Si 0.823 0.962 0.155
Si 0.326 0.430 0.179
Si 0.849 0.113 0.295
Si 0.346 0.822 0.275
Si 0.830 0.722 0.200
Si 0.818 0.419 0.128
Si 0.359 0.127 0.347
Si 0.863 0.606 0.370
Si 0.313 0.941 0.104
Si 0.809 0.655 0.082
Si 0.366 0.892 0.392
Si 0.266 0.945 0.847
Si 0.731 0.325 0.684
Si 0.239 0.792 0.706
Si 0.762 0.475 0.823
Si 0.258 0.182 0.802
Si 0.740 0.086 0.728
Si 0.724 0.796 0.657
Si 0.271 0.488 0.874
Si 0.775 0.963 0.898
Si 0.042 0.273 0.634
Si 0.035 0.761 0.608
Si 0.279 0.249 0.919
Ni 0.849 0.620 0.291
Ni 0.326 0.923 0.183
Ni 0.856 0.356 0.333
Ni 0.856 0.856 0.332
Ni 0.830 0.241 0.198
Ni 0.346 0.303 0.276
Ni 0.313 0.454 0.101
Ni 0.863 0.093 0.373
Ni 0.320 0.188 0.141
Ni 0.321 0.689 0.142
Ni 0.366 0.408 0.387
Ni 0.810 0.139 0.087
Ni 0.762 0.981 0.819
Ni 0.236 0.287 0.711
Ni 0.768 0.717 0.860
Ni 0.768 0.218 0.860
Ni 0.742 0.605 0.726
Ni 0.258 0.664 0.804
Ni 0.537 0.019 0.623
Ni 0.775 0.451 0.901
Ni 0.227 0.547 0.669
Ni 0.227 0.048 0.670
Ni 0.278 0.766 0.915
Ni 0.538 0.523 0.623
In has 0 to 6 Si at 2.71–3.48 Å (uncounted ones from 3.42); Ni has 5 or 6 Si at 2.28–2.66 Å; Si–Si contacts of 2.56–2.58 Å; Ni–Ni contacts of 2.35 Å.
By those neighbours, the In polyhedra share corners, edges and faces with one another and form isolated groups, chains and sheets; the Ni polyhedra share corners, edges and faces with one another and form sheets. All the bonds between cations and anions together form isolated groups and sheets.

A calculation below may use another cell or other axes, or relax the structure again.

## The vibrations under pressure: polymorph S26 of In2Ni3Si3

The modes are from r²SCAN+rVV10, in our DFT code. The log of the vibrations tells of the occupations.

Pressure shortens bonds and usually raises their frequencies, and a mode that falls instead may point to a coming distortion. The elastic constants and the atoms' shifts under strain, from strained cells, gave the cell and the atoms for a small pressure of each sign. Each of those cells then had its force constants calculated as the relaxed one had, by displacements of 0.015 Å in r²SCAN+rVV10, in our DFT code.

The relaxed cell was strained in each of the six ways, in both senses, with the atoms held at their fractional places. The stress in GPa, positive in tension, and the forces in eV/Å are from r²SCAN+rVV10 on a mesh of 11×8×1 k-points. Shears are engineering strains, and tensors are listed as xx, yy, zz, yz, xz and xy. Our DFT code returned:

```
strain xx +1%
stress 2.2633 0.9124 0.9410 0.0485 -0.0057 0.0023
Si1 0.00043 -0.02171 0.02978
Si2 -0.00091 0.03776 -0.03909
Si3 0.00199 -0.02411 0.04759
Si4 -0.00157 0.01781 -0.05799
Si5 0.00287 -0.04706 0.05470
Si6 -0.00265 0.05832 -0.05069
Si7 0.00201 -0.03363 0.03434
Si8 -0.00342 0.01702 -0.03848
Si9 0.00269 -0.03304 0.06068
Si10 -0.00348 0.02255 -0.07130
Si11 0.00347 -0.03485 0.07204
Si12 -0.00099 0.04191 -0.06066
Si13 0.00244 -0.01908 0.04530
Si14 -0.01101 0.01152 -0.04066
Si15 0.00783 -0.02416 0.03973
Si16 -0.00370 0.01930 -0.05839
Si17 0.00509 -0.05324 0.06859
Si18 -0.00205 0.05671 -0.04647
Si19 0.00079 0.01296 0.06484
Si20 -0.00215 0.01001 -0.05592
Si21 0.00332 -0.01385 0.07002
Si22 -0.00838 -0.00444 -0.06428
Si23 0.00917 0.00186 0.13174
Si24 -0.00413 0.04442 -0.06151
Ni1 -0.00263 -0.00125 -0.02726
Ni2 0.00258 0.00184 0.01028
Ni3 0.00072 -0.00406 -0.00085
Ni4 0.00069 0.00344 0.00661
Ni5 -0.00303 -0.03722 -0.04760
Ni6 0.00329 0.03245 0.05174
Ni7 -0.00260 -0.02747 -0.02414
Ni8 0.00245 0.01199 0.03191
Ni9 0.00015 -0.00938 0.01090
Ni10 0.00002 0.01119 0.00540
Ni11 -0.00590 -0.02808 -0.04052
Ni12 0.00310 0.02925 0.04848
Ni13 -0.00338 0.00138 -0.02546
Ni14 0.00293 0.00182 0.01790
Ni15 -0.00014 -0.01400 0.00882
Ni16 0.00016 0.00621 -0.00586
Ni17 -0.00193 -0.03393 -0.05237
Ni18 0.00345 0.03423 0.04173
Ni19 0.00731 0.05174 0.00677
Ni20 0.00167 0.02237 0.00560
Ni21 0.00099 0.00535 -0.00671
Ni22 -0.00341 -0.01246 -0.02482
Ni23 -0.00226 -0.02781 -0.04351
Ni24 0.00389 -0.04836 0.00299
In1 -0.00006 0.03603 -0.03518
In2 -0.00003 -0.03495 0.04155
In3 -0.00183 -0.01440 -0.02375
In4 0.00081 0.00474 0.00644
In5 -0.00262 0.03738 -0.04831
In6 0.00056 0.01034 0.01125
In7 0.00162 0.00641 0.03983
In8 -0.00077 -0.01948 0.00988
In9 -0.00296 0.02724 -0.04476
In10 0.00257 -0.02976 0.05212
In11 0.00115 -0.01015 0.00220
In12 -0.00035 -0.01458 -0.01209
In13 -0.00123 0.02013 -0.04730
In14 -0.00549 0.00971 -0.01374
In15 0.00231 -0.01533 0.02183
In16 0.00052 -0.02557 0.01605

strain xx -1%
stress -2.6088 -1.0984 -0.6130 0.0201 0.0094 0.0007
Si1 -0.00465 0.02386 -0.03461
Si2 0.00368 -0.01133 0.02286
Si3 -0.00469 0.01073 -0.07086
Si4 0.00620 -0.01816 0.05650
Si5 -0.00391 0.06606 -0.03169
Si6 0.00371 -0.05123 0.04028
Si7 -0.00136 0.02165 -0.00282
Si8 0.00014 -0.03011 0.00760
Si9 -0.00485 0.03644 -0.06170
Si10 0.00373 -0.04042 0.05194
Si11 -0.00303 0.05506 -0.02251
Si12 0.00576 -0.05494 0.04688
Si13 -0.00210 0.02720 -0.01103
Si14 0.00458 -0.02702 0.00365
Si15 -0.00499 0.01140 -0.07349
Si16 0.00299 -0.01874 0.05900
Si17 -0.00168 0.06477 -0.02388
Si18 0.00318 -0.04819 0.05126
Si19 0.00057 0.01125 -0.04682
Si20 0.00128 -0.04063 -0.02166
Si21 -0.00396 0.04590 -0.05169
Si22 -0.01610 0.01403 0.04896
Si23 -0.00484 -0.00876 -0.03199
Si24 0.00324 -0.05087 0.03153
Ni1 0.00300 0.00405 0.04207
Ni2 -0.00308 -0.00673 -0.05840
Ni3 0.00047 -0.01624 0.00391
Ni4 0.00082 0.01433 0.00317
Ni5 0.00255 0.03646 0.06624
Ni6 -0.00172 -0.04134 -0.05999
Ni7 0.00108 0.00122 0.01343
Ni8 -0.00034 -0.01257 -0.01984
Ni9 -0.00027 -0.00121 0.00300
Ni10 0.00001 0.00305 0.00405
Ni11 0.00148 0.02808 0.07929
Ni12 -0.00363 -0.02012 -0.07579
Ni13 0.00228 0.00701 0.03957
Ni14 -0.00293 -0.01106 -0.04504
Ni15 -0.00018 -0.01955 0.01176
Ni16 0.00056 0.01554 -0.00015
Ni17 0.00510 0.04080 0.04950
Ni18 -0.00225 -0.04207 -0.06926
Ni19 0.00736 -0.01375 -0.03454
Ni20 -0.00164 -0.00100 -0.02906
Ni21 -0.00844 0.00719 0.01421
Ni22 0.01140 0.01273 0.03502
Ni23 0.00475 0.02545 0.08961
Ni24 0.00593 -0.00215 -0.03360
In1 0.00342 -0.01514 0.04928
In2 -0.00361 0.01466 -0.04408
In3 0.00019 0.00008 -0.02193
In4 0.00227 -0.01014 0.02120
In5 0.00171 0.00219 0.03456
In6 -0.00188 -0.02473 -0.03358
In7 -0.00013 0.01413 -0.00905
In8 -0.00094 0.00131 -0.00683
In9 0.00107 -0.02300 0.04284
In10 -0.00098 0.01788 -0.03544
In11 0.00068 0.00385 0.00141
In12 0.00114 0.02542 0.03363
In13 0.00127 -0.00644 0.01231
In14 -0.00812 -0.00260 -0.01860
In15 -0.00023 0.02168 0.01386
In16 -0.00106 -0.01523 -0.00446

strain yy +1%
stress 0.9001 2.3459 0.9565 -0.0200 0.0079 0.0029
Si1 -0.00192 0.00517 -0.00704
Si2 0.00137 0.00263 -0.00586
Si3 -0.00115 0.01551 -0.00239
Si4 0.00197 -0.02215 -0.01010
Si5 0.00005 0.06321 0.03051
Si6 0.00034 -0.05069 -0.02308
Si7 0.00033 0.00312 0.01096
Si8 -0.00151 -0.00846 -0.00758
Si9 -0.00054 0.03644 0.00870
Si10 -0.00007 -0.04341 -0.01857
Si11 0.00072 0.05480 0.05609
Si12 0.00209 -0.05119 -0.04262
Si13 0.00001 0.01108 0.01205
Si14 0.00106 -0.01121 -0.02548
Si15 0.00278 0.00841 -0.01344
Si16 -0.00076 -0.02139 -0.00827
Si17 0.00220 0.05767 0.03994
Si18 0.00160 -0.05505 -0.01083
Si19 -0.02316 0.01177 -0.00237
Si20 -0.00052 -0.01927 -0.03070
Si21 0.00031 0.04439 0.02022
Si22 0.00731 0.00004 -0.01340
Si23 0.00413 -0.00459 0.07381
Si24 -0.00093 -0.04781 -0.04345
Ni1 -0.00020 0.03935 0.00647
Ni2 -0.00005 -0.03787 -0.02186
Ni3 0.00050 -0.00865 -0.00196
Ni4 0.00086 0.01017 0.00545
Ni5 -0.00137 0.07846 -0.03604
Ni6 0.00177 -0.08359 0.04093
Ni7 -0.00071 0.03433 -0.00334
Ni8 0.00134 -0.05240 0.00602
Ni9 -0.00011 -0.00770 0.01008
Ni10 0.00004 0.00725 0.00639
Ni11 -0.00220 0.06680 -0.02155
Ni12 0.00102 -0.05636 0.04473
Ni13 -0.00070 0.04177 0.00308
Ni14 0.00020 -0.03724 -0.01365
Ni15 -0.00007 -0.01597 0.00731
Ni16 0.00038 0.01243 -0.00292
Ni17 0.00110 0.08677 -0.04862
Ni18 0.00184 -0.08256 0.03172
Ni19 0.01086 0.00172 0.00054
Ni20 0.00011 -0.03654 -0.01788
Ni21 -0.01291 0.01694 0.03325
Ni22 -0.00079 -0.01756 0.01625
Ni23 -0.00001 0.06979 -0.02506
Ni24 0.01148 -0.00023 -0.00261
In1 0.00187 0.02580 0.02028
In2 -0.00206 -0.02616 -0.01464
In3 -0.00360 -0.01198 -0.01481
In4 0.00006 0.01341 0.00533
In5 -0.00106 0.03335 -0.00069
In6 -0.00064 -0.01601 -0.01919
In7 0.00086 0.00373 0.01398
In8 -0.00002 -0.01757 -0.01369
In9 -0.00135 0.02177 0.01450
In10 0.00120 -0.02436 -0.00848
In11 0.00059 -0.01002 0.00180
In12 0.00074 0.01594 0.03485
In13 -0.00021 0.02216 -0.01676
In14 -0.00633 0.00690 -0.01952
In15 0.00260 -0.00818 0.03494
In16 -0.00073 -0.03692 -0.02174

strain yy -1%
stress -1.1113 -2.7522 -0.5854 0.0905 -0.0022 0.0002
Si1 -0.00216 -0.00366 0.00064
Si2 0.00127 0.02247 -0.01045
Si3 -0.00105 -0.03351 -0.01735
Si4 0.00216 0.02686 0.00503
Si5 -0.00051 -0.05568 -0.00145
Si6 0.00015 0.06827 0.00784
Si7 0.00042 -0.01393 0.01897
Si8 -0.00190 -0.00393 -0.02176
Si9 -0.00108 -0.04114 -0.00537
Si10 -0.00019 0.03215 -0.00559
Si11 0.00027 -0.04434 -0.00131
Si12 0.00192 0.04753 0.02077
Si13 0.00042 -0.00219 0.02336
Si14 -0.00773 -0.00351 -0.01088
Si15 0.00088 -0.02616 -0.01565
Si16 -0.00041 0.02643 0.00769
Si17 0.00171 -0.05695 0.00999
Si18 -0.00076 0.07574 0.01256
Si19 0.02524 0.01245 0.02733
Si20 -0.00042 -0.01187 -0.04709
Si21 -0.00044 -0.01864 0.00138
Si22 -0.03288 0.01042 -0.00557
Si23 0.00003 -0.00409 0.03351
Si24 -0.00052 0.05044 0.00963
Ni1 0.00032 -0.03826 0.00392
Ni2 -0.00034 0.03498 -0.02140
Ni3 0.00075 -0.01098 0.00538
Ni4 0.00068 0.00739 0.00545
Ni5 0.00052 -0.08696 0.04992
Ni6 0.00015 0.08297 -0.04448
Ni7 -0.00086 -0.06598 -0.01022
Ni8 0.00089 0.05625 0.01061
Ni9 0.00000 -0.00347 0.00372
Ni10 -0.00003 0.00745 0.00411
Ni11 -0.00246 -0.07366 0.05393
Ni12 -0.00105 0.07111 -0.06506
Ni13 -0.00072 -0.03473 0.00510
Ni14 0.00023 0.02991 -0.01007
Ni15 -0.00009 -0.01688 0.01340
Ni16 0.00024 0.00889 -0.00329
Ni17 0.00165 -0.08943 0.04071
Ni18 -0.00019 0.08245 -0.05531
Ni19 0.00431 0.04262 -0.03116
Ni20 -0.00016 0.06168 -0.00258
Ni21 0.00599 -0.00434 -0.02590
Ni22 0.00822 0.01653 -0.00783
Ni23 0.00201 -0.07767 0.06463
Ni24 -0.00196 -0.05440 -0.03046
In1 0.00130 -0.00441 -0.01079
In2 -0.00137 0.00569 0.01743
In3 0.00174 -0.00429 -0.02885
In4 0.00272 -0.01821 0.02017
In5 0.00005 0.00697 -0.01940
In6 -0.00048 0.00148 0.00019
In7 0.00072 0.01731 0.01804
In8 -0.00171 -0.00073 0.01782
In9 -0.00077 -0.01749 -0.02117
In10 0.00055 0.01248 0.02948
In11 0.00147 0.00345 0.00172
In12 -0.00011 -0.00477 -0.01649
In13 0.00013 -0.00794 -0.02138
In14 -0.00709 0.00128 -0.01320
In15 -0.00002 0.01373 0.00176
In16 0.00033 -0.00318 0.03535

strain zz +1%
stress 0.6626 0.6957 2.1250 0.0110 0.0345 0.0015
Si1 -0.00415 0.00975 -0.00368
Si2 0.00308 0.00523 -0.00663
Si3 -0.00434 -0.03296 -0.08681
Si4 0.00606 0.02631 0.07385
Si5 -0.00281 -0.00209 0.02762
Si6 0.00211 0.01597 -0.02037
Si7 -0.00142 -0.00533 -0.00161
Si8 0.00039 -0.00704 0.00440
Si9 -0.00455 -0.02817 -0.06536
Si10 0.00326 0.02362 0.05390
Si11 -0.00132 -0.00346 0.05443
Si12 0.00394 0.00784 -0.02801
Si13 -0.00167 0.01213 0.02276
Si14 -0.00040 -0.01331 -0.00776
Si15 -0.00479 -0.02829 -0.07558
Si16 0.00283 0.02491 0.07660
Si17 -0.00087 -0.00253 0.03510
Si18 0.00091 0.02279 -0.01651
Si19 -0.03802 0.00156 -0.06829
Si20 0.00146 -0.01588 -0.02584
Si21 -0.00394 -0.01412 -0.05694
Si22 0.02485 0.01574 0.06106
Si23 -0.00182 -0.00761 0.09011
Si24 0.00174 0.00534 -0.03514
Ni1 0.00343 0.00726 0.05029
Ni2 -0.00363 -0.01099 -0.06628
Ni3 0.00054 -0.01622 -0.00097
Ni4 0.00042 0.01349 -0.00338
Ni5 0.00162 -0.00386 0.01629
Ni6 -0.00053 -0.00042 -0.00996
Ni7 0.00245 -0.00601 0.06950
Ni8 -0.00249 -0.00033 -0.06683
Ni9 -0.00012 0.00327 0.00696
Ni10 0.00011 0.00001 0.00964
Ni11 -0.00127 -0.00529 -0.02538
Ni12 -0.00173 0.00779 0.02094
Ni13 0.00262 0.00839 0.04897
Ni14 -0.00639 -0.01167 -0.04501
Ni15 -0.00020 -0.02104 0.00560
Ni16 0.00022 0.01517 -0.00788
Ni17 0.00368 -0.00440 -0.00755
Ni18 -0.00124 -0.00151 -0.02025
Ni19 0.03451 0.00216 0.00062
Ni20 -0.00312 0.00638 -0.07642
Ni21 -0.02398 0.01132 0.05063
Ni22 -0.01792 0.01604 0.05935
Ni23 0.00255 -0.00307 -0.02016
Ni24 0.02744 -0.01658 -0.01511
In1 0.00211 -0.00609 -0.00473
In2 -0.00221 0.00587 0.01143
In3 0.00415 -0.00564 0.01281
In4 0.00247 -0.02649 -0.00171
In5 0.00046 -0.00650 -0.06513
In6 -0.00046 -0.02228 0.03607
In7 0.00177 0.02101 0.08565
In8 -0.00319 0.01756 -0.03471
In9 0.00073 -0.01928 -0.01553
In10 -0.00010 0.01126 0.02236
In11 0.00131 0.01415 0.00869
In12 0.00052 -0.00597 -0.00079
In13 -0.00048 -0.01291 -0.08307
In14 -0.00682 -0.00479 0.00080
In15 0.00398 0.02527 0.09333
In16 -0.00175 0.01456 -0.04038

strain zz -1%
stress -0.8960 -0.8514 -1.9122 0.0507 -0.0290 0.0012
Si1 0.00012 -0.00881 0.00810
Si2 -0.00059 0.02079 -0.02018
Si3 0.00282 0.01954 0.08043
Si4 -0.00246 -0.02701 -0.09311
Si5 0.00242 0.01588 0.00424
Si6 -0.00194 -0.00400 0.00108
Si7 0.00231 -0.00540 0.04021
Si8 -0.00389 -0.00526 -0.04437
Si9 0.00332 0.02989 0.08097
Si10 -0.00399 -0.04124 -0.09024
Si11 0.00245 0.02013 0.00558
Si12 0.00038 -0.01696 0.00480
Si13 0.00217 -0.00503 0.02387
Si14 -0.00758 -0.00108 -0.03897
Si15 0.00956 0.01611 0.06014
Si16 -0.00449 -0.02390 -0.09309
Si17 0.00497 0.00848 0.01991
Si18 -0.00012 -0.01098 0.01327
Si19 0.04355 0.02210 0.10315
Si20 -0.00249 -0.01383 -0.06219
Si21 0.00435 0.04482 0.09374
Si22 -0.05356 -0.00562 -0.08931
Si23 0.00786 -0.00104 0.02189
Si24 -0.00331 -0.00746 -0.00124
Ni1 -0.00334 -0.00317 -0.03949
Ni2 0.00337 0.00554 0.02303
Ni3 0.00071 -0.00295 0.00302
Ni4 0.00116 0.00405 0.01500
Ni5 -0.00260 0.00229 -0.00429
Ni6 0.00264 -0.00788 0.00847
Ni7 -0.00438 -0.02102 -0.08784
Ni8 0.00506 -0.00144 0.08684
Ni9 0.00006 -0.01488 0.00717
Ni10 -0.00001 0.01511 0.00105
Ni11 -0.00305 0.00622 0.06240
Ni12 0.00166 0.00084 -0.04174
Ni13 -0.00428 0.00096 -0.03963
Ni14 0.00692 0.00189 0.01845
Ni15 -0.00008 -0.01170 0.01480
Ni16 0.00049 0.00503 0.00017
Ni17 -0.00071 0.01083 -0.00220
Ni18 0.00304 -0.00543 -0.00032
Ni19 -0.02123 0.03994 -0.03419
Ni20 0.00319 0.01528 0.05881
Ni21 0.01646 -0.00031 -0.04260
Ni22 0.02631 -0.01785 -0.05357
Ni23 -0.00065 0.00218 0.05877
Ni24 -0.01761 -0.03585 -0.01982
In1 0.00075 0.03049 0.01643
In2 -0.00089 -0.02935 -0.01150
In3 -0.00635 -0.00896 -0.06394
In4 0.00039 0.02223 0.03037
In5 -0.00157 0.05072 0.05480
In6 -0.00074 0.01259 -0.06350
In7 0.00002 -0.00180 -0.06053
In8 0.00152 -0.03934 0.04504
In9 -0.00348 0.02684 0.00911
In10 0.00204 -0.02619 -0.00416
In11 0.00036 -0.02095 -0.00687
In12 0.00013 0.01329 0.02145
In13 0.00016 0.02942 0.05179
In14 -0.00685 0.01397 -0.03464
In15 -0.00193 -0.02254 -0.06479
In16 0.00147 -0.05826 0.05995

strain yz +2%
stress -0.0989 -0.1901 0.0901 1.1904 -0.0054 -0.0006
Si1 -0.00041 0.07038 0.02709
Si2 -0.00004 -0.05709 -0.04057
Si3 -0.00082 0.00002 -0.03227
Si4 0.00140 -0.00529 0.02188
Si5 0.00143 0.05352 0.01153
Si6 -0.00169 -0.04095 -0.00901
Si7 0.00204 0.05987 0.03974
Si8 -0.00289 -0.06970 -0.03499
Si9 -0.00008 0.00372 -0.03154
Si10 -0.00096 -0.01281 0.01566
Si11 0.00214 0.08792 0.03110
Si12 -0.00041 -0.07426 -0.00438
Si13 0.00179 0.07662 0.05010
Si14 -0.00163 -0.06243 -0.04890
Si15 0.00359 0.00699 -0.03015
Si16 -0.00112 -0.00894 0.02241
Si17 0.00390 0.04875 0.02989
Si18 -0.00436 -0.05124 0.01349
Si19 0.01378 0.03945 0.02473
Si20 -0.00159 -0.07945 -0.05703
Si21 0.00027 0.01984 -0.02887
Si22 -0.01732 -0.00963 -0.00845
Si23 0.00428 0.06792 0.06790
Si24 -0.00208 -0.06849 -0.01560
Ni1 0.00101 -0.03176 0.04697
Ni2 -0.00127 0.03394 -0.06288
Ni3 0.00052 -0.01072 -0.00574
Ni4 0.00081 0.00423 0.01222
Ni5 0.00044 -0.05651 0.01607
Ni6 0.00040 0.05257 -0.01385
Ni7 0.00038 -0.03208 0.03244
Ni8 -0.00044 0.03067 -0.02100
Ni9 0.00034 -0.00451 0.01796
Ni10 -0.00031 0.01045 -0.00390
Ni11 -0.00167 -0.07328 0.02619
Ni12 -0.00076 0.07694 -0.02007
Ni13 0.00057 -0.03313 0.04160
Ni14 -0.00203 0.02607 -0.04968
Ni15 -0.00044 -0.01775 0.00258
Ni16 0.00040 0.00745 0.00078
Ni17 0.00248 -0.05424 -0.00708
Ni18 0.00000 0.05037 -0.02792
Ni19 -0.01262 0.04880 -0.04337
Ni20 -0.00143 0.03837 -0.05022
Ni21 -0.01384 0.03454 0.00663
Ni22 0.01370 0.02109 0.04255
Ni23 0.00210 -0.07031 0.04800
Ni24 0.01510 -0.00840 -0.01460
In1 -0.00059 0.04107 -0.04813
In2 0.00059 -0.04175 0.05688
In3 -0.00141 -0.02015 -0.02540
In4 0.00212 0.01710 0.02139
In5 -0.00341 0.02971 -0.05166
In6 -0.00200 -0.03454 -0.07289
In7 0.00143 0.02554 0.02626
In8 -0.00147 -0.04519 0.04427
In9 -0.00278 0.03223 -0.06611
In10 0.00380 -0.03528 0.06290
In11 0.00048 -0.01377 -0.01063
In12 0.00082 0.03007 0.01237
In13 -0.00131 0.02360 -0.04835
In14 -0.00424 -0.00102 -0.01500
In15 0.00406 0.03119 0.05153
In16 0.00126 -0.07629 0.07514

strain yz -2%
stress -0.1568 0.0294 0.1700 -1.1326 0.0031 0.0040
Si1 -0.00304 -0.06823 -0.03167
Si2 0.00200 0.08151 0.02150
Si3 -0.00044 -0.01664 0.03054
Si4 0.00180 0.00712 -0.04729
Si5 -0.00167 -0.03708 0.01719
Si6 0.00165 0.04857 -0.00889
Si7 -0.00071 -0.06902 -0.00600
Si8 -0.00099 0.05623 0.00340
Si9 -0.00087 -0.00418 0.05187
Si10 0.00001 -0.00243 -0.05471
Si11 -0.00099 -0.07156 0.02285
Si12 0.00440 0.06334 -0.01738
Si13 -0.00069 -0.06832 -0.00994
Si14 -0.00641 0.04679 0.00577
Si15 0.00205 -0.02301 0.01863
Si16 -0.00068 0.01267 -0.04425
Si17 0.00065 -0.03937 0.02183
Si18 0.00487 0.05953 -0.01665
Si19 -0.00048 -0.01421 0.01199
Si20 -0.00001 0.04808 -0.02695
Si21 0.00029 0.00896 0.06515
Si22 -0.01787 0.02068 -0.02407
Si23 -0.00089 -0.07586 0.03979
Si24 0.00060 0.06354 -0.02081
Ni1 -0.00174 0.03574 -0.04437
Ni2 0.00168 -0.03883 0.02815
Ni3 0.00085 -0.00902 0.00836
Ni4 0.00068 0.01279 0.00022
Ni5 -0.00175 0.05464 -0.00425
Ni6 0.00210 -0.05956 0.01511
Ni7 -0.00296 0.00370 -0.05622
Ni8 0.00351 -0.03102 0.04420
Ni9 -0.00046 -0.00628 -0.00516
Ni10 0.00040 0.00592 0.01348
Ni11 -0.00346 0.07333 0.01044
Ni12 0.00124 -0.06983 -0.00504
Ni13 -0.00293 0.04223 -0.04165
Ni14 0.00315 -0.03771 0.03244
Ni15 -0.00012 -0.01549 0.01631
Ni16 0.00061 0.01365 -0.00448
Ni17 -0.00016 0.05948 -0.00209
Ni18 0.00243 -0.05701 0.01103
Ni19 0.02289 -0.00607 0.01412
Ni20 0.00239 -0.01692 0.04033
Ni21 0.01039 -0.01939 -0.00809
Ni22 -0.00148 -0.01917 -0.04268
Ni23 -0.00058 0.06943 -0.00163
Ni24 -0.01017 -0.04496 -0.01160
In1 0.00319 -0.02106 0.05471
In2 -0.00339 0.02297 -0.05232
In3 0.00045 0.00485 -0.01896
In4 0.00119 -0.02130 0.00674
In5 0.00204 0.01097 0.03827
In6 0.00108 0.02081 0.05382
In7 0.00025 -0.00652 0.00049
In8 -0.00008 0.02598 -0.03609
In9 -0.00007 -0.02710 0.05300
In10 -0.00186 0.02273 -0.04155
In11 0.00156 0.00484 0.01422
In12 -0.00017 -0.01501 0.00609
In13 0.00089 -0.00826 0.01663
In14 -0.01005 0.01085 -0.01744
In15 -0.00251 -0.02678 -0.02860
In16 -0.00163 0.03534 -0.05783

strain xz +2%
stress -0.1890 -0.0573 0.2273 0.0328 1.2250 -0.0564
Si1 0.08760 0.00206 0.00091
Si2 -0.08769 0.01080 -0.01187
Si3 0.10631 -0.00699 -0.01870
Si4 -0.10824 0.00031 0.00551
Si5 0.12028 0.01086 0.00991
Si6 -0.12042 0.00235 -0.00341
Si7 0.07316 -0.00418 0.01936
Si8 -0.07576 -0.00607 -0.01580
Si9 0.12076 0.00019 -0.00616
Si10 -0.11989 -0.00867 -0.00244
Si11 0.11768 0.01247 0.02059
Si12 -0.12853 -0.00913 -0.00286
Si13 0.08642 0.00523 0.02161
Si14 -0.05678 -0.00478 -0.02144
Si15 0.10999 -0.00656 -0.03448
Si16 -0.10773 0.00070 0.00801
Si17 0.12333 0.00687 0.01894
Si18 -0.11678 -0.00199 0.00424
Si19 0.13214 0.01014 -0.04576
Si20 -0.07544 -0.01542 -0.04425
Si21 0.12241 0.01533 0.00230
Si22 -0.14272 0.01941 0.02163
Si23 0.16106 -0.00507 0.04325
Si24 -0.12607 -0.00584 -0.00984
Ni1 -0.13329 0.00023 0.00935
Ni2 0.13430 -0.00119 -0.02492
Ni3 -0.00739 -0.01143 0.00154
Ni4 -0.00359 0.00917 0.00398
Ni5 -0.09525 0.00071 0.01015
Ni6 0.09640 -0.00503 -0.00516
Ni7 -0.10199 -0.01426 -0.00587
Ni8 0.10292 0.00106 0.00360
Ni9 0.00768 -0.00496 0.00614
Ni10 0.00315 0.00707 0.00571
Ni11 -0.13900 0.00193 0.01437
Ni12 0.12896 0.00432 -0.01365
Ni13 -0.13263 0.00375 0.00662
Ni14 0.12574 -0.00572 -0.02392
Ni15 -0.00523 -0.01721 0.01082
Ni16 -0.00336 0.01074 -0.00330
Ni17 -0.09479 0.00807 -0.00174
Ni18 0.09438 -0.00496 -0.01408
Ni19 0.05886 0.00550 0.04921
Ni20 0.10504 0.01174 -0.01104
Ni21 -0.04778 -0.00943 -0.02431
Ni22 -0.07226 0.01185 -0.03083
Ni23 -0.14351 -0.00083 0.02125
Ni24 0.05089 -0.01746 0.02762
In1 -0.04639 0.00760 0.01194
In2 0.04666 -0.00714 -0.00627
In3 0.02645 -0.00469 -0.02092
In4 -0.00483 -0.00717 0.01925
In5 -0.05724 0.01728 -0.00476
In6 0.02853 -0.00811 -0.00942
In7 0.03286 0.01071 0.01497
In8 -0.01196 -0.01099 -0.00333
In9 -0.04315 0.00105 0.00499
In10 0.04675 -0.00339 0.00148
In11 0.00416 -0.00103 -0.00120
In12 -0.01775 0.00799 0.01459
In13 -0.04666 0.00600 -0.01491
In14 -0.01206 0.00451 -0.00876
In15 0.00789 0.00356 0.03144
In16 0.02336 -0.02183 0.00013

strain xz -2%
stress -0.1598 -0.0740 0.0972 0.0420 -1.2028 0.0616
Si1 -0.09082 -0.00108 0.00550
Si2 0.08918 0.01372 -0.01812
Si3 -0.10789 -0.00771 -0.00379
Si4 0.11174 0.00094 -0.00842
Si5 -0.11999 0.00616 0.01759
Si6 0.11994 0.00636 -0.01051
Si7 -0.07152 -0.00664 0.02502
Si8 0.07115 -0.00499 -0.02660
Si9 -0.12163 0.00027 0.00645
Si10 0.11912 -0.00742 -0.01677
Si11 -0.11599 0.00847 0.02710
Si12 0.13244 -0.00205 -0.01302
Si13 -0.08519 0.00297 0.02690
Si14 0.04761 -0.01184 -0.02472
Si15 -0.10721 -0.00608 0.00289
Si16 0.10643 0.00100 -0.00720
Si17 -0.11991 0.00206 0.02804
Si18 0.11729 0.01248 -0.00295
Si19 -0.13105 0.01481 0.08040
Si20 0.07336 -0.01427 -0.05034
Si21 -0.12202 0.01451 0.01661
Si22 0.11575 -0.01170 -0.04735
Si23 -0.15390 0.00188 0.06074
Si24 0.12396 -0.00112 -0.01825
Ni1 0.13304 0.00075 -0.00195
Ni2 -0.13411 -0.00107 -0.01435
Ni3 0.00861 -0.00768 0.00220
Ni4 0.00533 0.00685 0.00564
Ni5 0.09360 -0.00162 0.00197
Ni6 -0.09342 -0.00403 0.00406
Ni7 0.09980 -0.01554 -0.01732
Ni8 -0.09983 0.00005 0.01901
Ni9 -0.00780 -0.00557 0.00613
Ni10 -0.00302 0.00800 0.00556
Ni11 0.13440 -0.00237 0.01579
Ni12 -0.12812 0.00519 -0.00646
Ni13 0.13000 0.00267 -0.00139
Ni14 -0.12403 -0.00050 0.00163
Ni15 0.00500 -0.01546 0.01158
Ni16 0.00400 0.00917 -0.00292
Ni17 0.09797 -0.00224 -0.00720
Ni18 -0.09210 -0.00315 -0.00495
Ni19 -0.03979 0.03801 -0.08893
Ni20 -0.10433 0.01204 0.00154
Ni21 0.03774 0.02444 0.03865
Ni22 0.07591 -0.01222 0.04862
Ni23 0.14431 -0.00159 0.01409
Ni24 -0.03763 -0.03819 -0.07170
In1 0.04969 0.01183 0.00851
In2 -0.05030 -0.01088 -0.00242
In3 -0.02718 -0.01223 -0.02738
In4 0.00772 -0.00025 0.01362
In5 0.05688 0.02086 -0.00340
In6 -0.02985 -0.00744 -0.01062
In7 -0.03140 0.01018 0.01252
In8 0.01139 -0.00917 0.00698
In9 0.04071 -0.00012 -0.00373
In10 -0.04562 -0.00509 0.00787
In11 -0.00238 -0.00742 0.00293
In12 0.01858 0.00834 0.01248
In13 0.04688 0.00839 -0.01428
In14 -0.00242 0.00751 -0.02198
In15 -0.00518 0.00329 0.00315
In16 -0.02386 -0.02443 0.00724

strain xy +2%
stress -0.1990 -0.0882 0.1696 0.0248 -0.0579 1.6000
Si1 -0.01745 0.00234 -0.00532
Si2 0.01497 0.01188 -0.00537
Si3 -0.01758 -0.00932 -0.01263
Si4 0.01780 0.00182 -0.00006
Si5 -0.07297 0.00688 0.01308
Si6 0.07227 0.00593 -0.00605
Si7 -0.01931 -0.00481 0.01197
Si8 0.01758 -0.00762 -0.01239
Si9 -0.04028 -0.00092 -0.00011
Si10 0.03992 -0.00652 -0.00941
Si11 -0.05219 0.00895 0.02551
Si12 0.05408 -0.00422 -0.00763
Si13 -0.01402 0.00473 0.01498
Si14 0.01012 -0.00915 -0.01647
Si15 -0.01579 -0.00852 -0.01814
Si16 0.01471 0.00249 0.00141
Si17 -0.06780 0.00255 0.02403
Si18 0.07909 0.00627 -0.00127
Si19 0.00172 -0.02261 0.01472
Si20 0.02096 -0.01467 -0.03649
Si21 -0.03806 0.01366 0.00913
Si22 -0.03441 0.03322 -0.00735
Si23 -0.00285 0.01353 0.05155
Si24 0.05255 -0.00263 -0.01408
Ni1 -0.04228 0.00120 0.01188
Ni2 0.04441 -0.00231 -0.02944
Ni3 -0.00001 -0.00945 0.00076
Ni4 -0.00311 0.00863 0.00586
Ni5 -0.06391 -0.00149 0.01165
Ni6 0.06411 -0.00333 -0.00565
Ni7 -0.07132 -0.01346 0.00190
Ni8 0.06982 -0.00028 0.00083
Ni9 -0.00006 -0.00520 0.00723
Ni10 0.00451 0.00712 0.00521
Ni11 -0.05330 -0.00104 0.02094
Ni12 0.04505 0.00578 -0.01579
Ni13 -0.04517 0.00421 0.01286
Ni14 0.04925 -0.00908 -0.01994
Ni15 -0.00043 -0.01617 0.00945
Ni16 -0.00409 0.01046 -0.00307
Ni17 -0.06629 0.00562 0.00309
Ni18 0.06436 -0.00277 -0.01674
Ni19 0.06818 0.01986 -0.02168
Ni20 0.06536 0.01068 -0.01903
Ni21 0.00216 0.00023 0.00334
Ni22 -0.05287 -0.00252 0.00371
Ni23 -0.04436 -0.00182 0.02483
Ni24 -0.02448 -0.02232 -0.00867
In1 0.06162 0.01031 0.00455
In2 -0.06163 -0.00974 0.00153
In3 -0.00600 -0.00972 -0.03040
In4 0.00530 -0.00766 0.01724
In5 0.04171 0.01859 -0.01145
In6 0.02838 -0.00835 -0.01487
In7 -0.01984 0.01120 0.01604
In8 -0.01039 -0.01064 0.00623
In9 0.05859 0.00188 -0.00456
In10 -0.06192 -0.00499 0.01048
In11 -0.00341 -0.00162 -0.00147
In12 -0.02899 0.00421 0.01238
In13 0.03068 0.00625 -0.01990
In14 -0.00436 0.01008 -0.01443
In15 -0.03041 0.00310 0.02166
In16 -0.00793 -0.01869 0.00979

strain xy -2%
stress -0.2018 -0.0906 0.1678 0.0288 0.0592 -1.6063
Si1 0.01280 -0.00073 -0.00839
Si2 -0.01179 0.01435 -0.00217
Si3 0.01485 -0.00978 -0.01165
Si4 -0.01319 0.00282 -0.00023
Si5 0.07223 0.00545 0.00991
Si6 -0.07134 0.00764 -0.00208
Si7 0.01928 -0.00701 0.00888
Si8 -0.02017 -0.00561 -0.00949
Si9 0.03840 -0.00166 -0.00033
Si10 -0.03956 -0.00662 -0.00854
Si11 0.05283 0.00642 0.02260
Si12 -0.04962 -0.00157 -0.00958
Si13 0.01428 0.00265 0.01267
Si14 -0.01584 -0.00670 -0.01313
Si15 0.01883 -0.00730 -0.01602
Si16 -0.01549 0.00273 0.00167
Si17 0.07156 0.00259 0.01950
Si18 -0.07771 0.00817 0.00565
Si19 0.00374 0.04714 0.00180
Si20 -0.02113 -0.01348 -0.03445
Si21 0.03733 0.01370 0.00815
Si22 0.00527 -0.02290 -0.00332
Si23 0.00592 -0.02055 0.04737
Si24 -0.05351 -0.00042 -0.01103
Ni1 0.04312 0.00268 0.01040
Ni2 -0.04546 -0.00409 -0.02780
Ni3 0.00130 -0.00959 0.00158
Ni4 0.00450 0.00889 0.00562
Ni5 0.06364 0.00101 0.00814
Ni6 -0.06278 -0.00574 -0.00291
Ni7 0.07035 -0.01189 -0.00117
Ni8 -0.06832 -0.00234 0.00354
Ni9 0.00006 -0.00496 0.00613
Ni10 -0.00439 0.00651 0.00540
Ni11 0.04860 0.00404 0.01620
Ni12 -0.04565 0.00254 -0.01391
Ni13 0.04425 0.00536 0.00873
Ni14 -0.04906 -0.00174 -0.01406
Ni15 0.00016 -0.01698 0.01000
Ni16 0.00451 0.01105 -0.00321
Ni17 0.06889 0.00027 -0.00431
Ni18 -0.06321 -0.00529 -0.01186
Ni19 -0.05314 0.01576 -0.00583
Ni20 -0.06583 0.00962 -0.01476
Ni21 -0.00668 0.01044 0.00358
Ni22 0.06182 0.00290 0.00633
Ni23 0.04691 0.00117 0.02211
Ni24 0.03092 -0.02675 -0.01963
In1 -0.05839 0.01029 0.00913
In2 0.05807 -0.00981 -0.00380
In3 0.00370 -0.00676 -0.03061
In4 -0.00525 -0.00594 0.01447
In5 -0.04429 0.02144 -0.00482
In6 -0.02993 -0.00644 -0.01059
In7 0.02137 0.00883 0.01416
In8 0.01104 -0.00504 0.01250
In9 -0.06067 0.00064 0.00048
In10 0.06387 -0.00533 0.00608
In11 0.00733 -0.00288 0.00768
In12 0.02981 0.00372 0.01258
In13 -0.03100 0.00633 -0.01761
In14 -0.00866 0.00439 -0.02575
In15 0.03276 0.00139 0.01470
In16 0.00774 -0.01701 0.00533
```

### The squeezed cell

Its vectors, as rows in Å, are:

```
 3.7533   0.0014  -0.0708
-0.0060   4.7172  -0.1051
-1.8000  -3.3377  54.5706
```

It returned this stress in GPa, positive in tension:

```
-1.1825   0.0006  -0.0020
 0.0006  -1.1809   0.0044
-0.0020   0.0044  -1.2375
```

So its pressure is +1.2003 GPa from the relaxed cell's -0.0000, at a volume -1.20% from it. The largest force left on an atom is 12.7 meV/Å. Its displaced cells returned these forces in eV/Å, with the shifts in Å:

```
at rest
Si1 0.00017 0.00378 0.00391
Si2 -0.00014 -0.00221 -0.00253
Si3 -0.00017 0.00098 -0.00143
Si4 0.00016 -0.00069 0.00183
Si5 -0.00012 0.00088 0.00286
Si6 0.00024 0.00013 -0.00107
Si7 -0.00022 0.00300 0.00012
Si8 -0.00032 -0.00418 -0.00493
Si9 0.00021 0.00083 -0.00250
Si10 -0.00003 -0.00100 0.00322
Si11 0.00029 -0.00142 0.00341
Si12 -0.00040 0.00065 -0.00385
Si13 0.00013 0.00150 0.00160
Si14 0.00009 0.00446 0.00687
Si15 -0.00025 -0.00022 0.00326
Si16 0.00008 -0.00078 0.00173
Si17 -0.00022 -0.00046 0.00083
Si18 0.00016 -0.00002 0.00105
Si19 -0.00158 -0.00349 -0.00452
Si20 0.00002 -0.00237 -0.00031
Si21 0.00001 0.00130 -0.00068
Si22 0.00298 -0.00010 0.00002
Si23 -0.00029 -0.00063 -0.00346
Si24 -0.00029 0.00093 -0.00493
Ni1 0.00021 -0.00210 -0.00009
Ni2 0.00024 0.00171 -0.00085
Ni3 -0.00031 -0.00046 -0.00030
Ni4 0.00024 -0.00044 0.00002
Ni5 -0.00021 -0.00112 -0.00070
Ni6 -0.00001 0.00112 -0.00011
Ni7 0.00036 -0.00124 0.00261
Ni8 -0.00053 0.00183 -0.00165
Ni9 -0.00002 -0.00065 0.00029
Ni10 -0.00031 0.00067 0.00056
Ni11 0.00051 0.00027 0.00102
Ni12 0.00006 0.00163 0.00152
Ni13 -0.00016 -0.00124 0.00021
Ni14 0.00045 -0.00103 -0.00108
Ni15 -0.00013 0.00052 -0.00113
Ni16 0.00035 -0.00041 -0.00107
Ni17 -0.00004 -0.00052 -0.00182
Ni18 0.00018 0.00104 -0.00048
Ni19 0.00166 -0.00063 0.00147
Ni20 -0.00042 0.00057 -0.00180
Ni21 -0.00169 -0.00045 0.00083
Ni22 -0.00109 0.00184 0.00016
Ni23 -0.00020 -0.00082 -0.00229
Ni24 -0.00024 0.00129 0.00165
In1 0.00000 0.00056 0.00003
In2 -0.00012 -0.00094 0.00127
In3 0.00041 -0.00051 0.00574
In4 -0.00012 -0.00163 -0.00079
In5 0.00112 -0.00103 -0.00651
In6 0.00007 0.00275 0.00238
In7 -0.00005 -0.00009 0.00357
In8 -0.00078 0.00196 -0.00388
In9 -0.00006 -0.00041 0.00154
In10 -0.00001 -0.00013 0.00148
In11 0.00030 0.00097 -0.00061
In12 0.00017 -0.00760 0.00339
In13 -0.00001 0.00362 -0.01222
In14 -0.00003 -0.00222 0.00226
In15 -0.00043 0.00083 0.00144
In16 0.00013 0.00160 0.00344

Si1 moved by 0.01500 0.00001 -0.00028
Si1 -0.20962 0.00353 0.00713
Si2 -0.00019 -0.00221 -0.00254
Si3 -0.00018 0.00098 -0.00142
Si4 0.00489 -0.00067 0.00168
Si5 0.00324 0.00090 0.00276
Si6 0.00061 0.00014 -0.00108
Si7 -0.00020 0.00300 0.00013
Si8 0.01950 -0.00405 -0.00515
Si9 0.00126 0.00082 -0.00245
Si10 -0.00001 -0.00100 0.00321
Si11 0.00030 -0.00141 0.00342
Si12 0.00074 0.00065 -0.00388
Si13 0.00013 0.00149 0.00160
Si14 0.00009 0.00446 0.00687
Si15 -0.00027 -0.00021 0.00326
Si16 0.00009 -0.00079 0.00175
Si17 -0.00023 -0.00045 0.00081
Si18 0.00019 0.00000 0.00104
Si19 -0.00161 -0.00351 -0.00451
Si20 0.00001 -0.00236 -0.00030
Si21 0.00001 0.00130 -0.00067
Si22 0.00297 -0.00006 0.00000
Si23 -0.00029 -0.00066 -0.00347
Si24 -0.00032 0.00093 -0.00493
Ni1 0.03631 -0.00199 -0.00220
Ni2 0.00028 0.00171 -0.00083
Ni3 0.08338 -0.00214 -0.00067
Ni4 0.05521 0.00125 -0.00011
Ni5 -0.00021 -0.00113 -0.00070
Ni6 0.00182 0.00112 -0.00018
Ni7 0.00036 -0.00124 0.00262
Ni8 0.00051 0.00180 -0.00165
Ni9 -0.00001 -0.00065 0.00028
Ni10 -0.00024 0.00067 0.00055
Ni11 0.00113 0.00028 0.00096
Ni12 0.00006 0.00162 0.00152
Ni13 -0.00017 -0.00124 0.00020
Ni14 0.00047 -0.00103 -0.00107
Ni15 -0.00012 0.00052 -0.00113
Ni16 0.00035 -0.00041 -0.00108
Ni17 -0.00005 -0.00053 -0.00182
Ni18 0.00017 0.00105 -0.00048
Ni19 0.00168 -0.00065 0.00146
Ni20 -0.00042 0.00056 -0.00180
Ni21 -0.00168 -0.00048 0.00086
Ni22 -0.00110 0.00187 0.00014
Ni23 -0.00019 -0.00082 -0.00229
Ni24 -0.00025 0.00130 0.00166
In1 0.00010 0.00054 0.00003
In2 0.00034 -0.00092 0.00124
In3 0.00041 -0.00051 0.00573
In4 -0.00002 -0.00163 -0.00078
In5 0.00152 -0.00104 -0.00652
In6 0.00010 0.00275 0.00238
In7 -0.00007 -0.00009 0.00358
In8 -0.00080 0.00197 -0.00388
In9 -0.00005 -0.00042 0.00156
In10 -0.00001 -0.00013 0.00148
In11 0.00022 0.00095 -0.00062
In12 0.00016 -0.00759 0.00339
In13 -0.00001 0.00362 -0.01223
In14 -0.00002 -0.00222 0.00226
In15 -0.00040 0.00083 0.00143
In16 0.00014 0.00160 0.00344

Si1 moved by -0.01500 -0.00001 0.00028
Si1 0.20992 0.00445 -0.00081
Si2 -0.00009 -0.00221 -0.00251
Si3 -0.00016 0.00097 -0.00143
Si4 -0.00457 -0.00072 0.00183
Si5 -0.00348 0.00091 0.00295
Si6 -0.00012 0.00014 -0.00107
Si7 -0.00023 0.00301 0.00011
Si8 -0.02013 -0.00419 -0.00445
Si9 -0.00083 0.00083 -0.00246
Si10 -0.00004 -0.00099 0.00323
Si11 0.00028 -0.00142 0.00340
Si12 -0.00155 0.00066 -0.00385
Si13 0.00013 0.00151 0.00159
Si14 0.00010 0.00446 0.00686
Si15 -0.00023 -0.00022 0.00327
Si16 0.00007 -0.00078 0.00171
Si17 -0.00022 -0.00047 0.00085
Si18 0.00013 -0.00004 0.00105
Si19 -0.00156 -0.00346 -0.00453
Si20 0.00002 -0.00238 -0.00031
Si21 0.00000 0.00129 -0.00069
Si22 0.00300 -0.00015 0.00003
Si23 -0.00029 -0.00061 -0.00345
Si24 -0.00027 0.00093 -0.00493
Ni1 -0.03595 -0.00201 -0.00072
Ni2 0.00020 0.00171 -0.00087
Ni3 -0.08396 -0.00251 0.00270
Ni4 -0.05469 0.00088 0.00178
Ni5 -0.00020 -0.00111 -0.00070
Ni6 -0.00184 0.00110 -0.00015
Ni7 0.00036 -0.00124 0.00261
Ni8 -0.00158 0.00181 -0.00167
Ni9 -0.00002 -0.00065 0.00030
Ni10 -0.00038 0.00067 0.00057
Ni11 -0.00011 0.00029 0.00102
Ni12 0.00005 0.00163 0.00152
Ni13 -0.00016 -0.00123 0.00022
Ni14 0.00042 -0.00103 -0.00109
Ni15 -0.00013 0.00052 -0.00113
Ni16 0.00034 -0.00041 -0.00107
Ni17 -0.00002 -0.00052 -0.00182
Ni18 0.00018 0.00102 -0.00048
Ni19 0.00164 -0.00061 0.00148
Ni20 -0.00042 0.00058 -0.00180
Ni21 -0.00170 -0.00044 0.00080
Ni22 -0.00107 0.00181 0.00018
Ni23 -0.00022 -0.00082 -0.00230
Ni24 -0.00023 0.00128 0.00163
In1 -0.00010 0.00057 0.00004
In2 -0.00059 -0.00096 0.00125
In3 0.00041 -0.00053 0.00575
In4 -0.00022 -0.00164 -0.00079
In5 0.00071 -0.00102 -0.00650
In6 0.00004 0.00276 0.00239
In7 -0.00002 -0.00009 0.00357
In8 -0.00076 0.00195 -0.00388
In9 -0.00007 -0.00039 0.00153
In10 -0.00001 -0.00013 0.00149
In11 0.00038 0.00100 -0.00060
In12 0.00019 -0.00760 0.00338
In13 -0.00002 0.00362 -0.01222
In14 -0.00004 -0.00222 0.00225
In15 -0.00046 0.00084 0.00144
In16 0.00013 0.00160 0.00345

Si1 moved by -0.00002 0.01500 -0.00033
Si1 0.00051 -0.08529 0.03540
Si2 -0.00013 -0.00230 -0.00265
Si3 -0.00017 0.00105 -0.00124
Si4 0.00014 0.01005 0.00105
Si5 -0.00026 0.00438 -0.00473
Si6 0.00026 -0.00017 -0.00057
Si7 -0.00022 0.00311 0.00023
Si8 -0.00046 0.01629 -0.01297
Si9 0.00019 -0.00092 -0.00276
Si10 -0.00002 -0.00099 0.00331
Si11 0.00028 -0.00128 0.00348
Si12 -0.00040 0.00050 -0.00488
Si13 0.00013 0.00151 0.00158
Si14 0.00011 0.00449 0.00683
Si15 -0.00029 -0.00020 0.00324
Si16 0.00008 -0.00079 0.00174
Si17 -0.00022 -0.00048 0.00083
Si18 0.00015 -0.00003 0.00112
Si19 -0.00153 -0.00343 -0.00446
Si20 0.00001 -0.00236 -0.00032
Si21 0.00002 0.00128 -0.00068
Si22 0.00294 -0.00009 0.00003
Si23 -0.00028 -0.00070 -0.00333
Si24 -0.00030 0.00094 -0.00493
Ni1 0.00029 0.00008 0.00112
Ni2 0.00025 0.00169 -0.00023
Ni3 -0.00057 0.02891 -0.01772
Ni4 0.00057 0.02656 0.00948
Ni5 -0.00024 -0.00105 -0.00183
Ni6 -0.00012 -0.00107 -0.00684
Ni7 0.00035 -0.00128 0.00254
Ni8 -0.00052 0.00166 -0.00186
Ni9 -0.00001 -0.00067 0.00047
Ni10 -0.00031 0.00054 0.00040
Ni11 0.00046 0.00077 0.00075
Ni12 0.00006 0.00155 0.00145
Ni13 -0.00016 -0.00123 0.00025
Ni14 0.00043 -0.00101 -0.00106
Ni15 -0.00014 0.00050 -0.00113
Ni16 0.00037 -0.00036 -0.00107
Ni17 -0.00001 -0.00053 -0.00192
Ni18 0.00018 0.00103 -0.00050
Ni19 0.00165 -0.00065 0.00148
Ni20 -0.00042 0.00057 -0.00185
Ni21 -0.00171 -0.00050 0.00089
Ni22 -0.00105 0.00183 -0.00001
Ni23 -0.00020 -0.00085 -0.00227
Ni24 -0.00026 0.00132 0.00162
In1 -0.00001 0.00186 -0.00042
In2 -0.00012 -0.00222 0.00115
In3 0.00039 -0.00046 0.00551
In4 -0.00011 -0.00162 -0.00039
In5 0.00112 -0.00103 -0.00608
In6 0.00007 0.00282 0.00244
In7 -0.00005 -0.00016 0.00361
In8 -0.00080 0.00184 -0.00389
In9 -0.00005 -0.00042 0.00155
In10 -0.00001 -0.00012 0.00145
In11 0.00032 0.00110 -0.00046
In12 0.00017 -0.00760 0.00334
In13 -0.00001 0.00363 -0.01220
In14 -0.00005 -0.00236 0.00197
In15 -0.00042 0.00082 0.00150
In16 0.00013 0.00160 0.00344

Si1 moved by 0.00002 -0.01500 0.00033
Si1 -0.00023 0.09277 -0.02980
Si2 -0.00015 -0.00211 -0.00240
Si3 -0.00017 0.00089 -0.00162
Si4 0.00018 -0.01142 0.00234
Si5 0.00002 -0.00258 0.01031
Si6 0.00022 0.00045 -0.00157
Si7 -0.00021 0.00290 0.00000
Si8 -0.00015 -0.02482 0.00416
Si9 0.00024 0.00262 -0.00218
Si10 -0.00003 -0.00100 0.00313
Si11 0.00030 -0.00155 0.00334
Si12 -0.00040 0.00071 -0.00282
Si13 0.00013 0.00150 0.00162
Si14 0.00008 0.00442 0.00691
Si15 -0.00021 -0.00023 0.00329
Si16 0.00008 -0.00077 0.00172
Si17 -0.00023 -0.00044 0.00083
Si18 0.00017 -0.00001 0.00096
Si19 -0.00164 -0.00354 -0.00458
Si20 0.00003 -0.00238 -0.00029
Si21 -0.00001 0.00131 -0.00068
Si22 0.00302 -0.00012 0.00001
Si23 -0.00030 -0.00056 -0.00358
Si24 -0.00029 0.00092 -0.00493
Ni1 0.00012 -0.00418 -0.00117
Ni2 0.00023 0.00173 -0.00148
Ni3 -0.00004 -0.03025 0.01784
Ni4 -0.00007 -0.02673 -0.00871
Ni5 -0.00017 -0.00118 0.00043
Ni6 0.00011 0.00321 0.00653
Ni7 0.00037 -0.00119 0.00269
Ni8 -0.00055 0.00197 -0.00147
Ni9 -0.00002 -0.00063 0.00011
Ni10 -0.00031 0.00080 0.00073
Ni11 0.00056 -0.00023 0.00132
Ni12 0.00006 0.00171 0.00159
Ni13 -0.00017 -0.00124 0.00017
Ni14 0.00046 -0.00104 -0.00109
Ni15 -0.00011 0.00054 -0.00114
Ni16 0.00032 -0.00046 -0.00107
Ni17 -0.00006 -0.00051 -0.00172
Ni18 0.00018 0.00105 -0.00046
Ni19 0.00167 -0.00060 0.00146
Ni20 -0.00042 0.00057 -0.00175
Ni21 -0.00167 -0.00040 0.00075
Ni22 -0.00112 0.00186 0.00033
Ni23 -0.00021 -0.00080 -0.00232
Ni24 -0.00022 0.00126 0.00167
In1 0.00001 -0.00073 0.00049
In2 -0.00012 0.00035 0.00138
In3 0.00042 -0.00057 0.00596
In4 -0.00013 -0.00164 -0.00119
In5 0.00111 -0.00103 -0.00693
In6 0.00006 0.00269 0.00233
In7 -0.00004 -0.00002 0.00354
In8 -0.00076 0.00209 -0.00387
In9 -0.00007 -0.00040 0.00154
In10 0.00000 -0.00015 0.00151
In11 0.00028 0.00083 -0.00076
In12 0.00018 -0.00759 0.00344
In13 -0.00002 0.00361 -0.01224
In14 -0.00001 -0.00208 0.00255
In15 -0.00044 0.00084 0.00138
In16 0.00013 0.00160 0.00345

Si1 moved by -0.00049 -0.00092 0.01496
Si1 0.00932 0.03976 -0.09172
Si2 -0.00013 -0.00223 -0.00190
Si3 -0.00015 0.00091 -0.00089
Si4 -0.00021 -0.00432 -0.00517
Si5 0.00018 -0.00831 0.02664
Si6 0.00022 0.00043 -0.00155
Si7 -0.00022 0.00293 0.00000
Si8 -0.00121 -0.01452 0.00237
Si9 0.00038 0.00115 0.00854
Si10 -0.00003 -0.00094 0.00322
Si11 0.00031 -0.00151 0.00352
Si12 -0.00042 0.00136 -0.00215
Si13 0.00015 0.00147 0.00161
Si14 0.00009 0.00443 0.00690
Si15 -0.00024 -0.00020 0.00324
Si16 0.00008 -0.00078 0.00173
Si17 -0.00022 -0.00044 0.00079
Si18 0.00015 0.00000 0.00106
Si19 -0.00159 -0.00349 -0.00454
Si20 0.00002 -0.00236 -0.00035
Si21 0.00001 0.00131 -0.00065
Si22 0.00293 0.00009 0.00012
Si23 -0.00026 -0.00062 -0.00356
Si24 -0.00029 0.00098 -0.00494
Ni1 -0.00110 -0.00668 0.02459
Ni2 0.00022 0.00178 -0.00204
Ni3 -0.00455 -0.01726 0.01452
Ni4 -0.00237 0.00646 0.01309
Ni5 -0.00023 -0.00118 -0.00147
Ni6 -0.00014 0.00130 -0.00104
Ni7 0.00036 -0.00133 0.00263
Ni8 -0.00053 0.00297 0.00140
Ni9 -0.00002 -0.00062 -0.00004
Ni10 -0.00031 0.00083 0.00044
Ni11 0.00049 0.00055 0.00171
Ni12 0.00006 0.00177 0.00149
Ni13 -0.00018 -0.00125 0.00018
Ni14 0.00051 -0.00101 -0.00100
Ni15 -0.00011 0.00053 -0.00110
Ni16 0.00033 -0.00041 -0.00107
Ni17 -0.00003 -0.00056 -0.00179
Ni18 0.00019 0.00103 -0.00050
Ni19 0.00166 -0.00060 0.00142
Ni20 -0.00042 0.00057 -0.00177
Ni21 -0.00171 -0.00043 0.00070
Ni22 -0.00102 0.00175 0.00004
Ni23 -0.00022 -0.00084 -0.00229
Ni24 -0.00034 0.00122 0.00168
In1 0.00003 -0.00076 0.00171
In2 -0.00010 -0.00056 0.00449
In3 0.00040 -0.00058 0.00595
In4 -0.00014 -0.00141 -0.00127
In5 0.00111 -0.00123 -0.00565
In6 0.00007 0.00279 0.00239
In7 -0.00005 -0.00005 0.00381
In8 -0.00079 0.00166 -0.00405
In9 -0.00005 -0.00042 0.00162
In10 0.00000 -0.00014 0.00152
In11 0.00031 0.00096 -0.00076
In12 0.00017 -0.00768 0.00334
In13 -0.00001 0.00357 -0.01221
In14 -0.00002 -0.00226 0.00246
In15 -0.00044 0.00082 0.00113
In16 0.00012 0.00163 0.00347

Si1 moved by 0.00049 0.00092 -0.01496
Si1 -0.00878 -0.03185 0.10242
Si2 -0.00015 -0.00218 -0.00310
Si3 -0.00018 0.00105 -0.00196
Si4 0.00054 0.00304 0.00904
Si5 -0.00044 0.01061 -0.02191
Si6 0.00026 -0.00017 -0.00056
Si7 -0.00021 0.00309 0.00023
Si8 0.00057 0.00556 -0.01206
Si9 0.00004 0.00058 -0.01338
Si10 -0.00002 -0.00106 0.00320
Si11 0.00027 -0.00133 0.00330
Si12 -0.00038 -0.00003 -0.00557
Si13 0.00012 0.00153 0.00158
Si14 0.00009 0.00449 0.00684
Si15 -0.00026 -0.00023 0.00329
Si16 0.00008 -0.00079 0.00173
Si17 -0.00022 -0.00048 0.00087
Si18 0.00017 -0.00004 0.00104
Si19 -0.00157 -0.00348 -0.00450
Si20 0.00002 -0.00237 -0.00026
Si21 0.00001 0.00129 -0.00070
Si22 0.00303 -0.00028 -0.00008
Si23 -0.00032 -0.00064 -0.00334
Si24 -0.00030 0.00088 -0.00492
Ni1 0.00178 0.00267 -0.02612
Ni2 0.00026 0.00163 0.00029
Ni3 0.00362 0.01599 -0.01535
Ni4 0.00270 -0.00727 -0.01311
Ni5 -0.00019 -0.00106 0.00005
Ni6 0.00011 0.00055 0.00004
Ni7 0.00036 -0.00115 0.00262
Ni8 -0.00053 0.00070 -0.00453
Ni9 -0.00001 -0.00069 0.00061
Ni10 -0.00031 0.00051 0.00067
Ni11 0.00054 -0.00001 0.00038
Ni12 0.00006 0.00149 0.00155
Ni13 -0.00015 -0.00122 0.00024
Ni14 0.00038 -0.00104 -0.00116
Ni15 -0.00014 0.00051 -0.00116
Ni16 0.00037 -0.00041 -0.00107
Ni17 -0.00004 -0.00049 -0.00185
Ni18 0.00016 0.00104 -0.00047
Ni19 0.00167 -0.00066 0.00151
Ni20 -0.00042 0.00057 -0.00183
Ni21 -0.00167 -0.00048 0.00094
Ni22 -0.00115 0.00194 0.00028
Ni23 -0.00019 -0.00081 -0.00229
Ni24 -0.00015 0.00135 0.00160
In1 -0.00003 0.00191 -0.00168
In2 -0.00014 -0.00133 -0.00205
In3 0.00042 -0.00045 0.00552
In4 -0.00010 -0.00184 -0.00030
In5 0.00112 -0.00082 -0.00742
In6 0.00006 0.00272 0.00238
In7 -0.00004 -0.00013 0.00334
In8 -0.00076 0.00225 -0.00372
In9 -0.00007 -0.00039 0.00147
In10 -0.00001 -0.00013 0.00144
In11 0.00029 0.00098 -0.00046
In12 0.00018 -0.00751 0.00343
In13 -0.00001 0.00367 -0.01224
In14 -0.00004 -0.00217 0.00207
In15 -0.00042 0.00084 0.00174
In16 0.00014 0.00157 0.00342

Si2 moved by 0.01500 0.00001 -0.00028
Si1 0.00012 0.00379 0.00391
Si2 -0.20935 -0.00276 0.00204
Si3 0.00451 0.00100 -0.00145
Si4 0.00013 -0.00069 0.00183
Si5 0.00028 0.00087 0.00286
Si6 0.00350 0.00010 -0.00114
Si7 0.01958 0.00297 -0.00036
Si8 -0.00033 -0.00419 -0.00493
Si9 0.00023 0.00083 -0.00250
Si10 0.00117 -0.00099 0.00316
Si11 0.00132 -0.00142 0.00340
Si12 -0.00043 0.00065 -0.00384
Si13 0.00012 0.00150 0.00159
Si14 0.00010 0.00446 0.00688
Si15 -0.00025 -0.00021 0.00327
Si16 0.00008 -0.00078 0.00172
Si17 -0.00022 -0.00046 0.00085
Si18 0.00017 -0.00003 0.00107
Si19 -0.00158 -0.00346 -0.00454
Si20 0.00001 -0.00238 -0.00031
Si21 -0.00001 0.00130 -0.00068
Si22 0.00299 -0.00012 0.00002
Si23 -0.00029 -0.00064 -0.00345
Si24 -0.00027 0.00093 -0.00493
Ni1 0.00029 -0.00210 -0.00009
Ni2 0.03604 0.00160 -0.00007
Ni3 -0.00031 -0.00046 -0.00030
Ni4 0.00032 -0.00043 0.00001
Ni5 0.00168 -0.00110 -0.00067
Ni6 -0.00002 0.00112 -0.00011
Ni7 0.00134 -0.00121 0.00261
Ni8 -0.00054 0.00184 -0.00165
Ni9 0.08260 0.00133 -0.00265
Ni10 0.05553 -0.00064 -0.00122
Ni11 0.00054 0.00026 0.00101
Ni12 0.00080 0.00162 0.00153
Ni13 -0.00016 -0.00123 0.00021
Ni14 0.00045 -0.00102 -0.00109
Ni15 -0.00011 0.00052 -0.00112
Ni16 0.00033 -0.00041 -0.00108
Ni17 -0.00005 -0.00052 -0.00184
Ni18 0.00019 0.00103 -0.00049
Ni19 0.00166 -0.00063 0.00147
Ni20 -0.00041 0.00059 -0.00179
Ni21 -0.00170 -0.00046 0.00084
Ni22 -0.00108 0.00184 0.00015
Ni23 -0.00021 -0.00083 -0.00230
Ni24 -0.00023 0.00129 0.00165
In1 0.00060 0.00057 0.00004
In2 -0.00008 -0.00093 0.00126
In3 0.00041 -0.00052 0.00574
In4 -0.00010 -0.00164 -0.00079
In5 0.00111 -0.00103 -0.00651
In6 0.00009 0.00277 0.00238
In7 0.00022 -0.00010 0.00356
In8 -0.00077 0.00197 -0.00388
In9 -0.00007 -0.00039 0.00155
In10 0.00000 -0.00014 0.00148
In11 0.00030 0.00098 -0.00061
In12 0.00016 -0.00760 0.00338
In13 -0.00003 0.00362 -0.01222
In14 -0.00004 -0.00222 0.00225
In15 -0.00043 0.00083 0.00144
In16 0.00011 0.00160 0.00344

Si2 moved by -0.01500 -0.00001 0.00028
Si1 0.00021 0.00377 0.00392
Si2 0.20910 -0.00201 -0.00559
Si3 -0.00485 0.00098 -0.00127
Si4 0.00019 -0.00068 0.00182
Si5 -0.00053 0.00087 0.00287
Si6 -0.00301 0.00010 -0.00100
Si7 -0.02002 0.00292 0.00033
Si8 -0.00030 -0.00417 -0.00494
Si9 0.00020 0.00082 -0.00249
Si10 -0.00122 -0.00100 0.00319
Si11 -0.00074 -0.00142 0.00346
Si12 -0.00038 0.00065 -0.00385
Si13 0.00014 0.00150 0.00160
Si14 0.00009 0.00446 0.00686
Si15 -0.00025 -0.00022 0.00326
Si16 0.00008 -0.00079 0.00174
Si17 -0.00023 -0.00046 0.00081
Si18 0.00015 -0.00001 0.00102
Si19 -0.00158 -0.00351 -0.00451
Si20 0.00003 -0.00236 -0.00030
Si21 0.00003 0.00130 -0.00068
Si22 0.00298 -0.00008 0.00002
Si23 -0.00029 -0.00063 -0.00347
Si24 -0.00032 0.00093 -0.00493
Ni1 0.00013 -0.00209 -0.00009
Ni2 -0.03550 0.00163 0.00112
Ni3 -0.00031 -0.00046 -0.00030
Ni4 0.00017 -0.00044 0.00003
Ni5 -0.00209 -0.00111 -0.00061
Ni6 0.00001 0.00112 -0.00011
Ni7 -0.00063 -0.00122 0.00263
Ni8 -0.00053 0.00182 -0.00165
Ni9 -0.08268 0.00107 0.00060
Ni10 -0.05619 -0.00106 0.00070
Ni11 0.00048 0.00028 0.00102
Ni12 -0.00068 0.00162 0.00156
Ni13 -0.00017 -0.00124 0.00021
Ni14 0.00045 -0.00103 -0.00106
Ni15 -0.00014 0.00052 -0.00114
Ni16 0.00036 -0.00041 -0.00107
Ni17 -0.00003 -0.00052 -0.00180
Ni18 0.00017 0.00104 -0.00047
Ni19 0.00166 -0.00063 0.00147
Ni20 -0.00044 0.00056 -0.00181
Ni21 -0.00168 -0.00045 0.00082
Ni22 -0.00109 0.00184 0.00017
Ni23 -0.00020 -0.00082 -0.00228
Ni24 -0.00025 0.00129 0.00164
In1 -0.00060 0.00056 0.00006
In2 -0.00017 -0.00093 0.00126
In3 0.00041 -0.00051 0.00574
In4 -0.00014 -0.00163 -0.00078
In5 0.00112 -0.00103 -0.00652
In6 0.00005 0.00275 0.00238
In7 -0.00031 -0.00008 0.00358
In8 -0.00078 0.00196 -0.00388
In9 -0.00006 -0.00042 0.00154
In10 -0.00001 -0.00012 0.00148
In11 0.00029 0.00097 -0.00061
In12 0.00018 -0.00760 0.00338
In13 0.00000 0.00362 -0.01222
In14 -0.00002 -0.00222 0.00227
In15 -0.00043 0.00084 0.00143
In16 0.00015 0.00160 0.00344

Si2 moved by -0.00002 0.01500 -0.00033
Si1 0.00016 0.00368 0.00386
Si2 0.00036 -0.08990 0.03232
Si3 -0.00018 0.01156 -0.00184
Si4 0.00017 -0.00061 0.00197
Si5 -0.00013 0.00051 0.00335
Si6 0.00009 0.00387 -0.00837
Si7 -0.00042 0.02235 -0.00993
Si8 -0.00032 -0.00411 -0.00475
Si9 0.00021 0.00081 -0.00243
Si10 -0.00003 -0.00255 0.00305
Si11 0.00030 -0.00169 0.00255
Si12 -0.00038 0.00076 -0.00377
Si13 0.00014 0.00150 0.00158
Si14 0.00008 0.00443 0.00684
Si15 -0.00024 -0.00021 0.00327
Si16 0.00007 -0.00080 0.00169
Si17 -0.00021 -0.00044 0.00086
Si18 0.00018 -0.00001 0.00100
Si19 -0.00159 -0.00349 -0.00451
Si20 0.00003 -0.00235 -0.00032
Si21 -0.00001 0.00126 -0.00083
Si22 0.00299 -0.00010 0.00005
Si23 -0.00029 -0.00064 -0.00346
Si24 -0.00030 0.00077 -0.00488
Ni1 0.00022 -0.00221 0.00043
Ni2 0.00025 0.00337 -0.00001
Ni3 -0.00031 -0.00048 -0.00016
Ni4 0.00023 -0.00053 -0.00011
Ni5 -0.00031 -0.00363 -0.00793
Ni6 -0.00003 0.00126 -0.00110
Ni7 0.00034 -0.00149 0.00234
Ni8 -0.00054 0.00185 -0.00182
Ni9 -0.00028 0.02958 -0.01734
Ni10 -0.00005 0.02722 0.00924
Ni11 0.00052 0.00018 0.00095
Ni12 0.00004 0.00222 0.00101
Ni13 -0.00018 -0.00129 0.00014
Ni14 0.00045 -0.00102 -0.00103
Ni15 -0.00011 0.00051 -0.00113
Ni16 0.00034 -0.00041 -0.00100
Ni17 -0.00005 -0.00051 -0.00177
Ni18 0.00017 0.00107 -0.00049
Ni19 0.00166 -0.00062 0.00146
Ni20 -0.00043 0.00062 -0.00169
Ni21 -0.00171 -0.00046 0.00080
Ni22 -0.00107 0.00186 0.00019
Ni23 -0.00020 -0.00074 -0.00222
Ni24 -0.00023 0.00129 0.00165
In1 0.00001 -0.00092 -0.00015
In2 -0.00014 0.00026 0.00072
In3 0.00040 -0.00050 0.00573
In4 -0.00011 -0.00157 -0.00085
In5 0.00111 -0.00106 -0.00642
In6 0.00007 0.00289 0.00244
In7 -0.00002 -0.00027 0.00453
In8 -0.00078 0.00199 -0.00394
In9 -0.00007 -0.00041 0.00150
In10 0.00000 -0.00014 0.00150
In11 0.00031 0.00100 -0.00058
In12 0.00016 -0.00742 0.00310
In13 -0.00001 0.00376 -0.01232
In14 -0.00004 -0.00228 0.00228
In15 -0.00043 0.00085 0.00144
In16 0.00013 0.00157 0.00330

Si2 moved by 0.00002 -0.01500 0.00033
Si1 0.00017 0.00387 0.00395
Si2 -0.00059 0.08580 -0.03519
Si3 -0.00015 -0.00962 -0.00077
Si4 0.00015 -0.00076 0.00169
Si5 -0.00012 0.00122 0.00237
Si6 0.00039 -0.00365 0.00639
Si7 -0.00004 -0.01639 0.00911
Si8 -0.00031 -0.00425 -0.00509
Si9 0.00022 0.00084 -0.00256
Si10 -0.00002 0.00052 0.00337
Si11 0.00028 -0.00107 0.00426
Si12 -0.00042 0.00054 -0.00392
Si13 0.00012 0.00151 0.00162
Si14 0.00010 0.00449 0.00689
Si15 -0.00026 -0.00022 0.00326
Si16 0.00009 -0.00077 0.00177
Si17 -0.00024 -0.00048 0.00080
Si18 0.00014 -0.00003 0.00109
Si19 -0.00157 -0.00348 -0.00453
Si20 0.00001 -0.00239 -0.00029
Si21 0.00003 0.00133 -0.00052
Si22 0.00297 -0.00010 -0.00001
Si23 -0.00029 -0.00063 -0.00345
Si24 -0.00029 0.00109 -0.00498
Ni1 0.00019 -0.00198 -0.00061
Ni2 0.00023 -0.00005 -0.00183
Ni3 -0.00031 -0.00044 -0.00045
Ni4 0.00025 -0.00033 0.00014
Ni5 -0.00010 0.00148 0.00664
Ni6 0.00001 0.00098 0.00089
Ni7 0.00037 -0.00096 0.00287
Ni8 -0.00053 0.00180 -0.00150
Ni9 0.00024 -0.03045 0.01721
Ni10 -0.00059 -0.02654 -0.00882
Ni11 0.00051 0.00035 0.00108
Ni12 0.00008 0.00105 0.00200
Ni13 -0.00015 -0.00118 0.00028
Ni14 0.00044 -0.00103 -0.00112
Ni15 -0.00014 0.00053 -0.00113
Ni16 0.00036 -0.00041 -0.00115
Ni17 -0.00002 -0.00053 -0.00187
Ni18 0.00019 0.00100 -0.00047
Ni19 0.00166 -0.00064 0.00148
Ni20 -0.00041 0.00052 -0.00191
Ni21 -0.00167 -0.00045 0.00085
Ni22 -0.00111 0.00183 0.00013
Ni23 -0.00021 -0.00090 -0.00237
Ni24 -0.00024 0.00129 0.00164
In1 -0.00001 0.00202 0.00022
In2 -0.00011 -0.00213 0.00180
In3 0.00042 -0.00053 0.00574
In4 -0.00013 -0.00169 -0.00073
In5 0.00112 -0.00100 -0.00660
In6 0.00007 0.00262 0.00234
In7 -0.00007 0.00008 0.00263
In8 -0.00077 0.00193 -0.00383
In9 -0.00005 -0.00040 0.00158
In10 -0.00002 -0.00013 0.00146
In11 0.00029 0.00095 -0.00065
In12 0.00019 -0.00777 0.00366
In13 -0.00002 0.00347 -0.01213
In14 -0.00002 -0.00216 0.00225
In15 -0.00043 0.00082 0.00143
In16 0.00013 0.00164 0.00360

Si2 moved by -0.00049 -0.00092 0.01496
Si1 0.00016 0.00367 0.00447
Si2 0.00863 0.03449 -0.10058
Si3 -0.00054 -0.00303 -0.00871
Si4 0.00019 -0.00076 0.00242
Si5 -0.00017 0.00119 0.00224
Si6 0.00054 -0.00950 0.02375
Si7 -0.00113 -0.00749 0.00641
Si8 -0.00031 -0.00415 -0.00486
Si9 0.00020 0.00090 -0.00245
Si10 0.00014 -0.00073 0.01416
Si11 0.00026 -0.00085 0.00500
Si12 -0.00040 0.00051 -0.00366
Si13 0.00012 0.00156 0.00159
Si14 0.00012 0.00440 0.00685
Si15 -0.00027 -0.00021 0.00325
Si16 0.00008 -0.00088 0.00172
Si17 -0.00023 -0.00041 0.00083
Si18 0.00018 0.00000 0.00109
Si19 -0.00159 -0.00340 -0.00452
Si20 0.00003 -0.00241 -0.00018
Si21 0.00001 0.00128 -0.00071
Si22 0.00298 -0.00012 0.00002
Si23 -0.00029 -0.00067 -0.00345
Si24 -0.00031 0.00082 -0.00506
Ni1 0.00017 -0.00202 -0.00121
Ni2 -0.00121 -0.00319 0.02473
Ni3 -0.00031 -0.00039 -0.00066
Ni4 0.00024 -0.00026 -0.00012
Ni5 -0.00031 -0.00089 -0.00100
Ni6 -0.00003 0.00115 -0.00086
Ni7 0.00037 0.00007 0.00600
Ni8 -0.00053 0.00169 -0.00176
Ni9 -0.00389 -0.01703 0.01525
Ni10 -0.00278 0.00769 0.01400
Ni11 0.00053 0.00036 0.00093
Ni12 0.00003 0.00182 0.00228
Ni13 -0.00016 -0.00129 0.00014
Ni14 0.00043 -0.00099 -0.00105
Ni15 -0.00013 0.00058 -0.00137
Ni16 0.00036 -0.00038 -0.00099
Ni17 -0.00004 -0.00056 -0.00184
Ni18 0.00017 0.00100 -0.00044
Ni19 0.00164 -0.00066 0.00142
Ni20 -0.00043 0.00056 -0.00191
Ni21 -0.00169 -0.00043 0.00082
Ni22 -0.00109 0.00184 0.00013
Ni23 -0.00019 -0.00076 -0.00212
Ni24 -0.00022 0.00132 0.00170
In1 0.00003 0.00106 0.00338
In2 -0.00009 -0.00232 0.00296
In3 0.00041 -0.00055 0.00567
In4 -0.00012 -0.00161 -0.00079
In5 0.00112 -0.00104 -0.00636
In6 0.00006 0.00254 0.00244
In7 -0.00004 -0.00024 0.00408
In8 -0.00077 0.00202 -0.00400
In9 -0.00005 -0.00043 0.00155
In10 0.00000 -0.00009 0.00152
In11 0.00029 0.00095 -0.00051
In12 0.00017 -0.00748 0.00327
In13 -0.00001 0.00344 -0.01232
In14 -0.00003 -0.00224 0.00229
In15 -0.00044 0.00091 0.00151
In16 0.00014 0.00169 0.00359

Si2 moved by 0.00049 0.00092 -0.01496
Si1 0.00017 0.00388 0.00329
Si2 -0.00913 -0.03930 0.09254
Si3 0.00019 0.00488 0.00561
Si4 0.00013 -0.00061 0.00121
Si5 -0.00008 0.00057 0.00347
Si6 -0.00004 0.00924 -0.02491
Si7 0.00070 0.01415 -0.00625
Si8 -0.00032 -0.00421 -0.00499
Si9 0.00023 0.00076 -0.00252
Si10 -0.00019 -0.00134 -0.00787
Si11 0.00032 -0.00201 0.00185
Si12 -0.00041 0.00079 -0.00404
Si13 0.00014 0.00144 0.00160
Si14 0.00006 0.00452 0.00689
Si15 -0.00022 -0.00022 0.00327
Si16 0.00008 -0.00068 0.00175
Si17 -0.00022 -0.00051 0.00083
Si18 0.00014 -0.00004 0.00101
Si19 -0.00157 -0.00357 -0.00452
Si20 0.00001 -0.00233 -0.00042
Si21 0.00001 0.00132 -0.00064
Si22 0.00298 -0.00008 0.00001
Si23 -0.00029 -0.00060 -0.00347
Si24 -0.00028 0.00104 -0.00481
Ni1 0.00024 -0.00216 0.00109
Ni2 0.00142 0.00645 -0.02508
Ni3 -0.00031 -0.00052 0.00007
Ni4 0.00025 -0.00061 0.00018
Ni5 -0.00010 -0.00097 0.00038
Ni6 0.00001 0.00109 0.00067
Ni7 0.00034 -0.00258 -0.00101
Ni8 -0.00054 0.00197 -0.00156
Ni9 0.00416 0.01607 -0.01443
Ni10 0.00232 -0.00638 -0.01277
Ni11 0.00050 0.00017 0.00111
Ni12 0.00009 0.00144 0.00072
Ni13 -0.00016 -0.00119 0.00028
Ni14 0.00046 -0.00106 -0.00111
Ni15 -0.00012 0.00047 -0.00089
Ni16 0.00034 -0.00044 -0.00116
Ni17 -0.00004 -0.00049 -0.00180
Ni18 0.00019 0.00107 -0.00052
Ni19 0.00169 -0.00059 0.00152
Ni20 -0.00041 0.00059 -0.00170
Ni21 -0.00169 -0.00048 0.00083
Ni22 -0.00108 0.00185 0.00019
Ni23 -0.00022 -0.00089 -0.00248
Ni24 -0.00025 0.00125 0.00159
In1 -0.00003 0.00007 -0.00325
In2 -0.00016 0.00042 -0.00042
In3 0.00041 -0.00048 0.00580
In4 -0.00012 -0.00166 -0.00078
In5 0.00111 -0.00101 -0.00668
In6 0.00007 0.00295 0.00234
In7 -0.00005 0.00007 0.00314
In8 -0.00078 0.00190 -0.00376
In9 -0.00007 -0.00038 0.00154
In10 -0.00001 -0.00017 0.00144
In11 0.00031 0.00100 -0.00072
In12 0.00018 -0.00770 0.00352
In13 -0.00001 0.00379 -0.01212
In14 -0.00004 -0.00220 0.00223
In15 -0.00042 0.00076 0.00137
In16 0.00012 0.00152 0.00331

Si3 moved by 0.01500 0.00001 -0.00028
Si1 0.00015 0.00377 0.00392
Si2 0.00454 -0.00224 -0.00255
Si3 -0.11356 0.00110 -0.00176
Si4 0.00010 -0.00068 0.00183
Si5 -0.00042 0.00088 0.00287
Si6 0.03928 0.00122 -0.00110
Si7 0.00080 0.00300 0.00010
Si8 -0.00031 -0.00417 -0.00494
Si9 0.00022 0.00083 -0.00249
Si10 -0.00010 -0.00099 0.00325
Si11 0.00030 -0.00142 0.00340
Si12 -0.00040 0.00065 -0.00385
Si13 0.00015 0.00150 0.00160
Si14 0.00010 0.00444 0.00686
Si15 -0.00026 -0.00021 0.00327
Si16 0.00010 -0.00078 0.00174
Si17 -0.00021 -0.00047 0.00082
Si18 0.00017 -0.00002 0.00104
Si19 -0.00158 -0.00347 -0.00452
Si20 0.00005 -0.00237 -0.00030
Si21 0.00001 0.00130 -0.00068
Si22 0.00298 -0.00011 0.00002
Si23 -0.00029 -0.00062 -0.00346
Si24 -0.00032 0.00093 -0.00493
Ni1 0.00019 -0.00210 -0.00009
Ni2 -0.00632 0.00155 -0.00067
Ni3 -0.00038 -0.00046 -0.00030
Ni4 0.00024 -0.00044 0.00002
Ni5 0.06087 -0.00213 -0.00050
Ni6 0.00061 0.00112 -0.00013
Ni7 0.00232 -0.00125 0.00263
Ni8 -0.00052 0.00183 -0.00166
Ni9 0.00202 -0.00062 0.00041
Ni10 0.00693 0.00065 0.00052
Ni11 0.00051 0.00027 0.00102
Ni12 0.00002 0.00164 0.00151
Ni13 -0.00018 -0.00124 0.00021
Ni14 0.00045 -0.00102 -0.00107
Ni15 -0.00015 0.00052 -0.00114
Ni16 0.00037 -0.00040 -0.00107
Ni17 -0.00003 -0.00052 -0.00182
Ni18 0.00015 0.00104 -0.00048
Ni19 0.00166 -0.00063 0.00147
Ni20 -0.00044 0.00057 -0.00181
Ni21 -0.00169 -0.00045 0.00082
Ni22 -0.00109 0.00184 0.00016
Ni23 -0.00018 -0.00083 -0.00228
Ni24 -0.00024 0.00128 0.00165
In1 0.00225 0.00053 -0.00006
In2 0.00063 -0.00093 0.00127
In3 0.00039 -0.00051 0.00574
In4 -0.00012 -0.00162 -0.00079
In5 0.00111 -0.00103 -0.00651
In6 0.00004 0.00275 0.00239
In7 -0.00016 -0.00008 0.00358
In8 -0.00077 0.00196 -0.00388
In9 -0.00006 -0.00042 0.00154
In10 -0.00002 -0.00012 0.00148
In11 0.00031 0.00096 -0.00061
In12 0.00015 -0.00760 0.00339
In13 0.00001 0.00361 -0.01222
In14 -0.00004 -0.00222 0.00226
In15 -0.00043 0.00083 0.00143
In16 0.00011 0.00161 0.00346

Si3 moved by -0.01500 -0.00001 0.00028
Si1 0.00018 0.00379 0.00391
Si2 -0.00482 -0.00224 -0.00240
Si3 0.11313 0.00152 -0.00600
Si4 0.00023 -0.00069 0.00183
Si5 0.00018 0.00086 0.00286
Si6 -0.03877 0.00090 0.00026
Si7 -0.00123 0.00301 0.00012
Si8 -0.00033 -0.00418 -0.00492
Si9 0.00021 0.00083 -0.00250
Si10 0.00005 -0.00099 0.00325
Si11 0.00028 -0.00140 0.00340
Si12 -0.00040 0.00065 -0.00385
Si13 0.00012 0.00150 0.00160
Si14 0.00009 0.00447 0.00688
Si15 -0.00024 -0.00022 0.00326
Si16 0.00006 -0.00078 0.00172
Si17 -0.00024 -0.00046 0.00084
Si18 0.00015 -0.00002 0.00105
Si19 -0.00158 -0.00351 -0.00452
Si20 -0.00001 -0.00237 -0.00031
Si21 0.00001 0.00130 -0.00068
Si22 0.00299 -0.00009 0.00002
Si23 -0.00029 -0.00065 -0.00346
Si24 -0.00026 0.00093 -0.00493
Ni1 0.00023 -0.00210 -0.00010
Ni2 0.00681 0.00159 -0.00095
Ni3 -0.00024 -0.00045 -0.00032
Ni4 0.00024 -0.00043 0.00002
Ni5 -0.06124 -0.00226 0.00187
Ni6 -0.00063 0.00112 -0.00010
Ni7 -0.00160 -0.00123 0.00268
Ni8 -0.00055 0.00183 -0.00165
Ni9 -0.00204 -0.00060 0.00054
Ni10 -0.00755 0.00063 0.00081
Ni11 0.00052 0.00027 0.00102
Ni12 0.00010 0.00162 0.00153
Ni13 -0.00015 -0.00123 0.00021
Ni14 0.00045 -0.00103 -0.00108
Ni15 -0.00010 0.00052 -0.00113
Ni16 0.00033 -0.00041 -0.00107
Ni17 -0.00004 -0.00052 -0.00182
Ni18 0.00021 0.00104 -0.00048
Ni19 0.00166 -0.00063 0.00147
Ni20 -0.00040 0.00057 -0.00179
Ni21 -0.00170 -0.00045 0.00083
Ni22 -0.00108 0.00184 0.00016
Ni23 -0.00023 -0.00082 -0.00230
Ni24 -0.00024 0.00129 0.00164
In1 -0.00225 0.00051 0.00006
In2 -0.00088 -0.00092 0.00130
In3 0.00043 -0.00052 0.00573
In4 -0.00012 -0.00165 -0.00079
In5 0.00112 -0.00103 -0.00651
In6 0.00010 0.00275 0.00239
In7 0.00007 -0.00009 0.00357
In8 -0.00078 0.00197 -0.00389
In9 -0.00007 -0.00040 0.00155
In10 0.00000 -0.00014 0.00149
In11 0.00029 0.00099 -0.00061
In12 0.00019 -0.00759 0.00338
In13 -0.00003 0.00363 -0.01222
In14 -0.00002 -0.00222 0.00226
In15 -0.00043 0.00084 0.00144
In16 0.00015 0.00159 0.00343

Si3 moved by -0.00002 0.01500 -0.00033
Si1 0.00017 0.00385 0.00384
Si2 -0.00019 0.00829 -0.00573
Si3 -0.00018 -0.17614 0.00019
Si4 0.00015 -0.00085 0.00182
Si5 -0.00012 0.00113 0.00178
Si6 0.00074 0.02401 0.01853
Si7 -0.00021 0.00135 0.00012
Si8 -0.00032 -0.00424 -0.00504
Si9 0.00022 0.00082 -0.00249
Si10 0.00001 0.00278 0.00497
Si11 0.00028 -0.00135 0.00339
Si12 -0.00042 0.00058 -0.00398
Si13 0.00013 0.00151 0.00157
Si14 0.00011 0.00447 0.00686
Si15 -0.00027 -0.00020 0.00326
Si16 0.00008 -0.00079 0.00169
Si17 -0.00023 -0.00050 0.00085
Si18 0.00015 -0.00005 0.00103
Si19 -0.00157 -0.00350 -0.00450
Si20 0.00001 -0.00238 -0.00029
Si21 0.00002 0.00130 -0.00065
Si22 0.00296 -0.00011 0.00003
Si23 -0.00028 -0.00062 -0.00345
Si24 -0.00029 0.00102 -0.00494
Ni1 0.00019 -0.00192 -0.00066
Ni2 0.00014 0.08712 -0.00320
Ni3 -0.00032 -0.00053 -0.00045
Ni4 0.00025 -0.00024 0.00023
Ni5 -0.00061 0.02064 -0.02268
Ni6 -0.00001 0.00145 0.00025
Ni7 0.00035 0.00021 0.00255
Ni8 -0.00053 0.00183 -0.00158
Ni9 0.00038 0.01182 0.02215
Ni10 -0.00058 0.01323 -0.01288
Ni11 0.00052 0.00036 0.00108
Ni12 0.00006 0.00144 0.00144
Ni13 -0.00016 -0.00121 0.00026
Ni14 0.00046 -0.00102 -0.00110
Ni15 -0.00013 0.00050 -0.00112
Ni16 0.00035 -0.00040 -0.00112
Ni17 -0.00002 -0.00051 -0.00181
Ni18 0.00018 0.00103 -0.00047
Ni19 0.00165 -0.00064 0.00146
Ni20 -0.00041 0.00053 -0.00185
Ni21 -0.00168 -0.00046 0.00083
Ni22 -0.00110 0.00184 0.00015
Ni23 -0.00020 -0.00087 -0.00223
Ni24 -0.00024 0.00129 0.00163
In1 -0.00004 0.00699 -0.00134
In2 -0.00014 -0.00113 0.00071
In3 0.00041 -0.00051 0.00572
In4 -0.00012 -0.00166 -0.00080
In5 0.00112 -0.00102 -0.00654
In6 0.00007 0.00286 0.00245
In7 -0.00006 0.00005 0.00329
In8 -0.00078 0.00194 -0.00387
In9 -0.00005 -0.00040 0.00153
In10 -0.00001 -0.00013 0.00149
In11 0.00029 0.00096 -0.00062
In12 0.00018 -0.00759 0.00336
In13 -0.00002 0.00356 -0.01210
In14 -0.00003 -0.00223 0.00224
In15 -0.00042 0.00082 0.00143
In16 0.00013 0.00163 0.00333

Si3 moved by 0.00002 -0.01500 0.00033
Si1 0.00016 0.00370 0.00400
Si2 -0.00009 -0.01278 0.00060
Si3 -0.00016 0.17626 -0.00358
Si4 0.00017 -0.00053 0.00184
Si5 -0.00012 0.00064 0.00396
Si6 -0.00024 -0.02351 -0.02009
Si7 -0.00022 0.00472 0.00020
Si8 -0.00032 -0.00412 -0.00483
Si9 0.00021 0.00083 -0.00250
Si10 -0.00006 -0.00479 0.00143
Si11 0.00030 -0.00146 0.00342
Si12 -0.00039 0.00072 -0.00371
Si13 0.00014 0.00149 0.00162
Si14 0.00007 0.00444 0.00688
Si15 -0.00023 -0.00023 0.00327
Si16 0.00008 -0.00078 0.00177
Si17 -0.00022 -0.00042 0.00081
Si18 0.00017 0.00001 0.00106
Si19 -0.00159 -0.00348 -0.00455
Si20 0.00003 -0.00235 -0.00033
Si21 0.00000 0.00130 -0.00070
Si22 0.00301 -0.00009 0.00001
Si23 -0.00030 -0.00065 -0.00347
Si24 -0.00030 0.00084 -0.00492
Ni1 0.00022 -0.00228 0.00045
Ni2 0.00035 -0.08222 0.00223
Ni3 -0.00030 -0.00038 -0.00016
Ni4 0.00024 -0.00063 -0.00019
Ni5 0.00021 -0.02302 0.02197
Ni6 -0.00001 0.00080 -0.00046
Ni7 0.00036 -0.00269 0.00273
Ni8 -0.00054 0.00183 -0.00172
Ni9 -0.00043 -0.01315 -0.02238
Ni10 -0.00006 -0.01163 0.01322
Ni11 0.00051 0.00018 0.00096
Ni12 0.00006 0.00181 0.00162
Ni13 -0.00017 -0.00126 0.00016
Ni14 0.00043 -0.00104 -0.00105
Ni15 -0.00012 0.00053 -0.00114
Ni16 0.00034 -0.00042 -0.00102
Ni17 -0.00005 -0.00053 -0.00184
Ni18 0.00017 0.00104 -0.00049
Ni19 0.00167 -0.00062 0.00148
Ni20 -0.00043 0.00061 -0.00175
Ni21 -0.00170 -0.00045 0.00082
Ni22 -0.00107 0.00184 0.00017
Ni23 -0.00021 -0.00078 -0.00235
Ni24 -0.00024 0.00129 0.00166
In1 0.00004 -0.00582 0.00152
In2 -0.00010 -0.00076 0.00181
In3 0.00041 -0.00052 0.00575
In4 -0.00012 -0.00161 -0.00077
In5 0.00111 -0.00104 -0.00648
In6 0.00006 0.00265 0.00232
In7 -0.00004 -0.00023 0.00384
In8 -0.00078 0.00198 -0.00389
In9 -0.00007 -0.00041 0.00156
In10 0.00000 -0.00013 0.00147
In11 0.00031 0.00098 -0.00060
In12 0.00016 -0.00760 0.00341
In13 -0.00001 0.00368 -0.01235
In14 -0.00003 -0.00221 0.00228
In15 -0.00044 0.00085 0.00144
In16 0.00013 0.00158 0.00356

Si3 moved by -0.00049 -0.00092 0.01496
Si1 0.00018 0.00397 0.00446
Si2 -0.00051 -0.00355 -0.00944
Si3 0.00308 0.01070 -0.15298
Si4 0.00016 -0.00069 0.00204
Si5 -0.00004 0.00060 0.00547
Si6 -0.00151 0.01340 0.01225
Si7 -0.00007 0.00267 0.01072
Si8 -0.00032 -0.00412 -0.00493
Si9 0.00022 0.00087 -0.00264
Si10 0.00018 0.00082 0.01350
Si11 0.00030 -0.00182 0.00449
Si12 -0.00040 0.00048 -0.00376
Si13 0.00013 0.00147 0.00164
Si14 0.00008 0.00446 0.00685
Si15 -0.00023 -0.00020 0.00325
Si16 0.00008 -0.00083 0.00169
Si17 -0.00022 -0.00047 0.00081
Si18 0.00017 -0.00006 0.00103
Si19 -0.00158 -0.00350 -0.00451
Si20 0.00002 -0.00231 -0.00019
Si21 0.00000 0.00125 -0.00079
Si22 0.00294 -0.00013 0.00001
Si23 -0.00028 -0.00064 -0.00350
Si24 -0.00029 0.00095 -0.00497
Ni1 0.00019 -0.00144 -0.00077
Ni2 0.00073 -0.00605 0.00616
Ni3 -0.00032 -0.00049 -0.00028
Ni4 0.00024 -0.00059 -0.00060
Ni5 -0.00301 -0.02241 0.02982
Ni6 -0.00007 0.00076 -0.00149
Ni7 0.00029 -0.00099 0.00464
Ni8 -0.00053 0.00188 -0.00139
Ni9 0.00066 0.01802 0.04359
Ni10 -0.00022 -0.01100 0.02512
Ni11 0.00051 0.00036 0.00081
Ni12 0.00004 0.00123 0.00094
Ni13 -0.00017 -0.00120 0.00014
Ni14 0.00046 -0.00104 -0.00111
Ni15 -0.00012 0.00052 -0.00127
Ni16 0.00035 -0.00039 -0.00108
Ni17 -0.00004 -0.00053 -0.00175
Ni18 0.00018 0.00105 -0.00042
Ni19 0.00164 -0.00060 0.00147
Ni20 -0.00042 0.00048 -0.00196
Ni21 -0.00169 -0.00044 0.00081
Ni22 -0.00105 0.00185 0.00017
Ni23 -0.00021 -0.00088 -0.00210
Ni24 -0.00024 0.00127 0.00166
In1 0.00003 -0.00144 0.00912
In2 -0.00004 0.00046 0.00729
In3 0.00041 -0.00054 0.00568
In4 -0.00012 -0.00155 -0.00082
In5 0.00110 -0.00103 -0.00636
In6 0.00007 0.00275 0.00253
In7 -0.00004 0.00018 0.00388
In8 -0.00076 0.00199 -0.00387
In9 -0.00008 -0.00043 0.00154
In10 0.00000 -0.00010 0.00152
In11 0.00029 0.00090 -0.00056
In12 0.00017 -0.00757 0.00353
In13 0.00000 0.00360 -0.01218
In14 -0.00001 -0.00223 0.00229
In15 -0.00044 0.00086 0.00143
In16 0.00014 0.00146 0.00335

Si3 moved by 0.00049 0.00092 -0.01496
Si1 0.00015 0.00358 0.00336
Si2 0.00023 -0.00088 0.00456
Si3 -0.00281 -0.00771 0.15509
Si4 0.00016 -0.00069 0.00161
Si5 -0.00020 0.00116 0.00030
Si6 0.00186 -0.01277 -0.01455
Si7 -0.00036 0.00333 -0.01060
Si8 -0.00031 -0.00423 -0.00494
Si9 0.00021 0.00079 -0.00235
Si10 -0.00024 -0.00283 -0.00736
Si11 0.00028 -0.00102 0.00234
Si12 -0.00040 0.00082 -0.00394
Si13 0.00013 0.00153 0.00155
Si14 0.00010 0.00446 0.00688
Si15 -0.00027 -0.00023 0.00328
Si16 0.00008 -0.00073 0.00177
Si17 -0.00023 -0.00046 0.00085
Si18 0.00015 0.00001 0.00106
Si19 -0.00158 -0.00348 -0.00454
Si20 0.00001 -0.00242 -0.00042
Si21 0.00002 0.00134 -0.00057
Si22 0.00302 -0.00007 0.00003
Si23 -0.00030 -0.00063 -0.00342
Si24 -0.00029 0.00091 -0.00489
Ni1 0.00023 -0.00274 0.00066
Ni2 -0.00026 0.00929 -0.00823
Ni3 -0.00030 -0.00042 -0.00032
Ni4 0.00025 -0.00029 0.00064
Ni5 0.00228 0.01940 -0.03070
Ni6 0.00005 0.00148 0.00125
Ni7 0.00043 -0.00147 0.00057
Ni8 -0.00054 0.00178 -0.00191
Ni9 -0.00077 -0.02119 -0.04586
Ni10 -0.00046 0.01385 -0.02630
Ni11 0.00051 0.00017 0.00123
Ni12 0.00007 0.00205 0.00213
Ni13 -0.00016 -0.00127 0.00028
Ni14 0.00043 -0.00102 -0.00104
Ni15 -0.00013 0.00051 -0.00099
Ni16 0.00035 -0.00043 -0.00107
Ni17 -0.00003 -0.00052 -0.00189
Ni18 0.00017 0.00102 -0.00053
Ni19 0.00169 -0.00065 0.00146
Ni20 -0.00042 0.00066 -0.00165
Ni21 -0.00169 -0.00047 0.00084
Ni22 -0.00112 0.00184 0.00016
Ni23 -0.00020 -0.00077 -0.00248
Ni24 -0.00024 0.00130 0.00163
In1 -0.00003 0.00245 -0.00894
In2 -0.00020 -0.00230 -0.00461
In3 0.00041 -0.00048 0.00580
In4 -0.00012 -0.00172 -0.00075
In5 0.00113 -0.00102 -0.00667
In6 0.00007 0.00276 0.00225
In7 -0.00005 -0.00036 0.00331
In8 -0.00079 0.00193 -0.00390
In9 -0.00005 -0.00039 0.00155
In10 -0.00002 -0.00016 0.00144
In11 0.00030 0.00105 -0.00066
In12 0.00018 -0.00763 0.00323
In13 -0.00002 0.00364 -0.01226
In14 -0.00005 -0.00221 0.00223
In15 -0.00042 0.00081 0.00145
In16 0.00013 0.00174 0.00354

Si4 moved by 0.01500 0.00001 -0.00028
Si1 0.00489 0.00381 0.00377
Si2 -0.00017 -0.00220 -0.00251
Si3 -0.00023 0.00097 -0.00144
Si4 -0.11355 -0.00125 0.00634
Si5 0.03927 0.00014 0.00156
Si6 -0.00003 0.00015 -0.00107
Si7 -0.00021 0.00300 0.00011
Si8 0.00077 -0.00418 -0.00493
Si9 0.00033 0.00081 -0.00254
Si10 -0.00004 -0.00099 0.00323
Si11 0.00028 -0.00142 0.00340
Si12 -0.00045 0.00066 -0.00382
Si13 0.00013 0.00151 0.00159
Si14 0.00008 0.00446 0.00685
Si15 -0.00021 -0.00021 0.00327
Si16 0.00008 -0.00078 0.00172
Si17 -0.00023 -0.00047 0.00082
Si18 0.00011 -0.00004 0.00106
Si19 -0.00156 -0.00350 -0.00451
Si20 0.00002 -0.00237 -0.00031
Si21 0.00000 0.00129 -0.00069
Si22 0.00299 -0.00008 0.00003
Si23 -0.00028 -0.00064 -0.00344
Si24 -0.00028 0.00093 -0.00493
Ni1 -0.00632 -0.00197 0.00004
Ni2 0.00028 0.00171 -0.00087
Ni3 0.00137 -0.00052 -0.00051
Ni4 0.00746 -0.00039 -0.00022
Ni5 0.00040 -0.00111 -0.00069
Ni6 0.06128 0.00227 -0.00272
Ni7 0.00036 -0.00124 0.00261
Ni8 0.00134 0.00182 -0.00174
Ni9 -0.00008 -0.00065 0.00030
Ni10 -0.00030 0.00066 0.00057
Ni11 0.00038 0.00027 0.00103
Ni12 0.00005 0.00163 0.00151
Ni13 -0.00016 -0.00124 0.00022
Ni14 0.00042 -0.00102 -0.00107
Ni15 -0.00012 0.00052 -0.00113
Ni16 0.00034 -0.00040 -0.00106
Ni17 -0.00001 -0.00053 -0.00182
Ni18 0.00018 0.00103 -0.00048
Ni19 0.00164 -0.00061 0.00148
Ni20 -0.00042 0.00058 -0.00181
Ni21 -0.00169 -0.00044 0.00082
Ni22 -0.00108 0.00181 0.00015
Ni23 -0.00021 -0.00083 -0.00229
Ni24 -0.00021 0.00127 0.00162
In1 0.00072 0.00054 0.00001
In2 0.00216 -0.00089 0.00125
In3 0.00042 -0.00051 0.00572
In4 -0.00016 -0.00164 -0.00078
In5 0.00101 -0.00103 -0.00651
In6 0.00006 0.00276 0.00239
In7 -0.00004 -0.00009 0.00357
In8 -0.00079 0.00195 -0.00390
In9 -0.00007 -0.00040 0.00154
In10 0.00000 -0.00013 0.00148
In11 0.00036 0.00100 -0.00060
In12 0.00019 -0.00761 0.00338
In13 -0.00002 0.00363 -0.01221
In14 -0.00011 -0.00222 0.00226
In15 -0.00047 0.00083 0.00145
In16 0.00014 0.00160 0.00346

Si4 moved by -0.01500 -0.00001 0.00028
Si1 -0.00456 0.00381 0.00394
Si2 -0.00011 -0.00221 -0.00255
Si3 -0.00010 0.00099 -0.00143
Si4 0.11397 -0.00077 0.00223
Si5 -0.03954 -0.00026 0.00286
Si6 0.00052 0.00013 -0.00108
Si7 -0.00022 0.00301 0.00013
Si8 -0.00140 -0.00418 -0.00491
Si9 0.00010 0.00082 -0.00253
Si10 -0.00001 -0.00100 0.00321
Si11 0.00030 -0.00141 0.00342
Si12 -0.00036 0.00063 -0.00387
Si13 0.00013 0.00149 0.00160
Si14 0.00010 0.00446 0.00688
Si15 -0.00029 -0.00022 0.00326
Si16 0.00008 -0.00079 0.00174
Si17 -0.00022 -0.00045 0.00084
Si18 0.00021 -0.00001 0.00103
Si19 -0.00161 -0.00347 -0.00453
Si20 0.00002 -0.00236 -0.00030
Si21 0.00001 0.00130 -0.00066
Si22 0.00298 -0.00012 0.00000
Si23 -0.00030 -0.00062 -0.00347
Si24 -0.00031 0.00093 -0.00494
Ni1 0.00673 -0.00194 -0.00030
Ni2 0.00021 0.00172 -0.00082
Ni3 -0.00200 -0.00048 -0.00046
Ni4 -0.00698 -0.00042 0.00006
Ni5 -0.00081 -0.00112 -0.00069
Ni6 -0.06135 0.00213 -0.00027
Ni7 0.00035 -0.00124 0.00261
Ni8 -0.00241 0.00184 -0.00165
Ni9 0.00005 -0.00065 0.00029
Ni10 -0.00032 0.00068 0.00056
Ni11 0.00064 0.00027 0.00102
Ni12 0.00006 0.00162 0.00153
Ni13 -0.00017 -0.00123 0.00019
Ni14 0.00047 -0.00104 -0.00108
Ni15 -0.00013 0.00052 -0.00113
Ni16 0.00035 -0.00041 -0.00108
Ni17 -0.00007 -0.00052 -0.00182
Ni18 0.00017 0.00104 -0.00048
Ni19 0.00169 -0.00065 0.00146
Ni20 -0.00042 0.00056 -0.00180
Ni21 -0.00169 -0.00047 0.00084
Ni22 -0.00110 0.00187 0.00017
Ni23 -0.00020 -0.00082 -0.00230
Ni24 -0.00026 0.00131 0.00168
In1 -0.00072 0.00056 0.00001
In2 -0.00240 -0.00090 0.00135
In3 0.00040 -0.00052 0.00575
In4 -0.00008 -0.00162 -0.00079
In5 0.00123 -0.00103 -0.00651
In6 0.00007 0.00275 0.00238
In7 -0.00006 -0.00009 0.00357
In8 -0.00076 0.00198 -0.00388
In9 -0.00005 -0.00041 0.00154
In10 -0.00001 -0.00014 0.00148
In11 0.00024 0.00094 -0.00061
In12 0.00015 -0.00759 0.00340
In13 0.00000 0.00362 -0.01223
In14 0.00005 -0.00222 0.00226
In15 -0.00038 0.00084 0.00143
In16 0.00012 0.00160 0.00343

Si4 moved by -0.00002 0.01500 -0.00033
Si1 0.00013 0.01451 0.00107
Si2 -0.00015 -0.00214 -0.00262
Si3 -0.00016 0.00083 -0.00145
Si4 0.00010 -0.17652 0.00253
Si5 0.00038 0.02492 0.02204
Si6 0.00022 0.00030 -0.00218
Si7 -0.00021 0.00292 0.00001
Si8 -0.00033 -0.00593 -0.00522
Si9 0.00025 0.00465 -0.00060
Si10 -0.00003 -0.00100 0.00319
Si11 0.00029 -0.00147 0.00330
Si12 -0.00039 0.00057 -0.00385
Si13 0.00013 0.00150 0.00161
Si14 0.00010 0.00447 0.00688
Si15 -0.00024 -0.00025 0.00326
Si16 0.00007 -0.00078 0.00173
Si17 -0.00022 -0.00044 0.00088
Si18 0.00019 -0.00002 0.00109
Si19 -0.00160 -0.00350 -0.00457
Si20 0.00003 -0.00238 -0.00029
Si21 0.00000 0.00130 -0.00069
Si22 0.00300 -0.00010 0.00002
Si23 -0.00030 -0.00061 -0.00352
Si24 -0.00029 0.00092 -0.00494
Ni1 0.00009 0.08150 -0.00294
Ni2 0.00022 0.00182 -0.00135
Ni3 0.00012 0.01245 0.02299
Ni4 0.00000 0.01156 -0.01203
Ni5 -0.00019 -0.00078 -0.00031
Ni6 -0.00042 0.02319 -0.02302
Ni7 0.00037 -0.00114 0.00263
Ni8 -0.00056 0.00332 -0.00203
Ni9 -0.00002 -0.00069 0.00015
Ni10 -0.00031 0.00082 0.00082
Ni11 0.00050 0.00014 0.00077
Ni12 0.00005 0.00170 0.00162
Ni13 -0.00016 -0.00125 0.00014
Ni14 0.00044 -0.00106 -0.00111
Ni15 -0.00012 0.00054 -0.00115
Ni16 0.00034 -0.00044 -0.00108
Ni17 -0.00005 -0.00051 -0.00183
Ni18 0.00018 0.00104 -0.00047
Ni19 0.00166 -0.00058 0.00156
Ni20 -0.00043 0.00059 -0.00177
Ni21 -0.00167 -0.00046 0.00079
Ni22 -0.00109 0.00187 0.00026
Ni23 -0.00021 -0.00080 -0.00230
Ni24 -0.00023 0.00128 0.00157
In1 -0.00002 0.00039 -0.00056
In2 -0.00016 0.00537 -0.00039
In3 0.00042 -0.00053 0.00577
In4 -0.00014 -0.00161 -0.00090
In5 0.00110 -0.00074 -0.00654
In6 0.00006 0.00271 0.00236
In7 -0.00004 -0.00007 0.00358
In8 -0.00076 0.00191 -0.00383
In9 -0.00007 -0.00038 0.00155
In10 0.00000 -0.00014 0.00148
In11 0.00029 0.00103 -0.00051
In12 0.00018 -0.00760 0.00338
In13 -0.00002 0.00360 -0.01225
In14 -0.00002 -0.00226 0.00240
In15 -0.00043 0.00084 0.00138
In16 0.00013 0.00161 0.00346

Si4 moved by 0.00002 -0.01500 0.00033
Si1 0.00020 -0.00687 0.00683
Si2 -0.00013 -0.00228 -0.00245
Si3 -0.00017 0.00114 -0.00142
Si4 0.00024 0.17703 0.00164
Si5 -0.00064 -0.02338 -0.01689
Si6 0.00027 -0.00004 0.00003
Si7 -0.00022 0.00309 0.00025
Si8 -0.00031 -0.00249 -0.00472
Si9 0.00018 -0.00299 -0.00434
Si10 -0.00002 -0.00099 0.00325
Si11 0.00029 -0.00136 0.00352
Si12 -0.00042 0.00070 -0.00384
Si13 0.00013 0.00150 0.00158
Si14 0.00008 0.00444 0.00685
Si15 -0.00026 -0.00018 0.00326
Si16 0.00008 -0.00079 0.00173
Si17 -0.00023 -0.00049 0.00078
Si18 0.00014 -0.00002 0.00101
Si19 -0.00156 -0.00347 -0.00448
Si20 0.00001 -0.00235 -0.00032
Si21 0.00002 0.00129 -0.00066
Si22 0.00297 -0.00010 0.00002
Si23 -0.00028 -0.00066 -0.00340
Si24 -0.00030 0.00093 -0.00492
Ni1 0.00031 -0.08722 0.00204
Ni2 0.00026 0.00160 -0.00032
Ni3 -0.00072 -0.01335 -0.02277
Ni4 0.00050 -0.01268 0.01284
Ni5 -0.00022 -0.00147 -0.00110
Ni6 0.00039 -0.02081 0.02210
Ni7 0.00035 -0.00133 0.00259
Ni8 -0.00051 0.00033 -0.00132
Ni9 -0.00001 -0.00061 0.00044
Ni10 -0.00031 0.00052 0.00030
Ni11 0.00052 0.00040 0.00125
Ni12 0.00006 0.00156 0.00143
Ni13 -0.00016 -0.00122 0.00027
Ni14 0.00045 -0.00099 -0.00104
Ni15 -0.00013 0.00050 -0.00112
Ni16 0.00036 -0.00038 -0.00106
Ni17 -0.00003 -0.00053 -0.00181
Ni18 0.00018 0.00103 -0.00049
Ni19 0.00166 -0.00068 0.00138
Ni20 -0.00041 0.00056 -0.00183
Ni21 -0.00171 -0.00045 0.00086
Ni22 -0.00108 0.00181 0.00006
Ni23 -0.00020 -0.00085 -0.00229
Ni24 -0.00025 0.00130 0.00172
In1 0.00002 0.00075 0.00063
In2 -0.00009 -0.00729 0.00280
In3 0.00040 -0.00050 0.00570
In4 -0.00010 -0.00166 -0.00068
In5 0.00113 -0.00132 -0.00648
In6 0.00007 0.00280 0.00241
In7 -0.00005 -0.00012 0.00357
In8 -0.00079 0.00201 -0.00394
In9 -0.00005 -0.00043 0.00154
In10 -0.00002 -0.00012 0.00148
In11 0.00031 0.00092 -0.00070
In12 0.00017 -0.00759 0.00339
In13 -0.00001 0.00364 -0.01220
In14 -0.00004 -0.00218 0.00213
In15 -0.00043 0.00082 0.00149
In16 0.00013 0.00159 0.00342

Si4 moved by -0.00049 -0.00092 0.01496
Si1 -0.00020 0.00233 -0.00315
Si2 -0.00012 -0.00206 -0.00190
Si3 -0.00016 0.00098 -0.00121
Si4 0.00275 0.00655 -0.15506
Si5 -0.00172 0.01403 0.01659
Si6 0.00031 -0.00002 0.00178
Si7 -0.00022 0.00306 0.00004
Si8 -0.00017 -0.00414 0.00589
Si9 0.00044 0.00265 0.00861
Si10 -0.00003 -0.00092 0.00308
Si11 0.00030 -0.00157 0.00348
Si12 -0.00039 -0.00007 -0.00274
Si13 0.00013 0.00150 0.00161
Si14 0.00014 0.00448 0.00684
Si15 -0.00025 -0.00025 0.00323
Si16 0.00008 -0.00081 0.00170
Si17 -0.00023 -0.00045 0.00085
Si18 0.00016 0.00000 0.00111
Si19 -0.00160 -0.00357 -0.00453
Si20 0.00002 -0.00238 -0.00032
Si21 0.00001 0.00130 -0.00071
Si22 0.00296 -0.00009 0.00002
Si23 -0.00029 -0.00067 -0.00353
Si24 -0.00029 0.00089 -0.00500
Ni1 0.00074 -0.00940 0.00820
Ni2 0.00022 0.00228 -0.00181
Ni3 0.00051 0.02099 0.04645
Ni4 0.00039 -0.01348 0.02614
Ni5 -0.00026 -0.00145 -0.00211
Ni6 -0.00252 -0.01948 0.02958
Ni7 0.00036 -0.00116 0.00294
Ni8 -0.00061 0.00178 0.00001
Ni9 -0.00001 -0.00069 0.00030
Ni10 -0.00033 0.00048 -0.00009
Ni11 0.00047 -0.00008 0.00012
Ni12 0.00005 0.00170 0.00135
Ni13 -0.00018 -0.00126 0.00014
Ni14 0.00045 -0.00106 -0.00111
Ni15 -0.00012 0.00053 -0.00118
Ni16 0.00034 -0.00038 -0.00101
Ni17 -0.00002 -0.00053 -0.00177
Ni18 0.00019 0.00104 -0.00043
Ni19 0.00162 -0.00056 0.00154
Ni20 -0.00042 0.00057 -0.00182
Ni21 -0.00171 -0.00038 0.00076
Ni22 -0.00104 0.00181 0.00015
Ni23 -0.00021 -0.00080 -0.00218
Ni24 -0.00025 0.00126 0.00160
In1 0.00008 0.00188 0.00590
In2 -0.00009 -0.00282 0.01014
In3 0.00041 -0.00058 0.00574
In4 -0.00014 -0.00179 -0.00103
In5 0.00112 -0.00070 -0.00631
In6 0.00007 0.00274 0.00239
In7 -0.00004 -0.00010 0.00374
In8 -0.00081 0.00206 -0.00382
In9 -0.00005 -0.00039 0.00157
In10 0.00000 -0.00014 0.00150
In11 0.00031 0.00098 -0.00053
In12 0.00017 -0.00756 0.00333
In13 -0.00001 0.00360 -0.01226
In14 0.00000 -0.00220 0.00256
In15 -0.00044 0.00091 0.00121
In16 0.00013 0.00158 0.00341

Si4 moved by 0.00049 0.00092 -0.01496
Si1 0.00053 0.00524 0.01078
Si2 -0.00016 -0.00235 -0.00314
Si3 -0.00017 0.00098 -0.00165
Si4 -0.00304 -0.00902 0.15370
Si5 0.00162 -0.01262 -0.01069
Si6 0.00017 0.00029 -0.00397
Si7 -0.00021 0.00294 0.00021
Si8 -0.00046 -0.00419 -0.01564
Si9 -0.00001 -0.00099 -0.01331
Si10 -0.00002 -0.00108 0.00336
Si11 0.00028 -0.00126 0.00334
Si12 -0.00042 0.00138 -0.00495
Si13 0.00013 0.00150 0.00158
Si14 0.00004 0.00443 0.00689
Si15 -0.00025 -0.00019 0.00330
Si16 0.00008 -0.00075 0.00176
Si17 -0.00022 -0.00047 0.00081
Si18 0.00017 -0.00005 0.00098
Si19 -0.00156 -0.00341 -0.00452
Si20 0.00002 -0.00236 -0.00030
Si21 0.00001 0.00130 -0.00065
Si22 0.00301 -0.00010 0.00001
Si23 -0.00029 -0.00060 -0.00338
Si24 -0.00030 0.00097 -0.00486
Ni1 -0.00032 0.00540 -0.00801
Ni2 0.00026 0.00112 0.00004
Ni3 -0.00104 -0.01999 -0.04417
Ni4 0.00015 0.01111 -0.02381
Ni5 -0.00015 -0.00078 0.00073
Ni6 0.00282 0.02249 -0.03032
Ni7 0.00035 -0.00132 0.00228
Ni8 -0.00046 0.00185 -0.00328
Ni9 -0.00002 -0.00062 0.00027
Ni10 -0.00029 0.00087 0.00121
Ni11 0.00055 0.00060 0.00190
Ni12 0.00006 0.00156 0.00169
Ni13 -0.00015 -0.00121 0.00028
Ni14 0.00044 -0.00100 -0.00105
Ni15 -0.00013 0.00051 -0.00108
Ni16 0.00035 -0.00044 -0.00113
Ni17 -0.00005 -0.00051 -0.00187
Ni18 0.00017 0.00103 -0.00053
Ni19 0.00171 -0.00070 0.00140
Ni20 -0.00042 0.00057 -0.00179
Ni21 -0.00167 -0.00053 0.00090
Ni22 -0.00114 0.00187 0.00017
Ni23 -0.00020 -0.00085 -0.00241
Ni24 -0.00023 0.00131 0.00170
In1 -0.00008 -0.00079 -0.00598
In2 -0.00016 0.00105 -0.00772
In3 0.00041 -0.00045 0.00573
In4 -0.00011 -0.00148 -0.00054
In5 0.00111 -0.00135 -0.00674
In6 0.00007 0.00277 0.00238
In7 -0.00005 -0.00008 0.00341
In8 -0.00074 0.00186 -0.00394
In9 -0.00007 -0.00043 0.00152
In10 -0.00001 -0.00012 0.00146
In11 0.00029 0.00097 -0.00070
In12 0.00018 -0.00763 0.00344
In13 -0.00002 0.00364 -0.01219
In14 -0.00006 -0.00224 0.00197
In15 -0.00042 0.00076 0.00166
In16 0.00013 0.00162 0.00347

Si5 moved by 0.01500 0.00001 -0.00028
Si1 0.00353 0.00378 0.00387
Si2 0.00026 -0.00222 -0.00255
Si3 -0.00047 0.00099 -0.00141
Si4 0.03958 0.00033 0.00187
Si5 -0.14536 0.00179 0.00358
Si6 0.00366 0.00012 -0.00117
Si7 -0.00014 0.00302 0.00013
Si8 0.00091 -0.00417 -0.00498
Si9 0.00009 0.00084 -0.00250
Si10 -0.00007 -0.00101 0.00322
Si11 0.00031 -0.00141 0.00341
Si12 -0.00060 0.00064 -0.00385
Si13 0.00014 0.00150 0.00160
Si14 0.00010 0.00446 0.00688
Si15 -0.00027 -0.00022 0.00326
Si16 0.00008 -0.00079 0.00173
Si17 -0.00021 -0.00045 0.00084
Si18 0.00019 -0.00002 0.00106
Si19 -0.00160 -0.00348 -0.00454
Si20 0.00002 -0.00237 -0.00031
Si21 0.00000 0.00130 -0.00067
Si22 0.00298 -0.00011 0.00001
Si23 -0.00029 -0.00062 -0.00349
Si24 -0.00027 0.00092 -0.00493
Ni1 0.08416 -0.00352 -0.00024
Ni2 0.00126 0.00172 -0.00087
Ni3 -0.00244 -0.00048 -0.00026
Ni4 0.00183 -0.00046 -0.00003
Ni5 -0.00144 -0.00111 -0.00069
Ni6 -0.00191 0.00090 -0.00004
Ni7 0.00047 -0.00125 0.00260
Ni8 -0.00055 0.00184 -0.00163
Ni9 0.00013 -0.00067 0.00028
Ni10 -0.00008 0.00069 0.00056
Ni11 0.00090 0.00026 0.00103
Ni12 0.00007 0.00163 0.00152
Ni13 -0.00017 -0.00124 0.00021
Ni14 0.00047 -0.00102 -0.00107
Ni15 -0.00013 0.00052 -0.00113
Ni16 0.00036 -0.00042 -0.00108
Ni17 -0.00004 -0.00052 -0.00184
Ni18 0.00018 0.00104 -0.00049
Ni19 0.00166 -0.00065 0.00148
Ni20 -0.00043 0.00057 -0.00179
Ni21 -0.00170 -0.00047 0.00084
Ni22 -0.00109 0.00186 0.00016
Ni23 -0.00020 -0.00082 -0.00229
Ni24 -0.00026 0.00130 0.00166
In1 -0.00299 0.00053 0.00024
In2 0.01851 -0.00120 0.00060
In3 0.00039 -0.00053 0.00574
In4 -0.00009 -0.00165 -0.00078
In5 0.00124 -0.00104 -0.00653
In6 0.00008 0.00274 0.00238
In7 -0.00006 -0.00008 0.00358
In8 -0.00077 0.00198 -0.00387
In9 -0.00006 -0.00040 0.00154
In10 -0.00002 -0.00013 0.00149
In11 0.00024 0.00099 -0.00061
In12 0.00018 -0.00759 0.00338
In13 -0.00001 0.00362 -0.01223
In14 -0.00004 -0.00223 0.00226
In15 -0.00038 0.00083 0.00142
In16 0.00012 0.00160 0.00344

Si5 moved by -0.01500 -0.00001 0.00028
Si1 -0.00319 0.00377 0.00395
Si2 -0.00054 -0.00219 -0.00251
Si3 0.00013 0.00095 -0.00145
Si4 -0.03923 -0.00004 0.00310
Si5 0.14504 0.00246 -0.00166
Si6 -0.00318 0.00014 -0.00100
Si7 -0.00029 0.00299 0.00012
Si8 -0.00155 -0.00416 -0.00494
Si9 0.00034 0.00082 -0.00250
Si10 0.00002 -0.00099 0.00322
Si11 0.00027 -0.00142 0.00341
Si12 -0.00021 0.00065 -0.00385
Si13 0.00013 0.00150 0.00159
Si14 0.00008 0.00445 0.00686
Si15 -0.00023 -0.00021 0.00327
Si16 0.00008 -0.00078 0.00173
Si17 -0.00024 -0.00047 0.00082
Si18 0.00013 -0.00003 0.00103
Si19 -0.00156 -0.00350 -0.00450
Si20 0.00002 -0.00237 -0.00030
Si21 0.00002 0.00129 -0.00068
Si22 0.00299 -0.00009 0.00003
Si23 -0.00029 -0.00065 -0.00343
Si24 -0.00032 0.00093 -0.00493
Ni1 -0.08369 -0.00373 0.00311
Ni2 -0.00078 0.00171 -0.00084
Ni3 0.00182 -0.00047 -0.00033
Ni4 -0.00135 -0.00047 0.00005
Ni5 0.00103 -0.00111 -0.00074
Ni6 0.00189 0.00094 -0.00016
Ni7 0.00024 -0.00123 0.00261
Ni8 -0.00052 0.00182 -0.00162
Ni9 -0.00016 -0.00064 0.00029
Ni10 -0.00054 0.00066 0.00057
Ni11 0.00012 0.00028 0.00102
Ni12 0.00004 0.00162 0.00152
Ni13 -0.00016 -0.00124 0.00021
Ni14 0.00042 -0.00103 -0.00108
Ni15 -0.00012 0.00052 -0.00113
Ni16 0.00034 -0.00040 -0.00107
Ni17 -0.00003 -0.00052 -0.00181
Ni18 0.00018 0.00103 -0.00047
Ni19 0.00166 -0.00061 0.00145
Ni20 -0.00041 0.00057 -0.00181
Ni21 -0.00168 -0.00044 0.00082
Ni22 -0.00108 0.00182 0.00016
Ni23 -0.00020 -0.00082 -0.00230
Ni24 -0.00022 0.00127 0.00164
In1 0.00300 0.00057 0.00013
In2 -0.01877 -0.00131 0.00119
In3 0.00042 -0.00051 0.00574
In4 -0.00015 -0.00162 -0.00080
In5 0.00099 -0.00103 -0.00651
In6 0.00006 0.00277 0.00238
In7 -0.00003 -0.00009 0.00358
In8 -0.00078 0.00194 -0.00390
In9 -0.00007 -0.00041 0.00154
In10 0.00000 -0.00013 0.00148
In11 0.00035 0.00096 -0.00062
In12 0.00017 -0.00761 0.00338
In13 -0.00001 0.00362 -0.01222
In14 -0.00003 -0.00221 0.00226
In15 -0.00048 0.00084 0.00145
In16 0.00014 0.00160 0.00345

Si5 moved by -0.00002 0.01500 -0.00033
Si1 -0.00003 0.00731 -0.00581
Si2 -0.00014 -0.00256 -0.00223
Si3 -0.00017 0.00123 -0.00175
Si4 0.00060 0.02341 0.01670
Si5 0.00018 -0.18062 0.02658
Si6 0.00026 0.00180 0.00027
Si7 -0.00021 0.00294 0.00009
Si8 -0.00030 -0.00430 -0.00415
Si9 0.00018 0.00085 -0.00312
Si10 -0.00003 -0.00087 0.00313
Si11 0.00030 -0.00150 0.00351
Si12 -0.00040 0.00088 -0.00384
Si13 0.00014 0.00152 0.00159
Si14 0.00007 0.00444 0.00690
Si15 -0.00023 -0.00017 0.00330
Si16 0.00008 -0.00081 0.00172
Si17 -0.00021 -0.00044 0.00075
Si18 0.00016 0.00002 0.00104
Si19 -0.00158 -0.00348 -0.00452
Si20 0.00003 -0.00239 -0.00032
Si21 0.00000 0.00129 -0.00069
Si22 0.00296 -0.00011 0.00003
Si23 -0.00029 -0.00067 -0.00358
Si24 -0.00031 0.00096 -0.00496
Ni1 -0.00026 0.02814 -0.02535
Ni2 0.00024 0.00249 -0.00083
Ni3 -0.00036 0.00153 -0.00243
Ni4 0.00025 0.00116 0.00003
Ni5 -0.00020 -0.00171 -0.00059
Ni6 0.00001 0.10005 0.00375
Ni7 0.00037 -0.00124 0.00313
Ni8 -0.00051 0.00146 -0.00093
Ni9 -0.00001 -0.00042 0.00054
Ni10 -0.00031 0.00044 0.00035
Ni11 0.00052 0.00039 0.00116
Ni12 0.00006 0.00158 0.00123
Ni13 -0.00016 -0.00126 0.00022
Ni14 0.00045 -0.00101 -0.00109
Ni15 -0.00012 0.00052 -0.00116
Ni16 0.00034 -0.00040 -0.00102
Ni17 -0.00003 -0.00055 -0.00184
Ni18 0.00016 0.00107 -0.00046
Ni19 0.00165 -0.00059 0.00149
Ni20 -0.00042 0.00057 -0.00177
Ni21 -0.00173 -0.00046 0.00084
Ni22 -0.00104 0.00183 0.00008
Ni23 -0.00020 -0.00083 -0.00224
Ni24 -0.00021 0.00126 0.00168
In1 -0.00043 0.00573 -0.02211
In2 0.00018 0.01365 0.01545
In3 0.00040 -0.00059 0.00575
In4 -0.00013 -0.00161 -0.00078
In5 0.00113 -0.00115 -0.00653
In6 0.00006 0.00282 0.00241
In7 -0.00005 -0.00012 0.00359
In8 -0.00079 0.00192 -0.00384
In9 -0.00007 -0.00045 0.00157
In10 -0.00001 -0.00011 0.00150
In11 0.00030 0.00089 -0.00066
In12 0.00016 -0.00762 0.00346
In13 -0.00001 0.00363 -0.01224
In14 -0.00002 -0.00212 0.00217
In15 -0.00042 0.00085 0.00143
In16 0.00013 0.00160 0.00337

Si5 moved by 0.00002 -0.01500 0.00033
Si1 0.00036 0.00045 0.01382
Si2 -0.00014 -0.00184 -0.00283
Si3 -0.00017 0.00071 -0.00110
Si4 -0.00026 -0.02467 -0.01238
Si5 -0.00044 0.17934 -0.02173
Si6 0.00022 -0.00152 -0.00244
Si7 -0.00022 0.00306 0.00016
Si8 -0.00034 -0.00411 -0.00572
Si9 0.00025 0.00083 -0.00183
Si10 -0.00002 -0.00112 0.00332
Si11 0.00028 -0.00134 0.00330
Si12 -0.00040 0.00041 -0.00385
Si13 0.00012 0.00148 0.00160
Si14 0.00011 0.00448 0.00683
Si15 -0.00027 -0.00026 0.00323
Si16 0.00008 -0.00075 0.00174
Si17 -0.00023 -0.00049 0.00091
Si18 0.00016 -0.00006 0.00105
Si19 -0.00158 -0.00350 -0.00452
Si20 0.00001 -0.00234 -0.00029
Si21 0.00002 0.00130 -0.00067
Si22 0.00301 -0.00010 0.00001
Si23 -0.00029 -0.00060 -0.00334
Si24 -0.00028 0.00090 -0.00490
Ni1 0.00069 -0.03250 0.02591
Ni2 0.00024 0.00093 -0.00093
Ni3 -0.00026 -0.00248 0.00192
Ni4 0.00023 -0.00203 -0.00002
Ni5 -0.00021 -0.00052 -0.00077
Ni6 -0.00003 -0.09473 -0.00388
Ni7 0.00034 -0.00123 0.00210
Ni8 -0.00056 0.00218 -0.00240
Ni9 -0.00002 -0.00088 0.00004
Ni10 -0.00031 0.00090 0.00077
Ni11 0.00050 0.00016 0.00087
Ni12 0.00005 0.00168 0.00180
Ni13 -0.00017 -0.00121 0.00020
Ni14 0.00044 -0.00104 -0.00106
Ni15 -0.00013 0.00052 -0.00111
Ni16 0.00036 -0.00042 -0.00112
Ni17 -0.00004 -0.00050 -0.00181
Ni18 0.00019 0.00101 -0.00050
Ni19 0.00167 -0.00066 0.00145
Ni20 -0.00042 0.00058 -0.00184
Ni21 -0.00165 -0.00045 0.00081
Ni22 -0.00114 0.00186 0.00024
Ni23 -0.00021 -0.00082 -0.00234
Ni24 -0.00027 0.00132 0.00161
In1 0.00042 -0.00480 0.02175
In2 -0.00043 -0.01547 -0.01333
In3 0.00042 -0.00044 0.00573
In4 -0.00011 -0.00166 -0.00079
In5 0.00110 -0.00090 -0.00649
In6 0.00007 0.00268 0.00236
In7 -0.00005 -0.00006 0.00356
In8 -0.00077 0.00200 -0.00393
In9 -0.00005 -0.00036 0.00152
In10 -0.00001 -0.00015 0.00147
In11 0.00030 0.00105 -0.00056
In12 0.00018 -0.00757 0.00332
In13 -0.00002 0.00361 -0.01221
In14 -0.00004 -0.00232 0.00235
In15 -0.00044 0.00082 0.00145
In16 0.00013 0.00159 0.00351

Si5 moved by -0.00049 -0.00092 0.01496
Si1 0.00044 -0.00371 0.02881
Si2 -0.00017 -0.00170 -0.00312
Si3 -0.00011 -0.00008 0.00114
Si4 -0.00162 0.01785 0.01563
Si5 0.00535 0.03352 -0.11032
Si6 0.00018 0.00156 0.00503
Si7 -0.00023 0.00284 0.00002
Si8 -0.00035 -0.00461 -0.00350
Si9 0.00024 0.00060 -0.00133
Si10 -0.00002 -0.00103 0.00356
Si11 0.00031 -0.00133 0.00330
Si12 -0.00043 0.00053 -0.00494
Si13 0.00014 0.00146 0.00163
Si14 0.00001 0.00459 0.00694
Si15 -0.00019 -0.00020 0.00334
Si16 0.00007 -0.00075 0.00174
Si17 -0.00020 -0.00047 0.00087
Si18 0.00015 -0.00008 0.00116
Si19 -0.00159 -0.00358 -0.00451
Si20 0.00002 -0.00234 -0.00032
Si21 0.00001 0.00130 -0.00063
Si22 0.00299 -0.00005 -0.00007
Si23 -0.00030 -0.00067 -0.00344
Si24 -0.00030 0.00098 -0.00489
Ni1 -0.00388 -0.02398 0.02229
Ni2 0.00014 0.00185 -0.00303
Ni3 -0.00024 -0.00142 -0.00229
Ni4 0.00028 -0.00152 0.00649
Ni5 -0.00030 -0.00065 -0.00945
Ni6 0.00006 -0.01559 -0.00303
Ni7 0.00036 -0.00089 0.00248
Ni8 -0.00050 0.00325 0.00022
Ni9 -0.00003 -0.00095 0.00024
Ni10 -0.00030 0.00070 0.00110
Ni11 0.00047 0.00011 0.00006
Ni12 0.00005 0.00166 0.00137
Ni13 -0.00017 -0.00122 0.00022
Ni14 0.00046 -0.00103 -0.00123
Ni15 -0.00012 0.00051 -0.00112
Ni16 0.00034 -0.00043 -0.00111
Ni17 -0.00005 -0.00046 -0.00190
Ni18 0.00017 0.00105 -0.00052
Ni19 0.00165 -0.00056 0.00147
Ni20 -0.00042 0.00057 -0.00182
Ni21 -0.00171 -0.00058 0.00098
Ni22 -0.00102 0.00188 0.00008
Ni23 -0.00020 -0.00083 -0.00235
Ni24 -0.00023 0.00120 0.00164
In1 0.00092 -0.01710 0.04098
In2 -0.00081 0.01135 0.01111
In3 0.00040 -0.00054 0.00591
In4 -0.00012 -0.00161 -0.00068
In5 0.00112 -0.00049 -0.00689
In6 0.00007 0.00281 0.00243
In7 -0.00007 -0.00006 0.00342
In8 -0.00078 0.00160 -0.00354
In9 -0.00009 -0.00040 0.00152
In10 -0.00001 -0.00013 0.00142
In11 0.00034 0.00107 -0.00091
In12 0.00015 -0.00764 0.00335
In13 0.00000 0.00365 -0.01215
In14 -0.00006 -0.00221 0.00218
In15 -0.00041 0.00078 0.00149
In16 0.00013 0.00159 0.00346

Si5 moved by 0.00049 0.00092 -0.01496
Si1 -0.00008 0.01064 -0.02001
Si2 -0.00011 -0.00270 -0.00192
Si3 -0.00023 0.00201 -0.00394
Si4 0.00179 -0.01863 -0.01225
Si5 -0.00514 -0.03159 0.11809
Si6 0.00031 -0.00130 -0.00734
Si7 -0.00020 0.00316 0.00023
Si8 -0.00028 -0.00369 -0.00631
Si9 0.00019 0.00106 -0.00365
Si10 -0.00003 -0.00096 0.00288
Si11 0.00027 -0.00150 0.00352
Si12 -0.00038 0.00078 -0.00275
Si13 0.00012 0.00153 0.00156
Si14 0.00017 0.00432 0.00679
Si15 -0.00031 -0.00023 0.00318
Si16 0.00009 -0.00081 0.00172
Si17 -0.00025 -0.00046 0.00080
Si18 0.00017 0.00003 0.00093
Si19 -0.00158 -0.00339 -0.00453
Si20 0.00002 -0.00239 -0.00029
Si21 0.00001 0.00129 -0.00072
Si22 0.00298 -0.00015 0.00011
Si23 -0.00028 -0.00060 -0.00347
Si24 -0.00028 0.00088 -0.00497
Ni1 0.00396 0.01907 -0.02226
Ni2 0.00034 0.00159 0.00129
Ni3 -0.00038 0.00052 0.00179
Ni4 0.00021 0.00063 -0.00650
Ni5 -0.00012 -0.00157 0.00797
Ni6 -0.00008 0.01741 0.00264
Ni7 0.00036 -0.00160 0.00272
Ni8 -0.00056 0.00040 -0.00352
Ni9 0.00000 -0.00037 0.00033
Ni10 -0.00032 0.00066 0.00002
Ni11 0.00056 0.00042 0.00195
Ni12 0.00006 0.00160 0.00167
Ni13 -0.00016 -0.00125 0.00020
Ni14 0.00043 -0.00103 -0.00093
Ni15 -0.00013 0.00053 -0.00114
Ni16 0.00035 -0.00039 -0.00103
Ni17 -0.00003 -0.00058 -0.00174
Ni18 0.00018 0.00102 -0.00044
Ni19 0.00168 -0.00070 0.00147
Ni20 -0.00042 0.00057 -0.00178
Ni21 -0.00168 -0.00033 0.00067
Ni22 -0.00115 0.00181 0.00025
Ni23 -0.00021 -0.00082 -0.00224
Ni24 -0.00025 0.00137 0.00165
In1 -0.00100 0.01950 -0.04344
In2 0.00064 -0.01361 -0.00870
In3 0.00042 -0.00049 0.00557
In4 -0.00012 -0.00166 -0.00089
In5 0.00111 -0.00157 -0.00615
In6 0.00006 0.00270 0.00234
In7 -0.00002 -0.00011 0.00374
In8 -0.00078 0.00232 -0.00423
In9 -0.00004 -0.00041 0.00156
In10 0.00000 -0.00014 0.00155
In11 0.00026 0.00087 -0.00032
In12 0.00019 -0.00755 0.00342
In13 -0.00002 0.00359 -0.01229
In14 0.00000 -0.00223 0.00233
In15 -0.00045 0.00088 0.00138
In16 0.00013 0.00161 0.00343

Si6 moved by 0.01500 0.00001 -0.00028
Si1 0.00053 0.00379 0.00391
Si2 0.00312 -0.00221 -0.00259
Si3 0.03884 0.00032 -0.00273
Si4 -0.00012 -0.00068 0.00183
Si5 0.00330 0.00088 0.00281
Si6 -0.14385 -0.00142 0.00351
Si7 0.00112 0.00300 0.00011
Si8 -0.00033 -0.00419 -0.00493
Si9 0.00024 0.00083 -0.00249
Si10 -0.00018 -0.00101 0.00323
Si11 0.00015 -0.00141 0.00342
Si12 -0.00041 0.00065 -0.00386
Si13 0.00013 0.00149 0.00160
Si14 0.00008 0.00447 0.00687
Si15 -0.00025 -0.00023 0.00326
Si16 0.00007 -0.00078 0.00173
Si17 -0.00023 -0.00045 0.00082
Si18 0.00016 -0.00001 0.00104
Si19 -0.00158 -0.00350 -0.00449
Si20 0.00001 -0.00237 -0.00030
Si21 0.00000 0.00130 -0.00068
Si22 0.00299 -0.00007 0.00002
Si23 -0.00029 -0.00066 -0.00347
Si24 -0.00024 0.00092 -0.00493
Ni1 0.00128 -0.00211 -0.00010
Ni2 0.08381 0.00335 -0.00406
Ni3 -0.00018 -0.00044 -0.00032
Ni4 0.00051 -0.00044 0.00002
Ni5 -0.00221 -0.00094 -0.00067
Ni6 -0.00125 0.00111 -0.00005
Ni7 0.00039 -0.00123 0.00258
Ni8 -0.00047 0.00183 -0.00165
Ni9 -0.00215 -0.00062 0.00033
Ni10 0.00115 0.00069 0.00055
Ni11 0.00057 0.00027 0.00102
Ni12 0.00040 0.00162 0.00151
Ni13 -0.00015 -0.00122 0.00020
Ni14 0.00045 -0.00104 -0.00107
Ni15 -0.00011 0.00052 -0.00113
Ni16 0.00035 -0.00041 -0.00108
Ni17 -0.00004 -0.00052 -0.00182
Ni18 0.00018 0.00103 -0.00048
Ni19 0.00166 -0.00063 0.00145
Ni20 -0.00044 0.00056 -0.00179
Ni21 -0.00169 -0.00045 0.00081
Ni22 -0.00109 0.00184 0.00017
Ni23 -0.00020 -0.00082 -0.00231
Ni24 -0.00024 0.00129 0.00165
In1 0.01850 0.00092 0.00012
In2 -0.00309 -0.00093 0.00118
In3 0.00041 -0.00052 0.00574
In4 -0.00012 -0.00165 -0.00078
In5 0.00109 -0.00104 -0.00652
In6 0.00002 0.00276 0.00239
In7 0.00010 -0.00009 0.00357
In8 -0.00075 0.00197 -0.00387
In9 -0.00007 -0.00039 0.00154
In10 0.00000 -0.00015 0.00148
In11 0.00030 0.00098 -0.00062
In12 0.00018 -0.00760 0.00339
In13 -0.00006 0.00363 -0.01222
In14 -0.00003 -0.00222 0.00227
In15 -0.00043 0.00084 0.00143
In16 0.00016 0.00158 0.00342

Si6 moved by -0.01500 -0.00001 0.00028
Si1 -0.00020 0.00376 0.00391
Si2 -0.00340 -0.00220 -0.00246
Si3 -0.03921 -0.00001 -0.00145
Si4 0.00044 -0.00068 0.00182
Si5 -0.00354 0.00088 0.00295
Si6 0.14441 -0.00080 -0.00187
Si7 -0.00155 0.00298 0.00018
Si8 -0.00030 -0.00417 -0.00493
Si9 0.00019 0.00082 -0.00250
Si10 0.00013 -0.00100 0.00322
Si11 0.00044 -0.00142 0.00340
Si12 -0.00040 0.00065 -0.00384
Si13 0.00014 0.00151 0.00159
Si14 0.00010 0.00444 0.00686
Si15 -0.00025 -0.00020 0.00327
Si16 0.00008 -0.00078 0.00173
Si17 -0.00022 -0.00047 0.00084
Si18 0.00016 -0.00003 0.00105
Si19 -0.00158 -0.00347 -0.00455
Si20 0.00003 -0.00237 -0.00031
Si21 0.00001 0.00130 -0.00067
Si22 0.00298 -0.00014 0.00002
Si23 -0.00029 -0.00061 -0.00345
Si24 -0.00035 0.00093 -0.00493
Ni1 -0.00086 -0.00210 -0.00006
Ni2 -0.08338 0.00311 -0.00068
Ni3 -0.00044 -0.00047 -0.00028
Ni4 -0.00003 -0.00043 0.00003
Ni5 0.00179 -0.00090 -0.00075
Ni6 0.00123 0.00112 -0.00013
Ni7 0.00032 -0.00125 0.00260
Ni8 -0.00060 0.00183 -0.00164
Ni9 0.00212 -0.00064 0.00024
Ni10 -0.00177 0.00071 0.00060
Ni11 0.00046 0.00027 0.00102
Ni12 -0.00028 0.00164 0.00151
Ni13 -0.00018 -0.00125 0.00021
Ni14 0.00045 -0.00102 -0.00109
Ni15 -0.00014 0.00052 -0.00114
Ni16 0.00035 -0.00041 -0.00107
Ni17 -0.00003 -0.00053 -0.00182
Ni18 0.00017 0.00104 -0.00048
Ni19 0.00166 -0.00062 0.00149
Ni20 -0.00040 0.00058 -0.00182
Ni21 -0.00169 -0.00047 0.00084
Ni22 -0.00108 0.00185 0.00016
Ni23 -0.00021 -0.00083 -0.00228
Ni24 -0.00024 0.00129 0.00165
In1 -0.01849 0.00083 0.00070
In2 0.00284 -0.00092 0.00105
In3 0.00040 -0.00051 0.00573
In4 -0.00012 -0.00162 -0.00079
In5 0.00114 -0.00102 -0.00651
In6 0.00012 0.00275 0.00239
In7 -0.00019 -0.00008 0.00360
In8 -0.00080 0.00195 -0.00389
In9 -0.00005 -0.00042 0.00154
In10 -0.00001 -0.00012 0.00148
In11 0.00030 0.00096 -0.00061
In12 0.00017 -0.00760 0.00339
In13 0.00003 0.00361 -0.01223
In14 -0.00003 -0.00222 0.00225
In15 -0.00043 0.00083 0.00145
In16 0.00011 0.00162 0.00346

Si6 moved by -0.00002 0.01500 -0.00033
Si1 0.00017 0.00346 0.00421
Si2 -0.00033 0.00140 -0.01233
Si3 0.00021 0.02457 0.01251
Si4 0.00017 -0.00049 0.00161
Si5 -0.00011 0.00253 0.00428
Si6 0.00059 -0.17773 0.02345
Si7 -0.00019 0.00259 0.00104
Si8 -0.00031 -0.00422 -0.00497
Si9 0.00019 0.00095 -0.00260
Si10 -0.00004 -0.00089 0.00273
Si11 0.00030 -0.00136 0.00340
Si12 -0.00038 0.00065 -0.00381
Si13 0.00014 0.00152 0.00167
Si14 0.00007 0.00443 0.00690
Si15 -0.00022 -0.00019 0.00330
Si16 0.00008 -0.00083 0.00171
Si17 -0.00022 -0.00044 0.00081
Si18 0.00015 0.00000 0.00108
Si19 -0.00161 -0.00347 -0.00457
Si20 0.00002 -0.00242 -0.00028
Si21 0.00001 0.00130 -0.00074
Si22 0.00301 -0.00007 0.00002
Si23 -0.00029 -0.00070 -0.00357
Si24 -0.00031 0.00091 -0.00510
Ni1 0.00020 -0.00131 -0.00003
Ni2 -0.00020 0.03208 -0.02675
Ni3 -0.00030 -0.00032 0.00002
Ni4 0.00024 -0.00057 -0.00022
Ni5 -0.00020 0.09472 0.00296
Ni6 0.00000 0.00045 -0.00010
Ni7 0.00038 -0.00148 0.00330
Ni8 -0.00051 0.00179 -0.00113
Ni9 -0.00007 0.00137 -0.00207
Ni10 -0.00031 0.00223 0.00068
Ni11 0.00050 0.00023 0.00072
Ni12 0.00007 0.00177 0.00171
Ni13 -0.00017 -0.00130 0.00016
Ni14 0.00046 -0.00102 -0.00108
Ni15 -0.00013 0.00051 -0.00124
Ni16 0.00035 -0.00033 -0.00099
Ni17 -0.00003 -0.00051 -0.00189
Ni18 0.00017 0.00105 -0.00044
Ni19 0.00164 -0.00059 0.00146
Ni20 -0.00041 0.00057 -0.00187
Ni21 -0.00171 -0.00047 0.00089
Ni22 -0.00106 0.00184 0.00016
Ni23 -0.00021 -0.00078 -0.00208
Ni24 -0.00023 0.00124 0.00170
In1 0.00031 0.01498 0.01445
In2 -0.00054 0.00444 -0.02036
In3 0.00042 -0.00058 0.00582
In4 -0.00011 -0.00167 -0.00071
In5 0.00111 -0.00102 -0.00652
In6 0.00007 0.00276 0.00239
In7 -0.00004 -0.00025 0.00346
In8 -0.00078 0.00193 -0.00379
In9 -0.00007 -0.00044 0.00154
In10 -0.00001 -0.00011 0.00149
In11 0.00031 0.00105 -0.00068
In12 0.00017 -0.00764 0.00329
In13 -0.00001 0.00361 -0.01225
In14 -0.00005 -0.00216 0.00230
In15 -0.00043 0.00087 0.00138
In16 0.00013 0.00156 0.00354

Si6 moved by 0.00002 -0.01500 0.00033
Si1 0.00016 0.00409 0.00363
Si2 0.00005 -0.00602 0.00709
Si3 -0.00056 -0.02273 -0.01605
Si4 0.00016 -0.00087 0.00203
Si5 -0.00014 -0.00079 0.00149
Si6 -0.00008 0.18103 -0.02472
Si7 -0.00024 0.00348 -0.00080
Si8 -0.00032 -0.00414 -0.00490
Si9 0.00024 0.00070 -0.00240
Si10 -0.00001 -0.00114 0.00368
Si11 0.00028 -0.00146 0.00341
Si12 -0.00042 0.00065 -0.00387
Si13 0.00012 0.00148 0.00153
Si14 0.00012 0.00448 0.00683
Si15 -0.00028 -0.00024 0.00323
Si16 0.00008 -0.00074 0.00175
Si17 -0.00023 -0.00048 0.00085
Si18 0.00018 -0.00004 0.00101
Si19 -0.00155 -0.00350 -0.00447
Si20 0.00002 -0.00232 -0.00033
Si21 0.00001 0.00129 -0.00062
Si22 0.00296 -0.00013 0.00002
Si23 -0.00029 -0.00057 -0.00335
Si24 -0.00028 0.00095 -0.00476
Ni1 0.00022 -0.00289 -0.00009
Ni2 0.00067 -0.02851 0.02433
Ni3 -0.00032 -0.00059 -0.00061
Ni4 0.00025 -0.00031 0.00025
Ni5 -0.00021 -0.10002 -0.00445
Ni6 -0.00002 0.00179 -0.00017
Ni7 0.00034 -0.00098 0.00195
Ni8 -0.00056 0.00187 -0.00218
Ni9 0.00004 -0.00264 0.00256
Ni10 -0.00031 -0.00089 0.00047
Ni11 0.00052 0.00031 0.00131
Ni12 0.00004 0.00148 0.00132
Ni13 -0.00016 -0.00117 0.00026
Ni14 0.00043 -0.00104 -0.00107
Ni15 -0.00012 0.00053 -0.00103
Ni16 0.00035 -0.00049 -0.00115
Ni17 -0.00004 -0.00053 -0.00176
Ni18 0.00018 0.00102 -0.00052
Ni19 0.00168 -0.00067 0.00148
Ni20 -0.00043 0.00058 -0.00174
Ni21 -0.00167 -0.00044 0.00077
Ni22 -0.00111 0.00185 0.00016
Ni23 -0.00020 -0.00087 -0.00251
Ni24 -0.00025 0.00134 0.00159
In1 -0.00030 -0.01391 -0.01397
In2 0.00030 -0.00612 0.02332
In3 0.00040 -0.00045 0.00565
In4 -0.00013 -0.00159 -0.00087
In5 0.00113 -0.00104 -0.00650
In6 0.00006 0.00275 0.00237
In7 -0.00005 0.00007 0.00369
In8 -0.00077 0.00199 -0.00398
In9 -0.00006 -0.00038 0.00155
In10 -0.00001 -0.00015 0.00147
In11 0.00029 0.00090 -0.00054
In12 0.00018 -0.00756 0.00348
In13 -0.00001 0.00363 -0.01220
In14 -0.00002 -0.00228 0.00222
In15 -0.00043 0.00080 0.00149
In16 0.00014 0.00164 0.00335

Si6 moved by -0.00049 -0.00092 0.01496
Si1 0.00013 0.00428 0.00342
Si2 0.00013 -0.00894 0.02145
Si3 -0.00182 0.01878 0.01241
Si4 0.00023 -0.00172 0.00462
Si5 -0.00020 0.00227 0.00913
Si6 0.00531 0.03251 -0.11576
Si7 -0.00026 0.00243 0.00144
Si8 -0.00032 -0.00426 -0.00502
Si9 0.00022 0.00089 -0.00216
Si10 0.00000 -0.00145 0.00422
Si11 0.00028 -0.00148 0.00265
Si12 -0.00042 0.00044 -0.00422
Si13 0.00012 0.00157 0.00155
Si14 0.00014 0.00448 0.00682
Si15 -0.00029 -0.00021 0.00325
Si16 0.00007 -0.00081 0.00170
Si17 -0.00022 -0.00050 0.00080
Si18 0.00017 -0.00003 0.00107
Si19 -0.00159 -0.00349 -0.00452
Si20 0.00002 -0.00240 -0.00041
Si21 0.00000 0.00128 -0.00080
Si22 0.00302 -0.00008 0.00002
Si23 -0.00030 -0.00070 -0.00352
Si24 -0.00031 0.00084 -0.00482
Ni1 0.00009 -0.00215 -0.00251
Ni2 -0.00357 -0.01919 0.02096
Ni3 -0.00033 -0.00073 -0.00041
Ni4 0.00024 -0.00031 0.00052
Ni5 -0.00012 -0.01729 -0.00323
Ni6 -0.00009 0.00158 -0.00865
Ni7 0.00037 -0.00004 0.00449
Ni8 -0.00053 0.00219 -0.00172
Ni9 0.00007 -0.00146 -0.00196
Ni10 -0.00028 -0.00045 0.00737
Ni11 0.00050 0.00024 0.00088
Ni12 0.00004 0.00160 0.00065
Ni13 -0.00016 -0.00122 0.00022
Ni14 0.00041 -0.00103 -0.00105
Ni15 -0.00013 0.00049 -0.00110
Ni16 0.00035 -0.00036 -0.00099
Ni17 -0.00001 -0.00053 -0.00186
Ni18 0.00016 0.00108 -0.00045
Ni19 0.00166 -0.00063 0.00143
Ni20 -0.00041 0.00064 -0.00172
Ni21 -0.00169 -0.00048 0.00091
Ni22 -0.00113 0.00187 0.00016
Ni23 -0.00020 -0.00082 -0.00219
Ni24 -0.00023 0.00132 0.00165
In1 -0.00076 0.01342 0.01004
In2 0.00088 -0.02001 0.04427
In3 0.00044 -0.00052 0.00572
In4 -0.00011 -0.00169 -0.00059
In5 0.00110 -0.00095 -0.00673
In6 0.00006 0.00260 0.00260
In7 -0.00004 0.00017 0.00324
In8 -0.00077 0.00202 -0.00388
In9 -0.00004 -0.00039 0.00158
In10 -0.00001 -0.00012 0.00150
In11 0.00030 0.00097 -0.00048
In12 0.00018 -0.00746 0.00345
In13 -0.00001 0.00371 -0.01231
In14 -0.00002 -0.00225 0.00220
In15 -0.00044 0.00091 0.00145
In16 0.00012 0.00162 0.00323

Si6 moved by 0.00049 0.00092 -0.01496
Si1 0.00020 0.00327 0.00439
Si2 -0.00044 0.00515 -0.02749
Si3 0.00163 -0.01743 -0.01500
Si4 0.00009 0.00037 -0.00102
Si5 -0.00005 -0.00051 -0.00324
Si6 -0.00527 -0.03240 0.11161
Si7 -0.00018 0.00352 -0.00126
Si8 -0.00031 -0.00409 -0.00486
Si9 0.00021 0.00076 -0.00284
Si10 -0.00005 -0.00055 0.00220
Si11 0.00030 -0.00134 0.00416
Si12 -0.00039 0.00086 -0.00348
Si13 0.00014 0.00143 0.00165
Si14 0.00004 0.00444 0.00691
Si15 -0.00021 -0.00022 0.00328
Si16 0.00009 -0.00075 0.00176
Si17 -0.00023 -0.00042 0.00086
Si18 0.00015 -0.00002 0.00102
Si19 -0.00157 -0.00348 -0.00452
Si20 0.00002 -0.00233 -0.00020
Si21 0.00002 0.00132 -0.00055
Si22 0.00294 -0.00012 0.00002
Si23 -0.00028 -0.00057 -0.00340
Si24 -0.00028 0.00102 -0.00504
Ni1 0.00032 -0.00207 0.00237
Ni2 0.00439 0.02330 -0.02288
Ni3 -0.00029 -0.00016 -0.00018
Ni4 0.00025 -0.00059 -0.00047
Ni5 -0.00029 0.01547 0.00199
Ni6 0.00008 0.00065 0.00852
Ni7 0.00035 -0.00244 0.00074
Ni8 -0.00054 0.00147 -0.00155
Ni9 -0.00010 0.00013 0.00243
Ni10 -0.00034 0.00181 -0.00618
Ni11 0.00052 0.00029 0.00117
Ni12 0.00008 0.00167 0.00242
Ni13 -0.00017 -0.00125 0.00020
Ni14 0.00048 -0.00103 -0.00110
Ni15 -0.00012 0.00055 -0.00117
Ni16 0.00034 -0.00046 -0.00115
Ni17 -0.00006 -0.00051 -0.00179
Ni18 0.00019 0.00100 -0.00051
Ni19 0.00166 -0.00063 0.00151
Ni20 -0.00043 0.00050 -0.00188
Ni21 -0.00169 -0.00043 0.00074
Ni22 -0.00104 0.00182 0.00016
Ni23 -0.00021 -0.00083 -0.00240
Ni24 -0.00025 0.00125 0.00164
In1 0.00068 -0.01191 -0.00984
In2 -0.00105 0.01686 -0.03925
In3 0.00038 -0.00051 0.00576
In4 -0.00013 -0.00157 -0.00098
In5 0.00113 -0.00111 -0.00630
In6 0.00007 0.00291 0.00217
In7 -0.00006 -0.00035 0.00391
In8 -0.00078 0.00190 -0.00388
In9 -0.00008 -0.00042 0.00150
In10 0.00000 -0.00014 0.00147
In11 0.00030 0.00097 -0.00075
In12 0.00017 -0.00774 0.00332
In13 -0.00002 0.00352 -0.01214
In14 -0.00004 -0.00218 0.00232
In15 -0.00042 0.00076 0.00143
In16 0.00014 0.00158 0.00366

Si7 moved by 0.01500 0.00001 -0.00028
Si1 0.00018 0.00377 0.00391
Si2 0.01966 -0.00214 -0.00280
Si3 0.00085 0.00098 -0.00141
Si4 0.00016 -0.00068 0.00183
Si5 -0.00005 0.00088 0.00286
Si6 0.00157 0.00015 -0.00112
Si7 -0.21192 0.00288 0.00329
Si8 -0.00041 -0.00418 -0.00493
Si9 0.00025 0.00082 -0.00250
Si10 0.00480 -0.00098 0.00307
Si11 0.00373 -0.00137 0.00333
Si12 -0.00043 0.00064 -0.00385
Si13 0.00012 0.00150 0.00159
Si14 0.00012 0.00445 0.00688
Si15 -0.00026 -0.00021 0.00326
Si16 0.00012 -0.00078 0.00172
Si17 -0.00023 -0.00046 0.00083
Si18 0.00016 -0.00002 0.00104
Si19 -0.00158 -0.00347 -0.00453
Si20 0.00001 -0.00236 -0.00030
Si21 -0.00002 0.00130 -0.00066
Si22 0.00298 -0.00011 0.00002
Si23 -0.00030 -0.00063 -0.00346
Si24 -0.00034 0.00093 -0.00492
Ni1 0.00021 -0.00210 -0.00009
Ni2 0.00115 0.00168 -0.00086
Ni3 -0.00026 -0.00046 -0.00030
Ni4 0.00028 -0.00043 0.00002
Ni5 0.00047 -0.00111 -0.00072
Ni6 -0.00009 0.00112 -0.00011
Ni7 0.04616 -0.00116 0.00039
Ni8 -0.00052 0.00184 -0.00164
Ni9 0.07957 -0.00234 0.00001
Ni10 0.05109 0.00229 0.00053
Ni11 0.00052 0.00027 0.00101
Ni12 0.00188 0.00163 0.00145
Ni13 -0.00018 -0.00123 0.00021
Ni14 0.00044 -0.00102 -0.00108
Ni15 -0.00013 0.00052 -0.00113
Ni16 0.00033 -0.00041 -0.00108
Ni17 -0.00002 -0.00053 -0.00182
Ni18 0.00017 0.00103 -0.00048
Ni19 0.00167 -0.00064 0.00147
Ni20 -0.00043 0.00058 -0.00181
Ni21 -0.00170 -0.00047 0.00083
Ni22 -0.00109 0.00185 0.00015
Ni23 -0.00023 -0.00083 -0.00230
Ni24 -0.00023 0.00129 0.00166
In1 0.00043 0.00055 0.00002
In2 -0.00020 -0.00094 0.00127
In3 0.00041 -0.00052 0.00574
In4 -0.00010 -0.00164 -0.00079
In5 0.00112 -0.00102 -0.00651
In6 0.00035 0.00275 0.00239
In7 0.00062 -0.00009 0.00355
In8 -0.00078 0.00196 -0.00389
In9 -0.00005 -0.00041 0.00155
In10 -0.00002 -0.00013 0.00148
In11 0.00030 0.00098 -0.00061
In12 0.00014 -0.00760 0.00340
In13 -0.00007 0.00362 -0.01222
In14 -0.00005 -0.00222 0.00226
In15 -0.00043 0.00083 0.00145
In16 0.00010 0.00161 0.00345

Si7 moved by -0.01500 -0.00001 0.00028
Si1 0.00015 0.00378 0.00391
Si2 -0.01994 -0.00217 -0.00203
Si3 -0.00118 0.00096 -0.00137
Si4 0.00016 -0.00069 0.00183
Si5 -0.00020 0.00087 0.00287
Si6 -0.00109 0.00013 -0.00107
Si7 0.21147 0.00354 -0.00423
Si8 -0.00023 -0.00418 -0.00493
Si9 0.00017 0.00083 -0.00249
Si10 -0.00485 -0.00103 0.00326
Si11 -0.00315 -0.00137 0.00348
Si12 -0.00037 0.00065 -0.00385
Si13 0.00014 0.00150 0.00160
Si14 0.00007 0.00447 0.00685
Si15 -0.00024 -0.00022 0.00327
Si16 0.00004 -0.00078 0.00174
Si17 -0.00022 -0.00046 0.00083
Si18 0.00016 -0.00003 0.00105
Si19 -0.00158 -0.00351 -0.00451
Si20 0.00003 -0.00237 -0.00030
Si21 0.00004 0.00130 -0.00069
Si22 0.00298 -0.00009 0.00002
Si23 -0.00028 -0.00064 -0.00346
Si24 -0.00025 0.00093 -0.00493
Ni1 0.00020 -0.00209 -0.00010
Ni2 -0.00067 0.00169 -0.00084
Ni3 -0.00037 -0.00045 -0.00030
Ni4 0.00021 -0.00044 0.00002
Ni5 -0.00088 -0.00110 -0.00071
Ni6 0.00007 0.00112 -0.00011
Ni7 -0.04551 -0.00112 0.00172
Ni8 -0.00054 0.00182 -0.00166
Ni9 -0.07956 -0.00255 0.00313
Ni10 -0.05167 0.00188 0.00229
Ni11 0.00050 0.00027 0.00102
Ni12 -0.00176 0.00162 0.00152
Ni13 -0.00015 -0.00124 0.00020
Ni14 0.00046 -0.00104 -0.00108
Ni15 -0.00012 0.00052 -0.00114
Ni16 0.00037 -0.00041 -0.00107
Ni17 -0.00005 -0.00052 -0.00182
Ni18 0.00018 0.00104 -0.00048
Ni19 0.00165 -0.00062 0.00147
Ni20 -0.00041 0.00057 -0.00180
Ni21 -0.00168 -0.00044 0.00082
Ni22 -0.00108 0.00184 0.00017
Ni23 -0.00018 -0.00082 -0.00229
Ni24 -0.00024 0.00128 0.00164
In1 -0.00043 0.00057 0.00005
In2 -0.00004 -0.00094 0.00127
In3 0.00041 -0.00051 0.00574
In4 -0.00014 -0.00163 -0.00079
In5 0.00112 -0.00104 -0.00652
In6 -0.00021 0.00276 0.00239
In7 -0.00071 -0.00011 0.00356
In8 -0.00078 0.00196 -0.00388
In9 -0.00008 -0.00041 0.00154
In10 0.00000 -0.00013 0.00148
In11 0.00030 0.00097 -0.00061
In12 0.00020 -0.00759 0.00339
In13 0.00004 0.00362 -0.01222
In14 -0.00002 -0.00222 0.00226
In15 -0.00043 0.00084 0.00143
In16 0.00016 0.00160 0.00344

Si7 moved by -0.00002 0.01500 -0.00033
Si1 0.00016 0.00389 0.00384
Si2 -0.00031 0.01717 -0.01183
Si3 -0.00018 -0.00070 -0.00210
Si4 0.00016 -0.00077 0.00188
Si5 -0.00011 0.00081 0.00271
Si6 0.00024 -0.00040 -0.00167
Si7 0.00018 -0.08107 0.02740
Si8 -0.00032 -0.00427 -0.00511
Si9 0.00023 0.00082 -0.00256
Si10 -0.00006 0.00905 0.00217
Si11 0.00015 0.00170 -0.00289
Si12 -0.00042 0.00052 -0.00392
Si13 0.00012 0.00155 0.00159
Si14 0.00010 0.00450 0.00687
Si15 -0.00026 -0.00023 0.00326
Si16 0.00009 -0.00077 0.00176
Si17 -0.00023 -0.00052 0.00082
Si18 0.00014 -0.00005 0.00105
Si19 -0.00157 -0.00349 -0.00453
Si20 0.00001 -0.00243 -0.00028
Si21 0.00002 0.00130 -0.00062
Si22 0.00297 -0.00012 -0.00001
Si23 -0.00028 -0.00060 -0.00343
Si24 -0.00028 0.00108 -0.00485
Ni1 0.00020 -0.00207 -0.00024
Ni2 0.00024 0.00149 -0.00098
Ni3 -0.00031 -0.00046 -0.00033
Ni4 0.00025 -0.00031 0.00023
Ni5 -0.00022 -0.00045 -0.00025
Ni6 -0.00001 0.00109 -0.00029
Ni7 0.00036 0.00064 0.00313
Ni8 -0.00053 0.00185 -0.00159
Ni9 -0.00031 0.02732 -0.01733
Ni10 -0.00001 0.02540 0.01041
Ni11 0.00051 0.00034 0.00113
Ni12 0.00002 0.00109 -0.00089
Ni13 -0.00015 -0.00116 0.00029
Ni14 0.00044 -0.00105 -0.00115
Ni15 -0.00014 0.00060 -0.00112
Ni16 0.00036 -0.00045 -0.00116
Ni17 -0.00002 -0.00051 -0.00183
Ni18 0.00019 0.00097 -0.00044
Ni19 0.00166 -0.00064 0.00148
Ni20 -0.00041 0.00044 -0.00196
Ni21 -0.00166 -0.00046 0.00085
Ni22 -0.00111 0.00185 0.00015
Ni23 -0.00021 -0.00094 -0.00220
Ni24 -0.00026 0.00129 0.00162
In1 -0.00001 0.00093 0.00060
In2 -0.00012 -0.00115 0.00149
In3 0.00042 -0.00052 0.00574
In4 -0.00014 -0.00170 -0.00073
In5 0.00112 -0.00100 -0.00659
In6 0.00006 0.00230 0.00153
In7 -0.00006 -0.00004 0.00356
In8 -0.00076 0.00199 -0.00383
In9 -0.00005 -0.00038 0.00155
In10 -0.00001 -0.00013 0.00148
In11 0.00029 0.00093 -0.00063
In12 0.00018 -0.00767 0.00369
In13 -0.00002 0.00342 -0.01221
In14 -0.00001 -0.00216 0.00223
In15 -0.00043 0.00081 0.00144
In16 0.00013 0.00153 0.00357

Si7 moved by 0.00002 -0.01500 0.00033
Si1 0.00017 0.00368 0.00398
Si2 0.00005 -0.02156 0.00778
Si3 -0.00015 0.00270 -0.00075
Si4 0.00017 -0.00060 0.00177
Si5 -0.00013 0.00094 0.00303
Si6 0.00025 0.00056 -0.00047
Si7 -0.00066 0.08692 -0.02936
Si8 -0.00032 -0.00410 -0.00473
Si9 0.00020 0.00084 -0.00243
Si10 0.00000 -0.01101 0.00404
Si11 0.00043 -0.00452 0.00961
Si12 -0.00038 0.00078 -0.00377
Si13 0.00014 0.00146 0.00161
Si14 0.00008 0.00442 0.00686
Si15 -0.00024 -0.00020 0.00327
Si16 0.00007 -0.00080 0.00170
Si17 -0.00022 -0.00040 0.00084
Si18 0.00018 0.00001 0.00104
Si19 -0.00160 -0.00349 -0.00451
Si20 0.00002 -0.00230 -0.00034
Si21 -0.00001 0.00129 -0.00073
Si22 0.00300 -0.00008 0.00005
Si23 -0.00030 -0.00067 -0.00348
Si24 -0.00031 0.00078 -0.00502
Ni1 0.00022 -0.00212 0.00005
Ni2 0.00024 0.00189 -0.00074
Ni3 -0.00031 -0.00046 -0.00028
Ni4 0.00023 -0.00055 -0.00020
Ni5 -0.00019 -0.00180 -0.00110
Ni6 -0.00001 0.00115 0.00007
Ni7 0.00036 -0.00304 0.00224
Ni8 -0.00054 0.00181 -0.00172
Ni9 0.00030 -0.02902 0.01865
Ni10 -0.00060 -0.02341 -0.00857
Ni11 0.00051 0.00020 0.00090
Ni12 0.00009 0.00203 0.00378
Ni13 -0.00018 -0.00131 0.00013
Ni14 0.00046 -0.00101 -0.00100
Ni15 -0.00011 0.00044 -0.00115
Ni16 0.00034 -0.00037 -0.00098
Ni17 -0.00005 -0.00053 -0.00181
Ni18 0.00016 0.00110 -0.00052
Ni19 0.00166 -0.00062 0.00146
Ni20 -0.00043 0.00071 -0.00163
Ni21 -0.00172 -0.00045 0.00080
Ni22 -0.00106 0.00183 0.00017
Ni23 -0.00019 -0.00071 -0.00239
Ni24 -0.00022 0.00128 0.00167
In1 0.00001 0.00018 -0.00052
In2 -0.00013 -0.00072 0.00105
In3 0.00040 -0.00051 0.00573
In4 -0.00010 -0.00156 -0.00085
In5 0.00111 -0.00106 -0.00644
In6 0.00008 0.00324 0.00325
In7 -0.00004 -0.00016 0.00358
In8 -0.00079 0.00194 -0.00393
In9 -0.00007 -0.00043 0.00153
In10 0.00000 -0.00013 0.00149
In11 0.00031 0.00102 -0.00059
In12 0.00016 -0.00753 0.00308
In13 -0.00001 0.00383 -0.01223
In14 -0.00005 -0.00228 0.00229
In15 -0.00043 0.00085 0.00143
In16 0.00013 0.00167 0.00333

Si7 moved by -0.00049 -0.00092 0.01496
Si1 0.00018 0.00388 0.00379
Si2 -0.00102 -0.01301 0.00391
Si3 -0.00001 0.00132 0.00935
Si4 0.00015 -0.00081 0.00173
Si5 -0.00012 0.00085 0.00276
Si6 0.00019 0.00113 0.00034
Si7 0.00870 0.03447 -0.09930
Si8 -0.00031 -0.00426 -0.00477
Si9 0.00021 0.00077 -0.00239
Si10 -0.00038 -0.00409 -0.00224
Si11 0.00053 -0.00868 0.02440
Si12 -0.00040 0.00068 -0.00395
Si13 0.00013 0.00148 0.00166
Si14 0.00007 0.00444 0.00688
Si15 -0.00023 -0.00020 0.00325
Si16 0.00008 -0.00075 0.00183
Si17 -0.00022 -0.00040 0.00077
Si18 0.00017 -0.00004 0.00102
Si19 -0.00157 -0.00353 -0.00447
Si20 0.00002 -0.00233 -0.00005
Si21 0.00000 0.00131 -0.00075
Si22 0.00297 -0.00008 0.00004
Si23 -0.00028 -0.00062 -0.00344
Si24 -0.00028 0.00087 -0.00493
Ni1 0.00019 -0.00211 -0.00043
Ni2 0.00023 0.00303 0.00190
Ni3 -0.00032 -0.00047 -0.00042
Ni4 0.00025 -0.00038 0.00010
Ni5 -0.00022 -0.00079 -0.00025
Ni6 0.00000 0.00129 -0.00006
Ni7 -0.00119 -0.00663 0.02828
Ni8 -0.00054 0.00178 -0.00167
Ni9 -0.00404 -0.01726 0.01554
Ni10 -0.00275 0.00829 0.01379
Ni11 0.00051 0.00019 0.00110
Ni12 0.00007 0.00382 0.00603
Ni13 -0.00017 -0.00126 0.00005
Ni14 0.00047 -0.00103 -0.00105
Ni15 -0.00012 0.00052 -0.00124
Ni16 0.00034 -0.00043 -0.00132
Ni17 -0.00006 -0.00052 -0.00185
Ni18 0.00019 0.00105 -0.00049
Ni19 0.00166 -0.00063 0.00145
Ni20 -0.00042 0.00055 -0.00234
Ni21 -0.00167 -0.00045 0.00078
Ni22 -0.00109 0.00186 0.00016
Ni23 -0.00021 -0.00093 -0.00246
Ni24 -0.00026 0.00128 0.00166
In1 -0.00001 0.00026 0.00016
In2 -0.00012 -0.00106 0.00123
In3 0.00041 -0.00050 0.00571
In4 -0.00013 -0.00161 -0.00084
In5 0.00111 -0.00101 -0.00658
In6 0.00007 0.00224 0.00322
In7 -0.00003 -0.00005 0.00672
In8 -0.00078 0.00197 -0.00390
In9 -0.00007 -0.00046 0.00154
In10 0.00000 -0.00010 0.00149
In11 0.00030 0.00094 -0.00062
In12 0.00018 -0.00751 0.00417
In13 0.00000 0.00317 -0.01228
In14 -0.00002 -0.00221 0.00225
In15 -0.00043 0.00085 0.00144
In16 0.00013 0.00190 0.00358

Si7 moved by 0.00049 0.00092 -0.01496
Si1 0.00015 0.00368 0.00400
Si2 0.00073 0.00806 -0.00879
Si3 -0.00033 0.00072 -0.01206
Si4 0.00017 -0.00057 0.00193
Si5 -0.00012 0.00091 0.00297
Si6 0.00029 -0.00083 -0.00254
Si7 -0.00894 -0.02792 0.10259
Si8 -0.00033 -0.00411 -0.00512
Si9 0.00021 0.00088 -0.00261
Si10 0.00034 0.00218 0.00895
Si11 0.00004 0.00633 -0.01855
Si12 -0.00040 0.00062 -0.00374
Si13 0.00013 0.00151 0.00154
Si14 0.00012 0.00447 0.00685
Si15 -0.00027 -0.00023 0.00328
Si16 0.00008 -0.00081 0.00164
Si17 -0.00022 -0.00052 0.00088
Si18 0.00016 0.00000 0.00107
Si19 -0.00160 -0.00344 -0.00457
Si20 0.00002 -0.00240 -0.00056
Si21 0.00002 0.00129 -0.00061
Si22 0.00300 -0.00012 0.00000
Si23 -0.00030 -0.00065 -0.00347
Si24 -0.00030 0.00098 -0.00495
Ni1 0.00022 -0.00208 0.00027
Ni2 0.00025 0.00043 -0.00343
Ni3 -0.00030 -0.00044 -0.00017
Ni4 0.00024 -0.00050 -0.00004
Ni5 -0.00019 -0.00147 -0.00107
Ni6 -0.00001 0.00094 -0.00014
Ni7 0.00220 0.00430 -0.02447
Ni8 -0.00052 0.00188 -0.00163
Ni9 0.00371 0.01557 -0.01517
Ni10 0.00197 -0.00685 -0.01275
Ni11 0.00052 0.00035 0.00094
Ni12 0.00003 -0.00113 -0.00398
Ni13 -0.00016 -0.00121 0.00036
Ni14 0.00043 -0.00103 -0.00110
Ni15 -0.00013 0.00052 -0.00103
Ni16 0.00035 -0.00038 -0.00082
Ni17 -0.00002 -0.00052 -0.00180
Ni18 0.00017 0.00102 -0.00047
Ni19 0.00166 -0.00062 0.00149
Ni20 -0.00042 0.00059 -0.00126
Ni21 -0.00171 -0.00046 0.00087
Ni22 -0.00108 0.00182 0.00017
Ni23 -0.00019 -0.00073 -0.00213
Ni24 -0.00022 0.00129 0.00163
In1 0.00001 0.00086 -0.00017
In2 -0.00013 -0.00082 0.00129
In3 0.00041 -0.00053 0.00577
In4 -0.00011 -0.00166 -0.00074
In5 0.00112 -0.00105 -0.00644
In6 0.00007 0.00324 0.00154
In7 -0.00007 -0.00013 0.00031
In8 -0.00078 0.00195 -0.00386
In9 -0.00005 -0.00036 0.00155
In10 -0.00001 -0.00016 0.00147
In11 0.00030 0.00101 -0.00061
In12 0.00016 -0.00764 0.00260
In13 -0.00002 0.00407 -0.01215
In14 -0.00005 -0.00223 0.00227
In15 -0.00043 0.00082 0.00143
In16 0.00014 0.00129 0.00331

Si8 moved by 0.01500 0.00001 -0.00028
Si1 0.01998 0.00376 0.00342
Si2 -0.00016 -0.00222 -0.00253
Si3 -0.00016 0.00098 -0.00144
Si4 0.00125 -0.00069 0.00176
Si5 0.00111 0.00087 0.00286
Si6 0.00023 0.00014 -0.00107
Si7 -0.00030 0.00301 0.00013
Si8 -0.21073 -0.00464 -0.00075
Si9 0.00500 0.00086 -0.00252
Si10 0.00002 -0.00100 0.00321
Si11 0.00027 -0.00142 0.00341
Si12 0.00339 0.00058 -0.00390
Si13 0.00013 0.00149 0.00160
Si14 0.00007 0.00445 0.00689
Si15 -0.00024 -0.00021 0.00327
Si16 0.00008 -0.00078 0.00175
Si17 -0.00023 -0.00045 0.00083
Si18 0.00016 -0.00002 0.00105
Si19 -0.00159 -0.00351 -0.00449
Si20 0.00001 -0.00236 -0.00030
Si21 0.00001 0.00129 -0.00068
Si22 0.00297 -0.00005 -0.00001
Si23 -0.00030 -0.00066 -0.00346
Si24 -0.00030 0.00093 -0.00493
Ni1 0.00104 -0.00207 -0.00009
Ni2 0.00025 0.00171 -0.00084
Ni3 0.07900 0.00141 -0.00314
Ni4 0.05112 -0.00170 -0.00171
Ni5 -0.00026 -0.00112 -0.00070
Ni6 0.00081 0.00110 -0.00010
Ni7 0.00039 -0.00124 0.00262
Ni8 0.04430 0.00172 -0.00067
Ni9 0.00002 -0.00065 0.00029
Ni10 -0.00028 0.00067 0.00056
Ni11 0.00218 0.00026 0.00101
Ni12 0.00007 0.00162 0.00152
Ni13 -0.00016 -0.00124 0.00019
Ni14 0.00045 -0.00104 -0.00107
Ni15 -0.00013 0.00052 -0.00114
Ni16 0.00036 -0.00041 -0.00107
Ni17 -0.00005 -0.00053 -0.00184
Ni18 0.00018 0.00104 -0.00049
Ni19 0.00166 -0.00065 0.00150
Ni20 -0.00042 0.00057 -0.00180
Ni21 -0.00168 -0.00047 0.00084
Ni22 -0.00108 0.00187 0.00010
Ni23 -0.00019 -0.00083 -0.00229
Ni24 -0.00022 0.00130 0.00169
In1 -0.00007 0.00055 0.00004
In2 0.00038 -0.00092 0.00125
In3 0.00041 -0.00052 0.00573
In4 0.00020 -0.00163 -0.00079
In5 0.00159 -0.00101 -0.00646
In6 0.00007 0.00275 0.00238
In7 -0.00006 -0.00009 0.00358
In8 -0.00055 0.00197 -0.00388
In9 -0.00007 -0.00041 0.00155
In10 0.00000 -0.00013 0.00147
In11 0.00013 0.00094 -0.00062
In12 0.00017 -0.00759 0.00338
In13 -0.00001 0.00362 -0.01222
In14 0.00008 -0.00221 0.00225
In15 -0.00040 0.00084 0.00143
In16 0.00013 0.00160 0.00344

Si8 moved by -0.01500 -0.00001 0.00028
Si1 -0.01965 0.00371 0.00417
Si2 -0.00012 -0.00220 -0.00253
Si3 -0.00018 0.00098 -0.00143
Si4 -0.00093 -0.00068 0.00181
Si5 -0.00135 0.00086 0.00291
Si6 0.00026 0.00013 -0.00107
Si7 -0.00013 0.00300 0.00012
Si8 0.21011 -0.00412 -0.00788
Si9 -0.00457 0.00081 -0.00236
Si10 -0.00007 -0.00099 0.00323
Si11 0.00031 -0.00141 0.00340
Si12 -0.00420 0.00064 -0.00378
Si13 0.00013 0.00151 0.00159
Si14 0.00011 0.00446 0.00685
Si15 -0.00026 -0.00022 0.00326
Si16 0.00007 -0.00079 0.00171
Si17 -0.00022 -0.00047 0.00083
Si18 0.00016 -0.00002 0.00104
Si19 -0.00158 -0.00346 -0.00455
Si20 0.00002 -0.00238 -0.00031
Si21 0.00001 0.00130 -0.00068
Si22 0.00300 -0.00015 0.00005
Si23 -0.00028 -0.00061 -0.00346
Si24 -0.00029 0.00093 -0.00493
Ni1 -0.00062 -0.00207 -0.00009
Ni2 0.00023 0.00171 -0.00086
Ni3 -0.07967 0.00124 -0.00005
Ni4 -0.05066 -0.00197 0.00009
Ni5 -0.00016 -0.00112 -0.00069
Ni6 -0.00082 0.00111 -0.00009
Ni7 0.00032 -0.00124 0.00261
Ni8 -0.04530 0.00169 0.00041
Ni9 -0.00005 -0.00065 0.00030
Ni10 -0.00034 0.00067 0.00057
Ni11 -0.00115 0.00027 0.00107
Ni12 0.00005 0.00163 0.00152
Ni13 -0.00017 -0.00123 0.00023
Ni14 0.00044 -0.00101 -0.00108
Ni15 -0.00012 0.00051 -0.00113
Ni16 0.00034 -0.00041 -0.00107
Ni17 -0.00003 -0.00052 -0.00181
Ni18 0.00018 0.00103 -0.00047
Ni19 0.00167 -0.00060 0.00144
Ni20 -0.00042 0.00057 -0.00180
Ni21 -0.00170 -0.00044 0.00081
Ni22 -0.00109 0.00182 0.00022
Ni23 -0.00021 -0.00082 -0.00230
Ni24 -0.00025 0.00128 0.00161
In1 0.00007 0.00057 0.00002
In2 -0.00062 -0.00094 0.00128
In3 0.00041 -0.00052 0.00575
In4 -0.00044 -0.00165 -0.00078
In5 0.00064 -0.00104 -0.00652
In6 0.00006 0.00276 0.00239
In7 -0.00003 -0.00009 0.00357
In8 -0.00100 0.00196 -0.00388
In9 -0.00005 -0.00040 0.00153
In10 -0.00001 -0.00013 0.00149
In11 0.00047 0.00100 -0.00061
In12 0.00018 -0.00760 0.00339
In13 -0.00001 0.00362 -0.01223
In14 -0.00014 -0.00222 0.00228
In15 -0.00046 0.00083 0.00144
In16 0.00013 0.00160 0.00344

Si8 moved by -0.00002 0.01500 -0.00033
Si1 0.00003 0.02441 -0.00557
Si2 -0.00015 -0.00214 -0.00249
Si3 -0.00016 0.00092 -0.00138
Si4 0.00015 -0.00244 0.00149
Si5 -0.00013 0.00081 0.00238
Si6 0.00023 0.00009 -0.00116
Si7 -0.00021 0.00292 0.00003
Si8 0.00018 -0.08967 0.02347
Si9 0.00018 0.01138 -0.00333
Si10 -0.00003 -0.00103 0.00310
Si11 0.00030 -0.00154 0.00332
Si12 -0.00052 0.00393 -0.00928
Si13 0.00013 0.00147 0.00161
Si14 0.00011 0.00447 0.00680
Si15 -0.00023 -0.00025 0.00320
Si16 0.00008 -0.00076 0.00171
Si17 -0.00022 -0.00044 0.00086
Si18 0.00015 -0.00003 0.00098
Si19 -0.00164 -0.00358 -0.00458
Si20 0.00003 -0.00234 -0.00030
Si21 0.00000 0.00129 -0.00067
Si22 0.00303 -0.00015 -0.00004
Si23 -0.00031 -0.00054 -0.00342
Si24 -0.00029 0.00091 -0.00493
Ni1 0.00015 -0.00258 -0.00062
Ni2 0.00024 0.00171 -0.00117
Ni3 -0.00062 0.02762 -0.01881
Ni4 0.00046 0.02396 0.00875
Ni5 -0.00020 -0.00116 -0.00084
Ni6 -0.00002 0.00160 -0.00013
Ni7 0.00036 -0.00119 0.00265
Ni8 -0.00056 0.00367 -0.00144
Ni9 -0.00001 -0.00069 0.00026
Ni10 -0.00031 0.00082 0.00071
Ni11 0.00058 -0.00083 -0.00009
Ni12 0.00005 0.00171 0.00161
Ni13 -0.00016 -0.00122 0.00018
Ni14 0.00046 -0.00107 -0.00102
Ni15 -0.00011 0.00053 -0.00112
Ni16 0.00032 -0.00044 -0.00108
Ni17 -0.00005 -0.00050 -0.00170
Ni18 0.00018 0.00103 -0.00046
Ni19 0.00167 -0.00058 0.00158
Ni20 -0.00042 0.00055 -0.00175
Ni21 -0.00171 -0.00038 0.00076
Ni22 -0.00109 0.00188 0.00036
Ni23 -0.00020 -0.00080 -0.00231
Ni24 -0.00025 0.00124 0.00164
In1 0.00001 0.00020 0.00020
In2 -0.00012 -0.00071 0.00172
In3 0.00043 -0.00038 0.00574
In4 -0.00012 -0.00145 -0.00095
In5 0.00113 -0.00186 -0.00611
In6 0.00007 0.00267 0.00236
In7 -0.00004 0.00000 0.00357
In8 -0.00080 0.00255 -0.00487
In9 -0.00005 -0.00039 0.00151
In10 -0.00001 -0.00016 0.00151
In11 0.00026 0.00070 -0.00067
In12 0.00018 -0.00755 0.00343
In13 -0.00002 0.00363 -0.01224
In14 -0.00003 -0.00220 0.00230
In15 -0.00047 0.00080 0.00133
In16 0.00013 0.00157 0.00342

Si8 moved by 0.00002 -0.01500 0.00033
Si1 0.00028 -0.01669 0.01236
Si2 -0.00013 -0.00227 -0.00256
Si3 -0.00017 0.00104 -0.00148
Si4 0.00017 0.00100 0.00214
Si5 -0.00011 0.00105 0.00337
Si6 0.00026 0.00018 -0.00098
Si7 -0.00022 0.00309 0.00021
Si8 -0.00077 0.08136 -0.03116
Si9 0.00025 -0.00975 -0.00141
Si10 -0.00002 -0.00097 0.00333
Si11 0.00028 -0.00130 0.00350
Si12 -0.00028 -0.00266 0.00169
Si13 0.00013 0.00153 0.00159
Si14 0.00007 0.00445 0.00693
Si15 -0.00027 -0.00018 0.00333
Si16 0.00008 -0.00080 0.00175
Si17 -0.00023 -0.00048 0.00080
Si18 0.00017 -0.00002 0.00111
Si19 -0.00152 -0.00339 -0.00446
Si20 0.00001 -0.00239 -0.00031
Si21 0.00002 0.00130 -0.00068
Si22 0.00293 -0.00005 0.00007
Si23 -0.00027 -0.00072 -0.00349
Si24 -0.00030 0.00094 -0.00493
Ni1 0.00026 -0.00159 0.00044
Ni2 0.00025 0.00170 -0.00053
Ni3 -0.00001 -0.02818 0.01749
Ni4 0.00001 -0.02546 -0.00942
Ni5 -0.00022 -0.00107 -0.00056
Ni6 0.00000 0.00064 -0.00014
Ni7 0.00035 -0.00128 0.00257
Ni8 -0.00051 -0.00008 -0.00204
Ni9 -0.00002 -0.00061 0.00033
Ni10 -0.00031 0.00052 0.00042
Ni11 0.00045 0.00152 0.00233
Ni12 0.00006 0.00155 0.00143
Ni13 -0.00017 -0.00125 0.00023
Ni14 0.00044 -0.00098 -0.00113
Ni15 -0.00014 0.00051 -0.00114
Ni16 0.00037 -0.00037 -0.00107
Ni17 -0.00002 -0.00055 -0.00195
Ni18 0.00017 0.00104 -0.00050
Ni19 0.00166 -0.00067 0.00136
Ni20 -0.00042 0.00059 -0.00185
Ni21 -0.00167 -0.00053 0.00089
Ni22 -0.00109 0.00180 -0.00004
Ni23 -0.00020 -0.00085 -0.00228
Ni24 -0.00023 0.00133 0.00165
In1 -0.00001 0.00092 -0.00015
In2 -0.00012 -0.00116 0.00080
In3 0.00039 -0.00065 0.00573
In4 -0.00012 -0.00182 -0.00064
In5 0.00110 -0.00020 -0.00690
In6 0.00007 0.00284 0.00240
In7 -0.00005 -0.00018 0.00358
In8 -0.00076 0.00135 -0.00290
In9 -0.00007 -0.00042 0.00158
In10 -0.00001 -0.00010 0.00145
In11 0.00034 0.00124 -0.00055
In12 0.00017 -0.00763 0.00334
In13 -0.00001 0.00361 -0.01221
In14 -0.00003 -0.00224 0.00222
In15 -0.00039 0.00086 0.00155
In16 0.00013 0.00163 0.00346

Si8 moved by -0.00049 -0.00092 0.01496
Si1 -0.00070 -0.00558 0.01107
Si2 -0.00013 -0.00204 -0.00244
Si3 -0.00018 0.00088 -0.00144
Si4 0.00032 -0.00063 0.01253
Si5 -0.00016 0.00169 0.00438
Si6 0.00024 0.00009 -0.00114
Si7 -0.00021 0.00283 0.00030
Si8 0.00812 0.02569 -0.10982
Si9 -0.00012 -0.00255 -0.00877
Si10 -0.00002 -0.00099 0.00328
Si11 0.00029 -0.00140 0.00319
Si12 -0.00023 -0.00706 0.01882
Si13 0.00012 0.00152 0.00153
Si14 0.00013 0.00451 0.00675
Si15 -0.00031 -0.00023 0.00314
Si16 0.00009 -0.00078 0.00174
Si17 -0.00022 -0.00049 0.00084
Si18 0.00014 -0.00004 0.00099
Si19 -0.00148 -0.00343 -0.00451
Si20 0.00001 -0.00237 -0.00029
Si21 0.00002 0.00130 -0.00067
Si22 0.00296 -0.00025 -0.00001
Si23 -0.00027 -0.00082 -0.00296
Si24 -0.00029 0.00091 -0.00489
Ni1 0.00023 -0.00109 0.00223
Ni2 0.00023 0.00164 -0.00147
Ni3 -0.00402 -0.01664 0.01470
Ni4 -0.00202 0.00692 0.01293
Ni5 -0.00021 -0.00093 -0.00077
Ni6 -0.00003 0.00145 0.00026
Ni7 0.00036 -0.00128 0.00262
Ni8 -0.00224 -0.00358 0.02512
Ni9 -0.00002 -0.00071 0.00017
Ni10 -0.00031 0.00077 0.00057
Ni11 0.00058 0.00416 0.00817
Ni12 0.00006 0.00158 0.00160
Ni13 -0.00016 -0.00122 0.00027
Ni14 0.00042 -0.00105 -0.00085
Ni15 -0.00013 0.00052 -0.00111
Ni16 0.00036 -0.00040 -0.00110
Ni17 -0.00002 -0.00046 -0.00182
Ni18 0.00017 0.00100 -0.00049
Ni19 0.00159 -0.00072 0.00168
Ni20 -0.00043 0.00059 -0.00184
Ni21 -0.00176 -0.00051 0.00097
Ni22 -0.00098 0.00184 -0.00006
Ni23 -0.00020 -0.00086 -0.00231
Ni24 -0.00013 0.00158 0.00177
In1 0.00001 0.00035 0.00006
In2 -0.00015 -0.00109 0.00161
In3 0.00040 -0.00032 0.00526
In4 -0.00013 -0.00149 -0.00092
In5 0.00116 -0.00095 -0.00288
In6 0.00006 0.00270 0.00234
In7 -0.00004 -0.00006 0.00348
In8 -0.00078 0.00136 -0.00318
In9 -0.00005 -0.00042 0.00145
In10 -0.00002 -0.00011 0.00146
In11 0.00034 0.00102 0.00024
In12 0.00018 -0.00756 0.00339
In13 -0.00002 0.00361 -0.01221
In14 -0.00006 -0.00288 0.00189
In15 -0.00049 0.00086 0.00168
In16 0.00013 0.00160 0.00347

Si8 moved by 0.00049 0.00092 -0.01496
Si1 0.00103 0.01369 -0.00341
Si2 -0.00015 -0.00237 -0.00258
Si3 -0.00016 0.00108 -0.00142
Si4 0.00001 -0.00082 -0.00901
Si5 -0.00009 0.00005 0.00141
Si6 0.00024 0.00017 -0.00099
Si7 -0.00022 0.00319 -0.00004
Si8 -0.00896 -0.03465 0.09680
Si9 0.00055 0.00411 0.00349
Si10 -0.00003 -0.00101 0.00316
Si11 0.00029 -0.00143 0.00362
Si12 -0.00057 0.00788 -0.02555
Si13 0.00015 0.00148 0.00166
Si14 0.00006 0.00441 0.00698
Si15 -0.00019 -0.00021 0.00339
Si16 0.00007 -0.00078 0.00172
Si17 -0.00023 -0.00043 0.00082
Si18 0.00018 -0.00001 0.00110
Si19 -0.00167 -0.00354 -0.00452
Si20 0.00003 -0.00237 -0.00032
Si21 0.00000 0.00129 -0.00069
Si22 0.00300 0.00006 0.00007
Si23 -0.00031 -0.00046 -0.00394
Si24 -0.00030 0.00095 -0.00497
Ni1 0.00018 -0.00313 -0.00263
Ni2 0.00026 0.00178 -0.00027
Ni3 0.00371 0.01607 -0.01509
Ni4 0.00267 -0.00788 -0.01279
Ni5 -0.00020 -0.00129 -0.00064
Ni6 0.00001 0.00079 -0.00054
Ni7 0.00036 -0.00120 0.00260
Ni8 0.00088 0.00706 -0.02704
Ni9 -0.00001 -0.00060 0.00041
Ni10 -0.00031 0.00058 0.00054
Ni11 0.00046 -0.00298 -0.00501
Ni12 0.00005 0.00168 0.00144
Ni13 -0.00017 -0.00125 0.00015
Ni14 0.00047 -0.00101 -0.00129
Ni15 -0.00012 0.00052 -0.00115
Ni16 0.00034 -0.00042 -0.00105
Ni17 -0.00005 -0.00058 -0.00182
Ni18 0.00018 0.00107 -0.00047
Ni19 0.00174 -0.00055 0.00125
Ni20 -0.00041 0.00056 -0.00177
Ni21 -0.00163 -0.00040 0.00068
Ni22 -0.00119 0.00185 0.00038
Ni23 -0.00020 -0.00079 -0.00228
Ni24 -0.00035 0.00101 0.00152
In1 -0.00001 0.00077 -0.00001
In2 -0.00010 -0.00078 0.00096
In3 0.00042 -0.00070 0.00621
In4 -0.00011 -0.00178 -0.00063
In5 0.00107 -0.00109 -0.01003
In6 0.00008 0.00280 0.00242
In7 -0.00005 -0.00011 0.00366
In8 -0.00077 0.00254 -0.00456
In9 -0.00008 -0.00039 0.00163
In10 0.00001 -0.00016 0.00150
In11 0.00026 0.00091 -0.00146
In12 0.00016 -0.00763 0.00338
In13 -0.00001 0.00363 -0.01223
In14 0.00000 -0.00156 0.00262
In15 -0.00037 0.00080 0.00120
In16 0.00013 0.00161 0.00342

Si9 moved by 0.01500 0.00001 -0.00028
Si1 0.00121 0.00377 0.00390
Si2 -0.00012 -0.00221 -0.00254
Si3 -0.00017 0.00099 -0.00143
Si4 0.00028 -0.00067 0.00190
Si5 -0.00025 0.00086 0.00286
Si6 0.00027 0.00011 -0.00107
Si7 -0.00018 0.00302 0.00012
Si8 0.00447 -0.00422 -0.00496
Si9 -0.12564 0.00126 -0.00263
Si10 -0.00003 -0.00101 0.00321
Si11 0.00029 -0.00142 0.00341
Si12 0.03601 0.00173 -0.00383
Si13 0.00014 0.00149 0.00161
Si14 0.00010 0.00449 0.00687
Si15 -0.00028 -0.00022 0.00326
Si16 0.00008 -0.00079 0.00173
Si17 -0.00023 -0.00045 0.00083
Si18 0.00018 -0.00001 0.00103
Si19 -0.00158 -0.00352 -0.00449
Si20 0.00003 -0.00236 -0.00030
Si21 0.00001 0.00130 -0.00066
Si22 0.00295 -0.00010 0.00002
Si23 -0.00033 -0.00062 -0.00352
Si24 -0.00028 0.00092 -0.00493
Ni1 0.00209 -0.00210 -0.00011
Ni2 0.00020 0.00171 -0.00085
Ni3 0.00083 -0.00037 -0.00023
Ni4 0.00698 -0.00048 -0.00004
Ni5 -0.00018 -0.00112 -0.00070
Ni6 -0.00013 0.00113 -0.00012
Ni7 0.00029 -0.00124 0.00261
Ni8 -0.00668 0.00159 -0.00149
Ni9 -0.00002 -0.00065 0.00029
Ni10 -0.00028 0.00067 0.00057
Ni11 0.07794 -0.00094 0.00110
Ni12 0.00006 0.00163 0.00153
Ni13 -0.00017 -0.00124 0.00019
Ni14 0.00045 -0.00102 -0.00110
Ni15 -0.00013 0.00052 -0.00114
Ni16 0.00034 -0.00041 -0.00108
Ni17 -0.00005 -0.00053 -0.00182
Ni18 0.00018 0.00104 -0.00048
Ni19 0.00167 -0.00066 0.00152
Ni20 -0.00042 0.00057 -0.00180
Ni21 -0.00172 -0.00048 0.00083
Ni22 -0.00104 0.00184 0.00015
Ni23 -0.00020 -0.00082 -0.00230
Ni24 -0.00029 0.00135 0.00165
In1 -0.00003 0.00057 0.00003
In2 -0.00028 -0.00093 0.00127
In3 0.00040 -0.00052 0.00576
In4 -0.00056 -0.00162 -0.00080
In5 0.00425 -0.00106 -0.00663
In6 0.00007 0.00274 0.00239
In7 -0.00003 -0.00008 0.00357
In8 -0.00066 0.00193 -0.00388
In9 -0.00004 -0.00040 0.00155
In10 -0.00001 -0.00014 0.00148
In11 0.00028 0.00097 -0.00064
In12 0.00017 -0.00759 0.00339
In13 -0.00002 0.00362 -0.01224
In14 0.00006 -0.00222 0.00228
In15 -0.00037 0.00082 0.00145
In16 0.00013 0.00160 0.00344

Si9 moved by -0.01500 -0.00001 0.00028
Si1 -0.00088 0.00379 0.00390
Si2 -0.00016 -0.00220 -0.00252
Si3 -0.00017 0.00097 -0.00144
Si4 0.00004 -0.00068 0.00185
Si5 0.00000 0.00090 0.00286
Si6 0.00021 0.00015 -0.00107
Si7 -0.00026 0.00299 0.00012
Si8 -0.00510 -0.00420 -0.00483
Si9 0.12597 0.00177 -0.00743
Si10 -0.00002 -0.00099 0.00322
Si11 0.00029 -0.00142 0.00341
Si12 -0.03679 0.00129 -0.00254
Si13 0.00013 0.00151 0.00158
Si14 0.00008 0.00443 0.00686
Si15 -0.00022 -0.00021 0.00327
Si16 0.00008 -0.00078 0.00173
Si17 -0.00022 -0.00047 0.00083
Si18 0.00014 -0.00003 0.00105
Si19 -0.00158 -0.00345 -0.00455
Si20 0.00001 -0.00237 -0.00031
Si21 0.00001 0.00129 -0.00069
Si22 0.00302 -0.00010 0.00002
Si23 -0.00025 -0.00066 -0.00339
Si24 -0.00031 0.00093 -0.00493
Ni1 -0.00168 -0.00209 0.00001
Ni2 0.00028 0.00171 -0.00085
Ni3 -0.00144 -0.00046 -0.00007
Ni4 -0.00649 -0.00044 0.00024
Ni5 -0.00023 -0.00112 -0.00070
Ni6 0.00011 0.00112 -0.00012
Ni7 0.00043 -0.00124 0.00261
Ni8 0.00562 0.00168 -0.00175
Ni9 -0.00001 -0.00065 0.00029
Ni10 -0.00034 0.00067 0.00056
Ni11 -0.07686 -0.00117 0.00398
Ni12 0.00005 0.00163 0.00151
Ni13 -0.00016 -0.00123 0.00022
Ni14 0.00044 -0.00104 -0.00105
Ni15 -0.00012 0.00051 -0.00112
Ni16 0.00035 -0.00040 -0.00106
Ni17 -0.00003 -0.00052 -0.00183
Ni18 0.00017 0.00103 -0.00048
Ni19 0.00165 -0.00059 0.00143
Ni20 -0.00042 0.00058 -0.00180
Ni21 -0.00166 -0.00043 0.00082
Ni22 -0.00113 0.00184 0.00017
Ni23 -0.00021 -0.00083 -0.00229
Ni24 -0.00019 0.00123 0.00165
In1 0.00002 0.00056 0.00004
In2 0.00003 -0.00094 0.00126
In3 0.00042 -0.00051 0.00571
In4 0.00032 -0.00165 -0.00076
In5 -0.00202 -0.00106 -0.00643
In6 0.00007 0.00276 0.00238
In7 -0.00006 -0.00010 0.00358
In8 -0.00089 0.00200 -0.00386
In9 -0.00008 -0.00041 0.00153
In10 -0.00001 -0.00012 0.00148
In11 0.00032 0.00098 -0.00058
In12 0.00017 -0.00760 0.00338
In13 -0.00001 0.00362 -0.01221
In14 -0.00012 -0.00223 0.00223
In15 -0.00049 0.00084 0.00142
In16 0.00013 0.00160 0.00345

Si9 moved by -0.00002 0.01500 -0.00033
Si1 0.00016 0.00204 0.00389
Si2 -0.00014 -0.00222 -0.00246
Si3 -0.00017 0.00097 -0.00139
Si4 0.00019 0.00312 0.00363
Si5 -0.00012 0.00091 0.00260
Si6 0.00025 0.00026 -0.00101
Si7 -0.00022 0.00299 0.00007
Si8 -0.00035 0.00632 -0.00754
Si9 0.00014 -0.18198 -0.00223
Si10 -0.00002 -0.00097 0.00325
Si11 0.00029 -0.00141 0.00346
Si12 0.00008 0.02231 0.01522
Si13 0.00014 0.00151 0.00158
Si14 0.00010 0.00449 0.00685
Si15 -0.00025 -0.00020 0.00326
Si16 0.00008 -0.00079 0.00175
Si17 -0.00022 -0.00046 0.00080
Si18 0.00015 0.00001 0.00113
Si19 -0.00159 -0.00349 -0.00456
Si20 0.00001 -0.00238 -0.00032
Si21 0.00001 0.00130 -0.00068
Si22 0.00295 -0.00007 -0.00002
Si23 -0.00029 -0.00081 -0.00349
Si24 -0.00029 0.00093 -0.00493
Ni1 0.00020 -0.00061 -0.00047
Ni2 0.00024 0.00183 -0.00089
Ni3 0.00006 0.01281 0.02237
Ni4 0.00005 0.01029 -0.01013
Ni5 -0.00021 -0.00117 -0.00073
Ni6 0.00000 0.00077 -0.00003
Ni7 0.00035 -0.00124 0.00260
Ni8 -0.00060 0.09179 -0.00252
Ni9 -0.00002 -0.00068 0.00034
Ni10 -0.00031 0.00066 0.00049
Ni11 0.00002 0.02741 -0.02557
Ni12 0.00007 0.00161 0.00146
Ni13 -0.00018 -0.00124 0.00021
Ni14 0.00045 -0.00105 -0.00112
Ni15 -0.00013 0.00051 -0.00112
Ni16 0.00036 -0.00039 -0.00105
Ni17 -0.00002 -0.00055 -0.00186
Ni18 0.00017 0.00106 -0.00049
Ni19 0.00170 -0.00062 0.00150
Ni20 -0.00042 0.00058 -0.00182
Ni21 -0.00171 -0.00045 0.00092
Ni22 -0.00111 0.00180 0.00015
Ni23 -0.00020 -0.00083 -0.00228
Ni24 -0.00020 0.00132 0.00170
In1 0.00000 0.00047 0.00006
In2 -0.00012 -0.00066 0.00146
In3 0.00042 -0.00055 0.00576
In4 -0.00014 -0.00166 -0.00117
In5 0.00112 0.00484 -0.00868
In6 0.00007 0.00280 0.00239
In7 -0.00005 -0.00011 0.00362
In8 -0.00080 0.00212 -0.00432
In9 -0.00006 -0.00042 0.00158
In10 -0.00001 -0.00011 0.00146
In11 0.00031 0.00102 -0.00071
In12 0.00017 -0.00763 0.00335
In13 -0.00001 0.00362 -0.01221
In14 -0.00006 -0.00219 0.00208
In15 -0.00043 0.00085 0.00136
In16 0.00012 0.00160 0.00345

Si9 moved by 0.00002 -0.01500 0.00033
Si1 0.00017 0.00557 0.00403
Si2 -0.00014 -0.00219 -0.00260
Si3 -0.00017 0.00098 -0.00148
Si4 0.00013 -0.00451 0.00000
Si5 -0.00013 0.00087 0.00312
Si6 0.00024 0.00001 -0.00114
Si7 -0.00021 0.00301 0.00018
Si8 -0.00029 -0.01474 -0.00243
Si9 0.00028 0.18095 -0.00337
Si10 -0.00003 -0.00102 0.00319
Si11 0.00029 -0.00143 0.00336
Si12 -0.00088 -0.02080 -0.02234
Si13 0.00013 0.00149 0.00161
Si14 0.00008 0.00443 0.00689
Si15 -0.00025 -0.00023 0.00327
Si16 0.00008 -0.00078 0.00171
Si17 -0.00023 -0.00046 0.00086
Si18 0.00017 -0.00005 0.00096
Si19 -0.00157 -0.00348 -0.00447
Si20 0.00003 -0.00236 -0.00029
Si21 0.00000 0.00130 -0.00067
Si22 0.00302 -0.00013 0.00006
Si23 -0.00029 -0.00046 -0.00341
Si24 -0.00030 0.00093 -0.00493
Ni1 0.00021 -0.00359 0.00033
Ni2 0.00024 0.00159 -0.00080
Ni3 -0.00070 -0.01374 -0.02381
Ni4 0.00042 -0.01096 0.00948
Ni5 -0.00020 -0.00107 -0.00066
Ni6 -0.00002 0.00146 -0.00018
Ni7 0.00036 -0.00124 0.00262
Ni8 -0.00047 -0.08570 -0.00014
Ni9 -0.00001 -0.00062 0.00024
Ni10 -0.00031 0.00068 0.00064
Ni11 0.00102 -0.02704 0.02839
Ni12 0.00005 0.00164 0.00159
Ni13 -0.00015 -0.00123 0.00020
Ni14 0.00045 -0.00101 -0.00103
Ni15 -0.00012 0.00053 -0.00114
Ni16 0.00034 -0.00042 -0.00110
Ni17 -0.00005 -0.00050 -0.00179
Ni18 0.00018 0.00101 -0.00047
Ni19 0.00162 -0.00064 0.00143
Ni20 -0.00043 0.00057 -0.00178
Ni21 -0.00167 -0.00046 0.00074
Ni22 -0.00106 0.00188 0.00017
Ni23 -0.00021 -0.00082 -0.00231
Ni24 -0.00028 0.00126 0.00159
In1 0.00000 0.00065 0.00000
In2 -0.00012 -0.00121 0.00107
In3 0.00040 -0.00048 0.00571
In4 -0.00010 -0.00161 -0.00038
In5 0.00112 -0.00688 -0.00424
In6 0.00006 0.00271 0.00238
In7 -0.00004 -0.00007 0.00353
In8 -0.00075 0.00181 -0.00346
In9 -0.00006 -0.00039 0.00150
In10 -0.00001 -0.00016 0.00150
In11 0.00029 0.00093 -0.00051
In12 0.00018 -0.00756 0.00342
In13 -0.00001 0.00362 -0.01224
In14 -0.00001 -0.00225 0.00243
In15 -0.00043 0.00082 0.00152
In16 0.00014 0.00160 0.00344

Si9 moved by -0.00049 -0.00092 0.01496
Si1 0.00034 0.00382 0.01479
Si2 -0.00015 -0.00214 -0.00249
Si3 -0.00016 0.00098 -0.00158
Si4 0.00036 0.00118 0.01265
Si5 -0.00010 0.00026 0.00400
Si6 0.00025 0.00003 -0.00075
Si7 -0.00022 0.00294 0.00023
Si8 -0.00067 -0.00593 -0.01090
Si9 0.00430 0.00982 -0.14679
Si10 -0.00003 -0.00101 0.00323
Si11 0.00030 -0.00140 0.00334
Si12 -0.00198 0.01517 0.01120
Si13 0.00014 0.00147 0.00156
Si14 0.00008 0.00454 0.00699
Si15 -0.00021 -0.00028 0.00334
Si16 0.00008 -0.00077 0.00171
Si17 -0.00024 -0.00042 0.00087
Si18 0.00014 0.00002 0.00105
Si19 -0.00159 -0.00357 -0.00453
Si20 0.00003 -0.00236 -0.00030
Si21 0.00001 0.00129 -0.00070
Si22 0.00297 -0.00030 -0.00005
Si23 -0.00027 -0.00031 -0.00379
Si24 -0.00030 0.00091 -0.00493
Ni1 0.00016 -0.00233 0.00215
Ni2 0.00022 0.00182 -0.00125
Ni3 0.00039 0.01912 0.04144
Ni4 0.00025 -0.00994 0.02060
Ni5 -0.00021 -0.00110 -0.00086
Ni6 -0.00002 0.00094 -0.00082
Ni7 0.00036 -0.00122 0.00277
Ni8 -0.00015 -0.00565 0.00238
Ni9 -0.00001 -0.00076 0.00026
Ni10 -0.00032 0.00068 0.00038
Ni11 -0.00318 -0.02399 0.02976
Ni12 0.00006 0.00160 0.00155
Ni13 -0.00016 -0.00121 0.00021
Ni14 0.00045 -0.00115 -0.00129
Ni15 -0.00013 0.00053 -0.00112
Ni16 0.00035 -0.00043 -0.00106
Ni17 0.00000 -0.00051 -0.00176
Ni18 0.00019 0.00105 -0.00047
Ni19 0.00156 -0.00042 0.00182
Ni20 -0.00042 0.00055 -0.00177
Ni21 -0.00168 -0.00046 0.00073
Ni22 -0.00103 0.00195 0.00015
Ni23 -0.00021 -0.00082 -0.00227
Ni24 -0.00022 0.00121 0.00144
In1 -0.00001 0.00063 0.00016
In2 -0.00010 -0.00078 0.00111
In3 0.00041 -0.00061 0.00604
In4 -0.00002 -0.00262 0.00054
In5 0.00113 -0.00339 0.00284
In6 0.00005 0.00269 0.00235
In7 -0.00004 -0.00006 0.00348
In8 -0.00074 0.00352 0.00073
In9 -0.00008 -0.00035 0.00155
In10 0.00001 -0.00018 0.00144
In11 0.00030 0.00151 -0.00041
In12 0.00017 -0.00757 0.00331
In13 -0.00001 0.00361 -0.01225
In14 -0.00006 -0.00245 0.00306
In15 -0.00049 0.00102 0.00144
In16 0.00013 0.00160 0.00345

Si9 moved by 0.00049 0.00092 -0.01496
Si1 -0.00001 0.00369 -0.00711
Si2 -0.00013 -0.00228 -0.00256
Si3 -0.00017 0.00098 -0.00129
Si4 -0.00004 -0.00257 -0.00928
Si5 -0.00015 0.00150 0.00172
Si6 0.00023 0.00024 -0.00141
Si7 -0.00021 0.00307 0.00002
Si8 0.00004 -0.00245 0.00116
Si9 -0.00325 -0.00693 0.14672
Si10 -0.00003 -0.00098 0.00320
Si11 0.00028 -0.00143 0.00348
Si12 0.00104 -0.01344 -0.01893
Si13 0.00012 0.00154 0.00163
Si14 0.00011 0.00437 0.00675
Si15 -0.00029 -0.00016 0.00319
Si16 0.00008 -0.00080 0.00175
Si17 -0.00021 -0.00050 0.00079
Si18 0.00019 -0.00006 0.00104
Si19 -0.00157 -0.00340 -0.00451
Si20 0.00001 -0.00238 -0.00031
Si21 0.00001 0.00131 -0.00066
Si22 0.00299 0.00010 0.00009
Si23 -0.00031 -0.00095 -0.00311
Si24 -0.00029 0.00095 -0.00493
Ni1 0.00025 -0.00183 -0.00234
Ni2 0.00026 0.00159 -0.00046
Ni3 -0.00109 -0.02192 -0.04480
Ni4 0.00018 0.01043 -0.02268
Ni5 -0.00020 -0.00113 -0.00053
Ni6 0.00001 0.00132 0.00062
Ni7 0.00035 -0.00126 0.00245
Ni8 -0.00092 0.00901 -0.00601
Ni9 -0.00002 -0.00055 0.00033
Ni10 -0.00030 0.00066 0.00075
Ni11 0.00385 0.02379 -0.02748
Ni12 0.00006 0.00166 0.00149
Ni13 -0.00017 -0.00126 0.00021
Ni14 0.00044 -0.00091 -0.00086
Ni15 -0.00012 0.00051 -0.00114
Ni16 0.00034 -0.00039 -0.00109
Ni17 -0.00007 -0.00053 -0.00189
Ni18 0.00016 0.00102 -0.00049
Ni19 0.00176 -0.00084 0.00110
Ni20 -0.00042 0.00060 -0.00184
Ni21 -0.00171 -0.00045 0.00092
Ni22 -0.00115 0.00173 0.00018
Ni23 -0.00019 -0.00083 -0.00232
Ni24 -0.00025 0.00136 0.00185
In1 0.00001 0.00049 -0.00010
In2 -0.00015 -0.00110 0.00144
In3 0.00041 -0.00041 0.00543
In4 -0.00022 -0.00065 -0.00208
In5 0.00110 0.00119 -0.01569
In6 0.00008 0.00281 0.00241
In7 -0.00005 -0.00012 0.00366
In8 -0.00081 0.00044 -0.00835
In9 -0.00005 -0.00046 0.00154
In10 -0.00002 -0.00009 0.00152
In11 0.00030 0.00043 -0.00079
In12 0.00017 -0.00762 0.00346
In13 -0.00001 0.00363 -0.01220
In14 0.00000 -0.00198 0.00147
In15 -0.00037 0.00066 0.00143
In16 0.00013 0.00160 0.00344

Si10 moved by 0.01500 0.00001 -0.00028
Si1 0.00018 0.00378 0.00391
Si2 0.00105 -0.00221 -0.00252
Si3 -0.00025 0.00097 -0.00146
Si4 0.00015 -0.00069 0.00183
Si5 -0.00016 0.00087 0.00287
Si6 0.00009 0.00012 -0.00106
Si7 0.00461 0.00303 -0.00001
Si8 -0.00027 -0.00418 -0.00493
Si9 0.00021 0.00083 -0.00250
Si10 -0.12573 -0.00187 0.00810
Si11 0.03741 -0.00212 0.00212
Si12 -0.00039 0.00065 -0.00384
Si13 0.00009 0.00149 0.00160
Si14 0.00008 0.00447 0.00686
Si15 -0.00025 -0.00022 0.00326
Si16 0.00008 -0.00078 0.00173
Si17 -0.00024 -0.00046 0.00082
Si18 0.00016 -0.00001 0.00105
Si19 -0.00158 -0.00351 -0.00452
Si20 -0.00001 -0.00235 -0.00031
Si21 0.00004 0.00129 -0.00068
Si22 0.00298 -0.00009 0.00002
Si23 -0.00029 -0.00065 -0.00346
Si24 -0.00038 0.00093 -0.00493
Ni1 0.00017 -0.00209 -0.00009
Ni2 0.00209 0.00171 -0.00093
Ni3 -0.00031 -0.00046 -0.00031
Ni4 0.00026 -0.00043 0.00002
Ni5 -0.00021 -0.00111 -0.00071
Ni6 0.00003 0.00112 -0.00011
Ni7 -0.00586 -0.00108 0.00272
Ni8 -0.00058 0.00183 -0.00166
Ni9 0.00158 -0.00068 0.00011
Ni10 0.00623 0.00067 0.00035
Ni11 0.00049 0.00027 0.00102
Ni12 0.07621 0.00303 -0.00148
Ni13 -0.00017 -0.00124 0.00021
Ni14 0.00045 -0.00103 -0.00108
Ni15 -0.00012 0.00052 -0.00114
Ni16 0.00034 -0.00041 -0.00106
Ni17 -0.00005 -0.00053 -0.00181
Ni18 0.00018 0.00104 -0.00048
Ni19 0.00166 -0.00063 0.00148
Ni20 -0.00034 0.00057 -0.00181
Ni21 -0.00169 -0.00045 0.00083
Ni22 -0.00109 0.00184 0.00016
Ni23 -0.00021 -0.00082 -0.00229
Ni24 -0.00024 0.00129 0.00164
In1 -0.00005 0.00056 0.00004
In2 -0.00015 -0.00093 0.00127
In3 0.00042 -0.00052 0.00573
In4 -0.00014 -0.00164 -0.00078
In5 0.00112 -0.00104 -0.00652
In6 -0.00010 0.00277 0.00238
In7 0.00312 -0.00007 0.00353
In8 -0.00078 0.00197 -0.00388
In9 -0.00006 -0.00041 0.00155
In10 -0.00001 -0.00013 0.00148
In11 0.00030 0.00098 -0.00061
In12 0.00019 -0.00760 0.00337
In13 0.00005 0.00363 -0.01222
In14 -0.00001 -0.00222 0.00226
In15 -0.00043 0.00084 0.00144
In16 0.00013 0.00159 0.00344

Si10 moved by -0.01500 -0.00001 0.00028
Si1 0.00015 0.00377 0.00391
Si2 -0.00133 -0.00220 -0.00251
Si3 -0.00009 0.00097 -0.00148
Si4 0.00017 -0.00068 0.00183
Si5 -0.00008 0.00088 0.00287
Si6 0.00040 0.00014 -0.00107
Si7 -0.00504 0.00304 0.00019
Si8 -0.00036 -0.00417 -0.00493
Si9 0.00022 0.00083 -0.00249
Si10 0.12578 -0.00141 0.00335
Si11 -0.03685 -0.00244 0.00336
Si12 -0.00042 0.00065 -0.00386
Si13 0.00017 0.00151 0.00159
Si14 0.00010 0.00444 0.00687
Si15 -0.00025 -0.00021 0.00327
Si16 0.00008 -0.00078 0.00172
Si17 -0.00021 -0.00046 0.00084
Si18 0.00017 -0.00003 0.00104
Si19 -0.00159 -0.00346 -0.00452
Si20 0.00005 -0.00238 -0.00030
Si21 -0.00002 0.00131 -0.00067
Si22 0.00299 -0.00011 0.00002
Si23 -0.00029 -0.00062 -0.00346
Si24 -0.00021 0.00093 -0.00494
Ni1 0.00024 -0.00211 -0.00009
Ni2 -0.00161 0.00171 -0.00084
Ni3 -0.00031 -0.00046 -0.00030
Ni4 0.00023 -0.00044 0.00002
Ni5 -0.00020 -0.00112 -0.00068
Ni6 -0.00005 0.00112 -0.00012
Ni7 0.00657 -0.00102 0.00243
Ni8 -0.00049 0.00183 -0.00165
Ni9 -0.00162 -0.00070 0.00019
Ni10 -0.00685 0.00071 0.00062
Ni11 0.00054 0.00027 0.00102
Ni12 -0.07615 0.00280 0.00154
Ni13 -0.00016 -0.00123 0.00021
Ni14 0.00044 -0.00102 -0.00107
Ni15 -0.00013 0.00052 -0.00112
Ni16 0.00035 -0.00041 -0.00108
Ni17 -0.00002 -0.00052 -0.00183
Ni18 0.00017 0.00103 -0.00048
Ni19 0.00166 -0.00063 0.00146
Ni20 -0.00050 0.00058 -0.00179
Ni21 -0.00169 -0.00046 0.00083
Ni22 -0.00109 0.00184 0.00016
Ni23 -0.00020 -0.00083 -0.00231
Ni24 -0.00024 0.00129 0.00166
In1 0.00005 0.00056 0.00002
In2 -0.00010 -0.00094 0.00126
In3 0.00040 -0.00051 0.00574
In4 -0.00011 -0.00163 -0.00079
In5 0.00111 -0.00102 -0.00651
In6 0.00023 0.00275 0.00237
In7 -0.00321 -0.00006 0.00365
In8 -0.00077 0.00195 -0.00388
In9 -0.00006 -0.00041 0.00154
In10 -0.00001 -0.00013 0.00148
In11 0.00030 0.00096 -0.00061
In12 0.00016 -0.00760 0.00339
In13 -0.00007 0.00362 -0.01222
In14 -0.00005 -0.00221 0.00227
In15 -0.00043 0.00083 0.00143
In16 0.00013 0.00161 0.00345

Si10 moved by -0.00002 0.01500 -0.00033
Si1 0.00016 0.00379 0.00398
Si2 -0.00014 -0.00375 -0.00261
Si3 -0.00014 0.00476 0.00041
Si4 0.00017 -0.00069 0.00192
Si5 -0.00013 0.00100 0.00283
Si6 0.00023 0.00026 -0.00153
Si7 -0.00025 0.01302 -0.00223
Si8 -0.00032 -0.00421 -0.00493
Si9 0.00020 0.00085 -0.00251
Si10 -0.00008 -0.17951 0.00328
Si11 0.00076 0.02030 0.02223
Si12 -0.00039 0.00068 -0.00378
Si13 0.00013 0.00142 0.00159
Si14 0.00010 0.00442 0.00689
Si15 -0.00025 -0.00021 0.00324
Si16 0.00008 -0.00081 0.00167
Si17 -0.00022 -0.00044 0.00082
Si18 0.00018 -0.00003 0.00106
Si19 -0.00159 -0.00345 -0.00451
Si20 0.00003 -0.00228 -0.00023
Si21 -0.00001 0.00128 -0.00072
Si22 0.00298 -0.00011 0.00003
Si23 -0.00031 -0.00063 -0.00348
Si24 -0.00030 0.00090 -0.00509
Ni1 0.00021 -0.00200 -0.00022
Ni2 0.00023 0.00325 -0.00096
Ni3 -0.00031 -0.00052 -0.00027
Ni4 0.00024 -0.00043 -0.00007
Ni5 -0.00020 -0.00146 -0.00054
Ni6 -0.00001 0.00108 -0.00003
Ni7 0.00026 0.08667 0.00172
Ni8 -0.00053 0.00186 -0.00168
Ni9 0.00039 0.01217 0.02239
Ni10 -0.00047 0.01057 -0.00799
Ni11 0.00051 0.00024 0.00096
Ni12 -0.00042 0.02835 -0.02518
Ni13 -0.00017 -0.00125 0.00012
Ni14 0.00045 -0.00104 -0.00105
Ni15 -0.00012 0.00047 -0.00126
Ni16 0.00034 -0.00033 -0.00105
Ni17 -0.00005 -0.00051 -0.00181
Ni18 0.00018 0.00108 -0.00039
Ni19 0.00167 -0.00064 0.00146
Ni20 -0.00043 0.00050 -0.00192
Ni21 -0.00171 -0.00044 0.00081
Ni22 -0.00107 0.00183 0.00016
Ni23 -0.00020 -0.00082 -0.00222
Ni24 -0.00023 0.00129 0.00166
In1 0.00001 0.00073 0.00003
In2 -0.00012 -0.00105 0.00130
In3 0.00041 -0.00053 0.00572
In4 -0.00012 -0.00161 -0.00083
In5 0.00112 -0.00104 -0.00645
In6 0.00005 0.00381 0.00216
In7 -0.00009 0.00459 0.00110
In8 -0.00079 0.00198 -0.00391
In9 -0.00007 -0.00042 0.00156
In10 -0.00001 -0.00011 0.00149
In11 0.00030 0.00094 -0.00059
In12 0.00016 -0.00751 0.00277
In13 -0.00001 0.00353 -0.01221
In14 -0.00003 -0.00221 0.00228
In15 -0.00043 0.00084 0.00143
In16 0.00013 0.00160 0.00316

Si10 moved by 0.00002 -0.01500 0.00033
Si1 0.00017 0.00377 0.00385
Si2 -0.00014 -0.00069 -0.00255
Si3 -0.00020 -0.00281 -0.00325
Si4 0.00016 -0.00068 0.00175
Si5 -0.00011 0.00075 0.00290
Si6 0.00025 0.00000 -0.00060
Si7 -0.00018 -0.00698 0.00258
Si8 -0.00031 -0.00415 -0.00494
Si9 0.00022 0.00080 -0.00249
Si10 0.00004 0.18008 0.00371
Si11 -0.00019 -0.02335 -0.01602
Si12 -0.00042 0.00062 -0.00391
Si13 0.00013 0.00158 0.00160
Si14 0.00008 0.00450 0.00684
Si15 -0.00025 -0.00022 0.00329
Si16 0.00008 -0.00076 0.00179
Si17 -0.00023 -0.00048 0.00084
Si18 0.00014 -0.00001 0.00103
Si19 -0.00157 -0.00353 -0.00453
Si20 0.00001 -0.00246 -0.00038
Si21 0.00002 0.00131 -0.00064
Si22 0.00299 -0.00009 0.00000
Si23 -0.00027 -0.00064 -0.00343
Si24 -0.00029 0.00097 -0.00477
Ni1 0.00021 -0.00219 0.00004
Ni2 0.00025 0.00017 -0.00079
Ni3 -0.00031 -0.00039 -0.00034
Ni4 0.00025 -0.00045 0.00010
Ni5 -0.00021 -0.00078 -0.00087
Ni6 -0.00001 0.00116 -0.00019
Ni7 0.00045 -0.09146 0.00298
Ni8 -0.00053 0.00180 -0.00162
Ni9 -0.00041 -0.01343 -0.02100
Ni10 -0.00014 -0.00941 0.00977
Ni11 0.00051 0.00029 0.00107
Ni12 0.00052 -0.02493 0.02746
Ni13 -0.00016 -0.00122 0.00030
Ni14 0.00044 -0.00102 -0.00110
Ni15 -0.00013 0.00057 -0.00100
Ni16 0.00035 -0.00049 -0.00110
Ni17 -0.00002 -0.00054 -0.00183
Ni18 0.00017 0.00099 -0.00056
Ni19 0.00166 -0.00062 0.00148
Ni20 -0.00042 0.00064 -0.00169
Ni21 -0.00167 -0.00047 0.00084
Ni22 -0.00110 0.00186 0.00016
Ni23 -0.00021 -0.00083 -0.00236
Ni24 -0.00025 0.00128 0.00164
In1 -0.00001 0.00039 0.00003
In2 -0.00013 -0.00082 0.00124
In3 0.00041 -0.00050 0.00576
In4 -0.00012 -0.00166 -0.00075
In5 0.00111 -0.00101 -0.00657
In6 0.00008 0.00167 0.00262
In7 -0.00001 -0.00477 0.00593
In8 -0.00076 0.00195 -0.00385
In9 -0.00006 -0.00039 0.00153
In10 -0.00001 -0.00015 0.00147
In11 0.00029 0.00100 -0.00064
In12 0.00019 -0.00769 0.00398
In13 -0.00002 0.00371 -0.01223
In14 -0.00004 -0.00222 0.00224
In15 -0.00043 0.00083 0.00144
In16 0.00013 0.00160 0.00373

Si10 moved by -0.00049 -0.00092 0.01496
Si1 0.00016 0.00387 0.00392
Si2 0.00001 -0.00201 0.00856
Si3 0.00003 0.00275 0.00913
Si4 0.00017 -0.00072 0.00169
Si5 -0.00011 0.00078 0.00320
Si6 0.00027 -0.00032 -0.00006
Si7 -0.00057 0.00135 -0.00545
Si8 -0.00033 -0.00429 -0.00488
Si9 0.00021 0.00085 -0.00248
Si10 0.00353 0.00603 -0.14025
Si11 -0.00118 0.01278 0.01852
Si12 -0.00039 0.00067 -0.00388
Si13 0.00013 0.00151 0.00164
Si14 0.00009 0.00446 0.00682
Si15 -0.00025 -0.00020 0.00322
Si16 0.00008 -0.00080 0.00166
Si17 -0.00023 -0.00051 0.00076
Si18 0.00017 -0.00005 0.00102
Si19 -0.00158 -0.00349 -0.00446
Si20 0.00003 -0.00241 -0.00035
Si21 -0.00001 0.00134 -0.00068
Si22 0.00298 -0.00012 0.00002
Si23 -0.00030 -0.00062 -0.00347
Si24 -0.00027 0.00098 -0.00466
Ni1 0.00020 -0.00202 -0.00057
Ni2 0.00018 0.00128 0.00185
Ni3 -0.00032 -0.00054 -0.00036
Ni4 0.00025 -0.00043 -0.00014
Ni5 -0.00021 -0.00130 -0.00134
Ni6 -0.00002 0.00115 -0.00015
Ni7 0.00075 -0.00915 0.00611
Ni8 -0.00052 0.00186 -0.00147
Ni9 0.00069 0.01955 0.04244
Ni10 -0.00025 -0.00885 0.02155
Ni11 0.00053 0.00025 0.00102
Ni12 -0.00324 -0.02084 0.02943
Ni13 -0.00017 -0.00123 0.00041
Ni14 0.00047 -0.00099 -0.00101
Ni15 -0.00012 0.00049 -0.00108
Ni16 0.00034 -0.00049 -0.00118
Ni17 -0.00005 -0.00054 -0.00179
Ni18 0.00018 0.00104 -0.00047
Ni19 0.00165 -0.00063 0.00145
Ni20 -0.00041 0.00068 -0.00189
Ni21 -0.00169 -0.00044 0.00083
Ni22 -0.00108 0.00182 0.00014
Ni23 -0.00022 -0.00092 -0.00264
Ni24 -0.00025 0.00129 0.00166
In1 0.00000 0.00073 -0.00033
In2 -0.00012 -0.00089 0.00135
In3 0.00042 -0.00051 0.00573
In4 -0.00011 -0.00164 -0.00082
In5 0.00111 -0.00107 -0.00663
In6 0.00015 0.00588 0.00680
In7 -0.00004 -0.00299 0.01330
In8 -0.00077 0.00198 -0.00392
In9 -0.00007 -0.00044 0.00151
In10 0.00001 -0.00008 0.00146
In11 0.00028 0.00095 -0.00060
In12 0.00020 -0.00892 0.00510
In13 -0.00001 0.00407 -0.01193
In14 -0.00004 -0.00224 0.00224
In15 -0.00044 0.00083 0.00143
In16 0.00014 0.00148 0.00299

Si10 moved by 0.00049 0.00092 -0.01496
Si1 0.00017 0.00369 0.00389
Si2 -0.00029 -0.00237 -0.01345
Si3 -0.00036 -0.00078 -0.01171
Si4 0.00016 -0.00065 0.00197
Si5 -0.00013 0.00097 0.00253
Si6 0.00021 0.00059 -0.00208
Si7 0.00014 0.00469 0.00556
Si8 -0.00031 -0.00406 -0.00499
Si9 0.00022 0.00080 -0.00251
Si10 -0.00419 -0.00920 0.14189
Si11 0.00190 -0.01608 -0.01169
Si12 -0.00041 0.00063 -0.00381
Si13 0.00013 0.00149 0.00155
Si14 0.00009 0.00446 0.00692
Si15 -0.00025 -0.00023 0.00331
Si16 0.00008 -0.00077 0.00179
Si17 -0.00022 -0.00041 0.00090
Si18 0.00016 0.00001 0.00108
Si19 -0.00159 -0.00349 -0.00458
Si20 0.00001 -0.00231 -0.00025
Si21 0.00003 0.00126 -0.00067
Si22 0.00299 -0.00008 0.00001
Si23 -0.00028 -0.00065 -0.00345
Si24 -0.00032 0.00087 -0.00521
Ni1 0.00021 -0.00217 0.00040
Ni2 0.00030 0.00212 -0.00358
Ni3 -0.00030 -0.00037 -0.00024
Ni4 0.00024 -0.00044 0.00018
Ni5 -0.00021 -0.00096 -0.00007
Ni6 0.00001 0.00109 -0.00007
Ni7 -0.00002 0.00696 -0.00054
Ni8 -0.00055 0.00180 -0.00184
Ni9 -0.00064 -0.01906 -0.03916
Ni10 -0.00033 0.00892 -0.01836
Ni11 0.00050 0.00029 0.00102
Ni12 0.00370 0.02484 -0.02661
Ni13 -0.00016 -0.00124 0.00000
Ni14 0.00042 -0.00107 -0.00114
Ni15 -0.00013 0.00054 -0.00119
Ni16 0.00036 -0.00032 -0.00097
Ni17 -0.00002 -0.00051 -0.00186
Ni18 0.00018 0.00103 -0.00049
Ni19 0.00167 -0.00062 0.00149
Ni20 -0.00043 0.00046 -0.00173
Ni21 -0.00169 -0.00047 0.00083
Ni22 -0.00109 0.00187 0.00018
Ni23 -0.00019 -0.00073 -0.00193
Ni24 -0.00023 0.00129 0.00163
In1 0.00000 0.00039 0.00037
In2 -0.00013 -0.00099 0.00118
In3 0.00040 -0.00052 0.00574
In4 -0.00013 -0.00163 -0.00076
In5 0.00112 -0.00099 -0.00639
In6 -0.00002 -0.00042 -0.00216
In7 -0.00005 0.00295 -0.00634
In8 -0.00078 0.00195 -0.00385
In9 -0.00005 -0.00038 0.00158
In10 -0.00002 -0.00018 0.00150
In11 0.00032 0.00099 -0.00062
In12 0.00015 -0.00627 0.00166
In13 -0.00002 0.00317 -0.01252
In14 -0.00002 -0.00220 0.00228
In15 -0.00042 0.00083 0.00145
In16 0.00012 0.00171 0.00389

Si11 moved by 0.01500 0.00001 -0.00028
Si1 0.00018 0.00377 0.00393
Si2 0.00089 -0.00217 -0.00257
Si3 -0.00016 0.00097 -0.00144
Si4 0.00015 -0.00068 0.00183
Si5 -0.00010 0.00088 0.00289
Si6 0.00010 0.00014 -0.00108
Si7 0.00322 0.00298 0.00008
Si8 -0.00034 -0.00417 -0.00493
Si9 0.00021 0.00082 -0.00248
Si10 0.03712 -0.00003 0.00332
Si11 -0.12490 -0.00075 0.00382
Si12 -0.00040 0.00065 -0.00385
Si13 0.00017 0.00152 0.00159
Si14 0.00006 0.00445 0.00687
Si15 -0.00024 -0.00021 0.00328
Si16 0.00008 -0.00079 0.00172
Si17 -0.00023 -0.00046 0.00085
Si18 0.00016 -0.00004 0.00105
Si19 -0.00159 -0.00347 -0.00453
Si20 0.00005 -0.00239 -0.00030
Si21 -0.00003 0.00132 -0.00067
Si22 0.00299 -0.00011 0.00001
Si23 -0.00029 -0.00063 -0.00346
Si24 0.00014 0.00093 -0.00496
Ni1 0.00020 -0.00210 -0.00009
Ni2 0.00033 0.00171 -0.00084
Ni3 -0.00034 -0.00045 -0.00031
Ni4 0.00024 -0.00045 0.00001
Ni5 0.00009 -0.00112 -0.00067
Ni6 0.00002 0.00112 -0.00014
Ni7 0.06787 -0.00238 0.00260
Ni8 -0.00049 0.00183 -0.00166
Ni9 -0.00218 -0.00069 0.00033
Ni10 0.00154 0.00067 0.00051
Ni11 0.00051 0.00026 0.00102
Ni12 -0.00101 0.00141 0.00155
Ni13 -0.00018 -0.00124 0.00021
Ni14 0.00046 -0.00103 -0.00107
Ni15 -0.00011 0.00052 -0.00112
Ni16 0.00034 -0.00041 -0.00108
Ni17 -0.00003 -0.00051 -0.00183
Ni18 0.00022 0.00103 -0.00049
Ni19 0.00166 -0.00062 0.00147
Ni20 -0.00040 0.00057 -0.00181
Ni21 -0.00169 -0.00046 0.00084
Ni22 -0.00106 0.00185 0.00017
Ni23 -0.00020 -0.00083 -0.00228
Ni24 -0.00024 0.00128 0.00166
In1 0.00014 0.00056 0.00001
In2 -0.00011 -0.00094 0.00127
In3 0.00042 -0.00051 0.00574
In4 -0.00014 -0.00162 -0.00080
In5 0.00110 -0.00103 -0.00651
In6 0.00031 0.00275 0.00253
In7 0.01520 -0.00033 0.00300
In8 -0.00080 0.00196 -0.00388
In9 -0.00007 -0.00041 0.00153
In10 0.00000 -0.00013 0.00149
In11 0.00032 0.00096 -0.00062
In12 0.00061 -0.00760 0.00337
In13 -0.00001 0.00361 -0.01222
In14 -0.00002 -0.00220 0.00228
In15 -0.00043 0.00083 0.00142
In16 0.00063 0.00160 0.00344

Si11 moved by -0.01500 -0.00001 0.00028
Si1 0.00016 0.00379 0.00389
Si2 -0.00117 -0.00223 -0.00252
Si3 -0.00018 0.00099 -0.00143
Si4 0.00017 -0.00069 0.00182
Si5 -0.00014 0.00087 0.00284
Si6 0.00039 0.00013 -0.00108
Si7 -0.00365 0.00302 0.00019
Si8 -0.00029 -0.00419 -0.00493
Si9 0.00022 0.00083 -0.00251
Si10 -0.03714 -0.00034 0.00450
Si11 0.12541 -0.00021 -0.00075
Si12 -0.00041 0.00065 -0.00384
Si13 0.00009 0.00148 0.00160
Si14 0.00012 0.00447 0.00687
Si15 -0.00026 -0.00022 0.00325
Si16 0.00008 -0.00077 0.00174
Si17 -0.00022 -0.00046 0.00082
Si18 0.00016 -0.00001 0.00104
Si19 -0.00157 -0.00351 -0.00452
Si20 -0.00001 -0.00235 -0.00031
Si21 0.00004 0.00128 -0.00069
Si22 0.00298 -0.00009 0.00002
Si23 -0.00029 -0.00064 -0.00345
Si24 -0.00073 0.00093 -0.00492
Ni1 0.00021 -0.00210 -0.00009
Ni2 0.00015 0.00172 -0.00083
Ni3 -0.00028 -0.00047 -0.00029
Ni4 0.00025 -0.00042 0.00003
Ni5 -0.00051 -0.00111 -0.00071
Ni6 -0.00004 0.00113 -0.00008
Ni7 -0.06710 -0.00261 0.00537
Ni8 -0.00058 0.00183 -0.00164
Ni9 0.00215 -0.00066 0.00026
Ni10 -0.00217 0.00063 0.00057
Ni11 0.00051 0.00027 0.00101
Ni12 0.00112 0.00148 0.00146
Ni13 -0.00015 -0.00123 0.00020
Ni14 0.00044 -0.00103 -0.00108
Ni15 -0.00014 0.00052 -0.00114
Ni16 0.00035 -0.00040 -0.00106
Ni17 -0.00004 -0.00053 -0.00181
Ni18 0.00013 0.00104 -0.00047
Ni19 0.00166 -0.00063 0.00147
Ni20 -0.00044 0.00057 -0.00180
Ni21 -0.00169 -0.00046 0.00082
Ni22 -0.00111 0.00184 0.00016
Ni23 -0.00021 -0.00083 -0.00230
Ni24 -0.00024 0.00129 0.00164
In1 -0.00014 0.00055 0.00005
In2 -0.00014 -0.00093 0.00127
In3 0.00040 -0.00051 0.00573
In4 -0.00010 -0.00165 -0.00078
In5 0.00113 -0.00103 -0.00652
In6 -0.00017 0.00280 0.00249
In7 -0.01531 -0.00040 0.00359
In8 -0.00075 0.00197 -0.00389
In9 -0.00006 -0.00041 0.00156
In10 -0.00001 -0.00014 0.00148
In11 0.00028 0.00099 -0.00060
In12 -0.00027 -0.00761 0.00337
In13 -0.00002 0.00363 -0.01221
In14 -0.00005 -0.00224 0.00224
In15 -0.00043 0.00084 0.00145
In16 -0.00037 0.00160 0.00345

Si11 moved by -0.00002 0.01500 -0.00033
Si1 0.00017 0.00391 0.00382
Si2 -0.00013 -0.00248 -0.00202
Si3 -0.00019 0.00103 -0.00186
Si4 0.00015 -0.00074 0.00167
Si5 -0.00012 0.00080 0.00295
Si6 0.00025 0.00017 -0.00112
Si7 -0.00037 0.00613 -0.00757
Si8 -0.00032 -0.00430 -0.00492
Si9 0.00021 0.00084 -0.00248
Si10 0.00039 0.02082 0.01904
Si11 0.00044 -0.16435 0.01679
Si12 -0.00040 0.00062 -0.00386
Si13 0.00012 0.00145 0.00151
Si14 0.00009 0.00444 0.00689
Si15 -0.00026 -0.00021 0.00321
Si16 0.00009 -0.00081 0.00169
Si17 -0.00023 -0.00056 0.00079
Si18 0.00017 -0.00002 0.00105
Si19 -0.00158 -0.00348 -0.00452
Si20 0.00002 -0.00221 -0.00050
Si21 0.00001 0.00097 -0.00052
Si22 0.00299 -0.00009 -0.00001
Si23 -0.00030 -0.00066 -0.00345
Si24 -0.00028 0.00118 -0.00455
Ni1 0.00021 -0.00212 -0.00019
Ni2 0.00026 0.00138 -0.00003
Ni3 -0.00031 -0.00047 -0.00032
Ni4 0.00024 -0.00043 0.00006
Ni5 -0.00021 -0.00087 -0.00064
Ni6 -0.00001 0.00110 -0.00001
Ni7 -0.00006 0.02415 -0.02157
Ni8 -0.00053 0.00185 -0.00159
Ni9 -0.00005 0.00082 -0.00154
Ni10 -0.00031 0.00243 0.00048
Ni11 0.00051 0.00028 0.00102
Ni12 0.00012 0.09676 0.00752
Ni13 -0.00016 -0.00117 0.00036
Ni14 0.00045 -0.00105 -0.00107
Ni15 -0.00013 0.00051 -0.00127
Ni16 0.00035 -0.00037 -0.00082
Ni17 -0.00003 -0.00052 -0.00178
Ni18 0.00018 0.00105 -0.00041
Ni19 0.00166 -0.00063 0.00149
Ni20 -0.00042 0.00067 -0.00161
Ni21 -0.00168 -0.00047 0.00084
Ni22 -0.00109 0.00186 0.00015
Ni23 -0.00022 -0.00083 -0.00305
Ni24 -0.00024 0.00128 0.00163
In1 0.00000 0.00052 0.00003
In2 -0.00012 -0.00093 0.00151
In3 0.00042 -0.00050 0.00574
In4 -0.00010 -0.00165 -0.00076
In5 0.00111 -0.00107 -0.00659
In6 -0.00025 0.00590 -0.01362
In7 0.00018 0.01182 0.01497
In8 -0.00077 0.00197 -0.00390
In9 -0.00006 -0.00040 0.00156
In10 -0.00001 -0.00010 0.00145
In11 0.00029 0.00101 -0.00062
In12 0.00022 -0.00846 0.00586
In13 -0.00002 0.00444 -0.01219
In14 -0.00004 -0.00225 0.00224
In15 -0.00043 0.00084 0.00141
In16 0.00013 0.00116 0.00319

Si11 moved by 0.00002 -0.01500 0.00033
Si1 0.00016 0.00365 0.00400
Si2 -0.00015 -0.00192 -0.00308
Si3 -0.00015 0.00094 -0.00101
Si4 0.00017 -0.00063 0.00200
Si5 -0.00013 0.00095 0.00278
Si6 0.00024 0.00007 -0.00103
Si7 -0.00006 -0.00001 0.00805
Si8 -0.00031 -0.00406 -0.00495
Si9 0.00021 0.00082 -0.00251
Si10 -0.00043 -0.02266 -0.01190
Si11 0.00011 0.15891 -0.01162
Si12 -0.00040 0.00067 -0.00383
Si13 0.00014 0.00155 0.00168
Si14 0.00009 0.00447 0.00684
Si15 -0.00024 -0.00022 0.00332
Si16 0.00007 -0.00076 0.00177
Si17 -0.00022 -0.00036 0.00087
Si18 0.00015 -0.00003 0.00104
Si19 -0.00158 -0.00349 -0.00453
Si20 0.00002 -0.00253 -0.00010
Si21 0.00001 0.00163 -0.00085
Si22 0.00298 -0.00011 0.00004
Si23 -0.00028 -0.00061 -0.00347
Si24 -0.00031 0.00066 -0.00530
Ni1 0.00020 -0.00207 0.00001
Ni2 0.00022 0.00205 -0.00167
Ni3 -0.00032 -0.00045 -0.00028
Ni4 0.00025 -0.00044 -0.00003
Ni5 -0.00020 -0.00136 -0.00075
Ni6 -0.00001 0.00114 -0.00021
Ni7 0.00079 -0.02679 0.02743
Ni8 -0.00054 0.00181 -0.00171
Ni9 0.00003 -0.00213 0.00221
Ni10 -0.00031 -0.00109 0.00062
Ni11 0.00052 0.00026 0.00101
Ni12 0.00001 -0.09082 -0.00386
Ni13 -0.00017 -0.00130 0.00005
Ni14 0.00044 -0.00101 -0.00108
Ni15 -0.00012 0.00052 -0.00100
Ni16 0.00034 -0.00044 -0.00132
Ni17 -0.00004 -0.00052 -0.00186
Ni18 0.00018 0.00102 -0.00055
Ni19 0.00166 -0.00063 0.00145
Ni20 -0.00042 0.00048 -0.00199
Ni21 -0.00170 -0.00044 0.00081
Ni22 -0.00108 0.00182 0.00017
Ni23 -0.00019 -0.00081 -0.00153
Ni24 -0.00024 0.00129 0.00166
In1 0.00000 0.00060 0.00004
In2 -0.00013 -0.00094 0.00102
In3 0.00039 -0.00053 0.00574
In4 -0.00014 -0.00162 -0.00082
In5 0.00112 -0.00099 -0.00643
In6 0.00038 -0.00046 0.01820
In7 -0.00028 -0.01212 -0.00819
In8 -0.00078 0.00196 -0.00387
In9 -0.00006 -0.00042 0.00153
In10 0.00000 -0.00016 0.00151
In11 0.00031 0.00094 -0.00060
In12 0.00012 -0.00675 0.00088
In13 0.00000 0.00280 -0.01223
In14 -0.00002 -0.00219 0.00228
In15 -0.00043 0.00083 0.00146
In16 0.00013 0.00204 0.00368

Si11 moved by -0.00049 -0.00092 0.01496
Si1 0.00018 0.00384 0.00403
Si2 -0.00017 -0.00296 -0.00102
Si3 -0.00015 0.00098 -0.00033
Si4 0.00015 -0.00079 0.00190
Si5 -0.00012 0.00098 0.00275
Si6 0.00024 0.00011 -0.00183
Si7 0.00001 -0.00322 0.02217
Si8 -0.00031 -0.00427 -0.00515
Si9 0.00021 0.00087 -0.00256
Si10 -0.00166 0.01738 0.01845
Si11 0.00482 0.02034 -0.10639
Si12 -0.00040 0.00064 -0.00377
Si13 0.00014 0.00158 0.00162
Si14 0.00008 0.00444 0.00691
Si15 -0.00024 -0.00020 0.00324
Si16 0.00008 -0.00086 0.00164
Si17 -0.00021 -0.00055 0.00085
Si18 0.00016 -0.00008 0.00107
Si19 -0.00158 -0.00348 -0.00451
Si20 0.00003 -0.00250 -0.00008
Si21 0.00000 0.00131 -0.00114
Si22 0.00294 -0.00012 0.00002
Si23 -0.00031 -0.00061 -0.00345
Si24 -0.00033 0.00130 -0.00520
Ni1 0.00022 -0.00210 0.00008
Ni2 0.00029 0.00332 0.00134
Ni3 -0.00031 -0.00049 -0.00036
Ni4 0.00023 -0.00037 0.00007
Ni5 -0.00023 -0.00119 -0.00155
Ni6 0.00000 0.00104 -0.00021
Ni7 -0.00291 -0.01945 0.02673
Ni8 -0.00053 0.00185 -0.00156
Ni9 0.00007 -0.00176 -0.00134
Ni10 -0.00030 -0.00053 0.00729
Ni11 0.00051 0.00028 0.00102
Ni12 0.00013 -0.01207 0.00072
Ni13 -0.00016 -0.00119 0.00023
Ni14 0.00048 -0.00108 -0.00118
Ni15 -0.00014 0.00039 -0.00116
Ni16 0.00035 -0.00026 -0.00134
Ni17 -0.00004 -0.00048 -0.00181
Ni18 0.00018 0.00112 -0.00037
Ni19 0.00166 -0.00062 0.00146
Ni20 -0.00042 0.00058 -0.00219
Ni21 -0.00167 -0.00044 0.00081
Ni22 -0.00107 0.00186 0.00016
Ni23 -0.00021 -0.00114 -0.00163
Ni24 -0.00025 0.00128 0.00164
In1 -0.00003 0.00073 -0.00033
In2 -0.00012 -0.00083 0.00131
In3 0.00041 -0.00052 0.00576
In4 -0.00013 -0.00164 -0.00072
In5 0.00110 -0.00106 -0.00656
In6 0.00075 -0.00876 0.03758
In7 -0.00068 0.01205 0.01033
In8 -0.00078 0.00196 -0.00394
In9 -0.00007 -0.00045 0.00145
In10 -0.00001 -0.00013 0.00143
In11 0.00031 0.00096 -0.00058
In12 0.00015 -0.00843 0.00325
In13 0.00000 0.00312 -0.01163
In14 -0.00004 -0.00222 0.00229
In15 -0.00040 0.00085 0.00143
In16 0.00011 0.00167 0.00286

Si11 moved by 0.00049 0.00092 -0.01496
Si1 0.00015 0.00371 0.00379
Si2 -0.00011 -0.00135 -0.00399
Si3 -0.00019 0.00097 -0.00253
Si4 0.00017 -0.00058 0.00176
Si5 -0.00012 0.00077 0.00297
Si6 0.00024 0.00016 -0.00032
Si7 -0.00042 0.00867 -0.02097
Si8 -0.00032 -0.00409 -0.00471
Si9 0.00022 0.00078 -0.00243
Si10 0.00147 -0.01878 -0.01220
Si11 -0.00381 -0.02282 0.11494
Si12 -0.00041 0.00066 -0.00392
Si13 0.00012 0.00142 0.00158
Si14 0.00010 0.00448 0.00682
Si15 -0.00026 -0.00023 0.00329
Si16 0.00008 -0.00071 0.00182
Si17 -0.00024 -0.00037 0.00081
Si18 0.00017 0.00003 0.00102
Si19 -0.00159 -0.00349 -0.00453
Si20 0.00001 -0.00223 -0.00050
Si21 0.00001 0.00130 -0.00024
Si22 0.00302 -0.00008 0.00002
Si23 -0.00027 -0.00066 -0.00346
Si24 -0.00026 0.00054 -0.00466
Ni1 0.00020 -0.00209 -0.00024
Ni2 0.00019 0.00012 -0.00303
Ni3 -0.00031 -0.00043 -0.00024
Ni4 0.00026 -0.00050 -0.00003
Ni5 -0.00018 -0.00105 0.00012
Ni6 -0.00001 0.00120 -0.00004
Ni7 0.00334 0.01634 -0.02113
Ni8 -0.00053 0.00181 -0.00175
Ni9 -0.00010 0.00045 0.00202
Ni10 -0.00032 0.00186 -0.00619
Ni11 0.00051 0.00026 0.00102
Ni12 -0.00002 0.01488 0.00187
Ni13 -0.00017 -0.00128 0.00019
Ni14 0.00042 -0.00097 -0.00097
Ni15 -0.00011 0.00065 -0.00112
Ni16 0.00035 -0.00056 -0.00084
Ni17 -0.00003 -0.00056 -0.00184
Ni18 0.00017 0.00095 -0.00059
Ni19 0.00167 -0.00064 0.00147
Ni20 -0.00042 0.00057 -0.00145
Ni21 -0.00171 -0.00048 0.00084
Ni22 -0.00110 0.00183 0.00017
Ni23 -0.00020 -0.00052 -0.00293
Ni24 -0.00023 0.00129 0.00166
In1 0.00003 0.00039 0.00039
In2 -0.00013 -0.00105 0.00123
In3 0.00041 -0.00051 0.00571
In4 -0.00011 -0.00163 -0.00086
In5 0.00113 -0.00100 -0.00646
In6 -0.00068 0.01535 -0.03525
In7 0.00065 -0.01266 -0.00325
In8 -0.00077 0.00197 -0.00383
In9 -0.00006 -0.00037 0.00163
In10 0.00000 -0.00013 0.00153
In11 0.00029 0.00098 -0.00064
In12 0.00019 -0.00680 0.00353
In13 -0.00002 0.00411 -0.01278
In14 -0.00002 -0.00222 0.00223
In15 -0.00045 0.00082 0.00145
In16 0.00016 0.00155 0.00402

Si12 moved by 0.01500 0.00001 -0.00028
Si1 0.00131 0.00379 0.00392
Si2 -0.00017 -0.00219 -0.00253
Si3 -0.00017 0.00097 -0.00143
Si4 0.00012 -0.00067 0.00183
Si5 -0.00031 0.00088 0.00286
Si6 0.00024 0.00015 -0.00108
Si7 -0.00025 0.00299 0.00012
Si8 0.00348 -0.00417 -0.00509
Si9 0.03660 0.00020 -0.00376
Si10 -0.00001 -0.00098 0.00323
Si11 0.00030 -0.00142 0.00341
Si12 -0.12862 -0.00059 0.00033
Si13 0.00012 0.00150 0.00160
Si14 0.00008 0.00432 0.00688
Si15 -0.00020 -0.00016 0.00331
Si16 0.00007 -0.00078 0.00173
Si17 -0.00021 -0.00046 0.00086
Si18 0.00013 -0.00001 0.00107
Si19 -0.00152 -0.00326 -0.00447
Si20 0.00000 -0.00236 -0.00032
Si21 0.00001 0.00129 -0.00069
Si22 0.00296 -0.00023 0.00007
Si23 -0.00024 -0.00063 -0.00335
Si24 -0.00031 0.00094 -0.00494
Ni1 0.00022 -0.00210 -0.00011
Ni2 0.00025 0.00171 -0.00084
Ni3 -0.00271 -0.00049 -0.00022
Ni4 0.00238 -0.00040 0.00001
Ni5 -0.00017 -0.00112 -0.00070
Ni6 0.00041 0.00112 -0.00012
Ni7 0.00040 -0.00124 0.00259
Ni8 0.07097 0.00325 -0.00447
Ni9 -0.00003 -0.00066 0.00029
Ni10 -0.00031 0.00068 0.00056
Ni11 -0.00144 0.00040 0.00108
Ni12 0.00005 0.00163 0.00152
Ni13 -0.00016 -0.00124 0.00019
Ni14 0.00042 -0.00104 -0.00105
Ni15 -0.00012 0.00052 -0.00112
Ni16 0.00036 -0.00041 -0.00107
Ni17 -0.00004 -0.00051 -0.00183
Ni18 0.00018 0.00104 -0.00049
Ni19 0.00163 -0.00056 0.00149
Ni20 -0.00042 0.00057 -0.00178
Ni21 -0.00162 -0.00046 0.00049
Ni22 -0.00109 0.00181 0.00011
Ni23 -0.00021 -0.00083 -0.00229
Ni24 -0.00033 0.00127 0.00182
In1 0.00001 0.00057 0.00003
In2 0.00002 -0.00095 0.00126
In3 0.00010 -0.00056 0.00570
In4 0.00084 -0.00164 -0.00080
In5 0.01656 -0.00067 -0.00655
In6 0.00005 0.00276 0.00238
In7 -0.00006 -0.00010 0.00357
In8 0.00025 0.00195 -0.00383
In9 -0.00008 -0.00040 0.00152
In10 -0.00001 -0.00013 0.00147
In11 0.00014 0.00094 -0.00059
In12 0.00017 -0.00759 0.00338
In13 -0.00001 0.00362 -0.01221
In14 0.00021 -0.00219 0.00216
In15 -0.00038 0.00076 0.00142
In16 0.00013 0.00159 0.00345

Si12 moved by -0.01500 -0.00001 0.00028
Si1 -0.00098 0.00375 0.00395
Si2 -0.00011 -0.00223 -0.00253
Si3 -0.00017 0.00099 -0.00143
Si4 0.00021 -0.00071 0.00183
Si5 0.00007 0.00088 0.00289
Si6 0.00025 0.00011 -0.00106
Si7 -0.00019 0.00302 0.00012
Si8 -0.00412 -0.00415 -0.00484
Si9 -0.03620 -0.00013 -0.00259
Si10 -0.00004 -0.00101 0.00321
Si11 0.00028 -0.00142 0.00340
Si12 0.12789 -0.00019 -0.00439
Si13 0.00014 0.00151 0.00160
Si14 0.00011 0.00459 0.00685
Si15 -0.00030 -0.00027 0.00322
Si16 0.00008 -0.00079 0.00173
Si17 -0.00024 -0.00046 0.00080
Si18 0.00019 -0.00004 0.00102
Si19 -0.00164 -0.00371 -0.00456
Si20 0.00003 -0.00237 -0.00029
Si21 0.00001 0.00131 -0.00067
Si22 0.00301 0.00003 -0.00003
Si23 -0.00034 -0.00063 -0.00356
Si24 -0.00028 0.00092 -0.00492
Ni1 0.00019 -0.00210 -0.00011
Ni2 0.00023 0.00172 -0.00086
Ni3 0.00209 -0.00040 -0.00039
Ni4 -0.00190 -0.00043 0.00006
Ni5 -0.00024 -0.00112 -0.00070
Ni6 -0.00043 0.00113 -0.00012
Ni7 0.00031 -0.00124 0.00263
Ni8 -0.07208 0.00301 -0.00168
Ni9 0.00000 -0.00064 0.00029
Ni10 -0.00031 0.00066 0.00057
Ni11 0.00247 0.00050 0.00104
Ni12 0.00007 0.00163 0.00153
Ni13 -0.00016 -0.00123 0.00022
Ni14 0.00047 -0.00101 -0.00110
Ni15 -0.00013 0.00052 -0.00114
Ni16 0.00033 -0.00041 -0.00108
Ni17 -0.00003 -0.00053 -0.00181
Ni18 0.00018 0.00103 -0.00047
Ni19 0.00169 -0.00070 0.00144
Ni20 -0.00042 0.00057 -0.00182
Ni21 -0.00176 -0.00046 0.00117
Ni22 -0.00109 0.00188 0.00021
Ni23 -0.00020 -0.00082 -0.00229
Ni24 -0.00015 0.00131 0.00147
In1 -0.00001 0.00055 0.00003
In2 -0.00027 -0.00092 0.00128
In3 0.00072 -0.00047 0.00577
In4 -0.00108 -0.00162 -0.00076
In5 -0.01431 -0.00079 -0.00583
In6 0.00008 0.00275 0.00239
In7 -0.00004 -0.00008 0.00357
In8 -0.00181 0.00198 -0.00412
In9 -0.00004 -0.00041 0.00157
In10 -0.00001 -0.00013 0.00149
In11 0.00046 0.00100 -0.00060
In12 0.00018 -0.00760 0.00339
In13 -0.00002 0.00362 -0.01223
In14 -0.00028 -0.00224 0.00235
In15 -0.00048 0.00091 0.00145
In16 0.00013 0.00161 0.00344

Si12 moved by -0.00002 0.01500 -0.00033
Si1 0.00017 0.00372 0.00459
Si2 -0.00014 -0.00210 -0.00267
Si3 -0.00017 0.00091 -0.00161
Si4 0.00016 -0.00078 0.00107
Si5 -0.00013 0.00112 0.00278
Si6 0.00024 0.00013 -0.00128
Si7 -0.00022 0.00288 0.00015
Si8 -0.00050 -0.00100 -0.01283
Si9 0.00067 0.02223 0.01250
Si10 -0.00003 -0.00097 0.00325
Si11 0.00029 -0.00144 0.00339
Si12 -0.00019 -0.16500 0.00872
Si13 0.00012 0.00148 0.00160
Si14 -0.00003 0.00446 0.00698
Si15 -0.00020 -0.00019 0.00341
Si16 0.00008 -0.00075 0.00173
Si17 -0.00022 -0.00048 0.00084
Si18 0.00016 -0.00004 0.00102
Si19 -0.00154 -0.00341 -0.00422
Si20 0.00001 -0.00235 -0.00032
Si21 0.00000 0.00130 -0.00067
Si22 0.00298 -0.00032 0.00008
Si23 -0.00023 -0.00037 -0.00346
Si24 -0.00029 0.00094 -0.00496
Ni1 0.00021 -0.00242 0.00095
Ni2 0.00024 0.00161 -0.00082
Ni3 -0.00034 0.00155 -0.00218
Ni4 0.00022 0.00064 -0.00016
Ni5 -0.00021 -0.00109 -0.00049
Ni6 -0.00001 0.00124 0.00010
Ni7 0.00037 -0.00120 0.00263
Ni8 -0.00096 0.02877 -0.02570
Ni9 -0.00001 -0.00065 0.00025
Ni10 -0.00031 0.00070 0.00072
Ni11 0.00062 0.09328 0.00569
Ni12 0.00005 0.00162 0.00156
Ni13 -0.00017 -0.00125 0.00020
Ni14 0.00046 -0.00106 -0.00123
Ni15 -0.00012 0.00054 -0.00111
Ni16 0.00034 -0.00044 -0.00109
Ni17 -0.00005 -0.00050 -0.00186
Ni18 0.00018 0.00103 -0.00049
Ni19 0.00161 -0.00064 0.00132
Ni20 -0.00041 0.00058 -0.00176
Ni21 -0.00170 -0.00046 0.00072
Ni22 -0.00107 0.00185 0.00009
Ni23 -0.00020 -0.00082 -0.00231
Ni24 -0.00018 0.00138 0.00132
In1 0.00000 0.00061 0.00025
In2 -0.00012 -0.00106 0.00135
In3 0.00047 -0.00032 0.00596
In4 -0.00018 -0.00162 -0.00010
In5 0.00124 0.01331 0.00669
In6 0.00007 0.00278 0.00235
In7 -0.00005 -0.00014 0.00351
In8 -0.00104 0.00530 -0.01817
In9 -0.00011 -0.00038 0.00156
In10 0.00000 -0.00014 0.00145
In11 0.00041 0.00097 -0.00027
In12 0.00017 -0.00760 0.00340
In13 -0.00002 0.00359 -0.01223
In14 -0.00009 -0.00183 0.00238
In15 -0.00046 0.00073 0.00198
In16 0.00013 0.00162 0.00344

Si12 moved by 0.00002 -0.01500 0.00033
Si1 0.00016 0.00385 0.00328
Si2 -0.00014 -0.00231 -0.00239
Si3 -0.00017 0.00105 -0.00126
Si4 0.00017 -0.00062 0.00259
Si5 -0.00012 0.00066 0.00296
Si6 0.00024 0.00014 -0.00087
Si7 -0.00021 0.00313 0.00010
Si8 -0.00014 -0.00749 0.00274
Si9 -0.00026 -0.02072 -0.01817
Si10 -0.00003 -0.00103 0.00320
Si11 0.00029 -0.00139 0.00342
Si12 -0.00058 0.16907 -0.01484
Si13 0.00014 0.00152 0.00159
Si14 0.00021 0.00446 0.00676
Si15 -0.00030 -0.00024 0.00312
Si16 0.00008 -0.00081 0.00173
Si17 -0.00022 -0.00044 0.00082
Si18 0.00017 0.00000 0.00107
Si19 -0.00163 -0.00356 -0.00482
Si20 0.00003 -0.00238 -0.00029
Si21 0.00002 0.00129 -0.00068
Si22 0.00298 0.00012 -0.00004
Si23 -0.00035 -0.00089 -0.00345
Si24 -0.00030 0.00092 -0.00490
Ni1 0.00020 -0.00177 -0.00113
Ni2 0.00024 0.00181 -0.00088
Ni3 -0.00028 -0.00245 0.00148
Ni4 0.00027 -0.00149 0.00023
Ni5 -0.00021 -0.00114 -0.00090
Ni6 -0.00001 0.00099 -0.00033
Ni7 0.00035 -0.00128 0.00259
Ni8 -0.00012 -0.02497 0.02174
Ni9 -0.00002 -0.00065 0.00033
Ni10 -0.00031 0.00064 0.00041
Ni11 0.00040 -0.09560 -0.00436
Ni12 0.00007 0.00163 0.00148
Ni13 -0.00016 -0.00123 0.00021
Ni14 0.00044 -0.00099 -0.00093
Ni15 -0.00013 0.00050 -0.00116
Ni16 0.00035 -0.00037 -0.00105
Ni17 -0.00002 -0.00054 -0.00178
Ni18 0.00018 0.00104 -0.00047
Ni19 0.00171 -0.00062 0.00161
Ni20 -0.00043 0.00056 -0.00184
Ni21 -0.00168 -0.00044 0.00093
Ni22 -0.00110 0.00183 0.00023
Ni23 -0.00020 -0.00083 -0.00228
Ni24 -0.00030 0.00119 0.00198
In1 0.00000 0.00052 -0.00020
In2 -0.00013 -0.00082 0.00118
In3 0.00035 -0.00071 0.00551
In4 -0.00006 -0.00164 -0.00145
In5 0.00099 -0.01530 -0.01930
In6 0.00006 0.00273 0.00242
In7 -0.00004 -0.00004 0.00363
In8 -0.00051 -0.00126 0.01069
In9 -0.00001 -0.00044 0.00153
In10 -0.00001 -0.00013 0.00151
In11 0.00019 0.00097 -0.00094
In12 0.00017 -0.00759 0.00338
In13 -0.00001 0.00365 -0.01222
In14 0.00003 -0.00261 0.00215
In15 -0.00040 0.00094 0.00090
In16 0.00013 0.00158 0.00345

Si12 moved by -0.00049 -0.00092 0.01496
Si1 0.00015 0.00277 0.00550
Si2 -0.00013 -0.00214 -0.00232
Si3 -0.00017 0.00085 -0.00134
Si4 0.00021 -0.00067 0.00299
Si5 -0.00014 0.00084 0.00178
Si6 0.00023 0.00016 -0.00143
Si7 -0.00022 0.00294 0.00001
Si8 -0.00009 -0.00911 0.01689
Si9 -0.00129 0.01826 0.01284
Si10 -0.00002 -0.00094 0.00318
Si11 0.00029 -0.00143 0.00348
Si12 0.00398 0.02002 -0.11008
Si13 0.00015 0.00146 0.00163
Si14 0.00031 0.00460 0.00650
Si15 -0.00040 -0.00028 0.00311
Si16 0.00008 -0.00077 0.00177
Si17 -0.00019 -0.00042 0.00100
Si18 0.00018 -0.00001 0.00120
Si19 -0.00146 -0.00353 -0.00440
Si20 0.00003 -0.00232 -0.00034
Si21 0.00000 0.00129 -0.00069
Si22 0.00296 -0.00038 0.00009
Si23 -0.00041 -0.00064 -0.00340
Si24 -0.00028 0.00092 -0.00491
Ni1 0.00020 -0.00047 0.00155
Ni2 0.00025 0.00167 -0.00083
Ni3 -0.00019 -0.00182 -0.00240
Ni4 0.00022 -0.00161 0.00633
Ni5 -0.00021 -0.00112 -0.00069
Ni6 -0.00002 0.00099 -0.00077
Ni7 0.00036 -0.00120 0.00253
Ni8 -0.00377 -0.01604 0.02037
Ni9 -0.00002 -0.00071 0.00022
Ni10 -0.00032 0.00077 0.00060
Ni11 0.00067 -0.01200 0.00016
Ni12 0.00006 0.00165 0.00155
Ni13 -0.00018 -0.00121 0.00011
Ni14 0.00038 -0.00118 -0.00079
Ni15 -0.00013 0.00050 -0.00110
Ni16 0.00036 -0.00043 -0.00112
Ni17 0.00002 -0.00062 -0.00192
Ni18 0.00017 0.00105 -0.00056
Ni19 0.00165 -0.00083 0.00233
Ni20 -0.00040 0.00058 -0.00179
Ni21 -0.00180 -0.00024 0.00081
Ni22 -0.00102 0.00184 0.00015
Ni23 -0.00022 -0.00083 -0.00230
Ni24 -0.00021 0.00156 0.00148
In1 0.00001 0.00067 0.00006
In2 -0.00015 -0.00088 0.00092
In3 0.00033 0.00021 0.00511
In4 -0.00011 -0.00133 0.00235
In5 0.00044 0.01058 0.00264
In6 0.00007 0.00279 0.00234
In7 -0.00005 -0.00015 0.00356
In8 -0.00016 -0.00955 0.02616
In9 -0.00002 -0.00038 0.00147
In10 -0.00002 -0.00010 0.00151
In11 0.00025 0.00004 -0.00010
In12 0.00018 -0.00758 0.00345
In13 -0.00002 0.00363 -0.01223
In14 -0.00003 -0.00214 0.00093
In15 -0.00047 0.00081 0.00140
In16 0.00013 0.00159 0.00344

Si12 moved by 0.00049 0.00092 -0.01496
Si1 0.00018 0.00475 0.00228
Si2 -0.00015 -0.00228 -0.00273
Si3 -0.00017 0.00111 -0.00153
Si4 0.00011 -0.00071 0.00068
Si5 -0.00011 0.00091 0.00396
Si6 0.00026 0.00011 -0.00071
Si7 -0.00022 0.00308 0.00024
Si8 -0.00057 0.00125 -0.02775
Si9 0.00185 -0.01722 -0.01770
Si10 -0.00004 -0.00106 0.00326
Si11 0.00030 -0.00141 0.00333
Si12 -0.00521 -0.01919 0.10095
Si13 0.00011 0.00154 0.00157
Si14 -0.00014 0.00431 0.00724
Si15 -0.00009 -0.00015 0.00343
Si16 0.00008 -0.00080 0.00169
Si17 -0.00026 -0.00050 0.00066
Si18 0.00015 -0.00004 0.00088
Si19 -0.00171 -0.00344 -0.00465
Si20 0.00001 -0.00242 -0.00026
Si21 0.00002 0.00130 -0.00066
Si22 0.00301 0.00019 -0.00005
Si23 -0.00017 -0.00063 -0.00353
Si24 -0.00031 0.00093 -0.00495
Ni1 0.00021 -0.00374 -0.00174
Ni2 0.00023 0.00175 -0.00088
Ni3 -0.00042 0.00090 0.00171
Ni4 0.00027 0.00077 -0.00621
Ni5 -0.00020 -0.00112 -0.00069
Ni6 0.00001 0.00126 0.00059
Ni7 0.00036 -0.00128 0.00269
Ni8 0.00301 0.02032 -0.02397
Ni9 -0.00001 -0.00060 0.00036
Ni10 -0.00030 0.00057 0.00052
Ni11 0.00035 0.01304 0.00231
Ni12 0.00005 0.00161 0.00149
Ni13 -0.00015 -0.00126 0.00030
Ni14 0.00052 -0.00087 -0.00137
Ni15 -0.00012 0.00054 -0.00116
Ni16 0.00034 -0.00038 -0.00102
Ni17 -0.00010 -0.00042 -0.00172
Ni18 0.00019 0.00102 -0.00039
Ni19 0.00167 -0.00041 0.00059
Ni20 -0.00044 0.00056 -0.00180
Ni21 -0.00158 -0.00068 0.00085
Ni22 -0.00116 0.00184 0.00018
Ni23 -0.00019 -0.00082 -0.00229
Ni24 -0.00027 0.00100 0.00182
In1 -0.00001 0.00046 0.00000
In2 -0.00010 -0.00100 0.00162
In3 0.00049 -0.00127 0.00640
In4 -0.00013 -0.00195 -0.00386
In5 0.00172 -0.01225 -0.01564
In6 0.00006 0.00271 0.00243
In7 -0.00004 -0.00002 0.00358
In8 -0.00133 0.01255 -0.03179
In9 -0.00010 -0.00044 0.00161
In10 0.00001 -0.00016 0.00146
In11 0.00034 0.00191 -0.00119
In12 0.00016 -0.00760 0.00333
In13 0.00000 0.00361 -0.01222
In14 -0.00003 -0.00228 0.00359
In15 -0.00039 0.00087 0.00148
In16 0.00013 0.00161 0.00344

Si13 moved by 0.01500 0.00001 -0.00028
Si1 0.00017 0.00378 0.00393
Si2 -0.00015 -0.00220 -0.00254
Si3 -0.00015 0.00097 -0.00143
Si4 0.00016 -0.00069 0.00183
Si5 -0.00012 0.00088 0.00287
Si6 0.00024 0.00014 -0.00108
Si7 -0.00023 0.00300 0.00012
Si8 -0.00032 -0.00418 -0.00495
Si9 0.00022 0.00083 -0.00249
Si10 -0.00006 -0.00099 0.00322
Si11 0.00033 -0.00142 0.00342
Si12 -0.00041 0.00064 -0.00383
Si13 -0.20929 0.00128 0.00461
Si14 0.00006 0.00441 0.00686
Si15 -0.00030 -0.00019 0.00327
Si16 0.00487 -0.00079 0.00154
Si17 0.00317 -0.00046 0.00077
Si18 0.00057 -0.00003 0.00101
Si19 -0.00157 -0.00342 -0.00449
Si20 0.01991 -0.00232 -0.00049
Si21 0.00112 0.00129 -0.00061
Si22 0.00298 -0.00021 0.00002
Si23 -0.00029 -0.00058 -0.00346
Si24 0.00060 0.00094 -0.00498
Ni1 0.00021 -0.00210 -0.00010
Ni2 0.00025 0.00171 -0.00085
Ni3 -0.00032 -0.00046 -0.00029
Ni4 0.00026 -0.00044 0.00001
Ni5 -0.00018 -0.00112 -0.00070
Ni6 -0.00001 0.00113 -0.00012
Ni7 0.00037 -0.00124 0.00260
Ni8 -0.00053 0.00184 -0.00165
Ni9 -0.00001 -0.00065 0.00030
Ni10 -0.00032 0.00067 0.00056
Ni11 0.00052 0.00027 0.00100
Ni12 0.00003 0.00163 0.00152
Ni13 0.03655 -0.00114 -0.00165
Ni14 0.00051 -0.00103 -0.00106
Ni15 0.08275 -0.00109 -0.00152
Ni16 0.05513 0.00129 -0.00121
Ni17 -0.00003 -0.00054 -0.00182
Ni18 0.00200 0.00104 -0.00055
Ni19 0.00165 -0.00062 0.00147
Ni20 0.00060 0.00058 -0.00185
Ni21 -0.00165 -0.00042 0.00079
Ni22 -0.00100 0.00183 0.00015
Ni23 0.00044 -0.00083 -0.00235
Ni24 -0.00027 0.00129 0.00170
In1 0.00000 0.00056 0.00003
In2 -0.00013 -0.00094 0.00128
In3 0.00039 -0.00052 0.00574
In4 -0.00013 -0.00162 -0.00077
In5 0.00112 -0.00102 -0.00653
In6 0.00009 0.00276 0.00238
In7 -0.00008 -0.00010 0.00357
In8 -0.00077 0.00196 -0.00390
In9 0.00012 -0.00043 0.00152
In10 0.00039 -0.00010 0.00147
In11 0.00030 0.00097 -0.00059
In12 0.00016 -0.00759 0.00339
In13 0.00034 0.00361 -0.01223
In14 -0.00002 -0.00224 0.00227
In15 -0.00043 0.00083 0.00142
In16 0.00020 0.00161 0.00344

Si13 moved by -0.01500 -0.00001 0.00028
Si1 0.00016 0.00378 0.00390
Si2 -0.00013 -0.00222 -0.00252
Si3 -0.00018 0.00098 -0.00143
Si4 0.00016 -0.00068 0.00183
Si5 -0.00013 0.00087 0.00285
Si6 0.00025 0.00013 -0.00107
Si7 -0.00020 0.00301 0.00012
Si8 -0.00031 -0.00418 -0.00492
Si9 0.00021 0.00082 -0.00251
Si10 0.00001 -0.00100 0.00322
Si11 0.00025 -0.00141 0.00340
Si12 -0.00040 0.00066 -0.00386
Si13 0.20953 0.00213 -0.00285
Si14 0.00013 0.00450 0.00688
Si15 -0.00020 -0.00025 0.00326
Si16 -0.00471 -0.00079 0.00176
Si17 -0.00362 -0.00040 0.00089
Si18 -0.00025 0.00001 0.00107
Si19 -0.00160 -0.00355 -0.00456
Si20 -0.01987 -0.00230 0.00015
Si21 -0.00110 0.00129 -0.00065
Si22 0.00299 0.00002 0.00002
Si23 -0.00029 -0.00070 -0.00346
Si24 -0.00119 0.00094 -0.00492
Ni1 0.00021 -0.00209 -0.00008
Ni2 0.00023 0.00171 -0.00084
Ni3 -0.00030 -0.00045 -0.00031
Ni4 0.00023 -0.00043 0.00003
Ni5 -0.00023 -0.00112 -0.00070
Ni6 -0.00001 0.00112 -0.00010
Ni7 0.00035 -0.00124 0.00262
Ni8 -0.00053 0.00182 -0.00165
Ni9 -0.00002 -0.00065 0.00029
Ni10 -0.00030 0.00067 0.00057
Ni11 0.00050 0.00027 0.00104
Ni12 0.00009 0.00163 0.00152
Ni13 -0.03694 -0.00113 -0.00070
Ni14 0.00038 -0.00103 -0.00110
Ni15 -0.08296 -0.00156 0.00189
Ni16 -0.05440 0.00088 0.00071
Ni17 -0.00004 -0.00051 -0.00183
Ni18 -0.00165 0.00100 -0.00052
Ni19 0.00168 -0.00064 0.00147
Ni20 -0.00144 0.00052 -0.00178
Ni21 -0.00173 -0.00048 0.00086
Ni22 -0.00117 0.00185 0.00018
Ni23 -0.00085 -0.00079 -0.00229
Ni24 -0.00021 0.00128 0.00160
In1 0.00000 0.00056 0.00003
In2 -0.00012 -0.00094 0.00126
In3 0.00043 -0.00051 0.00573
In4 -0.00012 -0.00165 -0.00080
In5 0.00111 -0.00103 -0.00649
In6 0.00005 0.00275 0.00239
In7 -0.00002 -0.00008 0.00357
In8 -0.00078 0.00196 -0.00387
In9 -0.00024 -0.00039 0.00158
In10 -0.00041 -0.00018 0.00144
In11 0.00030 0.00097 -0.00063
In12 0.00018 -0.00761 0.00338
In13 -0.00036 0.00364 -0.01221
In14 -0.00004 -0.00220 0.00225
In15 -0.00043 0.00084 0.00145
In16 0.00006 0.00158 0.00345

Si13 moved by -0.00002 0.01500 -0.00033
Si1 0.00015 0.00378 0.00388
Si2 -0.00014 -0.00221 -0.00247
Si3 -0.00017 0.00099 -0.00146
Si4 0.00017 -0.00069 0.00183
Si5 -0.00012 0.00090 0.00283
Si6 0.00024 0.00016 -0.00100
Si7 -0.00022 0.00305 0.00012
Si8 -0.00033 -0.00421 -0.00491
Si9 0.00021 0.00083 -0.00253
Si10 -0.00004 -0.00108 0.00322
Si11 0.00031 -0.00147 0.00349
Si12 -0.00041 0.00063 -0.00389
Si13 0.00052 -0.08562 0.03343
Si14 0.00008 0.00438 0.00676
Si15 -0.00021 -0.00017 0.00344
Si16 0.00002 0.00970 0.00109
Si17 -0.00040 0.00308 -0.00658
Si18 0.00012 -0.00047 0.00162
Si19 -0.00160 -0.00341 -0.00453
Si20 -0.00010 0.01690 -0.00864
Si21 -0.00002 -0.00050 -0.00125
Si22 0.00307 0.00003 0.00005
Si23 -0.00029 -0.00072 -0.00338
Si24 -0.00028 0.00073 -0.00579
Ni1 0.00021 -0.00212 -0.00009
Ni2 0.00024 0.00168 -0.00094
Ni3 -0.00029 -0.00045 -0.00032
Ni4 0.00023 -0.00043 0.00007
Ni5 -0.00021 -0.00108 -0.00069
Ni6 -0.00001 0.00116 -0.00009
Ni7 0.00036 -0.00118 0.00267
Ni8 -0.00053 0.00182 -0.00164
Ni9 -0.00002 -0.00069 0.00026
Ni10 -0.00032 0.00070 0.00058
Ni11 0.00052 0.00028 0.00109
Ni12 0.00004 0.00173 0.00152
Ni13 -0.00021 0.00041 0.00148
Ni14 0.00047 -0.00098 -0.00043
Ni15 -0.00028 0.02986 -0.01820
Ni16 0.00062 0.02650 0.00833
Ni17 -0.00010 -0.00037 -0.00307
Ni18 0.00013 -0.00127 -0.00755
Ni19 0.00156 -0.00064 0.00137
Ni20 -0.00044 0.00056 -0.00201
Ni21 -0.00175 -0.00043 0.00098
Ni22 -0.00103 0.00172 0.00002
Ni23 -0.00021 -0.00044 -0.00280
Ni24 -0.00019 0.00121 0.00179
In1 0.00001 0.00055 0.00005
In2 -0.00014 -0.00093 0.00124
In3 0.00045 -0.00053 0.00575
In4 -0.00012 -0.00164 -0.00082
In5 0.00113 -0.00103 -0.00654
In6 0.00007 0.00286 0.00224
In7 -0.00006 -0.00010 0.00338
In8 -0.00079 0.00194 -0.00390
In9 -0.00009 0.00095 0.00102
In10 0.00004 -0.00147 0.00124
In11 0.00030 0.00100 -0.00064
In12 0.00018 -0.00755 0.00321
In13 0.00000 0.00343 -0.01123
In14 -0.00005 -0.00223 0.00227
In15 -0.00045 0.00083 0.00145
In16 0.00012 0.00174 0.00361

Si13 moved by 0.00002 -0.01500 0.00033
Si1 0.00018 0.00377 0.00394
Si2 -0.00014 -0.00221 -0.00259
Si3 -0.00017 0.00097 -0.00140
Si4 0.00015 -0.00069 0.00183
Si5 -0.00012 0.00085 0.00290
Si6 0.00025 0.00012 -0.00115
Si7 -0.00021 0.00296 0.00014
Si8 -0.00030 -0.00415 -0.00495
Si9 0.00022 0.00082 -0.00246
Si10 -0.00001 -0.00091 0.00322
Si11 0.00027 -0.00137 0.00333
Si12 -0.00040 0.00067 -0.00380
Si13 -0.00030 0.08844 -0.03242
Si14 0.00010 0.00454 0.00699
Si15 -0.00029 -0.00027 0.00309
Si16 0.00013 -0.01126 0.00211
Si17 -0.00006 -0.00395 0.00809
Si18 0.00020 0.00045 0.00049
Si19 -0.00156 -0.00357 -0.00450
Si20 0.00016 -0.02175 0.00903
Si21 0.00004 0.00316 -0.00005
Si22 0.00290 -0.00023 -0.00001
Si23 -0.00029 -0.00055 -0.00353
Si24 -0.00031 0.00104 -0.00407
Ni1 0.00021 -0.00207 -0.00010
Ni2 0.00024 0.00174 -0.00075
Ni3 -0.00033 -0.00046 -0.00029
Ni4 0.00026 -0.00045 -0.00004
Ni5 -0.00021 -0.00115 -0.00070
Ni6 -0.00001 0.00109 -0.00013
Ni7 0.00036 -0.00131 0.00255
Ni8 -0.00054 0.00184 -0.00165
Ni9 -0.00001 -0.00061 0.00032
Ni10 -0.00030 0.00064 0.00055
Ni11 0.00050 0.00025 0.00094
Ni12 0.00007 0.00153 0.00152
Ni13 -0.00012 -0.00278 -0.00092
Ni14 0.00042 -0.00108 -0.00173
Ni15 0.00004 -0.02924 0.01665
Ni16 0.00010 -0.02664 -0.00975
Ni17 0.00003 -0.00067 -0.00057
Ni18 0.00022 0.00324 0.00650
Ni19 0.00176 -0.00061 0.00157
Ni20 -0.00039 0.00056 -0.00160
Ni21 -0.00163 -0.00048 0.00067
Ni22 -0.00114 0.00196 0.00031
Ni23 -0.00019 -0.00122 -0.00173
Ni24 -0.00029 0.00136 0.00150
In1 -0.00001 0.00057 0.00001
In2 -0.00011 -0.00095 0.00130
In3 0.00037 -0.00050 0.00572
In4 -0.00012 -0.00163 -0.00076
In5 0.00110 -0.00103 -0.00649
In6 0.00006 0.00263 0.00253
In7 -0.00003 -0.00007 0.00376
In8 -0.00077 0.00198 -0.00386
In9 -0.00003 -0.00176 0.00207
In10 -0.00006 0.00122 0.00170
In11 0.00030 0.00095 -0.00058
In12 0.00017 -0.00764 0.00355
In13 -0.00003 0.00381 -0.01322
In14 -0.00001 -0.00220 0.00225
In15 -0.00041 0.00083 0.00142
In16 0.00014 0.00146 0.00329

Si13 moved by -0.00049 -0.00092 0.01496
Si1 0.00017 0.00376 0.00393
Si2 -0.00015 -0.00223 -0.00254
Si3 -0.00017 0.00095 -0.00139
Si4 0.00015 -0.00067 0.00185
Si5 -0.00012 0.00087 0.00290
Si6 0.00025 0.00020 -0.00112
Si7 -0.00022 0.00299 0.00017
Si8 -0.00031 -0.00417 -0.00500
Si9 0.00023 0.00081 -0.00253
Si10 -0.00002 -0.00100 0.00326
Si11 0.00029 -0.00150 0.00341
Si12 -0.00040 0.00065 -0.00381
Si13 0.00903 0.03766 -0.09435
Si14 0.00009 0.00438 0.00747
Si15 -0.00020 -0.00024 0.00377
Si16 -0.00022 -0.00440 -0.00530
Si17 0.00004 -0.00982 0.02461
Si18 0.00014 0.00030 0.00062
Si19 -0.00162 -0.00361 -0.00448
Si20 -0.00082 -0.01264 0.00700
Si21 0.00012 0.00151 0.01038
Si22 0.00293 -0.00006 0.00007
Si23 -0.00031 -0.00062 -0.00339
Si24 -0.00029 0.00153 -0.00301
Ni1 0.00021 -0.00206 -0.00002
Ni2 0.00025 0.00171 -0.00087
Ni3 -0.00032 -0.00045 -0.00026
Ni4 0.00025 -0.00044 0.00001
Ni5 -0.00022 -0.00115 -0.00069
Ni6 -0.00001 0.00109 -0.00021
Ni7 0.00036 -0.00114 0.00275
Ni8 -0.00053 0.00182 -0.00169
Ni9 -0.00002 -0.00060 0.00022
Ni10 -0.00030 0.00061 0.00053
Ni11 0.00053 0.00025 0.00103
Ni12 0.00007 0.00165 0.00149
Ni13 -0.00130 -0.00559 0.02485
Ni14 0.00044 -0.00109 -0.00233
Ni15 -0.00439 -0.01653 0.01371
Ni16 -0.00225 0.00665 0.01208
Ni17 -0.00007 -0.00058 -0.00255
Ni18 0.00014 0.00088 -0.00153
Ni19 0.00169 -0.00073 0.00139
Ni20 -0.00044 0.00191 0.00147
Ni21 -0.00164 -0.00037 0.00041
Ni22 -0.00111 0.00198 0.00008
Ni23 -0.00023 -0.00054 -0.00164
Ni24 -0.00032 0.00141 0.00156
In1 -0.00001 0.00061 0.00001
In2 -0.00012 -0.00098 0.00130
In3 0.00038 -0.00050 0.00565
In4 -0.00016 -0.00163 -0.00078
In5 0.00110 -0.00100 -0.00648
In6 0.00007 0.00287 0.00242
In7 -0.00005 -0.00026 0.00349
In8 -0.00077 0.00198 -0.00393
In9 -0.00003 -0.00172 0.00319
In10 0.00002 0.00034 0.00453
In11 0.00031 0.00093 -0.00052
In12 0.00015 -0.00750 0.00325
In13 0.00000 0.00362 -0.01144
In14 -0.00001 -0.00215 0.00234
In15 -0.00040 0.00082 0.00148
In16 0.00012 0.00122 0.00319

Si13 moved by 0.00049 0.00092 -0.01496
Si1 0.00016 0.00380 0.00390
Si2 -0.00013 -0.00219 -0.00252
Si3 -0.00017 0.00100 -0.00148
Si4 0.00017 -0.00070 0.00181
Si5 -0.00013 0.00088 0.00283
Si6 0.00024 0.00007 -0.00102
Si7 -0.00021 0.00302 0.00006
Si8 -0.00032 -0.00419 -0.00487
Si9 0.00020 0.00084 -0.00246
Si10 -0.00004 -0.00100 0.00317
Si11 0.00030 -0.00133 0.00340
Si12 -0.00040 0.00065 -0.00388
Si13 -0.00855 -0.03433 0.10054
Si14 0.00009 0.00454 0.00629
Si15 -0.00029 -0.00019 0.00277
Si16 0.00038 0.00293 0.00902
Si17 -0.00050 0.00945 -0.02394
Si18 0.00018 -0.00035 0.00152
Si19 -0.00155 -0.00336 -0.00455
Si20 0.00086 0.00730 -0.00747
Si21 -0.00010 0.00119 -0.01159
Si22 0.00303 -0.00014 -0.00004
Si23 -0.00027 -0.00064 -0.00351
Si24 -0.00030 0.00038 -0.00688
Ni1 0.00021 -0.00213 -0.00016
Ni2 0.00023 0.00171 -0.00083
Ni3 -0.00030 -0.00046 -0.00035
Ni4 0.00023 -0.00043 0.00002
Ni5 -0.00019 -0.00108 -0.00070
Ni6 -0.00001 0.00115 -0.00002
Ni7 0.00036 -0.00135 0.00248
Ni8 -0.00053 0.00184 -0.00161
Ni9 -0.00001 -0.00070 0.00037
Ni10 -0.00032 0.00074 0.00061
Ni11 0.00050 0.00029 0.00100
Ni12 0.00005 0.00161 0.00156
Ni13 0.00124 0.00332 -0.02582
Ni14 0.00045 -0.00098 0.00013
Ni15 0.00382 0.01717 -0.01620
Ni16 0.00279 -0.00738 -0.01431
Ni17 0.00000 -0.00046 -0.00113
Ni18 0.00021 0.00079 -0.00022
Ni19 0.00163 -0.00053 0.00154
Ni20 -0.00040 -0.00072 -0.00490
Ni21 -0.00174 -0.00055 0.00124
Ni22 -0.00106 0.00171 0.00024
Ni23 -0.00017 -0.00114 -0.00288
Ni24 -0.00016 0.00116 0.00174
In1 0.00001 0.00051 0.00005
In2 -0.00012 -0.00089 0.00123
In3 0.00043 -0.00053 0.00582
In4 -0.00008 -0.00164 -0.00080
In5 0.00113 -0.00106 -0.00655
In6 0.00007 0.00263 0.00235
In7 -0.00004 0.00010 0.00365
In8 -0.00078 0.00195 -0.00383
In9 -0.00010 0.00092 -0.00014
In10 -0.00003 -0.00059 -0.00168
In11 0.00028 0.00101 -0.00070
In12 0.00019 -0.00769 0.00348
In13 -0.00003 0.00358 -0.01306
In14 -0.00005 -0.00229 0.00218
In15 -0.00046 0.00085 0.00140
In16 0.00014 0.00199 0.00370

Si14 moved by 0.01500 0.00001 -0.00028
Si1 0.00016 0.00380 0.00392
Si2 -0.00013 -0.00221 -0.00250
Si3 -0.00016 0.00100 -0.00144
Si4 0.00016 -0.00068 0.00188
Si5 -0.00012 0.00085 0.00278
Si6 0.00023 0.00011 -0.00102
Si7 -0.00019 0.00301 0.00010
Si8 -0.00034 -0.00416 -0.00489
Si9 0.00022 0.00084 -0.00251
Si10 -0.00003 -0.00099 0.00322
Si11 0.00026 -0.00141 0.00340
Si12 -0.00041 0.00054 -0.00363
Si13 0.00009 0.00149 0.00158
Si14 -0.19693 0.00446 0.01842
Si15 0.00444 -0.00021 0.00303
Si16 0.00007 -0.00081 0.00176
Si17 0.00018 -0.00038 0.00076
Si18 0.00397 0.00028 0.00138
Si19 0.01398 -0.00327 -0.00508
Si20 -0.00006 -0.00235 -0.00037
Si21 0.00004 0.00128 -0.00076
Si22 0.00441 -0.00041 -0.00180
Si23 -0.00031 -0.00061 -0.00338
Si24 -0.00032 0.00096 -0.00489
Ni1 0.00021 -0.00209 -0.00013
Ni2 0.00024 0.00173 -0.00086
Ni3 -0.00029 -0.00055 -0.00025
Ni4 0.00026 -0.00036 0.00000
Ni5 -0.00022 -0.00112 -0.00074
Ni6 0.00000 0.00116 -0.00013
Ni7 0.00034 -0.00125 0.00262
Ni8 -0.00054 0.00186 -0.00182
Ni9 -0.00002 -0.00066 0.00031
Ni10 -0.00031 0.00066 0.00056
Ni11 0.00053 0.00036 0.00094
Ni12 0.00007 0.00164 0.00154
Ni13 -0.00004 -0.00121 0.00005
Ni14 0.04345 -0.00086 -0.00391
Ni15 -0.00005 0.00047 -0.00108
Ni16 0.00044 -0.00038 -0.00109
Ni17 0.00198 -0.00041 -0.00137
Ni18 0.00020 0.00102 -0.00041
Ni19 0.00250 -0.00032 0.00316
Ni20 -0.00037 0.00059 -0.00169
Ni21 0.07580 0.00225 -0.00480
Ni22 0.04444 -0.00161 -0.00395
Ni23 -0.00020 -0.00083 -0.00228
Ni24 0.00065 0.00114 0.00374
In1 0.00001 0.00055 0.00004
In2 -0.00012 -0.00092 0.00123
In3 0.00041 -0.00035 0.00532
In4 -0.00012 -0.00188 -0.00057
In5 0.00108 -0.00100 -0.00668
In6 0.00006 0.00274 0.00237
In7 -0.00002 -0.00009 0.00356
In8 -0.00076 0.00203 -0.00408
In9 0.00089 -0.00041 0.00158
In10 0.00020 -0.00008 0.00142
In11 0.00029 0.00099 -0.00050
In12 0.00018 -0.00760 0.00336
In13 -0.00002 0.00362 -0.01220
In14 -0.00005 -0.00235 0.00220
In15 -0.00043 0.00082 0.00108
In16 0.00013 0.00159 0.00347

Si14 moved by -0.01500 -0.00001 0.00028
Si1 0.00017 0.00376 0.00391
Si2 -0.00015 -0.00220 -0.00256
Si3 -0.00018 0.00096 -0.00142
Si4 0.00017 -0.00070 0.00178
Si5 -0.00013 0.00090 0.00294
Si6 0.00025 0.00016 -0.00112
Si7 -0.00024 0.00300 0.00014
Si8 -0.00030 -0.00420 -0.00497
Si9 0.00021 0.00082 -0.00248
Si10 -0.00002 -0.00101 0.00322
Si11 0.00032 -0.00142 0.00342
Si12 -0.00039 0.00076 -0.00408
Si13 0.00017 0.00151 0.00161
Si14 0.19697 0.00402 -0.00358
Si15 -0.00494 -0.00018 0.00357
Si16 0.00009 -0.00075 0.00169
Si17 -0.00063 -0.00056 0.00093
Si18 -0.00365 -0.00038 0.00075
Si19 -0.01715 -0.00366 -0.00408
Si20 0.00011 -0.00238 -0.00025
Si21 -0.00003 0.00131 -0.00060
Si22 0.00151 0.00018 0.00183
Si23 -0.00024 -0.00064 -0.00351
Si24 -0.00027 0.00090 -0.00498
Ni1 0.00020 -0.00210 -0.00005
Ni2 0.00025 0.00169 -0.00083
Ni3 -0.00033 -0.00036 -0.00036
Ni4 0.00023 -0.00052 0.00004
Ni5 -0.00019 -0.00112 -0.00066
Ni6 -0.00002 0.00108 -0.00009
Ni7 0.00038 -0.00123 0.00261
Ni8 -0.00053 0.00180 -0.00147
Ni9 -0.00001 -0.00064 0.00027
Ni10 -0.00031 0.00068 0.00057
Ni11 0.00050 0.00017 0.00110
Ni12 0.00005 0.00162 0.00151
Ni13 -0.00029 -0.00126 0.00037
Ni14 -0.04240 -0.00151 0.00487
Ni15 -0.00020 0.00056 -0.00118
Ni16 0.00025 -0.00043 -0.00106
Ni17 -0.00206 -0.00062 -0.00220
Ni18 0.00016 0.00105 -0.00054
Ni19 0.00083 -0.00092 -0.00025
Ni20 -0.00047 0.00056 -0.00191
Ni21 -0.07922 0.00011 0.00363
Ni22 -0.04659 0.00276 0.00277
Ni23 -0.00020 -0.00082 -0.00231
Ni24 -0.00111 0.00140 -0.00045
In1 -0.00001 0.00057 0.00002
In2 -0.00013 -0.00095 0.00132
In3 0.00042 -0.00068 0.00616
In4 -0.00012 -0.00139 -0.00102
In5 0.00115 -0.00106 -0.00634
In6 0.00007 0.00277 0.00240
In7 -0.00007 -0.00009 0.00359
In8 -0.00079 0.00189 -0.00368
In9 -0.00101 -0.00039 0.00156
In10 -0.00022 -0.00017 0.00152
In11 0.00031 0.00097 -0.00073
In12 0.00016 -0.00759 0.00341
In13 0.00000 0.00362 -0.01225
In14 -0.00002 -0.00209 0.00232
In15 -0.00043 0.00084 0.00180
In16 0.00013 0.00161 0.00342

Si14 moved by -0.00002 0.01500 -0.00033
Si1 0.00016 0.00381 0.00389
Si2 -0.00014 -0.00224 -0.00259
Si3 -0.00018 0.00099 -0.00143
Si4 0.00016 -0.00067 0.00186
Si5 -0.00011 0.00085 0.00300
Si6 0.00026 0.00011 -0.00105
Si7 -0.00023 0.00304 0.00011
Si8 -0.00032 -0.00417 -0.00488
Si9 0.00024 0.00086 -0.00241
Si10 -0.00001 -0.00104 0.00322
Si11 0.00028 -0.00143 0.00339
Si12 -0.00053 0.00065 -0.00370
Si13 0.00008 0.00142 0.00150
Si14 0.00092 -0.07850 0.04028
Si15 -0.00024 0.01206 0.00284
Si16 0.00013 -0.00064 0.00178
Si17 -0.00031 -0.00095 0.00157
Si18 -0.00050 0.00477 -0.00797
Si19 -0.00172 0.01759 -0.01182
Si20 -0.00001 -0.00232 -0.00029
Si21 0.00002 0.00127 -0.00066
Si22 0.00266 -0.00301 0.00074
Si23 -0.00043 -0.00129 -0.00311
Si24 -0.00028 0.00099 -0.00488
Ni1 0.00021 -0.00208 -0.00007
Ni2 0.00026 0.00172 -0.00081
Ni3 -0.00030 -0.00048 -0.00023
Ni4 0.00022 -0.00050 -0.00018
Ni5 -0.00021 -0.00114 -0.00075
Ni6 -0.00001 0.00108 -0.00024
Ni7 0.00035 -0.00122 0.00262
Ni8 -0.00051 0.00191 -0.00171
Ni9 -0.00001 -0.00066 0.00031
Ni10 -0.00031 0.00069 0.00056
Ni11 0.00058 0.00025 0.00071
Ni12 0.00005 0.00162 0.00151
Ni13 -0.00008 -0.00133 0.00073
Ni14 0.00126 -0.00046 -0.00164
Ni15 -0.00013 0.00054 -0.00097
Ni16 0.00032 -0.00053 -0.00115
Ni17 0.00030 -0.00176 -0.00700
Ni18 0.00022 0.00117 -0.00156
Ni19 0.00171 -0.00078 0.00267
Ni20 -0.00043 0.00052 -0.00186
Ni21 -0.00122 0.02628 -0.01728
Ni22 -0.00229 0.02548 0.00635
Ni23 -0.00022 -0.00085 -0.00232
Ni24 -0.00072 0.00068 0.00077
In1 0.00000 0.00057 0.00000
In2 -0.00012 -0.00092 0.00128
In3 0.00040 -0.00042 0.00550
In4 -0.00014 -0.00163 -0.00060
In5 0.00122 -0.00094 -0.00647
In6 0.00007 0.00277 0.00242
In7 -0.00005 -0.00007 0.00360
In8 -0.00079 0.00196 -0.00391
In9 0.00004 -0.00187 0.00130
In10 0.00007 0.00130 0.00094
In11 0.00041 0.00092 -0.00047
In12 0.00019 -0.00759 0.00340
In13 -0.00002 0.00356 -0.01224
In14 -0.00018 -0.00229 0.00218
In15 -0.00020 0.00071 0.00181
In16 0.00013 0.00163 0.00338

Si14 moved by 0.00002 -0.01500 0.00033
Si1 0.00017 0.00375 0.00394
Si2 -0.00014 -0.00218 -0.00247
Si3 -0.00015 0.00097 -0.00144
Si4 0.00016 -0.00070 0.00181
Si5 -0.00013 0.00089 0.00273
Si6 0.00023 0.00016 -0.00109
Si7 -0.00021 0.00297 0.00013
Si8 -0.00031 -0.00419 -0.00498
Si9 0.00019 0.00079 -0.00259
Si10 -0.00004 -0.00096 0.00322
Si11 0.00030 -0.00140 0.00343
Si12 -0.00027 0.00065 -0.00400
Si13 0.00018 0.00157 0.00169
Si14 -0.00081 0.08729 -0.02460
Si15 -0.00028 -0.01247 0.00386
Si16 0.00003 -0.00092 0.00167
Si17 -0.00014 0.00002 0.00008
Si18 0.00084 -0.00473 0.01028
Si19 -0.00147 -0.02423 0.00169
Si20 0.00005 -0.00241 -0.00033
Si21 0.00000 0.00132 -0.00070
Si22 0.00323 0.00279 -0.00063
Si23 -0.00014 0.00005 -0.00376
Si24 -0.00031 0.00087 -0.00499
Ni1 0.00020 -0.00211 -0.00012
Ni2 0.00022 0.00170 -0.00088
Ni3 -0.00033 -0.00043 -0.00038
Ni4 0.00026 -0.00037 0.00021
Ni5 -0.00020 -0.00110 -0.00065
Ni6 0.00000 0.00116 0.00001
Ni7 0.00037 -0.00126 0.00260
Ni8 -0.00055 0.00175 -0.00159
Ni9 -0.00002 -0.00064 0.00027
Ni10 -0.00031 0.00065 0.00057
Ni11 0.00045 0.00029 0.00133
Ni12 0.00007 0.00164 0.00153
Ni13 -0.00025 -0.00114 -0.00030
Ni14 -0.00028 -0.00164 -0.00070
Ni15 -0.00012 0.00050 -0.00130
Ni16 0.00037 -0.00029 -0.00099
Ni17 -0.00038 0.00086 0.00351
Ni18 0.00013 0.00090 0.00060
Ni19 0.00162 -0.00047 0.00025
Ni20 -0.00041 0.00063 -0.00175
Ni21 -0.00215 -0.02692 0.01827
Ni22 0.00016 -0.02245 -0.00666
Ni23 -0.00019 -0.00079 -0.00227
Ni24 0.00025 0.00188 0.00253
In1 0.00000 0.00055 0.00006
In2 -0.00012 -0.00095 0.00126
In3 0.00041 -0.00063 0.00597
In4 -0.00010 -0.00164 -0.00097
In5 0.00101 -0.00111 -0.00655
In6 0.00006 0.00274 0.00235
In7 -0.00004 -0.00011 0.00355
In8 -0.00076 0.00197 -0.00387
In9 -0.00016 0.00103 0.00176
In10 -0.00008 -0.00157 0.00200
In11 0.00018 0.00102 -0.00075
In12 0.00015 -0.00760 0.00337
In13 -0.00001 0.00368 -0.01220
In14 0.00012 -0.00213 0.00233
In15 -0.00065 0.00097 0.00111
In16 0.00013 0.00157 0.00350

Si14 moved by -0.00049 -0.00092 0.01496
Si1 0.00017 0.00374 0.00394
Si2 -0.00013 -0.00223 -0.00255
Si3 -0.00018 0.00097 -0.00145
Si4 0.00015 -0.00067 0.00180
Si5 -0.00011 0.00091 0.00294
Si6 0.00025 0.00017 -0.00112
Si7 -0.00020 0.00301 0.00014
Si8 -0.00030 -0.00425 -0.00505
Si9 0.00022 0.00081 -0.00238
Si10 -0.00003 -0.00097 0.00317
Si11 0.00029 -0.00139 0.00345
Si12 -0.00038 0.00075 -0.00422
Si13 0.00014 0.00140 0.00219
Si14 0.01532 0.03931 -0.10399
Si15 -0.00064 -0.00456 -0.00730
Si16 0.00008 -0.00101 0.00242
Si17 -0.00024 0.00027 0.00012
Si18 0.00022 -0.01088 0.02788
Si19 -0.00080 -0.01015 0.00220
Si20 -0.00001 -0.00244 -0.00034
Si21 0.00004 0.00136 -0.00052
Si22 -0.00011 0.00144 0.01515
Si23 -0.00018 -0.00051 -0.00177
Si24 -0.00031 0.00097 -0.00499
Ni1 0.00021 -0.00215 -0.00014
Ni2 0.00023 0.00168 -0.00095
Ni3 -0.00030 -0.00032 -0.00039
Ni4 0.00024 -0.00050 0.00018
Ni5 -0.00021 -0.00109 -0.00057
Ni6 0.00000 0.00108 -0.00007
Ni7 0.00036 -0.00130 0.00262
Ni8 -0.00055 0.00179 -0.00133
Ni9 -0.00001 -0.00063 0.00025
Ni10 -0.00033 0.00067 0.00058
Ni11 0.00054 0.00028 0.00082
Ni12 0.00005 0.00160 0.00153
Ni13 -0.00012 -0.00128 -0.00099
Ni14 -0.00403 -0.00652 0.02803
Ni15 -0.00015 0.00075 -0.00160
Ni16 0.00034 -0.00036 -0.00102
Ni17 0.00014 0.00240 0.00297
Ni18 0.00013 0.00119 -0.00123
Ni19 0.00281 0.00076 0.00229
Ni20 -0.00036 0.00049 -0.00186
Ni21 -0.00770 -0.02013 0.01703
Ni22 -0.00617 0.00958 0.01134
Ni23 -0.00021 -0.00081 -0.00222
Ni24 0.00111 0.00023 0.00366
In1 0.00000 0.00058 0.00006
In2 -0.00012 -0.00097 0.00133
In3 0.00053 -0.00083 0.00584
In4 -0.00012 -0.00133 -0.00078
In5 0.00112 -0.00105 -0.00653
In6 0.00007 0.00276 0.00242
In7 -0.00004 -0.00012 0.00356
In8 -0.00077 0.00181 -0.00369
In9 0.00016 -0.00023 0.00599
In10 0.00007 -0.00154 0.00348
In11 0.00025 0.00073 -0.00048
In12 0.00018 -0.00759 0.00345
In13 -0.00003 0.00364 -0.01225
In14 -0.00003 -0.00187 0.00284
In15 -0.00067 0.00093 0.00271
In16 0.00013 0.00164 0.00340

Si14 moved by 0.00049 0.00092 -0.01496
Si1 0.00016 0.00382 0.00388
Si2 -0.00015 -0.00218 -0.00251
Si3 -0.00016 0.00099 -0.00142
Si4 0.00017 -0.00070 0.00186
Si5 -0.00013 0.00083 0.00279
Si6 0.00024 0.00010 -0.00103
Si7 -0.00023 0.00300 0.00010
Si8 -0.00034 -0.00411 -0.00480
Si9 0.00021 0.00085 -0.00261
Si10 -0.00002 -0.00102 0.00327
Si11 0.00029 -0.00144 0.00336
Si12 -0.00042 0.00054 -0.00346
Si13 0.00013 0.00159 0.00101
Si14 -0.01543 -0.03068 0.11433
Si15 0.00015 0.00408 0.01355
Si16 0.00008 -0.00056 0.00104
Si17 -0.00020 -0.00118 0.00154
Si18 0.00013 0.01007 -0.02457
Si19 -0.00238 0.00362 -0.01156
Si20 0.00005 -0.00229 -0.00027
Si21 -0.00002 0.00124 -0.00083
Si22 0.00620 -0.00174 -0.01559
Si23 -0.00036 -0.00071 -0.00507
Si24 -0.00028 0.00089 -0.00488
Ni1 0.00021 -0.00205 -0.00004
Ni2 0.00025 0.00174 -0.00074
Ni3 -0.00032 -0.00060 -0.00022
Ni4 0.00024 -0.00037 -0.00015
Ni5 -0.00021 -0.00115 -0.00083
Ni6 -0.00002 0.00116 -0.00016
Ni7 0.00036 -0.00118 0.00260
Ni8 -0.00051 0.00187 -0.00199
Ni9 -0.00002 -0.00067 0.00033
Ni10 -0.00029 0.00067 0.00055
Ni11 0.00048 0.00025 0.00123
Ni12 0.00006 0.00166 0.00151
Ni13 -0.00021 -0.00119 0.00140
Ni14 0.00455 0.00425 -0.02887
Ni15 -0.00010 0.00029 -0.00067
Ni16 0.00036 -0.00046 -0.00111
Ni17 -0.00020 -0.00282 -0.00552
Ni18 0.00022 0.00089 0.00028
Ni19 0.00052 -0.00202 0.00068
Ni20 -0.00047 0.00066 -0.00174
Ni21 0.00463 0.01979 -0.01517
Ni22 0.00415 -0.00614 -0.01078
Ni23 -0.00020 -0.00084 -0.00236
Ni24 -0.00158 0.00230 -0.00033
In1 -0.00001 0.00054 -0.00001
In2 -0.00013 -0.00090 0.00121
In3 0.00029 -0.00018 0.00563
In4 -0.00012 -0.00194 -0.00078
In5 0.00111 -0.00100 -0.00650
In6 0.00006 0.00275 0.00235
In7 -0.00005 -0.00006 0.00359
In8 -0.00079 0.00211 -0.00408
In9 -0.00030 -0.00058 -0.00267
In10 -0.00009 0.00127 -0.00045
In11 0.00036 0.00122 -0.00076
In12 0.00017 -0.00760 0.00332
In13 0.00000 0.00360 -0.01221
In14 -0.00003 -0.00258 0.00168
In15 -0.00019 0.00074 0.00016
In16 0.00013 0.00156 0.00348

Si15 moved by 0.01500 0.00001 -0.00028
Si1 0.00014 0.00374 0.00392
Si2 -0.00014 -0.00220 -0.00255
Si3 -0.00017 0.00096 -0.00142
Si4 0.00020 -0.00067 0.00184
Si5 -0.00014 0.00090 0.00293
Si6 0.00025 0.00016 -0.00111
Si7 -0.00023 0.00299 0.00014
Si8 -0.00031 -0.00416 -0.00499
Si9 0.00019 0.00083 -0.00246
Si10 -0.00002 -0.00100 0.00322
Si11 0.00030 -0.00142 0.00342
Si12 -0.00036 0.00069 -0.00400
Si13 0.00009 0.00154 0.00164
Si14 0.00480 0.00446 0.00688
Si15 -0.11100 -0.00028 0.00029
Si16 0.00002 -0.00080 0.00168
Si17 -0.00056 -0.00050 0.00096
Si18 0.03722 0.00148 0.00154
Si19 0.00211 -0.00369 -0.00415
Si20 0.00009 -0.00240 -0.00024
Si21 -0.00002 0.00131 -0.00067
Si22 0.00318 -0.00003 -0.00037
Si23 -0.00032 -0.00070 -0.00344
Si24 -0.00026 0.00092 -0.00498
Ni1 0.00019 -0.00209 -0.00011
Ni2 0.00025 0.00169 -0.00085
Ni3 -0.00031 -0.00041 -0.00030
Ni4 0.00022 -0.00048 0.00004
Ni5 -0.00020 -0.00112 -0.00067
Ni6 0.00000 0.00110 -0.00011
Ni7 0.00037 -0.00122 0.00262
Ni8 -0.00050 0.00183 -0.00148
Ni9 0.00000 -0.00064 0.00028
Ni10 -0.00032 0.00067 0.00056
Ni11 0.00049 0.00023 0.00095
Ni12 0.00006 0.00161 0.00151
Ni13 -0.00017 -0.00126 0.00010
Ni14 -0.00567 -0.00120 -0.00093
Ni15 -0.00025 0.00051 -0.00117
Ni16 0.00032 -0.00040 -0.00109
Ni17 0.06062 -0.00193 -0.00084
Ni18 0.00083 0.00105 -0.00050
Ni19 0.00137 -0.00074 0.00146
Ni20 -0.00043 0.00057 -0.00186
Ni21 0.00006 -0.00101 0.00151
Ni22 0.00555 0.00275 0.00056
Ni23 -0.00019 -0.00082 -0.00230
Ni24 -0.00058 0.00136 0.00165
In1 0.00000 0.00058 0.00002
In2 -0.00013 -0.00096 0.00130
In3 0.00041 -0.00055 0.00589
In4 -0.00014 -0.00146 -0.00089
In5 0.00115 -0.00105 -0.00646
In6 0.00006 0.00277 0.00239
In7 -0.00005 -0.00011 0.00356
In8 -0.00078 0.00191 -0.00373
In9 0.00192 -0.00041 0.00153
In10 0.00073 -0.00012 0.00154
In11 0.00031 0.00088 -0.00070
In12 0.00016 -0.00759 0.00341
In13 -0.00001 0.00362 -0.01225
In14 -0.00007 -0.00217 0.00238
In15 -0.00043 0.00090 0.00143
In16 0.00013 0.00160 0.00343

Si15 moved by -0.01500 -0.00001 0.00028
Si1 0.00019 0.00382 0.00391
Si2 -0.00014 -0.00222 -0.00251
Si3 -0.00016 0.00100 -0.00145
Si4 0.00012 -0.00070 0.00183
Si5 -0.00010 0.00086 0.00280
Si6 0.00024 0.00011 -0.00103
Si7 -0.00020 0.00302 0.00010
Si8 -0.00033 -0.00420 -0.00487
Si9 0.00024 0.00083 -0.00254
Si10 -0.00003 -0.00100 0.00322
Si11 0.00028 -0.00141 0.00340
Si12 -0.00045 0.00061 -0.00370
Si13 0.00018 0.00146 0.00156
Si14 -0.00459 0.00438 0.00697
Si15 0.11029 0.00060 0.00146
Si16 0.00014 -0.00077 0.00178
Si17 0.00011 -0.00043 0.00072
Si18 -0.03684 0.00024 0.00180
Si19 -0.00525 -0.00327 -0.00490
Si20 -0.00005 -0.00233 -0.00037
Si21 0.00004 0.00129 -0.00069
Si22 0.00280 -0.00018 0.00048
Si23 -0.00026 -0.00055 -0.00349
Si24 -0.00033 0.00093 -0.00488
Ni1 0.00022 -0.00211 -0.00007
Ni2 0.00023 0.00173 -0.00084
Ni3 -0.00031 -0.00050 -0.00030
Ni4 0.00026 -0.00039 0.00000
Ni5 -0.00021 -0.00112 -0.00073
Ni6 -0.00001 0.00115 -0.00012
Ni7 0.00035 -0.00126 0.00260
Ni8 -0.00056 0.00183 -0.00182
Ni9 -0.00003 -0.00065 0.00031
Ni10 -0.00030 0.00067 0.00057
Ni11 0.00054 0.00031 0.00108
Ni12 0.00005 0.00164 0.00153
Ni13 -0.00015 -0.00122 0.00030
Ni14 0.00658 -0.00111 -0.00117
Ni15 0.00000 0.00053 -0.00111
Ni16 0.00037 -0.00042 -0.00106
Ni17 -0.06061 -0.00126 0.00000
Ni18 -0.00047 0.00101 -0.00048
Ni19 0.00196 -0.00051 0.00148
Ni20 -0.00041 0.00057 -0.00174
Ni21 -0.00344 0.00014 0.00047
Ni22 -0.00775 0.00089 -0.00006
Ni23 -0.00022 -0.00083 -0.00229
Ni24 0.00011 0.00122 0.00166
In1 0.00000 0.00053 0.00004
In2 -0.00012 -0.00091 0.00124
In3 0.00040 -0.00048 0.00558
In4 -0.00011 -0.00181 -0.00068
In5 0.00108 -0.00101 -0.00656
In6 0.00008 0.00273 0.00237
In7 -0.00004 -0.00007 0.00358
In8 -0.00077 0.00202 -0.00403
In9 -0.00205 -0.00048 0.00150
In10 -0.00074 -0.00012 0.00146
In11 0.00029 0.00107 -0.00052
In12 0.00018 -0.00760 0.00336
In13 -0.00001 0.00362 -0.01220
In14 0.00001 -0.00227 0.00214
In15 -0.00042 0.00077 0.00146
In16 0.00013 0.00160 0.00345

Si15 moved by -0.00002 0.01500 -0.00033
Si1 0.00017 0.00379 0.00393
Si2 -0.00014 -0.00220 -0.00252
Si3 -0.00016 0.00099 -0.00142
Si4 0.00016 -0.00072 0.00180
Si5 -0.00013 0.00092 0.00288
Si6 0.00023 0.00016 -0.00107
Si7 -0.00021 0.00299 0.00014
Si8 -0.00031 -0.00421 -0.00494
Si9 0.00021 0.00084 -0.00256
Si10 -0.00003 -0.00099 0.00324
Si11 0.00029 -0.00141 0.00342
Si12 -0.00035 0.00067 -0.00390
Si13 0.00016 0.00155 0.00157
Si14 0.00002 0.01662 0.00346
Si15 -0.00039 -0.17517 0.00718
Si16 0.00005 -0.00091 0.00155
Si17 -0.00018 -0.00041 -0.00033
Si18 0.00171 0.02280 0.01970
Si19 -0.00141 -0.00509 -0.00443
Si20 0.00003 -0.00242 -0.00036
Si21 0.00000 0.00131 -0.00067
Si22 0.00291 0.00294 0.00051
Si23 -0.00027 -0.00073 -0.00351
Si24 -0.00029 0.00088 -0.00501
Ni1 0.00020 -0.00212 -0.00015
Ni2 0.00023 0.00172 -0.00086
Ni3 -0.00031 -0.00044 -0.00032
Ni4 0.00024 -0.00043 0.00006
Ni5 -0.00021 -0.00112 -0.00072
Ni6 -0.00001 0.00111 -0.00011
Ni7 0.00036 -0.00123 0.00263
Ni8 -0.00053 0.00182 -0.00163
Ni9 -0.00002 -0.00063 0.00029
Ni10 -0.00031 0.00064 0.00056
Ni11 0.00050 0.00029 0.00113
Ni12 0.00006 0.00164 0.00150
Ni13 -0.00019 -0.00104 -0.00018
Ni14 0.00046 0.08287 -0.00331
Ni15 -0.00014 0.00048 -0.00125
Ni16 0.00036 -0.00026 -0.00087
Ni17 -0.00099 0.02116 -0.02310
Ni18 0.00013 0.00130 0.00009
Ni19 0.00107 -0.00020 0.00170
Ni20 -0.00044 0.00062 -0.00193
Ni21 -0.00352 0.01228 0.02214
Ni22 0.00030 0.01494 -0.01423
Ni23 -0.00019 -0.00077 -0.00220
Ni24 0.00064 0.00165 0.00135
In1 0.00000 0.00056 0.00002
In2 -0.00012 -0.00094 0.00129
In3 0.00039 -0.00062 0.00579
In4 -0.00012 -0.00169 -0.00085
In5 0.00109 -0.00107 -0.00650
In6 0.00006 0.00278 0.00237
In7 -0.00004 -0.00010 0.00355
In8 -0.00076 0.00195 -0.00388
In9 -0.00032 0.00576 0.00022
In10 -0.00001 -0.00031 0.00114
In11 0.00029 0.00106 -0.00062
In12 0.00017 -0.00763 0.00335
In13 -0.00001 0.00360 -0.01222
In14 -0.00002 -0.00224 0.00218
In15 -0.00050 0.00081 0.00147
In16 0.00012 0.00161 0.00345

Si15 moved by 0.00002 -0.01500 0.00033
Si1 0.00016 0.00377 0.00390
Si2 -0.00014 -0.00222 -0.00254
Si3 -0.00017 0.00097 -0.00145
Si4 0.00016 -0.00065 0.00186
Si5 -0.00011 0.00084 0.00285
Si6 0.00025 0.00011 -0.00108
Si7 -0.00022 0.00302 0.00011
Si8 -0.00032 -0.00415 -0.00492
Si9 0.00022 0.00081 -0.00243
Si10 -0.00002 -0.00100 0.00320
Si11 0.00029 -0.00142 0.00339
Si12 -0.00046 0.00063 -0.00379
Si13 0.00010 0.00145 0.00163
Si14 0.00017 -0.00779 0.01016
Si15 -0.00011 0.17311 -0.00119
Si16 0.00011 -0.00067 0.00192
Si17 -0.00027 -0.00050 0.00200
Si18 -0.00135 -0.02267 -0.01707
Si19 -0.00175 -0.00186 -0.00453
Si20 0.00001 -0.00231 -0.00025
Si21 0.00002 0.00129 -0.00068
Si22 0.00304 -0.00312 -0.00050
Si23 -0.00030 -0.00056 -0.00340
Si24 -0.00030 0.00098 -0.00485
Ni1 0.00021 -0.00207 -0.00004
Ni2 0.00025 0.00170 -0.00083
Ni3 -0.00031 -0.00047 -0.00029
Ni4 0.00024 -0.00044 -0.00003
Ni5 -0.00021 -0.00112 -0.00068
Ni6 -0.00001 0.00113 -0.00011
Ni7 0.00036 -0.00125 0.00260
Ni8 -0.00053 0.00184 -0.00167
Ni9 -0.00001 -0.00067 0.00029
Ni10 -0.00031 0.00070 0.00057
Ni11 0.00052 0.00025 0.00091
Ni12 0.00006 0.00162 0.00154
Ni13 -0.00014 -0.00143 0.00057
Ni14 0.00041 -0.08358 0.00203
Ni15 -0.00012 0.00055 -0.00102
Ni16 0.00033 -0.00055 -0.00128
Ni17 0.00093 -0.02233 0.02012
Ni18 0.00022 0.00078 -0.00104
Ni19 0.00224 -0.00105 0.00121
Ni20 -0.00040 0.00053 -0.00167
Ni21 0.00011 -0.01325 -0.02125
Ni22 -0.00247 -0.01097 0.01376
Ni23 -0.00022 -0.00088 -0.00239
Ni24 -0.00110 0.00092 0.00192
In1 0.00000 0.00056 0.00004
In2 -0.00012 -0.00093 0.00124
In3 0.00043 -0.00041 0.00568
In4 -0.00013 -0.00158 -0.00073
In5 0.00114 -0.00099 -0.00652
In6 0.00007 0.00273 0.00239
In7 -0.00005 -0.00008 0.00360
In8 -0.00080 0.00198 -0.00389
In9 0.00020 -0.00653 0.00300
In10 0.00000 0.00003 0.00181
In11 0.00031 0.00089 -0.00060
In12 0.00017 -0.00757 0.00342
In13 -0.00002 0.00364 -0.01223
In14 -0.00004 -0.00220 0.00234
In15 -0.00036 0.00086 0.00141
In16 0.00014 0.00159 0.00344

Si15 moved by -0.00049 -0.00092 0.01496
Si1 0.00016 0.00376 0.00389
Si2 -0.00014 -0.00220 -0.00254
Si3 -0.00017 0.00097 -0.00145
Si4 0.00016 -0.00069 0.00180
Si5 -0.00012 0.00091 0.00294
Si6 0.00024 0.00016 -0.00109
Si7 -0.00022 0.00300 0.00011
Si8 -0.00031 -0.00425 -0.00506
Si9 0.00021 0.00082 -0.00242
Si10 -0.00003 -0.00102 0.00317
Si11 0.00030 -0.00147 0.00338
Si12 -0.00037 0.00079 -0.00399
Si13 0.00015 0.00168 0.00211
Si14 -0.00052 0.00294 -0.00333
Si15 0.00034 0.01174 -0.14273
Si16 0.00007 -0.00077 0.00176
Si17 -0.00017 -0.00088 0.00327
Si18 -0.00080 0.01197 0.01395
Si19 -0.00083 -0.00354 0.00970
Si20 -0.00001 -0.00234 -0.00022
Si21 0.00003 0.00138 -0.00075
Si22 0.00603 0.00100 0.00900
Si23 -0.00094 -0.00085 -0.00187
Si24 -0.00030 0.00088 -0.00496
Ni1 0.00021 -0.00210 -0.00016
Ni2 0.00025 0.00171 -0.00095
Ni3 -0.00031 -0.00041 -0.00025
Ni4 0.00026 -0.00046 0.00009
Ni5 -0.00020 -0.00112 -0.00059
Ni6 -0.00001 0.00112 -0.00013
Ni7 0.00035 -0.00123 0.00266
Ni8 -0.00053 0.00181 -0.00158
Ni9 -0.00002 -0.00065 0.00023
Ni10 -0.00030 0.00070 0.00062
Ni11 0.00059 0.00022 0.00091
Ni12 0.00005 0.00164 0.00158
Ni13 -0.00014 -0.00069 -0.00072
Ni14 0.00124 -0.00794 0.00748
Ni15 -0.00012 0.00055 -0.00113
Ni16 0.00034 -0.00064 -0.00171
Ni17 -0.00230 -0.02105 0.02929
Ni18 0.00011 0.00085 -0.00174
Ni19 0.00175 -0.00063 0.00049
Ni20 -0.00042 0.00062 -0.00162
Ni21 -0.00299 0.01669 0.04225
Ni22 -0.00195 -0.01018 0.02278
Ni23 -0.00020 -0.00080 -0.00238
Ni24 0.00059 0.00096 0.00130
In1 0.00000 0.00056 0.00008
In2 -0.00012 -0.00093 0.00132
In3 0.00023 -0.00073 0.00561
In4 -0.00019 -0.00160 -0.00088
In5 0.00111 -0.00111 -0.00648
In6 0.00008 0.00275 0.00235
In7 -0.00005 -0.00009 0.00355
In8 -0.00073 0.00190 -0.00374
In9 0.00005 -0.00216 0.01072
In10 0.00013 0.00112 0.00744
In11 0.00031 0.00095 -0.00041
In12 0.00017 -0.00763 0.00344
In13 -0.00002 0.00354 -0.01225
In14 -0.00006 -0.00205 0.00236
In15 -0.00006 0.00081 0.00202
In16 0.00013 0.00168 0.00345

Si15 moved by 0.00049 0.00092 -0.01496
Si1 0.00017 0.00380 0.00394
Si2 -0.00014 -0.00221 -0.00252
Si3 -0.00017 0.00099 -0.00141
Si4 0.00016 -0.00069 0.00186
Si5 -0.00012 0.00084 0.00279
Si6 0.00025 0.00010 -0.00106
Si7 -0.00021 0.00301 0.00014
Si8 -0.00032 -0.00411 -0.00481
Si9 0.00022 0.00083 -0.00257
Si10 -0.00002 -0.00097 0.00327
Si11 0.00028 -0.00136 0.00344
Si12 -0.00044 0.00051 -0.00370
Si13 0.00011 0.00131 0.00108
Si14 0.00071 0.00591 0.01719
Si15 -0.00022 -0.01126 0.15395
Si16 0.00008 -0.00080 0.00169
Si17 -0.00028 -0.00004 -0.00157
Si18 0.00099 -0.01164 -0.01196
Si19 -0.00234 -0.00340 -0.01885
Si20 0.00005 -0.00238 -0.00039
Si21 -0.00001 0.00122 -0.00061
Si22 -0.00020 -0.00122 -0.00915
Si23 0.00037 -0.00041 -0.00500
Si24 -0.00029 0.00098 -0.00490
Ni1 0.00021 -0.00210 -0.00003
Ni2 0.00024 0.00171 -0.00074
Ni3 -0.00031 -0.00051 -0.00035
Ni4 0.00022 -0.00042 -0.00006
Ni5 -0.00021 -0.00111 -0.00080
Ni6 0.00000 0.00113 -0.00010
Ni7 0.00037 -0.00125 0.00256
Ni8 -0.00054 0.00185 -0.00172
Ni9 -0.00001 -0.00065 0.00035
Ni10 -0.00032 0.00064 0.00051
Ni11 0.00044 0.00032 0.00112
Ni12 0.00007 0.00161 0.00146
Ni13 -0.00018 -0.00177 0.00119
Ni14 -0.00036 0.00568 -0.00998
Ni15 -0.00013 0.00049 -0.00112
Ni16 0.00035 -0.00017 -0.00044
Ni17 0.00194 0.01924 -0.03239
Ni18 0.00024 0.00122 0.00074
Ni19 0.00159 -0.00063 0.00241
Ni20 -0.00042 0.00052 -0.00198
Ni21 -0.00047 -0.01941 -0.04337
Ni22 -0.00028 0.01542 -0.02465
Ni23 -0.00021 -0.00085 -0.00220
Ni24 -0.00104 0.00162 0.00193
In1 0.00000 0.00056 -0.00002
In2 -0.00012 -0.00094 0.00122
In3 0.00058 -0.00030 0.00584
In4 -0.00005 -0.00167 -0.00069
In5 0.00112 -0.00095 -0.00655
In6 0.00005 0.00276 0.00241
In7 -0.00004 -0.00009 0.00360
In8 -0.00082 0.00202 -0.00402
In9 -0.00017 0.00125 -0.00747
In10 -0.00014 -0.00135 -0.00431
In11 0.00029 0.00099 -0.00081
In12 0.00017 -0.00756 0.00333
In13 0.00000 0.00371 -0.01220
In14 0.00000 -0.00239 0.00216
In15 -0.00080 0.00085 0.00089
In16 0.00013 0.00152 0.00343

Si16 moved by 0.01500 0.00001 -0.00028
Si1 0.00017 0.00378 0.00391
Si2 -0.00014 -0.00222 -0.00253
Si3 -0.00015 0.00098 -0.00143
Si4 0.00016 -0.00069 0.00183
Si5 -0.00012 0.00088 0.00286
Si6 0.00024 0.00014 -0.00108
Si7 -0.00018 0.00301 0.00012
Si8 -0.00031 -0.00418 -0.00492
Si9 0.00021 0.00082 -0.00250
Si10 -0.00002 -0.00099 0.00322
Si11 0.00029 -0.00141 0.00341
Si12 -0.00041 0.00065 -0.00385
Si13 0.00492 0.00150 0.00153
Si14 0.00008 0.00451 0.00686
Si15 -0.00031 -0.00024 0.00325
Si16 -0.11212 -0.00135 0.00625
Si17 0.03828 -0.00119 -0.00050
Si18 -0.00018 0.00001 0.00107
Si19 -0.00158 -0.00356 -0.00452
Si20 0.00096 -0.00235 -0.00034
Si21 0.00005 0.00129 -0.00070
Si22 0.00298 0.00001 -0.00002
Si23 -0.00030 -0.00067 -0.00343
Si24 -0.00027 0.00092 -0.00492
Ni1 0.00020 -0.00210 -0.00009
Ni2 0.00023 0.00171 -0.00083
Ni3 -0.00030 -0.00045 -0.00031
Ni4 0.00024 -0.00043 0.00002
Ni5 -0.00022 -0.00112 -0.00069
Ni6 -0.00001 0.00112 -0.00011
Ni7 0.00032 -0.00124 0.00261
Ni8 -0.00055 0.00183 -0.00166
Ni9 -0.00002 -0.00065 0.00029
Ni10 -0.00030 0.00067 0.00056
Ni11 0.00052 0.00027 0.00103
Ni12 0.00010 0.00163 0.00151
Ni13 -0.00670 -0.00112 0.00029
Ni14 0.00042 -0.00103 -0.00108
Ni15 0.00175 0.00048 -0.00138
Ni16 0.00766 -0.00038 -0.00129
Ni17 0.00061 -0.00052 -0.00182
Ni18 0.06058 0.00217 -0.00305
Ni19 0.00167 -0.00065 0.00153
Ni20 0.00142 0.00056 -0.00189
Ni21 -0.00179 -0.00048 0.00085
Ni22 -0.00104 0.00186 0.00012
Ni23 -0.00028 -0.00082 -0.00228
Ni24 -0.00023 0.00127 0.00161
In1 -0.00001 0.00056 0.00002
In2 -0.00012 -0.00094 0.00127
In3 0.00041 -0.00049 0.00573
In4 -0.00012 -0.00165 -0.00077
In5 0.00113 -0.00103 -0.00651
In6 0.00003 0.00276 0.00238
In7 -0.00004 -0.00009 0.00358
In8 -0.00079 0.00197 -0.00389
In9 0.00074 -0.00040 0.00154
In10 0.00228 -0.00011 0.00143
In11 0.00031 0.00097 -0.00062
In12 0.00017 -0.00760 0.00339
In13 -0.00017 0.00363 -0.01222
In14 -0.00004 -0.00222 0.00224
In15 -0.00043 0.00083 0.00146
In16 0.00009 0.00159 0.00343

Si16 moved by -0.01500 -0.00001 0.00028
Si1 0.00016 0.00378 0.00391
Si2 -0.00014 -0.00220 -0.00253
Si3 -0.00019 0.00098 -0.00143
Si4 0.00016 -0.00068 0.00183
Si5 -0.00012 0.00087 0.00287
Si6 0.00025 0.00013 -0.00106
Si7 -0.00025 0.00300 0.00012
Si8 -0.00032 -0.00418 -0.00494
Si9 0.00022 0.00083 -0.00250
Si10 -0.00003 -0.00100 0.00322
Si11 0.00029 -0.00142 0.00341
Si12 -0.00040 0.00065 -0.00384
Si13 -0.00466 0.00157 0.00155
Si14 0.00010 0.00440 0.00687
Si15 -0.00019 -0.00019 0.00327
Si16 0.11237 -0.00087 0.00209
Si17 -0.03876 -0.00158 0.00085
Si18 0.00050 -0.00005 0.00102
Si19 -0.00159 -0.00342 -0.00453
Si20 -0.00093 -0.00239 -0.00025
Si21 -0.00004 0.00129 -0.00073
Si22 0.00299 -0.00021 0.00006
Si23 -0.00028 -0.00060 -0.00349
Si24 -0.00032 0.00093 -0.00493
Ni1 0.00021 -0.00210 -0.00009
Ni2 0.00026 0.00171 -0.00086
Ni3 -0.00032 -0.00046 -0.00030
Ni4 0.00025 -0.00044 0.00002
Ni5 -0.00019 -0.00112 -0.00071
Ni6 -0.00001 0.00112 -0.00011
Ni7 0.00039 -0.00124 0.00261
Ni8 -0.00052 0.00184 -0.00164
Ni9 -0.00001 -0.00065 0.00030
Ni10 -0.00032 0.00067 0.00057
Ni11 0.00051 0.00026 0.00101
Ni12 0.00001 0.00163 0.00153
Ni13 0.00637 -0.00106 0.00004
Ni14 0.00047 -0.00102 -0.00107
Ni15 -0.00201 0.00048 -0.00125
Ni16 -0.00697 -0.00038 -0.00105
Ni17 -0.00068 -0.00053 -0.00181
Ni18 -0.06028 0.00203 -0.00065
Ni19 0.00165 -0.00061 0.00141
Ni20 -0.00226 0.00059 -0.00179
Ni21 -0.00159 -0.00043 0.00081
Ni22 -0.00113 0.00183 0.00021
Ni23 -0.00012 -0.00084 -0.00230
Ni24 -0.00025 0.00130 0.00169
In1 0.00001 0.00056 0.00004
In2 -0.00013 -0.00093 0.00127
In3 0.00041 -0.00054 0.00574
In4 -0.00012 -0.00162 -0.00080
In5 0.00111 -0.00103 -0.00652
In6 0.00010 0.00275 0.00238
In7 -0.00005 -0.00009 0.00357
In8 -0.00076 0.00196 -0.00388
In9 -0.00087 -0.00044 0.00152
In10 -0.00229 -0.00008 0.00158
In11 0.00029 0.00097 -0.00061
In12 0.00017 -0.00759 0.00338
In13 0.00014 0.00360 -0.01223
In14 -0.00002 -0.00222 0.00228
In15 -0.00043 0.00083 0.00141
In16 0.00017 0.00162 0.00345

Si16 moved by -0.00002 0.01500 -0.00033
Si1 0.00016 0.00377 0.00391
Si2 -0.00014 -0.00223 -0.00263
Si3 -0.00017 0.00098 -0.00148
Si4 0.00017 -0.00068 0.00180
Si5 -0.00013 0.00084 0.00289
Si6 0.00024 0.00008 -0.00110
Si7 -0.00021 0.00302 0.00015
Si8 -0.00031 -0.00416 -0.00493
Si9 0.00021 0.00082 -0.00248
Si10 -0.00003 -0.00102 0.00321
Si11 0.00028 -0.00144 0.00333
Si12 -0.00040 0.00068 -0.00383
Si13 0.00007 0.01197 -0.00125
Si14 0.00006 0.00459 0.00663
Si15 -0.00026 -0.00033 0.00328
Si16 0.00002 -0.17610 0.00256
Si17 0.00031 0.02318 0.01974
Si18 0.00018 0.00007 -0.00007
Si19 -0.00156 -0.00357 -0.00458
Si20 0.00002 -0.00408 -0.00052
Si21 0.00006 0.00511 0.00138
Si22 0.00299 -0.00018 -0.00004
Si23 -0.00027 -0.00064 -0.00343
Si24 -0.00032 0.00102 -0.00502
Ni1 0.00022 -0.00208 -0.00010
Ni2 0.00024 0.00174 -0.00077
Ni3 -0.00032 -0.00046 -0.00030
Ni4 0.00025 -0.00045 -0.00001
Ni5 -0.00020 -0.00113 -0.00065
Ni6 -0.00001 0.00112 -0.00007
Ni7 0.00036 -0.00132 0.00254
Ni8 -0.00054 0.00182 -0.00167
Ni9 -0.00002 -0.00068 0.00026
Ni10 -0.00030 0.00073 0.00059
Ni11 0.00051 0.00026 0.00096
Ni12 0.00007 0.00164 0.00160
Ni13 -0.00025 0.08271 -0.00270
Ni14 0.00046 -0.00085 -0.00156
Ni15 0.00027 0.01331 0.02203
Ni16 0.00014 0.01172 -0.01322
Ni17 -0.00003 -0.00023 -0.00140
Ni18 -0.00028 0.02288 -0.02332
Ni19 0.00167 -0.00064 0.00160
Ni20 -0.00043 0.00205 -0.00203
Ni21 -0.00165 -0.00053 0.00074
Ni22 -0.00114 0.00200 0.00037
Ni23 -0.00021 -0.00087 -0.00247
Ni24 -0.00028 0.00138 0.00151
In1 -0.00001 0.00057 0.00001
In2 -0.00011 -0.00092 0.00128
In3 0.00040 -0.00051 0.00574
In4 -0.00012 -0.00159 -0.00074
In5 0.00111 -0.00102 -0.00650
In6 0.00006 0.00273 0.00234
In7 -0.00004 -0.00008 0.00369
In8 -0.00077 0.00196 -0.00385
In9 -0.00011 -0.00052 0.00099
In10 -0.00004 0.00613 0.00003
In11 0.00029 0.00096 -0.00062
In12 0.00017 -0.00754 0.00350
In13 -0.00003 0.00385 -0.01246
In14 -0.00003 -0.00219 0.00222
In15 -0.00042 0.00084 0.00146
In16 0.00014 0.00153 0.00344

Si16 moved by 0.00002 -0.01500 0.00033
Si1 0.00017 0.00379 0.00391
Si2 -0.00014 -0.00219 -0.00243
Si3 -0.00017 0.00098 -0.00138
Si4 0.00016 -0.00070 0.00186
Si5 -0.00012 0.00091 0.00284
Si6 0.00024 0.00018 -0.00104
Si7 -0.00022 0.00299 0.00010
Si8 -0.00032 -0.00420 -0.00493
Si9 0.00022 0.00083 -0.00251
Si10 -0.00003 -0.00097 0.00323
Si11 0.00030 -0.00139 0.00348
Si12 -0.00041 0.00062 -0.00386
Si13 0.00019 -0.00889 0.00451
Si14 0.00012 0.00432 0.00709
Si15 -0.00024 -0.00009 0.00326
Si16 0.00015 0.17637 0.00140
Si17 -0.00077 -0.02432 -0.01864
Si18 0.00014 -0.00013 0.00216
Si19 -0.00160 -0.00340 -0.00446
Si20 0.00002 -0.00073 -0.00015
Si21 -0.00004 -0.00250 -0.00269
Si22 0.00298 -0.00001 0.00007
Si23 -0.00030 -0.00064 -0.00348
Si24 -0.00027 0.00083 -0.00484
Ni1 0.00020 -0.00211 -0.00009
Ni2 0.00024 0.00168 -0.00092
Ni3 -0.00031 -0.00045 -0.00030
Ni4 0.00024 -0.00043 0.00005
Ni5 -0.00021 -0.00111 -0.00075
Ni6 0.00000 0.00112 -0.00015
Ni7 0.00035 -0.00116 0.00268
Ni8 -0.00053 0.00184 -0.00163
Ni9 -0.00001 -0.00062 0.00032
Ni10 -0.00032 0.00061 0.00053
Ni11 0.00052 0.00028 0.00107
Ni12 0.00005 0.00162 0.00144
Ni13 -0.00009 -0.08668 0.00240
Ni14 0.00043 -0.00120 -0.00057
Ni15 -0.00050 -0.01225 -0.02347
Ni16 0.00057 -0.01278 0.01185
Ni17 -0.00004 -0.00083 -0.00226
Ni18 0.00061 -0.02067 0.02167
Ni19 0.00165 -0.00061 0.00134
Ni20 -0.00041 -0.00091 -0.00163
Ni21 -0.00174 -0.00038 0.00092
Ni22 -0.00103 0.00168 -0.00005
Ni23 -0.00020 -0.00078 -0.00213
Ni24 -0.00020 0.00120 0.00178
In1 0.00000 0.00056 0.00005
In2 -0.00013 -0.00095 0.00126
In3 0.00041 -0.00052 0.00574
In4 -0.00013 -0.00168 -0.00084
In5 0.00112 -0.00103 -0.00652
In6 0.00007 0.00277 0.00243
In7 -0.00005 -0.00010 0.00346
In8 -0.00078 0.00197 -0.00391
In9 -0.00002 -0.00028 0.00211
In10 0.00003 -0.00642 0.00282
In11 0.00030 0.00099 -0.00060
In12 0.00018 -0.00765 0.00328
In13 0.00000 0.00339 -0.01198
In14 -0.00003 -0.00225 0.00230
In15 -0.00044 0.00083 0.00141
In16 0.00012 0.00167 0.00344

Si16 moved by -0.00049 -0.00092 0.01496
Si1 0.00018 0.00379 0.00391
Si2 -0.00015 -0.00225 -0.00254
Si3 -0.00016 0.00094 -0.00147
Si4 0.00015 -0.00069 0.00180
Si5 -0.00012 0.00087 0.00287
Si6 0.00024 0.00012 -0.00110
Si7 -0.00022 0.00303 0.00021
Si8 -0.00030 -0.00420 -0.00492
Si9 0.00021 0.00084 -0.00251
Si10 -0.00002 -0.00105 0.00315
Si11 0.00028 -0.00146 0.00332
Si12 -0.00040 0.00065 -0.00381
Si13 -0.00027 0.00021 -0.00550
Si14 0.00014 0.00452 0.00758
Si15 -0.00029 -0.00039 0.00329
Si16 0.00266 0.00658 -0.15453
Si17 -0.00179 0.01252 0.01428
Si18 0.00021 0.00001 0.00379
Si19 -0.00169 -0.00339 -0.00446
Si20 0.00021 -0.00256 0.01035
Si21 0.00020 0.00305 0.01011
Si22 0.00299 0.00007 -0.00012
Si23 -0.00034 -0.00085 -0.00345
Si24 -0.00025 0.00042 -0.00351
Ni1 0.00021 -0.00210 -0.00007
Ni2 0.00024 0.00171 -0.00087
Ni3 -0.00031 -0.00044 -0.00028
Ni4 0.00024 -0.00046 0.00002
Ni5 -0.00020 -0.00109 -0.00060
Ni6 0.00000 0.00111 -0.00009
Ni7 0.00036 -0.00138 0.00238
Ni8 -0.00054 0.00185 -0.00166
Ni9 -0.00001 -0.00068 0.00010
Ni10 -0.00031 0.00076 0.00064
Ni11 0.00051 0.00028 0.00098
Ni12 0.00006 0.00165 0.00174
Ni13 0.00036 -0.00869 0.00799
Ni14 0.00038 -0.00054 -0.00174
Ni15 0.00061 0.02168 0.04530
Ni16 0.00047 -0.01329 0.02535
Ni17 -0.00004 -0.00082 -0.00316
Ni18 -0.00224 -0.01924 0.02932
Ni19 0.00163 -0.00058 0.00153
Ni20 -0.00049 0.00084 -0.00009
Ni21 -0.00168 -0.00060 0.00071
Ni22 -0.00108 0.00174 -0.00042
Ni23 -0.00022 -0.00120 -0.00307
Ni24 -0.00010 0.00125 0.00155
In1 0.00000 0.00059 0.00004
In2 -0.00012 -0.00095 0.00128
In3 0.00039 -0.00050 0.00568
In4 -0.00013 -0.00166 -0.00074
In5 0.00111 -0.00103 -0.00652
In6 0.00007 0.00260 0.00244
In7 -0.00004 -0.00008 0.00358
In8 -0.00077 0.00200 -0.00394
In9 0.00007 0.00081 0.00747
In10 0.00001 -0.00193 0.01018
In11 0.00029 0.00096 -0.00060
In12 0.00017 -0.00759 0.00332
In13 0.00001 0.00400 -0.01178
In14 0.00000 -0.00220 0.00229
In15 -0.00044 0.00083 0.00143
In16 0.00013 0.00164 0.00357

Si16 moved by 0.00049 0.00092 -0.01496
Si1 0.00015 0.00377 0.00391
Si2 -0.00013 -0.00217 -0.00252
Si3 -0.00017 0.00102 -0.00140
Si4 0.00017 -0.00069 0.00186
Si5 -0.00012 0.00088 0.00286
Si6 0.00025 0.00015 -0.00104
Si7 -0.00021 0.00298 0.00003
Si8 -0.00034 -0.00416 -0.00494
Si9 0.00022 0.00081 -0.00248
Si10 -0.00003 -0.00094 0.00329
Si11 0.00030 -0.00137 0.00350
Si12 -0.00040 0.00065 -0.00389
Si13 0.00053 0.00281 0.00854
Si14 0.00004 0.00440 0.00616
Si15 -0.00020 -0.00004 0.00325
Si16 -0.00310 -0.00923 0.15302
Si17 0.00148 -0.01380 -0.01245
Si18 0.00011 -0.00007 -0.00174
Si19 -0.00147 -0.00359 -0.00457
Si20 -0.00017 -0.00217 -0.01084
Si21 -0.00017 -0.00043 -0.01118
Si22 0.00297 -0.00027 0.00015
Si23 -0.00024 -0.00042 -0.00346
Si24 -0.00034 0.00146 -0.00637
Ni1 0.00021 -0.00210 -0.00011
Ni2 0.00024 0.00171 -0.00082
Ni3 -0.00031 -0.00047 -0.00033
Ni4 0.00025 -0.00042 0.00002
Ni5 -0.00021 -0.00114 -0.00080
Ni6 -0.00002 0.00113 -0.00013
Ni7 0.00036 -0.00110 0.00284
Ni8 -0.00053 0.00181 -0.00164
Ni9 -0.00002 -0.00062 0.00049
Ni10 -0.00031 0.00058 0.00050
Ni11 0.00051 0.00025 0.00106
Ni12 0.00005 0.00161 0.00130
Ni13 -0.00068 0.00640 -0.00722
Ni14 0.00052 -0.00154 -0.00049
Ni15 -0.00078 -0.01877 -0.04468
Ni16 0.00028 0.01100 -0.02522
Ni17 -0.00003 -0.00022 -0.00047
Ni18 0.00291 0.02208 -0.03081
Ni19 0.00169 -0.00067 0.00141
Ni20 -0.00035 0.00029 -0.00351
Ni21 -0.00170 -0.00031 0.00094
Ni22 -0.00109 0.00195 0.00074
Ni23 -0.00019 -0.00047 -0.00153
Ni24 -0.00038 0.00133 0.00174
In1 0.00000 0.00053 0.00002
In2 -0.00013 -0.00092 0.00126
In3 0.00043 -0.00052 0.00579
In4 -0.00011 -0.00161 -0.00083
In5 0.00112 -0.00103 -0.00650
In6 0.00006 0.00291 0.00233
In7 -0.00005 -0.00010 0.00356
In8 -0.00078 0.00192 -0.00383
In9 -0.00020 -0.00166 -0.00453
In10 -0.00002 0.00178 -0.00735
In11 0.00031 0.00099 -0.00062
In12 0.00018 -0.00760 0.00345
In13 -0.00004 0.00323 -0.01271
In14 -0.00006 -0.00224 0.00223
In15 -0.00041 0.00084 0.00144
In16 0.00013 0.00156 0.00331

Si17 moved by 0.01500 0.00001 -0.00028
Si1 0.00016 0.00378 0.00391
Si2 -0.00014 -0.00220 -0.00253
Si3 -0.00015 0.00097 -0.00143
Si4 0.00016 -0.00068 0.00183
Si5 -0.00011 0.00089 0.00289
Si6 0.00024 0.00014 -0.00106
Si7 -0.00022 0.00300 0.00012
Si8 -0.00032 -0.00417 -0.00493
Si9 0.00021 0.00083 -0.00251
Si10 -0.00004 -0.00099 0.00322
Si11 0.00029 -0.00142 0.00342
Si12 -0.00039 0.00065 -0.00381
Si13 0.00353 0.00147 0.00152
Si14 0.00049 0.00437 0.00686
Si15 -0.00058 -0.00016 0.00327
Si16 0.03862 0.00025 0.00178
Si17 -0.14295 0.00049 0.00160
Si18 0.00374 -0.00009 0.00075
Si19 -0.00157 -0.00339 -0.00458
Si20 0.00144 -0.00230 -0.00034
Si21 -0.00016 0.00130 -0.00067
Si22 0.00300 -0.00033 0.00003
Si23 -0.00027 -0.00053 -0.00348
Si24 -0.00054 0.00094 -0.00495
Ni1 0.00021 -0.00210 -0.00010
Ni2 0.00024 0.00172 -0.00085
Ni3 -0.00031 -0.00047 -0.00030
Ni4 0.00024 -0.00044 0.00000
Ni5 -0.00022 -0.00112 -0.00072
Ni6 0.00000 0.00112 -0.00013
Ni7 0.00037 -0.00124 0.00261
Ni8 -0.00052 0.00184 -0.00163
Ni9 -0.00001 -0.00066 0.00030
Ni10 -0.00031 0.00068 0.00057
Ni11 0.00050 0.00026 0.00099
Ni12 0.00007 0.00163 0.00152
Ni13 0.08272 -0.00269 0.00004
Ni14 0.00167 -0.00103 -0.00109
Ni15 -0.00238 0.00047 -0.00104
Ni16 0.00179 -0.00042 -0.00116
Ni17 -0.00142 -0.00047 -0.00178
Ni18 -0.00187 0.00083 -0.00041
Ni19 0.00169 -0.00055 0.00150
Ni20 -0.00038 0.00055 -0.00178
Ni21 -0.00159 -0.00038 0.00068
Ni22 -0.00086 0.00183 0.00023
Ni23 0.00023 -0.00081 -0.00231
Ni24 -0.00028 0.00125 0.00183
In1 0.00000 0.00057 0.00003
In2 -0.00012 -0.00094 0.00128
In3 0.00041 -0.00050 0.00571
In4 -0.00013 -0.00164 -0.00077
In5 0.00111 -0.00101 -0.00651
In6 0.00010 0.00274 0.00238
In7 -0.00006 -0.00009 0.00357
In8 -0.00077 0.00196 -0.00388
In9 -0.00315 -0.00042 0.00175
In10 0.01836 -0.00043 0.00091
In11 0.00028 0.00097 -0.00063
In12 0.00017 -0.00758 0.00338
In13 0.00013 0.00363 -0.01224
In14 -0.00002 -0.00219 0.00226
In15 -0.00044 0.00077 0.00143
In16 0.00011 0.00160 0.00345

Si17 moved by -0.01500 -0.00001 0.00028
Si1 0.00017 0.00378 0.00391
Si2 -0.00014 -0.00222 -0.00253
Si3 -0.00018 0.00098 -0.00144
Si4 0.00016 -0.00069 0.00184
Si5 -0.00013 0.00086 0.00284
Si6 0.00025 0.00013 -0.00108
Si7 -0.00021 0.00301 0.00012
Si8 -0.00031 -0.00419 -0.00494
Si9 0.00022 0.00082 -0.00248
Si10 -0.00001 -0.00100 0.00322
Si11 0.00029 -0.00141 0.00339
Si12 -0.00042 0.00065 -0.00388
Si13 -0.00327 0.00152 0.00168
Si14 -0.00031 0.00457 0.00686
Si15 0.00008 -0.00028 0.00327
Si16 -0.03843 -0.00019 0.00298
Si17 0.14243 0.00107 -0.00372
Si18 -0.00342 0.00003 0.00131
Si19 -0.00159 -0.00359 -0.00445
Si20 -0.00140 -0.00240 -0.00034
Si21 0.00018 0.00131 -0.00069
Si22 0.00297 0.00013 0.00000
Si23 -0.00031 -0.00073 -0.00343
Si24 -0.00005 0.00091 -0.00493
Ni1 0.00020 -0.00210 -0.00008
Ni2 0.00024 0.00170 -0.00083
Ni3 -0.00031 -0.00045 -0.00031
Ni4 0.00025 -0.00043 0.00004
Ni5 -0.00020 -0.00112 -0.00068
Ni6 -0.00002 0.00113 -0.00009
Ni7 0.00035 -0.00123 0.00262
Ni8 -0.00055 0.00182 -0.00167
Ni9 -0.00002 -0.00064 0.00029
Ni10 -0.00031 0.00066 0.00056
Ni11 0.00052 0.00028 0.00104
Ni12 0.00005 0.00163 0.00152
Ni13 -0.08300 -0.00280 0.00342
Ni14 -0.00078 -0.00102 -0.00110
Ni15 0.00213 0.00054 -0.00121
Ni16 -0.00110 -0.00045 -0.00099
Ni17 0.00135 -0.00056 -0.00191
Ni18 0.00223 0.00085 -0.00054
Ni19 0.00163 -0.00071 0.00144
Ni20 -0.00046 0.00059 -0.00178
Ni21 -0.00179 -0.00053 0.00097
Ni22 -0.00131 0.00186 0.00010
Ni23 -0.00064 -0.00083 -0.00226
Ni24 -0.00020 0.00132 0.00145
In1 0.00000 0.00055 0.00003
In2 -0.00012 -0.00093 0.00126
In3 0.00040 -0.00053 0.00576
In4 -0.00011 -0.00162 -0.00081
In5 0.00112 -0.00105 -0.00651
In6 0.00003 0.00276 0.00239
In7 -0.00003 -0.00009 0.00357
In8 -0.00079 0.00197 -0.00389
In9 0.00304 -0.00042 0.00165
In10 -0.01839 -0.00046 0.00129
In11 0.00032 0.00098 -0.00058
In12 0.00017 -0.00761 0.00339
In13 -0.00015 0.00360 -0.01223
In14 -0.00004 -0.00224 0.00226
In15 -0.00042 0.00090 0.00145
In16 0.00015 0.00161 0.00343

Si17 moved by -0.00002 0.01500 -0.00033
Si1 0.00017 0.00376 0.00393
Si2 -0.00014 -0.00219 -0.00248
Si3 -0.00017 0.00094 -0.00144
Si4 0.00015 -0.00066 0.00184
Si5 -0.00011 0.00090 0.00286
Si6 0.00025 0.00015 -0.00111
Si7 -0.00021 0.00295 0.00018
Si8 -0.00031 -0.00416 -0.00496
Si9 0.00022 0.00083 -0.00246
Si10 -0.00002 -0.00098 0.00318
Si11 0.00029 -0.00151 0.00332
Si12 -0.00040 0.00063 -0.00381
Si13 -0.00009 0.00505 -0.00829
Si14 0.00020 0.00398 0.00758
Si15 -0.00029 -0.00016 0.00280
Si16 0.00051 0.02291 0.01641
Si17 0.00013 -0.18118 0.02527
Si18 0.00014 0.00191 0.00222
Si19 -0.00160 -0.00348 -0.00449
Si20 0.00003 -0.00260 0.00054
Si21 -0.00002 0.00141 -0.00121
Si22 0.00299 -0.00018 0.00014
Si23 -0.00032 -0.00055 -0.00371
Si24 -0.00027 0.00107 -0.00508
Ni1 0.00021 -0.00209 -0.00008
Ni2 0.00024 0.00163 -0.00092
Ni3 -0.00031 -0.00046 -0.00026
Ni4 0.00024 -0.00046 0.00002
Ni5 -0.00021 -0.00110 -0.00062
Ni6 -0.00001 0.00114 -0.00016
Ni7 0.00036 -0.00126 0.00259
Ni8 -0.00055 0.00184 -0.00163
Ni9 -0.00002 -0.00061 0.00017
Ni10 -0.00031 0.00072 0.00064
Ni11 0.00050 0.00030 0.00097
Ni12 0.00006 0.00164 0.00165
Ni13 -0.00060 0.02892 -0.02507
Ni14 0.00030 -0.00014 -0.00098
Ni15 -0.00017 0.00244 -0.00324
Ni16 0.00035 0.00129 -0.00089
Ni17 -0.00001 -0.00119 -0.00152
Ni18 0.00019 0.09928 0.00337
Ni19 0.00175 -0.00053 0.00148
Ni20 -0.00042 0.00025 -0.00110
Ni21 -0.00162 -0.00028 0.00074
Ni22 -0.00112 0.00169 -0.00010
Ni23 -0.00022 -0.00059 -0.00201
Ni24 -0.00027 0.00135 0.00176
In1 -0.00001 0.00056 0.00002
In2 -0.00012 -0.00096 0.00127
In3 0.00039 -0.00058 0.00575
In4 -0.00013 -0.00165 -0.00082
In5 0.00110 -0.00104 -0.00653
In6 0.00007 0.00264 0.00231
In7 -0.00005 -0.00009 0.00350
In8 -0.00076 0.00199 -0.00391
In9 -0.00042 0.00520 -0.02085
In10 0.00031 0.01416 0.01532
In11 0.00028 0.00095 -0.00059
In12 0.00018 -0.00755 0.00356
In13 -0.00001 0.00353 -0.01230
In14 -0.00003 -0.00227 0.00230
In15 -0.00042 0.00093 0.00138
In16 0.00014 0.00159 0.00351

Si17 moved by 0.00002 -0.01500 0.00033
Si1 0.00016 0.00380 0.00389
Si2 -0.00014 -0.00223 -0.00258
Si3 -0.00016 0.00102 -0.00143
Si4 0.00017 -0.00071 0.00182
Si5 -0.00013 0.00085 0.00287
Si6 0.00023 0.00011 -0.00104
Si7 -0.00022 0.00307 0.00006
Si8 -0.00032 -0.00420 -0.00491
Si9 0.00021 0.00082 -0.00254
Si10 -0.00003 -0.00101 0.00326
Si11 0.00029 -0.00132 0.00350
Si12 -0.00040 0.00067 -0.00388
Si13 0.00036 -0.00185 0.01168
Si14 -0.00001 0.00495 0.00615
Si15 -0.00020 -0.00028 0.00375
Si16 -0.00034 -0.02437 -0.01230
Si17 -0.00060 0.17732 -0.02446
Si18 0.00018 -0.00195 -0.00016
Si19 -0.00156 -0.00350 -0.00455
Si20 0.00001 -0.00219 -0.00115
Si21 0.00004 0.00122 -0.00010
Si22 0.00298 -0.00002 -0.00010
Si23 -0.00026 -0.00072 -0.00321
Si24 -0.00032 0.00077 -0.00479
Ni1 0.00020 -0.00210 -0.00011
Ni2 0.00024 0.00179 -0.00077
Ni3 -0.00031 -0.00045 -0.00035
Ni4 0.00025 -0.00041 0.00001
Ni5 -0.00021 -0.00113 -0.00078
Ni6 -0.00001 0.00111 -0.00006
Ni7 0.00036 -0.00122 0.00263
Ni8 -0.00052 0.00182 -0.00167
Ni9 -0.00001 -0.00069 0.00042
Ni10 -0.00031 0.00062 0.00048
Ni11 0.00052 0.00024 0.00106
Ni12 0.00005 0.00161 0.00139
Ni13 0.00029 -0.03153 0.02621
Ni14 0.00059 -0.00191 -0.00125
Ni15 -0.00008 -0.00145 0.00107
Ni16 0.00034 -0.00210 -0.00129
Ni17 -0.00006 0.00015 -0.00208
Ni18 0.00015 -0.09423 -0.00422
Ni19 0.00158 -0.00072 0.00146
Ni20 -0.00042 0.00089 -0.00254
Ni21 -0.00176 -0.00064 0.00090
Ni22 -0.00105 0.00200 0.00043
Ni23 -0.00019 -0.00104 -0.00257
Ni24 -0.00021 0.00123 0.00153
In1 0.00001 0.00056 0.00003
In2 -0.00012 -0.00091 0.00127
In3 0.00043 -0.00045 0.00572
In4 -0.00012 -0.00162 -0.00075
In5 0.00113 -0.00102 -0.00650
In6 0.00007 0.00287 0.00245
In7 -0.00004 -0.00008 0.00365
In8 -0.00079 0.00193 -0.00386
In9 0.00029 -0.00621 0.02349
In10 -0.00033 -0.01439 -0.01278
In11 0.00031 0.00099 -0.00062
In12 0.00017 -0.00764 0.00322
In13 -0.00001 0.00371 -0.01215
In14 -0.00003 -0.00217 0.00222
In15 -0.00044 0.00074 0.00149
In16 0.00012 0.00161 0.00338

Si17 moved by -0.00049 -0.00092 0.01496
Si1 0.00015 0.00378 0.00387
Si2 -0.00012 -0.00218 -0.00253
Si3 -0.00018 0.00100 -0.00145
Si4 0.00016 -0.00064 0.00186
Si5 -0.00011 0.00079 0.00290
Si6 0.00024 0.00011 -0.00110
Si7 -0.00022 0.00300 0.00006
Si8 -0.00032 -0.00415 -0.00492
Si9 0.00022 0.00080 -0.00246
Si10 -0.00003 -0.00101 0.00315
Si11 0.00031 -0.00145 0.00343
Si12 -0.00037 0.00066 -0.00368
Si13 0.00044 -0.00580 0.02654
Si14 -0.00003 0.00523 0.00615
Si15 -0.00007 -0.00134 0.00567
Si16 -0.00169 0.01750 0.01526
Si17 0.00518 0.03280 -0.11327
Si18 0.00002 0.00052 0.00728
Si19 -0.00146 -0.00354 -0.00455
Si20 -0.00003 -0.00287 0.00160
Si21 0.00005 0.00075 0.00075
Si22 0.00297 -0.00013 0.00028
Si23 -0.00034 -0.00078 -0.00346
Si24 -0.00029 0.00102 -0.00595
Ni1 0.00023 -0.00207 -0.00003
Ni2 0.00024 0.00174 -0.00085
Ni3 -0.00031 -0.00050 -0.00025
Ni4 0.00026 -0.00042 -0.00004
Ni5 -0.00020 -0.00111 -0.00070
Ni6 -0.00002 0.00111 -0.00018
Ni7 0.00037 -0.00121 0.00270
Ni8 -0.00056 0.00184 -0.00174
Ni9 -0.00004 -0.00070 0.00039
Ni10 -0.00030 0.00068 0.00056
Ni11 0.00051 0.00025 0.00095
Ni12 0.00004 0.00171 0.00159
Ni13 -0.00433 -0.02282 0.02254
Ni14 0.00032 -0.00093 -0.00347
Ni15 -0.00002 -0.00034 -0.00353
Ni16 0.00037 -0.00151 0.00564
Ni17 -0.00012 -0.00003 -0.01005
Ni18 0.00031 -0.01549 -0.00300
Ni19 0.00152 -0.00078 0.00179
Ni20 -0.00038 0.00190 -0.00032
Ni21 -0.00181 -0.00067 0.00070
Ni22 -0.00102 0.00210 0.00094
Ni23 -0.00025 -0.00088 -0.00330
Ni24 -0.00010 0.00149 0.00122
In1 0.00001 0.00058 0.00000
In2 -0.00014 -0.00094 0.00124
In3 0.00036 -0.00042 0.00566
In4 -0.00014 -0.00159 -0.00076
In5 0.00112 -0.00098 -0.00648
In6 0.00007 0.00269 0.00217
In7 -0.00005 -0.00001 0.00360
In8 -0.00079 0.00197 -0.00399
In9 0.00081 -0.01842 0.04276
In10 -0.00063 0.01230 0.01126
In11 0.00032 0.00089 -0.00049
In12 0.00017 -0.00762 0.00326
In13 -0.00003 0.00398 -0.01246
In14 -0.00005 -0.00218 0.00223
In15 -0.00036 0.00084 0.00133
In16 0.00014 0.00147 0.00364

Si17 moved by 0.00049 0.00092 -0.01496
Si1 0.00018 0.00378 0.00396
Si2 -0.00016 -0.00224 -0.00253
Si3 -0.00016 0.00096 -0.00141
Si4 0.00017 -0.00073 0.00180
Si5 -0.00013 0.00095 0.00284
Si6 0.00025 0.00016 -0.00104
Si7 -0.00021 0.00301 0.00018
Si8 -0.00031 -0.00421 -0.00494
Si9 0.00021 0.00085 -0.00254
Si10 -0.00002 -0.00099 0.00329
Si11 0.00027 -0.00139 0.00339
Si12 -0.00044 0.00064 -0.00401
Si13 -0.00015 0.00818 -0.02233
Si14 0.00021 0.00370 0.00758
Si15 -0.00043 0.00089 0.00091
Si16 0.00171 -0.01846 -0.01206
Si17 -0.00518 -0.03359 0.11704
Si18 0.00030 -0.00059 -0.00532
Si19 -0.00171 -0.00343 -0.00449
Si20 0.00007 -0.00180 -0.00215
Si21 -0.00003 0.00185 -0.00210
Si22 0.00300 -0.00007 -0.00024
Si23 -0.00024 -0.00050 -0.00344
Si24 -0.00030 0.00083 -0.00391
Ni1 0.00018 -0.00213 -0.00015
Ni2 0.00025 0.00169 -0.00084
Ni3 -0.00031 -0.00041 -0.00035
Ni4 0.00023 -0.00045 0.00007
Ni5 -0.00021 -0.00113 -0.00070
Ni6 0.00001 0.00113 -0.00005
Ni7 0.00035 -0.00127 0.00252
Ni8 -0.00051 0.00182 -0.00157
Ni9 0.00001 -0.00060 0.00020
Ni10 -0.00032 0.00066 0.00057
Ni11 0.00051 0.00028 0.00108
Ni12 0.00008 0.00155 0.00144
Ni13 0.00367 0.01967 -0.02190
Ni14 0.00057 -0.00110 0.00126
Ni15 -0.00023 0.00140 0.00138
Ni16 0.00033 0.00066 -0.00786
Ni17 0.00005 -0.00100 0.00632
Ni18 0.00005 0.01715 0.00186
Ni19 0.00180 -0.00048 0.00114
Ni20 -0.00046 -0.00076 -0.00329
Ni21 -0.00156 -0.00025 0.00094
Ni22 -0.00114 0.00160 -0.00062
Ni23 -0.00016 -0.00078 -0.00132
Ni24 -0.00038 0.00108 0.00206
In1 -0.00001 0.00055 0.00005
In2 -0.00011 -0.00093 0.00130
In3 0.00045 -0.00061 0.00581
In4 -0.00010 -0.00168 -0.00081
In5 0.00111 -0.00108 -0.00654
In6 0.00006 0.00282 0.00259
In7 -0.00004 -0.00017 0.00355
In8 -0.00077 0.00195 -0.00378
In9 -0.00101 0.01891 -0.04225
In10 0.00068 -0.01293 -0.00844
In11 0.00028 0.00105 -0.00073
In12 0.00018 -0.00758 0.00351
In13 0.00000 0.00326 -0.01201
In14 -0.00001 -0.00226 0.00228
In15 -0.00050 0.00083 0.00155
In16 0.00012 0.00171 0.00323

Si18 moved by 0.01500 0.00001 -0.00028
Si1 0.00019 0.00377 0.00390
Si2 -0.00013 -0.00219 -0.00251
Si3 -0.00016 0.00097 -0.00142
Si4 0.00011 -0.00066 0.00182
Si5 -0.00009 0.00088 0.00285
Si6 0.00024 0.00012 -0.00107
Si7 -0.00021 0.00298 0.00013
Si8 -0.00032 -0.00419 -0.00495
Si9 0.00023 0.00081 -0.00252
Si10 -0.00003 -0.00098 0.00323
Si11 0.00029 -0.00141 0.00340
Si12 -0.00043 0.00064 -0.00383
Si13 0.00054 0.00144 0.00160
Si14 0.00389 0.00395 0.00653
Si15 0.03677 0.00025 0.00279
Si16 -0.00026 -0.00074 0.00171
Si17 0.00336 -0.00050 0.00070
Si18 -0.14145 -0.00293 0.00556
Si19 -0.00087 -0.00271 -0.00464
Si20 0.00003 -0.00231 -0.00033
Si21 0.00003 0.00128 -0.00065
Si22 0.00279 -0.00082 0.00012
Si23 -0.00027 -0.00050 -0.00365
Si24 -0.00034 0.00092 -0.00493
Ni1 0.00024 -0.00207 -0.00008
Ni2 0.00022 0.00171 -0.00084
Ni3 -0.00030 -0.00047 -0.00029
Ni4 0.00024 -0.00041 0.00003
Ni5 -0.00020 -0.00111 -0.00073
Ni6 -0.00002 0.00110 -0.00010
Ni7 0.00037 -0.00125 0.00259
Ni8 -0.00056 0.00178 -0.00167
Ni9 -0.00003 -0.00065 0.00029
Ni10 -0.00031 0.00068 0.00057
Ni11 0.00054 0.00028 0.00103
Ni12 0.00005 0.00163 0.00153
Ni13 0.00077 -0.00123 0.00025
Ni14 0.08446 0.00138 -0.00522
Ni15 0.00005 0.00053 -0.00116
Ni16 0.00062 -0.00040 -0.00105
Ni17 -0.00224 -0.00023 -0.00167
Ni18 -0.00125 0.00104 -0.00034
Ni19 0.00180 -0.00063 0.00102
Ni20 -0.00039 0.00057 -0.00182
Ni21 -0.00362 -0.00057 0.00089
Ni22 0.00015 0.00189 0.00011
Ni23 -0.00017 -0.00082 -0.00229
Ni24 -0.00025 0.00135 0.00254
In1 -0.00001 0.00058 0.00003
In2 -0.00012 -0.00096 0.00126
In3 0.00036 -0.00050 0.00578
In4 -0.00013 -0.00168 -0.00081
In5 0.00109 -0.00101 -0.00650
In6 0.00004 0.00275 0.00238
In7 -0.00003 -0.00009 0.00358
In8 -0.00072 0.00197 -0.00390
In9 0.01846 -0.00024 0.00129
In10 -0.00320 -0.00029 0.00162
In11 0.00029 0.00100 -0.00058
In12 0.00020 -0.00760 0.00338
In13 0.00005 0.00364 -0.01221
In14 0.00001 -0.00217 0.00231
In15 -0.00043 0.00079 0.00151
In16 0.00008 0.00159 0.00345

Si18 moved by -0.01500 -0.00001 0.00028
Si1 0.00014 0.00379 0.00392
Si2 -0.00015 -0.00223 -0.00255
Si3 -0.00018 0.00099 -0.00144
Si4 0.00021 -0.00071 0.00184
Si5 -0.00015 0.00087 0.00288
Si6 0.00024 0.00015 -0.00108
Si7 -0.00022 0.00303 0.00012
Si8 -0.00032 -0.00417 -0.00491
Si9 0.00020 0.00084 -0.00247
Si10 -0.00002 -0.00101 0.00321
Si11 0.00029 -0.00143 0.00341
Si12 -0.00038 0.00065 -0.00385
Si13 -0.00028 0.00154 0.00160
Si14 -0.00371 0.00494 0.00726
Si15 -0.03731 -0.00224 0.00247
Si16 0.00042 -0.00081 0.00173
Si17 -0.00381 -0.00042 0.00099
Si18 0.14183 0.00021 0.00026
Si19 -0.00230 -0.00425 -0.00436
Si20 0.00001 -0.00242 -0.00029
Si21 -0.00002 0.00132 -0.00071
Si22 0.00317 0.00060 -0.00008
Si23 -0.00030 -0.00076 -0.00326
Si24 -0.00025 0.00094 -0.00493
Ni1 0.00017 -0.00213 -0.00011
Ni2 0.00026 0.00172 -0.00085
Ni3 -0.00032 -0.00045 -0.00031
Ni4 0.00025 -0.00046 0.00000
Ni5 -0.00021 -0.00112 -0.00066
Ni6 0.00000 0.00114 -0.00012
Ni7 0.00035 -0.00123 0.00263
Ni8 -0.00050 0.00188 -0.00163
Ni9 0.00000 -0.00065 0.00030
Ni10 -0.00031 0.00066 0.00056
Ni11 0.00048 0.00025 0.00100
Ni12 0.00007 0.00162 0.00152
Ni13 -0.00110 -0.00125 0.00019
Ni14 -0.08357 -0.00033 -0.00005
Ni15 -0.00030 0.00051 -0.00108
Ni16 0.00008 -0.00042 -0.00109
Ni17 0.00215 -0.00038 -0.00200
Ni18 0.00160 0.00101 -0.00058
Ni19 0.00153 -0.00063 0.00190
Ni20 -0.00045 0.00057 -0.00177
Ni21 0.00026 -0.00031 0.00075
Ni22 -0.00234 0.00183 0.00025
Ni23 -0.00024 -0.00083 -0.00229
Ni24 -0.00022 0.00123 0.00074
In1 0.00001 0.00054 0.00003
In2 -0.00013 -0.00092 0.00128
In3 0.00046 -0.00053 0.00569
In4 -0.00011 -0.00159 -0.00076
In5 0.00114 -0.00105 -0.00653
In6 0.00009 0.00276 0.00238
In7 -0.00006 -0.00009 0.00357
In8 -0.00083 0.00195 -0.00387
In9 -0.01858 0.00007 0.00257
In10 0.00317 0.00004 0.00104
In11 0.00031 0.00094 -0.00064
In12 0.00015 -0.00759 0.00340
In13 -0.00007 0.00360 -0.01224
In14 -0.00007 -0.00227 0.00220
In15 -0.00043 0.00087 0.00138
In16 0.00019 0.00161 0.00344

Si18 moved by -0.00002 0.01500 -0.00033
Si1 0.00019 0.00377 0.00393
Si2 -0.00015 -0.00220 -0.00251
Si3 -0.00017 0.00095 -0.00147
Si4 0.00015 -0.00069 0.00185
Si5 -0.00012 0.00091 0.00281
Si6 0.00025 0.00016 -0.00107
Si7 -0.00021 0.00297 0.00010
Si8 -0.00032 -0.00418 -0.00494
Si9 0.00023 0.00086 -0.00245
Si10 -0.00002 -0.00101 0.00319
Si11 0.00027 -0.00141 0.00335
Si12 -0.00039 0.00063 -0.00384
Si13 0.00012 0.00103 0.00191
Si14 0.00019 0.00907 -0.00412
Si15 0.00055 0.02236 0.01586
Si16 0.00011 -0.00065 0.00171
Si17 -0.00027 0.00145 0.00139
Si18 -0.00067 -0.18055 0.02997
Si19 -0.00188 -0.00340 -0.00404
Si20 -0.00002 -0.00236 -0.00037
Si21 0.00002 0.00140 -0.00073
Si22 0.00336 0.00005 -0.00037
Si23 -0.00017 -0.00074 -0.00334
Si24 -0.00027 0.00101 -0.00482
Ni1 0.00019 -0.00209 -0.00005
Ni2 0.00025 0.00167 -0.00087
Ni3 -0.00032 -0.00045 -0.00028
Ni4 0.00024 -0.00046 0.00003
Ni5 -0.00022 -0.00109 -0.00065
Ni6 0.00000 0.00112 -0.00011
Ni7 0.00035 -0.00131 0.00260
Ni8 -0.00054 0.00185 -0.00162
Ni9 -0.00001 -0.00064 0.00024
Ni10 -0.00032 0.00070 0.00066
Ni11 0.00050 0.00029 0.00098
Ni12 0.00007 0.00165 0.00162
Ni13 -0.00018 -0.00048 0.00000
Ni14 0.00010 0.02923 -0.02628
Ni15 -0.00013 0.00063 -0.00099
Ni16 0.00036 -0.00045 -0.00122
Ni17 0.00004 0.09651 0.00169
Ni18 0.00017 0.00060 -0.00022
Ni19 0.00197 -0.00027 0.00098
Ni20 -0.00036 0.00052 -0.00127
Ni21 -0.00158 0.00150 -0.00147
Ni22 -0.00138 0.00330 0.00018
Ni23 -0.00022 -0.00085 -0.00248
Ni24 -0.00012 0.00123 0.00103
In1 -0.00001 0.00055 0.00005
In2 -0.00013 -0.00093 0.00126
In3 0.00048 -0.00045 0.00554
In4 -0.00012 -0.00162 -0.00080
In5 0.00108 -0.00106 -0.00657
In6 0.00006 0.00264 0.00238
In7 -0.00004 -0.00006 0.00356
In8 -0.00077 0.00204 -0.00389
In9 0.00042 0.01397 0.01675
In10 -0.00065 0.00554 -0.02065
In11 0.00024 0.00088 -0.00057
In12 0.00017 -0.00754 0.00340
In13 -0.00003 0.00365 -0.01221
In14 0.00001 -0.00215 0.00246
In15 -0.00049 0.00083 0.00138
In16 0.00012 0.00157 0.00343

Si18 moved by 0.00002 -0.01500 0.00033
Si1 0.00014 0.00379 0.00389
Si2 -0.00013 -0.00222 -0.00255
Si3 -0.00017 0.00101 -0.00140
Si4 0.00018 -0.00068 0.00181
Si5 -0.00013 0.00084 0.00292
Si6 0.00023 0.00011 -0.00107
Si7 -0.00022 0.00303 0.00014
Si8 -0.00032 -0.00418 -0.00492
Si9 0.00020 0.00079 -0.00254
Si10 -0.00003 -0.00099 0.00325
Si11 0.00031 -0.00142 0.00347
Si12 -0.00042 0.00067 -0.00385
Si13 0.00015 0.00196 0.00129
Si14 -0.00003 -0.00035 0.01744
Si15 -0.00107 -0.02285 -0.01005
Si16 0.00005 -0.00090 0.00174
Si17 -0.00017 -0.00238 0.00032
Si18 0.00101 0.18369 -0.02685
Si19 -0.00128 -0.00355 -0.00503
Si20 0.00006 -0.00236 -0.00024
Si21 0.00000 0.00119 -0.00063
Si22 0.00259 -0.00026 0.00037
Si23 -0.00041 -0.00054 -0.00359
Si24 -0.00032 0.00085 -0.00503
Ni1 0.00022 -0.00210 -0.00014
Ni2 0.00023 0.00174 -0.00082
Ni3 -0.00030 -0.00046 -0.00033
Ni4 0.00025 -0.00042 0.00000
Ni5 -0.00020 -0.00115 -0.00075
Ni6 -0.00002 0.00112 -0.00011
Ni7 0.00037 -0.00117 0.00263
Ni8 -0.00053 0.00182 -0.00168
Ni9 -0.00002 -0.00066 0.00035
Ni10 -0.00030 0.00064 0.00047
Ni11 0.00053 0.00025 0.00105
Ni12 0.00004 0.00161 0.00142
Ni13 -0.00014 -0.00199 0.00046
Ni14 0.00083 -0.03110 0.02343
Ni15 -0.00012 0.00040 -0.00126
Ni16 0.00033 -0.00037 -0.00092
Ni17 -0.00010 -0.10085 -0.00547
Ni18 0.00018 0.00147 -0.00079
Ni19 0.00136 -0.00099 0.00197
Ni20 -0.00048 0.00062 -0.00233
Ni21 -0.00181 -0.00236 0.00308
Ni22 -0.00079 0.00035 0.00022
Ni23 -0.00018 -0.00080 -0.00210
Ni24 -0.00037 0.00135 0.00227
In1 0.00000 0.00058 0.00001
In2 -0.00012 -0.00094 0.00128
In3 0.00034 -0.00058 0.00593
In4 -0.00012 -0.00165 -0.00077
In5 0.00115 -0.00100 -0.00645
In6 0.00007 0.00287 0.00239
In7 -0.00005 -0.00012 0.00359
In8 -0.00079 0.00188 -0.00388
In9 -0.00056 -0.01481 -0.01317
In10 0.00065 -0.00562 0.02406
In11 0.00036 0.00107 -0.00065
In12 0.00018 -0.00765 0.00338
In13 0.00000 0.00359 -0.01224
In14 -0.00007 -0.00229 0.00206
In15 -0.00037 0.00084 0.00149
In16 0.00014 0.00163 0.00345

Si18 moved by -0.00049 -0.00092 0.01496
Si1 0.00016 0.00386 0.00393
Si2 -0.00012 -0.00225 -0.00249
Si3 -0.00017 0.00096 -0.00144
Si4 0.00018 -0.00065 0.00189
Si5 -0.00011 0.00087 0.00299
Si6 0.00024 0.00017 -0.00104
Si7 -0.00022 0.00301 0.00010
Si8 -0.00031 -0.00425 -0.00499
Si9 0.00020 0.00091 -0.00248
Si10 -0.00002 -0.00098 0.00319
Si11 0.00030 -0.00142 0.00344
Si12 -0.00038 0.00063 -0.00369
Si13 0.00008 0.00207 0.00116
Si14 0.00074 -0.00396 0.03265
Si15 -0.00133 0.01669 0.01663
Si16 0.00016 -0.00184 0.00440
Si17 -0.00050 0.00076 0.00726
Si18 0.00511 0.03672 -0.11730
Si19 -0.00128 -0.00282 -0.00301
Si20 -0.00001 -0.00255 -0.00066
Si21 0.00004 0.00135 -0.00042
Si22 0.00302 -0.00057 0.00080
Si23 -0.00062 -0.00114 -0.00296
Si24 -0.00026 0.00097 -0.00531
Ni1 0.00021 -0.00206 -0.00010
Ni2 0.00024 0.00169 -0.00082
Ni3 -0.00030 -0.00051 -0.00014
Ni4 0.00025 -0.00050 -0.00014
Ni5 -0.00021 -0.00112 -0.00076
Ni6 -0.00004 0.00110 -0.00021
Ni7 0.00034 -0.00124 0.00260
Ni8 -0.00054 0.00189 -0.00161
Ni9 -0.00001 -0.00066 0.00028
Ni10 -0.00032 0.00065 0.00056
Ni11 0.00049 0.00020 0.00092
Ni12 0.00005 0.00160 0.00155
Ni13 -0.00031 -0.00137 -0.00214
Ni14 -0.00420 -0.02222 0.02037
Ni15 -0.00015 0.00041 -0.00130
Ni16 0.00034 -0.00045 -0.00053
Ni17 0.00043 -0.01683 -0.00393
Ni18 0.00018 0.00141 -0.00865
Ni19 0.00072 -0.00059 0.00283
Ni20 -0.00042 0.00093 -0.00162
Ni21 -0.00187 -0.00247 -0.00103
Ni22 -0.00109 0.00202 0.00714
Ni23 -0.00022 -0.00082 -0.00234
Ni24 0.00070 0.00112 0.00098
In1 0.00002 0.00059 -0.00001
In2 -0.00014 -0.00095 0.00128
In3 0.00042 -0.00081 0.00579
In4 -0.00011 -0.00164 -0.00083
In5 0.00111 -0.00104 -0.00649
In6 0.00006 0.00276 0.00239
In7 -0.00003 -0.00008 0.00356
In8 -0.00079 0.00196 -0.00382
In9 -0.00105 0.01220 0.01155
In10 0.00114 -0.01932 0.04437
In11 0.00034 0.00105 -0.00066
In12 0.00018 -0.00757 0.00355
In13 -0.00004 0.00355 -0.01244
In14 -0.00012 -0.00209 0.00200
In15 -0.00030 0.00088 0.00171
In16 0.00014 0.00174 0.00350

Si18 moved by 0.00049 0.00092 -0.01496
Si1 0.00017 0.00370 0.00390
Si2 -0.00016 -0.00216 -0.00257
Si3 -0.00016 0.00099 -0.00142
Si4 0.00015 -0.00073 0.00177
Si5 -0.00013 0.00088 0.00274
Si6 0.00025 0.00010 -0.00110
Si7 -0.00021 0.00300 0.00014
Si8 -0.00032 -0.00411 -0.00487
Si9 0.00023 0.00075 -0.00251
Si10 -0.00003 -0.00101 0.00325
Si11 0.00028 -0.00142 0.00338
Si12 -0.00043 0.00067 -0.00400
Si13 0.00018 0.00091 0.00204
Si14 -0.00061 0.01362 -0.02004
Si15 0.00096 -0.01771 -0.00992
Si16 -0.00001 0.00028 -0.00099
Si17 0.00005 -0.00166 -0.00541
Si18 -0.00523 -0.03706 0.11762
Si19 -0.00189 -0.00426 -0.00612
Si20 0.00004 -0.00218 0.00003
Si21 -0.00002 0.00125 -0.00095
Si22 0.00292 0.00038 -0.00076
Si23 0.00005 -0.00012 -0.00394
Si24 -0.00033 0.00089 -0.00455
Ni1 0.00020 -0.00213 -0.00008
Ni2 0.00024 0.00174 -0.00087
Ni3 -0.00032 -0.00040 -0.00047
Ni4 0.00024 -0.00038 0.00017
Ni5 -0.00020 -0.00112 -0.00064
Ni6 0.00002 0.00114 -0.00002
Ni7 0.00038 -0.00124 0.00263
Ni8 -0.00053 0.00177 -0.00170
Ni9 -0.00002 -0.00064 0.00030
Ni10 -0.00030 0.00069 0.00057
Ni11 0.00053 0.00033 0.00112
Ni12 0.00007 0.00166 0.00149
Ni13 -0.00002 -0.00112 0.00258
Ni14 0.00545 0.02087 -0.02268
Ni15 -0.00010 0.00064 -0.00095
Ni16 0.00035 -0.00039 -0.00162
Ni17 -0.00050 0.01623 0.00043
Ni18 0.00017 0.00064 0.00776
Ni19 0.00262 -0.00067 0.00009
Ni20 -0.00042 0.00021 -0.00196
Ni21 -0.00149 0.00155 0.00259
Ni22 -0.00108 0.00166 -0.00675
Ni23 -0.00018 -0.00083 -0.00223
Ni24 -0.00118 0.00148 0.00225
In1 -0.00002 0.00053 0.00007
In2 -0.00010 -0.00092 0.00126
In3 0.00039 -0.00021 0.00567
In4 -0.00013 -0.00163 -0.00074
In5 0.00112 -0.00102 -0.00653
In6 0.00008 0.00275 0.00238
In7 -0.00006 -0.00010 0.00358
In8 -0.00077 0.00196 -0.00395
In9 0.00083 -0.01264 -0.00833
In10 -0.00107 0.01779 -0.03890
In11 0.00026 0.00090 -0.00056
In12 0.00016 -0.00762 0.00322
In13 0.00001 0.00369 -0.01201
In14 0.00006 -0.00236 0.00252
In15 -0.00056 0.00078 0.00118
In16 0.00012 0.00146 0.00338

Si19 moved by 0.01500 0.00001 -0.00028
Si1 0.00014 0.00383 0.00390
Si2 -0.00014 -0.00222 -0.00254
Si3 -0.00017 0.00099 -0.00143
Si4 0.00018 -0.00070 0.00181
Si5 -0.00014 0.00087 0.00286
Si6 0.00024 0.00011 -0.00108
Si7 -0.00022 0.00302 0.00013
Si8 -0.00032 -0.00424 -0.00484
Si9 0.00022 0.00082 -0.00251
Si10 -0.00002 -0.00101 0.00322
Si11 0.00028 -0.00142 0.00341
Si12 -0.00034 0.00069 -0.00372
Si13 0.00014 0.00148 0.00156
Si14 0.01572 0.00459 0.00815
Si15 0.00342 -0.00004 0.00392
Si16 0.00008 -0.00077 0.00162
Si17 -0.00021 -0.00048 0.00095
Si18 0.00089 -0.00031 0.00133
Si19 -0.20854 -0.00579 -0.03342
Si20 0.00001 -0.00234 -0.00028
Si21 0.00000 0.00130 -0.00067
Si22 0.00646 0.00106 0.00144
Si23 0.00199 -0.00037 -0.00619
Si24 -0.00028 0.00092 -0.00495
Ni1 0.00020 -0.00211 -0.00008
Ni2 0.00024 0.00173 -0.00083
Ni3 -0.00033 -0.00044 -0.00033
Ni4 0.00027 -0.00045 -0.00008
Ni5 -0.00021 -0.00113 -0.00071
Ni6 0.00000 0.00113 -0.00012
Ni7 0.00036 -0.00124 0.00257
Ni8 -0.00054 0.00184 -0.00175
Ni9 -0.00002 -0.00065 0.00030
Ni10 -0.00031 0.00067 0.00056
Ni11 0.00054 0.00026 0.00098
Ni12 0.00007 0.00163 0.00153
Ni13 -0.00017 -0.00121 0.00025
Ni14 0.00106 -0.00078 -0.00112
Ni15 -0.00013 0.00049 -0.00110
Ni16 0.00035 -0.00040 -0.00107
Ni17 0.00055 -0.00077 -0.00096
Ni18 0.00018 0.00104 -0.00047
Ni19 0.01003 -0.01209 0.01874
Ni20 -0.00041 0.00058 -0.00181
Ni21 0.07953 0.00100 -0.00222
Ni22 0.08053 0.00297 -0.00145
Ni23 -0.00021 -0.00080 -0.00233
Ni24 0.00785 0.01100 0.01434
In1 0.00000 0.00054 0.00003
In2 -0.00013 -0.00092 0.00128
In3 0.00011 -0.00015 0.00495
In4 -0.00012 -0.00174 -0.00076
In5 0.00106 -0.00103 -0.00649
In6 0.00007 0.00275 0.00238
In7 -0.00004 -0.00008 0.00358
In8 -0.00075 0.00197 -0.00412
In9 0.00009 -0.00034 0.00134
In10 0.00000 -0.00005 0.00140
In11 0.00034 0.00096 -0.00052
In12 0.00018 -0.00759 0.00338
In13 -0.00001 0.00362 -0.01220
In14 0.00008 -0.00205 0.00208
In15 0.00014 0.00026 0.00468
In16 0.00013 0.00160 0.00344

Si19 moved by -0.01500 -0.00001 0.00028
Si1 0.00019 0.00373 0.00392
Si2 -0.00014 -0.00220 -0.00252
Si3 -0.00017 0.00097 -0.00144
Si4 0.00014 -0.00067 0.00185
Si5 -0.00010 0.00088 0.00287
Si6 0.00025 0.00016 -0.00106
Si7 -0.00021 0.00299 0.00011
Si8 -0.00031 -0.00412 -0.00502
Si9 0.00021 0.00083 -0.00248
Si10 -0.00003 -0.00099 0.00321
Si11 0.00030 -0.00141 0.00340
Si12 -0.00046 0.00061 -0.00397
Si13 0.00012 0.00152 0.00163
Si14 -0.01547 0.00447 0.00579
Si15 -0.00395 -0.00042 0.00267
Si16 0.00008 -0.00080 0.00184
Si17 -0.00024 -0.00045 0.00070
Si18 -0.00056 0.00029 0.00077
Si19 0.20505 -0.00123 0.02036
Si20 0.00002 -0.00240 -0.00034
Si21 0.00002 0.00130 -0.00069
Si22 -0.00044 -0.00123 -0.00156
Si23 -0.00259 -0.00092 -0.00077
Si24 -0.00031 0.00094 -0.00491
Ni1 0.00021 -0.00209 -0.00011
Ni2 0.00024 0.00170 -0.00086
Ni3 -0.00029 -0.00048 -0.00027
Ni4 0.00022 -0.00042 0.00012
Ni5 -0.00020 -0.00111 -0.00069
Ni6 -0.00002 0.00112 -0.00011
Ni7 0.00036 -0.00124 0.00265
Ni8 -0.00053 0.00182 -0.00155
Ni9 -0.00002 -0.00065 0.00029
Ni10 -0.00031 0.00067 0.00057
Ni11 0.00048 0.00028 0.00106
Ni12 0.00005 0.00163 0.00152
Ni13 -0.00016 -0.00126 0.00017
Ni14 -0.00019 -0.00133 -0.00110
Ni15 -0.00012 0.00055 -0.00117
Ni16 0.00034 -0.00042 -0.00107
Ni17 -0.00062 -0.00025 -0.00270
Ni18 0.00017 0.00103 -0.00049
Ni19 -0.00656 0.01088 -0.01598
Ni20 -0.00043 0.00057 -0.00179
Ni21 -0.08291 -0.00588 0.00599
Ni22 -0.08265 0.00462 0.00397
Ni23 -0.00020 -0.00085 -0.00226
Ni24 -0.00827 -0.00850 -0.01120
In1 0.00000 0.00058 0.00003
In2 -0.00012 -0.00095 0.00126
In3 0.00073 -0.00087 0.00652
In4 -0.00012 -0.00153 -0.00081
In5 0.00117 -0.00103 -0.00654
In6 0.00007 0.00276 0.00239
In7 -0.00005 -0.00010 0.00357
In8 -0.00080 0.00196 -0.00364
In9 -0.00021 -0.00047 0.00178
In10 -0.00002 -0.00022 0.00157
In11 0.00025 0.00099 -0.00070
In12 0.00017 -0.00760 0.00339
In13 -0.00002 0.00362 -0.01225
In14 -0.00015 -0.00239 0.00243
In15 -0.00102 0.00141 -0.00178
In16 0.00013 0.00160 0.00344

Si19 moved by -0.00002 0.01500 -0.00033
Si1 0.00014 0.00383 0.00391
Si2 -0.00011 -0.00221 -0.00244
Si3 -0.00015 0.00097 -0.00144
Si4 0.00014 -0.00070 0.00175
Si5 -0.00011 0.00088 0.00277
Si6 0.00022 0.00015 -0.00108
Si7 -0.00020 0.00300 0.00008
Si8 -0.00034 -0.00427 -0.00489
Si9 0.00017 0.00082 -0.00258
Si10 -0.00005 -0.00096 0.00322
Si11 0.00031 -0.00141 0.00341
Si12 -0.00017 0.00072 -0.00389
Si13 0.00019 0.00158 0.00148
Si14 0.00016 0.02522 0.00157
Si15 -0.00051 -0.00183 0.00273
Si16 0.00001 -0.00087 0.00182
Si17 -0.00012 -0.00045 0.00078
Si18 0.00095 0.00006 0.00175
Si19 -0.00239 -0.12194 0.00499
Si20 0.00005 -0.00239 -0.00035
Si21 0.00000 0.00128 -0.00073
Si22 0.00376 0.00870 -0.00142
Si23 0.00023 -0.00357 -0.00317
Si24 -0.00032 0.00082 -0.00504
Ni1 0.00024 -0.00216 -0.00001
Ni2 0.00021 0.00172 -0.00089
Ni3 -0.00027 -0.00041 -0.00037
Ni4 0.00025 -0.00040 0.00012
Ni5 -0.00020 -0.00111 -0.00067
Ni6 -0.00001 0.00116 0.00000
Ni7 0.00036 -0.00126 0.00260
Ni8 -0.00055 0.00177 -0.00169
Ni9 -0.00003 -0.00067 0.00030
Ni10 -0.00031 0.00067 0.00056
Ni11 0.00040 0.00028 0.00139
Ni12 0.00007 0.00164 0.00153
Ni13 -0.00023 -0.00116 0.00015
Ni14 0.00037 0.00017 -0.00050
Ni15 -0.00011 0.00055 -0.00118
Ni16 0.00037 -0.00036 -0.00092
Ni17 -0.00075 -0.00017 -0.00335
Ni18 0.00004 0.00091 -0.00086
Ni19 -0.00745 0.01223 -0.02241
Ni20 -0.00041 0.00064 -0.00168
Ni21 -0.00273 0.03066 -0.01477
Ni22 0.00154 0.03429 0.01795
Ni23 -0.00019 -0.00082 -0.00224
Ni24 0.00780 0.01473 0.02081
In1 0.00000 0.00054 0.00005
In2 -0.00013 -0.00094 0.00124
In3 0.00024 -0.00048 0.00605
In4 -0.00005 -0.00172 -0.00076
In5 0.00090 -0.00121 -0.00660
In6 0.00006 0.00277 0.00236
In7 -0.00005 -0.00011 0.00358
In8 -0.00064 0.00206 -0.00390
In9 -0.00021 -0.00030 0.00192
In10 -0.00008 -0.00033 0.00152
In11 -0.00002 0.00108 -0.00063
In12 0.00015 -0.00763 0.00336
In13 -0.00001 0.00370 -0.01221
In14 0.00032 -0.00207 0.00190
In15 -0.00090 0.00271 0.00147
In16 0.00013 0.00159 0.00353

Si19 moved by 0.00002 -0.01500 0.00033
Si1 0.00019 0.00372 0.00392
Si2 -0.00017 -0.00220 -0.00262
Si3 -0.00019 0.00099 -0.00143
Si4 0.00018 -0.00067 0.00191
Si5 -0.00013 0.00087 0.00295
Si6 0.00026 0.00012 -0.00106
Si7 -0.00023 0.00301 0.00017
Si8 -0.00029 -0.00408 -0.00498
Si9 0.00025 0.00083 -0.00241
Si10 0.00000 -0.00104 0.00322
Si11 0.00027 -0.00142 0.00340
Si12 -0.00063 0.00058 -0.00382
Si13 0.00007 0.00142 0.00171
Si14 0.00001 -0.01665 0.01312
Si15 -0.00005 0.00143 0.00373
Si16 0.00015 -0.00070 0.00163
Si17 -0.00033 -0.00047 0.00089
Si18 -0.00062 -0.00011 0.00032
Si19 -0.00001 0.11537 -0.01431
Si20 -0.00001 -0.00235 -0.00026
Si21 0.00002 0.00132 -0.00062
Si22 0.00238 -0.00887 0.00106
Si23 -0.00081 0.00233 -0.00372
Si24 -0.00027 0.00104 -0.00482
Ni1 0.00018 -0.00203 -0.00018
Ni2 0.00028 0.00170 -0.00080
Ni3 -0.00035 -0.00050 -0.00024
Ni4 0.00023 -0.00047 -0.00008
Ni5 -0.00021 -0.00113 -0.00073
Ni6 -0.00001 0.00108 -0.00022
Ni7 0.00036 -0.00122 0.00262
Ni8 -0.00051 0.00189 -0.00159
Ni9 0.00000 -0.00063 0.00029
Ni10 -0.00031 0.00067 0.00057
Ni11 0.00062 0.00025 0.00066
Ni12 0.00005 0.00161 0.00152
Ni13 -0.00010 -0.00131 0.00028
Ni14 0.00047 -0.00225 -0.00157
Ni15 -0.00014 0.00048 -0.00108
Ni16 0.00032 -0.00046 -0.00123
Ni17 0.00067 -0.00089 -0.00033
Ni18 0.00031 0.00114 -0.00012
Ni19 0.01038 -0.01329 0.02441
Ni20 -0.00043 0.00050 -0.00191
Ni21 -0.00071 -0.03226 0.01715
Ni22 -0.00378 -0.02988 -0.01684
Ni23 -0.00022 -0.00083 -0.00234
Ni24 -0.00861 -0.01246 -0.01838
In1 -0.00001 0.00058 0.00001
In2 -0.00012 -0.00093 0.00130
In3 0.00061 -0.00060 0.00543
In4 -0.00020 -0.00155 -0.00083
In5 0.00133 -0.00085 -0.00641
In6 0.00007 0.00274 0.00241
In7 -0.00005 -0.00007 0.00356
In8 -0.00092 0.00186 -0.00386
In9 0.00009 -0.00053 0.00114
In10 0.00006 0.00006 0.00147
In11 0.00062 0.00086 -0.00058
In12 0.00020 -0.00755 0.00341
In13 -0.00002 0.00354 -0.01224
In14 -0.00038 -0.00234 0.00260
In15 0.00005 -0.00100 0.00142
In16 0.00013 0.00161 0.00335

Si19 moved by -0.00049 -0.00092 0.01496
Si1 0.00018 0.00384 0.00390
Si2 -0.00016 -0.00220 -0.00254
Si3 -0.00017 0.00100 -0.00142
Si4 0.00017 -0.00073 0.00183
Si5 -0.00014 0.00087 0.00288
Si6 0.00027 0.00008 -0.00107
Si7 -0.00023 0.00299 0.00017
Si8 -0.00029 -0.00423 -0.00494
Si9 0.00024 0.00078 -0.00250
Si10 -0.00002 -0.00099 0.00328
Si11 0.00028 -0.00141 0.00341
Si12 -0.00037 0.00095 -0.00371
Si13 0.00016 0.00148 0.00164
Si14 -0.00078 -0.00357 0.01377
Si15 0.00030 0.00026 0.01762
Si16 0.00009 -0.00083 0.00178
Si17 -0.00030 -0.00043 0.00080
Si18 -0.00002 0.00054 0.00261
Si19 -0.02287 0.01026 -0.14437
Si20 0.00001 -0.00236 -0.00026
Si21 0.00003 0.00133 -0.00063
Si22 0.00388 -0.00173 -0.00911
Si23 -0.00423 0.00040 0.01373
Si24 -0.00029 0.00099 -0.00496
Ni1 0.00017 -0.00209 -0.00016
Ni2 0.00027 0.00173 -0.00078
Ni3 -0.00031 -0.00043 -0.00025
Ni4 0.00025 -0.00046 -0.00010
Ni5 -0.00024 -0.00113 -0.00078
Ni6 0.00001 0.00114 -0.00015
Ni7 0.00035 -0.00123 0.00259
Ni8 -0.00054 0.00182 -0.00193
Ni9 0.00000 -0.00064 0.00033
Ni10 -0.00030 0.00063 0.00049
Ni11 0.00058 0.00027 0.00110
Ni12 0.00007 0.00160 0.00145
Ni13 -0.00014 -0.00124 0.00005
Ni14 -0.00012 0.00029 0.00195
Ni15 -0.00018 0.00045 -0.00111
Ni16 0.00035 -0.00036 -0.00109
Ni17 -0.00020 -0.00033 -0.00129
Ni18 0.00018 0.00117 -0.00063
Ni19 0.01745 -0.02679 0.04191
Ni20 -0.00042 0.00051 -0.00185
Ni21 -0.00299 -0.01572 0.01449
Ni22 -0.00218 0.01413 0.01470
Ni23 -0.00020 -0.00081 -0.00230
Ni24 0.01123 0.02345 0.03199
In1 -0.00002 0.00054 0.00001
In2 -0.00011 -0.00092 0.00129
In3 0.00086 -0.00128 0.00539
In4 -0.00012 -0.00184 -0.00044
In5 0.00113 -0.00108 -0.00677
In6 0.00007 0.00277 0.00240
In7 -0.00005 -0.00008 0.00357
In8 -0.00073 0.00210 -0.00400
In9 -0.00002 -0.00048 0.00139
In10 -0.00004 -0.00018 0.00121
In11 0.00030 0.00059 0.00000
In12 0.00017 -0.00759 0.00341
In13 -0.00002 0.00362 -0.01225
In14 -0.00001 -0.00173 0.00205
In15 -0.00037 0.00075 0.00876
In16 0.00012 0.00157 0.00342

Si19 moved by 0.00049 0.00092 -0.01496
Si1 0.00015 0.00372 0.00393
Si2 -0.00012 -0.00221 -0.00252
Si3 -0.00017 0.00095 -0.00145
Si4 0.00015 -0.00064 0.00183
Si5 -0.00010 0.00088 0.00285
Si6 0.00021 0.00019 -0.00107
Si7 -0.00020 0.00301 0.00007
Si8 -0.00035 -0.00413 -0.00493
Si9 0.00018 0.00087 -0.00248
Si10 -0.00003 -0.00101 0.00316
Si11 0.00030 -0.00142 0.00340
Si12 -0.00043 0.00036 -0.00399
Si13 0.00010 0.00152 0.00156
Si14 0.00100 0.01215 0.00023
Si15 -0.00077 -0.00066 -0.01099
Si16 0.00007 -0.00073 0.00168
Si17 -0.00015 -0.00049 0.00087
Si18 0.00035 -0.00053 -0.00045
Si19 0.02234 -0.01716 0.14055
Si20 0.00003 -0.00237 -0.00036
Si21 -0.00001 0.00126 -0.00073
Si22 0.00218 0.00165 0.00922
Si23 0.00385 -0.00172 -0.02123
Si24 -0.00030 0.00087 -0.00490
Ni1 0.00025 -0.00210 -0.00003
Ni2 0.00021 0.00168 -0.00092
Ni3 -0.00031 -0.00048 -0.00036
Ni4 0.00023 -0.00041 0.00014
Ni5 -0.00017 -0.00110 -0.00062
Ni6 -0.00003 0.00111 -0.00007
Ni7 0.00037 -0.00125 0.00263
Ni8 -0.00053 0.00183 -0.00136
Ni9 -0.00003 -0.00066 0.00025
Ni10 -0.00032 0.00071 0.00064
Ni11 0.00045 0.00026 0.00094
Ni12 0.00005 0.00166 0.00160
Ni13 -0.00019 -0.00123 0.00035
Ni14 0.00104 -0.00238 -0.00403
Ni15 -0.00007 0.00059 -0.00116
Ni16 0.00035 -0.00046 -0.00106
Ni17 0.00013 -0.00070 -0.00238
Ni18 0.00018 0.00089 -0.00034
Ni19 -0.01554 0.02731 -0.04168
Ni20 -0.00042 0.00064 -0.00175
Ni21 -0.00074 0.01461 -0.01321
Ni22 -0.00029 -0.01050 -0.01470
Ni23 -0.00020 -0.00084 -0.00228
Ni24 -0.01266 -0.02232 -0.03044
In1 0.00002 0.00058 0.00005
In2 -0.00014 -0.00095 0.00125
In3 -0.00004 0.00025 0.00611
In4 -0.00012 -0.00142 -0.00113
In5 0.00110 -0.00098 -0.00625
In6 0.00006 0.00274 0.00237
In7 -0.00005 -0.00010 0.00357
In8 -0.00082 0.00182 -0.00376
In9 -0.00011 -0.00034 0.00173
In10 0.00003 -0.00008 0.00177
In11 0.00030 0.00136 -0.00123
In12 0.00017 -0.00760 0.00336
In13 -0.00001 0.00363 -0.01220
In14 -0.00006 -0.00270 0.00247
In15 -0.00051 0.00093 -0.00597
In16 0.00014 0.00163 0.00347

Si20 moved by 0.01500 0.00001 -0.00028
Si1 0.00016 0.00377 0.00391
Si2 -0.00015 -0.00220 -0.00252
Si3 -0.00014 0.00096 -0.00143
Si4 0.00016 -0.00068 0.00183
Si5 -0.00012 0.00089 0.00287
Si6 0.00023 0.00013 -0.00107
Si7 -0.00022 0.00300 0.00012
Si8 -0.00032 -0.00417 -0.00494
Si9 0.00022 0.00082 -0.00249
Si10 -0.00005 -0.00099 0.00323
Si11 0.00032 -0.00142 0.00341
Si12 -0.00042 0.00064 -0.00384
Si13 0.02002 0.00151 0.00116
Si14 0.00001 0.00443 0.00683
Si15 -0.00018 -0.00020 0.00323
Si16 0.00102 -0.00077 0.00170
Si17 0.00119 -0.00047 0.00081
Si18 0.00017 -0.00006 0.00103
Si19 -0.00159 -0.00345 -0.00453
Si20 -0.21066 -0.00287 0.00414
Si21 0.00449 0.00133 -0.00071
Si22 0.00298 -0.00018 0.00002
Si23 -0.00028 -0.00059 -0.00346
Si24 0.00311 0.00088 -0.00498
Ni1 0.00020 -0.00209 -0.00010
Ni2 0.00025 0.00171 -0.00084
Ni3 -0.00031 -0.00046 -0.00028
Ni4 0.00024 -0.00044 0.00001
Ni5 -0.00020 -0.00111 -0.00071
Ni6 0.00000 0.00112 -0.00012
Ni7 0.00033 -0.00123 0.00260
Ni8 -0.00053 0.00183 -0.00165
Ni9 -0.00002 -0.00065 0.00029
Ni10 -0.00031 0.00066 0.00056
Ni11 0.00052 0.00027 0.00100
Ni12 0.00011 0.00162 0.00151
Ni13 0.00074 -0.00121 0.00020
Ni14 0.00046 -0.00104 -0.00102
Ni15 0.07974 0.00240 -0.00397
Ni16 0.05047 -0.00169 -0.00283
Ni17 -0.00008 -0.00054 -0.00181
Ni18 0.00101 0.00103 -0.00046
Ni19 0.00166 -0.00062 0.00148
Ni20 0.04527 0.00046 -0.00105
Ni21 -0.00166 -0.00043 0.00079
Ni22 -0.00103 0.00185 0.00019
Ni23 0.00146 -0.00083 -0.00231
Ni24 -0.00026 0.00130 0.00166
In1 -0.00002 0.00057 0.00003
In2 -0.00012 -0.00094 0.00127
In3 0.00040 -0.00052 0.00573
In4 -0.00013 -0.00161 -0.00079
In5 0.00112 -0.00102 -0.00652
In6 0.00006 0.00277 0.00239
In7 -0.00005 -0.00011 0.00357
In8 -0.00078 0.00195 -0.00389
In9 -0.00014 -0.00040 0.00156
In10 0.00044 -0.00012 0.00145
In11 0.00030 0.00095 -0.00060
In12 0.00024 -0.00761 0.00339
In13 0.00079 0.00362 -0.01220
In14 -0.00002 -0.00221 0.00227
In15 -0.00044 0.00083 0.00142
In16 0.00030 0.00161 0.00343

Si20 moved by -0.01500 -0.00001 0.00028
Si1 0.00017 0.00379 0.00391
Si2 -0.00013 -0.00222 -0.00253
Si3 -0.00020 0.00099 -0.00144
Si4 0.00016 -0.00070 0.00183
Si5 -0.00012 0.00086 0.00286
Si6 0.00026 0.00014 -0.00107
Si7 -0.00021 0.00301 0.00012
Si8 -0.00031 -0.00419 -0.00492
Si9 0.00021 0.00083 -0.00251
Si10 0.00000 -0.00101 0.00321
Si11 0.00026 -0.00142 0.00340
Si12 -0.00039 0.00066 -0.00385
Si13 -0.01976 0.00139 0.00180
Si14 0.00018 0.00448 0.00690
Si15 -0.00032 -0.00023 0.00330
Si16 -0.00087 -0.00079 0.00166
Si17 -0.00164 -0.00047 0.00089
Si18 0.00015 0.00002 0.00107
Si19 -0.00158 -0.00352 -0.00451
Si20 0.21072 -0.00230 -0.00356
Si21 -0.00446 0.00129 -0.00054
Si22 0.00298 -0.00003 0.00001
Si23 -0.00030 -0.00068 -0.00346
Si24 -0.00369 0.00091 -0.00485
Ni1 0.00021 -0.00210 -0.00009
Ni2 0.00024 0.00171 -0.00085
Ni3 -0.00032 -0.00045 -0.00032
Ni4 0.00024 -0.00043 0.00003
Ni5 -0.00021 -0.00112 -0.00069
Ni6 -0.00002 0.00113 -0.00010
Ni7 0.00038 -0.00125 0.00262
Ni8 -0.00054 0.00183 -0.00165
Ni9 -0.00001 -0.00065 0.00029
Ni10 -0.00031 0.00068 0.00057
Ni11 0.00050 0.00026 0.00103
Ni12 0.00000 0.00164 0.00153
Ni13 -0.00107 -0.00121 0.00023
Ni14 0.00043 -0.00101 -0.00114
Ni15 -0.08004 0.00222 -0.00089
Ni16 -0.04981 -0.00191 -0.00097
Ni17 0.00001 -0.00051 -0.00183
Ni18 -0.00065 0.00101 -0.00046
Ni19 0.00166 -0.00064 0.00146
Ni20 -0.04605 0.00046 0.00052
Ni21 -0.00172 -0.00048 0.00087
Ni22 -0.00115 0.00184 0.00014
Ni23 -0.00187 -0.00083 -0.00221
Ni24 -0.00021 0.00128 0.00163
In1 0.00002 0.00055 0.00003
In2 -0.00013 -0.00093 0.00127
In3 0.00042 -0.00051 0.00574
In4 -0.00012 -0.00165 -0.00078
In5 0.00111 -0.00104 -0.00651
In6 0.00007 0.00273 0.00239
In7 -0.00005 -0.00007 0.00357
In8 -0.00078 0.00197 -0.00388
In9 0.00001 -0.00041 0.00153
In10 -0.00045 -0.00014 0.00150
In11 0.00030 0.00099 -0.00063
In12 0.00010 -0.00759 0.00339
In13 -0.00081 0.00362 -0.01221
In14 -0.00004 -0.00222 0.00225
In15 -0.00042 0.00084 0.00146
In16 -0.00004 0.00160 0.00344

Si20 moved by -0.00002 0.01500 -0.00033
Si1 0.00018 0.00379 0.00392
Si2 -0.00015 -0.00219 -0.00258
Si3 -0.00017 0.00097 -0.00138
Si4 0.00015 -0.00070 0.00182
Si5 -0.00012 0.00085 0.00289
Si6 0.00024 0.00008 -0.00111
Si7 -0.00021 0.00294 0.00015
Si8 -0.00031 -0.00416 -0.00493
Si9 0.00022 0.00082 -0.00249
Si10 -0.00001 -0.00091 0.00318
Si11 0.00027 -0.00126 0.00328
Si12 -0.00040 0.00066 -0.00379
Si13 -0.00008 0.02090 -0.00786
Si14 0.00011 0.00450 0.00680
Si15 -0.00029 -0.00027 0.00328
Si16 0.00009 -0.00249 0.00119
Si17 -0.00019 -0.00064 0.00025
Si18 0.00022 -0.00002 0.00087
Si19 -0.00155 -0.00351 -0.00452
Si20 0.00050 -0.08621 0.02911
Si21 0.00000 0.01183 -0.00135
Si22 0.00288 -0.00017 -0.00005
Si23 -0.00031 -0.00061 -0.00346
Si24 -0.00044 0.00418 -0.01075
Ni1 0.00020 -0.00208 -0.00010
Ni2 0.00024 0.00172 -0.00073
Ni3 -0.00032 -0.00047 -0.00030
Ni4 0.00025 -0.00042 -0.00002
Ni5 -0.00021 -0.00119 -0.00067
Ni6 0.00000 0.00109 -0.00009
Ni7 0.00036 -0.00125 0.00247
Ni8 -0.00054 0.00184 -0.00167
Ni9 -0.00002 -0.00053 0.00030
Ni10 -0.00030 0.00055 0.00047
Ni11 0.00050 0.00025 0.00097
Ni12 0.00007 0.00145 0.00152
Ni13 -0.00013 -0.00143 -0.00048
Ni14 0.00047 -0.00112 -0.00138
Ni15 -0.00050 0.02896 -0.01961
Ni16 0.00060 0.02339 0.00740
Ni17 -0.00003 -0.00055 -0.00187
Ni18 0.00010 0.00150 -0.00017
Ni19 0.00172 -0.00060 0.00156
Ni20 -0.00040 0.00211 -0.00152
Ni21 -0.00168 -0.00054 0.00082
Ni22 -0.00111 0.00203 0.00042
Ni23 -0.00023 -0.00167 -0.00447
Ni24 -0.00023 0.00130 0.00151
In1 -0.00001 0.00057 0.00001
In2 -0.00011 -0.00093 0.00128
In3 0.00037 -0.00048 0.00572
In4 -0.00012 -0.00165 -0.00075
In5 0.00111 -0.00102 -0.00649
In6 0.00006 0.00274 0.00262
In7 -0.00003 -0.00012 0.00380
In8 -0.00077 0.00197 -0.00388
In9 -0.00005 -0.00077 0.00170
In10 -0.00004 0.00015 0.00216
In11 0.00030 0.00098 -0.00058
In12 0.00017 -0.00797 0.00356
In13 -0.00001 0.00339 -0.01222
In14 -0.00002 -0.00221 0.00226
In15 -0.00041 0.00082 0.00142
In16 0.00012 0.00183 0.00256

Si20 moved by 0.00002 -0.01500 0.00033
Si1 0.00015 0.00377 0.00391
Si2 -0.00013 -0.00223 -0.00249
Si3 -0.00017 0.00099 -0.00149
Si4 0.00017 -0.00067 0.00184
Si5 -0.00012 0.00090 0.00284
Si6 0.00024 0.00019 -0.00104
Si7 -0.00022 0.00307 0.00010
Si8 -0.00033 -0.00420 -0.00493
Si9 0.00021 0.00084 -0.00251
Si10 -0.00004 -0.00108 0.00326
Si11 0.00031 -0.00158 0.00354
Si12 -0.00041 0.00063 -0.00390
Si13 0.00033 -0.01775 0.01009
Si14 0.00008 0.00441 0.00694
Si15 -0.00021 -0.00016 0.00326
Si16 0.00007 0.00087 0.00226
Si17 -0.00026 -0.00016 0.00143
Si18 0.00011 -0.00001 0.00122
Si19 -0.00161 -0.00347 -0.00452
Si20 -0.00043 0.08144 -0.02762
Si21 0.00003 -0.00925 0.00021
Si22 0.00308 -0.00003 0.00008
Si23 -0.00027 -0.00066 -0.00346
Si24 -0.00015 -0.00231 0.00100
Ni1 0.00021 -0.00211 -0.00009
Ni2 0.00024 0.00170 -0.00096
Ni3 -0.00030 -0.00045 -0.00031
Ni4 0.00023 -0.00046 0.00006
Ni5 -0.00021 -0.00105 -0.00072
Ni6 -0.00001 0.00116 -0.00013
Ni7 0.00036 -0.00123 0.00275
Ni8 -0.00053 0.00182 -0.00163
Ni9 -0.00001 -0.00077 0.00028
Ni10 -0.00032 0.00079 0.00065
Ni11 0.00053 0.00029 0.00107
Ni12 0.00004 0.00181 0.00151
Ni13 -0.00019 -0.00102 0.00089
Ni14 0.00043 -0.00094 -0.00079
Ni15 0.00023 -0.02757 0.01661
Ni16 0.00008 -0.02485 -0.01023
Ni17 -0.00004 -0.00048 -0.00178
Ni18 0.00025 0.00058 -0.00083
Ni19 0.00160 -0.00066 0.00138
Ni20 -0.00044 -0.00100 -0.00224
Ni21 -0.00170 -0.00038 0.00083
Ni22 -0.00106 0.00166 -0.00010
Ni23 -0.00017 0.00015 0.00009
Ni24 -0.00025 0.00127 0.00178
In1 0.00001 0.00055 0.00005
In2 -0.00013 -0.00094 0.00126
In3 0.00045 -0.00055 0.00575
In4 -0.00013 -0.00162 -0.00083
In5 0.00112 -0.00104 -0.00653
In6 0.00007 0.00277 0.00215
In7 -0.00006 -0.00005 0.00335
In8 -0.00078 0.00195 -0.00388
In9 -0.00007 -0.00005 0.00138
In10 0.00002 -0.00041 0.00079
In11 0.00030 0.00096 -0.00065
In12 0.00017 -0.00723 0.00318
In13 -0.00001 0.00384 -0.01221
In14 -0.00004 -0.00222 0.00226
In15 -0.00045 0.00085 0.00146
In16 0.00014 0.00135 0.00432

Si20 moved by -0.00049 -0.00092 0.01496
Si1 0.00017 0.00376 0.00387
Si2 -0.00014 -0.00222 -0.00241
Si3 -0.00016 0.00100 -0.00132
Si4 0.00015 -0.00068 0.00182
Si5 -0.00013 0.00086 0.00285
Si6 0.00025 0.00016 -0.00117
Si7 -0.00021 0.00305 0.00038
Si8 -0.00031 -0.00418 -0.00491
Si9 0.00022 0.00082 -0.00249
Si10 -0.00003 -0.00093 0.00318
Si11 0.00030 -0.00161 0.00361
Si12 -0.00042 0.00063 -0.00389
Si13 -0.00070 -0.00807 0.00874
Si14 0.00003 0.00448 0.00684
Si15 -0.00018 -0.00027 0.00335
Si16 0.00020 -0.00067 0.01226
Si17 -0.00024 0.00042 0.00284
Si18 0.00013 -0.00009 0.00072
Si19 -0.00155 -0.00353 -0.00447
Si20 0.00877 0.02850 -0.10434
Si21 -0.00030 -0.00218 -0.00653
Si22 0.00298 -0.00006 -0.00002
Si23 -0.00035 -0.00064 -0.00331
Si24 -0.00007 -0.00772 0.01722
Ni1 0.00021 -0.00211 -0.00008
Ni2 0.00024 0.00160 -0.00093
Ni3 -0.00031 -0.00044 -0.00031
Ni4 0.00024 -0.00042 0.00003
Ni5 -0.00021 -0.00106 -0.00066
Ni6 -0.00001 0.00112 -0.00007
Ni7 0.00036 -0.00096 0.00236
Ni8 -0.00054 0.00182 -0.00168
Ni9 -0.00002 -0.00067 0.00026
Ni10 -0.00032 0.00070 0.00037
Ni11 0.00051 0.00025 0.00104
Ni12 0.00005 0.00164 0.00109
Ni13 -0.00018 -0.00028 0.00230
Ni14 0.00050 -0.00105 -0.00146
Ni15 -0.00383 -0.01611 0.01454
Ni16 -0.00188 0.00721 0.01222
Ni17 -0.00006 -0.00037 -0.00193
Ni18 0.00015 0.00141 -0.00022
Ni19 0.00169 -0.00064 0.00143
Ni20 -0.00235 -0.00514 0.02589
Ni21 -0.00169 -0.00054 0.00080
Ni22 -0.00107 0.00193 0.00021
Ni23 -0.00016 0.00257 0.00370
Ni24 -0.00027 0.00127 0.00168
In1 -0.00001 0.00056 -0.00001
In2 -0.00011 -0.00096 0.00128
In3 0.00038 -0.00048 0.00570
In4 -0.00013 -0.00164 -0.00079
In5 0.00112 -0.00101 -0.00650
In6 0.00006 0.00333 0.00216
In7 -0.00005 -0.00040 0.00380
In8 -0.00077 0.00195 -0.00389
In9 -0.00014 -0.00059 0.00120
In10 0.00001 -0.00029 0.00209
In11 0.00031 0.00098 -0.00059
In12 0.00016 -0.00744 0.00327
In13 0.00000 0.00442 -0.00924
In14 -0.00003 -0.00221 0.00224
In15 -0.00039 0.00081 0.00149
In16 0.00014 0.00043 0.00439

Si20 moved by 0.00049 0.00092 -0.01496
Si1 0.00016 0.00380 0.00396
Si2 -0.00014 -0.00219 -0.00265
Si3 -0.00018 0.00096 -0.00155
Si4 0.00017 -0.00070 0.00184
Si5 -0.00012 0.00089 0.00288
Si6 0.00024 0.00011 -0.00096
Si7 -0.00022 0.00296 -0.00013
Si8 -0.00032 -0.00418 -0.00495
Si9 0.00021 0.00084 -0.00250
Si10 -0.00002 -0.00106 0.00327
Si11 0.00028 -0.00121 0.00321
Si12 -0.00039 0.00066 -0.00380
Si13 0.00097 0.01159 -0.00576
Si14 0.00015 0.00445 0.00691
Si15 -0.00032 -0.00017 0.00318
Si16 -0.00005 -0.00098 -0.00897
Si17 -0.00021 -0.00137 -0.00108
Si18 0.00019 0.00004 0.00139
Si19 -0.00161 -0.00345 -0.00457
Si20 -0.00892 -0.03377 0.10057
Si21 0.00031 0.00469 0.00486
Si22 0.00298 -0.00013 0.00006
Si23 -0.00023 -0.00063 -0.00359
Si24 -0.00051 0.00908 -0.02610
Ni1 0.00020 -0.00208 -0.00011
Ni2 0.00025 0.00182 -0.00076
Ni3 -0.00031 -0.00047 -0.00029
Ni4 0.00025 -0.00045 0.00001
Ni5 -0.00021 -0.00118 -0.00074
Ni6 -0.00001 0.00112 -0.00015
Ni7 0.00035 -0.00152 0.00287
Ni8 -0.00053 0.00184 -0.00162
Ni9 -0.00001 -0.00063 0.00033
Ni10 -0.00030 0.00065 0.00076
Ni11 0.00051 0.00029 0.00099
Ni12 0.00007 0.00162 0.00193
Ni13 -0.00015 -0.00223 -0.00208
Ni14 0.00040 -0.00101 -0.00073
Ni15 0.00388 0.01752 -0.01657
Ni16 0.00274 -0.00814 -0.01425
Ni17 -0.00001 -0.00066 -0.00174
Ni18 0.00020 0.00069 -0.00081
Ni19 0.00164 -0.00062 0.00151
Ni20 0.00121 0.00613 -0.02810
Ni21 -0.00169 -0.00038 0.00085
Ni22 -0.00110 0.00176 0.00010
Ni23 -0.00023 -0.00365 -0.00719
Ni24 -0.00021 0.00131 0.00161
In1 0.00001 0.00056 0.00007
In2 -0.00013 -0.00091 0.00126
In3 0.00044 -0.00054 0.00577
In4 -0.00012 -0.00163 -0.00078
In5 0.00111 -0.00105 -0.00653
In6 0.00007 0.00218 0.00259
In7 -0.00005 0.00023 0.00333
In8 -0.00078 0.00198 -0.00388
In9 0.00002 -0.00022 0.00189
In10 -0.00002 0.00005 0.00095
In11 0.00029 0.00097 -0.00063
In12 0.00019 -0.00773 0.00350
In13 -0.00002 0.00284 -0.01507
In14 -0.00003 -0.00222 0.00228
In15 -0.00047 0.00085 0.00139
In16 0.00012 0.00274 0.00251

Si21 moved by 0.01500 0.00001 -0.00028
Si1 0.00017 0.00379 0.00391
Si2 -0.00016 -0.00223 -0.00253
Si3 -0.00017 0.00099 -0.00144
Si4 0.00016 -0.00070 0.00183
Si5 -0.00013 0.00086 0.00286
Si6 0.00024 0.00013 -0.00108
Si7 -0.00025 0.00302 0.00012
Si8 -0.00031 -0.00419 -0.00492
Si9 0.00022 0.00083 -0.00250
Si10 0.00001 -0.00101 0.00320
Si11 0.00025 -0.00142 0.00341
Si12 -0.00040 0.00064 -0.00386
Si13 0.00124 0.00148 0.00152
Si14 0.00013 0.00447 0.00690
Si15 -0.00028 -0.00022 0.00329
Si16 0.00012 -0.00076 0.00176
Si17 -0.00039 -0.00048 0.00083
Si18 0.00019 -0.00001 0.00107
Si19 -0.00159 -0.00350 -0.00450
Si20 0.00449 -0.00238 -0.00032
Si21 -0.12565 0.00172 -0.00085
Si22 0.00299 -0.00008 0.00001
Si23 -0.00029 -0.00065 -0.00346
Si24 0.03673 0.00197 -0.00486
Ni1 0.00021 -0.00210 -0.00009
Ni2 0.00023 0.00171 -0.00086
Ni3 -0.00032 -0.00045 -0.00032
Ni4 0.00024 -0.00043 0.00003
Ni5 -0.00022 -0.00112 -0.00069
Ni6 -0.00001 0.00113 -0.00010
Ni7 0.00040 -0.00124 0.00262
Ni8 -0.00053 0.00182 -0.00166
Ni9 0.00000 -0.00066 0.00029
Ni10 -0.00029 0.00068 0.00058
Ni11 0.00050 0.00027 0.00102
Ni12 0.00005 0.00164 0.00154
Ni13 0.00161 -0.00123 0.00024
Ni14 0.00044 -0.00102 -0.00110
Ni15 0.00111 0.00057 -0.00100
Ni16 0.00703 -0.00043 -0.00111
Ni17 -0.00003 -0.00053 -0.00185
Ni18 0.00004 0.00103 -0.00050
Ni19 0.00166 -0.00062 0.00148
Ni20 -0.00650 0.00036 -0.00163
Ni21 -0.00168 -0.00045 0.00082
Ni22 -0.00112 0.00183 0.00013
Ni23 0.07686 -0.00203 -0.00232
Ni24 -0.00024 0.00128 0.00163
In1 0.00000 0.00056 0.00003
In2 -0.00011 -0.00093 0.00126
In3 0.00042 -0.00052 0.00575
In4 -0.00012 -0.00165 -0.00080
In5 0.00111 -0.00103 -0.00651
In6 0.00012 0.00275 0.00237
In7 0.00002 -0.00008 0.00356
In8 -0.00077 0.00196 -0.00388
In9 -0.00010 -0.00041 0.00153
In10 -0.00010 -0.00012 0.00148
In11 0.00029 0.00098 -0.00061
In12 -0.00005 -0.00761 0.00339
In13 0.00274 0.00359 -0.01232
In14 -0.00003 -0.00222 0.00228
In15 -0.00043 0.00084 0.00145
In16 0.00027 0.00162 0.00346

Si21 moved by -0.01500 -0.00001 0.00028
Si1 0.00016 0.00376 0.00392
Si2 -0.00012 -0.00219 -0.00253
Si3 -0.00017 0.00097 -0.00143
Si4 0.00017 -0.00068 0.00183
Si5 -0.00012 0.00089 0.00286
Si6 0.00025 0.00014 -0.00107
Si7 -0.00018 0.00299 0.00013
Si8 -0.00032 -0.00417 -0.00494
Si9 0.00021 0.00082 -0.00249
Si10 -0.00006 -0.00098 0.00323
Si11 0.00033 -0.00142 0.00340
Si12 -0.00041 0.00066 -0.00383
Si13 -0.00098 0.00151 0.00164
Si14 0.00005 0.00444 0.00684
Si15 -0.00022 -0.00021 0.00324
Si16 0.00004 -0.00078 0.00178
Si17 -0.00005 -0.00044 0.00082
Si18 0.00014 -0.00003 0.00102
Si19 -0.00157 -0.00348 -0.00454
Si20 -0.00446 -0.00240 -0.00022
Si21 0.12557 0.00217 -0.00558
Si22 0.00298 -0.00013 0.00002
Si23 -0.00028 -0.00062 -0.00346
Si24 -0.03729 0.00163 -0.00366
Ni1 0.00021 -0.00210 -0.00009
Ni2 0.00025 0.00171 -0.00083
Ni3 -0.00031 -0.00046 -0.00029
Ni4 0.00025 -0.00044 0.00001
Ni5 -0.00020 -0.00112 -0.00071
Ni6 -0.00001 0.00112 -0.00013
Ni7 0.00032 -0.00123 0.00260
Ni8 -0.00054 0.00184 -0.00164
Ni9 -0.00003 -0.00064 0.00029
Ni10 -0.00033 0.00066 0.00055
Ni11 0.00052 0.00027 0.00101
Ni12 0.00007 0.00162 0.00151
Ni13 -0.00194 -0.00124 0.00025
Ni14 0.00046 -0.00104 -0.00105
Ni15 -0.00135 0.00056 -0.00096
Ni16 -0.00633 -0.00044 -0.00087
Ni17 -0.00004 -0.00051 -0.00180
Ni18 0.00031 0.00104 -0.00047
Ni19 0.00166 -0.00063 0.00146
Ni20 0.00567 0.00042 -0.00191
Ni21 -0.00170 -0.00046 0.00083
Ni22 -0.00106 0.00186 0.00020
Ni23 -0.07721 -0.00224 0.00075
Ni24 -0.00024 0.00129 0.00166
In1 0.00000 0.00057 0.00002
In2 -0.00013 -0.00094 0.00127
In3 0.00039 -0.00051 0.00573
In4 -0.00012 -0.00162 -0.00077
In5 0.00112 -0.00103 -0.00652
In6 0.00001 0.00276 0.00239
In7 -0.00011 -0.00010 0.00359
In8 -0.00078 0.00196 -0.00389
In9 -0.00002 -0.00041 0.00157
In10 0.00008 -0.00014 0.00148
In11 0.00031 0.00096 -0.00061
In12 0.00040 -0.00760 0.00340
In13 -0.00276 0.00361 -0.01215
In14 -0.00003 -0.00222 0.00224
In15 -0.00043 0.00083 0.00143
In16 -0.00001 0.00158 0.00344

Si21 moved by -0.00002 0.01500 -0.00033
Si1 0.00017 0.00376 0.00392
Si2 -0.00014 -0.00224 -0.00255
Si3 -0.00017 0.00098 -0.00147
Si4 0.00016 -0.00068 0.00183
Si5 -0.00012 0.00087 0.00287
Si6 0.00024 0.00014 -0.00109
Si7 -0.00022 0.00301 0.00014
Si8 -0.00032 -0.00418 -0.00493
Si9 0.00022 0.00083 -0.00250
Si10 -0.00004 -0.00101 0.00326
Si11 0.00031 -0.00175 0.00341
Si12 -0.00041 0.00065 -0.00385
Si13 0.00013 -0.00030 0.00145
Si14 0.00008 0.00443 0.00692
Si15 -0.00024 -0.00020 0.00335
Si16 0.00011 0.00302 0.00345
Si17 -0.00024 -0.00036 0.00025
Si18 0.00014 0.00008 0.00109
Si19 -0.00158 -0.00351 -0.00449
Si20 -0.00002 0.00810 -0.00304
Si21 -0.00007 -0.18023 -0.00209
Si22 0.00299 -0.00011 0.00003
Si23 -0.00029 -0.00062 -0.00344
Si24 0.00020 0.02321 0.01443
Ni1 0.00020 -0.00211 -0.00009
Ni2 0.00024 0.00166 -0.00090
Ni3 -0.00031 -0.00045 -0.00031
Ni4 0.00024 -0.00045 0.00003
Ni5 -0.00020 -0.00106 -0.00062
Ni6 -0.00001 0.00114 -0.00010
Ni7 0.00036 -0.00109 0.00269
Ni8 -0.00053 0.00183 -0.00166
Ni9 -0.00001 -0.00072 0.00026
Ni10 -0.00032 0.00077 0.00061
Ni11 0.00052 0.00028 0.00103
Ni12 0.00004 0.00173 0.00124
Ni13 -0.00017 0.00033 0.00041
Ni14 0.00043 -0.00094 -0.00114
Ni15 0.00027 0.01362 0.02078
Ni16 0.00016 0.01009 -0.01035
Ni17 -0.00003 -0.00055 -0.00179
Ni18 0.00020 0.00070 -0.00023
Ni19 0.00166 -0.00065 0.00141
Ni20 -0.00049 0.09016 -0.00233
Ni21 -0.00168 -0.00041 0.00080
Ni22 -0.00108 0.00178 0.00007
Ni23 -0.00068 0.02560 -0.02845
Ni24 -0.00023 0.00130 0.00167
In1 0.00000 0.00056 0.00000
In2 -0.00013 -0.00095 0.00126
In3 0.00041 -0.00053 0.00574
In4 -0.00013 -0.00164 -0.00078
In5 0.00112 -0.00103 -0.00653
In6 0.00007 0.00291 0.00212
In7 -0.00006 -0.00003 0.00344
In8 -0.00078 0.00196 -0.00388
In9 -0.00005 -0.00053 0.00161
In10 -0.00001 0.00011 0.00135
In11 0.00030 0.00097 -0.00062
In12 0.00017 -0.00760 0.00315
In13 -0.00005 0.00895 -0.01365
In14 -0.00002 -0.00222 0.00225
In15 -0.00042 0.00083 0.00148
In16 0.00012 0.00176 0.00309

Si21 moved by 0.00002 -0.01500 0.00033
Si1 0.00016 0.00379 0.00391
Si2 -0.00014 -0.00218 -0.00251
Si3 -0.00017 0.00098 -0.00139
Si4 0.00017 -0.00069 0.00183
Si5 -0.00012 0.00088 0.00286
Si6 0.00024 0.00013 -0.00105
Si7 -0.00022 0.00300 0.00011
Si8 -0.00031 -0.00418 -0.00493
Si9 0.00021 0.00083 -0.00249
Si10 -0.00002 -0.00098 0.00318
Si11 0.00027 -0.00108 0.00341
Si12 -0.00039 0.00064 -0.00384
Si13 0.00014 0.00333 0.00184
Si14 0.00011 0.00448 0.00681
Si15 -0.00026 -0.00023 0.00318
Si16 0.00005 -0.00458 -0.00002
Si17 -0.00021 -0.00055 0.00141
Si18 0.00018 -0.00013 0.00099
Si19 -0.00158 -0.00347 -0.00455
Si20 0.00006 -0.01289 0.00231
Si21 0.00008 0.18039 0.00016
Si22 0.00298 -0.00009 0.00001
Si23 -0.00029 -0.00065 -0.00347
Si24 -0.00077 -0.02114 -0.02373
Ni1 0.00021 -0.00208 -0.00009
Ni2 0.00024 0.00176 -0.00079
Ni3 -0.00031 -0.00047 -0.00030
Ni4 0.00024 -0.00042 0.00001
Ni5 -0.00021 -0.00118 -0.00078
Ni6 0.00000 0.00110 -0.00013
Ni7 0.00036 -0.00139 0.00253
Ni8 -0.00054 0.00183 -0.00164
Ni9 -0.00002 -0.00058 0.00032
Ni10 -0.00030 0.00057 0.00052
Ni11 0.00050 0.00026 0.00101
Ni12 0.00008 0.00153 0.00180
Ni13 -0.00015 -0.00280 0.00005
Ni14 0.00047 -0.00112 -0.00102
Ni15 -0.00054 -0.01262 -0.02385
Ni16 0.00052 -0.01070 0.00754
Ni17 -0.00004 -0.00050 -0.00185
Ni18 0.00015 0.00137 -0.00072
Ni19 0.00166 -0.00061 0.00153
Ni20 -0.00035 -0.08682 -0.00066
Ni21 -0.00170 -0.00050 0.00085
Ni22 -0.00109 0.00191 0.00026
Ni23 0.00029 -0.02743 0.02465
Ni24 -0.00025 0.00128 0.00163
In1 0.00000 0.00056 0.00005
In2 -0.00012 -0.00092 0.00128
In3 0.00041 -0.00050 0.00573
In4 -0.00011 -0.00163 -0.00080
In5 0.00111 -0.00103 -0.00650
In6 0.00006 0.00260 0.00265
In7 -0.00003 -0.00016 0.00370
In8 -0.00077 0.00196 -0.00389
In9 -0.00007 -0.00028 0.00149
In10 0.00000 -0.00038 0.00162
In11 0.00030 0.00098 -0.00060
In12 0.00017 -0.00758 0.00366
In13 0.00002 -0.00169 -0.01072
In14 -0.00004 -0.00221 0.00228
In15 -0.00044 0.00083 0.00140
In16 0.00014 0.00145 0.00377

Si21 moved by -0.00049 -0.00092 0.01496
Si1 0.00018 0.00378 0.00393
Si2 -0.00014 -0.00236 -0.00258
Si3 -0.00017 0.00100 -0.00154
Si4 0.00015 -0.00070 0.00180
Si5 -0.00012 0.00087 0.00291
Si6 0.00024 0.00007 -0.00120
Si7 -0.00020 0.00306 0.00005
Si8 -0.00032 -0.00417 -0.00492
Si9 0.00023 0.00082 -0.00251
Si10 -0.00003 -0.00103 0.00321
Si11 0.00029 -0.00123 0.00297
Si12 -0.00041 0.00066 -0.00386
Si13 0.00032 0.00124 0.01248
Si14 0.00002 0.00448 0.00702
Si15 -0.00024 -0.00022 0.00319
Si16 0.00029 0.00124 0.01225
Si17 -0.00018 -0.00098 0.00226
Si18 0.00019 -0.00007 0.00130
Si19 -0.00157 -0.00354 -0.00447
Si20 -0.00032 -0.00394 -0.00583
Si21 0.00411 0.00858 -0.14222
Si22 0.00297 -0.00010 -0.00007
Si23 -0.00030 -0.00065 -0.00340
Si24 -0.00194 0.01571 0.00942
Ni1 0.00022 -0.00212 -0.00016
Ni2 0.00023 0.00178 -0.00062
Ni3 -0.00032 -0.00047 -0.00031
Ni4 0.00025 -0.00042 -0.00001
Ni5 -0.00020 -0.00113 -0.00056
Ni6 -0.00001 0.00114 -0.00002
Ni7 0.00035 -0.00165 0.00222
Ni8 -0.00055 0.00184 -0.00166
Ni9 -0.00002 -0.00072 0.00020
Ni10 -0.00031 0.00073 0.00072
Ni11 0.00051 0.00025 0.00102
Ni12 0.00007 0.00154 0.00218
Ni13 -0.00020 -0.00151 0.00240
Ni14 0.00047 -0.00095 -0.00162
Ni15 0.00052 0.01928 0.04004
Ni16 0.00036 -0.00911 0.01858
Ni17 -0.00005 -0.00050 -0.00203
Ni18 0.00013 0.00089 -0.00132
Ni19 0.00164 -0.00058 0.00148
Ni20 0.00001 -0.00691 0.00300
Ni21 -0.00167 -0.00063 0.00082
Ni22 -0.00106 0.00191 -0.00002
Ni23 -0.00386 -0.02425 0.02654
Ni24 -0.00024 0.00125 0.00165
In1 0.00000 0.00058 -0.00003
In2 -0.00012 -0.00095 0.00130
In3 0.00041 -0.00055 0.00574
In4 -0.00013 -0.00162 -0.00080
In5 0.00112 -0.00103 -0.00649
In6 0.00007 0.00222 0.00288
In7 -0.00004 0.00009 0.00362
In8 -0.00078 0.00196 -0.00388
In9 -0.00011 -0.00039 0.00149
In10 0.00000 -0.00001 0.00150
In11 0.00029 0.00098 -0.00061
In12 0.00022 -0.00707 0.00489
In13 -0.00001 0.00188 -0.00403
In14 -0.00001 -0.00220 0.00227
In15 -0.00043 0.00084 0.00146
In16 0.00019 0.00311 0.00797

Si21 moved by 0.00049 0.00092 -0.01496
Si1 0.00015 0.00378 0.00389
Si2 -0.00014 -0.00206 -0.00248
Si3 -0.00016 0.00096 -0.00133
Si4 0.00017 -0.00067 0.00186
Si5 -0.00013 0.00088 0.00282
Si6 0.00025 0.00020 -0.00094
Si7 -0.00023 0.00295 0.00019
Si8 -0.00032 -0.00419 -0.00494
Si9 0.00020 0.00083 -0.00248
Si10 -0.00002 -0.00096 0.00323
Si11 0.00029 -0.00159 0.00385
Si12 -0.00040 0.00064 -0.00384
Si13 -0.00006 0.00173 -0.00945
Si14 0.00017 0.00443 0.00672
Si15 -0.00026 -0.00022 0.00334
Si16 -0.00014 -0.00283 -0.00908
Si17 -0.00027 0.00007 -0.00059
Si18 0.00013 0.00003 0.00079
Si19 -0.00159 -0.00344 -0.00457
Si20 0.00036 -0.00085 0.00533
Si21 -0.00347 -0.00477 0.14578
Si22 0.00300 -0.00010 0.00010
Si23 -0.00028 -0.00062 -0.00352
Si24 0.00121 -0.01340 -0.01932
Ni1 0.00019 -0.00207 -0.00003
Ni2 0.00025 0.00164 -0.00105
Ni3 -0.00030 -0.00044 -0.00030
Ni4 0.00024 -0.00045 0.00004
Ni5 -0.00021 -0.00111 -0.00084
Ni6 0.00000 0.00110 -0.00021
Ni7 0.00036 -0.00083 0.00301
Ni8 -0.00052 0.00182 -0.00165
Ni9 -0.00001 -0.00058 0.00039
Ni10 -0.00031 0.00061 0.00040
Ni11 0.00051 0.00029 0.00101
Ni12 0.00004 0.00171 0.00086
Ni13 -0.00012 -0.00094 -0.00196
Ni14 0.00042 -0.00111 -0.00054
Ni15 -0.00085 -0.02009 -0.04506
Ni16 0.00029 0.00959 -0.02280
Ni17 -0.00003 -0.00054 -0.00162
Ni18 0.00022 0.00120 0.00038
Ni19 0.00168 -0.00068 0.00146
Ni20 -0.00086 0.00780 -0.00693
Ni21 -0.00171 -0.00028 0.00083
Ni22 -0.00111 0.00178 0.00034
Ni23 0.00311 0.02184 -0.03089
Ni24 -0.00024 0.00133 0.00164
In1 0.00000 0.00054 0.00008
In2 -0.00013 -0.00092 0.00124
In3 0.00041 -0.00048 0.00574
In4 -0.00011 -0.00165 -0.00078
In5 0.00111 -0.00103 -0.00654
In6 0.00007 0.00329 0.00190
In7 -0.00005 -0.00026 0.00353
In8 -0.00078 0.00196 -0.00388
In9 -0.00001 -0.00042 0.00161
In10 -0.00002 -0.00025 0.00148
In11 0.00031 0.00096 -0.00061
In12 0.00012 -0.00809 0.00194
In13 -0.00001 0.00526 -0.02028
In14 -0.00005 -0.00224 0.00226
In15 -0.00043 0.00083 0.00141
In16 0.00007 0.00009 -0.00097

Si22 moved by 0.01500 0.00001 -0.00028
Si1 0.00015 0.00374 0.00386
Si2 -0.00013 -0.00220 -0.00253
Si3 -0.00017 0.00095 -0.00147
Si4 0.00016 -0.00067 0.00181
Si5 -0.00013 0.00085 0.00287
Si6 0.00025 0.00016 -0.00103
Si7 -0.00022 0.00299 0.00011
Si8 -0.00033 -0.00413 -0.00495
Si9 0.00018 0.00079 -0.00251
Si10 -0.00003 -0.00100 0.00321
Si11 0.00030 -0.00141 0.00337
Si12 -0.00043 0.00065 -0.00387
Si13 0.00012 0.00158 0.00155
Si14 0.00153 0.00408 0.00348
Si15 0.00000 -0.00023 0.00622
Si16 0.00008 -0.00078 0.00174
Si17 -0.00021 -0.00046 0.00081
Si18 -0.00003 0.00037 0.00110
Si19 0.00185 -0.00275 -0.00326
Si20 0.00002 -0.00246 -0.00031
Si21 0.00002 0.00130 -0.00069
Si22 -0.22001 -0.00021 -0.01325
Si23 0.01392 -0.00142 0.00057
Si24 -0.00030 0.00093 -0.00491
Ni1 0.00021 -0.00208 -0.00005
Ni2 0.00024 0.00168 -0.00085
Ni3 -0.00030 -0.00045 -0.00036
Ni4 0.00024 -0.00041 0.00009
Ni5 -0.00021 -0.00111 -0.00070
Ni6 0.00000 0.00111 -0.00004
Ni7 0.00035 -0.00124 0.00264
Ni8 -0.00050 0.00175 -0.00161
Ni9 -0.00002 -0.00065 0.00028
Ni10 -0.00031 0.00068 0.00059
Ni11 0.00043 0.00028 0.00115
Ni12 0.00006 0.00163 0.00153
Ni13 -0.00015 -0.00122 0.00032
Ni14 0.00120 -0.00118 0.00067
Ni15 -0.00011 0.00055 -0.00113
Ni16 0.00034 -0.00044 -0.00104
Ni17 -0.00004 -0.00055 -0.00174
Ni18 0.00019 0.00092 -0.00058
Ni19 0.10090 -0.00817 -0.00576
Ni20 -0.00043 0.00062 -0.00172
Ni21 0.00565 0.00616 0.00989
Ni22 0.00572 -0.00325 0.00990
Ni23 -0.00020 -0.00085 -0.00231
Ni24 0.08458 0.00707 -0.00376
In1 -0.00001 0.00058 0.00006
In2 -0.00012 -0.00095 0.00123
In3 0.00156 -0.00023 0.00610
In4 -0.00003 -0.00149 -0.00097
In5 0.00113 -0.00101 -0.00649
In6 0.00006 0.00274 0.00239
In7 -0.00004 -0.00009 0.00358
In8 -0.00084 0.00192 -0.00379
In9 -0.00016 -0.00048 0.00155
In10 0.00003 -0.00013 0.00164
In11 0.00037 0.00101 -0.00078
In12 0.00018 -0.00759 0.00337
In13 -0.00002 0.00360 -0.01223
In14 -0.00030 -0.00211 0.00218
In15 0.00363 0.00110 0.00139
In16 0.00014 0.00162 0.00344

Si22 moved by -0.01500 -0.00001 0.00028
Si1 0.00018 0.00382 0.00397
Si2 -0.00015 -0.00222 -0.00253
Si3 -0.00016 0.00100 -0.00139
Si4 0.00016 -0.00070 0.00185
Si5 -0.00012 0.00090 0.00286
Si6 0.00024 0.00011 -0.00112
Si7 -0.00021 0.00302 0.00014
Si8 -0.00030 -0.00423 -0.00492
Si9 0.00025 0.00086 -0.00249
Si10 -0.00002 -0.00099 0.00323
Si11 0.00028 -0.00142 0.00345
Si12 -0.00038 0.00065 -0.00382
Si13 0.00014 0.00142 0.00165
Si14 -0.00132 0.00484 0.01033
Si15 -0.00050 -0.00021 0.00031
Si16 0.00008 -0.00079 0.00172
Si17 -0.00024 -0.00046 0.00085
Si18 0.00035 -0.00042 0.00099
Si19 -0.00504 -0.00425 -0.00561
Si20 0.00002 -0.00227 -0.00030
Si21 0.00000 0.00129 -0.00067
Si22 0.22591 0.00052 0.01712
Si23 -0.01450 0.00013 -0.00774
Si24 -0.00029 0.00092 -0.00495
Ni1 0.00020 -0.00211 -0.00014
Ni2 0.00024 0.00174 -0.00084
Ni3 -0.00033 -0.00046 -0.00024
Ni4 0.00025 -0.00046 -0.00005
Ni5 -0.00020 -0.00113 -0.00070
Ni6 -0.00002 0.00113 -0.00018
Ni7 0.00036 -0.00124 0.00259
Ni8 -0.00057 0.00191 -0.00169
Ni9 -0.00001 -0.00065 0.00030
Ni10 -0.00031 0.00066 0.00054
Ni11 0.00059 0.00025 0.00089
Ni12 0.00005 0.00163 0.00151
Ni13 -0.00017 -0.00125 0.00009
Ni14 -0.00028 -0.00088 -0.00289
Ni15 -0.00014 0.00049 -0.00113
Ni16 0.00035 -0.00037 -0.00111
Ni17 -0.00003 -0.00049 -0.00191
Ni18 0.00016 0.00115 -0.00037
Ni19 -0.09750 0.00235 0.00672
Ni20 -0.00041 0.00052 -0.00189
Ni21 -0.00908 -0.00694 -0.00812
Ni22 -0.00793 0.00682 -0.00947
Ni23 -0.00020 -0.00080 -0.00228
Ni24 -0.08499 -0.00040 0.00512
In1 0.00001 0.00054 0.00000
In2 -0.00013 -0.00092 0.00131
In3 -0.00078 -0.00081 0.00537
In4 -0.00021 -0.00178 -0.00060
In5 0.00110 -0.00104 -0.00654
In6 0.00007 0.00276 0.00238
In7 -0.00005 -0.00009 0.00357
In8 -0.00071 0.00200 -0.00398
In9 0.00004 -0.00032 0.00154
In10 -0.00004 -0.00014 0.00132
In11 0.00022 0.00093 -0.00044
In12 0.00017 -0.00760 0.00340
In13 -0.00001 0.00364 -0.01222
In14 0.00025 -0.00233 0.00234
In15 -0.00449 0.00058 0.00140
In16 0.00013 0.00158 0.00344

Si22 moved by -0.00002 0.01500 -0.00033
Si1 0.00021 0.00380 0.00410
Si2 -0.00016 -0.00221 -0.00255
Si3 -0.00018 0.00097 -0.00146
Si4 0.00018 -0.00068 0.00184
Si5 -0.00013 0.00087 0.00291
Si6 0.00028 0.00017 -0.00105
Si7 -0.00022 0.00298 0.00014
Si8 -0.00027 -0.00423 -0.00509
Si9 0.00021 0.00085 -0.00269
Si10 -0.00001 -0.00101 0.00320
Si11 0.00028 -0.00140 0.00339
Si12 -0.00054 0.00042 -0.00416
Si13 0.00002 0.00163 0.00164
Si14 -0.00015 0.00155 0.00792
Si15 -0.00015 0.00282 0.00438
Si16 0.00020 -0.00086 0.00191
Si17 -0.00045 -0.00055 0.00078
Si18 -0.00056 0.00013 0.00054
Si19 -0.00061 0.00527 -0.00529
Si20 -0.00005 -0.00244 -0.00028
Si21 0.00003 0.00129 -0.00067
Si22 0.00301 -0.11308 0.00155
Si23 -0.00128 0.01791 -0.00492
Si24 -0.00028 0.00094 -0.00488
Ni1 0.00016 -0.00216 -0.00027
Ni2 0.00026 0.00166 -0.00087
Ni3 -0.00032 -0.00040 -0.00040
Ni4 0.00023 -0.00043 0.00008
Ni5 -0.00022 -0.00108 -0.00070
Ni6 -0.00003 0.00109 -0.00007
Ni7 0.00037 -0.00121 0.00266
Ni8 -0.00057 0.00179 -0.00123
Ni9 0.00000 -0.00064 0.00029
Ni10 -0.00033 0.00067 0.00060
Ni11 0.00058 0.00025 0.00130
Ni12 0.00006 0.00162 0.00151
Ni13 -0.00015 -0.00126 -0.00010
Ni14 0.00027 -0.00067 -0.00022
Ni15 -0.00012 0.00036 -0.00114
Ni16 0.00032 -0.00027 -0.00110
Ni17 0.00079 -0.00067 -0.00176
Ni18 0.00042 0.00114 -0.00041
Ni19 0.00185 0.03609 0.01895
Ni20 -0.00042 0.00065 -0.00184
Ni21 0.00326 0.00906 0.01140
Ni22 -0.00412 0.00873 -0.01020
Ni23 -0.00020 -0.00081 -0.00232
Ni24 -0.00289 0.03588 -0.01606
In1 0.00000 0.00058 0.00004
In2 -0.00014 -0.00094 0.00131
In3 0.00088 -0.00176 0.00626
In4 -0.00017 -0.00197 -0.00137
In5 0.00124 -0.00090 -0.00631
In6 0.00006 0.00274 0.00239
In7 -0.00005 -0.00010 0.00356
In8 -0.00098 0.00174 -0.00394
In9 0.00013 -0.00032 0.00149
In10 0.00002 -0.00004 0.00160
In11 0.00044 0.00138 -0.00080
In12 0.00018 -0.00760 0.00337
In13 -0.00002 0.00360 -0.01220
In14 -0.00040 -0.00233 0.00175
In15 0.00009 -0.00024 0.00008
In16 0.00013 0.00162 0.00343

Si22 moved by 0.00002 -0.01500 0.00033
Si1 0.00012 0.00376 0.00373
Si2 -0.00012 -0.00221 -0.00251
Si3 -0.00015 0.00099 -0.00140
Si4 0.00014 -0.00069 0.00183
Si5 -0.00012 0.00088 0.00282
Si6 0.00021 0.00010 -0.00109
Si7 -0.00021 0.00302 0.00011
Si8 -0.00037 -0.00413 -0.00478
Si9 0.00022 0.00080 -0.00229
Si10 -0.00004 -0.00098 0.00324
Si11 0.00030 -0.00143 0.00343
Si12 -0.00027 0.00088 -0.00355
Si13 0.00025 0.00137 0.00156
Si14 0.00031 0.00735 0.00579
Si15 -0.00036 -0.00326 0.00219
Si16 -0.00004 -0.00070 0.00156
Si17 0.00000 -0.00038 0.00088
Si18 0.00088 -0.00017 0.00155
Si19 -0.00278 -0.01232 -0.00344
Si20 0.00009 -0.00230 -0.00034
Si21 -0.00002 0.00131 -0.00068
Si22 0.00237 0.11295 -0.00098
Si23 0.00066 -0.01923 -0.00278
Si24 -0.00031 0.00091 -0.00497
Ni1 0.00025 -0.00204 0.00008
Ni2 0.00022 0.00176 -0.00082
Ni3 -0.00030 -0.00051 -0.00020
Ni4 0.00026 -0.00044 -0.00004
Ni5 -0.00019 -0.00116 -0.00070
Ni6 0.00001 0.00116 -0.00016
Ni7 0.00035 -0.00127 0.00257
Ni8 -0.00050 0.00187 -0.00205
Ni9 -0.00003 -0.00066 0.00030
Ni10 -0.00029 0.00068 0.00053
Ni11 0.00045 0.00028 0.00073
Ni12 0.00006 0.00164 0.00153
Ni13 -0.00018 -0.00121 0.00051
Ni14 0.00064 -0.00138 -0.00198
Ni15 -0.00013 0.00067 -0.00112
Ni16 0.00037 -0.00055 -0.00105
Ni17 -0.00086 -0.00038 -0.00189
Ni18 -0.00007 0.00092 -0.00055
Ni19 0.00160 -0.03799 -0.01675
Ni20 -0.00043 0.00051 -0.00176
Ni21 -0.00630 -0.00980 -0.00905
Ni22 0.00222 -0.00518 0.01113
Ni23 -0.00021 -0.00084 -0.00227
Ni24 0.00250 -0.03262 0.01858
In1 0.00000 0.00054 0.00002
In2 -0.00011 -0.00093 0.00123
In3 -0.00006 0.00073 0.00522
In4 -0.00007 -0.00129 -0.00021
In5 0.00098 -0.00116 -0.00670
In6 0.00007 0.00276 0.00237
In7 -0.00005 -0.00008 0.00359
In8 -0.00057 0.00218 -0.00381
In9 -0.00026 -0.00048 0.00157
In10 -0.00004 -0.00024 0.00135
In11 0.00016 0.00057 -0.00042
In12 0.00017 -0.00760 0.00340
In13 0.00000 0.00364 -0.01225
In14 0.00034 -0.00213 0.00278
In15 -0.00090 0.00191 0.00295
In16 0.00013 0.00159 0.00346

Si22 moved by -0.00049 -0.00092 0.01496
Si1 0.00015 0.00380 0.00400
Si2 -0.00014 -0.00218 -0.00252
Si3 -0.00017 0.00099 -0.00144
Si4 0.00017 -0.00069 0.00184
Si5 -0.00014 0.00089 0.00277
Si6 0.00024 0.00013 -0.00107
Si7 -0.00022 0.00298 0.00014
Si8 -0.00035 -0.00424 -0.00497
Si9 0.00022 0.00079 -0.00256
Si10 -0.00003 -0.00098 0.00323
Si11 0.00028 -0.00144 0.00341
Si12 -0.00034 0.00072 -0.00375
Si13 0.00014 0.00152 0.00166
Si14 -0.00152 0.00572 0.02251
Si15 -0.00053 0.00029 0.01226
Si16 0.00003 -0.00084 0.00158
Si17 -0.00019 -0.00032 0.00110
Si18 0.00033 -0.00040 0.00183
Si19 -0.00048 -0.00555 -0.01377
Si20 0.00003 -0.00243 -0.00035
Si21 0.00000 0.00130 -0.00076
Si22 -0.00799 0.00550 -0.11275
Si23 0.00096 -0.00334 0.00527
Si24 -0.00028 0.00093 -0.00495
Ni1 0.00018 -0.00213 -0.00009
Ni2 0.00026 0.00171 -0.00081
Ni3 -0.00030 -0.00045 -0.00028
Ni4 0.00025 -0.00039 0.00010
Ni5 -0.00023 -0.00112 -0.00073
Ni6 0.00001 0.00116 -0.00010
Ni7 0.00034 -0.00123 0.00262
Ni8 -0.00047 0.00181 -0.00172
Ni9 0.00000 -0.00063 0.00029
Ni10 -0.00030 0.00065 0.00055
Ni11 0.00049 0.00048 0.00101
Ni12 0.00007 0.00161 0.00152
Ni13 -0.00011 -0.00123 0.00007
Ni14 -0.00141 -0.00143 -0.00020
Ni15 -0.00016 0.00045 -0.00114
Ni16 0.00036 -0.00039 -0.00114
Ni17 0.00023 -0.00093 -0.00230
Ni18 0.00012 0.00097 -0.00043
Ni19 -0.00117 0.01298 0.01018
Ni20 -0.00041 0.00060 -0.00162
Ni21 0.00637 0.01582 0.02480
Ni22 0.00800 -0.01312 0.03015
Ni23 -0.00020 -0.00082 -0.00228
Ni24 -0.00230 -0.01472 0.01322
In1 0.00000 0.00054 0.00004
In2 -0.00012 -0.00095 0.00125
In3 0.00004 -0.00001 0.00359
In4 -0.00007 -0.00185 0.00005
In5 0.00109 -0.00108 -0.00689
In6 0.00006 0.00276 0.00236
In7 -0.00004 -0.00011 0.00355
In8 -0.00063 0.00202 -0.00401
In9 0.00035 -0.00035 0.00143
In10 -0.00008 -0.00024 0.00165
In11 0.00041 0.00062 -0.00064
In12 0.00018 -0.00762 0.00340
In13 -0.00001 0.00361 -0.01226
In14 -0.00007 -0.00299 0.00278
In15 -0.00099 0.00122 0.01586
In16 0.00012 0.00161 0.00347

Si22 moved by 0.00049 0.00092 -0.01496
Si1 0.00018 0.00377 0.00383
Si2 -0.00014 -0.00224 -0.00254
Si3 -0.00017 0.00097 -0.00143
Si4 0.00015 -0.00069 0.00182
Si5 -0.00011 0.00087 0.00296
Si6 0.00024 0.00014 -0.00107
Si7 -0.00022 0.00303 0.00011
Si8 -0.00028 -0.00413 -0.00491
Si9 0.00021 0.00086 -0.00244
Si10 -0.00003 -0.00102 0.00321
Si11 0.00030 -0.00139 0.00340
Si12 -0.00046 0.00057 -0.00394
Si13 0.00013 0.00148 0.00154
Si14 0.00159 0.00329 -0.00830
Si15 0.00000 -0.00075 -0.00559
Si16 0.00013 -0.00073 0.00188
Si17 -0.00026 -0.00059 0.00056
Si18 0.00000 0.00034 0.00025
Si19 -0.00276 -0.00155 0.00458
Si20 0.00001 -0.00231 -0.00026
Si21 0.00002 0.00129 -0.00059
Si22 0.01182 -0.00586 0.10831
Si23 -0.00162 0.00225 -0.01234
Si24 -0.00031 0.00093 -0.00491
Ni1 0.00023 -0.00207 -0.00010
Ni2 0.00023 0.00170 -0.00088
Ni3 -0.00032 -0.00046 -0.00032
Ni4 0.00024 -0.00049 -0.00006
Ni5 -0.00018 -0.00111 -0.00067
Ni6 -0.00003 0.00108 -0.00012
Ni7 0.00037 -0.00125 0.00261
Ni8 -0.00060 0.00185 -0.00157
Ni9 -0.00003 -0.00067 0.00030
Ni10 -0.00032 0.00069 0.00058
Ni11 0.00054 0.00005 0.00103
Ni12 0.00005 0.00164 0.00152
Ni13 -0.00021 -0.00124 0.00034
Ni14 0.00230 -0.00065 -0.00198
Ni15 -0.00009 0.00059 -0.00113
Ni16 0.00034 -0.00043 -0.00101
Ni17 -0.00030 -0.00013 -0.00137
Ni18 0.00024 0.00109 -0.00053
Ni19 0.00476 -0.01403 -0.00679
Ni20 -0.00043 0.00054 -0.00198
Ni21 -0.00898 -0.01546 -0.02165
Ni22 -0.00913 0.01547 -0.02768
Ni23 -0.00021 -0.00083 -0.00230
Ni24 0.00214 0.01734 -0.00959
In1 0.00000 0.00058 0.00002
In2 -0.00012 -0.00092 0.00129
In3 0.00076 -0.00102 0.00789
In4 -0.00018 -0.00141 -0.00160
In5 0.00113 -0.00097 -0.00615
In6 0.00008 0.00274 0.00240
In7 -0.00006 -0.00007 0.00360
In8 -0.00092 0.00190 -0.00375
In9 -0.00047 -0.00045 0.00166
In10 0.00006 -0.00004 0.00132
In11 0.00019 0.00132 -0.00060
In12 0.00017 -0.00757 0.00337
In13 -0.00001 0.00364 -0.01219
In14 0.00001 -0.00147 0.00175
In15 0.00017 0.00039 -0.01321
In16 0.00014 0.00159 0.00341

Si23 moved by 0.01500 0.00001 -0.00028
Si1 0.00017 0.00379 0.00394
Si2 -0.00014 -0.00221 -0.00253
Si3 -0.00017 0.00099 -0.00143
Si4 0.00017 -0.00070 0.00183
Si5 -0.00012 0.00088 0.00285
Si6 0.00024 0.00014 -0.00108
Si7 -0.00022 0.00301 0.00013
Si8 -0.00033 -0.00420 -0.00492
Si9 0.00017 0.00083 -0.00247
Si10 -0.00002 -0.00101 0.00321
Si11 0.00029 -0.00142 0.00339
Si12 -0.00036 0.00070 -0.00397
Si13 0.00013 0.00150 0.00158
Si14 0.00005 0.00431 0.00692
Si15 -0.00029 -0.00021 0.00258
Si16 0.00007 -0.00077 0.00168
Si17 -0.00021 -0.00049 0.00078
Si18 0.00017 0.00009 0.00071
Si19 0.00071 -0.00307 -0.00874
Si20 0.00003 -0.00239 -0.00037
Si21 0.00000 0.00130 -0.00069
Si22 0.01714 -0.00100 0.00166
Si23 -0.12951 -0.00101 -0.00229
Si24 -0.00029 0.00093 -0.00494
Ni1 0.00022 -0.00212 -0.00009
Ni2 0.00024 0.00171 -0.00085
Ni3 -0.00029 -0.00041 -0.00033
Ni4 0.00019 -0.00047 0.00005
Ni5 -0.00020 -0.00112 -0.00069
Ni6 0.00000 0.00112 -0.00013
Ni7 0.00037 -0.00124 0.00263
Ni8 -0.00044 0.00185 -0.00163
Ni9 -0.00001 -0.00063 0.00027
Ni10 -0.00031 0.00066 0.00057
Ni11 0.00040 0.00028 0.00102
Ni12 0.00005 0.00164 0.00154
Ni13 -0.00017 -0.00126 0.00036
Ni14 0.00070 -0.00110 0.00074
Ni15 -0.00013 0.00056 -0.00113
Ni16 0.00035 -0.00046 -0.00105
Ni17 -0.00002 -0.00058 -0.00196
Ni18 0.00020 0.00101 -0.00045
Ni19 0.05159 0.00351 -0.00060
Ni20 -0.00043 0.00057 -0.00172
Ni21 -0.00112 -0.00053 0.00140
Ni22 -0.00040 0.00228 0.00263
Ni23 -0.00021 -0.00082 -0.00229
Ni24 0.05822 -0.00115 -0.00001
In1 0.00000 0.00055 0.00003
In2 -0.00013 -0.00093 0.00127
In3 0.00175 -0.00079 0.00805
In4 -0.00004 -0.00158 -0.00083
In5 0.00128 -0.00115 -0.00659
In6 0.00007 0.00275 0.00237
In7 -0.00005 -0.00009 0.00358
In8 -0.00083 0.00204 -0.00370
In9 -0.00004 -0.00049 0.00132
In10 -0.00001 -0.00010 0.00155
In11 0.00013 0.00104 -0.00061
In12 0.00017 -0.00760 0.00338
In13 -0.00001 0.00360 -0.01224
In14 -0.00018 -0.00240 0.00243
In15 0.00124 0.00026 0.00040
In16 0.00014 0.00160 0.00344

Si23 moved by -0.01500 -0.00001 0.00028
Si1 0.00016 0.00377 0.00388
Si2 -0.00014 -0.00221 -0.00252
Si3 -0.00017 0.00097 -0.00144
Si4 0.00015 -0.00068 0.00183
Si5 -0.00012 0.00087 0.00288
Si6 0.00024 0.00013 -0.00107
Si7 -0.00021 0.00300 0.00011
Si8 -0.00030 -0.00416 -0.00494
Si9 0.00026 0.00082 -0.00252
Si10 -0.00003 -0.00098 0.00323
Si11 0.00029 -0.00141 0.00343
Si12 -0.00045 0.00059 -0.00373
Si13 0.00013 0.00150 0.00162
Si14 0.00012 0.00461 0.00682
Si15 -0.00021 -0.00022 0.00395
Si16 0.00009 -0.00080 0.00178
Si17 -0.00024 -0.00043 0.00088
Si18 0.00014 -0.00013 0.00138
Si19 -0.00381 -0.00391 -0.00019
Si20 0.00001 -0.00234 -0.00024
Si21 0.00001 0.00130 -0.00067
Si22 -0.01117 0.00079 -0.00142
Si23 0.12886 -0.00006 -0.00879
Si24 -0.00030 0.00092 -0.00492
Ni1 0.00020 -0.00207 -0.00009
Ni2 0.00024 0.00171 -0.00084
Ni3 -0.00033 -0.00050 -0.00029
Ni4 0.00030 -0.00041 -0.00001
Ni5 -0.00022 -0.00111 -0.00070
Ni6 -0.00001 0.00112 -0.00010
Ni7 0.00035 -0.00124 0.00259
Ni8 -0.00063 0.00181 -0.00167
Ni9 -0.00002 -0.00066 0.00031
Ni10 -0.00031 0.00068 0.00056
Ni11 0.00063 0.00026 0.00103
Ni12 0.00006 0.00161 0.00150
Ni13 -0.00016 -0.00121 0.00006
Ni14 0.00019 -0.00096 -0.00287
Ni15 -0.00012 0.00047 -0.00114
Ni16 0.00034 -0.00036 -0.00109
Ni17 -0.00005 -0.00047 -0.00169
Ni18 0.00015 0.00106 -0.00051
Ni19 -0.04823 -0.00214 0.00535
Ni20 -0.00041 0.00057 -0.00188
Ni21 -0.00229 -0.00039 0.00025
Ni22 -0.00178 0.00139 -0.00231
Ni23 -0.00020 -0.00082 -0.00230
Ni24 -0.05869 0.00101 0.00543
In1 0.00000 0.00057 0.00003
In2 -0.00012 -0.00094 0.00127
In3 -0.00091 -0.00020 0.00352
In4 -0.00021 -0.00169 -0.00072
In5 0.00095 -0.00090 -0.00644
In6 0.00007 0.00276 0.00239
In7 -0.00004 -0.00009 0.00357
In8 -0.00072 0.00187 -0.00407
In9 -0.00009 -0.00033 0.00176
In10 -0.00001 -0.00017 0.00141
In11 0.00046 0.00091 -0.00063
In12 0.00018 -0.00760 0.00339
In13 -0.00002 0.00365 -0.01221
In14 0.00012 -0.00203 0.00205
In15 -0.00210 0.00130 0.00229
In16 0.00012 0.00160 0.00344

Si23 moved by -0.00002 0.01500 -0.00033
Si1 0.00014 0.00370 0.00392
Si2 -0.00014 -0.00221 -0.00256
Si3 -0.00016 0.00099 -0.00144
Si4 0.00015 -0.00066 0.00180
Si5 -0.00011 0.00084 0.00282
Si6 0.00022 0.00007 -0.00114
Si7 -0.00021 0.00304 0.00014
Si8 -0.00035 -0.00409 -0.00512
Si9 0.00024 0.00066 -0.00218
Si10 -0.00004 -0.00099 0.00323
Si11 0.00030 -0.00144 0.00343
Si12 -0.00041 0.00091 -0.00384
Si13 0.00019 0.00141 0.00161
Si14 0.00010 0.00378 0.00689
Si15 -0.00033 -0.00030 0.00301
Si16 0.00003 -0.00079 0.00151
Si17 -0.00013 -0.00037 0.00070
Si18 0.00029 -0.00014 0.00053
Si19 -0.00124 -0.00644 -0.00406
Si20 0.00006 -0.00234 -0.00031
Si21 -0.00001 0.00131 -0.00070
Si22 0.00209 0.01849 -0.00133
Si23 -0.00063 -0.07507 0.00246
Si24 -0.00031 0.00091 -0.00496
Ni1 0.00023 -0.00209 0.00006
Ni2 0.00023 0.00175 -0.00080
Ni3 -0.00036 -0.00056 -0.00029
Ni4 0.00030 -0.00042 0.00011
Ni5 -0.00020 -0.00116 -0.00061
Ni6 0.00000 0.00115 -0.00012
Ni7 0.00036 -0.00127 0.00254
Ni8 -0.00053 0.00184 -0.00184
Ni9 -0.00001 -0.00067 0.00032
Ni10 -0.00030 0.00071 0.00055
Ni11 0.00053 0.00027 0.00085
Ni12 0.00005 0.00164 0.00155
Ni13 -0.00021 -0.00126 0.00049
Ni14 0.00057 -0.00047 -0.00157
Ni15 -0.00012 0.00069 -0.00124
Ni16 0.00037 -0.00050 -0.00103
Ni17 -0.00017 -0.00060 -0.00113
Ni18 0.00012 0.00092 -0.00031
Ni19 0.00393 0.02570 0.00946
Ni20 -0.00043 0.00050 -0.00177
Ni21 -0.00256 -0.00084 0.00167
Ni22 -0.00017 0.00161 -0.00192
Ni23 -0.00022 -0.00082 -0.00223
Ni24 -0.00124 0.02720 -0.00876
In1 -0.00001 0.00056 0.00005
In2 -0.00011 -0.00095 0.00123
In3 -0.00016 -0.00082 -0.00063
In4 -0.00001 -0.00098 -0.00058
In5 0.00103 -0.00103 -0.00711
In6 0.00007 0.00275 0.00236
In7 -0.00005 -0.00008 0.00358
In8 -0.00062 0.00181 -0.00371
In9 -0.00008 -0.00050 0.00159
In10 0.00000 -0.00031 0.00150
In11 0.00024 0.00054 -0.00133
In12 0.00017 -0.00759 0.00342
In13 -0.00001 0.00362 -0.01227
In14 0.00022 -0.00295 0.00521
In15 -0.00076 0.00976 0.00485
In16 0.00013 0.00161 0.00344

Si23 moved by 0.00002 -0.01500 0.00033
Si1 0.00019 0.00385 0.00391
Si2 -0.00014 -0.00220 -0.00250
Si3 -0.00018 0.00097 -0.00143
Si4 0.00017 -0.00071 0.00186
Si5 -0.00014 0.00091 0.00290
Si6 0.00027 0.00020 -0.00100
Si7 -0.00022 0.00297 0.00010
Si8 -0.00029 -0.00426 -0.00474
Si9 0.00019 0.00099 -0.00281
Si10 -0.00001 -0.00100 0.00321
Si11 0.00028 -0.00139 0.00339
Si12 -0.00040 0.00039 -0.00385
Si13 0.00007 0.00159 0.00159
Si14 0.00007 0.00514 0.00684
Si15 -0.00017 -0.00012 0.00354
Si16 0.00012 -0.00078 0.00195
Si17 -0.00032 -0.00055 0.00097
Si18 0.00004 0.00010 0.00157
Si19 -0.00192 -0.00054 -0.00509
Si20 -0.00002 -0.00239 -0.00030
Si21 0.00003 0.00128 -0.00066
Si22 0.00395 -0.01861 0.00246
Si23 -0.00017 0.07380 -0.01096
Si24 -0.00028 0.00094 -0.00489
Ni1 0.00019 -0.00211 -0.00024
Ni2 0.00025 0.00167 -0.00089
Ni3 -0.00026 -0.00036 -0.00032
Ni4 0.00018 -0.00045 -0.00008
Ni5 -0.00022 -0.00108 -0.00078
Ni6 -0.00002 0.00109 -0.00011
Ni7 0.00036 -0.00121 0.00268
Ni8 -0.00054 0.00181 -0.00147
Ni9 -0.00002 -0.00063 0.00027
Ni10 -0.00032 0.00064 0.00058
Ni11 0.00050 0.00027 0.00120
Ni12 0.00007 0.00162 0.00150
Ni13 -0.00012 -0.00121 -0.00008
Ni14 0.00032 -0.00159 -0.00058
Ni15 -0.00013 0.00034 -0.00102
Ni16 0.00032 -0.00032 -0.00112
Ni17 0.00010 -0.00044 -0.00253
Ni18 0.00023 0.00114 -0.00065
Ni19 -0.00053 -0.02640 -0.00606
Ni20 -0.00041 0.00065 -0.00183
Ni21 -0.00084 -0.00012 -0.00001
Ni22 -0.00200 0.00210 0.00222
Ni23 -0.00019 -0.00083 -0.00236
Ni24 0.00079 -0.02517 0.01261
In1 0.00000 0.00056 0.00001
In2 -0.00013 -0.00092 0.00131
In3 0.00098 -0.00021 0.01209
In4 -0.00024 -0.00232 -0.00094
In5 0.00120 -0.00102 -0.00593
In6 0.00007 0.00276 0.00240
In7 -0.00004 -0.00010 0.00357
In8 -0.00093 0.00211 -0.00408
In9 -0.00005 -0.00031 0.00147
In10 -0.00002 0.00005 0.00146
In11 0.00035 0.00143 0.00008
In12 0.00018 -0.00760 0.00335
In13 -0.00002 0.00363 -0.01217
In14 -0.00030 -0.00150 -0.00072
In15 -0.00002 -0.00813 -0.00234
In16 0.00013 0.00159 0.00345

Si23 moved by -0.00049 -0.00092 0.01496
Si1 0.00015 0.00391 0.00380
Si2 -0.00013 -0.00221 -0.00251
Si3 -0.00017 0.00099 -0.00147
Si4 0.00018 -0.00075 0.00175
Si5 -0.00015 0.00076 0.00287
Si6 0.00023 0.00002 -0.00114
Si7 -0.00021 0.00302 0.00014
Si8 -0.00030 -0.00414 -0.00444
Si9 0.00015 0.00078 -0.00287
Si10 -0.00003 -0.00102 0.00321
Si11 0.00028 -0.00140 0.00341
Si12 -0.00029 0.00063 -0.00376
Si13 0.00013 0.00158 0.00167
Si14 0.00018 0.00487 0.00849
Si15 -0.00020 -0.00024 0.00485
Si16 0.00011 -0.00076 0.00175
Si17 -0.00026 -0.00072 0.00082
Si18 -0.00003 0.00011 0.00156
Si19 -0.00412 -0.00265 0.01329
Si20 0.00002 -0.00237 -0.00017
Si21 0.00001 0.00131 -0.00061
Si22 0.00688 -0.00214 0.00907
Si23 0.00602 0.00884 -0.08519
Si24 -0.00030 0.00096 -0.00491
Ni1 0.00021 -0.00213 0.00002
Ni2 0.00023 0.00172 -0.00079
Ni3 -0.00034 -0.00044 -0.00054
Ni4 0.00025 -0.00033 -0.00026
Ni5 -0.00019 -0.00106 -0.00070
Ni6 0.00001 0.00121 0.00000
Ni7 0.00036 -0.00125 0.00248
Ni8 -0.00050 0.00146 -0.00183
Ni9 -0.00001 -0.00070 0.00028
Ni10 -0.00033 0.00074 0.00059
Ni11 0.00050 0.00045 0.00168
Ni12 0.00006 0.00164 0.00155
Ni13 -0.00018 -0.00124 0.00031
Ni14 0.00035 -0.00105 -0.00062
Ni15 -0.00011 0.00054 -0.00120
Ni16 0.00038 -0.00042 -0.00121
Ni17 0.00007 0.00007 -0.00304
Ni18 0.00021 0.00110 -0.00063
Ni19 -0.00249 0.01371 0.01595
Ni20 -0.00043 0.00051 -0.00193
Ni21 -0.00018 -0.00155 0.00240
Ni22 -0.00109 0.00352 0.00248
Ni23 -0.00020 -0.00083 -0.00235
Ni24 -0.00591 -0.01946 0.01699
In1 0.00000 0.00055 -0.00001
In2 -0.00012 -0.00092 0.00120
In3 0.00184 -0.00089 0.03108
In4 -0.00005 -0.00206 0.00009
In5 0.00115 -0.00063 -0.00677
In6 0.00005 0.00278 0.00241
In7 -0.00003 -0.00011 0.00357
In8 -0.00079 0.00177 -0.00458
In9 -0.00008 -0.00058 0.00168
In10 -0.00004 -0.00005 0.00141
In11 0.00047 0.00005 -0.00068
In12 0.00018 -0.00760 0.00340
In13 -0.00001 0.00362 -0.01220
In14 -0.00044 -0.00111 0.00048
In15 -0.00106 -0.00202 -0.00373
In16 0.00013 0.00161 0.00343

Si23 moved by 0.00049 0.00092 -0.01496
Si1 0.00018 0.00366 0.00401
Si2 -0.00015 -0.00220 -0.00254
Si3 -0.00017 0.00097 -0.00139
Si4 0.00014 -0.00063 0.00190
Si5 -0.00009 0.00099 0.00286
Si6 0.00025 0.00024 -0.00101
Si7 -0.00022 0.00298 0.00011
Si8 -0.00033 -0.00422 -0.00544
Si9 0.00028 0.00086 -0.00214
Si10 -0.00002 -0.00097 0.00323
Si11 0.00030 -0.00143 0.00341
Si12 -0.00051 0.00067 -0.00391
Si13 0.00013 0.00142 0.00154
Si14 -0.00001 0.00407 0.00515
Si15 -0.00033 -0.00020 0.00166
Si16 0.00005 -0.00081 0.00171
Si17 -0.00019 -0.00021 0.00085
Si18 0.00036 -0.00017 0.00050
Si19 0.00080 -0.00431 -0.02175
Si20 0.00002 -0.00237 -0.00045
Si21 0.00001 0.00128 -0.00074
Si22 -0.00090 0.00181 -0.00881
Si23 -0.00588 -0.00997 0.08095
Si24 -0.00029 0.00089 -0.00494
Ni1 0.00021 -0.00206 -0.00020
Ni2 0.00025 0.00170 -0.00091
Ni3 -0.00028 -0.00047 -0.00006
Ni4 0.00023 -0.00054 0.00031
Ni5 -0.00022 -0.00118 -0.00069
Ni6 -0.00002 0.00104 -0.00022
Ni7 0.00035 -0.00123 0.00274
Ni8 -0.00057 0.00220 -0.00147
Ni9 -0.00002 -0.00060 0.00031
Ni10 -0.00029 0.00060 0.00054
Ni11 0.00052 0.00009 0.00037
Ni12 0.00006 0.00162 0.00149
Ni13 -0.00015 -0.00123 0.00010
Ni14 0.00056 -0.00101 -0.00144
Ni15 -0.00014 0.00050 -0.00106
Ni16 0.00032 -0.00040 -0.00095
Ni17 -0.00015 -0.00111 -0.00060
Ni18 0.00014 0.00097 -0.00032
Ni19 0.00562 -0.01488 -0.01357
Ni20 -0.00041 0.00063 -0.00167
Ni21 -0.00322 0.00070 -0.00083
Ni22 -0.00105 0.00016 -0.00218
Ni23 -0.00021 -0.00082 -0.00223
Ni24 0.00518 0.02160 -0.01409
In1 0.00000 0.00057 0.00007
In2 -0.00012 -0.00095 0.00134
In3 -0.00122 0.00015 -0.02199
In4 -0.00019 -0.00121 -0.00159
In5 0.00108 -0.00141 -0.00629
In6 0.00009 0.00273 0.00235
In7 -0.00006 -0.00007 0.00357
In8 -0.00076 0.00216 -0.00318
In9 -0.00005 -0.00023 0.00139
In10 0.00003 -0.00022 0.00156
In11 0.00014 0.00186 -0.00054
In12 0.00017 -0.00759 0.00337
In13 -0.00002 0.00363 -0.01225
In14 0.00039 -0.00330 0.00389
In15 0.00025 0.00368 0.00673
In16 0.00014 0.00159 0.00345

Si24 moved by 0.01500 0.00001 -0.00028
Si1 0.00014 0.00377 0.00392
Si2 -0.00012 -0.00222 -0.00254
Si3 -0.00020 0.00098 -0.00143
Si4 0.00018 -0.00068 0.00184
Si5 -0.00010 0.00086 0.00285
Si6 0.00029 0.00013 -0.00109
Si7 -0.00026 0.00302 0.00013
Si8 -0.00033 -0.00418 -0.00493
Si9 0.00023 0.00083 -0.00250
Si10 -0.00012 -0.00100 0.00323
Si11 0.00072 -0.00141 0.00340
Si12 -0.00042 0.00065 -0.00383
Si13 0.00103 0.00152 0.00162
Si14 0.00006 0.00447 0.00686
Si15 -0.00021 -0.00021 0.00326
Si16 0.00011 -0.00081 0.00175
Si17 -0.00047 -0.00043 0.00086
Si18 0.00012 0.00000 0.00109
Si19 -0.00156 -0.00351 -0.00451
Si20 0.00342 -0.00239 -0.00042
Si21 0.03701 0.00066 -0.00198
Si22 0.00297 -0.00009 0.00003
Si23 -0.00029 -0.00064 -0.00347
Si24 -0.12897 -0.00039 -0.00076
Ni1 0.00020 -0.00210 -0.00010
Ni2 0.00032 0.00172 -0.00081
Ni3 -0.00030 -0.00045 -0.00030
Ni4 0.00026 -0.00044 0.00001
Ni5 -0.00021 -0.00112 -0.00070
Ni6 -0.00003 0.00112 -0.00011
Ni7 0.00048 -0.00123 0.00259
Ni8 -0.00053 0.00184 -0.00164
Ni9 -0.00010 -0.00064 0.00030
Ni10 -0.00028 0.00066 0.00056
Ni11 0.00052 0.00026 0.00102
Ni12 0.00011 0.00162 0.00151
Ni13 -0.00010 -0.00125 0.00017
Ni14 0.00044 -0.00103 -0.00109
Ni15 -0.00238 0.00052 -0.00111
Ni16 0.00258 -0.00038 -0.00108
Ni17 0.00004 -0.00053 -0.00185
Ni18 0.00066 0.00103 -0.00049
Ni19 0.00166 -0.00062 0.00146
Ni20 0.07001 0.00201 -0.00467
Ni21 -0.00169 -0.00046 0.00084
Ni22 -0.00109 0.00184 0.00016
Ni23 -0.00147 -0.00066 -0.00218
Ni24 -0.00023 0.00129 0.00165
In1 -0.00001 0.00056 0.00002
In2 -0.00013 -0.00094 0.00128
In3 0.00040 -0.00052 0.00574
In4 -0.00011 -0.00163 -0.00078
In5 0.00112 -0.00104 -0.00652
In6 0.00023 0.00275 0.00238
In7 -0.00015 -0.00009 0.00359
In8 -0.00078 0.00197 -0.00389
In9 0.00000 -0.00042 0.00155
In10 0.00010 -0.00012 0.00146
In11 0.00031 0.00097 -0.00060
In12 0.00021 -0.00759 0.00340
In13 0.01604 0.00398 -0.01214
In14 -0.00005 -0.00222 0.00224
In15 -0.00042 0.00083 0.00143
In16 0.00116 0.00157 0.00331

Si24 moved by -0.01500 -0.00001 0.00028
Si1 0.00019 0.00378 0.00391
Si2 -0.00016 -0.00220 -0.00252
Si3 -0.00014 0.00098 -0.00143
Si4 0.00015 -0.00070 0.00182
Si5 -0.00015 0.00089 0.00288
Si6 0.00019 0.00014 -0.00106
Si7 -0.00017 0.00299 0.00011
Si8 -0.00031 -0.00418 -0.00493
Si9 0.00020 0.00082 -0.00249
Si10 0.00006 -0.00099 0.00320
Si11 -0.00014 -0.00143 0.00342
Si12 -0.00038 0.00064 -0.00386
Si13 -0.00076 0.00146 0.00161
Si14 0.00012 0.00444 0.00688
Si15 -0.00029 -0.00022 0.00327
Si16 0.00005 -0.00077 0.00171
Si17 0.00002 -0.00049 0.00082
Si18 0.00021 -0.00005 0.00100
Si19 -0.00160 -0.00347 -0.00453
Si20 -0.00338 -0.00233 -0.00025
Si21 -0.03702 0.00033 -0.00076
Si22 0.00299 -0.00011 0.00001
Si23 -0.00030 -0.00062 -0.00345
Si24 0.12845 0.00020 -0.00547
Ni1 0.00022 -0.00209 -0.00008
Ni2 0.00016 0.00170 -0.00088
Ni3 -0.00032 -0.00046 -0.00031
Ni4 0.00023 -0.00043 0.00003
Ni5 -0.00020 -0.00112 -0.00069
Ni6 0.00002 0.00112 -0.00011
Ni7 0.00024 -0.00124 0.00263
Ni8 -0.00053 0.00182 -0.00166
Ni9 0.00007 -0.00066 0.00029
Ni10 -0.00034 0.00068 0.00057
Ni11 0.00051 0.00028 0.00102
Ni12 0.00001 0.00164 0.00153
Ni13 -0.00023 -0.00123 0.00023
Ni14 0.00045 -0.00103 -0.00107
Ni15 0.00213 0.00056 -0.00116
Ni16 -0.00189 -0.00040 -0.00103
Ni17 -0.00011 -0.00052 -0.00180
Ni18 -0.00030 0.00104 -0.00049
Ni19 0.00167 -0.00064 0.00148
Ni20 -0.07090 0.00174 -0.00174
Ni21 -0.00169 -0.00045 0.00081
Ni22 -0.00109 0.00185 0.00017
Ni23 0.00107 -0.00062 -0.00232
Ni24 -0.00025 0.00129 0.00164
In1 0.00001 0.00056 0.00004
In2 -0.00011 -0.00093 0.00126
In3 0.00042 -0.00051 0.00573
In4 -0.00014 -0.00164 -0.00080
In5 0.00111 -0.00102 -0.00651
In6 -0.00010 0.00276 0.00238
In7 0.00006 -0.00009 0.00355
In8 -0.00078 0.00196 -0.00387
In9 -0.00013 -0.00039 0.00154
In10 -0.00012 -0.00014 0.00150
In11 0.00029 0.00097 -0.00062
In12 0.00014 -0.00758 0.00341
In13 -0.01606 0.00387 -0.01163
In14 -0.00001 -0.00222 0.00229
In15 -0.00044 0.00083 0.00144
In16 -0.00090 0.00162 0.00335

Si24 moved by -0.00002 0.01500 -0.00033
Si1 0.00016 0.00379 0.00396
Si2 -0.00014 -0.00237 -0.00264
Si3 -0.00016 0.00107 -0.00141
Si4 0.00016 -0.00069 0.00179
Si5 -0.00013 0.00091 0.00292
Si6 0.00023 0.00012 -0.00116
Si7 -0.00022 0.00315 0.00008
Si8 -0.00031 -0.00419 -0.00495
Si9 0.00021 0.00083 -0.00251
Si10 -0.00003 -0.00103 0.00327
Si11 0.00030 -0.00115 0.00381
Si12 -0.00039 0.00066 -0.00385
Si13 0.00014 0.00137 0.00214
Si14 0.00012 0.00452 0.00691
Si15 -0.00025 -0.00026 0.00321
Si16 0.00006 -0.00070 0.00118
Si17 -0.00021 -0.00030 0.00096
Si18 0.00015 0.00006 0.00109
Si19 -0.00159 -0.00359 -0.00447
Si20 -0.00016 0.00075 -0.00913
Si21 0.00042 0.02333 0.01461
Si22 0.00299 -0.00009 0.00002
Si23 -0.00028 -0.00065 -0.00342
Si24 -0.00012 -0.16739 0.01087
Ni1 0.00021 -0.00209 -0.00008
Ni2 0.00024 0.00188 -0.00073
Ni3 -0.00031 -0.00048 -0.00030
Ni4 0.00024 -0.00046 -0.00002
Ni5 -0.00020 -0.00110 -0.00080
Ni6 -0.00001 0.00109 -0.00018
Ni7 0.00036 -0.00149 0.00245
Ni8 -0.00053 0.00183 -0.00163
Ni9 -0.00002 -0.00090 0.00041
Ni10 -0.00030 0.00079 0.00065
Ni11 0.00050 0.00028 0.00099
Ni12 0.00006 0.00159 0.00163
Ni13 -0.00015 -0.00161 0.00070
Ni14 0.00044 -0.00110 -0.00121
Ni15 -0.00017 0.00195 -0.00252
Ni16 0.00037 0.00136 -0.00097
Ni17 -0.00002 -0.00055 -0.00184
Ni18 0.00016 0.00120 -0.00047
Ni19 0.00164 -0.00060 0.00152
Ni20 -0.00082 0.02760 -0.02529
Ni21 -0.00169 -0.00050 0.00073
Ni22 -0.00110 0.00184 0.00013
Ni23 -0.00014 0.09304 0.00247
Ni24 -0.00025 0.00127 0.00160
In1 0.00000 0.00054 0.00000
In2 -0.00012 -0.00091 0.00135
In3 0.00040 -0.00050 0.00571
In4 -0.00011 -0.00161 -0.00077
In5 0.00110 -0.00101 -0.00649
In6 0.00007 0.00222 0.00242
In7 -0.00005 -0.00005 0.00345
In8 -0.00076 0.00195 -0.00388
In9 -0.00006 -0.00035 0.00177
In10 -0.00001 -0.00026 0.00164
In11 0.00029 0.00096 -0.00061
In12 0.00018 -0.00584 0.00408
In13 0.00026 0.01603 0.00076
In14 -0.00004 -0.00222 0.00227
In15 -0.00044 0.00085 0.00146
In16 -0.00020 0.00725 -0.01367

Si24 moved by 0.00002 -0.01500 0.00033
Si1 0.00017 0.00377 0.00386
Si2 -0.00014 -0.00205 -0.00241
Si3 -0.00017 0.00089 -0.00145
Si4 0.00016 -0.00068 0.00187
Si5 -0.00012 0.00085 0.00281
Si6 0.00025 0.00015 -0.00097
Si7 -0.00021 0.00285 0.00017
Si8 -0.00032 -0.00416 -0.00491
Si9 0.00022 0.00082 -0.00248
Si10 -0.00002 -0.00097 0.00317
Si11 0.00028 -0.00167 0.00300
Si12 -0.00041 0.00064 -0.00384
Si13 0.00012 0.00162 0.00109
Si14 0.00006 0.00440 0.00682
Si15 -0.00025 -0.00017 0.00331
Si16 0.00010 -0.00088 0.00228
Si17 -0.00024 -0.00061 0.00071
Si18 0.00017 -0.00010 0.00099
Si19 -0.00157 -0.00338 -0.00457
Si20 0.00020 -0.00562 0.00829
Si21 -0.00042 -0.02087 -0.01665
Si22 0.00298 -0.00011 0.00002
Si23 -0.00030 -0.00062 -0.00349
Si24 -0.00044 0.17212 -0.01925
Ni1 0.00020 -0.00211 -0.00010
Ni2 0.00024 0.00153 -0.00096
Ni3 -0.00031 -0.00044 -0.00031
Ni4 0.00025 -0.00041 0.00006
Ni5 -0.00021 -0.00114 -0.00060
Ni6 -0.00001 0.00115 -0.00005
Ni7 0.00036 -0.00098 0.00277
Ni8 -0.00053 0.00183 -0.00167
Ni9 -0.00001 -0.00039 0.00017
Ni10 -0.00032 0.00055 0.00047
Ni11 0.00052 0.00026 0.00104
Ni12 0.00006 0.00166 0.00142
Ni13 -0.00018 -0.00086 -0.00027
Ni14 0.00045 -0.00095 -0.00095
Ni15 -0.00008 -0.00090 0.00018
Ni16 0.00032 -0.00217 -0.00117
Ni17 -0.00005 -0.00050 -0.00181
Ni18 0.00019 0.00087 -0.00050
Ni19 0.00168 -0.00066 0.00142
Ni20 -0.00004 -0.02628 0.02104
Ni21 -0.00170 -0.00041 0.00092
Ni22 -0.00107 0.00185 0.00020
Ni23 -0.00027 -0.09758 -0.00770
Ni24 -0.00023 0.00130 0.00170
In1 0.00000 0.00058 0.00006
In2 -0.00013 -0.00096 0.00119
In3 0.00041 -0.00053 0.00576
In4 -0.00013 -0.00166 -0.00080
In5 0.00113 -0.00105 -0.00654
In6 0.00006 0.00329 0.00236
In7 -0.00004 -0.00013 0.00370
In8 -0.00079 0.00198 -0.00389
In9 -0.00007 -0.00046 0.00131
In10 -0.00001 -0.00001 0.00133
In11 0.00031 0.00098 -0.00062
In12 0.00016 -0.00933 0.00275
In13 -0.00028 -0.00872 -0.02482
In14 -0.00003 -0.00222 0.00226
In15 -0.00042 0.00082 0.00142
In16 0.00046 -0.00399 0.02086

Si24 moved by -0.00049 -0.00092 0.01496
Si1 0.00016 0.00378 0.00390
Si2 -0.00014 -0.00215 -0.00264
Si3 -0.00017 0.00097 -0.00148
Si4 0.00016 -0.00070 0.00176
Si5 -0.00012 0.00085 0.00290
Si6 0.00024 -0.00003 -0.00097
Si7 -0.00021 0.00308 0.00013
Si8 -0.00032 -0.00418 -0.00489
Si9 0.00021 0.00082 -0.00250
Si10 -0.00001 -0.00115 0.00348
Si11 0.00025 -0.00106 0.00313
Si12 -0.00041 0.00062 -0.00383
Si13 0.00011 0.00066 0.00343
Si14 0.00013 0.00451 0.00682
Si15 -0.00030 -0.00029 0.00322
Si16 0.00011 -0.00085 0.00319
Si17 -0.00025 -0.00064 -0.00019
Si18 0.00016 0.00007 0.00067
Si19 -0.00160 -0.00359 -0.00456
Si20 0.00025 -0.00768 0.02104
Si21 -0.00147 0.01899 0.01399
Si22 0.00300 -0.00006 0.00000
Si23 -0.00030 -0.00067 -0.00345
Si24 0.00394 0.02366 -0.11977
Ni1 0.00021 -0.00211 -0.00004
Ni2 0.00024 0.00161 -0.00073
Ni3 -0.00031 -0.00048 -0.00031
Ni4 0.00024 -0.00041 0.00004
Ni5 -0.00021 -0.00106 -0.00055
Ni6 -0.00001 0.00118 -0.00009
Ni7 0.00034 -0.00100 0.00224
Ni8 -0.00053 0.00184 -0.00175
Ni9 -0.00001 -0.00068 0.00014
Ni10 -0.00031 0.00084 0.00055
Ni11 0.00052 0.00029 0.00104
Ni12 0.00006 0.00161 0.00107
Ni13 -0.00014 0.00047 0.00164
Ni14 0.00046 -0.00095 -0.00081
Ni15 -0.00004 -0.00064 -0.00317
Ni16 0.00036 -0.00157 0.00565
Ni17 -0.00005 -0.00056 -0.00171
Ni18 0.00013 0.00077 -0.00120
Ni19 0.00170 -0.00071 0.00150
Ni20 -0.00357 -0.01770 0.02174
Ni21 -0.00169 -0.00041 0.00079
Ni22 -0.00110 0.00180 0.00019
Ni23 -0.00011 -0.01391 -0.00251
Ni24 -0.00021 0.00138 0.00159
In1 -0.00001 0.00055 -0.00010
In2 -0.00012 -0.00088 0.00120
In3 0.00041 -0.00049 0.00571
In4 -0.00011 -0.00162 -0.00072
In5 0.00113 -0.00104 -0.00656
In6 0.00004 0.00336 0.00180
In7 -0.00004 -0.00010 0.00330
In8 -0.00079 0.00199 -0.00392
In9 -0.00006 -0.00047 0.00159
In10 0.00000 0.00017 0.00134
In11 0.00029 0.00094 -0.00058
In12 0.00023 -0.00836 0.00552
In13 -0.00066 0.01828 -0.00126
In14 -0.00002 -0.00221 0.00226
In15 -0.00043 0.00086 0.00143
In16 0.00079 -0.01551 0.04029

Si24 moved by 0.00049 0.00092 -0.01496
Si1 0.00017 0.00378 0.00393
Si2 -0.00014 -0.00226 -0.00241
Si3 -0.00017 0.00099 -0.00139
Si4 0.00016 -0.00068 0.00190
Si5 -0.00012 0.00091 0.00283
Si6 0.00025 0.00030 -0.00118
Si7 -0.00022 0.00293 0.00010
Si8 -0.00031 -0.00418 -0.00497
Si9 0.00022 0.00083 -0.00249
Si10 -0.00004 -0.00085 0.00296
Si11 0.00033 -0.00177 0.00368
Si12 -0.00039 0.00068 -0.00386
Si13 0.00015 0.00227 -0.00027
Si14 0.00005 0.00441 0.00692
Si15 -0.00020 -0.00014 0.00330
Si16 0.00005 -0.00072 0.00027
Si17 -0.00020 -0.00028 0.00188
Si18 0.00017 -0.00011 0.00142
Si19 -0.00156 -0.00338 -0.00448
Si20 -0.00023 0.00347 -0.02262
Si21 0.00164 -0.01698 -0.01518
Si22 0.00296 -0.00014 0.00003
Si23 -0.00028 -0.00060 -0.00347
Si24 -0.00495 -0.02206 0.10820
Ni1 0.00021 -0.00209 -0.00015
Ni2 0.00024 0.00182 -0.00096
Ni3 -0.00031 -0.00043 -0.00029
Ni4 0.00025 -0.00046 -0.00001
Ni5 -0.00020 -0.00117 -0.00085
Ni6 -0.00001 0.00106 -0.00014
Ni7 0.00038 -0.00150 0.00298
Ni8 -0.00054 0.00182 -0.00155
Ni9 -0.00002 -0.00062 0.00044
Ni10 -0.00031 0.00050 0.00059
Ni11 0.00050 0.00024 0.00099
Ni12 0.00006 0.00165 0.00200
Ni13 -0.00019 -0.00296 -0.00124
Ni14 0.00044 -0.00111 -0.00136
Ni15 -0.00021 0.00168 0.00081
Ni16 0.00033 0.00077 -0.00776
Ni17 -0.00002 -0.00049 -0.00191
Ni18 0.00022 0.00131 0.00027
Ni19 0.00163 -0.00055 0.00144
Ni20 0.00303 0.01949 -0.02569
Ni21 -0.00169 -0.00050 0.00087
Ni22 -0.00107 0.00189 0.00013
Ni23 -0.00030 0.01275 -0.00163
Ni24 -0.00027 0.00119 0.00170
In1 0.00000 0.00057 0.00015
In2 -0.00013 -0.00099 0.00134
In3 0.00041 -0.00054 0.00577
In4 -0.00013 -0.00164 -0.00085
In5 0.00110 -0.00102 -0.00647
In6 0.00010 0.00213 0.00299
In7 -0.00006 -0.00007 0.00384
In8 -0.00076 0.00193 -0.00384
In9 -0.00007 -0.00035 0.00150
In10 -0.00001 -0.00042 0.00164
In11 0.00031 0.00101 -0.00064
In12 0.00012 -0.00686 0.00132
In13 0.00056 -0.01060 -0.02309
In14 -0.00004 -0.00222 0.00226
In15 -0.00043 0.00081 0.00144
In16 -0.00046 0.01758 -0.03116

Ni1 moved by 0.01500 0.00001 -0.00028
Si1 0.03632 0.00379 0.00448
Si2 -0.00006 -0.00220 -0.00253
Si3 -0.00019 0.00098 -0.00144
Si4 -0.00636 -0.00092 0.00195
Si5 0.08378 0.00257 -0.00023
Si6 0.00131 0.00012 -0.00113
Si7 -0.00021 0.00300 0.00011
Si8 0.00051 -0.00423 -0.00493
Si9 0.00210 0.00084 -0.00254
Si10 -0.00006 -0.00100 0.00322
Si11 0.00029 -0.00141 0.00342
Si12 -0.00039 0.00063 -0.00389
Si13 0.00013 0.00150 0.00160
Si14 0.00009 0.00446 0.00687
Si15 -0.00026 -0.00022 0.00326
Si16 0.00008 -0.00077 0.00173
Si17 -0.00022 -0.00046 0.00086
Si18 0.00019 -0.00003 0.00105
Si19 -0.00159 -0.00346 -0.00456
Si20 0.00001 -0.00237 -0.00030
Si21 0.00001 0.00130 -0.00066
Si22 0.00298 -0.00014 -0.00001
Si23 -0.00028 -0.00062 -0.00346
Si24 -0.00031 0.00093 -0.00493
Ni1 -0.13866 -0.00228 0.00390
Ni2 -0.00006 0.00172 -0.00084
Ni3 -0.01030 -0.00042 -0.00021
Ni4 -0.01364 -0.00057 0.00000
Ni5 0.00002 -0.00111 -0.00070
Ni6 0.05081 -0.00009 -0.00182
Ni7 0.00038 -0.00125 0.00259
Ni8 -0.00125 0.00182 -0.00161
Ni9 0.00013 -0.00065 0.00028
Ni10 -0.00019 0.00068 0.00057
Ni11 0.00109 0.00028 0.00099
Ni12 0.00011 0.00163 0.00154
Ni13 -0.00017 -0.00123 0.00021
Ni14 0.00045 -0.00104 -0.00108
Ni15 -0.00013 0.00052 -0.00113
Ni16 0.00034 -0.00042 -0.00108
Ni17 -0.00004 -0.00051 -0.00183
Ni18 0.00019 0.00103 -0.00048
Ni19 0.00167 -0.00063 0.00148
Ni20 -0.00040 0.00056 -0.00180
Ni21 -0.00171 -0.00047 0.00085
Ni22 -0.00108 0.00187 0.00017
Ni23 -0.00020 -0.00082 -0.00232
Ni24 -0.00027 0.00129 0.00166
In1 0.00020 0.00057 0.00000
In2 -0.00597 -0.00091 0.00146
In3 0.00038 -0.00051 0.00575
In4 -0.00009 -0.00163 -0.00080
In5 0.00110 -0.00101 -0.00649
In6 0.00003 0.00276 0.00238
In7 -0.00004 -0.00010 0.00357
In8 -0.00074 0.00196 -0.00385
In9 -0.00006 -0.00039 0.00154
In10 -0.00001 -0.00015 0.00148
In11 0.00031 0.00096 -0.00063
In12 0.00017 -0.00759 0.00339
In13 0.00000 0.00363 -0.01223
In14 0.00001 -0.00222 0.00228
In15 -0.00042 0.00084 0.00144
In16 0.00015 0.00159 0.00343

Ni1 moved by -0.01500 -0.00001 0.00028
Si1 -0.03594 0.00361 0.00592
Si2 -0.00022 -0.00222 -0.00251
Si3 -0.00015 0.00099 -0.00143
Si4 0.00669 -0.00084 0.00164
Si5 -0.08408 0.00239 0.00294
Si6 -0.00083 0.00014 -0.00106
Si7 -0.00022 0.00302 0.00013
Si8 -0.00115 -0.00415 -0.00494
Si9 -0.00167 0.00083 -0.00249
Si10 0.00001 -0.00100 0.00322
Si11 0.00029 -0.00142 0.00340
Si12 -0.00042 0.00066 -0.00381
Si13 0.00013 0.00150 0.00160
Si14 0.00009 0.00445 0.00687
Si15 -0.00024 -0.00021 0.00326
Si16 0.00008 -0.00079 0.00173
Si17 -0.00023 -0.00046 0.00081
Si18 0.00013 -0.00001 0.00104
Si19 -0.00158 -0.00351 -0.00448
Si20 0.00002 -0.00236 -0.00031
Si21 0.00001 0.00130 -0.00069
Si22 0.00298 -0.00006 0.00005
Si23 -0.00030 -0.00065 -0.00346
Si24 -0.00028 0.00093 -0.00493
Ni1 0.13911 -0.00191 -0.00141
Ni2 0.00054 0.00171 -0.00088
Ni3 0.00967 -0.00042 -0.00062
Ni4 0.01411 -0.00054 -0.00045
Ni5 -0.00044 -0.00112 -0.00069
Ni6 -0.05085 -0.00024 0.00006
Ni7 0.00033 -0.00123 0.00262
Ni8 0.00019 0.00183 -0.00167
Ni9 -0.00016 -0.00065 0.00030
Ni10 -0.00043 0.00067 0.00055
Ni11 -0.00006 0.00027 0.00104
Ni12 0.00001 0.00163 0.00150
Ni13 -0.00016 -0.00124 0.00022
Ni14 0.00044 -0.00102 -0.00107
Ni15 -0.00012 0.00052 -0.00113
Ni16 0.00036 -0.00040 -0.00107
Ni17 -0.00003 -0.00054 -0.00182
Ni18 0.00017 0.00104 -0.00048
Ni19 0.00165 -0.00062 0.00145
Ni20 -0.00044 0.00058 -0.00181
Ni21 -0.00167 -0.00044 0.00081
Ni22 -0.00109 0.00182 0.00015
Ni23 -0.00020 -0.00083 -0.00228
Ni24 -0.00021 0.00128 0.00164
In1 -0.00020 0.00053 0.00004
In2 0.00572 -0.00088 0.00124
In3 0.00044 -0.00052 0.00573
In4 -0.00015 -0.00164 -0.00077
In5 0.00113 -0.00106 -0.00651
In6 0.00010 0.00275 0.00238
In7 -0.00005 -0.00008 0.00359
In8 -0.00081 0.00197 -0.00390
In9 -0.00006 -0.00043 0.00154
In10 0.00000 -0.00012 0.00148
In11 0.00029 0.00099 -0.00060
In12 0.00017 -0.00760 0.00338
In13 -0.00002 0.00362 -0.01222
In14 -0.00007 -0.00222 0.00225
In15 -0.00044 0.00083 0.00143
In16 0.00011 0.00161 0.00345

Ni1 moved by -0.00002 0.01500 -0.00033
Si1 0.00004 0.00575 -0.00136
Si2 -0.00014 -0.00233 -0.00244
Si3 -0.00016 0.00119 -0.00074
Si4 0.00008 0.08434 -0.00030
Si5 -0.00048 0.03136 -0.01764
Si6 0.00023 0.00092 -0.00101
Si7 -0.00022 0.00303 0.00012
Si8 -0.00030 -0.00466 -0.00395
Si9 0.00020 0.00233 -0.00272
Si10 -0.00002 -0.00089 0.00331
Si11 0.00029 -0.00144 0.00340
Si12 -0.00037 0.00033 -0.00228
Si13 0.00013 0.00147 0.00163
Si14 0.00009 0.00447 0.00682
Si15 -0.00024 -0.00024 0.00326
Si16 0.00008 -0.00077 0.00173
Si17 -0.00023 -0.00046 0.00086
Si18 0.00019 -0.00001 0.00108
Si19 -0.00159 -0.00355 -0.00452
Si20 0.00002 -0.00235 -0.00032
Si21 0.00001 0.00128 -0.00070
Si22 0.00299 -0.00016 -0.00001
Si23 -0.00031 -0.00063 -0.00349
Si24 -0.00030 0.00094 -0.00494
Ni1 -0.00011 -0.17208 -0.01679
Ni2 0.00024 0.00221 -0.00122
Ni3 -0.00057 0.00510 -0.01277
Ni4 0.00080 0.00600 0.02796
Ni5 -0.00021 -0.00119 -0.00163
Ni6 0.00034 0.03935 0.01855
Ni7 0.00036 -0.00121 0.00253
Ni8 -0.00053 0.00058 -0.00148
Ni9 -0.00002 -0.00065 0.00044
Ni10 -0.00031 0.00068 0.00021
Ni11 0.00052 0.00022 0.00001
Ni12 0.00005 0.00161 0.00148
Ni13 -0.00017 -0.00124 0.00017
Ni14 0.00043 -0.00108 -0.00113
Ni15 -0.00012 0.00053 -0.00114
Ni16 0.00035 -0.00043 -0.00107
Ni17 -0.00006 -0.00052 -0.00181
Ni18 0.00018 0.00105 -0.00048
Ni19 0.00164 -0.00058 0.00156
Ni20 -0.00043 0.00058 -0.00177
Ni21 -0.00169 -0.00039 0.00077
Ni22 -0.00106 0.00187 0.00028
Ni23 -0.00019 -0.00082 -0.00232
Ni24 -0.00023 0.00126 0.00161
In1 0.00001 0.00036 0.00090
In2 0.00006 0.00055 0.01019
In3 0.00040 -0.00046 0.00579
In4 -0.00011 -0.00158 -0.00072
In5 0.00111 -0.00121 -0.00664
In6 0.00006 0.00277 0.00237
In7 -0.00004 -0.00014 0.00357
In8 -0.00078 0.00216 -0.00416
In9 -0.00008 -0.00039 0.00156
In10 0.00000 -0.00015 0.00149
In11 0.00031 0.00096 -0.00050
In12 0.00017 -0.00757 0.00340
In13 -0.00001 0.00364 -0.01219
In14 -0.00002 -0.00216 0.00228
In15 -0.00042 0.00085 0.00148
In16 0.00014 0.00159 0.00346

Ni1 moved by 0.00002 -0.01500 0.00033
Si1 0.00028 0.00178 0.00890
Si2 -0.00014 -0.00209 -0.00262
Si3 -0.00018 0.00077 -0.00211
Si4 0.00025 -0.08440 0.00459
Si5 0.00023 -0.02952 0.02278
Si6 0.00025 -0.00067 -0.00114
Si7 -0.00021 0.00297 0.00013
Si8 -0.00034 -0.00374 -0.00583
Si9 0.00023 -0.00066 -0.00230
Si10 -0.00004 -0.00110 0.00313
Si11 0.00029 -0.00139 0.00342
Si12 -0.00044 0.00096 -0.00544
Si13 0.00014 0.00152 0.00157
Si14 0.00009 0.00444 0.00691
Si15 -0.00026 -0.00019 0.00326
Si16 0.00008 -0.00080 0.00173
Si17 -0.00022 -0.00047 0.00080
Si18 0.00013 -0.00003 0.00101
Si19 -0.00157 -0.00342 -0.00452
Si20 0.00001 -0.00238 -0.00029
Si21 0.00001 0.00132 -0.00065
Si22 0.00297 -0.00004 0.00005
Si23 -0.00027 -0.00064 -0.00342
Si24 -0.00029 0.00092 -0.00492
Ni1 0.00053 0.16688 0.01685
Ni2 0.00024 0.00121 -0.00049
Ni3 -0.00004 -0.00622 0.01273
Ni4 -0.00030 -0.00701 -0.02753
Ni5 -0.00020 -0.00106 0.00020
Ni6 -0.00038 -0.03726 -0.01984
Ni7 0.00036 -0.00127 0.00268
Ni8 -0.00054 0.00311 -0.00181
Ni9 -0.00001 -0.00066 0.00014
Ni10 -0.00031 0.00067 0.00091
Ni11 0.00051 0.00034 0.00206
Ni12 0.00007 0.00165 0.00156
Ni13 -0.00016 -0.00123 0.00025
Ni14 0.00047 -0.00098 -0.00102
Ni15 -0.00013 0.00051 -0.00112
Ni16 0.00035 -0.00039 -0.00108
Ni17 -0.00001 -0.00053 -0.00183
Ni18 0.00017 0.00102 -0.00048
Ni19 0.00168 -0.00067 0.00138
Ni20 -0.00042 0.00057 -0.00184
Ni21 -0.00169 -0.00052 0.00088
Ni22 -0.00112 0.00181 0.00005
Ni23 -0.00021 -0.00083 -0.00227
Ni24 -0.00025 0.00132 0.00169
In1 -0.00002 0.00073 -0.00091
In2 -0.00030 -0.00227 -0.00747
In3 0.00041 -0.00057 0.00568
In4 -0.00013 -0.00170 -0.00086
In5 0.00112 -0.00086 -0.00639
In6 0.00007 0.00274 0.00240
In7 -0.00005 -0.00004 0.00358
In8 -0.00077 0.00176 -0.00360
In9 -0.00004 -0.00042 0.00153
In10 -0.00001 -0.00012 0.00147
In11 0.00029 0.00098 -0.00073
In12 0.00017 -0.00762 0.00338
In13 -0.00002 0.00361 -0.01226
In14 -0.00004 -0.00228 0.00225
In15 -0.00043 0.00082 0.00140
In16 0.00012 0.00161 0.00343

Ni1 moved by -0.00049 -0.00092 0.01496
Si1 -0.00140 0.00526 0.03021
Si2 -0.00016 -0.00171 -0.00363
Si3 -0.00018 0.00039 -0.00223
Si4 0.00070 -0.00822 0.00981
Si5 -0.00396 -0.02569 0.02466
Si6 0.00014 0.00005 -0.00350
Si7 -0.00022 0.00286 -0.00023
Si8 -0.00031 -0.00465 -0.00252
Si9 0.00014 0.00040 -0.00021
Si10 -0.00004 -0.00115 0.00271
Si11 0.00030 -0.00151 0.00356
Si12 -0.00037 0.00174 -0.00224
Si13 0.00012 0.00151 0.00166
Si14 0.00005 0.00448 0.00682
Si15 -0.00027 -0.00027 0.00319
Si16 0.00008 -0.00079 0.00175
Si17 -0.00023 -0.00045 0.00089
Si18 0.00017 0.00002 0.00104
Si19 -0.00156 -0.00340 -0.00458
Si20 0.00002 -0.00237 -0.00029
Si21 0.00001 0.00130 -0.00074
Si22 0.00303 -0.00027 0.00002
Si23 -0.00028 -0.00048 -0.00333
Si24 -0.00030 0.00094 -0.00487
Ni1 0.00428 -0.01226 -0.15996
Ni2 0.00032 0.00134 0.00289
Ni3 0.00069 -0.00859 0.02151
Ni4 0.00187 0.02353 0.04847
Ni5 -0.00024 -0.00206 -0.00171
Ni6 -0.00268 0.02037 -0.00783
Ni7 0.00037 -0.00109 0.00286
Ni8 -0.00065 0.00198 -0.01008
Ni9 -0.00002 -0.00053 0.00007
Ni10 -0.00032 0.00078 0.00141
Ni11 0.00051 0.00015 0.00245
Ni12 0.00006 0.00152 0.00204
Ni13 -0.00017 -0.00126 0.00019
Ni14 0.00043 -0.00107 -0.00116
Ni15 -0.00013 0.00056 -0.00117
Ni16 0.00038 -0.00048 -0.00111
Ni17 -0.00004 -0.00051 -0.00180
Ni18 0.00018 0.00105 -0.00053
Ni19 0.00170 -0.00063 0.00162
Ni20 -0.00042 0.00060 -0.00177
Ni21 -0.00169 -0.00056 0.00090
Ni22 -0.00113 0.00195 0.00038
Ni23 -0.00020 -0.00086 -0.00229
Ni24 -0.00018 0.00135 0.00141
In1 0.00003 0.00330 0.00287
In2 0.00092 0.00505 0.04100
In3 0.00039 -0.00030 0.00563
In4 -0.00012 -0.00132 -0.00041
In5 0.00115 -0.00166 -0.00637
In6 0.00005 0.00273 0.00237
In7 -0.00004 -0.00010 0.00341
In8 -0.00076 0.00242 -0.00432
In9 -0.00009 -0.00039 0.00149
In10 -0.00001 -0.00014 0.00151
In11 0.00028 0.00092 -0.00032
In12 0.00018 -0.00752 0.00338
In13 -0.00001 0.00357 -0.01224
In14 -0.00006 -0.00221 0.00201
In15 -0.00043 0.00071 0.00177
In16 0.00012 0.00165 0.00349

Ni1 moved by 0.00049 0.00092 -0.01496
Si1 0.00149 0.00211 -0.02127
Si2 -0.00011 -0.00271 -0.00139
Si3 -0.00016 0.00156 -0.00065
Si4 -0.00038 0.00667 -0.00639
Si5 0.00407 0.02817 -0.01923
Si6 0.00035 0.00019 0.00138
Si7 -0.00021 0.00316 0.00049
Si8 -0.00034 -0.00377 -0.00720
Si9 0.00029 0.00127 -0.00468
Si10 -0.00001 -0.00086 0.00371
Si11 0.00028 -0.00132 0.00325
Si12 -0.00043 -0.00044 -0.00546
Si13 0.00014 0.00149 0.00153
Si14 0.00014 0.00444 0.00691
Si15 -0.00023 -0.00016 0.00333
Si16 0.00008 -0.00078 0.00171
Si17 -0.00022 -0.00048 0.00078
Si18 0.00015 -0.00006 0.00106
Si19 -0.00160 -0.00357 -0.00447
Si20 0.00002 -0.00236 -0.00032
Si21 0.00001 0.00130 -0.00061
Si22 0.00294 0.00006 0.00002
Si23 -0.00030 -0.00079 -0.00357
Si24 -0.00029 0.00092 -0.00499
Ni1 -0.00418 0.00771 0.15824
Ni2 0.00016 0.00210 -0.00473
Ni3 -0.00125 0.00658 -0.02047
Ni4 -0.00129 -0.02292 -0.04603
Ni5 -0.00017 -0.00015 0.00042
Ni6 0.00280 -0.01802 0.00783
Ni7 0.00035 -0.00140 0.00234
Ni8 -0.00042 0.00172 0.00657
Ni9 -0.00001 -0.00079 0.00049
Ni10 -0.00030 0.00057 -0.00033
Ni11 0.00051 0.00049 -0.00043
Ni12 0.00005 0.00173 0.00100
Ni13 -0.00016 -0.00121 0.00024
Ni14 0.00046 -0.00099 -0.00099
Ni15 -0.00012 0.00048 -0.00109
Ni16 0.00032 -0.00034 -0.00104
Ni17 -0.00003 -0.00054 -0.00185
Ni18 0.00017 0.00102 -0.00044
Ni19 0.00162 -0.00062 0.00132
Ni20 -0.00042 0.00054 -0.00184
Ni21 -0.00169 -0.00035 0.00076
Ni22 -0.00105 0.00174 -0.00005
Ni23 -0.00020 -0.00080 -0.00230
Ni24 -0.00030 0.00122 0.00187
In1 -0.00003 -0.00207 -0.00300
In2 -0.00125 -0.00762 -0.04151
In3 0.00043 -0.00073 0.00584
In4 -0.00012 -0.00196 -0.00113
In5 0.00107 -0.00041 -0.00666
In6 0.00008 0.00277 0.00240
In7 -0.00005 -0.00007 0.00375
In8 -0.00079 0.00150 -0.00345
In9 -0.00003 -0.00042 0.00159
In10 -0.00001 -0.00013 0.00145
In11 0.00032 0.00103 -0.00090
In12 0.00016 -0.00766 0.00340
In13 -0.00002 0.00367 -0.01220
In14 0.00000 -0.00221 0.00251
In15 -0.00043 0.00095 0.00109
In16 0.00014 0.00155 0.00340

Ni2 moved by 0.01500 0.00001 -0.00028
Si1 0.00020 0.00378 0.00390
Si2 0.03561 -0.00212 -0.00443
Si3 -0.00673 0.00115 -0.00127
Si4 0.00020 -0.00070 0.00182
Si5 0.00090 0.00088 0.00286
Si6 0.08387 -0.00134 -0.00122
Si7 0.00069 0.00303 0.00011
Si8 -0.00030 -0.00418 -0.00494
Si9 0.00018 0.00083 -0.00251
Si10 0.00182 -0.00101 0.00319
Si11 0.00038 -0.00141 0.00342
Si12 -0.00040 0.00065 -0.00384
Si13 0.00014 0.00150 0.00160
Si14 0.00009 0.00448 0.00686
Si15 -0.00024 -0.00022 0.00327
Si16 0.00006 -0.00079 0.00173
Si17 -0.00023 -0.00046 0.00083
Si18 0.00014 -0.00001 0.00104
Si19 -0.00158 -0.00352 -0.00450
Si20 0.00002 -0.00237 -0.00031
Si21 0.00000 0.00130 -0.00069
Si22 0.00298 -0.00008 0.00003
Si23 -0.00029 -0.00065 -0.00347
Si24 -0.00022 0.00093 -0.00493
Ni1 -0.00009 -0.00209 -0.00008
Ni2 -0.13748 0.00150 0.00042
Ni3 -0.00013 -0.00045 -0.00032
Ni4 0.00032 -0.00044 0.00003
Ni5 0.05049 0.00029 -0.00086
Ni6 0.00024 0.00112 -0.00010
Ni7 -0.00044 -0.00123 0.00262
Ni8 -0.00049 0.00183 -0.00164
Ni9 -0.01010 -0.00070 0.00059
Ni10 -0.01424 0.00078 0.00105
Ni11 0.00052 0.00027 0.00103
Ni12 0.00049 0.00162 0.00151
Ni13 -0.00016 -0.00124 0.00020
Ni14 0.00045 -0.00104 -0.00108
Ni15 -0.00011 0.00052 -0.00113
Ni16 0.00036 -0.00040 -0.00107
Ni17 -0.00005 -0.00052 -0.00181
Ni18 0.00018 0.00103 -0.00047
Ni19 0.00166 -0.00062 0.00147
Ni20 -0.00043 0.00056 -0.00180
Ni21 -0.00169 -0.00044 0.00082
Ni22 -0.00109 0.00184 0.00017
Ni23 -0.00019 -0.00083 -0.00229
Ni24 -0.00024 0.00128 0.00164
In1 -0.00590 0.00051 0.00006
In2 0.00011 -0.00092 0.00127
In3 0.00042 -0.00052 0.00574
In4 -0.00015 -0.00164 -0.00078
In5 0.00111 -0.00104 -0.00652
In6 0.00012 0.00275 0.00236
In7 -0.00007 -0.00008 0.00356
In8 -0.00077 0.00197 -0.00389
In9 -0.00006 -0.00041 0.00153
In10 0.00000 -0.00014 0.00148
In11 0.00029 0.00097 -0.00061
In12 0.00017 -0.00759 0.00339
In13 -0.00003 0.00362 -0.01222
In14 -0.00002 -0.00222 0.00226
In15 -0.00043 0.00083 0.00144
In16 0.00012 0.00159 0.00343

Ni2 moved by -0.01500 -0.00001 0.00028
Si1 0.00013 0.00378 0.00390
Si2 -0.03595 -0.00217 -0.00322
Si3 0.00640 0.00120 -0.00154
Si4 0.00012 -0.00068 0.00184
Si5 -0.00114 0.00087 0.00291
Si6 -0.08333 -0.00160 0.00208
Si7 -0.00112 0.00302 0.00017
Si8 -0.00033 -0.00418 -0.00493
Si9 0.00025 0.00082 -0.00248
Si10 -0.00187 -0.00100 0.00329
Si11 0.00020 -0.00142 0.00340
Si12 -0.00041 0.00064 -0.00386
Si13 0.00012 0.00150 0.00159
Si14 0.00010 0.00444 0.00687
Si15 -0.00026 -0.00021 0.00326
Si16 0.00009 -0.00078 0.00173
Si17 -0.00022 -0.00046 0.00083
Si18 0.00018 -0.00003 0.00105
Si19 -0.00158 -0.00345 -0.00455
Si20 0.00002 -0.00236 -0.00030
Si21 0.00002 0.00130 -0.00067
Si22 0.00298 -0.00012 0.00000
Si23 -0.00029 -0.00062 -0.00345
Si24 -0.00037 0.00093 -0.00493
Ni1 0.00050 -0.00211 -0.00008
Ni2 0.13793 0.00190 -0.00477
Ni3 -0.00049 -0.00046 -0.00028
Ni4 0.00016 -0.00044 0.00001
Ni5 -0.05087 0.00006 0.00101
Ni6 -0.00026 0.00111 -0.00013
Ni7 0.00115 -0.00124 0.00256
Ni8 -0.00058 0.00183 -0.00164
Ni9 0.01008 -0.00067 0.00019
Ni10 0.01363 0.00082 0.00057
Ni11 0.00050 0.00026 0.00101
Ni12 -0.00037 0.00162 0.00154
Ni13 -0.00017 -0.00124 0.00021
Ni14 0.00044 -0.00102 -0.00108
Ni15 -0.00014 0.00052 -0.00113
Ni16 0.00034 -0.00041 -0.00107
Ni17 -0.00003 -0.00053 -0.00183
Ni18 0.00017 0.00104 -0.00049
Ni19 0.00166 -0.00063 0.00147
Ni20 -0.00041 0.00058 -0.00180
Ni21 -0.00169 -0.00047 0.00083
Ni22 -0.00109 0.00184 0.00016
Ni23 -0.00021 -0.00082 -0.00230
Ni24 -0.00024 0.00129 0.00166
In1 0.00589 0.00053 -0.00016
In2 -0.00035 -0.00093 0.00128
In3 0.00040 -0.00052 0.00574
In4 -0.00009 -0.00163 -0.00079
In5 0.00112 -0.00102 -0.00651
In6 0.00001 0.00276 0.00239
In7 -0.00002 -0.00009 0.00356
In8 -0.00078 0.00195 -0.00387
In9 -0.00006 -0.00040 0.00156
In10 -0.00001 -0.00013 0.00148
In11 0.00030 0.00097 -0.00062
In12 0.00018 -0.00760 0.00339
In13 0.00000 0.00362 -0.01223
In14 -0.00004 -0.00222 0.00226
In15 -0.00043 0.00083 0.00144
In16 0.00014 0.00161 0.00345

Ni2 moved by -0.00002 0.01500 -0.00033
Si1 0.00016 0.00375 0.00401
Si2 -0.00028 -0.00062 -0.00769
Si3 -0.00027 0.08503 -0.00444
Si4 0.00017 -0.00055 0.00243
Si5 -0.00011 0.00167 0.00309
Si6 -0.00008 0.03051 -0.02071
Si7 -0.00020 0.00285 0.00132
Si8 -0.00032 -0.00417 -0.00499
Si9 0.00022 0.00095 -0.00237
Si10 -0.00004 0.00053 0.00285
Si11 0.00031 -0.00173 0.00496
Si12 -0.00041 0.00054 -0.00389
Si13 0.00013 0.00147 0.00159
Si14 0.00011 0.00447 0.00684
Si15 -0.00027 -0.00021 0.00326
Si16 0.00008 -0.00076 0.00173
Si17 -0.00022 -0.00054 0.00085
Si18 0.00016 -0.00006 0.00102
Si19 -0.00157 -0.00347 -0.00450
Si20 0.00002 -0.00236 -0.00041
Si21 0.00001 0.00125 -0.00062
Si22 0.00295 -0.00015 0.00002
Si23 -0.00029 -0.00059 -0.00345
Si24 -0.00029 0.00110 -0.00502
Ni1 0.00020 -0.00160 -0.00051
Ni2 -0.00011 -0.16624 -0.01801
Ni3 -0.00031 -0.00049 -0.00022
Ni4 0.00023 -0.00037 -0.00029
Ni5 0.00021 0.03686 0.01897
Ni6 -0.00001 0.00096 -0.00100
Ni7 0.00037 -0.00263 0.00268
Ni8 -0.00053 0.00185 -0.00174
Ni9 -0.00026 0.00483 -0.01238
Ni10 0.00023 0.00726 0.02846
Ni11 0.00050 0.00029 0.00098
Ni12 0.00005 0.00148 0.00061
Ni13 -0.00016 -0.00118 0.00029
Ni14 0.00044 -0.00104 -0.00110
Ni15 -0.00012 0.00048 -0.00108
Ni16 0.00034 -0.00036 -0.00106
Ni17 -0.00002 -0.00052 -0.00178
Ni18 0.00017 0.00104 -0.00045
Ni19 0.00167 -0.00064 0.00149
Ni20 -0.00042 0.00053 -0.00183
Ni21 -0.00168 -0.00046 0.00085
Ni22 -0.00109 0.00185 0.00014
Ni23 -0.00021 -0.00090 -0.00229
Ni24 -0.00024 0.00130 0.00163
In1 0.00018 0.00176 0.00857
In2 -0.00011 -0.00105 0.00224
In3 0.00040 -0.00051 0.00572
In4 -0.00013 -0.00169 -0.00071
In5 0.00112 -0.00104 -0.00656
In6 0.00006 0.00263 0.00221
In7 -0.00005 0.00000 0.00351
In8 -0.00077 0.00196 -0.00387
In9 -0.00005 -0.00039 0.00152
In10 -0.00001 -0.00014 0.00145
In11 0.00030 0.00100 -0.00062
In12 0.00018 -0.00748 0.00324
In13 -0.00001 0.00361 -0.01211
In14 -0.00004 -0.00222 0.00218
In15 -0.00042 0.00081 0.00145
In16 0.00011 0.00152 0.00352

Ni2 moved by 0.00002 -0.01500 0.00033
Si1 0.00017 0.00381 0.00382
Si2 0.00001 -0.00376 0.00290
Si3 -0.00008 -0.08432 0.00093
Si4 0.00015 -0.00083 0.00121
Si5 -0.00013 0.00011 0.00264
Si6 0.00058 -0.03033 0.01915
Si7 -0.00023 0.00319 -0.00115
Si8 -0.00032 -0.00419 -0.00488
Si9 0.00021 0.00070 -0.00263
Si10 -0.00001 -0.00254 0.00362
Si11 0.00027 -0.00109 0.00188
Si12 -0.00040 0.00075 -0.00381
Si13 0.00013 0.00153 0.00160
Si14 0.00007 0.00444 0.00690
Si15 -0.00023 -0.00022 0.00326
Si16 0.00008 -0.00081 0.00173
Si17 -0.00023 -0.00038 0.00081
Si18 0.00017 0.00001 0.00107
Si19 -0.00160 -0.00350 -0.00455
Si20 0.00002 -0.00237 -0.00020
Si21 0.00001 0.00135 -0.00074
Si22 0.00301 -0.00005 0.00002
Si23 -0.00029 -0.00068 -0.00346
Si24 -0.00030 0.00076 -0.00483
Ni1 0.00021 -0.00260 0.00035
Ni2 0.00058 0.17059 0.01608
Ni3 -0.00032 -0.00041 -0.00038
Ni4 0.00026 -0.00051 0.00034
Ni5 -0.00061 -0.03896 -0.01929
Ni6 0.00000 0.00129 0.00081
Ni7 0.00035 0.00011 0.00255
Ni8 -0.00053 0.00181 -0.00155
Ni9 0.00022 -0.00594 0.01241
Ni10 -0.00086 -0.00577 -0.02772
Ni11 0.00052 0.00024 0.00105
Ni12 0.00007 0.00176 0.00239
Ni13 -0.00017 -0.00129 0.00013
Ni14 0.00045 -0.00102 -0.00105
Ni15 -0.00013 0.00055 -0.00118
Ni16 0.00035 -0.00046 -0.00108
Ni17 -0.00005 -0.00053 -0.00186
Ni18 0.00018 0.00103 -0.00051
Ni19 0.00165 -0.00062 0.00144
Ni20 -0.00042 0.00061 -0.00178
Ni21 -0.00170 -0.00045 0.00080
Ni22 -0.00108 0.00183 0.00018
Ni23 -0.00020 -0.00074 -0.00229
Ni24 -0.00024 0.00127 0.00166
In1 -0.00018 -0.00079 -0.00868
In2 -0.00013 -0.00079 0.00038
In3 0.00042 -0.00052 0.00575
In4 -0.00012 -0.00157 -0.00087
In5 0.00111 -0.00102 -0.00646
In6 0.00007 0.00288 0.00255
In7 -0.00005 -0.00018 0.00364
In8 -0.00078 0.00196 -0.00390
In9 -0.00008 -0.00043 0.00156
In10 0.00000 -0.00013 0.00151
In11 0.00030 0.00095 -0.00061
In12 0.00017 -0.00772 0.00353
In13 -0.00002 0.00363 -0.01234
In14 -0.00002 -0.00221 0.00235
In15 -0.00044 0.00085 0.00143
In16 0.00015 0.00168 0.00337

Ni2 moved by -0.00049 -0.00092 0.01496
Si1 0.00016 0.00438 0.00277
Si2 -0.00132 -0.00074 0.02221
Si3 0.00033 -0.00664 0.00589
Si4 0.00012 -0.00123 0.00085
Si5 -0.00021 0.00085 0.00068
Si6 -0.00396 -0.02706 0.02066
Si7 -0.00020 0.00298 0.00263
Si8 -0.00032 -0.00452 -0.00556
Si9 0.00021 0.00077 -0.00289
Si10 -0.00008 -0.00112 0.00588
Si11 0.00032 -0.00056 0.00555
Si12 -0.00039 0.00068 -0.00382
Si13 0.00013 0.00140 0.00157
Si14 0.00008 0.00449 0.00676
Si15 -0.00025 -0.00023 0.00316
Si16 0.00010 -0.00071 0.00171
Si17 -0.00023 -0.00053 0.00082
Si18 0.00016 -0.00004 0.00108
Si19 -0.00156 -0.00353 -0.00446
Si20 0.00002 -0.00225 -0.00038
Si21 0.00000 0.00125 -0.00047
Si22 0.00298 -0.00012 0.00005
Si23 -0.00029 -0.00060 -0.00340
Si24 -0.00026 0.00103 -0.00480
Ni1 0.00031 -0.00241 0.00378
Ni2 0.00459 -0.00829 -0.15614
Ni3 -0.00032 -0.00034 -0.00031
Ni4 0.00024 -0.00043 0.00079
Ni5 -0.00303 0.01819 -0.00851
Ni6 -0.00005 0.00008 -0.00112
Ni7 0.00023 -0.00143 -0.00629
Ni8 -0.00054 0.00205 -0.00123
Ni9 0.00084 -0.00740 0.02028
Ni10 0.00127 0.02324 0.04665
Ni11 0.00051 0.00015 0.00146
Ni12 0.00007 0.00149 0.00256
Ni13 -0.00017 -0.00116 0.00027
Ni14 0.00049 -0.00105 -0.00105
Ni15 -0.00012 0.00043 -0.00104
Ni16 0.00032 -0.00034 -0.00112
Ni17 -0.00004 -0.00052 -0.00177
Ni18 0.00019 0.00106 -0.00047
Ni19 0.00166 -0.00059 0.00149
Ni20 -0.00042 0.00047 -0.00189
Ni21 -0.00170 -0.00044 0.00081
Ni22 -0.00108 0.00183 0.00016
Ni23 -0.00022 -0.00083 -0.00270
Ni24 -0.00027 0.00126 0.00152
In1 0.00110 0.00733 0.04215
In2 -0.00007 0.00159 0.00423
In3 0.00041 -0.00046 0.00577
In4 -0.00012 -0.00175 -0.00082
In5 0.00112 -0.00105 -0.00665
In6 0.00005 0.00388 0.00206
In7 -0.00004 -0.00095 0.00360
In8 -0.00079 0.00196 -0.00382
In9 -0.00006 -0.00041 0.00153
In10 -0.00002 -0.00013 0.00145
In11 0.00031 0.00099 -0.00067
In12 0.00017 -0.00790 0.00362
In13 -0.00001 0.00376 -0.01207
In14 -0.00004 -0.00221 0.00225
In15 -0.00042 0.00075 0.00136
In16 0.00012 0.00163 0.00336

Ni2 moved by 0.00049 0.00092 -0.01496
Si1 0.00017 0.00318 0.00502
Si2 0.00127 -0.00347 -0.02836
Si3 -0.00066 0.00877 -0.00850
Si4 0.00021 -0.00015 0.00283
Si5 -0.00003 0.00094 0.00502
Si6 0.00410 0.02663 -0.02250
Si7 -0.00022 0.00308 -0.00255
Si8 -0.00032 -0.00386 -0.00432
Si9 0.00022 0.00089 -0.00208
Si10 0.00003 -0.00088 0.00041
Si11 0.00026 -0.00232 0.00128
Si12 -0.00041 0.00061 -0.00387
Si13 0.00014 0.00160 0.00162
Si14 0.00011 0.00442 0.00697
Si15 -0.00025 -0.00020 0.00337
Si16 0.00006 -0.00086 0.00175
Si17 -0.00021 -0.00039 0.00084
Si18 0.00016 0.00000 0.00102
Si19 -0.00160 -0.00345 -0.00458
Si20 0.00001 -0.00248 -0.00023
Si21 0.00002 0.00135 -0.00089
Si22 0.00299 -0.00008 -0.00001
Si23 -0.00029 -0.00068 -0.00352
Si24 -0.00033 0.00082 -0.00506
Ni1 0.00010 -0.00179 -0.00384
Ni2 -0.00380 0.01211 0.15591
Ni3 -0.00030 -0.00057 -0.00026
Ni4 0.00024 -0.00044 -0.00070
Ni5 0.00248 -0.02056 0.00688
Ni6 0.00003 0.00213 0.00080
Ni7 0.00049 -0.00109 0.01181
Ni8 -0.00053 0.00161 -0.00206
Ni9 -0.00094 0.00713 -0.02130
Ni10 -0.00198 -0.02337 -0.04791
Ni11 0.00052 0.00038 0.00057
Ni12 0.00005 0.00168 0.00050
Ni13 -0.00016 -0.00131 0.00013
Ni14 0.00041 -0.00101 -0.00110
Ni15 -0.00013 0.00061 -0.00123
Ni16 0.00037 -0.00047 -0.00101
Ni17 -0.00003 -0.00053 -0.00188
Ni18 0.00016 0.00102 -0.00048
Ni19 0.00166 -0.00066 0.00145
Ni20 -0.00042 0.00068 -0.00170
Ni21 -0.00168 -0.00047 0.00084
Ni22 -0.00110 0.00185 0.00017
Ni23 -0.00019 -0.00082 -0.00188
Ni24 -0.00021 0.00131 0.00177
In1 -0.00102 -0.00551 -0.03903
In2 -0.00018 -0.00358 -0.00152
In3 0.00041 -0.00057 0.00570
In4 -0.00012 -0.00151 -0.00075
In5 0.00111 -0.00102 -0.00638
In6 0.00008 0.00163 0.00271
In7 -0.00005 0.00079 0.00354
In8 -0.00076 0.00197 -0.00395
In9 -0.00006 -0.00041 0.00156
In10 0.00000 -0.00013 0.00152
In11 0.00029 0.00095 -0.00056
In12 0.00018 -0.00730 0.00313
In13 -0.00002 0.00348 -0.01239
In14 -0.00003 -0.00222 0.00227
In15 -0.00044 0.00092 0.00151
In16 0.00014 0.00157 0.00352

Ni3 moved by 0.01500 0.00001 -0.00028
Si1 0.08383 0.00579 0.00112
Si2 -0.00014 -0.00221 -0.00253
Si3 -0.00023 0.00097 -0.00144
Si4 0.00185 -0.00064 0.00201
Si5 -0.00225 0.00086 0.00286
Si6 0.00038 0.00014 -0.00109
Si7 -0.00016 0.00300 0.00012
Si8 0.07905 -0.00585 -0.00534
Si9 0.00135 0.00073 -0.00274
Si10 -0.00003 -0.00100 0.00321
Si11 0.00026 -0.00141 0.00341
Si12 -0.00280 0.00067 -0.00373
Si13 0.00012 0.00152 0.00158
Si14 0.00011 0.00447 0.00688
Si15 -0.00025 -0.00022 0.00327
Si16 0.00009 -0.00079 0.00173
Si17 -0.00023 -0.00046 0.00083
Si18 0.00017 -0.00003 0.00106
Si19 -0.00160 -0.00345 -0.00452
Si20 0.00002 -0.00238 -0.00030
Si21 0.00000 0.00130 -0.00068
Si22 0.00300 -0.00011 0.00003
Si23 -0.00027 -0.00069 -0.00349
Si24 -0.00029 0.00093 -0.00493
Ni1 -0.00977 -0.00214 0.00029
Ni2 0.00042 0.00171 -0.00085
Ni3 -0.11477 -0.00062 0.00202
Ni4 -0.03224 -0.00056 0.00065
Ni5 -0.00006 -0.00111 -0.00068
Ni6 0.00244 0.00111 -0.00018
Ni7 0.00035 -0.00124 0.00261
Ni8 -0.01073 0.00183 -0.00166
Ni9 -0.00016 -0.00066 0.00030
Ni10 -0.00027 0.00068 0.00057
Ni11 0.00274 0.00031 0.00096
Ni12 0.00007 0.00163 0.00152
Ni13 -0.00017 -0.00123 0.00023
Ni14 0.00045 -0.00103 -0.00108
Ni15 -0.00011 0.00051 -0.00112
Ni16 0.00034 -0.00041 -0.00107
Ni17 -0.00004 -0.00051 -0.00185
Ni18 0.00018 0.00103 -0.00049
Ni19 0.00160 -0.00061 0.00149
Ni20 -0.00042 0.00057 -0.00181
Ni21 -0.00168 -0.00049 0.00081
Ni22 -0.00109 0.00185 0.00016
Ni23 -0.00020 -0.00082 -0.00229
Ni24 -0.00022 0.00129 0.00165
In1 0.00005 0.00054 0.00002
In2 0.00015 -0.00092 0.00128
In3 0.00039 -0.00054 0.00576
In4 -0.00021 -0.00162 -0.00077
In5 0.00140 -0.00103 -0.00654
In6 0.00006 0.00275 0.00239
In7 -0.00004 -0.00009 0.00358
In8 -0.00062 0.00196 -0.00389
In9 -0.00006 -0.00042 0.00154
In10 -0.00001 -0.00013 0.00148
In11 0.00031 0.00096 -0.00062
In12 0.00017 -0.00759 0.00338
In13 -0.00001 0.00362 -0.01222
In14 0.00007 -0.00218 0.00226
In15 -0.00044 0.00083 0.00144
In16 0.00013 0.00160 0.00344

Ni3 moved by -0.01500 -0.00001 0.00028
Si1 -0.08353 0.00549 0.00435
Si2 -0.00014 -0.00221 -0.00253
Si3 -0.00010 0.00098 -0.00143
Si4 -0.00152 -0.00063 0.00205
Si5 0.00201 0.00088 0.00279
Si6 0.00011 0.00014 -0.00107
Si7 -0.00027 0.00301 0.00013
Si8 -0.07964 -0.00608 -0.00226
Si9 -0.00093 0.00083 -0.00267
Si10 -0.00002 -0.00100 0.00323
Si11 0.00032 -0.00142 0.00340
Si12 0.00200 0.00066 -0.00388
Si13 0.00014 0.00148 0.00161
Si14 0.00008 0.00444 0.00686
Si15 -0.00025 -0.00021 0.00327
Si16 0.00007 -0.00078 0.00173
Si17 -0.00022 -0.00046 0.00083
Si18 0.00015 -0.00001 0.00103
Si19 -0.00157 -0.00353 -0.00452
Si20 0.00002 -0.00236 -0.00031
Si21 0.00001 0.00130 -0.00067
Si22 0.00297 -0.00009 0.00001
Si23 -0.00032 -0.00058 -0.00343
Si24 -0.00030 0.00093 -0.00493
Ni1 0.01019 -0.00207 -0.00019
Ni2 0.00006 0.00171 -0.00085
Ni3 0.11413 -0.00048 -0.00251
Ni4 0.03273 -0.00033 -0.00058
Ni5 -0.00035 -0.00111 -0.00070
Ni6 -0.00246 0.00111 -0.00004
Ni7 0.00036 -0.00124 0.00260
Ni8 0.00966 0.00184 -0.00193
Ni9 0.00013 -0.00064 0.00028
Ni10 -0.00035 0.00067 0.00057
Ni11 -0.00172 0.00027 0.00105
Ni12 0.00005 0.00163 0.00152
Ni13 -0.00015 -0.00124 0.00019
Ni14 0.00044 -0.00102 -0.00108
Ni15 -0.00014 0.00052 -0.00114
Ni16 0.00036 -0.00041 -0.00108
Ni17 -0.00003 -0.00053 -0.00180
Ni18 0.00017 0.00103 -0.00047
Ni19 0.00172 -0.00064 0.00144
Ni20 -0.00042 0.00057 -0.00180
Ni21 -0.00170 -0.00042 0.00084
Ni22 -0.00108 0.00184 0.00017
Ni23 -0.00021 -0.00083 -0.00230
Ni24 -0.00026 0.00128 0.00165
In1 -0.00005 0.00055 0.00003
In2 -0.00040 -0.00093 0.00128
In3 0.00043 -0.00050 0.00572
In4 -0.00004 -0.00165 -0.00079
In5 0.00083 -0.00105 -0.00651
In6 0.00007 0.00275 0.00238
In7 -0.00005 -0.00009 0.00356
In8 -0.00094 0.00198 -0.00386
In9 -0.00007 -0.00039 0.00155
In10 -0.00001 -0.00014 0.00148
In11 0.00028 0.00098 -0.00061
In12 0.00017 -0.00760 0.00339
In13 -0.00002 0.00362 -0.01223
In14 -0.00013 -0.00225 0.00227
In15 -0.00042 0.00084 0.00143
In16 0.00013 0.00160 0.00344

Ni3 moved by -0.00002 0.01500 -0.00033
Si1 -0.00003 0.03357 -0.01184
Si2 -0.00014 -0.00223 -0.00245
Si3 -0.00017 0.00090 -0.00147
Si4 0.00051 0.01215 0.02163
Si5 -0.00014 0.00293 0.00196
Si6 0.00025 0.00026 -0.00135
Si7 -0.00022 0.00300 0.00011
Si8 -0.00058 0.02366 -0.01939
Si9 0.00065 0.01404 0.01841
Si10 -0.00003 -0.00107 0.00313
Si11 0.00030 -0.00143 0.00338
Si12 -0.00047 0.00265 -0.00495
Si13 0.00013 0.00151 0.00160
Si14 -0.00001 0.00443 0.00700
Si15 -0.00020 -0.00020 0.00332
Si16 0.00008 -0.00079 0.00175
Si17 -0.00023 -0.00047 0.00078
Si18 0.00015 -0.00002 0.00099
Si19 -0.00156 -0.00344 -0.00450
Si20 0.00001 -0.00238 -0.00029
Si21 0.00001 0.00131 -0.00069
Si22 0.00299 -0.00004 0.00002
Si23 -0.00025 -0.00074 -0.00344
Si24 -0.00029 0.00091 -0.00496
Ni1 0.00006 0.00383 -0.00806
Ni2 0.00025 0.00167 -0.00075
Ni3 0.00012 -0.29701 0.01542
Ni4 -0.00013 0.19623 -0.01196
Ni5 -0.00021 -0.00121 -0.00037
Ni6 0.00004 0.00102 0.00206
Ni7 0.00036 -0.00124 0.00285
Ni8 -0.00073 0.00824 -0.01093
Ni9 -0.00002 -0.00052 0.00004
Ni10 -0.00031 0.00073 0.00074
Ni11 0.00053 -0.00010 0.00307
Ni12 0.00006 0.00163 0.00164
Ni13 -0.00017 -0.00126 0.00020
Ni14 0.00048 -0.00102 -0.00111
Ni15 -0.00013 0.00054 -0.00115
Ni16 0.00036 -0.00041 -0.00105
Ni17 -0.00007 -0.00049 -0.00179
Ni18 0.00018 0.00103 -0.00048
Ni19 0.00167 -0.00065 0.00126
Ni20 -0.00042 0.00058 -0.00174
Ni21 -0.00173 -0.00048 0.00082
Ni22 -0.00105 0.00180 0.00007
Ni23 -0.00021 -0.00082 -0.00229
Ni24 -0.00023 0.00133 0.00173
In1 0.00000 0.00046 0.00055
In2 -0.00012 -0.00066 0.00100
In3 0.00039 -0.00063 0.00569
In4 -0.00012 -0.00147 -0.00120
In5 0.00111 -0.00097 -0.00657
In6 0.00006 0.00279 0.00238
In7 -0.00005 -0.00010 0.00349
In8 -0.00079 0.00204 -0.00333
In9 -0.00009 -0.00041 0.00153
In10 0.00000 -0.00012 0.00149
In11 0.00033 0.00095 -0.00056
In12 0.00017 -0.00765 0.00338
In13 -0.00002 0.00362 -0.01224
In14 -0.00004 -0.00228 0.00250
In15 -0.00044 0.00089 0.00144
In16 0.00014 0.00161 0.00347

Ni3 moved by 0.00002 -0.01500 0.00033
Si1 0.00034 -0.02571 0.01855
Si2 -0.00014 -0.00219 -0.00259
Si3 -0.00016 0.00105 -0.00139
Si4 -0.00020 -0.01354 -0.01899
Si5 -0.00011 -0.00113 0.00357
Si6 0.00023 0.00002 -0.00080
Si7 -0.00021 0.00300 0.00013
Si8 -0.00003 -0.03229 0.01066
Si9 -0.00020 -0.01240 -0.02242
Si10 -0.00002 -0.00093 0.00331
Si11 0.00028 -0.00140 0.00343
Si12 -0.00033 -0.00137 -0.00256
Si13 0.00013 0.00149 0.00159
Si14 0.00019 0.00448 0.00673
Si15 -0.00030 -0.00023 0.00321
Si16 0.00008 -0.00078 0.00171
Si17 -0.00021 -0.00045 0.00088
Si18 0.00017 -0.00002 0.00110
Si19 -0.00160 -0.00353 -0.00455
Si20 0.00002 -0.00236 -0.00032
Si21 0.00000 0.00129 -0.00066
Si22 0.00298 -0.00016 0.00001
Si23 -0.00033 -0.00054 -0.00347
Si24 -0.00030 0.00095 -0.00491
Ni1 0.00034 -0.00771 0.00737
Ni2 0.00024 0.00175 -0.00098
Ni3 -0.00073 0.29606 -0.01594
Ni4 0.00062 -0.19711 0.01194
Ni5 -0.00021 -0.00103 -0.00100
Ni6 -0.00005 0.00124 -0.00215
Ni7 0.00036 -0.00124 0.00236
Ni8 -0.00032 -0.00487 0.00817
Ni9 -0.00002 -0.00078 0.00054
Ni10 -0.00031 0.00062 0.00039
Ni11 0.00049 0.00064 -0.00119
Ni12 0.00005 0.00163 0.00140
Ni13 -0.00016 -0.00121 0.00022
Ni14 0.00041 -0.00103 -0.00104
Ni15 -0.00012 0.00050 -0.00111
Ni16 0.00034 -0.00040 -0.00110
Ni17 0.00000 -0.00055 -0.00186
Ni18 0.00017 0.00104 -0.00048
Ni19 0.00165 -0.00061 0.00167
Ni20 -0.00042 0.00056 -0.00186
Ni21 -0.00165 -0.00043 0.00083
Ni22 -0.00112 0.00189 0.00025
Ni23 -0.00019 -0.00083 -0.00230
Ni24 -0.00025 0.00124 0.00157
In1 0.00000 0.00065 -0.00048
In2 -0.00013 -0.00119 0.00155
In3 0.00043 -0.00040 0.00578
In4 -0.00012 -0.00182 -0.00039
In5 0.00112 -0.00111 -0.00645
In6 0.00007 0.00272 0.00239
In7 -0.00004 -0.00008 0.00367
In8 -0.00077 0.00188 -0.00443
In9 -0.00003 -0.00040 0.00156
In10 -0.00002 -0.00014 0.00148
In11 0.00027 0.00099 -0.00068
In12 0.00018 -0.00754 0.00339
In13 -0.00001 0.00362 -0.01221
In14 -0.00002 -0.00214 0.00203
In15 -0.00042 0.00078 0.00143
In16 0.00013 0.00159 0.00342

Ni3 moved by -0.00049 -0.00092 0.01496
Si1 -0.00384 -0.01522 0.01872
Si2 -0.00015 -0.00207 -0.00287
Si3 -0.00016 0.00084 -0.00142
Si4 0.00090 0.02139 0.04589
Si5 -0.00005 -0.00147 0.00063
Si6 0.00022 0.00044 -0.00116
Si7 -0.00022 0.00297 0.00000
Si8 -0.00434 -0.02390 0.00972
Si9 0.00094 0.02500 0.04211
Si10 -0.00003 -0.00096 0.00316
Si11 0.00028 -0.00144 0.00334
Si12 -0.00027 -0.00134 -0.00584
Si13 0.00014 0.00149 0.00164
Si14 0.00015 0.00453 0.00678
Si15 -0.00025 -0.00023 0.00331
Si16 0.00007 -0.00078 0.00175
Si17 -0.00022 -0.00041 0.00088
Si18 0.00018 0.00001 0.00121
Si19 -0.00161 -0.00355 -0.00447
Si20 0.00004 -0.00236 -0.00032
Si21 -0.00001 0.00129 -0.00068
Si22 0.00292 -0.00020 0.00003
Si23 -0.00032 -0.00062 -0.00369
Si24 -0.00029 0.00094 -0.00494
Ni1 0.00110 -0.01410 0.01985
Ni2 0.00021 0.00178 -0.00092
Ni3 0.00304 0.03015 -0.14112
Ni4 0.00137 -0.01040 -0.03091
Ni5 -0.00019 -0.00114 -0.00036
Ni6 0.00000 0.00129 0.00730
Ni7 0.00037 -0.00105 0.00260
Ni8 0.00046 -0.01274 0.02110
Ni9 -0.00001 -0.00082 0.00048
Ni10 -0.00031 0.00069 0.00060
Ni11 0.00055 0.00034 0.00925
Ni12 0.00005 0.00161 0.00149
Ni13 -0.00018 -0.00123 0.00011
Ni14 0.00042 -0.00107 -0.00127
Ni15 -0.00013 0.00051 -0.00114
Ni16 0.00034 -0.00044 -0.00108
Ni17 -0.00002 -0.00058 -0.00189
Ni18 0.00017 0.00108 -0.00050
Ni19 0.00168 -0.00052 0.00164
Ni20 -0.00042 0.00058 -0.00180
Ni21 -0.00164 -0.00045 0.00081
Ni22 -0.00114 0.00189 0.00030
Ni23 -0.00019 -0.00079 -0.00230
Ni24 -0.00021 0.00116 0.00142
In1 0.00000 0.00124 0.00009
In2 -0.00014 -0.00060 0.00126
In3 0.00040 -0.00050 0.00569
In4 -0.00013 -0.00159 -0.00048
In5 0.00109 -0.00030 -0.00701
In6 0.00007 0.00271 0.00241
In7 -0.00005 -0.00005 0.00363
In8 -0.00074 0.00217 -0.00360
In9 -0.00006 -0.00038 0.00160
In10 0.00000 -0.00013 0.00147
In11 0.00030 0.00081 -0.00073
In12 0.00018 -0.00759 0.00339
In13 -0.00001 0.00364 -0.01224
In14 -0.00001 -0.00184 0.00212
In15 -0.00039 0.00077 0.00151
In16 0.00013 0.00158 0.00343

Ni3 moved by 0.00049 0.00092 -0.01496
Si1 0.00448 0.02321 -0.01082
Si2 -0.00013 -0.00234 -0.00216
Si3 -0.00018 0.00111 -0.00145
Si4 -0.00065 -0.02474 -0.04505
Si5 -0.00019 0.00320 0.00488
Si6 0.00027 -0.00016 -0.00100
Si7 -0.00021 0.00303 0.00025
Si8 0.00341 0.01507 -0.01969
Si9 -0.00044 -0.02140 -0.04447
Si10 -0.00002 -0.00104 0.00327
Si11 0.00030 -0.00140 0.00347
Si12 -0.00053 0.00265 -0.00166
Si13 0.00012 0.00151 0.00155
Si14 0.00003 0.00438 0.00696
Si15 -0.00025 -0.00020 0.00322
Si16 0.00009 -0.00078 0.00171
Si17 -0.00023 -0.00051 0.00078
Si18 0.00015 -0.00005 0.00087
Si19 -0.00155 -0.00342 -0.00457
Si20 0.00000 -0.00237 -0.00030
Si21 0.00003 0.00130 -0.00067
Si22 0.00305 0.00000 0.00000
Si23 -0.00026 -0.00065 -0.00322
Si24 -0.00030 0.00092 -0.00492
Ni1 -0.00075 0.01113 -0.02152
Ni2 0.00027 0.00162 -0.00087
Ni3 -0.00367 -0.03098 0.14062
Ni4 -0.00089 0.00953 0.03101
Ni5 -0.00022 -0.00108 -0.00097
Ni6 -0.00001 0.00100 -0.00744
Ni7 0.00035 -0.00142 0.00261
Ni8 -0.00147 0.01513 -0.02283
Ni9 -0.00002 -0.00049 0.00007
Ni10 -0.00031 0.00068 0.00053
Ni11 0.00047 0.00014 -0.00728
Ni12 0.00006 0.00165 0.00156
Ni13 -0.00015 -0.00124 0.00030
Ni14 0.00047 -0.00098 -0.00089
Ni15 -0.00012 0.00053 -0.00112
Ni16 0.00036 -0.00038 -0.00107
Ni17 -0.00006 -0.00046 -0.00175
Ni18 0.00018 0.00099 -0.00046
Ni19 0.00165 -0.00073 0.00129
Ni20 -0.00042 0.00056 -0.00180
Ni21 -0.00174 -0.00046 0.00084
Ni22 -0.00103 0.00179 0.00003
Ni23 -0.00021 -0.00086 -0.00229
Ni24 -0.00027 0.00140 0.00188
In1 0.00000 -0.00015 0.00000
In2 -0.00010 -0.00122 0.00133
In3 0.00042 -0.00053 0.00580
In4 -0.00011 -0.00167 -0.00109
In5 0.00114 -0.00179 -0.00606
In6 0.00006 0.00280 0.00235
In7 -0.00005 -0.00013 0.00353
In8 -0.00081 0.00175 -0.00416
In9 -0.00006 -0.00044 0.00148
In10 -0.00002 -0.00013 0.00149
In11 0.00030 0.00114 -0.00051
In12 0.00017 -0.00760 0.00338
In13 -0.00002 0.00360 -0.01221
In14 -0.00005 -0.00258 0.00241
In15 -0.00046 0.00090 0.00136
In16 0.00013 0.00163 0.00346

Ni4 moved by 0.01500 0.00001 -0.00028
Si1 0.05511 0.00254 0.00228
Si2 -0.00007 -0.00222 -0.00253
Si3 -0.00017 0.00099 -0.00143
Si4 0.00738 -0.00069 0.00186
Si5 0.00147 0.00089 0.00292
Si6 0.00051 0.00013 -0.00106
Si7 -0.00018 0.00301 0.00013
Si8 0.05060 -0.00275 -0.00518
Si9 0.00695 0.00084 -0.00280
Si10 -0.00001 -0.00100 0.00323
Si11 0.00029 -0.00142 0.00339
Si12 0.00174 0.00064 -0.00398
Si13 0.00015 0.00149 0.00160
Si14 0.00010 0.00444 0.00687
Si15 -0.00027 -0.00022 0.00328
Si16 0.00007 -0.00078 0.00172
Si17 -0.00023 -0.00047 0.00085
Si18 0.00015 -0.00003 0.00105
Si19 -0.00156 -0.00348 -0.00451
Si20 0.00002 -0.00236 -0.00031
Si21 0.00000 0.00130 -0.00067
Si22 0.00297 -0.00012 0.00002
Si23 -0.00034 -0.00058 -0.00344
Si24 -0.00028 0.00093 -0.00494
Ni1 -0.01366 -0.00203 0.00034
Ni2 0.00032 0.00170 -0.00087
Ni3 -0.03280 -0.00057 0.00031
Ni4 -0.06290 -0.00054 0.00117
Ni5 -0.00010 -0.00111 -0.00072
Ni6 -0.00060 0.00118 -0.00014
Ni7 0.00034 -0.00124 0.00260
Ni8 -0.01402 0.00174 -0.00161
Ni9 0.00004 -0.00065 0.00029
Ni10 -0.00026 0.00067 0.00057
Ni11 0.00044 0.00022 0.00106
Ni12 0.00004 0.00163 0.00153
Ni13 -0.00016 -0.00123 0.00019
Ni14 0.00043 -0.00103 -0.00110
Ni15 -0.00013 0.00053 -0.00113
Ni16 0.00036 -0.00041 -0.00108
Ni17 -0.00003 -0.00052 -0.00180
Ni18 0.00017 0.00103 -0.00047
Ni19 0.00171 -0.00063 0.00146
Ni20 -0.00042 0.00057 -0.00179
Ni21 -0.00170 -0.00043 0.00079
Ni22 -0.00107 0.00182 0.00018
Ni23 -0.00021 -0.00082 -0.00230
Ni24 -0.00029 0.00129 0.00166
In1 0.00066 0.00055 0.00000
In2 -0.00101 -0.00094 0.00128
In3 0.00040 -0.00052 0.00573
In4 -0.00009 -0.00165 -0.00080
In5 0.00031 -0.00101 -0.00648
In6 0.00008 0.00275 0.00238
In7 -0.00005 -0.00008 0.00357
In8 -0.00028 0.00196 -0.00388
In9 -0.00005 -0.00039 0.00153
In10 -0.00002 -0.00014 0.00148
In11 0.00030 0.00097 -0.00061
In12 0.00017 -0.00759 0.00339
In13 -0.00001 0.00362 -0.01223
In14 -0.00004 -0.00222 0.00226
In15 -0.00038 0.00082 0.00143
In16 0.00012 0.00160 0.00345

Ni4 moved by -0.01500 -0.00001 0.00028
Si1 -0.05481 0.00213 0.00420
Si2 -0.00021 -0.00220 -0.00253
Si3 -0.00017 0.00098 -0.00144
Si4 -0.00706 -0.00069 0.00210
Si5 -0.00171 0.00086 0.00299
Si6 -0.00003 0.00013 -0.00106
Si7 -0.00025 0.00300 0.00012
Si8 -0.05120 -0.00295 -0.00336
Si9 -0.00652 0.00081 -0.00249
Si10 -0.00004 -0.00099 0.00321
Si11 0.00029 -0.00141 0.00342
Si12 -0.00254 0.00068 -0.00384
Si13 0.00011 0.00151 0.00159
Si14 0.00008 0.00447 0.00687
Si15 -0.00023 -0.00022 0.00325
Si16 0.00008 -0.00079 0.00174
Si17 -0.00022 -0.00046 0.00081
Si18 0.00017 -0.00002 0.00104
Si19 -0.00161 -0.00349 -0.00454
Si20 0.00002 -0.00238 -0.00030
Si21 0.00002 0.00130 -0.00068
Si22 0.00299 -0.00008 0.00002
Si23 -0.00024 -0.00070 -0.00348
Si24 -0.00031 0.00093 -0.00493
Ni1 0.01408 -0.00206 -0.00015
Ni2 0.00016 0.00172 -0.00084
Ni3 0.03217 -0.00036 -0.00095
Ni4 0.06338 -0.00012 -0.00109
Ni5 -0.00031 -0.00112 -0.00070
Ni6 0.00058 0.00118 -0.00018
Ni7 0.00037 -0.00124 0.00262
Ni8 0.01295 0.00182 -0.00208
Ni9 -0.00007 -0.00065 0.00030
Ni10 -0.00036 0.00067 0.00056
Ni11 0.00059 0.00020 0.00107
Ni12 0.00008 0.00163 0.00151
Ni13 -0.00017 -0.00124 0.00023
Ni14 0.00046 -0.00103 -0.00106
Ni15 -0.00012 0.00051 -0.00113
Ni16 0.00034 -0.00040 -0.00106
Ni17 -0.00004 -0.00052 -0.00184
Ni18 0.00018 0.00104 -0.00049
Ni19 0.00162 -0.00062 0.00147
Ni20 -0.00042 0.00057 -0.00182
Ni21 -0.00168 -0.00048 0.00087
Ni22 -0.00110 0.00186 0.00015
Ni23 -0.00020 -0.00083 -0.00229
Ni24 -0.00019 0.00129 0.00164
In1 -0.00066 0.00056 0.00004
In2 0.00077 -0.00093 0.00126
In3 0.00042 -0.00052 0.00575
In4 -0.00016 -0.00162 -0.00078
In5 0.00192 -0.00102 -0.00655
In6 0.00005 0.00276 0.00238
In7 -0.00004 -0.00009 0.00358
In8 -0.00127 0.00195 -0.00386
In9 -0.00007 -0.00042 0.00156
In10 0.00000 -0.00012 0.00148
In11 0.00030 0.00097 -0.00061
In12 0.00017 -0.00760 0.00338
In13 -0.00001 0.00362 -0.01222
In14 -0.00003 -0.00221 0.00227
In15 -0.00048 0.00084 0.00144
In16 0.00014 0.00160 0.00344

Ni4 moved by -0.00002 0.01500 -0.00033
Si1 0.00043 0.02995 0.01168
Si2 -0.00013 -0.00231 -0.00235
Si3 -0.00017 0.00117 -0.00155
Si4 -0.00007 0.01156 -0.01077
Si5 -0.00014 0.00246 0.00178
Si6 0.00024 0.00001 -0.00094
Si7 -0.00021 0.00313 0.00019
Si8 -0.00006 0.02095 0.00419
Si9 0.00000 0.01134 -0.01213
Si10 -0.00002 -0.00098 0.00323
Si11 0.00028 -0.00141 0.00347
Si12 -0.00042 0.00168 -0.00517
Si13 0.00013 0.00151 0.00159
Si14 0.00017 0.00439 0.00680
Si15 -0.00030 -0.00021 0.00324
Si16 0.00008 -0.00079 0.00171
Si17 -0.00023 -0.00049 0.00084
Si18 0.00018 -0.00004 0.00099
Si19 -0.00159 -0.00346 -0.00454
Si20 0.00002 -0.00235 -0.00029
Si21 0.00002 0.00129 -0.00066
Si22 0.00300 -0.00009 0.00007
Si23 -0.00032 -0.00062 -0.00335
Si24 -0.00030 0.00090 -0.00491
Ni1 0.00062 0.00431 0.02223
Ni2 0.00024 0.00179 -0.00086
Ni3 -0.00042 0.19654 0.00248
Ni4 -0.00052 -0.29181 -0.03747
Ni5 -0.00020 -0.00097 -0.00056
Ni6 -0.00002 0.00336 -0.00091
Ni7 0.00035 -0.00134 0.00237
Ni8 -0.00013 0.00817 0.02108
Ni9 -0.00001 -0.00063 0.00038
Ni10 -0.00031 0.00055 0.00028
Ni11 0.00050 0.00287 -0.00022
Ni12 0.00005 0.00163 0.00145
Ni13 -0.00015 -0.00120 0.00027
Ni14 0.00040 -0.00097 -0.00098
Ni15 -0.00013 0.00050 -0.00114
Ni16 0.00035 -0.00038 -0.00109
Ni17 -0.00003 -0.00053 -0.00179
Ni18 0.00017 0.00102 -0.00046
Ni19 0.00166 -0.00064 0.00137
Ni20 -0.00042 0.00055 -0.00190
Ni21 -0.00163 -0.00043 0.00082
Ni22 -0.00116 0.00185 0.00021
Ni23 -0.00019 -0.00083 -0.00229
Ni24 -0.00027 0.00130 0.00166
In1 0.00000 0.00048 0.00000
In2 -0.00014 -0.00095 0.00081
In3 0.00043 -0.00059 0.00583
In4 -0.00013 -0.00182 -0.00075
In5 0.00110 -0.00083 -0.00686
In6 0.00007 0.00270 0.00238
In7 -0.00004 -0.00005 0.00362
In8 -0.00076 0.00190 -0.00365
In9 -0.00003 -0.00040 0.00152
In10 -0.00002 -0.00014 0.00148
In11 0.00029 0.00105 -0.00066
In12 0.00018 -0.00754 0.00339
In13 -0.00002 0.00364 -0.01222
In14 -0.00001 -0.00215 0.00223
In15 -0.00041 0.00081 0.00139
In16 0.00013 0.00157 0.00343

Ni4 moved by 0.00002 -0.01500 0.00033
Si1 -0.00012 -0.02330 -0.00480
Si2 -0.00015 -0.00212 -0.00270
Si3 -0.00016 0.00080 -0.00130
Si4 0.00038 -0.01270 0.01350
Si5 -0.00010 -0.00069 0.00404
Si6 0.00024 0.00025 -0.00118
Si7 -0.00022 0.00289 0.00006
Si8 -0.00055 -0.02846 -0.01312
Si9 0.00044 -0.00991 0.00794
Si10 -0.00003 -0.00101 0.00321
Si11 0.00030 -0.00142 0.00334
Si12 -0.00039 -0.00041 -0.00263
Si13 0.00013 0.00149 0.00160
Si14 0.00001 0.00452 0.00694
Si15 -0.00020 -0.00022 0.00329
Si16 0.00008 -0.00077 0.00175
Si17 -0.00022 -0.00044 0.00082
Si18 0.00014 0.00000 0.00110
Si19 -0.00157 -0.00352 -0.00450
Si20 0.00002 -0.00239 -0.00032
Si21 0.00000 0.00131 -0.00069
Si22 0.00296 -0.00010 -0.00003
Si23 -0.00026 -0.00065 -0.00357
Si24 -0.00029 0.00095 -0.00495
Ni1 -0.00022 -0.00847 -0.02300
Ni2 0.00024 0.00163 -0.00085
Ni3 -0.00020 -0.19746 -0.00300
Ni4 0.00101 0.29097 0.03761
Ni5 -0.00021 -0.00126 -0.00084
Ni6 0.00000 -0.00111 0.00063
Ni7 0.00037 -0.00114 0.00285
Ni8 -0.00093 -0.00454 -0.02383
Ni9 -0.00002 -0.00067 0.00020
Ni10 -0.00031 0.00078 0.00084
Ni11 0.00052 -0.00234 0.00231
Ni12 0.00006 0.00163 0.00159
Ni13 -0.00018 -0.00127 0.00015
Ni14 0.00049 -0.00108 -0.00117
Ni15 -0.00012 0.00054 -0.00112
Ni16 0.00035 -0.00044 -0.00105
Ni17 -0.00004 -0.00051 -0.00185
Ni18 0.00018 0.00105 -0.00049
Ni19 0.00166 -0.00062 0.00156
Ni20 -0.00042 0.00060 -0.00171
Ni21 -0.00175 -0.00048 0.00084
Ni22 -0.00101 0.00183 0.00011
Ni23 -0.00021 -0.00082 -0.00230
Ni24 -0.00021 0.00127 0.00165
In1 -0.00001 0.00065 0.00003
In2 -0.00011 -0.00093 0.00174
In3 0.00039 -0.00045 0.00565
In4 -0.00011 -0.00145 -0.00084
In5 0.00113 -0.00120 -0.00617
In6 0.00006 0.00280 0.00239
In7 -0.00005 -0.00013 0.00352
In8 -0.00079 0.00200 -0.00408
In9 -0.00010 -0.00041 0.00157
In10 0.00000 -0.00013 0.00148
In11 0.00031 0.00090 -0.00057
In12 0.00016 -0.00765 0.00338
In13 -0.00001 0.00360 -0.01223
In14 -0.00005 -0.00228 0.00230
In15 -0.00045 0.00086 0.00149
In16 0.00013 0.00163 0.00346

Ni4 moved by -0.00049 -0.00092 0.01496
Si1 -0.00227 0.01136 0.01708
Si2 -0.00015 -0.00233 -0.00270
Si3 -0.00018 0.00117 -0.00203
Si4 0.00024 -0.01248 0.02566
Si5 -0.00008 0.00093 0.00954
Si6 0.00024 -0.00008 -0.00057
Si7 -0.00021 0.00321 0.00020
Si8 -0.00274 0.00382 0.00793
Si9 0.00028 -0.00986 0.02018
Si10 -0.00003 -0.00109 0.00305
Si11 0.00028 -0.00137 0.00346
Si12 -0.00038 0.00055 0.00239
Si13 0.00012 0.00156 0.00160
Si14 0.00007 0.00427 0.00703
Si15 -0.00022 -0.00017 0.00335
Si16 0.00008 -0.00081 0.00173
Si17 -0.00024 -0.00046 0.00077
Si18 0.00017 -0.00001 0.00090
Si19 -0.00168 -0.00339 -0.00464
Si20 0.00001 -0.00241 -0.00030
Si21 0.00002 0.00131 -0.00070
Si22 0.00305 -0.00003 0.00010
Si23 -0.00026 -0.00055 -0.00374
Si24 -0.00030 0.00089 -0.00491
Ni1 0.00173 0.02536 0.04629
Ni2 0.00026 0.00141 -0.00015
Ni3 0.00079 -0.02508 -0.03221
Ni4 0.00052 -0.02363 -0.15612
Ni5 -0.00020 -0.00123 0.00044
Ni6 0.00008 0.00225 0.00281
Ni7 0.00035 -0.00132 0.00267
Ni8 0.00104 0.02966 0.04726
Ni9 -0.00002 -0.00050 0.00028
Ni10 -0.00031 0.00047 0.00053
Ni11 0.00064 0.00132 0.00515
Ni12 0.00006 0.00157 0.00160
Ni13 -0.00015 -0.00125 0.00027
Ni14 0.00045 -0.00094 -0.00111
Ni15 -0.00013 0.00052 -0.00114
Ni16 0.00035 -0.00040 -0.00105
Ni17 -0.00007 -0.00056 -0.00179
Ni18 0.00018 0.00101 -0.00046
Ni19 0.00173 -0.00063 0.00106
Ni20 -0.00041 0.00058 -0.00178
Ni21 -0.00159 -0.00038 0.00077
Ni22 -0.00126 0.00181 0.00031
Ni23 -0.00020 -0.00082 -0.00229
Ni24 -0.00028 0.00116 0.00178
In1 -0.00003 0.00143 0.00029
In2 -0.00009 -0.00264 0.00046
In3 0.00043 -0.00074 0.00608
In4 -0.00010 -0.00185 -0.00066
In5 0.00110 -0.00278 -0.00744
In6 0.00007 0.00272 0.00238
In7 -0.00004 -0.00012 0.00349
In8 -0.00077 0.00261 -0.00334
In9 -0.00005 -0.00044 0.00156
In10 -0.00001 -0.00013 0.00154
In11 0.00026 0.00092 -0.00121
In12 0.00018 -0.00755 0.00346
In13 -0.00002 0.00363 -0.01227
In14 -0.00002 -0.00192 0.00241
In15 -0.00044 0.00082 0.00130
In16 0.00013 0.00162 0.00343

Ni4 moved by 0.00049 0.00092 -0.01496
Si1 0.00276 -0.00409 -0.00922
Si2 -0.00013 -0.00209 -0.00235
Si3 -0.00016 0.00080 -0.00083
Si4 0.00004 0.01271 -0.02427
Si5 -0.00015 0.00079 -0.00358
Si6 0.00025 0.00035 -0.00152
Si7 -0.00022 0.00280 0.00004
Si8 0.00194 -0.01185 -0.01785
Si9 0.00018 0.01006 -0.02314
Si10 -0.00002 -0.00091 0.00339
Si11 0.00030 -0.00146 0.00336
Si12 -0.00043 0.00078 -0.01028
Si13 0.00014 0.00145 0.00159
Si14 0.00011 0.00465 0.00671
Si15 -0.00028 -0.00026 0.00319
Si16 0.00008 -0.00076 0.00173
Si17 -0.00021 -0.00047 0.00089
Si18 0.00015 -0.00004 0.00119
Si19 -0.00148 -0.00358 -0.00440
Si20 0.00003 -0.00233 -0.00031
Si21 0.00000 0.00129 -0.00065
Si22 0.00291 -0.00016 -0.00006
Si23 -0.00032 -0.00072 -0.00317
Si24 -0.00028 0.00097 -0.00495
Ni1 -0.00141 -0.03134 -0.04885
Ni2 0.00022 0.00202 -0.00160
Ni3 -0.00141 0.02412 0.03151
Ni4 -0.00003 0.02264 0.15646
Ni5 -0.00022 -0.00099 -0.00188
Ni6 -0.00010 -0.00001 -0.00324
Ni7 0.00037 -0.00116 0.00256
Ni8 -0.00202 -0.02425 -0.04814
Ni9 -0.00001 -0.00080 0.00031
Ni10 -0.00031 0.00086 0.00059
Ni11 0.00038 -0.00077 -0.00292
Ni12 0.00006 0.00169 0.00144
Ni13 -0.00018 -0.00122 0.00014
Ni14 0.00044 -0.00111 -0.00105
Ni15 -0.00012 0.00052 -0.00112
Ni16 0.00035 -0.00042 -0.00109
Ni17 0.00000 -0.00048 -0.00186
Ni18 0.00018 0.00106 -0.00050
Ni19 0.00159 -0.00062 0.00186
Ni20 -0.00043 0.00056 -0.00182
Ni21 -0.00180 -0.00053 0.00090
Ni22 -0.00092 0.00187 0.00001
Ni23 -0.00021 -0.00083 -0.00230
Ni24 -0.00020 0.00141 0.00151
In1 0.00003 -0.00029 -0.00029
In2 -0.00016 0.00075 0.00206
In3 0.00039 -0.00030 0.00540
In4 -0.00014 -0.00143 -0.00092
In5 0.00113 0.00075 -0.00558
In6 0.00006 0.00278 0.00239
In7 -0.00005 -0.00006 0.00365
In8 -0.00079 0.00127 -0.00433
In9 -0.00008 -0.00037 0.00153
In10 -0.00001 -0.00014 0.00142
In11 0.00034 0.00104 -0.00003
In12 0.00016 -0.00764 0.00331
In13 -0.00001 0.00361 -0.01218
In14 -0.00004 -0.00252 0.00213
In15 -0.00042 0.00085 0.00157
In16 0.00013 0.00158 0.00345

Ni5 moved by 0.01500 0.00001 -0.00028
Si1 0.00016 0.00377 0.00390
Si2 0.00174 -0.00225 -0.00257
Si3 0.06086 0.00227 -0.00401
Si4 0.00077 -0.00069 0.00182
Si5 -0.00136 0.00089 0.00288
Si6 -0.00176 -0.00005 -0.00107
Si7 0.00046 0.00299 0.00014
Si8 -0.00037 -0.00417 -0.00494
Si9 0.00024 0.00082 -0.00250
Si10 -0.00003 -0.00099 0.00323
Si11 0.00059 -0.00141 0.00341
Si12 -0.00037 0.00065 -0.00385
Si13 0.00015 0.00150 0.00158
Si14 0.00008 0.00445 0.00687
Si15 -0.00024 -0.00021 0.00326
Si16 0.00007 -0.00078 0.00173
Si17 -0.00023 -0.00046 0.00083
Si18 0.00017 -0.00003 0.00104
Si19 -0.00159 -0.00348 -0.00455
Si20 0.00002 -0.00237 -0.00031
Si21 0.00000 0.00130 -0.00067
Si22 0.00298 -0.00011 -0.00001
Si23 -0.00028 -0.00062 -0.00344
Si24 -0.00030 0.00093 -0.00494
Ni1 0.00044 -0.00208 -0.00009
Ni2 0.05091 0.00055 -0.00247
Ni3 -0.00017 -0.00046 -0.00029
Ni4 0.00035 -0.00043 0.00002
Ni5 -0.13813 -0.00071 0.00342
Ni6 0.00246 0.00112 -0.00015
Ni7 0.00071 -0.00126 0.00259
Ni8 -0.00054 0.00181 -0.00165
Ni9 0.00236 -0.00067 0.00026
Ni10 -0.00074 0.00067 0.00055
Ni11 0.00046 0.00028 0.00103
Ni12 -0.00053 0.00164 0.00152
Ni13 -0.00018 -0.00124 0.00023
Ni14 0.00045 -0.00103 -0.00108
Ni15 -0.00012 0.00052 -0.00113
Ni16 0.00033 -0.00041 -0.00107
Ni17 -0.00003 -0.00052 -0.00182
Ni18 0.00021 0.00104 -0.00049
Ni19 0.00166 -0.00063 0.00148
Ni20 -0.00039 0.00057 -0.00181
Ni21 -0.00170 -0.00047 0.00084
Ni22 -0.00108 0.00185 0.00017
Ni23 -0.00024 -0.00082 -0.00229
Ni24 -0.00024 0.00129 0.00165
In1 0.02109 0.00025 0.00026
In2 0.00017 -0.00092 0.00122
In3 0.00042 -0.00051 0.00573
In4 -0.00014 -0.00163 -0.00079
In5 0.00111 -0.00101 -0.00650
In6 0.00012 0.00276 0.00239
In7 -0.00013 -0.00009 0.00358
In8 -0.00076 0.00194 -0.00389
In9 -0.00007 -0.00040 0.00155
In10 0.00000 -0.00013 0.00148
In11 0.00030 0.00097 -0.00062
In12 0.00021 -0.00759 0.00339
In13 0.00002 0.00362 -0.01223
In14 -0.00003 -0.00221 0.00226
In15 -0.00044 0.00084 0.00145
In16 0.00011 0.00160 0.00344

Ni5 moved by -0.01500 -0.00001 0.00028
Si1 0.00017 0.00380 0.00392
Si2 -0.00203 -0.00231 -0.00252
Si3 -0.06125 0.00213 -0.00159
Si4 -0.00044 -0.00070 0.00184
Si5 0.00111 0.00089 0.00281
Si6 0.00225 0.00002 -0.00119
Si7 -0.00089 0.00303 0.00015
Si8 -0.00027 -0.00420 -0.00493
Si9 0.00019 0.00083 -0.00250
Si10 -0.00002 -0.00100 0.00321
Si11 -0.00001 -0.00140 0.00341
Si12 -0.00044 0.00065 -0.00384
Si13 0.00011 0.00150 0.00161
Si14 0.00011 0.00446 0.00687
Si15 -0.00026 -0.00022 0.00326
Si16 0.00009 -0.00078 0.00173
Si17 -0.00022 -0.00046 0.00083
Si18 0.00016 -0.00001 0.00105
Si19 -0.00158 -0.00349 -0.00449
Si20 0.00002 -0.00236 -0.00030
Si21 0.00002 0.00130 -0.00068
Si22 0.00298 -0.00009 0.00004
Si23 -0.00030 -0.00064 -0.00348
Si24 -0.00029 0.00092 -0.00493
Ni1 -0.00002 -0.00211 -0.00008
Ni2 -0.05045 0.00034 -0.00061
Ni3 -0.00045 -0.00045 -0.00032
Ni4 0.00014 -0.00044 0.00003
Ni5 0.13777 -0.00036 -0.00180
Ni6 -0.00248 0.00113 -0.00002
Ni7 0.00000 -0.00126 0.00262
Ni8 -0.00053 0.00185 -0.00165
Ni9 -0.00239 -0.00066 0.00037
Ni10 0.00012 0.00066 0.00052
Ni11 0.00056 0.00026 0.00101
Ni12 0.00064 0.00162 0.00151
Ni13 -0.00015 -0.00123 0.00019
Ni14 0.00044 -0.00103 -0.00107
Ni15 -0.00013 0.00052 -0.00113
Ni16 0.00037 -0.00041 -0.00107
Ni17 -0.00004 -0.00052 -0.00183
Ni18 0.00014 0.00103 -0.00047
Ni19 0.00166 -0.00062 0.00146
Ni20 -0.00045 0.00057 -0.00179
Ni21 -0.00169 -0.00044 0.00081
Ni22 -0.00109 0.00183 0.00015
Ni23 -0.00016 -0.00082 -0.00230
Ni24 -0.00024 0.00128 0.00164
In1 -0.02106 0.00021 0.00105
In2 -0.00041 -0.00091 0.00125
In3 0.00040 -0.00052 0.00574
In4 -0.00010 -0.00164 -0.00079
In5 0.00112 -0.00105 -0.00652
In6 0.00001 0.00275 0.00239
In7 0.00004 -0.00008 0.00357
In8 -0.00079 0.00199 -0.00388
In9 -0.00006 -0.00041 0.00154
In10 -0.00001 -0.00013 0.00148
In11 0.00029 0.00098 -0.00060
In12 0.00013 -0.00760 0.00338
In13 -0.00004 0.00362 -0.01222
In14 -0.00004 -0.00223 0.00226
In15 -0.00042 0.00083 0.00142
In16 0.00015 0.00160 0.00344

Ni5 moved by -0.00002 0.01500 -0.00033
Si1 0.00016 0.00388 0.00386
Si2 -0.00014 -0.00472 -0.00275
Si3 -0.00055 0.02303 -0.02213
Si4 0.00016 -0.00035 0.00153
Si5 -0.00011 0.00029 0.00348
Si6 -0.00001 0.09867 -0.01151
Si7 -0.00021 0.00370 0.00052
Si8 -0.00032 -0.00422 -0.00475
Si9 0.00021 0.00078 -0.00248
Si10 -0.00002 -0.00135 0.00305
Si11 0.00028 -0.00117 0.00337
Si12 -0.00040 0.00067 -0.00385
Si13 0.00013 0.00153 0.00156
Si14 0.00009 0.00444 0.00689
Si15 -0.00025 -0.00021 0.00326
Si16 0.00008 -0.00079 0.00175
Si17 -0.00022 -0.00045 0.00084
Si18 0.00017 0.00001 0.00105
Si19 -0.00159 -0.00348 -0.00453
Si20 0.00003 -0.00244 -0.00025
Si21 0.00001 0.00135 -0.00068
Si22 0.00299 -0.00006 0.00002
Si23 -0.00029 -0.00067 -0.00340
Si24 -0.00030 0.00096 -0.00488
Ni1 0.00019 -0.00216 -0.00100
Ni2 0.00070 0.03966 0.02057
Ni3 -0.00031 -0.00056 -0.00035
Ni4 0.00024 -0.00030 -0.00011
Ni5 0.00006 -0.16384 0.01306
Ni6 -0.00001 0.00191 -0.00013
Ni7 0.00035 -0.00138 0.00224
Ni8 -0.00054 0.00182 -0.00175
Ni9 -0.00002 -0.00089 0.00029
Ni10 -0.00028 0.00306 0.00169
Ni11 0.00051 0.00033 0.00097
Ni12 0.00006 0.00172 0.00166
Ni13 -0.00016 -0.00123 0.00020
Ni14 0.00045 -0.00103 -0.00106
Ni15 -0.00012 0.00054 -0.00110
Ni16 0.00035 -0.00044 -0.00112
Ni17 -0.00005 -0.00052 -0.00184
Ni18 0.00017 0.00102 -0.00050
Ni19 0.00166 -0.00065 0.00143
Ni20 -0.00043 0.00055 -0.00178
Ni21 -0.00169 -0.00046 0.00083
Ni22 -0.00109 0.00182 0.00015
Ni23 -0.00021 -0.00084 -0.00234
Ni24 -0.00023 0.00130 0.00166
In1 -0.00026 0.00173 -0.01257
In2 0.00004 0.00145 0.01013
In3 0.00040 -0.00052 0.00571
In4 -0.00012 -0.00163 -0.00075
In5 0.00112 -0.00102 -0.00659
In6 0.00007 0.00284 0.00225
In7 -0.00006 -0.00019 0.00334
In8 -0.00078 0.00194 -0.00390
In9 -0.00006 -0.00042 0.00157
In10 -0.00001 -0.00013 0.00148
In11 0.00030 0.00099 -0.00063
In12 0.00017 -0.00762 0.00334
In13 -0.00001 0.00355 -0.01220
In14 -0.00003 -0.00224 0.00230
In15 -0.00043 0.00083 0.00143
In16 0.00014 0.00164 0.00344

Ni5 moved by 0.00002 -0.01500 0.00033
Si1 0.00017 0.00370 0.00394
Si2 -0.00015 0.00007 -0.00255
Si3 0.00020 -0.02073 0.01847
Si4 0.00016 -0.00102 0.00210
Si5 -0.00013 0.00146 0.00224
Si6 0.00049 -0.09545 0.00937
Si7 -0.00022 0.00235 -0.00022
Si8 -0.00032 -0.00415 -0.00511
Si9 0.00022 0.00087 -0.00251
Si10 -0.00003 -0.00065 0.00340
Si11 0.00030 -0.00166 0.00344
Si12 -0.00040 0.00063 -0.00385
Si13 0.00013 0.00146 0.00163
Si14 0.00009 0.00447 0.00684
Si15 -0.00025 -0.00022 0.00327
Si16 0.00008 -0.00077 0.00171
Si17 -0.00023 -0.00047 0.00082
Si18 0.00016 -0.00005 0.00104
Si19 -0.00157 -0.00349 -0.00451
Si20 0.00001 -0.00230 -0.00036
Si21 0.00001 0.00124 -0.00067
Si22 0.00298 -0.00014 0.00002
Si23 -0.00029 -0.00060 -0.00352
Si24 -0.00029 0.00090 -0.00498
Ni1 0.00022 -0.00203 0.00087
Ni2 -0.00024 -0.03628 -0.02331
Ni3 -0.00031 -0.00036 -0.00026
Ni4 0.00024 -0.00057 0.00016
Ni5 -0.00044 0.15848 -0.01288
Ni6 -0.00001 0.00033 -0.00004
Ni7 0.00036 -0.00110 0.00297
Ni8 -0.00053 0.00185 -0.00155
Ni9 -0.00001 -0.00039 0.00034
Ni10 -0.00034 -0.00172 -0.00065
Ni11 0.00051 0.00021 0.00107
Ni12 0.00006 0.00153 0.00137
Ni13 -0.00017 -0.00124 0.00021
Ni14 0.00044 -0.00102 -0.00109
Ni15 -0.00013 0.00049 -0.00117
Ni16 0.00035 -0.00038 -0.00102
Ni17 -0.00003 -0.00053 -0.00180
Ni18 0.00018 0.00105 -0.00046
Ni19 0.00166 -0.00061 0.00151
Ni20 -0.00041 0.00059 -0.00183
Ni21 -0.00169 -0.00045 0.00082
Ni22 -0.00108 0.00186 0.00018
Ni23 -0.00020 -0.00081 -0.00225
Ni24 -0.00024 0.00128 0.00163
In1 0.00026 -0.00057 0.01282
In2 -0.00028 -0.00329 -0.00731
In3 0.00041 -0.00051 0.00576
In4 -0.00012 -0.00164 -0.00082
In5 0.00111 -0.00104 -0.00643
In6 0.00007 0.00266 0.00252
In7 -0.00004 0.00002 0.00380
In8 -0.00078 0.00198 -0.00387
In9 -0.00007 -0.00039 0.00152
In10 0.00000 -0.00013 0.00148
In11 0.00030 0.00096 -0.00060
In12 0.00018 -0.00757 0.00342
In13 -0.00002 0.00369 -0.01225
In14 -0.00004 -0.00220 0.00222
In15 -0.00043 0.00084 0.00144
In16 0.00012 0.00156 0.00344

Ni5 moved by -0.00049 -0.00092 0.01496
Si1 0.00015 0.00265 0.00306
Si2 -0.00026 -0.00958 -0.00406
Si3 -0.00263 -0.02141 0.02850
Si4 0.00011 -0.00036 0.00041
Si5 -0.00022 0.00080 -0.00593
Si6 0.00031 -0.00234 -0.00295
Si7 -0.00024 0.00344 0.00052
Si8 -0.00032 -0.00433 -0.00502
Si9 0.00021 0.00079 -0.00267
Si10 -0.00005 -0.00082 0.00262
Si11 0.00029 -0.00139 0.00260
Si12 -0.00040 0.00085 -0.00384
Si13 0.00013 0.00150 0.00160
Si14 0.00006 0.00441 0.00699
Si15 -0.00022 -0.00023 0.00337
Si16 0.00009 -0.00073 0.00183
Si17 -0.00025 -0.00039 0.00083
Si18 0.00013 0.00002 0.00099
Si19 -0.00160 -0.00346 -0.00460
Si20 0.00001 -0.00233 -0.00027
Si21 0.00002 0.00138 -0.00053
Si22 0.00298 -0.00010 -0.00001
Si23 -0.00028 -0.00055 -0.00346
Si24 -0.00030 0.00084 -0.00479
Ni1 0.00017 -0.00303 -0.00117
Ni2 -0.00246 0.01836 -0.00856
Ni3 -0.00030 -0.00013 0.00001
Ni4 0.00025 -0.00027 0.00123
Ni5 0.00545 0.01985 -0.07173
Ni6 0.00004 0.00134 0.00961
Ni7 0.00036 -0.00230 0.00349
Ni8 -0.00054 0.00131 -0.00169
Ni9 0.00000 0.00145 0.00790
Ni10 -0.00025 -0.00008 0.00331
Ni11 0.00053 0.00026 0.00142
Ni12 0.00011 0.00155 0.00296
Ni13 -0.00017 -0.00124 0.00022
Ni14 0.00043 -0.00098 -0.00113
Ni15 -0.00012 0.00055 -0.00100
Ni16 0.00036 -0.00055 -0.00121
Ni17 -0.00003 -0.00053 -0.00186
Ni18 0.00018 0.00098 -0.00062
Ni19 0.00171 -0.00065 0.00143
Ni20 -0.00042 0.00069 -0.00168
Ni21 -0.00165 -0.00047 0.00077
Ni22 -0.00112 0.00185 0.00021
Ni23 -0.00021 -0.00076 -0.00258
Ni24 -0.00024 0.00127 0.00171
In1 -0.00068 -0.00628 0.02438
In2 0.00017 0.00142 0.01784
In3 0.00039 -0.00051 0.00589
In4 -0.00012 -0.00157 -0.00077
In5 0.00113 -0.00116 -0.00657
In6 0.00008 0.00257 0.00229
In7 -0.00006 -0.00017 0.00369
In8 -0.00079 0.00195 -0.00378
In9 -0.00006 -0.00042 0.00152
In10 -0.00001 -0.00015 0.00147
In11 0.00030 0.00102 -0.00078
In12 0.00018 -0.00768 0.00372
In13 -0.00003 0.00358 -0.01245
In14 -0.00005 -0.00218 0.00231
In15 -0.00040 0.00079 0.00147
In16 0.00015 0.00171 0.00352

Ni5 moved by 0.00049 0.00092 -0.01496
Si1 0.00018 0.00495 0.00471
Si2 -0.00003 0.00467 -0.00180
Si3 0.00261 0.02446 -0.03178
Si4 0.00021 -0.00104 0.00317
Si5 -0.00002 0.00094 0.01155
Si6 0.00016 0.00221 0.00056
Si7 -0.00020 0.00265 -0.00031
Si8 -0.00032 -0.00405 -0.00485
Si9 0.00022 0.00086 -0.00234
Si10 0.00000 -0.00117 0.00385
Si11 0.00029 -0.00143 0.00426
Si12 -0.00040 0.00045 -0.00386
Si13 0.00013 0.00150 0.00158
Si14 0.00013 0.00450 0.00675
Si15 -0.00028 -0.00020 0.00316
Si16 0.00007 -0.00084 0.00163
Si17 -0.00020 -0.00054 0.00082
Si18 0.00020 -0.00007 0.00110
Si19 -0.00157 -0.00352 -0.00444
Si20 0.00003 -0.00240 -0.00034
Si21 0.00000 0.00122 -0.00081
Si22 0.00299 -0.00010 0.00005
Si23 -0.00030 -0.00072 -0.00345
Si24 -0.00029 0.00103 -0.00507
Ni1 0.00024 -0.00117 0.00096
Ni2 0.00307 -0.01480 0.00717
Ni3 -0.00032 -0.00078 -0.00065
Ni4 0.00023 -0.00059 -0.00113
Ni5 -0.00618 -0.02255 0.06958
Ni6 -0.00005 0.00092 -0.00943
Ni7 0.00036 -0.00021 0.00169
Ni8 -0.00053 0.00235 -0.00161
Ni9 -0.00003 -0.00281 -0.00731
Ni10 -0.00036 0.00156 -0.00229
Ni11 0.00049 0.00028 0.00063
Ni12 0.00001 0.00170 0.00002
Ni13 -0.00016 -0.00123 0.00021
Ni14 0.00046 -0.00107 -0.00102
Ni15 -0.00013 0.00049 -0.00126
Ni16 0.00034 -0.00027 -0.00094
Ni17 -0.00004 -0.00051 -0.00178
Ni18 0.00018 0.00109 -0.00034
Ni19 0.00161 -0.00061 0.00151
Ni20 -0.00042 0.00045 -0.00193
Ni21 -0.00173 -0.00044 0.00088
Ni22 -0.00105 0.00183 0.00011
Ni23 -0.00020 -0.00089 -0.00202
Ni24 -0.00024 0.00131 0.00159
In1 0.00056 0.00696 -0.02351
In2 -0.00039 -0.00286 -0.01421
In3 0.00042 -0.00052 0.00558
In4 -0.00012 -0.00170 -0.00080
In5 0.00110 -0.00091 -0.00646
In6 0.00005 0.00295 0.00249
In7 -0.00003 0.00000 0.00347
In8 -0.00076 0.00197 -0.00399
In9 -0.00006 -0.00039 0.00156
In10 -0.00001 -0.00011 0.00149
In11 0.00030 0.00093 -0.00044
In12 0.00017 -0.00751 0.00306
In13 0.00000 0.00366 -0.01199
In14 -0.00001 -0.00226 0.00221
In15 -0.00045 0.00088 0.00141
In16 0.00011 0.00150 0.00337

Ni6 moved by 0.01500 0.00001 -0.00028
Si1 0.00199 0.00386 0.00388
Si2 -0.00016 -0.00221 -0.00253
Si3 0.00045 0.00098 -0.00145
Si4 0.06151 -0.00184 0.00197
Si5 -0.00202 0.00101 0.00298
Si6 -0.00100 0.00013 -0.00102
Si7 -0.00029 0.00301 0.00013
Si8 0.00050 -0.00420 -0.00496
Si9 0.00009 0.00084 -0.00250
Si10 0.00002 -0.00100 0.00321
Si11 0.00032 -0.00142 0.00342
Si12 0.00001 0.00064 -0.00384
Si13 0.00013 0.00150 0.00160
Si14 0.00010 0.00445 0.00688
Si15 -0.00024 -0.00022 0.00326
Si16 0.00008 -0.00079 0.00174
Si17 -0.00021 -0.00046 0.00082
Si18 0.00015 -0.00001 0.00102
Si19 -0.00157 -0.00349 -0.00450
Si20 0.00003 -0.00236 -0.00031
Si21 0.00001 0.00129 -0.00068
Si22 0.00299 -0.00012 0.00004
Si23 -0.00028 -0.00062 -0.00344
Si24 -0.00032 0.00093 -0.00493
Ni1 0.05105 -0.00077 -0.00032
Ni2 0.00049 0.00172 -0.00087
Ni3 0.00214 -0.00044 -0.00038
Ni4 -0.00035 -0.00042 0.00006
Ni5 0.00226 -0.00112 -0.00077
Ni6 -0.13850 0.00041 0.00099
Ni7 0.00032 -0.00124 0.00261
Ni8 -0.00013 0.00185 -0.00166
Ni9 0.00016 -0.00066 0.00030
Ni10 -0.00021 0.00067 0.00056
Ni11 -0.00010 0.00028 0.00104
Ni12 0.00002 0.00163 0.00151
Ni13 -0.00016 -0.00124 0.00021
Ni14 0.00042 -0.00103 -0.00107
Ni15 -0.00013 0.00052 -0.00113
Ni16 0.00036 -0.00040 -0.00107
Ni17 -0.00004 -0.00053 -0.00180
Ni18 0.00016 0.00103 -0.00047
Ni19 0.00167 -0.00061 0.00145
Ni20 -0.00043 0.00058 -0.00181
Ni21 -0.00168 -0.00045 0.00080
Ni22 -0.00109 0.00183 0.00017
Ni23 -0.00019 -0.00083 -0.00228
Ni24 -0.00024 0.00128 0.00164
In1 0.00028 0.00054 0.00005
In2 0.02094 -0.00060 0.00026
In3 0.00043 -0.00052 0.00573
In4 -0.00014 -0.00165 -0.00080
In5 0.00103 -0.00103 -0.00650
In6 0.00010 0.00275 0.00238
In7 -0.00006 -0.00008 0.00358
In8 -0.00077 0.00197 -0.00390
In9 -0.00005 -0.00042 0.00154
In10 -0.00002 -0.00013 0.00149
In11 0.00031 0.00098 -0.00060
In12 0.00018 -0.00759 0.00339
In13 0.00000 0.00362 -0.01223
In14 0.00002 -0.00222 0.00225
In15 -0.00047 0.00083 0.00144
In16 0.00011 0.00160 0.00345

Ni6 moved by -0.01500 -0.00001 0.00028
Si1 -0.00166 0.00384 0.00399
Si2 -0.00012 -0.00221 -0.00252
Si3 -0.00079 0.00099 -0.00142
Si4 -0.06113 -0.00200 0.00442
Si5 0.00178 0.00105 0.00287
Si6 0.00148 0.00011 -0.00109
Si7 -0.00014 0.00300 0.00012
Si8 -0.00114 -0.00417 -0.00496
Si9 0.00034 0.00082 -0.00249
Si10 -0.00007 -0.00100 0.00323
Si11 0.00026 -0.00142 0.00340
Si12 -0.00082 0.00064 -0.00386
Si13 0.00013 0.00150 0.00159
Si14 0.00008 0.00446 0.00686
Si15 -0.00026 -0.00022 0.00327
Si16 0.00008 -0.00078 0.00172
Si17 -0.00024 -0.00046 0.00085
Si18 0.00017 -0.00003 0.00108
Si19 -0.00160 -0.00349 -0.00454
Si20 0.00001 -0.00237 -0.00031
Si21 0.00001 0.00130 -0.00067
Si22 0.00297 -0.00008 0.00000
Si23 -0.00030 -0.00065 -0.00347
Si24 -0.00027 0.00093 -0.00493
Ni1 -0.05061 -0.00089 0.00151
Ni2 -0.00001 0.00170 -0.00084
Ni3 -0.00276 -0.00045 -0.00027
Ni4 0.00083 -0.00043 0.00003
Ni5 -0.00268 -0.00112 -0.00067
Ni6 0.13844 0.00068 -0.00423
Ni7 0.00040 -0.00124 0.00260
Ni8 -0.00094 0.00184 -0.00163
Ni9 -0.00019 -0.00064 0.00029
Ni10 -0.00041 0.00067 0.00056
Ni11 0.00112 0.00026 0.00101
Ni12 0.00009 0.00162 0.00153
Ni13 -0.00017 -0.00123 0.00021
Ni14 0.00047 -0.00103 -0.00108
Ni15 -0.00012 0.00052 -0.00113
Ni16 0.00034 -0.00042 -0.00108
Ni17 -0.00004 -0.00052 -0.00185
Ni18 0.00020 0.00104 -0.00049
Ni19 0.00166 -0.00065 0.00149
Ni20 -0.00041 0.00057 -0.00180
Ni21 -0.00171 -0.00046 0.00085
Ni22 -0.00108 0.00185 0.00016
Ni23 -0.00021 -0.00082 -0.00231
Ni24 -0.00024 0.00129 0.00165
In1 -0.00028 0.00055 0.00007
In2 -0.02121 -0.00060 0.00103
In3 0.00038 -0.00051 0.00574
In4 -0.00010 -0.00162 -0.00078
In5 0.00120 -0.00103 -0.00653
In6 0.00003 0.00276 0.00239
In7 -0.00004 -0.00010 0.00356
In8 -0.00078 0.00196 -0.00387
In9 -0.00007 -0.00040 0.00155
In10 0.00000 -0.00013 0.00148
In11 0.00029 0.00097 -0.00063
In12 0.00016 -0.00760 0.00338
In13 -0.00002 0.00362 -0.01222
In14 -0.00008 -0.00221 0.00227
In15 -0.00039 0.00083 0.00143
In16 0.00015 0.00160 0.00344

Ni6 moved by -0.00002 0.01500 -0.00033
Si1 0.00018 0.00191 0.00430
Si2 -0.00014 -0.00206 -0.00246
Si3 -0.00017 0.00129 -0.00173
Si4 -0.00020 0.02119 -0.01813
Si5 -0.00037 0.09647 -0.00770
Si6 0.00025 -0.00052 -0.00045
Si7 -0.00021 0.00298 0.00030
Si8 -0.00032 -0.00371 -0.00461
Si9 0.00022 0.00048 -0.00270
Si10 -0.00003 -0.00104 0.00324
Si11 0.00028 -0.00144 0.00333
Si12 -0.00041 0.00077 -0.00396
Si13 0.00013 0.00153 0.00157
Si14 0.00013 0.00442 0.00683
Si15 -0.00027 -0.00022 0.00326
Si16 0.00008 -0.00078 0.00172
Si17 -0.00023 -0.00045 0.00082
Si18 0.00014 -0.00002 0.00103
Si19 -0.00158 -0.00345 -0.00450
Si20 0.00002 -0.00240 -0.00031
Si21 0.00001 0.00132 -0.00065
Si22 0.00297 -0.00014 0.00006
Si23 -0.00029 -0.00060 -0.00338
Si24 -0.00029 0.00090 -0.00488
Ni1 0.00065 0.03628 0.02222
Ni2 0.00023 0.00154 -0.00189
Ni3 -0.00031 -0.00062 -0.00035
Ni4 0.00027 0.00184 0.00127
Ni5 -0.00021 -0.00033 -0.00068
Ni6 0.00026 -0.15905 0.01215
Ni7 0.00035 -0.00124 0.00248
Ni8 -0.00053 0.00172 -0.00179
Ni9 -0.00001 -0.00079 0.00016
Ni10 -0.00032 0.00088 0.00041
Ni11 0.00052 0.00045 0.00116
Ni12 0.00006 0.00167 0.00152
Ni13 -0.00017 -0.00124 0.00022
Ni14 0.00043 -0.00099 -0.00101
Ni15 -0.00012 0.00051 -0.00109
Ni16 0.00035 -0.00042 -0.00109
Ni17 -0.00002 -0.00055 -0.00183
Ni18 0.00018 0.00102 -0.00048
Ni19 0.00169 -0.00066 0.00144
Ni20 -0.00042 0.00061 -0.00180
Ni21 -0.00167 -0.00044 0.00078
Ni22 -0.00112 0.00183 0.00016
Ni23 -0.00020 -0.00080 -0.00234
Ni24 -0.00025 0.00134 0.00163
In1 0.00017 0.00291 0.00863
In2 -0.00040 0.00007 -0.01153
In3 0.00042 -0.00046 0.00563
In4 -0.00011 -0.00159 -0.00087
In5 0.00112 -0.00103 -0.00666
In6 0.00007 0.00273 0.00232
In7 -0.00005 -0.00012 0.00354
In8 -0.00079 0.00196 -0.00412
In9 -0.00004 -0.00041 0.00155
In10 -0.00001 -0.00013 0.00149
In11 0.00028 0.00083 -0.00055
In12 0.00018 -0.00758 0.00349
In13 -0.00002 0.00360 -0.01229
In14 -0.00003 -0.00222 0.00222
In15 -0.00044 0.00079 0.00145
In16 0.00013 0.00164 0.00341

Ni6 moved by 0.00002 -0.01500 0.00033
Si1 0.00015 0.00588 0.00378
Si2 -0.00014 -0.00238 -0.00257
Si3 -0.00016 0.00067 -0.00111
Si4 0.00054 -0.02291 0.02260
Si5 0.00013 -0.09768 0.01340
Si6 0.00023 0.00079 -0.00169
Si7 -0.00022 0.00303 -0.00006
Si8 -0.00032 -0.00469 -0.00531
Si9 0.00021 0.00118 -0.00231
Si10 -0.00003 -0.00096 0.00320
Si11 0.00030 -0.00139 0.00349
Si12 -0.00039 0.00053 -0.00373
Si13 0.00013 0.00146 0.00162
Si14 0.00005 0.00449 0.00691
Si15 -0.00023 -0.00021 0.00327
Si16 0.00008 -0.00078 0.00174
Si17 -0.00022 -0.00048 0.00084
Si18 0.00018 -0.00002 0.00106
Si19 -0.00159 -0.00353 -0.00454
Si20 0.00002 -0.00233 -0.00030
Si21 0.00001 0.00128 -0.00070
Si22 0.00299 -0.00006 -0.00002
Si23 -0.00029 -0.00067 -0.00354
Si24 -0.00030 0.00096 -0.00499
Ni1 -0.00021 -0.04044 -0.02135
Ni2 0.00025 0.00188 0.00015
Ni3 -0.00031 -0.00031 -0.00030
Ni4 0.00022 -0.00271 -0.00114
Ni5 -0.00020 -0.00191 -0.00076
Ni6 -0.00031 0.16445 -0.01397
Ni7 0.00036 -0.00124 0.00274
Ni8 -0.00054 0.00195 -0.00150
Ni9 -0.00002 -0.00051 0.00042
Ni10 -0.00031 0.00045 0.00070
Ni11 0.00051 0.00008 0.00089
Ni12 0.00006 0.00158 0.00152
Ni13 -0.00016 -0.00123 0.00020
Ni14 0.00046 -0.00106 -0.00115
Ni15 -0.00013 0.00053 -0.00117
Ni16 0.00034 -0.00040 -0.00105
Ni17 -0.00005 -0.00050 -0.00182
Ni18 0.00017 0.00106 -0.00048
Ni19 0.00164 -0.00060 0.00149
Ni20 -0.00042 0.00054 -0.00180
Ni21 -0.00171 -0.00047 0.00087
Ni22 -0.00105 0.00186 0.00016
Ni23 -0.00021 -0.00085 -0.00226
Ni24 -0.00022 0.00123 0.00167
In1 -0.00018 -0.00183 -0.00885
In2 0.00015 -0.00198 0.01388
In3 0.00040 -0.00057 0.00585
In4 -0.00013 -0.00168 -0.00070
In5 0.00111 -0.00103 -0.00637
In6 0.00006 0.00278 0.00244
In7 -0.00004 -0.00006 0.00360
In8 -0.00076 0.00196 -0.00364
In9 -0.00009 -0.00041 0.00154
In10 0.00000 -0.00013 0.00147
In11 0.00032 0.00112 -0.00067
In12 0.00016 -0.00761 0.00328
In13 -0.00001 0.00364 -0.01216
In14 -0.00004 -0.00222 0.00230
In15 -0.00042 0.00088 0.00142
In16 0.00014 0.00157 0.00348

Ni6 moved by -0.00049 -0.00092 0.01496
Si1 0.00008 -0.00251 0.00336
Si2 -0.00015 -0.00325 -0.00333
Si3 -0.00023 0.00129 -0.00272
Si4 -0.00267 -0.02442 0.03184
Si5 -0.00002 -0.00110 0.00102
Si6 0.00016 0.00002 -0.00963
Si7 -0.00021 0.00284 0.00014
Si8 -0.00034 -0.00423 -0.00453
Si9 0.00021 0.00091 -0.00321
Si10 -0.00002 -0.00091 0.00319
Si11 0.00026 -0.00131 0.00334
Si12 -0.00043 0.00084 -0.00453
Si13 0.00012 0.00151 0.00150
Si14 0.00007 0.00434 0.00690
Si15 -0.00024 -0.00021 0.00325
Si16 0.00008 -0.00074 0.00175
Si17 -0.00025 -0.00051 0.00076
Si18 0.00017 -0.00003 0.00095
Si19 -0.00159 -0.00338 -0.00455
Si20 0.00001 -0.00235 -0.00027
Si21 0.00003 0.00131 -0.00058
Si22 0.00305 -0.00005 0.00003
Si23 -0.00030 -0.00064 -0.00335
Si24 -0.00029 0.00087 -0.00492
Ni1 -0.00263 0.01445 -0.00823
Ni2 0.00023 0.00080 -0.00178
Ni3 -0.00032 0.00184 0.00719
Ni4 0.00033 -0.00134 0.00298
Ni5 -0.00018 -0.00101 0.00862
Ni6 0.00599 0.02267 -0.07025
Ni7 0.00034 -0.00172 0.00249
Ni8 -0.00054 0.00073 -0.00051
Ni9 -0.00001 -0.00036 0.00066
Ni10 -0.00029 0.00083 0.00157
Ni11 0.00058 0.00026 0.00269
Ni12 0.00007 0.00161 0.00171
Ni13 -0.00014 -0.00119 0.00031
Ni14 0.00044 -0.00099 -0.00097
Ni15 -0.00013 0.00050 -0.00106
Ni16 0.00036 -0.00039 -0.00108
Ni17 -0.00005 -0.00051 -0.00183
Ni18 0.00018 0.00098 -0.00049
Ni19 0.00171 -0.00073 0.00127
Ni20 -0.00043 0.00057 -0.00178
Ni21 -0.00168 -0.00042 0.00080
Ni22 -0.00118 0.00180 0.00018
Ni23 -0.00022 -0.00081 -0.00243
Ni24 -0.00027 0.00134 0.00179
In1 0.00026 0.00241 0.01545
In2 -0.00068 -0.00725 0.02488
In3 0.00042 -0.00055 0.00569
In4 -0.00010 -0.00172 -0.00080
In5 0.00110 -0.00147 -0.00658
In6 0.00006 0.00288 0.00246
In7 -0.00003 -0.00022 0.00346
In8 -0.00077 0.00210 -0.00377
In9 -0.00007 -0.00041 0.00156
In10 -0.00001 -0.00014 0.00145
In11 0.00029 0.00101 -0.00068
In12 0.00018 -0.00771 0.00359
In13 -0.00002 0.00371 -0.01225
In14 -0.00003 -0.00228 0.00235
In15 -0.00043 0.00087 0.00147
In16 0.00014 0.00157 0.00346

Ni6 moved by 0.00049 0.00092 -0.01496
Si1 0.00026 0.01059 0.00528
Si2 -0.00012 -0.00121 -0.00167
Si3 -0.00011 0.00069 -0.00006
Si4 0.00268 0.02195 -0.02778
Si5 -0.00021 0.00325 0.00494
Si6 0.00033 0.00025 0.00761
Si7 -0.00022 0.00319 0.00011
Si8 -0.00029 -0.00420 -0.00529
Si9 0.00022 0.00074 -0.00181
Si10 -0.00003 -0.00108 0.00326
Si11 0.00032 -0.00151 0.00349
Si12 -0.00038 0.00046 -0.00321
Si13 0.00014 0.00148 0.00169
Si14 0.00011 0.00458 0.00683
Si15 -0.00026 -0.00022 0.00327
Si16 0.00008 -0.00083 0.00171
Si17 -0.00020 -0.00041 0.00090
Si18 0.00015 -0.00002 0.00114
Si19 -0.00158 -0.00359 -0.00448
Si20 0.00003 -0.00239 -0.00035
Si21 -0.00001 0.00128 -0.00077
Si22 0.00291 -0.00015 0.00001
Si23 -0.00028 -0.00063 -0.00356
Si24 -0.00029 0.00099 -0.00495
Ni1 0.00292 -0.01878 0.00775
Ni2 0.00025 0.00264 0.00012
Ni3 -0.00030 -0.00270 -0.00780
Ni4 0.00015 0.00034 -0.00283
Ni5 -0.00024 -0.00124 -0.01041
Ni6 -0.00568 -0.01997 0.07078
Ni7 0.00037 -0.00077 0.00273
Ni8 -0.00053 0.00295 -0.00274
Ni9 -0.00002 -0.00094 -0.00004
Ni10 -0.00033 0.00050 -0.00051
Ni11 0.00044 0.00028 -0.00060
Ni12 0.00005 0.00164 0.00131
Ni13 -0.00019 -0.00128 0.00011
Ni14 0.00045 -0.00106 -0.00118
Ni15 -0.00012 0.00054 -0.00120
Ni16 0.00034 -0.00043 -0.00106
Ni17 -0.00002 -0.00053 -0.00181
Ni18 0.00018 0.00109 -0.00046
Ni19 0.00161 -0.00052 0.00166
Ni20 -0.00041 0.00057 -0.00182
Ni21 -0.00171 -0.00049 0.00085
Ni22 -0.00100 0.00188 0.00013
Ni23 -0.00019 -0.00084 -0.00215
Ni24 -0.00021 0.00124 0.00151
In1 -0.00030 -0.00172 -0.01649
In2 0.00055 0.00583 -0.02316
In3 0.00040 -0.00048 0.00577
In4 -0.00014 -0.00155 -0.00078
In5 0.00113 -0.00060 -0.00646
In6 0.00007 0.00263 0.00231
In7 -0.00006 0.00004 0.00368
In8 -0.00078 0.00182 -0.00400
In9 -0.00006 -0.00040 0.00153
In10 -0.00001 -0.00013 0.00151
In11 0.00031 0.00093 -0.00053
In12 0.00016 -0.00748 0.00318
In13 0.00000 0.00353 -0.01220
In14 -0.00004 -0.00216 0.00217
In15 -0.00043 0.00080 0.00140
In16 0.00012 0.00163 0.00343

Ni7 moved by 0.01500 0.00001 -0.00028
Si1 0.00016 0.00377 0.00391
Si2 0.00084 -0.00222 -0.00256
Si3 0.00179 0.00098 -0.00150
Si4 0.00017 -0.00068 0.00183
Si5 -0.00001 0.00088 0.00287
Si6 0.00028 0.00013 -0.00110
Si7 0.04565 0.00295 0.00094
Si8 -0.00028 -0.00417 -0.00493
Si9 0.00014 0.00082 -0.00249
Si10 -0.00624 -0.00124 0.00334
Si11 0.06776 0.00002 0.00072
Si12 -0.00036 0.00066 -0.00384
Si13 0.00014 0.00150 0.00159
Si14 0.00007 0.00445 0.00687
Si15 -0.00024 -0.00022 0.00326
Si16 0.00004 -0.00078 0.00173
Si17 -0.00021 -0.00046 0.00084
Si18 0.00017 -0.00003 0.00103
Si19 -0.00158 -0.00349 -0.00453
Si20 0.00000 -0.00237 -0.00030
Si21 0.00005 0.00130 -0.00067
Si22 0.00298 -0.00010 0.00000
Si23 -0.00028 -0.00063 -0.00345
Si24 -0.00018 0.00094 -0.00493
Ni1 0.00023 -0.00209 -0.00008
Ni2 -0.00055 0.00171 -0.00082
Ni3 -0.00032 -0.00046 -0.00029
Ni4 0.00023 -0.00044 0.00001
Ni5 0.00015 -0.00111 -0.00070
Ni6 -0.00005 0.00112 -0.00013
Ni7 -0.13716 -0.00101 0.00601
Ni8 -0.00056 0.00183 -0.00164
Ni9 -0.01069 -0.00063 0.00041
Ni10 -0.01366 0.00055 0.00056
Ni11 0.00055 0.00026 0.00100
Ni12 0.05553 0.00034 -0.00027
Ni13 -0.00017 -0.00123 0.00022
Ni14 0.00046 -0.00104 -0.00107
Ni15 -0.00010 0.00052 -0.00113
Ni16 0.00029 -0.00042 -0.00108
Ni17 -0.00004 -0.00052 -0.00181
Ni18 0.00019 0.00103 -0.00048
Ni19 0.00166 -0.00063 0.00147
Ni20 -0.00035 0.00057 -0.00181
Ni21 -0.00169 -0.00045 0.00083
Ni22 -0.00108 0.00184 0.00017
Ni23 -0.00013 -0.00082 -0.00230
Ni24 -0.00024 0.00129 0.00165
In1 0.00000 0.00056 0.00003
In2 -0.00008 -0.00094 0.00128
In3 0.00040 -0.00050 0.00573
In4 -0.00013 -0.00161 -0.00079
In5 0.00114 -0.00103 -0.00651
In6 -0.00086 0.00276 0.00239
In7 -0.00344 -0.00007 0.00367
In8 -0.00077 0.00196 -0.00388
In9 -0.00008 -0.00040 0.00155
In10 0.00001 -0.00013 0.00149
In11 0.00030 0.00095 -0.00061
In12 0.00009 -0.00760 0.00338
In13 -0.00001 0.00361 -0.01223
In14 -0.00003 -0.00222 0.00226
In15 -0.00043 0.00083 0.00145
In16 0.00053 0.00161 0.00345

Ni7 moved by -0.01500 -0.00001 0.00028
Si1 0.00017 0.00379 0.00391
Si2 -0.00112 -0.00221 -0.00252
Si3 -0.00213 0.00098 -0.00141
Si4 0.00016 -0.00069 0.00183
Si5 -0.00024 0.00087 0.00287
Si6 0.00021 0.00013 -0.00106
Si7 -0.04602 0.00287 0.00231
Si8 -0.00035 -0.00418 -0.00493
Si9 0.00028 0.00083 -0.00250
Si10 0.00619 -0.00113 0.00312
Si11 -0.06722 -0.00019 0.00343
Si12 -0.00045 0.00064 -0.00385
Si13 0.00012 0.00150 0.00160
Si14 0.00011 0.00447 0.00687
Si15 -0.00026 -0.00021 0.00327
Si16 0.00011 -0.00079 0.00173
Si17 -0.00024 -0.00046 0.00082
Si18 0.00015 -0.00001 0.00106
Si19 -0.00158 -0.00349 -0.00451
Si20 0.00004 -0.00237 -0.00031
Si21 -0.00003 0.00130 -0.00068
Si22 0.00299 -0.00011 0.00003
Si23 -0.00030 -0.00063 -0.00347
Si24 -0.00041 0.00092 -0.00492
Ni1 0.00018 -0.00210 -0.00010
Ni2 0.00104 0.00171 -0.00085
Ni3 -0.00031 -0.00046 -0.00031
Ni4 0.00026 -0.00043 0.00002
Ni5 -0.00056 -0.00111 -0.00070
Ni6 0.00003 0.00113 -0.00010
Ni7 0.13788 -0.00075 0.00097
Ni8 -0.00051 0.00183 -0.00167
Ni9 0.01066 -0.00058 -0.00001
Ni10 0.01304 0.00059 0.00014
Ni11 0.00048 0.00027 0.00103
Ni12 -0.05544 0.00018 0.00178
Ni13 -0.00016 -0.00124 0.00021
Ni14 0.00044 -0.00102 -0.00108
Ni15 -0.00015 0.00053 -0.00113
Ni16 0.00040 -0.00041 -0.00107
Ni17 -0.00003 -0.00053 -0.00183
Ni18 0.00017 0.00104 -0.00048
Ni19 0.00166 -0.00062 0.00147
Ni20 -0.00049 0.00057 -0.00179
Ni21 -0.00169 -0.00046 0.00083
Ni22 -0.00109 0.00184 0.00015
Ni23 -0.00028 -0.00083 -0.00229
Ni24 -0.00023 0.00128 0.00164
In1 0.00000 0.00055 0.00005
In2 -0.00017 -0.00092 0.00127
In3 0.00042 -0.00052 0.00574
In4 -0.00011 -0.00165 -0.00079
In5 0.00109 -0.00103 -0.00651
In6 0.00099 0.00276 0.00237
In7 0.00335 -0.00008 0.00353
In8 -0.00078 0.00196 -0.00388
In9 -0.00004 -0.00041 0.00154
In10 -0.00002 -0.00013 0.00148
In11 0.00030 0.00099 -0.00062
In12 0.00025 -0.00759 0.00337
In13 -0.00002 0.00364 -0.01222
In14 -0.00003 -0.00221 0.00226
In15 -0.00043 0.00083 0.00143
In16 -0.00027 0.00159 0.00345

Ni7 moved by -0.00002 0.01500 -0.00033
Si1 0.00016 0.00373 0.00382
Si2 -0.00011 -0.00246 -0.00125
Si3 -0.00017 0.00244 -0.00115
Si4 0.00017 -0.00059 0.00191
Si5 -0.00012 0.00086 0.00322
Si6 0.00027 -0.00011 0.00006
Si7 -0.00040 0.00471 -0.00592
Si8 -0.00032 -0.00413 -0.00497
Si9 0.00022 0.00083 -0.00248
Si10 -0.00013 0.08906 0.00078
Si11 0.00002 0.02427 -0.01381
Si12 -0.00040 0.00069 -0.00381
Si13 0.00014 0.00156 0.00170
Si14 0.00008 0.00448 0.00681
Si15 -0.00023 -0.00020 0.00327
Si16 0.00007 -0.00087 0.00159
Si17 -0.00023 -0.00048 0.00086
Si18 0.00015 -0.00009 0.00104
Si19 -0.00158 -0.00351 -0.00451
Si20 0.00003 -0.00236 -0.00001
Si21 0.00000 0.00144 -0.00108
Si22 0.00298 -0.00007 0.00003
Si23 -0.00029 -0.00066 -0.00347
Si24 -0.00029 0.00068 -0.00469
Ni1 0.00020 -0.00206 0.00007
Ni2 0.00024 0.00036 -0.00092
Ni3 -0.00030 -0.00046 -0.00012
Ni4 0.00024 -0.00053 -0.00006
Ni5 -0.00023 -0.00126 -0.00176
Ni6 -0.00002 0.00111 -0.00058
Ni7 0.00020 -0.17599 -0.00846
Ni8 -0.00053 0.00185 -0.00160
Ni9 -0.00029 0.00657 -0.01530
Ni10 0.00019 0.00770 0.02791
Ni11 0.00052 0.00022 0.00094
Ni12 0.00040 0.04378 0.01924
Ni13 -0.00017 -0.00127 0.00014
Ni14 0.00046 -0.00099 -0.00107
Ni15 -0.00013 0.00048 -0.00123
Ni16 0.00034 -0.00043 -0.00126
Ni17 -0.00004 -0.00051 -0.00185
Ni18 0.00019 0.00111 -0.00039
Ni19 0.00165 -0.00060 0.00147
Ni20 -0.00041 0.00053 -0.00209
Ni21 -0.00171 -0.00046 0.00083
Ni22 -0.00107 0.00185 0.00020
Ni23 -0.00019 -0.00081 -0.00154
Ni24 -0.00024 0.00127 0.00165
In1 0.00000 0.00045 -0.00008
In2 -0.00012 -0.00080 0.00103
In3 0.00040 -0.00054 0.00573
In4 -0.00013 -0.00160 -0.00080
In5 0.00112 -0.00102 -0.00648
In6 0.00008 0.00383 0.00268
In7 0.00008 0.00179 0.01035
In8 -0.00078 0.00194 -0.00389
In9 -0.00008 -0.00043 0.00149
In10 0.00000 -0.00011 0.00152
In11 0.00030 0.00096 -0.00060
In12 0.00016 -0.00899 0.00265
In13 -0.00002 0.00340 -0.01227
In14 -0.00003 -0.00218 0.00226
In15 -0.00044 0.00084 0.00144
In16 0.00013 0.00180 0.00279

Ni7 moved by 0.00002 -0.01500 0.00033
Si1 0.00017 0.00382 0.00400
Si2 -0.00017 -0.00200 -0.00372
Si3 -0.00016 -0.00047 -0.00173
Si4 0.00015 -0.00078 0.00175
Si5 -0.00012 0.00088 0.00251
Si6 0.00021 0.00037 -0.00223
Si7 -0.00004 0.00132 0.00600
Si8 -0.00032 -0.00422 -0.00489
Si9 0.00021 0.00082 -0.00251
Si10 0.00009 -0.08898 0.00621
Si11 0.00055 -0.02702 0.02000
Si12 -0.00040 0.00061 -0.00389
Si13 0.00012 0.00144 0.00149
Si14 0.00010 0.00444 0.00693
Si15 -0.00027 -0.00023 0.00325
Si16 0.00008 -0.00070 0.00188
Si17 -0.00022 -0.00044 0.00080
Si18 0.00017 0.00004 0.00105
Si19 -0.00158 -0.00347 -0.00453
Si20 0.00001 -0.00237 -0.00059
Si21 0.00002 0.00116 -0.00029
Si22 0.00298 -0.00013 0.00000
Si23 -0.00029 -0.00061 -0.00345
Si24 -0.00030 0.00117 -0.00517
Ni1 0.00021 -0.00213 -0.00024
Ni2 0.00024 0.00310 -0.00081
Ni3 -0.00032 -0.00045 -0.00049
Ni4 0.00024 -0.00034 0.00010
Ni5 -0.00019 -0.00095 0.00039
Ni6 0.00000 0.00113 0.00036
Ni7 0.00053 0.17182 0.01398
Ni8 -0.00054 0.00180 -0.00170
Ni9 0.00028 -0.00807 0.01653
Ni10 -0.00080 -0.00647 -0.02645
Ni11 0.00050 0.00032 0.00110
Ni12 -0.00030 -0.04075 -0.01726
Ni13 -0.00015 -0.00120 0.00027
Ni14 0.00043 -0.00106 -0.00108
Ni15 -0.00012 0.00056 -0.00104
Ni16 0.00036 -0.00039 -0.00089
Ni17 -0.00003 -0.00053 -0.00180
Ni18 0.00017 0.00096 -0.00057
Ni19 0.00167 -0.00066 0.00146
Ni20 -0.00043 0.00061 -0.00152
Ni21 -0.00168 -0.00045 0.00083
Ni22 -0.00110 0.00183 0.00013
Ni23 -0.00021 -0.00084 -0.00304
Ni24 -0.00024 0.00131 0.00164
In1 0.00000 0.00067 0.00015
In2 -0.00012 -0.00107 0.00152
In3 0.00042 -0.00049 0.00574
In4 -0.00012 -0.00167 -0.00077
In5 0.00111 -0.00103 -0.00654
In6 0.00005 0.00164 0.00203
In7 -0.00017 -0.00187 -0.00317
In8 -0.00078 0.00198 -0.00388
In9 -0.00005 -0.00039 0.00160
In10 -0.00002 -0.00016 0.00144
In11 0.00030 0.00098 -0.00062
In12 0.00019 -0.00621 0.00410
In13 -0.00001 0.00383 -0.01218
In14 -0.00003 -0.00225 0.00226
In15 -0.00042 0.00083 0.00144
In16 0.00013 0.00141 0.00409

Ni7 moved by -0.00049 -0.00092 0.01496
Si1 0.00017 0.00370 0.00392
Si2 -0.00013 -0.00242 0.00094
Si3 -0.00022 0.00085 0.00062
Si4 0.00017 -0.00066 0.00215
Si5 -0.00013 0.00139 0.00276
Si6 0.00027 0.00088 0.00075
Si7 -0.00202 0.00381 0.02754
Si8 -0.00031 -0.00413 -0.00491
Si9 0.00022 0.00082 -0.00234
Si10 0.00039 -0.00707 0.00654
Si11 -0.00271 -0.02648 0.02665
Si12 -0.00042 0.00067 -0.00393
Si13 0.00012 0.00156 0.00173
Si14 0.00010 0.00447 0.00689
Si15 -0.00024 -0.00020 0.00332
Si16 0.00007 -0.00085 0.00150
Si17 -0.00023 -0.00047 0.00092
Si18 0.00014 -0.00003 0.00103
Si19 -0.00162 -0.00350 -0.00455
Si20 0.00000 -0.00252 -0.00059
Si21 0.00001 0.00136 -0.00104
Si22 0.00301 -0.00006 0.00002
Si23 -0.00027 -0.00070 -0.00359
Si24 -0.00033 0.00078 -0.00532
Ni1 0.00020 -0.00217 0.00015
Ni2 0.00012 0.00169 -0.01005
Ni3 -0.00031 -0.00021 -0.00030
Ni4 0.00024 -0.00067 0.00006
Ni5 -0.00021 -0.00142 0.00025
Ni6 0.00000 0.00099 -0.00021
Ni7 0.00454 -0.00524 -0.14410
Ni8 -0.00052 0.00188 -0.00159
Ni9 0.00102 -0.01207 0.02560
Ni10 0.00127 0.02412 0.04890
Ni11 0.00050 0.00024 0.00090
Ni12 -0.00280 0.01811 -0.00209
Ni13 -0.00017 -0.00142 -0.00004
Ni14 0.00042 -0.00101 -0.00107
Ni15 -0.00013 0.00070 -0.00122
Ni16 0.00036 -0.00050 -0.00080
Ni17 0.00000 -0.00050 -0.00181
Ni18 0.00018 0.00109 -0.00035
Ni19 0.00167 -0.00058 0.00146
Ni20 -0.00040 0.00063 -0.00085
Ni21 -0.00171 -0.00046 0.00085
Ni22 -0.00109 0.00183 0.00023
Ni23 -0.00016 -0.00072 -0.00055
Ni24 -0.00020 0.00126 0.00167
In1 0.00001 0.00009 0.00085
In2 -0.00014 -0.00080 0.00103
In3 0.00040 -0.00058 0.00579
In4 -0.00013 -0.00161 -0.00081
In5 0.00112 -0.00095 -0.00643
In6 0.00011 0.00105 0.00367
In7 0.00056 0.00702 0.02670
In8 -0.00078 0.00190 -0.00384
In9 -0.00006 -0.00037 0.00152
In10 0.00000 -0.00014 0.00160
In11 0.00031 0.00097 -0.00066
In12 0.00012 -0.00729 -0.00010
In13 -0.00001 0.00361 -0.01242
In14 -0.00001 -0.00215 0.00228
In15 -0.00045 0.00085 0.00146
In16 0.00009 0.00164 0.00329

Ni7 moved by 0.00049 0.00092 -0.01496
Si1 0.00016 0.00385 0.00391
Si2 -0.00016 -0.00208 -0.00588
Si3 -0.00012 0.00112 -0.00340
Si4 0.00015 -0.00070 0.00150
Si5 -0.00011 0.00036 0.00298
Si6 0.00021 -0.00058 -0.00295
Si7 0.00131 0.00196 -0.02600
Si8 -0.00032 -0.00421 -0.00494
Si9 0.00021 0.00083 -0.00265
Si10 -0.00045 0.00489 -0.00037
Si11 0.00360 0.02445 -0.02029
Si12 -0.00038 0.00063 -0.00376
Si13 0.00014 0.00144 0.00146
Si14 0.00008 0.00445 0.00685
Si15 -0.00026 -0.00023 0.00321
Si16 0.00008 -0.00072 0.00196
Si17 -0.00022 -0.00044 0.00075
Si18 0.00019 -0.00001 0.00106
Si19 -0.00154 -0.00348 -0.00450
Si20 0.00004 -0.00223 -0.00003
Si21 0.00001 0.00124 -0.00031
Si22 0.00296 -0.00014 0.00001
Si23 -0.00031 -0.00057 -0.00333
Si24 -0.00027 0.00109 -0.00453
Ni1 0.00022 -0.00203 -0.00034
Ni2 0.00035 0.00180 0.00804
Ni3 -0.00031 -0.00071 -0.00030
Ni4 0.00025 -0.00020 -0.00003
Ni5 -0.00020 -0.00075 -0.00164
Ni6 -0.00002 0.00125 -0.00002
Ni7 -0.00408 0.00238 0.14616
Ni8 -0.00055 0.00177 -0.00173
Ni9 -0.00098 0.00956 -0.02323
Ni10 -0.00180 -0.02134 -0.04535
Ni11 0.00053 0.00030 0.00113
Ni12 0.00305 -0.01471 0.00551
Ni13 -0.00015 -0.00105 0.00047
Ni14 0.00048 -0.00105 -0.00109
Ni15 -0.00012 0.00035 -0.00103
Ni16 0.00033 -0.00033 -0.00134
Ni17 -0.00008 -0.00054 -0.00183
Ni18 0.00018 0.00097 -0.00062
Ni19 0.00165 -0.00067 0.00148
Ni20 -0.00045 0.00051 -0.00275
Ni21 -0.00167 -0.00045 0.00080
Ni22 -0.00108 0.00185 0.00009
Ni23 -0.00025 -0.00092 -0.00404
Ni24 -0.00027 0.00131 0.00162
In1 -0.00002 0.00101 -0.00073
In2 -0.00011 -0.00108 0.00151
In3 0.00042 -0.00045 0.00569
In4 -0.00012 -0.00165 -0.00077
In5 0.00111 -0.00111 -0.00659
In6 0.00003 0.00467 0.00104
In7 -0.00070 -0.00786 -0.02152
In8 -0.00078 0.00203 -0.00392
In9 -0.00006 -0.00044 0.00157
In10 -0.00001 -0.00012 0.00137
In11 0.00029 0.00097 -0.00057
In12 0.00023 -0.00793 0.00690
In13 -0.00001 0.00365 -0.01200
In14 -0.00005 -0.00229 0.00224
In15 -0.00041 0.00081 0.00142
In16 0.00017 0.00155 0.00363

Ni8 moved by 0.01500 0.00001 -0.00028
Si1 0.00121 0.00381 0.00390
Si2 -0.00015 -0.00221 -0.00252
Si3 -0.00016 0.00098 -0.00143
Si4 0.00204 -0.00071 0.00181
Si5 -0.00013 0.00089 0.00287
Si6 0.00031 0.00015 -0.00107
Si7 -0.00021 0.00301 0.00011
Si8 0.04445 -0.00406 -0.00699
Si9 -0.00594 0.00100 -0.00240
Si10 -0.00007 -0.00100 0.00323
Si11 0.00034 -0.00142 0.00341
Si12 0.07115 -0.00062 -0.00392
Si13 0.00013 0.00151 0.00160
Si14 0.00009 0.00448 0.00684
Si15 -0.00022 -0.00022 0.00327
Si16 0.00006 -0.00079 0.00172
Si17 -0.00021 -0.00048 0.00081
Si18 0.00013 -0.00002 0.00104
Si19 -0.00159 -0.00350 -0.00452
Si20 0.00002 -0.00237 -0.00031
Si21 0.00002 0.00130 -0.00070
Si22 0.00302 -0.00014 0.00008
Si23 -0.00019 -0.00062 -0.00343
Si24 -0.00029 0.00093 -0.00492
Ni1 -0.00051 -0.00210 -0.00009
Ni2 0.00028 0.00171 -0.00086
Ni3 -0.01050 -0.00053 0.00000
Ni4 -0.01325 -0.00036 0.00044
Ni5 -0.00021 -0.00112 -0.00070
Ni6 0.00039 0.00112 -0.00011
Ni7 0.00033 -0.00124 0.00262
Ni8 -0.14192 0.00135 -0.00001
Ni9 -0.00001 -0.00065 0.00030
Ni10 -0.00033 0.00066 0.00057
Ni11 0.05741 0.00168 0.00073
Ni12 0.00006 0.00163 0.00151
Ni13 -0.00014 -0.00124 0.00022
Ni14 0.00044 -0.00103 -0.00102
Ni15 -0.00013 0.00052 -0.00114
Ni16 0.00035 -0.00040 -0.00106
Ni17 -0.00003 -0.00052 -0.00183
Ni18 0.00017 0.00103 -0.00046
Ni19 0.00160 -0.00057 0.00153
Ni20 -0.00042 0.00058 -0.00179
Ni21 -0.00166 -0.00044 0.00077
Ni22 -0.00109 0.00178 0.00008
Ni23 -0.00021 -0.00084 -0.00229
Ni24 -0.00023 0.00129 0.00161
In1 0.00004 0.00055 0.00003
In2 -0.00010 -0.00093 0.00126
In3 0.00039 -0.00050 0.00576
In4 0.00023 -0.00161 -0.00075
In5 -0.00372 -0.00100 -0.00645
In6 0.00007 0.00276 0.00238
In7 -0.00003 -0.00009 0.00357
In8 -0.00094 0.00192 -0.00392
In9 -0.00007 -0.00041 0.00153
In10 0.00000 -0.00012 0.00149
In11 0.00040 0.00099 -0.00063
In12 0.00018 -0.00760 0.00338
In13 -0.00002 0.00362 -0.01221
In14 -0.00017 -0.00225 0.00222
In15 -0.00059 0.00083 0.00141
In16 0.00013 0.00160 0.00345

Ni8 moved by -0.01500 -0.00001 0.00028
Si1 -0.00088 0.00377 0.00394
Si2 -0.00013 -0.00221 -0.00254
Si3 -0.00018 0.00098 -0.00143
Si4 -0.00172 -0.00068 0.00190
Si5 -0.00011 0.00087 0.00288
Si6 0.00018 0.00012 -0.00109
Si7 -0.00023 0.00301 0.00013
Si8 -0.04515 -0.00409 -0.00584
Si9 0.00636 0.00103 -0.00260
Si10 0.00002 -0.00100 0.00321
Si11 0.00024 -0.00142 0.00341
Si12 -0.07191 -0.00081 -0.00100
Si13 0.00013 0.00149 0.00159
Si14 0.00009 0.00444 0.00689
Si15 -0.00028 -0.00022 0.00327
Si16 0.00009 -0.00078 0.00174
Si17 -0.00024 -0.00044 0.00086
Si18 0.00019 -0.00002 0.00105
Si19 -0.00158 -0.00347 -0.00452
Si20 0.00001 -0.00236 -0.00030
Si21 0.00000 0.00130 -0.00066
Si22 0.00294 -0.00006 -0.00005
Si23 -0.00039 -0.00064 -0.00351
Si24 -0.00029 0.00093 -0.00494
Ni1 0.00093 -0.00210 -0.00012
Ni2 0.00020 0.00171 -0.00084
Ni3 0.00988 -0.00047 -0.00041
Ni4 0.01374 -0.00030 0.00005
Ni5 -0.00021 -0.00112 -0.00068
Ni6 -0.00041 0.00111 -0.00010
Ni7 0.00039 -0.00124 0.00260
Ni8 0.14085 0.00155 -0.00524
Ni9 -0.00002 -0.00065 0.00028
Ni10 -0.00029 0.00069 0.00057
Ni11 -0.05637 0.00168 0.00283
Ni12 0.00005 0.00163 0.00154
Ni13 -0.00019 -0.00123 0.00020
Ni14 0.00046 -0.00103 -0.00114
Ni15 -0.00012 0.00052 -0.00113
Ni16 0.00034 -0.00042 -0.00108
Ni17 -0.00004 -0.00052 -0.00181
Ni18 0.00019 0.00104 -0.00050
Ni19 0.00172 -0.00068 0.00141
Ni20 -0.00042 0.00056 -0.00180
Ni21 -0.00172 -0.00047 0.00088
Ni22 -0.00108 0.00191 0.00024
Ni23 -0.00020 -0.00081 -0.00230
Ni24 -0.00024 0.00128 0.00168
In1 -0.00004 0.00057 0.00000
In2 -0.00015 -0.00094 0.00126
In3 0.00043 -0.00053 0.00573
In4 -0.00048 -0.00166 -0.00079
In5 0.00595 -0.00114 -0.00668
In6 0.00006 0.00275 0.00239
In7 -0.00006 -0.00009 0.00358
In8 -0.00062 0.00200 -0.00381
In9 -0.00005 -0.00040 0.00156
In10 -0.00002 -0.00015 0.00147
In11 0.00020 0.00096 -0.00060
In12 0.00016 -0.00759 0.00339
In13 -0.00001 0.00362 -0.01224
In14 0.00010 -0.00217 0.00231
In15 -0.00027 0.00083 0.00146
In16 0.00013 0.00160 0.00344

Ni8 moved by -0.00002 0.01500 -0.00033
Si1 0.00018 0.00367 0.00494
Si2 -0.00013 -0.00218 -0.00266
Si3 -0.00016 0.00098 -0.00138
Si4 0.00015 0.00081 0.00186
Si5 -0.00008 0.00053 0.00424
Si6 0.00025 0.00009 -0.00071
Si7 -0.00021 0.00302 0.00007
Si8 -0.00046 -0.00245 -0.01067
Si9 0.00010 0.08844 -0.00483
Si10 -0.00003 -0.00096 0.00325
Si11 0.00029 -0.00140 0.00343
Si12 -0.00067 0.02763 -0.02062
Si13 0.00014 0.00149 0.00159
Si14 0.00012 0.00454 0.00683
Si15 -0.00025 -0.00023 0.00324
Si16 0.00008 -0.00080 0.00175
Si17 -0.00021 -0.00045 0.00084
Si18 0.00012 -0.00001 0.00111
Si19 -0.00157 -0.00354 -0.00452
Si20 0.00002 -0.00236 -0.00031
Si21 0.00000 0.00130 -0.00067
Si22 0.00290 -0.00015 0.00000
Si23 -0.00028 -0.00063 -0.00382
Si24 -0.00028 0.00093 -0.00492
Ni1 0.00021 -0.00337 0.00015
Ni2 0.00024 0.00174 -0.00064
Ni3 -0.00058 0.00610 -0.01467
Ni4 0.00071 0.00607 0.02620
Ni5 -0.00023 -0.00114 -0.00122
Ni6 -0.00003 0.00097 -0.00127
Ni7 0.00036 -0.00121 0.00267
Ni8 -0.00077 -0.17280 -0.01865
Ni9 -0.00001 -0.00066 0.00043
Ni10 -0.00032 0.00060 0.00056
Ni11 0.00081 0.04428 0.01959
Ni12 0.00006 0.00161 0.00146
Ni13 -0.00017 -0.00123 0.00021
Ni14 0.00045 -0.00103 -0.00108
Ni15 -0.00013 0.00052 -0.00114
Ni16 0.00035 -0.00040 -0.00107
Ni17 0.00000 -0.00055 -0.00185
Ni18 0.00018 0.00104 -0.00051
Ni19 0.00167 -0.00060 0.00166
Ni20 -0.00041 0.00057 -0.00182
Ni21 -0.00165 -0.00047 0.00087
Ni22 -0.00108 0.00184 0.00005
Ni23 -0.00022 -0.00083 -0.00226
Ni24 -0.00027 0.00143 0.00166
In1 0.00000 0.00081 -0.00019
In2 -0.00014 -0.00115 0.00117
In3 0.00042 -0.00042 0.00567
In4 -0.00013 -0.00131 -0.00117
In5 0.00131 0.00040 0.00264
In6 0.00007 0.00276 0.00243
In7 -0.00005 -0.00008 0.00359
In8 -0.00075 0.00172 -0.00313
In9 -0.00004 -0.00040 0.00158
In10 -0.00001 -0.00013 0.00147
In11 0.00034 0.00089 0.00029
In12 0.00017 -0.00760 0.00335
In13 -0.00001 0.00362 -0.01223
In14 -0.00005 -0.00240 0.00244
In15 -0.00043 0.00094 0.00131
In16 0.00012 0.00161 0.00342

Ni8 moved by 0.00002 -0.01500 0.00033
Si1 0.00015 0.00392 0.00281
Si2 -0.00015 -0.00223 -0.00239
Si3 -0.00017 0.00097 -0.00148
Si4 0.00017 -0.00220 0.00182
Si5 -0.00016 0.00123 0.00151
Si6 0.00024 0.00018 -0.00144
Si7 -0.00022 0.00299 0.00017
Si8 -0.00018 -0.00592 0.00095
Si9 0.00032 -0.08902 -0.00079
Si10 -0.00003 -0.00103 0.00319
Si11 0.00029 -0.00143 0.00339
Si12 -0.00013 -0.02640 0.01352
Si13 0.00012 0.00151 0.00160
Si14 0.00006 0.00437 0.00691
Si15 -0.00025 -0.00020 0.00329
Si16 0.00008 -0.00077 0.00171
Si17 -0.00023 -0.00047 0.00082
Si18 0.00021 -0.00004 0.00098
Si19 -0.00159 -0.00343 -0.00452
Si20 0.00002 -0.00237 -0.00030
Si21 0.00001 0.00130 -0.00068
Si22 0.00306 -0.00005 0.00004
Si23 -0.00030 -0.00064 -0.00309
Si24 -0.00031 0.00093 -0.00494
Ni1 0.00021 -0.00085 -0.00032
Ni2 0.00024 0.00168 -0.00106
Ni3 -0.00006 -0.00680 0.01344
Ni4 -0.00023 -0.00682 -0.02647
Ni5 -0.00018 -0.00109 -0.00018
Ni6 0.00001 0.00125 0.00102
Ni7 0.00036 -0.00126 0.00256
Ni8 -0.00031 0.17826 0.01512
Ni9 -0.00002 -0.00064 0.00015
Ni10 -0.00030 0.00074 0.00057
Ni11 0.00023 -0.04347 -0.01648
Ni12 0.00005 0.00165 0.00158
Ni13 -0.00016 -0.00124 0.00021
Ni14 0.00044 -0.00103 -0.00108
Ni15 -0.00012 0.00052 -0.00112
Ni16 0.00035 -0.00042 -0.00108
Ni17 -0.00007 -0.00049 -0.00179
Ni18 0.00018 0.00103 -0.00045
Ni19 0.00165 -0.00065 0.00127
Ni20 -0.00043 0.00058 -0.00178
Ni21 -0.00174 -0.00044 0.00079
Ni22 -0.00109 0.00184 0.00028
Ni23 -0.00019 -0.00082 -0.00232
Ni24 -0.00021 0.00114 0.00163
In1 0.00000 0.00031 0.00025
In2 -0.00011 -0.00071 0.00137
In3 0.00041 -0.00062 0.00581
In4 -0.00011 -0.00195 -0.00039
In5 0.00092 -0.00260 -0.01575
In6 0.00006 0.00275 0.00234
In7 -0.00005 -0.00010 0.00355
In8 -0.00080 0.00225 -0.00454
In9 -0.00008 -0.00042 0.00151
In10 0.00000 -0.00013 0.00149
In11 0.00026 0.00107 -0.00152
In12 0.00018 -0.00759 0.00342
In13 -0.00001 0.00363 -0.01222
In14 -0.00002 -0.00203 0.00207
In15 -0.00043 0.00073 0.00157
In16 0.00014 0.00159 0.00346

Ni8 moved by -0.00049 -0.00092 0.01496
Si1 0.00020 0.00369 0.00674
Si2 -0.00014 -0.00237 -0.00263
Si3 -0.00017 0.00104 -0.00117
Si4 0.00008 -0.00111 0.00342
Si5 -0.00009 0.00166 0.00471
Si6 0.00024 0.00066 -0.00115
Si7 -0.00021 0.00306 0.00010
Si8 -0.00171 -0.00330 0.02093
Si9 0.00063 -0.00558 0.00187
Si10 -0.00003 -0.00103 0.00339
Si11 0.00028 -0.00136 0.00350
Si12 -0.00390 -0.02452 0.01815
Si13 0.00013 0.00150 0.00156
Si14 -0.00008 0.00440 0.00720
Si15 -0.00008 -0.00019 0.00334
Si16 0.00007 -0.00080 0.00172
Si17 -0.00020 -0.00045 0.00075
Si18 0.00015 0.00001 0.00109
Si19 -0.00168 -0.00353 -0.00480
Si20 0.00002 -0.00239 -0.00033
Si21 0.00000 0.00129 -0.00068
Si22 0.00302 0.00031 -0.00003
Si23 -0.00028 -0.00082 -0.00361
Si24 -0.00029 0.00095 -0.00503
Ni1 0.00011 -0.00207 -0.00831
Ni2 0.00025 0.00162 -0.00047
Ni3 0.00055 -0.00931 0.02107
Ni4 0.00177 0.02192 0.04627
Ni5 -0.00021 -0.00122 -0.00071
Ni6 -0.00001 0.00097 0.00107
Ni7 0.00037 -0.00119 0.00268
Ni8 0.00403 -0.00757 -0.15100
Ni9 -0.00003 -0.00033 0.00029
Ni10 -0.00030 0.00039 0.00062
Ni11 -0.00257 0.01706 -0.00441
Ni12 0.00006 0.00158 0.00137
Ni13 -0.00018 -0.00125 0.00021
Ni14 0.00057 -0.00100 -0.00128
Ni15 -0.00012 0.00052 -0.00115
Ni16 0.00033 -0.00038 -0.00096
Ni17 -0.00009 -0.00052 -0.00184
Ni18 0.00019 0.00102 -0.00046
Ni19 0.00167 -0.00026 0.00105
Ni20 -0.00042 0.00058 -0.00173
Ni21 -0.00160 -0.00046 0.00077
Ni22 -0.00102 0.00178 0.00029
Ni23 -0.00020 -0.00080 -0.00226
Ni24 -0.00044 0.00067 0.00184
In1 -0.00001 0.00068 -0.00032
In2 -0.00009 -0.00122 0.00194
In3 0.00032 -0.00129 0.00592
In4 -0.00020 -0.00115 -0.00307
In5 0.00199 0.00860 0.03003
In6 0.00008 0.00282 0.00242
In7 -0.00005 -0.00011 0.00363
In8 -0.00072 0.00100 -0.00119
In9 -0.00011 -0.00046 0.00161
In10 0.00000 -0.00013 0.00149
In11 0.00020 0.00153 -0.00245
In12 0.00015 -0.00767 0.00334
In13 -0.00002 0.00364 -0.01221
In14 0.00000 -0.00162 0.00245
In15 -0.00037 0.00087 0.00098
In16 0.00014 0.00159 0.00342

Ni8 moved by 0.00049 0.00092 -0.01496
Si1 0.00014 0.00394 0.00096
Si2 -0.00014 -0.00204 -0.00242
Si3 -0.00017 0.00090 -0.00170
Si4 0.00024 -0.00029 0.00017
Si5 -0.00015 0.00007 0.00105
Si6 0.00025 -0.00038 -0.00100
Si7 -0.00023 0.00294 0.00013
Si8 0.00133 -0.00484 -0.03199
Si9 -0.00020 0.00742 -0.00663
Si10 -0.00003 -0.00097 0.00303
Si11 0.00030 -0.00148 0.00331
Si12 0.00277 0.02512 -0.02539
Si13 0.00013 0.00149 0.00163
Si14 0.00026 0.00452 0.00655
Si15 -0.00042 -0.00024 0.00319
Si16 0.00009 -0.00077 0.00174
Si17 -0.00024 -0.00048 0.00092
Si18 0.00018 -0.00005 0.00100
Si19 -0.00147 -0.00343 -0.00422
Si20 0.00002 -0.00235 -0.00027
Si21 0.00002 0.00130 -0.00067
Si22 0.00294 -0.00052 0.00007
Si23 -0.00030 -0.00044 -0.00326
Si24 -0.00030 0.00091 -0.00483
Ni1 0.00031 -0.00218 0.00835
Ni2 0.00023 0.00180 -0.00126
Ni3 -0.00124 0.00955 -0.02340
Ni4 -0.00137 -0.02424 -0.04865
Ni5 -0.00021 -0.00102 -0.00067
Ni6 0.00000 0.00119 -0.00128
Ni7 0.00034 -0.00129 0.00255
Ni8 -0.00484 0.01141 0.14981
Ni9 0.00000 -0.00098 0.00028
Ni10 -0.00032 0.00096 0.00052
Ni11 0.00347 -0.01671 0.00622
Ni12 0.00006 0.00167 0.00168
Ni13 -0.00015 -0.00122 0.00021
Ni14 0.00033 -0.00106 -0.00088
Ni15 -0.00013 0.00051 -0.00112
Ni16 0.00037 -0.00044 -0.00118
Ni17 0.00001 -0.00051 -0.00180
Ni18 0.00017 0.00105 -0.00050
Ni19 0.00164 -0.00100 0.00189
Ni20 -0.00042 0.00057 -0.00187
Ni21 -0.00180 -0.00046 0.00088
Ni22 -0.00114 0.00191 0.00003
Ni23 -0.00020 -0.00085 -0.00234
Ni24 -0.00004 0.00191 0.00143
In1 0.00001 0.00044 0.00039
In2 -0.00015 -0.00064 0.00056
In3 0.00050 0.00028 0.00551
In4 -0.00004 -0.00210 0.00148
In5 0.00031 -0.01000 -0.04052
In6 0.00005 0.00268 0.00234
In7 -0.00005 -0.00007 0.00351
In8 -0.00084 0.00285 -0.00641
In9 -0.00002 -0.00035 0.00147
In10 -0.00002 -0.00014 0.00147
In11 0.00039 0.00045 0.00129
In12 0.00019 -0.00752 0.00344
In13 -0.00001 0.00360 -0.01224
In14 -0.00007 -0.00283 0.00204
In15 -0.00050 0.00079 0.00193
In16 0.00013 0.00161 0.00347

Ni9 moved by 0.01500 0.00001 -0.00028
Si1 0.00017 0.00378 0.00392
Si2 0.08253 -0.00390 -0.00295
Si3 0.00186 0.00092 -0.00168
Si4 0.00009 -0.00069 0.00184
Si5 0.00002 0.00087 0.00286
Si6 -0.00189 0.00013 -0.00099
Si7 0.07934 0.00491 -0.00256
Si8 -0.00028 -0.00418 -0.00494
Si9 0.00021 0.00083 -0.00249
Si10 0.00158 -0.00096 0.00337
Si11 -0.00187 -0.00144 0.00342
Si12 -0.00042 0.00065 -0.00385
Si13 0.00013 0.00150 0.00159
Si14 0.00009 0.00446 0.00688
Si15 -0.00024 -0.00022 0.00326
Si16 0.00007 -0.00079 0.00173
Si17 -0.00022 -0.00046 0.00081
Si18 0.00015 -0.00001 0.00105
Si19 -0.00158 -0.00350 -0.00451
Si20 0.00001 -0.00237 -0.00031
Si21 0.00002 0.00130 -0.00068
Si22 0.00298 -0.00008 0.00003
Si23 -0.00028 -0.00063 -0.00346
Si24 -0.00038 0.00092 -0.00492
Ni1 0.00035 -0.00210 -0.00008
Ni2 -0.00985 0.00170 -0.00083
Ni3 -0.00046 -0.00045 -0.00030
Ni4 0.00030 -0.00044 0.00002
Ni5 0.00216 -0.00111 -0.00074
Ni6 0.00017 0.00112 -0.00011
Ni7 -0.01031 -0.00124 0.00295
Ni8 -0.00053 0.00183 -0.00166
Ni9 -0.11433 -0.00070 0.00256
Ni10 -0.03249 0.00056 0.00117
Ni11 0.00052 0.00027 0.00102
Ni12 0.00229 0.00163 0.00148
Ni13 -0.00017 -0.00124 0.00020
Ni14 0.00044 -0.00102 -0.00108
Ni15 -0.00011 0.00053 -0.00113
Ni16 0.00034 -0.00041 -0.00107
Ni17 -0.00003 -0.00053 -0.00183
Ni18 0.00017 0.00104 -0.00047
Ni19 0.00166 -0.00063 0.00146
Ni20 -0.00042 0.00058 -0.00180
Ni21 -0.00169 -0.00046 0.00082
Ni22 -0.00109 0.00184 0.00015
Ni23 -0.00026 -0.00083 -0.00229
Ni24 -0.00024 0.00128 0.00164
In1 0.00019 0.00055 0.00002
In2 -0.00007 -0.00092 0.00126
In3 0.00041 -0.00051 0.00574
In4 -0.00011 -0.00163 -0.00079
In5 0.00114 -0.00103 -0.00651
In6 0.00019 0.00276 0.00239
In7 0.00034 -0.00009 0.00357
In8 -0.00078 0.00196 -0.00388
In9 -0.00006 -0.00041 0.00155
In10 -0.00001 -0.00013 0.00147
In11 0.00029 0.00098 -0.00061
In12 0.00038 -0.00760 0.00338
In13 -0.00002 0.00362 -0.01222
In14 -0.00004 -0.00223 0.00227
In15 -0.00045 0.00083 0.00143
In16 0.00007 0.00160 0.00344

Ni9 moved by -0.01500 -0.00001 0.00028
Si1 0.00016 0.00378 0.00391
Si2 -0.08277 -0.00420 0.00022
Si3 -0.00220 0.00094 -0.00157
Si4 0.00023 -0.00068 0.00183
Si5 -0.00027 0.00088 0.00289
Si6 0.00237 0.00015 -0.00109
Si7 -0.07981 0.00469 0.00054
Si8 -0.00035 -0.00418 -0.00493
Si9 0.00022 0.00083 -0.00251
Si10 -0.00162 -0.00095 0.00346
Si11 0.00245 -0.00143 0.00332
Si12 -0.00039 0.00064 -0.00384
Si13 0.00013 0.00150 0.00160
Si14 0.00009 0.00445 0.00686
Si15 -0.00026 -0.00021 0.00327
Si16 0.00008 -0.00078 0.00173
Si17 -0.00023 -0.00046 0.00085
Si18 0.00017 -0.00003 0.00104
Si19 -0.00158 -0.00347 -0.00453
Si20 0.00003 -0.00236 -0.00030
Si21 0.00000 0.00129 -0.00068
Si22 0.00298 -0.00012 0.00000
Si23 -0.00029 -0.00063 -0.00346
Si24 -0.00021 0.00093 -0.00493
Ni1 0.00006 -0.00209 -0.00010
Ni2 0.01033 0.00173 -0.00116
Ni3 -0.00016 -0.00046 -0.00030
Ni4 0.00019 -0.00044 0.00001
Ni5 -0.00258 -0.00110 -0.00064
Ni6 -0.00019 0.00111 -0.00012
Ni7 0.01103 -0.00126 0.00258
Ni8 -0.00054 0.00183 -0.00163
Ni9 0.11431 -0.00047 -0.00208
Ni10 0.03187 0.00081 -0.00005
Ni11 0.00051 0.00027 0.00101
Ni12 -0.00217 0.00161 0.00159
Ni13 -0.00016 -0.00123 0.00021
Ni14 0.00045 -0.00103 -0.00108
Ni15 -0.00014 0.00051 -0.00113
Ni16 0.00035 -0.00041 -0.00108
Ni17 -0.00004 -0.00052 -0.00182
Ni18 0.00019 0.00103 -0.00049
Ni19 0.00166 -0.00063 0.00148
Ni20 -0.00042 0.00057 -0.00180
Ni21 -0.00169 -0.00045 0.00084
Ni22 -0.00108 0.00184 0.00018
Ni23 -0.00015 -0.00082 -0.00230
Ni24 -0.00024 0.00129 0.00165
In1 -0.00019 0.00056 0.00002
In2 -0.00018 -0.00093 0.00129
In3 0.00040 -0.00052 0.00573
In4 -0.00013 -0.00164 -0.00078
In5 0.00110 -0.00103 -0.00651
In6 -0.00006 0.00275 0.00238
In7 -0.00043 -0.00009 0.00359
In8 -0.00078 0.00197 -0.00388
In9 -0.00006 -0.00040 0.00154
In10 0.00000 -0.00014 0.00149
In11 0.00031 0.00097 -0.00061
In12 -0.00004 -0.00759 0.00338
In13 -0.00001 0.00362 -0.01223
In14 -0.00002 -0.00221 0.00225
In15 -0.00041 0.00083 0.00144
In16 0.00019 0.00160 0.00344

Ni9 moved by -0.00002 0.01500 -0.00033
Si1 0.00017 0.00376 0.00395
Si2 -0.00036 0.02772 -0.01707
Si3 0.00019 0.01342 0.01848
Si4 0.00016 -0.00072 0.00179
Si5 -0.00014 0.00109 0.00259
Si6 0.00024 0.00216 -0.00161
Si7 -0.00048 0.03138 -0.01552
Si8 -0.00032 -0.00422 -0.00498
Si9 0.00021 0.00080 -0.00260
Si10 0.00033 0.01175 0.02194
Si11 0.00026 0.00009 0.00236
Si12 -0.00041 0.00065 -0.00390
Si13 0.00013 0.00146 0.00165
Si14 0.00008 0.00445 0.00689
Si15 -0.00024 -0.00020 0.00326
Si16 0.00008 -0.00081 0.00170
Si17 -0.00024 -0.00042 0.00078
Si18 0.00016 -0.00001 0.00104
Si19 -0.00158 -0.00351 -0.00451
Si20 0.00002 -0.00225 -0.00032
Si21 0.00000 0.00122 -0.00075
Si22 0.00298 -0.00009 0.00004
Si23 -0.00028 -0.00066 -0.00351
Si24 -0.00028 0.00067 -0.00497
Ni1 0.00021 -0.00209 0.00005
Ni2 0.00009 0.00706 -0.00803
Ni3 -0.00032 -0.00033 -0.00046
Ni4 0.00025 -0.00041 0.00017
Ni5 -0.00018 -0.00134 0.00119
Ni6 -0.00001 0.00099 0.00015
Ni7 0.00013 0.00633 -0.00858
Ni8 -0.00052 0.00182 -0.00132
Ni9 0.00043 -0.29765 0.01948
Ni10 -0.00066 0.19784 -0.01135
Ni11 0.00052 0.00026 0.00111
Ni12 0.00011 0.00137 0.00338
Ni13 -0.00017 -0.00127 0.00007
Ni14 0.00046 -0.00101 -0.00106
Ni15 -0.00013 0.00053 -0.00126
Ni16 0.00035 -0.00036 -0.00093
Ni17 -0.00003 -0.00053 -0.00182
Ni18 0.00018 0.00106 -0.00042
Ni19 0.00167 -0.00061 0.00144
Ni20 -0.00041 0.00065 -0.00166
Ni21 -0.00170 -0.00044 0.00082
Ni22 -0.00108 0.00184 0.00015
Ni23 -0.00021 -0.00082 -0.00235
Ni24 -0.00024 0.00128 0.00164
In1 -0.00001 0.00081 -0.00007
In2 -0.00010 -0.00104 0.00175
In3 0.00041 -0.00052 0.00578
In4 -0.00013 -0.00160 -0.00082
In5 0.00112 -0.00104 -0.00656
In6 0.00006 0.00284 0.00237
In7 -0.00004 0.00014 0.00361
In8 -0.00078 0.00199 -0.00390
In9 -0.00007 -0.00043 0.00155
In10 0.00000 -0.00012 0.00152
In11 0.00031 0.00091 -0.00065
In12 0.00017 -0.00776 0.00365
In13 -0.00002 0.00387 -0.01240
In14 -0.00001 -0.00219 0.00229
In15 -0.00044 0.00084 0.00143
In16 0.00014 0.00144 0.00334

Ni9 moved by 0.00002 -0.01500 0.00033
Si1 0.00017 0.00380 0.00387
Si2 0.00011 -0.03241 0.01311
Si3 -0.00051 -0.01143 -0.02033
Si4 0.00016 -0.00065 0.00187
Si5 -0.00010 0.00066 0.00315
Si6 0.00025 -0.00192 -0.00037
Si7 0.00003 -0.02509 0.01463
Si8 -0.00032 -0.00414 -0.00488
Si9 0.00021 0.00086 -0.00239
Si10 -0.00040 -0.01375 -0.01649
Si11 0.00032 -0.00290 0.00432
Si12 -0.00039 0.00065 -0.00379
Si13 0.00013 0.00154 0.00155
Si14 0.00010 0.00447 0.00684
Si15 -0.00026 -0.00023 0.00326
Si16 0.00008 -0.00076 0.00176
Si17 -0.00021 -0.00050 0.00088
Si18 0.00016 -0.00003 0.00105
Si19 -0.00158 -0.00347 -0.00453
Si20 0.00002 -0.00248 -0.00029
Si21 0.00002 0.00137 -0.00060
Si22 0.00298 -0.00011 -0.00001
Si23 -0.00030 -0.00061 -0.00341
Si24 -0.00030 0.00119 -0.00488
Ni1 0.00020 -0.00211 -0.00022
Ni2 0.00040 -0.00393 0.00678
Ni3 -0.00030 -0.00059 -0.00014
Ni4 0.00024 -0.00046 -0.00014
Ni5 -0.00024 -0.00092 -0.00271
Ni6 -0.00001 0.00125 -0.00039
Ni7 0.00058 -0.00853 0.01328
Ni8 -0.00054 0.00184 -0.00197
Ni9 -0.00046 0.29634 -0.01895
Ni10 0.00004 -0.19648 0.01258
Ni11 0.00050 0.00028 0.00092
Ni12 0.00001 0.00191 -0.00020
Ni13 -0.00016 -0.00120 0.00034
Ni14 0.00044 -0.00104 -0.00110
Ni15 -0.00012 0.00051 -0.00101
Ni16 0.00035 -0.00045 -0.00121
Ni17 -0.00004 -0.00051 -0.00182
Ni18 0.00017 0.00101 -0.00054
Ni19 0.00165 -0.00064 0.00150
Ni20 -0.00043 0.00050 -0.00195
Ni21 -0.00168 -0.00047 0.00084
Ni22 -0.00109 0.00185 0.00018
Ni23 -0.00020 -0.00083 -0.00224
Ni24 -0.00024 0.00129 0.00165
In1 0.00001 0.00030 0.00012
In2 -0.00014 -0.00083 0.00078
In3 0.00041 -0.00051 0.00569
In4 -0.00011 -0.00167 -0.00075
In5 0.00111 -0.00102 -0.00646
In6 0.00007 0.00269 0.00240
In7 -0.00005 -0.00033 0.00355
In8 -0.00077 0.00194 -0.00386
In9 -0.00005 -0.00038 0.00154
In10 -0.00002 -0.00015 0.00145
In11 0.00029 0.00104 -0.00058
In12 0.00018 -0.00744 0.00312
In13 -0.00001 0.00338 -0.01204
In14 -0.00005 -0.00224 0.00223
In15 -0.00042 0.00083 0.00144
In16 0.00012 0.00175 0.00355

Ni9 moved by -0.00049 -0.00092 0.01496
Si1 0.00015 0.00395 0.00358
Si2 -0.00436 -0.02116 0.01214
Si3 0.00057 0.02441 0.04487
Si4 0.00017 -0.00082 0.00184
Si5 -0.00013 0.00111 0.00287
Si6 0.00032 -0.00234 -0.00327
Si7 -0.00396 -0.01608 0.01535
Si8 -0.00033 -0.00421 -0.00506
Si9 0.00021 0.00088 -0.00252
Si10 0.00061 0.01984 0.04289
Si11 0.00037 -0.00341 0.00159
Si12 -0.00040 0.00061 -0.00391
Si13 0.00014 0.00147 0.00152
Si14 0.00011 0.00448 0.00683
Si15 -0.00027 -0.00022 0.00320
Si16 0.00007 -0.00082 0.00153
Si17 -0.00022 -0.00058 0.00092
Si18 0.00016 -0.00008 0.00103
Si19 -0.00158 -0.00348 -0.00448
Si20 0.00002 -0.00236 -0.00034
Si21 0.00000 0.00127 -0.00078
Si22 0.00297 -0.00011 0.00001
Si23 -0.00031 -0.00061 -0.00347
Si24 -0.00029 0.00105 -0.00507
Ni1 0.00019 -0.00195 -0.00027
Ni2 0.00119 -0.01112 0.02036
Ni3 -0.00029 -0.00071 -0.00009
Ni4 0.00023 -0.00035 0.00000
Ni5 -0.00020 -0.00099 0.00674
Ni6 -0.00001 0.00100 0.00018
Ni7 0.00135 -0.01637 0.02591
Ni8 -0.00052 0.00197 -0.00165
Ni9 0.00342 0.03338 -0.13944
Ni10 0.00081 -0.00977 -0.03029
Ni11 0.00050 0.00028 0.00098
Ni12 0.00007 0.00184 0.00925
Ni13 -0.00016 -0.00122 0.00031
Ni14 0.00047 -0.00105 -0.00106
Ni15 -0.00013 0.00043 -0.00116
Ni16 0.00034 -0.00027 -0.00100
Ni17 -0.00002 -0.00047 -0.00176
Ni18 0.00019 0.00109 -0.00034
Ni19 0.00166 -0.00063 0.00151
Ni20 -0.00041 0.00051 -0.00196
Ni21 -0.00169 -0.00045 0.00085
Ni22 -0.00110 0.00183 0.00021
Ni23 -0.00020 -0.00082 -0.00175
Ni24 -0.00023 0.00128 0.00163
In1 0.00000 0.00083 -0.00013
In2 -0.00014 -0.00026 0.00144
In3 0.00040 -0.00050 0.00572
In4 -0.00012 -0.00168 -0.00076
In5 0.00112 -0.00100 -0.00652
In6 0.00008 0.00380 0.00291
In7 -0.00008 0.00015 0.00329
In8 -0.00079 0.00193 -0.00382
In9 -0.00005 -0.00037 0.00153
In10 -0.00002 -0.00015 0.00146
In11 0.00030 0.00096 -0.00063
In12 0.00015 -0.00778 0.00210
In13 -0.00001 0.00369 -0.01187
In14 -0.00004 -0.00220 0.00224
In15 -0.00041 0.00079 0.00138
In16 0.00012 0.00157 0.00317

Ni9 moved by 0.00049 0.00092 -0.01496
Si1 0.00018 0.00360 0.00422
Si2 0.00377 0.01631 -0.01728
Si3 -0.00084 -0.02051 -0.04495
Si4 0.00015 -0.00054 0.00183
Si5 -0.00012 0.00063 0.00289
Si6 0.00017 0.00262 0.00133
Si7 0.00382 0.02257 -0.01500
Si8 -0.00031 -0.00414 -0.00482
Si9 0.00022 0.00077 -0.00247
Si10 -0.00072 -0.02374 -0.03903
Si11 0.00021 0.00059 0.00505
Si12 -0.00040 0.00070 -0.00378
Si13 0.00013 0.00153 0.00168
Si14 0.00007 0.00444 0.00690
Si15 -0.00023 -0.00021 0.00333
Si16 0.00008 -0.00075 0.00193
Si17 -0.00023 -0.00033 0.00074
Si18 0.00017 0.00004 0.00106
Si19 -0.00159 -0.00350 -0.00456
Si20 0.00002 -0.00237 -0.00026
Si21 0.00001 0.00133 -0.00059
Si22 0.00299 -0.00009 0.00002
Si23 -0.00027 -0.00066 -0.00345
Si24 -0.00030 0.00080 -0.00479
Ni1 0.00022 -0.00224 0.00015
Ni2 -0.00065 0.01336 -0.02061
Ni3 -0.00033 -0.00020 -0.00049
Ni4 0.00025 -0.00053 0.00004
Ni5 -0.00022 -0.00130 -0.00823
Ni6 -0.00001 0.00123 -0.00047
Ni7 -0.00070 0.01522 -0.02231
Ni8 -0.00054 0.00169 -0.00164
Ni9 -0.00344 -0.03492 0.14002
Ni10 -0.00143 0.01111 0.03136
Ni11 0.00053 0.00025 0.00105
Ni12 0.00005 0.00149 -0.00617
Ni13 -0.00017 -0.00126 0.00009
Ni14 0.00042 -0.00100 -0.00109
Ni15 -0.00012 0.00061 -0.00112
Ni16 0.00036 -0.00055 -0.00115
Ni17 -0.00005 -0.00057 -0.00189
Ni18 0.00016 0.00098 -0.00062
Ni19 0.00166 -0.00062 0.00143
Ni20 -0.00043 0.00064 -0.00166
Ni21 -0.00169 -0.00046 0.00080
Ni22 -0.00107 0.00185 0.00012
Ni23 -0.00021 -0.00083 -0.00283
Ni24 -0.00024 0.00129 0.00167
In1 0.00000 0.00024 0.00014
In2 -0.00011 -0.00158 0.00106
In3 0.00042 -0.00053 0.00575
In4 -0.00012 -0.00158 -0.00082
In5 0.00111 -0.00106 -0.00651
In6 0.00006 0.00173 0.00187
In7 -0.00001 -0.00032 0.00389
In8 -0.00077 0.00199 -0.00394
In9 -0.00007 -0.00045 0.00155
In10 0.00000 -0.00011 0.00151
In11 0.00029 0.00099 -0.00060
In12 0.00020 -0.00742 0.00466
In13 -0.00002 0.00354 -0.01257
In14 -0.00002 -0.00224 0.00228
In15 -0.00045 0.00088 0.00149
In16 0.00014 0.00163 0.00372

Ni10 moved by 0.01500 0.00001 -0.00028
Si1 0.00023 0.00379 0.00391
Si2 0.05575 -0.00058 -0.00279
Si3 0.00707 0.00098 -0.00172
Si4 0.00017 -0.00069 0.00182
Si5 0.00011 0.00088 0.00286
Si6 0.00170 0.00015 -0.00121
Si7 0.05116 0.00184 -0.00146
Si8 -0.00029 -0.00419 -0.00493
Si9 0.00024 0.00083 -0.00250
Si10 0.00652 -0.00099 0.00325
Si11 0.00215 -0.00143 0.00342
Si12 -0.00040 0.00065 -0.00385
Si13 0.00012 0.00149 0.00161
Si14 0.00010 0.00446 0.00685
Si15 -0.00026 -0.00021 0.00327
Si16 0.00009 -0.00077 0.00173
Si17 -0.00023 -0.00046 0.00084
Si18 0.00016 -0.00003 0.00104
Si19 -0.00158 -0.00349 -0.00451
Si20 0.00002 -0.00236 -0.00031
Si21 0.00003 0.00129 -0.00067
Si22 0.00298 -0.00012 0.00003
Si23 -0.00029 -0.00062 -0.00347
Si24 -0.00026 0.00094 -0.00493
Ni1 0.00032 -0.00209 -0.00010
Ni2 -0.01370 0.00167 -0.00076
Ni3 -0.00027 -0.00046 -0.00030
Ni4 0.00029 -0.00043 0.00002
Ni5 -0.00064 -0.00117 -0.00065
Ni6 0.00009 0.00112 -0.00010
Ni7 -0.01299 -0.00123 0.00300
Ni8 -0.00056 0.00182 -0.00164
Ni9 -0.03220 -0.00074 0.00095
Ni10 -0.06502 0.00032 0.00164
Ni11 0.00049 0.00028 0.00102
Ni12 -0.00002 0.00168 0.00149
Ni13 -0.00015 -0.00123 0.00020
Ni14 0.00044 -0.00103 -0.00106
Ni15 -0.00013 0.00051 -0.00113
Ni16 0.00038 -0.00040 -0.00107
Ni17 -0.00003 -0.00052 -0.00182
Ni18 0.00016 0.00103 -0.00048
Ni19 0.00166 -0.00063 0.00148
Ni20 -0.00042 0.00057 -0.00180
Ni21 -0.00169 -0.00045 0.00082
Ni22 -0.00108 0.00184 0.00017
Ni23 -0.00012 -0.00082 -0.00230
Ni24 -0.00024 0.00129 0.00164
In1 -0.00083 0.00057 0.00004
In2 0.00053 -0.00093 0.00128
In3 0.00041 -0.00053 0.00573
In4 -0.00013 -0.00164 -0.00078
In5 0.00109 -0.00103 -0.00651
In6 0.00038 0.00275 0.00237
In7 -0.00052 -0.00010 0.00359
In8 -0.00078 0.00196 -0.00388
In9 -0.00005 -0.00040 0.00153
In10 -0.00001 -0.00014 0.00149
In11 0.00031 0.00097 -0.00061
In12 0.00004 -0.00758 0.00338
In13 -0.00001 0.00362 -0.01222
In14 -0.00002 -0.00221 0.00226
In15 -0.00042 0.00083 0.00143
In16 0.00016 0.00160 0.00345

Ni10 moved by -0.01500 -0.00001 0.00028
Si1 0.00010 0.00378 0.00391
Si2 -0.05600 -0.00090 -0.00088
Si3 -0.00741 0.00098 -0.00145
Si4 0.00015 -0.00069 0.00183
Si5 -0.00036 0.00087 0.00285
Si6 -0.00122 0.00014 -0.00112
Si7 -0.05162 0.00150 0.00037
Si8 -0.00035 -0.00417 -0.00494
Si9 0.00019 0.00082 -0.00249
Si10 -0.00656 -0.00100 0.00350
Si11 -0.00156 -0.00143 0.00353
Si12 -0.00040 0.00065 -0.00384
Si13 0.00014 0.00151 0.00159
Si14 0.00009 0.00446 0.00689
Si15 -0.00024 -0.00022 0.00326
Si16 0.00007 -0.00079 0.00173
Si17 -0.00022 -0.00046 0.00082
Si18 0.00016 -0.00001 0.00105
Si19 -0.00158 -0.00349 -0.00453
Si20 0.00002 -0.00238 -0.00030
Si21 -0.00001 0.00131 -0.00068
Si22 0.00298 -0.00008 0.00001
Si23 -0.00029 -0.00064 -0.00344
Si24 -0.00033 0.00092 -0.00493
Ni1 0.00009 -0.00210 -0.00007
Ni2 0.01417 0.00165 -0.00132
Ni3 -0.00035 -0.00046 -0.00030
Ni4 0.00020 -0.00044 0.00002
Ni5 0.00023 -0.00119 -0.00063
Ni6 -0.00011 0.00112 -0.00010
Ni7 0.01371 -0.00117 0.00258
Ni8 -0.00051 0.00184 -0.00166
Ni9 0.03217 -0.00057 -0.00032
Ni10 0.06440 0.00082 -0.00055
Ni11 0.00053 0.00026 0.00102
Ni12 0.00013 0.00169 0.00146
Ni13 -0.00017 -0.00124 0.00022
Ni14 0.00045 -0.00103 -0.00109
Ni15 -0.00012 0.00053 -0.00113
Ni16 0.00032 -0.00042 -0.00107
Ni17 -0.00004 -0.00052 -0.00182
Ni18 0.00019 0.00104 -0.00048
Ni19 0.00167 -0.00063 0.00146
Ni20 -0.00042 0.00057 -0.00180
Ni21 -0.00169 -0.00046 0.00083
Ni22 -0.00109 0.00184 0.00015
Ni23 -0.00029 -0.00083 -0.00230
Ni24 -0.00024 0.00128 0.00166
In1 0.00083 0.00055 0.00000
In2 -0.00077 -0.00093 0.00127
In3 0.00040 -0.00050 0.00574
In4 -0.00011 -0.00163 -0.00079
In5 0.00114 -0.00103 -0.00651
In6 -0.00025 0.00276 0.00239
In7 0.00043 -0.00010 0.00356
In8 -0.00077 0.00196 -0.00389
In9 -0.00007 -0.00041 0.00156
In10 0.00000 -0.00013 0.00147
In11 0.00028 0.00098 -0.00061
In12 0.00030 -0.00761 0.00340
In13 -0.00002 0.00362 -0.01222
In14 -0.00004 -0.00223 0.00226
In15 -0.00044 0.00083 0.00144
In16 0.00010 0.00161 0.00344

Ni10 moved by -0.00002 0.01500 -0.00033
Si1 0.00017 0.00366 0.00406
Si2 0.00018 0.02511 0.00635
Si3 -0.00039 0.01330 -0.01323
Si4 0.00015 -0.00055 0.00165
Si5 -0.00011 0.00065 0.00285
Si6 0.00021 0.00165 -0.00231
Si7 0.00009 0.02698 0.00846
Si8 -0.00031 -0.00403 -0.00483
Si9 0.00022 0.00082 -0.00249
Si10 -0.00023 0.00910 -0.00590
Si11 0.00029 0.00033 0.00221
Si12 -0.00039 0.00068 -0.00374
Si13 0.00013 0.00153 0.00154
Si14 0.00008 0.00448 0.00687
Si15 -0.00025 -0.00024 0.00329
Si16 0.00008 -0.00072 0.00182
Si17 -0.00022 -0.00041 0.00085
Si18 0.00017 0.00001 0.00103
Si19 -0.00158 -0.00349 -0.00456
Si20 0.00001 -0.00248 -0.00028
Si21 0.00002 0.00140 -0.00061
Si22 0.00299 -0.00011 -0.00001
Si23 -0.00030 -0.00060 -0.00338
Si24 -0.00030 0.00105 -0.00475
Ni1 0.00022 -0.00208 0.00000
Ni2 0.00066 0.00809 0.02214
Ni3 -0.00031 -0.00040 -0.00030
Ni4 0.00024 -0.00054 -0.00018
Ni5 -0.00022 0.00122 -0.00140
Ni6 -0.00001 0.00134 0.00005
Ni7 0.00076 0.00575 0.02450
Ni8 -0.00055 0.00175 -0.00195
Ni9 -0.00014 0.19683 0.00252
Ni10 -0.00114 -0.29166 -0.03892
Ni11 0.00051 0.00027 0.00103
Ni12 0.00003 0.00392 0.00059
Ni13 -0.00016 -0.00120 0.00035
Ni14 0.00043 -0.00104 -0.00110
Ni15 -0.00012 0.00056 -0.00092
Ni16 0.00035 -0.00058 -0.00125
Ni17 -0.00005 -0.00053 -0.00184
Ni18 0.00017 0.00098 -0.00065
Ni19 0.00167 -0.00065 0.00149
Ni20 -0.00044 0.00055 -0.00185
Ni21 -0.00168 -0.00047 0.00081
Ni22 -0.00108 0.00184 0.00017
Ni23 -0.00019 -0.00079 -0.00227
Ni24 -0.00024 0.00130 0.00166
In1 -0.00001 0.00046 -0.00047
In2 -0.00013 -0.00093 0.00129
In3 0.00041 -0.00049 0.00571
In4 -0.00011 -0.00165 -0.00081
In5 0.00111 -0.00103 -0.00645
In6 0.00008 0.00253 0.00266
In7 -0.00006 -0.00003 0.00316
In8 -0.00077 0.00197 -0.00386
In9 -0.00005 -0.00040 0.00157
In10 -0.00002 -0.00017 0.00146
In11 0.00029 0.00103 -0.00060
In12 0.00019 -0.00772 0.00359
In13 -0.00002 0.00358 -0.01229
In14 -0.00005 -0.00225 0.00226
In15 -0.00042 0.00082 0.00144
In16 0.00013 0.00173 0.00376

Ni10 moved by 0.00002 -0.01500 0.00033
Si1 0.00016 0.00391 0.00376
Si2 -0.00044 -0.02862 -0.01049
Si3 0.00007 -0.01160 0.01131
Si4 0.00017 -0.00083 0.00199
Si5 -0.00014 0.00110 0.00286
Si6 0.00028 -0.00141 0.00007
Si7 -0.00054 -0.02181 -0.00915
Si8 -0.00032 -0.00433 -0.00503
Si9 0.00021 0.00083 -0.00251
Si10 0.00016 -0.01089 0.01157
Si11 0.00030 -0.00314 0.00470
Si12 -0.00041 0.00062 -0.00395
Si13 0.00013 0.00147 0.00166
Si14 0.00010 0.00444 0.00687
Si15 -0.00025 -0.00019 0.00323
Si16 0.00008 -0.00084 0.00164
Si17 -0.00023 -0.00051 0.00082
Si18 0.00015 -0.00005 0.00106
Si19 -0.00158 -0.00348 -0.00448
Si20 0.00003 -0.00225 -0.00033
Si21 0.00000 0.00119 -0.00074
Si22 0.00298 -0.00010 0.00004
Si23 -0.00028 -0.00067 -0.00353
Si24 -0.00029 0.00081 -0.00511
Ni1 0.00020 -0.00211 -0.00017
Ni2 -0.00017 -0.00470 -0.02324
Ni3 -0.00032 -0.00051 -0.00031
Ni4 0.00024 -0.00032 0.00022
Ni5 -0.00020 -0.00347 0.00008
Ni6 -0.00001 0.00090 -0.00026
Ni7 -0.00005 -0.00820 -0.01981
Ni8 -0.00052 0.00191 -0.00136
Ni9 0.00011 -0.19812 -0.00207
Ni10 0.00052 0.29300 0.03994
Ni11 0.00052 0.00027 0.00101
Ni12 0.00008 -0.00065 0.00241
Ni13 -0.00017 -0.00127 0.00007
Ni14 0.00046 -0.00102 -0.00105
Ni15 -0.00013 0.00047 -0.00134
Ni16 0.00035 -0.00024 -0.00090
Ni17 -0.00002 -0.00051 -0.00181
Ni18 0.00018 0.00109 -0.00031
Ni19 0.00165 -0.00061 0.00145
Ni20 -0.00041 0.00059 -0.00177
Ni21 -0.00170 -0.00044 0.00084
Ni22 -0.00109 0.00184 0.00016
Ni23 -0.00021 -0.00086 -0.00232
Ni24 -0.00024 0.00128 0.00163
In1 0.00001 0.00067 0.00052
In2 -0.00012 -0.00095 0.00127
In3 0.00041 -0.00054 0.00576
In4 -0.00013 -0.00162 -0.00077
In5 0.00112 -0.00103 -0.00657
In6 0.00005 0.00299 0.00209
In7 -0.00003 -0.00016 0.00399
In8 -0.00078 0.00196 -0.00391
In9 -0.00007 -0.00042 0.00151
In10 0.00000 -0.00009 0.00150
In11 0.00031 0.00091 -0.00062
In12 0.00016 -0.00748 0.00320
In13 -0.00001 0.00367 -0.01215
In14 -0.00002 -0.00218 0.00226
In15 -0.00044 0.00084 0.00144
In16 0.00013 0.00147 0.00313

Ni10 moved by -0.00049 -0.00092 0.01496
Si1 0.00015 0.00362 0.00378
Si2 -0.00278 0.00561 0.01088
Si3 -0.00004 -0.01306 0.02538
Si4 0.00015 -0.00046 0.00120
Si5 -0.00013 0.00070 0.00337
Si6 0.00030 0.00031 0.00567
Si7 -0.00247 0.01109 0.01346
Si8 -0.00032 -0.00404 -0.00492
Si9 0.00021 0.00075 -0.00269
Si10 -0.00001 -0.00934 0.02219
Si11 0.00033 -0.00146 0.01030
Si12 -0.00041 0.00080 -0.00380
Si13 0.00013 0.00151 0.00156
Si14 0.00009 0.00445 0.00688
Si15 -0.00025 -0.00022 0.00332
Si16 0.00008 -0.00075 0.00180
Si17 -0.00022 -0.00039 0.00083
Si18 0.00016 0.00007 0.00104
Si19 -0.00159 -0.00349 -0.00459
Si20 0.00001 -0.00245 -0.00051
Si21 0.00003 0.00134 -0.00051
Si22 0.00300 -0.00006 0.00001
Si23 -0.00028 -0.00065 -0.00344
Si24 -0.00030 0.00102 -0.00497
Ni1 0.00023 -0.00243 0.00077
Ni2 0.00188 0.03130 0.04796
Ni3 -0.00031 -0.00028 -0.00027
Ni4 0.00025 -0.00070 -0.00001
Ni5 -0.00013 -0.00004 0.00232
Ni6 0.00001 0.00098 0.00093
Ni7 0.00185 0.02562 0.04883
Ni8 -0.00053 0.00183 -0.00159
Ni9 0.00107 -0.02526 -0.03134
Ni10 -0.00005 -0.02421 -0.15766
Ni11 0.00051 0.00024 0.00110
Ni12 0.00015 0.00260 0.00551
Ni13 -0.00015 -0.00123 0.00029
Ni14 0.00043 -0.00101 -0.00107
Ni15 -0.00012 0.00064 -0.00096
Ni16 0.00035 -0.00054 -0.00089
Ni17 -0.00005 -0.00055 -0.00184
Ni18 0.00016 0.00095 -0.00062
Ni19 0.00168 -0.00063 0.00147
Ni20 -0.00043 0.00055 -0.00131
Ni21 -0.00171 -0.00048 0.00085
Ni22 -0.00108 0.00182 0.00014
Ni23 -0.00020 -0.00072 -0.00239
Ni24 -0.00022 0.00129 0.00165
In1 0.00003 -0.00110 -0.00066
In2 -0.00016 -0.00014 0.00155
In3 0.00041 -0.00052 0.00580
In4 -0.00013 -0.00163 -0.00076
In5 0.00113 -0.00101 -0.00655
In6 0.00005 0.00248 0.00226
In7 -0.00003 -0.00115 0.00287
In8 -0.00078 0.00189 -0.00385
In9 -0.00005 -0.00039 0.00157
In10 -0.00002 -0.00017 0.00149
In11 0.00031 0.00101 -0.00068
In12 0.00019 -0.00777 0.00357
In13 -0.00002 0.00384 -0.01238
In14 -0.00005 -0.00224 0.00228
In15 -0.00043 0.00081 0.00144
In16 0.00014 0.00145 0.00392

Ni10 moved by 0.00049 0.00092 -0.01496
Si1 0.00018 0.00394 0.00405
Si2 0.00234 -0.00970 -0.01596
Si3 -0.00025 0.01337 -0.02595
Si4 0.00017 -0.00093 0.00244
Si5 -0.00012 0.00106 0.00232
Si6 0.00018 -0.00001 -0.00804
Si7 0.00220 -0.00543 -0.01316
Si8 -0.00031 -0.00432 -0.00494
Si9 0.00021 0.00090 -0.00231
Si10 -0.00007 0.00873 -0.01771
Si11 0.00026 -0.00141 -0.00332
Si12 -0.00040 0.00049 -0.00389
Si13 0.00013 0.00148 0.00164
Si14 0.00010 0.00447 0.00685
Si15 -0.00025 -0.00021 0.00321
Si16 0.00008 -0.00081 0.00167
Si17 -0.00023 -0.00054 0.00083
Si18 0.00016 -0.00012 0.00105
Si19 -0.00157 -0.00348 -0.00445
Si20 0.00003 -0.00228 -0.00011
Si21 -0.00001 0.00126 -0.00083
Si22 0.00296 -0.00014 0.00003
Si23 -0.00030 -0.00062 -0.00348
Si24 -0.00029 0.00085 -0.00491
Ni1 0.00019 -0.00176 -0.00092
Ni2 -0.00131 -0.02609 -0.04726
Ni3 -0.00031 -0.00063 -0.00035
Ni4 0.00024 -0.00016 0.00006
Ni5 -0.00029 -0.00220 -0.00351
Ni6 -0.00002 0.00125 -0.00111
Ni7 -0.00122 -0.02988 -0.04603
Ni8 -0.00053 0.00183 -0.00172
Ni9 -0.00110 0.02403 0.03205
Ni10 -0.00058 0.02580 0.15834
Ni11 0.00051 0.00030 0.00094
Ni12 -0.00003 0.00065 -0.00266
Ni13 -0.00017 -0.00124 0.00014
Ni14 0.00046 -0.00105 -0.00108
Ni15 -0.00013 0.00040 -0.00131
Ni16 0.00034 -0.00027 -0.00126
Ni17 -0.00003 -0.00050 -0.00181
Ni18 0.00019 0.00111 -0.00034
Ni19 0.00164 -0.00063 0.00147
Ni20 -0.00041 0.00059 -0.00230
Ni21 -0.00167 -0.00043 0.00080
Ni22 -0.00109 0.00187 0.00019
Ni23 -0.00021 -0.00094 -0.00222
Ni24 -0.00026 0.00129 0.00164
In1 -0.00003 0.00225 0.00073
In2 -0.00009 -0.00176 0.00104
In3 0.00041 -0.00051 0.00567
In4 -0.00012 -0.00164 -0.00081
In5 0.00110 -0.00105 -0.00648
In6 0.00008 0.00307 0.00247
In7 -0.00006 0.00093 0.00426
In8 -0.00077 0.00203 -0.00391
In9 -0.00008 -0.00042 0.00151
In10 0.00001 -0.00010 0.00147
In11 0.00029 0.00093 -0.00054
In12 0.00016 -0.00741 0.00318
In13 -0.00001 0.00340 -0.01204
In14 -0.00002 -0.00220 0.00224
In15 -0.00042 0.00086 0.00143
In16 0.00012 0.00174 0.00298

Ni11 moved by 0.01500 0.00001 -0.00028
Si1 0.00079 0.00374 0.00390
Si2 -0.00011 -0.00220 -0.00251
Si3 -0.00017 0.00098 -0.00143
Si4 0.00003 -0.00069 0.00180
Si5 0.00027 0.00089 0.00286
Si6 0.00030 0.00013 -0.00108
Si7 -0.00021 0.00300 0.00012
Si8 0.00135 -0.00417 -0.00495
Si9 0.07759 0.00244 -0.00551
Si10 -0.00005 -0.00100 0.00323
Si11 0.00029 -0.00142 0.00340
Si12 -0.00236 0.00051 -0.00381
Si13 0.00014 0.00151 0.00161
Si14 0.00011 0.00453 0.00690
Si15 -0.00027 -0.00022 0.00334
Si16 0.00008 -0.00079 0.00173
Si17 -0.00023 -0.00047 0.00083
Si18 0.00019 -0.00004 0.00103
Si19 -0.00155 -0.00360 -0.00446
Si20 0.00003 -0.00238 -0.00031
Si21 0.00000 0.00131 -0.00067
Si22 0.00290 -0.00004 -0.00001
Si23 -0.00041 -0.00061 -0.00348
Si24 -0.00029 0.00092 -0.00492
Ni1 0.00078 -0.00209 -0.00010
Ni2 0.00025 0.00170 -0.00086
Ni3 0.00192 -0.00049 -0.00032
Ni4 0.00017 -0.00043 0.00005
Ni5 -0.00026 -0.00111 -0.00069
Ni6 -0.00061 0.00112 -0.00010
Ni7 0.00039 -0.00123 0.00260
Ni8 0.05634 0.00045 -0.00339
Ni9 -0.00001 -0.00064 0.00028
Ni10 -0.00033 0.00067 0.00056
Ni11 -0.15456 0.00041 0.00589
Ni12 0.00007 0.00162 0.00152
Ni13 -0.00017 -0.00124 0.00020
Ni14 0.00045 -0.00102 -0.00116
Ni15 -0.00012 0.00053 -0.00113
Ni16 0.00033 -0.00041 -0.00109
Ni17 -0.00004 -0.00053 -0.00180
Ni18 0.00019 0.00103 -0.00047
Ni19 0.00166 -0.00069 0.00162
Ni20 -0.00041 0.00057 -0.00180
Ni21 -0.00171 -0.00038 0.00079
Ni22 -0.00104 0.00183 -0.00001
Ni23 -0.00021 -0.00083 -0.00230
Ni24 -0.00028 0.00129 0.00167
In1 0.00007 0.00057 0.00004
In2 -0.00030 -0.00094 0.00130
In3 0.00035 -0.00055 0.00576
In4 -0.00088 -0.00164 -0.00078
In5 0.02078 -0.00127 -0.00663
In6 0.00006 0.00276 0.00238
In7 -0.00005 -0.00008 0.00357
In8 -0.00153 0.00199 -0.00390
In9 -0.00006 -0.00038 0.00153
In10 0.00000 -0.00015 0.00147
In11 0.00077 0.00098 -0.00063
In12 0.00017 -0.00760 0.00339
In13 -0.00001 0.00361 -0.01224
In14 -0.00033 -0.00216 0.00224
In15 -0.00036 0.00082 0.00145
In16 0.00013 0.00162 0.00344

Ni11 moved by -0.01500 -0.00001 0.00028
Si1 -0.00046 0.00384 0.00395
Si2 -0.00017 -0.00222 -0.00255
Si3 -0.00016 0.00098 -0.00144
Si4 0.00029 -0.00068 0.00186
Si5 -0.00051 0.00088 0.00289
Si6 0.00019 0.00014 -0.00106
Si7 -0.00022 0.00301 0.00013
Si8 -0.00198 -0.00435 -0.00495
Si9 -0.07722 0.00228 -0.00248
Si10 0.00000 -0.00100 0.00321
Si11 0.00029 -0.00141 0.00341
Si12 0.00155 0.00041 -0.00405
Si13 0.00012 0.00149 0.00158
Si14 0.00007 0.00439 0.00683
Si15 -0.00023 -0.00021 0.00319
Si16 0.00007 -0.00078 0.00173
Si17 -0.00022 -0.00046 0.00083
Si18 0.00013 -0.00001 0.00107
Si19 -0.00161 -0.00337 -0.00458
Si20 0.00001 -0.00235 -0.00031
Si21 0.00002 0.00129 -0.00068
Si22 0.00306 -0.00016 0.00004
Si23 -0.00017 -0.00066 -0.00344
Si24 -0.00030 0.00094 -0.00494
Ni1 -0.00037 -0.00214 -0.00009
Ni2 0.00023 0.00172 -0.00083
Ni3 -0.00254 -0.00045 -0.00023
Ni4 0.00032 -0.00046 -0.00005
Ni5 -0.00016 -0.00112 -0.00071
Ni6 0.00060 0.00112 -0.00014
Ni7 0.00032 -0.00125 0.00262
Ni8 -0.05744 0.00042 -0.00130
Ni9 -0.00002 -0.00066 0.00031
Ni10 -0.00029 0.00067 0.00057
Ni11 0.15565 0.00089 -0.00049
Ni12 0.00005 0.00163 0.00152
Ni13 -0.00015 -0.00123 0.00022
Ni14 0.00044 -0.00103 -0.00100
Ni15 -0.00013 0.00051 -0.00113
Ni16 0.00036 -0.00040 -0.00106
Ni17 -0.00003 -0.00051 -0.00185
Ni18 0.00017 0.00104 -0.00049
Ni19 0.00167 -0.00056 0.00131
Ni20 -0.00043 0.00057 -0.00180
Ni21 -0.00167 -0.00053 0.00086
Ni22 -0.00114 0.00185 0.00033
Ni23 -0.00020 -0.00082 -0.00229
Ni24 -0.00020 0.00129 0.00163
In1 -0.00008 0.00055 0.00002
In2 0.00005 -0.00092 0.00125
In3 0.00047 -0.00048 0.00572
In4 0.00064 -0.00164 -0.00077
In5 -0.01854 -0.00129 -0.00528
In6 0.00007 0.00275 0.00238
In7 -0.00004 -0.00009 0.00357
In8 -0.00002 0.00197 -0.00382
In9 -0.00006 -0.00043 0.00156
In10 -0.00001 -0.00012 0.00149
In11 -0.00017 0.00095 -0.00059
In12 0.00018 -0.00759 0.00338
In13 -0.00001 0.00363 -0.01221
In14 0.00027 -0.00225 0.00228
In15 -0.00050 0.00085 0.00142
In16 0.00013 0.00158 0.00344

Ni11 moved by -0.00002 0.01500 -0.00033
Si1 0.00017 0.00430 0.00423
Si2 -0.00014 -0.00229 -0.00243
Si3 -0.00017 0.00107 -0.00133
Si4 0.00016 -0.00082 0.00151
Si5 -0.00014 0.00098 0.00274
Si6 0.00024 0.00010 -0.00110
Si7 -0.00022 0.00307 0.00004
Si8 -0.00026 -0.00538 -0.00181
Si9 -0.00019 0.02830 -0.02588
Si10 -0.00002 -0.00102 0.00319
Si11 0.00029 -0.00140 0.00342
Si12 -0.00061 0.09622 -0.01029
Si13 0.00013 0.00151 0.00158
Si14 0.00019 0.00444 0.00689
Si15 -0.00029 -0.00020 0.00321
Si16 0.00008 -0.00079 0.00174
Si17 -0.00023 -0.00043 0.00082
Si18 0.00017 0.00000 0.00098
Si19 -0.00159 -0.00348 -0.00452
Si20 0.00003 -0.00239 -0.00033
Si21 0.00001 0.00131 -0.00070
Si22 0.00300 -0.00012 0.00024
Si23 -0.00027 -0.00063 -0.00330
Si24 -0.00030 0.00094 -0.00491
Ni1 0.00021 -0.00214 -0.00029
Ni2 0.00024 0.00173 -0.00097
Ni3 -0.00029 -0.00087 -0.00040
Ni4 0.00027 0.00222 0.00111
Ni5 -0.00020 -0.00106 -0.00071
Ni6 0.00000 0.00130 -0.00015
Ni7 0.00035 -0.00129 0.00258
Ni8 -0.00024 0.04568 0.01757
Ni9 -0.00002 -0.00066 0.00031
Ni10 -0.00030 0.00067 0.00053
Ni11 0.00075 -0.16603 0.01618
Ni12 0.00005 0.00165 0.00153
Ni13 -0.00016 -0.00122 0.00021
Ni14 0.00043 -0.00101 -0.00094
Ni15 -0.00012 0.00050 -0.00109
Ni16 0.00034 -0.00040 -0.00108
Ni17 -0.00002 -0.00055 -0.00180
Ni18 0.00017 0.00103 -0.00049
Ni19 0.00165 -0.00063 0.00142
Ni20 -0.00042 0.00058 -0.00176
Ni21 -0.00171 -0.00041 0.00074
Ni22 -0.00108 0.00179 0.00007
Ni23 -0.00021 -0.00084 -0.00233
Ni24 -0.00026 0.00140 0.00165
In1 -0.00001 0.00054 -0.00025
In2 -0.00011 -0.00099 0.00106
In3 0.00044 -0.00055 0.00567
In4 -0.00004 -0.00274 -0.00044
In5 0.00101 -0.00257 -0.01740
In6 0.00006 0.00272 0.00239
In7 -0.00003 -0.00006 0.00359
In8 -0.00076 0.00233 -0.00122
In9 -0.00003 -0.00041 0.00154
In10 0.00000 -0.00014 0.00151
In11 0.00029 0.00083 -0.00048
In12 0.00018 -0.00759 0.00341
In13 -0.00001 0.00363 -0.01220
In14 -0.00007 -0.00216 0.00220
In15 -0.00051 0.00085 0.00130
In16 0.00013 0.00160 0.00344

Ni11 moved by 0.00002 -0.01500 0.00033
Si1 0.00017 0.00328 0.00364
Si2 -0.00014 -0.00213 -0.00262
Si3 -0.00017 0.00089 -0.00154
Si4 0.00017 -0.00056 0.00216
Si5 -0.00011 0.00077 0.00299
Si6 0.00024 0.00017 -0.00105
Si7 -0.00021 0.00294 0.00020
Si8 -0.00038 -0.00323 -0.00853
Si9 0.00060 -0.02633 0.01996
Si10 -0.00003 -0.00097 0.00324
Si11 0.00029 -0.00143 0.00340
Si12 -0.00019 -0.09215 0.00326
Si13 0.00013 0.00149 0.00161
Si14 -0.00001 0.00447 0.00684
Si15 -0.00021 -0.00023 0.00332
Si16 0.00007 -0.00078 0.00172
Si17 -0.00022 -0.00049 0.00084
Si18 0.00015 -0.00004 0.00111
Si19 -0.00158 -0.00350 -0.00453
Si20 0.00001 -0.00235 -0.00028
Si21 0.00001 0.00129 -0.00065
Si22 0.00296 -0.00008 -0.00020
Si23 -0.00031 -0.00064 -0.00363
Si24 -0.00028 0.00092 -0.00495
Ni1 0.00021 -0.00206 0.00011
Ni2 0.00024 0.00169 -0.00072
Ni3 -0.00033 -0.00004 -0.00018
Ni4 0.00021 -0.00310 -0.00113
Ni5 -0.00021 -0.00118 -0.00069
Ni6 -0.00002 0.00094 -0.00009
Ni7 0.00036 -0.00119 0.00265
Ni8 -0.00085 -0.04215 -0.02192
Ni9 -0.00001 -0.00064 0.00028
Ni10 -0.00032 0.00067 0.00059
Ni11 0.00031 0.16383 -0.01258
Ni12 0.00006 0.00161 0.00152
Ni13 -0.00017 -0.00125 0.00021
Ni14 0.00047 -0.00104 -0.00121
Ni15 -0.00013 0.00054 -0.00117
Ni16 0.00036 -0.00042 -0.00106
Ni17 -0.00005 -0.00049 -0.00185
Ni18 0.00018 0.00104 -0.00047
Ni19 0.00167 -0.00062 0.00152
Ni20 -0.00042 0.00057 -0.00184
Ni21 -0.00167 -0.00050 0.00091
Ni22 -0.00109 0.00190 0.00025
Ni23 -0.00020 -0.00080 -0.00225
Ni24 -0.00022 0.00117 0.00165
In1 0.00001 0.00058 0.00030
In2 -0.00013 -0.00088 0.00148
In3 0.00038 -0.00049 0.00580
In4 -0.00020 -0.00054 -0.00110
In5 0.00122 0.00055 0.00447
In6 0.00007 0.00278 0.00238
In7 -0.00006 -0.00012 0.00356
In8 -0.00079 0.00160 -0.00643
In9 -0.00009 -0.00040 0.00155
In10 -0.00001 -0.00012 0.00146
In11 0.00030 0.00111 -0.00075
In12 0.00017 -0.00760 0.00336
In13 -0.00002 0.00362 -0.01225
In14 0.00001 -0.00228 0.00233
In15 -0.00035 0.00082 0.00157
In16 0.00013 0.00160 0.00345

Ni11 moved by -0.00049 -0.00092 0.01496
Si1 0.00013 0.00353 0.00452
Si2 -0.00015 -0.00228 -0.00263
Si3 -0.00017 0.00103 -0.00164
Si4 0.00015 -0.00094 0.00096
Si5 -0.00014 0.00099 0.00196
Si6 0.00023 -0.00016 -0.00122
Si7 -0.00022 0.00312 0.00022
Si8 -0.00030 -0.00563 0.00075
Si9 -0.00305 -0.02659 0.02577
Si10 -0.00002 -0.00105 0.00322
Si11 0.00029 -0.00141 0.00341
Si12 -0.00033 -0.00023 -0.00443
Si13 0.00011 0.00158 0.00162
Si14 0.00000 0.00414 0.00663
Si15 -0.00031 -0.00010 0.00316
Si16 0.00009 -0.00084 0.00168
Si17 -0.00025 -0.00051 0.00076
Si18 0.00017 -0.00006 0.00095
Si19 -0.00162 -0.00311 -0.00442
Si20 0.00000 -0.00241 -0.00028
Si21 0.00002 0.00131 -0.00067
Si22 0.00311 0.00019 0.00002
Si23 -0.00028 -0.00080 -0.00282
Si24 -0.00029 0.00090 -0.00491
Ni1 0.00019 -0.00311 0.00127
Ni2 0.00026 0.00169 -0.00040
Ni3 -0.00027 0.00187 0.00811
Ni4 0.00032 -0.00169 0.00387
Ni5 -0.00019 -0.00116 -0.00031
Ni6 0.00006 0.00128 0.00152
Ni7 0.00034 -0.00132 0.00250
Ni8 -0.00351 0.01709 -0.00697
Ni9 -0.00001 -0.00055 0.00027
Ni10 -0.00031 0.00068 0.00064
Ni11 0.00747 0.02339 -0.06083
Ni12 0.00006 0.00162 0.00159
Ni13 -0.00015 -0.00128 0.00026
Ni14 0.00042 -0.00072 -0.00092
Ni15 -0.00013 0.00051 -0.00118
Ni16 0.00035 -0.00037 -0.00105
Ni17 -0.00008 -0.00048 -0.00182
Ni18 0.00016 0.00102 -0.00045
Ni19 0.00208 -0.00103 0.00039
Ni20 -0.00042 0.00058 -0.00184
Ni21 -0.00178 -0.00069 0.00121
Ni22 -0.00147 0.00173 0.00061
Ni23 -0.00019 -0.00083 -0.00232
Ni24 -0.00019 0.00131 0.00189
In1 0.00001 0.00039 0.00010
In2 -0.00014 -0.00101 0.00124
In3 0.00053 -0.00017 0.00556
In4 -0.00032 0.00011 -0.00593
In5 0.00035 -0.00820 0.01603
In6 0.00008 0.00274 0.00239
In7 -0.00006 -0.00006 0.00353
In8 -0.00073 0.00075 -0.00063
In9 -0.00005 -0.00049 0.00153
In10 -0.00003 -0.00009 0.00155
In11 0.00025 0.00061 -0.00146
In12 0.00017 -0.00762 0.00341
In13 -0.00001 0.00364 -0.01221
In14 -0.00004 -0.00247 0.00077
In15 -0.00034 0.00009 0.00205
In16 0.00014 0.00160 0.00344

Ni11 moved by 0.00049 0.00092 -0.01496
Si1 0.00020 0.00412 0.00326
Si2 -0.00013 -0.00215 -0.00243
Si3 -0.00016 0.00094 -0.00122
Si4 0.00017 -0.00043 0.00273
Si5 -0.00010 0.00076 0.00381
Si6 0.00025 0.00043 -0.00090
Si7 -0.00021 0.00289 0.00003
Si8 -0.00037 -0.00365 -0.01188
Si9 0.00384 0.02928 -0.03098
Si10 -0.00003 -0.00094 0.00323
Si11 0.00029 -0.00142 0.00341
Si12 -0.00049 0.00128 -0.00371
Si13 0.00015 0.00142 0.00158
Si14 0.00018 0.00477 0.00709
Si15 -0.00019 -0.00032 0.00336
Si16 0.00007 -0.00073 0.00178
Si17 -0.00020 -0.00041 0.00090
Si18 0.00015 0.00001 0.00115
Si19 -0.00155 -0.00385 -0.00462
Si20 0.00004 -0.00232 -0.00033
Si21 0.00000 0.00129 -0.00068
Si22 0.00285 -0.00039 0.00002
Si23 -0.00030 -0.00047 -0.00408
Si24 -0.00030 0.00096 -0.00495
Ni1 0.00022 -0.00112 -0.00150
Ni2 0.00022 0.00174 -0.00130
Ni3 -0.00035 -0.00280 -0.00870
Ni4 0.00017 0.00098 -0.00391
Ni5 -0.00022 -0.00107 -0.00110
Ni6 -0.00007 0.00096 -0.00179
Ni7 0.00038 -0.00116 0.00272
Ni8 0.00255 -0.01327 0.00387
Ni9 -0.00002 -0.00075 0.00032
Ni10 -0.00031 0.00065 0.00048
Ni11 -0.00676 -0.02267 0.06377
Ni12 0.00006 0.00164 0.00144
Ni13 -0.00018 -0.00119 0.00015
Ni14 0.00047 -0.00133 -0.00123
Ni15 -0.00012 0.00052 -0.00108
Ni16 0.00034 -0.00044 -0.00109
Ni17 0.00001 -0.00056 -0.00183
Ni18 0.00019 0.00105 -0.00051
Ni19 0.00125 -0.00024 0.00253
Ni20 -0.00042 0.00056 -0.00176
Ni21 -0.00161 -0.00023 0.00046
Ni22 -0.00070 0.00196 -0.00030
Ni23 -0.00021 -0.00082 -0.00227
Ni24 -0.00029 0.00127 0.00140
In1 -0.00001 0.00073 -0.00005
In2 -0.00011 -0.00085 0.00132
In3 0.00028 -0.00087 0.00589
In4 0.00008 -0.00344 0.00437
In5 0.00176 0.00573 -0.02833
In6 0.00005 0.00276 0.00238
In7 -0.00003 -0.00011 0.00362
In8 -0.00082 0.00325 -0.00677
In9 -0.00007 -0.00032 0.00155
In10 0.00002 -0.00018 0.00141
In11 0.00034 0.00131 0.00022
In12 0.00017 -0.00757 0.00336
In13 -0.00002 0.00360 -0.01224
In14 -0.00002 -0.00194 0.00367
In15 -0.00051 0.00157 0.00082
In16 0.00012 0.00160 0.00344

Ni12 moved by 0.01500 0.00001 -0.00028
Si1 0.00017 0.00378 0.00392
Si2 0.00060 -0.00223 -0.00256
Si3 -0.00021 0.00098 -0.00144
Si4 0.00015 -0.00069 0.00183
Si5 -0.00011 0.00089 0.00286
Si6 0.00058 0.00014 -0.00107
Si7 0.00160 0.00310 0.00014
Si8 -0.00031 -0.00418 -0.00493
Si9 0.00022 0.00084 -0.00250
Si10 0.07618 -0.00241 0.00321
Si11 -0.00078 -0.00125 0.00352
Si12 -0.00041 0.00064 -0.00384
Si13 0.00010 0.00149 0.00161
Si14 0.00010 0.00445 0.00686
Si15 -0.00025 -0.00021 0.00325
Si16 0.00013 -0.00078 0.00173
Si17 -0.00021 -0.00046 0.00081
Si18 0.00015 -0.00001 0.00103
Si19 -0.00157 -0.00348 -0.00451
Si20 0.00007 -0.00235 -0.00031
Si21 0.00000 0.00129 -0.00068
Si22 0.00299 -0.00010 0.00003
Si23 -0.00029 -0.00064 -0.00346
Si24 -0.00024 0.00093 -0.00492
Ni1 0.00025 -0.00210 -0.00010
Ni2 0.00067 0.00173 -0.00083
Ni3 -0.00030 -0.00046 -0.00031
Ni4 0.00022 -0.00044 0.00002
Ni5 -0.00079 -0.00112 -0.00069
Ni6 -0.00004 0.00112 -0.00010
Ni7 0.05586 0.00019 0.00227
Ni8 -0.00053 0.00183 -0.00165
Ni9 0.00222 -0.00063 0.00020
Ni10 -0.00039 0.00068 0.00060
Ni11 0.00052 0.00027 0.00102
Ni12 -0.15121 0.00112 0.00271
Ni13 -0.00017 -0.00124 0.00020
Ni14 0.00042 -0.00101 -0.00107
Ni15 -0.00013 0.00052 -0.00114
Ni16 0.00036 -0.00041 -0.00107
Ni17 -0.00003 -0.00053 -0.00181
Ni18 0.00014 0.00103 -0.00048
Ni19 0.00166 -0.00063 0.00146
Ni20 -0.00022 0.00058 -0.00181
Ni21 -0.00169 -0.00046 0.00082
Ni22 -0.00109 0.00184 0.00017
Ni23 -0.00004 -0.00083 -0.00229
Ni24 -0.00024 0.00128 0.00164
In1 -0.00017 0.00055 0.00003
In2 -0.00004 -0.00093 0.00127
In3 0.00040 -0.00052 0.00573
In4 -0.00012 -0.00165 -0.00079
In5 0.00112 -0.00103 -0.00651
In6 -0.00071 0.00271 0.00236
In7 0.01609 0.00016 0.00272
In8 -0.00078 0.00198 -0.00389
In9 -0.00005 -0.00042 0.00155
In10 -0.00003 -0.00013 0.00149
In11 0.00030 0.00098 -0.00060
In12 -0.00007 -0.00759 0.00337
In13 0.00016 0.00362 -0.01223
In14 -0.00004 -0.00222 0.00227
In15 -0.00042 0.00083 0.00143
In16 0.00023 0.00160 0.00346

Ni12 moved by -0.01500 -0.00001 0.00028
Si1 0.00016 0.00377 0.00391
Si2 -0.00088 -0.00222 -0.00252
Si3 -0.00013 0.00098 -0.00143
Si4 0.00017 -0.00068 0.00183
Si5 -0.00014 0.00086 0.00287
Si6 -0.00010 0.00012 -0.00109
Si7 -0.00204 0.00308 0.00017
Si8 -0.00033 -0.00417 -0.00493
Si9 0.00021 0.00082 -0.00250
Si10 -0.07618 -0.00261 0.00620
Si11 0.00136 -0.00121 0.00343
Si12 -0.00039 0.00066 -0.00385
Si13 0.00016 0.00151 0.00159
Si14 0.00008 0.00447 0.00687
Si15 -0.00025 -0.00022 0.00328
Si16 0.00003 -0.00079 0.00173
Si17 -0.00023 -0.00046 0.00085
Si18 0.00017 -0.00003 0.00106
Si19 -0.00159 -0.00350 -0.00454
Si20 -0.00003 -0.00238 -0.00031
Si21 0.00002 0.00131 -0.00068
Si22 0.00298 -0.00010 0.00001
Si23 -0.00029 -0.00063 -0.00345
Si24 -0.00035 0.00093 -0.00494
Ni1 0.00016 -0.00209 -0.00009
Ni2 -0.00019 0.00172 -0.00085
Ni3 -0.00032 -0.00046 -0.00030
Ni4 0.00026 -0.00043 0.00002
Ni5 0.00038 -0.00112 -0.00069
Ni6 0.00003 0.00112 -0.00012
Ni7 -0.05512 0.00005 0.00432
Ni8 -0.00054 0.00182 -0.00166
Ni9 -0.00225 -0.00066 0.00032
Ni10 -0.00023 0.00070 0.00058
Ni11 0.00050 0.00027 0.00102
Ni12 0.15126 0.00150 -0.00312
Ni13 -0.00016 -0.00123 0.00021
Ni14 0.00047 -0.00104 -0.00109
Ni15 -0.00012 0.00052 -0.00112
Ni16 0.00033 -0.00041 -0.00108
Ni17 -0.00005 -0.00052 -0.00183
Ni18 0.00022 0.00104 -0.00048
Ni19 0.00166 -0.00063 0.00147
Ni20 -0.00062 0.00056 -0.00180
Ni21 -0.00169 -0.00045 0.00084
Ni22 -0.00108 0.00184 0.00016
Ni23 -0.00037 -0.00083 -0.00229
Ni24 -0.00024 0.00130 0.00165
In1 0.00016 0.00057 0.00001
In2 -0.00021 -0.00094 0.00126
In3 0.00042 -0.00051 0.00575
In4 -0.00013 -0.00162 -0.00078
In5 0.00111 -0.00103 -0.00651
In6 0.00084 0.00268 0.00236
In7 -0.01620 0.00014 0.00341
In8 -0.00078 0.00195 -0.00388
In9 -0.00007 -0.00040 0.00154
In10 0.00001 -0.00013 0.00147
In11 0.00030 0.00096 -0.00062
In12 0.00042 -0.00757 0.00341
In13 -0.00019 0.00362 -0.01222
In14 -0.00002 -0.00221 0.00226
In15 -0.00044 0.00083 0.00145
In16 0.00004 0.00159 0.00344

Ni12 moved by -0.00002 0.01500 -0.00033
Si1 0.00016 0.00370 0.00405
Si2 -0.00014 -0.00162 -0.00234
Si3 -0.00017 0.00079 -0.00184
Si4 0.00017 -0.00062 0.00191
Si5 -0.00012 0.00083 0.00289
Si6 0.00023 0.00028 -0.00109
Si7 -0.00016 0.00275 0.00269
Si8 -0.00032 -0.00410 -0.00498
Si9 0.00021 0.00082 -0.00253
Si10 -0.00039 0.02559 -0.01821
Si11 0.00007 0.09080 -0.00469
Si12 -0.00040 0.00064 -0.00383
Si13 0.00013 0.00160 0.00162
Si14 0.00010 0.00445 0.00684
Si15 -0.00026 -0.00021 0.00328
Si16 0.00008 -0.00077 0.00175
Si17 -0.00022 -0.00045 0.00091
Si18 0.00017 -0.00001 0.00102
Si19 -0.00158 -0.00347 -0.00455
Si20 0.00001 -0.00254 -0.00030
Si21 0.00002 0.00140 -0.00077
Si22 0.00298 -0.00011 0.00000
Si23 -0.00027 -0.00063 -0.00345
Si24 -0.00030 0.00089 -0.00494
Ni1 0.00020 -0.00212 -0.00021
Ni2 0.00024 0.00159 -0.00097
Ni3 -0.00031 -0.00046 -0.00032
Ni4 0.00024 -0.00043 -0.00004
Ni5 -0.00020 -0.00103 -0.00079
Ni6 0.00000 0.00117 -0.00013
Ni7 0.00075 0.04111 0.02224
Ni8 -0.00053 0.00181 -0.00169
Ni9 -0.00001 -0.00096 0.00027
Ni10 -0.00029 0.00301 0.00162
Ni11 0.00051 0.00029 0.00101
Ni12 0.00030 -0.15973 0.01491
Ni13 -0.00016 -0.00130 0.00029
Ni14 0.00043 -0.00102 -0.00104
Ni15 -0.00012 0.00060 -0.00102
Ni16 0.00036 -0.00049 -0.00113
Ni17 -0.00004 -0.00053 -0.00182
Ni18 0.00017 0.00098 -0.00055
Ni19 0.00166 -0.00066 0.00148
Ni20 -0.00042 0.00052 -0.00180
Ni21 -0.00171 -0.00047 0.00087
Ni22 -0.00108 0.00186 0.00018
Ni23 -0.00019 -0.00075 -0.00198
Ni24 -0.00022 0.00131 0.00166
In1 0.00000 0.00054 -0.00012
In2 -0.00013 -0.00094 0.00101
In3 0.00041 -0.00050 0.00574
In4 -0.00012 -0.00166 -0.00077
In5 0.00112 -0.00101 -0.00648
In6 0.00010 0.00286 0.00371
In7 -0.00022 -0.00150 -0.00545
In8 -0.00078 0.00195 -0.00386
In9 -0.00005 -0.00039 0.00149
In10 -0.00001 -0.00014 0.00146
In11 0.00029 0.00100 -0.00062
In12 0.00020 -0.00839 0.00427
In13 -0.00002 0.00367 -0.01237
In14 -0.00004 -0.00224 0.00224
In15 -0.00043 0.00083 0.00145
In16 0.00013 0.00165 0.00379

Ni12 moved by 0.00002 -0.01500 0.00033
Si1 0.00017 0.00386 0.00377
Si2 -0.00014 -0.00282 -0.00276
Si3 -0.00017 0.00117 -0.00102
Si4 0.00016 -0.00076 0.00175
Si5 -0.00013 0.00092 0.00284
Si6 0.00025 -0.00001 -0.00107
Si7 -0.00026 0.00349 -0.00200
Si8 -0.00031 -0.00426 -0.00489
Si9 0.00022 0.00084 -0.00247
Si10 0.00035 -0.02790 0.02557
Si11 0.00050 -0.09619 0.01089
Si12 -0.00040 0.00065 -0.00386
Si13 0.00013 0.00140 0.00157
Si14 0.00008 0.00447 0.00690
Si15 -0.00024 -0.00022 0.00325
Si16 0.00008 -0.00079 0.00171
Si17 -0.00022 -0.00047 0.00075
Si18 0.00016 -0.00004 0.00107
Si19 -0.00158 -0.00350 -0.00449
Si20 0.00003 -0.00219 -0.00031
Si21 0.00000 0.00120 -0.00058
Si22 0.00298 -0.00009 0.00003
Si23 -0.00031 -0.00064 -0.00347
Si24 -0.00029 0.00097 -0.00492
Ni1 0.00021 -0.00208 0.00003
Ni2 0.00025 0.00184 -0.00072
Ni3 -0.00031 -0.00045 -0.00029
Ni4 0.00024 -0.00044 0.00008
Ni5 -0.00022 -0.00121 -0.00059
Ni6 -0.00001 0.00108 -0.00009
Ni7 -0.00001 -0.04347 -0.01604
Ni8 -0.00054 0.00185 -0.00161
Ni9 -0.00002 -0.00035 0.00029
Ni10 -0.00033 -0.00165 -0.00043
Ni11 0.00052 0.00025 0.00103
Ni12 -0.00022 0.16551 -0.01342
Ni13 -0.00016 -0.00117 0.00012
Ni14 0.00046 -0.00104 -0.00112
Ni15 -0.00013 0.00044 -0.00125
Ni16 0.00034 -0.00033 -0.00101
Ni17 -0.00004 -0.00052 -0.00183
Ni18 0.00019 0.00109 -0.00041
Ni19 0.00166 -0.00060 0.00146
Ni20 -0.00042 0.00063 -0.00180
Ni21 -0.00167 -0.00043 0.00079
Ni22 -0.00109 0.00182 0.00015
Ni23 -0.00022 -0.00090 -0.00262
Ni24 -0.00025 0.00126 0.00163
In1 0.00000 0.00058 0.00018
In2 -0.00011 -0.00093 0.00153
In3 0.00041 -0.00053 0.00573
In4 -0.00012 -0.00160 -0.00080
In5 0.00111 -0.00105 -0.00655
In6 0.00004 0.00264 0.00097
In7 0.00012 0.00129 0.01249
In8 -0.00078 0.00197 -0.00390
In9 -0.00007 -0.00042 0.00160
In10 0.00000 -0.00013 0.00150
In11 0.00030 0.00094 -0.00061
In12 0.00015 -0.00676 0.00251
In13 -0.00001 0.00357 -0.01207
In14 -0.00003 -0.00220 0.00228
In15 -0.00043 0.00084 0.00142
In16 0.00014 0.00155 0.00310

Ni12 moved by -0.00049 -0.00092 0.01496
Si1 0.00016 0.00371 0.00387
Si2 -0.00016 -0.00276 -0.00176
Si3 -0.00019 0.00088 -0.00202
Si4 0.00015 -0.00060 0.00166
Si5 -0.00012 0.00059 0.00269
Si6 0.00022 0.00030 -0.00197
Si7 -0.00021 0.00124 0.00543
Si8 -0.00031 -0.00410 -0.00485
Si9 0.00022 0.00076 -0.00247
Si10 -0.00369 -0.02878 0.03108
Si11 0.00038 -0.00137 0.00386
Si12 -0.00041 0.00069 -0.00382
Si13 0.00013 0.00150 0.00156
Si14 0.00011 0.00445 0.00688
Si15 -0.00026 -0.00024 0.00333
Si16 0.00008 -0.00070 0.00195
Si17 -0.00023 -0.00033 0.00091
Si18 0.00017 0.00007 0.00108
Si19 -0.00158 -0.00349 -0.00459
Si20 0.00000 -0.00236 -0.00072
Si21 0.00003 0.00103 -0.00002
Si22 0.00299 -0.00011 0.00002
Si23 -0.00027 -0.00061 -0.00342
Si24 -0.00031 0.00104 -0.00540
Ni1 0.00024 -0.00213 0.00043
Ni2 0.00024 0.00088 0.00016
Ni3 -0.00031 -0.00033 -0.00034
Ni4 0.00025 -0.00050 0.00010
Ni5 -0.00015 -0.00094 0.00082
Ni6 -0.00001 0.00112 0.00010
Ni7 -0.00264 0.01424 -0.00136
Ni8 -0.00055 0.00177 -0.00181
Ni9 0.00000 0.00133 0.00810
Ni10 -0.00022 -0.00036 0.00459
Ni11 0.00051 0.00028 0.00110
Ni12 0.00694 0.02424 -0.06093
Ni13 -0.00015 -0.00128 -0.00007
Ni14 0.00041 -0.00106 -0.00114
Ni15 -0.00013 0.00061 -0.00108
Ni16 0.00036 -0.00032 -0.00066
Ni17 -0.00004 -0.00052 -0.00183
Ni18 0.00017 0.00094 -0.00051
Ni19 0.00166 -0.00064 0.00150
Ni20 -0.00043 0.00049 -0.00073
Ni21 -0.00169 -0.00047 0.00082
Ni22 -0.00110 0.00184 0.00015
Ni23 -0.00022 -0.00049 -0.00347
Ni24 -0.00024 0.00130 0.00163
In1 0.00000 0.00040 0.00003
In2 -0.00012 -0.00102 0.00128
In3 0.00041 -0.00048 0.00576
In4 -0.00012 -0.00163 -0.00081
In5 0.00111 -0.00100 -0.00650
In6 0.00012 -0.00328 0.00317
In7 -0.00049 -0.00479 0.02173
In8 -0.00076 0.00194 -0.00385
In9 -0.00004 -0.00037 0.00162
In10 -0.00001 -0.00018 0.00153
In11 0.00030 0.00100 -0.00064
In12 0.00016 -0.00482 0.00192
In13 -0.00004 0.00378 -0.01282
In14 -0.00004 -0.00223 0.00227
In15 -0.00044 0.00081 0.00145
In16 0.00015 0.00106 0.00505

Ni12 moved by 0.00049 0.00092 -0.01496
Si1 0.00017 0.00385 0.00396
Si2 -0.00011 -0.00174 -0.00324
Si3 -0.00015 0.00107 -0.00087
Si4 0.00017 -0.00078 0.00199
Si5 -0.00012 0.00116 0.00302
Si6 0.00027 -0.00004 -0.00022
Si7 -0.00020 0.00562 -0.00402
Si8 -0.00032 -0.00427 -0.00502
Si9 0.00021 0.00089 -0.00253
Si10 0.00328 0.02574 -0.02442
Si11 0.00021 -0.00128 0.00336
Si12 -0.00040 0.00061 -0.00387
Si13 0.00013 0.00150 0.00164
Si14 0.00008 0.00447 0.00685
Si15 -0.00024 -0.00019 0.00320
Si16 0.00008 -0.00086 0.00151
Si17 -0.00022 -0.00059 0.00075
Si18 0.00015 -0.00012 0.00101
Si19 -0.00158 -0.00349 -0.00445
Si20 0.00004 -0.00237 0.00012
Si21 -0.00001 0.00157 -0.00132
Si22 0.00297 -0.00009 0.00002
Si23 -0.00031 -0.00066 -0.00349
Si24 -0.00028 0.00085 -0.00449
Ni1 0.00018 -0.00207 -0.00062
Ni2 0.00025 0.00259 -0.00181
Ni3 -0.00031 -0.00058 -0.00028
Ni4 0.00023 -0.00037 -0.00005
Ni5 -0.00026 -0.00129 -0.00216
Ni6 0.00000 0.00112 -0.00031
Ni7 0.00323 -0.01681 0.00635
Ni8 -0.00052 0.00189 -0.00150
Ni9 -0.00003 -0.00261 -0.00754
Ni10 -0.00040 0.00156 -0.00335
Ni11 0.00051 0.00026 0.00095
Ni12 -0.00649 -0.02110 0.06321
Ni13 -0.00018 -0.00119 0.00050
Ni14 0.00048 -0.00100 -0.00101
Ni15 -0.00012 0.00044 -0.00119
Ni16 0.00034 -0.00051 -0.00149
Ni17 -0.00003 -0.00052 -0.00181
Ni18 0.00019 0.00113 -0.00044
Ni19 0.00167 -0.00062 0.00144
Ni20 -0.00041 0.00066 -0.00287
Ni21 -0.00169 -0.00043 0.00083
Ni22 -0.00108 0.00185 0.00017
Ni23 -0.00019 -0.00118 -0.00113
Ni24 -0.00024 0.00128 0.00167
In1 0.00000 0.00072 0.00002
In2 -0.00013 -0.00085 0.00127
In3 0.00041 -0.00055 0.00572
In4 -0.00012 -0.00163 -0.00076
In5 0.00112 -0.00106 -0.00653
In6 0.00000 0.00869 0.00136
In7 0.00050 0.00503 -0.01532
In8 -0.00079 0.00198 -0.00392
In9 -0.00008 -0.00045 0.00147
In10 -0.00001 -0.00009 0.00143
In11 0.00030 0.00095 -0.00058
In12 0.00018 -0.01027 0.00490
In13 0.00001 0.00346 -0.01160
In14 -0.00002 -0.00221 0.00225
In15 -0.00042 0.00086 0.00142
In16 0.00011 0.00212 0.00183

Ni13 moved by 0.01500 0.00001 -0.00028
Si1 0.00016 0.00378 0.00390
Si2 -0.00013 -0.00222 -0.00253
Si3 -0.00018 0.00098 -0.00144
Si4 0.00017 -0.00069 0.00182
Si5 -0.00012 0.00088 0.00286
Si6 0.00026 0.00013 -0.00107
Si7 -0.00023 0.00302 0.00012
Si8 -0.00031 -0.00418 -0.00493
Si9 0.00021 0.00081 -0.00250
Si10 -0.00003 -0.00100 0.00320
Si11 0.00028 -0.00141 0.00341
Si12 -0.00040 0.00064 -0.00386
Si13 0.03691 0.00139 0.00238
Si14 0.00022 0.00453 0.00695
Si15 -0.00026 -0.00023 0.00330
Si16 -0.00646 -0.00098 0.00186
Si17 0.08262 0.00125 -0.00237
Si18 0.00109 -0.00004 0.00095
Si19 -0.00159 -0.00355 -0.00449
Si20 0.00093 -0.00234 -0.00035
Si21 0.00178 0.00129 -0.00072
Si22 0.00299 -0.00008 0.00007
Si23 -0.00030 -0.00069 -0.00347
Si24 -0.00023 0.00094 -0.00493
Ni1 0.00021 -0.00210 -0.00010
Ni2 0.00025 0.00172 -0.00085
Ni3 -0.00032 -0.00046 -0.00032
Ni4 0.00024 -0.00042 0.00004
Ni5 -0.00022 -0.00111 -0.00070
Ni6 0.00000 0.00112 -0.00009
Ni7 0.00036 -0.00125 0.00260
Ni8 -0.00051 0.00182 -0.00166
Ni9 -0.00002 -0.00065 0.00029
Ni10 -0.00030 0.00067 0.00057
Ni11 0.00050 0.00028 0.00103
Ni12 0.00005 0.00163 0.00154
Ni13 -0.13810 -0.00129 0.00408
Ni14 0.00017 -0.00104 -0.00113
Ni15 -0.01020 0.00055 -0.00105
Ni16 -0.01360 -0.00057 -0.00112
Ni17 0.00014 -0.00053 -0.00180
Ni18 0.05078 -0.00018 -0.00214
Ni19 0.00165 -0.00062 0.00147
Ni20 -0.00106 0.00056 -0.00176
Ni21 -0.00162 -0.00042 0.00071
Ni22 -0.00096 0.00183 0.00009
Ni23 0.00033 -0.00082 -0.00231
Ni24 -0.00024 0.00128 0.00175
In1 0.00000 0.00056 0.00003
In2 -0.00012 -0.00094 0.00127
In3 0.00042 -0.00052 0.00572
In4 -0.00012 -0.00161 -0.00078
In5 0.00111 -0.00103 -0.00652
In6 0.00005 0.00275 0.00239
In7 -0.00004 -0.00009 0.00357
In8 -0.00077 0.00196 -0.00389
In9 0.00014 -0.00036 0.00157
In10 -0.00583 -0.00014 0.00164
In11 0.00031 0.00094 -0.00062
In12 0.00019 -0.00761 0.00338
In13 0.00005 0.00364 -0.01222
In14 -0.00004 -0.00222 0.00229
In15 -0.00043 0.00085 0.00139
In16 0.00018 0.00160 0.00345

Ni13 moved by -0.01500 -0.00001 0.00028
Si1 0.00017 0.00378 0.00392
Si2 -0.00015 -0.00219 -0.00253
Si3 -0.00016 0.00098 -0.00143
Si4 0.00016 -0.00069 0.00184
Si5 -0.00012 0.00087 0.00287
Si6 0.00022 0.00014 -0.00107
Si7 -0.00020 0.00299 0.00013
Si8 -0.00032 -0.00418 -0.00494
Si9 0.00022 0.00084 -0.00250
Si10 -0.00002 -0.00099 0.00323
Si11 0.00030 -0.00142 0.00341
Si12 -0.00040 0.00065 -0.00384
Si13 -0.03659 0.00146 0.00346
Si14 -0.00004 0.00438 0.00679
Si15 -0.00024 -0.00019 0.00322
Si16 0.00662 -0.00098 0.00155
Si17 -0.08312 0.00101 0.00103
Si18 -0.00077 -0.00001 0.00110
Si19 -0.00157 -0.00342 -0.00454
Si20 -0.00089 -0.00243 -0.00029
Si21 -0.00177 0.00131 -0.00067
Si22 0.00297 -0.00012 -0.00004
Si23 -0.00028 -0.00058 -0.00344
Si24 -0.00036 0.00092 -0.00493
Ni1 0.00021 -0.00209 -0.00009
Ni2 0.00024 0.00170 -0.00084
Ni3 -0.00030 -0.00046 -0.00029
Ni4 0.00024 -0.00045 0.00000
Ni5 -0.00019 -0.00112 -0.00070
Ni6 -0.00002 0.00112 -0.00014
Ni7 0.00036 -0.00123 0.00262
Ni8 -0.00056 0.00184 -0.00164
Ni9 -0.00001 -0.00065 0.00029
Ni10 -0.00032 0.00066 0.00055
Ni11 0.00052 0.00026 0.00101
Ni12 0.00007 0.00163 0.00151
Ni13 0.13780 -0.00113 -0.00104
Ni14 0.00072 -0.00100 -0.00105
Ni15 0.00994 0.00056 -0.00144
Ni16 0.01429 -0.00050 -0.00152
Ni17 -0.00021 -0.00050 -0.00184
Ni18 -0.05046 -0.00034 -0.00037
Ni19 0.00167 -0.00064 0.00146
Ni20 0.00022 0.00058 -0.00181
Ni21 -0.00176 -0.00049 0.00095
Ni22 -0.00121 0.00186 0.00023
Ni23 -0.00074 -0.00081 -0.00229
Ni24 -0.00024 0.00130 0.00155
In1 0.00000 0.00056 0.00002
In2 -0.00013 -0.00094 0.00127
In3 0.00039 -0.00051 0.00575
In4 -0.00012 -0.00166 -0.00080
In5 0.00112 -0.00103 -0.00650
In6 0.00008 0.00275 0.00238
In7 -0.00006 -0.00010 0.00358
In8 -0.00078 0.00197 -0.00387
In9 -0.00027 -0.00047 0.00150
In10 0.00582 -0.00004 0.00146
In11 0.00029 0.00100 -0.00060
In12 0.00015 -0.00759 0.00339
In13 -0.00007 0.00361 -0.01220
In14 -0.00002 -0.00221 0.00223
In15 -0.00043 0.00081 0.00148
In16 0.00009 0.00160 0.00344

Ni13 moved by -0.00002 0.01500 -0.00033
Si1 0.00016 0.00379 0.00390
Si2 -0.00014 -0.00226 -0.00258
Si3 -0.00017 0.00101 -0.00140
Si4 0.00016 -0.00070 0.00181
Si5 -0.00012 0.00085 0.00287
Si6 0.00025 0.00007 -0.00106
Si7 -0.00021 0.00308 0.00011
Si8 -0.00032 -0.00416 -0.00492
Si9 0.00021 0.00082 -0.00247
Si10 -0.00003 -0.00101 0.00322
Si11 0.00029 -0.00135 0.00346
Si12 -0.00041 0.00064 -0.00382
Si13 -0.00001 0.00294 -0.00349
Si14 0.00012 0.00435 0.00683
Si15 -0.00025 0.00001 0.00385
Si16 -0.00002 0.08456 -0.00052
Si17 -0.00063 0.02993 -0.01939
Si18 0.00017 0.00072 0.00101
Si19 -0.00156 -0.00341 -0.00452
Si20 0.00003 -0.00256 0.00065
Si21 0.00001 0.00286 -0.00092
Si22 0.00299 -0.00012 0.00003
Si23 -0.00032 -0.00066 -0.00347
Si24 -0.00027 0.00058 -0.00327
Ni1 0.00022 -0.00210 -0.00012
Ni2 0.00024 0.00176 -0.00077
Ni3 -0.00031 -0.00048 -0.00030
Ni4 0.00025 -0.00041 0.00000
Ni5 -0.00021 -0.00111 -0.00070
Ni6 -0.00001 0.00112 -0.00007
Ni7 0.00036 -0.00128 0.00243
Ni8 -0.00054 0.00183 -0.00167
Ni9 -0.00002 -0.00068 0.00031
Ni10 -0.00031 0.00070 0.00057
Ni11 0.00051 0.00028 0.00097
Ni12 0.00005 0.00156 0.00148
Ni13 -0.00038 -0.17077 -0.01615
Ni14 0.00046 -0.00058 -0.00135
Ni15 -0.00036 0.00629 -0.01373
Ni16 0.00086 0.00606 0.02687
Ni17 -0.00008 -0.00055 -0.00249
Ni18 0.00054 0.03904 0.01824
Ni19 0.00167 -0.00068 0.00151
Ni20 -0.00041 -0.00086 -0.00195
Ni21 -0.00167 -0.00038 0.00081
Ni22 -0.00113 0.00184 -0.00009
Ni23 -0.00022 -0.00088 -0.00321
Ni24 -0.00025 0.00136 0.00165
In1 -0.00001 0.00055 -0.00001
In2 -0.00011 -0.00091 0.00125
In3 0.00041 -0.00048 0.00576
In4 -0.00011 -0.00166 -0.00074
In5 0.00111 -0.00104 -0.00655
In6 0.00006 0.00281 0.00251
In7 -0.00004 -0.00003 0.00360
In8 -0.00077 0.00197 -0.00390
In9 -0.00004 -0.00062 0.00240
In10 0.00018 0.00132 0.01018
In11 0.00030 0.00096 -0.00059
In12 0.00018 -0.00769 0.00343
In13 -0.00002 0.00365 -0.01229
In14 -0.00005 -0.00223 0.00222
In15 -0.00042 0.00086 0.00146
In16 0.00013 0.00147 0.00310

Ni13 moved by 0.00002 -0.01500 0.00033
Si1 0.00017 0.00377 0.00393
Si2 -0.00014 -0.00216 -0.00248
Si3 -0.00016 0.00095 -0.00147
Si4 0.00016 -0.00068 0.00185
Si5 -0.00012 0.00090 0.00286
Si6 0.00023 0.00020 -0.00108
Si7 -0.00022 0.00293 0.00014
Si8 -0.00031 -0.00419 -0.00494
Si9 0.00022 0.00083 -0.00252
Si10 -0.00002 -0.00098 0.00322
Si11 0.00029 -0.00148 0.00336
Si12 -0.00040 0.00066 -0.00388
Si13 0.00026 0.00002 0.00640
Si14 0.00006 0.00457 0.00689
Si15 -0.00024 -0.00043 0.00270
Si16 0.00019 -0.08485 0.00461
Si17 0.00017 -0.03078 0.02049
Si18 0.00015 -0.00080 0.00107
Si19 -0.00160 -0.00356 -0.00452
Si20 0.00001 -0.00221 -0.00118
Si21 0.00001 -0.00025 -0.00045
Si22 0.00297 -0.00008 0.00001
Si23 -0.00027 -0.00060 -0.00344
Si24 -0.00032 0.00127 -0.00661
Ni1 0.00020 -0.00209 -0.00007
Ni2 0.00024 0.00166 -0.00092
Ni3 -0.00031 -0.00043 -0.00031
Ni4 0.00024 -0.00046 0.00003
Ni5 -0.00020 -0.00112 -0.00069
Ni6 0.00000 0.00112 -0.00016
Ni7 0.00036 -0.00120 0.00279
Ni8 -0.00053 0.00183 -0.00163
Ni9 -0.00001 -0.00062 0.00028
Ni10 -0.00031 0.00064 0.00056
Ni11 0.00051 0.00025 0.00106
Ni12 0.00006 0.00170 0.00156
Ni13 0.00005 0.16735 0.01682
Ni14 0.00043 -0.00148 -0.00083
Ni15 0.00012 -0.00545 0.01202
Ni16 -0.00016 -0.00701 -0.02862
Ni17 0.00000 -0.00051 -0.00119
Ni18 -0.00021 -0.03712 -0.02027
Ni19 0.00166 -0.00058 0.00143
Ni20 -0.00043 0.00203 -0.00168
Ni21 -0.00172 -0.00054 0.00085
Ni22 -0.00104 0.00185 0.00041
Ni23 -0.00018 -0.00075 -0.00133
Ni24 -0.00023 0.00122 0.00165
In1 0.00001 0.00057 0.00007
In2 -0.00013 -0.00096 0.00128
In3 0.00041 -0.00054 0.00571
In4 -0.00013 -0.00161 -0.00084
In5 0.00112 -0.00102 -0.00648
In6 0.00007 0.00270 0.00225
In7 -0.00005 -0.00015 0.00354
In8 -0.00079 0.00195 -0.00387
In9 -0.00008 -0.00022 0.00061
In10 -0.00019 -0.00142 -0.00705
In11 0.00030 0.00098 -0.00063
In12 0.00016 -0.00751 0.00334
In13 -0.00001 0.00358 -0.01216
In14 -0.00001 -0.00221 0.00231
In15 -0.00043 0.00080 0.00141
In16 0.00013 0.00173 0.00379

Ni13 moved by -0.00049 -0.00092 0.01496
Si1 0.00015 0.00382 0.00388
Si2 -0.00014 -0.00228 -0.00260
Si3 -0.00017 0.00103 -0.00151
Si4 0.00018 -0.00075 0.00176
Si5 -0.00012 0.00089 0.00288
Si6 0.00023 0.00009 -0.00106
Si7 -0.00022 0.00308 -0.00003
Si8 -0.00033 -0.00421 -0.00488
Si9 0.00020 0.00083 -0.00250
Si10 -0.00002 -0.00108 0.00342
Si11 0.00030 -0.00126 0.00344
Si12 -0.00042 0.00064 -0.00394
Si13 -0.00119 0.00307 0.02789
Si14 -0.00010 0.00494 0.00570
Si15 -0.00036 -0.00061 0.00223
Si16 0.00056 -0.00842 0.00920
Si17 -0.00405 -0.02703 0.02257
Si18 0.00012 -0.00038 -0.00132
Si19 -0.00154 -0.00355 -0.00467
Si20 0.00001 -0.00303 0.00186
Si21 -0.00001 0.00144 0.00160
Si22 0.00309 -0.00041 -0.00014
Si23 -0.00014 -0.00034 -0.00333
Si24 -0.00030 0.00148 -0.00358
Ni1 0.00020 -0.00214 -0.00012
Ni2 0.00024 0.00179 -0.00077
Ni3 -0.00029 -0.00047 -0.00040
Ni4 0.00023 -0.00037 0.00009
Ni5 -0.00019 -0.00112 -0.00069
Ni6 -0.00001 0.00113 -0.00001
Ni7 0.00036 -0.00131 0.00235
Ni8 -0.00053 0.00183 -0.00165
Ni9 -0.00001 -0.00078 0.00039
Ni10 -0.00032 0.00081 0.00064
Ni11 0.00050 0.00027 0.00108
Ni12 0.00005 0.00171 0.00123
Ni13 0.00384 -0.01104 -0.15648
Ni14 0.00057 -0.00116 0.00258
Ni15 0.00082 -0.00792 0.02136
Ni16 0.00197 0.02369 0.04706
Ni17 -0.00001 -0.00132 -0.00282
Ni18 -0.00258 0.02006 -0.00842
Ni19 0.00172 -0.00061 0.00126
Ni20 -0.00054 0.00084 -0.00968
Ni21 -0.00174 -0.00046 0.00100
Ni22 -0.00115 0.00185 0.00086
Ni23 -0.00020 -0.00093 -0.00120
Ni24 -0.00019 0.00118 0.00141
In1 0.00001 0.00050 -0.00001
In2 -0.00013 -0.00089 0.00125
In3 0.00043 -0.00053 0.00578
In4 -0.00009 -0.00157 -0.00082
In5 0.00114 -0.00109 -0.00652
In6 0.00007 0.00292 0.00253
In7 -0.00005 -0.00009 0.00361
In8 -0.00079 0.00192 -0.00376
In9 -0.00002 0.00209 0.00406
In10 0.00089 0.00622 0.04013
In11 0.00026 0.00098 -0.00068
In12 0.00019 -0.00727 0.00384
In13 -0.00002 0.00282 -0.01236
In14 -0.00007 -0.00222 0.00221
In15 -0.00040 0.00076 0.00150
In16 0.00013 0.00195 0.00327

Ni13 moved by 0.00049 0.00092 -0.01496
Si1 0.00018 0.00375 0.00394
Si2 -0.00014 -0.00214 -0.00246
Si3 -0.00017 0.00093 -0.00136
Si4 0.00015 -0.00062 0.00190
Si5 -0.00012 0.00086 0.00285
Si6 0.00025 0.00018 -0.00108
Si7 -0.00022 0.00293 0.00027
Si8 -0.00030 -0.00415 -0.00498
Si9 0.00023 0.00082 -0.00250
Si10 -0.00003 -0.00091 0.00303
Si11 0.00028 -0.00157 0.00339
Si12 -0.00039 0.00066 -0.00375
Si13 0.00121 -0.00027 -0.02354
Si14 0.00028 0.00397 0.00804
Si15 -0.00013 0.00020 0.00427
Si16 -0.00041 0.00666 -0.00601
Si17 0.00394 0.02684 -0.02118
Si18 0.00022 0.00028 0.00342
Si19 -0.00161 -0.00340 -0.00435
Si20 0.00002 -0.00177 -0.00233
Si21 0.00003 0.00118 -0.00282
Si22 0.00287 0.00020 0.00017
Si23 -0.00045 -0.00092 -0.00358
Si24 -0.00029 0.00041 -0.00631
Ni1 0.00021 -0.00206 -0.00007
Ni2 0.00025 0.00163 -0.00091
Ni3 -0.00033 -0.00045 -0.00021
Ni4 0.00026 -0.00049 -0.00005
Ni5 -0.00023 -0.00111 -0.00070
Ni6 -0.00001 0.00111 -0.00021
Ni7 0.00036 -0.00117 0.00285
Ni8 -0.00054 0.00183 -0.00165
Ni9 -0.00002 -0.00052 0.00020
Ni10 -0.00030 0.00053 0.00048
Ni11 0.00052 0.00027 0.00097
Ni12 0.00006 0.00154 0.00179
Ni13 -0.00448 0.00819 0.15534
Ni14 0.00033 -0.00088 -0.00484
Ni15 -0.00100 0.00787 -0.02200
Ni16 -0.00119 -0.02304 -0.04685
Ni17 -0.00006 0.00031 -0.00074
Ni18 0.00306 -0.01790 0.00769
Ni19 0.00160 -0.00064 0.00166
Ni20 -0.00031 0.00036 0.00581
Ni21 -0.00165 -0.00046 0.00066
Ni22 -0.00101 0.00184 -0.00057
Ni23 -0.00021 -0.00062 -0.00339
Ni24 -0.00029 0.00138 0.00190
In1 -0.00001 0.00062 0.00006
In2 -0.00012 -0.00098 0.00129
In3 0.00038 -0.00051 0.00569
In4 -0.00015 -0.00170 -0.00076
In5 0.00109 -0.00097 -0.00650
In6 0.00006 0.00260 0.00223
In7 -0.00004 -0.00009 0.00354
In8 -0.00076 0.00201 -0.00400
In9 -0.00010 -0.00281 -0.00118
In10 -0.00098 -0.00714 -0.04015
In11 0.00033 0.00097 -0.00054
In12 0.00016 -0.00793 0.00296
In13 -0.00001 0.00441 -0.01208
In14 0.00001 -0.00222 0.00230
In15 -0.00045 0.00090 0.00138
In16 0.00013 0.00123 0.00359

Ni14 moved by 0.01500 0.00001 -0.00028
Si1 0.00019 0.00377 0.00398
Si2 -0.00014 -0.00221 -0.00254
Si3 -0.00017 0.00099 -0.00142
Si4 0.00014 -0.00069 0.00183
Si5 -0.00010 0.00088 0.00289
Si6 0.00024 0.00015 -0.00111
Si7 -0.00023 0.00300 0.00014
Si8 -0.00031 -0.00417 -0.00496
Si9 0.00022 0.00083 -0.00249
Si10 -0.00002 -0.00099 0.00324
Si11 0.00030 -0.00141 0.00344
Si12 -0.00043 0.00066 -0.00392
Si13 0.00019 0.00152 0.00161
Si14 0.04298 0.00534 0.00197
Si15 -0.00636 0.00010 0.00373
Si16 0.00005 -0.00076 0.00167
Si17 0.00100 -0.00062 0.00081
Si18 0.08417 -0.00148 0.00008
Si19 -0.00096 -0.00353 -0.00513
Si20 0.00004 -0.00234 -0.00025
Si21 0.00000 0.00128 -0.00064
Si22 0.00365 -0.00035 -0.00183
Si23 -0.00007 -0.00048 -0.00355
Si24 -0.00030 0.00093 -0.00493
Ni1 0.00021 -0.00212 -0.00011
Ni2 0.00025 0.00171 -0.00081
Ni3 -0.00030 -0.00042 -0.00032
Ni4 0.00022 -0.00048 0.00002
Ni5 -0.00020 -0.00112 -0.00071
Ni6 -0.00003 0.00110 -0.00012
Ni7 0.00037 -0.00123 0.00258
Ni8 -0.00054 0.00184 -0.00153
Ni9 -0.00002 -0.00064 0.00031
Ni10 -0.00032 0.00065 0.00055
Ni11 0.00051 0.00024 0.00099
Ni12 0.00004 0.00161 0.00149
Ni13 -0.00044 -0.00122 0.00026
Ni14 -0.14752 -0.00102 0.00373
Ni15 -0.00004 0.00050 -0.00120
Ni16 0.00048 -0.00037 -0.00110
Ni17 0.05210 -0.00059 -0.00299
Ni18 0.00038 0.00104 -0.00043
Ni19 0.00157 0.00001 0.00285
Ni20 -0.00045 0.00054 -0.00193
Ni21 -0.01024 -0.00107 0.00099
Ni22 -0.01433 0.00302 0.00104
Ni23 -0.00017 -0.00081 -0.00228
Ni24 -0.00017 0.00072 0.00295
In1 -0.00001 0.00056 0.00000
In2 -0.00013 -0.00094 0.00130
In3 0.00040 -0.00055 0.00586
In4 -0.00010 -0.00158 -0.00082
In5 0.00115 -0.00106 -0.00648
In6 0.00008 0.00276 0.00240
In7 -0.00006 -0.00009 0.00359
In8 -0.00076 0.00190 -0.00377
In9 -0.00635 -0.00034 0.00195
In10 0.00030 -0.00010 0.00156
In11 0.00030 0.00099 -0.00073
In12 0.00016 -0.00759 0.00339
In13 -0.00001 0.00363 -0.01224
In14 -0.00008 -0.00222 0.00237
In15 -0.00046 0.00071 0.00136
In16 0.00013 0.00160 0.00341

Ni14 moved by -0.01500 -0.00001 0.00028
Si1 0.00014 0.00379 0.00385
Si2 -0.00014 -0.00221 -0.00251
Si3 -0.00017 0.00097 -0.00145
Si4 0.00019 -0.00068 0.00183
Si5 -0.00015 0.00087 0.00284
Si6 0.00024 0.00012 -0.00104
Si7 -0.00021 0.00301 0.00010
Si8 -0.00032 -0.00419 -0.00490
Si9 0.00021 0.00083 -0.00251
Si10 -0.00003 -0.00101 0.00319
Si11 0.00028 -0.00142 0.00337
Si12 -0.00038 0.00064 -0.00377
Si13 0.00007 0.00149 0.00157
Si14 -0.04291 0.00382 0.00873
Si15 0.00588 -0.00012 0.00285
Si16 0.00010 -0.00080 0.00179
Si17 -0.00145 -0.00032 0.00091
Si18 -0.08388 -0.00182 0.00501
Si19 -0.00218 -0.00339 -0.00388
Si20 0.00000 -0.00240 -0.00037
Si21 0.00002 0.00132 -0.00072
Si22 0.00231 0.00014 0.00192
Si23 -0.00051 -0.00076 -0.00335
Si24 -0.00029 0.00093 -0.00493
Ni1 0.00020 -0.00208 -0.00008
Ni2 0.00023 0.00171 -0.00088
Ni3 -0.00032 -0.00049 -0.00029
Ni4 0.00026 -0.00039 0.00002
Ni5 -0.00021 -0.00112 -0.00069
Ni6 0.00001 0.00114 -0.00010
Ni7 0.00035 -0.00125 0.00264
Ni8 -0.00052 0.00182 -0.00177
Ni9 -0.00001 -0.00066 0.00027
Ni10 -0.00030 0.00069 0.00059
Ni11 0.00051 0.00029 0.00105
Ni12 0.00008 0.00164 0.00156
Ni13 0.00011 -0.00126 0.00018
Ni14 0.14853 -0.00120 -0.00809
Ni15 -0.00021 0.00054 -0.00105
Ni16 0.00021 -0.00046 -0.00104
Ni17 -0.05214 0.00219 0.00090
Ni18 -0.00003 0.00102 -0.00053
Ni19 0.00173 -0.00125 0.00005
Ni20 -0.00039 0.00061 -0.00165
Ni21 0.00684 0.00008 0.00091
Ni22 0.01222 0.00093 -0.00027
Ni23 -0.00024 -0.00084 -0.00231
Ni24 -0.00032 0.00183 0.00033
In1 0.00000 0.00056 0.00006
In2 -0.00012 -0.00093 0.00124
In3 0.00043 -0.00049 0.00560
In4 -0.00014 -0.00169 -0.00077
In5 0.00109 -0.00100 -0.00654
In6 0.00006 0.00274 0.00237
In7 -0.00003 -0.00009 0.00356
In8 -0.00080 0.00202 -0.00400
In9 0.00620 -0.00056 0.00096
In10 -0.00031 -0.00014 0.00141
In11 0.00030 0.00096 -0.00049
In12 0.00018 -0.00760 0.00338
In13 -0.00002 0.00361 -0.01221
In14 0.00001 -0.00221 0.00215
In15 -0.00039 0.00095 0.00152
In16 0.00013 0.00160 0.00348

Ni14 moved by -0.00002 0.01500 -0.00033
Si1 0.00016 0.00380 0.00393
Si2 -0.00013 -0.00220 -0.00249
Si3 -0.00017 0.00099 -0.00144
Si4 0.00017 -0.00072 0.00180
Si5 -0.00012 0.00089 0.00287
Si6 0.00023 0.00014 -0.00107
Si7 -0.00021 0.00298 0.00012
Si8 -0.00033 -0.00423 -0.00496
Si9 0.00022 0.00080 -0.00261
Si10 -0.00003 -0.00101 0.00326
Si11 0.00029 -0.00144 0.00336
Si12 -0.00042 0.00061 -0.00401
Si13 0.00013 0.00154 0.00158
Si14 0.00033 0.00493 0.00103
Si15 -0.00033 0.08246 0.00095
Si16 0.00008 -0.00059 0.00225
Si17 -0.00023 0.00044 0.00103
Si18 0.00057 0.03022 -0.01886
Si19 -0.00129 -0.00225 -0.00321
Si20 0.00000 -0.00245 -0.00033
Si21 0.00002 0.00139 -0.00058
Si22 0.00279 0.00023 -0.00037
Si23 -0.00040 -0.00007 -0.00347
Si24 -0.00029 0.00086 -0.00486
Ni1 0.00020 -0.00215 -0.00014
Ni2 0.00023 0.00170 -0.00086
Ni3 -0.00032 -0.00045 -0.00034
Ni4 0.00025 -0.00038 0.00011
Ni5 -0.00020 -0.00112 -0.00065
Ni6 -0.00001 0.00116 -0.00008
Ni7 0.00035 -0.00120 0.00263
Ni8 -0.00054 0.00183 -0.00162
Ni9 -0.00001 -0.00063 0.00027
Ni10 -0.00031 0.00066 0.00058
Ni11 0.00052 0.00029 0.00132
Ni12 0.00007 0.00164 0.00149
Ni13 -0.00019 -0.00078 0.00002
Ni14 0.00035 -0.16799 -0.01907
Ni15 -0.00010 0.00057 -0.00101
Ni16 0.00036 -0.00042 -0.00135
Ni17 -0.00139 0.03918 0.01826
Ni18 0.00013 0.00091 -0.00129
Ni19 0.00275 -0.00060 -0.00015
Ni20 -0.00043 0.00059 -0.00188
Ni21 -0.00170 0.00394 -0.00915
Ni22 -0.00074 0.00682 0.02669
Ni23 -0.00021 -0.00080 -0.00234
Ni24 -0.00082 0.00159 0.00304
In1 0.00001 0.00054 0.00003
In2 -0.00013 -0.00092 0.00127
In3 0.00031 -0.00078 0.00585
In4 -0.00012 -0.00173 -0.00105
In5 0.00106 -0.00104 -0.00648
In6 0.00006 0.00274 0.00237
In7 -0.00004 -0.00008 0.00357
In8 -0.00076 0.00193 -0.00386
In9 0.00014 0.00069 0.00996
In10 -0.00001 -0.00039 0.00238
In11 0.00027 0.00104 -0.00066
In12 0.00017 -0.00758 0.00341
In13 -0.00001 0.00359 -0.01222
In14 0.00003 -0.00212 0.00218
In15 -0.00036 0.00086 0.00142
In16 0.00012 0.00160 0.00344

Ni14 moved by 0.00002 -0.01500 0.00033
Si1 0.00017 0.00376 0.00390
Si2 -0.00015 -0.00221 -0.00257
Si3 -0.00017 0.00097 -0.00142
Si4 0.00015 -0.00065 0.00186
Si5 -0.00012 0.00086 0.00286
Si6 0.00025 0.00012 -0.00107
Si7 -0.00022 0.00303 0.00013
Si8 -0.00030 -0.00413 -0.00490
Si9 0.00021 0.00085 -0.00238
Si10 -0.00002 -0.00099 0.00318
Si11 0.00029 -0.00140 0.00346
Si12 -0.00039 0.00068 -0.00368
Si13 0.00014 0.00146 0.00162
Si14 -0.00017 0.00401 0.01302
Si15 -0.00013 -0.08403 0.00482
Si16 0.00007 -0.00098 0.00119
Si17 -0.00022 -0.00134 0.00064
Si18 -0.00027 -0.03033 0.02153
Si19 -0.00189 -0.00470 -0.00591
Si20 0.00003 -0.00228 -0.00029
Si21 0.00000 0.00121 -0.00077
Si22 0.00318 -0.00042 0.00042
Si23 -0.00017 -0.00121 -0.00348
Si24 -0.00029 0.00100 -0.00500
Ni1 0.00022 -0.00205 -0.00005
Ni2 0.00025 0.00172 -0.00083
Ni3 -0.00030 -0.00046 -0.00026
Ni4 0.00024 -0.00049 -0.00008
Ni5 -0.00021 -0.00111 -0.00074
Ni6 -0.00001 0.00109 -0.00015
Ni7 0.00037 -0.00128 0.00259
Ni8 -0.00053 0.00183 -0.00168
Ni9 -0.00002 -0.00066 0.00031
Ni10 -0.00031 0.00068 0.00055
Ni11 0.00050 0.00025 0.00071
Ni12 0.00005 0.00162 0.00155
Ni13 -0.00014 -0.00169 0.00041
Ni14 0.00060 0.16667 0.01659
Ni15 -0.00015 0.00047 -0.00125
Ni16 0.00033 -0.00040 -0.00079
Ni17 0.00129 -0.04004 -0.02077
Ni18 0.00022 0.00117 0.00036
Ni19 0.00056 -0.00065 0.00309
Ni20 -0.00041 0.00055 -0.00171
Ni21 -0.00168 -0.00469 0.01032
Ni22 -0.00141 -0.00297 -0.02671
Ni23 -0.00020 -0.00085 -0.00225
Ni24 0.00034 0.00099 0.00026
In1 -0.00001 0.00058 0.00003
In2 -0.00012 -0.00095 0.00127
In3 0.00051 -0.00025 0.00562
In4 -0.00012 -0.00155 -0.00052
In5 0.00117 -0.00102 -0.00655
In6 0.00007 0.00277 0.00239
In7 -0.00005 -0.00010 0.00358
In8 -0.00080 0.00200 -0.00391
In9 -0.00027 -0.00164 -0.00703
In10 0.00000 0.00015 0.00065
In11 0.00033 0.00091 -0.00055
In12 0.00017 -0.00761 0.00336
In13 -0.00002 0.00365 -0.01223
In14 -0.00009 -0.00233 0.00233
In15 -0.00050 0.00082 0.00147
In16 0.00015 0.00160 0.00345

Ni14 moved by -0.00049 -0.00092 0.01496
Si1 0.00017 0.00379 0.00400
Si2 -0.00015 -0.00216 -0.00250
Si3 -0.00016 0.00095 -0.00147
Si4 0.00017 -0.00072 0.00180
Si5 -0.00012 0.00086 0.00271
Si6 0.00025 0.00013 -0.00105
Si7 -0.00022 0.00293 0.00014
Si8 -0.00031 -0.00412 -0.00470
Si9 0.00018 0.00078 -0.00271
Si10 -0.00003 -0.00097 0.00328
Si11 0.00029 -0.00141 0.00330
Si12 -0.00037 0.00051 -0.00355
Si13 0.00013 0.00212 0.00040
Si14 -0.00502 0.00469 0.03507
Si15 0.00024 -0.00770 0.01200
Si16 0.00006 -0.00131 0.00106
Si17 -0.00030 -0.00041 -0.00155
Si18 -0.00502 -0.02651 0.02239
Si19 -0.00159 -0.00294 -0.00167
Si20 0.00007 -0.00268 -0.00070
Si21 -0.00002 0.00123 -0.00123
Si22 0.00476 0.00078 0.00108
Si23 0.00152 -0.00115 -0.00306
Si24 -0.00030 0.00081 -0.00467
Ni1 0.00020 -0.00215 -0.00018
Ni2 0.00024 0.00168 -0.00082
Ni3 -0.00032 -0.00049 -0.00050
Ni4 0.00022 -0.00035 -0.00001
Ni5 -0.00021 -0.00111 -0.00076
Ni6 0.00000 0.00119 0.00000
Ni7 0.00037 -0.00124 0.00262
Ni8 -0.00048 0.00183 -0.00185
Ni9 -0.00002 -0.00063 0.00030
Ni10 -0.00030 0.00064 0.00057
Ni11 0.00044 0.00041 0.00116
Ni12 0.00007 0.00167 0.00147
Ni13 -0.00012 -0.00144 0.00397
Ni14 0.00833 -0.01195 -0.15783
Ni15 -0.00013 0.00037 -0.00107
Ni16 0.00034 -0.00016 -0.00030
Ni17 -0.00368 0.01827 -0.01099
Ni18 0.00016 -0.00016 -0.00174
Ni19 0.00109 -0.00078 0.00081
Ni20 -0.00045 0.00071 -0.00152
Ni21 -0.00170 -0.00348 0.01759
Ni22 0.00096 0.02170 0.04319
Ni23 -0.00018 -0.00088 -0.00194
Ni24 -0.00055 0.00172 0.00110
In1 -0.00001 0.00054 0.00006
In2 -0.00013 -0.00094 0.00124
In3 0.00095 -0.00033 0.00565
In4 -0.00006 -0.00184 -0.00068
In5 0.00118 -0.00104 -0.00661
In6 0.00007 0.00276 0.00241
In7 -0.00005 -0.00014 0.00358
In8 -0.00083 0.00204 -0.00419
In9 0.00130 0.00666 0.04602
In10 -0.00009 0.00228 0.00444
In11 0.00029 0.00099 -0.00080
In12 0.00016 -0.00760 0.00327
In13 0.00000 0.00370 -0.01212
In14 -0.00019 -0.00241 0.00202
In15 -0.00123 0.00096 0.00054
In16 0.00013 0.00150 0.00352

Ni14 moved by 0.00049 0.00092 -0.01496
Si1 0.00015 0.00376 0.00384
Si2 -0.00013 -0.00226 -0.00256
Si3 -0.00017 0.00100 -0.00140
Si4 0.00016 -0.00066 0.00186
Si5 -0.00012 0.00090 0.00301
Si6 0.00023 0.00014 -0.00110
Si7 -0.00021 0.00308 0.00010
Si8 -0.00033 -0.00424 -0.00516
Si9 0.00025 0.00087 -0.00229
Si10 -0.00002 -0.00102 0.00316
Si11 0.00029 -0.00142 0.00351
Si12 -0.00043 0.00079 -0.00414
Si13 0.00013 0.00089 0.00277
Si14 0.00553 0.00448 -0.02245
Si15 -0.00074 0.00738 -0.00534
Si16 0.00010 -0.00027 0.00242
Si17 -0.00015 -0.00048 0.00318
Si18 0.00496 0.02582 -0.02010
Si19 -0.00160 -0.00399 -0.00759
Si20 -0.00004 -0.00208 0.00007
Si21 0.00005 0.00137 -0.00013
Si22 0.00120 -0.00100 -0.00109
Si23 -0.00209 -0.00011 -0.00395
Si24 -0.00029 0.00105 -0.00519
Ni1 0.00021 -0.00205 -0.00002
Ni2 0.00024 0.00174 -0.00087
Ni3 -0.00030 -0.00042 -0.00011
Ni4 0.00026 -0.00053 0.00005
Ni5 -0.00020 -0.00113 -0.00064
Ni6 -0.00002 0.00105 -0.00022
Ni7 0.00035 -0.00125 0.00260
Ni8 -0.00059 0.00183 -0.00143
Ni9 -0.00001 -0.00067 0.00027
Ni10 -0.00032 0.00070 0.00056
Ni11 0.00059 0.00013 0.00088
Ni12 0.00005 0.00159 0.00158
Ni13 -0.00020 -0.00103 -0.00344
Ni14 -0.00725 0.01023 0.15721
Ni15 -0.00012 0.00068 -0.00116
Ni16 0.00036 -0.00065 -0.00180
Ni17 0.00351 -0.01944 0.00711
Ni18 0.00019 0.00221 0.00068
Ni19 0.00223 -0.00050 0.00205
Ni20 -0.00038 0.00044 -0.00206
Ni21 -0.00172 0.00347 -0.01731
Ni22 -0.00321 -0.01942 -0.04507
Ni23 -0.00023 -0.00077 -0.00264
Ni24 0.00007 0.00088 0.00218
In1 0.00001 0.00058 0.00000
In2 -0.00012 -0.00093 0.00131
In3 -0.00013 -0.00073 0.00583
In4 -0.00018 -0.00143 -0.00090
In5 0.00105 -0.00102 -0.00641
In6 0.00006 0.00275 0.00235
In7 -0.00004 -0.00003 0.00357
In8 -0.00072 0.00189 -0.00357
In9 -0.00132 -0.00679 -0.03977
In10 0.00007 -0.00265 -0.00126
In11 0.00030 0.00095 -0.00042
In12 0.00018 -0.00758 0.00350
In13 -0.00002 0.00352 -0.01234
In14 0.00012 -0.00204 0.00251
In15 0.00038 0.00072 0.00238
In16 0.00013 0.00171 0.00336

Ni15 moved by 0.01500 0.00001 -0.00028
Si1 0.00017 0.00377 0.00393
Si2 -0.00013 -0.00219 -0.00253
Si3 -0.00020 0.00097 -0.00143
Si4 0.00016 -0.00068 0.00183
Si5 -0.00012 0.00088 0.00287
Si6 0.00025 0.00013 -0.00108
Si7 -0.00022 0.00299 0.00012
Si8 -0.00032 -0.00417 -0.00493
Si9 0.00021 0.00082 -0.00250
Si10 -0.00002 -0.00100 0.00322
Si11 0.00031 -0.00141 0.00340
Si12 -0.00040 0.00066 -0.00386
Si13 0.08298 0.00358 -0.00123
Si14 0.00017 0.00445 0.00686
Si15 -0.00037 -0.00022 0.00327
Si16 0.00196 -0.00077 0.00183
Si17 -0.00248 -0.00048 0.00088
Si18 0.00034 -0.00003 0.00102
Si19 -0.00159 -0.00347 -0.00457
Si20 0.07994 -0.00411 -0.00068
Si21 0.00123 0.00124 -0.00094
Si22 0.00299 -0.00009 -0.00002
Si23 -0.00029 -0.00063 -0.00344
Si24 -0.00255 0.00093 -0.00485
Ni1 0.00020 -0.00210 -0.00010
Ni2 0.00026 0.00171 -0.00084
Ni3 -0.00030 -0.00046 -0.00031
Ni4 0.00023 -0.00044 0.00001
Ni5 -0.00021 -0.00112 -0.00069
Ni6 -0.00001 0.00112 -0.00011
Ni7 0.00039 -0.00124 0.00260
Ni8 -0.00054 0.00182 -0.00164
Ni9 0.00000 -0.00065 0.00028
Ni10 -0.00032 0.00067 0.00057
Ni11 0.00051 0.00027 0.00102
Ni12 0.00005 0.00163 0.00152
Ni13 -0.01023 -0.00124 0.00053
Ni14 0.00053 -0.00101 -0.00109
Ni15 -0.11527 0.00030 0.00124
Ni16 -0.03137 -0.00051 -0.00046
Ni17 0.00014 -0.00047 -0.00182
Ni18 0.00265 0.00100 -0.00054
Ni19 0.00168 -0.00064 0.00150
Ni20 -0.01082 0.00057 -0.00177
Ni21 -0.00178 -0.00045 0.00085
Ni22 -0.00109 0.00183 0.00017
Ni23 0.00212 -0.00079 -0.00233
Ni24 -0.00023 0.00128 0.00166
In1 0.00000 0.00056 0.00002
In2 -0.00013 -0.00094 0.00128
In3 0.00041 -0.00049 0.00574
In4 -0.00013 -0.00164 -0.00079
In5 0.00111 -0.00102 -0.00651
In6 0.00010 0.00274 0.00239
In7 0.00001 -0.00008 0.00357
In8 -0.00077 0.00196 -0.00387
In9 0.00008 -0.00038 0.00154
In10 0.00016 -0.00016 0.00151
In11 0.00029 0.00097 -0.00061
In12 -0.00003 -0.00760 0.00340
In13 0.00037 0.00361 -0.01224
In14 -0.00002 -0.00222 0.00228
In15 -0.00043 0.00080 0.00143
In16 0.00032 0.00161 0.00345

Ni15 moved by -0.01500 -0.00001 0.00028
Si1 0.00016 0.00379 0.00390
Si2 -0.00015 -0.00223 -0.00253
Si3 -0.00014 0.00098 -0.00144
Si4 0.00016 -0.00069 0.00183
Si5 -0.00012 0.00087 0.00286
Si6 0.00023 0.00013 -0.00107
Si7 -0.00021 0.00302 0.00012
Si8 -0.00031 -0.00419 -0.00493
Si9 0.00022 0.00083 -0.00249
Si10 -0.00004 -0.00100 0.00322
Si11 0.00027 -0.00141 0.00342
Si12 -0.00041 0.00064 -0.00384
Si13 -0.08275 0.00309 0.00208
Si14 0.00002 0.00446 0.00688
Si15 -0.00013 -0.00021 0.00326
Si16 -0.00180 -0.00070 0.00201
Si17 0.00203 -0.00047 0.00072
Si18 -0.00001 -0.00001 0.00105
Si19 -0.00158 -0.00350 -0.00447
Si20 -0.07986 -0.00422 0.00237
Si21 -0.00122 0.00127 -0.00080
Si22 0.00297 -0.00011 0.00005
Si23 -0.00029 -0.00064 -0.00348
Si24 0.00196 0.00097 -0.00494
Ni1 0.00021 -0.00210 -0.00008
Ni2 0.00022 0.00171 -0.00085
Ni3 -0.00032 -0.00046 -0.00030
Ni4 0.00025 -0.00043 0.00002
Ni5 -0.00021 -0.00112 -0.00070
Ni6 -0.00001 0.00112 -0.00011
Ni7 0.00033 -0.00124 0.00261
Ni8 -0.00053 0.00183 -0.00166
Ni9 -0.00003 -0.00065 0.00030
Ni10 -0.00030 0.00067 0.00056
Ni11 0.00051 0.00027 0.00102
Ni12 0.00006 0.00163 0.00153
Ni13 0.00991 -0.00124 0.00020
Ni14 0.00036 -0.00105 -0.00108
Ni15 0.11500 0.00061 -0.00345
Ni16 0.03207 -0.00031 -0.00166
Ni17 -0.00021 -0.00056 -0.00182
Ni18 -0.00230 0.00105 -0.00043
Ni19 0.00164 -0.00062 0.00144
Ni20 0.00998 0.00059 -0.00216
Ni21 -0.00160 -0.00045 0.00080
Ni22 -0.00108 0.00186 0.00016
Ni23 -0.00253 -0.00083 -0.00226
Ni24 -0.00025 0.00130 0.00163
In1 0.00000 0.00056 0.00004
In2 -0.00012 -0.00093 0.00127
In3 0.00041 -0.00054 0.00573
In4 -0.00012 -0.00163 -0.00078
In5 0.00112 -0.00104 -0.00651
In6 0.00003 0.00275 0.00238
In7 -0.00010 -0.00009 0.00357
In8 -0.00078 0.00197 -0.00390
In9 -0.00020 -0.00046 0.00154
In10 -0.00018 -0.00008 0.00147
In11 0.00030 0.00097 -0.00061
In12 0.00037 -0.00760 0.00339
In13 -0.00039 0.00360 -0.01223
In14 -0.00004 -0.00222 0.00225
In15 -0.00043 0.00086 0.00145
In16 -0.00005 0.00160 0.00344

Ni15 moved by -0.00002 0.01500 -0.00033
Si1 0.00017 0.00376 0.00392
Si2 -0.00014 -0.00222 -0.00247
Si3 -0.00017 0.00096 -0.00143
Si4 0.00016 -0.00067 0.00184
Si5 -0.00012 0.00088 0.00285
Si6 0.00024 0.00012 -0.00110
Si7 -0.00022 0.00309 0.00013
Si8 -0.00031 -0.00417 -0.00493
Si9 0.00022 0.00081 -0.00248
Si10 -0.00002 -0.00105 0.00319
Si11 0.00029 -0.00142 0.00328
Si12 -0.00040 0.00067 -0.00387
Si13 -0.00001 0.03124 -0.01436
Si14 0.00005 0.00448 0.00711
Si15 -0.00026 -0.00025 0.00329
Si16 0.00044 0.01193 0.02126
Si17 -0.00027 0.00153 0.00005
Si18 0.00017 0.00009 0.00094
Si19 -0.00162 -0.00346 -0.00458
Si20 -0.00025 0.02581 -0.01522
Si21 0.00038 0.01436 0.01939
Si22 0.00301 -0.00026 -0.00006
Si23 -0.00024 -0.00045 -0.00343
Si24 -0.00033 0.00235 -0.00588
Ni1 0.00021 -0.00209 -0.00006
Ni2 0.00024 0.00167 -0.00094
Ni3 -0.00032 -0.00044 -0.00031
Ni4 0.00025 -0.00045 0.00002
Ni5 -0.00020 -0.00109 -0.00067
Ni6 -0.00001 0.00111 -0.00014
Ni7 0.00036 -0.00127 0.00278
Ni8 -0.00054 0.00183 -0.00164
Ni9 -0.00001 -0.00064 0.00020
Ni10 -0.00032 0.00071 0.00068
Ni11 0.00052 0.00025 0.00101
Ni12 0.00006 0.00170 0.00161
Ni13 -0.00032 0.00490 -0.00806
Ni14 0.00042 -0.00098 -0.00124
Ni15 0.00025 -0.29623 0.01648
Ni16 -0.00005 0.19641 -0.01275
Ni17 -0.00003 -0.00062 -0.00146
Ni18 0.00020 0.00084 0.00158
Ni19 0.00170 -0.00057 0.00142
Ni20 -0.00060 0.00732 -0.01140
Ni21 -0.00161 -0.00046 0.00065
Ni22 -0.00113 0.00193 0.00028
Ni23 -0.00015 -0.00152 -0.00037
Ni24 -0.00031 0.00122 0.00160
In1 0.00000 0.00055 0.00004
In2 -0.00012 -0.00093 0.00127
In3 0.00042 -0.00052 0.00579
In4 -0.00013 -0.00161 -0.00080
In5 0.00111 -0.00103 -0.00649
In6 0.00008 0.00251 0.00243
In7 -0.00005 -0.00011 0.00355
In8 -0.00078 0.00195 -0.00385
In9 -0.00003 -0.00055 0.00201
In10 -0.00002 0.00028 0.00128
In11 0.00029 0.00098 -0.00064
In12 0.00018 -0.00720 0.00326
In13 -0.00001 0.00367 -0.01229
In14 -0.00002 -0.00223 0.00231
In15 -0.00042 0.00079 0.00148
In16 0.00014 0.00178 0.00391

Ni15 moved by 0.00002 -0.01500 0.00033
Si1 0.00016 0.00380 0.00390
Si2 -0.00014 -0.00220 -0.00259
Si3 -0.00017 0.00099 -0.00144
Si4 0.00016 -0.00070 0.00182
Si5 -0.00012 0.00087 0.00288
Si6 0.00024 0.00014 -0.00104
Si7 -0.00021 0.00293 0.00012
Si8 -0.00032 -0.00419 -0.00493
Si9 0.00021 0.00084 -0.00251
Si10 -0.00003 -0.00095 0.00325
Si11 0.00029 -0.00141 0.00354
Si12 -0.00040 0.00063 -0.00382
Si13 0.00025 -0.02796 0.01648
Si14 0.00014 0.00444 0.00663
Si15 -0.00024 -0.00018 0.00324
Si16 -0.00030 -0.01351 -0.01882
Si17 -0.00018 -0.00242 0.00144
Si18 0.00015 -0.00013 0.00114
Si19 -0.00155 -0.00352 -0.00445
Si20 0.00031 -0.03084 0.01573
Si21 -0.00035 -0.01176 -0.01976
Si22 0.00295 0.00006 0.00009
Si23 -0.00034 -0.00081 -0.00349
Si24 -0.00026 -0.00051 -0.00382
Ni1 0.00021 -0.00210 -0.00013
Ni2 0.00024 0.00175 -0.00074
Ni3 -0.00030 -0.00048 -0.00030
Ni4 0.00024 -0.00042 0.00001
Ni5 -0.00021 -0.00114 -0.00072
Ni6 -0.00001 0.00113 -0.00009
Ni7 0.00036 -0.00120 0.00243
Ni8 -0.00053 0.00183 -0.00166
Ni9 -0.00002 -0.00066 0.00038
Ni10 -0.00030 0.00062 0.00044
Ni11 0.00050 0.00029 0.00102
Ni12 0.00006 0.00155 0.00143
Ni13 -0.00002 -0.00706 0.00800
Ni14 0.00047 -0.00107 -0.00093
Ni15 -0.00051 0.29728 -0.01869
Ni16 0.00074 -0.19727 0.01053
Ni17 -0.00004 -0.00042 -0.00216
Ni18 0.00016 0.00125 -0.00241
Ni19 0.00162 -0.00068 0.00152
Ni20 -0.00023 -0.00646 0.00831
Ni21 -0.00177 -0.00044 0.00100
Ni22 -0.00104 0.00175 0.00005
Ni23 -0.00026 -0.00015 -0.00436
Ni24 -0.00016 0.00135 0.00169
In1 0.00000 0.00057 0.00002
In2 -0.00012 -0.00094 0.00127
In3 0.00040 -0.00051 0.00569
In4 -0.00011 -0.00165 -0.00078
In5 0.00112 -0.00103 -0.00654
In6 0.00006 0.00299 0.00235
In7 -0.00004 -0.00006 0.00359
In8 -0.00077 0.00198 -0.00392
In9 -0.00009 -0.00026 0.00108
In10 0.00001 -0.00054 0.00169
In11 0.00031 0.00097 -0.00058
In12 0.00017 -0.00799 0.00349
In13 -0.00001 0.00356 -0.01216
In14 -0.00004 -0.00221 0.00221
In15 -0.00044 0.00088 0.00140
In16 0.00012 0.00141 0.00298

Ni15 moved by -0.00049 -0.00092 0.01496
Si1 0.00016 0.00379 0.00394
Si2 -0.00014 -0.00221 -0.00277
Si3 -0.00017 0.00099 -0.00157
Si4 0.00016 -0.00070 0.00178
Si5 -0.00012 0.00085 0.00287
Si6 0.00025 0.00003 -0.00104
Si7 -0.00021 0.00302 0.00001
Si8 -0.00032 -0.00417 -0.00491
Si9 0.00021 0.00084 -0.00249
Si10 -0.00003 -0.00112 0.00327
Si11 0.00030 -0.00155 0.00339
Si12 -0.00039 0.00067 -0.00381
Si13 -0.00387 -0.01714 0.01647
Si14 0.00013 0.00461 0.00641
Si15 -0.00027 -0.00033 0.00325
Si16 0.00076 0.02116 0.04548
Si17 -0.00011 -0.00278 -0.00182
Si18 0.00011 0.00011 0.00086
Si19 -0.00155 -0.00354 -0.00449
Si20 -0.00400 -0.02206 0.01504
Si21 0.00078 0.02470 0.04335
Si22 0.00298 -0.00010 0.00001
Si23 -0.00029 -0.00076 -0.00353
Si24 -0.00023 -0.00055 -0.00683
Ni1 0.00021 -0.00211 -0.00014
Ni2 0.00024 0.00177 -0.00073
Ni3 -0.00030 -0.00048 -0.00031
Ni4 0.00024 -0.00045 0.00000
Ni5 -0.00020 -0.00108 -0.00057
Ni6 -0.00001 0.00116 -0.00004
Ni7 0.00035 -0.00133 0.00250
Ni8 -0.00054 0.00182 -0.00166
Ni9 -0.00002 -0.00078 0.00027
Ni10 -0.00031 0.00087 0.00075
Ni11 0.00051 0.00031 0.00097
Ni12 0.00005 0.00174 0.00157
Ni13 0.00075 -0.01336 0.02085
Ni14 0.00037 -0.00092 -0.00105
Ni15 0.00330 0.03306 -0.14353
Ni16 0.00145 -0.01100 -0.03199
Ni17 0.00000 -0.00055 -0.00133
Ni18 0.00017 0.00127 0.00729
Ni19 0.00166 -0.00063 0.00157
Ni20 0.00057 -0.01483 0.02154
Ni21 -0.00168 -0.00048 0.00094
Ni22 -0.00115 0.00178 0.00022
Ni23 -0.00018 -0.00048 0.00601
Ni24 -0.00014 0.00137 0.00149
In1 0.00000 0.00054 -0.00001
In2 -0.00012 -0.00089 0.00127
In3 0.00041 -0.00053 0.00578
In4 -0.00011 -0.00163 -0.00075
In5 0.00111 -0.00105 -0.00654
In6 0.00006 0.00268 0.00211
In7 -0.00005 0.00015 0.00348
In8 -0.00077 0.00197 -0.00386
In9 -0.00006 0.00024 0.00176
In10 -0.00002 0.00010 0.00136
In11 0.00028 0.00098 -0.00062
In12 0.00019 -0.00759 0.00330
In13 -0.00006 0.00384 -0.01247
In14 -0.00002 -0.00224 0.00218
In15 -0.00043 0.00091 0.00147
In16 0.00014 0.00210 0.00402

Ni15 moved by 0.00049 0.00092 -0.01496
Si1 0.00017 0.00377 0.00388
Si2 -0.00015 -0.00221 -0.00229
Si3 -0.00016 0.00098 -0.00129
Si4 0.00016 -0.00067 0.00188
Si5 -0.00012 0.00090 0.00285
Si6 0.00024 0.00023 -0.00110
Si7 -0.00022 0.00300 0.00022
Si8 -0.00031 -0.00419 -0.00495
Si9 0.00022 0.00081 -0.00250
Si10 -0.00002 -0.00087 0.00317
Si11 0.00028 -0.00127 0.00344
Si12 -0.00041 0.00062 -0.00388
Si13 0.00444 0.02058 -0.01319
Si14 0.00005 0.00431 0.00735
Si15 -0.00023 -0.00011 0.00328
Si16 -0.00068 -0.02471 -0.04484
Si17 -0.00034 0.00186 0.00327
Si18 0.00021 -0.00015 0.00120
Si19 -0.00162 -0.00344 -0.00454
Si20 0.00375 0.01683 -0.01574
Si21 -0.00069 -0.02016 -0.04210
Si22 0.00298 -0.00010 0.00002
Si23 -0.00029 -0.00052 -0.00338
Si24 -0.00036 0.00240 -0.00282
Ni1 0.00020 -0.00208 -0.00005
Ni2 0.00024 0.00166 -0.00094
Ni3 -0.00032 -0.00044 -0.00029
Ni4 0.00024 -0.00042 0.00003
Ni5 -0.00021 -0.00115 -0.00083
Ni6 -0.00001 0.00108 -0.00019
Ni7 0.00036 -0.00114 0.00272
Ni8 -0.00053 0.00184 -0.00163
Ni9 -0.00001 -0.00052 0.00032
Ni10 -0.00031 0.00046 0.00039
Ni11 0.00052 0.00023 0.00106
Ni12 0.00007 0.00151 0.00147
Ni13 -0.00113 0.01210 -0.02193
Ni14 0.00052 -0.00115 -0.00117
Ni15 -0.00357 -0.03184 0.14124
Ni16 -0.00075 0.01020 0.02993
Ni17 -0.00007 -0.00048 -0.00227
Ni18 0.00019 0.00086 -0.00814
Ni19 0.00167 -0.00062 0.00137
Ni20 -0.00135 0.01468 -0.02358
Ni21 -0.00170 -0.00043 0.00068
Ni22 -0.00102 0.00192 0.00011
Ni23 -0.00023 -0.00124 -0.01064
Ni24 -0.00034 0.00120 0.00178
In1 0.00000 0.00058 0.00007
In2 -0.00013 -0.00097 0.00127
In3 0.00040 -0.00050 0.00569
In4 -0.00013 -0.00163 -0.00083
In5 0.00112 -0.00101 -0.00649
In6 0.00008 0.00283 0.00267
In7 -0.00004 -0.00032 0.00366
In8 -0.00079 0.00195 -0.00391
In9 -0.00006 -0.00108 0.00135
In10 0.00001 -0.00032 0.00165
In11 0.00031 0.00097 -0.00059
In12 0.00016 -0.00761 0.00347
In13 0.00003 0.00337 -0.01199
In14 -0.00004 -0.00220 0.00234
In15 -0.00042 0.00076 0.00141
In16 0.00012 0.00109 0.00285

Ni16 moved by 0.01500 0.00001 -0.00028
Si1 0.00017 0.00380 0.00389
Si2 -0.00015 -0.00222 -0.00252
Si3 -0.00015 0.00099 -0.00143
Si4 0.00016 -0.00070 0.00183
Si5 -0.00011 0.00087 0.00286
Si6 0.00024 0.00013 -0.00107
Si7 -0.00024 0.00301 0.00012
Si8 -0.00031 -0.00420 -0.00492
Si9 0.00021 0.00084 -0.00249
Si10 -0.00003 -0.00100 0.00321
Si11 0.00029 -0.00142 0.00341
Si12 -0.00039 0.00065 -0.00383
Si13 0.05489 0.00021 -0.00004
Si14 0.00019 0.00444 0.00686
Si15 -0.00028 -0.00020 0.00327
Si16 0.00739 -0.00076 0.00173
Si17 0.00123 -0.00047 0.00087
Si18 0.00043 0.00000 0.00105
Si19 -0.00158 -0.00347 -0.00452
Si20 0.05018 -0.00090 -0.00054
Si21 0.00668 0.00129 -0.00096
Si22 0.00298 -0.00012 0.00003
Si23 -0.00029 -0.00061 -0.00343
Si24 0.00194 0.00097 -0.00504
Ni1 0.00020 -0.00210 -0.00006
Ni2 0.00025 0.00171 -0.00087
Ni3 -0.00032 -0.00045 -0.00031
Ni4 0.00025 -0.00044 0.00002
Ni5 -0.00023 -0.00112 -0.00069
Ni6 0.00000 0.00113 -0.00010
Ni7 0.00030 -0.00124 0.00262
Ni8 -0.00053 0.00183 -0.00167
Ni9 -0.00002 -0.00065 0.00028
Ni10 -0.00028 0.00068 0.00057
Ni11 0.00050 0.00026 0.00102
Ni12 0.00007 0.00164 0.00153
Ni13 -0.01410 -0.00121 0.00065
Ni14 0.00058 -0.00101 -0.00110
Ni15 -0.03185 0.00039 -0.00052
Ni16 -0.06259 -0.00049 0.00008
Ni17 0.00002 -0.00054 -0.00185
Ni18 -0.00053 0.00110 -0.00056
Ni19 0.00167 -0.00061 0.00144
Ni20 -0.01369 0.00052 -0.00173
Ni21 -0.00167 -0.00046 0.00082
Ni22 -0.00103 0.00183 0.00013
Ni23 -0.00037 -0.00089 -0.00224
Ni24 -0.00022 0.00127 0.00165
In1 -0.00001 0.00056 0.00004
In2 -0.00011 -0.00093 0.00126
In3 0.00040 -0.00053 0.00574
In4 -0.00012 -0.00166 -0.00078
In5 0.00111 -0.00104 -0.00650
In6 0.00004 0.00274 0.00237
In7 -0.00009 -0.00008 0.00357
In8 -0.00078 0.00197 -0.00389
In9 0.00061 -0.00043 0.00153
In10 -0.00087 -0.00012 0.00149
In11 0.00030 0.00099 -0.00062
In12 0.00021 -0.00760 0.00337
In13 -0.00082 0.00363 -0.01221
In14 -0.00003 -0.00222 0.00226
In15 -0.00043 0.00084 0.00148
In16 0.00071 0.00160 0.00346

Ni16 moved by -0.01500 -0.00001 0.00028
Si1 0.00016 0.00376 0.00393
Si2 -0.00013 -0.00219 -0.00254
Si3 -0.00019 0.00097 -0.00144
Si4 0.00017 -0.00068 0.00184
Si5 -0.00013 0.00089 0.00287
Si6 0.00024 0.00013 -0.00107
Si7 -0.00020 0.00299 0.00012
Si8 -0.00033 -0.00416 -0.00494
Si9 0.00022 0.00082 -0.00250
Si10 -0.00002 -0.00099 0.00323
Si11 0.00030 -0.00142 0.00340
Si12 -0.00042 0.00065 -0.00386
Si13 -0.05466 -0.00008 0.00187
Si14 0.00000 0.00448 0.00688
Si15 -0.00022 -0.00023 0.00326
Si16 -0.00723 -0.00082 0.00203
Si17 -0.00167 -0.00048 0.00098
Si18 -0.00011 -0.00004 0.00106
Si19 -0.00159 -0.00351 -0.00452
Si20 -0.05012 -0.00120 0.00126
Si21 -0.00667 0.00130 -0.00069
Si22 0.00299 -0.00007 0.00001
Si23 -0.00029 -0.00066 -0.00349
Si24 -0.00253 0.00092 -0.00496
Ni1 0.00021 -0.00210 -0.00012
Ni2 0.00023 0.00171 -0.00082
Ni3 -0.00030 -0.00047 -0.00029
Ni4 0.00023 -0.00043 0.00002
Ni5 -0.00019 -0.00112 -0.00071
Ni6 -0.00002 0.00112 -0.00012
Ni7 0.00042 -0.00124 0.00261
Ni8 -0.00054 0.00183 -0.00163
Ni9 -0.00001 -0.00064 0.00030
Ni10 -0.00034 0.00067 0.00056
Ni11 0.00053 0.00028 0.00101
Ni12 0.00004 0.00162 0.00152
Ni13 0.01378 -0.00117 0.00015
Ni14 0.00031 -0.00105 -0.00107
Ni15 0.03159 0.00065 -0.00178
Ni16 0.06330 -0.00011 -0.00220
Ni17 -0.00010 -0.00050 -0.00182
Ni18 0.00088 0.00110 -0.00051
Ni19 0.00165 -0.00065 0.00150
Ni20 0.01285 0.00054 -0.00225
Ni21 -0.00171 -0.00045 0.00083
Ni22 -0.00114 0.00185 0.00020
Ni23 -0.00004 -0.00088 -0.00224
Ni24 -0.00026 0.00130 0.00164
In1 0.00001 0.00057 0.00002
In2 -0.00013 -0.00094 0.00128
In3 0.00041 -0.00050 0.00573
In4 -0.00012 -0.00161 -0.00079
In5 0.00112 -0.00102 -0.00652
In6 0.00009 0.00276 0.00239
In7 0.00000 -0.00009 0.00358
In8 -0.00078 0.00195 -0.00387
In9 -0.00073 -0.00039 0.00154
In10 0.00086 -0.00014 0.00148
In11 0.00030 0.00095 -0.00060
In12 0.00013 -0.00759 0.00339
In13 0.00079 0.00363 -0.01224
In14 -0.00003 -0.00222 0.00227
In15 -0.00043 0.00083 0.00139
In16 -0.00045 0.00160 0.00346

Ni16 moved by -0.00002 0.01500 -0.00033
Si1 0.00016 0.00383 0.00391
Si2 -0.00014 -0.00221 -0.00250
Si3 -0.00016 0.00099 -0.00141
Si4 0.00017 -0.00072 0.00186
Si5 -0.00013 0.00088 0.00285
Si6 0.00024 0.00021 -0.00102
Si7 -0.00022 0.00296 0.00010
Si8 -0.00031 -0.00422 -0.00492
Si9 0.00021 0.00084 -0.00251
Si10 -0.00002 -0.00092 0.00314
Si11 0.00029 -0.00139 0.00357
Si12 -0.00040 0.00061 -0.00387
Si13 0.00042 0.02760 0.00952
Si14 0.00012 0.00434 0.00691
Si15 -0.00024 -0.00008 0.00306
Si16 -0.00017 0.01160 -0.01073
Si17 -0.00023 0.00122 -0.00026
Si18 0.00017 -0.00006 0.00101
Si19 -0.00157 -0.00344 -0.00446
Si20 0.00025 0.02218 0.00904
Si21 -0.00016 0.01158 -0.00947
Si22 0.00295 0.00004 0.00005
Si23 -0.00034 -0.00073 -0.00347
Si24 -0.00031 0.00266 -0.00619
Ni1 0.00020 -0.00212 -0.00016
Ni2 0.00025 0.00176 -0.00078
Ni3 -0.00031 -0.00046 -0.00033
Ni4 0.00024 -0.00040 0.00003
Ni5 -0.00021 -0.00115 -0.00084
Ni6 0.00000 0.00112 -0.00009
Ni7 0.00035 -0.00126 0.00252
Ni8 -0.00052 0.00184 -0.00162
Ni9 -0.00001 -0.00060 0.00043
Ni10 -0.00031 0.00050 0.00041
Ni11 0.00051 0.00028 0.00105
Ni12 0.00006 0.00155 0.00160
Ni13 0.00023 0.00521 0.02267
Ni14 0.00050 -0.00103 -0.00085
Ni15 -0.00023 0.19768 0.00103
Ni16 -0.00041 -0.29238 -0.03972
Ni17 -0.00003 -0.00032 -0.00177
Ni18 0.00020 0.00334 -0.00117
Ni19 0.00166 -0.00063 0.00139
Ni20 -0.00001 0.00755 0.02067
Ni21 -0.00175 -0.00036 0.00095
Ni22 -0.00103 0.00174 -0.00001
Ni23 -0.00023 0.00162 -0.00338
Ni24 -0.00023 0.00126 0.00178
In1 0.00000 0.00055 0.00007
In2 -0.00012 -0.00094 0.00127
In3 0.00041 -0.00054 0.00570
In4 -0.00011 -0.00168 -0.00080
In5 0.00112 -0.00104 -0.00653
In6 0.00006 0.00286 0.00246
In7 -0.00004 -0.00012 0.00357
In8 -0.00078 0.00197 -0.00392
In9 -0.00008 -0.00041 0.00154
In10 -0.00003 -0.00027 0.00103
In11 0.00030 0.00099 -0.00062
In12 0.00017 -0.00787 0.00342
In13 -0.00002 0.00375 -0.01266
In14 -0.00002 -0.00222 0.00224
In15 -0.00045 0.00087 0.00142
In16 0.00013 0.00161 0.00380

Ni16 moved by 0.00002 -0.01500 0.00033
Si1 0.00017 0.00373 0.00391
Si2 -0.00014 -0.00221 -0.00256
Si3 -0.00017 0.00097 -0.00145
Si4 0.00016 -0.00066 0.00180
Si5 -0.00011 0.00087 0.00288
Si6 0.00024 0.00006 -0.00112
Si7 -0.00021 0.00304 0.00014
Si8 -0.00032 -0.00414 -0.00494
Si9 0.00022 0.00081 -0.00248
Si10 -0.00003 -0.00107 0.00330
Si11 0.00029 -0.00145 0.00326
Si12 -0.00040 0.00069 -0.00382
Si13 -0.00018 -0.02551 -0.00725
Si14 0.00006 0.00457 0.00683
Si15 -0.00026 -0.00035 0.00348
Si16 0.00031 -0.01292 0.01324
Si17 -0.00021 -0.00211 0.00201
Si18 0.00016 0.00002 0.00111
Si19 -0.00159 -0.00353 -0.00457
Si20 -0.00020 -0.02608 -0.00874
Si21 0.00019 -0.00920 0.00891
Si22 0.00302 -0.00024 -0.00001
Si23 -0.00024 -0.00054 -0.00345
Si24 -0.00028 -0.00082 -0.00376
Ni1 0.00022 -0.00207 -0.00002
Ni2 0.00024 0.00166 -0.00092
Ni3 -0.00031 -0.00045 -0.00027
Ni4 0.00025 -0.00047 0.00000
Ni5 -0.00020 -0.00108 -0.00056
Ni6 -0.00001 0.00113 -0.00013
Ni7 0.00036 -0.00122 0.00272
Ni8 -0.00054 0.00182 -0.00168
Ni9 -0.00002 -0.00070 0.00016
Ni10 -0.00031 0.00084 0.00072
Ni11 0.00052 0.00026 0.00098
Ni12 0.00005 0.00170 0.00144
Ni13 -0.00057 -0.00764 -0.02285
Ni14 0.00039 -0.00103 -0.00131
Ni15 -0.00002 -0.19661 -0.00320
Ni16 0.00111 0.29152 0.03768
Ni17 -0.00004 -0.00072 -0.00189
Ni18 0.00016 -0.00125 0.00015
Ni19 0.00166 -0.00062 0.00155
Ni20 -0.00082 -0.00641 -0.02373
Ni21 -0.00163 -0.00055 0.00071
Ni22 -0.00115 0.00194 0.00033
Ni23 -0.00017 -0.00328 -0.00116
Ni24 -0.00024 0.00132 0.00151
In1 0.00000 0.00057 -0.00001
In2 -0.00013 -0.00093 0.00127
In3 0.00041 -0.00049 0.00577
In4 -0.00013 -0.00159 -0.00078
In5 0.00112 -0.00102 -0.00649
In6 0.00007 0.00265 0.00230
In7 -0.00005 -0.00006 0.00358
In8 -0.00078 0.00196 -0.00385
In9 -0.00004 -0.00039 0.00153
In10 0.00001 0.00000 0.00194
In11 0.00029 0.00095 -0.00061
In12 0.00018 -0.00731 0.00332
In13 -0.00001 0.00350 -0.01178
In14 -0.00004 -0.00222 0.00228
In15 -0.00041 0.00080 0.00146
In16 0.00013 0.00158 0.00311

Ni16 moved by -0.00049 -0.00092 0.01496
Si1 0.00016 0.00378 0.00391
Si2 -0.00014 -0.00212 -0.00245
Si3 -0.00017 0.00093 -0.00144
Si4 0.00017 -0.00069 0.00189
Si5 -0.00013 0.00092 0.00283
Si6 0.00024 0.00021 -0.00099
Si7 -0.00022 0.00291 -0.00014
Si8 -0.00032 -0.00418 -0.00496
Si9 0.00021 0.00085 -0.00248
Si10 -0.00002 -0.00098 0.00312
Si11 0.00028 -0.00117 0.00317
Si12 -0.00040 0.00063 -0.00389
Si13 -0.00231 0.00902 0.01484
Si14 0.00007 0.00439 0.00691
Si15 -0.00027 -0.00003 0.00266
Si16 0.00018 -0.01267 0.02585
Si17 -0.00023 -0.00023 0.00778
Si18 0.00018 -0.00016 0.00161
Si19 -0.00158 -0.00334 -0.00453
Si20 -0.00240 0.00541 0.01290
Si21 0.00008 -0.00852 0.02103
Si22 0.00302 -0.00013 -0.00005
Si23 -0.00027 -0.00059 -0.00359
Si24 -0.00027 0.00110 0.00177
Ni1 0.00020 -0.00209 -0.00013
Ni2 0.00024 0.00171 -0.00091
Ni3 -0.00031 -0.00043 -0.00031
Ni4 0.00024 -0.00046 0.00004
Ni5 -0.00021 -0.00117 -0.00083
Ni6 -0.00001 0.00110 -0.00013
Ni7 0.00036 -0.00142 0.00288
Ni8 -0.00052 0.00184 -0.00154
Ni9 0.00000 -0.00051 0.00037
Ni10 -0.00031 0.00051 0.00075
Ni11 0.00050 0.00026 0.00103
Ni12 0.00007 0.00159 0.00193
Ni13 0.00133 0.02622 0.04628
Ni14 0.00042 -0.00129 -0.00038
Ni15 0.00093 -0.02381 -0.03300
Ni16 0.00061 -0.02479 -0.15816
Ni17 0.00001 -0.00063 -0.00092
Ni18 0.00031 0.00225 0.00235
Ni19 0.00166 -0.00049 0.00142
Ni20 0.00117 0.02835 0.04658
Ni21 -0.00171 -0.00031 0.00098
Ni22 -0.00106 0.00160 0.00006
Ni23 -0.00012 0.00020 0.00191
Ni24 -0.00028 0.00110 0.00180
In1 0.00001 0.00056 0.00013
In2 -0.00013 -0.00092 0.00127
In3 0.00045 -0.00055 0.00580
In4 -0.00011 -0.00165 -0.00087
In5 0.00111 -0.00106 -0.00652
In6 0.00007 0.00228 0.00285
In7 -0.00004 0.00000 0.00360
In8 -0.00079 0.00196 -0.00384
In9 -0.00007 0.00046 0.00192
In10 -0.00001 -0.00182 0.00072
In11 0.00031 0.00100 -0.00066
In12 0.00017 -0.00800 0.00316
In13 0.00001 0.00165 -0.01311
In14 -0.00005 -0.00224 0.00230
In15 -0.00044 0.00082 0.00136
In16 0.00011 0.00285 0.00403

Ni16 moved by 0.00049 0.00092 -0.01496
Si1 0.00017 0.00378 0.00391
Si2 -0.00014 -0.00229 -0.00261
Si3 -0.00017 0.00103 -0.00142
Si4 0.00015 -0.00068 0.00177
Si5 -0.00012 0.00083 0.00290
Si6 0.00025 0.00006 -0.00116
Si7 -0.00021 0.00309 0.00037
Si8 -0.00031 -0.00418 -0.00491
Si9 0.00022 0.00080 -0.00251
Si10 -0.00003 -0.00101 0.00332
Si11 0.00030 -0.00166 0.00366
Si12 -0.00041 0.00067 -0.00380
Si13 0.00274 -0.00634 -0.01162
Si14 0.00011 0.00453 0.00683
Si15 -0.00023 -0.00040 0.00388
Si16 -0.00006 0.01273 -0.02466
Si17 -0.00022 -0.00072 -0.00589
Si18 0.00014 0.00011 0.00053
Si19 -0.00158 -0.00363 -0.00451
Si20 0.00228 -0.00980 -0.01356
Si21 -0.00003 0.00969 -0.02038
Si22 0.00295 -0.00007 0.00008
Si23 -0.00031 -0.00069 -0.00333
Si24 -0.00032 0.00081 -0.01180
Ni1 0.00021 -0.00210 -0.00006
Ni2 0.00025 0.00171 -0.00079
Ni3 -0.00031 -0.00048 -0.00030
Ni4 0.00025 -0.00042 0.00000
Ni5 -0.00021 -0.00107 -0.00057
Ni6 -0.00001 0.00114 -0.00010
Ni7 0.00036 -0.00106 0.00235
Ni8 -0.00055 0.00182 -0.00176
Ni9 -0.00003 -0.00079 0.00022
Ni10 -0.00031 0.00083 0.00038
Ni11 0.00053 0.00027 0.00100
Ni12 0.00005 0.00168 0.00112
Ni13 -0.00175 -0.03047 -0.04824
Ni14 0.00047 -0.00077 -0.00182
Ni15 -0.00118 0.02480 0.03061
Ni16 0.00009 0.02378 0.15636
Ni17 -0.00008 -0.00041 -0.00278
Ni18 0.00004 -0.00017 -0.00352
Ni19 0.00166 -0.00077 0.00152
Ni20 -0.00193 -0.02546 -0.04777
Ni21 -0.00168 -0.00060 0.00068
Ni22 -0.00111 0.00208 0.00026
Ni23 -0.00029 -0.00184 -0.00629
Ni24 -0.00020 0.00148 0.00149
In1 -0.00001 0.00057 -0.00007
In2 -0.00011 -0.00095 0.00127
In3 0.00036 -0.00048 0.00567
In4 -0.00014 -0.00162 -0.00071
In5 0.00112 -0.00100 -0.00651
In6 0.00006 0.00323 0.00190
In7 -0.00005 -0.00019 0.00355
In8 -0.00076 0.00197 -0.00392
In9 -0.00005 -0.00124 0.00111
In10 -0.00001 0.00153 0.00222
In11 0.00029 0.00094 -0.00056
In12 0.00017 -0.00719 0.00360
In13 -0.00003 0.00562 -0.01132
In14 -0.00001 -0.00220 0.00222
In15 -0.00042 0.00084 0.00151
In16 0.00016 0.00031 0.00293

Ni17 moved by 0.01500 0.00001 -0.00028
Si1 0.00015 0.00380 0.00392
Si2 -0.00015 -0.00222 -0.00253
Si3 -0.00017 0.00099 -0.00144
Si4 0.00019 -0.00070 0.00184
Si5 -0.00013 0.00088 0.00286
Si6 0.00024 0.00014 -0.00105
Si7 -0.00020 0.00302 0.00010
Si8 -0.00033 -0.00419 -0.00492
Si9 0.00021 0.00084 -0.00246
Si10 -0.00004 -0.00101 0.00320
Si11 0.00029 -0.00141 0.00340
Si12 -0.00041 0.00063 -0.00378
Si13 0.00014 0.00147 0.00157
Si14 0.00212 0.00484 0.00706
Si15 0.06032 0.00050 0.00114
Si16 0.00072 -0.00079 0.00177
Si17 -0.00161 -0.00043 0.00083
Si18 -0.00202 -0.00013 0.00142
Si19 -0.00102 -0.00417 -0.00471
Si20 -0.00003 -0.00236 -0.00033
Si21 0.00002 0.00130 -0.00069
Si22 0.00298 0.00074 0.00035
Si23 -0.00027 -0.00078 -0.00333
Si24 -0.00022 0.00095 -0.00495
Ni1 0.00020 -0.00212 -0.00010
Ni2 0.00023 0.00172 -0.00085
Ni3 -0.00031 -0.00049 -0.00029
Ni4 0.00025 -0.00043 -0.00002
Ni5 -0.00020 -0.00113 -0.00069
Ni6 -0.00001 0.00114 -0.00013
Ni7 0.00035 -0.00124 0.00265
Ni8 -0.00053 0.00187 -0.00170
Ni9 -0.00001 -0.00065 0.00031
Ni10 -0.00031 0.00065 0.00055
Ni11 0.00050 0.00028 0.00097
Ni12 0.00007 0.00163 0.00152
Ni13 0.00001 -0.00126 0.00026
Ni14 0.05256 -0.00401 -0.00358
Ni15 0.00005 0.00052 -0.00111
Ni16 0.00041 -0.00040 -0.00104
Ni17 -0.13765 0.00178 0.00253
Ni18 0.00274 0.00103 -0.00060
Ni19 0.00168 -0.00056 0.00234
Ni20 -0.00038 0.00057 -0.00176
Ni21 0.00065 -0.00073 0.00068
Ni22 -0.00160 0.00205 0.00002
Ni23 -0.00026 -0.00083 -0.00226
Ni24 -0.00013 0.00128 0.00081
In1 0.00001 0.00053 0.00004
In2 -0.00012 -0.00091 0.00127
In3 0.00045 -0.00053 0.00565
In4 -0.00011 -0.00168 -0.00070
In5 0.00112 -0.00104 -0.00653
In6 0.00006 0.00275 0.00239
In7 -0.00003 -0.00008 0.00357
In8 -0.00082 0.00197 -0.00392
In9 0.01986 -0.00079 0.00153
In10 0.00037 -0.00001 0.00128
In11 0.00030 0.00102 -0.00061
In12 0.00016 -0.00761 0.00337
In13 -0.00006 0.00360 -0.01224
In14 -0.00001 -0.00232 0.00215
In15 -0.00043 0.00091 0.00148
In16 0.00015 0.00161 0.00345

Ni17 moved by -0.01500 -0.00001 0.00028
Si1 0.00018 0.00376 0.00391
Si2 -0.00013 -0.00220 -0.00253
Si3 -0.00017 0.00097 -0.00143
Si4 0.00013 -0.00068 0.00182
Si5 -0.00011 0.00087 0.00287
Si6 0.00024 0.00013 -0.00110
Si7 -0.00023 0.00299 0.00014
Si8 -0.00031 -0.00417 -0.00495
Si9 0.00022 0.00081 -0.00253
Si10 -0.00001 -0.00098 0.00323
Si11 0.00029 -0.00142 0.00341
Si12 -0.00040 0.00066 -0.00391
Si13 0.00012 0.00154 0.00161
Si14 -0.00191 0.00394 0.00669
Si15 -0.06091 0.00148 0.00263
Si16 -0.00057 -0.00079 0.00169
Si17 0.00116 -0.00046 0.00078
Si18 0.00236 -0.00022 0.00056
Si19 -0.00215 -0.00280 -0.00431
Si20 0.00006 -0.00238 -0.00028
Si21 0.00000 0.00129 -0.00067
Si22 0.00298 -0.00092 -0.00030
Si23 -0.00031 -0.00049 -0.00358
Si24 -0.00037 0.00091 -0.00492
Ni1 0.00021 -0.00207 -0.00008
Ni2 0.00025 0.00170 -0.00084
Ni3 -0.00031 -0.00042 -0.00032
Ni4 0.00024 -0.00044 0.00005
Ni5 -0.00021 -0.00111 -0.00070
Ni6 -0.00001 0.00111 -0.00010
Ni7 0.00036 -0.00124 0.00257
Ni8 -0.00054 0.00180 -0.00160
Ni9 -0.00002 -0.00065 0.00028
Ni10 -0.00031 0.00069 0.00058
Ni11 0.00052 0.00025 0.00107
Ni12 0.00005 0.00163 0.00153
Ni13 -0.00034 -0.00121 0.00017
Ni14 -0.05169 -0.00067 0.00003
Ni15 -0.00030 0.00052 -0.00116
Ni16 0.00029 -0.00042 -0.00109
Ni17 0.13762 -0.00157 -0.00309
Ni18 -0.00239 0.00105 -0.00030
Ni19 0.00165 -0.00069 0.00057
Ni20 -0.00046 0.00058 -0.00184
Ni21 -0.00404 -0.00019 0.00102
Ni22 -0.00057 0.00160 0.00027
Ni23 -0.00015 -0.00082 -0.00233
Ni24 -0.00033 0.00129 0.00248
In1 -0.00001 0.00059 0.00001
In2 -0.00012 -0.00097 0.00127
In3 0.00037 -0.00050 0.00583
In4 -0.00014 -0.00159 -0.00088
In5 0.00111 -0.00102 -0.00649
In6 0.00007 0.00276 0.00238
In7 -0.00006 -0.00010 0.00358
In8 -0.00074 0.00196 -0.00384
In9 -0.01996 -0.00066 0.00274
In10 -0.00039 -0.00023 0.00162
In11 0.00030 0.00092 -0.00061
In12 0.00018 -0.00758 0.00340
In13 0.00003 0.00364 -0.01221
In14 -0.00005 -0.00212 0.00237
In15 -0.00042 0.00076 0.00140
In16 0.00011 0.00159 0.00343

Ni17 moved by -0.00002 0.01500 -0.00033
Si1 0.00016 0.00377 0.00388
Si2 -0.00014 -0.00220 -0.00256
Si3 -0.00017 0.00099 -0.00144
Si4 0.00016 -0.00068 0.00182
Si5 -0.00012 0.00085 0.00292
Si6 0.00025 0.00014 -0.00108
Si7 -0.00022 0.00301 0.00012
Si8 -0.00032 -0.00416 -0.00487
Si9 0.00021 0.00080 -0.00249
Si10 -0.00003 -0.00098 0.00320
Si11 0.00030 -0.00141 0.00345
Si12 -0.00039 0.00067 -0.00394
Si13 0.00011 0.00169 0.00155
Si14 0.00023 0.00319 0.00914
Si15 -0.00104 0.02174 -0.01671
Si16 0.00008 -0.00050 0.00146
Si17 -0.00016 -0.00112 0.00147
Si18 -0.00002 0.09997 -0.00943
Si19 -0.00186 -0.00307 -0.00430
Si20 0.00001 -0.00240 -0.00016
Si21 0.00000 0.00127 -0.00066
Si22 0.00294 -0.00026 -0.00038
Si23 -0.00033 -0.00072 -0.00285
Si24 -0.00030 0.00090 -0.00497
Ni1 0.00022 -0.00209 -0.00008
Ni2 0.00024 0.00171 -0.00084
Ni3 -0.00030 -0.00043 -0.00036
Ni4 0.00024 -0.00045 -0.00002
Ni5 -0.00021 -0.00111 -0.00071
Ni6 -0.00001 0.00110 -0.00010
Ni7 0.00036 -0.00123 0.00263
Ni8 -0.00053 0.00180 -0.00165
Ni9 -0.00002 -0.00066 0.00034
Ni10 -0.00031 0.00066 0.00054
Ni11 0.00050 0.00024 0.00106
Ni12 0.00005 0.00162 0.00152
Ni13 -0.00019 -0.00126 -0.00057
Ni14 -0.00055 0.03861 0.01989
Ni15 -0.00008 0.00041 -0.00118
Ni16 0.00033 -0.00022 -0.00119
Ni17 0.00198 -0.16744 0.00772
Ni18 0.00018 0.00184 -0.00049
Ni19 0.00158 -0.00033 0.00139
Ni20 -0.00044 0.00059 -0.00197
Ni21 -0.00159 -0.00125 0.00104
Ni22 -0.00079 0.00463 0.00097
Ni23 -0.00019 -0.00079 -0.00233
Ni24 -0.00034 0.00104 0.00170
In1 0.00000 0.00058 0.00004
In2 -0.00012 -0.00094 0.00129
In3 0.00052 -0.00048 0.00575
In4 -0.00012 -0.00158 -0.00083
In5 0.00113 -0.00100 -0.00646
In6 0.00007 0.00276 0.00236
In7 -0.00005 -0.00009 0.00357
In8 -0.00081 0.00189 -0.00377
In9 -0.00039 0.00088 -0.01044
In10 0.00023 0.00225 0.01050
In11 0.00030 0.00107 -0.00071
In12 0.00017 -0.00763 0.00340
In13 -0.00001 0.00361 -0.01222
In14 -0.00007 -0.00225 0.00222
In15 -0.00045 0.00080 0.00138
In16 0.00014 0.00163 0.00343

Ni17 moved by 0.00002 -0.01500 0.00033
Si1 0.00017 0.00379 0.00395
Si2 -0.00014 -0.00221 -0.00249
Si3 -0.00016 0.00097 -0.00143
Si4 0.00017 -0.00070 0.00184
Si5 -0.00013 0.00090 0.00281
Si6 0.00024 0.00012 -0.00106
Si7 -0.00021 0.00299 0.00012
Si8 -0.00032 -0.00420 -0.00500
Si9 0.00022 0.00085 -0.00251
Si10 -0.00002 -0.00101 0.00324
Si11 0.00028 -0.00142 0.00337
Si12 -0.00042 0.00063 -0.00375
Si13 0.00015 0.00133 0.00162
Si14 -0.00005 0.00547 0.00425
Si15 0.00052 -0.02185 0.02243
Si16 0.00008 -0.00107 0.00197
Si17 -0.00028 0.00020 0.00020
Si18 0.00031 -0.09677 0.01161
Si19 -0.00131 -0.00387 -0.00467
Si20 0.00003 -0.00234 -0.00045
Si21 0.00002 0.00132 -0.00070
Si22 0.00302 0.00006 0.00042
Si23 -0.00025 -0.00054 -0.00407
Si24 -0.00029 0.00095 -0.00489
Ni1 0.00019 -0.00210 -0.00011
Ni2 0.00024 0.00171 -0.00085
Ni3 -0.00032 -0.00048 -0.00024
Ni4 0.00024 -0.00042 0.00006
Ni5 -0.00021 -0.00112 -0.00069
Ni6 0.00000 0.00115 -0.00012
Ni7 0.00035 -0.00125 0.00259
Ni8 -0.00054 0.00186 -0.00164
Ni9 -0.00001 -0.00064 0.00024
Ni10 -0.00031 0.00068 0.00059
Ni11 0.00052 0.00029 0.00098
Ni12 0.00006 0.00163 0.00152
Ni13 -0.00013 -0.00121 0.00103
Ni14 0.00149 -0.04071 -0.02312
Ni15 -0.00017 0.00063 -0.00108
Ni16 0.00037 -0.00060 -0.00095
Ni17 -0.00204 0.16299 -0.00974
Ni18 0.00018 0.00023 -0.00043
Ni19 0.00174 -0.00093 0.00154
Ni20 -0.00040 0.00056 -0.00163
Ni21 -0.00179 0.00034 0.00066
Ni22 -0.00138 -0.00093 -0.00075
Ni23 -0.00022 -0.00086 -0.00225
Ni24 -0.00013 0.00155 0.00161
In1 0.00000 0.00055 0.00002
In2 -0.00013 -0.00093 0.00125
In3 0.00030 -0.00055 0.00573
In4 -0.00012 -0.00169 -0.00074
In5 0.00111 -0.00106 -0.00657
In6 0.00007 0.00274 0.00241
In7 -0.00004 -0.00009 0.00357
In8 -0.00075 0.00203 -0.00400
In9 0.00026 -0.00165 0.01372
In10 -0.00024 -0.00249 -0.00728
In11 0.00030 0.00087 -0.00051
In12 0.00018 -0.00756 0.00337
In13 -0.00002 0.00363 -0.01223
In14 0.00001 -0.00219 0.00230
In15 -0.00041 0.00087 0.00150
In16 0.00013 0.00157 0.00346

Ni17 moved by -0.00049 -0.00092 0.01496
Si1 0.00017 0.00368 0.00394
Si2 -0.00016 -0.00216 -0.00254
Si3 -0.00017 0.00099 -0.00136
Si4 0.00016 -0.00070 0.00188
Si5 -0.00014 0.00086 0.00278
Si6 0.00024 0.00007 -0.00111
Si7 -0.00022 0.00299 0.00010
Si8 -0.00033 -0.00406 -0.00493
Si9 0.00022 0.00079 -0.00244
Si10 -0.00001 -0.00098 0.00326
Si11 0.00028 -0.00137 0.00343
Si12 -0.00041 0.00061 -0.00395
Si13 0.00013 0.00025 0.00078
Si14 0.00049 -0.00099 0.01010
Si15 -0.00190 -0.02185 0.03375
Si16 0.00003 -0.00042 0.00038
Si17 -0.00028 -0.00033 -0.00742
Si18 0.00036 -0.00269 -0.00038
Si19 -0.00071 -0.00491 -0.00406
Si20 0.00003 -0.00243 -0.00042
Si21 -0.00002 0.00133 -0.00089
Si22 0.00305 -0.00005 -0.00041
Si23 -0.00044 0.00005 -0.00468
Si24 -0.00032 0.00091 -0.00484
Ni1 0.00020 -0.00209 -0.00007
Ni2 0.00025 0.00175 -0.00079
Ni3 -0.00034 -0.00042 -0.00037
Ni4 0.00026 -0.00041 0.00006
Ni5 -0.00020 -0.00114 -0.00074
Ni6 0.00002 0.00112 -0.00012
Ni7 0.00037 -0.00126 0.00262
Ni8 -0.00054 0.00180 -0.00167
Ni9 -0.00002 -0.00065 0.00035
Ni10 -0.00031 0.00065 0.00055
Ni11 0.00054 0.00029 0.00103
Ni12 0.00007 0.00163 0.00151
Ni13 -0.00017 -0.00191 -0.00084
Ni14 -0.00326 0.01596 -0.01011
Ni15 -0.00012 0.00089 -0.00066
Ni16 0.00035 -0.00033 -0.00010
Ni17 0.00561 0.01632 -0.07757
Ni18 0.00016 0.00109 0.00888
Ni19 0.00234 -0.00050 0.00191
Ni20 -0.00043 0.00018 -0.00169
Ni21 -0.00192 0.00209 0.00956
Ni22 -0.00153 0.00012 0.00273
Ni23 -0.00019 -0.00093 -0.00209
Ni24 -0.00127 0.00157 0.00377
In1 -0.00001 0.00056 0.00001
In2 -0.00012 -0.00093 0.00125
In3 0.00034 -0.00027 0.00603
In4 -0.00013 -0.00168 -0.00087
In5 0.00111 -0.00097 -0.00643
In6 0.00007 0.00273 0.00244
In7 -0.00005 -0.00003 0.00360
In8 -0.00081 0.00200 -0.00390
In9 -0.00100 -0.00660 0.02441
In10 0.00028 0.00262 0.01862
In11 0.00033 0.00098 -0.00060
In12 0.00017 -0.00761 0.00331
In13 0.00001 0.00349 -0.01219
In14 0.00004 -0.00237 0.00249
In15 -0.00029 0.00096 0.00124
In16 0.00013 0.00171 0.00345

Ni17 moved by 0.00049 0.00092 -0.01496
Si1 0.00016 0.00387 0.00389
Si2 -0.00012 -0.00225 -0.00251
Si3 -0.00017 0.00096 -0.00151
Si4 0.00016 -0.00068 0.00178
Si5 -0.00011 0.00089 0.00295
Si6 0.00024 0.00020 -0.00103
Si7 -0.00021 0.00301 0.00015
Si8 -0.00030 -0.00430 -0.00493
Si9 0.00021 0.00086 -0.00256
Si10 -0.00004 -0.00101 0.00318
Si11 0.00030 -0.00146 0.00339
Si12 -0.00039 0.00069 -0.00375
Si13 0.00014 0.00279 0.00235
Si14 -0.00033 0.00918 0.00253
Si15 0.00171 0.02251 -0.02770
Si16 0.00013 -0.00118 0.00299
Si17 -0.00018 -0.00060 0.00899
Si18 -0.00005 0.00226 0.00228
Si19 -0.00246 -0.00192 -0.00501
Si20 0.00001 -0.00234 -0.00020
Si21 0.00004 0.00127 -0.00048
Si22 0.00288 -0.00013 0.00047
Si23 -0.00013 -0.00132 -0.00222
Si24 -0.00027 0.00094 -0.00504
Ni1 0.00021 -0.00211 -0.00012
Ni2 0.00023 0.00167 -0.00090
Ni3 -0.00028 -0.00049 -0.00024
Ni4 0.00022 -0.00047 -0.00002
Ni5 -0.00021 -0.00110 -0.00066
Ni6 -0.00003 0.00113 -0.00010
Ni7 0.00035 -0.00122 0.00261
Ni8 -0.00052 0.00186 -0.00163
Ni9 -0.00001 -0.00065 0.00023
Ni10 -0.00031 0.00068 0.00058
Ni11 0.00049 0.00024 0.00101
Ni12 0.00005 0.00162 0.00153
Ni13 -0.00016 -0.00058 0.00123
Ni14 0.00425 -0.01781 0.00825
Ni15 -0.00013 0.00015 -0.00164
Ni16 0.00034 -0.00047 -0.00198
Ni17 -0.00598 -0.01777 0.07347
Ni18 0.00020 0.00100 -0.00943
Ni19 0.00098 -0.00078 0.00096
Ni20 -0.00041 0.00097 -0.00191
Ni21 -0.00147 -0.00306 -0.00790
Ni22 -0.00060 0.00372 -0.00251
Ni23 -0.00022 -0.00071 -0.00248
Ni24 0.00081 0.00099 -0.00047
In1 0.00001 0.00056 0.00005
In2 -0.00013 -0.00094 0.00129
In3 0.00047 -0.00076 0.00545
In4 -0.00011 -0.00160 -0.00072
In5 0.00113 -0.00109 -0.00659
In6 0.00006 0.00278 0.00233
In7 -0.00004 -0.00015 0.00355
In8 -0.00075 0.00193 -0.00386
In9 0.00075 0.00534 -0.02051
In10 -0.00026 -0.00244 -0.01453
In11 0.00027 0.00097 -0.00062
In12 0.00018 -0.00759 0.00346
In13 -0.00004 0.00374 -0.01227
In14 -0.00011 -0.00208 0.00202
In15 -0.00056 0.00071 0.00164
In16 0.00013 0.00150 0.00344

Ni18 moved by 0.01500 0.00001 -0.00028
Si1 0.00016 0.00378 0.00393
Si2 -0.00013 -0.00222 -0.00254
Si3 -0.00020 0.00098 -0.00143
Si4 0.00016 -0.00069 0.00184
Si5 -0.00012 0.00086 0.00286
Si6 0.00025 0.00013 -0.00109
Si7 -0.00022 0.00301 0.00013
Si8 -0.00032 -0.00417 -0.00494
Si9 0.00022 0.00082 -0.00248
Si10 -0.00002 -0.00100 0.00322
Si11 0.00034 -0.00142 0.00341
Si12 -0.00040 0.00065 -0.00385
Si13 0.00196 0.00167 0.00165
Si14 0.00011 0.00452 0.00684
Si15 0.00040 -0.00027 0.00324
Si16 0.06054 -0.00197 0.00192
Si17 -0.00227 -0.00033 0.00100
Si18 -0.00126 -0.00005 0.00118
Si19 -0.00157 -0.00361 -0.00452
Si20 0.00085 -0.00246 -0.00033
Si21 -0.00013 0.00132 -0.00071
Si22 0.00300 0.00015 -0.00003
Si23 -0.00026 -0.00069 -0.00342
Si24 0.00018 0.00091 -0.00496
Ni1 0.00022 -0.00209 -0.00009
Ni2 0.00025 0.00171 -0.00083
Ni3 -0.00031 -0.00045 -0.00030
Ni4 0.00024 -0.00044 0.00002
Ni5 -0.00017 -0.00112 -0.00070
Ni6 -0.00003 0.00112 -0.00011
Ni7 0.00037 -0.00123 0.00261
Ni8 -0.00055 0.00183 -0.00164
Ni9 -0.00002 -0.00065 0.00030
Ni10 -0.00033 0.00066 0.00055
Ni11 0.00052 0.00027 0.00101
Ni12 0.00002 0.00162 0.00151
Ni13 0.05047 0.00009 -0.00009
Ni14 0.00065 -0.00106 -0.00108
Ni15 0.00235 0.00052 -0.00123
Ni16 -0.00035 -0.00036 -0.00098
Ni17 0.00253 -0.00052 -0.00196
Ni18 -0.13715 0.00029 0.00051
Ni19 0.00162 -0.00062 0.00167
Ni20 -0.00009 0.00059 -0.00182
Ni21 -0.00151 -0.00047 0.00085
Ni22 -0.00098 0.00186 0.00008
Ni23 -0.00079 -0.00080 -0.00225
Ni24 -0.00025 0.00124 0.00155
In1 0.00001 0.00056 0.00002
In2 -0.00014 -0.00093 0.00128
In3 0.00040 -0.00052 0.00575
In4 -0.00012 -0.00162 -0.00079
In5 0.00112 -0.00104 -0.00652
In6 0.00008 0.00276 0.00238
In7 -0.00007 -0.00010 0.00357
In8 -0.00077 0.00195 -0.00388
In9 0.00030 -0.00033 0.00159
In10 0.02119 0.00015 0.00040
In11 0.00029 0.00098 -0.00063
In12 0.00012 -0.00760 0.00340
In13 -0.00017 0.00361 -0.01221
In14 -0.00003 -0.00223 0.00225
In15 -0.00043 0.00084 0.00144
In16 0.00027 0.00162 0.00344

Ni18 moved by -0.01500 -0.00001 0.00028
Si1 0.00017 0.00378 0.00390
Si2 -0.00015 -0.00220 -0.00252
Si3 -0.00014 0.00097 -0.00144
Si4 0.00016 -0.00069 0.00182
Si5 -0.00012 0.00089 0.00287
Si6 0.00024 0.00014 -0.00106
Si7 -0.00021 0.00299 0.00011
Si8 -0.00032 -0.00419 -0.00493
Si9 0.00021 0.00083 -0.00251
Si10 -0.00003 -0.00100 0.00322
Si11 0.00024 -0.00141 0.00340
Si12 -0.00041 0.00065 -0.00384
Si13 -0.00169 0.00148 0.00157
Si14 0.00007 0.00438 0.00690
Si15 -0.00090 -0.00015 0.00329
Si16 -0.06033 -0.00204 0.00424
Si17 0.00183 -0.00030 0.00080
Si18 0.00159 -0.00002 0.00095
Si19 -0.00159 -0.00336 -0.00451
Si20 -0.00081 -0.00229 -0.00032
Si21 0.00015 0.00128 -0.00064
Si22 0.00297 -0.00035 0.00006
Si23 -0.00032 -0.00058 -0.00349
Si24 -0.00077 0.00093 -0.00492
Ni1 0.00020 -0.00210 -0.00010
Ni2 0.00023 0.00171 -0.00086
Ni3 -0.00032 -0.00046 -0.00030
Ni4 0.00025 -0.00043 0.00002
Ni5 -0.00024 -0.00112 -0.00070
Ni6 0.00001 0.00112 -0.00011
Ni7 0.00035 -0.00125 0.00261
Ni8 -0.00052 0.00183 -0.00166
Ni9 -0.00001 -0.00065 0.00028
Ni10 -0.00029 0.00067 0.00058
Ni11 0.00050 0.00027 0.00103
Ni12 0.00010 0.00164 0.00153
Ni13 -0.05077 -0.00004 0.00190
Ni14 0.00024 -0.00100 -0.00110
Ni15 -0.00260 0.00055 -0.00108
Ni16 0.00105 -0.00043 -0.00110
Ni17 -0.00260 -0.00052 -0.00174
Ni18 0.13744 0.00060 -0.00448
Ni19 0.00170 -0.00063 0.00127
Ni20 -0.00075 0.00058 -0.00178
Ni21 -0.00187 -0.00044 0.00081
Ni22 -0.00119 0.00183 0.00023
Ni23 0.00039 -0.00085 -0.00232
Ni24 -0.00023 0.00133 0.00174
In1 -0.00001 0.00056 0.00004
In2 -0.00010 -0.00094 0.00126
In3 0.00042 -0.00051 0.00572
In4 -0.00013 -0.00164 -0.00078
In5 0.00111 -0.00102 -0.00651
In6 0.00005 0.00275 0.00238
In7 -0.00002 -0.00008 0.00357
In8 -0.00078 0.00197 -0.00388
In9 -0.00042 -0.00051 0.00156
In10 -0.02122 0.00025 0.00131
In11 0.00031 0.00096 -0.00059
In12 0.00023 -0.00760 0.00337
In13 0.00014 0.00362 -0.01226
In14 -0.00003 -0.00220 0.00228
In15 -0.00043 0.00083 0.00144
In16 -0.00001 0.00159 0.00344

Ni18 moved by -0.00002 0.01500 -0.00033
Si1 0.00018 0.00377 0.00391
Si2 -0.00015 -0.00217 -0.00256
Si3 -0.00017 0.00097 -0.00142
Si4 0.00015 -0.00068 0.00184
Si5 -0.00012 0.00090 0.00288
Si6 0.00024 0.00015 -0.00103
Si7 -0.00022 0.00294 0.00013
Si8 -0.00031 -0.00418 -0.00497
Si9 0.00022 0.00085 -0.00248
Si10 -0.00002 -0.00096 0.00322
Si11 0.00029 -0.00140 0.00349
Si12 -0.00040 0.00065 -0.00383
Si13 0.00015 -0.00048 0.00165
Si14 0.00008 0.00461 0.00705
Si15 -0.00023 0.00003 0.00314
Si16 -0.00028 0.02088 -0.01792
Si17 -0.00046 0.09454 -0.00961
Si18 0.00019 -0.00045 0.00159
Si19 -0.00158 -0.00359 -0.00438
Si20 0.00004 -0.00193 0.00005
Si21 0.00000 0.00096 -0.00084
Si22 0.00286 0.00000 -0.00004
Si23 -0.00032 -0.00074 -0.00340
Si24 -0.00030 0.00109 -0.00517
Ni1 0.00021 -0.00208 -0.00008
Ni2 0.00024 0.00171 -0.00083
Ni3 -0.00031 -0.00046 -0.00026
Ni4 0.00024 -0.00045 -0.00001
Ni5 -0.00021 -0.00113 -0.00075
Ni6 -0.00001 0.00110 -0.00017
Ni7 0.00036 -0.00116 0.00267
Ni8 -0.00054 0.00184 -0.00166
Ni9 -0.00001 -0.00062 0.00035
Ni10 -0.00031 0.00061 0.00049
Ni11 0.00051 0.00026 0.00100
Ni12 0.00006 0.00157 0.00143
Ni13 0.00028 0.03692 0.02229
Ni14 0.00043 -0.00116 -0.00227
Ni15 -0.00015 0.00026 -0.00113
Ni16 0.00037 0.00194 0.00027
Ni17 -0.00005 0.00028 -0.00196
Ni18 0.00041 -0.15823 0.01067
Ni19 0.00171 -0.00050 0.00155
Ni20 -0.00042 0.00049 -0.00189
Ni21 -0.00162 -0.00061 0.00074
Ni22 -0.00108 0.00204 0.00007
Ni23 -0.00019 -0.00076 -0.00204
Ni24 -0.00026 0.00118 0.00162
In1 0.00000 0.00058 0.00004
In2 -0.00013 -0.00095 0.00129
In3 0.00041 -0.00054 0.00569
In4 -0.00012 -0.00161 -0.00080
In5 0.00110 -0.00103 -0.00650
In6 0.00007 0.00279 0.00240
In7 -0.00005 -0.00010 0.00361
In8 -0.00079 0.00198 -0.00388
In9 0.00014 0.00212 0.01048
In10 -0.00029 0.00078 -0.01099
In11 0.00031 0.00096 -0.00059
In12 0.00018 -0.00761 0.00329
In13 -0.00002 0.00351 -0.01251
In14 -0.00002 -0.00219 0.00225
In15 -0.00042 0.00087 0.00145
In16 0.00012 0.00166 0.00336

Ni18 moved by 0.00002 -0.01500 0.00033
Si1 0.00015 0.00379 0.00392
Si2 -0.00013 -0.00224 -0.00250
Si3 -0.00017 0.00099 -0.00145
Si4 0.00017 -0.00069 0.00182
Si5 -0.00013 0.00085 0.00285
Si6 0.00024 0.00012 -0.00111
Si7 -0.00021 0.00307 0.00011
Si8 -0.00032 -0.00417 -0.00490
Si9 0.00021 0.00080 -0.00251
Si10 -0.00003 -0.00104 0.00321
Si11 0.00029 -0.00144 0.00332
Si12 -0.00041 0.00065 -0.00386
Si13 0.00011 0.00372 0.00179
Si14 0.00010 0.00429 0.00670
Si15 -0.00027 -0.00046 0.00342
Si16 0.00045 -0.02278 0.02218
Si17 0.00002 -0.09835 0.01124
Si18 0.00014 0.00040 0.00050
Si19 -0.00159 -0.00338 -0.00466
Si20 0.00000 -0.00285 -0.00072
Si21 0.00002 0.00164 -0.00053
Si22 0.00310 -0.00021 0.00008
Si23 -0.00026 -0.00052 -0.00352
Si24 -0.00029 0.00077 -0.00469
Ni1 0.00021 -0.00211 -0.00011
Ni2 0.00025 0.00171 -0.00086
Ni3 -0.00031 -0.00045 -0.00035
Ni4 0.00025 -0.00042 0.00005
Ni5 -0.00021 -0.00110 -0.00064
Ni6 -0.00001 0.00114 -0.00006
Ni7 0.00036 -0.00131 0.00255
Ni8 -0.00053 0.00182 -0.00164
Ni9 -0.00002 -0.00068 0.00024
Ni10 -0.00031 0.00073 0.00064
Ni11 0.00052 0.00027 0.00104
Ni12 0.00006 0.00169 0.00162
Ni13 -0.00058 -0.03935 -0.02082
Ni14 0.00046 -0.00089 0.00007
Ni15 -0.00010 0.00076 -0.00117
Ni16 0.00032 -0.00275 -0.00232
Ni17 -0.00003 -0.00133 -0.00173
Ni18 -0.00009 0.16336 -0.01320
Ni19 0.00161 -0.00076 0.00138
Ni20 -0.00042 0.00066 -0.00170
Ni21 -0.00176 -0.00030 0.00091
Ni22 -0.00109 0.00164 0.00024
Ni23 -0.00022 -0.00089 -0.00253
Ni24 -0.00022 0.00140 0.00168
In1 0.00000 0.00054 0.00002
In2 -0.00012 -0.00092 0.00125
In3 0.00040 -0.00049 0.00578
In4 -0.00012 -0.00166 -0.00078
In5 0.00113 -0.00103 -0.00652
In6 0.00007 0.00271 0.00236
In7 -0.00005 -0.00008 0.00354
In8 -0.00077 0.00194 -0.00389
In9 -0.00027 -0.00295 -0.00767
In10 0.00027 -0.00109 0.01377
In11 0.00029 0.00098 -0.00063
In12 0.00017 -0.00758 0.00349
In13 -0.00001 0.00373 -0.01194
In14 -0.00004 -0.00225 0.00227
In15 -0.00044 0.00080 0.00143
In16 0.00014 0.00154 0.00353

Ni18 moved by -0.00049 -0.00092 0.01496
Si1 0.00016 0.00376 0.00390
Si2 -0.00014 -0.00222 -0.00248
Si3 -0.00017 0.00099 -0.00138
Si4 0.00016 -0.00068 0.00188
Si5 -0.00013 0.00089 0.00283
Si6 0.00025 0.00018 -0.00104
Si7 -0.00022 0.00305 0.00011
Si8 -0.00032 -0.00416 -0.00494
Si9 0.00022 0.00082 -0.00249
Si10 -0.00003 -0.00091 0.00323
Si11 0.00028 -0.00135 0.00351
Si12 -0.00042 0.00063 -0.00393
Si13 0.00004 -0.00513 0.00092
Si14 0.00014 0.00333 0.00607
Si15 -0.00030 0.00031 0.00210
Si16 -0.00270 -0.02443 0.03185
Si17 -0.00011 -0.00241 -0.00061
Si18 0.00017 0.00011 -0.00712
Si19 -0.00158 -0.00383 -0.00470
Si20 0.00000 -0.00210 0.00000
Si21 -0.00002 0.00154 -0.00152
Si22 0.00289 -0.00004 0.00008
Si23 -0.00026 -0.00046 -0.00361
Si24 -0.00033 0.00092 -0.00568
Ni1 0.00020 -0.00210 -0.00014
Ni2 0.00025 0.00174 -0.00084
Ni3 -0.00033 -0.00046 -0.00032
Ni4 0.00025 -0.00042 0.00004
Ni5 -0.00022 -0.00114 -0.00084
Ni6 0.00000 0.00112 -0.00012
Ni7 0.00036 -0.00115 0.00275
Ni8 -0.00051 0.00180 -0.00163
Ni9 0.00000 -0.00059 0.00043
Ni10 -0.00032 0.00050 0.00042
Ni11 0.00052 0.00026 0.00105
Ni12 0.00006 0.00156 0.00149
Ni13 -0.00294 0.01538 -0.00814
Ni14 0.00047 -0.00186 -0.00226
Ni15 -0.00011 0.00272 0.00670
Ni16 0.00040 -0.00121 0.00179
Ni17 -0.00010 -0.00041 0.00713
Ni18 0.00599 0.02140 -0.07170
Ni19 0.00194 -0.00063 0.00139
Ni20 -0.00041 -0.00053 -0.00070
Ni21 -0.00170 -0.00021 0.00158
Ni22 -0.00115 0.00193 0.00108
Ni23 -0.00013 -0.00095 -0.00059
Ni24 -0.00044 0.00133 0.00202
In1 -0.00001 0.00054 0.00009
In2 -0.00011 -0.00093 0.00129
In3 0.00041 -0.00046 0.00586
In4 -0.00010 -0.00165 -0.00085
In5 0.00113 -0.00101 -0.00644
In6 0.00006 0.00280 0.00250
In7 -0.00004 -0.00014 0.00353
In8 -0.00079 0.00195 -0.00379
In9 0.00008 0.00178 0.01780
In10 -0.00044 -0.00658 0.02505
In11 0.00032 0.00105 -0.00073
In12 0.00018 -0.00776 0.00333
In13 0.00000 0.00320 -0.01229
In14 -0.00001 -0.00237 0.00227
In15 -0.00048 0.00090 0.00131
In16 0.00011 0.00180 0.00349

Ni18 moved by 0.00049 0.00092 -0.01496
Si1 0.00017 0.00380 0.00393
Si2 -0.00014 -0.00220 -0.00257
Si3 -0.00017 0.00097 -0.00149
Si4 0.00016 -0.00069 0.00178
Si5 -0.00011 0.00086 0.00290
Si6 0.00024 0.00009 -0.00111
Si7 -0.00021 0.00295 0.00013
Si8 -0.00031 -0.00420 -0.00492
Si9 0.00021 0.00084 -0.00251
Si10 -0.00003 -0.00108 0.00320
Si11 0.00030 -0.00149 0.00330
Si12 -0.00039 0.00066 -0.00376
Si13 0.00023 0.00864 0.00309
Si14 0.00004 0.00554 0.00773
Si15 -0.00020 -0.00073 0.00450
Si16 0.00254 0.02177 -0.02798
Si17 -0.00033 0.00188 0.00252
Si18 0.00016 -0.00015 0.00932
Si19 -0.00159 -0.00311 -0.00434
Si20 0.00004 -0.00271 -0.00058
Si21 0.00004 0.00105 0.00013
Si22 0.00308 -0.00015 -0.00003
Si23 -0.00032 -0.00081 -0.00331
Si24 -0.00026 0.00093 -0.00424
Ni1 0.00021 -0.00210 -0.00004
Ni2 0.00023 0.00168 -0.00086
Ni3 -0.00030 -0.00045 -0.00028
Ni4 0.00023 -0.00045 0.00000
Ni5 -0.00020 -0.00110 -0.00056
Ni6 -0.00002 0.00112 -0.00010
Ni7 0.00036 -0.00132 0.00248
Ni8 -0.00055 0.00186 -0.00167
Ni9 -0.00003 -0.00071 0.00015
Ni10 -0.00030 0.00084 0.00071
Ni11 0.00050 0.00028 0.00099
Ni12 0.00006 0.00170 0.00156
Ni13 0.00248 -0.01799 0.00824
Ni14 0.00043 -0.00018 0.00013
Ni15 -0.00014 -0.00163 -0.00897
Ni16 0.00029 0.00026 -0.00383
Ni17 0.00003 -0.00065 -0.01119
Ni18 -0.00532 -0.01884 0.07156
Ni19 0.00137 -0.00063 0.00153
Ni20 -0.00043 0.00171 -0.00286
Ni21 -0.00169 -0.00071 0.00011
Ni22 -0.00102 0.00175 -0.00081
Ni23 -0.00028 -0.00069 -0.00392
Ni24 -0.00003 0.00124 0.00128
In1 0.00001 0.00058 -0.00003
In2 -0.00014 -0.00094 0.00125
In3 0.00041 -0.00057 0.00562
In4 -0.00014 -0.00161 -0.00073
In5 0.00110 -0.00105 -0.00658
In6 0.00007 0.00270 0.00225
In7 -0.00006 -0.00004 0.00361
In8 -0.00076 0.00197 -0.00397
In9 -0.00023 -0.00305 -0.01585
In10 0.00055 0.00677 -0.02291
In11 0.00028 0.00090 -0.00049
In12 0.00017 -0.00743 0.00345
In13 -0.00003 0.00403 -0.01218
In14 -0.00005 -0.00207 0.00225
In15 -0.00038 0.00077 0.00157
In16 0.00015 0.00140 0.00340

Ni19 moved by 0.01500 0.00001 -0.00028
Si1 0.00018 0.00377 0.00391
Si2 -0.00014 -0.00221 -0.00255
Si3 -0.00017 0.00097 -0.00146
Si4 0.00014 -0.00069 0.00178
Si5 -0.00012 0.00086 0.00285
Si6 0.00025 0.00011 -0.00107
Si7 -0.00021 0.00301 0.00012
Si8 -0.00032 -0.00418 -0.00502
Si9 0.00022 0.00086 -0.00260
Si10 -0.00003 -0.00099 0.00321
Si11 0.00029 -0.00142 0.00340
Si12 -0.00044 0.00060 -0.00387
Si13 0.00012 0.00140 0.00162
Si14 0.00091 0.00452 0.00801
Si15 -0.00055 -0.00081 0.00331
Si16 0.00009 -0.00077 0.00170
Si17 -0.00020 -0.00038 0.00069
Si18 0.00028 0.00028 0.00008
Si19 0.00661 -0.01182 0.01105
Si20 0.00002 -0.00231 -0.00028
Si21 0.00001 0.00129 -0.00069
Si22 0.10231 0.00231 0.00102
Si23 0.04963 0.00008 -0.00669
Si24 -0.00030 0.00091 -0.00490
Ni1 0.00022 -0.00212 -0.00006
Ni2 0.00024 0.00172 -0.00084
Ni3 -0.00037 -0.00044 -0.00029
Ni4 0.00029 -0.00043 0.00010
Ni5 -0.00021 -0.00112 -0.00065
Ni6 0.00000 0.00115 -0.00006
Ni7 0.00036 -0.00125 0.00263
Ni8 -0.00060 0.00183 -0.00163
Ni9 -0.00001 -0.00064 0.00029
Ni10 -0.00032 0.00068 0.00059
Ni11 0.00051 0.00027 0.00146
Ni12 0.00006 0.00163 0.00151
Ni13 -0.00018 -0.00123 0.00027
Ni14 0.00033 0.00008 -0.00157
Ni15 -0.00011 0.00056 -0.00113
Ni16 0.00036 -0.00040 -0.00107
Ni17 -0.00003 -0.00058 -0.00114
Ni18 0.00014 0.00109 -0.00019
Ni19 -0.13166 0.00363 -0.00836
Ni20 -0.00044 0.00051 -0.00191
Ni21 -0.00160 -0.00123 -0.00176
Ni22 0.00546 0.00456 0.00384
Ni23 -0.00022 -0.00083 -0.00225
Ni24 -0.03271 -0.00160 -0.00327
In1 0.00000 0.00056 0.00003
In2 -0.00012 -0.00094 0.00125
In3 0.00190 -0.00071 0.00592
In4 -0.00002 -0.00188 -0.00108
In5 0.00108 -0.00115 -0.00653
In6 0.00006 0.00275 0.00238
In7 -0.00005 -0.00008 0.00357
In8 -0.00072 0.00223 -0.00378
In9 0.00001 -0.00028 0.00180
In10 -0.00009 -0.00035 0.00162
In11 0.00030 0.00101 -0.00040
In12 0.00017 -0.00760 0.00341
In13 -0.00001 0.00363 -0.01224
In14 0.00028 -0.00216 0.00173
In15 -0.00104 0.00216 0.00074
In16 0.00013 0.00159 0.00343

Ni19 moved by -0.01500 -0.00001 0.00028
Si1 0.00015 0.00379 0.00392
Si2 -0.00014 -0.00221 -0.00251
Si3 -0.00017 0.00099 -0.00141
Si4 0.00019 -0.00069 0.00188
Si5 -0.00012 0.00089 0.00288
Si6 0.00024 0.00015 -0.00107
Si7 -0.00022 0.00300 0.00012
Si8 -0.00031 -0.00418 -0.00485
Si9 0.00021 0.00079 -0.00239
Si10 -0.00002 -0.00100 0.00323
Si11 0.00029 -0.00141 0.00341
Si12 -0.00037 0.00070 -0.00382
Si13 0.00014 0.00160 0.00158
Si14 -0.00074 0.00442 0.00568
Si15 0.00003 0.00037 0.00320
Si16 0.00007 -0.00079 0.00176
Si17 -0.00026 -0.00054 0.00097
Si18 0.00004 -0.00031 0.00200
Si19 -0.00991 0.00440 -0.01994
Si20 0.00002 -0.00242 -0.00033
Si21 0.00001 0.00130 -0.00066
Si22 -0.09634 0.00245 0.00074
Si23 -0.05022 -0.00412 -0.00156
Si24 -0.00029 0.00095 -0.00496
Ni1 0.00019 -0.00208 -0.00013
Ni2 0.00024 0.00170 -0.00085
Ni3 -0.00025 -0.00047 -0.00031
Ni4 0.00020 -0.00044 -0.00006
Ni5 -0.00021 -0.00112 -0.00075
Ni6 -0.00002 0.00110 -0.00017
Ni7 0.00036 -0.00123 0.00260
Ni8 -0.00047 0.00183 -0.00167
Ni9 -0.00002 -0.00066 0.00029
Ni10 -0.00031 0.00066 0.00054
Ni11 0.00051 0.00027 0.00059
Ni12 0.00006 0.00163 0.00153
Ni13 -0.00015 -0.00124 0.00014
Ni14 0.00056 -0.00214 -0.00058
Ni15 -0.00015 0.00047 -0.00113
Ni16 0.00034 -0.00041 -0.00107
Ni17 -0.00005 -0.00046 -0.00247
Ni18 0.00022 0.00099 -0.00077
Ni19 0.13521 -0.00674 0.01011
Ni20 -0.00041 0.00064 -0.00170
Ni21 -0.00171 0.00029 0.00344
Ni22 -0.00772 -0.00091 -0.00306
Ni23 -0.00019 -0.00082 -0.00234
Ni24 0.03229 0.00428 0.00655
In1 0.00000 0.00056 0.00003
In2 -0.00012 -0.00093 0.00129
In3 -0.00113 -0.00034 0.00550
In4 -0.00023 -0.00141 -0.00048
In5 0.00115 -0.00091 -0.00650
In6 0.00007 0.00276 0.00239
In7 -0.00005 -0.00010 0.00357
In8 -0.00083 0.00170 -0.00399
In9 -0.00014 -0.00053 0.00129
In10 0.00006 0.00008 0.00134
In11 0.00029 0.00095 -0.00082
In12 0.00017 -0.00759 0.00336
In13 -0.00002 0.00361 -0.01220
In14 -0.00034 -0.00227 0.00273
In15 0.00015 -0.00043 0.00244
In16 0.00013 0.00161 0.00345

Ni19 moved by -0.00002 0.01500 -0.00033
Si1 0.00015 0.00375 0.00394
Si2 -0.00014 -0.00220 -0.00256
Si3 -0.00017 0.00097 -0.00141
Si4 0.00018 -0.00064 0.00190
Si5 -0.00014 0.00091 0.00294
Si6 0.00024 0.00017 -0.00107
Si7 -0.00022 0.00300 0.00012
Si8 -0.00034 -0.00414 -0.00502
Si9 0.00018 0.00084 -0.00230
Si10 -0.00002 -0.00100 0.00321
Si11 0.00030 -0.00142 0.00342
Si12 -0.00034 0.00063 -0.00407
Si13 0.00014 0.00148 0.00150
Si14 0.00037 0.00430 0.00823
Si15 -0.00036 0.00021 0.00333
Si16 0.00006 -0.00080 0.00177
Si17 -0.00015 -0.00037 0.00068
Si18 0.00017 0.00035 0.00107
Si19 -0.01369 0.00907 -0.03151
Si20 0.00003 -0.00234 -0.00031
Si21 0.00001 0.00128 -0.00063
Si22 -0.00195 0.03727 0.01599
Si23 0.00268 0.02530 0.01186
Si24 -0.00029 0.00096 -0.00501
Ni1 0.00020 -0.00205 -0.00010
Ni2 0.00024 0.00170 -0.00082
Ni3 -0.00029 -0.00047 -0.00020
Ni4 0.00024 -0.00044 0.00002
Ni5 -0.00021 -0.00114 -0.00072
Ni6 0.00001 0.00109 -0.00021
Ni7 0.00035 -0.00121 0.00266
Ni8 -0.00047 0.00186 -0.00127
Ni9 -0.00002 -0.00064 0.00029
Ni10 -0.00031 0.00065 0.00056
Ni11 0.00044 0.00025 0.00065
Ni12 0.00006 0.00160 0.00151
Ni13 -0.00015 -0.00129 0.00023
Ni14 0.00102 -0.00097 -0.00117
Ni15 -0.00014 0.00057 -0.00114
Ni16 0.00037 -0.00041 -0.00093
Ni17 0.00001 -0.00021 -0.00166
Ni18 0.00018 0.00116 -0.00046
Ni19 0.00738 -0.27703 0.01294
Ni20 -0.00043 0.00051 -0.00182
Ni21 0.00019 0.00195 0.00071
Ni22 0.00163 0.00378 0.00089
Ni23 -0.00020 -0.00080 -0.00227
Ni24 0.00239 0.19030 -0.00068
In1 0.00000 0.00060 0.00004
In2 -0.00013 -0.00096 0.00130
In3 0.00050 -0.00061 0.00686
In4 -0.00005 -0.00105 -0.00098
In5 0.00109 -0.00105 -0.00608
In6 0.00006 0.00277 0.00241
In7 -0.00005 -0.00009 0.00357
In8 -0.00082 0.00178 -0.00337
In9 -0.00007 -0.00059 0.00175
In10 0.00002 -0.00011 0.00138
In11 0.00037 0.00115 -0.00114
In12 0.00017 -0.00760 0.00339
In13 -0.00002 0.00364 -0.01224
In14 -0.00015 -0.00225 0.00385
In15 -0.00025 0.00644 -0.01725
In16 0.00014 0.00158 0.00343

Ni19 moved by 0.00002 -0.01500 0.00033
Si1 0.00018 0.00380 0.00388
Si2 -0.00014 -0.00222 -0.00250
Si3 -0.00017 0.00099 -0.00146
Si4 0.00014 -0.00073 0.00176
Si5 -0.00010 0.00084 0.00279
Si6 0.00025 0.00009 -0.00107
Si7 -0.00021 0.00301 0.00012
Si8 -0.00029 -0.00422 -0.00485
Si9 0.00024 0.00082 -0.00269
Si10 -0.00003 -0.00099 0.00323
Si11 0.00028 -0.00142 0.00340
Si12 -0.00047 0.00066 -0.00361
Si13 0.00013 0.00151 0.00170
Si14 -0.00020 0.00460 0.00549
Si15 -0.00013 -0.00064 0.00324
Si16 0.00010 -0.00076 0.00169
Si17 -0.00030 -0.00056 0.00098
Si18 0.00015 -0.00039 0.00100
Si19 0.01114 -0.01625 0.02387
Si20 0.00001 -0.00239 -0.00030
Si21 0.00000 0.00132 -0.00073
Si22 0.00798 -0.03669 -0.01493
Si23 -0.00356 -0.02716 -0.01957
Si24 -0.00030 0.00090 -0.00485
Ni1 0.00021 -0.00214 -0.00009
Ni2 0.00024 0.00172 -0.00087
Ni3 -0.00033 -0.00044 -0.00040
Ni4 0.00025 -0.00043 0.00002
Ni5 -0.00020 -0.00110 -0.00068
Ni6 -0.00003 0.00115 -0.00001
Ni7 0.00036 -0.00127 0.00256
Ni8 -0.00060 0.00180 -0.00204
Ni9 -0.00002 -0.00066 0.00030
Ni10 -0.00031 0.00069 0.00056
Ni11 0.00059 0.00028 0.00140
Ni12 0.00005 0.00166 0.00153
Ni13 -0.00018 -0.00119 0.00019
Ni14 -0.00016 -0.00109 -0.00096
Ni15 -0.00011 0.00047 -0.00113
Ni16 0.00032 -0.00041 -0.00122
Ni17 -0.00009 -0.00083 -0.00196
Ni18 0.00017 0.00091 -0.00048
Ni19 -0.00438 0.27673 -0.01076
Ni20 -0.00041 0.00063 -0.00178
Ni21 -0.00348 -0.00288 0.00087
Ni22 -0.00388 -0.00011 -0.00057
Ni23 -0.00021 -0.00085 -0.00231
Ni24 -0.00283 -0.18881 0.00385
In1 0.00000 0.00052 0.00002
In2 -0.00012 -0.00091 0.00123
In3 0.00031 -0.00040 0.00461
In4 -0.00019 -0.00222 -0.00061
In5 0.00114 -0.00101 -0.00695
In6 0.00007 0.00274 0.00235
In7 -0.00005 -0.00009 0.00358
In8 -0.00073 0.00215 -0.00439
In9 -0.00006 -0.00022 0.00132
In10 -0.00004 -0.00016 0.00158
In11 0.00024 0.00080 -0.00007
In12 0.00018 -0.00759 0.00338
In13 0.00000 0.00360 -0.01221
In14 0.00009 -0.00217 0.00065
In15 -0.00065 -0.00465 0.01944
In16 0.00012 0.00162 0.00345

Ni19 moved by -0.00049 -0.00092 0.01496
Si1 0.00016 0.00379 0.00386
Si2 -0.00014 -0.00222 -0.00258
Si3 -0.00017 0.00097 -0.00143
Si4 0.00017 -0.00060 0.00190
Si5 -0.00011 0.00089 0.00286
Si6 0.00023 0.00012 -0.00111
Si7 -0.00022 0.00301 0.00010
Si8 -0.00028 -0.00407 -0.00471
Si9 0.00027 0.00087 -0.00214
Si10 -0.00002 -0.00100 0.00320
Si11 0.00029 -0.00140 0.00340
Si12 -0.00036 0.00052 -0.00297
Si13 0.00013 0.00140 0.00152
Si14 0.00175 0.00569 0.00764
Si15 -0.00028 -0.00001 0.00228
Si16 0.00014 -0.00065 0.00179
Si17 -0.00020 -0.00046 0.00118
Si18 -0.00026 -0.00051 0.00239
Si19 0.01768 -0.02732 0.03894
Si20 0.00003 -0.00228 -0.00034
Si21 0.00002 0.00124 -0.00067
Si22 -0.00613 0.01561 0.00828
Si23 -0.00470 0.00561 0.01098
Si24 -0.00031 0.00098 -0.00490
Ni1 0.00022 -0.00200 0.00006
Ni2 0.00024 0.00174 -0.00082
Ni3 -0.00028 -0.00066 -0.00014
Ni4 0.00023 -0.00054 -0.00038
Ni5 -0.00020 -0.00116 -0.00074
Ni6 -0.00003 0.00110 -0.00031
Ni7 0.00036 -0.00124 0.00260
Ni8 -0.00049 0.00201 -0.00208
Ni9 -0.00003 -0.00068 0.00033
Ni10 -0.00030 0.00069 0.00056
Ni11 0.00065 0.00019 -0.00003
Ni12 0.00005 0.00164 0.00155
Ni13 -0.00016 -0.00120 0.00002
Ni14 0.00178 -0.00269 -0.00169
Ni15 -0.00010 0.00047 -0.00103
Ni16 0.00031 -0.00049 -0.00114
Ni17 0.00086 -0.00059 -0.00130
Ni18 0.00038 0.00111 -0.00053
Ni19 -0.00580 0.02578 -0.10801
Ni20 -0.00042 0.00059 -0.00170
Ni21 -0.00539 -0.00034 0.00350
Ni22 0.00309 0.00409 0.01118
Ni23 -0.00020 -0.00085 -0.00239
Ni24 -0.00463 -0.01678 -0.00499
In1 0.00001 0.00056 0.00004
In2 -0.00013 -0.00095 0.00127
In3 0.00039 0.00314 0.01002
In4 -0.00030 -0.00167 0.00015
In5 0.00121 -0.00074 -0.00677
In6 0.00008 0.00273 0.00240
In7 -0.00005 -0.00007 0.00360
In8 -0.00086 0.00188 -0.00443
In9 0.00009 -0.00013 0.00134
In10 0.00016 0.00004 0.00105
In11 0.00041 0.00149 -0.00074
In12 0.00017 -0.00757 0.00334
In13 -0.00001 0.00362 -0.01219
In14 -0.00057 -0.00256 0.00099
In15 0.00144 -0.01173 0.03450
In16 0.00013 0.00159 0.00345

Ni19 moved by 0.00049 0.00092 -0.01496
Si1 0.00017 0.00377 0.00396
Si2 -0.00014 -0.00220 -0.00248
Si3 -0.00017 0.00099 -0.00144
Si4 0.00015 -0.00077 0.00176
Si5 -0.00014 0.00086 0.00286
Si6 0.00026 0.00014 -0.00103
Si7 -0.00021 0.00300 0.00015
Si8 -0.00035 -0.00429 -0.00518
Si9 0.00016 0.00078 -0.00285
Si10 -0.00003 -0.00099 0.00324
Si11 0.00029 -0.00144 0.00341
Si12 -0.00044 0.00077 -0.00472
Si13 0.00013 0.00160 0.00167
Si14 -0.00160 0.00321 0.00602
Si15 -0.00026 -0.00044 0.00417
Si16 0.00002 -0.00092 0.00165
Si17 -0.00026 -0.00047 0.00050
Si18 0.00058 0.00049 -0.00032
Si19 -0.01945 0.01848 -0.04530
Si20 0.00001 -0.00245 -0.00027
Si21 0.00000 0.00135 -0.00069
Si22 0.01190 -0.01583 -0.00857
Si23 0.00432 -0.00716 -0.01754
Si24 -0.00028 0.00088 -0.00496
Ni1 0.00019 -0.00219 -0.00025
Ni2 0.00024 0.00168 -0.00087
Ni3 -0.00034 -0.00026 -0.00045
Ni4 0.00026 -0.00033 0.00044
Ni5 -0.00021 -0.00108 -0.00065
Ni6 0.00002 0.00115 0.00008
Ni7 0.00035 -0.00124 0.00263
Ni8 -0.00058 0.00165 -0.00122
Ni9 -0.00001 -0.00062 0.00025
Ni10 -0.00032 0.00065 0.00057
Ni11 0.00037 0.00034 0.00208
Ni12 0.00006 0.00162 0.00149
Ni13 -0.00017 -0.00128 0.00042
Ni14 -0.00091 0.00065 -0.00039
Ni15 -0.00015 0.00057 -0.00123
Ni16 0.00038 -0.00033 -0.00101
Ni17 -0.00092 -0.00044 -0.00224
Ni18 -0.00002 0.00096 -0.00039
Ni19 0.00862 -0.02647 0.10901
Ni20 -0.00042 0.00055 -0.00191
Ni21 0.00206 -0.00063 -0.00169
Ni22 -0.00593 -0.00025 -0.00934
Ni23 -0.00021 -0.00080 -0.00220
Ni24 0.00419 0.01951 0.00790
In1 -0.00002 0.00056 0.00002
In2 -0.00011 -0.00092 0.00126
In3 0.00041 -0.00419 0.00142
In4 0.00006 -0.00163 -0.00170
In5 0.00101 -0.00130 -0.00626
In6 0.00005 0.00277 0.00237
In7 -0.00004 -0.00011 0.00354
In8 -0.00069 0.00206 -0.00334
In9 -0.00022 -0.00071 0.00172
In10 -0.00018 -0.00029 0.00192
In11 0.00017 0.00049 -0.00049
In12 0.00017 -0.00763 0.00344
In13 -0.00001 0.00362 -0.01225
In14 0.00052 -0.00192 0.00349
In15 -0.00248 0.01479 -0.03367
In16 0.00013 0.00161 0.00344

Ni20 moved by 0.01500 0.00001 -0.00028
Si1 0.00016 0.00378 0.00392
Si2 -0.00013 -0.00222 -0.00253
Si3 -0.00019 0.00099 -0.00143
Si4 0.00016 -0.00070 0.00183
Si5 -0.00013 0.00087 0.00286
Si6 0.00023 0.00014 -0.00107
Si7 -0.00022 0.00302 0.00013
Si8 -0.00032 -0.00418 -0.00494
Si9 0.00021 0.00083 -0.00250
Si10 0.00005 -0.00100 0.00323
Si11 0.00031 -0.00142 0.00341
Si12 -0.00040 0.00066 -0.00383
Si13 0.00116 0.00149 0.00157
Si14 0.00014 0.00445 0.00693
Si15 -0.00026 -0.00023 0.00326
Si16 0.00192 -0.00079 0.00171
Si17 -0.00019 -0.00047 0.00085
Si18 0.00020 0.00003 0.00105
Si19 -0.00157 -0.00347 -0.00452
Si20 0.04565 -0.00222 -0.00260
Si21 -0.00608 0.00147 -0.00055
Si22 0.00298 -0.00010 0.00002
Si23 -0.00030 -0.00065 -0.00347
Si24 0.07019 -0.00031 -0.00500
Ni1 0.00022 -0.00210 -0.00009
Ni2 0.00023 0.00171 -0.00085
Ni3 -0.00031 -0.00046 -0.00030
Ni4 0.00024 -0.00043 0.00003
Ni5 -0.00018 -0.00113 -0.00069
Ni6 -0.00001 0.00113 -0.00012
Ni7 0.00043 -0.00123 0.00262
Ni8 -0.00054 0.00184 -0.00165
Ni9 -0.00001 -0.00065 0.00030
Ni10 -0.00031 0.00066 0.00055
Ni11 0.00052 0.00027 0.00102
Ni12 0.00026 0.00163 0.00150
Ni13 -0.00080 -0.00122 0.00021
Ni14 0.00042 -0.00104 -0.00112
Ni15 -0.01053 0.00046 -0.00084
Ni16 -0.01292 -0.00033 -0.00063
Ni17 0.00000 -0.00053 -0.00183
Ni18 0.00050 0.00103 -0.00048
Ni19 0.00165 -0.00064 0.00147
Ni20 -0.14169 0.00004 -0.00011
Ni21 -0.00169 -0.00046 0.00085
Ni22 -0.00108 0.00185 0.00018
Ni23 0.05590 0.00064 -0.00252
Ni24 -0.00023 0.00129 0.00164
In1 0.00001 0.00055 0.00003
In2 -0.00013 -0.00093 0.00127
In3 0.00040 -0.00051 0.00572
In4 -0.00012 -0.00164 -0.00077
In5 0.00112 -0.00104 -0.00652
In6 0.00015 0.00276 0.00238
In7 -0.00004 -0.00009 0.00357
In8 -0.00079 0.00197 -0.00390
In9 0.00002 -0.00043 0.00154
In10 -0.00001 -0.00011 0.00149
In11 0.00031 0.00098 -0.00061
In12 -0.00003 -0.00759 0.00341
In13 -0.00408 0.00360 -0.01218
In14 -0.00004 -0.00221 0.00223
In15 -0.00042 0.00083 0.00144
In16 0.00001 0.00158 0.00343

Ni20 moved by -0.01500 -0.00001 0.00028
Si1 0.00017 0.00378 0.00391
Si2 -0.00016 -0.00219 -0.00252
Si3 -0.00015 0.00097 -0.00143
Si4 0.00017 -0.00068 0.00183
Si5 -0.00011 0.00088 0.00287
Si6 0.00026 0.00012 -0.00108
Si7 -0.00021 0.00299 0.00011
Si8 -0.00032 -0.00418 -0.00492
Si9 0.00022 0.00082 -0.00250
Si10 -0.00010 -0.00100 0.00321
Si11 0.00027 -0.00141 0.00340
Si12 -0.00041 0.00064 -0.00386
Si13 -0.00089 0.00153 0.00166
Si14 0.00004 0.00446 0.00681
Si15 -0.00024 -0.00020 0.00327
Si16 -0.00176 -0.00078 0.00180
Si17 -0.00026 -0.00045 0.00082
Si18 0.00013 -0.00007 0.00104
Si19 -0.00159 -0.00350 -0.00452
Si20 -0.04568 -0.00233 -0.00102
Si21 0.00609 0.00152 -0.00082
Si22 0.00299 -0.00011 0.00001
Si23 -0.00028 -0.00062 -0.00345
Si24 -0.07073 -0.00054 -0.00213
Ni1 0.00019 -0.00209 -0.00009
Ni2 0.00025 0.00171 -0.00085
Ni3 -0.00031 -0.00045 -0.00030
Ni4 0.00025 -0.00044 0.00001
Ni5 -0.00023 -0.00111 -0.00070
Ni6 0.00000 0.00112 -0.00010
Ni7 0.00029 -0.00126 0.00260
Ni8 -0.00053 0.00182 -0.00165
Ni9 -0.00002 -0.00066 0.00028
Ni10 -0.00031 0.00069 0.00059
Ni11 0.00050 0.00027 0.00102
Ni12 -0.00014 0.00163 0.00155
Ni13 0.00047 -0.00124 0.00019
Ni14 0.00047 -0.00102 -0.00104
Ni15 0.01028 0.00048 -0.00122
Ni16 0.01362 -0.00028 -0.00109
Ni17 -0.00008 -0.00051 -0.00181
Ni18 -0.00015 0.00103 -0.00048
Ni19 0.00167 -0.00062 0.00147
Ni20 0.14083 0.00040 -0.00539
Ni21 -0.00169 -0.00045 0.00080
Ni22 -0.00109 0.00184 0.00015
Ni23 -0.05627 0.00048 -0.00052
Ni24 -0.00025 0.00128 0.00165
In1 -0.00001 0.00057 0.00003
In2 -0.00012 -0.00094 0.00127
In3 0.00041 -0.00052 0.00575
In4 -0.00012 -0.00163 -0.00080
In5 0.00111 -0.00102 -0.00650
In6 -0.00002 0.00275 0.00239
In7 -0.00005 -0.00009 0.00357
In8 -0.00077 0.00195 -0.00386
In9 -0.00014 -0.00038 0.00154
In10 0.00000 -0.00015 0.00143
In11 0.00029 0.00097 -0.00061
In12 0.00038 -0.00760 0.00340
In13 0.00405 0.00358 -0.01233
In14 -0.00002 -0.00222 0.00229
In15 -0.00044 0.00083 0.00144
In16 0.00025 0.00163 0.00346

Ni20 moved by -0.00002 0.01500 -0.00033
Si1 0.00016 0.00378 0.00391
Si2 -0.00013 -0.00216 -0.00254
Si3 -0.00017 0.00094 -0.00153
Si4 0.00017 -0.00067 0.00183
Si5 -0.00012 0.00087 0.00287
Si6 0.00024 0.00013 -0.00100
Si7 -0.00021 0.00287 0.00010
Si8 -0.00032 -0.00420 -0.00491
Si9 0.00021 0.00083 -0.00252
Si10 -0.00003 -0.00106 0.00333
Si11 0.00029 -0.00133 0.00343
Si12 -0.00040 0.00066 -0.00384
Si13 0.00018 0.00154 0.00280
Si14 0.00010 0.00440 0.00678
Si15 -0.00025 -0.00017 0.00332
Si16 0.00007 0.00070 0.00206
Si17 -0.00022 -0.00076 0.00212
Si18 0.00017 -0.00007 0.00140
Si19 -0.00158 -0.00342 -0.00458
Si20 -0.00014 -0.00097 -0.00640
Si21 -0.00010 0.08878 -0.00307
Si22 0.00303 -0.00003 0.00005
Si23 -0.00029 -0.00071 -0.00352
Si24 -0.00055 0.02796 -0.02215
Ni1 0.00020 -0.00209 -0.00006
Ni2 0.00023 0.00167 -0.00095
Ni3 -0.00031 -0.00045 -0.00029
Ni4 0.00024 -0.00046 0.00003
Ni5 -0.00020 -0.00114 -0.00059
Ni6 0.00000 0.00116 -0.00011
Ni7 0.00036 -0.00128 0.00264
Ni8 -0.00053 0.00182 -0.00164
Ni9 -0.00001 -0.00058 0.00024
Ni10 -0.00031 0.00066 0.00053
Ni11 0.00051 0.00027 0.00103
Ni12 0.00006 0.00157 0.00141
Ni13 -0.00017 -0.00268 0.00055
Ni14 0.00042 -0.00100 -0.00095
Ni15 -0.00042 0.00740 -0.01630
Ni16 0.00085 0.00672 0.02511
Ni17 -0.00005 -0.00052 -0.00223
Ni18 0.00016 0.00092 -0.00164
Ni19 0.00160 -0.00069 0.00148
Ni20 -0.00066 -0.17415 -0.01484
Ni21 -0.00173 -0.00045 0.00098
Ni22 -0.00109 0.00177 0.00011
Ni23 0.00017 0.04242 0.01700
Ni24 -0.00017 0.00134 0.00169
In1 0.00001 0.00059 0.00007
In2 -0.00013 -0.00096 0.00124
In3 0.00042 -0.00053 0.00577
In4 -0.00013 -0.00164 -0.00080
In5 0.00112 -0.00104 -0.00650
In6 0.00006 0.00273 0.00226
In7 -0.00004 -0.00006 0.00341
In8 -0.00078 0.00198 -0.00388
In9 -0.00007 -0.00026 0.00123
In10 0.00002 -0.00026 0.00127
In11 0.00030 0.00099 -0.00064
In12 0.00018 -0.00688 0.00348
In13 0.00011 0.00495 -0.00629
In14 -0.00004 -0.00221 0.00225
In15 -0.00043 0.00085 0.00144
In16 0.00014 0.00162 0.00457

Ni20 moved by 0.00002 -0.01500 0.00033
Si1 0.00017 0.00378 0.00391
Si2 -0.00015 -0.00226 -0.00252
Si3 -0.00017 0.00102 -0.00134
Si4 0.00015 -0.00070 0.00183
Si5 -0.00012 0.00088 0.00286
Si6 0.00025 0.00013 -0.00115
Si7 -0.00022 0.00313 0.00014
Si8 -0.00032 -0.00416 -0.00495
Si9 0.00022 0.00082 -0.00247
Si10 -0.00003 -0.00093 0.00312
Si11 0.00029 -0.00151 0.00339
Si12 -0.00040 0.00064 -0.00386
Si13 0.00008 0.00148 0.00030
Si14 0.00008 0.00451 0.00696
Si15 -0.00025 -0.00027 0.00322
Si16 0.00009 -0.00228 0.00140
Si17 -0.00023 -0.00015 -0.00044
Si18 0.00016 0.00003 0.00070
Si19 -0.00159 -0.00356 -0.00446
Si20 0.00018 -0.00378 0.00593
Si21 0.00011 -0.08816 0.00109
Si22 0.00294 -0.00018 -0.00002
Si23 -0.00029 -0.00055 -0.00340
Si24 -0.00003 -0.02617 0.01289
Ni1 0.00021 -0.00210 -0.00012
Ni2 0.00025 0.00175 -0.00073
Ni3 -0.00031 -0.00047 -0.00031
Ni4 0.00024 -0.00041 0.00001
Ni5 -0.00021 -0.00110 -0.00081
Ni6 -0.00001 0.00109 -0.00011
Ni7 0.00036 -0.00121 0.00257
Ni8 -0.00054 0.00184 -0.00166
Ni9 -0.00002 -0.00072 0.00035
Ni10 -0.00031 0.00069 0.00060
Ni11 0.00051 0.00026 0.00100
Ni12 0.00005 0.00169 0.00163
Ni13 -0.00016 0.00018 -0.00010
Ni14 0.00047 -0.00105 -0.00122
Ni15 0.00015 -0.00616 0.01345
Ni16 -0.00016 -0.00743 -0.02758
Ni17 -0.00002 -0.00053 -0.00142
Ni18 0.00019 0.00114 0.00066
Ni19 0.00172 -0.00057 0.00146
Ni20 -0.00019 0.17689 0.01100
Ni21 -0.00165 -0.00046 0.00067
Ni22 -0.00108 0.00191 0.00022
Ni23 -0.00055 -0.04384 -0.02049
Ni24 -0.00031 0.00124 0.00160
In1 -0.00002 0.00053 -0.00001
In2 -0.00011 -0.00091 0.00130
In3 0.00040 -0.00050 0.00570
In4 -0.00012 -0.00163 -0.00077
In5 0.00111 -0.00102 -0.00652
In6 0.00008 0.00278 0.00251
In7 -0.00005 -0.00011 0.00373
In8 -0.00077 0.00195 -0.00389
In9 -0.00005 -0.00055 0.00186
In10 -0.00004 0.00000 0.00168
In11 0.00030 0.00096 -0.00059
In12 0.00017 -0.00829 0.00332
In13 -0.00013 0.00220 -0.01824
In14 -0.00003 -0.00223 0.00227
In15 -0.00042 0.00082 0.00143
In16 0.00012 0.00160 0.00238

Ni20 moved by -0.00049 -0.00092 0.01496
Si1 0.00016 0.00372 0.00394
Si2 -0.00013 -0.00210 -0.00263
Si3 -0.00018 0.00093 -0.00158
Si4 0.00015 -0.00066 0.00182
Si5 -0.00011 0.00091 0.00285
Si6 0.00026 0.00006 -0.00100
Si7 -0.00023 0.00284 -0.00042
Si8 -0.00032 -0.00413 -0.00496
Si9 0.00021 0.00081 -0.00246
Si10 -0.00004 -0.00111 0.00313
Si11 0.00028 -0.00124 0.00307
Si12 -0.00038 0.00069 -0.00384
Si13 0.00012 0.00138 0.00463
Si14 0.00020 0.00441 0.00681
Si15 -0.00031 -0.00035 0.00343
Si16 0.00000 -0.00104 0.00335
Si17 -0.00019 0.00029 0.00231
Si18 0.00014 0.00052 0.00122
Si19 -0.00159 -0.00338 -0.00456
Si20 -0.00161 -0.00136 0.02645
Si21 0.00045 -0.00472 0.00446
Si22 0.00307 -0.00015 0.00019
Si23 -0.00021 -0.00060 -0.00358
Si24 -0.00379 -0.02369 0.01865
Ni1 0.00021 -0.00207 -0.00006
Ni2 0.00024 0.00169 -0.00093
Ni3 -0.00032 -0.00040 -0.00030
Ni4 0.00026 -0.00053 0.00003
Ni5 -0.00022 -0.00109 -0.00057
Ni6 -0.00001 0.00112 -0.00009
Ni7 0.00037 -0.00149 0.00354
Ni8 -0.00053 0.00181 -0.00158
Ni9 -0.00002 -0.00052 0.00015
Ni10 -0.00031 0.00065 0.00106
Ni11 0.00051 0.00031 0.00098
Ni12 0.00006 0.00166 0.00257
Ni13 -0.00026 -0.00148 -0.00743
Ni14 0.00032 -0.00111 -0.00084
Ni15 0.00081 -0.00866 0.02088
Ni16 0.00188 0.02165 0.04463
Ni17 0.00001 -0.00069 -0.00169
Ni18 0.00016 0.00093 0.00066
Ni19 0.00156 -0.00064 0.00157
Ni20 0.00416 -0.00476 -0.15121
Ni21 -0.00176 -0.00029 0.00071
Ni22 -0.00112 0.00164 0.00024
Ni23 -0.00322 0.01600 -0.00734
Ni24 -0.00017 0.00135 0.00157
In1 0.00000 0.00057 0.00010
In2 -0.00012 -0.00091 0.00128
In3 0.00042 -0.00055 0.00578
In4 -0.00013 -0.00160 -0.00081
In5 0.00110 -0.00104 -0.00652
In6 0.00007 0.00203 0.00228
In7 -0.00005 0.00001 0.00345
In8 -0.00076 0.00194 -0.00385
In9 0.00006 -0.00015 0.00151
In10 -0.00002 -0.00062 0.00179
In11 0.00031 0.00096 -0.00064
In12 0.00010 -0.00783 0.00041
In13 0.00078 0.00949 0.01763
In14 -0.00006 -0.00222 0.00231
In15 -0.00046 0.00082 0.00141
In16 0.00018 0.00199 0.00602

Ni20 moved by 0.00049 0.00092 -0.01496
Si1 0.00017 0.00383 0.00388
Si2 -0.00015 -0.00231 -0.00243
Si3 -0.00016 0.00103 -0.00128
Si4 0.00017 -0.00072 0.00184
Si5 -0.00013 0.00084 0.00289
Si6 0.00022 0.00019 -0.00115
Si7 -0.00020 0.00318 0.00067
Si8 -0.00031 -0.00422 -0.00490
Si9 0.00022 0.00084 -0.00253
Si10 -0.00001 -0.00089 0.00333
Si11 0.00030 -0.00160 0.00378
Si12 -0.00043 0.00061 -0.00385
Si13 0.00015 0.00166 -0.00157
Si14 -0.00002 0.00451 0.00692
Si15 -0.00019 -0.00009 0.00309
Si16 0.00016 -0.00054 0.00000
Si17 -0.00025 -0.00125 -0.00059
Si18 0.00019 -0.00056 0.00086
Si19 -0.00157 -0.00360 -0.00448
Si20 0.00193 -0.00310 -0.02834
Si21 -0.00043 0.00751 -0.00561
Si22 0.00290 -0.00006 -0.00016
Si23 -0.00037 -0.00066 -0.00333
Si24 0.00289 0.02477 -0.02809
Ni1 0.00020 -0.00213 -0.00013
Ni2 0.00024 0.00173 -0.00076
Ni3 -0.00030 -0.00051 -0.00031
Ni4 0.00023 -0.00034 0.00000
Ni5 -0.00020 -0.00114 -0.00081
Ni6 0.00000 0.00113 -0.00013
Ni7 0.00035 -0.00097 0.00168
Ni8 -0.00054 0.00185 -0.00172
Ni9 -0.00002 -0.00079 0.00043
Ni10 -0.00032 0.00071 0.00007
Ni11 0.00051 0.00023 0.00106
Ni12 0.00005 0.00160 0.00042
Ni13 -0.00006 -0.00104 0.00811
Ni14 0.00057 -0.00095 -0.00134
Ni15 -0.00113 0.01084 -0.02485
Ni16 -0.00127 -0.02390 -0.04921
Ni17 -0.00008 -0.00036 -0.00194
Ni18 0.00019 0.00106 -0.00163
Ni19 0.00176 -0.00061 0.00137
Ni20 -0.00474 0.00631 0.15045
Ni21 -0.00162 -0.00063 0.00093
Ni22 -0.00105 0.00205 0.00010
Ni23 0.00268 -0.01786 0.00242
Ni24 -0.00031 0.00123 0.00172
In1 0.00000 0.00055 -0.00005
In2 -0.00012 -0.00096 0.00126
In3 0.00040 -0.00048 0.00569
In4 -0.00012 -0.00166 -0.00077
In5 0.00113 -0.00102 -0.00650
In6 0.00006 0.00353 0.00245
In7 -0.00004 -0.00020 0.00368
In8 -0.00079 0.00199 -0.00392
In9 -0.00019 -0.00065 0.00157
In10 0.00001 0.00038 0.00113
In11 0.00029 0.00099 -0.00058
In12 0.00024 -0.00731 0.00640
In13 -0.00075 -0.00167 -0.03987
In14 -0.00001 -0.00222 0.00221
In15 -0.00040 0.00085 0.00147
In16 0.00007 0.00102 0.00094

Ni21 moved by 0.01500 0.00001 -0.00028
Si1 0.00017 0.00376 0.00389
Si2 -0.00015 -0.00222 -0.00253
Si3 -0.00016 0.00099 -0.00143
Si4 0.00017 -0.00067 0.00182
Si5 -0.00013 0.00083 0.00284
Si6 0.00025 0.00011 -0.00108
Si7 -0.00022 0.00303 0.00015
Si8 -0.00031 -0.00420 -0.00500
Si9 0.00018 0.00081 -0.00248
Si10 -0.00002 -0.00101 0.00322
Si11 0.00029 -0.00141 0.00343
Si12 -0.00033 0.00064 -0.00395
Si13 0.00017 0.00145 0.00164
Si14 0.07765 0.00357 0.00421
Si15 0.00148 -0.00250 0.00089
Si16 -0.00002 -0.00074 0.00174
Si17 -0.00012 -0.00040 0.00073
Si18 -0.00179 0.00015 0.00087
Si19 0.07975 -0.00190 -0.00418
Si20 0.00005 -0.00235 -0.00030
Si21 0.00002 0.00131 -0.00066
Si22 0.01038 0.00451 0.00780
Si23 0.00032 -0.00146 -0.00196
Si24 -0.00030 0.00094 -0.00494
Ni1 0.00019 -0.00210 -0.00009
Ni2 0.00024 0.00172 -0.00086
Ni3 -0.00030 -0.00049 -0.00026
Ni4 0.00023 -0.00038 0.00013
Ni5 -0.00021 -0.00112 -0.00066
Ni6 0.00001 0.00114 -0.00009
Ni7 0.00036 -0.00126 0.00259
Ni8 -0.00050 0.00188 -0.00155
Ni9 -0.00001 -0.00066 0.00029
Ni10 -0.00031 0.00068 0.00054
Ni11 0.00049 0.00025 0.00093
Ni12 0.00006 0.00161 0.00151
Ni13 -0.00009 -0.00121 0.00017
Ni14 -0.00809 -0.00086 -0.00182
Ni15 -0.00021 0.00060 -0.00112
Ni16 0.00037 -0.00047 -0.00109
Ni17 0.00232 -0.00042 -0.00213
Ni18 0.00036 0.00111 -0.00050
Ni19 0.00166 0.00110 -0.00222
Ni20 -0.00042 0.00053 -0.00187
Ni21 -0.13354 -0.00455 0.00388
Ni22 -0.03809 0.00289 -0.00467
Ni23 -0.00019 -0.00083 -0.00231
Ni24 0.00750 -0.00123 0.00343
In1 -0.00002 0.00056 0.00002
In2 -0.00011 -0.00093 0.00126
In3 0.00061 -0.00043 0.00617
In4 -0.00018 -0.00150 -0.00062
In5 0.00106 -0.00099 -0.00668
In6 0.00007 0.00277 0.00238
In7 -0.00004 -0.00010 0.00357
In8 -0.00072 0.00191 -0.00386
In9 0.00017 -0.00016 0.00186
In10 0.00010 -0.00038 0.00152
In11 0.00010 0.00097 -0.00074
In12 0.00017 -0.00758 0.00342
In13 -0.00002 0.00363 -0.01222
In14 0.00002 -0.00236 0.00231
In15 -0.00047 0.00188 0.00122
In16 0.00013 0.00160 0.00343

Ni21 moved by -0.01500 -0.00001 0.00028
Si1 0.00016 0.00380 0.00393
Si2 -0.00013 -0.00219 -0.00253
Si3 -0.00017 0.00097 -0.00144
Si4 0.00016 -0.00071 0.00184
Si5 -0.00011 0.00092 0.00289
Si6 0.00024 0.00016 -0.00107
Si7 -0.00021 0.00298 0.00010
Si8 -0.00033 -0.00416 -0.00486
Si9 0.00024 0.00085 -0.00251
Si10 -0.00003 -0.00098 0.00322
Si11 0.00029 -0.00142 0.00338
Si12 -0.00048 0.00066 -0.00373
Si13 0.00009 0.00156 0.00153
Si14 -0.07740 0.00193 0.01197
Si15 -0.00192 0.00202 0.00518
Si16 0.00018 -0.00083 0.00171
Si17 -0.00033 -0.00053 0.00096
Si18 0.00211 -0.00015 0.00130
Si19 -0.08292 -0.00077 -0.00667
Si20 -0.00001 -0.00238 -0.00031
Si21 0.00000 0.00129 -0.00070
Si22 -0.00431 -0.00504 -0.00777
Si23 -0.00088 0.00022 -0.00489
Si24 -0.00029 0.00092 -0.00493
Ni1 0.00023 -0.00210 -0.00009
Ni2 0.00024 0.00170 -0.00083
Ni3 -0.00032 -0.00042 -0.00035
Ni4 0.00025 -0.00050 -0.00009
Ni5 -0.00020 -0.00112 -0.00074
Ni6 -0.00002 0.00110 -0.00013
Ni7 0.00036 -0.00122 0.00263
Ni8 -0.00057 0.00178 -0.00176
Ni9 -0.00002 -0.00064 0.00030
Ni10 -0.00031 0.00066 0.00059
Ni11 0.00053 0.00028 0.00111
Ni12 0.00006 0.00165 0.00153
Ni13 -0.00024 -0.00126 0.00026
Ni14 0.00901 -0.00116 -0.00064
Ni15 -0.00004 0.00044 -0.00114
Ni16 0.00033 -0.00035 -0.00105
Ni17 -0.00236 -0.00060 -0.00152
Ni18 0.00000 0.00096 -0.00047
Ni19 0.00159 -0.00241 0.00512
Ni20 -0.00042 0.00062 -0.00173
Ni21 0.12978 0.00332 -0.00190
Ni22 0.03593 0.00062 0.00514
Ni23 -0.00022 -0.00082 -0.00228
Ni24 -0.00785 0.00376 -0.00061
In1 0.00002 0.00056 0.00004
In2 -0.00013 -0.00094 0.00127
In3 0.00022 -0.00062 0.00530
In4 -0.00006 -0.00176 -0.00095
In5 0.00117 -0.00107 -0.00634
In6 0.00007 0.00274 0.00238
In7 -0.00005 -0.00008 0.00357
In8 -0.00083 0.00201 -0.00390
In9 -0.00029 -0.00066 0.00123
In10 -0.00012 0.00013 0.00146
In11 0.00050 0.00098 -0.00049
In12 0.00017 -0.00761 0.00335
In13 -0.00001 0.00361 -0.01223
In14 -0.00009 -0.00207 0.00220
In15 -0.00038 -0.00023 0.00169
In16 0.00013 0.00160 0.00346

Ni21 moved by -0.00002 0.01500 -0.00033
Si1 0.00015 0.00373 0.00394
Si2 -0.00014 -0.00221 -0.00251
Si3 -0.00017 0.00098 -0.00142
Si4 0.00018 -0.00069 0.00191
Si5 -0.00014 0.00086 0.00273
Si6 0.00025 0.00012 -0.00110
Si7 -0.00023 0.00300 0.00013
Si8 -0.00033 -0.00410 -0.00499
Si9 0.00019 0.00083 -0.00250
Si10 -0.00002 -0.00098 0.00324
Si11 0.00029 -0.00143 0.00343
Si12 -0.00039 0.00065 -0.00362
Si13 0.00017 0.00152 0.00170
Si14 0.00088 0.03088 -0.01129
Si15 -0.00050 0.01253 0.02166
Si16 0.00005 -0.00086 0.00158
Si17 -0.00015 -0.00029 0.00065
Si18 0.00000 0.00192 -0.00075
Si19 0.00154 0.02843 -0.01845
Si20 0.00004 -0.00245 -0.00039
Si21 0.00001 0.00134 -0.00085
Si22 0.00942 0.00933 0.01550
Si23 -0.00039 -0.00104 -0.00463
Si24 -0.00030 0.00089 -0.00489
Ni1 0.00019 -0.00203 -0.00019
Ni2 0.00026 0.00171 -0.00083
Ni3 -0.00034 -0.00048 -0.00030
Ni4 0.00027 -0.00041 0.00010
Ni5 -0.00022 -0.00112 -0.00072
Ni6 0.00000 0.00114 -0.00007
Ni7 0.00037 -0.00124 0.00261
Ni8 -0.00051 0.00181 -0.00165
Ni9 -0.00002 -0.00064 0.00030
Ni10 -0.00031 0.00066 0.00054
Ni11 0.00058 0.00031 0.00078
Ni12 0.00005 0.00161 0.00150
Ni13 -0.00013 -0.00116 0.00021
Ni14 -0.00018 0.00332 -0.00453
Ni15 -0.00013 0.00051 -0.00116
Ni16 0.00034 -0.00031 -0.00092
Ni17 -0.00026 -0.00127 0.00043
Ni18 0.00017 0.00089 -0.00026
Ni19 0.00093 0.00179 0.00172
Ni20 -0.00042 0.00058 -0.00163
Ni21 -0.00501 -0.28727 0.01435
Ni22 -0.00335 0.19794 -0.00878
Ni23 -0.00021 -0.00084 -0.00225
Ni24 -0.00321 0.00363 -0.00108
In1 0.00000 0.00055 0.00004
In2 -0.00012 -0.00093 0.00128
In3 0.00059 -0.00051 0.00543
In4 -0.00019 -0.00162 -0.00058
In5 0.00121 -0.00104 -0.00652
In6 0.00007 0.00276 0.00235
In7 -0.00005 -0.00010 0.00355
In8 -0.00081 0.00211 -0.00399
In9 -0.00027 -0.00005 0.00124
In10 0.00005 -0.00039 0.00220
In11 0.00043 0.00067 -0.00048
In12 0.00018 -0.00761 0.00343
In13 -0.00002 0.00361 -0.01224
In14 -0.00015 -0.00234 0.00239
In15 -0.00031 0.00120 0.00120
In16 0.00013 0.00162 0.00348

Ni21 moved by 0.00002 -0.01500 0.00033
Si1 0.00018 0.00383 0.00389
Si2 -0.00014 -0.00221 -0.00255
Si3 -0.00017 0.00098 -0.00145
Si4 0.00014 -0.00069 0.00175
Si5 -0.00010 0.00089 0.00300
Si6 0.00023 0.00015 -0.00105
Si7 -0.00020 0.00301 0.00012
Si8 -0.00030 -0.00425 -0.00488
Si9 0.00024 0.00083 -0.00249
Si10 -0.00003 -0.00102 0.00320
Si11 0.00029 -0.00140 0.00339
Si12 -0.00041 0.00065 -0.00407
Si13 0.00010 0.00148 0.00149
Si14 -0.00052 -0.02228 0.02613
Si15 0.00001 -0.01284 -0.01412
Si16 0.00011 -0.00070 0.00188
Si17 -0.00030 -0.00064 0.00103
Si18 0.00032 -0.00196 0.00297
Si19 -0.00478 -0.03462 0.00851
Si20 0.00000 -0.00228 -0.00023
Si21 0.00001 0.00125 -0.00051
Si22 -0.00387 -0.00979 -0.01639
Si23 -0.00018 -0.00023 -0.00224
Si24 -0.00029 0.00097 -0.00497
Ni1 0.00022 -0.00216 0.00001
Ni2 0.00023 0.00171 -0.00086
Ni3 -0.00028 -0.00043 -0.00030
Ni4 0.00021 -0.00046 -0.00006
Ni5 -0.00020 -0.00111 -0.00068
Ni6 -0.00001 0.00111 -0.00015
Ni7 0.00035 -0.00124 0.00261
Ni8 -0.00055 0.00185 -0.00165
Ni9 -0.00001 -0.00066 0.00028
Ni10 -0.00032 0.00068 0.00059
Ni11 0.00044 0.00022 0.00125
Ni12 0.00006 0.00165 0.00154
Ni13 -0.00020 -0.00132 0.00020
Ni14 0.00109 -0.00558 0.00270
Ni15 -0.00012 0.00053 -0.00110
Ni16 0.00035 -0.00050 -0.00122
Ni17 0.00020 0.00022 -0.00424
Ni18 0.00019 0.00118 -0.00072
Ni19 0.00233 -0.00304 0.00130
Ni20 -0.00042 0.00056 -0.00197
Ni21 0.00191 0.28634 -0.01368
Ni22 0.00112 -0.19431 0.00939
Ni23 -0.00020 -0.00081 -0.00233
Ni24 0.00283 -0.00111 0.00441
In1 0.00000 0.00057 0.00002
In2 -0.00013 -0.00094 0.00126
In3 0.00022 -0.00052 0.00603
In4 -0.00006 -0.00165 -0.00100
In5 0.00102 -0.00103 -0.00649
In6 0.00006 0.00275 0.00241
In7 -0.00004 -0.00008 0.00360
In8 -0.00074 0.00182 -0.00377
In9 0.00015 -0.00078 0.00185
In10 -0.00007 0.00013 0.00076
In11 0.00018 0.00127 -0.00074
In12 0.00017 -0.00759 0.00334
In13 -0.00001 0.00364 -0.01221
In14 0.00009 -0.00209 0.00213
In15 -0.00054 0.00047 0.00166
In16 0.00013 0.00158 0.00341

Ni21 moved by -0.00049 -0.00092 0.01496
Si1 0.00019 0.00385 0.00379
Si2 -0.00013 -0.00223 -0.00254
Si3 -0.00017 0.00098 -0.00145
Si4 0.00015 -0.00073 0.00175
Si5 -0.00011 0.00090 0.00303
Si6 0.00023 0.00020 -0.00098
Si7 -0.00021 0.00303 0.00008
Si8 -0.00030 -0.00425 -0.00478
Si9 0.00022 0.00092 -0.00259
Si10 -0.00003 -0.00102 0.00322
Si11 0.00030 -0.00140 0.00339
Si12 -0.00075 0.00055 -0.00389
Si13 0.00009 0.00165 0.00118
Si14 -0.00656 -0.01484 0.02303
Si15 0.00113 0.02263 0.04771
Si16 0.00011 -0.00087 0.00162
Si17 -0.00038 -0.00056 0.00074
Si18 0.00027 -0.00245 -0.00067
Si19 -0.00815 -0.02086 0.00913
Si20 -0.00002 -0.00237 -0.00034
Si21 0.00000 0.00127 -0.00068
Si22 0.01139 0.00931 0.02231
Si23 0.00034 0.00030 -0.00168
Si24 -0.00028 0.00083 -0.00497
Ni1 0.00023 -0.00215 -0.00002
Ni2 0.00023 0.00173 -0.00086
Ni3 -0.00033 -0.00046 -0.00032
Ni4 0.00020 -0.00045 -0.00006
Ni5 -0.00019 -0.00111 -0.00075
Ni6 -0.00004 0.00107 -0.00015
Ni7 0.00036 -0.00124 0.00264
Ni8 -0.00059 0.00187 -0.00171
Ni9 -0.00002 -0.00066 0.00032
Ni10 -0.00031 0.00066 0.00059
Ni11 0.00048 0.00019 0.00140
Ni12 0.00005 0.00167 0.00152
Ni13 -0.00029 -0.00126 0.00040
Ni14 0.00116 -0.01111 0.01666
Ni15 -0.00009 0.00034 -0.00100
Ni16 0.00035 -0.00030 -0.00093
Ni17 -0.00010 -0.00011 0.00675
Ni18 0.00021 0.00096 0.00020
Ni19 -0.00089 -0.00089 0.00403
Ni20 -0.00040 0.00073 -0.00190
Ni21 0.00342 0.02888 -0.11715
Ni22 -0.00507 -0.01010 -0.01871
Ni23 -0.00023 -0.00079 -0.00231
Ni24 0.00293 0.00030 0.01455
In1 0.00001 0.00057 0.00001
In2 -0.00013 -0.00090 0.00127
In3 0.00043 -0.00095 0.00617
In4 -0.00016 -0.00186 -0.00146
In5 0.00127 -0.00113 -0.00603
In6 0.00006 0.00272 0.00237
In7 -0.00004 -0.00006 0.00357
In8 -0.00101 0.00199 -0.00371
In9 -0.00031 -0.00041 0.00093
In10 0.00003 0.00071 0.00135
In11 0.00074 0.00152 -0.00102
In12 0.00017 -0.00761 0.00332
In13 -0.00001 0.00367 -0.01217
In14 -0.00009 -0.00237 0.00172
In15 0.00052 -0.00007 0.00059
In16 0.00012 0.00157 0.00348

Ni21 moved by 0.00049 0.00092 -0.01496
Si1 0.00014 0.00371 0.00403
Si2 -0.00015 -0.00218 -0.00252
Si3 -0.00017 0.00098 -0.00142
Si4 0.00018 -0.00065 0.00191
Si5 -0.00014 0.00085 0.00270
Si6 0.00026 0.00007 -0.00116
Si7 -0.00022 0.00298 0.00016
Si8 -0.00033 -0.00411 -0.00507
Si9 0.00021 0.00074 -0.00240
Si10 -0.00003 -0.00098 0.00322
Si11 0.00028 -0.00143 0.00342
Si12 -0.00006 0.00076 -0.00380
Si13 0.00018 0.00136 0.00200
Si14 0.00646 0.02321 -0.00926
Si15 -0.00148 -0.02119 -0.03855
Si16 0.00005 -0.00070 0.00185
Si17 -0.00007 -0.00037 0.00097
Si18 0.00005 0.00241 0.00298
Si19 0.00528 0.01418 -0.01791
Si20 0.00006 -0.00236 -0.00029
Si21 0.00002 0.00132 -0.00068
Si22 -0.00616 -0.01070 -0.02354
Si23 -0.00084 -0.00156 -0.00511
Si24 -0.00031 0.00102 -0.00488
Ni1 0.00018 -0.00204 -0.00016
Ni2 0.00025 0.00169 -0.00083
Ni3 -0.00029 -0.00046 -0.00028
Ni4 0.00029 -0.00043 0.00009
Ni5 -0.00022 -0.00112 -0.00064
Ni6 0.00002 0.00117 -0.00008
Ni7 0.00036 -0.00124 0.00259
Ni8 -0.00048 0.00179 -0.00159
Ni9 -0.00001 -0.00064 0.00027
Ni10 -0.00031 0.00068 0.00054
Ni11 0.00054 0.00035 0.00062
Ni12 0.00007 0.00159 0.00152
Ni13 -0.00004 -0.00121 0.00007
Ni14 -0.00020 0.00810 -0.01754
Ni15 -0.00016 0.00069 -0.00124
Ni16 0.00035 -0.00053 -0.00122
Ni17 0.00004 -0.00096 -0.01046
Ni18 0.00015 0.00109 -0.00123
Ni19 0.00410 -0.00043 -0.00119
Ni20 -0.00044 0.00042 -0.00168
Ni21 -0.00704 -0.02905 0.11739
Ni22 0.00287 0.01366 0.01912
Ni23 -0.00018 -0.00086 -0.00229
Ni24 -0.00263 0.00229 -0.01296
In1 -0.00001 0.00055 0.00004
In2 -0.00012 -0.00097 0.00127
In3 0.00041 -0.00006 0.00519
In4 -0.00009 -0.00140 -0.00008
In5 0.00097 -0.00092 -0.00700
In6 0.00007 0.00279 0.00239
In7 -0.00005 -0.00012 0.00357
In8 -0.00055 0.00193 -0.00405
In9 0.00019 -0.00045 0.00212
In10 -0.00004 -0.00094 0.00160
In11 -0.00014 0.00040 -0.00020
In12 0.00017 -0.00758 0.00345
In13 -0.00002 0.00357 -0.01228
In14 0.00002 -0.00207 0.00281
In15 -0.00137 0.00173 0.00231
In16 0.00014 0.00163 0.00340

Ni22 moved by 0.01500 0.00001 -0.00028
Si1 0.00015 0.00382 0.00398
Si2 -0.00013 -0.00219 -0.00253
Si3 -0.00017 0.00096 -0.00140
Si4 0.00017 -0.00070 0.00188
Si5 -0.00012 0.00093 0.00294
Si6 0.00024 0.00016 -0.00111
Si7 -0.00022 0.00298 0.00012
Si8 -0.00031 -0.00418 -0.00482
Si9 0.00026 0.00081 -0.00244
Si10 -0.00003 -0.00099 0.00322
Si11 0.00031 -0.00142 0.00343
Si12 -0.00040 0.00067 -0.00377
Si13 0.00022 0.00156 0.00157
Si14 0.04563 0.00430 0.00349
Si15 0.00639 0.00143 0.00208
Si16 0.00012 -0.00084 0.00174
Si17 0.00000 -0.00049 0.00088
Si18 0.00142 -0.00031 0.00086
Si19 0.08006 -0.00311 -0.00375
Si20 0.00008 -0.00240 -0.00029
Si21 -0.00002 0.00131 -0.00065
Si22 0.00982 -0.00274 0.00812
Si23 0.00036 0.00031 -0.00339
Si24 -0.00029 0.00092 -0.00495
Ni1 0.00021 -0.00207 -0.00014
Ni2 0.00024 0.00170 -0.00083
Ni3 -0.00031 -0.00042 -0.00036
Ni4 0.00025 -0.00051 -0.00016
Ni5 -0.00021 -0.00112 -0.00073
Ni6 -0.00002 0.00108 -0.00021
Ni7 0.00036 -0.00122 0.00260
Ni8 -0.00053 0.00184 -0.00159
Ni9 -0.00002 -0.00065 0.00027
Ni10 -0.00031 0.00067 0.00057
Ni11 0.00056 0.00026 0.00062
Ni12 0.00005 0.00163 0.00151
Ni13 -0.00003 -0.00128 0.00013
Ni14 -0.01285 -0.00125 -0.00050
Ni15 -0.00013 0.00047 -0.00120
Ni16 0.00040 -0.00034 -0.00104
Ni17 -0.00056 -0.00030 -0.00227
Ni18 0.00028 0.00104 -0.00055
Ni19 0.00832 0.00224 0.00597
Ni20 -0.00042 0.00057 -0.00184
Ni21 -0.03876 -0.00252 -0.00404
Ni22 -0.09968 0.00422 -0.00099
Ni23 -0.00021 -0.00081 -0.00229
Ni24 -0.00061 -0.00042 -0.00134
In1 0.00000 0.00058 0.00003
In2 -0.00013 -0.00096 0.00131
In3 0.00048 -0.00050 0.00565
In4 -0.00016 -0.00142 -0.00044
In5 0.00112 -0.00083 -0.00634
In6 0.00007 0.00276 0.00239
In7 -0.00007 -0.00009 0.00357
In8 -0.00083 0.00170 -0.00401
In9 -0.00080 -0.00048 0.00133
In10 0.00056 0.00001 0.00131
In11 0.00039 0.00110 -0.00071
In12 0.00016 -0.00761 0.00338
In13 0.00000 0.00362 -0.01223
In14 -0.00011 -0.00242 0.00261
In15 -0.00040 -0.00065 0.00187
In16 0.00013 0.00159 0.00344

Ni22 moved by -0.01500 -0.00001 0.00028
Si1 0.00018 0.00374 0.00385
Si2 -0.00015 -0.00223 -0.00253
Si3 -0.00017 0.00099 -0.00147
Si4 0.00015 -0.00068 0.00178
Si5 -0.00012 0.00082 0.00279
Si6 0.00025 0.00011 -0.00103
Si7 -0.00021 0.00303 0.00013
Si8 -0.00032 -0.00418 -0.00505
Si9 0.00017 0.00085 -0.00256
Si10 -0.00002 -0.00101 0.00322
Si11 0.00027 -0.00141 0.00339
Si12 -0.00041 0.00063 -0.00392
Si13 0.00005 0.00144 0.00161
Si14 -0.04538 0.00704 0.01141
Si15 -0.00686 -0.00185 0.00403
Si16 0.00004 -0.00073 0.00171
Si17 -0.00045 -0.00043 0.00078
Si18 -0.00107 0.00028 0.00110
Si19 -0.08330 -0.00808 -0.00699
Si20 -0.00004 -0.00234 -0.00032
Si21 0.00004 0.00129 -0.00071
Si22 -0.00376 0.00281 -0.00803
Si23 -0.00093 -0.00160 -0.00343
Si24 -0.00030 0.00094 -0.00491
Ni1 0.00020 -0.00212 -0.00005
Ni2 0.00024 0.00172 -0.00085
Ni3 -0.00031 -0.00050 -0.00024
Ni4 0.00023 -0.00036 0.00019
Ni5 -0.00021 -0.00111 -0.00066
Ni6 0.00000 0.00116 -0.00002
Ni7 0.00035 -0.00126 0.00262
Ni8 -0.00054 0.00183 -0.00171
Ni9 -0.00001 -0.00065 0.00031
Ni10 -0.00031 0.00067 0.00056
Ni11 0.00047 0.00027 0.00141
Ni12 0.00007 0.00163 0.00153
Ni13 -0.00029 -0.00119 0.00030
Ni14 0.01370 -0.00091 -0.00212
Ni15 -0.00012 0.00057 -0.00106
Ni16 0.00029 -0.00047 -0.00111
Ni17 0.00048 -0.00083 -0.00124
Ni18 0.00007 0.00103 -0.00039
Ni19 -0.00491 -0.00347 -0.00348
Ni20 -0.00043 0.00058 -0.00177
Ni21 0.03527 0.00179 0.00591
Ni22 0.09746 0.00091 0.00282
Ni23 -0.00020 -0.00084 -0.00231
Ni24 0.00007 0.00303 0.00454
In1 -0.00001 0.00054 0.00003
In2 -0.00012 -0.00091 0.00123
In3 0.00034 -0.00052 0.00581
In4 -0.00008 -0.00185 -0.00112
In5 0.00111 -0.00123 -0.00669
In6 0.00006 0.00275 0.00238
In7 -0.00003 -0.00009 0.00358
In8 -0.00073 0.00222 -0.00376
In9 0.00069 -0.00033 0.00178
In10 -0.00058 -0.00027 0.00167
In11 0.00020 0.00085 -0.00051
In12 0.00018 -0.00759 0.00339
In13 -0.00002 0.00362 -0.01222
In14 0.00005 -0.00202 0.00189
In15 -0.00044 0.00233 0.00103
In16 0.00014 0.00161 0.00345

Ni22 moved by -0.00002 0.01500 -0.00033
Si1 0.00019 0.00376 0.00382
Si2 -0.00014 -0.00219 -0.00253
Si3 -0.00017 0.00098 -0.00143
Si4 0.00013 -0.00066 0.00180
Si5 -0.00010 0.00086 0.00290
Si6 0.00024 0.00013 -0.00105
Si7 -0.00021 0.00302 0.00014
Si8 -0.00029 -0.00415 -0.00493
Si9 0.00022 0.00079 -0.00239
Si10 -0.00002 -0.00101 0.00320
Si11 0.00029 -0.00140 0.00343
Si12 -0.00044 0.00066 -0.00385
Si13 0.00013 0.00139 0.00173
Si14 -0.00185 0.02887 0.01638
Si15 0.00044 0.01264 -0.00876
Si16 0.00009 -0.00063 0.00164
Si17 -0.00024 -0.00061 0.00105
Si18 0.00019 0.00145 0.00113
Si19 -0.00228 0.02811 0.00897
Si20 0.00002 -0.00219 -0.00021
Si21 0.00000 0.00124 -0.00061
Si22 -0.00275 0.00686 -0.01514
Si23 0.00015 -0.00079 -0.00180
Si24 -0.00030 0.00092 -0.00497
Ni1 0.00024 -0.00207 0.00001
Ni2 0.00024 0.00172 -0.00085
Ni3 -0.00030 -0.00050 -0.00026
Ni4 0.00022 -0.00042 -0.00001
Ni5 -0.00020 -0.00114 -0.00069
Ni6 -0.00002 0.00111 -0.00015
Ni7 0.00036 -0.00123 0.00260
Ni8 -0.00060 0.00183 -0.00172
Ni9 -0.00002 -0.00066 0.00028
Ni10 -0.00031 0.00067 0.00054
Ni11 0.00050 0.00021 0.00089
Ni12 0.00006 0.00165 0.00152
Ni13 -0.00018 -0.00123 0.00020
Ni14 0.00189 0.00370 0.01911
Ni15 -0.00014 0.00060 -0.00120
Ni16 0.00033 -0.00050 -0.00132
Ni17 0.00016 0.00220 -0.00349
Ni18 0.00019 0.00124 -0.00039
Ni19 0.00438 0.00136 0.00363
Ni20 -0.00042 0.00050 -0.00201
Ni21 -0.00044 0.19594 0.00125
Ni22 0.00062 -0.28410 -0.01850
Ni23 -0.00021 -0.00083 -0.00227
Ni24 -0.00005 0.00370 0.00162
In1 -0.00001 0.00057 0.00003
In2 -0.00011 -0.00093 0.00125
In3 0.00033 -0.00028 0.00582
In4 -0.00010 -0.00136 -0.00075
In5 0.00107 -0.00094 -0.00647
In6 0.00007 0.00276 0.00239
In7 -0.00005 -0.00008 0.00361
In8 -0.00073 0.00185 -0.00373
In9 0.00005 -0.00059 0.00116
In10 -0.00004 0.00000 0.00132
In11 0.00024 0.00101 -0.00065
In12 0.00017 -0.00759 0.00334
In13 -0.00001 0.00365 -0.01222
In14 -0.00009 -0.00215 0.00255
In15 -0.00053 0.00072 0.00161
In16 0.00014 0.00156 0.00341

Ni22 moved by 0.00002 -0.01500 0.00033
Si1 0.00014 0.00380 0.00401
Si2 -0.00014 -0.00222 -0.00253
Si3 -0.00017 0.00098 -0.00144
Si4 0.00019 -0.00072 0.00186
Si5 -0.00014 0.00089 0.00283
Si6 0.00025 0.00014 -0.00109
Si7 -0.00022 0.00299 0.00010
Si8 -0.00035 -0.00421 -0.00494
Si9 0.00021 0.00086 -0.00261
Si10 -0.00003 -0.00098 0.00324
Si11 0.00029 -0.00144 0.00339
Si12 -0.00037 0.00064 -0.00384
Si13 0.00014 0.00161 0.00147
Si14 0.00216 -0.01918 -0.00172
Si15 -0.00091 -0.01334 0.01630
Si16 0.00006 -0.00094 0.00181
Si17 -0.00021 -0.00031 0.00059
Si18 0.00013 -0.00151 0.00089
Si19 -0.00104 -0.03590 -0.01895
Si20 0.00001 -0.00255 -0.00040
Si21 0.00002 0.00136 -0.00074
Si22 0.00834 -0.00686 0.01434
Si23 -0.00069 -0.00047 -0.00506
Si24 -0.00029 0.00093 -0.00488
Ni1 0.00018 -0.00213 -0.00020
Ni2 0.00024 0.00170 -0.00083
Ni3 -0.00032 -0.00042 -0.00035
Ni4 0.00027 -0.00045 0.00005
Ni5 -0.00022 -0.00110 -0.00071
Ni6 0.00001 0.00114 -0.00007
Ni7 0.00036 -0.00125 0.00262
Ni8 -0.00047 0.00183 -0.00158
Ni9 -0.00001 -0.00064 0.00030
Ni10 -0.00031 0.00067 0.00059
Ni11 0.00052 0.00032 0.00115
Ni12 0.00006 0.00161 0.00152
Ni13 -0.00015 -0.00124 0.00022
Ni14 -0.00096 -0.00579 -0.02077
Ni15 -0.00011 0.00043 -0.00107
Ni16 0.00036 -0.00031 -0.00082
Ni17 -0.00024 -0.00325 -0.00010
Ni18 0.00016 0.00083 -0.00056
Ni19 -0.00100 -0.00259 -0.00066
Ni20 -0.00042 0.00065 -0.00159
Ni21 -0.00290 -0.19675 0.00012
Ni22 -0.00254 0.28784 0.01834
Ni23 -0.00020 -0.00082 -0.00232
Ni24 -0.00046 -0.00115 0.00175
In1 0.00001 0.00055 0.00002
In2 -0.00013 -0.00094 0.00129
In3 0.00049 -0.00075 0.00565
In4 -0.00014 -0.00192 -0.00083
In5 0.00116 -0.00112 -0.00656
In6 0.00007 0.00275 0.00237
In7 -0.00004 -0.00010 0.00354
In8 -0.00082 0.00207 -0.00404
In9 -0.00017 -0.00021 0.00194
In10 0.00003 -0.00028 0.00166
In11 0.00036 0.00093 -0.00058
In12 0.00018 -0.00761 0.00343
In13 -0.00002 0.00359 -0.01223
In14 0.00004 -0.00229 0.00196
In15 -0.00033 0.00097 0.00123
In16 0.00012 0.00164 0.00347

Ni22 moved by -0.00049 -0.00092 0.01496
Si1 0.00014 0.00361 0.00379
Si2 -0.00015 -0.00218 -0.00256
Si3 -0.00017 0.00097 -0.00143
Si4 0.00015 -0.00059 0.00183
Si5 -0.00012 0.00079 0.00277
Si6 0.00025 0.00013 -0.00107
Si7 -0.00022 0.00300 0.00012
Si8 -0.00038 -0.00399 -0.00514
Si9 0.00021 0.00082 -0.00253
Si10 -0.00003 -0.00100 0.00320
Si11 0.00029 -0.00143 0.00340
Si12 -0.00045 0.00058 -0.00388
Si13 0.00011 0.00136 0.00150
Si14 -0.00445 0.00987 0.01776
Si15 0.00030 -0.01532 0.02796
Si16 0.00002 -0.00060 0.00116
Si17 -0.00015 -0.00070 0.00156
Si18 0.00018 0.00006 0.00787
Si19 -0.00655 0.01205 0.01036
Si20 0.00004 -0.00212 -0.00024
Si21 -0.00003 0.00120 -0.00087
Si22 0.01279 -0.00975 0.02831
Si23 0.00219 -0.00269 -0.00124
Si24 -0.00030 0.00089 -0.00490
Ni1 0.00022 -0.00198 0.00012
Ni2 0.00025 0.00169 -0.00085
Ni3 -0.00031 -0.00054 -0.00017
Ni4 0.00026 -0.00038 0.00019
Ni5 -0.00020 -0.00113 -0.00064
Ni6 0.00000 0.00113 -0.00008
Ni7 0.00037 -0.00120 0.00269
Ni8 -0.00061 0.00172 -0.00152
Ni9 -0.00003 -0.00066 0.00034
Ni10 -0.00030 0.00067 0.00054
Ni11 0.00035 0.00019 0.00149
Ni12 0.00006 0.00164 0.00152
Ni13 -0.00022 -0.00147 0.00093
Ni14 0.00236 0.02715 0.04458
Ni15 -0.00012 0.00063 -0.00107
Ni16 0.00031 -0.00057 -0.00116
Ni17 -0.00011 0.00023 0.00110
Ni18 0.00012 0.00095 0.00048
Ni19 0.00524 0.00007 0.01090
Ni20 -0.00040 0.00052 -0.00173
Ni21 -0.00580 -0.02175 -0.01854
Ni22 -0.00232 -0.00279 -0.13015
Ni23 -0.00019 -0.00084 -0.00221
Ni24 -0.00301 0.00197 0.00399
In1 -0.00001 0.00058 0.00004
In2 -0.00012 -0.00095 0.00119
In3 0.00031 0.00035 0.00667
In4 0.00004 -0.00154 -0.00129
In5 0.00094 -0.00111 -0.00633
In6 0.00004 0.00274 0.00236
In7 -0.00003 -0.00008 0.00358
In8 -0.00075 0.00224 -0.00354
In9 -0.00030 -0.00200 0.00068
In10 -0.00015 0.00071 0.00192
In11 0.00010 0.00119 -0.00083
In12 0.00016 -0.00760 0.00335
In13 -0.00001 0.00363 -0.01222
In14 0.00062 -0.00253 0.00225
In15 -0.00058 0.00257 0.00033
In16 0.00014 0.00156 0.00340

Ni22 moved by 0.00049 0.00092 -0.01496
Si1 0.00019 0.00395 0.00404
Si2 -0.00013 -0.00223 -0.00250
Si3 -0.00017 0.00099 -0.00144
Si4 0.00017 -0.00079 0.00183
Si5 -0.00012 0.00096 0.00296
Si6 0.00024 0.00014 -0.00107
Si7 -0.00021 0.00301 0.00013
Si8 -0.00025 -0.00437 -0.00472
Si9 0.00022 0.00084 -0.00247
Si10 -0.00002 -0.00100 0.00324
Si11 0.00029 -0.00141 0.00341
Si12 -0.00035 0.00071 -0.00383
Si13 0.00015 0.00164 0.00170
Si14 0.00458 -0.00074 -0.00408
Si15 -0.00068 0.01326 -0.01939
Si16 0.00013 -0.00098 0.00228
Si17 -0.00030 -0.00022 0.00006
Si18 0.00014 -0.00004 -0.00601
Si19 0.00358 -0.01921 -0.01917
Si20 -0.00001 -0.00262 -0.00037
Si21 0.00005 0.00139 -0.00049
Si22 -0.00783 0.01088 -0.03014
Si23 -0.00273 0.00137 -0.00561
Si24 -0.00029 0.00096 -0.00496
Ni1 0.00019 -0.00222 -0.00031
Ni2 0.00024 0.00173 -0.00084
Ni3 -0.00031 -0.00037 -0.00044
Ni4 0.00023 -0.00049 -0.00014
Ni5 -0.00022 -0.00110 -0.00075
Ni6 -0.00001 0.00112 -0.00014
Ni7 0.00035 -0.00128 0.00254
Ni8 -0.00046 0.00194 -0.00177
Ni9 0.00000 -0.00064 0.00025
Ni10 -0.00032 0.00067 0.00059
Ni11 0.00068 0.00035 0.00056
Ni12 0.00005 0.00161 0.00152
Ni13 -0.00010 -0.00100 -0.00047
Ni14 -0.00136 -0.02753 -0.04449
Ni15 -0.00013 0.00041 -0.00120
Ni16 0.00039 -0.00023 -0.00097
Ni17 0.00003 -0.00125 -0.00447
Ni18 0.00024 0.00111 -0.00139
Ni19 -0.00125 -0.00142 -0.00936
Ni20 -0.00044 0.00062 -0.00189
Ni21 0.00242 0.02102 0.02046
Ni22 0.00009 0.00494 0.12889
Ni23 -0.00021 -0.00081 -0.00237
Ni24 0.00247 0.00066 -0.00083
In1 0.00001 0.00054 0.00002
In2 -0.00012 -0.00092 0.00135
In3 0.00051 -0.00140 0.00476
In4 -0.00028 -0.00175 -0.00027
In5 0.00128 -0.00093 -0.00669
In6 0.00009 0.00277 0.00240
In7 -0.00006 -0.00010 0.00357
In8 -0.00080 0.00168 -0.00423
In9 0.00017 0.00120 0.00245
In10 0.00014 -0.00101 0.00113
In11 0.00048 0.00076 -0.00037
In12 0.00018 -0.00760 0.00342
In13 -0.00002 0.00360 -0.01223
In14 -0.00066 -0.00193 0.00225
In15 -0.00026 -0.00089 0.00257
In16 0.00013 0.00165 0.00349

Ni23 moved by 0.01500 0.00001 -0.00028
Si1 0.00018 0.00378 0.00390
Si2 -0.00015 -0.00220 -0.00252
Si3 -0.00015 0.00098 -0.00144
Si4 0.00015 -0.00069 0.00182
Si5 -0.00012 0.00088 0.00287
Si6 0.00025 0.00012 -0.00107
Si7 -0.00024 0.00299 0.00011
Si8 -0.00031 -0.00418 -0.00493
Si9 0.00022 0.00083 -0.00251
Si10 -0.00003 -0.00100 0.00321
Si11 0.00030 -0.00142 0.00338
Si12 -0.00041 0.00065 -0.00386
Si13 0.00078 0.00151 0.00158
Si14 0.00009 0.00444 0.00686
Si15 -0.00023 -0.00020 0.00328
Si16 0.00000 -0.00078 0.00172
Si17 0.00021 -0.00047 0.00082
Si18 0.00019 -0.00004 0.00103
Si19 -0.00158 -0.00347 -0.00452
Si20 0.00169 -0.00243 -0.00034
Si21 0.07702 0.00290 -0.00368
Si22 0.00298 -0.00010 0.00003
Si23 -0.00029 -0.00065 -0.00345
Si24 -0.00157 0.00073 -0.00496
Ni1 0.00021 -0.00209 -0.00009
Ni2 0.00025 0.00171 -0.00085
Ni3 -0.00031 -0.00047 -0.00029
Ni4 0.00024 -0.00043 0.00002
Ni5 -0.00025 -0.00112 -0.00070
Ni6 0.00000 0.00112 -0.00012
Ni7 0.00043 -0.00124 0.00262
Ni8 -0.00054 0.00182 -0.00165
Ni9 -0.00007 -0.00066 0.00029
Ni10 -0.00023 0.00068 0.00058
Ni11 0.00051 0.00027 0.00103
Ni12 0.00022 0.00164 0.00153
Ni13 0.00037 -0.00125 0.00020
Ni14 0.00048 -0.00103 -0.00106
Ni15 0.00220 0.00053 -0.00115
Ni16 0.00018 -0.00043 -0.00109
Ni17 -0.00009 -0.00051 -0.00181
Ni18 -0.00041 0.00105 -0.00046
Ni19 0.00165 -0.00062 0.00148
Ni20 0.05565 -0.00073 -0.00350
Ni21 -0.00167 -0.00046 0.00080
Ni22 -0.00109 0.00184 0.00017
Ni23 -0.14983 -0.00069 0.00238
Ni24 -0.00024 0.00128 0.00166
In1 -0.00001 0.00056 0.00004
In2 -0.00010 -0.00094 0.00127
In3 0.00042 -0.00052 0.00572
In4 -0.00013 -0.00163 -0.00079
In5 0.00111 -0.00103 -0.00650
In6 -0.00026 0.00274 0.00239
In7 0.00012 -0.00008 0.00357
In8 -0.00078 0.00196 -0.00388
In9 0.00000 -0.00041 0.00153
In10 -0.00018 -0.00012 0.00150
In11 0.00029 0.00095 -0.00062
In12 -0.00051 -0.00757 0.00339
In13 0.01436 0.00343 -0.01211
In14 -0.00002 -0.00220 0.00226
In15 -0.00043 0.00084 0.00144
In16 -0.00053 0.00162 0.00347

Ni23 moved by -0.01500 -0.00001 0.00028
Si1 0.00015 0.00378 0.00392
Si2 -0.00013 -0.00221 -0.00254
Si3 -0.00019 0.00098 -0.00143
Si4 0.00017 -0.00068 0.00184
Si5 -0.00012 0.00087 0.00286
Si6 0.00024 0.00014 -0.00108
Si7 -0.00019 0.00301 0.00013
Si8 -0.00033 -0.00418 -0.00493
Si9 0.00021 0.00083 -0.00249
Si10 -0.00002 -0.00100 0.00324
Si11 0.00028 -0.00142 0.00342
Si12 -0.00040 0.00065 -0.00383
Si13 -0.00051 0.00151 0.00163
Si14 0.00009 0.00448 0.00688
Si15 -0.00027 -0.00023 0.00326
Si16 0.00016 -0.00078 0.00173
Si17 -0.00066 -0.00043 0.00085
Si18 0.00013 0.00000 0.00107
Si19 -0.00158 -0.00350 -0.00452
Si20 -0.00165 -0.00246 -0.00031
Si21 -0.07706 0.00272 -0.00068
Si22 0.00298 -0.00011 0.00001
Si23 -0.00029 -0.00062 -0.00346
Si24 0.00098 0.00073 -0.00507
Ni1 0.00021 -0.00211 -0.00009
Ni2 0.00023 0.00171 -0.00083
Ni3 -0.00031 -0.00045 -0.00031
Ni4 0.00025 -0.00045 0.00001
Ni5 -0.00017 -0.00112 -0.00070
Ni6 -0.00002 0.00112 -0.00010
Ni7 0.00028 -0.00124 0.00260
Ni8 -0.00053 0.00184 -0.00165
Ni9 0.00004 -0.00064 0.00030
Ni10 -0.00039 0.00066 0.00056
Ni11 0.00052 0.00027 0.00101
Ni12 -0.00011 0.00163 0.00151
Ni13 -0.00070 -0.00125 0.00021
Ni14 0.00041 -0.00103 -0.00110
Ni15 -0.00245 0.00048 -0.00104
Ni16 0.00052 -0.00042 -0.00109
Ni17 0.00002 -0.00053 -0.00184
Ni18 0.00076 0.00103 -0.00051
Ni19 0.00167 -0.00063 0.00146
Ni20 -0.05652 -0.00087 -0.00148
Ni21 -0.00171 -0.00045 0.00085
Ni22 -0.00108 0.00185 0.00015
Ni23 0.14949 -0.00032 -0.00328
Ni24 -0.00024 0.00129 0.00164
In1 0.00001 0.00056 0.00002
In2 -0.00014 -0.00093 0.00127
In3 0.00040 -0.00051 0.00576
In4 -0.00012 -0.00164 -0.00078
In5 0.00112 -0.00103 -0.00653
In6 0.00039 0.00277 0.00236
In7 -0.00021 -0.00010 0.00357
In8 -0.00078 0.00196 -0.00389
In9 -0.00012 -0.00041 0.00157
In10 0.00016 -0.00014 0.00148
In11 0.00030 0.00099 -0.00060
In12 0.00086 -0.00759 0.00339
In13 -0.01438 0.00340 -0.01149
In14 -0.00005 -0.00224 0.00226
In15 -0.00043 0.00082 0.00143
In16 0.00079 0.00163 0.00345

Ni23 moved by -0.00002 0.01500 -0.00033
Si1 0.00016 0.00375 0.00390
Si2 -0.00014 -0.00213 -0.00246
Si3 -0.00017 0.00093 -0.00150
Si4 0.00016 -0.00066 0.00186
Si5 -0.00012 0.00087 0.00286
Si6 0.00025 0.00018 -0.00106
Si7 -0.00022 0.00288 0.00001
Si8 -0.00032 -0.00416 -0.00497
Si9 0.00022 0.00082 -0.00249
Si10 -0.00003 -0.00100 0.00313
Si11 0.00028 -0.00142 0.00308
Si12 -0.00040 0.00065 -0.00385
Si13 0.00011 0.00191 0.00193
Si14 0.00008 0.00443 0.00687
Si15 -0.00024 -0.00016 0.00329
Si16 0.00008 -0.00083 0.00138
Si17 -0.00022 -0.00025 0.00082
Si18 0.00017 -0.00005 0.00105
Si19 -0.00156 -0.00348 -0.00450
Si20 0.00007 -0.00328 0.00242
Si21 -0.00039 0.02809 -0.02326
Si22 0.00295 -0.00008 0.00002
Si23 -0.00029 -0.00063 -0.00346
Si24 -0.00049 0.09736 -0.01216
Ni1 0.00022 -0.00209 -0.00012
Ni2 0.00024 0.00163 -0.00085
Ni3 -0.00031 -0.00045 -0.00027
Ni4 0.00024 -0.00044 0.00002
Ni5 -0.00021 -0.00113 -0.00063
Ni6 -0.00001 0.00115 -0.00009
Ni7 0.00036 -0.00125 0.00268
Ni8 -0.00054 0.00183 -0.00162
Ni9 -0.00002 -0.00064 0.00028
Ni10 -0.00030 0.00071 0.00068
Ni11 0.00051 0.00025 0.00101
Ni12 0.00006 0.00171 0.00191
Ni13 -0.00017 -0.00129 0.00003
Ni14 0.00046 -0.00101 -0.00114
Ni15 -0.00011 -0.00020 -0.00096
Ni16 0.00036 0.00208 -0.00003
Ni17 -0.00005 -0.00049 -0.00194
Ni18 0.00020 0.00109 -0.00065
Ni19 0.00166 -0.00061 0.00145
Ni20 -0.00004 0.04368 0.01741
Ni21 -0.00169 -0.00047 0.00086
Ni22 -0.00107 0.00184 0.00015
Ni23 0.00002 -0.16771 0.00942
Ni24 -0.00024 0.00127 0.00169
In1 0.00000 0.00059 0.00003
In2 -0.00012 -0.00095 0.00125
In3 0.00040 -0.00053 0.00573
In4 -0.00012 -0.00164 -0.00081
In5 0.00111 -0.00102 -0.00651
In6 0.00007 0.00248 0.00247
In7 -0.00005 -0.00006 0.00351
In8 -0.00077 0.00194 -0.00388
In9 -0.00009 -0.00030 0.00137
In10 -0.00001 -0.00033 0.00131
In11 0.00030 0.00099 -0.00061
In12 0.00018 -0.00825 0.00364
In13 -0.00019 0.00299 -0.02110
In14 -0.00003 -0.00220 0.00227
In15 -0.00044 0.00083 0.00142
In16 0.00021 0.00229 0.00768

Ni23 moved by 0.00002 -0.01500 0.00033
Si1 0.00017 0.00381 0.00393
Si2 -0.00014 -0.00229 -0.00260
Si3 -0.00017 0.00103 -0.00137
Si4 0.00017 -0.00071 0.00181
Si5 -0.00012 0.00088 0.00287
Si6 0.00024 0.00009 -0.00108
Si7 -0.00021 0.00312 0.00022
Si8 -0.00032 -0.00420 -0.00490
Si9 0.00021 0.00083 -0.00250
Si10 -0.00003 -0.00100 0.00331
Si11 0.00030 -0.00141 0.00372
Si12 -0.00040 0.00065 -0.00384
Si13 0.00015 0.00110 0.00131
Si14 0.00010 0.00449 0.00686
Si15 -0.00026 -0.00027 0.00324
Si16 0.00008 -0.00073 0.00208
Si17 -0.00023 -0.00068 0.00085
Si18 0.00015 0.00000 0.00103
Si19 -0.00161 -0.00349 -0.00454
Si20 -0.00004 -0.00169 -0.00346
Si21 0.00039 -0.02515 0.02099
Si22 0.00301 -0.00012 0.00001
Si23 -0.00029 -0.00064 -0.00346
Si24 -0.00009 -0.09271 0.00294
Ni1 0.00020 -0.00210 -0.00006
Ni2 0.00025 0.00179 -0.00084
Ni3 -0.00031 -0.00046 -0.00034
Ni4 0.00024 -0.00043 0.00001
Ni5 -0.00021 -0.00111 -0.00077
Ni6 -0.00001 0.00110 -0.00013
Ni7 0.00036 -0.00124 0.00255
Ni8 -0.00052 0.00183 -0.00168
Ni9 -0.00001 -0.00065 0.00030
Ni10 -0.00032 0.00064 0.00046
Ni11 0.00052 0.00029 0.00103
Ni12 0.00005 0.00156 0.00115
Ni13 -0.00015 -0.00119 0.00040
Ni14 0.00043 -0.00105 -0.00101
Ni15 -0.00014 0.00124 -0.00127
Ni16 0.00033 -0.00291 -0.00220
Ni17 -0.00003 -0.00055 -0.00171
Ni18 0.00016 0.00098 -0.00033
Ni19 0.00166 -0.00065 0.00149
Ni20 -0.00082 -0.04262 -0.02206
Ni21 -0.00169 -0.00044 0.00079
Ni22 -0.00110 0.00185 0.00018
Ni23 -0.00039 0.16322 -0.01250
Ni24 -0.00024 0.00130 0.00161
In1 0.00000 0.00053 0.00003
In2 -0.00013 -0.00092 0.00129
In3 0.00042 -0.00050 0.00574
In4 -0.00012 -0.00163 -0.00077
In5 0.00112 -0.00104 -0.00651
In6 0.00007 0.00302 0.00230
In7 -0.00005 -0.00012 0.00363
In8 -0.00078 0.00198 -0.00388
In9 -0.00004 -0.00051 0.00171
In10 -0.00001 0.00007 0.00165
In11 0.00029 0.00096 -0.00062
In12 0.00017 -0.00694 0.00315
In13 0.00016 0.00429 -0.00323
In14 -0.00003 -0.00223 0.00225
In15 -0.00042 0.00083 0.00146
In16 0.00005 0.00092 -0.00068

Ni23 moved by -0.00049 -0.00092 0.01496
Si1 0.00017 0.00380 0.00391
Si2 -0.00015 -0.00213 -0.00235
Si3 -0.00016 0.00105 -0.00124
Si4 0.00017 -0.00069 0.00195
Si5 -0.00012 0.00092 0.00281
Si6 0.00023 0.00035 -0.00096
Si7 -0.00022 0.00310 -0.00004
Si8 -0.00031 -0.00419 -0.00494
Si9 0.00021 0.00084 -0.00247
Si10 -0.00003 -0.00094 0.00287
Si11 0.00031 -0.00218 0.00403
Si12 -0.00040 0.00064 -0.00385
Si13 0.00009 0.00100 0.00214
Si14 0.00011 0.00444 0.00694
Si15 -0.00026 -0.00013 0.00318
Si16 0.00008 -0.00096 0.00098
Si17 -0.00028 -0.00022 -0.00011
Si18 0.00016 -0.00021 0.00099
Si19 -0.00162 -0.00344 -0.00453
Si20 0.00000 -0.00490 0.00421
Si21 -0.00334 -0.02566 0.02765
Si22 0.00297 -0.00013 0.00003
Si23 -0.00029 -0.00057 -0.00352
Si24 -0.00018 0.00008 -0.00483
Ni1 0.00019 -0.00212 -0.00009
Ni2 0.00024 0.00170 -0.00126
Ni3 -0.00031 -0.00046 -0.00030
Ni4 0.00024 -0.00043 0.00002
Ni5 -0.00021 -0.00116 -0.00098
Ni6 0.00000 0.00108 -0.00026
Ni7 0.00039 -0.00045 0.00442
Ni8 -0.00053 0.00186 -0.00161
Ni9 0.00000 -0.00070 0.00083
Ni10 -0.00031 0.00070 0.00048
Ni11 0.00051 0.00023 0.00099
Ni12 0.00003 0.00193 0.00036
Ni13 -0.00017 -0.00216 0.00124
Ni14 0.00046 -0.00106 -0.00073
Ni15 -0.00008 0.00272 0.00731
Ni16 0.00043 -0.00151 0.00284
Ni17 0.00000 -0.00056 -0.00163
Ni18 0.00026 0.00132 0.00117
Ni19 0.00170 -0.00062 0.00138
Ni20 -0.00331 0.01658 -0.00663
Ni21 -0.00171 -0.00041 0.00082
Ni22 -0.00108 0.00187 0.00024
Ni23 0.00621 0.01880 -0.06335
Ni24 -0.00027 0.00124 0.00173
In1 0.00001 0.00044 0.00011
In2 -0.00014 -0.00088 0.00126
In3 0.00039 -0.00054 0.00574
In4 -0.00012 -0.00168 -0.00082
In5 0.00111 -0.00103 -0.00651
In6 0.00007 0.00269 0.00150
In7 -0.00006 -0.00008 0.00403
In8 -0.00078 0.00197 -0.00387
In9 -0.00004 -0.00048 0.00172
In10 -0.00002 -0.00032 0.00138
In11 0.00030 0.00099 -0.00061
In12 0.00011 -0.00805 -0.00166
In13 -0.00053 -0.00251 0.00415
In14 -0.00003 -0.00221 0.00227
In15 -0.00042 0.00082 0.00143
In16 0.00031 0.00261 0.00999

Ni23 moved by 0.00049 0.00092 -0.01496
Si1 0.00016 0.00376 0.00391
Si2 -0.00013 -0.00228 -0.00271
Si3 -0.00018 0.00091 -0.00163
Si4 0.00015 -0.00068 0.00172
Si5 -0.00012 0.00083 0.00292
Si6 0.00025 -0.00008 -0.00119
Si7 -0.00021 0.00290 0.00027
Si8 -0.00032 -0.00416 -0.00492
Si9 0.00022 0.00081 -0.00252
Si10 -0.00003 -0.00106 0.00356
Si11 0.00027 -0.00070 0.00278
Si12 -0.00040 0.00066 -0.00384
Si13 0.00017 0.00209 0.00101
Si14 0.00008 0.00447 0.00680
Si15 -0.00024 -0.00030 0.00335
Si16 0.00008 -0.00060 0.00250
Si17 -0.00016 -0.00070 0.00183
Si18 0.00017 0.00016 0.00112
Si19 -0.00155 -0.00354 -0.00451
Si20 0.00001 -0.00071 -0.00604
Si21 0.00372 0.02929 -0.02923
Si22 0.00299 -0.00007 0.00001
Si23 -0.00029 -0.00070 -0.00340
Si24 -0.00042 0.00154 -0.00549
Ni1 0.00023 -0.00208 -0.00010
Ni2 0.00024 0.00171 -0.00044
Ni3 -0.00032 -0.00046 -0.00030
Ni4 0.00025 -0.00044 0.00002
Ni5 -0.00021 -0.00107 -0.00041
Ni6 -0.00002 0.00117 0.00003
Ni7 0.00033 -0.00203 0.00085
Ni8 -0.00054 0.00180 -0.00169
Ni9 -0.00003 -0.00061 -0.00024
Ni10 -0.00031 0.00066 0.00066
Ni11 0.00051 0.00031 0.00104
Ni12 0.00008 0.00136 0.00271
Ni13 -0.00016 -0.00035 -0.00086
Ni14 0.00043 -0.00099 -0.00143
Ni15 -0.00017 -0.00172 -0.00956
Ni16 0.00027 0.00083 -0.00510
Ni17 -0.00008 -0.00049 -0.00203
Ni18 0.00009 0.00075 -0.00221
Ni19 0.00162 -0.00064 0.00156
Ni20 0.00258 -0.01530 0.00324
Ni21 -0.00167 -0.00050 0.00084
Ni22 -0.00110 0.00181 0.00008
Ni23 -0.00698 -0.02052 0.05957
Ni24 -0.00021 0.00134 0.00157
In1 -0.00001 0.00068 -0.00005
In2 -0.00011 -0.00099 0.00128
In3 0.00043 -0.00049 0.00573
In4 -0.00012 -0.00159 -0.00076
In5 0.00112 -0.00103 -0.00652
In6 0.00006 0.00283 0.00322
In7 -0.00004 -0.00010 0.00307
In8 -0.00077 0.00195 -0.00389
In9 -0.00008 -0.00033 0.00135
In10 0.00001 0.00006 0.00160
In11 0.00030 0.00096 -0.00061
In12 0.00024 -0.00719 0.00841
In13 0.00041 0.00945 -0.02801
In14 -0.00003 -0.00222 0.00225
In15 -0.00044 0.00084 0.00145
In16 -0.00004 0.00077 -0.00259

Ni24 moved by 0.01500 0.00001 -0.00028
Si1 0.00016 0.00376 0.00381
Si2 -0.00013 -0.00220 -0.00251
Si3 -0.00017 0.00098 -0.00143
Si4 0.00019 -0.00068 0.00182
Si5 -0.00014 0.00090 0.00288
Si6 0.00025 0.00014 -0.00106
Si7 -0.00021 0.00299 0.00010
Si8 -0.00030 -0.00419 -0.00482
Si9 0.00017 0.00086 -0.00248
Si10 -0.00003 -0.00099 0.00321
Si11 0.00029 -0.00142 0.00339
Si12 -0.00050 0.00072 -0.00382
Si13 0.00010 0.00155 0.00152
Si14 0.00093 0.00401 0.00816
Si15 -0.00059 0.00068 0.00412
Si16 0.00010 -0.00082 0.00187
Si17 -0.00026 -0.00049 0.00097
Si18 0.00015 0.00013 0.00201
Si19 0.00642 0.00484 0.00765
Si20 -0.00001 -0.00236 -0.00034
Si21 0.00001 0.00130 -0.00068
Si22 0.08788 -0.00459 0.00104
Si23 0.05814 0.00001 -0.00825
Si24 -0.00029 0.00092 -0.00490
Ni1 0.00018 -0.00209 -0.00003
Ni2 0.00024 0.00171 -0.00088
Ni3 -0.00029 -0.00045 -0.00027
Ni4 0.00019 -0.00047 -0.00003
Ni5 -0.00021 -0.00111 -0.00070
Ni6 -0.00001 0.00111 -0.00014
Ni7 0.00035 -0.00124 0.00265
Ni8 -0.00053 0.00180 -0.00185
Ni9 -0.00001 -0.00065 0.00030
Ni10 -0.00031 0.00067 0.00058
Ni11 0.00047 0.00025 0.00107
Ni12 0.00006 0.00164 0.00152
Ni13 -0.00017 -0.00125 0.00026
Ni14 0.00050 -0.00164 -0.00142
Ni15 -0.00011 0.00045 -0.00104
Ni16 0.00036 -0.00041 -0.00111
Ni17 0.00005 -0.00065 -0.00291
Ni18 0.00016 0.00101 -0.00069
Ni19 -0.03079 0.00189 -0.00375
Ni20 -0.00041 0.00064 -0.00172
Ni21 0.00596 -0.00333 0.00368
Ni22 -0.00140 0.00201 -0.00262
Ni23 -0.00021 -0.00082 -0.00232
Ni24 -0.12586 -0.00228 -0.00286
In1 0.00000 0.00055 0.00004
In2 -0.00012 -0.00092 0.00128
In3 0.00123 -0.00073 0.00501
In4 -0.00007 -0.00171 -0.00104
In5 0.00120 -0.00108 -0.00644
In6 0.00006 0.00275 0.00237
In7 -0.00004 -0.00009 0.00357
In8 -0.00091 0.00197 -0.00382
In9 -0.00002 -0.00085 0.00137
In10 -0.00003 0.00013 0.00135
In11 0.00069 0.00090 -0.00059
In12 0.00017 -0.00761 0.00337
In13 -0.00002 0.00363 -0.01222
In14 -0.00008 -0.00211 0.00239
In15 -0.00257 0.00069 0.00192
In16 0.00012 0.00161 0.00346

Ni24 moved by -0.01500 -0.00001 0.00028
Si1 0.00017 0.00380 0.00401
Si2 -0.00015 -0.00221 -0.00254
Si3 -0.00017 0.00098 -0.00143
Si4 0.00014 -0.00070 0.00184
Si5 -0.00011 0.00085 0.00285
Si6 0.00024 0.00012 -0.00109
Si7 -0.00022 0.00302 0.00014
Si8 -0.00033 -0.00417 -0.00504
Si9 0.00026 0.00079 -0.00251
Si10 -0.00002 -0.00101 0.00323
Si11 0.00029 -0.00141 0.00342
Si12 -0.00031 0.00058 -0.00388
Si13 0.00016 0.00145 0.00167
Si14 -0.00080 0.00488 0.00554
Si15 0.00007 -0.00111 0.00238
Si16 0.00006 -0.00075 0.00159
Si17 -0.00019 -0.00044 0.00069
Si18 0.00018 -0.00019 0.00009
Si19 -0.00968 -0.01139 -0.01664
Si20 0.00005 -0.00238 -0.00027
Si21 0.00001 0.00129 -0.00067
Si22 -0.08189 -0.00011 0.00061
Si23 -0.05873 0.00165 -0.00028
Si24 -0.00030 0.00094 -0.00496
Ni1 0.00023 -0.00211 -0.00016
Ni2 0.00024 0.00171 -0.00082
Ni3 -0.00033 -0.00046 -0.00034
Ni4 0.00030 -0.00040 0.00007
Ni5 -0.00021 -0.00112 -0.00070
Ni6 -0.00001 0.00114 -0.00008
Ni7 0.00036 -0.00124 0.00258
Ni8 -0.00054 0.00186 -0.00145
Ni9 -0.00002 -0.00065 0.00029
Ni10 -0.00031 0.00067 0.00054
Ni11 0.00056 0.00028 0.00098
Ni12 0.00006 0.00161 0.00152
Ni13 -0.00016 -0.00123 0.00016
Ni14 0.00041 -0.00040 -0.00074
Ni15 -0.00014 0.00059 -0.00123
Ni16 0.00033 -0.00041 -0.00103
Ni17 -0.00013 -0.00039 -0.00073
Ni18 0.00019 0.00105 -0.00026
Ni19 0.03422 -0.00323 0.00669
Ni20 -0.00044 0.00050 -0.00188
Ni21 -0.00942 0.00248 -0.00153
Ni22 -0.00072 0.00172 0.00297
Ni23 -0.00020 -0.00083 -0.00226
Ni24 0.12550 0.00601 0.00531
In1 -0.00001 0.00057 0.00002
In2 -0.00013 -0.00095 0.00126
In3 -0.00045 -0.00033 0.00638
In4 -0.00018 -0.00155 -0.00053
In5 0.00103 -0.00098 -0.00658
In6 0.00007 0.00275 0.00239
In7 -0.00006 -0.00009 0.00358
In8 -0.00065 0.00194 -0.00394
In9 -0.00012 0.00002 0.00171
In10 0.00002 -0.00039 0.00161
In11 -0.00009 0.00103 -0.00064
In12 0.00017 -0.00758 0.00340
In13 -0.00001 0.00361 -0.01223
In14 0.00001 -0.00230 0.00213
In15 0.00172 0.00100 0.00139
In16 0.00014 0.00159 0.00342

Ni24 moved by -0.00002 0.01500 -0.00033
Si1 0.00017 0.00381 0.00385
Si2 -0.00014 -0.00221 -0.00250
Si3 -0.00017 0.00098 -0.00145
Si4 0.00014 -0.00070 0.00180
Si5 -0.00011 0.00084 0.00278
Si6 0.00024 0.00008 -0.00104
Si7 -0.00021 0.00301 0.00011
Si8 -0.00030 -0.00422 -0.00465
Si9 0.00027 0.00086 -0.00256
Si10 -0.00003 -0.00099 0.00322
Si11 0.00029 -0.00142 0.00340
Si12 -0.00043 0.00076 -0.00355
Si13 0.00014 0.00142 0.00172
Si14 -0.00012 0.00385 0.00573
Si15 -0.00018 0.00015 0.00298
Si16 0.00006 -0.00069 0.00170
Si17 -0.00026 -0.00040 0.00105
Si18 0.00020 -0.00007 0.00087
Si19 0.00861 0.01036 0.01952
Si20 0.00003 -0.00235 -0.00033
Si21 0.00000 0.00131 -0.00072
Si22 0.00649 0.03382 -0.01361
Si23 -0.00190 0.02563 -0.02329
Si24 -0.00030 0.00092 -0.00483
Ni1 0.00022 -0.00213 -0.00003
Ni2 0.00024 0.00172 -0.00086
Ni3 -0.00031 -0.00041 -0.00041
Ni4 0.00024 -0.00043 -0.00011
Ni5 -0.00020 -0.00111 -0.00072
Ni6 -0.00001 0.00118 -0.00006
Ni7 0.00036 -0.00126 0.00259
Ni8 -0.00054 0.00196 -0.00227
Ni9 -0.00002 -0.00065 0.00029
Ni10 -0.00030 0.00068 0.00057
Ni11 0.00051 0.00039 0.00104
Ni12 0.00005 0.00165 0.00153
Ni13 -0.00018 -0.00117 0.00011
Ni14 -0.00014 -0.00074 -0.00063
Ni15 -0.00013 0.00046 -0.00105
Ni16 0.00033 -0.00044 -0.00127
Ni17 -0.00002 -0.00077 -0.00161
Ni18 0.00013 0.00092 -0.00045
Ni19 -0.00132 0.18937 -0.00517
Ni20 -0.00042 0.00062 -0.00173
Ni21 -0.00429 0.00196 -0.00042
Ni22 -0.00271 0.00430 0.00084
Ni23 -0.00021 -0.00084 -0.00234
Ni24 -0.00425 -0.27672 -0.00195
In1 0.00000 0.00052 0.00002
In2 -0.00012 -0.00092 0.00121
In3 0.00011 -0.00121 0.00589
In4 -0.00016 -0.00203 -0.00042
In5 0.00115 -0.00127 -0.00657
In6 0.00007 0.00274 0.00236
In7 -0.00005 -0.00008 0.00358
In8 -0.00075 0.00256 -0.00451
In9 -0.00008 -0.00009 0.00137
In10 -0.00005 -0.00020 0.00155
In11 0.00017 0.00064 0.00001
In12 0.00018 -0.00758 0.00339
In13 -0.00001 0.00362 -0.01221
In14 0.00028 -0.00163 0.00050
In15 -0.00041 0.01006 0.02433
In16 0.00014 0.00160 0.00344

Ni24 moved by 0.00002 -0.01500 0.00033
Si1 0.00016 0.00375 0.00398
Si2 -0.00014 -0.00221 -0.00256
Si3 -0.00017 0.00098 -0.00142
Si4 0.00018 -0.00068 0.00186
Si5 -0.00013 0.00091 0.00295
Si6 0.00024 0.00019 -0.00110
Si7 -0.00022 0.00300 0.00013
Si8 -0.00033 -0.00414 -0.00522
Si9 0.00016 0.00080 -0.00243
Si10 -0.00002 -0.00101 0.00322
Si11 0.00029 -0.00141 0.00342
Si12 -0.00038 0.00054 -0.00414
Si13 0.00013 0.00158 0.00148
Si14 0.00028 0.00506 0.00798
Si15 -0.00031 -0.00057 0.00358
Si16 0.00010 -0.00088 0.00176
Si17 -0.00019 -0.00052 0.00062
Si18 0.00012 0.00003 0.00121
Si19 -0.01119 -0.01700 -0.02724
Si20 0.00001 -0.00238 -0.00029
Si21 0.00001 0.00129 -0.00064
Si22 -0.00041 -0.03485 0.01461
Si23 0.00104 -0.02635 0.01546
Si24 -0.00029 0.00094 -0.00503
Ni1 0.00020 -0.00207 -0.00016
Ni2 0.00024 0.00170 -0.00083
Ni3 -0.00031 -0.00050 -0.00019
Ni4 0.00025 -0.00045 0.00015
Ni5 -0.00021 -0.00113 -0.00067
Ni6 -0.00001 0.00106 -0.00016
Ni7 0.00035 -0.00122 0.00264
Ni8 -0.00053 0.00170 -0.00103
Ni9 -0.00001 -0.00065 0.00030
Ni10 -0.00032 0.00066 0.00056
Ni11 0.00051 0.00015 0.00100
Ni12 0.00007 0.00161 0.00151
Ni13 -0.00015 -0.00130 0.00030
Ni14 0.00101 -0.00130 -0.00150
Ni15 -0.00012 0.00058 -0.00121
Ni16 0.00037 -0.00037 -0.00087
Ni17 -0.00005 -0.00027 -0.00206
Ni18 0.00022 0.00115 -0.00051
Ni19 0.00465 -0.18954 0.00794
Ni20 -0.00042 0.00052 -0.00187
Ni21 0.00086 -0.00284 0.00207
Ni22 0.00058 -0.00058 -0.00056
Ni23 -0.00020 -0.00081 -0.00224
Ni24 0.00346 0.27817 0.00484
In1 0.00000 0.00060 0.00004
In2 -0.00013 -0.00095 0.00133
In3 0.00070 0.00015 0.00555
In4 -0.00008 -0.00124 -0.00118
In5 0.00108 -0.00080 -0.00644
In6 0.00006 0.00277 0.00241
In7 -0.00004 -0.00010 0.00357
In8 -0.00081 0.00137 -0.00325
In9 -0.00005 -0.00073 0.00169
In10 0.00004 -0.00006 0.00141
In11 0.00043 0.00131 -0.00122
In12 0.00017 -0.00761 0.00338
In13 -0.00002 0.00363 -0.01224
In14 -0.00034 -0.00278 0.00400
In15 -0.00050 -0.00848 -0.02214
In16 0.00013 0.00160 0.00345

Ni24 moved by -0.00049 -0.00092 0.01496
Si1 0.00018 0.00376 0.00396
Si2 -0.00013 -0.00220 -0.00248
Si3 -0.00017 0.00096 -0.00142
Si4 0.00013 -0.00077 0.00177
Si5 -0.00011 0.00091 0.00287
Si6 0.00024 0.00019 -0.00107
Si7 -0.00020 0.00298 0.00013
Si8 -0.00028 -0.00418 -0.00483
Si9 0.00021 0.00087 -0.00269
Si10 -0.00004 -0.00099 0.00323
Si11 0.00030 -0.00143 0.00340
Si12 -0.00023 0.00031 -0.00405
Si13 0.00018 0.00165 0.00151
Si14 0.00215 0.00366 0.00882
Si15 -0.00027 -0.00054 0.00290
Si16 0.00004 -0.00093 0.00162
Si17 -0.00004 -0.00036 0.00042
Si18 0.00105 -0.00066 0.00041
Si19 0.01135 0.01648 0.02735
Si20 0.00003 -0.00250 -0.00028
Si21 -0.00001 0.00132 -0.00067
Si22 -0.00440 -0.01927 0.01094
Si23 -0.00443 -0.01227 0.01275
Si24 -0.00029 0.00088 -0.00499
Ni1 0.00021 -0.00214 -0.00033
Ni2 0.00023 0.00169 -0.00097
Ni3 -0.00032 -0.00038 -0.00052
Ni4 0.00026 -0.00043 0.00016
Ni5 -0.00020 -0.00110 -0.00064
Ni6 -0.00001 0.00110 0.00002
Ni7 0.00036 -0.00123 0.00264
Ni8 -0.00056 0.00184 -0.00140
Ni9 -0.00002 -0.00066 0.00027
Ni10 -0.00032 0.00068 0.00057
Ni11 0.00054 0.00026 0.00126
Ni12 0.00005 0.00164 0.00150
Ni13 -0.00007 -0.00125 -0.00002
Ni14 0.00178 0.00037 -0.00147
Ni15 -0.00012 0.00048 -0.00128
Ni16 0.00035 -0.00027 -0.00090
Ni17 -0.00084 -0.00040 0.00028
Ni18 0.00009 0.00102 -0.00010
Ni19 -0.00207 -0.01479 -0.00483
Ni20 -0.00042 0.00061 -0.00188
Ni21 0.00009 -0.00298 0.01536
Ni22 -0.00382 0.00171 0.00260
Ni23 -0.00019 -0.00078 -0.00221
Ni24 -0.00205 0.01234 -0.11423
In1 0.00000 0.00056 0.00003
In2 -0.00013 -0.00091 0.00133
In3 0.00049 -0.00416 0.00980
In4 -0.00020 -0.00190 -0.00206
In5 0.00092 -0.00089 -0.00604
In6 0.00007 0.00275 0.00236
In7 -0.00006 -0.00010 0.00358
In8 -0.00072 0.00182 -0.00426
In9 -0.00008 -0.00018 0.00173
In10 0.00006 -0.00018 0.00153
In11 -0.00020 0.00198 -0.00127
In12 0.00017 -0.00761 0.00341
In13 -0.00001 0.00362 -0.01226
In14 0.00006 -0.00180 0.00135
In15 0.00125 0.02016 0.04380
In16 0.00013 0.00160 0.00343

Ni24 moved by 0.00049 0.00092 -0.01496
Si1 0.00015 0.00381 0.00387
Si2 -0.00015 -0.00222 -0.00258
Si3 -0.00017 0.00099 -0.00145
Si4 0.00019 -0.00061 0.00188
Si5 -0.00013 0.00084 0.00287
Si6 0.00024 0.00008 -0.00108
Si7 -0.00023 0.00303 0.00011
Si8 -0.00036 -0.00418 -0.00504
Si9 0.00022 0.00078 -0.00230
Si10 -0.00001 -0.00101 0.00321
Si11 0.00028 -0.00141 0.00342
Si12 -0.00058 0.00100 -0.00365
Si13 0.00008 0.00136 0.00167
Si14 -0.00206 0.00522 0.00476
Si15 -0.00026 0.00015 0.00359
Si16 0.00012 -0.00064 0.00183
Si17 -0.00041 -0.00057 0.00127
Si18 -0.00072 0.00059 0.00174
Si19 -0.01358 -0.02187 -0.03467
Si20 0.00001 -0.00224 -0.00033
Si21 0.00002 0.00128 -0.00068
Si22 0.01007 0.01882 -0.01117
Si23 0.00410 0.01147 -0.01948
Si24 -0.00030 0.00098 -0.00486
Ni1 0.00020 -0.00205 0.00015
Ni2 0.00025 0.00173 -0.00072
Ni3 -0.00031 -0.00053 -0.00008
Ni4 0.00023 -0.00045 -0.00012
Ni5 -0.00021 -0.00113 -0.00076
Ni6 -0.00001 0.00114 -0.00025
Ni7 0.00036 -0.00124 0.00259
Ni8 -0.00051 0.00181 -0.00190
Ni9 -0.00001 -0.00064 0.00032
Ni10 -0.00030 0.00066 0.00056
Ni11 0.00049 0.00027 0.00078
Ni12 0.00006 0.00162 0.00154
Ni13 -0.00026 -0.00123 0.00046
Ni14 -0.00088 -0.00239 -0.00061
Ni15 -0.00013 0.00055 -0.00097
Ni16 0.00034 -0.00055 -0.00125
Ni17 0.00075 -0.00063 -0.00395
Ni18 0.00026 0.00105 -0.00085
Ni19 0.00545 0.01330 0.00751
Ni20 -0.00042 0.00054 -0.00172
Ni21 -0.00424 0.00198 -0.01193
Ni22 0.00172 0.00205 -0.00211
Ni23 -0.00022 -0.00087 -0.00239
Ni24 0.00169 -0.00976 0.11679
In1 0.00000 0.00056 0.00003
In2 -0.00012 -0.00096 0.00121
In3 0.00030 0.00315 0.00145
In4 -0.00005 -0.00136 0.00052
In5 0.00132 -0.00115 -0.00697
In6 0.00006 0.00276 0.00241
In7 -0.00004 -0.00008 0.00356
In8 -0.00084 0.00208 -0.00348
In9 -0.00006 -0.00066 0.00132
In10 -0.00007 -0.00005 0.00143
In11 0.00081 -0.00003 -0.00003
In12 0.00018 -0.00758 0.00336
In13 -0.00002 0.00362 -0.01218
In14 -0.00013 -0.00266 0.00310
In15 -0.00231 -0.02008 -0.04318
In16 0.00013 0.00160 0.00345

In1 moved by 0.01500 0.00001 -0.00028
Si1 0.00027 0.00378 0.00389
Si2 0.00046 -0.00220 -0.00255
Si3 0.00208 0.00099 -0.00143
Si4 0.00088 -0.00069 0.00184
Si5 -0.00312 0.00092 0.00277
Si6 0.01873 -0.00010 -0.00178
Si7 0.00021 0.00300 0.00012
Si8 -0.00039 -0.00417 -0.00492
Si9 0.00019 0.00083 -0.00251
Si10 -0.00008 -0.00099 0.00322
Si11 0.00043 -0.00142 0.00339
Si12 -0.00039 0.00064 -0.00384
Si13 0.00013 0.00151 0.00159
Si14 0.00010 0.00446 0.00687
Si15 -0.00025 -0.00021 0.00327
Si16 0.00007 -0.00079 0.00173
Si17 -0.00022 -0.00047 0.00084
Si18 0.00016 -0.00003 0.00107
Si19 -0.00158 -0.00348 -0.00454
Si20 0.00000 -0.00238 -0.00032
Si21 0.00001 0.00130 -0.00068
Si22 0.00298 -0.00010 0.00002
Si23 -0.00029 -0.00064 -0.00346
Si24 -0.00030 0.00093 -0.00493
Ni1 0.00041 -0.00210 -0.00006
Ni2 -0.00565 0.00174 -0.00069
Ni3 -0.00026 -0.00046 -0.00030
Ni4 0.00090 -0.00043 0.00002
Ni5 0.02085 -0.00079 -0.00177
Ni6 0.00027 0.00111 -0.00019
Ni7 0.00036 -0.00124 0.00262
Ni8 -0.00050 0.00183 -0.00165
Ni9 0.00018 -0.00066 0.00029
Ni10 -0.00114 0.00067 0.00058
Ni11 0.00059 0.00026 0.00103
Ni12 -0.00011 0.00163 0.00152
Ni13 -0.00016 -0.00124 0.00022
Ni14 0.00044 -0.00102 -0.00109
Ni15 -0.00012 0.00052 -0.00113
Ni16 0.00034 -0.00041 -0.00106
Ni17 -0.00003 -0.00052 -0.00183
Ni18 0.00019 0.00104 -0.00049
Ni19 0.00166 -0.00063 0.00148
Ni20 -0.00041 0.00059 -0.00180
Ni21 -0.00171 -0.00046 0.00084
Ni22 -0.00108 0.00183 0.00015
Ni23 -0.00021 -0.00082 -0.00228
Ni24 -0.00023 0.00129 0.00165
In1 -0.06216 -0.00015 0.00202
In2 0.02678 -0.00039 0.00104
In3 0.00040 -0.00051 0.00572
In4 -0.00014 -0.00164 -0.00078
In5 0.00113 -0.00102 -0.00652
In6 0.00012 0.00275 0.00238
In7 -0.00011 -0.00009 0.00359
In8 -0.00074 0.00197 -0.00389
In9 -0.00005 -0.00041 0.00155
In10 -0.00001 -0.00012 0.00149
In11 0.00030 0.00099 -0.00061
In12 0.00019 -0.00759 0.00338
In13 0.00003 0.00361 -0.01224
In14 -0.00005 -0.00222 0.00225
In15 -0.00043 0.00083 0.00143
In16 0.00009 0.00161 0.00345

In1 moved by -0.01500 -0.00001 0.00028
Si1 0.00006 0.00378 0.00389
Si2 -0.00074 -0.00223 -0.00252
Si3 -0.00242 0.00101 -0.00130
Si4 -0.00056 -0.00067 0.00185
Si5 0.00287 0.00093 0.00265
Si6 -0.01826 -0.00021 -0.00119
Si7 -0.00064 0.00303 0.00013
Si8 -0.00025 -0.00419 -0.00494
Si9 0.00024 0.00082 -0.00248
Si10 0.00003 -0.00101 0.00321
Si11 0.00015 -0.00141 0.00342
Si12 -0.00041 0.00065 -0.00386
Si13 0.00013 0.00149 0.00160
Si14 0.00008 0.00446 0.00686
Si15 -0.00025 -0.00022 0.00326
Si16 0.00009 -0.00078 0.00173
Si17 -0.00022 -0.00046 0.00082
Si18 0.00017 -0.00002 0.00103
Si19 -0.00158 -0.00349 -0.00450
Si20 0.00004 -0.00236 -0.00030
Si21 0.00001 0.00130 -0.00068
Si22 0.00299 -0.00010 0.00002
Si23 -0.00029 -0.00063 -0.00346
Si24 -0.00029 0.00093 -0.00493
Ni1 0.00001 -0.00210 -0.00003
Ni2 0.00614 0.00172 -0.00089
Ni3 -0.00036 -0.00045 -0.00030
Ni4 -0.00042 -0.00044 0.00004
Ni5 -0.02129 -0.00079 -0.00100
Ni6 -0.00029 0.00109 -0.00017
Ni7 0.00036 -0.00124 0.00262
Ni8 -0.00057 0.00183 -0.00165
Ni9 -0.00021 -0.00065 0.00028
Ni10 0.00052 0.00067 0.00054
Ni11 0.00044 0.00028 0.00100
Ni12 0.00022 0.00162 0.00152
Ni13 -0.00016 -0.00123 0.00020
Ni14 0.00045 -0.00104 -0.00107
Ni15 -0.00013 0.00052 -0.00113
Ni16 0.00036 -0.00041 -0.00108
Ni17 -0.00004 -0.00052 -0.00181
Ni18 0.00016 0.00103 -0.00047
Ni19 0.00166 -0.00063 0.00145
Ni20 -0.00043 0.00056 -0.00180
Ni21 -0.00167 -0.00045 0.00082
Ni22 -0.00109 0.00185 0.00017
Ni23 -0.00020 -0.00082 -0.00231
Ni24 -0.00024 0.00128 0.00165
In1 0.06220 0.00018 -0.00020
In2 -0.02702 -0.00062 0.00203
In3 0.00042 -0.00052 0.00575
In4 -0.00010 -0.00163 -0.00079
In5 0.00110 -0.00104 -0.00651
In6 0.00001 0.00276 0.00239
In7 0.00002 -0.00009 0.00356
In8 -0.00082 0.00196 -0.00387
In9 -0.00007 -0.00041 0.00154
In10 0.00000 -0.00014 0.00147
In11 0.00029 0.00096 -0.00061
In12 0.00015 -0.00760 0.00339
In13 -0.00005 0.00363 -0.01221
In14 -0.00001 -0.00222 0.00227
In15 -0.00043 0.00084 0.00144
In16 0.00017 0.00159 0.00344

In1 moved by -0.00002 0.01500 -0.00033
Si1 0.00012 0.00506 0.00260
Si2 -0.00013 -0.00366 -0.00219
Si3 -0.00020 0.00735 -0.00321
Si4 0.00018 -0.00082 0.00303
Si5 -0.00049 0.00629 -0.01588
Si6 0.00052 0.01453 0.01210
Si7 -0.00023 0.00337 -0.00016
Si8 -0.00033 -0.00455 -0.00517
Si9 0.00022 0.00074 -0.00243
Si10 -0.00002 -0.00083 0.00341
Si11 0.00030 -0.00145 0.00358
Si12 -0.00039 0.00069 -0.00374
Si13 0.00013 0.00149 0.00164
Si14 0.00008 0.00447 0.00688
Si15 -0.00022 -0.00022 0.00327
Si16 0.00008 -0.00078 0.00176
Si17 -0.00021 -0.00046 0.00085
Si18 0.00019 -0.00004 0.00108
Si19 -0.00160 -0.00351 -0.00455
Si20 0.00003 -0.00235 -0.00030
Si21 0.00000 0.00130 -0.00066
Si22 0.00300 -0.00008 0.00000
Si23 -0.00030 -0.00064 -0.00346
Si24 -0.00029 0.00091 -0.00494
Ni1 0.00028 -0.00225 0.00256
Ni2 0.00034 0.00298 0.00483
Ni3 -0.00030 -0.00055 0.00039
Ni4 0.00026 -0.00050 0.00088
Ni5 -0.00035 0.00008 -0.00798
Ni6 0.00002 0.00330 0.00185
Ni7 0.00036 -0.00136 0.00212
Ni8 -0.00054 0.00209 -0.00150
Ni9 -0.00002 -0.00038 0.00061
Ni10 -0.00033 0.00053 -0.00110
Ni11 0.00052 0.00025 0.00085
Ni12 0.00005 0.00161 0.00136
Ni13 -0.00016 -0.00124 0.00015
Ni14 0.00045 -0.00105 -0.00110
Ni15 -0.00012 0.00051 -0.00115
Ni16 0.00034 -0.00042 -0.00108
Ni17 -0.00007 -0.00051 -0.00182
Ni18 0.00017 0.00105 -0.00050
Ni19 0.00166 -0.00059 0.00147
Ni20 -0.00043 0.00060 -0.00179
Ni21 -0.00169 -0.00046 0.00083
Ni22 -0.00107 0.00185 0.00018
Ni23 -0.00020 -0.00080 -0.00242
Ni24 -0.00025 0.00125 0.00165
In1 -0.00019 -0.08711 -0.00605
In2 0.00015 0.05616 0.01181
In3 0.00041 -0.00057 0.00575
In4 -0.00012 -0.00159 -0.00078
In5 0.00110 -0.00107 -0.00655
In6 0.00006 0.00282 0.00234
In7 -0.00005 -0.00021 0.00363
In8 -0.00076 0.00207 -0.00391
In9 -0.00009 -0.00040 0.00156
In10 0.00001 -0.00014 0.00148
In11 0.00029 0.00097 -0.00056
In12 0.00016 -0.00767 0.00343
In13 -0.00001 0.00362 -0.01225
In14 -0.00002 -0.00222 0.00233
In15 -0.00044 0.00088 0.00143
In16 0.00014 0.00163 0.00352

In1 moved by 0.00002 -0.01500 0.00033
Si1 0.00021 0.00251 0.00520
Si2 -0.00015 -0.00075 -0.00286
Si3 -0.00014 -0.00544 0.00031
Si4 0.00015 -0.00054 0.00064
Si5 0.00026 -0.00437 0.02203
Si6 -0.00004 -0.01432 -0.01463
Si7 -0.00020 0.00265 0.00041
Si8 -0.00031 -0.00382 -0.00470
Si9 0.00021 0.00091 -0.00255
Si10 -0.00003 -0.00117 0.00303
Si11 0.00028 -0.00138 0.00323
Si12 -0.00041 0.00061 -0.00396
Si13 0.00013 0.00151 0.00155
Si14 0.00011 0.00444 0.00685
Si15 -0.00028 -0.00021 0.00326
Si16 0.00008 -0.00079 0.00170
Si17 -0.00024 -0.00047 0.00082
Si18 0.00014 -0.00001 0.00101
Si19 -0.00156 -0.00347 -0.00450
Si20 0.00001 -0.00238 -0.00031
Si21 0.00001 0.00129 -0.00070
Si22 0.00296 -0.00012 0.00004
Si23 -0.00028 -0.00063 -0.00345
Si24 -0.00030 0.00095 -0.00492
Ni1 0.00014 -0.00196 -0.00268
Ni2 0.00014 0.00057 -0.00635
Ni3 -0.00032 -0.00036 -0.00099
Ni4 0.00023 -0.00038 -0.00082
Ni5 -0.00008 -0.00247 0.00621
Ni6 -0.00004 -0.00113 -0.00184
Ni7 0.00036 -0.00112 0.00309
Ni8 -0.00053 0.00158 -0.00179
Ni9 -0.00002 -0.00091 -0.00002
Ni10 -0.00029 0.00080 0.00224
Ni11 0.00050 0.00029 0.00119
Ni12 0.00007 0.00165 0.00168
Ni13 -0.00017 -0.00123 0.00027
Ni14 0.00044 -0.00101 -0.00105
Ni15 -0.00013 0.00053 -0.00112
Ni16 0.00035 -0.00040 -0.00106
Ni17 0.00000 -0.00054 -0.00182
Ni18 0.00018 0.00102 -0.00046
Ni19 0.00166 -0.00067 0.00147
Ni20 -0.00041 0.00054 -0.00181
Ni21 -0.00169 -0.00045 0.00082
Ni22 -0.00111 0.00184 0.00014
Ni23 -0.00021 -0.00085 -0.00217
Ni24 -0.00023 0.00132 0.00165
In1 0.00018 0.08774 0.00514
In2 -0.00038 -0.05753 -0.00843
In3 0.00041 -0.00046 0.00572
In4 -0.00012 -0.00168 -0.00079
In5 0.00113 -0.00099 -0.00648
In6 0.00007 0.00269 0.00243
In7 -0.00005 0.00003 0.00353
In8 -0.00079 0.00186 -0.00385
In9 -0.00004 -0.00041 0.00153
In10 -0.00002 -0.00013 0.00148
In11 0.00031 0.00098 -0.00066
In12 0.00018 -0.00752 0.00334
In13 -0.00002 0.00362 -0.01220
In14 -0.00005 -0.00222 0.00219
In15 -0.00042 0.00079 0.00144
In16 0.00012 0.00157 0.00336

In1 moved by -0.00049 -0.00092 0.01496
Si1 0.00019 0.00329 0.00564
Si2 -0.00011 -0.00224 0.00072
Si3 -0.00013 -0.00060 0.00755
Si4 0.00025 -0.00113 0.00769
Si5 0.00087 -0.02103 0.04608
Si6 -0.00044 0.01343 0.00884
Si7 -0.00024 0.00356 0.00033
Si8 -0.00030 -0.00399 -0.00488
Si9 0.00021 0.00086 -0.00237
Si10 -0.00002 -0.00102 0.00286
Si11 0.00026 -0.00143 0.00304
Si12 -0.00040 0.00088 -0.00381
Si13 0.00013 0.00152 0.00158
Si14 0.00011 0.00443 0.00690
Si15 -0.00026 -0.00023 0.00331
Si16 0.00007 -0.00080 0.00174
Si17 -0.00023 -0.00047 0.00080
Si18 0.00016 0.00000 0.00100
Si19 -0.00158 -0.00346 -0.00453
Si20 0.00002 -0.00239 -0.00034
Si21 0.00001 0.00127 -0.00074
Si22 0.00301 -0.00009 0.00003
Si23 -0.00029 -0.00061 -0.00350
Si24 -0.00031 0.00090 -0.00506
Ni1 0.00023 -0.00113 0.00281
Ni2 0.00127 0.01076 0.03837
Ni3 -0.00032 0.00007 -0.00025
Ni4 0.00021 -0.00044 0.00028
Ni5 -0.00078 -0.01304 0.02247
Ni6 0.00029 0.01037 0.01686
Ni7 0.00036 -0.00133 0.00343
Ni8 -0.00053 0.00159 -0.00202
Ni9 -0.00003 -0.00076 0.00011
Ni10 -0.00027 0.00017 -0.00008
Ni11 0.00052 0.00000 0.00109
Ni12 0.00007 0.00148 0.00152
Ni13 -0.00016 -0.00127 0.00017
Ni14 0.00042 -0.00103 -0.00104
Ni15 -0.00014 0.00053 -0.00117
Ni16 0.00036 -0.00037 -0.00097
Ni17 -0.00002 -0.00051 -0.00184
Ni18 0.00017 0.00105 -0.00042
Ni19 0.00166 -0.00062 0.00148
Ni20 -0.00042 0.00061 -0.00173
Ni21 -0.00170 -0.00045 0.00081
Ni22 -0.00109 0.00185 0.00017
Ni23 -0.00019 -0.00083 -0.00221
Ni24 -0.00023 0.00128 0.00165
In1 0.00015 -0.00243 -0.15468
In2 -0.00154 0.00581 0.00115
In3 0.00041 -0.00056 0.00569
In4 -0.00012 -0.00167 -0.00089
In5 0.00111 -0.00111 -0.00653
In6 0.00006 0.00253 0.00246
In7 -0.00002 -0.00006 0.00357
In8 -0.00078 0.00204 -0.00396
In9 -0.00007 -0.00039 0.00157
In10 0.00000 -0.00014 0.00150
In11 0.00028 0.00096 -0.00050
In12 0.00018 -0.00747 0.00312
In13 -0.00002 0.00361 -0.01223
In14 -0.00001 -0.00221 0.00230
In15 -0.00044 0.00088 0.00149
In16 0.00013 0.00160 0.00354

In1 moved by 0.00049 0.00092 -0.01496
Si1 0.00014 0.00428 0.00215
Si2 -0.00017 -0.00220 -0.00584
Si3 -0.00020 0.00264 -0.01056
Si4 0.00008 -0.00023 -0.00396
Si5 -0.00104 0.02150 -0.03797
Si6 0.00100 -0.01359 -0.01113
Si7 -0.00019 0.00247 -0.00010
Si8 -0.00033 -0.00438 -0.00500
Si9 0.00022 0.00079 -0.00263
Si10 -0.00003 -0.00099 0.00358
Si11 0.00032 -0.00140 0.00378
Si12 -0.00040 0.00043 -0.00389
Si13 0.00014 0.00148 0.00161
Si14 0.00008 0.00448 0.00683
Si15 -0.00024 -0.00021 0.00322
Si16 0.00008 -0.00077 0.00172
Si17 -0.00022 -0.00046 0.00086
Si18 0.00016 -0.00004 0.00109
Si19 -0.00158 -0.00351 -0.00451
Si20 0.00002 -0.00234 -0.00027
Si21 0.00001 0.00132 -0.00062
Si22 0.00295 -0.00011 0.00001
Si23 -0.00029 -0.00065 -0.00342
Si24 -0.00028 0.00096 -0.00480
Ni1 0.00018 -0.00309 -0.00285
Ni2 -0.00087 -0.00812 -0.04318
Ni3 -0.00030 -0.00098 -0.00033
Ni4 0.00028 -0.00044 -0.00019
Ni5 0.00049 0.01138 -0.02474
Ni6 -0.00028 -0.00751 -0.01591
Ni7 0.00035 -0.00115 0.00180
Ni8 -0.00054 0.00208 -0.00127
Ni9 -0.00001 -0.00054 0.00044
Ni10 -0.00035 0.00117 0.00117
Ni11 0.00050 0.00054 0.00095
Ni12 0.00004 0.00178 0.00151
Ni13 -0.00017 -0.00120 0.00024
Ni14 0.00048 -0.00103 -0.00111
Ni15 -0.00011 0.00051 -0.00109
Ni16 0.00034 -0.00045 -0.00118
Ni17 -0.00005 -0.00053 -0.00180
Ni18 0.00019 0.00102 -0.00054
Ni19 0.00166 -0.00063 0.00145
Ni20 -0.00042 0.00053 -0.00188
Ni21 -0.00168 -0.00046 0.00084
Ni22 -0.00108 0.00184 0.00016
Ni23 -0.00021 -0.00082 -0.00239
Ni24 -0.00025 0.00130 0.00165
In1 -0.00033 0.00496 0.15564
In2 0.00124 -0.00789 0.00109
In3 0.00041 -0.00047 0.00579
In4 -0.00012 -0.00160 -0.00068
In5 0.00112 -0.00095 -0.00651
In6 0.00008 0.00298 0.00230
In7 -0.00007 -0.00012 0.00359
In8 -0.00078 0.00188 -0.00380
In9 -0.00006 -0.00042 0.00152
In10 -0.00002 -0.00012 0.00147
In11 0.00032 0.00099 -0.00073
In12 0.00017 -0.00772 0.00365
In13 -0.00001 0.00363 -0.01222
In14 -0.00005 -0.00222 0.00222
In15 -0.00042 0.00078 0.00139
In16 0.00013 0.00160 0.00335

In2 moved by 0.01500 0.00001 -0.00028
Si1 0.00063 0.00379 0.00389
Si2 -0.00009 -0.00221 -0.00251
Si3 0.00059 0.00097 -0.00146
Si4 0.00244 -0.00071 0.00170
Si5 0.01852 0.00121 0.00299
Si6 -0.00272 0.00007 -0.00085
Si7 -0.00030 0.00301 0.00013
Si8 0.00018 -0.00419 -0.00495
Si9 0.00006 0.00083 -0.00248
Si10 -0.00005 -0.00099 0.00322
Si11 0.00031 -0.00141 0.00341
Si12 -0.00026 0.00065 -0.00386
Si13 0.00013 0.00149 0.00160
Si14 0.00010 0.00446 0.00687
Si15 -0.00026 -0.00022 0.00326
Si16 0.00008 -0.00077 0.00174
Si17 -0.00022 -0.00046 0.00082
Si18 0.00017 -0.00002 0.00102
Si19 -0.00159 -0.00349 -0.00450
Si20 0.00003 -0.00236 -0.00029
Si21 0.00002 0.00130 -0.00067
Si22 0.00299 -0.00012 0.00002
Si23 -0.00029 -0.00062 -0.00346
Si24 -0.00030 0.00093 -0.00493
Ni1 -0.00564 -0.00211 -0.00003
Ni2 0.00047 0.00171 -0.00090
Ni3 -0.00003 -0.00044 -0.00031
Ni4 -0.00065 -0.00044 0.00004
Ni5 0.00008 -0.00110 -0.00064
Ni6 0.02108 0.00078 0.00020
Ni7 0.00040 -0.00124 0.00260
Ni8 -0.00051 0.00182 -0.00164
Ni9 0.00004 -0.00064 0.00028
Ni10 0.00034 0.00067 0.00054
Ni11 0.00033 0.00028 0.00100
Ni12 0.00015 0.00162 0.00153
Ni13 -0.00016 -0.00123 0.00020
Ni14 0.00044 -0.00103 -0.00108
Ni15 -0.00013 0.00052 -0.00113
Ni16 0.00036 -0.00041 -0.00108
Ni17 -0.00004 -0.00052 -0.00181
Ni18 0.00016 0.00103 -0.00047
Ni19 0.00166 -0.00064 0.00146
Ni20 -0.00042 0.00056 -0.00180
Ni21 -0.00168 -0.00045 0.00082
Ni22 -0.00109 0.00185 0.00016
Ni23 -0.00019 -0.00082 -0.00231
Ni24 -0.00024 0.00130 0.00164
In1 0.02689 0.00024 -0.00074
In2 -0.06247 -0.00055 0.00148
In3 0.00042 -0.00052 0.00575
In4 -0.00010 -0.00162 -0.00079
In5 0.00112 -0.00103 -0.00651
In6 0.00003 0.00276 0.00239
In7 -0.00002 -0.00009 0.00356
In8 -0.00083 0.00195 -0.00388
In9 -0.00007 -0.00040 0.00155
In10 0.00000 -0.00014 0.00147
In11 0.00030 0.00095 -0.00061
In12 0.00013 -0.00759 0.00338
In13 -0.00005 0.00363 -0.01220
In14 -0.00002 -0.00221 0.00227
In15 -0.00044 0.00084 0.00145
In16 0.00017 0.00159 0.00344

In2 moved by -0.01500 -0.00001 0.00028
Si1 -0.00030 0.00379 0.00394
Si2 -0.00019 -0.00221 -0.00251
Si3 -0.00093 0.00098 -0.00144
Si4 -0.00212 -0.00071 0.00182
Si5 -0.01875 0.00110 0.00357
Si6 0.00321 0.00009 -0.00098
Si7 -0.00013 0.00300 0.00012
Si8 -0.00082 -0.00418 -0.00492
Si9 0.00037 0.00083 -0.00251
Si10 0.00000 -0.00100 0.00322
Si11 0.00028 -0.00142 0.00340
Si12 -0.00055 0.00065 -0.00383
Si13 0.00014 0.00151 0.00160
Si14 0.00009 0.00446 0.00686
Si15 -0.00025 -0.00022 0.00326
Si16 0.00007 -0.00079 0.00172
Si17 -0.00022 -0.00046 0.00084
Si18 0.00016 -0.00002 0.00106
Si19 -0.00158 -0.00348 -0.00454
Si20 0.00001 -0.00238 -0.00032
Si21 0.00000 0.00130 -0.00068
Si22 0.00297 -0.00009 0.00002
Si23 -0.00029 -0.00064 -0.00346
Si24 -0.00028 0.00093 -0.00494
Ni1 0.00605 -0.00213 -0.00026
Ni2 0.00001 0.00172 -0.00091
Ni3 -0.00059 -0.00047 -0.00029
Ni4 0.00113 -0.00042 0.00000
Ni5 -0.00050 -0.00109 -0.00062
Ni6 -0.02107 0.00081 0.00095
Ni7 0.00031 -0.00124 0.00262
Ni8 -0.00056 0.00184 -0.00167
Ni9 -0.00007 -0.00066 0.00031
Ni10 -0.00096 0.00068 0.00057
Ni11 0.00069 0.00026 0.00104
Ni12 -0.00003 0.00163 0.00152
Ni13 -0.00017 -0.00124 0.00021
Ni14 0.00045 -0.00102 -0.00107
Ni15 -0.00012 0.00052 -0.00114
Ni16 0.00034 -0.00041 -0.00106
Ni17 -0.00004 -0.00052 -0.00183
Ni18 0.00020 0.00104 -0.00049
Ni19 0.00166 -0.00062 0.00148
Ni20 -0.00042 0.00058 -0.00180
Ni21 -0.00170 -0.00046 0.00083
Ni22 -0.00108 0.00183 0.00016
Ni23 -0.00022 -0.00083 -0.00228
Ni24 -0.00024 0.00128 0.00165
In1 -0.02691 0.00001 0.00026
In2 0.06218 -0.00025 -0.00069
In3 0.00040 -0.00051 0.00572
In4 -0.00014 -0.00164 -0.00078
In5 0.00111 -0.00104 -0.00652
In6 0.00010 0.00275 0.00238
In7 -0.00008 -0.00009 0.00360
In8 -0.00073 0.00198 -0.00388
In9 -0.00006 -0.00041 0.00154
In10 -0.00001 -0.00012 0.00149
In11 0.00029 0.00099 -0.00061
In12 0.00021 -0.00760 0.00338
In13 0.00002 0.00362 -0.01224
In14 -0.00004 -0.00223 0.00225
In15 -0.00042 0.00082 0.00143
In16 0.00010 0.00161 0.00345

In2 moved by -0.00002 0.01500 -0.00033
Si1 0.00019 0.00249 0.00415
Si2 -0.00017 -0.00104 -0.00386
Si3 -0.00015 0.00083 -0.00020
Si4 0.00013 0.00566 0.00009
Si5 0.00017 0.01544 0.01625
Si6 -0.00012 0.00540 -0.02036
Si7 -0.00022 0.00278 -0.00001
Si8 -0.00031 -0.00397 -0.00508
Si9 0.00023 0.00110 -0.00232
Si10 -0.00002 -0.00112 0.00326
Si11 0.00029 -0.00141 0.00352
Si12 -0.00042 0.00053 -0.00378
Si13 0.00013 0.00151 0.00155
Si14 0.00010 0.00447 0.00684
Si15 -0.00028 -0.00022 0.00327
Si16 0.00008 -0.00077 0.00171
Si17 -0.00023 -0.00048 0.00082
Si18 0.00014 -0.00002 0.00103
Si19 -0.00157 -0.00349 -0.00451
Si20 0.00001 -0.00237 -0.00033
Si21 0.00002 0.00128 -0.00069
Si22 0.00297 -0.00011 0.00000
Si23 -0.00029 -0.00065 -0.00345
Si24 -0.00029 0.00095 -0.00487
Ni1 0.00030 -0.00083 0.00532
Ni2 0.00029 0.00163 0.00164
Ni3 -0.00030 -0.00018 0.00002
Ni4 0.00021 -0.00047 -0.00167
Ni5 -0.00018 0.00114 0.00110
Ni6 -0.00016 0.00235 -0.00694
Ni7 0.00035 -0.00110 0.00277
Ni8 -0.00054 0.00160 -0.00196
Ni9 0.00000 -0.00075 0.00094
Ni10 -0.00030 0.00070 0.00136
Ni11 0.00050 0.00022 0.00093
Ni12 0.00006 0.00163 0.00143
Ni13 -0.00016 -0.00121 0.00026
Ni14 0.00044 -0.00102 -0.00108
Ni15 -0.00013 0.00052 -0.00109
Ni16 0.00035 -0.00041 -0.00106
Ni17 -0.00001 -0.00053 -0.00182
Ni18 0.00018 0.00102 -0.00047
Ni19 0.00166 -0.00065 0.00145
Ni20 -0.00041 0.00054 -0.00178
Ni21 -0.00168 -0.00045 0.00086
Ni22 -0.00112 0.00184 0.00015
Ni23 -0.00021 -0.00084 -0.00224
Ni24 -0.00023 0.00130 0.00167
In1 0.00026 0.05716 0.00996
In2 -0.00028 -0.08813 -0.00384
In3 0.00041 -0.00046 0.00576
In4 -0.00011 -0.00173 -0.00070
In5 0.00113 -0.00115 -0.00660
In6 0.00007 0.00278 0.00238
In7 -0.00005 -0.00007 0.00356
In8 -0.00079 0.00195 -0.00385
In9 -0.00003 -0.00040 0.00153
In10 -0.00002 -0.00014 0.00148
In11 0.00030 0.00108 -0.00066
In12 0.00018 -0.00753 0.00338
In13 -0.00001 0.00363 -0.01222
In14 -0.00006 -0.00226 0.00220
In15 -0.00042 0.00082 0.00142
In16 0.00012 0.00158 0.00337

In2 moved by 0.00002 -0.01500 0.00033
Si1 0.00014 0.00505 0.00368
Si2 -0.00011 -0.00340 -0.00117
Si3 -0.00018 0.00111 -0.00268
Si4 0.00019 -0.00699 0.00360
Si5 -0.00040 -0.01363 -0.01013
Si6 0.00060 -0.00529 0.01781
Si7 -0.00021 0.00323 0.00026
Si8 -0.00032 -0.00439 -0.00479
Si9 0.00020 0.00055 -0.00268
Si10 -0.00003 -0.00088 0.00317
Si11 0.00029 -0.00142 0.00330
Si12 -0.00039 0.00077 -0.00391
Si13 0.00013 0.00149 0.00164
Si14 0.00008 0.00444 0.00690
Si15 -0.00022 -0.00021 0.00326
Si16 0.00008 -0.00079 0.00175
Si17 -0.00022 -0.00044 0.00084
Si18 0.00018 -0.00003 0.00106
Si19 -0.00159 -0.00348 -0.00453
Si20 0.00003 -0.00237 -0.00028
Si21 0.00000 0.00131 -0.00066
Si22 0.00300 -0.00010 0.00004
Si23 -0.00029 -0.00062 -0.00347
Si24 -0.00029 0.00091 -0.00499
Ni1 0.00011 -0.00350 -0.00568
Ni2 0.00019 0.00181 -0.00340
Ni3 -0.00032 -0.00074 -0.00063
Ni4 0.00027 -0.00040 0.00170
Ni5 -0.00024 -0.00330 -0.00273
Ni6 0.00015 0.00005 0.00709
Ni7 0.00037 -0.00139 0.00246
Ni8 -0.00053 0.00205 -0.00132
Ni9 -0.00003 -0.00055 -0.00036
Ni10 -0.00032 0.00065 -0.00026
Ni11 0.00052 0.00032 0.00110
Ni12 0.00005 0.00163 0.00160
Ni13 -0.00016 -0.00126 0.00016
Ni14 0.00045 -0.00104 -0.00107
Ni15 -0.00012 0.00051 -0.00117
Ni16 0.00034 -0.00041 -0.00109
Ni17 -0.00007 -0.00052 -0.00183
Ni18 0.00017 0.00105 -0.00049
Ni19 0.00167 -0.00060 0.00149
Ni20 -0.00043 0.00060 -0.00183
Ni21 -0.00170 -0.00046 0.00079
Ni22 -0.00106 0.00184 0.00018
Ni23 -0.00020 -0.00081 -0.00235
Ni24 -0.00025 0.00127 0.00162
In1 -0.00027 -0.05654 -0.01075
In2 0.00005 0.08675 0.00735
In3 0.00041 -0.00057 0.00571
In4 -0.00013 -0.00154 -0.00087
In5 0.00111 -0.00091 -0.00643
In6 0.00006 0.00273 0.00239
In7 -0.00004 -0.00011 0.00359
In8 -0.00077 0.00197 -0.00392
In9 -0.00009 -0.00041 0.00156
In10 0.00001 -0.00012 0.00148
In11 0.00029 0.00087 -0.00057
In12 0.00017 -0.00766 0.00339
In13 -0.00001 0.00361 -0.01222
In14 0.00000 -0.00217 0.00232
In15 -0.00044 0.00084 0.00145
In16 0.00014 0.00162 0.00351

In2 moved by -0.00049 -0.00092 0.01496
Si1 0.00020 0.00383 0.00720
Si2 -0.00011 -0.00279 -0.00076
Si3 -0.00010 0.00056 0.00437
Si4 0.00020 -0.00251 0.01084
Si5 -0.00089 0.01478 0.01292
Si6 0.00116 -0.02041 0.03934
Si7 -0.00021 0.00323 0.00012
Si8 -0.00034 -0.00374 -0.00458
Si9 0.00022 0.00101 -0.00267
Si10 -0.00002 -0.00096 0.00330
Si11 0.00029 -0.00117 0.00346
Si12 -0.00042 0.00073 -0.00420
Si13 0.00014 0.00147 0.00163
Si14 0.00005 0.00447 0.00693
Si15 -0.00022 -0.00019 0.00331
Si16 0.00008 -0.00077 0.00174
Si17 -0.00022 -0.00046 0.00081
Si18 0.00015 -0.00004 0.00105
Si19 -0.00157 -0.00351 -0.00451
Si20 0.00002 -0.00236 -0.00030
Si21 0.00000 0.00129 -0.00065
Si22 0.00294 -0.00006 0.00000
Si23 -0.00029 -0.00067 -0.00353
Si24 -0.00029 0.00100 -0.00500
Ni1 0.00133 0.00795 0.04293
Ni2 0.00028 0.00272 0.00185
Ni3 -0.00032 -0.00076 -0.00036
Ni4 0.00027 -0.00091 -0.00068
Ni5 0.00006 0.00750 0.01515
Ni6 -0.00070 -0.01138 0.02400
Ni7 0.00036 -0.00150 0.00235
Ni8 -0.00052 0.00175 -0.00094
Ni9 -0.00003 -0.00016 0.00046
Ni10 -0.00032 0.00069 0.00075
Ni11 0.00054 0.00007 0.00098
Ni12 0.00006 0.00137 0.00152
Ni13 -0.00017 -0.00125 0.00019
Ni14 0.00047 -0.00103 -0.00111
Ni15 -0.00012 0.00052 -0.00113
Ni16 0.00034 -0.00040 -0.00107
Ni17 -0.00004 -0.00050 -0.00184
Ni18 0.00018 0.00105 -0.00046
Ni19 0.00164 -0.00059 0.00148
Ni20 -0.00042 0.00054 -0.00180
Ni21 -0.00170 -0.00045 0.00083
Ni22 -0.00104 0.00182 0.00008
Ni23 -0.00020 -0.00085 -0.00230
Ni24 -0.00023 0.00123 0.00170
In1 -0.00136 0.00728 0.00020
In2 0.00017 -0.00535 -0.15472
In3 0.00039 -0.00058 0.00586
In4 -0.00013 -0.00168 -0.00092
In5 0.00112 -0.00108 -0.00656
In6 0.00008 0.00279 0.00242
In7 -0.00006 -0.00008 0.00367
In8 -0.00077 0.00183 -0.00373
In9 -0.00008 -0.00043 0.00154
In10 -0.00001 -0.00013 0.00148
In11 0.00031 0.00107 -0.00079
In12 0.00017 -0.00766 0.00321
In13 -0.00001 0.00360 -0.01215
In14 -0.00004 -0.00217 0.00223
In15 -0.00041 0.00082 0.00139
In16 0.00013 0.00160 0.00350

In2 moved by 0.00049 0.00092 -0.01496
Si1 0.00013 0.00376 0.00071
Si2 -0.00017 -0.00164 -0.00424
Si3 -0.00024 0.00138 -0.00731
Si4 0.00012 0.00105 -0.00704
Si5 0.00057 -0.01258 -0.00704
Si6 -0.00075 0.02196 -0.04384
Si7 -0.00022 0.00277 0.00013
Si8 -0.00029 -0.00465 -0.00530
Si9 0.00021 0.00066 -0.00234
Si10 -0.00003 -0.00103 0.00314
Si11 0.00029 -0.00166 0.00336
Si12 -0.00038 0.00057 -0.00350
Si13 0.00012 0.00153 0.00156
Si14 0.00014 0.00444 0.00681
Si15 -0.00028 -0.00024 0.00321
Si16 0.00008 -0.00080 0.00172
Si17 -0.00023 -0.00046 0.00086
Si18 0.00017 -0.00001 0.00104
Si19 -0.00160 -0.00346 -0.00454
Si20 0.00002 -0.00238 -0.00031
Si21 0.00001 0.00130 -0.00071
Si22 0.00302 -0.00014 0.00004
Si23 -0.00029 -0.00059 -0.00338
Si24 -0.00030 0.00085 -0.00486
Ni1 -0.00083 -0.01135 -0.03998
Ni2 0.00020 0.00072 -0.00370
Ni3 -0.00030 -0.00017 -0.00022
Ni4 0.00022 0.00005 0.00077
Ni5 -0.00050 -0.01035 -0.01773
Ni6 0.00055 0.01303 -0.02335
Ni7 0.00036 -0.00098 0.00288
Ni8 -0.00055 0.00190 -0.00235
Ni9 0.00000 -0.00115 0.00010
Ni10 -0.00030 0.00066 0.00033
Ni11 0.00049 0.00048 0.00107
Ni12 0.00006 0.00188 0.00152
Ni13 -0.00016 -0.00122 0.00023
Ni14 0.00042 -0.00103 -0.00104
Ni15 -0.00013 0.00052 -0.00113
Ni16 0.00036 -0.00041 -0.00107
Ni17 -0.00003 -0.00054 -0.00181
Ni18 0.00017 0.00102 -0.00050
Ni19 0.00168 -0.00067 0.00146
Ni20 -0.00042 0.00060 -0.00181
Ni21 -0.00168 -0.00046 0.00082
Ni22 -0.00113 0.00187 0.00024
Ni23 -0.00020 -0.00080 -0.00228
Ni24 -0.00025 0.00134 0.00160
In1 0.00141 -0.00595 0.00016
In2 -0.00025 0.00205 0.15630
In3 0.00043 -0.00045 0.00562
In4 -0.00011 -0.00159 -0.00065
In5 0.00112 -0.00099 -0.00647
In6 0.00005 0.00272 0.00235
In7 -0.00003 -0.00009 0.00348
In8 -0.00079 0.00209 -0.00402
In9 -0.00005 -0.00039 0.00154
In10 -0.00001 -0.00014 0.00149
In11 0.00029 0.00088 -0.00043
In12 0.00018 -0.00753 0.00356
In13 -0.00002 0.00364 -0.01230
In14 -0.00003 -0.00226 0.00229
In15 -0.00045 0.00084 0.00148
In16 0.00013 0.00160 0.00339

In3 moved by 0.01500 0.00001 -0.00028
Si1 0.00017 0.00377 0.00390
Si2 -0.00014 -0.00222 -0.00253
Si3 -0.00019 0.00098 -0.00143
Si4 0.00017 -0.00068 0.00183
Si5 -0.00014 0.00087 0.00285
Si6 0.00025 0.00014 -0.00104
Si7 -0.00022 0.00301 0.00012
Si8 -0.00031 -0.00416 -0.00493
Si9 0.00020 0.00084 -0.00250
Si10 -0.00002 -0.00100 0.00323
Si11 0.00030 -0.00140 0.00341
Si12 -0.00071 0.00070 -0.00392
Si13 0.00011 0.00154 0.00158
Si14 0.00010 0.00446 0.00699
Si15 -0.00025 -0.00024 0.00309
Si16 0.00008 -0.00079 0.00171
Si17 -0.00022 -0.00048 0.00079
Si18 0.00011 0.00005 0.00106
Si19 -0.00187 -0.00367 -0.00409
Si20 0.00001 -0.00241 -0.00034
Si21 0.00002 0.00130 -0.00068
Si22 0.00415 0.00036 -0.00023
Si23 0.00101 -0.00107 -0.00246
Si24 -0.00031 0.00092 -0.00493
Ni1 0.00018 -0.00210 -0.00012
Ni2 0.00025 0.00171 -0.00084
Ni3 -0.00033 -0.00048 -0.00031
Ni4 0.00023 -0.00042 0.00003
Ni5 -0.00020 -0.00112 -0.00071
Ni6 0.00002 0.00113 -0.00010
Ni7 0.00035 -0.00125 0.00260
Ni8 -0.00056 0.00184 -0.00175
Ni9 -0.00001 -0.00065 0.00029
Ni10 -0.00031 0.00067 0.00056
Ni11 0.00045 0.00030 0.00115
Ni12 0.00005 0.00163 0.00152
Ni13 -0.00015 -0.00124 0.00023
Ni14 0.00044 -0.00112 -0.00054
Ni15 -0.00013 0.00053 -0.00113
Ni16 0.00034 -0.00041 -0.00103
Ni17 0.00000 -0.00041 -0.00189
Ni18 0.00016 0.00104 -0.00048
Ni19 0.00317 -0.00055 0.00143
Ni20 -0.00043 0.00058 -0.00179
Ni21 -0.00151 -0.00026 0.00086
Ni22 -0.00102 0.00176 0.00004
Ni23 -0.00020 -0.00083 -0.00231
Ni24 0.00062 0.00098 0.00165
In1 -0.00001 0.00056 0.00003
In2 -0.00011 -0.00093 0.00124
In3 -0.03032 -0.00154 0.00373
In4 0.00049 -0.00172 -0.00102
In5 0.00131 -0.00118 -0.00664
In6 0.00007 0.00275 0.00239
In7 -0.00005 -0.00009 0.00356
In8 -0.00126 0.00203 -0.00375
In9 -0.00003 -0.00043 0.00154
In10 -0.00002 -0.00017 0.00151
In11 -0.00025 0.00093 -0.00033
In12 0.00017 -0.00758 0.00338
In13 -0.00002 0.00363 -0.01222
In14 0.01318 -0.00149 0.00277
In15 0.01297 0.00149 0.00152
In16 0.00014 0.00158 0.00344

In3 moved by -0.01500 -0.00001 0.00028
Si1 0.00016 0.00379 0.00392
Si2 -0.00014 -0.00220 -0.00253
Si3 -0.00015 0.00098 -0.00143
Si4 0.00015 -0.00069 0.00183
Si5 -0.00011 0.00088 0.00288
Si6 0.00024 0.00012 -0.00110
Si7 -0.00021 0.00300 0.00012
Si8 -0.00032 -0.00420 -0.00493
Si9 0.00023 0.00082 -0.00249
Si10 -0.00003 -0.00099 0.00321
Si11 0.00028 -0.00143 0.00341
Si12 -0.00010 0.00060 -0.00378
Si13 0.00015 0.00146 0.00162
Si14 0.00008 0.00446 0.00674
Si15 -0.00025 -0.00019 0.00344
Si16 0.00008 -0.00078 0.00175
Si17 -0.00023 -0.00044 0.00088
Si18 0.00021 -0.00009 0.00103
Si19 -0.00130 -0.00331 -0.00496
Si20 0.00003 -0.00233 -0.00027
Si21 -0.00001 0.00130 -0.00067
Si22 0.00183 -0.00055 0.00028
Si23 -0.00161 -0.00021 -0.00456
Si24 -0.00028 0.00093 -0.00493
Ni1 0.00024 -0.00209 -0.00007
Ni2 0.00023 0.00172 -0.00085
Ni3 -0.00029 -0.00043 -0.00029
Ni4 0.00025 -0.00046 0.00001
Ni5 -0.00022 -0.00111 -0.00068
Ni6 -0.00003 0.00111 -0.00012
Ni7 0.00037 -0.00123 0.00262
Ni8 -0.00051 0.00183 -0.00156
Ni9 -0.00002 -0.00065 0.00030
Ni10 -0.00031 0.00067 0.00057
Ni11 0.00057 0.00024 0.00089
Ni12 0.00007 0.00163 0.00152
Ni13 -0.00018 -0.00123 0.00018
Ni14 0.00045 -0.00094 -0.00161
Ni15 -0.00012 0.00051 -0.00114
Ni16 0.00035 -0.00041 -0.00111
Ni17 -0.00008 -0.00063 -0.00176
Ni18 0.00019 0.00103 -0.00048
Ni19 0.00015 -0.00071 0.00150
Ni20 -0.00042 0.00056 -0.00181
Ni21 -0.00188 -0.00065 0.00081
Ni22 -0.00116 0.00192 0.00029
Ni23 -0.00021 -0.00082 -0.00228
Ni24 -0.00109 0.00158 0.00160
In1 0.00001 0.00056 0.00003
In2 -0.00014 -0.00094 0.00130
In3 0.03117 0.00062 0.00787
In4 -0.00074 -0.00156 -0.00056
In5 0.00092 -0.00089 -0.00638
In6 0.00007 0.00276 0.00237
In7 -0.00004 -0.00009 0.00359
In8 -0.00029 0.00190 -0.00400
In9 -0.00009 -0.00039 0.00154
In10 0.00000 -0.00010 0.00146
In11 0.00086 0.00104 -0.00081
In12 0.00017 -0.00761 0.00339
In13 -0.00001 0.00361 -0.01223
In14 -0.01327 -0.00361 0.00114
In15 -0.01381 0.00073 0.00189
In16 0.00012 0.00162 0.00344

In3 moved by -0.00002 0.01500 -0.00033
Si1 0.00017 0.00384 0.00385
Si2 -0.00014 -0.00219 -0.00257
Si3 -0.00016 0.00099 -0.00146
Si4 0.00016 -0.00070 0.00176
Si5 -0.00013 0.00080 0.00283
Si6 0.00024 0.00007 -0.00108
Si7 -0.00022 0.00300 0.00013
Si8 -0.00031 -0.00403 -0.00472
Si9 0.00021 0.00078 -0.00261
Si10 -0.00003 -0.00101 0.00322
Si11 0.00029 -0.00140 0.00340
Si12 -0.00043 0.00085 -0.00307
Si13 0.00013 0.00148 0.00161
Si14 0.00026 0.00456 0.00655
Si15 -0.00029 -0.00033 0.00304
Si16 0.00010 -0.00077 0.00174
Si17 -0.00021 -0.00052 0.00092
Si18 0.00017 0.00005 0.00075
Si19 -0.00121 -0.00344 -0.00526
Si20 0.00002 -0.00233 -0.00027
Si21 0.00000 0.00129 -0.00071
Si22 0.00327 -0.00134 0.00052
Si23 -0.00066 -0.00079 -0.00463
Si24 -0.00030 0.00095 -0.00490
Ni1 0.00021 -0.00204 0.00013
Ni2 0.00024 0.00172 -0.00079
Ni3 -0.00033 -0.00057 -0.00030
Ni4 0.00024 -0.00051 -0.00021
Ni5 -0.00021 -0.00112 -0.00069
Ni6 -0.00001 0.00118 -0.00014
Ni7 0.00037 -0.00126 0.00255
Ni8 -0.00053 0.00192 -0.00244
Ni9 -0.00001 -0.00066 0.00031
Ni10 -0.00032 0.00069 0.00056
Ni11 0.00048 0.00024 0.00138
Ni12 0.00005 0.00165 0.00156
Ni13 -0.00017 -0.00121 0.00020
Ni14 0.00041 -0.00130 -0.00089
Ni15 -0.00010 0.00052 -0.00114
Ni16 0.00034 -0.00044 -0.00111
Ni17 -0.00005 -0.00048 -0.00159
Ni18 0.00017 0.00102 -0.00043
Ni19 0.00154 -0.00068 0.00501
Ni20 -0.00042 0.00055 -0.00184
Ni21 -0.00161 -0.00045 0.00036
Ni22 -0.00106 0.00210 0.00103
Ni23 -0.00021 -0.00084 -0.00232
Ni24 -0.00050 0.00053 -0.00217
In1 0.00000 0.00051 -0.00002
In2 -0.00013 -0.00089 0.00121
In3 -0.00094 -0.04527 -0.01532
In4 0.00013 -0.00209 0.00059
In5 0.00114 -0.00079 -0.00720
In6 0.00007 0.00275 0.00239
In7 -0.00005 -0.00009 0.00357
In8 -0.00083 0.00239 -0.00451
In9 -0.00012 -0.00036 0.00145
In10 0.00004 -0.00010 0.00160
In11 0.00022 0.00008 -0.00330
In12 0.00017 -0.00758 0.00337
In13 -0.00001 0.00362 -0.01217
In14 0.00094 0.02039 0.01577
In15 -0.00020 0.02550 0.01306
In16 0.00013 0.00161 0.00344

In3 moved by 0.00002 -0.01500 0.00033
Si1 0.00016 0.00372 0.00398
Si2 -0.00014 -0.00222 -0.00249
Si3 -0.00017 0.00097 -0.00141
Si4 0.00016 -0.00067 0.00190
Si5 -0.00011 0.00095 0.00290
Si6 0.00025 0.00020 -0.00106
Si7 -0.00022 0.00301 0.00011
Si8 -0.00032 -0.00432 -0.00515
Si9 0.00022 0.00087 -0.00239
Si10 -0.00002 -0.00099 0.00322
Si11 0.00029 -0.00143 0.00342
Si12 -0.00037 0.00044 -0.00461
Si13 0.00014 0.00152 0.00158
Si14 -0.00008 0.00435 0.00719
Si15 -0.00020 -0.00010 0.00349
Si16 0.00006 -0.00079 0.00172
Si17 -0.00024 -0.00040 0.00074
Si18 0.00015 -0.00008 0.00135
Si19 -0.00195 -0.00351 -0.00377
Si20 0.00002 -0.00240 -0.00034
Si21 0.00002 0.00131 -0.00064
Si22 0.00270 0.00116 -0.00045
Si23 0.00008 -0.00041 -0.00236
Si24 -0.00029 0.00091 -0.00496
Ni1 0.00020 -0.00216 -0.00032
Ni2 0.00024 0.00170 -0.00090
Ni3 -0.00029 -0.00034 -0.00031
Ni4 0.00025 -0.00036 0.00025
Ni5 -0.00021 -0.00111 -0.00070
Ni6 -0.00001 0.00106 -0.00008
Ni7 0.00035 -0.00122 0.00267
Ni8 -0.00053 0.00175 -0.00086
Ni9 -0.00002 -0.00064 0.00027
Ni10 -0.00030 0.00065 0.00057
Ni11 0.00054 0.00029 0.00067
Ni12 0.00006 0.00161 0.00149
Ni13 -0.00015 -0.00127 0.00022
Ni14 0.00047 -0.00076 -0.00126
Ni15 -0.00015 0.00052 -0.00112
Ni16 0.00036 -0.00038 -0.00103
Ni17 -0.00002 -0.00056 -0.00207
Ni18 0.00019 0.00106 -0.00053
Ni19 0.00179 -0.00058 -0.00213
Ni20 -0.00042 0.00059 -0.00176
Ni21 -0.00177 -0.00046 0.00127
Ni22 -0.00111 0.00159 -0.00072
Ni23 -0.00020 -0.00081 -0.00227
Ni24 0.00001 0.00207 0.00546
In1 0.00000 0.00061 0.00007
In2 -0.00012 -0.00099 0.00133
In3 0.00181 0.04404 0.02689
In4 -0.00037 -0.00118 -0.00213
In5 0.00109 -0.00126 -0.00583
In6 0.00006 0.00276 0.00238
In7 -0.00004 -0.00008 0.00357
In8 -0.00071 0.00155 -0.00328
In9 0.00000 -0.00044 0.00165
In10 -0.00005 -0.00017 0.00136
In11 0.00038 0.00183 0.00205
In12 0.00018 -0.00761 0.00340
In13 -0.00002 0.00362 -0.01227
In14 -0.00106 -0.02503 -0.01199
In15 -0.00065 -0.02353 -0.00942
In16 0.00013 0.00159 0.00345

In3 moved by -0.00049 -0.00092 0.01496
Si1 0.00016 0.00356 0.00412
Si2 -0.00014 -0.00222 -0.00259
Si3 -0.00016 0.00096 -0.00149
Si4 0.00014 -0.00065 0.00184
Si5 -0.00012 0.00090 0.00304
Si6 0.00025 0.00022 -0.00108
Si7 -0.00022 0.00301 0.00009
Si8 -0.00034 -0.00420 -0.00542
Si9 0.00025 0.00086 -0.00218
Si10 -0.00003 -0.00102 0.00321
Si11 0.00030 -0.00142 0.00344
Si12 -0.00044 0.00083 -0.00453
Si13 0.00014 0.00151 0.00151
Si14 -0.00034 0.00422 0.00696
Si15 -0.00009 -0.00016 0.00318
Si16 0.00007 -0.00079 0.00167
Si17 -0.00025 -0.00044 0.00075
Si18 0.00021 -0.00022 0.00111
Si19 -0.00238 -0.00318 -0.00487
Si20 0.00002 -0.00238 -0.00034
Si21 0.00002 0.00130 -0.00067
Si22 0.00326 0.00044 -0.00210
Si23 0.00252 -0.00650 0.02389
Si24 -0.00029 0.00090 -0.00496
Ni1 0.00021 -0.00205 -0.00021
Ni2 0.00024 0.00170 -0.00081
Ni3 -0.00029 -0.00050 -0.00036
Ni4 0.00024 -0.00033 0.00038
Ni5 -0.00021 -0.00114 -0.00054
Ni6 -0.00001 0.00101 -0.00015
Ni7 0.00036 -0.00124 0.00267
Ni8 -0.00051 0.00176 -0.00139
Ni9 -0.00001 -0.00060 0.00028
Ni10 -0.00031 0.00065 0.00063
Ni11 0.00053 0.00020 0.00082
Ni12 0.00005 0.00163 0.00154
Ni13 -0.00018 -0.00121 0.00026
Ni14 0.00057 -0.00090 -0.00118
Ni15 -0.00012 0.00057 -0.00108
Ni16 0.00036 -0.00044 -0.00101
Ni17 -0.00012 -0.00051 -0.00155
Ni18 0.00019 0.00099 -0.00036
Ni19 0.00192 0.00057 0.00562
Ni20 -0.00044 0.00061 -0.00175
Ni21 -0.00127 -0.00076 0.00136
Ni22 -0.00115 0.00194 0.00109
Ni23 -0.00022 -0.00083 -0.00229
Ni24 -0.00085 0.00161 0.00606
In1 -0.00002 0.00058 -0.00002
In2 -0.00011 -0.00091 0.00140
In3 -0.00177 -0.02002 -0.05493
In4 -0.00017 -0.00128 -0.00081
In5 0.00112 -0.00162 -0.00617
In6 0.00008 0.00275 0.00235
In7 -0.00005 -0.00009 0.00355
In8 -0.00070 0.00154 -0.00250
In9 -0.00018 -0.00045 0.00159
In10 0.00003 -0.00005 0.00149
In11 0.00030 -0.00052 0.01112
In12 0.00017 -0.00759 0.00340
In13 -0.00002 0.00364 -0.01224
In14 0.00051 0.01133 0.01055
In15 -0.00083 0.01285 0.00518
In16 0.00015 0.00159 0.00346

In3 moved by 0.00049 0.00092 -0.01496
Si1 0.00017 0.00400 0.00371
Si2 -0.00014 -0.00220 -0.00247
Si3 -0.00017 0.00100 -0.00137
Si4 0.00018 -0.00072 0.00182
Si5 -0.00012 0.00086 0.00269
Si6 0.00024 0.00005 -0.00106
Si7 -0.00021 0.00300 0.00015
Si8 -0.00030 -0.00416 -0.00444
Si9 0.00018 0.00080 -0.00281
Si10 -0.00002 -0.00098 0.00322
Si11 0.00028 -0.00142 0.00338
Si12 -0.00037 0.00044 -0.00318
Si13 0.00012 0.00149 0.00168
Si14 0.00051 0.00470 0.00677
Si15 -0.00040 -0.00027 0.00335
Si16 0.00009 -0.00078 0.00179
Si17 -0.00019 -0.00048 0.00091
Si18 0.00011 0.00017 0.00097
Si19 -0.00078 -0.00378 -0.00420
Si20 0.00002 -0.00235 -0.00027
Si21 0.00000 0.00129 -0.00068
Si22 0.00273 -0.00062 0.00216
Si23 -0.00294 0.00495 -0.02862
Si24 -0.00030 0.00096 -0.00490
Ni1 0.00020 -0.00215 0.00002
Ni2 0.00024 0.00172 -0.00088
Ni3 -0.00033 -0.00042 -0.00025
Ni4 0.00024 -0.00053 -0.00034
Ni5 -0.00021 -0.00110 -0.00085
Ni6 0.00000 0.00123 -0.00006
Ni7 0.00036 -0.00124 0.00256
Ni8 -0.00055 0.00190 -0.00189
Ni9 -0.00002 -0.00069 0.00030
Ni10 -0.00031 0.00069 0.00050
Ni11 0.00049 0.00034 0.00121
Ni12 0.00007 0.00162 0.00150
Ni13 -0.00015 -0.00126 0.00016
Ni14 0.00031 -0.00116 -0.00096
Ni15 -0.00013 0.00047 -0.00118
Ni16 0.00034 -0.00038 -0.00114
Ni17 0.00005 -0.00053 -0.00210
Ni18 0.00016 0.00108 -0.00060
Ni19 0.00141 -0.00187 -0.00270
Ni20 -0.00040 0.00054 -0.00185
Ni21 -0.00213 -0.00017 0.00034
Ni22 -0.00102 0.00175 -0.00073
Ni23 -0.00018 -0.00082 -0.00230
Ni24 0.00037 0.00097 -0.00273
In1 0.00001 0.00054 0.00007
In2 -0.00014 -0.00096 0.00114
In3 0.00246 0.01921 0.06494
In4 -0.00007 -0.00197 -0.00080
In5 0.00111 -0.00043 -0.00684
In6 0.00005 0.00276 0.00242
In7 -0.00004 -0.00009 0.00360
In8 -0.00085 0.00237 -0.00524
In9 0.00006 -0.00036 0.00149
In10 -0.00004 -0.00021 0.00147
In11 0.00028 0.00266 -0.01311
In12 0.00017 -0.00761 0.00337
In13 0.00000 0.00361 -0.01221
In14 -0.00053 -0.01600 -0.00591
In15 -0.00008 -0.01107 -0.00249
In16 0.00011 0.00161 0.00343

In4 moved by 0.01500 0.00001 -0.00028
Si1 0.00026 0.00378 0.00390
Si2 -0.00012 -0.00220 -0.00253
Si3 -0.00017 0.00098 -0.00143
Si4 0.00012 -0.00070 0.00182
Si5 -0.00009 0.00086 0.00286
Si6 0.00024 0.00014 -0.00106
Si7 -0.00020 0.00299 0.00011
Si8 0.00000 -0.00417 -0.00493
Si9 -0.00022 0.00082 -0.00244
Si10 -0.00004 -0.00099 0.00323
Si11 0.00027 -0.00140 0.00340
Si12 0.00056 0.00057 -0.00387
Si13 0.00012 0.00150 0.00156
Si14 0.00009 0.00443 0.00686
Si15 -0.00026 -0.00021 0.00320
Si16 0.00008 -0.00078 0.00172
Si17 -0.00023 -0.00047 0.00081
Si18 0.00015 -0.00002 0.00106
Si19 -0.00159 -0.00341 -0.00453
Si20 0.00001 -0.00236 -0.00031
Si21 0.00001 0.00129 -0.00068
Si22 0.00307 -0.00014 0.00006
Si23 -0.00020 -0.00052 -0.00340
Si24 -0.00028 0.00094 -0.00492
Ni1 0.00024 -0.00209 -0.00010
Ni2 0.00021 0.00170 -0.00084
Ni3 -0.00040 -0.00045 -0.00032
Ni4 0.00028 -0.00045 0.00004
Ni5 -0.00023 -0.00112 -0.00070
Ni6 -0.00003 0.00113 -0.00009
Ni7 0.00035 -0.00124 0.00261
Ni8 -0.00018 0.00184 -0.00167
Ni9 -0.00001 -0.00066 0.00029
Ni10 -0.00032 0.00068 0.00056
Ni11 -0.00025 0.00035 0.00089
Ni12 0.00006 0.00163 0.00152
Ni13 -0.00017 -0.00123 0.00024
Ni14 0.00047 -0.00103 -0.00102
Ni15 -0.00013 0.00051 -0.00113
Ni16 0.00035 -0.00040 -0.00106
Ni17 -0.00002 -0.00052 -0.00183
Ni18 0.00018 0.00103 -0.00046
Ni19 0.00177 -0.00056 0.00128
Ni20 -0.00042 0.00057 -0.00181
Ni21 -0.00176 -0.00052 0.00080
Ni22 -0.00113 0.00187 0.00034
Ni23 -0.00021 -0.00082 -0.00229
Ni24 -0.00018 0.00124 0.00159
In1 -0.00002 0.00056 0.00003
In2 -0.00010 -0.00093 0.00126
In3 0.00103 -0.00029 0.00571
In4 -0.02374 -0.00056 0.00036
In5 -0.00241 -0.00099 -0.00611
In6 0.00007 0.00275 0.00239
In7 -0.00003 -0.00010 0.00358
In8 0.01220 0.00112 -0.00509
In9 -0.00005 -0.00041 0.00155
In10 -0.00001 -0.00012 0.00147
In11 0.01672 0.00067 -0.00088
In12 0.00019 -0.00759 0.00337
In13 -0.00001 0.00364 -0.01220
In14 -0.00308 -0.00237 0.00243
In15 -0.00095 0.00066 0.00136
In16 0.00013 0.00158 0.00344

In4 moved by -0.01500 -0.00001 0.00028
Si1 0.00007 0.00378 0.00392
Si2 -0.00016 -0.00222 -0.00253
Si3 -0.00017 0.00098 -0.00144
Si4 0.00020 -0.00067 0.00184
Si5 -0.00015 0.00089 0.00287
Si6 0.00024 0.00013 -0.00108
Si7 -0.00023 0.00302 0.00013
Si8 -0.00064 -0.00418 -0.00494
Si9 0.00065 0.00084 -0.00256
Si10 -0.00001 -0.00100 0.00321
Si11 0.00031 -0.00143 0.00342
Si12 -0.00136 0.00071 -0.00383
Si13 0.00014 0.00150 0.00164
Si14 0.00010 0.00448 0.00687
Si15 -0.00024 -0.00022 0.00333
Si16 0.00008 -0.00079 0.00174
Si17 -0.00021 -0.00046 0.00085
Si18 0.00017 -0.00002 0.00103
Si19 -0.00158 -0.00356 -0.00452
Si20 0.00002 -0.00237 -0.00030
Si21 0.00001 0.00131 -0.00067
Si22 0.00289 -0.00006 -0.00002
Si23 -0.00038 -0.00075 -0.00352
Si24 -0.00031 0.00092 -0.00494
Ni1 0.00018 -0.00210 -0.00009
Ni2 0.00027 0.00172 -0.00085
Ni3 -0.00023 -0.00047 -0.00029
Ni4 0.00021 -0.00042 0.00000
Ni5 -0.00018 -0.00112 -0.00070
Ni6 0.00001 0.00111 -0.00013
Ni7 0.00037 -0.00124 0.00262
Ni8 -0.00089 0.00184 -0.00161
Ni9 -0.00003 -0.00064 0.00029
Ni10 -0.00030 0.00066 0.00057
Ni11 0.00128 0.00020 0.00114
Ni12 0.00005 0.00163 0.00152
Ni13 -0.00016 -0.00125 0.00017
Ni14 0.00043 -0.00103 -0.00113
Ni15 -0.00012 0.00053 -0.00114
Ni16 0.00035 -0.00042 -0.00109
Ni17 -0.00005 -0.00052 -0.00182
Ni18 0.00017 0.00104 -0.00050
Ni19 0.00156 -0.00070 0.00166
Ni20 -0.00042 0.00058 -0.00180
Ni21 -0.00162 -0.00038 0.00085
Ni22 -0.00105 0.00182 0.00000
Ni23 -0.00020 -0.00083 -0.00230
Ni24 -0.00030 0.00134 0.00169
In1 0.00002 0.00056 0.00003
In2 -0.00014 -0.00094 0.00128
In3 -0.00021 -0.00073 0.00574
In4 0.02348 -0.00287 -0.00187
In5 0.00464 -0.00109 -0.00669
In6 0.00007 0.00276 0.00237
In7 -0.00006 -0.00008 0.00357
In8 -0.01375 0.00229 -0.00338
In9 -0.00007 -0.00040 0.00153
In10 -0.00001 -0.00014 0.00149
In11 -0.01611 0.00193 0.00030
In12 0.00016 -0.00761 0.00340
In13 -0.00001 0.00361 -0.01225
In14 0.00301 -0.00205 0.00189
In15 0.00009 0.00100 0.00151
In16 0.00014 0.00162 0.00345

In4 moved by -0.00002 0.01500 -0.00033
Si1 0.00018 0.00379 0.00414
Si2 -0.00015 -0.00215 -0.00251
Si3 -0.00015 0.00095 -0.00135
Si4 0.00015 -0.00066 0.00168
Si5 -0.00013 0.00090 0.00290
Si6 0.00023 0.00009 -0.00114
Si7 -0.00022 0.00293 0.00014
Si8 -0.00031 -0.00399 -0.00477
Si9 0.00021 0.00079 -0.00351
Si10 -0.00003 -0.00097 0.00322
Si11 0.00030 -0.00143 0.00340
Si12 -0.00041 0.00064 -0.00361
Si13 0.00014 0.00150 0.00160
Si14 -0.00015 0.00446 0.00717
Si15 -0.00007 -0.00027 0.00331
Si16 0.00007 -0.00074 0.00171
Si17 -0.00023 -0.00048 0.00087
Si18 0.00012 -0.00001 0.00104
Si19 -0.00169 -0.00357 -0.00474
Si20 0.00004 -0.00239 -0.00031
Si21 0.00000 0.00129 -0.00066
Si22 0.00312 -0.00043 -0.00024
Si23 -0.00024 0.00002 -0.00386
Si24 -0.00029 0.00095 -0.00492
Ni1 0.00022 -0.00204 0.00022
Ni2 0.00023 0.00164 -0.00097
Ni3 -0.00029 -0.00027 -0.00026
Ni4 0.00022 -0.00063 -0.00020
Ni5 -0.00020 -0.00111 -0.00063
Ni6 -0.00002 0.00117 -0.00019
Ni7 0.00038 -0.00121 0.00263
Ni8 -0.00050 0.00217 -0.00111
Ni9 -0.00001 -0.00061 0.00025
Ni10 -0.00032 0.00066 0.00057
Ni11 0.00055 -0.00080 0.00286
Ni12 0.00004 0.00160 0.00152
Ni13 -0.00014 -0.00126 0.00027
Ni14 0.00050 -0.00112 -0.00129
Ni15 -0.00013 0.00054 -0.00113
Ni16 0.00033 -0.00046 -0.00109
Ni17 -0.00008 -0.00047 -0.00186
Ni18 0.00019 0.00106 -0.00050
Ni19 0.00143 -0.00004 0.00146
Ni20 -0.00042 0.00057 -0.00177
Ni21 -0.00157 -0.00045 0.00061
Ni22 -0.00087 0.00212 0.00030
Ni23 -0.00020 -0.00083 -0.00234
Ni24 -0.00032 0.00088 0.00138
In1 -0.00001 0.00061 0.00000
In2 -0.00012 -0.00104 0.00122
In3 0.00034 -0.00098 0.00604
In4 0.00087 -0.04697 -0.01097
In5 0.00105 -0.00091 -0.01728
In6 0.00007 0.00275 0.00239
In7 -0.00006 -0.00009 0.00357
In8 -0.00112 0.01623 0.01302
In9 -0.00015 -0.00040 0.00157
In10 0.00005 -0.00014 0.00143
In11 -0.00005 0.03345 0.01260
In12 0.00017 -0.00756 0.00340
In13 0.00000 0.00360 -0.01223
In14 -0.00014 -0.00335 -0.00661
In15 -0.00052 0.00086 0.00012
In16 0.00013 0.00161 0.00343

In4 moved by 0.00002 -0.01500 0.00033
Si1 0.00016 0.00378 0.00369
Si2 -0.00013 -0.00227 -0.00256
Si3 -0.00018 0.00100 -0.00152
Si4 0.00018 -0.00071 0.00198
Si5 -0.00011 0.00085 0.00284
Si6 0.00026 0.00018 -0.00100
Si7 -0.00021 0.00307 0.00011
Si8 -0.00033 -0.00438 -0.00510
Si9 0.00022 0.00086 -0.00148
Si10 -0.00002 -0.00102 0.00322
Si11 0.00028 -0.00140 0.00341
Si12 -0.00040 0.00064 -0.00409
Si13 0.00012 0.00150 0.00159
Si14 0.00034 0.00445 0.00656
Si15 -0.00043 -0.00016 0.00322
Si16 0.00009 -0.00082 0.00175
Si17 -0.00021 -0.00045 0.00079
Si18 0.00021 -0.00004 0.00105
Si19 -0.00147 -0.00340 -0.00430
Si20 0.00000 -0.00235 -0.00030
Si21 0.00002 0.00130 -0.00069
Si22 0.00284 0.00023 0.00028
Si23 -0.00034 -0.00128 -0.00306
Si24 -0.00030 0.00091 -0.00494
Ni1 0.00020 -0.00217 -0.00041
Ni2 0.00025 0.00178 -0.00072
Ni3 -0.00033 -0.00065 -0.00035
Ni4 0.00026 -0.00024 0.00024
Ni5 -0.00021 -0.00112 -0.00076
Ni6 0.00001 0.00108 -0.00003
Ni7 0.00034 -0.00127 0.00259
Ni8 -0.00057 0.00149 -0.00221
Ni9 -0.00002 -0.00069 0.00034
Ni10 -0.00030 0.00068 0.00056
Ni11 0.00048 0.00134 -0.00079
Ni12 0.00008 0.00166 0.00152
Ni13 -0.00019 -0.00121 0.00014
Ni14 0.00040 -0.00094 -0.00086
Ni15 -0.00012 0.00050 -0.00113
Ni16 0.00037 -0.00036 -0.00105
Ni17 0.00001 -0.00058 -0.00179
Ni18 0.00017 0.00101 -0.00046
Ni19 0.00189 -0.00122 0.00148
Ni20 -0.00042 0.00058 -0.00183
Ni21 -0.00181 -0.00046 0.00104
Ni22 -0.00130 0.00156 0.00002
Ni23 -0.00021 -0.00082 -0.00225
Ni24 -0.00016 0.00170 0.00192
In1 0.00000 0.00052 0.00005
In2 -0.00013 -0.00084 0.00131
In3 0.00048 -0.00002 0.00541
In4 -0.00110 0.04346 0.00914
In5 0.00117 -0.00130 0.00414
In6 0.00006 0.00276 0.00238
In7 -0.00003 -0.00009 0.00358
In8 -0.00043 -0.01234 -0.02125
In9 0.00003 -0.00041 0.00151
In10 -0.00007 -0.00012 0.00152
In11 0.00064 -0.03123 -0.01305
In12 0.00017 -0.00764 0.00337
In13 -0.00002 0.00364 -0.01222
In14 0.00008 -0.00096 0.01118
In15 -0.00033 0.00082 0.00277
In16 0.00013 0.00159 0.00346

In4 moved by -0.00049 -0.00092 0.01496
Si1 0.00015 0.00417 0.00344
Si2 -0.00014 -0.00227 -0.00254
Si3 -0.00017 0.00096 -0.00148
Si4 0.00016 -0.00080 0.00159
Si5 -0.00011 0.00088 0.00297
Si6 0.00025 0.00022 -0.00087
Si7 -0.00022 0.00307 0.00008
Si8 -0.00033 -0.00435 -0.00511
Si9 0.00023 0.00046 -0.00115
Si10 -0.00002 -0.00104 0.00319
Si11 0.00028 -0.00139 0.00348
Si12 -0.00040 0.00139 -0.00076
Si13 0.00014 0.00147 0.00161
Si14 0.00033 0.00464 0.00686
Si15 -0.00037 -0.00027 0.00315
Si16 0.00009 -0.00073 0.00178
Si17 -0.00020 -0.00050 0.00085
Si18 0.00014 -0.00004 0.00100
Si19 -0.00155 -0.00344 -0.00416
Si20 0.00001 -0.00233 -0.00031
Si21 0.00000 0.00131 -0.00069
Si22 0.00280 -0.00064 0.00082
Si23 -0.00033 -0.00048 -0.00260
Si24 -0.00028 0.00094 -0.00486
Ni1 0.00020 -0.00202 0.00024
Ni2 0.00025 0.00179 -0.00086
Ni3 -0.00029 -0.00087 -0.00002
Ni4 0.00024 -0.00036 0.00018
Ni5 -0.00020 -0.00108 -0.00068
Ni6 -0.00002 0.00104 -0.00012
Ni7 0.00036 -0.00126 0.00259
Ni8 -0.00057 0.00138 -0.00399
Ni9 -0.00002 -0.00068 0.00032
Ni10 -0.00030 0.00065 0.00058
Ni11 0.00044 0.00057 -0.00421
Ni12 0.00006 0.00164 0.00149
Ni13 -0.00016 -0.00119 0.00018
Ni14 0.00042 -0.00128 -0.00097
Ni15 -0.00013 0.00051 -0.00109
Ni16 0.00035 -0.00042 -0.00115
Ni17 0.00005 -0.00058 -0.00189
Ni18 0.00017 0.00103 -0.00054
Ni19 0.00139 -0.00082 0.00238
Ni20 -0.00041 0.00056 -0.00182
Ni21 -0.00155 -0.00026 0.00018
Ni22 -0.00076 0.00186 -0.00035
Ni23 -0.00021 -0.00085 -0.00232
Ni24 -0.00052 0.00166 0.00039
In1 0.00000 0.00056 -0.00008
In2 -0.00013 -0.00085 0.00114
In3 0.00017 0.00084 0.00582
In4 0.00023 -0.01059 -0.07791
In5 0.00224 -0.01224 0.02847
In6 0.00009 0.00279 0.00236
In7 -0.00006 -0.00010 0.00357
In8 -0.00169 0.01580 0.00981
In9 0.00002 -0.00027 0.00162
In10 -0.00003 -0.00018 0.00151
In11 -0.00102 0.01340 0.00099
In12 0.00017 -0.00762 0.00338
In13 -0.00001 0.00361 -0.01221
In14 0.00102 -0.00960 0.03193
In15 -0.00038 0.00060 0.00131
In16 0.00013 0.00162 0.00347

In4 moved by 0.00049 0.00092 -0.01496
Si1 0.00018 0.00339 0.00439
Si2 -0.00014 -0.00215 -0.00252
Si3 -0.00016 0.00100 -0.00139
Si4 0.00016 -0.00057 0.00207
Si5 -0.00013 0.00087 0.00277
Si6 0.00024 0.00005 -0.00128
Si7 -0.00021 0.00294 0.00017
Si8 -0.00030 -0.00401 -0.00479
Si9 0.00020 0.00119 -0.00384
Si10 -0.00003 -0.00096 0.00325
Si11 0.00030 -0.00145 0.00333
Si12 -0.00041 -0.00010 -0.00702
Si13 0.00012 0.00153 0.00159
Si14 -0.00015 0.00427 0.00686
Si15 -0.00013 -0.00016 0.00337
Si16 0.00006 -0.00083 0.00168
Si17 -0.00025 -0.00042 0.00081
Si18 0.00018 -0.00001 0.00109
Si19 -0.00162 -0.00353 -0.00489
Si20 0.00002 -0.00241 -0.00030
Si21 0.00002 0.00129 -0.00067
Si22 0.00316 0.00044 -0.00077
Si23 -0.00024 -0.00079 -0.00434
Si24 -0.00031 0.00092 -0.00500
Ni1 0.00022 -0.00217 -0.00045
Ni2 0.00023 0.00163 -0.00083
Ni3 -0.00033 -0.00006 -0.00057
Ni4 0.00025 -0.00049 -0.00011
Ni5 -0.00021 -0.00116 -0.00071
Ni6 0.00000 0.00121 -0.00010
Ni7 0.00036 -0.00122 0.00264
Ni8 -0.00049 0.00230 0.00068
Ni9 -0.00001 -0.00061 0.00026
Ni10 -0.00032 0.00069 0.00054
Ni11 0.00059 0.00000 0.00627
Ni12 0.00006 0.00161 0.00155
Ni13 -0.00017 -0.00129 0.00024
Ni14 0.00047 -0.00077 -0.00118
Ni15 -0.00012 0.00053 -0.00117
Ni16 0.00034 -0.00040 -0.00099
Ni17 -0.00013 -0.00047 -0.00175
Ni18 0.00018 0.00105 -0.00042
Ni19 0.00193 -0.00042 0.00055
Ni20 -0.00043 0.00058 -0.00178
Ni21 -0.00184 -0.00065 0.00149
Ni22 -0.00140 0.00183 0.00067
Ni23 -0.00020 -0.00080 -0.00227
Ni24 0.00003 0.00091 0.00290
In1 -0.00001 0.00056 0.00013
In2 -0.00011 -0.00103 0.00140
In3 0.00065 -0.00191 0.00572
In4 -0.00048 0.00745 0.07716
In5 -0.00009 0.01087 -0.04343
In6 0.00005 0.00272 0.00241
In7 -0.00003 -0.00008 0.00358
In8 0.00021 -0.01229 -0.01773
In9 -0.00014 -0.00054 0.00146
In10 0.00001 -0.00008 0.00145
In11 0.00156 -0.01146 -0.00245
In12 0.00017 -0.00757 0.00339
In13 -0.00001 0.00363 -0.01224
In14 -0.00102 0.00472 -0.02583
In15 -0.00049 0.00110 0.00152
In16 0.00013 0.00158 0.00342

In5 moved by 0.01500 0.00001 -0.00028
Si1 0.00057 0.00379 0.00391
Si2 -0.00014 -0.00221 -0.00253
Si3 -0.00017 0.00098 -0.00145
Si4 0.00005 -0.00070 0.00183
Si5 0.00001 0.00089 0.00288
Si6 0.00022 0.00012 -0.00108
Si7 -0.00022 0.00301 0.00012
Si8 0.00015 -0.00418 -0.00495
Si9 0.00335 0.00091 -0.00250
Si10 -0.00002 -0.00100 0.00321
Si11 0.00028 -0.00142 0.00340
Si12 0.01503 0.00025 -0.00452
Si13 0.00014 0.00152 0.00158
Si14 0.00006 0.00456 0.00687
Si15 -0.00022 -0.00024 0.00326
Si16 0.00009 -0.00079 0.00172
Si17 -0.00023 -0.00047 0.00083
Si18 0.00014 -0.00005 0.00104
Si19 -0.00164 -0.00370 -0.00452
Si20 0.00002 -0.00238 -0.00030
Si21 0.00000 0.00131 -0.00067
Si22 0.00300 0.00003 0.00001
Si23 -0.00013 -0.00071 -0.00341
Si24 -0.00029 0.00091 -0.00492
Ni1 0.00019 -0.00210 -0.00006
Ni2 0.00023 0.00171 -0.00084
Ni3 -0.00002 -0.00047 -0.00031
Ni4 -0.00057 -0.00045 -0.00001
Ni5 -0.00021 -0.00111 -0.00068
Ni6 -0.00010 0.00113 -0.00013
Ni7 0.00039 -0.00123 0.00262
Ni8 -0.00537 0.00188 -0.00157
Ni9 0.00000 -0.00064 0.00030
Ni10 -0.00034 0.00066 0.00058
Ni11 0.02016 0.00063 -0.00008
Ni12 0.00006 0.00163 0.00152
Ni13 -0.00017 -0.00124 0.00024
Ni14 0.00048 -0.00108 -0.00101
Ni15 -0.00013 0.00052 -0.00113
Ni16 0.00034 -0.00041 -0.00107
Ni17 -0.00003 -0.00051 -0.00183
Ni18 0.00018 0.00102 -0.00047
Ni19 0.00163 -0.00066 0.00157
Ni20 -0.00042 0.00058 -0.00181
Ni21 -0.00174 -0.00035 0.00097
Ni22 -0.00109 0.00179 -0.00001
Ni23 -0.00021 -0.00083 -0.00230
Ni24 -0.00016 0.00132 0.00145
In1 0.00001 0.00055 0.00002
In2 -0.00012 -0.00092 0.00127
In3 0.00061 -0.00047 0.00573
In4 -0.00365 -0.00147 -0.00053
In5 -0.05077 -0.00113 -0.00450
In6 0.00007 0.00276 0.00238
In7 -0.00005 -0.00008 0.00358
In8 0.02089 0.00194 -0.00438
In9 -0.00008 -0.00040 0.00151
In10 0.00001 -0.00011 0.00149
In11 0.00082 0.00086 -0.00065
In12 0.00018 -0.00761 0.00338
In13 -0.00001 0.00362 -0.01222
In14 -0.00058 -0.00223 0.00234
In15 -0.00063 0.00089 0.00139
In16 0.00013 0.00161 0.00345

In5 moved by -0.01500 -0.00001 0.00028
Si1 -0.00024 0.00379 0.00393
Si2 -0.00014 -0.00220 -0.00253
Si3 -0.00017 0.00098 -0.00142
Si4 0.00027 -0.00067 0.00184
Si5 -0.00025 0.00086 0.00285
Si6 0.00027 0.00014 -0.00106
Si7 -0.00022 0.00300 0.00013
Si8 -0.00079 -0.00420 -0.00494
Si9 -0.00292 0.00081 -0.00239
Si10 -0.00003 -0.00100 0.00322
Si11 0.00030 -0.00141 0.00342
Si12 -0.01585 0.00045 -0.00391
Si13 0.00012 0.00148 0.00161
Si14 0.00012 0.00435 0.00686
Si15 -0.00028 -0.00019 0.00327
Si16 0.00007 -0.00078 0.00174
Si17 -0.00021 -0.00045 0.00083
Si18 0.00019 0.00001 0.00105
Si19 -0.00152 -0.00327 -0.00452
Si20 0.00001 -0.00236 -0.00031
Si21 0.00001 0.00129 -0.00068
Si22 0.00297 -0.00022 0.00002
Si23 -0.00046 -0.00056 -0.00350
Si24 -0.00030 0.00094 -0.00494
Ni1 0.00022 -0.00209 -0.00013
Ni2 0.00025 0.00171 -0.00085
Ni3 -0.00060 -0.00045 -0.00029
Ni4 0.00105 -0.00043 0.00004
Ni5 -0.00021 -0.00112 -0.00071
Ni6 0.00008 0.00111 -0.00010
Ni7 0.00033 -0.00124 0.00260
Ni8 0.00431 0.00184 -0.00161
Ni9 -0.00004 -0.00066 0.00029
Ni10 -0.00029 0.00068 0.00055
Ni11 -0.01916 0.00041 0.00086
Ni12 0.00005 0.00163 0.00152
Ni13 -0.00016 -0.00123 0.00018
Ni14 0.00041 -0.00097 -0.00113
Ni15 -0.00012 0.00052 -0.00113
Ni16 0.00035 -0.00041 -0.00107
Ni17 -0.00005 -0.00053 -0.00181
Ni18 0.00017 0.00105 -0.00049
Ni19 0.00170 -0.00059 0.00137
Ni20 -0.00042 0.00057 -0.00179
Ni21 -0.00164 -0.00056 0.00068
Ni22 -0.00109 0.00189 0.00034
Ni23 -0.00020 -0.00082 -0.00229
Ni24 -0.00032 0.00125 0.00185
In1 -0.00001 0.00057 0.00003
In2 -0.00013 -0.00095 0.00127
In3 0.00021 -0.00055 0.00572
In4 0.00340 -0.00176 -0.00128
In5 0.05302 -0.00177 -0.00712
In6 0.00006 0.00275 0.00238
In7 -0.00004 -0.00010 0.00357
In8 -0.02243 0.00278 -0.00277
In9 -0.00004 -0.00041 0.00157
In10 -0.00002 -0.00015 0.00148
In11 -0.00022 0.00109 -0.00054
In12 0.00017 -0.00758 0.00339
In13 -0.00002 0.00362 -0.01223
In14 0.00052 -0.00223 0.00218
In15 -0.00023 0.00077 0.00147
In16 0.00013 0.00159 0.00343

In5 moved by -0.00002 0.01500 -0.00033
Si1 0.00015 0.00376 0.00369
Si2 -0.00014 -0.00224 -0.00255
Si3 -0.00017 0.00099 -0.00144
Si4 0.00017 -0.00039 0.00217
Si5 -0.00012 0.00076 0.00341
Si6 0.00024 0.00015 -0.00099
Si7 -0.00021 0.00304 0.00014
Si8 -0.00030 -0.00501 -0.00500
Si9 0.00017 0.00666 -0.00468
Si10 -0.00003 -0.00101 0.00318
Si11 0.00029 -0.00145 0.00338
Si12 -0.00013 0.01485 0.00808
Si13 0.00014 0.00151 0.00163
Si14 0.00013 0.00454 0.00685
Si15 -0.00028 -0.00025 0.00318
Si16 0.00008 -0.00078 0.00173
Si17 -0.00020 -0.00047 0.00088
Si18 0.00018 -0.00005 0.00103
Si19 -0.00158 -0.00366 -0.00458
Si20 0.00003 -0.00236 -0.00028
Si21 0.00001 0.00130 -0.00068
Si22 0.00299 0.00002 -0.00002
Si23 -0.00041 -0.00062 -0.00306
Si24 -0.00031 0.00095 -0.00493
Ni1 0.00022 -0.00229 -0.00074
Ni2 0.00023 0.00170 -0.00086
Ni3 -0.00029 -0.00037 0.00047
Ni4 0.00021 -0.00029 -0.00171
Ni5 -0.00019 -0.00111 -0.00082
Ni6 -0.00002 0.00112 -0.00054
Ni7 0.00036 -0.00123 0.00269
Ni8 -0.00030 0.00338 0.00699
Ni9 -0.00001 -0.00066 0.00032
Ni10 -0.00031 0.00067 0.00058
Ni11 0.00037 -0.00132 -0.00662
Ni12 0.00006 0.00165 0.00155
Ni13 -0.00016 -0.00125 0.00015
Ni14 0.00042 -0.00104 -0.00109
Ni15 -0.00012 0.00052 -0.00115
Ni16 0.00034 -0.00042 -0.00111
Ni17 -0.00004 -0.00049 -0.00176
Ni18 0.00017 0.00103 -0.00046
Ni19 0.00155 -0.00066 0.00174
Ni20 -0.00043 0.00057 -0.00181
Ni21 -0.00165 -0.00046 0.00071
Ni22 -0.00089 0.00193 0.00008
Ni23 -0.00021 -0.00082 -0.00230
Ni24 -0.00029 0.00105 0.00175
In1 0.00001 0.00052 -0.00005
In2 -0.00012 -0.00106 0.00122
In3 0.00026 -0.00027 0.00513
In4 -0.00030 -0.00141 -0.01308
In5 0.00133 -0.06553 -0.01569
In6 0.00006 0.00270 0.00238
In7 -0.00004 -0.00002 0.00360
In8 -0.00098 0.04651 0.00859
In9 -0.00003 -0.00041 0.00147
In10 -0.00003 -0.00016 0.00151
In11 0.00021 0.00070 0.00035
In12 0.00017 -0.00758 0.00337
In13 -0.00001 0.00363 -0.01223
In14 0.00002 -0.00157 0.00154
In15 -0.00039 0.00095 0.00123
In16 0.00013 0.00158 0.00343

In5 moved by 0.00002 -0.01500 0.00033
Si1 0.00018 0.00379 0.00414
Si2 -0.00014 -0.00217 -0.00251
Si3 -0.00017 0.00097 -0.00143
Si4 0.00015 -0.00098 0.00149
Si5 -0.00012 0.00099 0.00232
Si6 0.00025 0.00012 -0.00115
Si7 -0.00022 0.00297 0.00010
Si8 -0.00033 -0.00333 -0.00489
Si9 0.00026 -0.00505 -0.00039
Si10 -0.00002 -0.00098 0.00326
Si11 0.00029 -0.00138 0.00344
Si12 -0.00068 -0.01372 -0.01615
Si13 0.00012 0.00149 0.00156
Si14 0.00006 0.00437 0.00688
Si15 -0.00022 -0.00017 0.00335
Si16 0.00008 -0.00079 0.00173
Si17 -0.00025 -0.00045 0.00078
Si18 0.00015 0.00001 0.00106
Si19 -0.00158 -0.00330 -0.00446
Si20 0.00001 -0.00237 -0.00033
Si21 0.00001 0.00129 -0.00067
Si22 0.00297 -0.00022 0.00006
Si23 -0.00018 -0.00065 -0.00385
Si24 -0.00028 0.00091 -0.00493
Ni1 0.00020 -0.00191 0.00054
Ni2 0.00025 0.00172 -0.00083
Ni3 -0.00033 -0.00054 -0.00106
Ni4 0.00027 -0.00059 0.00177
Ni5 -0.00023 -0.00112 -0.00057
Ni6 0.00000 0.00113 0.00032
Ni7 0.00036 -0.00125 0.00253
Ni8 -0.00077 0.00040 -0.01025
Ni9 -0.00002 -0.00064 0.00026
Ni10 -0.00031 0.00068 0.00055
Ni11 0.00065 0.00166 0.00851
Ni12 0.00006 0.00160 0.00149
Ni13 -0.00017 -0.00122 0.00027
Ni14 0.00048 -0.00102 -0.00107
Ni15 -0.00013 0.00052 -0.00111
Ni16 0.00036 -0.00040 -0.00104
Ni17 -0.00003 -0.00055 -0.00189
Ni18 0.00018 0.00104 -0.00050
Ni19 0.00178 -0.00061 0.00119
Ni20 -0.00041 0.00058 -0.00180
Ni21 -0.00173 -0.00045 0.00094
Ni22 -0.00128 0.00175 0.00025
Ni23 -0.00020 -0.00083 -0.00229
Ni24 -0.00019 0.00152 0.00155
In1 -0.00001 0.00060 0.00011
In2 -0.00013 -0.00082 0.00132
In3 0.00056 -0.00075 0.00632
In4 0.00007 -0.00173 0.01167
In5 0.00091 0.06325 0.00222
In6 0.00007 0.00280 0.00238
In7 -0.00005 -0.00016 0.00355
In8 -0.00060 -0.04220 -0.01548
In9 -0.00009 -0.00040 0.00162
In10 0.00001 -0.00011 0.00146
In11 0.00039 0.00124 -0.00159
In12 0.00018 -0.00761 0.00340
In13 -0.00002 0.00361 -0.01222
In14 -0.00009 -0.00286 0.00298
In15 -0.00046 0.00072 0.00164
In16 0.00013 0.00162 0.00345

In5 moved by -0.00049 -0.00092 0.01496
Si1 0.00016 0.00423 0.00484
Si2 -0.00013 -0.00211 -0.00236
Si3 -0.00017 0.00095 -0.00128
Si4 0.00017 -0.00074 0.00203
Si5 -0.00014 0.00086 0.00246
Si6 0.00024 0.00012 -0.00130
Si7 -0.00021 0.00293 0.00005
Si8 -0.00024 -0.00366 -0.00140
Si9 0.00019 -0.00149 0.00663
Si10 -0.00003 -0.00094 0.00310
Si11 0.00029 -0.00149 0.00336
Si12 -0.00107 0.01276 0.00531
Si13 0.00011 0.00147 0.00163
Si14 -0.00008 0.00449 0.00684
Si15 -0.00020 -0.00020 0.00331
Si16 0.00008 -0.00077 0.00172
Si17 -0.00022 -0.00048 0.00086
Si18 0.00018 -0.00008 0.00106
Si19 -0.00156 -0.00356 -0.00478
Si20 0.00001 -0.00235 -0.00029
Si21 0.00002 0.00128 -0.00065
Si22 0.00300 0.00008 -0.00033
Si23 -0.00037 -0.00123 -0.00376
Si24 -0.00030 0.00095 -0.00497
Ni1 0.00021 -0.00221 0.00009
Ni2 0.00023 0.00166 -0.00099
Ni3 -0.00035 -0.00053 -0.00083
Ni4 0.00029 -0.00081 -0.00082
Ni5 -0.00020 -0.00120 -0.00074
Ni6 0.00001 0.00097 -0.00015
Ni7 0.00036 -0.00121 0.00268
Ni8 0.00036 0.01132 0.03236
Ni9 -0.00001 -0.00070 0.00028
Ni10 -0.00031 0.00073 0.00053
Ni11 -0.00033 -0.00982 0.02257
Ni12 0.00006 0.00166 0.00154
Ni13 -0.00017 -0.00127 0.00020
Ni14 0.00047 -0.00099 -0.00117
Ni15 -0.00012 0.00054 -0.00115
Ni16 0.00036 -0.00043 -0.00108
Ni17 -0.00005 -0.00047 -0.00175
Ni18 0.00017 0.00105 -0.00041
Ni19 0.00165 -0.00020 0.00121
Ni20 -0.00043 0.00058 -0.00181
Ni21 -0.00185 -0.00046 0.00131
Ni22 -0.00092 0.00189 0.00036
Ni23 -0.00019 -0.00082 -0.00229
Ni24 -0.00016 0.00125 0.00211
In1 0.00000 0.00053 0.00002
In2 -0.00012 -0.00101 0.00122
In3 0.00029 -0.00121 0.00605
In4 0.00100 -0.01190 0.03626
In5 0.00187 -0.00792 -0.12072
In6 0.00006 0.00271 0.00244
In7 -0.00004 -0.00006 0.00368
In8 -0.00211 0.00968 -0.00495
In9 -0.00012 -0.00045 0.00143
In10 -0.00002 -0.00010 0.00138
In11 0.00034 0.00178 0.00135
In12 0.00017 -0.00756 0.00339
In13 -0.00001 0.00360 -0.01223
In14 0.00007 -0.00226 0.00185
In15 -0.00028 0.00102 0.00128
In16 0.00013 0.00158 0.00343

In5 moved by 0.00049 0.00092 -0.01496
Si1 0.00017 0.00335 0.00299
Si2 -0.00015 -0.00231 -0.00270
Si3 -0.00017 0.00100 -0.00159
Si4 0.00015 -0.00065 0.00164
Si5 -0.00010 0.00090 0.00327
Si6 0.00025 0.00015 -0.00085
Si7 -0.00022 0.00309 0.00020
Si8 -0.00040 -0.00472 -0.00860
Si9 0.00024 0.00325 -0.01189
Si10 -0.00002 -0.00105 0.00334
Si11 0.00029 -0.00134 0.00346
Si12 0.00033 -0.01183 -0.01308
Si13 0.00015 0.00153 0.00157
Si14 0.00026 0.00442 0.00688
Si15 -0.00030 -0.00023 0.00322
Si16 0.00008 -0.00079 0.00174
Si17 -0.00023 -0.00045 0.00081
Si18 0.00014 0.00003 0.00103
Si19 -0.00160 -0.00341 -0.00426
Si20 0.00002 -0.00239 -0.00032
Si21 0.00000 0.00131 -0.00070
Si22 0.00297 -0.00027 0.00038
Si23 -0.00022 -0.00004 -0.00315
Si24 -0.00029 0.00090 -0.00489
Ni1 0.00020 -0.00199 -0.00027
Ni2 0.00025 0.00176 -0.00071
Ni3 -0.00027 -0.00038 0.00022
Ni4 0.00020 -0.00006 0.00086
Ni5 -0.00021 -0.00104 -0.00064
Ni6 -0.00002 0.00127 -0.00007
Ni7 0.00036 -0.00127 0.00254
Ni8 -0.00150 -0.00844 -0.03826
Ni9 -0.00002 -0.00060 0.00030
Ni10 -0.00031 0.00061 0.00060
Ni11 0.00148 0.01084 -0.02136
Ni12 0.00006 0.00159 0.00150
Ni13 -0.00015 -0.00120 0.00022
Ni14 0.00042 -0.00106 -0.00098
Ni15 -0.00013 0.00049 -0.00111
Ni16 0.00034 -0.00039 -0.00107
Ni17 -0.00002 -0.00058 -0.00190
Ni18 0.00018 0.00102 -0.00055
Ni19 0.00167 -0.00106 0.00171
Ni20 -0.00041 0.00056 -0.00179
Ni21 -0.00153 -0.00045 0.00035
Ni22 -0.00125 0.00180 -0.00004
Ni23 -0.00022 -0.00083 -0.00230
Ni24 -0.00032 0.00133 0.00119
In1 0.00000 0.00059 0.00003
In2 -0.00013 -0.00085 0.00131
In3 0.00053 0.00017 0.00541
In4 -0.00117 0.00790 -0.03583
In5 0.00022 0.00723 0.10990
In6 0.00008 0.00279 0.00232
In7 -0.00006 -0.00012 0.00347
In8 0.00051 -0.00584 -0.00311
In9 0.00000 -0.00036 0.00165
In10 0.00000 -0.00017 0.00159
In11 0.00026 0.00014 -0.00250
In12 0.00018 -0.00764 0.00339
In13 -0.00001 0.00364 -0.01222
In14 -0.00013 -0.00214 0.00261
In15 -0.00058 0.00066 0.00160
In16 0.00013 0.00162 0.00345

In6 moved by 0.01500 0.00001 -0.00028
Si1 0.00019 0.00378 0.00392
Si2 -0.00012 -0.00221 -0.00254
Si3 -0.00020 0.00098 -0.00144
Si4 0.00016 -0.00069 0.00183
Si5 -0.00011 0.00087 0.00287
Si6 0.00019 0.00014 -0.00108
Si7 0.00006 0.00302 0.00011
Si8 -0.00032 -0.00418 -0.00494
Si9 0.00021 0.00083 -0.00251
Si10 -0.00019 -0.00100 0.00322
Si11 0.00053 -0.00142 0.00337
Si12 -0.00042 0.00065 -0.00384
Si13 0.00015 0.00151 0.00160
Si14 0.00009 0.00446 0.00687
Si15 -0.00026 -0.00022 0.00328
Si16 0.00004 -0.00079 0.00173
Si17 -0.00019 -0.00046 0.00085
Si18 0.00014 -0.00003 0.00103
Si19 -0.00158 -0.00349 -0.00451
Si20 0.00002 -0.00238 -0.00030
Si21 0.00006 0.00130 -0.00068
Si22 0.00298 -0.00010 0.00001
Si23 -0.00029 -0.00063 -0.00348
Si24 -0.00013 0.00093 -0.00496
Ni1 0.00017 -0.00210 -0.00011
Ni2 0.00030 0.00171 -0.00085
Ni3 -0.00032 -0.00046 -0.00030
Ni4 0.00026 -0.00043 0.00002
Ni5 -0.00015 -0.00111 -0.00068
Ni6 0.00003 0.00113 -0.00012
Ni7 -0.00057 -0.00124 0.00264
Ni8 -0.00053 0.00183 -0.00164
Ni9 0.00011 -0.00066 0.00030
Ni10 0.00000 0.00068 0.00056
Ni11 0.00051 0.00026 0.00103
Ni12 -0.00072 0.00162 0.00153
Ni13 -0.00018 -0.00124 0.00020
Ni14 0.00046 -0.00103 -0.00107
Ni15 -0.00009 0.00053 -0.00114
Ni16 0.00032 -0.00042 -0.00107
Ni17 -0.00004 -0.00052 -0.00182
Ni18 0.00019 0.00103 -0.00049
Ni19 0.00166 -0.00063 0.00148
Ni20 -0.00033 0.00056 -0.00179
Ni21 -0.00169 -0.00045 0.00082
Ni22 -0.00108 0.00184 0.00014
Ni23 -0.00053 -0.00083 -0.00228
Ni24 -0.00025 0.00129 0.00166
In1 0.00005 0.00055 0.00002
In2 -0.00016 -0.00093 0.00128
In3 0.00041 -0.00051 0.00575
In4 -0.00012 -0.00163 -0.00077
In5 0.00112 -0.00103 -0.00652
In6 -0.01473 0.00247 0.00252
In7 0.01951 0.00018 0.00345
In8 -0.00077 0.00196 -0.00388
In9 -0.00002 -0.00041 0.00153
In10 -0.00005 -0.00013 0.00149
In11 0.00029 0.00098 -0.00061
In12 -0.00400 -0.00757 0.00342
In13 -0.00008 0.00362 -0.01222
In14 -0.00002 -0.00222 0.00224
In15 -0.00042 0.00082 0.00145
In16 0.00042 0.00159 0.00342

In6 moved by -0.01500 -0.00001 0.00028
Si1 0.00014 0.00378 0.00390
Si2 -0.00016 -0.00221 -0.00252
Si3 -0.00014 0.00098 -0.00143
Si4 0.00017 -0.00068 0.00183
Si5 -0.00013 0.00088 0.00286
Si6 0.00029 0.00013 -0.00106
Si7 -0.00050 0.00300 0.00011
Si8 -0.00032 -0.00418 -0.00492
Si9 0.00022 0.00082 -0.00248
Si10 0.00014 -0.00098 0.00323
Si11 0.00005 -0.00140 0.00331
Si12 -0.00039 0.00065 -0.00385
Si13 0.00011 0.00149 0.00160
Si14 0.00010 0.00445 0.00686
Si15 -0.00024 -0.00021 0.00325
Si16 0.00012 -0.00078 0.00173
Si17 -0.00026 -0.00046 0.00082
Si18 0.00019 -0.00002 0.00106
Si19 -0.00158 -0.00348 -0.00453
Si20 0.00002 -0.00236 -0.00031
Si21 -0.00004 0.00129 -0.00067
Si22 0.00299 -0.00010 0.00003
Si23 -0.00029 -0.00063 -0.00344
Si24 -0.00046 0.00092 -0.00493
Ni1 0.00024 -0.00209 -0.00008
Ni2 0.00018 0.00172 -0.00083
Ni3 -0.00030 -0.00045 -0.00030
Ni4 0.00023 -0.00044 0.00001
Ni5 -0.00026 -0.00112 -0.00072
Ni6 -0.00004 0.00112 -0.00011
Ni7 0.00129 -0.00126 0.00266
Ni8 -0.00054 0.00183 -0.00166
Ni9 -0.00014 -0.00065 0.00029
Ni10 -0.00062 0.00066 0.00057
Ni11 0.00051 0.00027 0.00100
Ni12 0.00084 0.00162 0.00150
Ni13 -0.00015 -0.00123 0.00021
Ni14 0.00044 -0.00102 -0.00108
Ni15 -0.00016 0.00051 -0.00113
Ni16 0.00037 -0.00040 -0.00107
Ni17 -0.00003 -0.00052 -0.00182
Ni18 0.00016 0.00104 -0.00047
Ni19 0.00166 -0.00062 0.00146
Ni20 -0.00051 0.00058 -0.00181
Ni21 -0.00169 -0.00046 0.00083
Ni22 -0.00109 0.00184 0.00018
Ni23 0.00012 -0.00082 -0.00230
Ni24 -0.00023 0.00128 0.00164
In1 -0.00006 0.00057 0.00004
In2 -0.00009 -0.00094 0.00126
In3 0.00041 -0.00052 0.00572
In4 -0.00012 -0.00164 -0.00081
In5 0.00111 -0.00103 -0.00650
In6 0.01486 0.00248 0.00177
In7 -0.01960 0.00011 0.00415
In8 -0.00078 0.00196 -0.00388
In9 -0.00011 -0.00041 0.00155
In10 0.00004 -0.00013 0.00147
In11 0.00031 0.00096 -0.00061
In12 0.00434 -0.00751 0.00346
In13 0.00005 0.00361 -0.01222
In14 -0.00004 -0.00221 0.00228
In15 -0.00044 0.00084 0.00143
In16 -0.00016 0.00160 0.00346

In6 moved by -0.00002 0.01500 -0.00033
Si1 0.00016 0.00384 0.00396
Si2 -0.00014 -0.00208 -0.00273
Si3 -0.00017 0.00108 -0.00144
Si4 0.00017 -0.00073 0.00181
Si5 -0.00014 0.00095 0.00293
Si6 0.00024 0.00014 -0.00123
Si7 -0.00023 0.00254 -0.00043
Si8 -0.00032 -0.00427 -0.00499
Si9 0.00020 0.00087 -0.00255
Si10 0.00004 0.00017 0.00631
Si11 0.00002 0.00191 -0.00921
Si12 -0.00040 0.00068 -0.00380
Si13 0.00014 0.00163 0.00173
Si14 0.00008 0.00447 0.00687
Si15 -0.00023 -0.00019 0.00326
Si16 0.00008 -0.00081 0.00157
Si17 -0.00024 -0.00058 0.00076
Si18 0.00016 -0.00014 0.00104
Si19 -0.00159 -0.00348 -0.00450
Si20 0.00005 -0.00238 0.00029
Si21 -0.00001 0.00145 -0.00121
Si22 0.00297 -0.00011 0.00003
Si23 -0.00030 -0.00064 -0.00343
Si24 -0.00029 0.00042 -0.00433
Ni1 0.00021 -0.00209 -0.00011
Ni2 0.00026 0.00162 0.00028
Ni3 -0.00031 -0.00042 -0.00035
Ni4 0.00024 -0.00049 -0.00001
Ni5 -0.00020 -0.00103 -0.00088
Ni6 -0.00001 0.00110 0.00001
Ni7 0.00033 -0.00017 0.00082
Ni8 -0.00053 0.00184 -0.00158
Ni9 0.00001 -0.00056 0.00134
Ni10 -0.00033 0.00043 0.00025
Ni11 0.00051 0.00024 0.00100
Ni12 -0.00004 0.00158 -0.00447
Ni13 -0.00016 -0.00118 0.00036
Ni14 0.00046 -0.00104 -0.00107
Ni15 -0.00013 0.00028 -0.00122
Ni16 0.00033 -0.00032 -0.00156
Ni17 -0.00004 -0.00051 -0.00185
Ni18 0.00018 0.00107 -0.00043
Ni19 0.00166 -0.00062 0.00145
Ni20 -0.00043 0.00053 -0.00256
Ni21 -0.00168 -0.00045 0.00079
Ni22 -0.00108 0.00185 0.00015
Ni23 -0.00022 -0.00109 -0.00237
Ni24 -0.00024 0.00128 0.00164
In1 -0.00001 0.00062 -0.00020
In2 -0.00012 -0.00091 0.00130
In3 0.00040 -0.00052 0.00573
In4 -0.00013 -0.00164 -0.00075
In5 0.00112 -0.00108 -0.00655
In6 0.00018 -0.07940 0.00668
In7 0.00014 0.03704 0.01130
In8 -0.00078 0.00196 -0.00390
In9 -0.00007 -0.00040 0.00154
In10 -0.00001 -0.00013 0.00143
In11 0.00031 0.00097 -0.00060
In12 0.00024 0.03292 0.00966
In13 0.00001 0.00419 -0.01060
In14 -0.00002 -0.00217 0.00225
In15 -0.00042 0.00082 0.00145
In16 0.00008 0.00115 0.00091

In6 moved by 0.00002 -0.01500 0.00033
Si1 0.00017 0.00371 0.00387
Si2 -0.00014 -0.00233 -0.00233
Si3 -0.00017 0.00088 -0.00143
Si4 0.00016 -0.00064 0.00185
Si5 -0.00011 0.00081 0.00281
Si6 0.00024 0.00014 -0.00091
Si7 -0.00020 0.00346 0.00067
Si8 -0.00031 -0.00409 -0.00488
Si9 0.00022 0.00078 -0.00244
Si10 -0.00009 -0.00212 0.00006
Si11 0.00056 -0.00459 0.01617
Si12 -0.00041 0.00062 -0.00389
Si13 0.00013 0.00138 0.00147
Si14 0.00011 0.00444 0.00686
Si15 -0.00027 -0.00024 0.00327
Si16 0.00008 -0.00076 0.00189
Si17 -0.00021 -0.00034 0.00090
Si18 0.00016 0.00010 0.00105
Si19 -0.00158 -0.00350 -0.00454
Si20 -0.00001 -0.00236 -0.00088
Si21 0.00003 0.00116 -0.00014
Si22 0.00299 -0.00009 0.00001
Si23 -0.00028 -0.00063 -0.00348
Si24 -0.00030 0.00145 -0.00552
Ni1 0.00020 -0.00211 -0.00008
Ni2 0.00022 0.00181 -0.00198
Ni3 -0.00031 -0.00049 -0.00026
Ni4 0.00025 -0.00039 0.00005
Ni5 -0.00021 -0.00120 -0.00052
Ni6 0.00000 0.00114 -0.00024
Ni7 0.00039 -0.00226 0.00439
Ni8 -0.00054 0.00182 -0.00172
Ni9 -0.00004 -0.00076 -0.00073
Ni10 -0.00030 0.00092 0.00087
Ni11 0.00051 0.00030 0.00103
Ni12 0.00016 0.00169 0.00758
Ni13 -0.00017 -0.00129 0.00005
Ni14 0.00043 -0.00101 -0.00108
Ni15 -0.00012 0.00076 -0.00105
Ni16 0.00036 -0.00050 -0.00060
Ni17 -0.00003 -0.00053 -0.00180
Ni18 0.00017 0.00099 -0.00053
Ni19 0.00166 -0.00064 0.00149
Ni20 -0.00041 0.00061 -0.00105
Ni21 -0.00170 -0.00046 0.00086
Ni22 -0.00109 0.00183 0.00018
Ni23 -0.00019 -0.00055 -0.00223
Ni24 -0.00024 0.00130 0.00165
In1 0.00001 0.00050 0.00025
In2 -0.00013 -0.00096 0.00123
In3 0.00041 -0.00051 0.00574
In4 -0.00012 -0.00163 -0.00082
In5 0.00111 -0.00098 -0.00647
In6 -0.00004 0.08454 -0.00117
In7 -0.00022 -0.03698 -0.00328
In8 -0.00078 0.00196 -0.00386
In9 -0.00005 -0.00042 0.00155
In10 -0.00001 -0.00013 0.00153
In11 0.00029 0.00098 -0.00062
In12 0.00008 -0.04826 -0.00468
In13 -0.00004 0.00305 -0.01380
In14 -0.00005 -0.00227 0.00227
In15 -0.00044 0.00085 0.00143
In16 0.00019 0.00204 0.00599

In6 moved by -0.00049 -0.00092 0.01496
Si1 0.00016 0.00383 0.00392
Si2 -0.00014 -0.00215 -0.00247
Si3 -0.00016 0.00104 -0.00129
Si4 0.00016 -0.00071 0.00183
Si5 -0.00012 0.00090 0.00291
Si6 0.00025 0.00015 -0.00085
Si7 -0.00021 0.00219 0.00095
Si8 -0.00032 -0.00420 -0.00497
Si9 0.00022 0.00083 -0.00252
Si10 0.00007 -0.00120 0.00754
Si11 0.00103 -0.01714 0.04075
Si12 -0.00041 0.00061 -0.00390
Si13 0.00013 0.00135 0.00161
Si14 0.00008 0.00449 0.00690
Si15 -0.00024 -0.00023 0.00323
Si16 0.00008 -0.00083 0.00179
Si17 -0.00023 -0.00053 0.00062
Si18 0.00016 -0.00002 0.00105
Si19 -0.00158 -0.00351 -0.00451
Si20 0.00001 -0.00214 -0.00054
Si21 0.00001 0.00103 -0.00017
Si22 0.00299 -0.00009 0.00000
Si23 -0.00030 -0.00065 -0.00343
Si24 -0.00031 0.00098 -0.00558
Ni1 0.00021 -0.00211 -0.00011
Ni2 0.00022 0.00154 -0.00126
Ni3 -0.00031 -0.00046 -0.00027
Ni4 0.00024 -0.00044 0.00001
Ni5 -0.00021 -0.00126 -0.00080
Ni6 -0.00001 0.00106 -0.00005
Ni7 0.00043 -0.00096 0.00409
Ni8 -0.00054 0.00188 -0.00161
Ni9 0.00000 -0.00066 0.00076
Ni10 -0.00033 0.00097 0.00050
Ni11 0.00051 0.00028 0.00103
Ni12 0.00011 0.00308 0.00297
Ni13 -0.00016 -0.00111 0.00035
Ni14 0.00046 -0.00104 -0.00105
Ni15 -0.00012 0.00057 -0.00141
Ni16 0.00035 -0.00032 -0.00056
Ni17 -0.00003 -0.00054 -0.00176
Ni18 0.00018 0.00105 -0.00035
Ni19 0.00166 -0.00060 0.00149
Ni20 -0.00043 0.00044 -0.00186
Ni21 -0.00169 -0.00048 0.00082
Ni22 -0.00108 0.00185 0.00014
Ni23 -0.00019 -0.00074 -0.00312
Ni24 -0.00025 0.00126 0.00162
In1 0.00000 0.00052 0.00012
In2 -0.00012 -0.00094 0.00130
In3 0.00042 -0.00051 0.00570
In4 -0.00011 -0.00163 -0.00081
In5 0.00111 -0.00102 -0.00645
In6 -0.00034 0.01065 -0.06594
In7 -0.00112 0.00197 0.00272
In8 -0.00078 0.00197 -0.00384
In9 -0.00007 -0.00037 0.00162
In10 -0.00001 -0.00010 0.00144
In11 0.00030 0.00099 -0.00059
In12 0.00067 -0.00182 0.02456
In13 0.00001 0.00422 -0.01138
In14 -0.00004 -0.00223 0.00226
In15 -0.00043 0.00083 0.00140
In16 0.00016 0.00022 0.00542

In6 moved by 0.00049 0.00092 -0.01496
Si1 0.00017 0.00373 0.00391
Si2 -0.00014 -0.00225 -0.00259
Si3 -0.00017 0.00092 -0.00157
Si4 0.00016 -0.00066 0.00183
Si5 -0.00013 0.00086 0.00282
Si6 0.00024 0.00013 -0.00130
Si7 -0.00022 0.00381 -0.00070
Si8 -0.00031 -0.00416 -0.00490
Si9 0.00021 0.00083 -0.00247
Si10 -0.00012 -0.00080 -0.00101
Si11 -0.00038 0.01339 -0.03169
Si12 -0.00040 0.00069 -0.00379
Si13 0.00013 0.00165 0.00158
Si14 0.00010 0.00442 0.00683
Si15 -0.00026 -0.00020 0.00330
Si16 0.00008 -0.00074 0.00166
Si17 -0.00022 -0.00040 0.00104
Si18 0.00016 -0.00002 0.00104
Si19 -0.00158 -0.00346 -0.00453
Si20 0.00002 -0.00260 -0.00007
Si21 0.00001 0.00156 -0.00119
Si22 0.00297 -0.00011 0.00004
Si23 -0.00028 -0.00062 -0.00349
Si24 -0.00028 0.00088 -0.00432
Ni1 0.00020 -0.00208 -0.00008
Ni2 0.00026 0.00188 -0.00045
Ni3 -0.00032 -0.00045 -0.00034
Ni4 0.00024 -0.00043 0.00002
Ni5 -0.00020 -0.00098 -0.00061
Ni6 0.00000 0.00118 -0.00018
Ni7 0.00029 -0.00153 0.00120
Ni8 -0.00053 0.00178 -0.00169
Ni9 -0.00003 -0.00065 -0.00016
Ni10 -0.00029 0.00037 0.00064
Ni11 0.00051 0.00026 0.00101
Ni12 0.00001 0.00029 0.00026
Ni13 -0.00017 -0.00137 0.00006
Ni14 0.00043 -0.00102 -0.00110
Ni15 -0.00013 0.00047 -0.00087
Ni16 0.00034 -0.00049 -0.00157
Ni17 -0.00004 -0.00050 -0.00188
Ni18 0.00018 0.00102 -0.00060
Ni19 0.00166 -0.00066 0.00145
Ni20 -0.00041 0.00069 -0.00176
Ni21 -0.00169 -0.00042 0.00084
Ni22 -0.00109 0.00183 0.00018
Ni23 -0.00021 -0.00091 -0.00143
Ni24 -0.00023 0.00131 0.00167
In1 0.00000 0.00061 -0.00006
In2 -0.00013 -0.00093 0.00124
In3 0.00040 -0.00052 0.00577
In4 -0.00013 -0.00164 -0.00076
In5 0.00112 -0.00104 -0.00657
In6 0.00048 -0.00419 0.06872
In7 0.00098 -0.00237 0.00415
In8 -0.00078 0.00196 -0.00392
In9 -0.00005 -0.00044 0.00147
In10 -0.00001 -0.00017 0.00152
In11 0.00030 0.00095 -0.00063
In12 -0.00035 -0.01327 -0.01812
In13 -0.00004 0.00301 -0.01304
In14 -0.00002 -0.00221 0.00226
In15 -0.00043 0.00084 0.00148
In16 0.00010 0.00297 0.00144

In7 moved by 0.01500 0.00001 -0.00028
Si1 0.00014 0.00377 0.00390
Si2 0.00013 -0.00220 -0.00253
Si3 -0.00028 0.00097 -0.00144
Si4 0.00017 -0.00068 0.00183
Si5 -0.00014 0.00088 0.00284
Si6 0.00039 0.00014 -0.00105
Si7 0.00045 0.00301 0.00011
Si8 -0.00033 -0.00418 -0.00493
Si9 0.00023 0.00082 -0.00249
Si10 0.00313 -0.00102 0.00311
Si11 0.01555 -0.00113 0.00347
Si12 -0.00041 0.00065 -0.00385
Si13 0.00010 0.00149 0.00160
Si14 0.00012 0.00445 0.00687
Si15 -0.00025 -0.00021 0.00326
Si16 0.00009 -0.00078 0.00173
Si17 -0.00024 -0.00047 0.00082
Si18 0.00018 -0.00002 0.00106
Si19 -0.00157 -0.00349 -0.00452
Si20 0.00002 -0.00235 -0.00030
Si21 0.00008 0.00129 -0.00066
Si22 0.00299 -0.00010 0.00003
Si23 -0.00029 -0.00064 -0.00345
Si24 -0.00040 0.00092 -0.00491
Ni1 0.00021 -0.00210 -0.00009
Ni2 0.00022 0.00171 -0.00083
Ni3 -0.00031 -0.00046 -0.00030
Ni4 0.00024 -0.00043 0.00002
Ni5 -0.00030 -0.00112 -0.00071
Ni6 -0.00002 0.00112 -0.00009
Ni7 -0.00304 -0.00126 0.00264
Ni8 -0.00052 0.00183 -0.00165
Ni9 0.00037 -0.00064 0.00027
Ni10 -0.00079 0.00067 0.00058
Ni11 0.00051 0.00028 0.00100
Ni12 0.01621 0.00143 0.00176
Ni13 -0.00015 -0.00123 0.00021
Ni14 0.00043 -0.00102 -0.00108
Ni15 -0.00007 0.00051 -0.00114
Ni16 0.00031 -0.00040 -0.00107
Ni17 -0.00002 -0.00052 -0.00183
Ni18 0.00015 0.00103 -0.00047
Ni19 0.00166 -0.00063 0.00146
Ni20 -0.00041 0.00058 -0.00180
Ni21 -0.00169 -0.00046 0.00083
Ni22 -0.00111 0.00184 0.00018
Ni23 -0.00004 -0.00082 -0.00233
Ni24 -0.00023 0.00128 0.00163
In1 -0.00007 0.00056 0.00005
In2 -0.00009 -0.00094 0.00125
In3 0.00041 -0.00052 0.00573
In4 -0.00011 -0.00165 -0.00080
In5 0.00111 -0.00103 -0.00651
In6 0.01961 0.00267 0.00177
In7 -0.05650 -0.00006 0.00411
In8 -0.00077 0.00196 -0.00388
In9 -0.00010 -0.00041 0.00155
In10 0.00003 -0.00013 0.00147
In11 0.00030 0.00097 -0.00061
In12 0.00506 -0.00759 0.00324
In13 -0.00011 0.00364 -0.01220
In14 -0.00005 -0.00222 0.00227
In15 -0.00044 0.00085 0.00143
In16 0.00027 0.00159 0.00345

In7 moved by -0.01500 -0.00001 0.00028
Si1 0.00019 0.00379 0.00392
Si2 -0.00041 -0.00222 -0.00254
Si3 -0.00005 0.00098 -0.00144
Si4 0.00015 -0.00069 0.00183
Si5 -0.00010 0.00088 0.00289
Si6 0.00010 0.00013 -0.00109
Si7 -0.00088 0.00302 0.00014
Si8 -0.00030 -0.00418 -0.00494
Si9 0.00020 0.00083 -0.00250
Si10 -0.00319 -0.00104 0.00326
Si11 -0.01496 -0.00120 0.00403
Si12 -0.00039 0.00065 -0.00384
Si13 0.00016 0.00151 0.00160
Si14 0.00007 0.00446 0.00686
Si15 -0.00025 -0.00022 0.00327
Si16 0.00007 -0.00079 0.00173
Si17 -0.00021 -0.00046 0.00083
Si18 0.00015 -0.00003 0.00103
Si19 -0.00158 -0.00349 -0.00452
Si20 0.00002 -0.00238 -0.00030
Si21 -0.00006 0.00131 -0.00068
Si22 0.00298 -0.00010 0.00001
Si23 -0.00029 -0.00063 -0.00347
Si24 -0.00019 0.00093 -0.00493
Ni1 0.00020 -0.00210 -0.00010
Ni2 0.00027 0.00171 -0.00084
Ni3 -0.00032 -0.00046 -0.00030
Ni4 0.00024 -0.00044 0.00002
Ni5 -0.00012 -0.00111 -0.00068
Ni6 0.00000 0.00112 -0.00013
Ni7 0.00375 -0.00125 0.00251
Ni8 -0.00055 0.00183 -0.00165
Ni9 -0.00040 -0.00065 0.00031
Ni10 0.00017 0.00068 0.00056
Ni11 0.00052 0.00026 0.00103
Ni12 -0.01607 0.00140 0.00239
Ni13 -0.00017 -0.00124 0.00022
Ni14 0.00046 -0.00104 -0.00107
Ni15 -0.00018 0.00053 -0.00114
Ni16 0.00039 -0.00042 -0.00108
Ni17 -0.00005 -0.00052 -0.00181
Ni18 0.00020 0.00103 -0.00049
Ni19 0.00166 -0.00063 0.00147
Ni20 -0.00043 0.00056 -0.00180
Ni21 -0.00170 -0.00045 0.00083
Ni22 -0.00107 0.00185 0.00015
Ni23 -0.00037 -0.00082 -0.00230
Ni24 -0.00025 0.00129 0.00165
In1 0.00006 0.00056 0.00001
In2 -0.00015 -0.00093 0.00129
In3 0.00041 -0.00051 0.00574
In4 -0.00013 -0.00162 -0.00077
In5 0.00112 -0.00103 -0.00652
In6 -0.01949 0.00252 0.00254
In7 0.05639 0.00015 0.00208
In8 -0.00078 0.00196 -0.00388
In9 -0.00003 -0.00040 0.00154
In10 -0.00004 -0.00014 0.00149
In11 0.00030 0.00097 -0.00062
In12 -0.00472 -0.00754 0.00326
In13 0.00009 0.00364 -0.01221
In14 -0.00002 -0.00221 0.00225
In15 -0.00042 0.00082 0.00144
In16 -0.00001 0.00159 0.00344

In7 moved by -0.00002 0.01500 -0.00033
Si1 0.00017 0.00371 0.00395
Si2 -0.00016 -0.00241 -0.00272
Si3 -0.00016 0.00113 -0.00117
Si4 0.00016 -0.00066 0.00182
Si5 -0.00011 0.00085 0.00289
Si6 0.00025 -0.00002 -0.00082
Si7 -0.00021 0.00305 0.00009
Si8 -0.00032 -0.00409 -0.00490
Si9 0.00023 0.00080 -0.00246
Si10 -0.00009 0.00369 0.00034
Si11 0.00055 0.01066 0.01652
Si12 -0.00041 0.00059 -0.00391
Si13 0.00012 0.00148 0.00142
Si14 0.00009 0.00448 0.00683
Si15 -0.00027 -0.00023 0.00326
Si16 0.00008 -0.00078 0.00175
Si17 -0.00022 -0.00046 0.00090
Si18 0.00016 0.00001 0.00106
Si19 -0.00157 -0.00350 -0.00452
Si20 0.00000 -0.00242 -0.00062
Si21 0.00002 0.00137 -0.00049
Si22 0.00298 -0.00011 0.00000
Si23 -0.00029 -0.00063 -0.00347
Si24 -0.00029 0.00097 -0.00493
Ni1 0.00019 -0.00215 -0.00011
Ni2 0.00023 0.00179 -0.00171
Ni3 -0.00031 -0.00047 -0.00027
Ni4 0.00025 -0.00040 -0.00001
Ni5 -0.00022 -0.00122 -0.00079
Ni6 0.00000 0.00109 -0.00024
Ni7 0.00050 0.00056 0.00959
Ni8 -0.00054 0.00184 -0.00167
Ni9 -0.00001 -0.00042 0.00054
Ni10 -0.00033 0.00073 -0.00046
Ni11 0.00052 0.00030 0.00105
Ni12 -0.00005 0.00040 -0.00386
Ni13 -0.00016 -0.00117 0.00021
Ni14 0.00045 -0.00102 -0.00113
Ni15 -0.00012 0.00050 -0.00090
Ni16 0.00036 -0.00044 -0.00098
Ni17 -0.00003 -0.00052 -0.00176
Ni18 0.00017 0.00102 -0.00053
Ni19 0.00167 -0.00063 0.00148
Ni20 -0.00042 0.00060 -0.00170
Ni21 -0.00170 -0.00046 0.00086
Ni22 -0.00109 0.00185 0.00017
Ni23 -0.00019 -0.00080 -0.00231
Ni24 -0.00024 0.00129 0.00164
In1 0.00000 0.00044 0.00005
In2 -0.00012 -0.00092 0.00127
In3 0.00041 -0.00052 0.00574
In4 -0.00013 -0.00164 -0.00080
In5 0.00112 -0.00096 -0.00648
In6 0.00015 0.03966 0.00640
In7 -0.00032 -0.04918 -0.00858
In8 -0.00078 0.00195 -0.00385
In9 -0.00006 -0.00042 0.00150
In10 -0.00001 -0.00010 0.00149
In11 0.00029 0.00095 -0.00063
In12 0.00015 -0.01271 0.00224
In13 -0.00002 0.00341 -0.01306
In14 -0.00003 -0.00223 0.00225
In15 -0.00043 0.00085 0.00145
In16 0.00012 0.00162 0.00306

In7 moved by 0.00002 -0.01500 0.00033
Si1 0.00016 0.00385 0.00388
Si2 -0.00012 -0.00200 -0.00235
Si3 -0.00018 0.00083 -0.00171
Si4 0.00016 -0.00071 0.00184
Si5 -0.00013 0.00090 0.00284
Si6 0.00024 0.00029 -0.00133
Si7 -0.00023 0.00293 0.00015
Si8 -0.00032 -0.00427 -0.00496
Si9 0.00020 0.00085 -0.00253
Si10 0.00004 -0.00565 0.00616
Si11 0.00003 -0.01334 -0.00943
Si12 -0.00039 0.00070 -0.00378
Si13 0.00014 0.00152 0.00178
Si14 0.00009 0.00444 0.00690
Si15 -0.00023 -0.00020 0.00327
Si16 0.00008 -0.00079 0.00172
Si17 -0.00023 -0.00046 0.00075
Si18 0.00016 -0.00006 0.00103
Si19 -0.00159 -0.00347 -0.00453
Si20 0.00004 -0.00232 0.00003
Si21 0.00000 0.00123 -0.00085
Si22 0.00299 -0.00009 0.00004
Si23 -0.00029 -0.00064 -0.00344
Si24 -0.00029 0.00089 -0.00492
Ni1 0.00022 -0.00205 -0.00007
Ni2 0.00025 0.00164 0.00003
Ni3 -0.00031 -0.00045 -0.00034
Ni4 0.00024 -0.00047 0.00004
Ni5 -0.00020 -0.00102 -0.00061
Ni6 -0.00002 0.00115 0.00002
Ni7 0.00022 -0.00311 -0.00446
Ni8 -0.00053 0.00182 -0.00163
Ni9 -0.00002 -0.00090 0.00004
Ni10 -0.00029 0.00063 0.00159
Ni11 0.00051 0.00024 0.00099
Ni12 0.00016 0.00304 0.00697
Ni13 -0.00017 -0.00129 0.00021
Ni14 0.00045 -0.00103 -0.00102
Ni15 -0.00013 0.00054 -0.00137
Ni16 0.00034 -0.00038 -0.00117
Ni17 -0.00005 -0.00052 -0.00188
Ni18 0.00019 0.00104 -0.00044
Ni19 0.00165 -0.00063 0.00145
Ni20 -0.00042 0.00053 -0.00192
Ni21 -0.00168 -0.00045 0.00080
Ni22 -0.00109 0.00183 0.00015
Ni23 -0.00021 -0.00086 -0.00231
Ni24 -0.00024 0.00128 0.00165
In1 0.00000 0.00068 0.00001
In2 -0.00012 -0.00096 0.00127
In3 0.00041 -0.00051 0.00574
In4 -0.00011 -0.00163 -0.00078
In5 0.00111 -0.00110 -0.00654
In6 -0.00003 -0.03423 -0.00251
In7 0.00022 0.04869 0.01595
In8 -0.00077 0.00198 -0.00392
In9 -0.00006 -0.00040 0.00158
In10 0.00000 -0.00016 0.00147
In11 0.00030 0.00100 -0.00059
In12 0.00020 -0.00240 0.00485
In13 0.00000 0.00385 -0.01134
In14 -0.00003 -0.00221 0.00227
In15 -0.00043 0.00082 0.00143
In16 0.00014 0.00157 0.00387

In7 moved by -0.00049 -0.00092 0.01496
Si1 0.00018 0.00382 0.00415
Si2 -0.00015 -0.00122 -0.00200
Si3 -0.00015 0.00071 -0.00118
Si4 0.00017 -0.00068 0.00200
Si5 -0.00012 0.00089 0.00271
Si6 0.00022 0.00002 -0.00143
Si7 -0.00018 0.00305 0.00338
Si8 -0.00031 -0.00419 -0.00503
Si9 0.00021 0.00087 -0.00258
Si10 0.00000 -0.00354 0.01315
Si11 -0.00042 0.00969 0.01016
Si12 -0.00040 0.00059 -0.00385
Si13 0.00013 0.00131 0.00152
Si14 0.00007 0.00448 0.00685
Si15 -0.00026 -0.00024 0.00324
Si16 0.00008 -0.00067 0.00175
Si17 -0.00022 -0.00054 0.00084
Si18 0.00016 -0.00004 0.00103
Si19 -0.00158 -0.00348 -0.00452
Si20 0.00003 -0.00214 -0.00004
Si21 -0.00001 0.00117 -0.00065
Si22 0.00299 -0.00011 -0.00001
Si23 -0.00029 -0.00063 -0.00346
Si24 -0.00028 0.00080 -0.00521
Ni1 0.00020 -0.00210 -0.00026
Ni2 0.00024 0.00164 -0.00077
Ni3 -0.00030 -0.00054 -0.00026
Ni4 0.00024 -0.00039 -0.00006
Ni5 -0.00020 -0.00134 -0.00059
Ni6 0.00000 0.00109 -0.00022
Ni7 0.00102 0.00621 0.02774
Ni8 -0.00054 0.00185 -0.00158
Ni9 -0.00004 -0.00064 -0.00001
Ni10 -0.00029 0.00024 -0.00008
Ni11 0.00051 0.00028 0.00097
Ni12 -0.00052 -0.00705 0.02029
Ni13 -0.00017 -0.00121 0.00024
Ni14 0.00046 -0.00103 -0.00107
Ni15 -0.00012 0.00051 -0.00124
Ni16 0.00035 -0.00042 -0.00106
Ni17 -0.00004 -0.00052 -0.00180
Ni18 0.00018 0.00107 -0.00051
Ni19 0.00166 -0.00063 0.00150
Ni20 -0.00042 0.00041 -0.00194
Ni21 -0.00169 -0.00048 0.00082
Ni22 -0.00109 0.00188 0.00017
Ni23 -0.00020 -0.00087 -0.00181
Ni24 -0.00024 0.00129 0.00166
In1 0.00002 0.00062 0.00002
In2 -0.00014 -0.00095 0.00136
In3 0.00040 -0.00051 0.00571
In4 -0.00012 -0.00164 -0.00080
In5 0.00112 -0.00100 -0.00641
In6 -0.00091 0.00780 0.00197
In7 0.00146 -0.01126 -0.07251
In8 -0.00079 0.00197 -0.00382
In9 -0.00006 -0.00038 0.00161
In10 -0.00002 -0.00016 0.00149
In11 0.00030 0.00098 -0.00061
In12 0.00021 -0.00891 0.01580
In13 0.00000 0.00295 -0.01212
In14 -0.00001 -0.00223 0.00226
In15 -0.00043 0.00083 0.00143
In16 0.00012 0.00275 0.00366

In7 moved by 0.00049 0.00092 -0.01496
Si1 0.00015 0.00373 0.00367
Si2 -0.00013 -0.00317 -0.00308
Si3 -0.00018 0.00126 -0.00169
Si4 0.00016 -0.00070 0.00166
Si5 -0.00012 0.00086 0.00303
Si6 0.00027 0.00024 -0.00072
Si7 -0.00025 0.00294 -0.00304
Si8 -0.00032 -0.00417 -0.00484
Si9 0.00022 0.00078 -0.00241
Si10 -0.00005 0.00141 -0.00654
Si11 0.00094 -0.01224 -0.00325
Si12 -0.00040 0.00071 -0.00384
Si13 0.00013 0.00169 0.00168
Si14 0.00011 0.00444 0.00688
Si15 -0.00024 -0.00019 0.00329
Si16 0.00007 -0.00090 0.00171
Si17 -0.00023 -0.00038 0.00081
Si18 0.00016 0.00000 0.00106
Si19 -0.00158 -0.00350 -0.00452
Si20 0.00001 -0.00260 -0.00057
Si21 0.00003 0.00144 -0.00070
Si22 0.00298 -0.00009 0.00005
Si23 -0.00029 -0.00064 -0.00346
Si24 -0.00031 0.00107 -0.00465
Ni1 0.00022 -0.00209 0.00008
Ni2 0.00024 0.00178 -0.00092
Ni3 -0.00032 -0.00037 -0.00035
Ni4 0.00025 -0.00048 0.00010
Ni5 -0.00022 -0.00090 -0.00080
Ni6 -0.00002 0.00115 -0.00001
Ni7 -0.00025 -0.00813 -0.02045
Ni8 -0.00053 0.00181 -0.00171
Ni9 0.00001 -0.00065 0.00062
Ni10 -0.00033 0.00110 0.00124
Ni11 0.00051 0.00026 0.00106
Ni12 0.00054 0.00987 -0.01633
Ni13 -0.00016 -0.00126 0.00017
Ni14 0.00043 -0.00102 -0.00109
Ni15 -0.00013 0.00054 -0.00103
Ni16 0.00035 -0.00041 -0.00110
Ni17 -0.00003 -0.00052 -0.00184
Ni18 0.00018 0.00100 -0.00044
Ni19 0.00166 -0.00063 0.00144
Ni20 -0.00042 0.00074 -0.00167
Ni21 -0.00169 -0.00043 0.00083
Ni22 -0.00109 0.00181 0.00015
Ni23 -0.00021 -0.00078 -0.00276
Ni24 -0.00024 0.00128 0.00164
In1 -0.00002 0.00050 0.00003
In2 -0.00011 -0.00092 0.00117
In3 0.00042 -0.00051 0.00576
In4 -0.00012 -0.00163 -0.00078
In5 0.00111 -0.00106 -0.00662
In6 0.00110 -0.00218 0.00306
In7 -0.00150 0.01053 0.07650
In8 -0.00076 0.00195 -0.00394
In9 -0.00007 -0.00043 0.00148
In10 0.00000 -0.00010 0.00147
In11 0.00030 0.00097 -0.00062
In12 0.00014 -0.00614 -0.00957
In13 -0.00002 0.00427 -0.01224
In14 -0.00006 -0.00221 0.00226
In15 -0.00043 0.00083 0.00145
In16 0.00014 0.00047 0.00321

In8 moved by 0.01500 0.00001 -0.00028
Si1 0.00014 0.00376 0.00390
Si2 -0.00013 -0.00221 -0.00252
Si3 -0.00017 0.00098 -0.00142
Si4 0.00014 -0.00067 0.00180
Si5 -0.00012 0.00086 0.00286
Si6 0.00027 0.00013 -0.00107
Si7 -0.00022 0.00302 0.00012
Si8 -0.00009 -0.00418 -0.00493
Si9 0.00033 0.00080 -0.00254
Si10 -0.00003 -0.00101 0.00322
Si11 0.00026 -0.00141 0.00340
Si12 0.00063 0.00066 -0.00367
Si13 0.00014 0.00149 0.00160
Si14 0.00011 0.00444 0.00687
Si15 -0.00026 -0.00019 0.00331
Si16 0.00007 -0.00078 0.00173
Si17 -0.00021 -0.00044 0.00083
Si18 0.00022 -0.00001 0.00104
Si19 -0.00155 -0.00334 -0.00446
Si20 0.00002 -0.00236 -0.00030
Si21 0.00002 0.00129 -0.00068
Si22 0.00292 -0.00031 0.00015
Si23 -0.00035 -0.00048 -0.00345
Si24 -0.00030 0.00094 -0.00494
Ni1 0.00024 -0.00210 -0.00006
Ni2 0.00024 0.00171 -0.00086
Ni3 -0.00015 -0.00047 -0.00027
Ni4 0.00074 -0.00042 0.00004
Ni5 -0.00019 -0.00112 -0.00071
Ni6 0.00000 0.00111 -0.00011
Ni7 0.00037 -0.00124 0.00261
Ni8 -0.00069 0.00186 -0.00170
Ni9 -0.00002 -0.00066 0.00028
Ni10 -0.00032 0.00068 0.00056
Ni11 -0.00024 0.00024 0.00098
Ni12 0.00006 0.00163 0.00154
Ni13 -0.00016 -0.00123 0.00019
Ni14 0.00046 -0.00101 -0.00112
Ni15 -0.00012 0.00051 -0.00112
Ni16 0.00035 -0.00041 -0.00109
Ni17 -0.00007 -0.00055 -0.00186
Ni18 0.00018 0.00103 -0.00050
Ni19 0.00171 -0.00068 0.00139
Ni20 -0.00043 0.00057 -0.00179
Ni21 -0.00164 -0.00049 0.00060
Ni22 -0.00113 0.00189 0.00018
Ni23 -0.00020 -0.00082 -0.00230
Ni24 -0.00037 0.00133 0.00171
In1 0.00004 0.00058 0.00003
In2 -0.00017 -0.00094 0.00127
In3 -0.00008 -0.00057 0.00575
In4 0.01286 -0.00207 -0.00127
In5 0.02277 -0.00182 -0.00743
In6 0.00007 0.00276 0.00239
In7 -0.00004 -0.00009 0.00356
In8 -0.03554 0.00305 -0.00240
In9 -0.00007 -0.00041 0.00157
In10 -0.00001 -0.00014 0.00150
In11 -0.00051 0.00116 -0.00057
In12 0.00017 -0.00759 0.00340
In13 -0.00002 0.00362 -0.01222
In14 0.00025 -0.00223 0.00211
In15 -0.00030 0.00078 0.00143
In16 0.00014 0.00159 0.00345

In8 moved by -0.01500 -0.00001 0.00028
Si1 0.00018 0.00380 0.00393
Si2 -0.00015 -0.00220 -0.00254
Si3 -0.00017 0.00098 -0.00145
Si4 0.00018 -0.00070 0.00187
Si5 -0.00013 0.00089 0.00287
Si6 0.00022 0.00014 -0.00108
Si7 -0.00021 0.00299 0.00012
Si8 -0.00054 -0.00418 -0.00492
Si9 0.00010 0.00084 -0.00244
Si10 -0.00002 -0.00098 0.00321
Si11 0.00032 -0.00142 0.00341
Si12 -0.00143 0.00064 -0.00381
Si13 0.00013 0.00151 0.00159
Si14 0.00007 0.00447 0.00686
Si15 -0.00024 -0.00024 0.00322
Si16 0.00009 -0.00079 0.00173
Si17 -0.00024 -0.00048 0.00084
Si18 0.00010 -0.00003 0.00105
Si19 -0.00161 -0.00363 -0.00458
Si20 0.00002 -0.00237 -0.00031
Si21 0.00000 0.00130 -0.00068
Si22 0.00305 0.00010 -0.00011
Si23 -0.00023 -0.00078 -0.00345
Si24 -0.00029 0.00091 -0.00492
Ni1 0.00017 -0.00210 -0.00011
Ni2 0.00024 0.00171 -0.00083
Ni3 -0.00047 -0.00044 -0.00034
Ni4 -0.00025 -0.00045 0.00000
Ni5 -0.00022 -0.00112 -0.00068
Ni6 -0.00001 0.00113 -0.00011
Ni7 0.00035 -0.00124 0.00261
Ni8 -0.00038 0.00183 -0.00171
Ni9 -0.00002 -0.00064 0.00030
Ni10 -0.00030 0.00066 0.00057
Ni11 0.00127 0.00030 0.00106
Ni12 0.00006 0.00163 0.00151
Ni13 -0.00017 -0.00124 0.00022
Ni14 0.00043 -0.00105 -0.00103
Ni15 -0.00013 0.00053 -0.00114
Ni16 0.00035 -0.00041 -0.00106
Ni17 0.00000 -0.00049 -0.00179
Ni18 0.00017 0.00104 -0.00046
Ni19 0.00161 -0.00058 0.00155
Ni20 -0.00041 0.00058 -0.00181
Ni21 -0.00174 -0.00042 0.00106
Ni22 -0.00104 0.00180 0.00014
Ni23 -0.00020 -0.00083 -0.00229
Ni24 -0.00011 0.00125 0.00157
In1 -0.00004 0.00054 0.00003
In2 -0.00007 -0.00093 0.00127
In3 0.00089 -0.00048 0.00569
In4 -0.01310 -0.00075 0.00037
In5 -0.02056 -0.00105 -0.00623
In6 0.00006 0.00275 0.00238
In7 -0.00005 -0.00009 0.00359
In8 0.03400 0.00119 -0.00547
In9 -0.00005 -0.00041 0.00151
In10 -0.00001 -0.00012 0.00146
In11 0.00111 0.00079 -0.00073
In12 0.00017 -0.00760 0.00337
In13 -0.00001 0.00362 -0.01222
In14 -0.00030 -0.00220 0.00243
In15 -0.00055 0.00090 0.00145
In16 0.00012 0.00161 0.00344

In8 moved by -0.00002 0.01500 -0.00033
Si1 0.00017 0.00365 0.00361
Si2 -0.00013 -0.00217 -0.00246
Si3 -0.00017 0.00096 -0.00140
Si4 0.00015 -0.00074 0.00192
Si5 -0.00011 0.00083 0.00249
Si6 0.00025 0.00010 -0.00102
Si7 -0.00022 0.00303 0.00013
Si8 -0.00033 -0.00357 -0.00551
Si9 0.00020 0.00102 -0.00105
Si10 -0.00001 -0.00098 0.00323
Si11 0.00028 -0.00141 0.00340
Si12 -0.00065 0.00392 -0.01548
Si13 0.00013 0.00148 0.00161
Si14 0.00017 0.00445 0.00671
Si15 -0.00031 -0.00023 0.00320
Si16 0.00008 -0.00079 0.00177
Si17 -0.00023 -0.00043 0.00085
Si18 0.00017 0.00006 0.00105
Si19 -0.00157 -0.00338 -0.00437
Si20 0.00001 -0.00236 -0.00032
Si21 0.00001 0.00130 -0.00068
Si22 0.00294 -0.00032 0.00007
Si23 -0.00021 -0.00080 -0.00364
Si24 -0.00029 0.00091 -0.00490
Ni1 0.00021 -0.00188 0.00040
Ni2 0.00025 0.00171 -0.00085
Ni3 -0.00032 -0.00038 -0.00010
Ni4 0.00026 -0.00047 0.00068
Ni5 -0.00023 -0.00114 -0.00071
Ni6 0.00000 0.00113 0.00003
Ni7 0.00036 -0.00126 0.00254
Ni8 -0.00059 0.00152 -0.00265
Ni9 -0.00002 -0.00063 0.00027
Ni10 -0.00031 0.00068 0.00049
Ni11 0.00050 0.00056 -0.00031
Ni12 0.00007 0.00161 0.00150
Ni13 -0.00017 -0.00123 0.00016
Ni14 0.00039 -0.00106 -0.00100
Ni15 -0.00013 0.00051 -0.00112
Ni16 0.00036 -0.00040 -0.00107
Ni17 -0.00003 -0.00059 -0.00179
Ni18 0.00016 0.00105 -0.00049
Ni19 0.00192 -0.00083 0.00139
Ni20 -0.00041 0.00059 -0.00182
Ni21 -0.00174 -0.00030 0.00086
Ni22 -0.00134 0.00173 0.00042
Ni23 -0.00020 -0.00084 -0.00229
Ni24 -0.00023 0.00190 0.00156
In1 0.00000 0.00067 0.00012
In2 -0.00014 -0.00095 0.00114
In3 0.00046 -0.00011 0.00532
In4 -0.00044 0.01258 0.01407
In5 0.00087 0.04305 0.00350
In6 0.00006 0.00275 0.00239
In7 -0.00004 -0.00010 0.00358
In8 -0.00003 -0.06016 -0.01490
In9 -0.00006 -0.00037 0.00159
In10 -0.00001 -0.00014 0.00148
In11 0.00040 0.00026 -0.00217
In12 0.00018 -0.00759 0.00341
In13 -0.00002 0.00362 -0.01222
In14 -0.00003 -0.00247 0.00237
In15 -0.00045 0.00087 0.00158
In16 0.00012 0.00161 0.00344

In8 moved by 0.00002 -0.01500 0.00033
Si1 0.00016 0.00391 0.00421
Si2 -0.00015 -0.00224 -0.00260
Si3 -0.00016 0.00099 -0.00147
Si4 0.00017 -0.00064 0.00173
Si5 -0.00013 0.00093 0.00323
Si6 0.00023 0.00017 -0.00113
Si7 -0.00022 0.00298 0.00012
Si8 -0.00031 -0.00479 -0.00437
Si9 0.00022 0.00062 -0.00396
Si10 -0.00004 -0.00102 0.00320
Si11 0.00030 -0.00142 0.00341
Si12 -0.00016 -0.00277 0.00754
Si13 0.00013 0.00152 0.00158
Si14 0.00002 0.00446 0.00702
Si15 -0.00019 -0.00020 0.00333
Si16 0.00007 -0.00078 0.00169
Si17 -0.00022 -0.00049 0.00082
Si18 0.00015 -0.00010 0.00104
Si19 -0.00159 -0.00359 -0.00467
Si20 0.00003 -0.00238 -0.00029
Si21 0.00001 0.00130 -0.00068
Si22 0.00302 0.00011 -0.00003
Si23 -0.00036 -0.00048 -0.00327
Si24 -0.00030 0.00094 -0.00496
Ni1 0.00020 -0.00232 -0.00057
Ni2 0.00023 0.00171 -0.00084
Ni3 -0.00030 -0.00053 -0.00051
Ni4 0.00022 -0.00039 -0.00064
Ni5 -0.00018 -0.00110 -0.00068
Ni6 -0.00002 0.00111 -0.00025
Ni7 0.00036 -0.00122 0.00268
Ni8 -0.00048 0.00213 -0.00064
Ni9 -0.00001 -0.00068 0.00032
Ni10 -0.00031 0.00067 0.00063
Ni11 0.00052 0.00000 0.00231
Ni12 0.00004 0.00164 0.00155
Ni13 -0.00016 -0.00125 0.00026
Ni14 0.00051 -0.00100 -0.00115
Ni15 -0.00012 0.00053 -0.00114
Ni16 0.00034 -0.00041 -0.00107
Ni17 -0.00004 -0.00045 -0.00185
Ni18 0.00019 0.00102 -0.00047
Ni19 0.00140 -0.00043 0.00154
Ni20 -0.00043 0.00056 -0.00178
Ni21 -0.00165 -0.00060 0.00079
Ni22 -0.00083 0.00195 -0.00010
Ni23 -0.00020 -0.00081 -0.00230
Ni24 -0.00025 0.00068 0.00173
In1 -0.00001 0.00045 -0.00006
In2 -0.00011 -0.00092 0.00140
In3 0.00035 -0.00095 0.00615
In4 0.00019 -0.01588 -0.01518
In5 0.00137 -0.04559 -0.01750
In6 0.00007 0.00275 0.00238
In7 -0.00005 -0.00008 0.00357
In8 -0.00153 0.06470 0.00786
In9 -0.00006 -0.00045 0.00150
In10 -0.00001 -0.00012 0.00148
In11 0.00021 0.00173 0.00101
In12 0.00017 -0.00760 0.00336
In13 -0.00001 0.00363 -0.01223
In14 -0.00003 -0.00194 0.00216
In15 -0.00041 0.00081 0.00129
In16 0.00014 0.00159 0.00345

In8 moved by -0.00049 -0.00092 0.01496
Si1 0.00016 0.00378 0.00377
Si2 -0.00014 -0.00226 -0.00266
Si3 -0.00016 0.00099 -0.00142
Si4 0.00015 -0.00063 0.00189
Si5 -0.00010 0.00093 0.00324
Si6 0.00025 0.00023 -0.00107
Si7 -0.00022 0.00305 0.00010
Si8 -0.00031 -0.00520 -0.00428
Si9 0.00028 0.00049 0.00189
Si10 -0.00003 -0.00103 0.00318
Si11 0.00030 -0.00143 0.00335
Si12 0.00022 -0.01286 0.02398
Si13 0.00012 0.00148 0.00154
Si14 -0.00011 0.00444 0.00706
Si15 -0.00009 -0.00021 0.00341
Si16 0.00007 -0.00075 0.00168
Si17 -0.00022 -0.00049 0.00072
Si18 0.00015 -0.00003 0.00111
Si19 -0.00182 -0.00352 -0.00466
Si20 0.00002 -0.00237 -0.00031
Si21 0.00001 0.00130 -0.00068
Si22 0.00308 -0.00015 -0.00012
Si23 -0.00012 -0.00046 -0.00411
Si24 -0.00031 0.00093 -0.00497
Ni1 0.00022 -0.00240 -0.00057
Ni2 0.00023 0.00173 -0.00078
Ni3 -0.00032 0.00009 -0.00001
Ni4 0.00023 -0.00021 0.00048
Ni5 -0.00021 -0.00113 -0.00059
Ni6 -0.00002 0.00089 -0.00002
Ni7 0.00036 -0.00124 0.00266
Ni8 -0.00053 0.00261 0.00101
Ni9 -0.00001 -0.00067 0.00035
Ni10 -0.00031 0.00070 0.00060
Ni11 0.00055 0.00282 0.00416
Ni12 0.00005 0.00165 0.00156
Ni13 -0.00017 -0.00125 0.00033
Ni14 0.00056 -0.00101 -0.00139
Ni15 -0.00011 0.00056 -0.00111
Ni16 0.00034 -0.00044 -0.00104
Ni17 -0.00008 -0.00040 -0.00184
Ni18 0.00018 0.00104 -0.00039
Ni19 0.00173 -0.00013 0.00096
Ni20 -0.00044 0.00058 -0.00177
Ni21 -0.00167 -0.00057 0.00100
Ni22 -0.00119 0.00201 0.00050
Ni23 -0.00020 -0.00082 -0.00229
Ni24 -0.00018 0.00061 0.00122
In1 -0.00001 0.00052 -0.00006
In2 -0.00012 -0.00089 0.00143
In3 0.00057 -0.00112 0.00708
In4 -0.00115 0.01513 0.01320
In5 -0.00037 0.00832 -0.00721
In6 0.00007 0.00273 0.00242
In7 -0.00005 -0.00005 0.00364
In8 0.00062 -0.00760 -0.07024
In9 -0.00012 -0.00044 0.00161
In10 0.00000 -0.00014 0.00143
In11 0.00071 -0.00386 0.01305
In12 0.00016 -0.00760 0.00335
In13 -0.00001 0.00358 -0.01224
In14 -0.00010 -0.00188 0.00268
In15 -0.00053 0.00042 0.00071
In16 0.00014 0.00164 0.00345

In8 moved by 0.00049 0.00092 -0.01496
Si1 0.00017 0.00379 0.00407
Si2 -0.00014 -0.00215 -0.00240
Si3 -0.00018 0.00097 -0.00145
Si4 0.00017 -0.00075 0.00177
Si5 -0.00014 0.00082 0.00250
Si6 0.00023 0.00004 -0.00107
Si7 -0.00021 0.00296 0.00014
Si8 -0.00032 -0.00319 -0.00560
Si9 0.00015 0.00117 -0.00696
Si10 -0.00002 -0.00097 0.00326
Si11 0.00028 -0.00140 0.00346
Si12 -0.00109 0.01505 -0.03362
Si13 0.00015 0.00152 0.00165
Si14 0.00029 0.00447 0.00667
Si15 -0.00041 -0.00022 0.00311
Si16 0.00009 -0.00081 0.00178
Si17 -0.00023 -0.00043 0.00094
Si18 0.00017 -0.00002 0.00098
Si19 -0.00134 -0.00345 -0.00438
Si20 0.00002 -0.00237 -0.00030
Si21 0.00001 0.00129 -0.00068
Si22 0.00288 -0.00005 0.00016
Si23 -0.00046 -0.00080 -0.00277
Si24 -0.00028 0.00093 -0.00489
Ni1 0.00019 -0.00179 0.00039
Ni2 0.00025 0.00169 -0.00091
Ni3 -0.00030 -0.00100 -0.00061
Ni4 0.00026 -0.00066 -0.00046
Ni5 -0.00020 -0.00111 -0.00080
Ni6 0.00000 0.00136 -0.00020
Ni7 0.00036 -0.00124 0.00257
Ni8 -0.00054 0.00105 -0.00441
Ni9 -0.00002 -0.00063 0.00023
Ni10 -0.00032 0.00065 0.00053
Ni11 0.00046 -0.00248 -0.00246
Ni12 0.00006 0.00160 0.00148
Ni13 -0.00016 -0.00122 0.00009
Ni14 0.00033 -0.00105 -0.00077
Ni15 -0.00014 0.00048 -0.00116
Ni16 0.00036 -0.00037 -0.00111
Ni17 0.00000 -0.00064 -0.00181
Ni18 0.00018 0.00103 -0.00057
Ni19 0.00159 -0.00114 0.00197
Ni20 -0.00040 0.00057 -0.00184
Ni21 -0.00172 -0.00034 0.00066
Ni22 -0.00098 0.00168 -0.00017
Ni23 -0.00021 -0.00082 -0.00230
Ni24 -0.00029 0.00197 0.00206
In1 0.00001 0.00060 0.00011
In2 -0.00013 -0.00098 0.00111
In3 0.00025 0.00009 0.00435
In4 0.00082 -0.01796 -0.01464
In5 0.00265 -0.01024 -0.00554
In6 0.00007 0.00277 0.00234
In7 -0.00005 -0.00013 0.00351
In8 -0.00211 0.01049 0.06386
In9 0.00000 -0.00037 0.00147
In10 -0.00001 -0.00012 0.00153
In11 -0.00008 0.00557 -0.01358
In12 0.00018 -0.00759 0.00342
In13 -0.00002 0.00366 -0.01221
In14 0.00004 -0.00256 0.00188
In15 -0.00032 0.00124 0.00216
In16 0.00013 0.00156 0.00344

In9 moved by 0.01500 0.00001 -0.00028
Si1 0.00017 0.00379 0.00392
Si2 -0.00015 -0.00222 -0.00252
Si3 -0.00016 0.00099 -0.00145
Si4 0.00015 -0.00070 0.00184
Si5 -0.00012 0.00086 0.00284
Si6 0.00023 0.00013 -0.00105
Si7 -0.00020 0.00302 0.00011
Si8 -0.00033 -0.00417 -0.00491
Si9 0.00023 0.00083 -0.00251
Si10 -0.00003 -0.00100 0.00321
Si11 0.00029 -0.00142 0.00340
Si12 -0.00042 0.00060 -0.00381
Si13 0.00031 0.00148 0.00158
Si14 0.00104 0.00456 0.00706
Si15 0.00174 -0.00042 0.00332
Si16 0.00088 -0.00081 0.00179
Si17 -0.00332 -0.00035 0.00067
Si18 0.01868 -0.00009 0.00013
Si19 -0.00143 -0.00364 -0.00448
Si20 -0.00006 -0.00237 -0.00039
Si21 -0.00003 0.00131 -0.00073
Si22 0.00289 0.00010 0.00044
Si23 -0.00026 -0.00065 -0.00347
Si24 -0.00023 0.00093 -0.00493
Ni1 0.00020 -0.00212 -0.00012
Ni2 0.00024 0.00173 -0.00084
Ni3 -0.00031 -0.00049 -0.00031
Ni4 0.00025 -0.00040 0.00004
Ni5 -0.00021 -0.00111 -0.00070
Ni6 0.00000 0.00115 -0.00012
Ni7 0.00034 -0.00125 0.00261
Ni8 -0.00055 0.00185 -0.00170
Ni9 -0.00001 -0.00066 0.00030
Ni10 -0.00030 0.00068 0.00058
Ni11 0.00051 0.00030 0.00103
Ni12 0.00007 0.00164 0.00154
Ni13 0.00004 -0.00124 0.00026
Ni14 -0.00582 -0.00096 -0.00073
Ni15 0.00001 0.00054 -0.00113
Ni16 0.00102 -0.00043 -0.00106
Ni17 0.01986 -0.00030 -0.00312
Ni18 0.00053 0.00104 -0.00069
Ni19 0.00174 -0.00063 0.00163
Ni20 -0.00034 0.00057 -0.00167
Ni21 -0.00147 -0.00067 0.00058
Ni22 -0.00183 0.00195 -0.00008
Ni23 -0.00014 -0.00084 -0.00227
Ni24 -0.00019 0.00128 0.00163
In1 0.00001 0.00053 0.00002
In2 -0.00013 -0.00091 0.00126
In3 0.00044 -0.00058 0.00561
In4 -0.00011 -0.00172 -0.00071
In5 0.00110 -0.00100 -0.00658
In6 0.00011 0.00274 0.00238
In7 -0.00008 -0.00009 0.00357
In8 -0.00079 0.00196 -0.00394
In9 -0.06127 -0.00092 0.00377
In10 0.02715 0.00037 0.00119
In11 0.00027 0.00100 -0.00057
In12 0.00015 -0.00760 0.00337
In13 -0.00016 0.00360 -0.01223
In14 -0.00002 -0.00224 0.00220
In15 -0.00043 0.00086 0.00143
In16 0.00025 0.00161 0.00348

In9 moved by -0.01500 -0.00001 0.00028
Si1 0.00016 0.00377 0.00391
Si2 -0.00013 -0.00220 -0.00254
Si3 -0.00017 0.00097 -0.00142
Si4 0.00017 -0.00068 0.00182
Si5 -0.00013 0.00089 0.00289
Si6 0.00025 0.00014 -0.00109
Si7 -0.00023 0.00299 0.00013
Si8 -0.00031 -0.00419 -0.00495
Si9 0.00020 0.00083 -0.00248
Si10 -0.00003 -0.00099 0.00323
Si11 0.00029 -0.00141 0.00341
Si12 -0.00039 0.00070 -0.00388
Si13 -0.00005 0.00152 0.00157
Si14 -0.00087 0.00435 0.00668
Si15 -0.00223 0.00004 0.00334
Si16 -0.00073 -0.00074 0.00170
Si17 0.00287 -0.00047 0.00066
Si18 -0.01836 -0.00054 0.00113
Si19 -0.00174 -0.00333 -0.00456
Si20 0.00010 -0.00237 -0.00024
Si21 0.00005 0.00129 -0.00063
Si22 0.00307 -0.00031 -0.00040
Si23 -0.00032 -0.00061 -0.00344
Si24 -0.00036 0.00093 -0.00494
Ni1 0.00021 -0.00208 -0.00007
Ni2 0.00024 0.00169 -0.00085
Ni3 -0.00031 -0.00043 -0.00030
Ni4 0.00023 -0.00047 0.00000
Ni5 -0.00020 -0.00112 -0.00070
Ni6 -0.00002 0.00110 -0.00011
Ni7 0.00038 -0.00123 0.00261
Ni8 -0.00052 0.00181 -0.00160
Ni9 -0.00002 -0.00064 0.00028
Ni10 -0.00032 0.00066 0.00055
Ni11 0.00051 0.00024 0.00100
Ni12 0.00004 0.00162 0.00151
Ni13 -0.00037 -0.00124 0.00026
Ni14 0.00673 -0.00105 -0.00132
Ni15 -0.00027 0.00050 -0.00114
Ni16 -0.00032 -0.00039 -0.00106
Ni17 -0.01995 -0.00013 -0.00182
Ni18 -0.00018 0.00098 -0.00039
Ni19 0.00159 -0.00063 0.00131
Ni20 -0.00050 0.00057 -0.00193
Ni21 -0.00190 -0.00025 0.00106
Ni22 -0.00035 0.00173 0.00040
Ni23 -0.00026 -0.00080 -0.00231
Ni24 -0.00029 0.00130 0.00166
In1 -0.00001 0.00059 0.00004
In2 -0.00012 -0.00096 0.00128
In3 0.00038 -0.00046 0.00586
In4 -0.00013 -0.00154 -0.00086
In5 0.00113 -0.00106 -0.00645
In6 0.00002 0.00276 0.00239
In7 -0.00001 -0.00009 0.00357
In8 -0.00076 0.00197 -0.00382
In9 0.06116 -0.00096 0.00101
In10 -0.02716 0.00025 0.00229
In11 0.00032 0.00094 -0.00065
In12 0.00020 -0.00759 0.00341
In13 0.00013 0.00363 -0.01223
In14 -0.00004 -0.00219 0.00232
In15 -0.00042 0.00081 0.00145
In16 0.00001 0.00160 0.00342

In9 moved by -0.00002 0.01500 -0.00033
Si1 0.00015 0.00377 0.00390
Si2 -0.00013 -0.00222 -0.00255
Si3 -0.00018 0.00099 -0.00145
Si4 0.00016 -0.00066 0.00185
Si5 -0.00012 0.00083 0.00286
Si6 0.00026 0.00010 -0.00106
Si7 -0.00022 0.00303 0.00007
Si8 -0.00032 -0.00416 -0.00494
Si9 0.00022 0.00081 -0.00245
Si10 -0.00003 -0.00102 0.00319
Si11 0.00029 -0.00141 0.00337
Si12 -0.00040 0.00068 -0.00381
Si13 0.00008 0.00285 0.00031
Si14 0.00008 0.00301 0.00685
Si15 -0.00025 0.00591 0.00171
Si16 0.00012 -0.00086 0.00283
Si17 -0.00058 0.00539 -0.01825
Si18 0.00024 0.01430 0.01396
Si19 -0.00151 -0.00338 -0.00457
Si20 0.00002 -0.00274 -0.00051
Si21 0.00001 0.00117 -0.00067
Si22 0.00290 -0.00002 0.00007
Si23 -0.00037 -0.00074 -0.00364
Si24 -0.00031 0.00098 -0.00499
Ni1 0.00023 -0.00208 -0.00008
Ni2 0.00024 0.00173 -0.00084
Ni3 -0.00032 -0.00047 -0.00027
Ni4 0.00026 -0.00043 -0.00002
Ni5 -0.00021 -0.00113 -0.00071
Ni6 -0.00002 0.00112 -0.00011
Ni7 0.00037 -0.00126 0.00265
Ni8 -0.00054 0.00184 -0.00171
Ni9 -0.00002 -0.00067 0.00033
Ni10 -0.00030 0.00068 0.00058
Ni11 0.00053 0.00026 0.00093
Ni12 0.00005 0.00164 0.00156
Ni13 -0.00006 -0.00142 0.00263
Ni14 0.00066 0.00015 0.00486
Ni15 -0.00007 0.00038 -0.00048
Ni16 0.00034 -0.00041 -0.00022
Ni17 -0.00023 0.00080 -0.00840
Ni18 0.00031 0.00338 0.00183
Ni19 0.00179 -0.00081 0.00175
Ni20 -0.00044 0.00074 -0.00154
Ni21 -0.00145 -0.00008 0.00089
Ni22 -0.00119 0.00163 -0.00143
Ni23 -0.00021 -0.00072 -0.00236
Ni24 -0.00066 0.00161 0.00188
In1 0.00000 0.00057 0.00004
In2 -0.00012 -0.00093 0.00125
In3 0.00039 -0.00047 0.00569
In4 -0.00013 -0.00163 -0.00065
In5 0.00112 -0.00103 -0.00655
In6 0.00007 0.00277 0.00242
In7 -0.00005 -0.00010 0.00360
In8 -0.00078 0.00200 -0.00391
In9 -0.00010 -0.08897 -0.00577
In10 0.00024 0.05744 0.01240
In11 0.00031 0.00090 -0.00056
In12 0.00017 -0.00761 0.00347
In13 -0.00002 0.00362 -0.01229
In14 -0.00002 -0.00223 0.00213
In15 -0.00041 0.00091 0.00146
In16 0.00014 0.00165 0.00348

In9 moved by 0.00002 -0.01500 0.00033
Si1 0.00018 0.00379 0.00393
Si2 -0.00015 -0.00220 -0.00250
Si3 -0.00016 0.00097 -0.00141
Si4 0.00016 -0.00071 0.00181
Si5 -0.00013 0.00092 0.00287
Si6 0.00023 0.00016 -0.00108
Si7 -0.00021 0.00298 0.00017
Si8 -0.00031 -0.00420 -0.00492
Si9 0.00021 0.00084 -0.00255
Si10 -0.00002 -0.00098 0.00325
Si11 0.00029 -0.00143 0.00345
Si12 -0.00041 0.00062 -0.00388
Si13 0.00018 0.00017 0.00286
Si14 0.00010 0.00591 0.00687
Si15 -0.00025 -0.00638 0.00478
Si16 0.00004 -0.00070 0.00064
Si17 0.00014 -0.00615 0.02036
Si18 0.00008 -0.01440 -0.01225
Si19 -0.00165 -0.00359 -0.00447
Si20 0.00001 -0.00200 -0.00011
Si21 0.00001 0.00143 -0.00068
Si22 0.00306 -0.00018 -0.00003
Si23 -0.00021 -0.00054 -0.00327
Si24 -0.00028 0.00088 -0.00488
Ni1 0.00019 -0.00211 -0.00011
Ni2 0.00024 0.00169 -0.00085
Ni3 -0.00030 -0.00045 -0.00033
Ni4 0.00022 -0.00044 0.00005
Ni5 -0.00021 -0.00111 -0.00069
Ni6 0.00000 0.00112 -0.00011
Ni7 0.00035 -0.00122 0.00258
Ni8 -0.00053 0.00182 -0.00160
Ni9 -0.00001 -0.00063 0.00025
Ni10 -0.00032 0.00066 0.00055
Ni11 0.00049 0.00027 0.00110
Ni12 0.00007 0.00161 0.00148
Ni13 -0.00026 -0.00107 -0.00215
Ni14 0.00023 -0.00207 -0.00683
Ni15 -0.00018 0.00066 -0.00178
Ni16 0.00035 -0.00042 -0.00191
Ni17 0.00016 -0.00198 0.00440
Ni18 0.00005 -0.00139 -0.00254
Ni19 0.00153 -0.00045 0.00118
Ni20 -0.00040 0.00041 -0.00206
Ni21 -0.00194 -0.00083 0.00077
Ni22 -0.00099 0.00206 0.00177
Ni23 -0.00020 -0.00093 -0.00222
Ni24 0.00019 0.00096 0.00140
In1 0.00000 0.00055 0.00002
In2 -0.00012 -0.00094 0.00129
In3 0.00043 -0.00055 0.00578
In4 -0.00012 -0.00164 -0.00092
In5 0.00111 -0.00103 -0.00647
In6 0.00006 0.00274 0.00235
In7 -0.00004 -0.00008 0.00355
In8 -0.00078 0.00192 -0.00385
In9 -0.00004 0.08760 0.00782
In10 -0.00025 -0.05714 -0.00857
In11 0.00029 0.00104 -0.00065
In12 0.00017 -0.00759 0.00331
In13 -0.00001 0.00361 -0.01217
In14 -0.00004 -0.00221 0.00239
In15 -0.00044 0.00075 0.00141
In16 0.00012 0.00156 0.00341

In9 moved by -0.00049 -0.00092 0.01496
Si1 0.00018 0.00379 0.00399
Si2 -0.00014 -0.00225 -0.00252
Si3 -0.00017 0.00097 -0.00143
Si4 0.00016 -0.00068 0.00186
Si5 -0.00012 0.00091 0.00285
Si6 0.00024 0.00013 -0.00103
Si7 -0.00021 0.00302 0.00012
Si8 -0.00031 -0.00422 -0.00502
Si9 0.00023 0.00087 -0.00249
Si10 -0.00003 -0.00099 0.00319
Si11 0.00028 -0.00140 0.00332
Si12 -0.00043 0.00067 -0.00392
Si13 0.00013 0.00094 0.00329
Si14 0.00015 0.00440 0.01110
Si15 -0.00012 -0.00172 0.01227
Si16 0.00017 -0.00120 0.00767
Si17 0.00078 -0.02265 0.04438
Si18 -0.00085 0.01400 0.01102
Si19 -0.00181 -0.00310 -0.00469
Si20 0.00003 -0.00220 -0.00063
Si21 -0.00001 0.00136 -0.00073
Si22 0.00299 -0.00016 -0.00013
Si23 -0.00051 -0.00057 -0.00330
Si24 -0.00029 0.00116 -0.00488
Ni1 0.00020 -0.00209 -0.00014
Ni2 0.00023 0.00169 -0.00087
Ni3 -0.00031 -0.00047 -0.00025
Ni4 0.00023 -0.00046 0.00003
Ni5 -0.00020 -0.00110 -0.00072
Ni6 -0.00002 0.00113 -0.00009
Ni7 0.00036 -0.00129 0.00258
Ni8 -0.00054 0.00186 -0.00158
Ni9 -0.00001 -0.00064 0.00028
Ni10 -0.00032 0.00070 0.00059
Ni11 0.00050 0.00026 0.00101
Ni12 0.00007 0.00158 0.00159
Ni13 -0.00009 -0.00029 0.00280
Ni14 0.00190 0.00794 0.04039
Ni15 -0.00013 0.00100 -0.00093
Ni16 0.00033 -0.00040 -0.00069
Ni17 -0.00081 -0.01187 0.01986
Ni18 0.00051 0.01065 0.01737
Ni19 0.00190 -0.00041 0.00128
Ni20 -0.00042 0.00025 -0.00187
Ni21 -0.00141 -0.00077 0.00023
Ni22 -0.00130 0.00143 -0.00064
Ni23 -0.00022 -0.00099 -0.00211
Ni24 -0.00038 0.00112 0.00182
In1 0.00000 0.00057 0.00005
In2 -0.00012 -0.00095 0.00127
In3 0.00041 -0.00061 0.00579
In4 -0.00011 -0.00160 -0.00071
In5 0.00108 -0.00111 -0.00662
In6 0.00006 0.00275 0.00246
In7 -0.00004 -0.00013 0.00364
In8 -0.00074 0.00200 -0.00381
In9 0.00027 -0.00457 -0.15550
In10 -0.00144 0.00653 0.00120
In11 0.00026 0.00094 -0.00060
In12 0.00018 -0.00759 0.00340
In13 0.00001 0.00360 -0.01232
In14 0.00000 -0.00215 0.00232
In15 -0.00035 0.00082 0.00171
In16 0.00012 0.00159 0.00347

In9 moved by 0.00049 0.00092 -0.01496
Si1 0.00015 0.00377 0.00384
Si2 -0.00014 -0.00217 -0.00254
Si3 -0.00017 0.00099 -0.00143
Si4 0.00016 -0.00069 0.00180
Si5 -0.00012 0.00084 0.00288
Si6 0.00024 0.00014 -0.00111
Si7 -0.00022 0.00299 0.00012
Si8 -0.00033 -0.00414 -0.00484
Si9 0.00020 0.00079 -0.00250
Si10 -0.00003 -0.00101 0.00325
Si11 0.00030 -0.00143 0.00350
Si12 -0.00037 0.00063 -0.00377
Si13 0.00014 0.00208 -0.00012
Si14 0.00003 0.00450 0.00248
Si15 -0.00037 0.00138 -0.00593
Si16 -0.00001 -0.00036 -0.00413
Si17 -0.00115 0.02040 -0.04028
Si18 0.00126 -0.01451 -0.00907
Si19 -0.00135 -0.00386 -0.00439
Si20 0.00001 -0.00254 0.00001
Si21 0.00003 0.00123 -0.00062
Si22 0.00297 -0.00005 0.00014
Si23 -0.00007 -0.00070 -0.00361
Si24 -0.00030 0.00071 -0.00500
Ni1 0.00021 -0.00211 -0.00004
Ni2 0.00025 0.00173 -0.00082
Ni3 -0.00031 -0.00045 -0.00036
Ni4 0.00026 -0.00041 0.00000
Ni5 -0.00021 -0.00114 -0.00068
Ni6 0.00000 0.00112 -0.00013
Ni7 0.00036 -0.00118 0.00264
Ni8 -0.00052 0.00180 -0.00173
Ni9 -0.00002 -0.00066 0.00031
Ni10 -0.00030 0.00064 0.00054
Ni11 0.00053 0.00027 0.00102
Ni12 0.00005 0.00168 0.00145
Ni13 -0.00024 -0.00221 -0.00226
Ni14 -0.00110 -0.01080 -0.04574
Ni15 -0.00012 0.00005 -0.00131
Ni16 0.00037 -0.00042 -0.00140
Ni17 0.00086 0.01140 -0.02437
Ni18 -0.00013 -0.00793 -0.01713
Ni19 0.00142 -0.00085 0.00166
Ni20 -0.00042 0.00090 -0.00173
Ni21 -0.00197 -0.00011 0.00143
Ni22 -0.00087 0.00223 0.00098
Ni23 -0.00019 -0.00065 -0.00247
Ni24 -0.00010 0.00146 0.00147
In1 0.00000 0.00055 0.00001
In2 -0.00013 -0.00092 0.00127
In3 0.00041 -0.00041 0.00568
In4 -0.00014 -0.00167 -0.00086
In5 0.00115 -0.00095 -0.00640
In6 0.00008 0.00276 0.00231
In7 -0.00006 -0.00005 0.00351
In8 -0.00081 0.00192 -0.00396
In9 -0.00057 0.00522 0.15952
In10 0.00138 -0.00699 0.00151
In11 0.00033 0.00101 -0.00063
In12 0.00016 -0.00761 0.00338
In13 -0.00003 0.00363 -0.01214
In14 -0.00006 -0.00228 0.00220
In15 -0.00050 0.00084 0.00117
In16 0.00014 0.00162 0.00342

In10 moved by 0.01500 0.00001 -0.00028
Si1 0.00017 0.00377 0.00392
Si2 -0.00014 -0.00220 -0.00253
Si3 -0.00018 0.00097 -0.00143
Si4 0.00017 -0.00068 0.00184
Si5 -0.00013 0.00088 0.00286
Si6 0.00025 0.00014 -0.00108
Si7 -0.00023 0.00300 0.00013
Si8 -0.00031 -0.00418 -0.00495
Si9 0.00021 0.00083 -0.00248
Si10 -0.00003 -0.00100 0.00323
Si11 0.00029 -0.00142 0.00341
Si12 -0.00040 0.00065 -0.00387
Si13 0.00053 0.00156 0.00158
Si14 0.00030 0.00454 0.00694
Si15 0.00048 -0.00022 0.00330
Si16 0.00236 -0.00081 0.00159
Si17 0.01816 -0.00009 0.00102
Si18 -0.00302 -0.00030 0.00140
Si19 -0.00157 -0.00355 -0.00455
Si20 0.00047 -0.00241 -0.00029
Si21 -0.00008 0.00130 -0.00067
Si22 0.00301 -0.00007 -0.00005
Si23 -0.00029 -0.00062 -0.00349
Si24 -0.00018 0.00092 -0.00492
Ni1 0.00020 -0.00209 -0.00009
Ni2 0.00025 0.00170 -0.00085
Ni3 -0.00031 -0.00045 -0.00029
Ni4 0.00024 -0.00044 0.00002
Ni5 -0.00020 -0.00112 -0.00070
Ni6 -0.00002 0.00112 -0.00011
Ni7 0.00037 -0.00123 0.00261
Ni8 -0.00052 0.00183 -0.00164
Ni9 -0.00002 -0.00064 0.00028
Ni10 -0.00032 0.00066 0.00055
Ni11 0.00052 0.00027 0.00099
Ni12 0.00004 0.00162 0.00152
Ni13 -0.00599 -0.00124 0.00013
Ni14 0.00075 -0.00105 -0.00126
Ni15 0.00005 0.00051 -0.00113
Ni16 -0.00052 -0.00042 -0.00109
Ni17 0.00035 -0.00043 -0.00178
Ni18 0.02140 0.00067 -0.00003
Ni19 0.00159 -0.00060 0.00164
Ni20 -0.00043 0.00060 -0.00182
Ni21 -0.00158 -0.00041 0.00087
Ni22 -0.00052 0.00181 0.00002
Ni23 -0.00037 -0.00082 -0.00231
Ni24 -0.00026 0.00124 0.00171
In1 -0.00001 0.00057 0.00004
In2 -0.00012 -0.00095 0.00127
In3 0.00040 -0.00047 0.00577
In4 -0.00012 -0.00157 -0.00080
In5 0.00113 -0.00105 -0.00653
In6 0.00002 0.00276 0.00238
In7 -0.00001 -0.00010 0.00356
In8 -0.00078 0.00196 -0.00388
In9 0.02709 -0.00076 0.00077
In10 -0.06229 0.00038 0.00157
In11 0.00033 0.00093 -0.00064
In12 0.00020 -0.00759 0.00340
In13 0.00010 0.00362 -0.01221
In14 -0.00006 -0.00224 0.00235
In15 -0.00044 0.00081 0.00136
In16 0.00004 0.00160 0.00343

In10 moved by -0.01500 -0.00001 0.00028
Si1 0.00016 0.00378 0.00391
Si2 -0.00015 -0.00222 -0.00253
Si3 -0.00016 0.00099 -0.00144
Si4 0.00016 -0.00069 0.00182
Si5 -0.00011 0.00087 0.00287
Si6 0.00024 0.00013 -0.00107
Si7 -0.00020 0.00301 0.00012
Si8 -0.00032 -0.00418 -0.00492
Si9 0.00022 0.00083 -0.00251
Si10 -0.00002 -0.00100 0.00321
Si11 0.00029 -0.00141 0.00341
Si12 -0.00040 0.00064 -0.00383
Si13 -0.00027 0.00145 0.00162
Si14 -0.00012 0.00437 0.00683
Si15 -0.00099 -0.00022 0.00320
Si16 -0.00220 -0.00080 0.00174
Si17 -0.01859 -0.00025 0.00147
Si18 0.00335 0.00015 0.00101
Si19 -0.00159 -0.00342 -0.00449
Si20 -0.00043 -0.00233 -0.00033
Si21 0.00010 0.00131 -0.00069
Si22 0.00295 -0.00013 0.00009
Si23 -0.00029 -0.00064 -0.00342
Si24 -0.00041 0.00093 -0.00494
Ni1 0.00021 -0.00210 -0.00009
Ni2 0.00024 0.00172 -0.00084
Ni3 -0.00031 -0.00047 -0.00031
Ni4 0.00025 -0.00043 0.00002
Ni5 -0.00021 -0.00111 -0.00070
Ni6 0.00000 0.00113 -0.00011
Ni7 0.00035 -0.00125 0.00261
Ni8 -0.00054 0.00183 -0.00166
Ni9 -0.00001 -0.00066 0.00030
Ni10 -0.00031 0.00068 0.00058
Ni11 0.00051 0.00026 0.00105
Ni12 0.00008 0.00163 0.00152
Ni13 0.00566 -0.00127 0.00016
Ni14 0.00014 -0.00100 -0.00101
Ni15 -0.00030 0.00053 -0.00112
Ni16 0.00121 -0.00039 -0.00105
Ni17 -0.00042 -0.00057 -0.00174
Ni18 -0.02102 0.00073 0.00047
Ni19 0.00174 -0.00066 0.00129
Ni20 -0.00041 0.00054 -0.00178
Ni21 -0.00179 -0.00050 0.00078
Ni22 -0.00166 0.00188 0.00029
Ni23 -0.00003 -0.00082 -0.00227
Ni24 -0.00022 0.00133 0.00159
In1 0.00000 0.00055 0.00002
In2 -0.00013 -0.00092 0.00127
In3 0.00042 -0.00056 0.00570
In4 -0.00012 -0.00169 -0.00077
In5 0.00110 -0.00101 -0.00650
In6 0.00011 0.00275 0.00238
In7 -0.00008 -0.00009 0.00358
In8 -0.00078 0.00196 -0.00389
In9 -0.02722 -0.00094 0.00179
In10 0.06224 0.00048 -0.00039
In11 0.00027 0.00101 -0.00058
In12 0.00015 -0.00760 0.00338
In13 -0.00013 0.00362 -0.01224
In14 0.00000 -0.00219 0.00217
In15 -0.00042 0.00086 0.00152
In16 0.00022 0.00160 0.00346

In10 moved by -0.00002 0.01500 -0.00033
Si1 0.00017 0.00380 0.00391
Si2 -0.00015 -0.00221 -0.00249
Si3 -0.00016 0.00098 -0.00140
Si4 0.00017 -0.00070 0.00182
Si5 -0.00012 0.00090 0.00287
Si6 0.00023 0.00016 -0.00106
Si7 -0.00022 0.00301 0.00015
Si8 -0.00032 -0.00421 -0.00491
Si9 0.00021 0.00085 -0.00254
Si10 -0.00003 -0.00098 0.00327
Si11 0.00029 -0.00138 0.00342
Si12 -0.00040 0.00065 -0.00382
Si13 0.00018 0.00016 0.00192
Si14 0.00011 0.00586 0.00552
Si15 -0.00023 -0.00036 0.00435
Si16 0.00003 0.00550 0.00008
Si17 0.00002 0.01383 0.01434
Si18 -0.00037 0.00555 -0.01836
Si19 -0.00149 -0.00368 -0.00457
Si20 0.00002 -0.00211 -0.00048
Si21 0.00002 0.00155 -0.00054
Si22 0.00298 0.00000 -0.00008
Si23 -0.00026 -0.00081 -0.00338
Si24 -0.00028 0.00080 -0.00465
Ni1 0.00019 -0.00211 -0.00010
Ni2 0.00024 0.00171 -0.00084
Ni3 -0.00030 -0.00045 -0.00030
Ni4 0.00023 -0.00044 0.00002
Ni5 -0.00021 -0.00112 -0.00072
Ni6 -0.00001 0.00112 -0.00012
Ni7 0.00036 -0.00121 0.00260
Ni8 -0.00052 0.00183 -0.00164
Ni9 -0.00001 -0.00064 0.00027
Ni10 -0.00031 0.00063 0.00052
Ni11 0.00050 0.00026 0.00106
Ni12 0.00006 0.00162 0.00147
Ni13 -0.00010 0.00001 0.00598
Ni14 0.00051 -0.00125 0.00129
Ni15 -0.00016 0.00093 -0.00089
Ni16 0.00033 -0.00057 -0.00275
Ni17 0.00012 0.00174 0.00035
Ni18 -0.00003 0.00216 -0.00747
Ni19 0.00145 -0.00059 0.00163
Ni20 -0.00041 0.00044 -0.00231
Ni21 -0.00193 -0.00071 0.00163
Ni22 -0.00093 0.00200 0.00102
Ni23 -0.00020 -0.00103 -0.00249
Ni24 0.00002 0.00121 0.00158
In1 0.00001 0.00056 0.00002
In2 -0.00013 -0.00094 0.00127
In3 0.00037 -0.00048 0.00581
In4 -0.00011 -0.00164 -0.00084
In5 0.00113 -0.00105 -0.00647
In6 0.00007 0.00275 0.00242
In7 -0.00004 -0.00006 0.00354
In8 -0.00079 0.00195 -0.00389
In9 0.00014 0.05660 0.01140
In10 -0.00007 -0.08755 -0.00399
In11 0.00031 0.00105 -0.00062
In12 0.00018 -0.00758 0.00336
In13 -0.00001 0.00346 -0.01218
In14 -0.00003 -0.00224 0.00228
In15 -0.00043 0.00081 0.00138
In16 0.00012 0.00167 0.00333

In10 moved by 0.00002 -0.01500 0.00033
Si1 0.00016 0.00376 0.00392
Si2 -0.00013 -0.00220 -0.00257
Si3 -0.00018 0.00098 -0.00146
Si4 0.00016 -0.00068 0.00184
Si5 -0.00012 0.00086 0.00286
Si6 0.00026 0.00011 -0.00108
Si7 -0.00021 0.00300 0.00009
Si8 -0.00032 -0.00415 -0.00495
Si9 0.00022 0.00080 -0.00245
Si10 -0.00003 -0.00102 0.00317
Si11 0.00029 -0.00145 0.00340
Si12 -0.00040 0.00065 -0.00387
Si13 0.00008 0.00283 0.00128
Si14 0.00008 0.00303 0.00824
Si15 -0.00027 -0.00009 0.00216
Si16 0.00013 -0.00703 0.00343
Si17 -0.00046 -0.01469 -0.01228
Si18 0.00069 -0.00575 0.02001
Si19 -0.00167 -0.00329 -0.00447
Si20 0.00002 -0.00263 -0.00014
Si21 0.00000 0.00105 -0.00081
Si22 0.00298 -0.00020 0.00012
Si23 -0.00033 -0.00045 -0.00353
Si24 -0.00031 0.00105 -0.00523
Ni1 0.00022 -0.00208 -0.00009
Ni2 0.00024 0.00171 -0.00085
Ni3 -0.00032 -0.00047 -0.00030
Ni4 0.00025 -0.00043 0.00001
Ni5 -0.00021 -0.00112 -0.00068
Ni6 -0.00001 0.00112 -0.00011
Ni7 0.00036 -0.00126 0.00262
Ni8 -0.00055 0.00183 -0.00166
Ni9 -0.00002 -0.00066 0.00031
Ni10 -0.00031 0.00071 0.00060
Ni11 0.00052 0.00028 0.00098
Ni12 0.00006 0.00163 0.00157
Ni13 -0.00023 -0.00261 -0.00575
Ni14 0.00038 -0.00079 -0.00350
Ni15 -0.00009 0.00010 -0.00137
Ni16 0.00037 -0.00024 0.00060
Ni17 -0.00019 -0.00271 -0.00424
Ni18 0.00039 0.00007 0.00686
Ni19 0.00188 -0.00066 0.00129
Ni20 -0.00043 0.00071 -0.00128
Ni21 -0.00145 -0.00019 0.00002
Ni22 -0.00124 0.00169 -0.00071
Ni23 -0.00021 -0.00062 -0.00209
Ni24 -0.00050 0.00136 0.00170
In1 -0.00001 0.00056 0.00004
In2 -0.00011 -0.00093 0.00127
In3 0.00044 -0.00055 0.00566
In4 -0.00013 -0.00162 -0.00073
In5 0.00110 -0.00100 -0.00655
In6 0.00006 0.00276 0.00234
In7 -0.00005 -0.00012 0.00360
In8 -0.00077 0.00197 -0.00387
In9 -0.00027 -0.05797 -0.00918
In10 0.00007 0.08779 0.00797
In11 0.00028 0.00089 -0.00060
In12 0.00017 -0.00761 0.00342
In13 -0.00002 0.00377 -0.01228
In14 -0.00004 -0.00220 0.00224
In15 -0.00043 0.00086 0.00150
In16 0.00014 0.00153 0.00355

In10 moved by -0.00049 -0.00092 0.01496
Si1 0.00016 0.00375 0.00395
Si2 -0.00014 -0.00219 -0.00249
Si3 -0.00017 0.00099 -0.00140
Si4 0.00016 -0.00068 0.00185
Si5 -0.00012 0.00089 0.00280
Si6 0.00024 0.00014 -0.00106
Si7 -0.00021 0.00300 0.00013
Si8 -0.00033 -0.00415 -0.00495
Si9 0.00021 0.00081 -0.00254
Si10 -0.00003 -0.00099 0.00319
Si11 0.00029 -0.00145 0.00336
Si12 -0.00041 0.00062 -0.00383
Si13 0.00019 0.00144 0.00472
Si14 0.00007 0.00387 0.00889
Si15 -0.00013 -0.00042 0.00900
Si16 0.00009 -0.00241 0.01059
Si17 -0.00087 0.01312 0.01081
Si18 0.00132 -0.02108 0.04130
Si19 -0.00168 -0.00345 -0.00479
Si20 -0.00001 -0.00170 0.00032
Si21 0.00001 0.00116 -0.00068
Si22 0.00315 0.00002 0.00020
Si23 -0.00023 -0.00060 -0.00353
Si24 -0.00032 0.00109 -0.00510
Ni1 0.00021 -0.00209 -0.00006
Ni2 0.00024 0.00168 -0.00088
Ni3 -0.00031 -0.00045 -0.00032
Ni4 0.00024 -0.00044 0.00008
Ni5 -0.00021 -0.00111 -0.00071
Ni6 0.00000 0.00114 -0.00014
Ni7 0.00036 -0.00120 0.00273
Ni8 -0.00053 0.00182 -0.00164
Ni9 -0.00003 -0.00062 0.00027
Ni10 -0.00030 0.00065 0.00057
Ni11 0.00051 0.00029 0.00109
Ni12 0.00007 0.00161 0.00157
Ni13 0.00091 0.00857 0.04204
Ni14 0.00056 -0.00007 0.00162
Ni15 -0.00012 0.00028 -0.00130
Ni16 0.00037 -0.00086 -0.00173
Ni17 0.00007 0.00827 0.01455
Ni18 -0.00058 -0.01114 0.02361
Ni19 0.00181 -0.00074 0.00101
Ni20 -0.00039 0.00038 -0.00145
Ni21 -0.00165 0.00028 0.00068
Ni22 -0.00129 0.00167 0.00047
Ni23 -0.00019 -0.00098 -0.00239
Ni24 -0.00039 0.00136 0.00169
In1 0.00001 0.00056 0.00004
In2 -0.00013 -0.00094 0.00126
In3 0.00043 -0.00040 0.00574
In4 -0.00013 -0.00168 -0.00075
In5 0.00111 -0.00100 -0.00662
In6 0.00008 0.00270 0.00234
In7 -0.00006 -0.00008 0.00358
In8 -0.00075 0.00196 -0.00393
In9 -0.00149 0.00664 0.00153
In10 0.00021 -0.00486 -0.15287
In11 0.00026 0.00098 -0.00050
In12 0.00016 -0.00761 0.00311
In13 -0.00001 0.00378 -0.01224
In14 -0.00003 -0.00228 0.00241
In15 -0.00044 0.00077 0.00137
In16 0.00013 0.00139 0.00338

In10 moved by 0.00049 0.00092 -0.01496
Si1 0.00017 0.00381 0.00388
Si2 -0.00014 -0.00223 -0.00257
Si3 -0.00016 0.00097 -0.00147
Si4 0.00016 -0.00069 0.00181
Si5 -0.00013 0.00086 0.00293
Si6 0.00024 0.00013 -0.00109
Si7 -0.00022 0.00301 0.00012
Si8 -0.00030 -0.00421 -0.00491
Si9 0.00021 0.00085 -0.00246
Si10 -0.00002 -0.00100 0.00324
Si11 0.00029 -0.00139 0.00346
Si12 -0.00040 0.00068 -0.00387
Si13 0.00008 0.00159 -0.00142
Si14 0.00011 0.00502 0.00487
Si15 -0.00038 -0.00003 -0.00257
Si16 0.00006 0.00075 -0.00698
Si17 0.00035 -0.01360 -0.00899
Si18 -0.00108 0.02234 -0.04158
Si19 -0.00149 -0.00352 -0.00424
Si20 0.00005 -0.00307 -0.00093
Si21 0.00001 0.00146 -0.00067
Si22 0.00282 -0.00022 -0.00017
Si23 -0.00036 -0.00066 -0.00338
Si24 -0.00027 0.00077 -0.00478
Ni1 0.00021 -0.00211 -0.00013
Ni2 0.00024 0.00174 -0.00081
Ni3 -0.00031 -0.00046 -0.00029
Ni4 0.00024 -0.00044 -0.00004
Ni5 -0.00021 -0.00112 -0.00069
Ni6 -0.00001 0.00111 -0.00008
Ni7 0.00035 -0.00129 0.00249
Ni8 -0.00054 0.00184 -0.00166
Ni9 0.00000 -0.00068 0.00031
Ni10 -0.00032 0.00069 0.00056
Ni11 0.00052 0.00024 0.00095
Ni12 0.00005 0.00165 0.00147
Ni13 -0.00116 -0.01027 -0.03858
Ni14 0.00033 -0.00195 -0.00391
Ni15 -0.00014 0.00075 -0.00095
Ni16 0.00032 0.00006 -0.00038
Ni17 -0.00018 -0.00994 -0.01940
Ni18 0.00081 0.01262 -0.02370
Ni19 0.00151 -0.00052 0.00192
Ni20 -0.00046 0.00076 -0.00215
Ni21 -0.00173 -0.00118 0.00095
Ni22 -0.00089 0.00201 -0.00019
Ni23 -0.00022 -0.00066 -0.00218
Ni24 -0.00009 0.00121 0.00159
In1 -0.00001 0.00056 0.00001
In2 -0.00012 -0.00093 0.00128
In3 0.00038 -0.00063 0.00572
In4 -0.00011 -0.00159 -0.00082
In5 0.00112 -0.00105 -0.00641
In6 0.00005 0.00280 0.00243
In7 -0.00003 -0.00010 0.00356
In8 -0.00080 0.00196 -0.00384
In9 0.00141 -0.00726 0.00183
In10 -0.00004 0.00321 0.15501
In11 0.00033 0.00096 -0.00072
In12 0.00018 -0.00758 0.00367
In13 -0.00001 0.00345 -0.01222
In14 -0.00003 -0.00216 0.00211
In15 -0.00042 0.00089 0.00151
In16 0.00013 0.00181 0.00351

In11 moved by 0.01500 0.00001 -0.00028
Si1 0.00008 0.00380 0.00392
Si2 -0.00013 -0.00220 -0.00254
Si3 -0.00016 0.00097 -0.00144
Si4 0.00022 -0.00070 0.00184
Si5 -0.00018 0.00088 0.00291
Si6 0.00024 0.00015 -0.00107
Si7 -0.00022 0.00300 0.00012
Si8 -0.00049 -0.00423 -0.00492
Si9 0.00019 0.00084 -0.00249
Si10 -0.00002 -0.00099 0.00320
Si11 0.00031 -0.00142 0.00342
Si12 -0.00056 0.00077 -0.00390
Si13 0.00013 0.00150 0.00161
Si14 0.00008 0.00457 0.00681
Si15 -0.00024 -0.00022 0.00327
Si16 0.00009 -0.00079 0.00172
Si17 -0.00025 -0.00048 0.00085
Si18 0.00016 -0.00008 0.00109
Si19 -0.00154 -0.00381 -0.00455
Si20 0.00002 -0.00237 -0.00030
Si21 0.00000 0.00130 -0.00069
Si22 0.00306 0.00004 0.00014
Si23 -0.00045 -0.00069 -0.00329
Si24 -0.00029 0.00092 -0.00494
Ni1 0.00022 -0.00209 -0.00011
Ni2 0.00024 0.00171 -0.00084
Ni3 -0.00029 -0.00043 -0.00030
Ni4 0.00024 -0.00045 -0.00002
Ni5 -0.00020 -0.00112 -0.00069
Ni6 0.00000 0.00110 -0.00012
Ni7 0.00036 -0.00124 0.00262
Ni8 -0.00044 0.00185 -0.00171
Ni9 -0.00002 -0.00064 0.00030
Ni10 -0.00029 0.00066 0.00057
Ni11 0.00098 0.00026 0.00099
Ni12 0.00006 0.00162 0.00152
Ni13 -0.00016 -0.00124 0.00017
Ni14 0.00045 -0.00106 -0.00108
Ni15 -0.00013 0.00051 -0.00115
Ni16 0.00035 -0.00040 -0.00106
Ni17 -0.00004 -0.00052 -0.00179
Ni18 0.00016 0.00104 -0.00046
Ni19 0.00165 -0.00055 0.00159
Ni20 -0.00041 0.00058 -0.00179
Ni21 -0.00189 -0.00032 0.00128
Ni22 -0.00099 0.00178 -0.00003
Ni23 -0.00021 -0.00082 -0.00229
Ni24 0.00015 0.00114 0.00116
In1 0.00000 0.00055 0.00001
In2 -0.00012 -0.00093 0.00128
In3 -0.00015 -0.00056 0.00544
In4 0.01628 -0.00256 -0.00192
In5 0.00164 -0.00115 -0.00650
In6 0.00006 0.00276 0.00238
In7 -0.00005 -0.00009 0.00357
In8 -0.00158 0.00211 -0.00371
In9 -0.00009 -0.00040 0.00151
In10 0.00002 -0.00012 0.00145
In11 -0.02979 0.00179 0.00073
In12 0.00017 -0.00760 0.00338
In13 -0.00001 0.00361 -0.01222
In14 0.01418 -0.00226 0.00203
In15 -0.00055 0.00108 0.00156
In16 0.00013 0.00162 0.00346

In11 moved by -0.01500 -0.00001 0.00028
Si1 0.00025 0.00376 0.00390
Si2 -0.00015 -0.00222 -0.00252
Si3 -0.00018 0.00099 -0.00143
Si4 0.00010 -0.00067 0.00182
Si5 -0.00007 0.00087 0.00282
Si6 0.00025 0.00012 -0.00107
Si7 -0.00021 0.00301 0.00012
Si8 -0.00015 -0.00415 -0.00495
Si9 0.00024 0.00082 -0.00248
Si10 -0.00003 -0.00100 0.00324
Si11 0.00027 -0.00141 0.00340
Si12 -0.00024 0.00056 -0.00379
Si13 0.00013 0.00150 0.00158
Si14 0.00011 0.00435 0.00692
Si15 -0.00026 -0.00021 0.00326
Si16 0.00007 -0.00078 0.00174
Si17 -0.00020 -0.00045 0.00081
Si18 0.00017 0.00003 0.00101
Si19 -0.00162 -0.00317 -0.00449
Si20 0.00002 -0.00237 -0.00032
Si21 0.00002 0.00130 -0.00067
Si22 0.00290 -0.00024 -0.00011
Si23 -0.00013 -0.00061 -0.00361
Si24 -0.00030 0.00094 -0.00492
Ni1 0.00019 -0.00211 -0.00007
Ni2 0.00025 0.00171 -0.00085
Ni3 -0.00033 -0.00048 -0.00030
Ni4 0.00025 -0.00043 0.00005
Ni5 -0.00021 -0.00112 -0.00070
Ni6 -0.00001 0.00114 -0.00010
Ni7 0.00036 -0.00124 0.00260
Ni8 -0.00063 0.00182 -0.00160
Ni9 -0.00001 -0.00066 0.00029
Ni10 -0.00033 0.00068 0.00056
Ni11 0.00004 0.00028 0.00103
Ni12 0.00006 0.00163 0.00152
Ni13 -0.00017 -0.00124 0.00024
Ni14 0.00045 -0.00100 -0.00107
Ni15 -0.00012 0.00053 -0.00112
Ni16 0.00035 -0.00041 -0.00108
Ni17 -0.00003 -0.00052 -0.00186
Ni18 0.00019 0.00103 -0.00050
Ni19 0.00165 -0.00071 0.00134
Ni20 -0.00043 0.00057 -0.00181
Ni21 -0.00150 -0.00058 0.00038
Ni22 -0.00117 0.00190 0.00034
Ni23 -0.00020 -0.00083 -0.00230
Ni24 -0.00062 0.00144 0.00214
In1 -0.00001 0.00057 0.00006
In2 -0.00013 -0.00094 0.00126
In3 0.00097 -0.00049 0.00591
In4 -0.01654 -0.00141 -0.00030
In5 0.00059 -0.00093 -0.00653
In6 0.00007 0.00275 0.00239
In7 -0.00004 -0.00009 0.00357
In8 0.00004 0.00185 -0.00396
In9 -0.00004 -0.00041 0.00158
In10 -0.00004 -0.00015 0.00152
In11 0.03038 0.00024 -0.00197
In12 0.00017 -0.00759 0.00339
In13 -0.00002 0.00363 -0.01223
In14 -0.01423 -0.00157 0.00318
In15 -0.00031 0.00061 0.00131
In16 0.00013 0.00159 0.00343

In11 moved by -0.00002 0.01500 -0.00033
Si1 0.00014 0.00390 0.00392
Si2 -0.00013 -0.00218 -0.00256
Si3 -0.00018 0.00097 -0.00151
Si4 0.00019 -0.00063 0.00184
Si5 -0.00011 0.00080 0.00297
Si6 0.00025 0.00021 -0.00107
Si7 -0.00021 0.00296 0.00009
Si8 -0.00035 -0.00445 -0.00492
Si9 0.00022 0.00088 -0.00195
Si10 -0.00002 -0.00103 0.00320
Si11 0.00027 -0.00138 0.00340
Si12 -0.00045 0.00062 -0.00479
Si13 0.00013 0.00152 0.00156
Si14 0.00010 0.00440 0.00661
Si15 -0.00034 -0.00013 0.00325
Si16 0.00008 -0.00080 0.00171
Si17 -0.00023 -0.00048 0.00075
Si18 0.00019 -0.00012 0.00112
Si19 -0.00161 -0.00338 -0.00491
Si20 0.00000 -0.00236 -0.00030
Si21 0.00002 0.00129 -0.00067
Si22 0.00302 0.00030 -0.00030
Si23 -0.00024 -0.00110 -0.00436
Si24 -0.00030 0.00092 -0.00497
Ni1 0.00019 -0.00212 -0.00017
Ni2 0.00024 0.00174 -0.00082
Ni3 -0.00032 -0.00048 -0.00047
Ni4 0.00024 -0.00036 -0.00002
Ni5 -0.00021 -0.00110 -0.00065
Ni6 0.00000 0.00098 -0.00008
Ni7 0.00034 -0.00125 0.00261
Ni8 -0.00051 0.00173 -0.00106
Ni9 -0.00001 -0.00071 0.00027
Ni10 -0.00031 0.00073 0.00061
Ni11 0.00052 0.00013 0.00068
Ni12 0.00007 0.00166 0.00155
Ni13 -0.00019 -0.00125 0.00021
Ni14 0.00046 -0.00096 -0.00105
Ni15 -0.00012 0.00053 -0.00113
Ni16 0.00037 -0.00039 -0.00104
Ni17 0.00001 -0.00042 -0.00182
Ni18 0.00019 0.00103 -0.00040
Ni19 0.00169 -0.00043 0.00197
Ni20 -0.00042 0.00059 -0.00181
Ni21 -0.00169 -0.00075 0.00138
Ni22 -0.00095 0.00189 0.00038
Ni23 -0.00022 -0.00081 -0.00228
Ni24 -0.00028 0.00096 0.00264
In1 0.00001 0.00056 0.00001
In2 -0.00014 -0.00083 0.00138
In3 0.00031 -0.00135 0.00382
In4 -0.00049 0.03062 0.01321
In5 0.00102 -0.00130 -0.00575
In6 0.00008 0.00275 0.00240
In7 -0.00004 -0.00012 0.00358
In8 -0.00069 0.00112 -0.00900
In9 -0.00003 -0.00048 0.00151
In10 -0.00005 -0.00005 0.00149
In11 0.00063 -0.04843 -0.02591
In12 0.00019 -0.00760 0.00336
In13 -0.00002 0.00364 -0.01221
In14 -0.00011 0.01714 0.01878
In15 -0.00035 0.00111 0.00224
In16 0.00014 0.00158 0.00346

In11 moved by 0.00002 -0.01500 0.00033
Si1 0.00019 0.00365 0.00392
Si2 -0.00015 -0.00224 -0.00250
Si3 -0.00015 0.00099 -0.00136
Si4 0.00013 -0.00074 0.00182
Si5 -0.00013 0.00095 0.00276
Si6 0.00023 0.00006 -0.00107
Si7 -0.00022 0.00305 0.00016
Si8 -0.00029 -0.00391 -0.00496
Si9 0.00021 0.00077 -0.00304
Si10 -0.00003 -0.00097 0.00324
Si11 0.00030 -0.00145 0.00342
Si12 -0.00036 0.00068 -0.00289
Si13 0.00013 0.00148 0.00163
Si14 0.00009 0.00452 0.00712
Si15 -0.00016 -0.00030 0.00329
Si16 0.00008 -0.00077 0.00175
Si17 -0.00022 -0.00044 0.00092
Si18 0.00013 0.00008 0.00098
Si19 -0.00155 -0.00358 -0.00412
Si20 0.00004 -0.00238 -0.00031
Si21 0.00000 0.00130 -0.00069
Si22 0.00294 -0.00051 0.00035
Si23 -0.00034 -0.00019 -0.00250
Si24 -0.00029 0.00094 -0.00489
Ni1 0.00022 -0.00208 -0.00004
Ni2 0.00024 0.00168 -0.00087
Ni3 -0.00030 -0.00043 -0.00014
Ni4 0.00024 -0.00051 0.00007
Ni5 -0.00020 -0.00113 -0.00075
Ni6 -0.00002 0.00127 -0.00015
Ni7 0.00038 -0.00123 0.00261
Ni8 -0.00057 0.00193 -0.00223
Ni9 -0.00002 -0.00058 0.00031
Ni10 -0.00031 0.00061 0.00052
Ni11 0.00050 0.00042 0.00136
Ni12 0.00005 0.00160 0.00149
Ni13 -0.00014 -0.00122 0.00021
Ni14 0.00043 -0.00110 -0.00110
Ni15 -0.00013 0.00051 -0.00114
Ni16 0.00033 -0.00043 -0.00111
Ni17 -0.00009 -0.00063 -0.00184
Ni18 0.00017 0.00105 -0.00056
Ni19 0.00162 -0.00083 0.00093
Ni20 -0.00042 0.00056 -0.00179
Ni21 -0.00170 -0.00016 0.00028
Ni22 -0.00122 0.00179 -0.00007
Ni23 -0.00019 -0.00084 -0.00231
Ni24 -0.00019 0.00162 0.00064
In1 -0.00002 0.00057 0.00004
In2 -0.00010 -0.00105 0.00117
In3 0.00050 0.00036 0.00766
In4 0.00026 -0.03412 -0.01557
In5 0.00121 -0.00075 -0.00727
In6 0.00006 0.00276 0.00236
In7 -0.00005 -0.00006 0.00357
In8 -0.00087 0.00274 0.00114
In9 -0.00009 -0.00034 0.00158
In10 0.00003 -0.00021 0.00147
In11 -0.00002 0.05037 0.02491
In12 0.00015 -0.00759 0.00341
In13 -0.00001 0.00361 -0.01223
In14 0.00003 -0.02135 -0.01366
In15 -0.00051 0.00058 0.00065
In16 0.00012 0.00162 0.00343

In11 moved by -0.00049 -0.00092 0.01496
Si1 0.00016 0.00391 0.00377
Si2 -0.00014 -0.00217 -0.00242
Si3 -0.00016 0.00097 -0.00138
Si4 0.00017 -0.00059 0.00192
Si5 -0.00012 0.00082 0.00256
Si6 0.00024 0.00006 -0.00094
Si7 -0.00021 0.00299 0.00012
Si8 -0.00030 -0.00420 -0.00410
Si9 0.00019 0.00073 -0.00234
Si10 -0.00003 -0.00097 0.00324
Si11 0.00028 -0.00143 0.00343
Si12 -0.00037 0.00099 -0.00320
Si13 0.00015 0.00147 0.00169
Si14 0.00021 0.00460 0.00704
Si15 -0.00033 -0.00022 0.00346
Si16 0.00008 -0.00079 0.00174
Si17 -0.00025 -0.00044 0.00095
Si18 0.00019 0.00002 0.00099
Si19 -0.00148 -0.00349 -0.00387
Si20 0.00003 -0.00233 -0.00029
Si21 0.00001 0.00129 -0.00068
Si22 0.00280 -0.00032 0.00000
Si23 -0.00028 -0.00131 -0.00355
Si24 -0.00029 0.00094 -0.00490
Ni1 0.00020 -0.00198 0.00021
Ni2 0.00024 0.00170 -0.00090
Ni3 -0.00032 -0.00041 -0.00040
Ni4 0.00023 -0.00049 -0.00056
Ni5 -0.00022 -0.00114 -0.00087
Ni6 0.00001 0.00119 -0.00018
Ni7 0.00036 -0.00123 0.00257
Ni8 -0.00059 0.00269 -0.00351
Ni9 -0.00002 -0.00068 0.00028
Ni10 -0.00031 0.00068 0.00049
Ni11 0.00046 0.00040 0.00021
Ni12 0.00007 0.00162 0.00149
Ni13 -0.00017 -0.00122 0.00014
Ni14 0.00033 -0.00109 -0.00128
Ni15 -0.00013 0.00049 -0.00115
Ni16 0.00034 -0.00042 -0.00113
Ni17 -0.00004 -0.00063 -0.00182
Ni18 0.00015 0.00106 -0.00060
Ni19 0.00187 -0.00118 0.00128
Ni20 -0.00042 0.00054 -0.00183
Ni21 -0.00182 -0.00033 0.00037
Ni22 -0.00120 0.00180 -0.00008
Ni23 -0.00021 -0.00082 -0.00230
Ni24 -0.00024 0.00191 0.00104
In1 0.00000 0.00062 0.00015
In2 -0.00013 -0.00099 0.00108
In3 0.00091 -0.00297 0.01819
In4 -0.00115 0.00920 0.00097
In5 0.00109 -0.00001 -0.00462
In6 0.00006 0.00276 0.00240
In7 -0.00004 -0.00011 0.00358
In8 -0.00044 0.00083 0.00929
In9 -0.00003 -0.00036 0.00157
In10 -0.00003 -0.00014 0.00159
In11 0.00190 -0.02232 -0.03772
In12 0.00018 -0.00758 0.00338
In13 -0.00001 0.00364 -0.01220
In14 -0.00119 0.01132 0.01185
In15 -0.00040 0.00154 0.00238
In16 0.00013 0.00159 0.00342

In11 moved by 0.00049 0.00092 -0.01496
Si1 0.00017 0.00364 0.00406
Si2 -0.00014 -0.00224 -0.00264
Si3 -0.00017 0.00099 -0.00149
Si4 0.00016 -0.00078 0.00174
Si5 -0.00012 0.00093 0.00317
Si6 0.00025 0.00021 -0.00120
Si7 -0.00022 0.00302 0.00013
Si8 -0.00033 -0.00415 -0.00579
Si9 0.00024 0.00093 -0.00265
Si10 -0.00002 -0.00102 0.00320
Si11 0.00030 -0.00140 0.00338
Si12 -0.00043 0.00030 -0.00446
Si13 0.00011 0.00153 0.00150
Si14 -0.00003 0.00431 0.00670
Si15 -0.00016 -0.00021 0.00307
Si16 0.00008 -0.00077 0.00172
Si17 -0.00020 -0.00048 0.00071
Si18 0.00013 -0.00007 0.00110
Si19 -0.00168 -0.00348 -0.00516
Si20 0.00000 -0.00240 -0.00032
Si21 0.00001 0.00130 -0.00067
Si22 0.00316 0.00012 0.00004
Si23 -0.00030 0.00004 -0.00343
Si24 -0.00030 0.00092 -0.00496
Ni1 0.00021 -0.00222 -0.00040
Ni2 0.00024 0.00172 -0.00079
Ni3 -0.00030 -0.00052 -0.00020
Ni4 0.00025 -0.00037 0.00061
Ni5 -0.00020 -0.00110 -0.00052
Ni6 -0.00002 0.00106 -0.00004
Ni7 0.00035 -0.00125 0.00266
Ni8 -0.00048 0.00096 0.00018
Ni9 -0.00001 -0.00062 0.00031
Ni10 -0.00031 0.00066 0.00064
Ni11 0.00057 0.00014 0.00183
Ni12 0.00005 0.00164 0.00155
Ni13 -0.00016 -0.00125 0.00028
Ni14 0.00057 -0.00097 -0.00087
Ni15 -0.00012 0.00055 -0.00112
Ni16 0.00036 -0.00040 -0.00102
Ni17 -0.00004 -0.00042 -0.00182
Ni18 0.00020 0.00101 -0.00035
Ni19 0.00146 -0.00008 0.00166
Ni20 -0.00042 0.00060 -0.00177
Ni21 -0.00157 -0.00059 0.00128
Ni22 -0.00097 0.00188 0.00040
Ni23 -0.00020 -0.00083 -0.00229
Ni24 -0.00024 0.00066 0.00229
In1 0.00000 0.00050 -0.00009
In2 -0.00012 -0.00088 0.00146
In3 -0.00006 0.00172 -0.00598
In4 0.00097 -0.01254 -0.00229
In5 0.00114 -0.00207 -0.00849
In6 0.00007 0.00274 0.00237
In7 -0.00005 -0.00007 0.00357
In8 -0.00114 0.00332 -0.01776
In9 -0.00010 -0.00046 0.00152
In10 0.00001 -0.00012 0.00137
In11 -0.00130 0.02401 0.03631
In12 0.00017 -0.00761 0.00339
In13 -0.00001 0.00360 -0.01225
In14 0.00105 -0.01543 -0.00736
In15 -0.00046 0.00016 0.00053
In16 0.00013 0.00161 0.00347

In12 moved by 0.01500 0.00001 -0.00028
Si1 0.00015 0.00378 0.00391
Si2 -0.00015 -0.00222 -0.00253
Si3 -0.00019 0.00099 -0.00144
Si4 0.00018 -0.00068 0.00183
Si5 -0.00012 0.00086 0.00284
Si6 0.00025 0.00013 -0.00107
Si7 -0.00024 0.00300 0.00011
Si8 -0.00032 -0.00418 -0.00492
Si9 0.00021 0.00082 -0.00249
Si10 -0.00001 -0.00100 0.00321
Si11 0.00073 -0.00142 0.00339
Si12 -0.00041 0.00065 -0.00384
Si13 0.00012 0.00151 0.00158
Si14 0.00010 0.00448 0.00687
Si15 -0.00026 -0.00022 0.00326
Si16 0.00008 -0.00079 0.00173
Si17 -0.00023 -0.00046 0.00083
Si18 0.00019 -0.00002 0.00105
Si19 -0.00158 -0.00351 -0.00452
Si20 0.00009 -0.00237 -0.00032
Si21 -0.00022 0.00130 -0.00065
Si22 0.00299 -0.00009 0.00002
Si23 -0.00030 -0.00064 -0.00346
Si24 -0.00026 0.00093 -0.00491
Ni1 0.00020 -0.00210 -0.00008
Ni2 0.00024 0.00172 -0.00086
Ni3 -0.00031 -0.00046 -0.00030
Ni4 0.00024 -0.00043 0.00003
Ni5 -0.00017 -0.00112 -0.00070
Ni6 0.00000 0.00113 -0.00010
Ni7 0.00028 -0.00125 0.00262
Ni8 -0.00052 0.00183 -0.00167
Ni9 0.00019 -0.00066 0.00030
Ni10 -0.00044 0.00068 0.00058
Ni11 0.00051 0.00027 0.00102
Ni12 -0.00019 0.00164 0.00154
Ni13 -0.00014 -0.00123 0.00021
Ni14 0.00044 -0.00103 -0.00108
Ni15 -0.00032 0.00052 -0.00113
Ni16 0.00039 -0.00041 -0.00106
Ni17 -0.00004 -0.00053 -0.00182
Ni18 0.00012 0.00104 -0.00048
Ni19 0.00166 -0.00063 0.00147
Ni20 -0.00063 0.00058 -0.00184
Ni21 -0.00169 -0.00045 0.00083
Ni22 -0.00109 0.00184 0.00015
Ni23 -0.00089 -0.00082 -0.00229
Ni24 -0.00024 0.00129 0.00164
In1 0.00002 0.00055 0.00004
In2 -0.00016 -0.00093 0.00126
In3 0.00041 -0.00052 0.00574
In4 -0.00011 -0.00164 -0.00079
In5 0.00112 -0.00104 -0.00652
In6 -0.00410 0.00266 0.00224
In7 0.00484 -0.00008 0.00361
In8 -0.00078 0.00197 -0.00389
In9 -0.00009 -0.00041 0.00155
In10 0.00002 -0.00013 0.00148
In11 0.00030 0.00099 -0.00061
In12 -0.01524 -0.00721 0.00422
In13 -0.00347 0.00360 -0.01210
In14 -0.00005 -0.00224 0.00226
In15 -0.00043 0.00084 0.00145
In16 0.01932 0.00131 0.00259

In12 moved by -0.01500 -0.00001 0.00028
Si1 0.00018 0.00378 0.00392
Si2 -0.00013 -0.00219 -0.00252
Si3 -0.00015 0.00097 -0.00143
Si4 0.00014 -0.00069 0.00183
Si5 -0.00013 0.00089 0.00289
Si6 0.00024 0.00014 -0.00107
Si7 -0.00019 0.00300 0.00012
Si8 -0.00031 -0.00418 -0.00494
Si9 0.00022 0.00083 -0.00250
Si10 -0.00004 -0.00100 0.00322
Si11 -0.00015 -0.00143 0.00340
Si12 -0.00040 0.00065 -0.00386
Si13 0.00014 0.00149 0.00161
Si14 0.00008 0.00444 0.00686
Si15 -0.00024 -0.00021 0.00326
Si16 0.00008 -0.00078 0.00174
Si17 -0.00022 -0.00046 0.00083
Si18 0.00014 -0.00002 0.00104
Si19 -0.00158 -0.00346 -0.00452
Si20 -0.00005 -0.00236 -0.00029
Si21 0.00024 0.00129 -0.00068
Si22 0.00298 -0.00011 0.00001
Si23 -0.00028 -0.00063 -0.00346
Si24 -0.00033 0.00094 -0.00494
Ni1 0.00021 -0.00210 -0.00010
Ni2 0.00024 0.00170 -0.00084
Ni3 -0.00031 -0.00045 -0.00031
Ni4 0.00024 -0.00044 0.00001
Ni5 -0.00025 -0.00111 -0.00070
Ni6 -0.00002 0.00111 -0.00012
Ni7 0.00044 -0.00124 0.00260
Ni8 -0.00054 0.00183 -0.00163
Ni9 -0.00022 -0.00064 0.00029
Ni10 -0.00018 0.00066 0.00056
Ni11 0.00052 0.00026 0.00102
Ni12 0.00030 0.00163 0.00152
Ni13 -0.00018 -0.00124 0.00020
Ni14 0.00046 -0.00103 -0.00107
Ni15 0.00007 0.00051 -0.00114
Ni16 0.00031 -0.00040 -0.00108
Ni17 -0.00003 -0.00052 -0.00182
Ni18 0.00023 0.00103 -0.00049
Ni19 0.00166 -0.00062 0.00147
Ni20 -0.00022 0.00057 -0.00179
Ni21 -0.00169 -0.00046 0.00083
Ni22 -0.00108 0.00185 0.00017
Ni23 0.00048 -0.00081 -0.00231
Ni24 -0.00024 0.00128 0.00165
In1 -0.00002 0.00057 0.00002
In2 -0.00009 -0.00094 0.00127
In3 0.00041 -0.00051 0.00573
In4 -0.00013 -0.00163 -0.00079
In5 0.00111 -0.00102 -0.00651
In6 0.00424 0.00275 0.00229
In7 -0.00493 -0.00009 0.00370
In8 -0.00077 0.00196 -0.00387
In9 -0.00004 -0.00041 0.00153
In10 -0.00003 -0.00014 0.00149
In11 0.00030 0.00095 -0.00062
In12 0.01560 -0.00724 0.00357
In13 0.00344 0.00361 -0.01224
In14 -0.00001 -0.00220 0.00226
In15 -0.00043 0.00083 0.00143
In16 -0.01908 0.00125 0.00327

In12 moved by -0.00002 0.01500 -0.00033
Si1 0.00017 0.00377 0.00383
Si2 -0.00014 -0.00202 -0.00241
Si3 -0.00017 0.00099 -0.00141
Si4 0.00015 -0.00069 0.00187
Si5 -0.00011 0.00084 0.00282
Si6 0.00025 0.00010 -0.00093
Si7 -0.00022 0.00292 0.00016
Si8 -0.00031 -0.00414 -0.00489
Si9 0.00022 0.00080 -0.00247
Si10 -0.00005 -0.00092 0.00186
Si11 0.00028 -0.00236 0.00251
Si12 -0.00040 0.00064 -0.00384
Si13 0.00014 0.00155 0.00170
Si14 0.00009 0.00447 0.00687
Si15 -0.00024 -0.00025 0.00323
Si16 0.00007 -0.00073 0.00174
Si17 -0.00021 -0.00042 0.00081
Si18 0.00016 0.00004 0.00107
Si19 -0.00157 -0.00353 -0.00452
Si20 0.00001 -0.00274 -0.00019
Si21 0.00001 0.00130 -0.00021
Si22 0.00299 -0.00010 -0.00001
Si23 -0.00029 -0.00063 -0.00346
Si24 -0.00031 0.00265 -0.00559
Ni1 0.00022 -0.00207 -0.00002
Ni2 0.00024 0.00182 -0.00113
Ni3 -0.00031 -0.00051 -0.00030
Ni4 0.00024 -0.00038 0.00006
Ni5 -0.00021 -0.00114 -0.00079
Ni6 -0.00001 0.00113 -0.00023
Ni7 0.00036 -0.00261 0.00291
Ni8 -0.00054 0.00182 -0.00172
Ni9 -0.00002 -0.00082 0.00014
Ni10 -0.00030 0.00054 0.00036
Ni11 0.00050 0.00028 0.00099
Ni12 0.00010 0.00084 0.00424
Ni13 -0.00017 -0.00131 0.00053
Ni14 0.00045 -0.00102 -0.00108
Ni15 -0.00013 0.00092 -0.00109
Ni16 0.00034 -0.00071 -0.00149
Ni17 -0.00005 -0.00055 -0.00184
Ni18 0.00017 0.00102 -0.00065
Ni19 0.00165 -0.00063 0.00150
Ni20 -0.00042 0.00127 -0.00195
Ni21 -0.00168 -0.00047 0.00081
Ni22 -0.00110 0.00185 0.00016
Ni23 -0.00020 -0.00150 -0.00265
Ni24 -0.00025 0.00130 0.00163
In1 0.00000 0.00049 0.00015
In2 -0.00012 -0.00087 0.00121
In3 0.00042 -0.00050 0.00575
In4 -0.00011 -0.00159 -0.00081
In5 0.00110 -0.00101 -0.00647
In6 0.00019 0.04351 0.01104
In7 -0.00011 -0.00524 0.00150
In8 -0.00077 0.00196 -0.00388
In9 -0.00007 -0.00042 0.00156
In10 0.00000 -0.00012 0.00147
In11 0.00029 0.00097 -0.00060
In12 -0.00013 -0.05383 -0.01544
In13 -0.00016 0.00566 -0.02060
In14 -0.00005 -0.00227 0.00229
In15 -0.00043 0.00084 0.00142
In16 0.00055 0.01180 0.02448

In12 moved by 0.00002 -0.01500 0.00033
Si1 0.00016 0.00379 0.00400
Si2 -0.00014 -0.00239 -0.00266
Si3 -0.00017 0.00098 -0.00146
Si4 0.00017 -0.00069 0.00179
Si5 -0.00013 0.00091 0.00291
Si6 0.00024 0.00017 -0.00121
Si7 -0.00021 0.00308 0.00007
Si8 -0.00032 -0.00422 -0.00497
Si9 0.00021 0.00086 -0.00252
Si10 0.00000 -0.00107 0.00459
Si11 0.00030 -0.00050 0.00425
Si12 -0.00041 0.00065 -0.00386
Si13 0.00012 0.00145 0.00149
Si14 0.00009 0.00445 0.00687
Si15 -0.00026 -0.00019 0.00330
Si16 0.00009 -0.00083 0.00173
Si17 -0.00024 -0.00050 0.00084
Si18 0.00017 -0.00008 0.00102
Si19 -0.00159 -0.00345 -0.00452
Si20 0.00003 -0.00199 -0.00044
Si21 0.00001 0.00129 -0.00117
Si22 0.00298 -0.00010 0.00004
Si23 -0.00029 -0.00064 -0.00346
Si24 -0.00028 -0.00078 -0.00421
Ni1 0.00020 -0.00213 -0.00017
Ni2 0.00025 0.00160 -0.00054
Ni3 -0.00031 -0.00041 -0.00030
Ni4 0.00024 -0.00049 -0.00003
Ni5 -0.00021 -0.00109 -0.00061
Ni6 -0.00001 0.00111 0.00001
Ni7 0.00035 0.00013 0.00228
Ni8 -0.00052 0.00184 -0.00158
Ni9 -0.00001 -0.00048 0.00046
Ni10 -0.00032 0.00080 0.00076
Ni11 0.00052 0.00026 0.00104
Ni12 0.00002 0.00239 -0.00120
Ni13 -0.00016 -0.00115 -0.00010
Ni14 0.00044 -0.00104 -0.00107
Ni15 -0.00012 0.00012 -0.00117
Ni16 0.00036 -0.00012 -0.00065
Ni17 -0.00002 -0.00049 -0.00181
Ni18 0.00018 0.00105 -0.00032
Ni19 0.00167 -0.00062 0.00144
Ni20 -0.00042 -0.00013 -0.00164
Ni21 -0.00170 -0.00044 0.00084
Ni22 -0.00108 0.00183 0.00016
Ni23 -0.00021 -0.00017 -0.00193
Ni24 -0.00023 0.00127 0.00166
In1 -0.00001 0.00063 -0.00010
In2 -0.00013 -0.00100 0.00133
In3 0.00040 -0.00053 0.00573
In4 -0.00013 -0.00167 -0.00076
In5 0.00113 -0.00104 -0.00655
In6 -0.00003 -0.03770 -0.00446
In7 0.00001 0.00509 0.00548
In8 -0.00078 0.00196 -0.00388
In9 -0.00006 -0.00039 0.00153
In10 -0.00001 -0.00015 0.00149
In11 0.00031 0.00098 -0.00062
In12 0.00046 0.03828 0.02109
In13 0.00013 0.00153 -0.00403
In14 -0.00002 -0.00217 0.00223
In15 -0.00043 0.00083 0.00145
In16 -0.00030 -0.00847 -0.01789

In12 moved by -0.00049 -0.00092 0.01496
Si1 0.00017 0.00373 0.00388
Si2 -0.00014 -0.00250 -0.00269
Si3 -0.00016 0.00096 -0.00129
Si4 0.00015 -0.00069 0.00177
Si5 -0.00012 0.00095 0.00284
Si6 0.00024 0.00005 -0.00102
Si7 -0.00019 0.00332 0.00092
Si8 -0.00032 -0.00413 -0.00493
Si9 0.00022 0.00079 -0.00257
Si10 0.00000 -0.00156 0.00497
Si11 0.00028 0.00111 0.00344
Si12 -0.00041 0.00066 -0.00379
Si13 0.00014 0.00132 0.00147
Si14 0.00007 0.00447 0.00693
Si15 -0.00022 -0.00025 0.00332
Si16 0.00008 -0.00067 0.00168
Si17 -0.00023 -0.00030 0.00072
Si18 0.00015 -0.00001 0.00121
Si19 -0.00159 -0.00350 -0.00449
Si20 0.00002 -0.00217 -0.00042
Si21 0.00004 0.00108 0.00074
Si22 0.00296 -0.00012 0.00004
Si23 -0.00030 -0.00060 -0.00344
Si24 -0.00026 0.00156 -0.00280
Ni1 0.00021 -0.00209 -0.00011
Ni2 0.00025 0.00157 -0.00058
Ni3 -0.00032 -0.00046 -0.00030
Ni4 0.00025 -0.00043 0.00009
Ni5 -0.00020 -0.00115 -0.00037
Ni6 0.00000 0.00123 0.00011
Ni7 0.00030 -0.00198 -0.00096
Ni8 -0.00054 0.00179 -0.00169
Ni9 -0.00005 -0.00040 -0.00096
Ni10 -0.00031 0.00088 0.00079
Ni11 0.00052 0.00029 0.00104
Ni12 0.00002 0.00252 -0.00009
Ni13 -0.00016 -0.00118 0.00062
Ni14 0.00045 -0.00100 -0.00119
Ni15 -0.00012 0.00038 -0.00123
Ni16 0.00033 -0.00034 -0.00126
Ni17 -0.00005 -0.00051 -0.00189
Ni18 0.00019 0.00093 -0.00054
Ni19 0.00168 -0.00063 0.00142
Ni20 -0.00046 0.00054 -0.00479
Ni21 -0.00166 -0.00041 0.00077
Ni22 -0.00110 0.00180 0.00013
Ni23 -0.00027 -0.00065 -0.00725
Ni24 -0.00025 0.00129 0.00167
In1 -0.00001 0.00060 -0.00024
In2 -0.00013 -0.00095 0.00109
In3 0.00041 -0.00053 0.00575
In4 -0.00014 -0.00162 -0.00079
In5 0.00111 -0.00104 -0.00652
In6 0.00060 0.00792 0.02382
In7 0.00002 -0.00089 0.01652
In8 -0.00077 0.00198 -0.00391
In9 -0.00008 -0.00032 0.00156
In10 0.00000 -0.00017 0.00120
In11 0.00029 0.00095 -0.00062
In12 -0.00038 -0.02442 -0.06760
In13 0.00055 -0.00650 0.00886
In14 -0.00002 -0.00221 0.00225
In15 -0.00042 0.00085 0.00148
In16 -0.00033 0.02088 0.02725

In12 moved by 0.00049 0.00092 -0.01496
Si1 0.00016 0.00383 0.00395
Si2 -0.00014 -0.00192 -0.00239
Si3 -0.00018 0.00100 -0.00158
Si4 0.00017 -0.00068 0.00189
Si5 -0.00012 0.00080 0.00290
Si6 0.00024 0.00022 -0.00113
Si7 -0.00024 0.00266 -0.00069
Si8 -0.00031 -0.00422 -0.00494
Si9 0.00021 0.00086 -0.00242
Si10 -0.00005 -0.00042 0.00144
Si11 0.00031 -0.00396 0.00332
Si12 -0.00040 0.00064 -0.00391
Si13 0.00013 0.00167 0.00173
Si14 0.00011 0.00444 0.00680
Si15 -0.00028 -0.00019 0.00320
Si16 0.00008 -0.00089 0.00179
Si17 -0.00022 -0.00063 0.00095
Si18 0.00017 -0.00003 0.00088
Si19 -0.00158 -0.00347 -0.00455
Si20 0.00002 -0.00258 -0.00020
Si21 -0.00002 0.00152 -0.00211
Si22 0.00300 -0.00008 0.00000
Si23 -0.00028 -0.00066 -0.00347
Si24 -0.00033 0.00035 -0.00717
Ni1 0.00020 -0.00211 -0.00008
Ni2 0.00023 0.00186 -0.00109
Ni3 -0.00030 -0.00046 -0.00031
Ni4 0.00024 -0.00044 -0.00005
Ni5 -0.00022 -0.00109 -0.00103
Ni6 -0.00002 0.00101 -0.00033
Ni7 0.00042 -0.00055 0.00617
Ni8 -0.00053 0.00187 -0.00160
Ni9 0.00002 -0.00089 0.00155
Ni10 -0.00031 0.00046 0.00036
Ni11 0.00050 0.00025 0.00099
Ni12 0.00010 0.00073 0.00311
Ni13 -0.00017 -0.00129 -0.00022
Ni14 0.00044 -0.00105 -0.00096
Ni15 -0.00014 0.00066 -0.00104
Ni16 0.00036 -0.00046 -0.00088
Ni17 -0.00002 -0.00054 -0.00174
Ni18 0.00016 0.00114 -0.00042
Ni19 0.00164 -0.00063 0.00152
Ni20 -0.00038 0.00060 0.00116
Ni21 -0.00172 -0.00050 0.00089
Ni22 -0.00108 0.00189 0.00020
Ni23 -0.00013 -0.00100 0.00275
Ni24 -0.00023 0.00128 0.00162
In1 0.00001 0.00052 0.00030
In2 -0.00012 -0.00093 0.00144
In3 0.00041 -0.00050 0.00572
In4 -0.00010 -0.00165 -0.00079
In5 0.00112 -0.00102 -0.00651
In6 -0.00044 -0.00239 -0.01880
In7 -0.00012 0.00052 -0.00892
In8 -0.00079 0.00194 -0.00385
In9 -0.00004 -0.00049 0.00152
In10 -0.00001 -0.00010 0.00176
In11 0.00031 0.00100 -0.00061
In12 0.00064 0.00956 0.07544
In13 -0.00061 0.01432 -0.03447
In14 -0.00004 -0.00223 0.00227
In15 -0.00044 0.00081 0.00140
In16 0.00068 -0.01836 -0.02079

In13 moved by 0.01500 0.00001 -0.00028
Si1 0.00017 0.00378 0.00391
Si2 -0.00016 -0.00220 -0.00253
Si3 -0.00015 0.00097 -0.00143
Si4 0.00015 -0.00069 0.00183
Si5 -0.00012 0.00088 0.00288
Si6 0.00020 0.00013 -0.00107
Si7 -0.00027 0.00300 0.00012
Si8 -0.00032 -0.00418 -0.00494
Si9 0.00021 0.00083 -0.00250
Si10 0.00003 -0.00099 0.00322
Si11 0.00029 -0.00143 0.00339
Si12 -0.00040 0.00064 -0.00386
Si13 0.00048 0.00150 0.00162
Si14 0.00008 0.00445 0.00685
Si15 -0.00025 -0.00021 0.00325
Si16 -0.00008 -0.00079 0.00175
Si17 -0.00008 -0.00046 0.00082
Si18 0.00022 -0.00003 0.00103
Si19 -0.00158 -0.00349 -0.00452
Si20 0.00082 -0.00237 -0.00032
Si21 0.00276 0.00133 -0.00068
Si22 0.00298 -0.00011 0.00002
Si23 -0.00029 -0.00063 -0.00345
Si24 0.01575 0.00067 -0.00557
Ni1 0.00022 -0.00210 -0.00009
Ni2 0.00023 0.00171 -0.00084
Ni3 -0.00031 -0.00046 -0.00030
Ni4 0.00024 -0.00044 0.00002
Ni5 -0.00018 -0.00112 -0.00070
Ni6 0.00000 0.00112 -0.00012
Ni7 0.00036 -0.00124 0.00263
Ni8 -0.00054 0.00183 -0.00166
Ni9 -0.00002 -0.00065 0.00029
Ni10 -0.00030 0.00067 0.00057
Ni11 0.00051 0.00027 0.00102
Ni12 0.00023 0.00163 0.00152
Ni13 -0.00010 -0.00123 0.00020
Ni14 0.00045 -0.00102 -0.00107
Ni15 0.00025 0.00052 -0.00117
Ni16 -0.00045 -0.00041 -0.00107
Ni17 -0.00008 -0.00052 -0.00180
Ni18 0.00002 0.00103 -0.00048
Ni19 0.00167 -0.00064 0.00147
Ni20 -0.00448 0.00059 -0.00168
Ni21 -0.00170 -0.00046 0.00083
Ni22 -0.00108 0.00185 0.00017
Ni23 0.01416 -0.00062 -0.00309
Ni24 -0.00024 0.00130 0.00166
In1 0.00004 0.00056 0.00002
In2 -0.00016 -0.00093 0.00127
In3 0.00040 -0.00051 0.00573
In4 -0.00012 -0.00162 -0.00079
In5 0.00112 -0.00103 -0.00651
In6 0.00000 0.00275 0.00239
In7 -0.00015 -0.00009 0.00356
In8 -0.00079 0.00196 -0.00388
In9 -0.00021 -0.00041 0.00155
In10 0.00011 -0.00013 0.00149
In11 0.00030 0.00097 -0.00061
In12 -0.00329 -0.00756 0.00336
In13 -0.05044 0.00316 -0.01068
In14 -0.00002 -0.00222 0.00227
In15 -0.00043 0.00083 0.00143
In16 0.02429 0.00204 0.00326

In13 moved by -0.01500 -0.00001 0.00028
Si1 0.00016 0.00378 0.00391
Si2 -0.00012 -0.00221 -0.00253
Si3 -0.00019 0.00099 -0.00144
Si4 0.00017 -0.00069 0.00183
Si5 -0.00012 0.00087 0.00286
Si6 0.00029 0.00013 -0.00107
Si7 -0.00016 0.00300 0.00010
Si8 -0.00032 -0.00418 -0.00493
Si9 0.00022 0.00083 -0.00250
Si10 -0.00009 -0.00100 0.00322
Si11 0.00029 -0.00140 0.00340
Si12 -0.00041 0.00065 -0.00384
Si13 -0.00022 0.00151 0.00159
Si14 0.00010 0.00446 0.00689
Si15 -0.00025 -0.00022 0.00327
Si16 0.00024 -0.00078 0.00173
Si17 -0.00036 -0.00046 0.00084
Si18 0.00010 -0.00001 0.00106
Si19 -0.00159 -0.00349 -0.00452
Si20 -0.00078 -0.00237 -0.00029
Si21 -0.00274 0.00133 -0.00056
Si22 0.00299 -0.00009 0.00002
Si23 -0.00029 -0.00064 -0.00346
Si24 -0.01635 0.00059 -0.00501
Ni1 0.00020 -0.00210 -0.00010
Ni2 0.00025 0.00171 -0.00085
Ni3 -0.00031 -0.00046 -0.00031
Ni4 0.00024 -0.00043 0.00002
Ni5 -0.00024 -0.00112 -0.00069
Ni6 -0.00002 0.00113 -0.00010
Ni7 0.00035 -0.00123 0.00262
Ni8 -0.00053 0.00183 -0.00165
Ni9 -0.00001 -0.00065 0.00030
Ni10 -0.00032 0.00068 0.00057
Ni11 0.00051 0.00027 0.00102
Ni12 -0.00012 0.00163 0.00153
Ni13 -0.00023 -0.00123 0.00020
Ni14 0.00044 -0.00103 -0.00108
Ni15 -0.00051 0.00052 -0.00111
Ni16 0.00115 -0.00041 -0.00109
Ni17 0.00001 -0.00052 -0.00184
Ni18 0.00033 0.00103 -0.00049
Ni19 0.00166 -0.00062 0.00147
Ni20 0.00364 0.00058 -0.00186
Ni21 -0.00168 -0.00045 0.00082
Ni22 -0.00110 0.00184 0.00016
Ni23 -0.01458 -0.00064 -0.00249
Ni24 -0.00023 0.00128 0.00164
In1 -0.00004 0.00056 0.00003
In2 -0.00009 -0.00093 0.00127
In3 0.00042 -0.00052 0.00575
In4 -0.00012 -0.00164 -0.00079
In5 0.00111 -0.00103 -0.00651
In6 0.00013 0.00276 0.00238
In7 0.00005 -0.00010 0.00355
In8 -0.00077 0.00196 -0.00389
In9 0.00008 -0.00041 0.00152
In10 -0.00012 -0.00013 0.00148
In11 0.00029 0.00098 -0.00061
In12 0.00363 -0.00758 0.00325
In13 0.05043 0.00346 -0.01256
In14 -0.00004 -0.00222 0.00225
In15 -0.00043 0.00084 0.00145
In16 -0.02402 0.00185 0.00415

In13 moved by -0.00002 0.01500 -0.00033
Si1 0.00016 0.00378 0.00386
Si2 -0.00014 -0.00206 -0.00270
Si3 -0.00018 0.00091 -0.00146
Si4 0.00016 -0.00071 0.00181
Si5 -0.00012 0.00088 0.00289
Si6 0.00026 0.00012 -0.00097
Si7 -0.00023 0.00278 -0.00034
Si8 -0.00032 -0.00417 -0.00494
Si9 0.00021 0.00083 -0.00250
Si10 -0.00001 -0.00107 0.00366
Si11 0.00027 -0.00061 0.00295
Si12 -0.00040 0.00062 -0.00384
Si13 0.00012 0.00128 0.00159
Si14 0.00009 0.00440 0.00688
Si15 -0.00025 -0.00024 0.00318
Si16 0.00010 -0.00055 0.00212
Si17 -0.00021 -0.00054 0.00120
Si18 0.00018 0.00001 0.00098
Si19 -0.00158 -0.00341 -0.00452
Si20 0.00003 -0.00257 0.00041
Si21 -0.00003 0.00660 -0.00225
Si22 0.00296 -0.00012 0.00000
Si23 -0.00032 -0.00064 -0.00347
Si24 0.00002 0.01328 0.00991
Ni1 0.00021 -0.00208 -0.00014
Ni2 0.00025 0.00170 -0.00071
Ni3 -0.00031 -0.00046 -0.00029
Ni4 0.00025 -0.00041 0.00003
Ni5 -0.00021 -0.00119 -0.00074
Ni6 -0.00001 0.00110 -0.00002
Ni7 0.00034 -0.00145 0.00259
Ni8 -0.00053 0.00183 -0.00163
Ni9 -0.00001 -0.00040 0.00038
Ni10 -0.00031 0.00063 0.00079
Ni11 0.00050 0.00027 0.00104
Ni12 0.00006 0.00169 0.00171
Ni13 -0.00016 -0.00121 -0.00059
Ni14 0.00045 -0.00105 -0.00099
Ni15 -0.00012 0.00059 -0.00088
Ni16 0.00031 -0.00033 -0.00304
Ni17 -0.00006 -0.00053 -0.00195
Ni18 0.00016 0.00092 -0.00091
Ni19 0.00167 -0.00061 0.00147
Ni20 -0.00031 0.00196 0.00328
Ni21 -0.00168 -0.00047 0.00088
Ni22 -0.00108 0.00187 0.00018
Ni23 -0.00032 -0.00151 -0.00879
Ni24 -0.00023 0.00128 0.00165
In1 -0.00001 0.00056 0.00002
In2 -0.00012 -0.00093 0.00125
In3 0.00042 -0.00051 0.00575
In4 -0.00011 -0.00165 -0.00080
In5 0.00111 -0.00102 -0.00653
In6 0.00008 0.00332 0.00299
In7 -0.00006 -0.00030 0.00289
In8 -0.00077 0.00195 -0.00392
In9 -0.00008 -0.00041 0.00153
In10 -0.00001 -0.00028 0.00164
In11 0.00029 0.00099 -0.00059
In12 -0.00004 -0.00556 -0.00728
In13 -0.00026 -0.06556 -0.02092
In14 -0.00003 -0.00221 0.00229
In15 -0.00043 0.00083 0.00140
In16 0.00035 0.04984 0.01250

In13 moved by 0.00002 -0.01500 0.00033
Si1 0.00017 0.00377 0.00396
Si2 -0.00014 -0.00235 -0.00237
Si3 -0.00016 0.00105 -0.00141
Si4 0.00016 -0.00067 0.00185
Si5 -0.00012 0.00087 0.00284
Si6 0.00023 0.00014 -0.00117
Si7 -0.00021 0.00322 0.00058
Si8 -0.00032 -0.00419 -0.00492
Si9 0.00022 0.00082 -0.00249
Si10 -0.00004 -0.00091 0.00278
Si11 0.00031 -0.00223 0.00386
Si12 -0.00041 0.00068 -0.00385
Si13 0.00015 0.00171 0.00162
Si14 0.00009 0.00452 0.00685
Si15 -0.00024 -0.00019 0.00335
Si16 0.00006 -0.00103 0.00134
Si17 -0.00024 -0.00038 0.00047
Si18 0.00014 -0.00005 0.00111
Si19 -0.00159 -0.00357 -0.00452
Si20 0.00001 -0.00215 -0.00103
Si21 0.00005 -0.00404 0.00084
Si22 0.00301 -0.00008 0.00004
Si23 -0.00026 -0.00063 -0.00345
Si24 -0.00062 -0.01157 -0.02008
Ni1 0.00020 -0.00211 -0.00004
Ni2 0.00024 0.00172 -0.00097
Ni3 -0.00031 -0.00046 -0.00032
Ni4 0.00024 -0.00046 0.00001
Ni5 -0.00021 -0.00104 -0.00066
Ni6 -0.00001 0.00114 -0.00020
Ni7 0.00037 -0.00102 0.00265
Ni8 -0.00054 0.00183 -0.00167
Ni9 -0.00002 -0.00089 0.00021
Ni10 -0.00031 0.00071 0.00034
Ni11 0.00052 0.00026 0.00100
Ni12 0.00006 0.00157 0.00134
Ni13 -0.00016 -0.00126 0.00099
Ni14 0.00044 -0.00100 -0.00117
Ni15 -0.00013 0.00046 -0.00138
Ni16 0.00038 -0.00051 0.00089
Ni17 -0.00002 -0.00051 -0.00169
Ni18 0.00019 0.00115 -0.00006
Ni19 0.00165 -0.00065 0.00147
Ni20 -0.00053 -0.00074 -0.00678
Ni21 -0.00170 -0.00044 0.00078
Ni22 -0.00109 0.00181 0.00015
Ni23 -0.00009 -0.00032 0.00399
Ni24 -0.00024 0.00129 0.00164
In1 0.00001 0.00056 0.00003
In2 -0.00013 -0.00094 0.00129
In3 0.00040 -0.00052 0.00572
In4 -0.00014 -0.00162 -0.00078
In5 0.00112 -0.00104 -0.00650
In6 0.00005 0.00223 0.00174
In7 -0.00003 0.00012 0.00424
In8 -0.00078 0.00197 -0.00385
In9 -0.00005 -0.00041 0.00155
In10 -0.00001 0.00003 0.00134
In11 0.00031 0.00096 -0.00063
In12 0.00039 -0.00958 0.01432
In13 0.00022 0.07264 -0.00410
In14 -0.00003 -0.00223 0.00224
In15 -0.00043 0.00084 0.00147
In16 -0.00008 -0.04628 -0.00482

In13 moved by -0.00049 -0.00092 0.01496
Si1 0.00016 0.00380 0.00393
Si2 -0.00014 -0.00231 -0.00263
Si3 -0.00017 0.00111 -0.00138
Si4 0.00017 -0.00071 0.00179
Si5 -0.00013 0.00086 0.00294
Si6 0.00025 0.00011 -0.00116
Si7 -0.00022 0.00303 0.00008
Si8 -0.00031 -0.00419 -0.00492
Si9 0.00020 0.00084 -0.00252
Si10 -0.00002 -0.00098 0.00349
Si11 0.00030 -0.00143 0.00402
Si12 -0.00039 0.00065 -0.00385
Si13 0.00013 0.00253 0.00246
Si14 0.00012 0.00444 0.00685
Si15 -0.00027 -0.00021 0.00325
Si16 0.00009 -0.00103 0.00216
Si17 -0.00024 -0.00054 0.00059
Si18 0.00017 -0.00002 0.00084
Si19 -0.00156 -0.00348 -0.00454
Si20 0.00005 -0.00231 0.00251
Si21 -0.00001 -0.00027 0.00735
Si22 0.00298 -0.00008 -0.00001
Si23 -0.00031 -0.00068 -0.00343
Si24 -0.00085 0.01298 0.00580
Ni1 0.00020 -0.00207 -0.00011
Ni2 0.00025 0.00183 -0.00068
Ni3 -0.00031 -0.00047 -0.00032
Ni4 0.00024 -0.00044 -0.00003
Ni5 -0.00021 -0.00109 -0.00093
Ni6 -0.00001 0.00106 -0.00015
Ni7 0.00035 -0.00128 0.00239
Ni8 -0.00052 0.00182 -0.00164
Ni9 -0.00001 -0.00084 0.00063
Ni10 -0.00031 0.00060 0.00039
Ni11 0.00050 0.00029 0.00103
Ni12 0.00004 0.00147 0.00089
Ni13 -0.00018 -0.00131 0.00012
Ni14 0.00043 -0.00102 -0.00097
Ni15 -0.00015 0.00045 -0.00140
Ni16 0.00037 -0.00087 -0.00188
Ni17 -0.00005 -0.00051 -0.00177
Ni18 0.00020 0.00077 -0.00053
Ni19 0.00164 -0.00064 0.00150
Ni20 0.00030 0.00680 0.02585
Ni21 -0.00168 -0.00047 0.00088
Ni22 -0.00109 0.00185 0.00016
Ni23 -0.00064 -0.00914 0.01329
Ni24 -0.00023 0.00130 0.00161
In1 -0.00002 0.00054 0.00003
In2 -0.00010 -0.00093 0.00135
In3 0.00041 -0.00047 0.00572
In4 -0.00010 -0.00163 -0.00077
In5 0.00112 -0.00104 -0.00652
In6 0.00009 0.00436 0.00325
In7 -0.00004 -0.00093 0.00358
In8 -0.00078 0.00197 -0.00390
In9 -0.00006 -0.00047 0.00145
In10 0.00000 -0.00007 0.00147
In11 0.00030 0.00098 -0.00059
In12 0.00079 -0.01579 0.02586
In13 0.00092 -0.00187 -0.09796
In14 -0.00004 -0.00225 0.00225
In15 -0.00044 0.00082 0.00142
In16 -0.00119 0.00658 0.00143

In13 moved by 0.00049 0.00092 -0.01496
Si1 0.00017 0.00376 0.00390
Si2 -0.00014 -0.00210 -0.00243
Si3 -0.00017 0.00085 -0.00148
Si4 0.00015 -0.00066 0.00187
Si5 -0.00012 0.00089 0.00280
Si6 0.00024 0.00016 -0.00098
Si7 -0.00022 0.00298 0.00016
Si8 -0.00032 -0.00417 -0.00494
Si9 0.00023 0.00081 -0.00248
Si10 -0.00003 -0.00102 0.00294
Si11 0.00028 -0.00140 0.00281
Si12 -0.00041 0.00065 -0.00384
Si13 0.00014 0.00047 0.00071
Si14 0.00007 0.00447 0.00689
Si15 -0.00023 -0.00022 0.00328
Si16 0.00006 -0.00055 0.00131
Si17 -0.00021 -0.00038 0.00109
Si18 0.00015 -0.00003 0.00125
Si19 -0.00160 -0.00350 -0.00450
Si20 -0.00001 -0.00245 -0.00322
Si21 0.00003 0.00294 -0.00891
Si22 0.00299 -0.00012 0.00005
Si23 -0.00028 -0.00059 -0.00348
Si24 0.00033 -0.01150 -0.01576
Ni1 0.00021 -0.00213 -0.00008
Ni2 0.00023 0.00159 -0.00100
Ni3 -0.00032 -0.00045 -0.00029
Ni4 0.00025 -0.00044 0.00006
Ni5 -0.00020 -0.00114 -0.00047
Ni6 -0.00001 0.00119 -0.00008
Ni7 0.00037 -0.00120 0.00282
Ni8 -0.00055 0.00184 -0.00167
Ni9 -0.00003 -0.00046 -0.00004
Ni10 -0.00031 0.00074 0.00075
Ni11 0.00053 0.00024 0.00100
Ni12 0.00008 0.00181 0.00215
Ni13 -0.00015 -0.00116 0.00031
Ni14 0.00046 -0.00104 -0.00119
Ni15 -0.00011 0.00060 -0.00088
Ni16 0.00032 0.00005 -0.00027
Ni17 -0.00002 -0.00053 -0.00186
Ni18 0.00015 0.00131 -0.00044
Ni19 0.00168 -0.00061 0.00144
Ni20 -0.00120 -0.00624 -0.03176
Ni21 -0.00170 -0.00044 0.00078
Ni22 -0.00108 0.00184 0.00016
Ni23 0.00032 0.00789 -0.01856
Ni24 -0.00025 0.00128 0.00169
In1 0.00002 0.00058 0.00003
In2 -0.00014 -0.00094 0.00119
In3 0.00041 -0.00056 0.00575
In4 -0.00014 -0.00163 -0.00081
In5 0.00111 -0.00102 -0.00651
In6 0.00005 0.00119 0.00147
In7 -0.00006 0.00075 0.00349
In8 -0.00078 0.00196 -0.00387
In9 -0.00007 -0.00035 0.00163
In10 -0.00002 -0.00019 0.00150
In11 0.00029 0.00096 -0.00063
In12 -0.00041 0.00001 -0.01778
In13 -0.00102 0.01033 0.07613
In14 -0.00002 -0.00219 0.00228
In15 -0.00042 0.00085 0.00145
In16 0.00140 -0.00359 0.00507

In14 moved by 0.01500 0.00001 -0.00028
Si1 0.00017 0.00376 0.00392
Si2 -0.00015 -0.00222 -0.00253
Si3 -0.00018 0.00098 -0.00141
Si4 0.00008 -0.00068 0.00185
Si5 -0.00013 0.00089 0.00284
Si6 0.00024 0.00012 -0.00106
Si7 -0.00023 0.00302 0.00014
Si8 -0.00021 -0.00417 -0.00495
Si9 0.00030 0.00080 -0.00254
Si10 -0.00001 -0.00099 0.00321
Si11 0.00030 -0.00142 0.00340
Si12 -0.00015 0.00058 -0.00381
Si13 0.00014 0.00148 0.00161
Si14 0.00008 0.00431 0.00685
Si15 -0.00030 -0.00021 0.00323
Si16 0.00007 -0.00078 0.00176
Si17 -0.00021 -0.00046 0.00081
Si18 0.00020 0.00001 0.00096
Si19 -0.00146 -0.00312 -0.00447
Si20 0.00003 -0.00236 -0.00030
Si21 0.00001 0.00131 -0.00066
Si22 0.00271 -0.00047 -0.00006
Si23 -0.00045 -0.00042 -0.00384
Si24 -0.00031 0.00092 -0.00492
Ni1 0.00024 -0.00209 -0.00012
Ni2 0.00025 0.00170 -0.00085
Ni3 -0.00021 -0.00047 -0.00028
Ni4 0.00024 -0.00041 0.00002
Ni5 -0.00020 -0.00111 -0.00072
Ni6 0.00004 0.00113 -0.00011
Ni7 0.00036 -0.00124 0.00263
Ni8 -0.00067 0.00181 -0.00162
Ni9 -0.00002 -0.00063 0.00028
Ni10 -0.00030 0.00065 0.00055
Ni11 0.00021 0.00023 0.00102
Ni12 0.00005 0.00162 0.00151
Ni13 -0.00018 -0.00125 0.00017
Ni14 0.00040 -0.00097 -0.00122
Ni15 -0.00012 0.00053 -0.00112
Ni16 0.00034 -0.00040 -0.00109
Ni17 -0.00001 -0.00056 -0.00175
Ni18 0.00018 0.00105 -0.00046
Ni19 0.00198 -0.00079 0.00096
Ni20 -0.00043 0.00057 -0.00183
Ni21 -0.00164 -0.00058 0.00078
Ni22 -0.00116 0.00179 0.00081
Ni23 -0.00019 -0.00083 -0.00230
Ni24 -0.00028 0.00162 0.00176
In1 -0.00002 0.00057 0.00005
In2 -0.00011 -0.00096 0.00127
In3 0.01364 0.00058 0.00691
In4 -0.00315 -0.00158 -0.00032
In5 0.00056 -0.00096 -0.00642
In6 0.00007 0.00277 0.00237
In7 -0.00006 -0.00009 0.00360
In8 -0.00050 0.00195 -0.00395
In9 -0.00005 -0.00039 0.00157
In10 -0.00004 -0.00013 0.00148
In11 0.01450 0.00030 -0.00180
In12 0.00016 -0.00761 0.00339
In13 -0.00001 0.00362 -0.01223
In14 -0.02128 -0.00259 0.00234
In15 -0.00326 0.00069 0.00126
In16 0.00013 0.00161 0.00343

In14 moved by -0.01500 -0.00001 0.00028
Si1 0.00016 0.00379 0.00391
Si2 -0.00013 -0.00220 -0.00253
Si3 -0.00016 0.00098 -0.00145
Si4 0.00024 -0.00070 0.00181
Si5 -0.00012 0.00087 0.00289
Si6 0.00025 0.00015 -0.00108
Si7 -0.00020 0.00299 0.00011
Si8 -0.00043 -0.00418 -0.00492
Si9 0.00013 0.00085 -0.00245
Si10 -0.00004 -0.00100 0.00323
Si11 0.00028 -0.00141 0.00342
Si12 -0.00065 0.00070 -0.00387
Si13 0.00012 0.00152 0.00158
Si14 0.00011 0.00460 0.00688
Si15 -0.00021 -0.00022 0.00330
Si16 0.00009 -0.00078 0.00170
Si17 -0.00024 -0.00046 0.00085
Si18 0.00012 -0.00005 0.00113
Si19 -0.00170 -0.00384 -0.00458
Si20 0.00001 -0.00238 -0.00031
Si21 0.00001 0.00129 -0.00069
Si22 0.00325 0.00026 0.00009
Si23 -0.00013 -0.00081 -0.00309
Si24 -0.00028 0.00093 -0.00494
Ni1 0.00017 -0.00210 -0.00007
Ni2 0.00023 0.00172 -0.00084
Ni3 -0.00041 -0.00045 -0.00033
Ni4 0.00025 -0.00046 0.00001
Ni5 -0.00021 -0.00112 -0.00067
Ni6 -0.00005 0.00112 -0.00012
Ni7 0.00036 -0.00124 0.00259
Ni8 -0.00040 0.00185 -0.00167
Ni9 -0.00001 -0.00067 0.00030
Ni10 -0.00032 0.00069 0.00058
Ni11 0.00081 0.00031 0.00101
Ni12 0.00007 0.00163 0.00153
Ni13 -0.00015 -0.00122 0.00025
Ni14 0.00050 -0.00109 -0.00093
Ni15 -0.00013 0.00051 -0.00114
Ni16 0.00035 -0.00042 -0.00106
Ni17 -0.00006 -0.00048 -0.00189
Ni18 0.00018 0.00103 -0.00050
Ni19 0.00136 -0.00047 0.00200
Ni20 -0.00041 0.00058 -0.00177
Ni21 -0.00175 -0.00034 0.00088
Ni22 -0.00102 0.00190 -0.00047
Ni23 -0.00022 -0.00082 -0.00229
Ni24 -0.00019 0.00094 0.00149
In1 0.00002 0.00055 0.00001
In2 -0.00014 -0.00091 0.00128
In3 -0.01280 -0.00098 0.00519
In4 0.00293 -0.00170 -0.00107
In5 0.00167 -0.00109 -0.00661
In6 0.00006 0.00274 0.00239
In7 -0.00003 -0.00009 0.00355
In8 -0.00105 0.00196 -0.00381
In9 -0.00007 -0.00042 0.00151
In10 0.00002 -0.00014 0.00149
In11 -0.01391 0.00105 -0.00010
In12 0.00019 -0.00758 0.00338
In13 -0.00002 0.00362 -0.01222
In14 0.02119 -0.00187 0.00233
In15 0.00239 0.00099 0.00134
In16 0.00013 0.00159 0.00346

In14 moved by -0.00002 0.01500 -0.00033
Si1 0.00016 0.00364 0.00386
Si2 -0.00014 -0.00227 -0.00255
Si3 -0.00017 0.00097 -0.00145
Si4 0.00016 -0.00073 0.00184
Si5 -0.00013 0.00098 0.00288
Si6 0.00024 0.00020 -0.00110
Si7 -0.00022 0.00307 0.00014
Si8 -0.00032 -0.00417 -0.00559
Si9 0.00021 0.00085 -0.00274
Si10 -0.00003 -0.00099 0.00320
Si11 0.00031 -0.00145 0.00341
Si12 -0.00037 0.00104 -0.00372
Si13 0.00011 0.00148 0.00166
Si14 -0.00002 0.00439 0.00720
Si15 -0.00020 -0.00023 0.00344
Si16 0.00008 -0.00075 0.00175
Si17 -0.00020 -0.00051 0.00087
Si18 0.00021 0.00005 0.00120
Si19 -0.00140 -0.00333 -0.00402
Si20 0.00003 -0.00236 -0.00030
Si21 0.00001 0.00129 -0.00066
Si22 0.00307 -0.00021 -0.00076
Si23 -0.00046 -0.00138 -0.00235
Si24 -0.00029 0.00093 -0.00493
Ni1 0.00021 -0.00204 -0.00009
Ni2 0.00024 0.00171 -0.00084
Ni3 -0.00027 -0.00052 0.00007
Ni4 0.00025 -0.00037 0.00033
Ni5 -0.00020 -0.00113 -0.00066
Ni6 -0.00001 0.00112 -0.00018
Ni7 0.00036 -0.00120 0.00268
Ni8 -0.00056 0.00166 -0.00107
Ni9 -0.00003 -0.00062 0.00031
Ni10 -0.00030 0.00064 0.00055
Ni11 0.00055 0.00033 0.00079
Ni12 0.00005 0.00161 0.00151
Ni13 -0.00017 -0.00125 0.00021
Ni14 0.00044 -0.00093 -0.00125
Ni15 -0.00013 0.00051 -0.00115
Ni16 0.00034 -0.00041 -0.00110
Ni17 -0.00014 -0.00055 -0.00198
Ni18 0.00016 0.00107 -0.00063
Ni19 0.00172 -0.00072 0.00118
Ni20 -0.00041 0.00058 -0.00180
Ni21 -0.00184 -0.00059 0.00067
Ni22 -0.00130 0.00191 -0.00014
Ni23 -0.00018 -0.00081 -0.00229
Ni24 -0.00013 0.00191 0.00213
In1 0.00000 0.00057 0.00003
In2 -0.00011 -0.00098 0.00132
In3 0.00174 0.02236 0.02101
In4 -0.00043 -0.00285 -0.00869
In5 0.00111 -0.00036 -0.00654
In6 0.00006 0.00280 0.00238
In7 -0.00005 -0.00010 0.00356
In8 -0.00078 0.00170 -0.00358
In9 -0.00008 -0.00041 0.00161
In10 -0.00003 -0.00016 0.00142
In11 0.00021 0.02008 0.01348
In12 0.00016 -0.00764 0.00339
In13 -0.00002 0.00363 -0.01225
In14 -0.00061 -0.04129 -0.01016
In15 -0.00057 -0.00131 -0.00897
In16 0.00012 0.00162 0.00346

In14 moved by 0.00002 -0.01500 0.00033
Si1 0.00017 0.00391 0.00397
Si2 -0.00014 -0.00214 -0.00251
Si3 -0.00017 0.00099 -0.00142
Si4 0.00016 -0.00064 0.00182
Si5 -0.00011 0.00077 0.00285
Si6 0.00024 0.00007 -0.00104
Si7 -0.00021 0.00294 0.00011
Si8 -0.00031 -0.00418 -0.00428
Si9 0.00022 0.00080 -0.00224
Si10 -0.00002 -0.00100 0.00324
Si11 0.00027 -0.00139 0.00341
Si12 -0.00044 0.00026 -0.00396
Si13 0.00015 0.00151 0.00153
Si14 0.00021 0.00453 0.00653
Si15 -0.00030 -0.00020 0.00309
Si16 0.00008 -0.00081 0.00171
Si17 -0.00025 -0.00041 0.00079
Si18 0.00011 -0.00009 0.00090
Si19 -0.00176 -0.00364 -0.00503
Si20 0.00001 -0.00237 -0.00031
Si21 0.00001 0.00130 -0.00069
Si22 0.00288 0.00000 0.00079
Si23 -0.00012 0.00015 -0.00452
Si24 -0.00030 0.00093 -0.00494
Ni1 0.00021 -0.00215 -0.00010
Ni2 0.00024 0.00171 -0.00085
Ni3 -0.00035 -0.00039 -0.00067
Ni4 0.00024 -0.00051 -0.00028
Ni5 -0.00022 -0.00110 -0.00073
Ni6 0.00000 0.00112 -0.00005
Ni7 0.00036 -0.00128 0.00254
Ni8 -0.00051 0.00201 -0.00225
Ni9 0.00000 -0.00067 0.00027
Ni10 -0.00032 0.00071 0.00058
Ni11 0.00047 0.00022 0.00125
Ni12 0.00006 0.00165 0.00153
Ni13 -0.00016 -0.00122 0.00021
Ni14 0.00045 -0.00113 -0.00091
Ni15 -0.00012 0.00053 -0.00111
Ni16 0.00035 -0.00041 -0.00105
Ni17 0.00006 -0.00049 -0.00167
Ni18 0.00019 0.00101 -0.00033
Ni19 0.00160 -0.00055 0.00177
Ni20 -0.00043 0.00056 -0.00180
Ni21 -0.00154 -0.00033 0.00098
Ni22 -0.00087 0.00178 0.00047
Ni23 -0.00022 -0.00084 -0.00230
Ni24 -0.00034 0.00065 0.00114
In1 0.00000 0.00056 0.00003
In2 -0.00013 -0.00090 0.00122
In3 -0.00086 -0.02312 -0.00888
In4 0.00019 -0.00051 0.00712
In5 0.00111 -0.00169 -0.00653
In6 0.00007 0.00271 0.00239
In7 -0.00004 -0.00008 0.00359
In8 -0.00077 0.00221 -0.00422
In9 -0.00004 -0.00040 0.00148
In10 0.00002 -0.00011 0.00154
In11 0.00039 -0.01832 -0.01525
In12 0.00019 -0.00755 0.00338
In13 -0.00001 0.00362 -0.01220
In14 0.00049 0.03671 0.01469
In15 -0.00029 0.00314 0.01178
In16 0.00014 0.00158 0.00343

In14 moved by -0.00049 -0.00092 0.01496
Si1 0.00017 0.00351 0.00410
Si2 -0.00015 -0.00219 -0.00250
Si3 -0.00016 0.00096 -0.00141
Si4 0.00017 -0.00054 0.00213
Si5 -0.00012 0.00078 0.00278
Si6 0.00025 0.00017 -0.00113
Si7 -0.00022 0.00297 0.00011
Si8 -0.00035 -0.00415 -0.00524
Si9 0.00025 0.00067 -0.00170
Si10 -0.00003 -0.00097 0.00320
Si11 0.00031 -0.00143 0.00344
Si12 -0.00053 0.00071 -0.00519
Si13 0.00014 0.00151 0.00167
Si14 0.00005 0.00440 0.00742
Si15 -0.00013 -0.00029 0.00335
Si16 0.00006 -0.00082 0.00175
Si17 -0.00022 -0.00042 0.00080
Si18 0.00021 0.00016 0.00080
Si19 -0.00177 -0.00386 -0.00479
Si20 0.00003 -0.00237 -0.00032
Si21 0.00003 0.00128 -0.00067
Si22 0.00292 -0.00057 0.00054
Si23 -0.00012 0.00235 -0.00497
Si24 -0.00032 0.00093 -0.00493
Ni1 0.00022 -0.00209 -0.00034
Ni2 0.00024 0.00163 -0.00086
Ni3 -0.00032 -0.00022 -0.00046
Ni4 0.00024 -0.00047 0.00014
Ni5 -0.00021 -0.00108 -0.00065
Ni6 -0.00002 0.00108 -0.00002
Ni7 0.00036 -0.00124 0.00263
Ni8 -0.00057 0.00203 -0.00148
Ni9 -0.00001 -0.00062 0.00027
Ni10 -0.00031 0.00067 0.00058
Ni11 0.00047 0.00017 -0.00040
Ni12 0.00006 0.00161 0.00153
Ni13 -0.00013 -0.00128 0.00016
Ni14 0.00055 -0.00111 -0.00131
Ni15 -0.00011 0.00057 -0.00121
Ni16 0.00034 -0.00043 -0.00104
Ni17 -0.00013 -0.00055 -0.00159
Ni18 0.00016 0.00103 -0.00046
Ni19 0.00112 0.00095 0.00030
Ni20 -0.00045 0.00056 -0.00176
Ni21 -0.00165 -0.00033 0.00032
Ni22 -0.00071 0.00213 0.00019
Ni23 -0.00021 -0.00081 -0.00229
Ni24 -0.00013 -0.00054 0.00065
In1 -0.00001 0.00063 0.00007
In2 -0.00011 -0.00099 0.00124
In3 0.00085 0.01218 0.01385
In4 0.00077 -0.00955 0.02725
In5 0.00120 -0.00180 -0.00690
In6 0.00004 0.00274 0.00238
In7 -0.00004 -0.00010 0.00358
In8 -0.00094 0.00210 -0.00351
In9 -0.00012 -0.00053 0.00158
In10 0.00009 -0.00010 0.00164
In11 -0.00050 0.01604 0.00911
In12 0.00017 -0.00757 0.00338
In13 -0.00001 0.00365 -0.01224
In14 -0.00087 -0.01393 -0.08024
In15 0.00006 -0.00873 0.04320
In16 0.00014 0.00158 0.00342

In14 moved by 0.00049 0.00092 -0.01496
Si1 0.00016 0.00405 0.00373
Si2 -0.00013 -0.00223 -0.00256
Si3 -0.00017 0.00100 -0.00146
Si4 0.00015 -0.00083 0.00153
Si5 -0.00012 0.00097 0.00294
Si6 0.00023 0.00010 -0.00102
Si7 -0.00021 0.00304 0.00013
Si8 -0.00029 -0.00421 -0.00461
Si9 0.00018 0.00098 -0.00330
Si10 -0.00002 -0.00102 0.00324
Si11 0.00027 -0.00140 0.00338
Si12 -0.00027 0.00059 -0.00252
Si13 0.00012 0.00149 0.00152
Si14 0.00013 0.00451 0.00631
Si15 -0.00037 -0.00013 0.00318
Si16 0.00010 -0.00074 0.00171
Si17 -0.00023 -0.00050 0.00086
Si18 0.00012 -0.00021 0.00130
Si19 -0.00138 -0.00311 -0.00425
Si20 0.00001 -0.00236 -0.00029
Si21 -0.00001 0.00131 -0.00068
Si22 0.00306 0.00040 -0.00052
Si23 -0.00047 -0.00358 -0.00183
Si24 -0.00027 0.00092 -0.00493
Ni1 0.00020 -0.00211 0.00016
Ni2 0.00024 0.00179 -0.00083
Ni3 -0.00030 -0.00069 -0.00016
Ni4 0.00024 -0.00040 -0.00010
Ni5 -0.00021 -0.00116 -0.00074
Ni6 0.00000 0.00116 -0.00020
Ni7 0.00036 -0.00124 0.00259
Ni8 -0.00050 0.00163 -0.00184
Ni9 -0.00002 -0.00068 0.00031
Ni10 -0.00031 0.00067 0.00054
Ni11 0.00055 0.00036 0.00248
Ni12 0.00005 0.00164 0.00151
Ni13 -0.00020 -0.00119 0.00026
Ni14 0.00034 -0.00093 -0.00084
Ni15 -0.00014 0.00047 -0.00105
Ni16 0.00035 -0.00039 -0.00111
Ni17 0.00006 -0.00049 -0.00206
Ni18 0.00019 0.00105 -0.00050
Ni19 0.00219 -0.00222 0.00258
Ni20 -0.00039 0.00058 -0.00185
Ni21 -0.00175 -0.00059 0.00137
Ni22 -0.00146 0.00154 0.00014
Ni23 -0.00020 -0.00083 -0.00230
Ni24 -0.00034 0.00309 0.00268
In1 0.00001 0.00049 -0.00001
In2 -0.00013 -0.00088 0.00130
In3 -0.00007 -0.01304 -0.00247
In4 -0.00108 0.00677 -0.03039
In5 0.00102 -0.00026 -0.00606
In6 0.00009 0.00277 0.00239
In7 -0.00005 -0.00008 0.00357
In8 -0.00061 0.00184 -0.00428
In9 0.00000 -0.00028 0.00150
In10 -0.00010 -0.00016 0.00133
In11 0.00118 -0.01442 -0.01034
In12 0.00017 -0.00762 0.00339
In13 -0.00002 0.00360 -0.01221
In14 0.00077 0.00970 0.08407
In15 -0.00086 0.00984 -0.03814
In16 0.00012 0.00162 0.00346

In15 moved by 0.01500 0.00001 -0.00028
Si1 0.00019 0.00379 0.00391
Si2 -0.00015 -0.00221 -0.00254
Si3 -0.00017 0.00099 -0.00144
Si4 0.00012 -0.00068 0.00183
Si5 -0.00007 0.00088 0.00288
Si6 0.00025 0.00013 -0.00109
Si7 -0.00021 0.00300 0.00012
Si8 -0.00029 -0.00422 -0.00499
Si9 0.00028 0.00083 -0.00256
Si10 -0.00003 -0.00100 0.00321
Si11 0.00030 -0.00142 0.00343
Si12 -0.00035 0.00061 -0.00388
Si13 0.00013 0.00148 0.00162
Si14 0.00009 0.00467 0.00661
Si15 -0.00025 -0.00027 0.00361
Si16 0.00007 -0.00078 0.00171
Si17 -0.00024 -0.00045 0.00091
Si18 0.00017 -0.00007 0.00117
Si19 -0.00107 -0.00396 -0.00462
Si20 0.00001 -0.00235 -0.00027
Si21 0.00001 0.00130 -0.00068
Si22 0.00704 0.00042 -0.00062
Si23 0.00139 -0.00109 -0.00390
Si24 -0.00029 0.00092 -0.00493
Ni1 0.00021 -0.00209 -0.00010
Ni2 0.00024 0.00172 -0.00083
Ni3 -0.00032 -0.00047 -0.00027
Ni4 0.00030 -0.00041 0.00001
Ni5 -0.00022 -0.00112 -0.00067
Ni6 -0.00005 0.00111 -0.00012
Ni7 0.00035 -0.00125 0.00259
Ni8 -0.00070 0.00184 -0.00158
Ni9 -0.00004 -0.00066 0.00031
Ni10 -0.00030 0.00068 0.00056
Ni11 0.00058 0.00019 0.00109
Ni12 0.00007 0.00162 0.00151
Ni13 -0.00016 -0.00123 0.00023
Ni14 0.00039 -0.00098 -0.00186
Ni15 -0.00012 0.00053 -0.00114
Ni16 0.00035 -0.00042 -0.00108
Ni17 -0.00004 -0.00053 -0.00169
Ni18 0.00018 0.00104 -0.00053
Ni19 0.00111 -0.00005 0.00270
Ni20 -0.00041 0.00057 -0.00183
Ni21 -0.00172 -0.00032 0.00181
Ni22 -0.00108 0.00173 0.00002
Ni23 -0.00020 -0.00083 -0.00228
Ni24 -0.00237 0.00087 0.00242
In1 0.00000 0.00055 0.00002
In2 -0.00013 -0.00093 0.00130
In3 0.01379 -0.00076 0.00547
In4 -0.00064 -0.00171 -0.00075
In5 0.00092 -0.00098 -0.00636
In6 0.00007 0.00276 0.00238
In7 -0.00006 -0.00009 0.00358
In8 -0.00065 0.00194 -0.00397
In9 -0.00007 -0.00039 0.00161
In10 -0.00001 -0.00013 0.00148
In11 0.00018 0.00105 -0.00061
In12 0.00018 -0.00760 0.00339
In13 -0.00002 0.00363 -0.01223
In14 -0.00286 -0.00218 0.00193
In15 -0.01379 0.00116 0.00054
In16 0.00012 0.00162 0.00342

In15 moved by -0.01500 -0.00001 0.00028
Si1 0.00014 0.00378 0.00392
Si2 -0.00013 -0.00221 -0.00252
Si3 -0.00016 0.00097 -0.00143
Si4 0.00021 -0.00069 0.00184
Si5 -0.00017 0.00087 0.00285
Si6 0.00024 0.00014 -0.00106
Si7 -0.00022 0.00301 0.00012
Si8 -0.00034 -0.00414 -0.00487
Si9 0.00015 0.00083 -0.00244
Si10 -0.00002 -0.00100 0.00322
Si11 0.00028 -0.00142 0.00338
Si12 -0.00046 0.00069 -0.00380
Si13 0.00013 0.00152 0.00157
Si14 0.00008 0.00424 0.00711
Si15 -0.00025 -0.00016 0.00290
Si16 0.00008 -0.00079 0.00175
Si17 -0.00021 -0.00047 0.00076
Si18 0.00016 0.00003 0.00092
Si19 -0.00211 -0.00300 -0.00446
Si20 0.00003 -0.00239 -0.00034
Si21 0.00001 0.00129 -0.00068
Si22 -0.00105 -0.00061 0.00077
Si23 -0.00197 -0.00019 -0.00284
Si24 -0.00030 0.00094 -0.00493
Ni1 0.00020 -0.00210 -0.00009
Ni2 0.00024 0.00170 -0.00085
Ni3 -0.00030 -0.00045 -0.00033
Ni4 0.00019 -0.00046 0.00002
Ni5 -0.00019 -0.00112 -0.00072
Ni6 0.00003 0.00113 -0.00011
Ni7 0.00036 -0.00123 0.00263
Ni8 -0.00037 0.00182 -0.00172
Ni9 0.00001 -0.00064 0.00028
Ni10 -0.00032 0.00066 0.00057
Ni11 0.00044 0.00035 0.00095
Ni12 0.00005 0.00163 0.00153
Ni13 -0.00016 -0.00124 0.00019
Ni14 0.00049 -0.00108 -0.00028
Ni15 -0.00013 0.00051 -0.00113
Ni16 0.00035 -0.00039 -0.00107
Ni17 -0.00003 -0.00051 -0.00196
Ni18 0.00018 0.00103 -0.00044
Ni19 0.00222 -0.00121 0.00004
Ni20 -0.00043 0.00058 -0.00177
Ni21 -0.00168 -0.00059 -0.00013
Ni22 -0.00110 0.00194 0.00031
Ni23 -0.00020 -0.00082 -0.00231
Ni24 0.00188 0.00162 0.00067
In1 0.00000 0.00057 0.00004
In2 -0.00012 -0.00094 0.00125
In3 -0.01299 -0.00083 0.00547
In4 0.00040 -0.00157 -0.00082
In5 0.00132 -0.00107 -0.00666
In6 0.00006 0.00275 0.00238
In7 -0.00004 -0.00009 0.00357
In8 -0.00090 0.00198 -0.00379
In9 -0.00006 -0.00042 0.00147
In10 0.00000 -0.00013 0.00149
In11 0.00041 0.00092 -0.00064
In12 0.00017 -0.00759 0.00338
In13 -0.00001 0.00362 -0.01222
In14 0.00280 -0.00227 0.00273
In15 0.01300 0.00115 0.00284
In16 0.00014 0.00159 0.00346

In15 moved by -0.00002 0.01500 -0.00033
Si1 0.00016 0.00377 0.00391
Si2 -0.00014 -0.00219 -0.00245
Si3 -0.00017 0.00096 -0.00141
Si4 0.00016 -0.00067 0.00191
Si5 -0.00013 0.00089 0.00282
Si6 0.00025 0.00017 -0.00100
Si7 -0.00022 0.00298 0.00013
Si8 -0.00031 -0.00421 -0.00491
Si9 0.00021 0.00085 -0.00231
Si10 -0.00002 -0.00099 0.00322
Si11 0.00028 -0.00141 0.00342
Si12 -0.00048 0.00053 -0.00389
Si13 0.00013 0.00150 0.00158
Si14 0.00009 0.00432 0.00693
Si15 -0.00018 -0.00024 0.00324
Si16 0.00008 -0.00078 0.00173
Si17 -0.00029 -0.00037 0.00084
Si18 0.00012 -0.00003 0.00109
Si19 -0.00223 -0.00165 -0.00469
Si20 0.00002 -0.00239 -0.00033
Si21 0.00002 0.00130 -0.00067
Si22 0.00324 -0.00113 0.00001
Si23 -0.00088 0.00822 -0.00548
Si24 -0.00029 0.00095 -0.00491
Ni1 0.00021 -0.00209 -0.00022
Ni2 0.00024 0.00169 -0.00093
Ni3 -0.00031 -0.00040 -0.00036
Ni4 0.00023 -0.00046 0.00001
Ni5 -0.00020 -0.00112 -0.00075
Ni6 -0.00001 0.00107 -0.00008
Ni7 0.00036 -0.00123 0.00263
Ni8 -0.00053 0.00194 -0.00159
Ni9 -0.00002 -0.00065 0.00025
Ni10 -0.00031 0.00066 0.00054
Ni11 0.00048 0.00027 0.00026
Ni12 0.00006 0.00162 0.00149
Ni13 -0.00014 -0.00121 0.00014
Ni14 0.00033 -0.00101 -0.00094
Ni15 -0.00015 0.00048 -0.00106
Ni16 0.00035 -0.00038 -0.00108
Ni17 0.00004 -0.00055 -0.00169
Ni18 0.00018 0.00107 -0.00041
Ni19 0.00274 0.00498 -0.01193
Ni20 -0.00042 0.00058 -0.00181
Ni21 -0.00065 -0.00010 0.00000
Ni22 -0.00255 0.00175 0.00186
Ni23 -0.00019 -0.00082 -0.00230
Ni24 -0.00001 0.01047 0.02168
In1 -0.00001 0.00060 0.00008
In2 -0.00011 -0.00094 0.00126
In3 0.00101 0.02392 0.01876
In4 -0.00029 -0.00159 -0.00105
In5 0.00118 -0.00091 -0.00632
In6 0.00006 0.00274 0.00238
In7 -0.00003 -0.00008 0.00357
In8 -0.00084 0.00198 -0.00427
In9 -0.00004 -0.00033 0.00154
In10 -0.00003 -0.00016 0.00142
In11 0.00055 0.00123 0.00009
In12 0.00018 -0.00759 0.00341
In13 -0.00002 0.00361 -0.01224
In14 -0.00037 -0.00451 -0.00808
In15 -0.00049 -0.04651 -0.00646
In16 0.00014 0.00158 0.00343

In15 moved by 0.00002 -0.01500 0.00033
Si1 0.00017 0.00379 0.00392
Si2 -0.00014 -0.00223 -0.00261
Si3 -0.00017 0.00100 -0.00146
Si4 0.00016 -0.00070 0.00175
Si5 -0.00011 0.00086 0.00291
Si6 0.00024 0.00009 -0.00115
Si7 -0.00021 0.00303 0.00011
Si8 -0.00033 -0.00415 -0.00496
Si9 0.00022 0.00080 -0.00267
Si10 -0.00003 -0.00101 0.00322
Si11 0.00030 -0.00142 0.00340
Si12 -0.00033 0.00077 -0.00381
Si13 0.00014 0.00150 0.00161
Si14 0.00009 0.00461 0.00681
Si15 -0.00031 -0.00019 0.00330
Si16 0.00008 -0.00079 0.00173
Si17 -0.00016 -0.00056 0.00082
Si18 0.00020 -0.00002 0.00100
Si19 -0.00093 -0.00535 -0.00435
Si20 0.00002 -0.00235 -0.00028
Si21 0.00000 0.00130 -0.00068
Si22 0.00273 0.00095 -0.00006
Si23 0.00022 -0.00941 -0.00105
Si24 -0.00030 0.00091 -0.00495
Ni1 0.00021 -0.00211 0.00004
Ni2 0.00024 0.00173 -0.00076
Ni3 -0.00031 -0.00051 -0.00024
Ni4 0.00025 -0.00041 0.00003
Ni5 -0.00021 -0.00111 -0.00065
Ni6 -0.00001 0.00117 -0.00014
Ni7 0.00036 -0.00125 0.00259
Ni8 -0.00054 0.00172 -0.00171
Ni9 -0.00001 -0.00065 0.00033
Ni10 -0.00031 0.00068 0.00059
Ni11 0.00054 0.00027 0.00177
Ni12 0.00006 0.00163 0.00155
Ni13 -0.00019 -0.00126 0.00028
Ni14 0.00056 -0.00105 -0.00122
Ni15 -0.00010 0.00056 -0.00120
Ni16 0.00034 -0.00044 -0.00107
Ni17 -0.00011 -0.00049 -0.00195
Ni18 0.00017 0.00100 -0.00055
Ni19 0.00063 -0.00632 0.01540
Ni20 -0.00042 0.00056 -0.00179
Ni21 -0.00274 -0.00081 0.00166
Ni22 0.00038 0.00194 -0.00155
Ni23 -0.00021 -0.00083 -0.00228
Ni24 -0.00043 -0.00791 -0.01781
In1 0.00000 0.00052 -0.00002
In2 -0.00013 -0.00093 0.00128
In3 -0.00022 -0.02521 -0.00809
In4 0.00005 -0.00168 -0.00055
In5 0.00105 -0.00116 -0.00671
In6 0.00008 0.00277 0.00239
In7 -0.00006 -0.00010 0.00357
In8 -0.00071 0.00195 -0.00348
In9 -0.00009 -0.00048 0.00155
In10 0.00001 -0.00011 0.00154
In11 0.00005 0.00070 -0.00130
In12 0.00017 -0.00761 0.00337
In13 -0.00001 0.00363 -0.01221
In14 0.00031 -0.00006 0.01263
In15 -0.00034 0.04860 0.00871
In16 0.00012 0.00162 0.00345

In15 moved by -0.00049 -0.00092 0.01496
Si1 0.00015 0.00383 0.00361
Si2 -0.00014 -0.00220 -0.00246
Si3 -0.00018 0.00097 -0.00145
Si4 0.00017 -0.00075 0.00160
Si5 -0.00014 0.00086 0.00292
Si6 0.00023 0.00008 -0.00107
Si7 -0.00021 0.00301 0.00013
Si8 -0.00032 -0.00428 -0.00470
Si9 0.00023 0.00075 -0.00251
Si10 -0.00002 -0.00100 0.00321
Si11 0.00028 -0.00144 0.00340
Si12 -0.00042 0.00119 -0.00384
Si13 0.00012 0.00152 0.00164
Si14 -0.00024 0.00483 0.00814
Si15 -0.00027 -0.00017 0.00382
Si16 0.00011 -0.00076 0.00173
Si17 -0.00023 -0.00053 0.00072
Si18 0.00024 -0.00007 0.00130
Si19 0.00183 -0.00338 0.00303
Si20 0.00000 -0.00239 -0.00026
Si21 0.00002 0.00134 -0.00065
Si22 0.00309 -0.00116 0.01461
Si23 -0.00138 0.00232 -0.00836
Si24 -0.00030 0.00095 -0.00493
Ni1 0.00022 -0.00205 0.00026
Ni2 0.00024 0.00172 -0.00092
Ni3 -0.00031 -0.00045 -0.00023
Ni4 0.00023 -0.00049 -0.00012
Ni5 -0.00019 -0.00112 -0.00066
Ni6 0.00000 0.00114 -0.00008
Ni7 0.00037 -0.00124 0.00263
Ni8 -0.00056 0.00169 -0.00215
Ni9 -0.00002 -0.00066 0.00024
Ni10 -0.00031 0.00067 0.00057
Ni11 0.00054 0.00015 0.00167
Ni12 0.00005 0.00164 0.00154
Ni13 -0.00021 -0.00121 0.00027
Ni14 0.00036 -0.00107 -0.00198
Ni15 -0.00013 0.00056 -0.00110
Ni16 0.00039 -0.00043 -0.00115
Ni17 -0.00001 -0.00059 -0.00203
Ni18 0.00017 0.00104 -0.00061
Ni19 0.00149 -0.01919 0.03626
Ni20 -0.00042 0.00058 -0.00183
Ni21 -0.00202 -0.00073 -0.00002
Ni22 -0.00062 0.00202 -0.00102
Ni23 -0.00020 -0.00085 -0.00230
Ni24 0.00103 0.02568 0.04653
In1 0.00000 0.00056 0.00008
In2 -0.00011 -0.00095 0.00122
In3 -0.00015 0.00922 0.00953
In4 -0.00017 -0.00297 -0.00093
In5 0.00107 -0.00125 -0.00671
In6 0.00007 0.00276 0.00235
In7 -0.00005 -0.00008 0.00357
In8 -0.00080 0.00210 -0.00457
In9 -0.00007 -0.00038 0.00181
In10 -0.00009 -0.00019 0.00141
In11 0.00043 0.00177 0.00029
In12 0.00018 -0.00761 0.00342
In13 -0.00002 0.00358 -0.01224
In14 0.00077 -0.01124 0.04184
In15 -0.00388 -0.00728 -0.13792
In16 0.00012 0.00164 0.00347

In15 moved by 0.00049 0.00092 -0.01496
Si1 0.00018 0.00373 0.00421
Si2 -0.00015 -0.00222 -0.00259
Si3 -0.00016 0.00099 -0.00142
Si4 0.00016 -0.00062 0.00207
Si5 -0.00011 0.00088 0.00281
Si6 0.00025 0.00019 -0.00107
Si7 -0.00022 0.00300 0.00012
Si8 -0.00032 -0.00408 -0.00517
Si9 0.00020 0.00091 -0.00248
Si10 -0.00003 -0.00099 0.00323
Si11 0.00030 -0.00139 0.00342
Si12 -0.00039 0.00010 -0.00383
Si13 0.00015 0.00148 0.00156
Si14 0.00042 0.00408 0.00556
Si15 -0.00024 -0.00026 0.00270
Si16 0.00005 -0.00081 0.00173
Si17 -0.00022 -0.00040 0.00095
Si18 0.00009 0.00003 0.00079
Si19 -0.00494 -0.00358 -0.01194
Si20 0.00004 -0.00235 -0.00035
Si21 0.00000 0.00126 -0.00071
Si22 0.00285 0.00096 -0.01432
Si23 0.00074 -0.00356 0.00142
Si24 -0.00029 0.00091 -0.00493
Ni1 0.00020 -0.00215 -0.00045
Ni2 0.00024 0.00170 -0.00077
Ni3 -0.00031 -0.00046 -0.00038
Ni4 0.00025 -0.00039 0.00015
Ni5 -0.00022 -0.00111 -0.00073
Ni6 -0.00001 0.00110 -0.00015
Ni7 0.00035 -0.00124 0.00259
Ni8 -0.00051 0.00197 -0.00117
Ni9 -0.00001 -0.00064 0.00035
Ni10 -0.00031 0.00067 0.00056
Ni11 0.00048 0.00039 0.00037
Ni12 0.00007 0.00161 0.00150
Ni13 -0.00012 -0.00126 0.00014
Ni14 0.00053 -0.00098 -0.00017
Ni15 -0.00012 0.00047 -0.00116
Ni16 0.00031 -0.00039 -0.00100
Ni17 -0.00007 -0.00046 -0.00161
Ni18 0.00018 0.00103 -0.00035
Ni19 0.00201 0.01663 -0.03120
Ni20 -0.00042 0.00057 -0.00177
Ni21 -0.00139 -0.00018 0.00171
Ni22 -0.00159 0.00166 0.00138
Ni23 -0.00021 -0.00080 -0.00228
Ni24 -0.00130 -0.02153 -0.04084
In1 0.00000 0.00056 -0.00002
In2 -0.00014 -0.00092 0.00132
In3 0.00102 -0.01037 0.00214
In4 -0.00007 -0.00031 -0.00058
In5 0.00116 -0.00081 -0.00633
In6 0.00006 0.00274 0.00242
In7 -0.00004 -0.00010 0.00358
In8 -0.00075 0.00185 -0.00319
In9 -0.00005 -0.00043 0.00127
In10 0.00007 -0.00007 0.00155
In11 0.00017 0.00017 -0.00158
In12 0.00016 -0.00758 0.00335
In13 0.00000 0.00366 -0.01221
In14 -0.00089 0.00739 -0.03953
In15 0.00274 0.00818 0.13791
In16 0.00014 0.00157 0.00342

In16 moved by 0.01500 0.00001 -0.00028
Si1 0.00017 0.00378 0.00390
Si2 -0.00016 -0.00221 -0.00252
Si3 -0.00019 0.00098 -0.00143
Si4 0.00017 -0.00068 0.00183
Si5 -0.00013 0.00087 0.00287
Si6 0.00027 0.00013 -0.00108
Si7 -0.00025 0.00300 0.00011
Si8 -0.00032 -0.00418 -0.00493
Si9 0.00021 0.00082 -0.00250
Si10 -0.00002 -0.00099 0.00323
Si11 0.00079 -0.00141 0.00341
Si12 -0.00040 0.00065 -0.00385
Si13 0.00020 0.00149 0.00160
Si14 0.00009 0.00446 0.00687
Si15 -0.00025 -0.00022 0.00327
Si16 0.00004 -0.00077 0.00172
Si17 -0.00024 -0.00045 0.00084
Si18 0.00011 -0.00003 0.00105
Si19 -0.00159 -0.00349 -0.00453
Si20 0.00019 -0.00236 -0.00030
Si21 0.00015 0.00128 -0.00070
Si22 0.00299 -0.00010 0.00001
Si23 -0.00028 -0.00063 -0.00346
Si24 0.00074 0.00092 -0.00483
Ni1 0.00023 -0.00209 -0.00010
Ni2 0.00023 0.00169 -0.00085
Ni3 -0.00031 -0.00045 -0.00030
Ni4 0.00023 -0.00043 0.00002
Ni5 -0.00022 -0.00111 -0.00068
Ni6 -0.00003 0.00112 -0.00010
Ni7 0.00076 -0.00123 0.00260
Ni8 -0.00053 0.00182 -0.00165
Ni9 -0.00008 -0.00064 0.00028
Ni10 -0.00028 0.00066 0.00057
Ni11 0.00051 0.00027 0.00103
Ni12 0.00015 0.00162 0.00152
Ni13 -0.00012 -0.00123 0.00021
Ni14 0.00044 -0.00104 -0.00108
Ni15 0.00006 0.00052 -0.00113
Ni16 0.00092 -0.00042 -0.00109
Ni17 -0.00001 -0.00052 -0.00182
Ni18 0.00032 0.00102 -0.00049
Ni19 0.00166 -0.00062 0.00147
Ni20 -0.00054 0.00057 -0.00185
Ni21 -0.00169 -0.00046 0.00082
Ni22 -0.00109 0.00185 0.00017
Ni23 -0.00087 -0.00082 -0.00225
Ni24 -0.00025 0.00129 0.00165
In1 -0.00004 0.00057 0.00002
In2 -0.00009 -0.00094 0.00127
In3 0.00042 -0.00051 0.00575
In4 -0.00013 -0.00164 -0.00079
In5 0.00111 -0.00103 -0.00651
In6 0.00035 0.00273 0.00240
In7 0.00009 -0.00010 0.00355
In8 -0.00077 0.00195 -0.00388
In9 0.00005 -0.00040 0.00153
In10 -0.00010 -0.00014 0.00148
In11 0.00029 0.00098 -0.00061
In12 0.01938 -0.00722 0.00358
In13 0.02414 0.00331 -0.01298
In14 -0.00003 -0.00223 0.00227
In15 -0.00044 0.00084 0.00143
In16 -0.04604 0.00159 0.00397

In16 moved by -0.01500 -0.00001 0.00028
Si1 0.00016 0.00378 0.00392
Si2 -0.00012 -0.00221 -0.00253
Si3 -0.00015 0.00098 -0.00144
Si4 0.00015 -0.00069 0.00183
Si5 -0.00012 0.00088 0.00286
Si6 0.00022 0.00014 -0.00106
Si7 -0.00018 0.00301 0.00012
Si8 -0.00032 -0.00418 -0.00493
Si9 0.00021 0.00083 -0.00250
Si10 -0.00003 -0.00100 0.00320
Si11 -0.00021 -0.00142 0.00340
Si12 -0.00040 0.00064 -0.00384
Si13 0.00007 0.00151 0.00160
Si14 0.00009 0.00446 0.00687
Si15 -0.00025 -0.00021 0.00326
Si16 0.00012 -0.00080 0.00174
Si17 -0.00021 -0.00047 0.00082
Si18 0.00022 -0.00001 0.00104
Si19 -0.00158 -0.00348 -0.00451
Si20 -0.00015 -0.00238 -0.00029
Si21 -0.00013 0.00129 -0.00065
Si22 0.00298 -0.00010 0.00002
Si23 -0.00030 -0.00064 -0.00345
Si24 -0.00132 0.00093 -0.00479
Ni1 0.00019 -0.00210 -0.00008
Ni2 0.00025 0.00173 -0.00084
Ni3 -0.00031 -0.00046 -0.00030
Ni4 0.00025 -0.00044 0.00001
Ni5 -0.00019 -0.00113 -0.00072
Ni6 0.00001 0.00113 -0.00012
Ni7 -0.00004 -0.00126 0.00264
Ni8 -0.00054 0.00184 -0.00166
Ni9 0.00005 -0.00066 0.00030
Ni10 -0.00034 0.00067 0.00057
Ni11 0.00051 0.00027 0.00101
Ni12 -0.00004 0.00164 0.00154
Ni13 -0.00021 -0.00125 0.00020
Ni14 0.00045 -0.00101 -0.00108
Ni15 -0.00031 0.00052 -0.00115
Ni16 -0.00023 -0.00040 -0.00105
Ni17 -0.00006 -0.00053 -0.00182
Ni18 0.00004 0.00104 -0.00047
Ni19 0.00166 -0.00064 0.00147
Ni20 -0.00030 0.00059 -0.00185
Ni21 -0.00169 -0.00045 0.00083
Ni22 -0.00108 0.00183 0.00016
Ni23 0.00046 -0.00083 -0.00232
Ni24 -0.00023 0.00128 0.00164
In1 0.00004 0.00055 0.00003
In2 -0.00016 -0.00093 0.00127
In3 0.00040 -0.00052 0.00572
In4 -0.00012 -0.00163 -0.00078
In5 0.00112 -0.00103 -0.00651
In6 -0.00022 0.00274 0.00239
In7 -0.00019 -0.00009 0.00356
In8 -0.00079 0.00197 -0.00389
In9 -0.00018 -0.00041 0.00155
In10 0.00008 -0.00012 0.00148
In11 0.00030 0.00097 -0.00061
In12 -0.01902 -0.00731 0.00422
In13 -0.02417 0.00313 -0.01207
In14 -0.00003 -0.00221 0.00225
In15 -0.00042 0.00083 0.00145
In16 0.04630 0.00183 0.00230

In16 moved by -0.00002 0.01500 -0.00033
Si1 0.00017 0.00378 0.00395
Si2 -0.00014 -0.00223 -0.00245
Si3 -0.00016 0.00101 -0.00157
Si4 0.00016 -0.00068 0.00181
Si5 -0.00012 0.00088 0.00285
Si6 0.00023 0.00009 -0.00105
Si7 -0.00021 0.00294 0.00043
Si8 -0.00032 -0.00421 -0.00494
Si9 0.00022 0.00083 -0.00250
Si10 -0.00004 -0.00099 0.00312
Si11 0.00030 -0.00186 0.00346
Si12 -0.00041 0.00067 -0.00385
Si13 0.00014 0.00162 0.00123
Si14 0.00008 0.00449 0.00691
Si15 -0.00025 -0.00020 0.00334
Si16 0.00006 -0.00085 0.00175
Si17 -0.00023 -0.00047 0.00071
Si18 0.00015 -0.00005 0.00118
Si19 -0.00158 -0.00350 -0.00455
Si20 0.00000 -0.00213 -0.00148
Si21 0.00005 0.00148 0.00075
Si22 0.00300 -0.00008 0.00003
Si23 -0.00029 -0.00063 -0.00345
Si24 -0.00065 0.00647 -0.02212
Ni1 0.00020 -0.00211 -0.00004
Ni2 0.00024 0.00163 -0.00082
Ni3 -0.00031 -0.00045 -0.00033
Ni4 0.00024 -0.00046 0.00004
Ni5 -0.00021 -0.00107 -0.00059
Ni6 -0.00001 0.00116 -0.00014
Ni7 0.00037 -0.00103 0.00267
Ni8 -0.00054 0.00184 -0.00166
Ni9 -0.00001 -0.00081 0.00026
Ni10 -0.00032 0.00079 0.00041
Ni11 0.00053 0.00027 0.00102
Ni12 0.00006 0.00165 0.00096
Ni13 -0.00016 -0.00135 0.00057
Ni14 0.00045 -0.00103 -0.00118
Ni15 -0.00011 0.00070 -0.00062
Ni16 0.00037 -0.00037 0.00019
Ni17 -0.00003 -0.00049 -0.00172
Ni18 0.00019 0.00110 -0.00028
Ni19 0.00165 -0.00065 0.00146
Ni20 -0.00044 0.00056 -0.00136
Ni21 -0.00169 -0.00044 0.00080
Ni22 -0.00110 0.00180 0.00012
Ni23 -0.00019 -0.00022 -0.00153
Ni24 -0.00023 0.00129 0.00165
In1 0.00001 0.00059 0.00003
In2 -0.00013 -0.00095 0.00127
In3 0.00039 -0.00051 0.00572
In4 -0.00014 -0.00163 -0.00076
In5 0.00112 -0.00105 -0.00653
In6 0.00003 0.00233 0.00094
In7 -0.00002 -0.00002 0.00471
In8 -0.00078 0.00198 -0.00385
In9 -0.00005 -0.00036 0.00153
In10 -0.00001 -0.00006 0.00128
In11 0.00031 0.00095 -0.00062
In12 0.00056 0.00245 0.02333
In13 0.00019 0.05142 -0.00462
In14 -0.00002 -0.00220 0.00224
In15 -0.00041 0.00082 0.00147
In16 -0.00017 -0.06243 -0.00959

In16 moved by 0.00002 -0.01500 0.00033
Si1 0.00016 0.00378 0.00388
Si2 -0.00014 -0.00218 -0.00261
Si3 -0.00018 0.00095 -0.00129
Si4 0.00016 -0.00070 0.00185
Si5 -0.00012 0.00087 0.00288
Si6 0.00026 0.00017 -0.00110
Si7 -0.00022 0.00307 -0.00017
Si8 -0.00032 -0.00415 -0.00492
Si9 0.00021 0.00083 -0.00250
Si10 -0.00001 -0.00100 0.00332
Si11 0.00029 -0.00099 0.00336
Si12 -0.00039 0.00063 -0.00384
Si13 0.00013 0.00136 0.00197
Si14 0.00010 0.00442 0.00682
Si15 -0.00025 -0.00023 0.00318
Si16 0.00009 -0.00072 0.00169
Si17 -0.00022 -0.00045 0.00096
Si18 0.00017 0.00001 0.00091
Si19 -0.00158 -0.00347 -0.00449
Si20 0.00003 -0.00260 0.00084
Si21 -0.00003 0.00109 -0.00210
Si22 0.00296 -0.00012 0.00001
Si23 -0.00029 -0.00064 -0.00347
Si24 0.00005 -0.00478 0.01195
Ni1 0.00021 -0.00209 -0.00014
Ni2 0.00025 0.00179 -0.00087
Ni3 -0.00031 -0.00046 -0.00028
Ni4 0.00024 -0.00041 0.00000
Ni5 -0.00021 -0.00116 -0.00080
Ni6 -0.00001 0.00109 -0.00009
Ni7 0.00035 -0.00146 0.00255
Ni8 -0.00053 0.00182 -0.00164
Ni9 -0.00002 -0.00050 0.00032
Ni10 -0.00030 0.00055 0.00071
Ni11 0.00050 0.00027 0.00101
Ni12 0.00006 0.00160 0.00209
Ni13 -0.00017 -0.00112 -0.00015
Ni14 0.00044 -0.00103 -0.00097
Ni15 -0.00014 0.00034 -0.00163
Ni16 0.00032 -0.00044 -0.00233
Ni17 -0.00005 -0.00055 -0.00193
Ni18 0.00016 0.00097 -0.00068
Ni19 0.00167 -0.00060 0.00148
Ni20 -0.00040 0.00057 -0.00221
Ni21 -0.00169 -0.00047 0.00086
Ni22 -0.00108 0.00188 0.00021
Ni23 -0.00022 -0.00144 -0.00316
Ni24 -0.00025 0.00129 0.00165
In1 -0.00001 0.00053 0.00003
In2 -0.00012 -0.00092 0.00127
In3 0.00043 -0.00052 0.00575
In4 -0.00011 -0.00164 -0.00081
In5 0.00111 -0.00101 -0.00649
In6 0.00010 0.00317 0.00384
In7 -0.00007 -0.00014 0.00243
In8 -0.00077 0.00194 -0.00392
In9 -0.00007 -0.00045 0.00155
In10 0.00000 -0.00020 0.00169
In11 0.00028 0.00100 -0.00060
In12 -0.00021 -0.01776 -0.01617
In13 -0.00023 -0.04468 -0.02079
In14 -0.00004 -0.00223 0.00228
In15 -0.00045 0.00085 0.00140
In16 0.00045 0.06648 0.01742

In16 moved by -0.00049 -0.00092 0.01496
Si1 0.00016 0.00378 0.00394
Si2 -0.00014 -0.00235 -0.00241
Si3 -0.00016 0.00087 -0.00153
Si4 0.00017 -0.00067 0.00180
Si5 -0.00013 0.00081 0.00287
Si6 0.00022 0.00023 -0.00128
Si7 -0.00021 0.00313 0.00024
Si8 -0.00032 -0.00420 -0.00491
Si9 0.00021 0.00083 -0.00249
Si10 -0.00004 -0.00129 0.00276
Si11 0.00026 -0.00164 0.00283
Si12 -0.00040 0.00064 -0.00385
Si13 0.00012 0.00165 0.00138
Si14 0.00012 0.00439 0.00682
Si15 -0.00026 -0.00021 0.00327
Si16 0.00007 -0.00078 0.00185
Si17 -0.00021 -0.00040 0.00106
Si18 0.00017 -0.00003 0.00109
Si19 -0.00158 -0.00340 -0.00454
Si20 0.00003 -0.00325 0.00065
Si21 0.00010 0.00105 0.00365
Si22 0.00298 -0.00012 0.00004
Si23 -0.00029 -0.00064 -0.00347
Si24 0.00031 -0.01531 0.02971
Ni1 0.00020 -0.00208 -0.00005
Ni2 0.00023 0.00179 -0.00091
Ni3 -0.00031 -0.00043 -0.00032
Ni4 0.00025 -0.00045 0.00001
Ni5 -0.00020 -0.00112 -0.00063
Ni6 -0.00001 0.00108 -0.00010
Ni7 0.00034 -0.00190 0.00240
Ni8 -0.00053 0.00181 -0.00168
Ni9 -0.00002 -0.00076 0.00002
Ni10 -0.00030 0.00099 0.00106
Ni11 0.00051 0.00026 0.00102
Ni12 0.00009 0.00201 0.00318
Ni13 -0.00017 -0.00158 0.00001
Ni14 0.00041 -0.00103 -0.00099
Ni15 -0.00012 0.00099 -0.00056
Ni16 0.00034 -0.00005 -0.00060
Ni17 -0.00003 -0.00054 -0.00182
Ni18 0.00017 0.00095 -0.00045
Ni19 0.00165 -0.00064 0.00147
Ni20 -0.00038 0.00172 0.00074
Ni21 -0.00170 -0.00042 0.00087
Ni22 -0.00109 0.00181 0.00012
Ni23 -0.00005 0.00331 0.00393
Ni24 -0.00022 0.00128 0.00164
In1 0.00001 0.00064 0.00013
In2 -0.00013 -0.00100 0.00132
In3 0.00041 -0.00052 0.00575
In4 -0.00013 -0.00165 -0.00076
In5 0.00113 -0.00104 -0.00652
In6 0.00008 0.00028 0.00431
In7 -0.00005 -0.00049 0.00371
In8 -0.00077 0.00195 -0.00388
In9 -0.00004 -0.00038 0.00156
In10 -0.00002 -0.00024 0.00142
In11 0.00031 0.00099 -0.00063
In12 -0.00040 0.01382 0.02773
In13 -0.00127 0.00937 -0.01384
In14 -0.00005 -0.00221 0.00224
In15 -0.00045 0.00082 0.00146
In16 0.00111 -0.01046 -0.07185

In16 moved by 0.00049 0.00092 -0.01496
Si1 0.00017 0.00378 0.00389
Si2 -0.00014 -0.00206 -0.00265
Si3 -0.00018 0.00110 -0.00134
Si4 0.00015 -0.00071 0.00186
Si5 -0.00011 0.00094 0.00285
Si6 0.00026 0.00004 -0.00086
Si7 -0.00022 0.00287 0.00000
Si8 -0.00032 -0.00416 -0.00495
Si9 0.00022 0.00082 -0.00250
Si10 -0.00001 -0.00069 0.00368
Si11 0.00032 -0.00118 0.00402
Si12 -0.00041 0.00065 -0.00385
Si13 0.00014 0.00136 0.00183
Si14 0.00006 0.00452 0.00691
Si15 -0.00024 -0.00022 0.00325
Si16 0.00009 -0.00079 0.00161
Si17 -0.00024 -0.00054 0.00062
Si18 0.00016 -0.00002 0.00099
Si19 -0.00158 -0.00358 -0.00450
Si20 0.00001 -0.00152 -0.00127
Si21 -0.00008 0.00155 -0.00509
Si22 0.00298 -0.00008 -0.00001
Si23 -0.00029 -0.00063 -0.00345
Si24 -0.00096 0.01823 -0.04171
Ni1 0.00022 -0.00212 -0.00014
Ni2 0.00025 0.00163 -0.00076
Ni3 -0.00031 -0.00048 -0.00029
Ni4 0.00024 -0.00042 0.00003
Ni5 -0.00021 -0.00112 -0.00077
Ni6 -0.00001 0.00116 -0.00012
Ni7 0.00038 -0.00058 0.00282
Ni8 -0.00054 0.00185 -0.00162
Ni9 -0.00001 -0.00055 0.00058
Ni10 -0.00032 0.00035 0.00006
Ni11 0.00052 0.00027 0.00102
Ni12 0.00003 0.00125 -0.00015
Ni13 -0.00016 -0.00090 0.00041
Ni14 0.00048 -0.00103 -0.00116
Ni15 -0.00013 0.00005 -0.00172
Ni16 0.00036 -0.00076 -0.00158
Ni17 -0.00004 -0.00050 -0.00181
Ni18 0.00018 0.00112 -0.00051
Ni19 0.00167 -0.00062 0.00147
Ni20 -0.00046 -0.00057 -0.00442
Ni21 -0.00168 -0.00049 0.00079
Ni22 -0.00108 0.00187 0.00020
Ni23 -0.00036 -0.00525 -0.00906
Ni24 -0.00026 0.00129 0.00166
In1 -0.00001 0.00048 -0.00007
In2 -0.00012 -0.00087 0.00122
In3 0.00041 -0.00051 0.00572
In4 -0.00012 -0.00162 -0.00081
In5 0.00110 -0.00102 -0.00650
In6 0.00006 0.00519 0.00046
In7 -0.00004 0.00032 0.00344
In8 -0.00078 0.00197 -0.00388
In9 -0.00009 -0.00044 0.00151
In10 0.00001 -0.00001 0.00154
In11 0.00028 0.00096 -0.00059
In12 0.00065 -0.02827 -0.02049
In13 0.00130 -0.00194 -0.01026
In14 -0.00001 -0.00223 0.00228
In15 -0.00041 0.00084 0.00142
In16 -0.00074 0.01199 0.08076
```

### The stretched cell

Its vectors, as rows in Å, are:

```
 3.7725   0.0010  -0.0697
-0.0064   4.7373  -0.1044
-1.7770  -3.3256  55.3703
```

It returned this stress in GPa, positive in tension:

```
 1.1107  -0.0003   0.0042
-0.0003   1.1018   0.0033
 0.0042   0.0033   1.1324
```

So its pressure is -1.1150 GPa from the relaxed cell's -0.0000, at a volume +1.20% from it. The largest force left on an atom is 10.2 meV/Å. Its displaced cells returned these forces in eV/Å, with the shifts in Å:

```
at rest
Si1 -0.00006 -0.00383 -0.00283
Si2 0.00014 0.00170 0.00141
Si3 -0.00004 -0.00063 0.00147
Si4 0.00029 0.00065 -0.00273
Si5 -0.00002 -0.00086 -0.00227
Si6 -0.00008 -0.00059 -0.00054
Si7 -0.00002 -0.00138 -0.00212
Si8 -0.00005 0.00464 0.00454
Si9 0.00015 -0.00178 0.00006
Si10 0.00001 -0.00013 -0.00186
Si11 0.00015 0.00004 0.00334
Si12 -0.00004 -0.00063 -0.00085
Si13 -0.00012 -0.00078 -0.00077
Si14 -0.00037 -0.00383 -0.00693
Si15 -0.00021 0.00018 -0.00323
Si16 0.00029 0.00078 -0.00200
Si17 0.00017 0.00006 0.00168
Si18 0.00012 -0.00037 -0.00308
Si19 0.00157 0.00216 0.00414
Si20 0.00001 0.00083 0.00193
Si21 -0.00013 -0.00039 0.00259
Si22 -0.00249 -0.00054 0.00036
Si23 0.00042 -0.00035 0.01022
Si24 0.00010 0.00027 -0.00061
Ni1 -0.00046 0.00178 0.00043
Ni2 0.00043 -0.00115 0.00122
Ni3 -0.00008 0.00036 -0.00052
Ni4 0.00015 0.00073 0.00052
Ni5 -0.00010 0.00139 -0.00113
Ni6 0.00013 -0.00092 0.00243
Ni7 -0.00005 0.00017 0.00039
Ni8 -0.00003 -0.00273 -0.00088
Ni9 0.00007 0.00034 0.00056
Ni10 -0.00040 -0.00088 0.00099
Ni11 0.00081 0.00078 0.00215
Ni12 0.00025 -0.00058 0.00240
Ni13 -0.00041 0.00133 0.00044
Ni14 -0.00024 0.00013 0.00141
Ni15 -0.00012 -0.00008 -0.00031
Ni16 0.00052 0.00009 -0.00106
Ni17 -0.00041 0.00086 0.00019
Ni18 0.00019 -0.00154 0.00197
Ni19 -0.00064 0.00047 -0.00434
Ni20 0.00008 -0.00127 -0.00284
Ni21 0.00066 0.00008 0.00098
Ni22 -0.00018 0.00003 0.00159
Ni23 -0.00013 0.00174 -0.00348
Ni24 0.00092 0.00049 -0.00268
In1 0.00013 0.00027 -0.00107
In2 -0.00016 -0.00002 -0.00047
In3 -0.00011 -0.00049 -0.00253
In4 -0.00018 0.00135 0.00105
In5 0.00076 0.00143 -0.00113
In6 0.00001 -0.00005 0.00169
In7 0.00007 0.00124 0.00253
In8 -0.00066 0.00007 0.00005
In9 -0.00011 0.00105 -0.00319
In10 -0.00016 -0.00029 -0.00058
In11 0.00011 -0.00235 0.00154
In12 0.00006 -0.00453 0.00192
In13 -0.00013 0.00201 -0.00941
In14 -0.00044 0.00253 -0.00021
In15 0.00020 -0.00046 0.00408
In16 -0.00017 0.00139 0.00340

Si1 moved by 0.01500 0.00000 -0.00028
Si1 -0.19770 -0.00414 0.00009
Si2 0.00009 0.00170 0.00140
Si3 -0.00006 -0.00063 0.00147
Si4 0.00480 0.00067 -0.00287
Si5 0.00330 -0.00084 -0.00236
Si6 0.00028 -0.00058 -0.00055
Si7 -0.00001 -0.00138 -0.00211
Si8 0.01947 0.00477 0.00434
Si9 0.00119 -0.00178 0.00011
Si10 0.00003 -0.00014 -0.00187
Si11 0.00016 0.00005 0.00336
Si12 0.00106 -0.00062 -0.00089
Si13 -0.00012 -0.00079 -0.00077
Si14 -0.00038 -0.00383 -0.00693
Si15 -0.00022 0.00018 -0.00324
Si16 0.00030 0.00077 -0.00199
Si17 0.00016 0.00007 0.00166
Si18 0.00015 -0.00035 -0.00307
Si19 0.00155 0.00214 0.00416
Si20 0.00000 0.00084 0.00193
Si21 -0.00012 -0.00039 0.00260
Si22 -0.00251 -0.00050 0.00034
Si23 0.00043 -0.00036 0.01021
Si24 0.00007 0.00027 -0.00062
Ni1 0.03220 0.00187 -0.00150
Ni2 0.00047 -0.00115 0.00123
Ni3 0.07918 -0.00120 -0.00087
Ni4 0.05160 0.00238 0.00046
Ni5 -0.00010 0.00139 -0.00112
Ni6 0.00198 -0.00092 0.00236
Ni7 -0.00005 0.00017 0.00039
Ni8 0.00095 -0.00276 -0.00088
Ni9 0.00006 0.00034 0.00055
Ni10 -0.00033 -0.00088 0.00098
Ni11 0.00141 0.00080 0.00209
Ni12 0.00026 -0.00059 0.00240
Ni13 -0.00041 0.00133 0.00042
Ni14 -0.00022 0.00013 0.00141
Ni15 -0.00012 -0.00008 -0.00031
Ni16 0.00052 0.00009 -0.00107
Ni17 -0.00042 0.00085 0.00018
Ni18 0.00018 -0.00153 0.00196
Ni19 -0.00063 0.00046 -0.00436
Ni20 0.00008 -0.00127 -0.00284
Ni21 0.00067 0.00005 0.00101
Ni22 -0.00019 0.00006 0.00157
Ni23 -0.00011 0.00174 -0.00348
Ni24 0.00092 0.00050 -0.00265
In1 0.00023 0.00025 -0.00106
In2 0.00028 -0.00001 -0.00049
In3 -0.00010 -0.00050 -0.00254
In4 -0.00008 0.00134 0.00106
In5 0.00114 0.00142 -0.00113
In6 0.00004 -0.00005 0.00168
In7 0.00004 0.00124 0.00253
In8 -0.00068 0.00008 0.00006
In9 -0.00010 0.00104 -0.00317
In10 -0.00016 -0.00028 -0.00058
In11 0.00002 -0.00236 0.00154
In12 0.00004 -0.00453 0.00192
In13 -0.00012 0.00201 -0.00942
In14 -0.00043 0.00253 -0.00021
In15 0.00022 -0.00046 0.00407
In16 -0.00016 0.00139 0.00340

Si1 moved by -0.01500 0.00000 0.00028
Si1 0.19756 -0.00310 -0.00721
Si2 0.00019 0.00170 0.00143
Si3 -0.00002 -0.00064 0.00146
Si4 -0.00422 0.00061 -0.00273
Si5 -0.00334 -0.00081 -0.00219
Si6 -0.00044 -0.00059 -0.00053
Si7 -0.00003 -0.00138 -0.00213
Si8 -0.01956 0.00463 0.00500
Si9 -0.00088 -0.00177 0.00009
Si10 -0.00001 -0.00013 -0.00186
Si11 0.00013 0.00004 0.00333
Si12 -0.00115 -0.00062 -0.00086
Si13 -0.00013 -0.00077 -0.00078
Si14 -0.00036 -0.00384 -0.00692
Si15 -0.00019 0.00018 -0.00321
Si16 0.00029 0.00078 -0.00202
Si17 0.00017 0.00005 0.00170
Si18 0.00010 -0.00038 -0.00308
Si19 0.00159 0.00218 0.00412
Si20 0.00002 0.00082 0.00193
Si21 -0.00013 -0.00039 0.00258
Si22 -0.00247 -0.00057 0.00038
Si23 0.00042 -0.00034 0.01023
Si24 0.00012 0.00027 -0.00061
Ni1 -0.03317 0.00189 -0.00022
Ni2 0.00039 -0.00115 0.00119
Ni3 -0.07930 -0.00167 0.00235
Ni4 -0.05126 0.00196 0.00215
Ni5 -0.00009 0.00140 -0.00113
Ni6 -0.00171 -0.00095 0.00238
Ni7 -0.00006 0.00017 0.00039
Ni8 -0.00100 -0.00274 -0.00089
Ni9 0.00008 0.00034 0.00056
Ni10 -0.00048 -0.00088 0.00100
Ni11 0.00021 0.00080 0.00216
Ni12 0.00024 -0.00057 0.00239
Ni13 -0.00040 0.00133 0.00045
Ni14 -0.00026 0.00012 0.00140
Ni15 -0.00012 -0.00008 -0.00031
Ni16 0.00052 0.00009 -0.00106
Ni17 -0.00040 0.00087 0.00019
Ni18 0.00020 -0.00155 0.00197
Ni19 -0.00066 0.00049 -0.00433
Ni20 0.00008 -0.00126 -0.00284
Ni21 0.00065 0.00010 0.00096
Ni22 -0.00017 0.00001 0.00161
Ni23 -0.00014 0.00174 -0.00348
Ni24 0.00093 0.00048 -0.00270
In1 0.00004 0.00027 -0.00105
In2 -0.00060 -0.00003 -0.00048
In3 -0.00012 -0.00049 -0.00251
In4 -0.00029 0.00135 0.00105
In5 0.00038 0.00143 -0.00111
In6 -0.00001 -0.00005 0.00169
In7 0.00010 0.00124 0.00253
In8 -0.00065 0.00005 0.00005
In9 -0.00012 0.00106 -0.00321
In10 -0.00016 -0.00029 -0.00058
In11 0.00020 -0.00234 0.00153
In12 0.00007 -0.00454 0.00191
In13 -0.00013 0.00201 -0.00941
In14 -0.00045 0.00253 -0.00022
In15 0.00018 -0.00045 0.00409
In16 -0.00017 0.00139 0.00340

Si1 moved by -0.00002 0.01500 -0.00033
Si1 0.00019 -0.08882 0.02726
Si2 0.00014 0.00161 0.00130
Si3 -0.00004 -0.00057 0.00164
Si4 0.00026 0.01113 -0.00356
Si5 -0.00014 0.00257 -0.00924
Si6 -0.00006 -0.00089 0.00001
Si7 -0.00002 -0.00128 -0.00201
Si8 -0.00021 0.02389 -0.00311
Si9 0.00015 -0.00339 -0.00012
Si10 0.00001 -0.00012 -0.00179
Si11 0.00014 0.00017 0.00341
Si12 -0.00002 -0.00082 -0.00184
Si13 -0.00012 -0.00076 -0.00079
Si14 -0.00035 -0.00381 -0.00694
Si15 -0.00026 0.00018 -0.00325
Si16 0.00029 0.00075 -0.00203
Si17 0.00016 0.00004 0.00169
Si18 0.00012 -0.00039 -0.00305
Si19 0.00161 0.00221 0.00422
Si20 0.00001 0.00083 0.00192
Si21 -0.00011 -0.00041 0.00259
Si22 -0.00252 -0.00050 0.00040
Si23 0.00041 -0.00043 0.01042
Si24 0.00009 0.00027 -0.00062
Ni1 -0.00037 0.00450 0.00189
Ni2 0.00044 -0.00117 0.00177
Ni3 -0.00025 0.02834 -0.01654
Ni4 0.00049 0.02632 0.00903
Ni5 -0.00014 0.00146 -0.00229
Ni6 0.00002 -0.00334 -0.00448
Ni7 -0.00006 0.00012 0.00031
Ni8 -0.00001 -0.00294 -0.00106
Ni9 0.00008 0.00032 0.00075
Ni10 -0.00041 -0.00101 0.00084
Ni11 0.00076 0.00125 0.00178
Ni12 0.00025 -0.00066 0.00234
Ni13 -0.00040 0.00133 0.00047
Ni14 -0.00026 0.00014 0.00145
Ni15 -0.00014 -0.00010 -0.00032
Ni16 0.00054 0.00015 -0.00105
Ni17 -0.00040 0.00087 0.00012
Ni18 0.00019 -0.00155 0.00197
Ni19 -0.00064 0.00044 -0.00443
Ni20 0.00008 -0.00127 -0.00290
Ni21 0.00066 0.00006 0.00104
Ni22 -0.00018 0.00000 0.00143
Ni23 -0.00012 0.00172 -0.00345
Ni24 0.00089 0.00055 -0.00272
In1 0.00012 0.00154 -0.00152
In2 -0.00016 -0.00129 -0.00068
In3 -0.00012 -0.00045 -0.00279
In4 -0.00017 0.00131 0.00147
In5 0.00076 0.00135 -0.00073
In6 0.00002 0.00001 0.00175
In7 0.00007 0.00118 0.00257
In8 -0.00069 0.00004 0.00006
In9 -0.00009 0.00105 -0.00319
In10 -0.00017 -0.00028 -0.00059
In11 0.00014 -0.00218 0.00172
In12 0.00005 -0.00455 0.00187
In13 -0.00012 0.00202 -0.00940
In14 -0.00046 0.00234 -0.00042
In15 0.00023 -0.00047 0.00404
In16 -0.00017 0.00138 0.00338

Si1 moved by 0.00002 -0.01500 0.00033
Si1 -0.00034 0.08110 -0.03500
Si2 0.00014 0.00180 0.00154
Si3 -0.00005 -0.00071 0.00129
Si4 0.00033 -0.00983 -0.00213
Si5 0.00011 -0.00424 0.00456
Si6 -0.00009 -0.00029 -0.00108
Si7 -0.00002 -0.00148 -0.00224
Si8 0.00013 -0.01479 0.01317
Si9 0.00016 -0.00011 0.00028
Si10 0.00000 -0.00014 -0.00193
Si11 0.00015 -0.00009 0.00328
Si12 -0.00007 -0.00051 0.00013
Si13 -0.00013 -0.00080 -0.00075
Si14 -0.00040 -0.00385 -0.00692
Si15 -0.00015 0.00017 -0.00321
Si16 0.00029 0.00080 -0.00198
Si17 0.00017 0.00008 0.00167
Si18 0.00013 -0.00034 -0.00311
Si19 0.00152 0.00211 0.00406
Si20 0.00001 0.00083 0.00194
Si21 -0.00014 -0.00038 0.00258
Si22 -0.00246 -0.00058 0.00033
Si23 0.00044 -0.00026 0.01002
Si24 0.00010 0.00027 -0.00061
Ni1 -0.00055 -0.00085 -0.00093
Ni2 0.00042 -0.00113 0.00066
Ni3 0.00011 -0.02806 0.01619
Ni4 -0.00016 -0.02416 -0.00730
Ni5 -0.00006 0.00133 0.00003
Ni6 0.00025 0.00139 0.00925
Ni7 -0.00004 0.00022 0.00048
Ni8 -0.00004 -0.00253 -0.00072
Ni9 0.00006 0.00036 0.00036
Ni10 -0.00040 -0.00076 0.00114
Ni11 0.00086 0.00031 0.00256
Ni12 0.00025 -0.00050 0.00245
Ni13 -0.00041 0.00133 0.00040
Ni14 -0.00022 0.00012 0.00137
Ni15 -0.00011 -0.00005 -0.00030
Ni16 0.00050 0.00003 -0.00108
Ni17 -0.00043 0.00085 0.00026
Ni18 0.00019 -0.00153 0.00196
Ni19 -0.00064 0.00051 -0.00426
Ni20 0.00009 -0.00126 -0.00277
Ni21 0.00065 0.00011 0.00092
Ni22 -0.00018 0.00007 0.00175
Ni23 -0.00013 0.00176 -0.00352
Ni24 0.00095 0.00043 -0.00264
In1 0.00015 -0.00099 -0.00060
In2 -0.00016 0.00126 -0.00027
In3 -0.00010 -0.00054 -0.00227
In4 -0.00020 0.00138 0.00062
In5 0.00076 0.00150 -0.00151
In6 0.00001 -0.00011 0.00163
In7 0.00008 0.00130 0.00248
In8 -0.00063 0.00010 0.00005
In9 -0.00013 0.00105 -0.00319
In10 -0.00016 -0.00029 -0.00057
In11 0.00008 -0.00253 0.00136
In12 0.00006 -0.00452 0.00196
In13 -0.00013 0.00200 -0.00942
In14 -0.00041 0.00271 -0.00001
In15 0.00017 -0.00044 0.00413
In16 -0.00017 0.00141 0.00342

Si1 moved by -0.00048 -0.00090 0.01497
Si1 0.00833 0.03045 -0.09371
Si2 0.00015 0.00166 0.00210
Si3 -0.00003 -0.00069 0.00203
Si4 -0.00004 -0.00295 -0.00975
Si5 0.00025 -0.00946 0.02042
Si6 -0.00009 -0.00027 -0.00105
Si7 -0.00002 -0.00146 -0.00224
Si8 -0.00088 -0.00513 0.01158
Si9 0.00030 -0.00142 0.01086
Si10 0.00001 -0.00008 -0.00187
Si11 0.00016 -0.00005 0.00347
Si12 -0.00006 0.00006 0.00095
Si13 -0.00011 -0.00080 -0.00076
Si14 -0.00036 -0.00388 -0.00690
Si15 -0.00022 0.00019 -0.00327
Si16 0.00029 0.00077 -0.00201
Si17 0.00016 0.00008 0.00162
Si18 0.00012 -0.00036 -0.00310
Si19 0.00156 0.00218 0.00412
Si20 0.00001 0.00082 0.00191
Si21 -0.00013 -0.00040 0.00257
Si22 -0.00255 -0.00035 0.00043
Si23 0.00045 -0.00032 0.01011
Si24 0.00010 0.00031 -0.00065
Ni1 -0.00159 -0.00242 0.02305
Ni2 0.00040 -0.00112 -0.00004
Ni3 -0.00403 -0.01506 0.01375
Ni4 -0.00219 0.00679 0.01348
Ni5 -0.00012 0.00131 -0.00184
Ni6 0.00001 -0.00106 0.00108
Ni7 -0.00005 0.00009 0.00045
Ni8 -0.00004 -0.00160 0.00208
Ni9 0.00007 0.00037 0.00021
Ni10 -0.00041 -0.00074 0.00083
Ni11 0.00080 0.00099 0.00288
Ni12 0.00025 -0.00044 0.00235
Ni13 -0.00041 0.00131 0.00039
Ni14 -0.00019 0.00015 0.00152
Ni15 -0.00011 -0.00007 -0.00030
Ni16 0.00050 0.00010 -0.00105
Ni17 -0.00041 0.00083 0.00023
Ni18 0.00020 -0.00154 0.00199
Ni19 -0.00064 0.00045 -0.00440
Ni20 0.00009 -0.00127 -0.00283
Ni21 0.00063 0.00009 0.00088
Ni22 -0.00012 -0.00007 0.00147
Ni23 -0.00014 0.00173 -0.00343
Ni24 0.00084 0.00045 -0.00261
In1 0.00017 -0.00109 0.00061
In2 -0.00015 0.00037 0.00262
In3 -0.00011 -0.00052 -0.00233
In4 -0.00021 0.00153 0.00057
In5 0.00077 0.00126 -0.00017
In6 0.00002 -0.00002 0.00166
In7 0.00007 0.00129 0.00275
In8 -0.00069 -0.00027 -0.00016
In9 -0.00010 0.00104 -0.00313
In10 -0.00016 -0.00029 -0.00054
In11 0.00011 -0.00228 0.00133
In12 0.00005 -0.00459 0.00190
In13 -0.00013 0.00195 -0.00940
In14 -0.00043 0.00243 -0.00001
In15 0.00019 -0.00045 0.00391
In16 -0.00017 0.00143 0.00341

Si1 moved by 0.00048 0.00090 -0.01497
Si1 -0.00825 -0.03781 0.09074
Si2 0.00013 0.00174 0.00077
Si3 -0.00005 -0.00057 0.00091
Si4 0.00063 0.00434 0.00449
Si5 -0.00029 0.00826 -0.02589
Si6 -0.00006 -0.00093 0.00001
Si7 -0.00001 -0.00129 -0.00200
Si8 0.00078 0.01384 -0.00233
Si9 0.00001 -0.00205 -0.01059
Si10 0.00001 -0.00019 -0.00186
Si11 0.00013 0.00013 0.00322
Si12 -0.00002 -0.00126 -0.00268
Si13 -0.00014 -0.00076 -0.00079
Si14 -0.00039 -0.00379 -0.00695
Si15 -0.00019 0.00016 -0.00317
Si16 0.00030 0.00078 -0.00199
Si17 0.00017 0.00004 0.00174
Si18 0.00013 -0.00037 -0.00305
Si19 0.00157 0.00214 0.00416
Si20 0.00002 0.00084 0.00196
Si21 -0.00012 -0.00039 0.00261
Si22 -0.00243 -0.00072 0.00029
Si23 0.00040 -0.00036 0.01033
Si24 0.00009 0.00023 -0.00058
Ni1 0.00092 0.00616 -0.02347
Ni2 0.00046 -0.00119 0.00243
Ni3 0.00359 0.01543 -0.01499
Ni4 0.00236 -0.00526 -0.01247
Ni5 -0.00008 0.00147 -0.00044
Ni6 0.00025 -0.00116 0.00303
Ni7 -0.00006 0.00025 0.00035
Ni8 -0.00001 -0.00384 -0.00369
Ni9 0.00008 0.00030 0.00089
Ni10 -0.00040 -0.00102 0.00113
Ni11 0.00082 0.00056 0.00146
Ni12 0.00025 -0.00072 0.00244
Ni13 -0.00040 0.00135 0.00049
Ni14 -0.00030 0.00011 0.00128
Ni15 -0.00014 -0.00009 -0.00031
Ni16 0.00054 0.00008 -0.00108
Ni17 -0.00042 0.00088 0.00015
Ni18 0.00018 -0.00154 0.00194
Ni19 -0.00064 0.00050 -0.00428
Ni20 0.00008 -0.00126 -0.00284
Ni21 0.00069 0.00006 0.00108
Ni22 -0.00024 0.00014 0.00171
Ni23 -0.00011 0.00174 -0.00353
Ni24 0.00100 0.00052 -0.00276
In1 0.00010 0.00166 -0.00277
In2 -0.00017 -0.00042 -0.00364
In3 -0.00012 -0.00047 -0.00273
In4 -0.00016 0.00117 0.00153
In5 0.00076 0.00159 -0.00214
In6 0.00001 -0.00008 0.00172
In7 0.00008 0.00119 0.00230
In8 -0.00064 0.00039 0.00025
In9 -0.00012 0.00106 -0.00325
In10 -0.00017 -0.00028 -0.00062
In11 0.00010 -0.00243 0.00174
In12 0.00006 -0.00448 0.00193
In13 -0.00013 0.00206 -0.00943
In14 -0.00045 0.00263 -0.00040
In15 0.00021 -0.00046 0.00424
In16 -0.00016 0.00136 0.00339

Si2 moved by 0.01500 0.00000 -0.00028
Si1 -0.00011 -0.00383 -0.00284
Si2 -0.19648 0.00108 0.00566
Si3 0.00451 -0.00062 0.00145
Si4 0.00026 0.00064 -0.00273
Si5 0.00040 -0.00086 -0.00227
Si6 0.00314 -0.00063 -0.00060
Si7 0.01948 -0.00141 -0.00260
Si8 -0.00007 0.00464 0.00454
Si9 0.00017 -0.00177 0.00005
Si10 0.00113 -0.00013 -0.00192
Si11 0.00112 0.00003 0.00334
Si12 -0.00006 -0.00063 -0.00085
Si13 -0.00013 -0.00078 -0.00078
Si14 -0.00037 -0.00384 -0.00692
Si15 -0.00021 0.00018 -0.00322
Si16 0.00029 0.00078 -0.00201
Si17 0.00017 0.00006 0.00170
Si18 0.00014 -0.00037 -0.00305
Si19 0.00157 0.00218 0.00413
Si20 0.00000 0.00083 0.00193
Si21 -0.00015 -0.00039 0.00259
Si22 -0.00248 -0.00056 0.00036
Si23 0.00042 -0.00034 0.01022
Si24 0.00013 0.00027 -0.00061
Ni1 -0.00038 0.00178 0.00042
Ni2 0.03278 -0.00126 0.00200
Ni3 -0.00008 0.00035 -0.00052
Ni4 0.00023 0.00074 0.00052
Ni5 0.00178 0.00142 -0.00109
Ni6 0.00013 -0.00092 0.00244
Ni7 0.00087 0.00019 0.00039
Ni8 -0.00003 -0.00272 -0.00087
Ni9 0.07814 0.00228 -0.00224
Ni10 0.05162 -0.00209 -0.00064
Ni11 0.00084 0.00078 0.00215
Ni12 0.00092 -0.00059 0.00240
Ni13 -0.00040 0.00134 0.00043
Ni14 -0.00024 0.00014 0.00139
Ni15 -0.00011 -0.00008 -0.00030
Ni16 0.00051 0.00009 -0.00107
Ni17 -0.00042 0.00085 0.00017
Ni18 0.00020 -0.00155 0.00196
Ni19 -0.00064 0.00047 -0.00434
Ni20 0.00010 -0.00126 -0.00283
Ni21 0.00065 0.00008 0.00099
Ni22 -0.00017 0.00003 0.00159
Ni23 -0.00013 0.00174 -0.00349
Ni24 0.00093 0.00049 -0.00268
In1 0.00066 0.00027 -0.00105
In2 -0.00010 -0.00001 -0.00048
In3 -0.00011 -0.00048 -0.00253
In4 -0.00017 0.00134 0.00105
In5 0.00075 0.00143 -0.00112
In6 0.00002 -0.00004 0.00169
In7 0.00037 0.00123 0.00252
In8 -0.00066 0.00007 0.00005
In9 -0.00011 0.00106 -0.00319
In10 -0.00016 -0.00029 -0.00058
In11 0.00011 -0.00234 0.00153
In12 0.00003 -0.00454 0.00191
In13 -0.00014 0.00201 -0.00941
In14 -0.00045 0.00252 -0.00022
In15 0.00020 -0.00046 0.00408
In16 -0.00018 0.00139 0.00339

Si2 moved by -0.01500 0.00000 0.00028
Si1 -0.00001 -0.00384 -0.00283
Si2 0.19678 0.00195 -0.00137
Si3 -0.00459 -0.00063 0.00162
Si4 0.00032 0.00065 -0.00273
Si5 -0.00043 -0.00086 -0.00226
Si6 -0.00330 -0.00062 -0.00046
Si7 -0.01952 -0.00145 -0.00193
Si8 -0.00003 0.00465 0.00453
Si9 0.00014 -0.00178 0.00006
Si10 -0.00112 -0.00014 -0.00188
Si11 -0.00083 0.00004 0.00339
Si12 -0.00002 -0.00062 -0.00086
Si13 -0.00012 -0.00078 -0.00077
Si14 -0.00038 -0.00383 -0.00694
Si15 -0.00020 0.00018 -0.00323
Si16 0.00030 0.00077 -0.00199
Si17 0.00016 0.00006 0.00166
Si18 0.00011 -0.00036 -0.00310
Si19 0.00157 0.00213 0.00415
Si20 0.00002 0.00084 0.00193
Si21 -0.00010 -0.00040 0.00259
Si22 -0.00250 -0.00051 0.00036
Si23 0.00043 -0.00035 0.01021
Si24 0.00006 0.00027 -0.00061
Ni1 -0.00053 0.00179 0.00044
Ni2 -0.03186 -0.00122 0.00303
Ni3 -0.00008 0.00036 -0.00052
Ni4 0.00008 0.00073 0.00053
Ni5 -0.00198 0.00140 -0.00104
Ni6 0.00014 -0.00092 0.00242
Ni7 -0.00098 0.00019 0.00042
Ni8 -0.00002 -0.00273 -0.00088
Ni9 -0.07803 0.00194 0.00083
Ni10 -0.05246 -0.00257 0.00105
Ni11 0.00078 0.00079 0.00215
Ni12 -0.00042 -0.00059 0.00244
Ni13 -0.00041 0.00132 0.00044
Ni14 -0.00025 0.00012 0.00142
Ni15 -0.00013 -0.00008 -0.00032
Ni16 0.00053 0.00010 -0.00106
Ni17 -0.00040 0.00086 0.00020
Ni18 0.00018 -0.00153 0.00197
Ni19 -0.00064 0.00047 -0.00435
Ni20 0.00007 -0.00127 -0.00284
Ni21 0.00066 0.00008 0.00097
Ni22 -0.00018 0.00003 0.00159
Ni23 -0.00012 0.00174 -0.00347
Ni24 0.00091 0.00049 -0.00268
In1 -0.00039 0.00027 -0.00104
In2 -0.00022 -0.00002 -0.00047
In3 -0.00011 -0.00051 -0.00253
In4 -0.00020 0.00135 0.00105
In5 0.00077 0.00142 -0.00113
In6 0.00000 -0.00005 0.00168
In7 -0.00022 0.00125 0.00253
In8 -0.00067 0.00007 0.00005
In9 -0.00010 0.00104 -0.00319
In10 -0.00017 -0.00028 -0.00058
In11 0.00010 -0.00235 0.00154
In12 0.00008 -0.00454 0.00191
In13 -0.00011 0.00201 -0.00941
In14 -0.00042 0.00253 -0.00021
In15 0.00020 -0.00045 0.00408
In16 -0.00015 0.00140 0.00340

Si2 moved by -0.00002 0.01500 -0.00033
Si1 -0.00006 -0.00393 -0.00290
Si2 0.00054 -0.08190 0.03501
Si3 -0.00007 0.00965 0.00098
Si4 0.00030 0.00073 -0.00258
Si5 -0.00002 -0.00122 -0.00176
Si6 -0.00021 0.00308 -0.00725
Si7 -0.00020 0.01685 -0.01178
Si8 -0.00005 0.00471 0.00474
Si9 0.00015 -0.00178 0.00013
Si10 0.00001 -0.00156 -0.00202
Si11 0.00016 -0.00019 0.00271
Si12 -0.00002 -0.00052 -0.00078
Si13 -0.00012 -0.00082 -0.00078
Si14 -0.00039 -0.00384 -0.00697
Si15 -0.00019 0.00018 -0.00322
Si16 0.00029 0.00078 -0.00201
Si17 0.00017 0.00008 0.00170
Si18 0.00013 -0.00035 -0.00310
Si19 0.00157 0.00213 0.00416
Si20 0.00002 0.00088 0.00193
Si21 -0.00015 -0.00043 0.00245
Si22 -0.00248 -0.00053 0.00038
Si23 0.00043 -0.00035 0.01020
Si24 0.00009 0.00017 -0.00055
Ni1 -0.00044 0.00168 0.00090
Ni2 0.00045 0.00100 0.00234
Ni3 -0.00008 0.00034 -0.00036
Ni4 0.00014 0.00063 0.00037
Ni5 -0.00021 -0.00123 -0.00852
Ni6 0.00011 -0.00079 0.00138
Ni7 -0.00007 -0.00013 0.00001
Ni8 -0.00003 -0.00271 -0.00105
Ni9 -0.00012 0.02909 -0.01568
Ni10 -0.00014 0.02413 0.00870
Ni11 0.00082 0.00069 0.00207
Ni12 0.00023 -0.00003 0.00181
Ni13 -0.00042 0.00129 0.00037
Ni14 -0.00024 0.00013 0.00144
Ni15 -0.00010 -0.00006 -0.00029
Ni16 0.00051 0.00005 -0.00102
Ni17 -0.00042 0.00085 0.00023
Ni18 0.00018 -0.00151 0.00195
Ni19 -0.00065 0.00049 -0.00433
Ni20 0.00007 -0.00123 -0.00270
Ni21 0.00064 0.00007 0.00096
Ni22 -0.00016 0.00006 0.00161
Ni23 -0.00012 0.00178 -0.00342
Ni24 0.00093 0.00048 -0.00269
In1 0.00014 -0.00117 -0.00129
In2 -0.00017 0.00117 -0.00106
In3 -0.00013 -0.00049 -0.00253
In4 -0.00017 0.00144 0.00098
In5 0.00075 0.00137 -0.00102
In6 0.00001 0.00012 0.00166
In7 0.00010 0.00102 0.00340
In8 -0.00067 0.00013 0.00001
In9 -0.00012 0.00104 -0.00323
In10 -0.00015 -0.00029 -0.00056
In11 0.00012 -0.00238 0.00157
In12 0.00004 -0.00437 0.00161
In13 -0.00012 0.00212 -0.00947
In14 -0.00046 0.00250 -0.00017
In15 0.00020 -0.00045 0.00410
In16 -0.00017 0.00134 0.00327

Si2 moved by 0.00002 -0.01500 0.00033
Si1 -0.00006 -0.00374 -0.00278
Si2 -0.00022 0.08558 -0.03011
Si3 -0.00001 -0.01095 0.00218
Si4 0.00029 0.00057 -0.00289
Si5 -0.00001 -0.00050 -0.00279
Si6 0.00006 -0.00431 0.00633
Si7 0.00014 -0.01960 0.00652
Si8 -0.00005 0.00458 0.00435
Si9 0.00016 -0.00178 -0.00001
Si10 0.00001 0.00125 -0.00171
Si11 0.00013 0.00034 0.00398
Si12 -0.00006 -0.00072 -0.00092
Si13 -0.00013 -0.00074 -0.00076
Si14 -0.00036 -0.00383 -0.00689
Si15 -0.00022 0.00018 -0.00323
Si16 0.00030 0.00077 -0.00199
Si17 0.00016 0.00003 0.00167
Si18 0.00011 -0.00038 -0.00305
Si19 0.00157 0.00218 0.00412
Si20 0.00001 0.00078 0.00193
Si21 -0.00011 -0.00036 0.00272
Si22 -0.00250 -0.00055 0.00034
Si23 0.00042 -0.00034 0.01024
Si24 0.00010 0.00037 -0.00068
Ni1 -0.00048 0.00189 -0.00004
Ni2 0.00041 -0.00339 -0.00003
Ni3 -0.00008 0.00038 -0.00068
Ni4 0.00017 0.00084 0.00067
Ni5 0.00001 0.00411 0.00636
Ni6 0.00015 -0.00106 0.00349
Ni7 -0.00004 0.00049 0.00076
Ni8 -0.00003 -0.00274 -0.00072
Ni9 0.00026 -0.02797 0.01611
Ni10 -0.00069 -0.02655 -0.00740
Ni11 0.00080 0.00088 0.00223
Ni12 0.00028 -0.00111 0.00295
Ni13 -0.00039 0.00137 0.00050
Ni14 -0.00025 0.00013 0.00138
Ni15 -0.00014 -0.00010 -0.00032
Ni16 0.00053 0.00013 -0.00111
Ni17 -0.00041 0.00086 0.00015
Ni18 0.00020 -0.00157 0.00199
Ni19 -0.00063 0.00045 -0.00436
Ni20 0.00010 -0.00130 -0.00296
Ni21 0.00067 0.00009 0.00101
Ni22 -0.00020 0.00001 0.00157
Ni23 -0.00013 0.00170 -0.00354
Ni24 0.00092 0.00049 -0.00267
In1 0.00012 0.00169 -0.00083
In2 -0.00015 -0.00121 0.00011
In3 -0.00010 -0.00050 -0.00252
In4 -0.00019 0.00126 0.00112
In5 0.00077 0.00148 -0.00123
In6 0.00002 -0.00022 0.00173
In7 0.00005 0.00145 0.00167
In8 -0.00066 0.00001 0.00009
In9 -0.00010 0.00105 -0.00316
In10 -0.00017 -0.00028 -0.00060
In11 0.00010 -0.00231 0.00150
In12 0.00007 -0.00470 0.00222
In13 -0.00014 0.00189 -0.00936
In14 -0.00042 0.00255 -0.00025
In15 0.00020 -0.00046 0.00406
In16 -0.00017 0.00145 0.00354

Si2 moved by -0.00048 -0.00090 0.01497
Si1 -0.00006 -0.00394 -0.00220
Si2 0.00816 0.03701 -0.09186
Si3 -0.00039 -0.00453 -0.00579
Si4 0.00032 0.00059 -0.00215
Si5 -0.00006 -0.00056 -0.00293
Si6 0.00017 -0.00971 0.02306
Si7 -0.00088 -0.01161 0.00397
Si8 -0.00005 0.00466 0.00461
Si9 0.00014 -0.00172 0.00009
Si10 0.00016 0.00018 0.00889
Si11 0.00011 0.00062 0.00487
Si12 -0.00003 -0.00074 -0.00064
Si13 -0.00013 -0.00073 -0.00077
Si14 -0.00034 -0.00388 -0.00696
Si15 -0.00023 0.00019 -0.00324
Si16 0.00030 0.00070 -0.00200
Si17 0.00016 0.00011 0.00171
Si18 0.00013 -0.00034 -0.00303
Si19 0.00156 0.00223 0.00415
Si20 0.00002 0.00083 0.00208
Si21 -0.00012 -0.00039 0.00255
Si22 -0.00249 -0.00057 0.00037
Si23 0.00043 -0.00037 0.01023
Si24 0.00008 0.00018 -0.00065
Ni1 -0.00049 0.00182 -0.00071
Ni2 -0.00084 -0.00576 0.02478
Ni3 -0.00009 0.00041 -0.00090
Ni4 0.00015 0.00091 0.00037
Ni5 -0.00020 0.00133 -0.00182
Ni6 0.00011 -0.00089 0.00174
Ni7 -0.00004 0.00144 0.00352
Ni8 -0.00001 -0.00288 -0.00098
Ni9 -0.00352 -0.01457 0.01502
Ni10 -0.00261 0.00519 0.01440
Ni11 0.00082 0.00089 0.00207
Ni12 0.00023 -0.00040 0.00322
Ni13 -0.00041 0.00129 0.00041
Ni14 -0.00026 0.00014 0.00142
Ni15 -0.00013 -0.00002 -0.00050
Ni16 0.00053 0.00009 -0.00105
Ni17 -0.00041 0.00083 0.00016
Ni18 0.00018 -0.00158 0.00195
Ni19 -0.00067 0.00046 -0.00436
Ni20 0.00008 -0.00128 -0.00296
Ni21 0.00066 0.00011 0.00097
Ni22 -0.00018 0.00003 0.00157
Ni23 -0.00011 0.00177 -0.00333
Ni24 0.00094 0.00050 -0.00267
In1 0.00016 0.00075 0.00209
In2 -0.00012 -0.00141 0.00120
In3 -0.00011 -0.00051 -0.00261
In4 -0.00019 0.00138 0.00100
In5 0.00076 0.00142 -0.00092
In6 0.00001 -0.00028 0.00174
In7 0.00008 0.00101 0.00307
In8 -0.00065 0.00013 -0.00003
In9 -0.00010 0.00102 -0.00318
In10 -0.00016 -0.00025 -0.00054
In11 0.00010 -0.00237 0.00166
In12 0.00005 -0.00439 0.00189
In13 -0.00012 0.00187 -0.00943
In14 -0.00044 0.00251 -0.00021
In15 0.00019 -0.00040 0.00411
In16 -0.00016 0.00148 0.00350

Si2 moved by 0.00048 0.00090 -0.01497
Si1 -0.00006 -0.00374 -0.00352
Si2 -0.00809 -0.03397 0.09189
Si3 0.00030 0.00314 0.00850
Si4 0.00026 0.00070 -0.00333
Si5 0.00003 -0.00114 -0.00163
Si6 -0.00032 0.00804 -0.02321
Si7 0.00085 0.00947 -0.00828
Si8 -0.00005 0.00462 0.00447
Si9 0.00017 -0.00183 0.00004
Si10 -0.00015 -0.00053 -0.01274
Si11 0.00018 -0.00057 0.00186
Si12 -0.00005 -0.00051 -0.00108
Si13 -0.00012 -0.00083 -0.00078
Si14 -0.00041 -0.00378 -0.00690
Si15 -0.00018 0.00017 -0.00321
Si16 0.00029 0.00086 -0.00200
Si17 0.00017 0.00001 0.00166
Si18 0.00011 -0.00039 -0.00312
Si19 0.00158 0.00208 0.00413
Si20 0.00000 0.00083 0.00179
Si21 -0.00013 -0.00039 0.00262
Si22 -0.00249 -0.00050 0.00035
Si23 0.00042 -0.00032 0.01021
Si24 0.00011 0.00037 -0.00058
Ni1 -0.00042 0.00176 0.00163
Ni2 0.00146 0.00330 -0.02106
Ni3 -0.00007 0.00032 -0.00013
Ni4 0.00016 0.00056 0.00070
Ni5 0.00001 0.00180 0.00032
Ni6 0.00015 -0.00096 0.00315
Ni7 -0.00006 -0.00114 -0.00296
Ni8 -0.00004 -0.00257 -0.00078
Ni9 0.00396 0.01557 -0.01369
Ni10 0.00194 -0.00698 -0.01235
Ni11 0.00080 0.00068 0.00223
Ni12 0.00028 -0.00075 0.00153
Ni13 -0.00040 0.00137 0.00047
Ni14 -0.00023 0.00011 0.00139
Ni15 -0.00011 -0.00013 -0.00012
Ni16 0.00051 0.00009 -0.00108
Ni17 -0.00041 0.00089 0.00021
Ni18 0.00020 -0.00151 0.00198
Ni19 -0.00062 0.00049 -0.00432
Ni20 0.00009 -0.00125 -0.00272
Ni21 0.00065 0.00005 0.00100
Ni22 -0.00018 0.00004 0.00161
Ni23 -0.00014 0.00170 -0.00364
Ni24 0.00091 0.00047 -0.00270
In1 0.00010 -0.00020 -0.00418
In2 -0.00020 0.00134 -0.00214
In3 -0.00011 -0.00048 -0.00244
In4 -0.00018 0.00132 0.00110
In5 0.00076 0.00143 -0.00134
In6 0.00001 0.00017 0.00164
In7 0.00007 0.00148 0.00206
In8 -0.00068 0.00001 0.00013
In9 -0.00012 0.00107 -0.00320
In10 -0.00017 -0.00032 -0.00062
In11 0.00012 -0.00233 0.00141
In12 0.00006 -0.00466 0.00197
In13 -0.00013 0.00213 -0.00939
In14 -0.00044 0.00254 -0.00021
In15 0.00022 -0.00051 0.00405
In16 -0.00017 0.00132 0.00330

Si3 moved by 0.01500 0.00000 -0.00028
Si1 -0.00008 -0.00383 -0.00283
Si2 0.00469 0.00166 0.00140
Si3 -0.10854 -0.00056 0.00113
Si4 0.00024 0.00065 -0.00273
Si5 -0.00034 -0.00085 -0.00226
Si6 0.03667 0.00049 -0.00053
Si7 0.00098 -0.00137 -0.00214
Si8 -0.00004 0.00464 0.00453
Si9 0.00017 -0.00177 0.00007
Si10 -0.00008 -0.00012 -0.00183
Si11 0.00020 0.00003 0.00334
Si12 -0.00004 -0.00062 -0.00085
Si13 -0.00011 -0.00078 -0.00077
Si14 -0.00036 -0.00384 -0.00693
Si15 -0.00021 0.00018 -0.00322
Si16 0.00031 0.00077 -0.00199
Si17 0.00018 0.00005 0.00167
Si18 0.00013 -0.00037 -0.00308
Si19 0.00157 0.00218 0.00415
Si20 0.00004 0.00083 0.00194
Si21 -0.00013 -0.00039 0.00258
Si22 -0.00250 -0.00055 0.00037
Si23 0.00042 -0.00034 0.01022
Si24 0.00007 0.00027 -0.00061
Ni1 -0.00047 0.00178 0.00043
Ni2 -0.00563 -0.00131 0.00138
Ni3 -0.00014 0.00036 -0.00052
Ni4 0.00015 0.00073 0.00052
Ni5 0.05784 0.00045 -0.00095
Ni6 0.00074 -0.00092 0.00240
Ni7 0.00186 0.00016 0.00041
Ni8 -0.00001 -0.00273 -0.00089
Ni9 0.00227 0.00036 0.00067
Ni10 0.00693 -0.00090 0.00093
Ni11 0.00080 0.00079 0.00215
Ni12 0.00018 -0.00057 0.00238
Ni13 -0.00041 0.00132 0.00044
Ni14 -0.00025 0.00013 0.00141
Ni15 -0.00015 -0.00008 -0.00031
Ni16 0.00054 0.00010 -0.00106
Ni17 -0.00041 0.00086 0.00019
Ni18 0.00016 -0.00154 0.00197
Ni19 -0.00064 0.00047 -0.00435
Ni20 0.00007 -0.00126 -0.00284
Ni21 0.00066 0.00008 0.00098
Ni22 -0.00018 0.00003 0.00159
Ni23 -0.00010 0.00174 -0.00347
Ni24 0.00092 0.00048 -0.00268
In1 0.00244 0.00025 -0.00116
In2 0.00053 -0.00002 -0.00046
In3 -0.00012 -0.00050 -0.00252
In4 -0.00019 0.00136 0.00105
In5 0.00076 0.00142 -0.00112
In6 -0.00001 -0.00006 0.00169
In7 -0.00006 0.00126 0.00253
In8 -0.00066 0.00007 0.00005
In9 -0.00010 0.00104 -0.00319
In10 -0.00017 -0.00028 -0.00058
In11 0.00012 -0.00237 0.00154
In12 0.00005 -0.00454 0.00192
In13 -0.00011 0.00200 -0.00941
In14 -0.00044 0.00254 -0.00021
In15 0.00019 -0.00046 0.00408
In16 -0.00020 0.00141 0.00341

Si3 moved by -0.01500 0.00000 0.00028
Si1 -0.00004 -0.00383 -0.00283
Si2 -0.00441 0.00168 0.00153
Si3 0.10838 -0.00004 -0.00288
Si4 0.00035 0.00064 -0.00273
Si5 0.00031 -0.00087 -0.00227
Si6 -0.03680 0.00010 0.00069
Si7 -0.00102 -0.00138 -0.00212
Si8 -0.00006 0.00465 0.00454
Si9 0.00014 -0.00178 0.00005
Si10 0.00010 -0.00012 -0.00183
Si11 0.00009 0.00006 0.00334
Si12 -0.00004 -0.00063 -0.00086
Si13 -0.00014 -0.00079 -0.00077
Si14 -0.00038 -0.00382 -0.00692
Si15 -0.00020 0.00017 -0.00323
Si16 0.00028 0.00078 -0.00201
Si17 0.00015 0.00006 0.00169
Si18 0.00012 -0.00036 -0.00307
Si19 0.00157 0.00214 0.00414
Si20 -0.00001 0.00084 0.00193
Si21 -0.00012 -0.00040 0.00259
Si22 -0.00249 -0.00053 0.00035
Si23 0.00042 -0.00035 0.01022
Si24 0.00013 0.00027 -0.00061
Ni1 -0.00045 0.00179 0.00042
Ni2 0.00650 -0.00127 0.00113
Ni3 -0.00001 0.00036 -0.00054
Ni4 0.00015 0.00074 0.00052
Ni5 -0.05799 0.00026 0.00135
Ni6 -0.00048 -0.00092 0.00244
Ni7 -0.00197 0.00017 0.00046
Ni8 -0.00004 -0.00273 -0.00087
Ni9 -0.00211 0.00039 0.00079
Ni10 -0.00774 -0.00091 0.00123
Ni11 0.00082 0.00078 0.00215
Ni12 0.00032 -0.00059 0.00241
Ni13 -0.00040 0.00134 0.00043
Ni14 -0.00024 0.00012 0.00140
Ni15 -0.00010 -0.00008 -0.00031
Ni16 0.00050 0.00009 -0.00106
Ni17 -0.00042 0.00086 0.00019
Ni18 0.00022 -0.00154 0.00197
Ni19 -0.00064 0.00047 -0.00434
Ni20 0.00010 -0.00127 -0.00283
Ni21 0.00065 0.00008 0.00099
Ni22 -0.00017 0.00004 0.00160
Ni23 -0.00015 0.00174 -0.00349
Ni24 0.00092 0.00049 -0.00268
In1 -0.00218 0.00022 -0.00103
In2 -0.00085 0.00000 -0.00044
In3 -0.00010 -0.00049 -0.00253
In4 -0.00018 0.00134 0.00106
In5 0.00076 0.00143 -0.00112
In6 0.00003 -0.00005 0.00170
In7 0.00020 0.00124 0.00252
In8 -0.00066 0.00007 0.00005
In9 -0.00012 0.00106 -0.00319
In10 -0.00016 -0.00030 -0.00058
In11 0.00010 -0.00233 0.00153
In12 0.00006 -0.00453 0.00191
In13 -0.00014 0.00201 -0.00941
In14 -0.00043 0.00252 -0.00021
In15 0.00021 -0.00045 0.00408
In16 -0.00014 0.00138 0.00339

Si3 moved by -0.00002 0.01500 -0.00033
Si1 -0.00006 -0.00377 -0.00289
Si2 0.00008 0.01192 -0.00169
Si3 -0.00013 -0.16874 0.00287
Si4 0.00029 0.00050 -0.00274
Si5 -0.00002 -0.00062 -0.00341
Si6 0.00041 0.02202 0.01796
Si7 -0.00001 -0.00291 -0.00216
Si8 -0.00005 0.00458 0.00441
Si9 0.00016 -0.00179 0.00005
Si10 0.00004 0.00358 -0.00008
Si11 0.00014 0.00013 0.00324
Si12 -0.00006 -0.00070 -0.00098
Si13 -0.00013 -0.00076 -0.00079
Si14 -0.00035 -0.00384 -0.00695
Si15 -0.00023 0.00020 -0.00324
Si16 0.00029 0.00077 -0.00205
Si17 0.00016 0.00003 0.00168
Si18 0.00012 -0.00039 -0.00311
Si19 0.00157 0.00216 0.00415
Si20 0.00000 0.00082 0.00197
Si21 -0.00011 -0.00040 0.00258
Si22 -0.00251 -0.00055 0.00038
Si23 0.00043 -0.00033 0.01024
Si24 0.00009 0.00031 -0.00060
Ni1 -0.00047 0.00197 -0.00008
Ni2 0.00031 0.07872 -0.00107
Ni3 -0.00009 0.00028 -0.00068
Ni4 0.00016 0.00094 0.00075
Ni5 -0.00042 0.02250 -0.02197
Ni6 0.00013 -0.00060 0.00279
Ni7 -0.00005 0.00156 0.00035
Ni8 -0.00003 -0.00271 -0.00083
Ni9 0.00045 0.01237 0.02124
Ni10 -0.00065 0.01103 -0.01131
Ni11 0.00081 0.00087 0.00222
Ni12 0.00025 -0.00076 0.00229
Ni13 -0.00040 0.00135 0.00047
Ni14 -0.00024 0.00014 0.00142
Ni15 -0.00013 -0.00010 -0.00032
Ni16 0.00053 0.00011 -0.00111
Ni17 -0.00040 0.00087 0.00020
Ni18 0.00019 -0.00155 0.00199
Ni19 -0.00064 0.00044 -0.00436
Ni20 0.00009 -0.00130 -0.00290
Ni21 0.00066 0.00008 0.00099
Ni22 -0.00020 0.00003 0.00159
Ni23 -0.00012 0.00172 -0.00340
Ni24 0.00093 0.00050 -0.00268
In1 0.00010 0.00650 -0.00233
In2 -0.00018 -0.00023 -0.00099
In3 -0.00011 -0.00047 -0.00255
In4 -0.00019 0.00130 0.00105
In5 0.00077 0.00145 -0.00115
In6 0.00002 0.00008 0.00176
In7 0.00006 0.00135 0.00222
In8 -0.00066 0.00005 0.00005
In9 -0.00010 0.00105 -0.00321
In10 -0.00017 -0.00028 -0.00057
In11 0.00010 -0.00234 0.00153
In12 0.00007 -0.00459 0.00195
In13 -0.00013 0.00196 -0.00933
In14 -0.00043 0.00250 -0.00024
In15 0.00020 -0.00047 0.00408
In16 -0.00017 0.00142 0.00327

Si3 moved by 0.00002 -0.01500 0.00033
Si1 -0.00006 -0.00390 -0.00275
Si2 0.00019 -0.00858 0.00445
Si3 0.00004 0.16565 -0.00043
Si4 0.00030 0.00079 -0.00271
Si5 -0.00002 -0.00107 -0.00112
Si6 -0.00056 -0.02298 -0.01849
Si7 -0.00002 0.00020 -0.00201
Si8 -0.00005 0.00470 0.00466
Si9 0.00015 -0.00176 0.00006
Si10 -0.00002 -0.00385 -0.00368
Si11 0.00015 -0.00003 0.00344
Si12 -0.00002 -0.00055 -0.00073
Si13 -0.00012 -0.00080 -0.00076
Si14 -0.00040 -0.00382 -0.00691
Si15 -0.00018 0.00016 -0.00322
Si16 0.00029 0.00078 -0.00195
Si17 0.00017 0.00009 0.00168
Si18 0.00013 -0.00034 -0.00304
Si19 0.00156 0.00215 0.00413
Si20 0.00002 0.00084 0.00189
Si21 -0.00014 -0.00039 0.00259
Si22 -0.00247 -0.00053 0.00034
Si23 0.00042 -0.00036 0.01020
Si24 0.00010 0.00023 -0.00063
Ni1 -0.00045 0.00159 0.00092
Ni2 0.00056 -0.07953 0.00420
Ni3 -0.00007 0.00044 -0.00037
Ni4 0.00014 0.00053 0.00030
Ni5 0.00024 -0.01987 0.02039
Ni6 0.00014 -0.00124 0.00208
Ni7 -0.00005 -0.00122 0.00049
Ni8 -0.00002 -0.00274 -0.00092
Ni9 -0.00032 -0.01173 -0.02092
Ni10 -0.00017 -0.01254 0.01252
Ni11 0.00080 0.00070 0.00208
Ni12 0.00026 -0.00040 0.00251
Ni13 -0.00041 0.00131 0.00040
Ni14 -0.00025 0.00011 0.00139
Ni15 -0.00011 -0.00006 -0.00030
Ni16 0.00051 0.00008 -0.00102
Ni17 -0.00042 0.00085 0.00018
Ni18 0.00018 -0.00154 0.00195
Ni19 -0.00065 0.00050 -0.00433
Ni20 0.00008 -0.00123 -0.00278
Ni21 0.00065 0.00008 0.00097
Ni22 -0.00015 0.00003 0.00159
Ni23 -0.00013 0.00175 -0.00356
Ni24 0.00092 0.00047 -0.00268
In1 0.00016 -0.00592 0.00031
In2 -0.00014 0.00018 0.00004
In3 -0.00011 -0.00052 -0.00250
In4 -0.00018 0.00140 0.00106
In5 0.00076 0.00141 -0.00110
In6 0.00001 -0.00018 0.00161
In7 0.00009 0.00113 0.00282
In8 -0.00067 0.00008 0.00005
In9 -0.00012 0.00105 -0.00318
In10 -0.00016 -0.00029 -0.00059
In11 0.00011 -0.00236 0.00154
In12 0.00005 -0.00448 0.00188
In13 -0.00012 0.00205 -0.00950
In14 -0.00044 0.00255 -0.00018
In15 0.00020 -0.00044 0.00408
In16 -0.00016 0.00136 0.00354

Si3 moved by -0.00048 -0.00090 0.01497
Si1 -0.00004 -0.00365 -0.00226
Si2 -0.00022 0.00031 -0.00550
Si3 0.00299 0.00827 -0.14424
Si4 0.00030 0.00066 -0.00255
Si5 0.00006 -0.00113 0.00031
Si6 -0.00166 0.01176 0.01242
Si7 0.00012 -0.00170 0.00830
Si8 -0.00006 0.00471 0.00456
Si9 0.00016 -0.00175 -0.00008
Si10 0.00020 0.00168 0.00820
Si11 0.00016 -0.00028 0.00445
Si12 -0.00004 -0.00078 -0.00075
Si13 -0.00013 -0.00080 -0.00072
Si14 -0.00037 -0.00385 -0.00695
Si15 -0.00020 0.00021 -0.00324
Si16 0.00029 0.00072 -0.00202
Si17 0.00016 0.00007 0.00164
Si18 0.00013 -0.00039 -0.00309
Si19 0.00157 0.00216 0.00415
Si20 0.00001 0.00088 0.00206
Si21 -0.00014 -0.00042 0.00243
Si22 -0.00253 -0.00054 0.00037
Si23 0.00043 -0.00038 0.01020
Si24 0.00010 0.00027 -0.00063
Ni1 -0.00047 0.00243 -0.00034
Ni2 0.00086 -0.00831 0.00852
Ni3 -0.00008 0.00031 -0.00052
Ni4 0.00015 0.00059 -0.00009
Ni5 -0.00271 -0.01883 0.02828
Ni6 0.00007 -0.00124 0.00121
Ni7 -0.00011 0.00045 0.00230
Ni8 -0.00003 -0.00267 -0.00060
Ni9 0.00069 0.01784 0.04195
Ni10 -0.00034 -0.01145 0.02391
Ni11 0.00081 0.00087 0.00196
Ni12 0.00024 -0.00108 0.00180
Ni13 -0.00041 0.00135 0.00034
Ni14 -0.00023 0.00014 0.00143
Ni15 -0.00012 -0.00008 -0.00043
Ni16 0.00052 0.00012 -0.00107
Ni17 -0.00042 0.00085 0.00024
Ni18 0.00020 -0.00152 0.00201
Ni19 -0.00065 0.00048 -0.00437
Ni20 0.00008 -0.00135 -0.00298
Ni21 0.00065 0.00010 0.00097
Ni22 -0.00016 0.00001 0.00156
Ni23 -0.00013 0.00170 -0.00324
Ni24 0.00093 0.00049 -0.00265
In1 0.00016 -0.00155 0.00777
In2 -0.00008 0.00131 0.00520
In3 -0.00011 -0.00053 -0.00259
In4 -0.00019 0.00139 0.00099
In5 0.00075 0.00141 -0.00099
In6 0.00001 -0.00009 0.00185
In7 0.00008 0.00148 0.00284
In8 -0.00065 0.00014 0.00004
In9 -0.00011 0.00101 -0.00319
In10 -0.00016 -0.00025 -0.00054
In11 0.00010 -0.00243 0.00158
In12 0.00005 -0.00450 0.00206
In13 -0.00012 0.00196 -0.00940
In14 -0.00041 0.00254 -0.00020
In15 0.00018 -0.00043 0.00407
In16 -0.00016 0.00131 0.00328

Si3 moved by 0.00048 0.00090 -0.01497
Si1 -0.00007 -0.00402 -0.00341
Si2 0.00050 0.00306 0.00849
Si3 -0.00251 -0.00853 0.15195
Si4 0.00029 0.00063 -0.00291
Si5 -0.00009 -0.00058 -0.00480
Si6 0.00137 -0.01259 -0.01363
Si7 -0.00015 -0.00107 -0.01266
Si8 -0.00004 0.00458 0.00450
Si9 0.00015 -0.00180 0.00019
Si10 -0.00019 -0.00197 -0.01221
Si11 0.00013 0.00035 0.00227
Si12 -0.00004 -0.00048 -0.00095
Si13 -0.00012 -0.00077 -0.00082
Si14 -0.00038 -0.00381 -0.00691
Si15 -0.00021 0.00015 -0.00321
Si16 0.00029 0.00083 -0.00198
Si17 0.00017 0.00004 0.00173
Si18 0.00012 -0.00034 -0.00306
Si19 0.00157 0.00215 0.00413
Si20 0.00001 0.00079 0.00180
Si21 -0.00012 -0.00037 0.00275
Si22 -0.00245 -0.00053 0.00035
Si23 0.00041 -0.00032 0.01024
Si24 0.00009 0.00027 -0.00060
Ni1 -0.00044 0.00115 0.00127
Ni2 -0.00001 0.00584 -0.00644
Ni3 -0.00008 0.00042 -0.00051
Ni4 0.00016 0.00087 0.00114
Ni5 0.00222 0.02087 -0.03002
Ni6 0.00020 -0.00061 0.00363
Ni7 0.00001 -0.00010 -0.00152
Ni8 -0.00003 -0.00279 -0.00114
Ni9 -0.00062 -0.01896 -0.04361
Ni10 -0.00052 0.01113 -0.02413
Ni11 0.00080 0.00069 0.00234
Ni12 0.00027 -0.00005 0.00300
Ni13 -0.00040 0.00131 0.00053
Ni14 -0.00025 0.00012 0.00138
Ni15 -0.00012 -0.00008 -0.00019
Ni16 0.00052 0.00007 -0.00105
Ni17 -0.00041 0.00087 0.00014
Ni18 0.00018 -0.00156 0.00193
Ni19 -0.00063 0.00047 -0.00432
Ni20 0.00008 -0.00118 -0.00269
Ni21 0.00066 0.00006 0.00099
Ni22 -0.00020 0.00006 0.00162
Ni23 -0.00013 0.00177 -0.00372
Ni24 0.00092 0.00049 -0.00271
In1 0.00011 0.00199 -0.00979
In2 -0.00024 -0.00131 -0.00601
In3 -0.00011 -0.00046 -0.00246
In4 -0.00018 0.00131 0.00111
In5 0.00077 0.00145 -0.00126
In6 0.00001 0.00000 0.00153
In7 0.00007 0.00101 0.00226
In8 -0.00068 0.00000 0.00005
In9 -0.00011 0.00108 -0.00319
In10 -0.00017 -0.00032 -0.00062
In11 0.00011 -0.00227 0.00149
In12 0.00006 -0.00457 0.00175
In13 -0.00013 0.00204 -0.00942
In14 -0.00046 0.00251 -0.00022
In15 0.00022 -0.00048 0.00409
In16 -0.00017 0.00148 0.00352

Si4 moved by 0.01500 0.00000 -0.00028
Si1 0.00445 -0.00382 -0.00295
Si2 0.00011 0.00170 0.00143
Si3 -0.00010 -0.00064 0.00146
Si4 -0.10854 0.00004 0.00156
Si5 0.03711 -0.00152 -0.00348
Si6 -0.00037 -0.00059 -0.00054
Si7 -0.00001 -0.00139 -0.00213
Si8 0.00104 0.00464 0.00454
Si9 0.00024 -0.00179 0.00002
Si10 -0.00001 -0.00013 -0.00186
Si11 0.00014 0.00004 0.00333
Si12 -0.00008 -0.00062 -0.00084
Si13 -0.00013 -0.00077 -0.00078
Si14 -0.00038 -0.00384 -0.00694
Si15 -0.00018 0.00018 -0.00323
Si16 0.00029 0.00078 -0.00201
Si17 0.00016 0.00005 0.00168
Si18 0.00008 -0.00038 -0.00307
Si19 0.00159 0.00214 0.00414
Si20 0.00002 0.00082 0.00193
Si21 -0.00013 -0.00040 0.00258
Si22 -0.00249 -0.00052 0.00037
Si23 0.00043 -0.00036 0.01025
Si24 0.00011 0.00027 -0.00061
Ni1 -0.00648 0.00192 0.00054
Ni2 0.00046 -0.00115 0.00119
Ni3 0.00180 0.00029 -0.00072
Ni4 0.00752 0.00078 0.00028
Ni5 0.00050 0.00140 -0.00113
Ni6 0.05831 0.00021 -0.00006
Ni7 -0.00005 0.00017 0.00040
Ni8 0.00181 -0.00273 -0.00096
Ni9 0.00001 0.00034 0.00057
Ni10 -0.00039 -0.00089 0.00099
Ni11 0.00065 0.00079 0.00216
Ni12 0.00024 -0.00058 0.00239
Ni13 -0.00040 0.00133 0.00045
Ni14 -0.00027 0.00013 0.00141
Ni15 -0.00012 -0.00008 -0.00031
Ni16 0.00051 0.00010 -0.00106
Ni17 -0.00039 0.00086 0.00019
Ni18 0.00019 -0.00155 0.00197
Ni19 -0.00066 0.00048 -0.00433
Ni20 0.00008 -0.00126 -0.00285
Ni21 0.00066 0.00010 0.00098
Ni22 -0.00017 0.00001 0.00158
Ni23 -0.00013 0.00173 -0.00348
Ni24 0.00095 0.00047 -0.00271
In1 0.00080 0.00025 -0.00108
In2 0.00213 0.00003 -0.00049
In3 -0.00009 -0.00048 -0.00254
In4 -0.00022 0.00135 0.00106
In5 0.00066 0.00142 -0.00113
In6 0.00001 -0.00004 0.00169
In7 0.00009 0.00124 0.00253
In8 -0.00069 0.00006 0.00003
In9 -0.00012 0.00105 -0.00319
In10 -0.00016 -0.00028 -0.00058
In11 0.00017 -0.00233 0.00154
In12 0.00007 -0.00455 0.00191
In13 -0.00014 0.00201 -0.00941
In14 -0.00050 0.00251 -0.00021
In15 0.00015 -0.00046 0.00409
In16 -0.00016 0.00139 0.00341

Si4 moved by -0.01500 0.00000 0.00028
Si1 -0.00457 -0.00379 -0.00282
Si2 0.00017 0.00169 0.00139
Si3 0.00002 -0.00063 0.00147
Si4 0.10922 0.00060 -0.00231
Si5 -0.03718 -0.00198 -0.00230
Si6 0.00022 -0.00059 -0.00055
Si7 -0.00002 -0.00138 -0.00211
Si8 -0.00114 0.00464 0.00457
Si9 0.00007 -0.00179 0.00002
Si10 0.00002 -0.00014 -0.00186
Si11 0.00015 0.00005 0.00336
Si12 0.00000 -0.00063 -0.00086
Si13 -0.00012 -0.00079 -0.00077
Si14 -0.00037 -0.00383 -0.00691
Si15 -0.00023 0.00017 -0.00323
Si16 0.00030 0.00077 -0.00200
Si17 0.00017 0.00007 0.00169
Si18 0.00017 -0.00035 -0.00308
Si19 0.00154 0.00217 0.00414
Si20 0.00000 0.00084 0.00193
Si21 -0.00012 -0.00039 0.00260
Si22 -0.00249 -0.00056 0.00035
Si23 0.00042 -0.00033 0.01020
Si24 0.00008 0.00027 -0.00062
Ni1 0.00555 0.00194 0.00025
Ni2 0.00041 -0.00114 0.00125
Ni3 -0.00196 0.00035 -0.00068
Ni4 -0.00721 0.00074 0.00058
Ni5 -0.00070 0.00139 -0.00111
Ni6 -0.05809 0.00003 0.00225
Ni7 -0.00006 0.00017 0.00038
Ni8 -0.00186 -0.00272 -0.00088
Ni9 0.00014 0.00033 0.00055
Ni10 -0.00042 -0.00088 0.00099
Ni11 0.00097 0.00078 0.00215
Ni12 0.00026 -0.00058 0.00240
Ni13 -0.00041 0.00133 0.00042
Ni14 -0.00022 0.00012 0.00140
Ni15 -0.00012 -0.00008 -0.00030
Ni16 0.00053 0.00009 -0.00107
Ni17 -0.00044 0.00086 0.00018
Ni18 0.00018 -0.00154 0.00196
Ni19 -0.00062 0.00046 -0.00436
Ni20 0.00009 -0.00127 -0.00283
Ni21 0.00065 0.00006 0.00099
Ni22 -0.00019 0.00006 0.00160
Ni23 -0.00012 0.00174 -0.00348
Ni24 0.00090 0.00051 -0.00265
In1 -0.00054 0.00027 -0.00109
In2 -0.00245 0.00001 -0.00038
In3 -0.00013 -0.00050 -0.00252
In4 -0.00015 0.00135 0.00105
In5 0.00087 0.00142 -0.00112
In6 0.00002 -0.00005 0.00169
In7 0.00006 0.00124 0.00252
In8 -0.00064 0.00008 0.00005
In9 -0.00010 0.00105 -0.00319
In10 -0.00017 -0.00029 -0.00058
In11 0.00004 -0.00237 0.00154
In12 0.00004 -0.00452 0.00192
In13 -0.00012 0.00200 -0.00942
In14 -0.00037 0.00254 -0.00021
In15 0.00025 -0.00045 0.00407
In16 -0.00018 0.00139 0.00339

Si4 moved by -0.00002 0.01500 -0.00033
Si1 -0.00009 0.00664 -0.00567
Si2 0.00013 0.00177 0.00134
Si3 -0.00004 -0.00078 0.00146
Si4 0.00018 -0.16623 -0.00196
Si5 0.00048 0.02199 0.01591
Si6 -0.00009 -0.00044 -0.00167
Si7 -0.00001 -0.00147 -0.00224
Si8 -0.00006 0.00299 0.00429
Si9 0.00019 0.00199 0.00195
Si10 0.00000 -0.00015 -0.00189
Si11 0.00014 -0.00001 0.00324
Si12 -0.00003 -0.00064 -0.00091
Si13 -0.00012 -0.00079 -0.00075
Si14 -0.00037 -0.00381 -0.00691
Si15 -0.00018 0.00015 -0.00321
Si16 0.00029 0.00079 -0.00198
Si17 0.00017 0.00009 0.00172
Si18 0.00014 -0.00035 -0.00301
Si19 0.00154 0.00213 0.00410
Si20 0.00002 0.00082 0.00193
Si21 -0.00014 -0.00038 0.00258
Si22 -0.00248 -0.00053 0.00037
Si23 0.00042 -0.00034 0.01012
Si24 0.00011 0.00028 -0.00061
Ni1 -0.00058 0.07975 -0.00235
Ni2 0.00042 -0.00104 0.00076
Ni3 0.00032 0.01277 0.02143
Ni4 -0.00007 0.01222 -0.01054
Ni5 -0.00009 0.00173 -0.00075
Ni6 -0.00023 0.02050 -0.01929
Ni7 -0.00004 0.00026 0.00041
Ni8 -0.00004 -0.00130 -0.00123
Ni9 0.00007 0.00031 0.00040
Ni10 -0.00040 -0.00074 0.00125
Ni11 0.00080 0.00066 0.00191
Ni12 0.00024 -0.00051 0.00248
Ni13 -0.00041 0.00132 0.00038
Ni14 -0.00024 0.00010 0.00136
Ni15 -0.00012 -0.00006 -0.00031
Ni16 0.00051 0.00005 -0.00108
Ni17 -0.00041 0.00085 0.00015
Ni18 0.00019 -0.00154 0.00194
Ni19 -0.00065 0.00052 -0.00426
Ni20 0.00008 -0.00125 -0.00279
Ni21 0.00066 0.00008 0.00096
Ni22 -0.00017 0.00005 0.00163
Ni23 -0.00013 0.00175 -0.00351
Ni24 0.00094 0.00047 -0.00276
In1 0.00011 0.00009 -0.00164
In2 -0.00019 0.00609 -0.00202
In3 -0.00011 -0.00055 -0.00247
In4 -0.00020 0.00140 0.00095
In5 0.00075 0.00167 -0.00120
In6 0.00001 -0.00011 0.00167
In7 0.00008 0.00128 0.00254
In8 -0.00065 0.00001 0.00010
In9 -0.00012 0.00106 -0.00318
In10 -0.00016 -0.00029 -0.00058
In11 0.00009 -0.00234 0.00158
In12 0.00006 -0.00453 0.00192
In13 -0.00013 0.00199 -0.00943
In14 -0.00042 0.00254 -0.00009
In15 0.00020 -0.00043 0.00406
In16 -0.00016 0.00141 0.00343

Si4 moved by 0.00002 -0.01500 0.00033
Si1 -0.00003 -0.01423 0.00007
Si2 0.00015 0.00163 0.00147
Si3 -0.00004 -0.00048 0.00147
Si4 0.00042 0.16937 -0.00301
Si5 -0.00053 -0.02392 -0.02099
Si6 -0.00006 -0.00076 0.00059
Si7 -0.00002 -0.00129 -0.00199
Si8 -0.00004 0.00623 0.00472
Si9 0.00012 -0.00553 -0.00179
Si10 0.00001 -0.00012 -0.00183
Si11 0.00015 0.00010 0.00345
Si12 -0.00005 -0.00063 -0.00079
Si13 -0.00012 -0.00077 -0.00079
Si14 -0.00038 -0.00386 -0.00695
Si15 -0.00023 0.00021 -0.00324
Si16 0.00030 0.00076 -0.00202
Si17 0.00016 0.00002 0.00164
Si18 0.00011 -0.00038 -0.00314
Si19 0.00159 0.00218 0.00418
Si20 0.00000 0.00085 0.00193
Si21 -0.00011 -0.00040 0.00259
Si22 -0.00250 -0.00054 0.00035
Si23 0.00043 -0.00035 0.01031
Si24 0.00009 0.00026 -0.00062
Ni1 -0.00035 -0.07769 0.00252
Ni2 0.00044 -0.00126 0.00170
Ni3 -0.00046 -0.01202 -0.02167
Ni4 0.00039 -0.01100 0.01234
Ni5 -0.00011 0.00104 -0.00153
Ni6 0.00049 -0.02219 0.02347
Ni7 -0.00006 0.00008 0.00038
Ni8 -0.00001 -0.00416 -0.00058
Ni9 0.00008 0.00037 0.00072
Ni10 -0.00041 -0.00103 0.00073
Ni11 0.00082 0.00091 0.00238
Ni12 0.00026 -0.00065 0.00231
Ni13 -0.00040 0.00134 0.00049
Ni14 -0.00025 0.00016 0.00145
Ni15 -0.00013 -0.00010 -0.00031
Ni16 0.00053 0.00014 -0.00105
Ni17 -0.00041 0.00087 0.00022
Ni18 0.00019 -0.00154 0.00200
Ni19 -0.00064 0.00042 -0.00443
Ni20 0.00009 -0.00128 -0.00288
Ni21 0.00065 0.00008 0.00101
Ni22 -0.00018 0.00002 0.00155
Ni23 -0.00012 0.00172 -0.00344
Ni24 0.00091 0.00050 -0.00260
In1 0.00015 0.00046 -0.00048
In2 -0.00013 -0.00617 0.00097
In3 -0.00012 -0.00044 -0.00258
In4 -0.00016 0.00130 0.00116
In5 0.00078 0.00118 -0.00104
In6 0.00002 0.00001 0.00170
In7 0.00007 0.00120 0.00251
In8 -0.00068 0.00013 0.00000
In9 -0.00010 0.00103 -0.00320
In10 -0.00017 -0.00028 -0.00058
In11 0.00012 -0.00235 0.00150
In12 0.00005 -0.00454 0.00191
In13 -0.00012 0.00203 -0.00940
In14 -0.00045 0.00251 -0.00032
In15 0.00021 -0.00048 0.00410
In16 -0.00017 0.00137 0.00337

Si4 moved by -0.00048 -0.00090 0.01497
Si1 -0.00041 -0.00533 -0.00991
Si2 0.00015 0.00187 0.00202
Si3 -0.00004 -0.00063 0.00165
Si4 0.00270 0.00743 -0.15356
Si5 -0.00145 0.01145 0.01105
Si6 -0.00001 -0.00075 0.00226
Si7 -0.00001 -0.00135 -0.00214
Si8 0.00010 0.00465 0.01509
Si9 0.00036 0.00007 0.01087
Si10 0.00000 -0.00006 -0.00200
Si11 0.00015 -0.00011 0.00338
Si12 -0.00001 -0.00130 0.00039
Si13 -0.00013 -0.00078 -0.00074
Si14 -0.00031 -0.00380 -0.00699
Si15 -0.00021 0.00016 -0.00326
Si16 0.00029 0.00075 -0.00202
Si17 0.00016 0.00010 0.00171
Si18 0.00011 -0.00034 -0.00301
Si19 0.00154 0.00207 0.00413
Si20 0.00001 0.00082 0.00192
Si21 -0.00013 -0.00038 0.00255
Si22 -0.00254 -0.00052 0.00040
Si23 0.00044 -0.00041 0.01010
Si24 0.00010 0.00023 -0.00065
Ni1 0.00003 -0.00491 0.00891
Ni2 0.00041 -0.00061 0.00023
Ni3 0.00066 0.02037 0.04411
Ni4 0.00027 -0.01115 0.02508
Ni5 -0.00016 0.00112 -0.00239
Ni6 -0.00220 -0.02051 0.03109
Ni7 -0.00005 0.00025 0.00068
Ni8 -0.00010 -0.00274 0.00074
Ni9 0.00008 0.00029 0.00054
Ni10 -0.00042 -0.00106 0.00037
Ni11 0.00077 0.00037 0.00123
Ni12 0.00025 -0.00052 0.00221
Ni13 -0.00042 0.00131 0.00035
Ni14 -0.00024 0.00011 0.00143
Ni15 -0.00012 -0.00006 -0.00034
Ni16 0.00052 0.00010 -0.00103
Ni17 -0.00039 0.00083 0.00021
Ni18 0.00020 -0.00154 0.00200
Ni19 -0.00070 0.00050 -0.00428
Ni20 0.00009 -0.00126 -0.00283
Ni21 0.00063 0.00016 0.00095
Ni22 -0.00013 -0.00002 0.00152
Ni23 -0.00013 0.00176 -0.00338
Ni24 0.00093 0.00049 -0.00272
In1 0.00021 0.00153 0.00443
In2 -0.00014 -0.00177 0.00814
In3 -0.00010 -0.00056 -0.00252
In4 -0.00019 0.00114 0.00080
In5 0.00077 0.00169 -0.00084
In6 0.00001 -0.00004 0.00167
In7 0.00008 0.00120 0.00265
In8 -0.00069 0.00017 0.00015
In9 -0.00009 0.00107 -0.00317
In10 -0.00015 -0.00030 -0.00054
In11 0.00011 -0.00229 0.00159
In12 0.00005 -0.00447 0.00191
In13 -0.00013 0.00197 -0.00946
In14 -0.00042 0.00254 0.00003
In15 0.00018 -0.00038 0.00385
In16 -0.00017 0.00140 0.00339

Si4 moved by 0.00048 0.00090 -0.01497
Si1 0.00028 -0.00233 0.00406
Si2 0.00012 0.00154 0.00081
Si3 -0.00004 -0.00063 0.00129
Si4 -0.00268 -0.00719 0.14328
Si5 0.00155 -0.01349 -0.01542
Si6 -0.00015 -0.00044 -0.00337
Si7 -0.00002 -0.00142 -0.00209
Si8 -0.00020 0.00465 -0.00590
Si9 -0.00004 -0.00362 -0.01047
Si10 0.00001 -0.00021 -0.00172
Si11 0.00014 0.00019 0.00330
Si12 -0.00007 0.00007 -0.00211
Si13 -0.00012 -0.00078 -0.00080
Si14 -0.00044 -0.00387 -0.00686
Si15 -0.00020 0.00019 -0.00319
Si16 0.00029 0.00080 -0.00198
Si17 0.00017 0.00002 0.00165
Si18 0.00014 -0.00039 -0.00314
Si19 0.00160 0.00224 0.00415
Si20 0.00001 0.00085 0.00195
Si21 -0.00013 -0.00040 0.00263
Si22 -0.00244 -0.00055 0.00032
Si23 0.00041 -0.00028 0.01034
Si24 0.00009 0.00032 -0.00058
Ni1 -0.00094 0.00866 -0.00771
Ni2 0.00045 -0.00170 0.00213
Ni3 -0.00073 -0.01780 -0.04236
Ni4 0.00009 0.01118 -0.02183
Ni5 -0.00004 0.00167 0.00015
Ni6 0.00276 0.01941 -0.02674
Ni7 -0.00005 0.00009 0.00010
Ni8 0.00005 -0.00274 -0.00246
Ni9 0.00007 0.00038 0.00056
Ni10 -0.00039 -0.00070 0.00161
Ni11 0.00085 0.00117 0.00306
Ni12 0.00026 -0.00064 0.00258
Ni13 -0.00039 0.00135 0.00052
Ni14 -0.00025 0.00015 0.00138
Ni15 -0.00012 -0.00010 -0.00027
Ni16 0.00052 0.00009 -0.00110
Ni17 -0.00044 0.00089 0.00017
Ni18 0.00018 -0.00154 0.00193
Ni19 -0.00059 0.00044 -0.00440
Ni20 0.00008 -0.00127 -0.00285
Ni21 0.00069 0.00000 0.00101
Ni22 -0.00023 0.00009 0.00167
Ni23 -0.00012 0.00172 -0.00358
Ni24 0.00092 0.00049 -0.00264
In1 0.00005 -0.00103 -0.00670
In2 -0.00018 0.00182 -0.00919
In3 -0.00012 -0.00043 -0.00253
In4 -0.00018 0.00155 0.00130
In5 0.00075 0.00117 -0.00145
In6 0.00001 -0.00006 0.00171
In7 0.00007 0.00129 0.00240
In8 -0.00064 -0.00004 -0.00006
In9 -0.00013 0.00103 -0.00322
In10 -0.00018 -0.00027 -0.00062
In11 0.00010 -0.00241 0.00147
In12 0.00006 -0.00459 0.00192
In13 -0.00013 0.00205 -0.00937
In14 -0.00045 0.00252 -0.00044
In15 0.00022 -0.00053 0.00431
In16 -0.00017 0.00138 0.00341

Si5 moved by 0.01500 0.00000 -0.00028
Si1 0.00326 -0.00383 -0.00289
Si2 0.00055 0.00169 0.00139
Si3 -0.00037 -0.00062 0.00149
Si4 0.03746 0.00165 -0.00265
Si5 -0.13795 -0.00005 -0.00164
Si6 0.00323 -0.00060 -0.00062
Si7 0.00007 -0.00137 -0.00212
Si8 0.00118 0.00465 0.00448
Si9 0.00003 -0.00176 0.00005
Si10 -0.00004 -0.00015 -0.00186
Si11 0.00018 0.00004 0.00335
Si12 -0.00026 -0.00062 -0.00085
Si13 -0.00012 -0.00078 -0.00077
Si14 -0.00037 -0.00383 -0.00692
Si15 -0.00022 0.00017 -0.00323
Si16 0.00029 0.00077 -0.00201
Si17 0.00018 0.00007 0.00169
Si18 0.00014 -0.00036 -0.00306
Si19 0.00155 0.00217 0.00413
Si20 0.00001 0.00083 0.00193
Si21 -0.00013 -0.00039 0.00259
Si22 -0.00250 -0.00054 0.00035
Si23 0.00042 -0.00033 0.01018
Si24 0.00012 0.00027 -0.00062
Ni1 0.07941 0.00047 0.00028
Ni2 0.00142 -0.00114 0.00120
Ni3 -0.00215 0.00034 -0.00049
Ni4 0.00161 0.00071 0.00049
Ni5 -0.00133 0.00140 -0.00112
Ni6 -0.00151 -0.00114 0.00249
Ni7 0.00005 0.00016 0.00038
Ni8 -0.00004 -0.00272 -0.00086
Ni9 0.00021 0.00033 0.00055
Ni10 -0.00020 -0.00087 0.00099
Ni11 0.00122 0.00077 0.00216
Ni12 0.00028 -0.00058 0.00239
Ni13 -0.00041 0.00133 0.00043
Ni14 -0.00023 0.00013 0.00141
Ni15 -0.00012 -0.00008 -0.00031
Ni16 0.00053 0.00009 -0.00107
Ni17 -0.00041 0.00086 0.00017
Ni18 0.00019 -0.00154 0.00196
Ni19 -0.00064 0.00045 -0.00433
Ni20 0.00007 -0.00126 -0.00282
Ni21 0.00066 0.00006 0.00098
Ni22 -0.00018 0.00005 0.00159
Ni23 -0.00012 0.00173 -0.00348
Ni24 0.00091 0.00050 -0.00266
In1 -0.00235 0.00023 -0.00087
In2 0.01706 -0.00025 -0.00108
In3 -0.00012 -0.00050 -0.00253
In4 -0.00016 0.00133 0.00105
In5 0.00090 0.00141 -0.00114
In6 0.00003 -0.00007 0.00169
In7 0.00006 0.00125 0.00253
In8 -0.00067 0.00009 0.00006
In9 -0.00010 0.00105 -0.00319
In10 -0.00017 -0.00028 -0.00058
In11 0.00005 -0.00234 0.00154
In12 0.00006 -0.00452 0.00191
In13 -0.00013 0.00200 -0.00942
In14 -0.00043 0.00252 -0.00020
In15 0.00024 -0.00046 0.00407
In16 -0.00017 0.00140 0.00339

Si5 moved by -0.01500 0.00000 0.00028
Si1 -0.00338 -0.00384 -0.00278
Si2 -0.00027 0.00172 0.00143
Si3 0.00029 -0.00066 0.00145
Si4 -0.03684 0.00123 -0.00156
Si5 0.13785 0.00074 -0.00653
Si6 -0.00339 -0.00060 -0.00049
Si7 -0.00010 -0.00139 -0.00212
Si8 -0.00128 0.00465 0.00453
Si9 0.00028 -0.00177 0.00006
Si10 0.00006 -0.00013 -0.00187
Si11 0.00011 0.00004 0.00334
Si12 0.00018 -0.00064 -0.00087
Si13 -0.00013 -0.00078 -0.00078
Si14 -0.00038 -0.00384 -0.00694
Si15 -0.00019 0.00018 -0.00322
Si16 0.00030 0.00078 -0.00200
Si17 0.00015 0.00005 0.00167
Si18 0.00011 -0.00037 -0.00309
Si19 0.00158 0.00215 0.00415
Si20 0.00002 0.00084 0.00194
Si21 -0.00012 -0.00039 0.00258
Si22 -0.00248 -0.00054 0.00037
Si23 0.00042 -0.00036 0.01025
Si24 0.00007 0.00028 -0.00061
Ni1 -0.08028 0.00016 0.00351
Ni2 -0.00056 -0.00114 0.00122
Ni3 0.00199 0.00035 -0.00055
Ni4 -0.00130 0.00070 0.00054
Ni5 0.00113 0.00140 -0.00116
Ni6 0.00178 -0.00109 0.00239
Ni7 -0.00016 0.00018 0.00039
Ni8 -0.00001 -0.00273 -0.00084
Ni9 -0.00007 0.00035 0.00055
Ni10 -0.00061 -0.00089 0.00100
Ni11 0.00040 0.00080 0.00215
Ni12 0.00023 -0.00058 0.00240
Ni13 -0.00040 0.00133 0.00044
Ni14 -0.00026 0.00012 0.00140
Ni15 -0.00012 -0.00008 -0.00031
Ni16 0.00051 0.00010 -0.00106
Ni17 -0.00041 0.00086 0.00021
Ni18 0.00019 -0.00154 0.00198
Ni19 -0.00064 0.00049 -0.00436
Ni20 0.00009 -0.00127 -0.00285
Ni21 0.00066 0.00010 0.00098
Ni22 -0.00018 0.00002 0.00159
Ni23 -0.00013 0.00174 -0.00348
Ni24 0.00094 0.00048 -0.00270
In1 0.00262 0.00029 -0.00099
In2 -0.01739 -0.00038 -0.00056
In3 -0.00010 -0.00049 -0.00253
In4 -0.00021 0.00136 0.00105
In5 0.00063 0.00143 -0.00112
In6 0.00000 -0.00003 0.00169
In7 0.00009 0.00124 0.00253
In8 -0.00066 0.00005 0.00004
In9 -0.00011 0.00105 -0.00319
In10 -0.00016 -0.00029 -0.00058
In11 0.00017 -0.00236 0.00153
In12 0.00005 -0.00455 0.00192
In13 -0.00012 0.00201 -0.00941
In14 -0.00044 0.00253 -0.00022
In15 0.00016 -0.00045 0.00409
In16 -0.00016 0.00139 0.00341

Si5 moved by -0.00002 0.01500 -0.00033
Si1 -0.00024 -0.00038 -0.01193
Si2 0.00014 0.00134 0.00170
Si3 -0.00004 -0.00040 0.00116
Si4 0.00074 0.02356 0.01117
Si5 0.00017 -0.17259 0.01954
Si6 -0.00006 0.00105 0.00074
Si7 -0.00002 -0.00144 -0.00215
Si8 -0.00004 0.00441 0.00530
Si9 0.00012 -0.00167 -0.00048
Si10 0.00000 0.00000 -0.00194
Si11 0.00015 -0.00002 0.00344
Si12 -0.00003 -0.00050 -0.00085
Si13 -0.00012 -0.00074 -0.00076
Si14 -0.00037 -0.00387 -0.00692
Si15 -0.00020 0.00023 -0.00321
Si16 0.00030 0.00073 -0.00200
Si17 0.00017 0.00008 0.00161
Si18 0.00013 -0.00034 -0.00308
Si19 0.00157 0.00218 0.00414
Si20 0.00002 0.00080 0.00192
Si21 -0.00014 -0.00039 0.00256
Si22 -0.00252 -0.00052 0.00039
Si23 0.00041 -0.00041 0.01013
Si24 0.00009 0.00029 -0.00066
Ni1 -0.00084 0.03100 -0.02360
Ni2 0.00043 -0.00040 0.00124
Ni3 -0.00012 0.00235 -0.00269
Ni4 0.00017 0.00229 0.00052
Ni5 -0.00009 0.00076 -0.00097
Ni6 0.00015 0.09217 0.00648
Ni7 -0.00004 0.00016 0.00090
Ni8 -0.00001 -0.00307 -0.00016
Ni9 0.00008 0.00056 0.00079
Ni10 -0.00041 -0.00109 0.00079
Ni11 0.00082 0.00093 0.00229
Ni12 0.00026 -0.00062 0.00213
Ni13 -0.00041 0.00129 0.00040
Ni14 -0.00025 0.00016 0.00146
Ni15 -0.00012 -0.00008 -0.00035
Ni16 0.00051 0.00011 -0.00101
Ni17 -0.00040 0.00083 0.00017
Ni18 0.00018 -0.00151 0.00201
Ni19 -0.00065 0.00047 -0.00436
Ni20 0.00008 -0.00126 -0.00278
Ni21 0.00062 0.00009 0.00102
Ni22 -0.00015 -0.00001 0.00149
Ni23 -0.00012 0.00174 -0.00342
Ni24 0.00096 0.00049 -0.00261
In1 -0.00025 0.00489 -0.02135
In2 0.00012 0.01368 0.01266
In3 -0.00012 -0.00055 -0.00256
In4 -0.00019 0.00133 0.00106
In5 0.00077 0.00133 -0.00112
In6 0.00001 0.00004 0.00170
In7 0.00007 0.00119 0.00253
In8 -0.00066 0.00001 0.00007
In9 -0.00011 0.00100 -0.00317
In10 -0.00017 -0.00026 -0.00056
In11 0.00010 -0.00235 0.00155
In12 0.00005 -0.00459 0.00195
In13 -0.00012 0.00201 -0.00941
In14 -0.00043 0.00255 -0.00034
In15 0.00020 -0.00044 0.00405
In16 -0.00017 0.00140 0.00336

Si5 moved by 0.00002 -0.01500 0.00033
Si1 0.00013 -0.00710 0.00644
Si2 0.00013 0.00207 0.00112
Si3 -0.00004 -0.00088 0.00179
Si4 -0.00014 -0.02214 -0.01601
Si5 -0.00022 0.16792 -0.02495
Si6 -0.00010 -0.00222 -0.00184
Si7 -0.00002 -0.00132 -0.00209
Si8 -0.00006 0.00483 0.00376
Si9 0.00019 -0.00185 0.00063
Si10 0.00002 -0.00026 -0.00178
Si11 0.00014 0.00010 0.00324
Si12 -0.00005 -0.00076 -0.00086
Si13 -0.00013 -0.00082 -0.00078
Si14 -0.00038 -0.00380 -0.00694
Si15 -0.00021 0.00012 -0.00325
Si16 0.00029 0.00082 -0.00200
Si17 0.00016 0.00003 0.00175
Si18 0.00012 -0.00040 -0.00307
Si19 0.00156 0.00213 0.00414
Si20 0.00000 0.00087 0.00195
Si21 -0.00011 -0.00039 0.00261
Si22 -0.00246 -0.00056 0.00033
Si23 0.00043 -0.00028 0.01031
Si24 0.00010 0.00025 -0.00057
Ni1 -0.00006 -0.02760 0.02518
Ni2 0.00043 -0.00190 0.00113
Ni3 -0.00003 -0.00166 0.00174
Ni4 0.00014 -0.00083 0.00052
Ni5 -0.00011 0.00203 -0.00124
Ni6 0.00011 -0.09100 -0.00153
Ni7 -0.00007 0.00018 -0.00012
Ni8 -0.00005 -0.00239 -0.00162
Ni9 0.00007 0.00011 0.00032
Ni10 -0.00040 -0.00067 0.00119
Ni11 0.00080 0.00064 0.00201
Ni12 0.00024 -0.00054 0.00265
Ni13 -0.00040 0.00138 0.00047
Ni14 -0.00024 0.00009 0.00135
Ni15 -0.00013 -0.00007 -0.00027
Ni16 0.00053 0.00007 -0.00112
Ni17 -0.00042 0.00089 0.00021
Ni18 0.00020 -0.00157 0.00193
Ni19 -0.00064 0.00047 -0.00433
Ni20 0.00009 -0.00127 -0.00289
Ni21 0.00070 0.00007 0.00095
Ni22 -0.00021 0.00008 0.00169
Ni23 -0.00013 0.00174 -0.00354
Ni24 0.00088 0.00048 -0.00275
In1 0.00051 -0.00453 0.01882
In2 -0.00044 -0.01368 -0.01398
In3 -0.00011 -0.00044 -0.00249
In4 -0.00018 0.00136 0.00104
In5 0.00075 0.00153 -0.00113
In6 0.00002 -0.00014 0.00168
In7 0.00007 0.00130 0.00252
In8 -0.00067 0.00012 0.00003
In9 -0.00012 0.00110 -0.00321
In10 -0.00016 -0.00031 -0.00060
In11 0.00011 -0.00235 0.00153
In12 0.00006 -0.00448 0.00188
In13 -0.00013 0.00200 -0.00941
In14 -0.00044 0.00251 -0.00008
In15 0.00020 -0.00047 0.00411
In16 -0.00016 0.00139 0.00344

Si5 moved by -0.00048 -0.00090 0.01497
Si1 0.00019 -0.01070 0.02092
Si2 0.00011 0.00223 0.00078
Si3 0.00002 -0.00175 0.00400
Si4 -0.00132 0.01825 0.01067
Si5 0.00509 0.02930 -0.10854
Si6 -0.00013 0.00081 0.00513
Si7 -0.00003 -0.00155 -0.00218
Si8 -0.00008 0.00421 0.00591
Si9 0.00018 -0.00200 0.00128
Si10 0.00001 -0.00017 -0.00153
Si11 0.00016 0.00015 0.00331
Si12 -0.00005 -0.00078 -0.00190
Si13 -0.00013 -0.00080 -0.00076
Si14 -0.00044 -0.00373 -0.00682
Si15 -0.00016 0.00020 -0.00313
Si16 0.00029 0.00077 -0.00200
Si17 0.00018 0.00006 0.00166
Si18 0.00012 -0.00040 -0.00297
Si19 0.00156 0.00207 0.00416
Si20 0.00001 0.00083 0.00190
Si21 -0.00013 -0.00039 0.00261
Si22 -0.00247 -0.00044 0.00030
Si23 0.00042 -0.00039 0.01024
Si24 0.00009 0.00032 -0.00061
Ni1 -0.00430 -0.01876 0.02194
Ni2 0.00033 -0.00099 -0.00104
Ni3 -0.00001 -0.00064 -0.00246
Ni4 0.00020 -0.00027 0.00677
Ni5 -0.00019 0.00192 -0.00958
Ni6 0.00019 -0.01688 0.00006
Ni7 -0.00006 0.00050 0.00024
Ni8 -0.00001 -0.00134 0.00102
Ni9 0.00006 0.00000 0.00047
Ni10 -0.00040 -0.00081 0.00154
Ni11 0.00076 0.00065 0.00109
Ni12 0.00025 -0.00056 0.00219
Ni13 -0.00040 0.00132 0.00046
Ni14 -0.00022 0.00016 0.00129
Ni15 -0.00012 -0.00008 -0.00031
Ni16 0.00052 0.00009 -0.00105
Ni17 -0.00042 0.00090 0.00011
Ni18 0.00018 -0.00152 0.00195
Ni19 -0.00066 0.00055 -0.00444
Ni20 0.00008 -0.00126 -0.00285
Ni21 0.00063 -0.00003 0.00113
Ni22 -0.00011 0.00003 0.00144
Ni23 -0.00012 0.00174 -0.00349
Ni24 0.00092 0.00038 -0.00267
In1 0.00095 -0.01556 0.03631
In2 -0.00077 0.01120 0.00842
In3 -0.00012 -0.00059 -0.00232
In4 -0.00018 0.00132 0.00118
In5 0.00076 0.00194 -0.00152
In6 0.00002 0.00004 0.00168
In7 0.00005 0.00124 0.00240
In8 -0.00067 -0.00025 0.00040
In9 -0.00012 0.00102 -0.00320
In10 -0.00017 -0.00026 -0.00064
In11 0.00014 -0.00228 0.00119
In12 0.00004 -0.00455 0.00190
In13 -0.00012 0.00200 -0.00936
In14 -0.00046 0.00257 -0.00025
In15 0.00021 -0.00046 0.00416
In16 -0.00016 0.00140 0.00342

Si5 moved by 0.00048 0.00090 -0.01497
Si1 -0.00029 0.00246 -0.02566
Si2 0.00017 0.00118 0.00206
Si3 -0.00010 0.00046 -0.00101
Si4 0.00178 -0.01638 -0.01638
Si5 -0.00470 -0.03081 0.10590
Si6 -0.00002 -0.00201 -0.00636
Si7 0.00000 -0.00121 -0.00206
Si8 -0.00001 0.00513 0.00323
Si9 0.00012 -0.00154 -0.00115
Si10 0.00000 -0.00010 -0.00219
Si11 0.00013 -0.00006 0.00339
Si12 -0.00003 -0.00046 0.00019
Si13 -0.00012 -0.00077 -0.00079
Si14 -0.00031 -0.00394 -0.00703
Si15 -0.00025 0.00015 -0.00332
Si16 0.00029 0.00078 -0.00201
Si17 0.00015 0.00005 0.00170
Si18 0.00012 -0.00033 -0.00318
Si19 0.00158 0.00225 0.00412
Si20 0.00001 0.00084 0.00196
Si21 -0.00012 -0.00040 0.00256
Si22 -0.00251 -0.00064 0.00042
Si23 0.00043 -0.00030 0.01020
Si24 0.00010 0.00023 -0.00062
Ni1 0.00307 0.02165 -0.02087
Ni2 0.00053 -0.00128 0.00343
Ni3 -0.00015 0.00138 0.00152
Ni4 0.00011 0.00172 -0.00577
Ni5 -0.00001 0.00089 0.00725
Ni6 0.00008 0.01462 0.00464
Ni7 -0.00005 -0.00017 0.00052
Ni8 -0.00004 -0.00411 -0.00277
Ni9 0.00009 0.00066 0.00064
Ni10 -0.00041 -0.00093 0.00044
Ni11 0.00086 0.00091 0.00319
Ni12 0.00025 -0.00059 0.00260
Ni13 -0.00041 0.00134 0.00041
Ni14 -0.00027 0.00010 0.00152
Ni15 -0.00012 -0.00007 -0.00031
Ni16 0.00052 0.00009 -0.00108
Ni17 -0.00041 0.00081 0.00027
Ni18 0.00020 -0.00157 0.00199
Ni19 -0.00062 0.00039 -0.00424
Ni20 0.00009 -0.00127 -0.00282
Ni21 0.00068 0.00019 0.00083
Ni22 -0.00024 0.00004 0.00174
Ni23 -0.00013 0.00174 -0.00347
Ni24 0.00093 0.00059 -0.00269
In1 -0.00076 0.01728 -0.04080
In2 0.00051 -0.01160 -0.00948
In3 -0.00011 -0.00040 -0.00273
In4 -0.00019 0.00137 0.00093
In5 0.00076 0.00091 -0.00075
In6 0.00001 -0.00014 0.00170
In7 0.00010 0.00124 0.00267
In8 -0.00066 0.00037 -0.00031
In9 -0.00010 0.00108 -0.00319
In10 -0.00015 -0.00031 -0.00052
In11 0.00008 -0.00242 0.00188
In12 0.00007 -0.00451 0.00193
In13 -0.00014 0.00201 -0.00947
In14 -0.00042 0.00248 -0.00017
In15 0.00019 -0.00045 0.00400
In16 -0.00017 0.00138 0.00339

Si6 moved by 0.01500 0.00000 -0.00028
Si1 0.00031 -0.00383 -0.00283
Si2 0.00336 0.00170 0.00134
Si3 0.03668 -0.00123 0.00028
Si4 0.00000 0.00066 -0.00272
Si5 0.00330 -0.00085 -0.00231
Si6 -0.13683 -0.00213 0.00376
Si7 0.00129 -0.00139 -0.00213
Si8 -0.00005 0.00464 0.00453
Si9 0.00018 -0.00177 0.00007
Si10 -0.00013 -0.00014 -0.00185
Si11 -0.00002 0.00005 0.00335
Si12 -0.00004 -0.00062 -0.00086
Si13 -0.00013 -0.00079 -0.00076
Si14 -0.00038 -0.00382 -0.00693
Si15 -0.00020 0.00017 -0.00323
Si16 0.00030 0.00078 -0.00200
Si17 0.00016 0.00007 0.00168
Si18 0.00013 -0.00036 -0.00308
Si19 0.00157 0.00215 0.00416
Si20 0.00000 0.00084 0.00193
Si21 -0.00013 -0.00040 0.00259
Si22 -0.00249 -0.00051 0.00036
Si23 0.00042 -0.00037 0.01021
Si24 0.00014 0.00027 -0.00061
Ni1 0.00057 0.00177 0.00043
Ni2 0.07993 0.00045 -0.00185
Ni3 0.00006 0.00038 -0.00053
Ni4 0.00041 0.00072 0.00052
Ni5 -0.00189 0.00156 -0.00110
Ni6 -0.00111 -0.00093 0.00247
Ni7 -0.00004 0.00018 0.00037
Ni8 0.00002 -0.00273 -0.00087
Ni9 -0.00200 0.00036 0.00059
Ni10 0.00097 -0.00086 0.00099
Ni11 0.00088 0.00078 0.00214
Ni12 0.00059 -0.00059 0.00239
Ni13 -0.00039 0.00134 0.00043
Ni14 -0.00024 0.00012 0.00141
Ni15 -0.00011 -0.00008 -0.00030
Ni16 0.00052 0.00009 -0.00107
Ni17 -0.00042 0.00086 0.00019
Ni18 0.00019 -0.00154 0.00197
Ni19 -0.00064 0.00047 -0.00436
Ni20 0.00007 -0.00127 -0.00283
Ni21 0.00066 0.00009 0.00097
Ni22 -0.00018 0.00003 0.00160
Ni23 -0.00012 0.00174 -0.00349
Ni24 0.00093 0.00048 -0.00267
In1 0.01726 0.00062 -0.00098
In2 -0.00264 -0.00003 -0.00053
In3 -0.00011 -0.00050 -0.00253
In4 -0.00018 0.00133 0.00105
In5 0.00074 0.00142 -0.00113
In6 -0.00005 -0.00005 0.00169
In7 0.00022 0.00124 0.00252
In8 -0.00064 0.00008 0.00006
In9 -0.00012 0.00106 -0.00319
In10 -0.00016 -0.00030 -0.00058
In11 0.00009 -0.00233 0.00153
In12 0.00005 -0.00453 0.00191
In13 -0.00016 0.00202 -0.00941
In14 -0.00044 0.00252 -0.00020
In15 0.00020 -0.00045 0.00407
In16 -0.00015 0.00137 0.00338

Si6 moved by -0.01500 0.00000 0.00028
Si1 -0.00042 -0.00384 -0.00284
Si2 -0.00309 0.00171 0.00150
Si3 -0.03679 -0.00161 0.00141
Si4 0.00059 0.00065 -0.00275
Si5 -0.00333 -0.00085 -0.00220
Si6 0.13673 -0.00145 -0.00122
Si7 -0.00132 -0.00139 -0.00207
Si8 -0.00005 0.00465 0.00454
Si9 0.00013 -0.00178 0.00004
Si10 0.00015 -0.00014 -0.00187
Si11 0.00032 0.00004 0.00334
Si12 -0.00004 -0.00063 -0.00085
Si13 -0.00012 -0.00077 -0.00078
Si14 -0.00036 -0.00384 -0.00693
Si15 -0.00021 0.00019 -0.00322
Si16 0.00029 0.00077 -0.00200
Si17 0.00017 0.00005 0.00168
Si18 0.00012 -0.00038 -0.00307
Si19 0.00157 0.00217 0.00412
Si20 0.00002 0.00083 0.00193
Si21 -0.00012 -0.00039 0.00259
Si22 -0.00249 -0.00057 0.00037
Si23 0.00042 -0.00032 0.01023
Si24 0.00005 0.00027 -0.00061
Ni1 -0.00149 0.00179 0.00046
Ni2 -0.07912 0.00017 0.00136
Ni3 -0.00021 0.00034 -0.00050
Ni4 -0.00010 0.00074 0.00054
Ni5 0.00169 0.00161 -0.00117
Ni6 0.00138 -0.00093 0.00242
Ni7 -0.00006 0.00016 0.00038
Ni8 -0.00008 -0.00273 -0.00087
Ni9 0.00215 0.00035 0.00052
Ni10 -0.00178 -0.00085 0.00101
Ni11 0.00074 0.00079 0.00216
Ni12 -0.00009 -0.00057 0.00239
Ni13 -0.00042 0.00132 0.00044
Ni14 -0.00025 0.00014 0.00140
Ni15 -0.00013 -0.00008 -0.00031
Ni16 0.00052 0.00009 -0.00106
Ni17 -0.00041 0.00085 0.00019
Ni18 0.00019 -0.00154 0.00197
Ni19 -0.00064 0.00047 -0.00433
Ni20 0.00010 -0.00126 -0.00285
Ni21 0.00066 0.00007 0.00099
Ni22 -0.00018 0.00004 0.00158
Ni23 -0.00013 0.00173 -0.00347
Ni24 0.00092 0.00049 -0.00268
In1 -0.01699 0.00051 -0.00045
In2 0.00232 0.00000 -0.00068
In3 -0.00011 -0.00049 -0.00253
In4 -0.00019 0.00137 0.00105
In5 0.00078 0.00143 -0.00112
In6 0.00008 -0.00005 0.00169
In7 -0.00007 0.00125 0.00255
In8 -0.00069 0.00006 0.00004
In9 -0.00010 0.00103 -0.00319
In10 -0.00017 -0.00027 -0.00058
In11 0.00012 -0.00236 0.00154
In12 0.00006 -0.00454 0.00192
In13 -0.00009 0.00200 -0.00942
In14 -0.00043 0.00253 -0.00022
In15 0.00020 -0.00046 0.00409
In16 -0.00018 0.00141 0.00342

Si6 moved by -0.00002 0.01500 -0.00033
Si1 -0.00005 -0.00414 -0.00250
Si2 -0.00004 0.00525 -0.00786
Si3 0.00035 0.02169 0.01442
Si4 0.00029 0.00083 -0.00294
Si5 0.00000 0.00078 -0.00086
Si6 0.00017 -0.16881 0.02207
Si7 0.00000 -0.00190 -0.00120
Si8 -0.00005 0.00458 0.00450
Si9 0.00014 -0.00163 -0.00004
Si10 -0.00001 0.00004 -0.00230
Si11 0.00015 0.00001 0.00337
Si12 -0.00002 -0.00064 -0.00085
Si13 -0.00012 -0.00074 -0.00071
Si14 -0.00038 -0.00386 -0.00690
Si15 -0.00020 0.00021 -0.00320
Si16 0.00030 0.00073 -0.00200
Si17 0.00016 0.00009 0.00166
Si18 0.00012 -0.00033 -0.00303
Si19 0.00154 0.00217 0.00410
Si20 0.00001 0.00076 0.00196
Si21 -0.00013 -0.00037 0.00254
Si22 -0.00247 -0.00050 0.00039
Si23 0.00042 -0.00040 0.01010
Si24 0.00009 0.00025 -0.00074
Ni1 -0.00046 0.00254 0.00042
Ni2 0.00006 0.02820 -0.02330
Ni3 -0.00007 0.00049 -0.00023
Ni4 0.00014 0.00062 0.00028
Ni5 -0.00010 0.09151 0.00271
Ni6 0.00015 -0.00164 0.00253
Ni7 -0.00004 -0.00009 0.00103
Ni8 0.00000 -0.00277 -0.00035
Ni9 0.00002 0.00235 -0.00176
Ni10 -0.00039 0.00066 0.00112
Ni11 0.00080 0.00076 0.00184
Ni12 0.00027 -0.00041 0.00263
Ni13 -0.00041 0.00126 0.00039
Ni14 -0.00023 0.00015 0.00144
Ni15 -0.00012 -0.00008 -0.00038
Ni16 0.00052 0.00014 -0.00101
Ni17 -0.00041 0.00085 0.00011
Ni18 0.00019 -0.00152 0.00199
Ni19 -0.00066 0.00050 -0.00437
Ni20 0.00009 -0.00124 -0.00287
Ni21 0.00063 0.00008 0.00103
Ni22 -0.00015 0.00000 0.00155
Ni23 -0.00013 0.00178 -0.00332
Ni24 0.00094 0.00045 -0.00262
In1 0.00040 0.01387 0.01227
In2 -0.00054 0.00481 -0.02032
In3 -0.00010 -0.00057 -0.00245
In4 -0.00017 0.00133 0.00114
In5 0.00075 0.00144 -0.00114
In6 0.00001 -0.00005 0.00165
In7 0.00008 0.00108 0.00248
In8 -0.00066 0.00002 0.00013
In9 -0.00010 0.00101 -0.00319
In10 -0.00016 -0.00027 -0.00057
In11 0.00012 -0.00231 0.00146
In12 0.00005 -0.00457 0.00180
In13 -0.00013 0.00197 -0.00945
In14 -0.00045 0.00259 -0.00016
In15 0.00020 -0.00042 0.00402
In16 -0.00017 0.00141 0.00352

Si6 moved by 0.00002 -0.01500 0.00033
Si1 -0.00007 -0.00354 -0.00316
Si2 0.00032 -0.00204 0.01051
Si3 -0.00044 -0.02309 -0.01212
Si4 0.00029 0.00047 -0.00253
Si5 -0.00004 -0.00250 -0.00364
Si6 -0.00032 0.17060 -0.02228
Si7 -0.00003 -0.00081 -0.00303
Si8 -0.00005 0.00470 0.00457
Si9 0.00017 -0.00192 0.00016
Si10 0.00002 -0.00034 -0.00144
Si11 0.00014 0.00009 0.00332
Si12 -0.00006 -0.00061 -0.00086
Si13 -0.00013 -0.00082 -0.00084
Si14 -0.00036 -0.00380 -0.00695
Si15 -0.00022 0.00014 -0.00326
Si16 0.00029 0.00083 -0.00200
Si17 0.00017 0.00003 0.00170
Si18 0.00013 -0.00040 -0.00312
Si19 0.00160 0.00214 0.00418
Si20 0.00001 0.00091 0.00191
Si21 -0.00012 -0.00041 0.00264
Si22 -0.00251 -0.00057 0.00033
Si23 0.00043 -0.00029 0.01034
Si24 0.00011 0.00030 -0.00048
Ni1 -0.00046 0.00103 0.00051
Ni2 0.00079 -0.03033 0.02502
Ni3 -0.00008 0.00023 -0.00080
Ni4 0.00016 0.00085 0.00077
Ni5 -0.00009 -0.09173 -0.00508
Ni6 0.00012 -0.00021 0.00228
Ni7 -0.00006 0.00045 -0.00022
Ni8 -0.00005 -0.00268 -0.00140
Ni9 0.00012 -0.00165 0.00279
Ni10 -0.00041 -0.00242 0.00087
Ni11 0.00082 0.00080 0.00246
Ni12 0.00023 -0.00075 0.00215
Ni13 -0.00040 0.00140 0.00049
Ni14 -0.00026 0.00010 0.00138
Ni15 -0.00012 -0.00008 -0.00023
Ni16 0.00052 0.00004 -0.00112
Ni17 -0.00042 0.00086 0.00026
Ni18 0.00019 -0.00156 0.00195
Ni19 -0.00062 0.00045 -0.00431
Ni20 0.00008 -0.00129 -0.00280
Ni21 0.00069 0.00008 0.00093
Ni22 -0.00020 0.00006 0.00163
Ni23 -0.00012 0.00170 -0.00364
Ni24 0.00091 0.00052 -0.00274
In1 -0.00013 -0.01338 -0.01402
In2 0.00023 -0.00468 0.01978
In3 -0.00012 -0.00042 -0.00261
In4 -0.00020 0.00137 0.00096
In5 0.00078 0.00141 -0.00111
In6 0.00001 -0.00005 0.00172
In7 0.00007 0.00140 0.00257
In8 -0.00067 0.00012 -0.00004
In9 -0.00012 0.00108 -0.00319
In10 -0.00016 -0.00031 -0.00059
In11 0.00010 -0.00239 0.00162
In12 0.00006 -0.00450 0.00202
In13 -0.00013 0.00205 -0.00938
In14 -0.00042 0.00246 -0.00026
In15 0.00020 -0.00049 0.00414
In16 -0.00016 0.00138 0.00328

Si6 moved by -0.00048 -0.00090 0.01497
Si1 -0.00009 -0.00329 -0.00336
Si2 0.00039 -0.00449 0.02423
Si3 -0.00153 0.01618 0.01491
Si4 0.00036 -0.00042 0.00001
Si5 -0.00008 0.00047 0.00355
Si6 0.00461 0.02927 -0.10839
Si7 -0.00007 -0.00194 -0.00086
Si8 -0.00006 0.00453 0.00452
Si9 0.00016 -0.00172 0.00041
Si10 0.00004 -0.00060 -0.00091
Si11 0.00015 -0.00003 0.00273
Si12 -0.00005 -0.00081 -0.00120
Si13 -0.00013 -0.00074 -0.00079
Si14 -0.00032 -0.00383 -0.00702
Si15 -0.00025 0.00019 -0.00324
Si16 0.00028 0.00076 -0.00203
Si17 0.00017 0.00004 0.00168
Si18 0.00013 -0.00036 -0.00308
Si19 0.00156 0.00215 0.00416
Si20 0.00001 0.00082 0.00180
Si21 -0.00012 -0.00040 0.00252
Si22 -0.00246 -0.00055 0.00039
Si23 0.00042 -0.00038 0.01016
Si24 0.00008 0.00020 -0.00046
Ni1 -0.00057 0.00175 -0.00204
Ni2 -0.00313 -0.02073 0.02227
Ni3 -0.00010 0.00005 -0.00066
Ni4 0.00016 0.00092 0.00101
Ni5 -0.00003 -0.01400 -0.00313
Ni6 0.00005 -0.00042 -0.00581
Ni7 -0.00004 0.00136 0.00210
Ni8 -0.00002 -0.00238 -0.00103
Ni9 0.00016 -0.00052 -0.00163
Ni10 -0.00036 -0.00190 0.00764
Ni11 0.00080 0.00075 0.00198
Ni12 0.00023 -0.00056 0.00145
Ni13 -0.00041 0.00136 0.00044
Ni14 -0.00030 0.00013 0.00146
Ni15 -0.00012 -0.00010 -0.00026
Ni16 0.00052 0.00012 -0.00098
Ni17 -0.00039 0.00084 0.00016
Ni18 0.00018 -0.00152 0.00198
Ni19 -0.00064 0.00046 -0.00438
Ni20 0.00009 -0.00121 -0.00275
Ni21 0.00065 0.00006 0.00107
Ni22 -0.00022 0.00007 0.00161
Ni23 -0.00011 0.00175 -0.00347
Ni24 0.00095 0.00053 -0.00271
In1 -0.00054 0.01206 0.00794
In2 0.00073 -0.01726 0.03892
In3 -0.00008 -0.00050 -0.00256
In4 -0.00017 0.00129 0.00124
In5 0.00075 0.00147 -0.00134
In6 0.00001 -0.00019 0.00194
In7 0.00007 0.00154 0.00235
In8 -0.00066 0.00014 0.00004
In9 -0.00009 0.00106 -0.00317
In10 -0.00016 -0.00029 -0.00055
In11 0.00011 -0.00235 0.00168
In12 0.00005 -0.00447 0.00188
In13 -0.00013 0.00213 -0.00948
In14 -0.00044 0.00251 -0.00026
In15 0.00019 -0.00039 0.00408
In16 -0.00018 0.00137 0.00325

Si6 moved by 0.00048 0.00090 -0.01497
Si1 -0.00003 -0.00439 -0.00231
Si2 -0.00013 0.00847 -0.02233
Si3 0.00158 -0.01804 -0.01173
Si4 0.00023 0.00173 -0.00552
Si5 0.00004 -0.00216 -0.00792
Si6 -0.00519 -0.03064 0.10545
Si7 0.00003 -0.00087 -0.00345
Si8 -0.00005 0.00476 0.00454
Si9 0.00015 -0.00184 -0.00030
Si10 -0.00003 0.00032 -0.00282
Si11 0.00014 0.00012 0.00396
Si12 -0.00003 -0.00044 -0.00052
Si13 -0.00012 -0.00082 -0.00076
Si14 -0.00043 -0.00384 -0.00683
Si15 -0.00016 0.00016 -0.00321
Si16 0.00030 0.00079 -0.00198
Si17 0.00016 0.00008 0.00168
Si18 0.00012 -0.00037 -0.00308
Si19 0.00158 0.00216 0.00412
Si20 0.00002 0.00085 0.00207
Si21 -0.00013 -0.00039 0.00266
Si22 -0.00252 -0.00052 0.00034
Si23 0.00042 -0.00031 0.01028
Si24 0.00011 0.00035 -0.00077
Ni1 -0.00035 0.00180 0.00294
Ni2 0.00431 0.01910 -0.02007
Ni3 -0.00005 0.00070 -0.00038
Ni4 0.00015 0.00052 0.00004
Ni5 -0.00017 0.01719 0.00103
Ni6 0.00022 -0.00144 0.01075
Ni7 -0.00006 -0.00102 -0.00130
Ni8 -0.00003 -0.00307 -0.00070
Ni9 -0.00001 0.00117 0.00263
Ni10 -0.00045 0.00016 -0.00561
Ni11 0.00082 0.00081 0.00233
Ni12 0.00028 -0.00059 0.00336
Ni13 -0.00040 0.00129 0.00043
Ni14 -0.00019 0.00013 0.00136
Ni15 -0.00012 -0.00005 -0.00036
Ni16 0.00052 0.00006 -0.00114
Ni17 -0.00044 0.00088 0.00021
Ni18 0.00020 -0.00157 0.00196
Ni19 -0.00064 0.00049 -0.00431
Ni20 0.00008 -0.00132 -0.00292
Ni21 0.00066 0.00010 0.00089
Ni22 -0.00013 0.00000 0.00157
Ni23 -0.00014 0.00172 -0.00349
Ni24 0.00089 0.00045 -0.00265
In1 0.00074 -0.01116 -0.00994
In2 -0.00098 0.01605 -0.03753
In3 -0.00014 -0.00049 -0.00249
In4 -0.00019 0.00141 0.00087
In5 0.00077 0.00137 -0.00093
In6 0.00002 0.00009 0.00144
In7 0.00007 0.00094 0.00271
In8 -0.00067 -0.00001 0.00006
In9 -0.00013 0.00103 -0.00322
In10 -0.00016 -0.00028 -0.00061
In11 0.00010 -0.00235 0.00138
In12 0.00006 -0.00460 0.00196
In13 -0.00013 0.00188 -0.00934
In14 -0.00044 0.00255 -0.00016
In15 0.00021 -0.00052 0.00408
In16 -0.00015 0.00141 0.00355

Si7 moved by 0.01500 0.00000 -0.00028
Si1 -0.00005 -0.00383 -0.00284
Si2 0.01964 0.00177 0.00117
Si3 0.00096 -0.00063 0.00148
Si4 0.00030 0.00065 -0.00272
Si5 0.00007 -0.00085 -0.00228
Si6 0.00123 -0.00059 -0.00059
Si7 -0.19910 -0.00159 0.00076
Si8 -0.00014 0.00464 0.00454
Si9 0.00019 -0.00178 0.00006
Si10 0.00456 -0.00012 -0.00201
Si11 0.00359 0.00008 0.00325
Si12 -0.00007 -0.00063 -0.00085
Si13 -0.00013 -0.00078 -0.00078
Si14 -0.00035 -0.00384 -0.00692
Si15 -0.00021 0.00019 -0.00323
Si16 0.00032 0.00077 -0.00201
Si17 0.00017 0.00006 0.00168
Si18 0.00012 -0.00036 -0.00308
Si19 0.00157 0.00218 0.00413
Si20 0.00002 0.00083 0.00193
Si21 -0.00016 -0.00039 0.00260
Si22 -0.00249 -0.00055 0.00037
Si23 0.00042 -0.00034 0.01022
Si24 0.00005 0.00027 -0.00061
Ni1 -0.00046 0.00178 0.00043
Ni2 0.00127 -0.00118 0.00121
Ni3 -0.00002 0.00035 -0.00052
Ni4 0.00019 0.00074 0.00052
Ni5 0.00058 0.00141 -0.00115
Ni6 0.00006 -0.00092 0.00243
Ni7 0.04250 0.00024 -0.00169
Ni8 -0.00001 -0.00272 -0.00087
Ni9 0.07495 -0.00122 0.00031
Ni10 0.04709 0.00069 0.00104
Ni11 0.00081 0.00078 0.00214
Ni12 0.00196 -0.00057 0.00234
Ni13 -0.00042 0.00133 0.00044
Ni14 -0.00025 0.00014 0.00141
Ni15 -0.00012 -0.00008 -0.00030
Ni16 0.00050 0.00009 -0.00107
Ni17 -0.00040 0.00085 0.00019
Ni18 0.00019 -0.00154 0.00197
Ni19 -0.00064 0.00046 -0.00435
Ni20 0.00008 -0.00126 -0.00284
Ni21 0.00065 0.00007 0.00099
Ni22 -0.00018 0.00004 0.00158
Ni23 -0.00014 0.00173 -0.00348
Ni24 0.00093 0.00049 -0.00267
In1 0.00055 0.00027 -0.00108
In2 -0.00023 -0.00002 -0.00046
In3 -0.00011 -0.00049 -0.00253
In4 -0.00016 0.00135 0.00105
In5 0.00076 0.00143 -0.00112
In6 0.00028 -0.00005 0.00169
In7 0.00074 0.00124 0.00251
In8 -0.00066 0.00007 0.00004
In9 -0.00010 0.00105 -0.00318
In10 -0.00017 -0.00029 -0.00058
In11 0.00010 -0.00235 0.00154
In12 0.00000 -0.00454 0.00193
In13 -0.00016 0.00200 -0.00941
In14 -0.00045 0.00252 -0.00021
In15 0.00020 -0.00046 0.00408
In16 -0.00019 0.00140 0.00340

Si7 moved by -0.01500 0.00000 0.00028
Si1 -0.00007 -0.00383 -0.00283
Si2 -0.01935 0.00173 0.00188
Si3 -0.00104 -0.00064 0.00153
Si4 0.00029 0.00064 -0.00273
Si5 -0.00010 -0.00086 -0.00226
Si6 -0.00139 -0.00059 -0.00053
Si7 0.19904 -0.00077 -0.00617
Si8 0.00004 0.00464 0.00454
Si9 0.00012 -0.00177 0.00006
Si10 -0.00455 -0.00017 -0.00182
Si11 -0.00329 0.00009 0.00342
Si12 -0.00002 -0.00062 -0.00086
Si13 -0.00012 -0.00078 -0.00077
Si14 -0.00039 -0.00382 -0.00694
Si15 -0.00020 0.00017 -0.00323
Si16 0.00027 0.00078 -0.00199
Si17 0.00016 0.00006 0.00168
Si18 0.00012 -0.00037 -0.00307
Si19 0.00157 0.00214 0.00415
Si20 0.00001 0.00083 0.00193
Si21 -0.00009 -0.00039 0.00258
Si22 -0.00249 -0.00053 0.00036
Si23 0.00043 -0.00035 0.01022
Si24 0.00014 0.00028 -0.00061
Ni1 -0.00046 0.00179 0.00043
Ni2 -0.00041 -0.00117 0.00123
Ni3 -0.00013 0.00037 -0.00053
Ni4 0.00012 0.00073 0.00052
Ni5 -0.00078 0.00140 -0.00114
Ni6 0.00021 -0.00092 0.00242
Ni7 -0.04267 0.00030 -0.00048
Ni8 -0.00004 -0.00274 -0.00089
Ni9 -0.07476 -0.00153 0.00326
Ni10 -0.04786 0.00022 0.00256
Ni11 0.00081 0.00078 0.00216
Ni12 -0.00146 -0.00059 0.00239
Ni13 -0.00039 0.00133 0.00043
Ni14 -0.00023 0.00012 0.00140
Ni15 -0.00012 -0.00008 -0.00031
Ni16 0.00054 0.00009 -0.00106
Ni17 -0.00042 0.00086 0.00019
Ni18 0.00019 -0.00154 0.00197
Ni19 -0.00065 0.00048 -0.00434
Ni20 0.00009 -0.00127 -0.00283
Ni21 0.00066 0.00009 0.00098
Ni22 -0.00018 0.00003 0.00160
Ni23 -0.00011 0.00174 -0.00348
Ni24 0.00092 0.00048 -0.00269
In1 -0.00028 0.00027 -0.00105
In2 -0.00009 -0.00002 -0.00046
In3 -0.00011 -0.00050 -0.00252
In4 -0.00020 0.00135 0.00105
In5 0.00077 0.00142 -0.00113
In6 -0.00026 -0.00004 0.00169
In7 -0.00060 0.00122 0.00251
In8 -0.00067 0.00007 0.00006
In9 -0.00012 0.00105 -0.00320
In10 -0.00016 -0.00029 -0.00058
In11 0.00011 -0.00235 0.00153
In12 0.00011 -0.00453 0.00192
In13 -0.00009 0.00201 -0.00941
In14 -0.00042 0.00253 -0.00021
In15 0.00020 -0.00045 0.00408
In16 -0.00014 0.00139 0.00340

Si7 moved by -0.00002 0.01500 -0.00033
Si1 -0.00006 -0.00373 -0.00291
Si2 -0.00003 0.01990 -0.00772
Si3 -0.00005 -0.00218 0.00082
Si4 0.00029 0.00056 -0.00270
Si5 -0.00001 -0.00092 -0.00244
Si6 -0.00009 -0.00122 -0.00113
Si7 0.00026 -0.08152 0.02344
Si8 -0.00005 0.00456 0.00435
Si9 0.00016 -0.00180 -0.00002
Si10 -0.00004 0.00962 -0.00305
Si11 0.00001 0.00310 -0.00259
Si12 -0.00006 -0.00073 -0.00093
Si13 -0.00013 -0.00071 -0.00077
Si14 -0.00036 -0.00382 -0.00691
Si15 -0.00022 0.00017 -0.00322
Si16 0.00030 0.00078 -0.00199
Si17 0.00016 0.00000 0.00169
Si18 0.00011 -0.00039 -0.00308
Si19 0.00158 0.00218 0.00412
Si20 0.00001 0.00076 0.00194
Si21 -0.00011 -0.00037 0.00265
Si22 -0.00250 -0.00057 0.00034
Si23 0.00043 -0.00031 0.01026
Si24 0.00011 0.00035 -0.00051
Ni1 -0.00047 0.00181 0.00032
Ni2 0.00043 -0.00141 0.00111
Ni3 -0.00008 0.00034 -0.00056
Ni4 0.00017 0.00087 0.00076
Ni5 -0.00011 0.00205 -0.00063
Ni6 0.00014 -0.00096 0.00229
Ni7 -0.00003 0.00260 0.00132
Ni8 -0.00003 -0.00271 -0.00083
Ni9 -0.00016 0.02670 -0.01605
Ni10 -0.00010 0.02224 0.00964
Ni11 0.00080 0.00087 0.00228
Ni12 0.00024 -0.00092 0.00106
Ni13 -0.00039 0.00140 0.00049
Ni14 -0.00026 0.00011 0.00134
Ni15 -0.00014 -0.00006 -0.00031
Ni16 0.00053 0.00010 -0.00115
Ni17 -0.00040 0.00088 0.00018
Ni18 0.00020 -0.00159 0.00200
Ni19 -0.00063 0.00046 -0.00435
Ni20 0.00009 -0.00137 -0.00312
Ni21 0.00069 0.00007 0.00100
Ni22 -0.00020 0.00005 0.00160
Ni23 -0.00013 0.00166 -0.00343
Ni24 0.00091 0.00049 -0.00269
In1 0.00013 0.00063 -0.00045
In2 -0.00015 -0.00025 -0.00024
In3 -0.00010 -0.00049 -0.00253
In4 -0.00020 0.00125 0.00113
In5 0.00077 0.00148 -0.00120
In6 0.00001 -0.00061 0.00084
In7 0.00007 0.00134 0.00253
In8 -0.00065 0.00006 0.00010
In9 -0.00010 0.00107 -0.00319
In10 -0.00017 -0.00029 -0.00058
In11 0.00010 -0.00233 0.00152
In12 0.00007 -0.00456 0.00227
In13 -0.00013 0.00184 -0.00948
In14 -0.00041 0.00256 -0.00025
In15 0.00020 -0.00047 0.00408
In16 -0.00017 0.00139 0.00354

Si7 moved by 0.00002 -0.01500 0.00033
Si1 -0.00006 -0.00393 -0.00276
Si2 0.00033 -0.01653 0.01149
Si3 -0.00003 0.00095 0.00211
Si4 0.00030 0.00074 -0.00276
Si5 -0.00003 -0.00079 -0.00209
Si6 -0.00007 -0.00007 0.00006
Si7 -0.00033 0.07869 -0.02974
Si8 -0.00005 0.00472 0.00475
Si9 0.00015 -0.00175 0.00014
Si10 0.00004 -0.00985 -0.00088
Si11 0.00028 -0.00302 0.00921
Si12 -0.00002 -0.00051 -0.00078
Si13 -0.00012 -0.00085 -0.00077
Si14 -0.00038 -0.00385 -0.00695
Si15 -0.00019 0.00019 -0.00323
Si16 0.00029 0.00077 -0.00202
Si17 0.00017 0.00011 0.00167
Si18 0.00014 -0.00034 -0.00307
Si19 0.00156 0.00214 0.00416
Si20 0.00001 0.00090 0.00192
Si21 -0.00014 -0.00042 0.00252
Si22 -0.00248 -0.00050 0.00038
Si23 0.00042 -0.00038 0.01018
Si24 0.00008 0.00019 -0.00072
Ni1 -0.00044 0.00176 0.00054
Ni2 0.00043 -0.00092 0.00130
Ni3 -0.00008 0.00037 -0.00049
Ni4 0.00014 0.00060 0.00028
Ni5 -0.00009 0.00072 -0.00158
Ni6 0.00013 -0.00089 0.00258
Ni7 -0.00007 -0.00219 -0.00041
Ni8 -0.00003 -0.00274 -0.00093
Ni9 0.00032 -0.02641 0.01788
Ni10 -0.00070 -0.02336 -0.00698
Ni11 0.00082 0.00070 0.00202
Ni12 0.00026 -0.00039 0.00355
Ni13 -0.00042 0.00126 0.00038
Ni14 -0.00023 0.00015 0.00147
Ni15 -0.00010 -0.00010 -0.00031
Ni16 0.00051 0.00008 -0.00098
Ni17 -0.00042 0.00084 0.00020
Ni18 0.00018 -0.00149 0.00193
Ni19 -0.00065 0.00048 -0.00433
Ni20 0.00008 -0.00116 -0.00255
Ni21 0.00063 0.00009 0.00096
Ni22 -0.00016 0.00002 0.00158
Ni23 -0.00012 0.00181 -0.00353
Ni24 0.00094 0.00048 -0.00267
In1 0.00013 -0.00010 -0.00166
In2 -0.00016 0.00021 -0.00069
In3 -0.00013 -0.00050 -0.00253
In4 -0.00016 0.00144 0.00097
In5 0.00076 0.00137 -0.00104
In6 0.00002 0.00054 0.00254
In7 0.00008 0.00114 0.00253
In8 -0.00068 0.00008 0.00000
In9 -0.00012 0.00103 -0.00320
In10 -0.00015 -0.00028 -0.00058
In11 0.00011 -0.00237 0.00155
In12 0.00004 -0.00452 0.00156
In13 -0.00012 0.00217 -0.00935
In14 -0.00046 0.00250 -0.00017
In15 0.00020 -0.00044 0.00408
In16 -0.00016 0.00140 0.00327

Si7 moved by -0.00048 -0.00090 0.01497
Si1 -0.00005 -0.00373 -0.00295
Si2 -0.00071 -0.00865 0.00767
Si3 0.00011 -0.00035 0.01207
Si4 0.00028 0.00053 -0.00276
Si5 -0.00002 -0.00088 -0.00232
Si6 -0.00013 0.00041 0.00081
Si7 0.00813 0.02812 -0.09794
Si8 -0.00004 0.00457 0.00464
Si9 0.00015 -0.00181 0.00010
Si10 -0.00031 -0.00311 -0.00717
Si11 0.00034 -0.00656 0.02281
Si12 -0.00004 -0.00063 -0.00092
Si13 -0.00012 -0.00077 -0.00067
Si14 -0.00040 -0.00384 -0.00691
Si15 -0.00018 0.00019 -0.00324
Si16 0.00029 0.00081 -0.00189
Si17 0.00017 0.00011 0.00163
Si18 0.00012 -0.00039 -0.00309
Si19 0.00159 0.00212 0.00419
Si20 0.00001 0.00087 0.00226
Si21 -0.00013 -0.00037 0.00244
Si22 -0.00250 -0.00053 0.00037
Si23 0.00043 -0.00033 0.01023
Si24 0.00011 0.00023 -0.00057
Ni1 -0.00047 0.00180 0.00012
Ni2 0.00043 0.00015 0.00363
Ni3 -0.00009 0.00037 -0.00065
Ni4 0.00016 0.00078 0.00059
Ni5 -0.00011 0.00167 -0.00070
Ni6 0.00014 -0.00078 0.00246
Ni7 -0.00146 -0.00526 0.02402
Ni8 -0.00003 -0.00279 -0.00088
Ni9 -0.00365 -0.01487 0.01536
Ni10 -0.00258 0.00587 0.01404
Ni11 0.00081 0.00073 0.00223
Ni12 0.00030 0.00187 0.00805
Ni13 -0.00041 0.00129 0.00031
Ni14 -0.00023 0.00012 0.00142
Ni15 -0.00012 -0.00004 -0.00042
Ni16 0.00051 0.00002 -0.00138
Ni17 -0.00043 0.00084 0.00016
Ni18 0.00020 -0.00152 0.00195
Ni19 -0.00065 0.00047 -0.00434
Ni20 0.00009 -0.00131 -0.00327
Ni21 0.00069 0.00009 0.00092
Ni22 -0.00018 0.00006 0.00159
Ni23 -0.00013 0.00155 -0.00337
Ni24 0.00089 0.00048 -0.00267
In1 0.00012 -0.00002 -0.00094
In2 -0.00015 -0.00015 -0.00054
In3 -0.00011 -0.00046 -0.00254
In4 -0.00020 0.00135 0.00104
In5 0.00076 0.00145 -0.00117
In6 0.00001 -0.00052 0.00219
In7 0.00008 0.00102 0.00545
In8 -0.00067 0.00008 0.00002
In9 -0.00013 0.00100 -0.00320
In10 -0.00016 -0.00025 -0.00058
In11 0.00011 -0.00236 0.00156
In12 0.00007 -0.00413 0.00274
In13 -0.00012 0.00164 -0.00928
In14 -0.00042 0.00252 -0.00022
In15 0.00020 -0.00045 0.00411
In16 -0.00017 0.00170 0.00344

Si7 moved by 0.00048 0.00090 -0.01497
Si1 -0.00006 -0.00394 -0.00274
Si2 0.00098 0.01152 -0.00464
Si3 -0.00019 -0.00085 -0.00897
Si4 0.00030 0.00076 -0.00269
Si5 -0.00001 -0.00082 -0.00222
Si6 -0.00003 -0.00155 -0.00196
Si7 -0.00798 -0.03027 0.09658
Si8 -0.00006 0.00471 0.00440
Si9 0.00016 -0.00174 0.00000
Si10 0.00033 0.00293 0.00370
Si11 -0.00006 0.00709 -0.01699
Si12 -0.00004 -0.00062 -0.00077
Si13 -0.00013 -0.00080 -0.00088
Si14 -0.00035 -0.00383 -0.00694
Si15 -0.00023 0.00017 -0.00321
Si16 0.00029 0.00075 -0.00211
Si17 0.00016 0.00000 0.00173
Si18 0.00012 -0.00034 -0.00306
Si19 0.00155 0.00219 0.00409
Si20 0.00001 0.00081 0.00161
Si21 -0.00012 -0.00041 0.00273
Si22 -0.00248 -0.00054 0.00035
Si23 0.00042 -0.00037 0.01021
Si24 0.00009 0.00031 -0.00067
Ni1 -0.00044 0.00177 0.00077
Ni2 0.00044 -0.00240 -0.00105
Ni3 -0.00007 0.00036 -0.00039
Ni4 0.00015 0.00068 0.00047
Ni5 -0.00008 0.00109 -0.00148
Ni6 0.00013 -0.00108 0.00242
Ni7 0.00163 0.00575 -0.02459
Ni8 -0.00002 -0.00266 -0.00086
Ni9 0.00351 0.01517 -0.01443
Ni10 0.00162 -0.00752 -0.01211
Ni11 0.00081 0.00084 0.00207
Ni12 0.00019 -0.00361 -0.00429
Ni13 -0.00040 0.00137 0.00055
Ni14 -0.00026 0.00013 0.00139
Ni15 -0.00012 -0.00012 -0.00020
Ni16 0.00053 0.00016 -0.00075
Ni17 -0.00040 0.00087 0.00022
Ni18 0.00018 -0.00156 0.00199
Ni19 -0.00063 0.00047 -0.00434
Ni20 0.00008 -0.00122 -0.00240
Ni21 0.00063 0.00007 0.00104
Ni22 -0.00018 0.00001 0.00159
Ni23 -0.00012 0.00192 -0.00357
Ni24 0.00095 0.00049 -0.00269
In1 0.00014 0.00055 -0.00127
In2 -0.00017 0.00010 -0.00042
In3 -0.00012 -0.00053 -0.00251
In4 -0.00017 0.00134 0.00106
In5 0.00077 0.00140 -0.00107
In6 0.00002 0.00039 0.00120
In7 0.00007 0.00148 -0.00048
In8 -0.00066 0.00006 0.00008
In9 -0.00009 0.00110 -0.00318
In10 -0.00017 -0.00032 -0.00058
In11 0.00010 -0.00233 0.00151
In12 0.00004 -0.00491 0.00110
In13 -0.00014 0.00236 -0.00954
In14 -0.00045 0.00253 -0.00020
In15 0.00020 -0.00046 0.00405
In16 -0.00016 0.00108 0.00335

Si8 moved by 0.01500 0.00000 -0.00028
Si1 0.01945 -0.00387 -0.00328
Si2 0.00012 0.00169 0.00141
Si3 -0.00003 -0.00063 0.00146
Si4 0.00138 0.00065 -0.00278
Si5 0.00121 -0.00087 -0.00227
Si6 -0.00008 -0.00059 -0.00054
Si7 -0.00010 -0.00137 -0.00212
Si8 -0.19819 0.00413 0.00832
Si9 0.00472 -0.00175 0.00004
Si10 0.00005 -0.00014 -0.00187
Si11 0.00013 0.00004 0.00335
Si12 0.00377 -0.00071 -0.00092
Si13 -0.00013 -0.00080 -0.00077
Si14 -0.00039 -0.00384 -0.00693
Si15 -0.00020 0.00019 -0.00323
Si16 0.00030 0.00078 -0.00199
Si17 0.00016 0.00007 0.00167
Si18 0.00012 -0.00036 -0.00307
Si19 0.00156 0.00213 0.00416
Si20 0.00000 0.00084 0.00193
Si21 -0.00012 -0.00040 0.00259
Si22 -0.00251 -0.00049 0.00032
Si23 0.00041 -0.00036 0.01021
Si24 0.00009 0.00028 -0.00061
Ni1 0.00029 0.00182 0.00042
Ni2 0.00044 -0.00114 0.00124
Ni3 0.07453 0.00220 -0.00323
Ni4 0.04736 -0.00042 -0.00106
Ni5 -0.00015 0.00139 -0.00112
Ni6 0.00092 -0.00094 0.00244
Ni7 -0.00002 0.00017 0.00039
Ni8 0.04167 -0.00285 0.00017
Ni9 0.00011 0.00034 0.00055
Ni10 -0.00038 -0.00088 0.00099
Ni11 0.00246 0.00079 0.00216
Ni12 0.00026 -0.00058 0.00240
Ni13 -0.00040 0.00132 0.00042
Ni14 -0.00023 0.00013 0.00141
Ni15 -0.00013 -0.00007 -0.00031
Ni16 0.00053 0.00010 -0.00106
Ni17 -0.00042 0.00085 0.00018
Ni18 0.00019 -0.00154 0.00197
Ni19 -0.00064 0.00045 -0.00432
Ni20 0.00008 -0.00127 -0.00284
Ni21 0.00067 0.00005 0.00101
Ni22 -0.00018 0.00006 0.00154
Ni23 -0.00012 0.00174 -0.00348
Ni24 0.00093 0.00049 -0.00264
In1 0.00007 0.00027 -0.00106
In2 0.00032 -0.00001 -0.00048
In3 -0.00010 -0.00051 -0.00253
In4 0.00011 0.00134 0.00105
In5 0.00120 0.00146 -0.00108
In6 0.00002 -0.00005 0.00168
In7 0.00006 0.00124 0.00253
In8 -0.00047 0.00007 0.00006
In9 -0.00012 0.00104 -0.00318
In10 -0.00016 -0.00029 -0.00059
In11 -0.00010 -0.00236 0.00152
In12 0.00005 -0.00453 0.00191
In13 -0.00013 0.00201 -0.00941
In14 -0.00035 0.00255 -0.00023
In15 0.00025 -0.00044 0.00408
In16 -0.00017 0.00139 0.00340

Si8 moved by -0.01500 0.00000 0.00028
Si1 -0.01958 -0.00388 -0.00261
Si2 0.00016 0.00170 0.00142
Si3 -0.00005 -0.00063 0.00147
Si4 -0.00079 0.00065 -0.00275
Si5 -0.00125 -0.00086 -0.00223
Si6 -0.00008 -0.00059 -0.00053
Si7 0.00007 -0.00138 -0.00213
Si8 0.19811 0.00476 0.00194
Si9 -0.00441 -0.00179 0.00018
Si10 -0.00004 -0.00013 -0.00186
Si11 0.00016 0.00005 0.00333
Si12 -0.00385 -0.00062 -0.00077
Si13 -0.00012 -0.00077 -0.00078
Si14 -0.00035 -0.00383 -0.00693
Si15 -0.00021 0.00017 -0.00322
Si16 0.00029 0.00077 -0.00202
Si17 0.00017 0.00005 0.00169
Si18 0.00013 -0.00037 -0.00308
Si19 0.00158 0.00218 0.00412
Si20 0.00002 0.00082 0.00193
Si21 -0.00013 -0.00039 0.00259
Si22 -0.00247 -0.00058 0.00040
Si23 0.00043 -0.00034 0.01023
Si24 0.00010 0.00027 -0.00061
Ni1 -0.00121 0.00181 0.00044
Ni2 0.00042 -0.00115 0.00120
Ni3 -0.07473 0.00193 -0.00028
Ni4 -0.04709 -0.00078 0.00052
Ni5 -0.00005 0.00139 -0.00113
Ni6 -0.00065 -0.00093 0.00245
Ni7 -0.00008 0.00017 0.00039
Ni8 -0.04166 -0.00283 0.00098
Ni9 0.00003 0.00034 0.00056
Ni10 -0.00043 -0.00088 0.00099
Ni11 -0.00084 0.00077 0.00218
Ni12 0.00024 -0.00057 0.00239
Ni13 -0.00041 0.00134 0.00045
Ni14 -0.00025 0.00013 0.00140
Ni15 -0.00011 -0.00008 -0.00030
Ni16 0.00051 0.00009 -0.00106
Ni17 -0.00041 0.00086 0.00020
Ni18 0.00019 -0.00155 0.00197
Ni19 -0.00064 0.00050 -0.00437
Ni20 0.00008 -0.00126 -0.00283
Ni21 0.00065 0.00011 0.00095
Ni22 -0.00017 0.00001 0.00164
Ni23 -0.00013 0.00174 -0.00348
Ni24 0.00092 0.00048 -0.00272
In1 0.00020 0.00027 -0.00108
In2 -0.00064 -0.00003 -0.00046
In3 -0.00012 -0.00048 -0.00252
In4 -0.00048 0.00135 0.00106
In5 0.00033 0.00140 -0.00114
In6 0.00001 -0.00005 0.00169
In7 0.00009 0.00124 0.00253
In8 -0.00086 0.00007 0.00004
In9 -0.00010 0.00105 -0.00320
In10 -0.00017 -0.00029 -0.00057
In11 0.00031 -0.00234 0.00154
In12 0.00006 -0.00454 0.00192
In13 -0.00012 0.00201 -0.00942
In14 -0.00053 0.00252 -0.00019
In15 0.00015 -0.00047 0.00408
In16 -0.00017 0.00139 0.00340

Si8 moved by -0.00002 0.01500 -0.00033
Si1 -0.00018 0.01559 -0.01181
Si2 0.00014 0.00176 0.00144
Si3 -0.00004 -0.00069 0.00153
Si4 0.00029 -0.00101 -0.00306
Si5 -0.00003 -0.00104 -0.00276
Si6 -0.00009 -0.00066 -0.00066
Si7 -0.00002 -0.00146 -0.00220
Si8 0.00035 -0.07690 0.03107
Si9 0.00009 0.00850 -0.00102
Si10 0.00001 -0.00017 -0.00196
Si11 0.00015 -0.00007 0.00326
Si12 -0.00017 0.00261 -0.00585
Si13 -0.00012 -0.00084 -0.00076
Si14 -0.00037 -0.00381 -0.00699
Si15 -0.00017 0.00015 -0.00329
Si16 0.00029 0.00081 -0.00200
Si17 0.00018 0.00007 0.00168
Si18 0.00011 -0.00035 -0.00312
Si19 0.00153 0.00207 0.00404
Si20 0.00001 0.00087 0.00193
Si21 -0.00014 -0.00040 0.00259
Si22 -0.00245 -0.00064 0.00027
Si23 0.00043 -0.00024 0.01021
Si24 0.00010 0.00026 -0.00061
Ni1 -0.00051 0.00123 -0.00012
Ni2 0.00043 -0.00114 0.00092
Ni3 -0.00033 0.02693 -0.01791
Ni4 0.00038 0.02362 0.00831
Ni5 -0.00009 0.00136 -0.00125
Ni6 0.00013 -0.00041 0.00244
Ni7 -0.00005 0.00022 0.00044
Ni8 -0.00006 -0.00037 -0.00039
Ni9 0.00007 0.00029 0.00051
Ni10 -0.00040 -0.00073 0.00113
Ni11 0.00088 -0.00023 0.00164
Ni12 0.00025 -0.00050 0.00245
Ni13 -0.00040 0.00135 0.00043
Ni14 -0.00022 0.00008 0.00141
Ni15 -0.00011 -0.00006 -0.00029
Ni16 0.00050 0.00005 -0.00107
Ni17 -0.00043 0.00087 0.00031
Ni18 0.00019 -0.00154 0.00197
Ni19 -0.00064 0.00054 -0.00412
Ni20 0.00009 -0.00128 -0.00279
Ni21 0.00063 0.00012 0.00092
Ni22 -0.00016 0.00010 0.00179
Ni23 -0.00013 0.00175 -0.00350
Ni24 0.00092 0.00042 -0.00265
In1 0.00014 -0.00007 -0.00090
In2 -0.00016 0.00022 0.00010
In3 -0.00010 -0.00035 -0.00247
In4 -0.00018 0.00152 0.00082
In5 0.00078 0.00077 -0.00073
In6 0.00001 -0.00013 0.00167
In7 0.00008 0.00133 0.00252
In8 -0.00069 0.00050 -0.00100
In9 -0.00012 0.00106 -0.00322
In10 -0.00016 -0.00031 -0.00057
In11 0.00008 -0.00262 0.00153
In12 0.00006 -0.00448 0.00198
In13 -0.00013 0.00201 -0.00942
In14 -0.00042 0.00255 -0.00022
In15 0.00015 -0.00051 0.00403
In16 -0.00017 0.00138 0.00340

Si8 moved by 0.00002 -0.01500 0.00033
Si1 0.00004 -0.02307 0.00519
Si2 0.00014 0.00164 0.00139
Si3 -0.00004 -0.00058 0.00140
Si4 0.00030 0.00224 -0.00240
Si5 -0.00001 -0.00057 -0.00175
Si6 -0.00007 -0.00053 -0.00042
Si7 -0.00002 -0.00130 -0.00205
Si8 -0.00041 0.08620 -0.01998
Si9 0.00022 -0.01208 0.00137
Si10 0.00001 -0.00010 -0.00176
Si11 0.00014 0.00015 0.00344
Si12 0.00009 -0.00388 0.00424
Si13 -0.00013 -0.00073 -0.00078
Si14 -0.00038 -0.00386 -0.00687
Si15 -0.00024 0.00021 -0.00317
Si16 0.00030 0.00074 -0.00201
Si17 0.00015 0.00005 0.00168
Si18 0.00013 -0.00038 -0.00303
Si19 0.00160 0.00224 0.00424
Si20 0.00001 0.00080 0.00194
Si21 -0.00011 -0.00039 0.00259
Si22 -0.00254 -0.00044 0.00045
Si23 0.00042 -0.00045 0.01023
Si24 0.00009 0.00028 -0.00062
Ni1 -0.00041 0.00235 0.00098
Ni2 0.00043 -0.00116 0.00151
Ni3 0.00016 -0.02586 0.01617
Ni4 -0.00008 -0.02277 -0.00794
Ni5 -0.00011 0.00143 -0.00101
Ni6 0.00014 -0.00144 0.00237
Ni7 -0.00006 0.00012 0.00035
Ni8 0.00000 -0.00514 -0.00152
Ni9 0.00008 0.00039 0.00060
Ni10 -0.00041 -0.00104 0.00085
Ni11 0.00074 0.00195 0.00287
Ni12 0.00026 -0.00066 0.00234
Ni13 -0.00041 0.00131 0.00045
Ni14 -0.00026 0.00018 0.00141
Ni15 -0.00013 -0.00009 -0.00033
Ni16 0.00054 0.00013 -0.00106
Ni17 -0.00040 0.00084 0.00007
Ni18 0.00019 -0.00154 0.00197
Ni19 -0.00064 0.00040 -0.00456
Ni20 0.00008 -0.00125 -0.00288
Ni21 0.00069 0.00004 0.00104
Ni22 -0.00020 -0.00003 0.00139
Ni23 -0.00012 0.00172 -0.00346
Ni24 0.00093 0.00055 -0.00271
In1 0.00012 0.00061 -0.00124
In2 -0.00016 -0.00026 -0.00105
In3 -0.00012 -0.00064 -0.00259
In4 -0.00018 0.00116 0.00127
In5 0.00075 0.00208 -0.00151
In6 0.00001 0.00003 0.00171
In7 0.00007 0.00115 0.00254
In8 -0.00064 -0.00037 0.00109
In9 -0.00010 0.00104 -0.00317
In10 -0.00016 -0.00026 -0.00059
In11 0.00014 -0.00208 0.00155
In12 0.00005 -0.00459 0.00186
In13 -0.00012 0.00200 -0.00941
In14 -0.00045 0.00250 -0.00020
In15 0.00026 -0.00040 0.00414
In16 -0.00017 0.00141 0.00340

Si8 moved by -0.00048 -0.00090 0.01497
Si1 -0.00089 -0.01270 0.00405
Si2 0.00014 0.00189 0.00150
Si3 -0.00004 -0.00075 0.00149
Si4 0.00044 0.00072 0.00770
Si5 -0.00006 -0.00005 -0.00081
Si6 -0.00008 -0.00063 -0.00053
Si7 -0.00001 -0.00157 -0.00200
Si8 0.00757 0.03252 -0.09583
Si9 -0.00015 -0.00502 -0.00595
Si10 0.00000 -0.00010 -0.00186
Si11 0.00014 0.00005 0.00316
Si12 0.00012 -0.00773 0.02050
Si13 -0.00014 -0.00076 -0.00086
Si14 -0.00035 -0.00378 -0.00700
Si15 -0.00027 0.00016 -0.00335
Si16 0.00031 0.00077 -0.00201
Si17 0.00016 0.00002 0.00169
Si18 0.00011 -0.00038 -0.00314
Si19 0.00166 0.00219 0.00413
Si20 0.00001 0.00083 0.00196
Si21 -0.00012 -0.00038 0.00261
Si22 -0.00254 -0.00063 0.00031
Si23 0.00046 -0.00057 0.01063
Si24 0.00010 0.00027 -0.00058
Ni1 -0.00043 0.00272 0.00268
Ni2 0.00042 -0.00121 0.00059
Ni3 -0.00350 -0.01439 0.01394
Ni4 -0.00186 0.00720 0.01322
Ni5 -0.00011 0.00158 -0.00120
Ni6 0.00013 -0.00056 0.00281
Ni7 -0.00006 0.00011 0.00040
Ni8 -0.00148 -0.00800 0.02367
Ni9 0.00007 0.00028 0.00044
Ni10 -0.00040 -0.00078 0.00098
Ni11 0.00091 0.00475 0.01001
Ni12 0.00026 -0.00063 0.00246
Ni13 -0.00040 0.00135 0.00053
Ni14 -0.00026 0.00011 0.00158
Ni15 -0.00012 -0.00009 -0.00028
Ni16 0.00053 0.00011 -0.00109
Ni17 -0.00040 0.00093 0.00020
Ni18 0.00018 -0.00157 0.00196
Ni19 -0.00072 0.00037 -0.00420
Ni20 0.00008 -0.00125 -0.00290
Ni21 0.00059 0.00002 0.00116
Ni22 -0.00009 0.00003 0.00139
Ni23 -0.00013 0.00170 -0.00350
Ni24 0.00105 0.00077 -0.00256
In1 0.00014 0.00008 -0.00102
In2 -0.00018 -0.00021 -0.00016
In3 -0.00009 -0.00030 -0.00296
In4 -0.00020 0.00138 0.00077
In5 0.00081 0.00135 0.00221
In6 0.00000 -0.00007 0.00167
In7 0.00008 0.00123 0.00247
In8 -0.00066 -0.00050 0.00069
In9 -0.00010 0.00103 -0.00326
In10 -0.00018 -0.00026 -0.00060
In11 0.00016 -0.00211 0.00234
In12 0.00006 -0.00447 0.00198
In13 -0.00013 0.00198 -0.00939
In14 -0.00050 0.00191 -0.00041
In15 0.00014 -0.00039 0.00416
In16 -0.00017 0.00140 0.00341

Si8 moved by 0.00048 0.00090 -0.01497
Si1 0.00077 0.00555 -0.00991
Si2 0.00014 0.00151 0.00135
Si3 -0.00004 -0.00051 0.00145
Si4 0.00015 0.00049 -0.01331
Si5 0.00002 -0.00168 -0.00365
Si6 -0.00007 -0.00057 -0.00053
Si7 -0.00002 -0.00118 -0.00222
Si8 -0.00786 -0.02384 0.10190
Si9 0.00046 0.00139 0.00580
Si10 0.00001 -0.00017 -0.00185
Si11 0.00015 0.00004 0.00352
Si12 -0.00019 0.00604 -0.02130
Si13 -0.00011 -0.00080 -0.00069
Si14 -0.00039 -0.00389 -0.00686
Si15 -0.00015 0.00020 -0.00310
Si16 0.00028 0.00079 -0.00199
Si17 0.00017 0.00009 0.00168
Si18 0.00014 -0.00036 -0.00302
Si19 0.00148 0.00213 0.00415
Si20 0.00002 0.00084 0.00190
Si21 -0.00014 -0.00041 0.00256
Si22 -0.00245 -0.00044 0.00043
Si23 0.00038 -0.00013 0.00982
Si24 0.00009 0.00028 -0.00064
Ni1 -0.00049 0.00082 -0.00201
Ni2 0.00044 -0.00109 0.00181
Ni3 0.00363 0.01544 -0.01480
Ni4 0.00232 -0.00583 -0.01208
Ni5 -0.00009 0.00122 -0.00107
Ni6 0.00014 -0.00126 0.00199
Ni7 -0.00005 0.00023 0.00037
Ni8 0.00117 0.00237 -0.02412
Ni9 0.00008 0.00039 0.00067
Ni10 -0.00041 -0.00097 0.00098
Ni11 0.00073 -0.00254 -0.00459
Ni12 0.00025 -0.00053 0.00233
Ni13 -0.00041 0.00131 0.00035
Ni14 -0.00023 0.00015 0.00124
Ni15 -0.00012 -0.00007 -0.00033
Ni16 0.00051 0.00007 -0.00104
Ni17 -0.00042 0.00079 0.00018
Ni18 0.00020 -0.00151 0.00197
Ni19 -0.00056 0.00057 -0.00449
Ni20 0.00009 -0.00128 -0.00277
Ni21 0.00072 0.00013 0.00080
Ni22 -0.00026 0.00004 0.00178
Ni23 -0.00012 0.00178 -0.00346
Ni24 0.00079 0.00021 -0.00280
In1 0.00012 0.00046 -0.00110
In2 -0.00014 0.00018 -0.00072
In3 -0.00013 -0.00068 -0.00211
In4 -0.00016 0.00132 0.00136
In5 0.00071 0.00151 -0.00437
In6 0.00002 -0.00004 0.00170
In7 0.00007 0.00126 0.00258
In8 -0.00067 0.00062 -0.00057
In9 -0.00012 0.00107 -0.00312
In10 -0.00015 -0.00032 -0.00056
In11 0.00006 -0.00260 0.00073
In12 0.00005 -0.00459 0.00185
In13 -0.00012 0.00203 -0.00943
In14 -0.00037 0.00314 -0.00001
In15 0.00026 -0.00053 0.00399
In16 -0.00016 0.00139 0.00339

Si9 moved by 0.01500 0.00000 -0.00028
Si1 0.00097 -0.00383 -0.00286
Si2 0.00016 0.00169 0.00140
Si3 -0.00003 -0.00062 0.00147
Si4 0.00038 0.00066 -0.00268
Si5 -0.00014 -0.00088 -0.00227
Si6 -0.00005 -0.00061 -0.00054
Si7 0.00002 -0.00137 -0.00212
Si8 0.00452 0.00458 0.00452
Si9 -0.12271 -0.00132 -0.00008
Si10 0.00000 -0.00014 -0.00186
Si11 0.00014 0.00004 0.00335
Si12 0.03413 0.00043 -0.00081
Si13 -0.00012 -0.00079 -0.00076
Si14 -0.00036 -0.00381 -0.00691
Si15 -0.00023 0.00017 -0.00322
Si16 0.00029 0.00077 -0.00200
Si17 0.00016 0.00007 0.00168
Si18 0.00014 -0.00035 -0.00308
Si19 0.00157 0.00212 0.00417
Si20 0.00002 0.00084 0.00193
Si21 -0.00012 -0.00039 0.00260
Si22 -0.00251 -0.00055 0.00037
Si23 0.00036 -0.00033 0.01017
Si24 0.00010 0.00027 -0.00062
Ni1 0.00137 0.00177 0.00043
Ni2 0.00040 -0.00114 0.00122
Ni3 0.00121 0.00042 -0.00045
Ni4 0.00691 0.00070 0.00047
Ni5 -0.00009 0.00139 -0.00113
Ni6 0.00000 -0.00091 0.00243
Ni7 -0.00012 0.00017 0.00039
Ni8 -0.00554 -0.00297 -0.00077
Ni9 0.00007 0.00034 0.00056
Ni10 -0.00038 -0.00088 0.00099
Ni11 0.07716 -0.00039 0.00222
Ni12 0.00026 -0.00058 0.00240
Ni13 -0.00041 0.00133 0.00042
Ni14 -0.00025 0.00013 0.00138
Ni15 -0.00012 -0.00008 -0.00032
Ni16 0.00052 0.00009 -0.00107
Ni17 -0.00042 0.00085 0.00019
Ni18 0.00019 -0.00154 0.00197
Ni19 -0.00062 0.00044 -0.00432
Ni20 0.00008 -0.00127 -0.00284
Ni21 0.00063 0.00006 0.00097
Ni22 -0.00015 0.00004 0.00159
Ni23 -0.00012 0.00174 -0.00348
Ni24 0.00088 0.00054 -0.00268
In1 0.00010 0.00027 -0.00107
In2 -0.00030 -0.00002 -0.00047
In3 -0.00009 -0.00049 -0.00252
In4 -0.00056 0.00137 0.00101
In5 0.00382 0.00137 -0.00124
In6 0.00001 -0.00006 0.00169
In7 0.00009 0.00125 0.00252
In8 -0.00072 0.00007 0.00005
In9 -0.00009 0.00105 -0.00318
In10 -0.00017 -0.00029 -0.00058
In11 0.00011 -0.00237 0.00153
In12 0.00005 -0.00453 0.00192
In13 -0.00013 0.00201 -0.00942
In14 -0.00036 0.00252 -0.00017
In15 0.00026 -0.00047 0.00409
In16 -0.00017 0.00139 0.00339

Si9 moved by -0.01500 0.00000 0.00028
Si1 -0.00109 -0.00383 -0.00283
Si2 0.00012 0.00171 0.00143
Si3 -0.00005 -0.00064 0.00146
Si4 0.00021 0.00065 -0.00270
Si5 0.00011 -0.00083 -0.00228
Si6 -0.00011 -0.00058 -0.00053
Si7 -0.00005 -0.00139 -0.00212
Si8 -0.00462 0.00465 0.00463
Si9 0.12292 -0.00078 -0.00468
Si10 0.00002 -0.00012 -0.00186
Si11 0.00015 0.00004 0.00334
Si12 -0.03418 -0.00005 0.00035
Si13 -0.00013 -0.00078 -0.00078
Si14 -0.00038 -0.00385 -0.00694
Si15 -0.00018 0.00018 -0.00323
Si16 0.00030 0.00078 -0.00200
Si17 0.00017 0.00005 0.00168
Si18 0.00011 -0.00038 -0.00307
Si19 0.00157 0.00219 0.00411
Si20 0.00001 0.00083 0.00193
Si21 -0.00013 -0.00040 0.00257
Si22 -0.00247 -0.00053 0.00036
Si23 0.00048 -0.00037 0.01027
Si24 0.00009 0.00027 -0.00061
Ni1 -0.00229 0.00180 0.00051
Ni2 0.00046 -0.00115 0.00121
Ni3 -0.00136 0.00037 -0.00032
Ni4 -0.00660 0.00072 0.00073
Ni5 -0.00011 0.00140 -0.00113
Ni6 0.00027 -0.00093 0.00241
Ni7 0.00001 0.00017 0.00039
Ni8 0.00549 -0.00288 -0.00093
Ni9 0.00008 0.00034 0.00055
Ni10 -0.00043 -0.00088 0.00099
Ni11 -0.07549 -0.00067 0.00503
Ni12 0.00024 -0.00058 0.00239
Ni13 -0.00040 0.00134 0.00045
Ni14 -0.00024 0.00013 0.00144
Ni15 -0.00012 -0.00008 -0.00030
Ni16 0.00052 0.00010 -0.00106
Ni17 -0.00041 0.00087 0.00019
Ni18 0.00019 -0.00155 0.00196
Ni19 -0.00067 0.00050 -0.00437
Ni20 0.00008 -0.00126 -0.00284
Ni21 0.00068 0.00010 0.00100
Ni22 -0.00021 0.00003 0.00159
Ni23 -0.00013 0.00173 -0.00347
Ni24 0.00097 0.00043 -0.00269
In1 0.00016 0.00027 -0.00106
In2 -0.00002 -0.00003 -0.00047
In3 -0.00013 -0.00051 -0.00253
In4 0.00019 0.00132 0.00110
In5 -0.00230 0.00143 -0.00104
In6 0.00001 -0.00005 0.00169
In7 0.00005 0.00124 0.00253
In8 -0.00061 0.00007 0.00007
In9 -0.00013 0.00105 -0.00320
In10 -0.00016 -0.00028 -0.00058
In11 0.00011 -0.00232 0.00155
In12 0.00006 -0.00454 0.00191
In13 -0.00013 0.00201 -0.00940
In14 -0.00052 0.00253 -0.00026
In15 0.00014 -0.00044 0.00407
In16 -0.00017 0.00139 0.00341

Si9 moved by -0.00002 0.01500 -0.00033
Si1 -0.00006 -0.00545 -0.00280
Si2 0.00014 0.00170 0.00146
Si3 -0.00004 -0.00065 0.00149
Si4 0.00033 0.00440 -0.00090
Si5 -0.00002 -0.00074 -0.00253
Si6 -0.00007 -0.00045 -0.00048
Si7 -0.00002 -0.00141 -0.00216
Si8 -0.00008 0.01488 0.00202
Si9 0.00006 -0.17594 0.00085
Si10 0.00000 -0.00010 -0.00183
Si11 0.00014 0.00005 0.00339
Si12 0.00045 0.01979 0.01727
Si13 -0.00012 -0.00076 -0.00079
Si14 -0.00035 -0.00381 -0.00695
Si15 -0.00022 0.00020 -0.00323
Si16 0.00029 0.00076 -0.00199
Si17 0.00017 0.00007 0.00165
Si18 0.00011 -0.00034 -0.00298
Si19 0.00157 0.00216 0.00410
Si20 0.00001 0.00081 0.00192
Si21 -0.00012 -0.00039 0.00258
Si22 -0.00253 -0.00046 0.00033
Si23 0.00041 -0.00052 0.01015
Si24 0.00010 0.00027 -0.00062
Ni1 -0.00047 0.00321 0.00006
Ni2 0.00043 -0.00104 0.00118
Ni3 0.00024 0.01282 0.02057
Ni4 0.00000 0.01087 -0.00860
Ni5 -0.00010 0.00134 -0.00115
Ni6 0.00014 -0.00130 0.00247
Ni7 -0.00005 0.00018 0.00038
Ni8 -0.00009 0.08198 -0.00158
Ni9 0.00007 0.00032 0.00061
Ni10 -0.00040 -0.00090 0.00092
Ni11 0.00035 0.02789 -0.02393
Ni12 0.00026 -0.00060 0.00233
Ni13 -0.00042 0.00132 0.00043
Ni14 -0.00024 0.00012 0.00140
Ni15 -0.00012 -0.00009 -0.00031
Ni16 0.00053 0.00011 -0.00103
Ni17 -0.00039 0.00083 0.00013
Ni18 0.00019 -0.00152 0.00197
Ni19 -0.00060 0.00044 -0.00430
Ni20 0.00009 -0.00125 -0.00285
Ni21 0.00063 0.00008 0.00108
Ni22 -0.00020 -0.00004 0.00153
Ni23 -0.00012 0.00174 -0.00347
Ni24 0.00096 0.00054 -0.00258
In1 0.00013 0.00018 -0.00105
In2 -0.00016 0.00022 -0.00035
In3 -0.00009 -0.00054 -0.00255
In4 -0.00022 0.00131 0.00063
In5 0.00077 0.00691 -0.00308
In6 0.00001 0.00001 0.00169
In7 0.00007 0.00121 0.00257
In8 -0.00068 0.00021 -0.00030
In9 -0.00010 0.00104 -0.00315
In10 -0.00017 -0.00026 -0.00059
In11 0.00012 -0.00223 0.00147
In12 0.00005 -0.00457 0.00189
In13 -0.00012 0.00201 -0.00940
In14 -0.00048 0.00243 -0.00045
In15 0.00020 -0.00043 0.00405
In16 -0.00017 0.00139 0.00340

Si9 moved by 0.00002 -0.01500 0.00033
Si1 -0.00005 -0.00217 -0.00276
Si2 0.00014 0.00170 0.00136
Si3 -0.00004 -0.00062 0.00143
Si4 0.00026 -0.00312 -0.00458
Si5 -0.00002 -0.00094 -0.00202
Si6 -0.00009 -0.00074 -0.00060
Si7 -0.00001 -0.00136 -0.00208
Si8 -0.00002 -0.00565 0.00695
Si9 0.00023 0.16971 -0.00132
Si10 0.00001 -0.00017 -0.00189
Si11 0.00015 0.00003 0.00330
Si12 -0.00052 -0.02083 -0.01843
Si13 -0.00013 -0.00080 -0.00075
Si14 -0.00039 -0.00386 -0.00691
Si15 -0.00019 0.00016 -0.00322
Si16 0.00029 0.00079 -0.00202
Si17 0.00016 0.00005 0.00171
Si18 0.00014 -0.00039 -0.00317
Si19 0.00157 0.00216 0.00419
Si20 0.00001 0.00086 0.00194
Si21 -0.00013 -0.00039 0.00259
Si22 -0.00245 -0.00061 0.00040
Si23 0.00043 -0.00017 0.01029
Si24 0.00009 0.00028 -0.00061
Ni1 -0.00045 0.00035 0.00084
Ni2 0.00043 -0.00125 0.00126
Ni3 -0.00042 -0.01212 -0.02243
Ni4 0.00030 -0.00921 0.00898
Ni5 -0.00009 0.00145 -0.00110
Ni6 0.00013 -0.00055 0.00239
Ni7 -0.00005 0.00016 0.00040
Ni8 0.00004 -0.08499 0.00045
Ni9 0.00007 0.00036 0.00050
Ni10 -0.00040 -0.00086 0.00107
Ni11 0.00128 -0.02651 0.02901
Ni12 0.00024 -0.00055 0.00246
Ni13 -0.00039 0.00134 0.00044
Ni14 -0.00025 0.00013 0.00141
Ni15 -0.00012 -0.00006 -0.00031
Ni16 0.00051 0.00007 -0.00110
Ni17 -0.00043 0.00089 0.00024
Ni18 0.00019 -0.00156 0.00197
Ni19 -0.00068 0.00050 -0.00439
Ni20 0.00008 -0.00127 -0.00282
Ni21 0.00068 0.00008 0.00089
Ni22 -0.00015 0.00010 0.00165
Ni23 -0.00013 0.00173 -0.00349
Ni24 0.00088 0.00044 -0.00279
In1 0.00013 0.00036 -0.00108
In2 -0.00016 -0.00026 -0.00058
In3 -0.00013 -0.00045 -0.00251
In4 -0.00015 0.00138 0.00150
In5 0.00076 -0.00404 0.00092
In6 0.00001 -0.00011 0.00169
In7 0.00008 0.00127 0.00248
In8 -0.00065 -0.00006 0.00038
In9 -0.00012 0.00106 -0.00324
In10 -0.00016 -0.00031 -0.00057
In11 0.00009 -0.00247 0.00161
In12 0.00006 -0.00449 0.00195
In13 -0.00013 0.00200 -0.00942
In14 -0.00039 0.00262 0.00003
In15 0.00020 -0.00048 0.00412
In16 -0.00016 0.00139 0.00340

Si9 moved by -0.00048 -0.00090 0.01497
Si1 0.00012 -0.00371 0.00781
Si2 0.00013 0.00177 0.00144
Si3 -0.00004 -0.00064 0.00133
Si4 0.00049 0.00251 0.00780
Si5 0.00001 -0.00139 -0.00107
Si6 -0.00006 -0.00069 -0.00020
Si7 -0.00002 -0.00146 -0.00207
Si8 -0.00037 0.00269 -0.00119
Si9 0.00413 0.00719 -0.13636
Si10 0.00001 -0.00014 -0.00188
Si11 0.00016 0.00002 0.00329
Si12 -0.00144 0.01327 0.01336
Si13 -0.00012 -0.00081 -0.00081
Si14 -0.00040 -0.00373 -0.00679
Si15 -0.00016 0.00014 -0.00313
Si16 0.00029 0.00079 -0.00199
Si17 0.00015 0.00012 0.00170
Si18 0.00011 -0.00030 -0.00301
Si19 0.00152 0.00205 0.00412
Si20 0.00002 0.00083 0.00192
Si21 -0.00013 -0.00039 0.00257
Si22 -0.00251 -0.00070 0.00035
Si23 0.00048 -0.00011 0.00972
Si24 0.00009 0.00026 -0.00061
Ni1 -0.00050 0.00146 0.00265
Ni2 0.00041 -0.00103 0.00082
Ni3 0.00053 0.01819 0.03847
Ni4 0.00014 -0.00754 0.01912
Ni5 -0.00010 0.00141 -0.00127
Ni6 0.00012 -0.00113 0.00173
Ni7 -0.00005 0.00018 0.00058
Ni8 0.00033 -0.00972 0.00318
Ni9 0.00008 0.00026 0.00052
Ni10 -0.00041 -0.00089 0.00083
Ni11 -0.00277 -0.02262 0.03011
Ni12 0.00025 -0.00059 0.00242
Ni13 -0.00040 0.00134 0.00044
Ni14 -0.00022 0.00003 0.00119
Ni15 -0.00012 -0.00006 -0.00029
Ni16 0.00052 0.00006 -0.00104
Ni17 -0.00037 0.00084 0.00021
Ni18 0.00019 -0.00152 0.00196
Ni19 -0.00077 0.00071 -0.00406
Ni20 0.00008 -0.00127 -0.00276
Ni21 0.00063 0.00007 0.00096
Ni22 -0.00006 0.00010 0.00147
Ni23 -0.00013 0.00173 -0.00347
Ni24 0.00096 0.00037 -0.00290
In1 0.00012 0.00031 -0.00095
In2 -0.00014 0.00016 -0.00061
In3 -0.00011 -0.00072 -0.00220
In4 -0.00008 0.00047 0.00240
In5 0.00078 -0.00084 0.00768
In6 0.00000 -0.00011 0.00166
In7 0.00008 0.00127 0.00246
In8 -0.00067 0.00159 0.00421
In9 -0.00013 0.00108 -0.00316
In10 -0.00015 -0.00032 -0.00062
In11 0.00012 -0.00208 0.00160
In12 0.00006 -0.00450 0.00185
In13 -0.00013 0.00199 -0.00943
In14 -0.00048 0.00258 0.00056
In15 0.00011 -0.00023 0.00399
In16 -0.00017 0.00140 0.00341

Si9 moved by 0.00048 0.00090 -0.01497
Si1 -0.00023 -0.00399 -0.01362
Si2 0.00014 0.00163 0.00139
Si3 -0.00004 -0.00063 0.00160
Si4 0.00010 -0.00123 -0.01354
Si5 -0.00004 -0.00032 -0.00347
Si6 -0.00010 -0.00049 -0.00088
Si7 -0.00001 -0.00130 -0.00217
Si8 0.00027 0.00656 0.01040
Si9 -0.00323 -0.00957 0.14122
Si10 0.00001 -0.00013 -0.00184
Si11 0.00014 0.00006 0.00340
Si12 0.00124 -0.01409 -0.01510
Si13 -0.00013 -0.00075 -0.00073
Si14 -0.00034 -0.00394 -0.00706
Si15 -0.00025 0.00022 -0.00332
Si16 0.00029 0.00076 -0.00202
Si17 0.00018 0.00000 0.00166
Si18 0.00014 -0.00043 -0.00314
Si19 0.00162 0.00226 0.00416
Si20 0.00000 0.00083 0.00194
Si21 -0.00012 -0.00039 0.00260
Si22 -0.00247 -0.00038 0.00037
Si23 0.00036 -0.00057 0.01073
Si24 0.00010 0.00029 -0.00061
Ni1 -0.00041 0.00213 -0.00179
Ni2 0.00045 -0.00127 0.00160
Ni3 -0.00077 -0.01926 -0.04217
Ni4 0.00013 0.01029 -0.02009
Ni5 -0.00010 0.00138 -0.00099
Ni6 0.00015 -0.00069 0.00314
Ni7 -0.00006 0.00015 0.00020
Ni8 -0.00039 0.00398 -0.00524
Ni9 0.00007 0.00042 0.00059
Ni10 -0.00040 -0.00087 0.00115
Ni11 0.00405 0.02347 -0.02562
Ni12 0.00025 -0.00057 0.00237
Ni13 -0.00041 0.00132 0.00044
Ni14 -0.00026 0.00022 0.00163
Ni15 -0.00012 -0.00010 -0.00032
Ni16 0.00052 0.00012 -0.00109
Ni17 -0.00046 0.00088 0.00018
Ni18 0.00019 -0.00156 0.00198
Ni19 -0.00051 0.00023 -0.00463
Ni20 0.00009 -0.00126 -0.00291
Ni21 0.00068 0.00009 0.00101
Ni22 -0.00029 -0.00003 0.00172
Ni23 -0.00012 0.00174 -0.00349
Ni24 0.00089 0.00061 -0.00246
In1 0.00015 0.00023 -0.00118
In2 -0.00018 -0.00020 -0.00031
In3 -0.00011 -0.00026 -0.00285
In4 -0.00029 0.00222 -0.00026
In5 0.00074 0.00356 -0.00978
In6 0.00003 0.00001 0.00172
In7 0.00007 0.00121 0.00259
In8 -0.00066 -0.00140 -0.00398
In9 -0.00009 0.00102 -0.00322
In10 -0.00018 -0.00026 -0.00054
In11 0.00009 -0.00262 0.00149
In12 0.00006 -0.00456 0.00198
In13 -0.00013 0.00202 -0.00940
In14 -0.00040 0.00248 -0.00097
In15 0.00029 -0.00068 0.00416
In16 -0.00017 0.00138 0.00339

Si10 moved by 0.01500 0.00000 -0.00028
Si1 -0.00004 -0.00383 -0.00283
Si2 0.00126 0.00170 0.00142
Si3 -0.00013 -0.00065 0.00144
Si4 0.00028 0.00064 -0.00273
Si5 -0.00007 -0.00086 -0.00227
Si6 -0.00022 -0.00060 -0.00052
Si7 0.00454 -0.00136 -0.00223
Si8 -0.00001 0.00464 0.00454
Si9 0.00014 -0.00178 0.00006
Si10 -0.12227 -0.00111 0.00281
Si11 0.03471 -0.00058 0.00218
Si12 -0.00002 -0.00063 -0.00085
Si13 -0.00016 -0.00079 -0.00077
Si14 -0.00038 -0.00382 -0.00693
Si15 -0.00020 0.00018 -0.00323
Si16 0.00030 0.00078 -0.00200
Si17 0.00015 0.00006 0.00167
Si18 0.00012 -0.00036 -0.00307
Si19 0.00157 0.00214 0.00414
Si20 -0.00001 0.00085 0.00193
Si21 -0.00009 -0.00041 0.00258
Si22 -0.00249 -0.00053 0.00035
Si23 0.00043 -0.00035 0.01022
Si24 0.00002 0.00027 -0.00061
Ni1 -0.00050 0.00179 0.00043
Ni2 0.00218 -0.00115 0.00113
Ni3 -0.00009 0.00036 -0.00053
Ni4 0.00017 0.00074 0.00053
Ni5 -0.00012 0.00139 -0.00113
Ni6 0.00017 -0.00092 0.00243
Ni7 -0.00567 0.00033 0.00048
Ni8 -0.00007 -0.00273 -0.00089
Ni9 0.00172 0.00031 0.00038
Ni10 0.00610 -0.00088 0.00078
Ni11 0.00079 0.00078 0.00216
Ni12 0.07561 0.00086 -0.00055
Ni13 -0.00042 0.00133 0.00044
Ni14 -0.00024 0.00012 0.00140
Ni15 -0.00010 -0.00008 -0.00032
Ni16 0.00051 0.00010 -0.00106
Ni17 -0.00043 0.00085 0.00020
Ni18 0.00020 -0.00154 0.00197
Ni19 -0.00064 0.00047 -0.00434
Ni20 0.00016 -0.00126 -0.00285
Ni21 0.00066 0.00008 0.00099
Ni22 -0.00018 0.00004 0.00159
Ni23 -0.00015 0.00174 -0.00348
Ni24 0.00092 0.00049 -0.00269
In1 0.00009 0.00027 -0.00105
In2 -0.00018 -0.00001 -0.00047
In3 -0.00010 -0.00050 -0.00253
In4 -0.00020 0.00134 0.00106
In5 0.00077 0.00142 -0.00113
In6 -0.00021 -0.00004 0.00169
In7 0.00309 0.00126 0.00248
In8 -0.00067 0.00008 0.00005
In9 -0.00011 0.00105 -0.00319
In10 -0.00017 -0.00029 -0.00058
In11 0.00011 -0.00234 0.00153
In12 0.00000 -0.00453 0.00191
In13 -0.00008 0.00202 -0.00941
In14 -0.00042 0.00252 -0.00022
In15 0.00020 -0.00045 0.00409
In16 -0.00013 0.00138 0.00339

Si10 moved by -0.01500 0.00000 0.00028
Si1 -0.00008 -0.00384 -0.00283
Si2 -0.00099 0.00170 0.00143
Si3 0.00005 -0.00064 0.00142
Si4 0.00031 0.00065 -0.00273
Si5 0.00003 -0.00085 -0.00226
Si6 0.00006 -0.00059 -0.00054
Si7 -0.00458 -0.00134 -0.00208
Si8 -0.00010 0.00464 0.00454
Si9 0.00017 -0.00177 0.00006
Si10 0.12238 -0.00057 -0.00171
Si11 -0.03444 -0.00097 0.00325
Si12 -0.00006 -0.00062 -0.00086
Si13 -0.00008 -0.00077 -0.00078
Si14 -0.00037 -0.00384 -0.00692
Si15 -0.00021 0.00018 -0.00322
Si16 0.00029 0.00077 -0.00201
Si17 0.00018 0.00006 0.00169
Si18 0.00013 -0.00037 -0.00308
Si19 0.00157 0.00217 0.00414
Si20 0.00004 0.00082 0.00193
Si21 -0.00017 -0.00038 0.00259
Si22 -0.00249 -0.00055 0.00037
Si23 0.00042 -0.00034 0.01022
Si24 0.00017 0.00027 -0.00062
Ni1 -0.00042 0.00178 0.00043
Ni2 -0.00132 -0.00114 0.00122
Ni3 -0.00007 0.00036 -0.00052
Ni4 0.00014 0.00073 0.00052
Ni5 -0.00007 0.00139 -0.00111
Ni6 0.00009 -0.00092 0.00242
Ni7 0.00556 0.00041 0.00023
Ni8 0.00002 -0.00273 -0.00087
Ni9 -0.00158 0.00030 0.00047
Ni10 -0.00691 -0.00084 0.00105
Ni11 0.00083 0.00078 0.00215
Ni12 -0.07516 0.00057 0.00244
Ni13 -0.00039 0.00133 0.00044
Ni14 -0.00025 0.00013 0.00141
Ni15 -0.00014 -0.00008 -0.00030
Ni16 0.00053 0.00009 -0.00107
Ni17 -0.00040 0.00086 0.00018
Ni18 0.00018 -0.00155 0.00197
Ni19 -0.00064 0.00047 -0.00435
Ni20 0.00001 -0.00126 -0.00283
Ni21 0.00065 0.00008 0.00098
Ni22 -0.00018 0.00004 0.00159
Ni23 -0.00010 0.00173 -0.00349
Ni24 0.00093 0.00049 -0.00267
In1 0.00017 0.00026 -0.00107
In2 -0.00014 -0.00003 -0.00047
In3 -0.00012 -0.00049 -0.00252
In4 -0.00017 0.00136 0.00104
In5 0.00076 0.00143 -0.00112
In6 0.00023 -0.00005 0.00168
In7 -0.00294 0.00127 0.00260
In8 -0.00066 0.00006 0.00004
In9 -0.00011 0.00105 -0.00319
In10 -0.00016 -0.00029 -0.00058
In11 0.00011 -0.00236 0.00154
In12 0.00012 -0.00454 0.00191
In13 -0.00017 0.00200 -0.00942
In14 -0.00045 0.00253 -0.00020
In15 0.00020 -0.00046 0.00407
In16 -0.00021 0.00140 0.00341

Si10 moved by -0.00002 0.01500 -0.00033
Si1 -0.00006 -0.00382 -0.00277
Si2 0.00014 0.00029 0.00140
Si3 -0.00001 0.00308 0.00330
Si4 0.00030 0.00064 -0.00265
Si5 -0.00003 -0.00073 -0.00230
Si6 -0.00009 -0.00041 -0.00100
Si7 -0.00004 0.00834 -0.00439
Si8 -0.00006 0.00461 0.00457
Si9 0.00015 -0.00174 0.00006
Si10 -0.00008 -0.17057 -0.00094
Si11 0.00061 0.02033 0.02103
Si12 -0.00003 -0.00060 -0.00079
Si13 -0.00012 -0.00084 -0.00074
Si14 -0.00036 -0.00386 -0.00693
Si15 -0.00021 0.00018 -0.00325
Si16 0.00029 0.00075 -0.00206
Si17 0.00017 0.00008 0.00168
Si18 0.00013 -0.00038 -0.00306
Si19 0.00156 0.00218 0.00416
Si20 0.00002 0.00090 0.00203
Si21 -0.00014 -0.00039 0.00251
Si22 -0.00249 -0.00054 0.00038
Si23 0.00041 -0.00035 0.01020
Si24 0.00009 0.00026 -0.00075
Ni1 -0.00046 0.00186 0.00026
Ni2 0.00042 0.00030 0.00104
Ni3 -0.00008 0.00030 -0.00050
Ni4 0.00015 0.00074 0.00043
Ni5 -0.00009 0.00103 -0.00096
Ni6 0.00013 -0.00096 0.00253
Ni7 -0.00015 0.08294 -0.00036
Ni8 -0.00002 -0.00270 -0.00089
Ni9 0.00045 0.01256 0.02138
Ni10 -0.00055 0.00867 -0.00662
Ni11 0.00081 0.00075 0.00209
Ni12 -0.00018 0.02626 -0.02382
Ni13 -0.00042 0.00130 0.00034
Ni14 -0.00024 0.00013 0.00144
Ni15 -0.00012 -0.00009 -0.00044
Ni16 0.00052 0.00012 -0.00109
Ni17 -0.00042 0.00087 0.00019
Ni18 0.00019 -0.00151 0.00205
Ni19 -0.00064 0.00046 -0.00435
Ni20 0.00008 -0.00133 -0.00291
Ni21 0.00064 0.00009 0.00098
Ni22 -0.00017 0.00003 0.00159
Ni23 -0.00012 0.00172 -0.00327
Ni24 0.00094 0.00050 -0.00267
In1 0.00014 0.00041 -0.00109
In2 -0.00015 -0.00013 -0.00044
In3 -0.00011 -0.00050 -0.00254
In4 -0.00018 0.00136 0.00100
In5 0.00076 0.00140 -0.00107
In6 0.00000 0.00076 0.00157
In7 0.00003 0.00575 -0.00020
In8 -0.00067 0.00010 0.00003
In9 -0.00011 0.00102 -0.00320
In10 -0.00016 -0.00026 -0.00056
In11 0.00011 -0.00238 0.00155
In12 0.00004 -0.00435 0.00119
In13 -0.00012 0.00187 -0.00933
In14 -0.00044 0.00254 -0.00019
In15 0.00020 -0.00045 0.00408
In16 -0.00017 0.00140 0.00308

Si10 moved by 0.00002 -0.01500 0.00033
Si1 -0.00006 -0.00385 -0.00289
Si2 0.00013 0.00309 0.00133
Si3 -0.00007 -0.00435 -0.00035
Si4 0.00029 0.00066 -0.00280
Si5 -0.00001 -0.00098 -0.00223
Si6 -0.00007 -0.00079 -0.00006
Si7 0.00001 -0.01108 0.00026
Si8 -0.00005 0.00468 0.00450
Si9 0.00016 -0.00181 0.00006
Si10 0.00011 0.17295 -0.00223
Si11 -0.00033 -0.02046 -0.01492
Si12 -0.00005 -0.00065 -0.00091
Si13 -0.00013 -0.00072 -0.00081
Si14 -0.00038 -0.00380 -0.00693
Si15 -0.00020 0.00017 -0.00321
Si16 0.00029 0.00081 -0.00195
Si17 0.00016 0.00003 0.00168
Si18 0.00011 -0.00036 -0.00309
Si19 0.00158 0.00213 0.00412
Si20 0.00000 0.00077 0.00184
Si21 -0.00011 -0.00039 0.00266
Si22 -0.00249 -0.00053 0.00035
Si23 0.00044 -0.00034 0.01024
Si24 0.00010 0.00029 -0.00048
Ni1 -0.00046 0.00171 0.00060
Ni2 0.00044 -0.00259 0.00134
Ni3 -0.00008 0.00042 -0.00055
Ni4 0.00016 0.00073 0.00062
Ni5 -0.00011 0.00176 -0.00130
Ni6 0.00014 -0.00089 0.00232
Ni7 0.00004 -0.08502 0.00064
Ni8 -0.00003 -0.00276 -0.00086
Ni9 -0.00029 -0.01183 -0.01949
Ni10 -0.00025 -0.01062 0.00923
Ni11 0.00081 0.00082 0.00221
Ni12 0.00067 -0.02723 0.02786
Ni13 -0.00039 0.00136 0.00053
Ni14 -0.00025 0.00013 0.00137
Ni15 -0.00012 -0.00006 -0.00018
Ni16 0.00052 0.00007 -0.00104
Ni17 -0.00040 0.00085 0.00019
Ni18 0.00019 -0.00157 0.00189
Ni19 -0.00064 0.00048 -0.00433
Ni20 0.00008 -0.00121 -0.00277
Ni21 0.00068 0.00007 0.00099
Ni22 -0.00019 0.00004 0.00159
Ni23 -0.00013 0.00175 -0.00367
Ni24 0.00091 0.00048 -0.00269
In1 0.00013 0.00013 -0.00104
In2 -0.00016 0.00009 -0.00050
In3 -0.00011 -0.00049 -0.00252
In4 -0.00019 0.00134 0.00110
In5 0.00076 0.00145 -0.00118
In6 0.00002 -0.00089 0.00182
In7 0.00012 -0.00327 0.00515
In8 -0.00065 0.00004 0.00007
In9 -0.00011 0.00107 -0.00319
In10 -0.00017 -0.00031 -0.00060
In11 0.00010 -0.00231 0.00153
In12 0.00007 -0.00473 0.00262
In13 -0.00013 0.00214 -0.00950
In14 -0.00044 0.00251 -0.00023
In15 0.00020 -0.00046 0.00408
In16 -0.00016 0.00138 0.00372

Si10 moved by -0.00048 -0.00090 0.01497
Si1 -0.00006 -0.00377 -0.00284
Si2 0.00028 0.00187 0.01230
Si3 0.00015 0.00117 0.01181
Si4 0.00029 0.00061 -0.00287
Si5 0.00000 -0.00093 -0.00194
Si6 -0.00005 -0.00101 0.00042
Si7 -0.00035 -0.00314 -0.00754
Si8 -0.00006 0.00455 0.00452
Si9 0.00015 -0.00175 0.00004
Si10 0.00342 0.00727 -0.13873
Si11 -0.00115 0.01322 0.01794
Si12 -0.00003 -0.00062 -0.00085
Si13 -0.00012 -0.00080 -0.00069
Si14 -0.00037 -0.00383 -0.00698
Si15 -0.00021 0.00020 -0.00326
Si16 0.00029 0.00076 -0.00205
Si17 0.00017 0.00003 0.00159
Si18 0.00013 -0.00040 -0.00311
Si19 0.00157 0.00216 0.00419
Si20 0.00002 0.00087 0.00192
Si21 -0.00014 -0.00040 0.00266
Si22 -0.00250 -0.00054 0.00038
Si23 0.00041 -0.00034 0.01022
Si24 0.00011 0.00030 -0.00044
Ni1 -0.00046 0.00187 0.00000
Ni2 0.00038 -0.00158 0.00392
Ni3 -0.00008 0.00029 -0.00059
Ni4 0.00015 0.00073 0.00039
Ni5 -0.00010 0.00120 -0.00178
Ni6 0.00012 -0.00091 0.00240
Ni7 0.00031 -0.00716 0.00428
Ni8 -0.00002 -0.00270 -0.00065
Ni9 0.00072 0.01909 0.04050
Ni10 -0.00037 -0.00948 0.02022
Ni11 0.00082 0.00078 0.00214
Ni12 -0.00297 -0.02254 0.02946
Ni13 -0.00042 0.00133 0.00055
Ni14 -0.00022 0.00017 0.00150
Ni15 -0.00012 -0.00015 -0.00032
Ni16 0.00051 0.00008 -0.00114
Ni17 -0.00042 0.00085 0.00020
Ni18 0.00019 -0.00153 0.00199
Ni19 -0.00065 0.00045 -0.00437
Ni20 0.00009 -0.00113 -0.00301
Ni21 0.00065 0.00008 0.00100
Ni22 -0.00018 0.00002 0.00158
Ni23 -0.00014 0.00171 -0.00397
Ni24 0.00092 0.00050 -0.00266
In1 0.00013 0.00043 -0.00146
In2 -0.00016 0.00002 -0.00043
In3 -0.00011 -0.00049 -0.00254
In4 -0.00018 0.00132 0.00101
In5 0.00076 0.00139 -0.00121
In6 0.00008 0.00284 0.00519
In7 0.00007 -0.00153 0.01194
In8 -0.00066 0.00009 0.00002
In9 -0.00012 0.00102 -0.00323
In10 -0.00015 -0.00024 -0.00060
In11 0.00009 -0.00236 0.00154
In12 0.00008 -0.00570 0.00356
In13 -0.00012 0.00237 -0.00897
In14 -0.00044 0.00251 -0.00023
In15 0.00019 -0.00045 0.00407
In16 -0.00016 0.00133 0.00303

Si10 moved by 0.00048 0.00090 -0.01497
Si1 -0.00005 -0.00391 -0.00283
Si2 -0.00001 0.00154 -0.00931
Si3 -0.00023 -0.00242 -0.00860
Si4 0.00030 0.00068 -0.00258
Si5 -0.00003 -0.00078 -0.00259
Si6 -0.00011 -0.00017 -0.00150
Si7 0.00032 0.00042 0.00317
Si8 -0.00004 0.00474 0.00455
Si9 0.00016 -0.00180 0.00007
Si10 -0.00398 -0.00869 0.13036
Si11 0.00156 -0.01360 -0.01126
Si12 -0.00005 -0.00063 -0.00085
Si13 -0.00013 -0.00077 -0.00085
Si14 -0.00038 -0.00383 -0.00687
Si15 -0.00020 0.00016 -0.00319
Si16 0.00030 0.00079 -0.00196
Si17 0.00016 0.00009 0.00177
Si18 0.00012 -0.00033 -0.00304
Si19 0.00156 0.00215 0.00409
Si20 0.00001 0.00080 0.00196
Si21 -0.00012 -0.00038 0.00252
Si22 -0.00248 -0.00054 0.00035
Si23 0.00044 -0.00035 0.01022
Si24 0.00008 0.00024 -0.00080
Ni1 -0.00046 0.00170 0.00087
Ni2 0.00048 -0.00073 -0.00153
Ni3 -0.00007 0.00043 -0.00046
Ni4 0.00015 0.00074 0.00066
Ni5 -0.00010 0.00156 -0.00049
Ni6 0.00015 -0.00094 0.00246
Ni7 -0.00041 0.00779 -0.00316
Ni8 -0.00003 -0.00275 -0.00110
Ni9 -0.00050 -0.01670 -0.03678
Ni10 -0.00039 0.00652 -0.01627
Ni11 0.00079 0.00079 0.00216
Ni12 0.00380 0.02209 -0.02483
Ni13 -0.00040 0.00133 0.00032
Ni14 -0.00027 0.00009 0.00131
Ni15 -0.00012 -0.00001 -0.00030
Ni16 0.00053 0.00011 -0.00099
Ni17 -0.00041 0.00087 0.00017
Ni18 0.00019 -0.00155 0.00195
Ni19 -0.00064 0.00049 -0.00431
Ni20 0.00008 -0.00140 -0.00268
Ni21 0.00066 0.00008 0.00097
Ni22 -0.00017 0.00005 0.00160
Ni23 -0.00011 0.00176 -0.00298
Ni24 0.00092 0.00048 -0.00270
In1 0.00014 0.00010 -0.00069
In2 -0.00016 -0.00006 -0.00052
In3 -0.00012 -0.00051 -0.00252
In4 -0.00019 0.00138 0.00109
In5 0.00077 0.00146 -0.00103
In6 -0.00006 -0.00302 -0.00192
In7 0.00007 0.00417 -0.00708
In8 -0.00067 0.00005 0.00008
In9 -0.00010 0.00107 -0.00315
In10 -0.00018 -0.00033 -0.00056
In11 0.00012 -0.00234 0.00153
In12 0.00003 -0.00336 0.00025
In13 -0.00013 0.00164 -0.00986
In14 -0.00043 0.00255 -0.00019
In15 0.00021 -0.00046 0.00409
In16 -0.00018 0.00145 0.00377

Si11 moved by 0.01500 0.00000 -0.00028
Si1 -0.00005 -0.00384 -0.00282
Si2 0.00111 0.00173 0.00136
Si3 0.00001 -0.00063 0.00146
Si4 0.00029 0.00065 -0.00272
Si5 0.00002 -0.00085 -0.00225
Si6 -0.00025 -0.00059 -0.00054
Si7 0.00342 -0.00141 -0.00217
Si8 -0.00007 0.00465 0.00454
Si9 0.00015 -0.00178 0.00007
Si10 0.03460 0.00081 -0.00172
Si11 -0.11659 0.00059 0.00366
Si12 -0.00004 -0.00063 -0.00086
Si13 -0.00008 -0.00077 -0.00078
Si14 -0.00040 -0.00383 -0.00692
Si15 -0.00020 0.00018 -0.00322
Si16 0.00029 0.00077 -0.00201
Si17 0.00016 0.00006 0.00169
Si18 0.00013 -0.00038 -0.00307
Si19 0.00156 0.00216 0.00414
Si20 0.00005 0.00082 0.00193
Si21 -0.00018 -0.00037 0.00259
Si22 -0.00248 -0.00054 0.00035
Si23 0.00042 -0.00034 0.01021
Si24 0.00048 0.00027 -0.00064
Ni1 -0.00046 0.00178 0.00043
Ni2 0.00050 -0.00115 0.00122
Ni3 -0.00010 0.00037 -0.00053
Ni4 0.00015 0.00072 0.00052
Ni5 0.00018 0.00138 -0.00111
Ni6 0.00017 -0.00093 0.00240
Ni7 0.06255 -0.00086 0.00040
Ni8 0.00002 -0.00273 -0.00088
Ni9 -0.00204 0.00030 0.00060
Ni10 0.00135 -0.00088 0.00094
Ni11 0.00081 0.00078 0.00215
Ni12 -0.00032 -0.00080 0.00241
Ni13 -0.00041 0.00133 0.00044
Ni14 -0.00024 0.00012 0.00140
Ni15 -0.00010 -0.00008 -0.00030
Ni16 0.00051 0.00009 -0.00107
Ni17 -0.00040 0.00087 0.00018
Ni18 0.00024 -0.00154 0.00196
Ni19 -0.00064 0.00048 -0.00434
Ni20 0.00008 -0.00127 -0.00284
Ni21 0.00066 0.00008 0.00099
Ni22 -0.00016 0.00004 0.00160
Ni23 -0.00013 0.00174 -0.00346
Ni24 0.00092 0.00048 -0.00268
In1 0.00024 0.00026 -0.00108
In2 -0.00014 -0.00002 -0.00046
In3 -0.00011 -0.00050 -0.00252
In4 -0.00020 0.00135 0.00104
In5 0.00075 0.00142 -0.00112
In6 0.00080 -0.00005 0.00181
In7 0.01363 0.00104 0.00204
In8 -0.00069 0.00007 0.00006
In9 -0.00012 0.00105 -0.00320
In10 -0.00015 -0.00029 -0.00058
In11 0.00013 -0.00235 0.00153
In12 0.00049 -0.00454 0.00190
In13 -0.00014 0.00200 -0.00941
In14 -0.00042 0.00254 -0.00020
In15 0.00021 -0.00046 0.00406
In16 0.00024 0.00140 0.00340

Si11 moved by -0.01500 0.00000 0.00028
Si1 -0.00007 -0.00383 -0.00285
Si2 -0.00083 0.00168 0.00143
Si3 -0.00009 -0.00063 0.00147
Si4 0.00030 0.00065 -0.00273
Si5 -0.00005 -0.00086 -0.00229
Si6 0.00009 -0.00060 -0.00055
Si7 -0.00346 -0.00137 -0.00205
Si8 -0.00003 0.00464 0.00454
Si9 0.00016 -0.00177 0.00005
Si10 -0.03456 0.00045 -0.00071
Si11 0.11681 0.00124 -0.00051
Si12 -0.00005 -0.00063 -0.00085
Si13 -0.00017 -0.00079 -0.00077
Si14 -0.00035 -0.00383 -0.00693
Si15 -0.00022 0.00018 -0.00324
Si16 0.00029 0.00078 -0.00200
Si17 0.00017 0.00006 0.00167
Si18 0.00012 -0.00035 -0.00308
Si19 0.00157 0.00215 0.00414
Si20 -0.00003 0.00084 0.00193
Si21 -0.00008 -0.00041 0.00258
Si22 -0.00250 -0.00054 0.00037
Si23 0.00042 -0.00035 0.01023
Si24 -0.00029 0.00027 -0.00061
Ni1 -0.00046 0.00179 0.00043
Ni2 0.00037 -0.00114 0.00123
Ni3 -0.00006 0.00035 -0.00052
Ni4 0.00016 0.00075 0.00053
Ni5 -0.00037 0.00140 -0.00113
Ni6 0.00009 -0.00092 0.00246
Ni7 -0.06261 -0.00116 0.00299
Ni8 -0.00007 -0.00273 -0.00087
Ni9 0.00219 0.00033 0.00052
Ni10 -0.00216 -0.00091 0.00100
Ni11 0.00081 0.00079 0.00215
Ni12 0.00082 -0.00071 0.00235
Ni13 -0.00040 0.00133 0.00043
Ni14 -0.00025 0.00013 0.00141
Ni15 -0.00014 -0.00008 -0.00032
Ni16 0.00053 0.00009 -0.00106
Ni17 -0.00042 0.00085 0.00020
Ni18 0.00014 -0.00154 0.00198
Ni19 -0.00065 0.00046 -0.00435
Ni20 0.00009 -0.00126 -0.00283
Ni21 0.00066 0.00008 0.00098
Ni22 -0.00019 0.00003 0.00158
Ni23 -0.00012 0.00173 -0.00349
Ni24 0.00093 0.00049 -0.00268
In1 0.00002 0.00027 -0.00105
In2 -0.00018 -0.00002 -0.00047
In3 -0.00012 -0.00049 -0.00253
In4 -0.00017 0.00134 0.00106
In5 0.00078 0.00143 -0.00113
In6 -0.00076 0.00000 0.00178
In7 -0.01349 0.00095 0.00253
In8 -0.00064 0.00007 0.00004
In9 -0.00010 0.00104 -0.00318
In10 -0.00017 -0.00028 -0.00058
In11 0.00009 -0.00234 0.00154
In12 -0.00038 -0.00454 0.00189
In13 -0.00011 0.00201 -0.00940
In14 -0.00045 0.00251 -0.00022
In15 0.00020 -0.00045 0.00410
In16 -0.00058 0.00139 0.00340

Si11 moved by -0.00002 0.01500 -0.00033
Si1 -0.00005 -0.00371 -0.00292
Si2 0.00015 0.00147 0.00194
Si3 -0.00006 -0.00055 0.00113
Si4 0.00029 0.00059 -0.00288
Si5 -0.00001 -0.00091 -0.00216
Si6 -0.00007 -0.00065 -0.00060
Si7 -0.00016 0.00171 -0.00910
Si8 -0.00005 0.00453 0.00454
Si9 0.00016 -0.00176 0.00004
Si10 0.00043 0.02025 0.01283
Si11 0.00016 -0.15086 0.01357
Si12 -0.00004 -0.00065 -0.00085
Si13 -0.00013 -0.00082 -0.00086
Si14 -0.00037 -0.00385 -0.00692
Si15 -0.00022 0.00019 -0.00327
Si16 0.00030 0.00074 -0.00209
Si17 0.00016 -0.00004 0.00168
Si18 0.00013 -0.00039 -0.00310
Si19 0.00157 0.00216 0.00414
Si20 0.00001 0.00096 0.00180
Si21 -0.00013 -0.00071 0.00261
Si22 -0.00248 -0.00052 0.00034
Si23 0.00041 -0.00037 0.01021
Si24 0.00011 0.00050 -0.00044
Ni1 -0.00045 0.00177 0.00035
Ni2 0.00045 -0.00147 0.00198
Ni3 -0.00008 0.00034 -0.00053
Ni4 0.00015 0.00072 0.00056
Ni5 -0.00010 0.00164 -0.00107
Ni6 0.00013 -0.00094 0.00254
Ni7 -0.00039 0.02425 -0.02158
Ni8 -0.00003 -0.00271 -0.00079
Ni9 0.00004 0.00182 -0.00114
Ni10 -0.00041 0.00081 0.00096
Ni11 0.00081 0.00079 0.00215
Ni12 0.00030 0.08750 0.00807
Ni13 -0.00040 0.00137 0.00057
Ni14 -0.00024 0.00012 0.00142
Ni15 -0.00012 -0.00005 -0.00048
Ni16 0.00052 0.00013 -0.00084
Ni17 -0.00041 0.00087 0.00023
Ni18 0.00019 -0.00151 0.00208
Ni19 -0.00064 0.00046 -0.00432
Ni20 0.00008 -0.00120 -0.00268
Ni21 0.00065 0.00006 0.00101
Ni22 -0.00018 0.00006 0.00160
Ni23 -0.00013 0.00172 -0.00376
Ni24 0.00093 0.00049 -0.00268
In1 0.00013 0.00024 -0.00106
In2 -0.00015 -0.00001 -0.00023
In3 -0.00010 -0.00047 -0.00252
In4 -0.00016 0.00137 0.00108
In5 0.00076 0.00139 -0.00118
In6 -0.00025 0.00213 -0.01174
In7 0.00028 0.01211 0.01266
In8 -0.00066 0.00007 0.00001
In9 -0.00011 0.00107 -0.00319
In10 -0.00017 -0.00026 -0.00059
In11 0.00011 -0.00235 0.00152
In12 0.00010 -0.00534 0.00440
In13 -0.00014 0.00275 -0.00948
In14 -0.00045 0.00250 -0.00021
In15 0.00020 -0.00045 0.00405
In16 -0.00016 0.00090 0.00322

Si11 moved by 0.00002 -0.01500 0.00033
Si1 -0.00006 -0.00396 -0.00274
Si2 0.00013 0.00195 0.00085
Si3 -0.00002 -0.00070 0.00180
Si4 0.00030 0.00070 -0.00257
Si5 -0.00002 -0.00080 -0.00237
Si6 -0.00009 -0.00056 -0.00048
Si7 0.00013 -0.00437 0.00509
Si8 -0.00005 0.00476 0.00453
Si9 0.00015 -0.00179 0.00007
Si10 -0.00040 -0.02037 -0.01588
Si11 0.00010 0.14847 -0.00860
Si12 -0.00004 -0.00060 -0.00085
Si13 -0.00012 -0.00074 -0.00069
Si14 -0.00038 -0.00382 -0.00694
Si15 -0.00019 0.00017 -0.00318
Si16 0.00029 0.00081 -0.00192
Si17 0.00017 0.00016 0.00168
Si18 0.00012 -0.00034 -0.00305
Si19 0.00157 0.00215 0.00414
Si20 0.00001 0.00071 0.00206
Si21 -0.00012 -0.00007 0.00255
Si22 -0.00250 -0.00056 0.00038
Si23 0.00043 -0.00032 0.01023
Si24 0.00008 0.00002 -0.00079
Ni1 -0.00046 0.00180 0.00051
Ni2 0.00041 -0.00082 0.00044
Ni3 -0.00008 0.00038 -0.00051
Ni4 0.00016 0.00074 0.00049
Ni5 -0.00009 0.00115 -0.00117
Ni6 0.00013 -0.00090 0.00232
Ni7 0.00030 -0.02408 0.02297
Ni8 -0.00003 -0.00275 -0.00096
Ni9 0.00011 -0.00116 0.00234
Ni10 -0.00040 -0.00256 0.00100
Ni11 0.00081 0.00077 0.00215
Ni12 0.00021 -0.08609 -0.00258
Ni13 -0.00041 0.00129 0.00030
Ni14 -0.00024 0.00014 0.00139
Ni15 -0.00012 -0.00011 -0.00014
Ni16 0.00052 0.00006 -0.00129
Ni17 -0.00042 0.00085 0.00014
Ni18 0.00019 -0.00157 0.00186
Ni19 -0.00065 0.00048 -0.00437
Ni20 0.00008 -0.00133 -0.00300
Ni21 0.00066 0.00010 0.00096
Ni22 -0.00017 0.00001 0.00158
Ni23 -0.00012 0.00176 -0.00318
Ni24 0.00092 0.00048 -0.00268
In1 0.00013 0.00030 -0.00107
In2 -0.00016 -0.00003 -0.00070
In3 -0.00012 -0.00052 -0.00254
In4 -0.00020 0.00132 0.00102
In5 0.00077 0.00146 -0.00107
In6 0.00027 -0.00231 0.01498
In7 -0.00014 -0.00973 -0.00793
In8 -0.00067 0.00007 0.00008
In9 -0.00011 0.00103 -0.00319
In10 -0.00016 -0.00031 -0.00057
In11 0.00011 -0.00235 0.00155
In12 0.00001 -0.00372 -0.00062
In13 -0.00011 0.00126 -0.00933
In14 -0.00043 0.00255 -0.00021
In15 0.00020 -0.00046 0.00411
In16 -0.00018 0.00189 0.00357

Si11 moved by -0.00048 -0.00090 0.01497
Si1 -0.00004 -0.00378 -0.00270
Si2 0.00011 0.00116 0.00287
Si3 -0.00002 -0.00072 0.00257
Si4 0.00028 0.00055 -0.00268
Si5 -0.00001 -0.00075 -0.00231
Si6 -0.00008 -0.00058 -0.00116
Si7 0.00017 -0.00726 0.01829
Si8 -0.00004 0.00456 0.00435
Si9 0.00016 -0.00173 0.00001
Si10 -0.00144 0.01717 0.01287
Si11 0.00431 0.01807 -0.09714
Si12 -0.00004 -0.00063 -0.00078
Si13 -0.00012 -0.00066 -0.00071
Si14 -0.00038 -0.00385 -0.00691
Si15 -0.00019 0.00019 -0.00325
Si16 0.00029 0.00072 -0.00203
Si17 0.00018 -0.00001 0.00167
Si18 0.00011 -0.00043 -0.00305
Si19 0.00157 0.00216 0.00414
Si20 0.00002 0.00071 0.00227
Si21 -0.00013 -0.00035 0.00203
Si22 -0.00253 -0.00055 0.00037
Si23 0.00041 -0.00033 0.01024
Si24 0.00008 0.00044 -0.00055
Ni1 -0.00044 0.00178 0.00061
Ni2 0.00047 0.00041 0.00321
Ni3 -0.00008 0.00033 -0.00058
Ni4 0.00014 0.00079 0.00056
Ni5 -0.00011 0.00132 -0.00200
Ni6 0.00013 -0.00102 0.00228
Ni7 -0.00303 -0.01622 0.02417
Ni8 -0.00003 -0.00269 -0.00079
Ni9 0.00016 -0.00083 -0.00108
Ni10 -0.00038 -0.00199 0.00736
Ni11 0.00081 0.00080 0.00216
Ni12 0.00031 -0.01307 0.00269
Ni13 -0.00040 0.00137 0.00035
Ni14 -0.00021 0.00009 0.00136
Ni15 -0.00014 -0.00023 -0.00038
Ni16 0.00052 0.00020 -0.00142
Ni17 -0.00042 0.00089 0.00016
Ni18 0.00019 -0.00143 0.00203
Ni19 -0.00064 0.00047 -0.00436
Ni20 0.00008 -0.00124 -0.00352
Ni21 0.00068 0.00010 0.00097
Ni22 -0.00016 0.00004 0.00158
Ni23 -0.00013 0.00152 -0.00280
Ni24 0.00091 0.00048 -0.00268
In1 0.00010 0.00053 -0.00134
In2 -0.00015 0.00004 -0.00040
In3 -0.00012 -0.00048 -0.00251
In4 -0.00019 0.00134 0.00111
In5 0.00075 0.00138 -0.00118
In6 0.00055 -0.00909 0.03154
In7 -0.00048 0.01184 0.00766
In8 -0.00067 0.00010 -0.00003
In9 -0.00011 0.00099 -0.00329
In10 -0.00016 -0.00029 -0.00062
In11 0.00012 -0.00238 0.00155
In12 0.00003 -0.00531 0.00169
In13 -0.00012 0.00151 -0.00908
In14 -0.00044 0.00252 -0.00021
In15 0.00022 -0.00045 0.00410
In16 -0.00019 0.00176 0.00269

Si11 moved by 0.00048 0.00090 -0.01497
Si1 -0.00008 -0.00389 -0.00297
Si2 0.00017 0.00233 0.00000
Si3 -0.00006 -0.00056 0.00036
Si4 0.00031 0.00075 -0.00277
Si5 -0.00002 -0.00096 -0.00223
Si6 -0.00008 -0.00061 0.00007
Si7 -0.00019 0.00402 -0.02164
Si8 -0.00006 0.00473 0.00472
Si9 0.00015 -0.00182 0.00011
Si10 0.00133 -0.01688 -0.01675
Si11 -0.00362 -0.01757 0.10538
Si12 -0.00004 -0.00062 -0.00093
Si13 -0.00013 -0.00090 -0.00083
Si14 -0.00037 -0.00382 -0.00695
Si15 -0.00022 0.00017 -0.00320
Si16 0.00030 0.00083 -0.00198
Si17 0.00015 0.00013 0.00169
Si18 0.00014 -0.00031 -0.00310
Si19 0.00157 0.00215 0.00414
Si20 0.00000 0.00096 0.00162
Si21 -0.00012 -0.00043 0.00311
Si22 -0.00246 -0.00053 0.00035
Si23 0.00044 -0.00036 0.01019
Si24 0.00012 0.00009 -0.00065
Ni1 -0.00047 0.00179 0.00027
Ni2 0.00039 -0.00269 -0.00078
Ni3 -0.00007 0.00039 -0.00047
Ni4 0.00017 0.00068 0.00049
Ni5 -0.00009 0.00145 -0.00029
Ni6 0.00014 -0.00083 0.00255
Ni7 0.00265 0.01596 -0.02301
Ni8 -0.00002 -0.00277 -0.00096
Ni9 -0.00001 0.00150 0.00229
Ni10 -0.00042 0.00022 -0.00541
Ni11 0.00081 0.00077 0.00214
Ni12 0.00019 0.01148 0.00168
Ni13 -0.00041 0.00129 0.00052
Ni14 -0.00027 0.00017 0.00145
Ni15 -0.00010 0.00007 -0.00025
Ni16 0.00052 -0.00002 -0.00074
Ni17 -0.00041 0.00082 0.00021
Ni18 0.00019 -0.00165 0.00190
Ni19 -0.00064 0.00047 -0.00433
Ni20 0.00009 -0.00129 -0.00220
Ni21 0.00064 0.00006 0.00099
Ni22 -0.00019 0.00004 0.00160
Ni23 -0.00012 0.00195 -0.00412
Ni24 0.00094 0.00049 -0.00268
In1 0.00016 0.00001 -0.00079
In2 -0.00017 -0.00008 -0.00054
In3 -0.00011 -0.00051 -0.00255
In4 -0.00018 0.00136 0.00100
In5 0.00078 0.00147 -0.00106
In6 -0.00059 0.00983 -0.03034
In7 0.00068 -0.00966 -0.00263
In8 -0.00066 0.00004 0.00012
In9 -0.00011 0.00110 -0.00310
In10 -0.00016 -0.00028 -0.00054
In11 0.00009 -0.00231 0.00153
In12 0.00008 -0.00382 0.00210
In13 -0.00013 0.00249 -0.00974
In14 -0.00043 0.00253 -0.00022
In15 0.00018 -0.00046 0.00406
In16 -0.00014 0.00105 0.00408

Si12 moved by 0.01500 0.00000 -0.00028
Si1 0.00105 -0.00380 -0.00282
Si2 0.00012 0.00172 0.00142
Si3 -0.00005 -0.00065 0.00146
Si4 0.00025 0.00066 -0.00272
Si5 -0.00023 -0.00085 -0.00225
Si6 -0.00008 -0.00058 -0.00055
Si7 -0.00004 -0.00140 -0.00212
Si8 0.00376 0.00463 0.00439
Si9 0.03430 -0.00233 -0.00108
Si10 0.00003 -0.00012 -0.00185
Si11 0.00015 0.00004 0.00334
Si12 -0.12041 -0.00181 0.00316
Si13 -0.00013 -0.00079 -0.00078
Si14 -0.00038 -0.00393 -0.00691
Si15 -0.00017 0.00022 -0.00320
Si16 0.00029 0.00078 -0.00201
Si17 0.00017 0.00005 0.00171
Si18 0.00011 -0.00036 -0.00304
Si19 0.00162 0.00232 0.00416
Si20 0.00000 0.00084 0.00192
Si21 -0.00013 -0.00040 0.00258
Si22 -0.00251 -0.00059 0.00037
Si23 0.00052 -0.00037 0.01029
Si24 0.00008 0.00028 -0.00063
Ni1 -0.00046 0.00179 0.00040
Ni2 0.00043 -0.00115 0.00122
Ni3 -0.00247 0.00033 -0.00044
Ni4 0.00223 0.00076 0.00049
Ni5 -0.00005 0.00139 -0.00113
Ni6 0.00055 -0.00093 0.00241
Ni7 0.00000 0.00017 0.00038
Ni8 0.06673 -0.00130 -0.00363
Ni9 0.00005 0.00033 0.00056
Ni10 -0.00040 -0.00087 0.00099
Ni11 -0.00066 0.00092 0.00216
Ni12 0.00024 -0.00057 0.00239
Ni13 -0.00041 0.00133 0.00043
Ni14 -0.00025 0.00011 0.00144
Ni15 -0.00011 -0.00008 -0.00030
Ni16 0.00053 0.00009 -0.00105
Ni17 -0.00042 0.00087 0.00018
Ni18 0.00020 -0.00154 0.00196
Ni19 -0.00065 0.00054 -0.00428
Ni20 0.00009 -0.00127 -0.00281
Ni21 0.00074 0.00008 0.00074
Ni22 -0.00019 -0.00001 0.00153
Ni23 -0.00013 0.00174 -0.00348
Ni24 0.00085 0.00046 -0.00253
In1 0.00015 0.00028 -0.00107
In2 -0.00002 -0.00003 -0.00046
In3 -0.00040 -0.00054 -0.00254
In4 0.00045 0.00138 0.00103
In5 0.01477 0.00179 -0.00119
In6 0.00000 -0.00005 0.00169
In7 0.00006 0.00124 0.00254
In8 0.00072 -0.00006 0.00011
In9 -0.00013 0.00105 -0.00323
In10 -0.00017 -0.00028 -0.00059
In11 -0.00009 -0.00238 0.00149
In12 0.00005 -0.00453 0.00191
In13 -0.00012 0.00201 -0.00941
In14 -0.00018 0.00254 -0.00028
In15 0.00035 -0.00052 0.00409
In16 -0.00017 0.00138 0.00341

Si12 moved by -0.01500 0.00000 0.00028
Si1 -0.00116 -0.00389 -0.00280
Si2 0.00016 0.00168 0.00140
Si3 -0.00004 -0.00062 0.00147
Si4 0.00034 0.00063 -0.00273
Si5 0.00020 -0.00086 -0.00226
Si6 -0.00008 -0.00061 -0.00053
Si7 0.00001 -0.00136 -0.00212
Si8 -0.00386 0.00470 0.00462
Si9 -0.03402 -0.00272 -0.00009
Si10 -0.00001 -0.00015 -0.00187
Si11 0.00014 0.00005 0.00335
Si12 0.12039 -0.00138 -0.00140
Si13 -0.00012 -0.00078 -0.00076
Si14 -0.00036 -0.00373 -0.00695
Si15 -0.00024 0.00014 -0.00325
Si16 0.00029 0.00077 -0.00200
Si17 0.00016 0.00006 0.00166
Si18 0.00014 -0.00037 -0.00311
Si19 0.00152 0.00200 0.00412
Si20 0.00003 0.00083 0.00194
Si21 -0.00013 -0.00038 0.00260
Si22 -0.00247 -0.00049 0.00035
Si23 0.00032 -0.00032 0.01016
Si24 0.00011 0.00027 -0.00060
Ni1 -0.00046 0.00177 0.00042
Ni2 0.00043 -0.00114 0.00122
Ni3 0.00231 0.00043 -0.00062
Ni4 -0.00192 0.00074 0.00059
Ni5 -0.00014 0.00139 -0.00113
Ni6 -0.00029 -0.00091 0.00243
Ni7 -0.00010 0.00017 0.00040
Ni8 -0.06681 -0.00168 -0.00083
Ni9 0.00009 0.00035 0.00055
Ni10 -0.00041 -0.00089 0.00099
Ni11 0.00227 0.00099 0.00221
Ni12 0.00026 -0.00058 0.00240
Ni13 -0.00040 0.00133 0.00044
Ni14 -0.00023 0.00014 0.00137
Ni15 -0.00013 -0.00008 -0.00032
Ni16 0.00051 0.00009 -0.00108
Ni17 -0.00040 0.00085 0.00019
Ni18 0.00018 -0.00154 0.00197
Ni19 -0.00063 0.00040 -0.00442
Ni20 0.00008 -0.00126 -0.00286
Ni21 0.00058 0.00008 0.00122
Ni22 -0.00017 0.00008 0.00165
Ni23 -0.00012 0.00173 -0.00348
Ni24 0.00100 0.00051 -0.00283
In1 0.00012 0.00026 -0.00107
In2 -0.00030 0.00000 -0.00046
In3 0.00018 -0.00044 -0.00252
In4 -0.00082 0.00133 0.00109
In5 -0.01324 0.00160 -0.00047
In6 0.00003 -0.00005 0.00169
In7 0.00009 0.00124 0.00252
In8 -0.00205 0.00020 -0.00017
In9 -0.00009 0.00105 -0.00316
In10 -0.00016 -0.00029 -0.00057
In11 0.00030 -0.00233 0.00161
In12 0.00006 -0.00454 0.00192
In13 -0.00013 0.00200 -0.00942
In14 -0.00070 0.00252 -0.00015
In15 0.00005 -0.00039 0.00406
In16 -0.00016 0.00140 0.00339

Si12 moved by -0.00002 0.01500 -0.00033
Si1 -0.00005 -0.00395 -0.00220
Si2 0.00013 0.00180 0.00130
Si3 -0.00004 -0.00071 0.00131
Si4 0.00029 0.00062 -0.00344
Si5 -0.00002 -0.00072 -0.00240
Si6 -0.00008 -0.00061 -0.00072
Si7 -0.00002 -0.00149 -0.00213
Si8 -0.00023 0.00778 -0.00275
Si9 0.00061 0.01839 0.01436
Si10 0.00000 -0.00011 -0.00185
Si11 0.00015 0.00002 0.00334
Si12 0.00009 -0.15458 0.00970
Si13 -0.00014 -0.00080 -0.00080
Si14 -0.00050 -0.00380 -0.00680
Si15 -0.00014 0.00020 -0.00307
Si16 0.00029 0.00081 -0.00199
Si17 0.00016 0.00004 0.00170
Si18 0.00010 -0.00039 -0.00306
Si19 0.00158 0.00219 0.00442
Si20 0.00001 0.00084 0.00192
Si21 -0.00013 -0.00039 0.00260
Si22 -0.00249 -0.00070 0.00042
Si23 0.00053 -0.00010 0.01016
Si24 0.00010 0.00029 -0.00064
Ni1 -0.00045 0.00143 0.00157
Ni2 0.00044 -0.00123 0.00123
Ni3 -0.00011 0.00238 -0.00244
Ni4 0.00014 0.00184 0.00048
Ni5 -0.00010 0.00142 -0.00091
Ni6 0.00013 -0.00077 0.00265
Ni7 -0.00005 0.00020 0.00043
Ni8 -0.00033 0.02291 -0.02364
Ni9 0.00008 0.00034 0.00051
Ni10 -0.00040 -0.00085 0.00114
Ni11 0.00091 0.08685 0.00669
Ni12 0.00024 -0.00057 0.00244
Ni13 -0.00041 0.00132 0.00044
Ni14 -0.00024 0.00008 0.00126
Ni15 -0.00011 -0.00006 -0.00027
Ni16 0.00051 0.00005 -0.00108
Ni17 -0.00041 0.00089 0.00011
Ni18 0.00019 -0.00155 0.00194
Ni19 -0.00075 0.00050 -0.00450
Ni20 0.00009 -0.00124 -0.00278
Ni21 0.00064 0.00005 0.00091
Ni22 -0.00012 0.00005 0.00148
Ni23 -0.00013 0.00174 -0.00350
Ni24 0.00101 0.00048 -0.00303
In1 0.00013 0.00032 -0.00083
In2 -0.00016 -0.00013 -0.00037
In3 -0.00008 -0.00036 -0.00240
In4 -0.00024 0.00136 0.00191
In5 0.00084 0.01437 0.01092
In6 0.00002 -0.00003 0.00165
In7 0.00007 0.00119 0.00246
In8 -0.00088 0.00274 -0.01213
In9 -0.00016 0.00106 -0.00318
In10 -0.00015 -0.00028 -0.00061
In11 0.00022 -0.00228 0.00169
In12 0.00006 -0.00453 0.00195
In13 -0.00013 0.00198 -0.00942
In14 -0.00052 0.00279 -0.00004
In15 0.00014 -0.00049 0.00448
In16 -0.00016 0.00141 0.00339

Si12 moved by 0.00002 -0.01500 0.00033
Si1 -0.00007 -0.00372 -0.00342
Si2 0.00014 0.00160 0.00153
Si3 -0.00004 -0.00056 0.00162
Si4 0.00030 0.00065 -0.00201
Si5 -0.00002 -0.00097 -0.00214
Si6 -0.00008 -0.00058 -0.00036
Si7 -0.00001 -0.00127 -0.00211
Si8 0.00013 0.00139 0.01159
Si9 -0.00032 -0.02209 -0.01490
Si10 0.00001 -0.00016 -0.00186
Si11 0.00014 0.00007 0.00335
Si12 -0.00014 0.15593 -0.00980
Si13 -0.00011 -0.00076 -0.00075
Si14 -0.00024 -0.00387 -0.00705
Si15 -0.00027 0.00016 -0.00338
Si16 0.00029 0.00074 -0.00202
Si17 0.00017 0.00007 0.00166
Si18 0.00015 -0.00034 -0.00310
Si19 0.00155 0.00212 0.00386
Si20 0.00002 0.00082 0.00194
Si21 -0.00012 -0.00039 0.00258
Si22 -0.00249 -0.00038 0.00030
Si23 0.00031 -0.00059 0.01028
Si24 0.00009 0.00025 -0.00059
Ni1 -0.00046 0.00214 -0.00070
Ni2 0.00042 -0.00107 0.00121
Ni3 -0.00005 -0.00164 0.00130
Ni4 0.00017 -0.00035 0.00060
Ni5 -0.00009 0.00137 -0.00134
Ni6 0.00013 -0.00108 0.00220
Ni7 -0.00006 0.00014 0.00035
Ni8 0.00028 -0.02821 0.02127
Ni9 0.00007 0.00034 0.00060
Ni10 -0.00041 -0.00091 0.00084
Ni11 0.00070 -0.08798 -0.00313
Ni12 0.00026 -0.00058 0.00235
Ni13 -0.00040 0.00134 0.00043
Ni14 -0.00025 0.00017 0.00155
Ni15 -0.00013 -0.00009 -0.00035
Ni16 0.00052 0.00013 -0.00105
Ni17 -0.00041 0.00083 0.00026
Ni18 0.00019 -0.00153 0.00200
Ni19 -0.00054 0.00044 -0.00420
Ni20 0.00007 -0.00129 -0.00289
Ni21 0.00067 0.00011 0.00105
Ni22 -0.00023 0.00002 0.00170
Ni23 -0.00012 0.00173 -0.00346
Ni24 0.00084 0.00049 -0.00233
In1 0.00013 0.00022 -0.00130
In2 -0.00016 0.00009 -0.00057
In3 -0.00014 -0.00063 -0.00265
In4 -0.00013 0.00135 0.00022
In5 0.00068 -0.01145 -0.01280
In6 0.00001 -0.00007 0.00172
In7 0.00007 0.00129 0.00259
In8 -0.00044 -0.00250 0.01248
In9 -0.00007 0.00103 -0.00321
In10 -0.00018 -0.00030 -0.00055
In11 -0.00001 -0.00242 0.00139
In12 0.00005 -0.00454 0.00188
In13 -0.00012 0.00204 -0.00941
In14 -0.00036 0.00226 -0.00037
In15 0.00026 -0.00042 0.00367
In16 -0.00017 0.00137 0.00340

Si12 moved by -0.00048 -0.00090 0.01497
Si1 -0.00008 -0.00478 -0.00113
Si2 0.00015 0.00177 0.00164
Si3 -0.00004 -0.00075 0.00157
Si4 0.00033 0.00061 -0.00143
Si5 -0.00002 -0.00088 -0.00330
Si6 -0.00009 -0.00060 -0.00087
Si7 -0.00001 -0.00145 -0.00220
Si8 0.00013 0.00011 0.02509
Si9 -0.00120 0.01482 0.01454
Si10 0.00001 -0.00008 -0.00186
Si11 0.00014 0.00004 0.00342
Si12 0.00409 0.01601 -0.09980
Si13 -0.00012 -0.00083 -0.00075
Si14 -0.00015 -0.00363 -0.00725
Si15 -0.00036 0.00014 -0.00333
Si16 0.00029 0.00078 -0.00196
Si17 0.00020 0.00010 0.00184
Si18 0.00011 -0.00038 -0.00284
Si19 0.00172 0.00209 0.00431
Si20 0.00002 0.00089 0.00189
Si21 -0.00013 -0.00040 0.00258
Si22 -0.00251 -0.00073 0.00036
Si23 0.00029 -0.00044 0.01050
Si24 0.00011 0.00027 -0.00060
Ni1 -0.00047 0.00340 0.00186
Ni2 0.00044 -0.00118 0.00131
Ni3 0.00005 -0.00100 -0.00265
Ni4 0.00014 -0.00037 0.00657
Ni5 -0.00011 0.00138 -0.00119
Ni6 0.00011 -0.00106 0.00170
Ni7 -0.00006 0.00022 0.00030
Ni8 -0.00312 -0.01899 0.02046
Ni9 0.00007 0.00031 0.00050
Ni10 -0.00040 -0.00082 0.00100
Ni11 0.00100 -0.01038 0.00275
Ni12 0.00026 -0.00058 0.00241
Ni13 -0.00041 0.00136 0.00031
Ni14 -0.00030 0.00000 0.00165
Ni15 -0.00013 -0.00013 -0.00027
Ni16 0.00053 0.00009 -0.00109
Ni17 -0.00033 0.00080 0.00001
Ni18 0.00018 -0.00151 0.00187
Ni19 -0.00062 0.00020 -0.00358
Ni20 0.00010 -0.00126 -0.00284
Ni21 0.00054 0.00025 0.00108
Ni22 -0.00017 -0.00002 0.00145
Ni23 -0.00014 0.00174 -0.00348
Ni24 0.00101 0.00082 -0.00281
In1 0.00013 0.00036 -0.00101
In2 -0.00018 0.00009 -0.00080
In3 -0.00017 0.00027 -0.00335
In4 -0.00014 0.00170 0.00339
In5 0.00016 0.01224 0.00698
In6 0.00001 0.00001 0.00163
In7 0.00008 0.00116 0.00249
In8 -0.00022 -0.00993 0.02603
In9 -0.00007 0.00108 -0.00326
In10 -0.00018 -0.00026 -0.00058
In11 0.00011 -0.00335 0.00239
In12 0.00006 -0.00450 0.00197
In13 -0.00014 0.00201 -0.00941
In14 -0.00047 0.00236 -0.00153
In15 0.00015 -0.00059 0.00394
In16 -0.00018 0.00139 0.00341

Si12 moved by 0.00048 0.00090 -0.01497
Si1 -0.00004 -0.00292 -0.00458
Si2 0.00013 0.00163 0.00118
Si3 -0.00004 -0.00052 0.00136
Si4 0.00026 0.00067 -0.00402
Si5 -0.00002 -0.00083 -0.00122
Si6 -0.00007 -0.00059 -0.00021
Si7 -0.00002 -0.00131 -0.00204
Si8 -0.00026 0.00964 -0.01696
Si9 0.00164 -0.01897 -0.01430
Si10 0.00000 -0.00019 -0.00186
Si11 0.00015 0.00004 0.00327
Si12 -0.00456 -0.01775 0.09683
Si13 -0.00013 -0.00074 -0.00079
Si14 -0.00060 -0.00404 -0.00660
Si15 -0.00005 0.00022 -0.00312
Si16 0.00030 0.00077 -0.00205
Si17 0.00013 0.00002 0.00152
Si18 0.00014 -0.00036 -0.00332
Si19 0.00141 0.00222 0.00397
Si20 0.00001 0.00078 0.00197
Si21 -0.00012 -0.00039 0.00260
Si22 -0.00246 -0.00033 0.00037
Si23 0.00056 -0.00025 0.00993
Si24 0.00008 0.00027 -0.00063
Ni1 -0.00045 0.00016 -0.00101
Ni2 0.00042 -0.00112 0.00111
Ni3 -0.00020 0.00172 0.00153
Ni4 0.00017 0.00186 -0.00544
Ni5 -0.00008 0.00141 -0.00104
Ni6 0.00015 -0.00078 0.00319
Ni7 -0.00005 0.00012 0.00049
Ni8 0.00335 0.01411 -0.02251
Ni9 0.00008 0.00036 0.00061
Ni10 -0.00041 -0.00094 0.00098
Ni11 0.00061 0.01243 0.00197
Ni12 0.00025 -0.00058 0.00239
Ni13 -0.00040 0.00130 0.00056
Ni14 -0.00018 0.00026 0.00116
Ni15 -0.00011 -0.00003 -0.00034
Ni16 0.00051 0.00009 -0.00104
Ni17 -0.00050 0.00092 0.00037
Ni18 0.00020 -0.00157 0.00207
Ni19 -0.00067 0.00076 -0.00512
Ni20 0.00007 -0.00126 -0.00282
Ni21 0.00077 -0.00009 0.00088
Ni22 -0.00019 0.00008 0.00174
Ni23 -0.00011 0.00173 -0.00348
Ni24 0.00083 0.00014 -0.00255
In1 0.00013 0.00018 -0.00112
In2 -0.00014 -0.00014 -0.00012
In3 -0.00005 -0.00128 -0.00167
In4 -0.00022 0.00100 -0.00123
In5 0.00130 -0.00903 -0.00921
In6 0.00001 -0.00011 0.00175
In7 0.00007 0.00132 0.00256
In8 -0.00105 0.00928 -0.02403
In9 -0.00015 0.00102 -0.00313
In10 -0.00014 -0.00031 -0.00058
In11 0.00010 -0.00135 0.00062
In12 0.00005 -0.00457 0.00186
In13 -0.00011 0.00201 -0.00942
In14 -0.00040 0.00272 0.00111
In15 0.00026 -0.00031 0.00422
In16 -0.00016 0.00140 0.00339

Si13 moved by 0.01500 0.00000 -0.00028
Si1 -0.00006 -0.00383 -0.00282
Si2 0.00013 0.00171 0.00140
Si3 -0.00002 -0.00064 0.00146
Si4 0.00029 0.00065 -0.00273
Si5 -0.00001 -0.00085 -0.00227
Si6 -0.00008 -0.00059 -0.00054
Si7 -0.00002 -0.00138 -0.00212
Si8 -0.00005 0.00464 0.00452
Si9 0.00016 -0.00177 0.00007
Si10 -0.00003 -0.00013 -0.00186
Si11 0.00019 0.00004 0.00335
Si12 -0.00005 -0.00064 -0.00085
Si13 -0.19744 -0.00108 0.00193
Si14 -0.00039 -0.00387 -0.00693
Si15 -0.00025 0.00020 -0.00321
Si16 0.00495 0.00077 -0.00218
Si17 0.00354 0.00006 0.00163
Si18 0.00054 -0.00038 -0.00312
Si19 0.00158 0.00221 0.00418
Si20 0.01964 0.00088 0.00176
Si21 0.00092 -0.00040 0.00264
Si22 -0.00250 -0.00064 0.00037
Si23 0.00042 -0.00029 0.01021
Si24 0.00094 0.00029 -0.00066
Ni1 -0.00046 0.00178 0.00042
Ni2 0.00044 -0.00114 0.00122
Ni3 -0.00009 0.00036 -0.00051
Ni4 0.00017 0.00074 0.00052
Ni5 -0.00008 0.00139 -0.00113
Ni6 0.00013 -0.00092 0.00243
Ni7 -0.00004 0.00017 0.00039
Ni8 -0.00002 -0.00272 -0.00088
Ni9 0.00008 0.00034 0.00056
Ni10 -0.00041 -0.00088 0.00099
Ni11 0.00082 0.00078 0.00214
Ni12 0.00022 -0.00058 0.00240
Ni13 0.03264 0.00140 -0.00125
Ni14 -0.00018 0.00013 0.00141
Ni15 0.07847 -0.00158 -0.00066
Ni16 0.05190 0.00177 -0.00112
Ni17 -0.00040 0.00084 0.00020
Ni18 0.00195 -0.00154 0.00189
Ni19 -0.00066 0.00048 -0.00434
Ni20 0.00105 -0.00126 -0.00288
Ni21 0.00069 0.00011 0.00094
Ni22 -0.00009 0.00003 0.00157
Ni23 0.00051 0.00173 -0.00354
Ni24 0.00089 0.00049 -0.00263
In1 0.00013 0.00027 -0.00107
In2 -0.00016 -0.00002 -0.00046
In3 -0.00013 -0.00051 -0.00251
In4 -0.00019 0.00135 0.00105
In5 0.00077 0.00143 -0.00114
In6 0.00002 -0.00005 0.00169
In7 0.00004 0.00124 0.00252
In8 -0.00066 0.00006 0.00003
In9 0.00008 0.00103 -0.00322
In10 0.00017 -0.00026 -0.00059
In11 0.00011 -0.00234 0.00156
In12 0.00006 -0.00453 0.00193
In13 0.00025 0.00199 -0.00942
In14 -0.00043 0.00250 -0.00020
In15 0.00020 -0.00046 0.00406
In16 -0.00016 0.00140 0.00340

Si13 moved by -0.01500 0.00000 0.00028
Si1 -0.00006 -0.00384 -0.00284
Si2 0.00015 0.00169 0.00142
Si3 -0.00006 -0.00063 0.00147
Si4 0.00029 0.00065 -0.00273
Si5 -0.00002 -0.00086 -0.00227
Si6 -0.00007 -0.00059 -0.00054
Si7 -0.00001 -0.00137 -0.00212
Si8 -0.00005 0.00464 0.00455
Si9 0.00015 -0.00178 0.00005
Si10 0.00005 -0.00014 -0.00187
Si11 0.00010 0.00004 0.00334
Si12 -0.00003 -0.00062 -0.00086
Si13 0.19717 -0.00006 -0.00487
Si14 -0.00035 -0.00380 -0.00692
Si15 -0.00016 0.00015 -0.00324
Si16 -0.00437 0.00076 -0.00197
Si17 -0.00321 0.00012 0.00173
Si18 -0.00030 -0.00034 -0.00304
Si19 0.00155 0.00210 0.00411
Si20 -0.01961 0.00089 0.00237
Si21 -0.00117 -0.00040 0.00262
Si22 -0.00248 -0.00044 0.00036
Si23 0.00042 -0.00040 0.01023
Si24 -0.00075 0.00027 -0.00060
Ni1 -0.00046 0.00179 0.00044
Ni2 0.00043 -0.00115 0.00122
Ni3 -0.00007 0.00037 -0.00053
Ni4 0.00014 0.00073 0.00053
Ni5 -0.00012 0.00139 -0.00113
Ni6 0.00013 -0.00092 0.00243
Ni7 -0.00006 0.00017 0.00040
Ni8 -0.00003 -0.00273 -0.00088
Ni9 0.00007 0.00034 0.00055
Ni10 -0.00040 -0.00088 0.00099
Ni11 0.00080 0.00078 0.00216
Ni12 0.00028 -0.00058 0.00239
Ni13 -0.03351 0.00144 -0.00048
Ni14 -0.00031 0.00013 0.00139
Ni15 -0.07867 -0.00213 0.00256
Ni16 -0.05083 0.00127 0.00056
Ni17 -0.00043 0.00087 0.00018
Ni18 -0.00157 -0.00158 0.00192
Ni19 -0.00063 0.00046 -0.00434
Ni20 -0.00088 -0.00131 -0.00281
Ni21 0.00063 0.00006 0.00102
Ni22 -0.00027 0.00004 0.00161
Ni23 -0.00076 0.00177 -0.00347
Ni24 0.00096 0.00049 -0.00273
In1 0.00013 0.00027 -0.00107
In2 -0.00015 -0.00002 -0.00047
In3 -0.00009 -0.00048 -0.00254
In4 -0.00018 0.00134 0.00105
In5 0.00076 0.00142 -0.00111
In6 0.00000 -0.00004 0.00169
In7 0.00011 0.00124 0.00253
In8 -0.00067 0.00007 0.00006
In9 -0.00029 0.00106 -0.00315
In10 -0.00050 -0.00032 -0.00061
In11 0.00011 -0.00236 0.00151
In12 0.00005 -0.00455 0.00190
In13 -0.00050 0.00202 -0.00941
In14 -0.00045 0.00255 -0.00022
In15 0.00020 -0.00045 0.00410
In16 -0.00018 0.00138 0.00340

Si13 moved by -0.00002 0.01500 -0.00033
Si1 -0.00007 -0.00381 -0.00285
Si2 0.00014 0.00165 0.00146
Si3 -0.00004 -0.00061 0.00145
Si4 0.00030 0.00064 -0.00273
Si5 -0.00001 -0.00082 -0.00228
Si6 -0.00009 -0.00055 -0.00049
Si7 -0.00001 -0.00131 -0.00210
Si8 -0.00006 0.00459 0.00456
Si9 0.00015 -0.00176 0.00003
Si10 0.00000 -0.00019 -0.00188
Si11 0.00016 0.00000 0.00346
Si12 -0.00005 -0.00064 -0.00090
Si13 0.00015 -0.08433 0.02976
Si14 -0.00039 -0.00390 -0.00704
Si15 -0.00017 0.00020 -0.00304
Si16 0.00023 0.01106 -0.00278
Si17 0.00001 0.00353 -0.00503
Si18 0.00009 -0.00080 -0.00247
Si19 0.00156 0.00224 0.00416
Si20 -0.00009 0.01928 -0.00618
Si21 -0.00015 -0.00206 0.00206
Si22 -0.00240 -0.00042 0.00037
Si23 0.00042 -0.00041 0.01030
Si24 0.00012 0.00004 -0.00137
Ni1 -0.00046 0.00175 0.00040
Ni2 0.00043 -0.00115 0.00111
Ni3 -0.00006 0.00036 -0.00053
Ni4 0.00014 0.00074 0.00057
Ni5 -0.00010 0.00143 -0.00113
Ni6 0.00014 -0.00090 0.00244
Ni7 -0.00005 0.00022 0.00047
Ni8 -0.00001 -0.00272 -0.00086
Ni9 0.00007 0.00029 0.00054
Ni10 -0.00041 -0.00086 0.00099
Ni11 0.00082 0.00080 0.00221
Ni12 0.00024 -0.00052 0.00240
Ni13 -0.00044 0.00356 0.00188
Ni14 -0.00023 0.00018 0.00198
Ni15 -0.00022 0.02794 -0.01599
Ni16 0.00082 0.02549 0.00739
Ni17 -0.00047 0.00102 -0.00112
Ni18 0.00014 -0.00405 -0.00522
Ni19 -0.00075 0.00045 -0.00445
Ni20 0.00006 -0.00138 -0.00300
Ni21 0.00060 0.00010 0.00116
Ni22 -0.00012 -0.00010 0.00147
Ni23 -0.00014 0.00211 -0.00408
Ni24 0.00100 0.00042 -0.00256
In1 0.00014 0.00026 -0.00105
In2 -0.00017 -0.00002 -0.00047
In3 -0.00007 -0.00053 -0.00252
In4 -0.00018 0.00133 0.00103
In5 0.00078 0.00141 -0.00116
In6 0.00002 -0.00002 0.00155
In7 0.00007 0.00127 0.00237
In8 -0.00067 0.00006 0.00003
In9 -0.00013 0.00240 -0.00375
In10 -0.00012 -0.00162 -0.00084
In11 0.00010 -0.00231 0.00152
In12 0.00007 -0.00443 0.00182
In13 -0.00012 0.00179 -0.00853
In14 -0.00046 0.00250 -0.00021
In15 0.00018 -0.00044 0.00410
In16 -0.00017 0.00156 0.00356

Si13 moved by 0.00002 -0.01500 0.00033
Si1 -0.00005 -0.00386 -0.00281
Si2 0.00014 0.00174 0.00136
Si3 -0.00004 -0.00065 0.00148
Si4 0.00028 0.00065 -0.00272
Si5 -0.00002 -0.00089 -0.00226
Si6 -0.00007 -0.00063 -0.00058
Si7 -0.00002 -0.00145 -0.00214
Si8 -0.00004 0.00469 0.00452
Si9 0.00016 -0.00179 0.00009
Si10 0.00002 -0.00007 -0.00184
Si11 0.00013 0.00008 0.00323
Si12 -0.00003 -0.00061 -0.00081
Si13 -0.00044 0.08260 -0.03339
Si14 -0.00035 -0.00376 -0.00681
Si15 -0.00024 0.00015 -0.00340
Si16 0.00035 -0.00948 -0.00146
Si17 0.00032 -0.00336 0.00826
Si18 0.00016 0.00009 -0.00367
Si19 0.00158 0.00207 0.00413
Si20 0.00013 -0.01773 0.01102
Si21 -0.00010 0.00134 0.00316
Si22 -0.00258 -0.00066 0.00035
Si23 0.00043 -0.00028 0.01013
Si24 0.00008 0.00042 0.00014
Ni1 -0.00045 0.00182 0.00046
Ni2 0.00043 -0.00114 0.00133
Ni3 -0.00009 0.00036 -0.00052
Ni4 0.00017 0.00072 0.00048
Ni5 -0.00010 0.00135 -0.00112
Ni6 0.00013 -0.00095 0.00242
Ni7 -0.00005 0.00012 0.00031
Ni8 -0.00004 -0.00273 -0.00089
Ni9 0.00008 0.00039 0.00057
Ni10 -0.00040 -0.00090 0.00100
Ni11 0.00080 0.00076 0.00209
Ni12 0.00026 -0.00064 0.00238
Ni13 -0.00036 -0.00079 -0.00089
Ni14 -0.00026 0.00007 0.00082
Ni15 -0.00002 -0.02854 0.01607
Ni16 0.00025 -0.02463 -0.00882
Ni17 -0.00036 0.00070 0.00150
Ni18 0.00024 0.00087 0.00907
Ni19 -0.00053 0.00049 -0.00424
Ni20 0.00012 -0.00117 -0.00268
Ni21 0.00072 0.00005 0.00080
Ni22 -0.00023 0.00016 0.00171
Ni23 -0.00011 0.00135 -0.00283
Ni24 0.00085 0.00055 -0.00280
In1 0.00012 0.00028 -0.00108
In2 -0.00015 -0.00002 -0.00046
In3 -0.00015 -0.00046 -0.00254
In4 -0.00018 0.00137 0.00108
In5 0.00075 0.00144 -0.00108
In6 0.00001 -0.00009 0.00183
In7 0.00008 0.00123 0.00268
In8 -0.00066 0.00008 0.00006
In9 -0.00009 -0.00030 -0.00262
In10 -0.00020 0.00106 -0.00034
In11 0.00011 -0.00240 0.00155
In12 0.00004 -0.00463 0.00200
In13 -0.00014 0.00223 -0.01031
In14 -0.00041 0.00255 -0.00021
In15 0.00022 -0.00047 0.00406
In16 -0.00016 0.00122 0.00324

Si13 moved by -0.00048 -0.00090 0.01497
Si1 -0.00005 -0.00385 -0.00282
Si2 0.00013 0.00169 0.00141
Si3 -0.00004 -0.00065 0.00151
Si4 0.00029 0.00067 -0.00270
Si5 -0.00001 -0.00085 -0.00225
Si6 -0.00007 -0.00053 -0.00055
Si7 -0.00002 -0.00138 -0.00202
Si8 -0.00005 0.00465 0.00445
Si9 0.00017 -0.00180 0.00002
Si10 0.00002 -0.00010 -0.00178
Si11 0.00014 -0.00004 0.00339
Si12 -0.00005 -0.00065 -0.00084
Si13 0.00800 0.03383 -0.09229
Si14 -0.00036 -0.00394 -0.00634
Si15 -0.00018 0.00017 -0.00278
Si16 0.00002 -0.00279 -0.00897
Si17 0.00040 -0.00877 0.02426
Si18 0.00011 -0.00001 -0.00354
Si19 0.00153 0.00208 0.00417
Si20 -0.00081 -0.00915 0.00937
Si21 -0.00001 -0.00010 0.01360
Si22 -0.00254 -0.00052 0.00039
Si23 0.00038 -0.00033 0.01028
Si24 0.00009 0.00092 0.00123
Ni1 -0.00046 0.00182 0.00047
Ni2 0.00044 -0.00114 0.00125
Ni3 -0.00009 0.00035 -0.00048
Ni4 0.00016 0.00075 0.00053
Ni5 -0.00011 0.00135 -0.00117
Ni6 0.00013 -0.00096 0.00234
Ni7 -0.00005 0.00028 0.00050
Ni8 -0.00003 -0.00274 -0.00089
Ni9 0.00007 0.00040 0.00050
Ni10 -0.00040 -0.00099 0.00088
Ni11 0.00081 0.00078 0.00218
Ni12 0.00026 -0.00060 0.00234
Ni13 -0.00134 -0.00264 0.02293
Ni14 -0.00024 0.00006 0.00021
Ni15 -0.00408 -0.01571 0.01398
Ni16 -0.00182 0.00627 0.01199
Ni17 -0.00045 0.00077 -0.00039
Ni18 0.00016 -0.00192 0.00058
Ni19 -0.00062 0.00038 -0.00439
Ni20 0.00007 0.00005 0.00017
Ni21 0.00073 0.00017 0.00053
Ni22 -0.00019 0.00014 0.00144
Ni23 -0.00015 0.00194 -0.00285
Ni24 0.00083 0.00061 -0.00270
In1 0.00012 0.00031 -0.00108
In2 -0.00016 -0.00007 -0.00044
In3 -0.00016 -0.00048 -0.00263
In4 -0.00022 0.00137 0.00107
In5 0.00074 0.00147 -0.00110
In6 0.00001 0.00003 0.00173
In7 0.00007 0.00110 0.00255
In8 -0.00065 0.00007 0.00000
In9 -0.00008 -0.00033 -0.00153
In10 -0.00014 0.00022 0.00233
In11 0.00012 -0.00241 0.00164
In12 0.00003 -0.00441 0.00183
In13 -0.00011 0.00188 -0.00869
In14 -0.00042 0.00261 -0.00015
In15 0.00024 -0.00049 0.00411
In16 -0.00017 0.00114 0.00320

Si13 moved by 0.00048 0.00090 -0.01497
Si1 -0.00006 -0.00381 -0.00285
Si2 0.00014 0.00171 0.00141
Si3 -0.00004 -0.00062 0.00142
Si4 0.00030 0.00063 -0.00276
Si5 -0.00002 -0.00087 -0.00229
Si6 -0.00009 -0.00066 -0.00052
Si7 -0.00001 -0.00137 -0.00223
Si8 -0.00005 0.00463 0.00462
Si9 0.00014 -0.00175 0.00010
Si10 0.00000 -0.00017 -0.00195
Si11 0.00015 0.00013 0.00330
Si12 -0.00003 -0.00060 -0.00087
Si13 -0.00804 -0.03512 0.09352
Si14 -0.00039 -0.00372 -0.00750
Si15 -0.00023 0.00018 -0.00366
Si16 0.00058 0.00445 0.00520
Si17 -0.00008 0.00940 -0.02184
Si18 0.00014 -0.00074 -0.00257
Si19 0.00161 0.00223 0.00412
Si20 0.00083 0.01026 -0.00534
Si21 -0.00024 -0.00059 -0.00827
Si22 -0.00245 -0.00056 0.00033
Si23 0.00046 -0.00035 0.01016
Si24 0.00010 -0.00032 -0.00248
Ni1 -0.00046 0.00175 0.00039
Ni2 0.00043 -0.00115 0.00119
Ni3 -0.00007 0.00037 -0.00057
Ni4 0.00015 0.00071 0.00051
Ni5 -0.00009 0.00144 -0.00109
Ni6 0.00013 -0.00088 0.00252
Ni7 -0.00006 0.00006 0.00029
Ni8 -0.00003 -0.00272 -0.00087
Ni9 0.00008 0.00028 0.00061
Ni10 -0.00041 -0.00077 0.00112
Ni11 0.00081 0.00078 0.00213
Ni12 0.00024 -0.00055 0.00246
Ni13 0.00077 0.00549 -0.02338
Ni14 -0.00025 0.00019 0.00256
Ni15 0.00354 0.01517 -0.01479
Ni16 0.00272 -0.00600 -0.01418
Ni17 -0.00037 0.00095 0.00072
Ni18 0.00021 -0.00153 0.00261
Ni19 -0.00066 0.00057 -0.00429
Ni20 0.00010 -0.00254 -0.00568
Ni21 0.00059 -0.00002 0.00142
Ni22 -0.00016 -0.00006 0.00172
Ni23 -0.00010 0.00150 -0.00405
Ni24 0.00102 0.00036 -0.00266
In1 0.00014 0.00023 -0.00105
In2 -0.00016 0.00003 -0.00049
In3 -0.00007 -0.00051 -0.00243
In4 -0.00015 0.00133 0.00104
In5 0.00078 0.00138 -0.00115
In6 0.00001 -0.00014 0.00164
In7 0.00007 0.00140 0.00249
In8 -0.00068 0.00007 0.00009
In9 -0.00015 0.00244 -0.00488
In10 -0.00019 -0.00078 -0.00358
In11 0.00009 -0.00229 0.00144
In12 0.00008 -0.00466 0.00198
In13 -0.00015 0.00210 -0.01021
In14 -0.00045 0.00245 -0.00027
In15 0.00016 -0.00042 0.00406
In16 -0.00016 0.00165 0.00359

Si14 moved by 0.01500 0.00000 -0.00028
Si1 -0.00007 -0.00381 -0.00282
Si2 0.00015 0.00169 0.00145
Si3 -0.00003 -0.00061 0.00147
Si4 0.00029 0.00065 -0.00266
Si5 -0.00001 -0.00085 -0.00233
Si6 -0.00009 -0.00060 -0.00048
Si7 0.00000 -0.00137 -0.00215
Si8 -0.00007 0.00465 0.00456
Si9 0.00017 -0.00175 0.00003
Si10 0.00000 -0.00012 -0.00185
Si11 0.00012 0.00005 0.00334
Si12 -0.00005 -0.00075 -0.00064
Si13 -0.00015 -0.00080 -0.00077
Si14 -0.18554 -0.00326 0.00343
Si15 0.00432 0.00015 -0.00346
Si16 0.00028 0.00076 -0.00200
Si17 0.00058 0.00010 0.00165
Si18 0.00393 -0.00015 -0.00271
Si19 0.01698 0.00234 0.00359
Si20 -0.00006 0.00087 0.00188
Si21 -0.00009 -0.00042 0.00251
Si22 -0.00108 -0.00085 -0.00138
Si23 0.00034 -0.00029 0.01036
Si24 0.00007 0.00030 -0.00057
Ni1 -0.00046 0.00177 0.00035
Ni2 0.00042 -0.00113 0.00121
Ni3 -0.00006 0.00028 -0.00047
Ni4 0.00017 0.00079 0.00052
Ni5 -0.00011 0.00139 -0.00119
Ni6 0.00014 -0.00088 0.00240
Ni7 -0.00007 0.00018 0.00042
Ni8 -0.00003 -0.00268 -0.00093
Ni9 0.00007 0.00034 0.00059
Ni10 -0.00040 -0.00092 0.00097
Ni11 0.00082 0.00087 0.00204
Ni12 0.00026 -0.00057 0.00239
Ni13 -0.00030 0.00135 0.00025
Ni14 0.03865 0.00027 -0.00100
Ni15 -0.00005 -0.00014 -0.00027
Ni16 0.00061 0.00013 -0.00109
Ni17 0.00151 0.00100 0.00067
Ni18 0.00023 -0.00154 0.00207
Ni19 0.00014 0.00080 -0.00266
Ni20 0.00013 -0.00125 -0.00276
Ni21 0.07452 0.00247 -0.00423
Ni22 0.04198 -0.00360 -0.00257
Ni23 -0.00012 0.00174 -0.00345
Ni24 0.00170 0.00033 -0.00047
In1 0.00014 0.00025 -0.00105
In2 -0.00015 -0.00001 -0.00050
In3 -0.00015 -0.00038 -0.00294
In4 -0.00018 0.00114 0.00125
In5 0.00073 0.00145 -0.00131
In6 0.00001 -0.00006 0.00167
In7 0.00010 0.00124 0.00252
In8 -0.00064 0.00014 -0.00010
In9 0.00072 0.00108 -0.00314
In10 0.00005 -0.00023 -0.00065
In11 0.00009 -0.00240 0.00162
In12 0.00007 -0.00454 0.00189
In13 -0.00014 0.00201 -0.00940
In14 -0.00045 0.00248 -0.00027
In15 0.00023 -0.00048 0.00376
In16 -0.00016 0.00138 0.00342

Si14 moved by -0.01500 0.00000 0.00028
Si1 -0.00005 -0.00386 -0.00284
Si2 0.00013 0.00171 0.00138
Si3 -0.00005 -0.00066 0.00146
Si4 0.00030 0.00064 -0.00279
Si5 -0.00002 -0.00086 -0.00220
Si6 -0.00007 -0.00058 -0.00060
Si7 -0.00003 -0.00139 -0.00210
Si8 -0.00003 0.00464 0.00451
Si9 0.00014 -0.00180 0.00009
Si10 0.00001 -0.00015 -0.00187
Si11 0.00017 0.00004 0.00335
Si12 -0.00003 -0.00050 -0.00108
Si13 -0.00010 -0.00076 -0.00078
Si14 0.18462 -0.00487 -0.01618
Si15 -0.00472 0.00024 -0.00293
Si16 0.00031 0.00080 -0.00202
Si17 -0.00024 -0.00001 0.00174
Si18 -0.00368 -0.00064 -0.00340
Si19 -0.01385 0.00202 0.00457
Si20 0.00008 0.00080 0.00198
Si21 -0.00017 -0.00037 0.00265
Si22 -0.00394 -0.00025 0.00209
Si23 0.00053 -0.00039 0.01010
Si24 0.00013 0.00024 -0.00066
Ni1 -0.00046 0.00180 0.00051
Ni2 0.00044 -0.00117 0.00123
Ni3 -0.00009 0.00044 -0.00058
Ni4 0.00013 0.00067 0.00053
Ni5 -0.00008 0.00140 -0.00107
Ni6 0.00013 -0.00096 0.00246
Ni7 -0.00004 0.00016 0.00037
Ni8 -0.00002 -0.00278 -0.00082
Ni9 0.00007 0.00034 0.00053
Ni10 -0.00041 -0.00085 0.00101
Ni11 0.00080 0.00069 0.00227
Ni12 0.00024 -0.00059 0.00240
Ni13 -0.00051 0.00131 0.00063
Ni14 -0.03897 -0.00031 0.00674
Ni15 -0.00019 -0.00003 -0.00034
Ni16 0.00042 0.00006 -0.00104
Ni17 -0.00233 0.00073 -0.00021
Ni18 0.00015 -0.00154 0.00188
Ni19 -0.00142 0.00015 -0.00606
Ni20 0.00003 -0.00128 -0.00291
Ni21 -0.07325 0.00085 0.00348
Ni22 -0.04229 0.00126 0.00433
Ni23 -0.00013 0.00174 -0.00351
Ni24 0.00017 0.00062 -0.00489
In1 0.00013 0.00028 -0.00108
In2 -0.00017 -0.00003 -0.00043
In3 -0.00006 -0.00062 -0.00210
In4 -0.00019 0.00155 0.00084
In5 0.00080 0.00140 -0.00094
In6 0.00002 -0.00004 0.00170
In7 0.00005 0.00124 0.00254
In8 -0.00069 -0.00001 0.00020
In9 -0.00095 0.00103 -0.00319
In10 -0.00038 -0.00033 -0.00053
In11 0.00012 -0.00228 0.00144
In12 0.00005 -0.00453 0.00194
In13 -0.00011 0.00201 -0.00943
In14 -0.00043 0.00257 -0.00015
In15 0.00017 -0.00043 0.00442
In16 -0.00017 0.00140 0.00338

Si14 moved by -0.00002 0.01500 -0.00033
Si1 -0.00006 -0.00381 -0.00288
Si2 0.00013 0.00169 0.00136
Si3 -0.00005 -0.00064 0.00145
Si4 0.00029 0.00067 -0.00269
Si5 -0.00001 -0.00089 -0.00217
Si6 -0.00007 -0.00062 -0.00053
Si7 -0.00003 -0.00137 -0.00213
Si8 -0.00006 0.00467 0.00460
Si9 0.00018 -0.00175 0.00016
Si10 0.00002 -0.00016 -0.00186
Si11 0.00014 0.00003 0.00333
Si12 -0.00014 -0.00059 -0.00064
Si13 -0.00016 -0.00086 -0.00090
Si14 0.00103 -0.08273 0.02522
Si15 -0.00024 0.01210 -0.00364
Si16 0.00034 0.00090 -0.00192
Si17 0.00009 -0.00040 0.00239
Si18 -0.00049 0.00430 -0.01137
Si19 0.00143 0.02169 -0.00294
Si20 -0.00002 0.00088 0.00194
Si21 -0.00011 -0.00042 0.00259
Si22 -0.00284 -0.00310 0.00092
Si23 0.00035 -0.00112 0.01066
Si24 0.00010 0.00034 -0.00056
Ni1 -0.00045 0.00182 0.00051
Ni2 0.00045 -0.00115 0.00122
Ni3 -0.00007 0.00034 -0.00043
Ni4 0.00012 0.00065 0.00032
Ni5 -0.00010 0.00138 -0.00113
Ni6 0.00013 -0.00094 0.00230
Ni7 -0.00006 0.00018 0.00039
Ni8 -0.00001 -0.00265 -0.00103
Ni9 0.00008 0.00033 0.00055
Ni10 -0.00041 -0.00085 0.00100
Ni11 0.00085 0.00076 0.00184
Ni12 0.00025 -0.00058 0.00239
Ni13 -0.00032 0.00121 0.00094
Ni14 0.00052 0.00132 0.00122
Ni15 -0.00012 -0.00007 -0.00014
Ni16 0.00050 -0.00001 -0.00112
Ni17 -0.00012 -0.00059 -0.00510
Ni18 0.00022 -0.00141 0.00082
Ni19 -0.00069 0.00039 -0.00301
Ni20 0.00007 -0.00130 -0.00288
Ni21 0.00092 0.02555 -0.01580
Ni22 -0.00169 0.02213 0.00665
Ni23 -0.00014 0.00170 -0.00348
Ni24 0.00060 -0.00014 -0.00366
In1 0.00013 0.00028 -0.00108
In2 -0.00016 -0.00002 -0.00047
In3 -0.00011 -0.00040 -0.00274
In4 -0.00020 0.00135 0.00118
In5 0.00085 0.00148 -0.00106
In6 0.00002 -0.00004 0.00172
In7 0.00007 0.00126 0.00255
In8 -0.00069 0.00012 0.00003
In9 -0.00002 -0.00042 -0.00343
In10 -0.00008 0.00116 -0.00116
In11 0.00022 -0.00241 0.00163
In12 0.00007 -0.00452 0.00191
In13 -0.00013 0.00195 -0.00941
In14 -0.00056 0.00245 -0.00024
In15 0.00037 -0.00056 0.00446
In16 -0.00016 0.00143 0.00335

Si14 moved by 0.00002 -0.01500 0.00033
Si1 -0.00006 -0.00385 -0.00278
Si2 0.00014 0.00170 0.00146
Si3 -0.00003 -0.00062 0.00148
Si4 0.00030 0.00062 -0.00277
Si5 -0.00003 -0.00082 -0.00237
Si6 -0.00009 -0.00056 -0.00054
Si7 -0.00001 -0.00139 -0.00212
Si8 -0.00004 0.00462 0.00448
Si9 0.00014 -0.00180 -0.00005
Si10 0.00000 -0.00010 -0.00186
Si11 0.00015 0.00006 0.00336
Si12 0.00005 -0.00066 -0.00106
Si13 -0.00008 -0.00072 -0.00065
Si14 -0.00186 0.07495 -0.03724
Si15 -0.00018 -0.01174 -0.00265
Si16 0.00025 0.00066 -0.00209
Si17 0.00024 0.00051 0.00097
Si18 0.00074 -0.00495 0.00541
Si19 0.00169 -0.01706 0.01019
Si20 0.00004 0.00080 0.00192
Si21 -0.00014 -0.00037 0.00259
Si22 -0.00222 0.00200 -0.00014
Si23 0.00052 0.00046 0.00983
Si24 0.00009 0.00020 -0.00066
Ni1 -0.00047 0.00175 0.00035
Ni2 0.00041 -0.00115 0.00122
Ni3 -0.00009 0.00038 -0.00062
Ni4 0.00019 0.00081 0.00072
Ni5 -0.00010 0.00140 -0.00113
Ni6 0.00013 -0.00090 0.00256
Ni7 -0.00004 0.00016 0.00039
Ni8 -0.00004 -0.00280 -0.00072
Ni9 0.00007 0.00035 0.00056
Ni10 -0.00040 -0.00091 0.00098
Ni11 0.00077 0.00081 0.00246
Ni12 0.00026 -0.00057 0.00240
Ni13 -0.00049 0.00145 -0.00006
Ni14 -0.00093 -0.00111 0.00143
Ni15 -0.00012 -0.00008 -0.00047
Ni16 0.00054 0.00020 -0.00101
Ni17 -0.00071 0.00246 0.00564
Ni18 0.00016 -0.00168 0.00311
Ni19 -0.00059 0.00056 -0.00569
Ni20 0.00009 -0.00123 -0.00279
Ni21 0.00040 -0.02510 0.01713
Ni22 0.00139 -0.02271 -0.00408
Ni23 -0.00011 0.00178 -0.00347
Ni24 0.00126 0.00110 -0.00168
In1 0.00013 0.00025 -0.00105
In2 -0.00016 -0.00002 -0.00046
In3 -0.00011 -0.00061 -0.00231
In4 -0.00017 0.00134 0.00093
In5 0.00068 0.00138 -0.00119
In6 0.00001 -0.00006 0.00166
In7 0.00008 0.00122 0.00250
In8 -0.00064 0.00002 0.00006
In9 -0.00020 0.00249 -0.00299
In10 -0.00024 -0.00174 -0.00002
In11 -0.00001 -0.00230 0.00144
In12 0.00004 -0.00455 0.00191
In13 -0.00012 0.00207 -0.00942
In14 -0.00031 0.00261 -0.00019
In15 0.00004 -0.00033 0.00374
In16 -0.00017 0.00136 0.00345

Si14 moved by -0.00048 -0.00090 0.01497
Si1 -0.00006 -0.00384 -0.00281
Si2 0.00014 0.00166 0.00138
Si3 -0.00005 -0.00066 0.00144
Si4 0.00028 0.00067 -0.00280
Si5 -0.00001 -0.00084 -0.00217
Si6 -0.00008 -0.00057 -0.00063
Si7 -0.00001 -0.00136 -0.00210
Si8 -0.00005 0.00458 0.00446
Si9 0.00017 -0.00179 0.00019
Si10 0.00000 -0.00013 -0.00192
Si11 0.00015 0.00006 0.00337
Si12 -0.00002 -0.00051 -0.00119
Si13 -0.00011 -0.00088 -0.00019
Si14 0.01326 0.02965 -0.11075
Si15 -0.00050 -0.00415 -0.01336
Si16 0.00029 0.00060 -0.00136
Si17 0.00015 0.00076 0.00093
Si18 0.00016 -0.01046 0.02226
Si19 0.00231 -0.00432 0.01037
Si20 -0.00001 0.00077 0.00194
Si21 -0.00010 -0.00034 0.00278
Si22 -0.00518 0.00101 0.01448
Si23 0.00048 -0.00032 0.01202
Si24 0.00009 0.00031 -0.00063
Ni1 -0.00045 0.00174 0.00043
Ni2 0.00043 -0.00119 0.00110
Ni3 -0.00007 0.00049 -0.00061
Ni4 0.00016 0.00064 0.00063
Ni5 -0.00010 0.00144 -0.00098
Ni6 0.00015 -0.00096 0.00248
Ni7 -0.00006 0.00013 0.00039
Ni8 -0.00004 -0.00277 -0.00072
Ni9 0.00008 0.00033 0.00050
Ni10 -0.00041 -0.00084 0.00104
Ni11 0.00083 0.00078 0.00203
Ni12 0.00025 -0.00059 0.00242
Ni13 -0.00036 0.00127 -0.00072
Ni14 -0.00399 -0.00512 0.02783
Ni15 -0.00015 0.00014 -0.00076
Ni16 0.00051 0.00014 -0.00105
Ni17 -0.00023 0.00346 0.00453
Ni18 0.00014 -0.00141 0.00137
Ni19 0.00050 0.00195 -0.00329
Ni20 0.00014 -0.00136 -0.00294
Ni21 -0.00500 -0.01813 0.01622
Ni22 -0.00491 0.00689 0.01243
Ni23 -0.00014 0.00177 -0.00346
Ni24 0.00205 -0.00064 -0.00058
In1 0.00013 0.00029 -0.00106
In2 -0.00016 -0.00005 -0.00039
In3 0.00000 -0.00077 -0.00231
In4 -0.00021 0.00155 0.00120
In5 0.00075 0.00141 -0.00125
In6 0.00002 -0.00003 0.00172
In7 0.00008 0.00121 0.00253
In8 -0.00065 -0.00003 0.00026
In9 0.00011 0.00128 0.00088
In10 -0.00007 -0.00175 0.00125
In11 0.00006 -0.00254 0.00158
In12 0.00006 -0.00456 0.00194
In13 -0.00015 0.00205 -0.00942
In14 -0.00041 0.00286 0.00024
In15 -0.00004 -0.00037 0.00547
In16 -0.00017 0.00140 0.00334

Si14 moved by 0.00048 0.00090 -0.01497
Si1 -0.00006 -0.00382 -0.00286
Si2 0.00013 0.00174 0.00144
Si3 -0.00003 -0.00061 0.00149
Si4 0.00031 0.00063 -0.00266
Si5 -0.00003 -0.00087 -0.00237
Si6 -0.00008 -0.00062 -0.00044
Si7 -0.00003 -0.00140 -0.00214
Si8 -0.00005 0.00470 0.00462
Si9 0.00014 -0.00176 -0.00007
Si10 0.00001 -0.00014 -0.00181
Si11 0.00014 0.00003 0.00332
Si12 -0.00006 -0.00074 -0.00051
Si13 -0.00013 -0.00069 -0.00135
Si14 -0.01427 -0.03759 0.09370
Si15 0.00010 0.00445 0.00664
Si16 0.00029 0.00095 -0.00265
Si17 0.00019 -0.00063 0.00243
Si18 0.00011 0.00901 -0.02726
Si19 0.00079 0.00907 -0.00242
Si20 0.00003 0.00090 0.00192
Si21 -0.00015 -0.00045 0.00240
Si22 0.00031 -0.00218 -0.01420
Si23 0.00040 -0.00032 0.00847
Si24 0.00010 0.00024 -0.00060
Ni1 -0.00047 0.00183 0.00043
Ni2 0.00043 -0.00111 0.00134
Ni3 -0.00008 0.00023 -0.00043
Ni4 0.00015 0.00083 0.00042
Ni5 -0.00010 0.00135 -0.00128
Ni6 0.00012 -0.00088 0.00237
Ni7 -0.00005 0.00021 0.00039
Ni8 -0.00002 -0.00268 -0.00105
Ni9 0.00007 0.00034 0.00062
Ni10 -0.00039 -0.00092 0.00094
Ni11 0.00079 0.00078 0.00228
Ni12 0.00026 -0.00057 0.00238
Ni13 -0.00045 0.00139 0.00159
Ni14 0.00318 0.00517 -0.02377
Ni15 -0.00010 -0.00029 0.00015
Ni16 0.00053 0.00005 -0.00107
Ni17 -0.00059 -0.00114 -0.00309
Ni18 0.00023 -0.00167 0.00258
Ni19 -0.00177 -0.00102 -0.00537
Ni20 0.00003 -0.00117 -0.00273
Ni21 0.00659 0.01885 -0.01407
Ni22 0.00471 -0.00707 -0.00904
Ni23 -0.00012 0.00170 -0.00350
Ni24 -0.00020 0.00157 -0.00475
In1 0.00013 0.00024 -0.00107
In2 -0.00016 0.00002 -0.00054
In3 -0.00022 -0.00021 -0.00275
In4 -0.00016 0.00114 0.00092
In5 0.00078 0.00145 -0.00101
In6 0.00001 -0.00007 0.00165
In7 0.00007 0.00127 0.00252
In8 -0.00068 0.00017 -0.00016
In9 -0.00035 0.00083 -0.00704
In10 -0.00025 0.00116 -0.00235
In11 0.00016 -0.00215 0.00147
In12 0.00005 -0.00451 0.00189
In13 -0.00011 0.00197 -0.00942
In14 -0.00047 0.00217 -0.00068
In15 0.00044 -0.00054 0.00269
In16 -0.00016 0.00138 0.00346

Si15 moved by 0.01500 0.00000 -0.00028
Si1 -0.00008 -0.00388 -0.00285
Si2 0.00013 0.00171 0.00139
Si3 -0.00004 -0.00066 0.00147
Si4 0.00032 0.00067 -0.00273
Si5 -0.00003 -0.00085 -0.00223
Si6 -0.00008 -0.00058 -0.00058
Si7 -0.00002 -0.00139 -0.00210
Si8 -0.00004 0.00467 0.00448
Si9 0.00013 -0.00179 0.00010
Si10 0.00001 -0.00014 -0.00187
Si11 0.00016 0.00003 0.00336
Si12 0.00000 -0.00057 -0.00100
Si13 -0.00017 -0.00075 -0.00075
Si14 0.00417 -0.00388 -0.00684
Si15 -0.10684 0.00003 -0.00581
Si16 0.00024 0.00076 -0.00203
Si17 -0.00019 0.00003 0.00177
Si18 0.03508 0.00111 -0.00264
Si19 0.00518 0.00195 0.00445
Si20 0.00007 0.00079 0.00198
Si21 -0.00015 -0.00037 0.00259
Si22 -0.00232 -0.00047 0.00003
Si23 0.00041 -0.00042 0.01014
Si24 0.00013 0.00028 -0.00065
Ni1 -0.00047 0.00181 0.00044
Ni2 0.00045 -0.00117 0.00122
Ni3 -0.00008 0.00040 -0.00053
Ni4 0.00013 0.00069 0.00053
Ni5 -0.00009 0.00139 -0.00109
Ni6 0.00014 -0.00094 0.00244
Ni7 -0.00005 0.00018 0.00039
Ni8 0.00000 -0.00274 -0.00076
Ni9 0.00008 0.00034 0.00054
Ni10 -0.00041 -0.00087 0.00100
Ni11 0.00078 0.00074 0.00212
Ni12 0.00026 -0.00059 0.00240
Ni13 -0.00041 0.00131 0.00036
Ni14 -0.00595 -0.00005 0.00154
Ni15 -0.00024 -0.00009 -0.00033
Ni16 0.00050 0.00010 -0.00106
Ni17 0.05780 -0.00038 0.00102
Ni18 0.00083 -0.00152 0.00194
Ni19 -0.00095 0.00035 -0.00428
Ni20 0.00007 -0.00127 -0.00288
Ni21 0.00261 -0.00048 0.00155
Ni22 0.00663 0.00097 0.00190
Ni23 -0.00011 0.00174 -0.00349
Ni24 0.00056 0.00056 -0.00269
In1 0.00013 0.00029 -0.00106
In2 -0.00017 -0.00004 -0.00044
In3 -0.00010 -0.00051 -0.00235
In4 -0.00021 0.00149 0.00094
In5 0.00080 0.00140 -0.00105
In6 0.00001 -0.00004 0.00170
In7 0.00007 0.00123 0.00252
In8 -0.00067 0.00003 0.00016
In9 0.00193 0.00102 -0.00322
In10 0.00053 -0.00028 -0.00053
In11 0.00012 -0.00243 0.00148
In12 0.00005 -0.00453 0.00193
In13 -0.00014 0.00199 -0.00943
In14 -0.00048 0.00258 -0.00009
In15 0.00017 -0.00039 0.00409
In16 -0.00017 0.00140 0.00340

Si15 moved by -0.01500 0.00000 0.00028
Si1 -0.00004 -0.00378 -0.00282
Si2 0.00014 0.00169 0.00143
Si3 -0.00004 -0.00061 0.00146
Si4 0.00027 0.00063 -0.00272
Si5 0.00000 -0.00086 -0.00231
Si6 -0.00008 -0.00060 -0.00049
Si7 -0.00001 -0.00137 -0.00214
Si8 -0.00006 0.00461 0.00459
Si9 0.00018 -0.00176 0.00001
Si10 0.00001 -0.00013 -0.00186
Si11 0.00014 0.00005 0.00333
Si12 -0.00008 -0.00068 -0.00071
Si13 -0.00008 -0.00082 -0.00079
Si14 -0.00489 -0.00385 -0.00690
Si15 0.10624 0.00108 -0.00524
Si16 0.00035 0.00079 -0.00197
Si17 0.00052 0.00008 0.00160
Si18 -0.03478 -0.00015 -0.00233
Si19 -0.00203 0.00238 0.00383
Si20 -0.00005 0.00088 0.00188
Si21 -0.00010 -0.00041 0.00258
Si22 -0.00265 -0.00061 0.00077
Si23 0.00043 -0.00026 0.01028
Si24 0.00006 0.00027 -0.00057
Ni1 -0.00045 0.00176 0.00041
Ni2 0.00041 -0.00113 0.00122
Ni3 -0.00008 0.00032 -0.00052
Ni4 0.00017 0.00077 0.00051
Ni5 -0.00011 0.00139 -0.00116
Ni6 0.00013 -0.00090 0.00241
Ni7 -0.00006 0.00016 0.00040
Ni8 -0.00006 -0.00271 -0.00099
Ni9 0.00007 0.00034 0.00058
Ni10 -0.00040 -0.00089 0.00099
Ni11 0.00084 0.00082 0.00218
Ni12 0.00025 -0.00057 0.00240
Ni13 -0.00040 0.00135 0.00051
Ni14 0.00548 0.00005 0.00132
Ni15 0.00000 -0.00007 -0.00030
Ni16 0.00054 0.00009 -0.00107
Ni17 -0.05855 0.00002 0.00207
Ni18 -0.00046 -0.00156 0.00197
Ni19 -0.00032 0.00060 -0.00440
Ni20 0.00010 -0.00127 -0.00280
Ni21 -0.00130 0.00068 0.00072
Ni22 -0.00701 -0.00094 0.00145
Ni23 -0.00014 0.00173 -0.00346
Ni24 0.00131 0.00042 -0.00266
In1 0.00013 0.00024 -0.00107
In2 -0.00015 0.00000 -0.00049
In3 -0.00013 -0.00048 -0.00270
In4 -0.00015 0.00120 0.00116
In5 0.00073 0.00145 -0.00120
In6 0.00002 -0.00006 0.00168
In7 0.00008 0.00126 0.00253
In8 -0.00066 0.00011 -0.00007
In9 -0.00215 0.00100 -0.00322
In10 -0.00085 -0.00027 -0.00059
In11 0.00009 -0.00227 0.00159
In12 0.00006 -0.00454 0.00190
In13 -0.00012 0.00202 -0.00940
In14 -0.00039 0.00247 -0.00033
In15 0.00024 -0.00052 0.00409
In16 -0.00016 0.00138 0.00340

Si15 moved by -0.00002 0.01500 -0.00033
Si1 -0.00006 -0.00383 -0.00281
Si2 0.00014 0.00170 0.00142
Si3 -0.00004 -0.00061 0.00150
Si4 0.00030 0.00061 -0.00274
Si5 -0.00002 -0.00080 -0.00224
Si6 -0.00009 -0.00056 -0.00052
Si7 -0.00001 -0.00139 -0.00211
Si8 -0.00004 0.00461 0.00452
Si9 0.00015 -0.00175 0.00002
Si10 0.00001 -0.00013 -0.00184
Si11 0.00014 0.00005 0.00336
Si12 0.00000 -0.00061 -0.00089
Si13 -0.00010 -0.00076 -0.00078
Si14 -0.00048 0.00799 -0.01036
Si15 -0.00046 -0.16602 0.00015
Si16 0.00026 0.00066 -0.00216
Si17 0.00020 0.00012 0.00053
Si18 0.00161 0.02133 0.01464
Si19 0.00176 0.00066 0.00424
Si20 0.00002 0.00079 0.00188
Si21 -0.00013 -0.00039 0.00259
Si22 -0.00255 0.00252 0.00082
Si23 0.00044 -0.00043 0.01014
Si24 0.00009 0.00022 -0.00070
Ni1 -0.00047 0.00176 0.00037
Ni2 0.00042 -0.00113 0.00122
Ni3 -0.00009 0.00037 -0.00053
Ni4 0.00016 0.00074 0.00055
Ni5 -0.00010 0.00138 -0.00119
Ni6 0.00013 -0.00094 0.00241
Ni7 -0.00005 0.00019 0.00042
Ni8 -0.00002 -0.00274 -0.00082
Ni9 0.00007 0.00035 0.00057
Ni10 -0.00040 -0.00092 0.00097
Ni11 0.00080 0.00080 0.00220
Ni12 0.00025 -0.00058 0.00236
Ni13 -0.00043 0.00154 0.00003
Ni14 -0.00023 0.07841 -0.00069
Ni15 -0.00013 -0.00011 -0.00043
Ni16 0.00054 0.00023 -0.00087
Ni17 -0.00117 0.02207 -0.02018
Ni18 0.00015 -0.00128 0.00250
Ni19 -0.00122 0.00089 -0.00406
Ni20 0.00007 -0.00122 -0.00295
Ni21 -0.00117 0.01243 0.02125
Ni22 0.00120 0.01240 -0.01140
Ni23 -0.00011 0.00178 -0.00340
Ni24 0.00176 0.00083 -0.00303
In1 0.00013 0.00026 -0.00108
In2 -0.00016 -0.00002 -0.00044
In3 -0.00012 -0.00060 -0.00248
In4 -0.00019 0.00130 0.00101
In5 0.00074 0.00139 -0.00113
In6 0.00001 -0.00003 0.00169
In7 0.00008 0.00123 0.00251
In8 -0.00064 0.00005 0.00006
In9 -0.00035 0.00701 -0.00440
In10 -0.00018 -0.00047 -0.00087
In11 0.00010 -0.00228 0.00150
In12 0.00006 -0.00456 0.00189
In13 -0.00012 0.00199 -0.00942
In14 -0.00044 0.00253 -0.00028
In15 0.00015 -0.00047 0.00407
In16 -0.00017 0.00141 0.00342

Si15 moved by 0.00002 -0.01500 0.00033
Si1 -0.00006 -0.00384 -0.00285
Si2 0.00014 0.00170 0.00140
Si3 -0.00004 -0.00066 0.00143
Si4 0.00029 0.00068 -0.00271
Si5 -0.00001 -0.00091 -0.00229
Si6 -0.00007 -0.00063 -0.00056
Si7 -0.00003 -0.00137 -0.00213
Si8 -0.00006 0.00467 0.00456
Si9 0.00016 -0.00179 0.00010
Si10 0.00001 -0.00014 -0.00188
Si11 0.00015 0.00003 0.00333
Si12 -0.00008 -0.00064 -0.00082
Si13 -0.00015 -0.00081 -0.00075
Si14 -0.00026 -0.01573 -0.00360
Si15 0.00005 0.16475 -0.00712
Si16 0.00032 0.00088 -0.00185
Si17 0.00013 0.00001 0.00284
Si18 -0.00132 -0.02189 -0.02029
Si19 0.00137 0.00368 0.00412
Si20 0.00000 0.00088 0.00198
Si21 -0.00012 -0.00040 0.00259
Si22 -0.00244 -0.00357 -0.00013
Si23 0.00042 -0.00027 0.01030
Si24 0.00010 0.00033 -0.00053
Ni1 -0.00045 0.00181 0.00049
Ni2 0.00044 -0.00116 0.00122
Ni3 -0.00007 0.00035 -0.00052
Ni4 0.00014 0.00073 0.00049
Ni5 -0.00010 0.00140 -0.00107
Ni6 0.00014 -0.00090 0.00245
Ni7 -0.00005 0.00015 0.00037
Ni8 -0.00003 -0.00272 -0.00093
Ni9 0.00008 0.00033 0.00054
Ni10 -0.00041 -0.00084 0.00102
Ni11 0.00082 0.00077 0.00210
Ni12 0.00025 -0.00058 0.00243
Ni13 -0.00038 0.00112 0.00081
Ni14 -0.00028 -0.07680 0.00435
Ni15 -0.00011 -0.00005 -0.00020
Ni16 0.00050 -0.00004 -0.00126
Ni17 0.00035 -0.02049 0.02121
Ni18 0.00023 -0.00179 0.00145
Ni19 -0.00007 0.00006 -0.00464
Ni20 0.00010 -0.00131 -0.00272
Ni21 0.00245 -0.01233 -0.02003
Ni22 -0.00155 -0.01205 0.01383
Ni23 -0.00014 0.00169 -0.00356
Ni24 0.00011 0.00013 -0.00236
In1 0.00013 0.00027 -0.00106
In2 -0.00016 -0.00002 -0.00049
In3 -0.00010 -0.00039 -0.00259
In4 -0.00018 0.00140 0.00109
In5 0.00079 0.00147 -0.00112
In6 0.00002 -0.00007 0.00169
In7 0.00007 0.00125 0.00255
In8 -0.00069 0.00009 0.00004
In9 0.00013 -0.00488 -0.00186
In10 -0.00015 -0.00011 -0.00030
In11 0.00011 -0.00242 0.00157
In12 0.00005 -0.00451 0.00195
In13 -0.00013 0.00203 -0.00941
In14 -0.00044 0.00252 -0.00013
In15 0.00025 -0.00044 0.00409
In16 -0.00016 0.00138 0.00338

Si15 moved by -0.00048 -0.00090 0.01497
Si1 -0.00007 -0.00385 -0.00288
Si2 0.00014 0.00170 0.00139
Si3 -0.00004 -0.00064 0.00145
Si4 0.00029 0.00066 -0.00276
Si5 -0.00002 -0.00084 -0.00218
Si6 -0.00008 -0.00056 -0.00055
Si7 -0.00002 -0.00138 -0.00214
Si8 -0.00006 0.00458 0.00442
Si9 0.00016 -0.00178 0.00015
Si10 0.00000 -0.00015 -0.00190
Si11 0.00015 0.00000 0.00332
Si12 -0.00002 -0.00048 -0.00094
Si13 -0.00010 -0.00060 -0.00032
Si14 -0.00096 -0.00529 -0.01670
Si15 0.00060 0.01103 -0.14339
Si16 0.00028 0.00081 -0.00200
Si17 0.00024 -0.00035 0.00408
Si18 -0.00070 0.01089 0.00947
Si19 0.00234 0.00206 0.01812
Si20 -0.00001 0.00085 0.00204
Si21 -0.00011 -0.00032 0.00251
Si22 0.00038 0.00058 0.00921
Si23 -0.00025 -0.00051 0.01192
Si24 0.00009 0.00021 -0.00062
Ni1 -0.00045 0.00179 0.00039
Ni2 0.00043 -0.00115 0.00112
Ni3 -0.00008 0.00040 -0.00045
Ni4 0.00017 0.00070 0.00057
Ni5 -0.00010 0.00139 -0.00103
Ni6 0.00013 -0.00094 0.00242
Ni7 -0.00005 0.00019 0.00045
Ni8 -0.00002 -0.00275 -0.00084
Ni9 0.00007 0.00033 0.00051
Ni10 -0.00040 -0.00085 0.00104
Ni11 0.00086 0.00072 0.00200
Ni12 0.00024 -0.00057 0.00243
Ni13 -0.00039 0.00187 -0.00046
Ni14 0.00052 -0.00618 0.01023
Ni15 -0.00012 -0.00006 -0.00029
Ni16 0.00052 -0.00014 -0.00168
Ni17 -0.00269 -0.01884 0.03012
Ni18 0.00013 -0.00171 0.00089
Ni19 -0.00052 0.00066 -0.00518
Ni20 0.00009 -0.00119 -0.00268
Ni21 -0.00069 0.01630 0.04044
Ni22 -0.00093 -0.01083 0.02202
Ni23 -0.00012 0.00174 -0.00358
Ni24 0.00158 -0.00002 -0.00295
In1 0.00013 0.00028 -0.00102
In2 -0.00016 -0.00002 -0.00043
In3 -0.00032 -0.00067 -0.00259
In4 -0.00026 0.00138 0.00111
In5 0.00074 0.00135 -0.00120
In6 0.00003 -0.00004 0.00167
In7 0.00007 0.00123 0.00251
In8 -0.00060 0.00002 0.00021
In9 -0.00002 -0.00051 0.00561
In10 -0.00004 0.00086 0.00490
In11 0.00012 -0.00241 0.00163
In12 0.00005 -0.00457 0.00193
In13 -0.00013 0.00194 -0.00940
In14 -0.00044 0.00273 -0.00020
In15 0.00057 -0.00055 0.00468
In16 -0.00016 0.00148 0.00341

Si15 moved by 0.00048 0.00090 -0.01497
Si1 -0.00005 -0.00381 -0.00278
Si2 0.00013 0.00170 0.00143
Si3 -0.00004 -0.00062 0.00148
Si4 0.00029 0.00063 -0.00270
Si5 -0.00002 -0.00087 -0.00236
Si6 -0.00007 -0.00062 -0.00053
Si7 -0.00002 -0.00138 -0.00211
Si8 -0.00005 0.00471 0.00466
Si9 0.00015 -0.00177 -0.00003
Si10 0.00001 -0.00011 -0.00182
Si11 0.00014 0.00009 0.00337
Si12 -0.00006 -0.00077 -0.00076
Si13 -0.00015 -0.00097 -0.00122
Si14 0.00022 -0.00244 0.00296
Si15 -0.00044 -0.00977 0.14145
Si16 0.00030 0.00074 -0.00201
Si17 0.00009 0.00047 -0.00067
Si18 0.00083 -0.01126 -0.01570
Si19 0.00079 0.00230 -0.00994
Si20 0.00003 0.00083 0.00182
Si21 -0.00014 -0.00047 0.00266
Si22 -0.00549 -0.00168 -0.00868
Si23 0.00111 -0.00017 0.00856
Si24 0.00010 0.00033 -0.00061
Ni1 -0.00046 0.00178 0.00047
Ni2 0.00043 -0.00115 0.00132
Ni3 -0.00008 0.00032 -0.00059
Ni4 0.00014 0.00077 0.00047
Ni5 -0.00010 0.00139 -0.00122
Ni6 0.00013 -0.00091 0.00244
Ni7 -0.00005 0.00015 0.00033
Ni8 -0.00003 -0.00271 -0.00091
Ni9 0.00008 0.00035 0.00060
Ni10 -0.00041 -0.00091 0.00095
Ni11 0.00076 0.00084 0.00231
Ni12 0.00026 -0.00059 0.00236
Ni13 -0.00042 0.00081 0.00139
Ni14 -0.00102 0.00624 -0.00775
Ni15 -0.00013 -0.00009 -0.00031
Ni16 0.00052 0.00032 -0.00045
Ni17 0.00160 0.01982 -0.02922
Ni18 0.00025 -0.00137 0.00301
Ni19 -0.00075 0.00027 -0.00355
Ni20 0.00008 -0.00134 -0.00300
Ni21 0.00193 -0.01789 -0.04116
Ni22 0.00053 0.01239 -0.02092
Ni23 -0.00013 0.00173 -0.00337
Ni24 0.00031 0.00100 -0.00249
In1 0.00013 0.00026 -0.00111
In2 -0.00016 -0.00002 -0.00050
In3 0.00009 -0.00032 -0.00248
In4 -0.00011 0.00132 0.00100
In5 0.00079 0.00150 -0.00105
In6 0.00000 -0.00006 0.00171
In7 0.00008 0.00125 0.00254
In8 -0.00073 0.00012 -0.00011
In9 -0.00020 0.00251 -0.01184
In10 -0.00029 -0.00140 -0.00590
In11 0.00009 -0.00229 0.00144
In12 0.00006 -0.00450 0.00190
In13 -0.00012 0.00208 -0.00943
In14 -0.00043 0.00232 -0.00023
In15 -0.00017 -0.00037 0.00351
In16 -0.00017 0.00131 0.00339

Si16 moved by 0.01500 0.00000 -0.00028
Si1 -0.00005 -0.00383 -0.00283
Si2 0.00014 0.00169 0.00141
Si3 -0.00003 -0.00063 0.00147
Si4 0.00029 0.00064 -0.00273
Si5 -0.00002 -0.00085 -0.00227
Si6 -0.00008 -0.00059 -0.00055
Si7 0.00001 -0.00137 -0.00212
Si8 -0.00005 0.00464 0.00455
Si9 0.00015 -0.00178 0.00006
Si10 0.00001 -0.00013 -0.00186
Si11 0.00015 0.00005 0.00334
Si12 -0.00004 -0.00063 -0.00086
Si13 0.00454 -0.00079 -0.00083
Si14 -0.00039 -0.00379 -0.00694
Si15 -0.00026 0.00015 -0.00324
Si16 -0.10727 0.00018 0.00229
Si17 0.03657 -0.00059 0.00045
Si18 -0.00025 -0.00033 -0.00305
Si19 0.00157 0.00210 0.00414
Si20 0.00098 0.00085 0.00190
Si21 -0.00010 -0.00040 0.00257
Si22 -0.00249 -0.00044 0.00031
Si23 0.00042 -0.00038 0.01025
Si24 0.00013 0.00025 -0.00061
Ni1 -0.00046 0.00178 0.00043
Ni2 0.00042 -0.00115 0.00123
Ni3 -0.00007 0.00037 -0.00053
Ni4 0.00015 0.00073 0.00052
Ni5 -0.00012 0.00140 -0.00112
Ni6 0.00014 -0.00092 0.00243
Ni7 -0.00008 0.00017 0.00039
Ni8 -0.00004 -0.00273 -0.00089
Ni9 0.00006 0.00034 0.00056
Ni10 -0.00039 -0.00088 0.00099
Ni11 0.00081 0.00079 0.00216
Ni12 0.00030 -0.00058 0.00239
Ni13 -0.00647 0.00144 0.00051
Ni14 -0.00027 0.00012 0.00140
Ni15 0.00192 -0.00013 -0.00055
Ni16 0.00790 0.00011 -0.00127
Ni17 0.00023 0.00086 0.00019
Ni18 0.05758 -0.00042 -0.00050
Ni19 -0.00064 0.00046 -0.00427
Ni20 0.00185 -0.00127 -0.00292
Ni21 0.00057 0.00005 0.00100
Ni22 -0.00014 0.00005 0.00154
Ni23 -0.00024 0.00174 -0.00346
Ni24 0.00094 0.00047 -0.00270
In1 0.00012 0.00027 -0.00107
In2 -0.00015 -0.00002 -0.00046
In3 -0.00011 -0.00047 -0.00253
In4 -0.00019 0.00134 0.00105
In5 0.00077 0.00142 -0.00112
In6 -0.00003 -0.00004 0.00169
In7 0.00008 0.00124 0.00253
In8 -0.00067 0.00008 0.00005
In9 0.00065 0.00105 -0.00319
In10 0.00217 -0.00025 -0.00063
In11 0.00012 -0.00235 0.00152
In12 0.00006 -0.00454 0.00192
In13 -0.00027 0.00201 -0.00941
In14 -0.00045 0.00252 -0.00023
In15 0.00020 -0.00045 0.00411
In16 -0.00019 0.00139 0.00338

Si16 moved by -0.01500 0.00000 0.00028
Si1 -0.00007 -0.00384 -0.00283
Si2 0.00014 0.00170 0.00141
Si3 -0.00005 -0.00064 0.00146
Si4 0.00030 0.00065 -0.00273
Si5 -0.00001 -0.00086 -0.00227
Si6 -0.00008 -0.00060 -0.00053
Si7 -0.00004 -0.00138 -0.00212
Si8 -0.00005 0.00465 0.00452
Si9 0.00016 -0.00177 0.00006
Si10 0.00000 -0.00014 -0.00186
Si11 0.00014 0.00004 0.00335
Si12 -0.00004 -0.00063 -0.00085
Si13 -0.00479 -0.00071 -0.00082
Si14 -0.00036 -0.00388 -0.00692
Si15 -0.00015 0.00021 -0.00321
Si16 0.10795 0.00072 -0.00162
Si17 -0.03627 -0.00105 0.00167
Si18 0.00049 -0.00039 -0.00311
Si19 0.00156 0.00221 0.00414
Si20 -0.00095 0.00081 0.00198
Si21 -0.00015 -0.00041 0.00253
Si22 -0.00248 -0.00064 0.00041
Si23 0.00043 -0.00031 0.01019
Si24 0.00006 0.00028 -0.00061
Ni1 -0.00046 0.00179 0.00042
Ni2 0.00044 -0.00114 0.00121
Ni3 -0.00008 0.00036 -0.00052
Ni4 0.00016 0.00073 0.00052
Ni5 -0.00008 0.00139 -0.00114
Ni6 0.00013 -0.00092 0.00243
Ni7 -0.00002 0.00017 0.00039
Ni8 -0.00001 -0.00272 -0.00086
Ni9 0.00008 0.00034 0.00056
Ni10 -0.00042 -0.00088 0.00099
Ni11 0.00081 0.00078 0.00214
Ni12 0.00021 -0.00058 0.00240
Ni13 0.00566 0.00151 0.00029
Ni14 -0.00022 0.00014 0.00142
Ni15 -0.00217 -0.00011 -0.00041
Ni16 -0.00686 0.00012 -0.00103
Ni17 -0.00105 0.00086 0.00020
Ni18 -0.05725 -0.00060 0.00179
Ni19 -0.00064 0.00049 -0.00442
Ni20 -0.00169 -0.00125 -0.00283
Ni21 0.00074 0.00010 0.00097
Ni22 -0.00022 0.00002 0.00164
Ni23 -0.00001 0.00172 -0.00349
Ni24 0.00091 0.00051 -0.00265
In1 0.00014 0.00027 -0.00106
In2 -0.00017 -0.00001 -0.00047
In3 -0.00011 -0.00051 -0.00252
In4 -0.00018 0.00136 0.00105
In5 0.00076 0.00143 -0.00113
In6 0.00006 -0.00005 0.00169
In7 0.00007 0.00124 0.00252
In8 -0.00066 0.00006 0.00005
In9 -0.00087 0.00102 -0.00323
In10 -0.00250 -0.00024 -0.00048
In11 0.00010 -0.00235 0.00155
In12 0.00006 -0.00453 0.00192
In13 0.00002 0.00199 -0.00942
In14 -0.00043 0.00253 -0.00020
In15 0.00020 -0.00046 0.00405
In16 -0.00015 0.00140 0.00340

Si16 moved by -0.00002 0.01500 -0.00033
Si1 -0.00006 -0.00386 -0.00284
Si2 0.00014 0.00170 0.00133
Si3 -0.00004 -0.00064 0.00141
Si4 0.00030 0.00066 -0.00275
Si5 -0.00002 -0.00090 -0.00228
Si6 -0.00007 -0.00064 -0.00056
Si7 -0.00002 -0.00137 -0.00209
Si8 -0.00005 0.00468 0.00453
Si9 0.00015 -0.00179 0.00007
Si10 0.00001 -0.00016 -0.00188
Si11 0.00014 0.00001 0.00329
Si12 -0.00004 -0.00059 -0.00085
Si13 -0.00018 0.00948 -0.00360
Si14 -0.00040 -0.00372 -0.00712
Si15 -0.00022 0.00007 -0.00319
Si16 0.00018 -0.16576 -0.00175
Si17 0.00070 0.02257 0.01955
Si18 0.00015 -0.00024 -0.00421
Si19 0.00158 0.00208 0.00406
Si20 0.00001 -0.00079 0.00174
Si21 -0.00008 0.00333 0.00466
Si22 -0.00249 -0.00062 0.00034
Si23 0.00044 -0.00035 0.01023
Si24 0.00007 0.00043 -0.00076
Ni1 -0.00045 0.00181 0.00046
Ni2 0.00043 -0.00113 0.00127
Ni3 -0.00008 0.00035 -0.00053
Ni4 0.00016 0.00074 0.00052
Ni5 -0.00010 0.00138 -0.00106
Ni6 0.00013 -0.00091 0.00247
Ni7 -0.00005 0.00009 0.00032
Ni8 -0.00003 -0.00276 -0.00092
Ni9 0.00007 0.00032 0.00051
Ni10 -0.00040 -0.00082 0.00103
Ni11 0.00081 0.00078 0.00212
Ni12 0.00026 -0.00055 0.00247
Ni13 -0.00049 0.07969 -0.00227
Ni14 -0.00023 0.00031 0.00094
Ni15 0.00025 0.01239 0.02182
Ni16 0.00034 0.01150 -0.01195
Ni17 -0.00042 0.00114 0.00059
Ni18 -0.00022 0.01967 -0.01973
Ni19 -0.00062 0.00044 -0.00423
Ni20 0.00008 0.00018 -0.00310
Ni21 0.00070 0.00001 0.00087
Ni22 -0.00022 0.00019 0.00177
Ni23 -0.00013 0.00171 -0.00364
Ni24 0.00087 0.00058 -0.00280
In1 0.00013 0.00027 -0.00107
In2 -0.00015 -0.00001 -0.00047
In3 -0.00012 -0.00049 -0.00253
In4 -0.00018 0.00140 0.00110
In5 0.00076 0.00144 -0.00111
In6 0.00001 -0.00008 0.00164
In7 0.00008 0.00125 0.00259
In8 -0.00066 0.00005 0.00007
In9 -0.00016 0.00090 -0.00370
In10 -0.00019 0.00580 -0.00196
In11 0.00011 -0.00238 0.00153
In12 0.00005 -0.00448 0.00203
In13 -0.00014 0.00222 -0.00965
In14 -0.00044 0.00257 -0.00025
In15 0.00020 -0.00045 0.00411
In16 -0.00016 0.00131 0.00339

Si16 moved by 0.00002 -0.01500 0.00033
Si1 -0.00006 -0.00381 -0.00282
Si2 0.00014 0.00170 0.00149
Si3 -0.00004 -0.00063 0.00152
Si4 0.00029 0.00064 -0.00270
Si5 -0.00001 -0.00081 -0.00226
Si6 -0.00008 -0.00054 -0.00052
Si7 -0.00001 -0.00139 -0.00215
Si8 -0.00005 0.00461 0.00454
Si9 0.00016 -0.00176 0.00005
Si10 0.00000 -0.00011 -0.00184
Si11 0.00015 0.00008 0.00340
Si12 -0.00004 -0.00066 -0.00086
Si13 -0.00007 -0.01097 0.00211
Si14 -0.00035 -0.00395 -0.00675
Si15 -0.00019 0.00029 -0.00325
Si16 0.00042 0.16915 -0.00177
Si17 -0.00038 -0.02268 -0.01672
Si18 0.00010 -0.00051 -0.00194
Si19 0.00156 0.00224 0.00422
Si20 0.00001 0.00239 0.00207
Si21 -0.00017 -0.00411 0.00055
Si22 -0.00249 -0.00045 0.00038
Si23 0.00041 -0.00035 0.01021
Si24 0.00012 0.00010 -0.00046
Ni1 -0.00047 0.00176 0.00039
Ni2 0.00043 -0.00116 0.00117
Ni3 -0.00007 0.00037 -0.00052
Ni4 0.00015 0.00073 0.00053
Ni5 -0.00010 0.00140 -0.00120
Ni6 0.00014 -0.00093 0.00238
Ni7 -0.00005 0.00025 0.00046
Ni8 -0.00003 -0.00270 -0.00083
Ni9 0.00008 0.00036 0.00061
Ni10 -0.00041 -0.00094 0.00096
Ni11 0.00081 0.00079 0.00218
Ni12 0.00024 -0.00061 0.00232
Ni13 -0.00033 -0.07854 0.00245
Ni14 -0.00026 -0.00005 0.00188
Ni15 -0.00048 -0.01253 -0.02162
Ni16 0.00072 -0.01156 0.01056
Ni17 -0.00041 0.00057 -0.00024
Ni18 0.00058 -0.02259 0.02299
Ni19 -0.00067 0.00050 -0.00445
Ni20 0.00009 -0.00271 -0.00263
Ni21 0.00061 0.00015 0.00110
Ni22 -0.00013 -0.00012 0.00141
Ni23 -0.00013 0.00176 -0.00333
Ni24 0.00098 0.00040 -0.00256
In1 0.00014 0.00027 -0.00106
In2 -0.00017 -0.00003 -0.00046
In3 -0.00011 -0.00050 -0.00253
In4 -0.00019 0.00130 0.00100
In5 0.00076 0.00141 -0.00114
In6 0.00002 -0.00002 0.00174
In7 0.00007 0.00123 0.00246
In8 -0.00067 0.00008 0.00003
In9 -0.00006 0.00120 -0.00267
In10 -0.00014 -0.00640 0.00069
In11 0.00011 -0.00232 0.00154
In12 0.00006 -0.00458 0.00180
In13 -0.00012 0.00179 -0.00917
In14 -0.00044 0.00248 -0.00018
In15 0.00020 -0.00046 0.00405
In16 -0.00018 0.00147 0.00340

Si16 moved by -0.00048 -0.00090 0.01497
Si1 -0.00004 -0.00386 -0.00284
Si2 0.00013 0.00169 0.00141
Si3 -0.00003 -0.00068 0.00145
Si4 0.00029 0.00067 -0.00274
Si5 -0.00002 -0.00085 -0.00226
Si6 -0.00008 -0.00059 -0.00056
Si7 -0.00002 -0.00136 -0.00202
Si8 -0.00004 0.00464 0.00453
Si9 0.00015 -0.00176 0.00007
Si10 0.00001 -0.00019 -0.00191
Si11 0.00014 -0.00004 0.00332
Si12 -0.00005 -0.00061 -0.00081
Si13 -0.00051 -0.00220 -0.00781
Si14 -0.00035 -0.00374 -0.00627
Si15 -0.00024 0.00003 -0.00322
Si16 0.00270 0.00703 -0.15228
Si17 -0.00124 0.01220 0.01479
Si18 0.00016 -0.00042 -0.00038
Si19 0.00148 0.00224 0.00423
Si20 0.00018 0.00076 0.01256
Si21 0.00006 0.00134 0.01324
Si22 -0.00247 -0.00041 0.00021
Si23 0.00036 -0.00051 0.01018
Si24 0.00014 -0.00018 0.00077
Ni1 -0.00046 0.00181 0.00050
Ni2 0.00043 -0.00118 0.00116
Ni3 -0.00008 0.00038 -0.00048
Ni4 0.00015 0.00069 0.00052
Ni5 -0.00010 0.00141 -0.00104
Ni6 0.00014 -0.00094 0.00242
Ni7 -0.00005 0.00009 0.00020
Ni8 -0.00003 -0.00273 -0.00088
Ni9 0.00007 0.00032 0.00036
Ni10 -0.00040 -0.00080 0.00104
Ni11 0.00081 0.00079 0.00207
Ni12 0.00025 -0.00054 0.00255
Ni13 0.00009 -0.00549 0.00839
Ni14 -0.00030 0.00059 0.00075
Ni15 0.00056 0.01994 0.04430
Ni16 0.00060 -0.01149 0.02339
Ni17 -0.00041 0.00059 -0.00099
Ni18 -0.00206 -0.02081 0.03063
Ni19 -0.00069 0.00052 -0.00422
Ni20 0.00002 -0.00097 -0.00130
Ni21 0.00068 -0.00003 0.00084
Ni22 -0.00015 -0.00005 0.00106
Ni23 -0.00014 0.00130 -0.00427
Ni24 0.00103 0.00044 -0.00276
In1 0.00013 0.00031 -0.00106
In2 -0.00015 -0.00005 -0.00047
In3 -0.00013 -0.00046 -0.00260
In4 -0.00019 0.00136 0.00109
In5 0.00075 0.00142 -0.00112
In6 0.00002 -0.00017 0.00170
In7 0.00007 0.00125 0.00250
In8 -0.00066 0.00010 0.00001
In9 0.00001 0.00217 0.00233
In10 -0.00016 -0.00188 0.00787
In11 0.00010 -0.00237 0.00157
In12 0.00005 -0.00454 0.00187
In13 -0.00011 0.00237 -0.00902
In14 -0.00040 0.00255 -0.00016
In15 0.00019 -0.00047 0.00406
In16 -0.00017 0.00138 0.00354

Si16 moved by 0.00048 0.00090 -0.01497
Si1 -0.00007 -0.00381 -0.00282
Si2 0.00015 0.00171 0.00141
Si3 -0.00005 -0.00058 0.00148
Si4 0.00030 0.00062 -0.00271
Si5 -0.00001 -0.00086 -0.00227
Si6 -0.00008 -0.00059 -0.00051
Si7 -0.00001 -0.00140 -0.00223
Si8 -0.00007 0.00464 0.00454
Si9 0.00016 -0.00179 0.00005
Si10 0.00000 -0.00008 -0.00181
Si11 0.00015 0.00013 0.00337
Si12 -0.00003 -0.00064 -0.00090
Si13 0.00025 0.00066 0.00610
Si14 -0.00039 -0.00392 -0.00758
Si15 -0.00017 0.00033 -0.00322
Si16 -0.00267 -0.00655 0.14349
Si17 0.00170 -0.01243 -0.01128
Si18 0.00008 -0.00032 -0.00581
Si19 0.00165 0.00207 0.00405
Si20 -0.00016 0.00091 -0.00857
Si21 -0.00031 -0.00211 -0.00777
Si22 -0.00252 -0.00066 0.00052
Si23 0.00049 -0.00018 0.01026
Si24 0.00005 0.00075 -0.00203
Ni1 -0.00046 0.00176 0.00036
Ni2 0.00043 -0.00111 0.00127
Ni3 -0.00008 0.00034 -0.00057
Ni4 0.00016 0.00077 0.00053
Ni5 -0.00010 0.00137 -0.00122
Ni6 0.00013 -0.00090 0.00244
Ni7 -0.00005 0.00025 0.00058
Ni8 -0.00002 -0.00272 -0.00087
Ni9 0.00008 0.00036 0.00075
Ni10 -0.00041 -0.00096 0.00094
Ni11 0.00081 0.00077 0.00223
Ni12 0.00025 -0.00062 0.00224
Ni13 -0.00089 0.00833 -0.00717
Ni14 -0.00019 -0.00035 0.00198
Ni15 -0.00072 -0.01827 -0.04210
Ni16 0.00049 0.01028 -0.02334
Ni17 -0.00041 0.00113 0.00138
Ni18 0.00273 0.01847 -0.02721
Ni19 -0.00059 0.00042 -0.00447
Ni20 0.00015 -0.00157 -0.00437
Ni21 0.00064 0.00019 0.00111
Ni22 -0.00020 0.00013 0.00212
Ni23 -0.00011 0.00215 -0.00270
Ni24 0.00081 0.00053 -0.00260
In1 0.00014 0.00023 -0.00108
In2 -0.00017 0.00002 -0.00046
In3 -0.00009 -0.00052 -0.00246
In4 -0.00018 0.00133 0.00101
In5 0.00077 0.00143 -0.00113
In6 0.00001 0.00006 0.00168
In7 0.00008 0.00124 0.00255
In8 -0.00067 0.00004 0.00009
In9 -0.00023 -0.00012 -0.00885
In10 -0.00017 0.00141 -0.00914
In11 0.00012 -0.00233 0.00150
In12 0.00006 -0.00453 0.00196
In13 -0.00015 0.00164 -0.00986
In14 -0.00047 0.00251 -0.00026
In15 0.00021 -0.00044 0.00411
In16 -0.00016 0.00141 0.00325

Si17 moved by 0.01500 0.00000 -0.00028
Si1 -0.00006 -0.00384 -0.00284
Si2 0.00014 0.00171 0.00141
Si3 -0.00002 -0.00064 0.00146
Si4 0.00029 0.00065 -0.00273
Si5 0.00000 -0.00085 -0.00225
Si6 -0.00009 -0.00060 -0.00053
Si7 -0.00002 -0.00138 -0.00212
Si8 -0.00006 0.00466 0.00454
Si9 0.00015 -0.00177 0.00004
Si10 -0.00001 -0.00013 -0.00186
Si11 0.00014 0.00004 0.00336
Si12 -0.00003 -0.00063 -0.00082
Si13 0.00325 -0.00082 -0.00086
Si14 0.00004 -0.00392 -0.00693
Si15 -0.00056 0.00023 -0.00320
Si16 0.03673 0.00180 -0.00191
Si17 -0.13554 0.00086 0.00236
Si18 0.00360 -0.00043 -0.00337
Si19 0.00158 0.00224 0.00408
Si20 0.00140 0.00090 0.00189
Si21 -0.00025 -0.00039 0.00260
Si22 -0.00248 -0.00074 0.00039
Si23 0.00043 -0.00027 0.01019
Si24 -0.00017 0.00029 -0.00063
Ni1 -0.00045 0.00179 0.00042
Ni2 0.00042 -0.00114 0.00121
Ni3 -0.00008 0.00035 -0.00052
Ni4 0.00015 0.00074 0.00051
Ni5 -0.00010 0.00139 -0.00114
Ni6 0.00014 -0.00093 0.00242
Ni7 -0.00004 0.00016 0.00038
Ni8 -0.00002 -0.00272 -0.00086
Ni9 0.00008 0.00033 0.00056
Ni10 -0.00041 -0.00087 0.00100
Ni11 0.00081 0.00078 0.00214
Ni12 0.00026 -0.00058 0.00240
Ni13 0.07850 -0.00001 0.00025
Ni14 0.00095 0.00014 0.00141
Ni15 -0.00230 -0.00012 -0.00022
Ni16 0.00189 0.00007 -0.00115
Ni17 -0.00185 0.00091 0.00024
Ni18 -0.00165 -0.00175 0.00203
Ni19 -0.00062 0.00054 -0.00429
Ni20 0.00012 -0.00128 -0.00281
Ni21 0.00077 0.00016 0.00080
Ni22 0.00004 0.00001 0.00162
Ni23 0.00030 0.00174 -0.00350
Ni24 0.00087 0.00046 -0.00246
In1 0.00013 0.00028 -0.00107
In2 -0.00016 -0.00003 -0.00046
In3 -0.00011 -0.00048 -0.00256
In4 -0.00020 0.00134 0.00107
In5 0.00075 0.00145 -0.00113
In6 0.00005 -0.00006 0.00169
In7 0.00005 0.00125 0.00252
In8 -0.00065 0.00007 0.00004
In9 -0.00271 0.00106 -0.00301
In10 0.01685 -0.00057 -0.00107
In11 0.00010 -0.00236 0.00152
In12 0.00005 -0.00452 0.00191
In13 0.00001 0.00202 -0.00943
In14 -0.00043 0.00256 -0.00019
In15 0.00019 -0.00051 0.00407
In16 -0.00019 0.00138 0.00341

Si17 moved by -0.01500 0.00000 0.00028
Si1 -0.00006 -0.00383 -0.00283
Si2 0.00014 0.00169 0.00142
Si3 -0.00006 -0.00063 0.00147
Si4 0.00030 0.00064 -0.00272
Si5 -0.00003 -0.00086 -0.00228
Si6 -0.00007 -0.00059 -0.00054
Si7 -0.00002 -0.00138 -0.00213
Si8 -0.00004 0.00463 0.00454
Si9 0.00016 -0.00178 0.00007
Si10 0.00002 -0.00013 -0.00186
Si11 0.00016 0.00005 0.00333
Si12 -0.00005 -0.00062 -0.00089
Si13 -0.00350 -0.00076 -0.00069
Si14 -0.00079 -0.00373 -0.00693
Si15 0.00015 0.00012 -0.00324
Si16 -0.03612 0.00131 -0.00087
Si17 0.13580 0.00164 -0.00261
Si18 -0.00335 -0.00032 -0.00281
Si19 0.00156 0.00207 0.00420
Si20 -0.00138 0.00080 0.00191
Si21 0.00000 -0.00038 0.00257
Si22 -0.00250 -0.00034 0.00034
Si23 0.00042 -0.00041 0.01026
Si24 0.00036 0.00025 -0.00061
Ni1 -0.00047 0.00178 0.00044
Ni2 0.00044 -0.00116 0.00123
Ni3 -0.00008 0.00038 -0.00053
Ni4 0.00015 0.00073 0.00054
Ni5 -0.00010 0.00139 -0.00111
Ni6 0.00013 -0.00092 0.00244
Ni7 -0.00006 0.00018 0.00041
Ni8 -0.00004 -0.00273 -0.00089
Ni9 0.00007 0.00036 0.00056
Ni10 -0.00040 -0.00090 0.00099
Ni11 0.00081 0.00078 0.00216
Ni12 0.00024 -0.00058 0.00239
Ni13 -0.07926 -0.00024 0.00356
Ni14 -0.00144 0.00013 0.00137
Ni15 0.00206 -0.00007 -0.00038
Ni16 -0.00085 0.00006 -0.00099
Ni17 0.00103 0.00082 0.00010
Ni18 0.00203 -0.00171 0.00192
Ni19 -0.00067 0.00040 -0.00440
Ni20 0.00005 -0.00125 -0.00282
Ni21 0.00054 0.00000 0.00116
Ni22 -0.00040 0.00006 0.00156
Ni23 -0.00055 0.00173 -0.00344
Ni24 0.00097 0.00052 -0.00291
In1 0.00013 0.00026 -0.00107
In2 -0.00016 -0.00001 -0.00047
In3 -0.00011 -0.00051 -0.00250
In4 -0.00017 0.00136 0.00103
In5 0.00077 0.00141 -0.00112
In6 -0.00002 -0.00004 0.00168
In7 0.00010 0.00124 0.00253
In8 -0.00068 0.00007 0.00006
In9 0.00250 0.00102 -0.00308
In10 -0.01719 -0.00058 -0.00080
In11 0.00012 -0.00233 0.00155
In12 0.00006 -0.00455 0.00192
In13 -0.00026 0.00198 -0.00942
In14 -0.00044 0.00249 -0.00023
In15 0.00021 -0.00040 0.00410
In16 -0.00014 0.00141 0.00339

Si17 moved by -0.00002 0.01500 -0.00033
Si1 -0.00005 -0.00385 -0.00281
Si2 0.00014 0.00172 0.00146
Si3 -0.00005 -0.00066 0.00148
Si4 0.00029 0.00068 -0.00269
Si5 -0.00001 -0.00083 -0.00226
Si6 -0.00007 -0.00056 -0.00055
Si7 -0.00002 -0.00143 -0.00207
Si8 -0.00004 0.00465 0.00450
Si9 0.00016 -0.00176 0.00012
Si10 0.00001 -0.00011 -0.00189
Si11 0.00014 -0.00006 0.00327
Si12 -0.00004 -0.00064 -0.00082
Si13 -0.00033 0.00270 -0.01009
Si14 -0.00031 -0.00429 -0.00624
Si15 -0.00024 0.00025 -0.00368
Si16 0.00074 0.02336 0.01173
Si17 0.00037 -0.17119 0.02419
Si18 0.00011 0.00146 -0.00189
Si19 0.00157 0.00215 0.00418
Si20 0.00003 0.00050 0.00282
Si21 -0.00016 -0.00025 0.00213
Si22 -0.00249 -0.00063 0.00045
Si23 0.00039 -0.00026 0.00997
Si24 0.00012 0.00036 -0.00076
Ni1 -0.00046 0.00180 0.00045
Ni2 0.00043 -0.00124 0.00115
Ni3 -0.00007 0.00037 -0.00046
Ni4 0.00015 0.00069 0.00050
Ni5 -0.00010 0.00140 -0.00109
Ni6 0.00013 -0.00092 0.00236
Ni7 -0.00005 0.00020 0.00042
Ni8 -0.00004 -0.00271 -0.00080
Ni9 0.00007 0.00039 0.00046
Ni10 -0.00041 -0.00086 0.00104
Ni11 0.00081 0.00079 0.00206
Ni12 0.00025 -0.00057 0.00246
Ni13 -0.00076 0.03043 -0.02349
Ni14 -0.00037 0.00099 0.00145
Ni15 -0.00016 0.00190 -0.00245
Ni16 0.00052 0.00173 -0.00091
Ni17 -0.00039 0.00016 0.00054
Ni18 0.00022 0.09097 0.00591
Ni19 -0.00057 0.00060 -0.00428
Ni20 0.00008 -0.00161 -0.00221
Ni21 0.00074 0.00025 0.00087
Ni22 -0.00021 -0.00009 0.00133
Ni23 -0.00014 0.00196 -0.00318
Ni24 0.00086 0.00052 -0.00255
In1 0.00013 0.00028 -0.00106
In2 -0.00016 -0.00004 -0.00047
In3 -0.00015 -0.00052 -0.00251
In4 -0.00018 0.00135 0.00101
In5 0.00075 0.00141 -0.00112
In6 0.00001 -0.00014 0.00162
In7 0.00007 0.00124 0.00247
In8 -0.00063 0.00011 0.00005
In9 -0.00044 0.00617 -0.02377
In10 0.00015 0.01317 0.01226
In11 0.00008 -0.00237 0.00156
In12 0.00006 -0.00448 0.00205
In13 -0.00012 0.00191 -0.00946
In14 -0.00044 0.00246 -0.00016
In15 0.00023 -0.00038 0.00400
In16 -0.00016 0.00140 0.00344

Si17 moved by 0.00002 -0.01500 0.00033
Si1 -0.00007 -0.00381 -0.00285
Si2 0.00014 0.00167 0.00136
Si3 -0.00004 -0.00060 0.00145
Si4 0.00030 0.00061 -0.00277
Si5 -0.00003 -0.00088 -0.00228
Si6 -0.00009 -0.00062 -0.00052
Si7 -0.00002 -0.00132 -0.00217
Si8 -0.00006 0.00463 0.00457
Si9 0.00015 -0.00179 0.00000
Si10 0.00000 -0.00016 -0.00183
Si11 0.00015 0.00014 0.00342
Si12 -0.00004 -0.00061 -0.00089
Si13 0.00008 -0.00407 0.00873
Si14 -0.00044 -0.00337 -0.00762
Si15 -0.00017 0.00010 -0.00275
Si16 -0.00014 -0.02168 -0.01512
Si17 -0.00005 0.16842 -0.02167
Si18 0.00013 -0.00218 -0.00430
Si19 0.00157 0.00215 0.00410
Si20 0.00000 0.00112 0.00104
Si21 -0.00009 -0.00050 0.00307
Si22 -0.00249 -0.00045 0.00028
Si23 0.00046 -0.00044 0.01047
Si24 0.00007 0.00017 -0.00047
Ni1 -0.00046 0.00177 0.00041
Ni2 0.00043 -0.00106 0.00129
Ni3 -0.00008 0.00035 -0.00058
Ni4 0.00016 0.00078 0.00054
Ni5 -0.00010 0.00139 -0.00116
Ni6 0.00014 -0.00092 0.00250
Ni7 -0.00006 0.00014 0.00036
Ni8 -0.00001 -0.00274 -0.00095
Ni9 0.00007 0.00029 0.00065
Ni10 -0.00040 -0.00091 0.00095
Ni11 0.00081 0.00077 0.00224
Ni12 0.00025 -0.00059 0.00233
Ni13 -0.00004 -0.02793 0.02507
Ni14 -0.00012 -0.00073 0.00129
Ni15 -0.00008 -0.00209 0.00193
Ni16 0.00052 -0.00154 -0.00124
Ni17 -0.00043 0.00156 -0.00012
Ni18 0.00015 -0.09113 -0.00185
Ni19 -0.00071 0.00034 -0.00440
Ni20 0.00009 -0.00094 -0.00348
Ni21 0.00058 -0.00009 0.00108
Ni22 -0.00015 0.00016 0.00186
Ni23 -0.00011 0.00153 -0.00378
Ni24 0.00099 0.00046 -0.00282
In1 0.00014 0.00026 -0.00107
In2 -0.00016 0.00001 -0.00046
In3 -0.00008 -0.00046 -0.00255
In4 -0.00018 0.00135 0.00110
In5 0.00078 0.00144 -0.00113
In6 0.00002 0.00004 0.00175
In7 0.00008 0.00125 0.00258
In8 -0.00069 0.00003 0.00004
In9 0.00021 -0.00426 0.01698
In10 -0.00048 -0.01370 -0.01382
In11 0.00013 -0.00233 0.00151
In12 0.00005 -0.00458 0.00178
In13 -0.00013 0.00211 -0.00937
In14 -0.00043 0.00259 -0.00026
In15 0.00017 -0.00053 0.00417
In16 -0.00018 0.00138 0.00336

Si17 moved by -0.00048 -0.00090 0.01497
Si1 -0.00008 -0.00382 -0.00289
Si2 0.00016 0.00171 0.00143
Si3 -0.00005 -0.00063 0.00142
Si4 0.00029 0.00068 -0.00270
Si5 -0.00001 -0.00093 -0.00229
Si6 -0.00008 -0.00062 -0.00054
Si7 -0.00002 -0.00137 -0.00218
Si8 -0.00006 0.00464 0.00455
Si9 0.00016 -0.00181 0.00007
Si10 0.00000 -0.00014 -0.00195
Si11 0.00016 0.00004 0.00334
Si12 -0.00001 -0.00060 -0.00069
Si13 0.00016 -0.00740 0.02292
Si14 -0.00045 -0.00310 -0.00768
Si15 -0.00006 -0.00094 -0.00087
Si16 -0.00132 0.01808 0.01119
Si17 0.00521 0.03082 -0.10577
Si18 -0.00001 0.00029 0.00275
Si19 0.00166 0.00209 0.00404
Si20 -0.00004 0.00019 0.00370
Si21 -0.00008 -0.00088 0.00385
Si22 -0.00253 -0.00054 0.00063
Si23 0.00040 -0.00052 0.01027
Si24 0.00010 0.00041 -0.00161
Ni1 -0.00043 0.00180 0.00047
Ni2 0.00042 -0.00112 0.00120
Ni3 -0.00008 0.00031 -0.00049
Ni4 0.00017 0.00078 0.00051
Ni5 -0.00009 0.00140 -0.00110
Ni6 0.00012 -0.00091 0.00240
Ni7 -0.00004 0.00014 0.00045
Ni8 -0.00005 -0.00273 -0.00099
Ni9 0.00006 0.00031 0.00062
Ni10 -0.00040 -0.00089 0.00100
Ni11 0.00082 0.00078 0.00212
Ni12 0.00024 -0.00051 0.00253
Ni13 -0.00432 -0.01901 0.02190
Ni14 -0.00038 0.00027 -0.00105
Ni15 -0.00001 -0.00099 -0.00259
Ni16 0.00054 -0.00092 0.00557
Ni17 -0.00048 0.00138 -0.00770
Ni18 0.00029 -0.01727 -0.00014
Ni19 -0.00072 0.00032 -0.00411
Ni20 0.00012 0.00004 -0.00132
Ni21 0.00053 -0.00013 0.00090
Ni22 -0.00012 0.00026 0.00233
Ni23 -0.00017 0.00172 -0.00447
Ni24 0.00107 0.00069 -0.00310
In1 0.00015 0.00027 -0.00106
In2 -0.00018 -0.00002 -0.00051
In3 -0.00016 -0.00039 -0.00265
In4 -0.00021 0.00137 0.00111
In5 0.00077 0.00146 -0.00110
In6 0.00002 -0.00017 0.00152
In7 0.00008 0.00132 0.00255
In8 -0.00067 0.00010 -0.00011
In9 0.00066 -0.01537 0.03459
In10 -0.00071 0.01124 0.00839
In11 0.00012 -0.00242 0.00170
In12 0.00005 -0.00454 0.00193
In13 -0.00014 0.00227 -0.00968
In14 -0.00045 0.00258 -0.00024
In15 0.00027 -0.00045 0.00398
In16 -0.00016 0.00138 0.00363

Si17 moved by 0.00048 0.00090 -0.01497
Si1 -0.00004 -0.00385 -0.00277
Si2 0.00012 0.00168 0.00139
Si3 -0.00003 -0.00064 0.00151
Si4 0.00030 0.00061 -0.00275
Si5 -0.00003 -0.00078 -0.00224
Si6 -0.00008 -0.00057 -0.00054
Si7 -0.00001 -0.00139 -0.00207
Si8 -0.00004 0.00464 0.00453
Si9 0.00015 -0.00175 0.00004
Si10 0.00002 -0.00013 -0.00178
Si11 0.00013 0.00004 0.00335
Si12 -0.00007 -0.00065 -0.00102
Si13 -0.00039 0.00525 -0.02351
Si14 -0.00030 -0.00455 -0.00618
Si15 -0.00035 0.00128 -0.00554
Si16 0.00177 -0.01594 -0.01544
Si17 -0.00446 -0.03055 0.11107
Si18 0.00026 -0.00104 -0.00904
Si19 0.00148 0.00223 0.00425
Si20 0.00006 0.00153 0.00022
Si21 -0.00017 0.00011 0.00133
Si22 -0.00245 -0.00053 0.00009
Si23 0.00045 -0.00017 0.01019
Si24 0.00009 0.00013 0.00038
Ni1 -0.00048 0.00177 0.00039
Ni2 0.00044 -0.00118 0.00124
Ni3 -0.00008 0.00041 -0.00056
Ni4 0.00014 0.00069 0.00053
Ni5 -0.00011 0.00138 -0.00115
Ni6 0.00015 -0.00093 0.00245
Ni7 -0.00007 0.00020 0.00034
Ni8 0.00000 -0.00273 -0.00076
Ni9 0.00009 0.00037 0.00050
Ni10 -0.00041 -0.00087 0.00098
Ni11 0.00080 0.00078 0.00219
Ni12 0.00027 -0.00064 0.00226
Ni13 0.00320 0.02102 -0.02080
Ni14 -0.00011 0.00001 0.00381
Ni15 -0.00024 0.00085 0.00209
Ni16 0.00050 0.00108 -0.00776
Ni17 -0.00034 0.00034 0.00800
Ni18 0.00009 0.01379 0.00390
Ni19 -0.00056 0.00062 -0.00459
Ni20 0.00005 -0.00258 -0.00436
Ni21 0.00079 0.00028 0.00105
Ni22 -0.00023 -0.00017 0.00085
Ni23 -0.00008 0.00174 -0.00251
Ni24 0.00077 0.00029 -0.00227
In1 0.00012 0.00026 -0.00107
In2 -0.00014 -0.00001 -0.00042
In3 -0.00007 -0.00059 -0.00241
In4 -0.00016 0.00132 0.00100
In5 0.00076 0.00140 -0.00115
In6 0.00001 0.00007 0.00185
In7 0.00007 0.00117 0.00250
In8 -0.00066 0.00004 0.00020
In9 -0.00095 0.01866 -0.04337
In10 0.00044 -0.01216 -0.00968
In11 0.00009 -0.00227 0.00138
In12 0.00006 -0.00453 0.00190
In13 -0.00011 0.00175 -0.00917
In14 -0.00043 0.00248 -0.00020
In15 0.00014 -0.00047 0.00419
In16 -0.00017 0.00139 0.00316

Si18 moved by 0.01500 0.00000 -0.00028
Si1 -0.00004 -0.00384 -0.00283
Si2 0.00015 0.00171 0.00142
Si3 -0.00004 -0.00064 0.00147
Si4 0.00025 0.00066 -0.00274
Si5 0.00000 -0.00085 -0.00227
Si6 -0.00007 -0.00060 -0.00053
Si7 -0.00002 -0.00139 -0.00212
Si8 -0.00006 0.00463 0.00452
Si9 0.00017 -0.00179 0.00004
Si10 0.00000 -0.00012 -0.00185
Si11 0.00015 0.00005 0.00333
Si12 -0.00006 -0.00065 -0.00087
Si13 0.00029 -0.00084 -0.00076
Si14 0.00342 -0.00430 -0.00725
Si15 0.03471 0.00063 -0.00363
Si16 -0.00008 0.00083 -0.00203
Si17 0.00364 0.00003 0.00156
Si18 -0.13460 -0.00309 0.00117
Si19 0.00226 0.00292 0.00406
Si20 0.00003 0.00089 0.00190
Si21 -0.00011 -0.00042 0.00261
Si22 -0.00269 -0.00126 0.00047
Si23 0.00044 -0.00020 0.01010
Si24 0.00005 0.00026 -0.00061
Ni1 -0.00043 0.00180 0.00043
Ni2 0.00042 -0.00115 0.00121
Ni3 -0.00007 0.00035 -0.00054
Ni4 0.00015 0.00077 0.00055
Ni5 -0.00010 0.00140 -0.00115
Ni6 0.00014 -0.00094 0.00244
Ni7 -0.00005 0.00016 0.00037
Ni8 -0.00005 -0.00278 -0.00092
Ni9 0.00006 0.00034 0.00056
Ni10 -0.00040 -0.00087 0.00100
Ni11 0.00083 0.00082 0.00219
Ni12 0.00025 -0.00057 0.00241
Ni13 0.00052 0.00134 0.00048
Ni14 0.08006 0.00244 -0.00263
Ni15 0.00004 -0.00006 -0.00033
Ni16 0.00077 0.00008 -0.00105
Ni17 -0.00258 0.00114 0.00035
Ni18 -0.00127 -0.00154 0.00214
Ni19 -0.00048 0.00047 -0.00486
Ni20 0.00012 -0.00128 -0.00285
Ni21 -0.00128 -0.00003 0.00105
Ni22 0.00097 0.00006 0.00155
Ni23 -0.00009 0.00174 -0.00348
Ni24 0.00093 0.00056 -0.00179
In1 0.00013 0.00028 -0.00108
In2 -0.00015 -0.00003 -0.00048
In3 -0.00017 -0.00050 -0.00252
In4 -0.00019 0.00131 0.00103
In5 0.00073 0.00145 -0.00114
In6 0.00000 -0.00006 0.00169
In7 0.00008 0.00125 0.00253
In8 -0.00061 0.00006 0.00004
In9 0.01710 0.00119 -0.00345
In10 -0.00288 -0.00047 -0.00041
In11 0.00010 -0.00234 0.00155
In12 0.00007 -0.00454 0.00191
In13 -0.00006 0.00204 -0.00940
In14 -0.00040 0.00259 -0.00014
In15 0.00022 -0.00048 0.00415
In16 -0.00021 0.00136 0.00340

Si18 moved by -0.01500 0.00000 0.00028
Si1 -0.00008 -0.00383 -0.00283
Si2 0.00013 0.00169 0.00140
Si3 -0.00004 -0.00063 0.00146
Si4 0.00034 0.00063 -0.00271
Si5 -0.00003 -0.00086 -0.00227
Si6 -0.00008 -0.00059 -0.00054
Si7 -0.00002 -0.00136 -0.00212
Si8 -0.00004 0.00465 0.00455
Si9 0.00014 -0.00176 0.00008
Si10 0.00001 -0.00014 -0.00187
Si11 0.00014 0.00003 0.00336
Si12 -0.00002 -0.00060 -0.00083
Si13 -0.00054 -0.00074 -0.00078
Si14 -0.00417 -0.00338 -0.00656
Si15 -0.03517 -0.00177 -0.00403
Si16 0.00066 0.00074 -0.00199
Si17 -0.00331 0.00009 0.00183
Si18 0.13490 -0.00021 -0.00375
Si19 0.00087 0.00140 0.00426
Si20 -0.00001 0.00078 0.00195
Si21 -0.00014 -0.00037 0.00256
Si22 -0.00229 0.00016 0.00026
Si23 0.00042 -0.00048 0.01034
Si24 0.00014 0.00028 -0.00062
Ni1 -0.00048 0.00176 0.00043
Ni2 0.00044 -0.00114 0.00122
Ni3 -0.00008 0.00037 -0.00051
Ni4 0.00015 0.00070 0.00049
Ni5 -0.00010 0.00139 -0.00111
Ni6 0.00013 -0.00090 0.00241
Ni7 -0.00005 0.00018 0.00041
Ni8 0.00000 -0.00267 -0.00083
Ni9 0.00009 0.00034 0.00056
Ni10 -0.00041 -0.00089 0.00098
Ni11 0.00079 0.00075 0.00210
Ni12 0.00026 -0.00059 0.00239
Ni13 -0.00133 0.00131 0.00042
Ni14 -0.08053 0.00081 0.00244
Ni15 -0.00028 -0.00010 -0.00027
Ni16 0.00027 0.00010 -0.00108
Ni17 0.00174 0.00100 0.00001
Ni18 0.00165 -0.00156 0.00184
Ni19 -0.00080 0.00047 -0.00384
Ni20 0.00005 -0.00125 -0.00281
Ni21 0.00260 0.00022 0.00091
Ni22 -0.00135 0.00005 0.00167
Ni23 -0.00016 0.00173 -0.00347
Ni24 0.00093 0.00042 -0.00359
In1 0.00014 0.00025 -0.00105
In2 -0.00016 -0.00001 -0.00046
In3 -0.00005 -0.00048 -0.00254
In4 -0.00018 0.00139 0.00108
In5 0.00079 0.00140 -0.00111
In6 0.00003 -0.00004 0.00168
In7 0.00007 0.00124 0.00253
In8 -0.00072 0.00008 0.00005
In9 -0.01731 0.00150 -0.00220
In10 0.00254 -0.00009 -0.00102
In11 0.00012 -0.00236 0.00153
In12 0.00004 -0.00453 0.00192
In13 -0.00019 0.00197 -0.00943
In14 -0.00048 0.00247 -0.00029
In15 0.00018 -0.00043 0.00402
In16 -0.00012 0.00142 0.00340

Si18 moved by -0.00002 0.01500 -0.00033
Si1 -0.00004 -0.00386 -0.00283
Si2 0.00013 0.00171 0.00144
Si3 -0.00004 -0.00066 0.00144
Si4 0.00028 0.00066 -0.00270
Si5 -0.00002 -0.00083 -0.00230
Si6 -0.00007 -0.00056 -0.00053
Si7 -0.00001 -0.00141 -0.00214
Si8 -0.00005 0.00465 0.00453
Si9 0.00017 -0.00175 0.00013
Si10 0.00001 -0.00014 -0.00190
Si11 0.00013 0.00002 0.00328
Si12 -0.00004 -0.00065 -0.00087
Si13 -0.00014 -0.00124 -0.00042
Si14 -0.00034 0.00066 -0.01715
Si15 0.00059 0.02164 0.00857
Si16 0.00032 0.00094 -0.00211
Si17 0.00012 0.00186 0.00235
Si18 -0.00065 -0.17139 0.02361
Si19 0.00126 0.00219 0.00468
Si20 -0.00002 0.00083 0.00188
Si21 -0.00012 -0.00031 0.00255
Si22 -0.00210 -0.00041 0.00003
Si23 0.00052 -0.00047 0.01029
Si24 0.00013 0.00036 -0.00052
Ni1 -0.00047 0.00181 0.00049
Ni2 0.00044 -0.00120 0.00116
Ni3 -0.00008 0.00038 -0.00049
Ni4 0.00015 0.00069 0.00052
Ni5 -0.00011 0.00141 -0.00108
Ni6 0.00014 -0.00093 0.00241
Ni7 -0.00006 0.00013 0.00042
Ni8 -0.00003 -0.00273 -0.00084
Ni9 0.00008 0.00035 0.00050
Ni10 -0.00041 -0.00085 0.00109
Ni11 0.00080 0.00079 0.00210
Ni12 0.00026 -0.00055 0.00247
Ni13 -0.00043 0.00207 0.00023
Ni14 -0.00057 0.02932 -0.02262
Ni15 -0.00013 0.00005 -0.00019
Ni16 0.00053 0.00004 -0.00125
Ni17 -0.00031 0.09222 0.00390
Ni18 0.00018 -0.00202 0.00227
Ni19 -0.00038 0.00084 -0.00481
Ni20 0.00014 -0.00134 -0.00235
Ni21 0.00075 0.00201 -0.00125
Ni22 -0.00043 0.00157 0.00163
Ni23 -0.00014 0.00175 -0.00363
Ni24 0.00103 0.00044 -0.00329
In1 0.00012 0.00027 -0.00104
In2 -0.00016 -0.00002 -0.00048
In3 -0.00004 -0.00041 -0.00269
In4 -0.00017 0.00139 0.00104
In5 0.00073 0.00143 -0.00117
In6 0.00001 -0.00017 0.00167
In7 0.00008 0.00129 0.00253
In8 -0.00066 0.00012 0.00004
In9 0.00025 0.01461 0.01082
In10 -0.00075 0.00484 -0.02090
In11 0.00005 -0.00242 0.00161
In12 0.00005 -0.00448 0.00195
In13 -0.00014 0.00201 -0.00943
In14 -0.00040 0.00256 -0.00001
In15 0.00017 -0.00047 0.00401
In16 -0.00017 0.00136 0.00336

Si18 moved by 0.00002 -0.01500 0.00033
Si1 -0.00008 -0.00381 -0.00284
Si2 0.00014 0.00168 0.00139
Si3 -0.00004 -0.00060 0.00149
Si4 0.00031 0.00064 -0.00275
Si5 -0.00002 -0.00089 -0.00223
Si6 -0.00009 -0.00062 -0.00055
Si7 -0.00002 -0.00135 -0.00210
Si8 -0.00005 0.00463 0.00454
Si9 0.00014 -0.00180 -0.00001
Si10 0.00000 -0.00012 -0.00183
Si11 0.00016 0.00007 0.00341
Si12 -0.00004 -0.00060 -0.00084
Si13 -0.00011 -0.00034 -0.00112
Si14 -0.00043 -0.00852 0.00288
Si15 -0.00102 -0.02134 -0.01571
Si16 0.00026 0.00063 -0.00192
Si17 0.00021 -0.00176 0.00106
Si18 0.00091 0.17376 -0.02873
Si19 0.00187 0.00216 0.00356
Si20 0.00004 0.00085 0.00198
Si21 -0.00013 -0.00049 0.00261
Si22 -0.00289 -0.00068 0.00066
Si23 0.00033 -0.00023 0.01014
Si24 0.00007 0.00018 -0.00070
Ni1 -0.00045 0.00175 0.00037
Ni2 0.00042 -0.00109 0.00128
Ni3 -0.00007 0.00035 -0.00055
Ni4 0.00016 0.00077 0.00052
Ni5 -0.00009 0.00137 -0.00117
Ni6 0.00012 -0.00091 0.00244
Ni7 -0.00004 0.00022 0.00037
Ni8 -0.00002 -0.00273 -0.00092
Ni9 0.00007 0.00033 0.00062
Ni10 -0.00040 -0.00091 0.00090
Ni11 0.00082 0.00078 0.00220
Ni12 0.00024 -0.00061 0.00232
Ni13 -0.00038 0.00060 0.00069
Ni14 0.00012 -0.02886 0.02475
Ni15 -0.00011 -0.00021 -0.00041
Ni16 0.00051 0.00014 -0.00088
Ni17 -0.00051 -0.09373 -0.00367
Ni18 0.00019 -0.00106 0.00162
Ni19 -0.00090 0.00010 -0.00387
Ni20 0.00003 -0.00120 -0.00332
Ni21 0.00055 -0.00180 0.00318
Ni22 0.00008 -0.00153 0.00163
Ni23 -0.00011 0.00173 -0.00332
Ni24 0.00081 0.00054 -0.00207
In1 0.00014 0.00027 -0.00109
In2 -0.00016 -0.00001 -0.00045
In3 -0.00018 -0.00058 -0.00237
In4 -0.00020 0.00131 0.00106
In5 0.00079 0.00143 -0.00108
In6 0.00002 0.00008 0.00171
In7 0.00007 0.00119 0.00253
In8 -0.00067 0.00002 0.00005
In9 -0.00050 -0.01254 -0.01674
In10 0.00043 -0.00523 0.02016
In11 0.00017 -0.00227 0.00146
In12 0.00006 -0.00459 0.00188
In13 -0.00011 0.00200 -0.00940
In14 -0.00047 0.00249 -0.00041
In15 0.00023 -0.00043 0.00415
In16 -0.00016 0.00142 0.00344

Si18 moved by -0.00048 -0.00090 0.01497
Si1 -0.00006 -0.00380 -0.00285
Si2 0.00016 0.00167 0.00145
Si3 -0.00004 -0.00066 0.00145
Si4 0.00030 0.00071 -0.00266
Si5 0.00000 -0.00086 -0.00216
Si6 -0.00009 -0.00055 -0.00054
Si7 -0.00002 -0.00138 -0.00213
Si8 -0.00004 0.00460 0.00448
Si9 0.00015 -0.00168 0.00013
Si10 0.00001 -0.00012 -0.00189
Si11 0.00015 0.00002 0.00337
Si12 0.00000 -0.00059 -0.00061
Si13 -0.00018 -0.00017 -0.00124
Si14 0.00027 -0.01157 0.01742
Si15 -0.00122 0.01626 0.00975
Si16 0.00038 -0.00030 0.00063
Si17 -0.00012 0.00129 0.00770
Si18 0.00473 0.03355 -0.11418
Si19 0.00184 0.00269 0.00558
Si20 -0.00001 0.00059 0.00159
Si21 -0.00011 -0.00034 0.00282
Si22 -0.00249 -0.00102 0.00103
Si23 0.00020 -0.00086 0.01070
Si24 0.00013 0.00031 -0.00093
Ni1 -0.00045 0.00187 0.00049
Ni2 0.00043 -0.00119 0.00125
Ni3 -0.00007 0.00030 -0.00030
Ni4 0.00015 0.00065 0.00034
Ni5 -0.00010 0.00139 -0.00116
Ni6 0.00010 -0.00095 0.00229
Ni7 -0.00007 0.00018 0.00035
Ni8 -0.00004 -0.00270 -0.00085
Ni9 0.00008 0.00033 0.00051
Ni10 -0.00041 -0.00088 0.00100
Ni11 0.00080 0.00072 0.00191
Ni12 0.00024 -0.00059 0.00243
Ni13 -0.00054 0.00123 -0.00196
Ni14 -0.00465 -0.01983 0.02208
Ni15 -0.00015 -0.00019 -0.00047
Ni16 0.00052 0.00005 -0.00052
Ni17 0.00006 -0.01463 -0.00160
Ni18 0.00020 -0.00113 -0.00596
Ni19 -0.00155 0.00051 -0.00303
Ni20 0.00008 -0.00094 -0.00267
Ni21 0.00046 -0.00188 -0.00074
Ni22 -0.00018 0.00022 0.00846
Ni23 -0.00014 0.00175 -0.00357
Ni24 0.00186 0.00031 -0.00346
In1 0.00015 0.00031 -0.00109
In2 -0.00018 -0.00006 -0.00046
In3 -0.00012 -0.00072 -0.00245
In4 -0.00017 0.00136 0.00105
In5 0.00076 0.00140 -0.00108
In6 0.00001 -0.00005 0.00171
In7 0.00008 0.00127 0.00251
In8 -0.00068 0.00010 0.00010
In9 -0.00102 0.01278 0.00606
In10 0.00087 -0.01771 0.03871
In11 0.00014 -0.00224 0.00154
In12 0.00006 -0.00452 0.00204
In13 -0.00014 0.00198 -0.00960
In14 -0.00051 0.00261 -0.00050
In15 0.00032 -0.00041 0.00432
In16 -0.00016 0.00150 0.00341

Si18 moved by 0.00048 0.00090 -0.01497
Si1 -0.00006 -0.00386 -0.00281
Si2 0.00012 0.00173 0.00137
Si3 -0.00004 -0.00060 0.00148
Si4 0.00028 0.00058 -0.00280
Si5 -0.00003 -0.00086 -0.00238
Si6 -0.00007 -0.00063 -0.00054
Si7 -0.00001 -0.00138 -0.00211
Si8 -0.00006 0.00469 0.00460
Si9 0.00016 -0.00187 -0.00001
Si10 0.00000 -0.00015 -0.00183
Si11 0.00014 0.00006 0.00331
Si12 -0.00008 -0.00065 -0.00109
Si13 -0.00007 -0.00141 -0.00030
Si14 -0.00107 0.00460 -0.03233
Si15 0.00094 -0.01647 -0.01603
Si16 0.00021 0.00187 -0.00468
Si17 0.00044 -0.00116 -0.00416
Si18 -0.00490 -0.03459 0.10639
Si19 0.00129 0.00153 0.00262
Si20 0.00003 0.00109 0.00226
Si21 -0.00014 -0.00045 0.00234
Si22 -0.00252 -0.00005 -0.00030
Si23 0.00065 0.00018 0.00975
Si24 0.00007 0.00024 -0.00030
Ni1 -0.00047 0.00170 0.00038
Ni2 0.00043 -0.00111 0.00119
Ni3 -0.00009 0.00042 -0.00075
Ni4 0.00015 0.00081 0.00070
Ni5 -0.00010 0.00139 -0.00109
Ni6 0.00016 -0.00090 0.00256
Ni7 -0.00004 0.00016 0.00044
Ni8 -0.00001 -0.00276 -0.00090
Ni9 0.00007 0.00034 0.00060
Ni10 -0.00040 -0.00088 0.00098
Ni11 0.00081 0.00084 0.00240
Ni12 0.00026 -0.00056 0.00236
Ni13 -0.00027 0.00142 0.00286
Ni14 0.00450 0.02076 -0.01943
Ni15 -0.00009 0.00004 -0.00013
Ni16 0.00052 0.00011 -0.00162
Ni17 -0.00088 0.01678 0.00212
Ni18 0.00018 -0.00197 0.00995
Ni19 0.00028 0.00043 -0.00568
Ni20 0.00009 -0.00160 -0.00297
Ni21 0.00087 0.00203 0.00261
Ni22 -0.00017 -0.00015 -0.00521
Ni23 -0.00011 0.00172 -0.00338
Ni24 -0.00001 0.00068 -0.00196
In1 0.00011 0.00022 -0.00104
In2 -0.00014 0.00002 -0.00047
In3 -0.00011 -0.00026 -0.00261
In4 -0.00019 0.00133 0.00106
In5 0.00076 0.00145 -0.00117
In6 0.00002 -0.00006 0.00166
In7 0.00006 0.00122 0.00254
In8 -0.00065 0.00004 -0.00001
In9 0.00071 -0.01034 -0.01230
In10 -0.00111 0.01598 -0.03753
In11 0.00007 -0.00246 0.00153
In12 0.00005 -0.00455 0.00179
In13 -0.00011 0.00202 -0.00924
In14 -0.00036 0.00243 0.00007
In15 0.00008 -0.00050 0.00385
In16 -0.00017 0.00129 0.00339

Si19 moved by 0.01500 0.00000 -0.00028
Si1 -0.00008 -0.00379 -0.00284
Si2 0.00014 0.00169 0.00140
Si3 -0.00004 -0.00063 0.00147
Si4 0.00032 0.00062 -0.00276
Si5 -0.00003 -0.00085 -0.00228
Si6 -0.00008 -0.00062 -0.00055
Si7 -0.00002 -0.00137 -0.00210
Si8 -0.00006 0.00461 0.00462
Si9 0.00016 -0.00177 0.00001
Si10 0.00001 -0.00014 -0.00186
Si11 0.00014 0.00004 0.00334
Si12 0.00001 -0.00061 -0.00070
Si13 -0.00011 -0.00080 -0.00081
Si14 0.01510 -0.00372 -0.00568
Si15 0.00339 0.00037 -0.00255
Si16 0.00030 0.00079 -0.00209
Si17 0.00018 0.00006 0.00177
Si18 0.00083 -0.00066 -0.00282
Si19 -0.19221 -0.00109 -0.02261
Si20 0.00000 0.00085 0.00196
Si21 -0.00013 -0.00039 0.00260
Si22 0.00081 0.00048 0.00213
Si23 0.00270 -0.00007 0.00791
Si24 0.00011 0.00026 -0.00063
Ni1 -0.00046 0.00177 0.00044
Ni2 0.00043 -0.00113 0.00123
Ni3 -0.00009 0.00037 -0.00055
Ni4 0.00017 0.00071 0.00042
Ni5 -0.00010 0.00139 -0.00114
Ni6 0.00014 -0.00091 0.00243
Ni7 -0.00005 0.00016 0.00035
Ni8 -0.00003 -0.00270 -0.00098
Ni9 0.00007 0.00034 0.00055
Ni10 -0.00041 -0.00087 0.00099
Ni11 0.00083 0.00078 0.00221
Ni12 0.00026 -0.00058 0.00241
Ni13 -0.00040 0.00136 0.00044
Ni14 0.00023 0.00039 0.00138
Ni15 -0.00012 -0.00011 -0.00028
Ni16 0.00053 0.00010 -0.00106
Ni17 0.00018 0.00060 0.00105
Ni18 0.00020 -0.00153 0.00196
Ni19 0.00701 -0.00988 0.01148
Ni20 0.00009 -0.00125 -0.00284
Ni21 0.07632 0.00202 -0.00255
Ni22 0.07563 0.00144 0.00001
Ni23 -0.00013 0.00175 -0.00352
Ni24 0.00849 0.00940 0.00930
In1 0.00013 0.00024 -0.00107
In2 -0.00016 0.00000 -0.00046
In3 -0.00045 -0.00018 -0.00338
In4 -0.00019 0.00117 0.00107
In5 0.00071 0.00142 -0.00113
In6 0.00001 -0.00005 0.00169
In7 0.00008 0.00125 0.00253
In8 -0.00063 0.00010 -0.00022
In9 0.00007 0.00113 -0.00336
In10 -0.00015 -0.00021 -0.00067
In11 0.00013 -0.00236 0.00162
In12 0.00006 -0.00453 0.00191
In13 -0.00013 0.00200 -0.00939
In14 -0.00030 0.00273 -0.00043
In15 0.00076 -0.00100 0.00718
In16 -0.00017 0.00140 0.00340

Si19 moved by -0.01500 0.00000 0.00028
Si1 -0.00004 -0.00388 -0.00283
Si2 0.00014 0.00170 0.00142
Si3 -0.00004 -0.00064 0.00146
Si4 0.00027 0.00067 -0.00270
Si5 0.00000 -0.00086 -0.00226
Si6 -0.00008 -0.00056 -0.00053
Si7 -0.00001 -0.00139 -0.00214
Si8 -0.00004 0.00468 0.00445
Si9 0.00015 -0.00178 0.00010
Si10 0.00000 -0.00013 -0.00187
Si11 0.00015 0.00004 0.00335
Si12 -0.00009 -0.00064 -0.00101
Si13 -0.00014 -0.00077 -0.00073
Si14 -0.01579 -0.00381 -0.00796
Si15 -0.00383 -0.00005 -0.00384
Si16 0.00029 0.00076 -0.00192
Si17 0.00015 0.00005 0.00159
Si18 -0.00057 -0.00004 -0.00333
Si19 0.19501 0.00536 0.02699
Si20 0.00002 0.00082 0.00191
Si21 -0.00012 -0.00040 0.00258
Si22 -0.00571 -0.00153 -0.00156
Si23 -0.00185 -0.00064 0.01248
Si24 0.00008 0.00028 -0.00060
Ni1 -0.00045 0.00180 0.00042
Ni2 0.00043 -0.00116 0.00120
Ni3 -0.00007 0.00035 -0.00050
Ni4 0.00014 0.00076 0.00063
Ni5 -0.00010 0.00140 -0.00112
Ni6 0.00013 -0.00093 0.00242
Ni7 -0.00005 0.00018 0.00044
Ni8 -0.00002 -0.00275 -0.00078
Ni9 0.00007 0.00034 0.00056
Ni10 -0.00040 -0.00089 0.00099
Ni11 0.00079 0.00078 0.00210
Ni12 0.00025 -0.00058 0.00238
Ni13 -0.00041 0.00130 0.00043
Ni14 -0.00074 -0.00019 0.00137
Ni15 -0.00012 -0.00005 -0.00034
Ni16 0.00051 0.00009 -0.00106
Ni17 -0.00100 0.00115 -0.00069
Ni18 0.00018 -0.00155 0.00197
Ni19 -0.00815 0.01085 -0.02031
Ni20 0.00008 -0.00128 -0.00284
Ni21 -0.07503 -0.00561 0.00654
Ni22 -0.07592 0.00232 0.00527
Ni23 -0.00012 0.00172 -0.00344
Ni24 -0.00657 -0.00848 -0.01481
In1 0.00013 0.00029 -0.00106
In2 -0.00016 -0.00003 -0.00047
In3 0.00025 -0.00081 -0.00168
In4 -0.00018 0.00153 0.00104
In5 0.00082 0.00144 -0.00112
In6 0.00002 -0.00005 0.00169
In7 0.00007 0.00123 0.00253
In8 -0.00070 0.00004 0.00031
In9 -0.00028 0.00097 -0.00299
In10 -0.00017 -0.00037 -0.00048
In11 0.00008 -0.00233 0.00146
In12 0.00005 -0.00454 0.00192
In13 -0.00013 0.00201 -0.00943
In14 -0.00058 0.00232 0.00000
In15 -0.00038 0.00009 0.00101
In16 -0.00017 0.00138 0.00339

Si19 moved by -0.00002 0.01500 -0.00033
Si1 -0.00008 -0.00379 -0.00281
Si2 0.00017 0.00167 0.00148
Si3 -0.00002 -0.00063 0.00147
Si4 0.00028 0.00062 -0.00281
Si5 -0.00001 -0.00084 -0.00236
Si6 -0.00009 -0.00057 -0.00054
Si7 0.00000 -0.00136 -0.00216
Si8 -0.00008 0.00456 0.00456
Si9 0.00012 -0.00178 -0.00005
Si10 -0.00001 -0.00011 -0.00186
Si11 0.00015 0.00005 0.00335
Si12 0.00012 -0.00060 -0.00092
Si13 -0.00007 -0.00070 -0.00084
Si14 -0.00034 0.01540 -0.01216
Si15 -0.00047 -0.00134 -0.00379
Si16 0.00024 0.00070 -0.00193
Si17 0.00025 0.00006 0.00162
Si18 0.00090 -0.00035 -0.00252
Si19 -0.00027 -0.10890 0.01294
Si20 0.00005 0.00081 0.00189
Si21 -0.00015 -0.00041 0.00256
Si22 -0.00174 0.00682 -0.00076
Si23 0.00082 -0.00309 0.01043
Si24 0.00009 0.00016 -0.00072
Ni1 -0.00043 0.00172 0.00046
Ni2 0.00040 -0.00113 0.00122
Ni3 -0.00004 0.00038 -0.00059
Ni4 0.00018 0.00079 0.00064
Ni5 -0.00010 0.00140 -0.00112
Ni6 0.00012 -0.00089 0.00254
Ni7 -0.00005 0.00015 0.00036
Ni8 -0.00005 -0.00278 -0.00082
Ni9 0.00006 0.00032 0.00057
Ni10 -0.00040 -0.00088 0.00098
Ni11 0.00073 0.00082 0.00246
Ni12 0.00025 -0.00056 0.00242
Ni13 -0.00048 0.00141 0.00033
Ni14 -0.00034 0.00121 0.00204
Ni15 -0.00012 -0.00005 -0.00036
Ni16 0.00054 0.00014 -0.00094
Ni17 -0.00112 0.00126 -0.00121
Ni18 0.00007 -0.00166 0.00169
Ni19 -0.00879 0.01289 -0.02735
Ni20 0.00011 -0.00121 -0.00273
Ni21 0.00029 0.02929 -0.01379
Ni22 0.00286 0.03063 0.01845
Ni23 -0.00011 0.00176 -0.00346
Ni24 0.00810 0.01358 0.01607
In1 0.00014 0.00025 -0.00105
In2 -0.00016 -0.00002 -0.00048
In3 -0.00030 -0.00050 -0.00223
In4 -0.00010 0.00129 0.00116
In5 0.00057 0.00131 -0.00122
In6 0.00001 -0.00004 0.00166
In7 0.00007 0.00122 0.00252
In8 -0.00053 0.00012 -0.00001
In9 -0.00024 0.00119 -0.00280
In10 -0.00024 -0.00051 -0.00052
In11 -0.00019 -0.00222 0.00159
In12 0.00003 -0.00458 0.00191
In13 -0.00012 0.00211 -0.00942
In14 -0.00014 0.00262 -0.00065
In15 -0.00018 0.00143 0.00413
In16 -0.00017 0.00136 0.00348

Si19 moved by 0.00002 -0.01500 0.00033
Si1 -0.00004 -0.00388 -0.00285
Si2 0.00011 0.00172 0.00134
Si3 -0.00006 -0.00064 0.00146
Si4 0.00031 0.00067 -0.00264
Si5 -0.00002 -0.00088 -0.00218
Si6 -0.00007 -0.00061 -0.00053
Si7 -0.00004 -0.00140 -0.00209
Si8 -0.00003 0.00473 0.00451
Si9 0.00019 -0.00177 0.00016
Si10 0.00002 -0.00016 -0.00186
Si11 0.00014 0.00003 0.00334
Si12 -0.00020 -0.00065 -0.00080
Si13 -0.00018 -0.00086 -0.00070
Si14 -0.00042 -0.02340 -0.00079
Si15 0.00001 0.00172 -0.00273
Si16 0.00035 0.00085 -0.00208
Si17 0.00008 0.00006 0.00175
Si18 -0.00065 -0.00039 -0.00366
Si19 0.00416 0.11360 -0.00492
Si20 -0.00003 0.00086 0.00197
Si21 -0.00010 -0.00037 0.00262
Si22 -0.00309 -0.00787 0.00114
Si23 0.00003 0.00244 0.01004
Si24 0.00010 0.00038 -0.00050
Ni1 -0.00049 0.00184 0.00040
Ni2 0.00046 -0.00117 0.00122
Ni3 -0.00011 0.00034 -0.00047
Ni4 0.00013 0.00067 0.00041
Ni5 -0.00009 0.00139 -0.00113
Ni6 0.00014 -0.00095 0.00232
Ni7 -0.00005 0.00020 0.00043
Ni8 0.00000 -0.00268 -0.00092
Ni9 0.00009 0.00036 0.00055
Ni10 -0.00041 -0.00088 0.00100
Ni11 0.00089 0.00074 0.00185
Ni12 0.00025 -0.00059 0.00238
Ni13 -0.00034 0.00126 0.00055
Ni14 -0.00019 -0.00097 0.00085
Ni15 -0.00013 -0.00011 -0.00025
Ni16 0.00050 0.00005 -0.00119
Ni17 0.00028 0.00044 0.00155
Ni18 0.00031 -0.00144 0.00224
Ni19 0.00715 -0.01175 0.01774
Ni20 0.00006 -0.00132 -0.00294
Ni21 0.00094 -0.02982 0.01647
Ni22 -0.00326 -0.02983 -0.01451
Ni23 -0.00014 0.00172 -0.00350
Ni24 -0.00656 -0.01292 -0.02229
In1 0.00013 0.00029 -0.00108
In2 -0.00015 -0.00002 -0.00045
In3 0.00010 -0.00054 -0.00281
In4 -0.00027 0.00140 0.00093
In5 0.00095 0.00155 -0.00102
In6 0.00001 -0.00007 0.00171
In7 0.00008 0.00126 0.00253
In8 -0.00080 0.00002 0.00011
In9 0.00002 0.00089 -0.00361
In10 -0.00009 -0.00007 -0.00062
In11 0.00040 -0.00247 0.00148
In12 0.00008 -0.00449 0.00191
In13 -0.00014 0.00190 -0.00941
In14 -0.00074 0.00246 0.00021
In15 0.00059 -0.00231 0.00405
In16 -0.00016 0.00143 0.00332

Si19 moved by -0.00048 -0.00090 0.01497
Si1 -0.00004 -0.00375 -0.00284
Si2 0.00012 0.00172 0.00142
Si3 -0.00004 -0.00062 0.00148
Si4 0.00030 0.00061 -0.00273
Si5 -0.00002 -0.00085 -0.00224
Si6 -0.00005 -0.00063 -0.00052
Si7 -0.00002 -0.00140 -0.00207
Si8 -0.00003 0.00455 0.00451
Si9 0.00019 -0.00182 0.00005
Si10 0.00001 -0.00011 -0.00181
Si11 0.00014 0.00004 0.00334
Si12 -0.00003 -0.00034 -0.00067
Si13 -0.00009 -0.00077 -0.00074
Si14 -0.00123 -0.01156 -0.00049
Si15 0.00028 0.00065 0.01088
Si16 0.00030 0.00070 -0.00192
Si17 0.00010 0.00009 0.00158
Si18 -0.00001 0.00026 -0.00157
Si19 -0.01813 0.01479 -0.13133
Si20 0.00000 0.00082 0.00197
Si21 -0.00011 -0.00036 0.00261
Si22 -0.00132 -0.00187 -0.00831
Si23 -0.00337 0.00069 0.02702
Si24 0.00010 0.00030 -0.00062
Ni1 -0.00049 0.00177 0.00038
Ni2 0.00045 -0.00113 0.00123
Ni3 -0.00008 0.00039 -0.00046
Ni4 0.00015 0.00070 0.00043
Ni5 -0.00012 0.00139 -0.00118
Ni6 0.00013 -0.00090 0.00237
Ni7 -0.00006 0.00017 0.00037
Ni8 -0.00002 -0.00269 -0.00125
Ni9 0.00009 0.00035 0.00057
Ni10 -0.00040 -0.00091 0.00094
Ni11 0.00085 0.00078 0.00221
Ni12 0.00026 -0.00061 0.00233
Ni13 -0.00038 0.00131 0.00026
Ni14 -0.00074 0.00149 0.00427
Ni15 -0.00018 -0.00013 -0.00030
Ni16 0.00053 0.00014 -0.00107
Ni17 -0.00060 0.00096 0.00071
Ni18 0.00019 -0.00142 0.00182
Ni19 0.01378 -0.02428 0.03429
Ni20 0.00009 -0.00131 -0.00285
Ni21 -0.00054 -0.01414 0.01453
Ni22 -0.00094 0.01147 0.01594
Ni23 -0.00013 0.00175 -0.00348
Ni24 0.01139 0.02166 0.02670
In1 0.00012 0.00025 -0.00108
In2 -0.00015 -0.00002 -0.00046
In3 0.00028 -0.00117 -0.00286
In4 -0.00017 0.00122 0.00148
In5 0.00077 0.00134 -0.00151
In6 0.00002 -0.00003 0.00170
In7 0.00007 0.00124 0.00253
In8 -0.00063 0.00022 0.00001
In9 -0.00008 0.00094 -0.00341
In10 -0.00019 -0.00034 -0.00087
In11 0.00010 -0.00271 0.00203
In12 0.00005 -0.00453 0.00193
In13 -0.00013 0.00201 -0.00942
In14 -0.00043 0.00295 -0.00052
In15 0.00025 -0.00067 0.01132
In16 -0.00017 0.00137 0.00338

Si19 moved by 0.00048 0.00090 -0.01497
Si1 -0.00008 -0.00391 -0.00282
Si2 0.00015 0.00168 0.00140
Si3 -0.00004 -0.00064 0.00145
Si4 0.00029 0.00069 -0.00272
Si5 -0.00001 -0.00086 -0.00229
Si6 -0.00010 -0.00055 -0.00055
Si7 -0.00001 -0.00136 -0.00217
Si8 -0.00007 0.00474 0.00455
Si9 0.00012 -0.00173 0.00007
Si10 0.00001 -0.00015 -0.00192
Si11 0.00015 0.00004 0.00334
Si12 -0.00005 -0.00090 -0.00104
Si13 -0.00016 -0.00080 -0.00080
Si14 0.00052 0.00358 -0.01308
Si15 -0.00066 -0.00026 -0.01722
Si16 0.00029 0.00085 -0.00209
Si17 0.00023 0.00003 0.00178
Si18 0.00026 -0.00094 -0.00451
Si19 0.02374 -0.01038 0.14468
Si20 0.00002 0.00085 0.00189
Si21 -0.00014 -0.00043 0.00256
Si22 -0.00355 0.00090 0.00910
Si23 0.00440 -0.00142 -0.00714
Si24 0.00009 0.00024 -0.00060
Ni1 -0.00043 0.00180 0.00048
Ni2 0.00041 -0.00116 0.00120
Ni3 -0.00008 0.00034 -0.00059
Ni4 0.00016 0.00077 0.00062
Ni5 -0.00007 0.00139 -0.00108
Ni6 0.00013 -0.00094 0.00248
Ni7 -0.00004 0.00017 0.00042
Ni8 -0.00003 -0.00276 -0.00050
Ni9 0.00006 0.00033 0.00054
Ni10 -0.00041 -0.00085 0.00105
Ni11 0.00077 0.00078 0.00209
Ni12 0.00024 -0.00055 0.00246
Ni13 -0.00043 0.00135 0.00059
Ni14 0.00027 -0.00127 -0.00139
Ni15 -0.00007 -0.00002 -0.00032
Ni16 0.00051 0.00004 -0.00106
Ni17 -0.00022 0.00077 -0.00037
Ni18 0.00019 -0.00167 0.00211
Ni19 -0.01639 0.02696 -0.04563
Ni20 0.00008 -0.00122 -0.00281
Ni21 0.00152 0.01409 -0.01292
Ni22 0.00031 -0.01143 -0.01306
Ni23 -0.00012 0.00173 -0.00348
Ni24 -0.01045 -0.02210 -0.03378
In1 0.00015 0.00028 -0.00105
In2 -0.00017 -0.00002 -0.00047
In3 -0.00050 0.00018 -0.00218
In4 -0.00020 0.00148 0.00062
In5 0.00075 0.00151 -0.00074
In6 0.00001 -0.00007 0.00168
In7 0.00008 0.00124 0.00252
In8 -0.00069 -0.00009 0.00010
In9 -0.00015 0.00115 -0.00294
In10 -0.00013 -0.00023 -0.00028
In11 0.00011 -0.00197 0.00103
In12 0.00006 -0.00454 0.00190
In13 -0.00012 0.00201 -0.00941
In14 -0.00046 0.00210 0.00010
In15 0.00013 -0.00023 -0.00325
In16 -0.00016 0.00142 0.00342

Si20 moved by 0.01500 0.00000 -0.00028
Si1 -0.00007 -0.00384 -0.00284
Si2 0.00013 0.00170 0.00142
Si3 -0.00001 -0.00065 0.00147
Si4 0.00030 0.00066 -0.00273
Si5 -0.00002 -0.00084 -0.00227
Si6 -0.00009 -0.00059 -0.00054
Si7 -0.00001 -0.00138 -0.00213
Si8 -0.00006 0.00465 0.00453
Si9 0.00016 -0.00178 0.00007
Si10 -0.00002 -0.00013 -0.00186
Si11 0.00019 0.00004 0.00335
Si12 -0.00005 -0.00063 -0.00085
Si13 0.01950 -0.00075 -0.00121
Si14 -0.00045 -0.00386 -0.00695
Si15 -0.00015 0.00019 -0.00325
Si16 0.00126 0.00078 -0.00203
Si17 0.00155 0.00005 0.00166
Si18 0.00014 -0.00040 -0.00309
Si19 0.00156 0.00220 0.00413
Si20 -0.19766 0.00025 0.00609
Si21 0.00406 -0.00036 0.00256
Si22 -0.00249 -0.00061 0.00037
Si23 0.00043 -0.00030 0.01021
Si24 0.00338 0.00022 -0.00065
Ni1 -0.00046 0.00179 0.00043
Ni2 0.00043 -0.00115 0.00122
Ni3 -0.00007 0.00036 -0.00051
Ni4 0.00016 0.00073 0.00052
Ni5 -0.00010 0.00140 -0.00113
Ni6 0.00014 -0.00092 0.00242
Ni7 -0.00008 0.00018 0.00039
Ni8 -0.00002 -0.00273 -0.00088
Ni9 0.00007 0.00034 0.00056
Ni10 -0.00040 -0.00089 0.00099
Ni11 0.00082 0.00079 0.00214
Ni12 0.00030 -0.00059 0.00239
Ni13 0.00039 0.00135 0.00044
Ni14 -0.00023 0.00012 0.00145
Ni15 0.07545 0.00177 -0.00303
Ni16 0.04697 -0.00110 -0.00267
Ni17 -0.00046 0.00085 0.00019
Ni18 0.00102 -0.00154 0.00198
Ni19 -0.00064 0.00048 -0.00434
Ni20 0.04154 -0.00138 -0.00209
Ni21 0.00068 0.00009 0.00096
Ni22 -0.00012 0.00004 0.00161
Ni23 0.00156 0.00173 -0.00350
Ni24 0.00090 0.00050 -0.00266
In1 0.00012 0.00028 -0.00106
In2 -0.00015 -0.00003 -0.00047
In3 -0.00012 -0.00051 -0.00253
In4 -0.00019 0.00136 0.00105
In5 0.00077 0.00143 -0.00113
In6 0.00000 -0.00004 0.00169
In7 0.00008 0.00123 0.00252
In8 -0.00067 0.00006 0.00004
In9 -0.00016 0.00106 -0.00318
In10 0.00027 -0.00028 -0.00061
In11 0.00011 -0.00235 0.00155
In12 0.00013 -0.00455 0.00192
In13 0.00072 0.00200 -0.00939
In14 -0.00043 0.00253 -0.00020
In15 0.00019 -0.00045 0.00406
In16 -0.00009 0.00140 0.00339

Si20 moved by -0.01500 0.00000 0.00028
Si1 -0.00005 -0.00383 -0.00283
Si2 0.00015 0.00169 0.00140
Si3 -0.00007 -0.00062 0.00146
Si4 0.00029 0.00064 -0.00273
Si5 -0.00001 -0.00087 -0.00227
Si6 -0.00007 -0.00059 -0.00053
Si7 -0.00002 -0.00138 -0.00212
Si8 -0.00004 0.00464 0.00454
Si9 0.00015 -0.00177 0.00005
Si10 0.00003 -0.00014 -0.00187
Si11 0.00010 0.00004 0.00334
Si12 -0.00003 -0.00062 -0.00086
Si13 -0.01975 -0.00090 -0.00056
Si14 -0.00030 -0.00380 -0.00691
Si15 -0.00026 0.00017 -0.00320
Si16 -0.00067 0.00077 -0.00206
Si17 -0.00122 0.00005 0.00174
Si18 0.00010 -0.00033 -0.00306
Si19 0.00158 0.00212 0.00415
Si20 0.19770 0.00099 -0.00102
Si21 -0.00431 -0.00041 0.00271
Si22 -0.00249 -0.00047 0.00035
Si23 0.00042 -0.00039 0.01023
Si24 -0.00319 0.00025 -0.00054
Ni1 -0.00045 0.00178 0.00043
Ni2 0.00043 -0.00115 0.00122
Ni3 -0.00008 0.00037 -0.00054
Ni4 0.00015 0.00074 0.00053
Ni5 -0.00010 0.00139 -0.00112
Ni6 0.00012 -0.00092 0.00243
Ni7 -0.00003 0.00016 0.00040
Ni8 -0.00003 -0.00273 -0.00087
Ni9 0.00008 0.00034 0.00056
Ni10 -0.00041 -0.00087 0.00100
Ni11 0.00080 0.00077 0.00216
Ni12 0.00020 -0.00057 0.00240
Ni13 -0.00120 0.00136 0.00045
Ni14 -0.00026 0.00014 0.00136
Ni15 -0.07574 0.00150 -0.00010
Ni16 -0.04596 -0.00137 -0.00103
Ni17 -0.00036 0.00087 0.00019
Ni18 -0.00064 -0.00157 0.00199
Ni19 -0.00064 0.00046 -0.00435
Ni20 -0.04132 -0.00137 -0.00069
Ni21 0.00063 0.00006 0.00101
Ni22 -0.00023 0.00003 0.00157
Ni23 -0.00181 0.00173 -0.00340
Ni24 0.00094 0.00048 -0.00270
In1 0.00015 0.00026 -0.00107
In2 -0.00017 -0.00001 -0.00046
In3 -0.00011 -0.00048 -0.00253
In4 -0.00018 0.00134 0.00105
In5 0.00076 0.00142 -0.00112
In6 0.00003 -0.00007 0.00169
In7 0.00007 0.00126 0.00252
In8 -0.00066 0.00008 0.00005
In9 -0.00006 0.00104 -0.00321
In10 -0.00060 -0.00028 -0.00056
In11 0.00011 -0.00235 0.00152
In12 -0.00001 -0.00453 0.00191
In13 -0.00098 0.00201 -0.00940
In14 -0.00045 0.00252 -0.00022
In15 0.00021 -0.00046 0.00411
In16 -0.00024 0.00138 0.00339

Si20 moved by -0.00002 0.01500 -0.00033
Si1 -0.00005 -0.00383 -0.00284
Si2 0.00013 0.00175 0.00141
Si3 -0.00004 -0.00064 0.00151
Si4 0.00028 0.00063 -0.00275
Si5 -0.00002 -0.00089 -0.00228
Si6 -0.00007 -0.00067 -0.00055
Si7 -0.00002 -0.00145 -0.00210
Si8 -0.00004 0.00468 0.00454
Si9 0.00016 -0.00180 0.00006
Si10 0.00002 -0.00007 -0.00182
Si11 0.00013 0.00017 0.00322
Si12 -0.00003 -0.00061 -0.00080
Si13 -0.00032 0.01780 -0.01002
Si14 -0.00034 -0.00379 -0.00699
Si15 -0.00025 0.00014 -0.00321
Si16 0.00030 -0.00085 -0.00240
Si17 0.00020 -0.00023 0.00096
Si18 0.00018 -0.00037 -0.00331
Si19 0.00159 0.00213 0.00412
Si20 0.00038 -0.07961 0.03021
Si21 -0.00014 0.00990 0.00169
Si22 -0.00259 -0.00059 0.00032
Si23 0.00040 -0.00034 0.01022
Si24 -0.00004 0.00353 -0.00624
Ni1 -0.00046 0.00180 0.00044
Ni2 0.00043 -0.00116 0.00140
Ni3 -0.00009 0.00035 -0.00053
Ni4 0.00016 0.00076 0.00051
Ni5 -0.00010 0.00133 -0.00110
Ni6 0.00014 -0.00095 0.00246
Ni7 -0.00005 0.00023 0.00014
Ni8 -0.00004 -0.00273 -0.00091
Ni9 0.00007 0.00048 0.00053
Ni10 -0.00040 -0.00100 0.00088
Ni11 0.00080 0.00076 0.00212
Ni12 0.00026 -0.00072 0.00230
Ni13 -0.00038 0.00107 -0.00013
Ni14 -0.00022 0.00005 0.00117
Ni15 -0.00042 0.02683 -0.01774
Ni16 0.00077 0.02247 0.00641
Ni17 -0.00041 0.00082 0.00019
Ni18 0.00012 -0.00103 0.00231
Ni19 -0.00057 0.00049 -0.00427
Ni20 0.00012 0.00079 -0.00221
Ni21 0.00066 0.00000 0.00095
Ni22 -0.00020 0.00023 0.00182
Ni23 -0.00014 0.00093 -0.00507
Ni24 0.00092 0.00050 -0.00280
In1 0.00012 0.00027 -0.00110
In2 -0.00015 0.00000 -0.00047
In3 -0.00015 -0.00045 -0.00255
In4 -0.00018 0.00135 0.00109
In5 0.00076 0.00144 -0.00110
In6 0.00001 0.00012 0.00186
In7 0.00008 0.00113 0.00273
In8 -0.00066 0.00008 0.00005
In9 -0.00010 0.00067 -0.00300
In10 -0.00019 0.00002 0.00013
In11 0.00011 -0.00237 0.00156
In12 0.00005 -0.00502 0.00192
In13 -0.00013 0.00185 -0.00935
In14 -0.00042 0.00256 -0.00022
In15 0.00021 -0.00048 0.00407
In16 -0.00018 0.00157 0.00259

Si20 moved by 0.00002 -0.01500 0.00033
Si1 -0.00007 -0.00384 -0.00282
Si2 0.00014 0.00165 0.00141
Si3 -0.00004 -0.00062 0.00143
Si4 0.00030 0.00066 -0.00271
Si5 -0.00001 -0.00082 -0.00226
Si6 -0.00008 -0.00052 -0.00052
Si7 -0.00002 -0.00131 -0.00214
Si8 -0.00006 0.00461 0.00454
Si9 0.00015 -0.00175 0.00006
Si10 -0.00001 -0.00020 -0.00190
Si11 0.00016 -0.00008 0.00347
Si12 -0.00005 -0.00064 -0.00091
Si13 0.00006 -0.01921 0.00755
Si14 -0.00041 -0.00387 -0.00686
Si15 -0.00016 0.00022 -0.00323
Si16 0.00028 0.00235 -0.00160
Si17 0.00013 0.00047 0.00242
Si18 0.00007 -0.00035 -0.00284
Si19 0.00155 0.00218 0.00416
Si20 -0.00032 0.08124 -0.02438
Si21 -0.00011 -0.01069 0.00369
Si22 -0.00239 -0.00049 0.00040
Si23 0.00044 -0.00036 0.01022
Si24 0.00024 -0.00297 0.00511
Ni1 -0.00046 0.00177 0.00041
Ni2 0.00043 -0.00113 0.00104
Ni3 -0.00007 0.00037 -0.00052
Ni4 0.00014 0.00070 0.00054
Ni5 -0.00010 0.00145 -0.00116
Ni6 0.00013 -0.00089 0.00240
Ni7 -0.00005 0.00011 0.00065
Ni8 -0.00002 -0.00272 -0.00084
Ni9 0.00008 0.00020 0.00059
Ni10 -0.00041 -0.00076 0.00111
Ni11 0.00082 0.00080 0.00218
Ni12 0.00024 -0.00044 0.00248
Ni13 -0.00043 0.00161 0.00100
Ni14 -0.00027 0.00020 0.00163
Ni15 0.00016 -0.02664 0.01642
Ni16 0.00025 -0.02293 -0.00921
Ni17 -0.00041 0.00091 0.00019
Ni18 0.00026 -0.00204 0.00159
Ni19 -0.00072 0.00045 -0.00441
Ni20 0.00005 -0.00335 -0.00360
Ni21 0.00065 0.00016 0.00101
Ni22 -0.00016 -0.00015 0.00136
Ni23 -0.00011 0.00268 -0.00167
Ni24 0.00092 0.00047 -0.00256
In1 0.00014 0.00027 -0.00103
In2 -0.00017 -0.00004 -0.00045
In3 -0.00008 -0.00054 -0.00250
In4 -0.00019 0.00135 0.00101
In5 0.00077 0.00141 -0.00115
In6 0.00002 -0.00022 0.00153
In7 0.00007 0.00136 0.00232
In8 -0.00067 0.00006 0.00005
In9 -0.00012 0.00142 -0.00340
In10 -0.00014 -0.00058 -0.00130
In11 0.00010 -0.00233 0.00151
In12 0.00006 -0.00405 0.00188
In13 -0.00013 0.00215 -0.00947
In14 -0.00045 0.00250 -0.00020
In15 0.00019 -0.00042 0.00410
In16 -0.00016 0.00119 0.00420

Si20 moved by -0.00048 -0.00090 0.01497
Si1 -0.00006 -0.00384 -0.00286
Si2 0.00014 0.00170 0.00155
Si3 -0.00003 -0.00058 0.00159
Si4 0.00029 0.00064 -0.00274
Si5 -0.00002 -0.00087 -0.00230
Si6 -0.00008 -0.00057 -0.00067
Si7 -0.00001 -0.00135 -0.00179
Si8 -0.00005 0.00464 0.00457
Si9 0.00016 -0.00178 0.00005
Si10 0.00001 -0.00004 -0.00188
Si11 0.00015 -0.00008 0.00367
Si12 -0.00005 -0.00064 -0.00090
Si13 -0.00092 -0.01008 0.00647
Si14 -0.00042 -0.00382 -0.00691
Si15 -0.00015 0.00013 -0.00311
Si16 0.00041 0.00091 0.00848
Si17 0.00014 0.00099 0.00357
Si18 0.00009 -0.00042 -0.00339
Si19 0.00159 0.00212 0.00418
Si20 0.00799 0.03046 -0.09836
Si21 -0.00040 -0.00370 -0.00302
Si22 -0.00249 -0.00051 0.00033
Si23 0.00037 -0.00035 0.01036
Si24 0.00030 -0.00796 0.02046
Ni1 -0.00046 0.00176 0.00042
Ni2 0.00043 -0.00123 0.00118
Ni3 -0.00008 0.00037 -0.00055
Ni4 0.00015 0.00075 0.00054
Ni5 -0.00010 0.00145 -0.00111
Ni6 0.00014 -0.00092 0.00245
Ni7 -0.00005 0.00046 0.00018
Ni8 -0.00003 -0.00273 -0.00092
Ni9 0.00007 0.00037 0.00049
Ni10 -0.00041 -0.00096 0.00068
Ni11 0.00081 0.00076 0.00221
Ni12 0.00024 -0.00065 0.00206
Ni13 -0.00043 0.00223 0.00222
Ni14 -0.00021 0.00012 0.00098
Ni15 -0.00357 -0.01534 0.01483
Ni16 -0.00146 0.00669 0.01191
Ni17 -0.00044 0.00101 0.00009
Ni18 0.00017 -0.00119 0.00229
Ni19 -0.00063 0.00046 -0.00440
Ni20 -0.00163 -0.00677 0.02242
Ni21 0.00068 0.00000 0.00092
Ni22 -0.00017 0.00009 0.00160
Ni23 -0.00006 0.00516 0.00341
Ni24 0.00090 0.00047 -0.00263
In1 0.00013 0.00027 -0.00110
In2 -0.00015 -0.00004 -0.00043
In3 -0.00014 -0.00049 -0.00257
In4 -0.00019 0.00133 0.00105
In5 0.00077 0.00144 -0.00112
In6 0.00001 0.00035 0.00155
In7 0.00008 0.00103 0.00277
In8 -0.00067 0.00006 0.00003
In9 -0.00017 0.00087 -0.00350
In10 -0.00015 -0.00048 -0.00008
In11 0.00012 -0.00234 0.00155
In12 0.00004 -0.00428 0.00185
In13 -0.00014 0.00256 -0.00691
In14 -0.00043 0.00254 -0.00022
In15 0.00023 -0.00046 0.00415
In16 -0.00016 0.00030 0.00437

Si20 moved by 0.00048 0.00090 -0.01497
Si1 -0.00006 -0.00382 -0.00281
Si2 0.00014 0.00170 0.00126
Si3 -0.00005 -0.00068 0.00133
Si4 0.00029 0.00065 -0.00271
Si5 -0.00001 -0.00084 -0.00224
Si6 -0.00008 -0.00062 -0.00040
Si7 -0.00002 -0.00141 -0.00245
Si8 -0.00005 0.00465 0.00451
Si9 0.00015 -0.00177 0.00007
Si10 0.00001 -0.00022 -0.00184
Si11 0.00014 0.00018 0.00302
Si12 -0.00003 -0.00061 -0.00081
Si13 0.00068 0.00898 -0.00827
Si14 -0.00033 -0.00384 -0.00693
Si15 -0.00026 0.00023 -0.00333
Si16 0.00017 0.00057 -0.01269
Si17 0.00019 -0.00091 -0.00010
Si18 0.00016 -0.00032 -0.00275
Si19 0.00154 0.00219 0.00411
Si20 -0.00815 -0.02931 0.09926
Si21 0.00015 0.00284 0.00794
Si22 -0.00249 -0.00056 0.00039
Si23 0.00048 -0.00035 0.01008
Si24 -0.00010 0.00803 -0.02076
Ni1 -0.00046 0.00181 0.00043
Ni2 0.00043 -0.00106 0.00126
Ni3 -0.00008 0.00035 -0.00050
Ni4 0.00016 0.00072 0.00051
Ni5 -0.00010 0.00133 -0.00115
Ni6 0.00013 -0.00092 0.00240
Ni7 -0.00005 -0.00012 0.00061
Ni8 -0.00002 -0.00273 -0.00083
Ni9 0.00008 0.00031 0.00063
Ni10 -0.00040 -0.00080 0.00130
Ni11 0.00081 0.00080 0.00209
Ni12 0.00026 -0.00051 0.00272
Ni13 -0.00038 0.00040 -0.00151
Ni14 -0.00028 0.00014 0.00179
Ni15 0.00361 0.01554 -0.01523
Ni16 0.00264 -0.00662 -0.01395
Ni17 -0.00039 0.00072 0.00026
Ni18 0.00020 -0.00184 0.00158
Ni19 -0.00065 0.00048 -0.00429
Ni20 0.00153 0.00408 -0.02680
Ni21 0.00064 0.00015 0.00104
Ni22 -0.00019 -0.00002 0.00157
Ni23 -0.00017 -0.00113 -0.00923
Ni24 0.00095 0.00051 -0.00273
In1 0.00014 0.00027 -0.00103
In2 -0.00017 0.00001 -0.00050
In3 -0.00009 -0.00050 -0.00249
In4 -0.00018 0.00136 0.00106
In5 0.00076 0.00141 -0.00113
In6 0.00002 -0.00046 0.00182
In7 0.00007 0.00147 0.00227
In8 -0.00066 0.00008 0.00007
In9 -0.00005 0.00122 -0.00287
In10 -0.00017 -0.00006 -0.00097
In11 0.00010 -0.00236 0.00152
In12 0.00007 -0.00477 0.00199
In13 -0.00012 0.00146 -0.01184
In14 -0.00045 0.00252 -0.00020
In15 0.00017 -0.00045 0.00402
In16 -0.00017 0.00245 0.00243

Si21 moved by 0.01500 0.00000 -0.00028
Si1 -0.00005 -0.00382 -0.00284
Si2 0.00012 0.00168 0.00141
Si3 -0.00004 -0.00062 0.00146
Si4 0.00029 0.00064 -0.00273
Si5 -0.00002 -0.00087 -0.00227
Si6 -0.00009 -0.00060 -0.00053
Si7 -0.00005 -0.00137 -0.00213
Si8 -0.00005 0.00463 0.00455
Si9 0.00016 -0.00177 0.00005
Si10 0.00005 -0.00014 -0.00187
Si11 0.00010 0.00004 0.00334
Si12 -0.00004 -0.00063 -0.00086
Si13 0.00092 -0.00081 -0.00084
Si14 -0.00033 -0.00381 -0.00690
Si15 -0.00023 0.00017 -0.00321
Si16 0.00032 0.00080 -0.00197
Si17 0.00004 0.00004 0.00169
Si18 0.00014 -0.00036 -0.00306
Si19 0.00156 0.00213 0.00416
Si20 0.00419 0.00082 0.00192
Si21 -0.12373 0.00000 0.00245
Si22 -0.00249 -0.00051 0.00036
Si23 0.00042 -0.00036 0.01022
Si24 0.03543 0.00131 -0.00053
Ni1 -0.00047 0.00178 0.00043
Ni2 0.00042 -0.00115 0.00120
Ni3 -0.00008 0.00036 -0.00054
Ni4 0.00015 0.00074 0.00053
Ni5 -0.00010 0.00139 -0.00112
Ni6 0.00013 -0.00092 0.00244
Ni7 -0.00002 0.00017 0.00040
Ni8 -0.00002 -0.00273 -0.00088
Ni9 0.00010 0.00033 0.00056
Ni10 -0.00040 -0.00087 0.00100
Ni11 0.00080 0.00078 0.00215
Ni12 0.00022 -0.00057 0.00240
Ni13 0.00134 0.00134 0.00047
Ni14 -0.00026 0.00014 0.00139
Ni15 0.00123 -0.00004 -0.00019
Ni16 0.00729 0.00008 -0.00112
Ni17 -0.00040 0.00085 0.00017
Ni18 0.00001 -0.00154 0.00195
Ni19 -0.00064 0.00048 -0.00433
Ni20 -0.00531 -0.00149 -0.00269
Ni21 0.00067 0.00009 0.00096
Ni22 -0.00021 0.00002 0.00156
Ni23 0.07631 0.00057 -0.00351
Ni24 0.00092 0.00048 -0.00269
In1 0.00013 0.00026 -0.00106
In2 -0.00015 -0.00001 -0.00047
In3 -0.00010 -0.00050 -0.00253
In4 -0.00019 0.00134 0.00104
In5 0.00076 0.00143 -0.00112
In6 0.00007 -0.00006 0.00168
In7 0.00015 0.00125 0.00251
In8 -0.00066 0.00007 0.00005
In9 -0.00015 0.00104 -0.00320
In10 -0.00027 -0.00027 -0.00058
In11 0.00010 -0.00235 0.00153
In12 -0.00013 -0.00454 0.00192
In13 0.00247 0.00198 -0.00951
In14 -0.00044 0.00253 -0.00020
In15 0.00020 -0.00045 0.00409
In16 -0.00010 0.00140 0.00342

Si21 moved by -0.01500 0.00000 0.00028
Si1 -0.00007 -0.00385 -0.00283
Si2 0.00016 0.00172 0.00141
Si3 -0.00004 -0.00065 0.00147
Si4 0.00030 0.00066 -0.00273
Si5 -0.00001 -0.00084 -0.00227
Si6 -0.00007 -0.00059 -0.00055
Si7 0.00002 -0.00139 -0.00212
Si8 -0.00006 0.00465 0.00453
Si9 0.00015 -0.00178 0.00006
Si10 -0.00003 -0.00012 -0.00185
Si11 0.00019 0.00004 0.00334
Si12 -0.00004 -0.00062 -0.00085
Si13 -0.00116 -0.00077 -0.00074
Si14 -0.00042 -0.00385 -0.00695
Si15 -0.00018 0.00018 -0.00324
Si16 0.00027 0.00078 -0.00195
Si17 0.00029 0.00009 0.00166
Si18 0.00010 -0.00037 -0.00309
Si19 0.00157 0.00218 0.00412
Si20 -0.00417 0.00080 0.00200
Si21 0.12338 0.00054 -0.00218
Si22 -0.00249 -0.00056 0.00036
Si23 0.00043 -0.00033 0.01022
Si24 -0.03521 0.00092 0.00057
Ni1 -0.00045 0.00178 0.00043
Ni2 0.00044 -0.00115 0.00123
Ni3 -0.00007 0.00036 -0.00051
Ni4 0.00016 0.00073 0.00052
Ni5 -0.00009 0.00139 -0.00113
Ni6 0.00014 -0.00092 0.00242
Ni7 -0.00009 0.00017 0.00038
Ni8 -0.00004 -0.00272 -0.00087
Ni9 0.00005 0.00034 0.00056
Ni10 -0.00041 -0.00089 0.00098
Ni11 0.00082 0.00078 0.00215
Ni12 0.00028 -0.00059 0.00239
Ni13 -0.00214 0.00132 0.00048
Ni14 -0.00023 0.00012 0.00142
Ni15 -0.00146 -0.00004 -0.00014
Ni16 -0.00625 0.00006 -0.00086
Ni17 -0.00043 0.00087 0.00020
Ni18 0.00036 -0.00154 0.00198
Ni19 -0.00064 0.00046 -0.00435
Ni20 0.00549 -0.00140 -0.00292
Ni21 0.00065 0.00007 0.00100
Ni22 -0.00014 0.00005 0.00161
Ni23 -0.07651 0.00030 -0.00047
Ni24 0.00093 0.00049 -0.00267
In1 0.00013 0.00028 -0.00107
In2 -0.00016 -0.00003 -0.00046
In3 -0.00012 -0.00049 -0.00253
In4 -0.00018 0.00136 0.00106
In5 0.00077 0.00143 -0.00113
In6 -0.00005 -0.00004 0.00169
In7 0.00000 0.00124 0.00254
In8 -0.00067 0.00007 0.00005
In9 -0.00007 0.00105 -0.00317
In10 -0.00006 -0.00029 -0.00058
In11 0.00011 -0.00235 0.00154
In12 0.00024 -0.00453 0.00193
In13 -0.00273 0.00199 -0.00934
In14 -0.00044 0.00252 -0.00022
In15 0.00020 -0.00046 0.00407
In16 -0.00024 0.00138 0.00340

Si21 moved by -0.00002 0.01500 -0.00033
Si1 -0.00006 -0.00385 -0.00284
Si2 0.00014 0.00167 0.00141
Si3 -0.00004 -0.00064 0.00144
Si4 0.00029 0.00066 -0.00271
Si5 -0.00002 -0.00086 -0.00226
Si6 -0.00008 -0.00057 -0.00054
Si7 -0.00001 -0.00136 -0.00209
Si8 -0.00005 0.00464 0.00455
Si9 0.00016 -0.00177 0.00006
Si10 -0.00001 -0.00013 -0.00187
Si11 0.00016 -0.00028 0.00338
Si12 -0.00005 -0.00062 -0.00086
Si13 -0.00013 -0.00245 -0.00082
Si14 -0.00039 -0.00386 -0.00688
Si15 -0.00018 0.00019 -0.00315
Si16 0.00033 0.00449 -0.00030
Si17 0.00015 0.00018 0.00116
Si18 0.00010 -0.00027 -0.00302
Si19 0.00157 0.00214 0.00418
Si20 -0.00002 0.01107 -0.00066
Si21 -0.00024 -0.17339 0.00185
Si22 -0.00248 -0.00055 0.00035
Si23 0.00042 -0.00033 0.01024
Si24 0.00059 0.02166 0.01788
Ni1 -0.00046 0.00177 0.00043
Ni2 0.00043 -0.00120 0.00110
Ni3 -0.00008 0.00037 -0.00052
Ni4 0.00015 0.00072 0.00053
Ni5 -0.00010 0.00145 -0.00106
Ni6 0.00013 -0.00090 0.00242
Ni7 -0.00005 0.00038 0.00056
Ni8 -0.00002 -0.00272 -0.00089
Ni9 0.00008 0.00027 0.00056
Ni10 -0.00041 -0.00081 0.00099
Ni11 0.00082 0.00079 0.00216
Ni12 0.00023 -0.00052 0.00208
Ni13 -0.00041 0.00281 0.00052
Ni14 -0.00027 0.00021 0.00132
Ni15 0.00024 0.01212 0.02005
Ni16 0.00035 0.01018 -0.00951
Ni17 -0.00040 0.00084 0.00023
Ni18 0.00022 -0.00190 0.00220
Ni19 -0.00065 0.00046 -0.00439
Ni20 0.00002 0.08282 -0.00336
Ni21 0.00067 0.00012 0.00097
Ni22 -0.00017 -0.00002 0.00151
Ni23 -0.00056 0.02806 -0.02911
Ni24 0.00093 0.00049 -0.00265
In1 0.00013 0.00028 -0.00107
In2 -0.00016 -0.00004 -0.00047
In3 -0.00011 -0.00050 -0.00252
In4 -0.00019 0.00133 0.00105
In5 0.00077 0.00143 -0.00114
In6 0.00002 0.00007 0.00146
In7 0.00007 0.00125 0.00252
In8 -0.00067 0.00007 0.00005
In9 -0.00010 0.00092 -0.00316
In10 -0.00017 -0.00003 -0.00070
In11 0.00011 -0.00233 0.00153
In12 0.00005 -0.00445 0.00158
In13 -0.00016 0.00678 -0.01069
In14 -0.00043 0.00251 -0.00022
In15 0.00021 -0.00045 0.00412
In16 -0.00018 0.00160 0.00301

Si21 moved by 0.00002 -0.01500 0.00033
Si1 -0.00006 -0.00382 -0.00283
Si2 0.00013 0.00173 0.00142
Si3 -0.00004 -0.00063 0.00149
Si4 0.00030 0.00064 -0.00274
Si5 -0.00002 -0.00086 -0.00228
Si6 -0.00008 -0.00061 -0.00053
Si7 -0.00002 -0.00140 -0.00214
Si8 -0.00005 0.00465 0.00452
Si9 0.00015 -0.00178 0.00006
Si10 0.00002 -0.00014 -0.00185
Si11 0.00013 0.00037 0.00331
Si12 -0.00003 -0.00063 -0.00085
Si13 -0.00012 0.00092 -0.00063
Si14 -0.00035 -0.00381 -0.00697
Si15 -0.00023 0.00017 -0.00330
Si16 0.00026 -0.00293 -0.00373
Si17 0.00018 -0.00006 0.00220
Si18 0.00015 -0.00046 -0.00313
Si19 0.00157 0.00217 0.00411
Si20 0.00004 -0.00945 0.00441
Si21 -0.00002 0.17019 0.00274
Si22 -0.00250 -0.00053 0.00037
Si23 0.00043 -0.00036 0.01020
Si24 -0.00039 -0.02091 -0.01856
Ni1 -0.00046 0.00180 0.00043
Ni2 0.00043 -0.00109 0.00133
Ni3 -0.00008 0.00035 -0.00052
Ni4 0.00016 0.00075 0.00052
Ni5 -0.00010 0.00134 -0.00119
Ni6 0.00014 -0.00094 0.00243
Ni7 -0.00006 -0.00004 0.00022
Ni8 -0.00003 -0.00273 -0.00086
Ni9 0.00007 0.00041 0.00055
Ni10 -0.00040 -0.00095 0.00099
Ni11 0.00080 0.00077 0.00214
Ni12 0.00027 -0.00064 0.00270
Ni13 -0.00039 -0.00015 0.00039
Ni14 -0.00022 0.00005 0.00148
Ni15 -0.00050 -0.01232 -0.02144
Ni16 0.00068 -0.00979 0.00673
Ni17 -0.00042 0.00088 0.00015
Ni18 0.00016 -0.00119 0.00175
Ni19 -0.00063 0.00048 -0.00430
Ni20 0.00016 -0.08318 -0.00170
Ni21 0.00064 0.00004 0.00099
Ni22 -0.00018 0.00009 0.00167
Ni23 0.00033 -0.02477 0.02292
Ni24 0.00091 0.00049 -0.00271
In1 0.00013 0.00026 -0.00106
In2 -0.00016 0.00000 -0.00046
In3 -0.00011 -0.00049 -0.00253
In4 -0.00017 0.00136 0.00105
In5 0.00075 0.00142 -0.00111
In6 0.00001 -0.00016 0.00191
In7 0.00008 0.00123 0.00253
In8 -0.00066 0.00007 0.00005
In9 -0.00012 0.00118 -0.00322
In10 -0.00016 -0.00054 -0.00046
In11 0.00010 -0.00236 0.00154
In12 0.00006 -0.00461 0.00229
In13 -0.00010 -0.00276 -0.00808
In14 -0.00045 0.00254 -0.00020
In15 0.00019 -0.00046 0.00405
In16 -0.00015 0.00121 0.00376

Si21 moved by -0.00048 -0.00090 0.01497
Si1 -0.00005 -0.00383 -0.00285
Si2 0.00014 0.00157 0.00137
Si3 -0.00005 -0.00064 0.00131
Si4 0.00028 0.00064 -0.00277
Si5 -0.00001 -0.00088 -0.00224
Si6 -0.00008 -0.00065 -0.00061
Si7 -0.00001 -0.00132 -0.00226
Si8 -0.00005 0.00464 0.00456
Si9 0.00017 -0.00178 0.00004
Si10 0.00000 -0.00021 -0.00179
Si11 0.00014 0.00008 0.00281
Si12 -0.00005 -0.00062 -0.00086
Si13 0.00006 -0.00100 0.01005
Si14 -0.00044 -0.00382 -0.00674
Si15 -0.00020 0.00017 -0.00331
Si16 0.00050 0.00283 0.00837
Si17 0.00021 -0.00039 0.00296
Si18 0.00016 -0.00040 -0.00284
Si19 0.00158 0.00213 0.00416
Si20 -0.00030 -0.00092 -0.00339
Si21 0.00391 0.00700 -0.13232
Si22 -0.00250 -0.00054 0.00028
Si23 0.00042 -0.00035 0.01028
Si24 -0.00143 0.01422 0.01275
Ni1 -0.00044 0.00177 0.00042
Ni2 0.00042 -0.00111 0.00135
Ni3 -0.00008 0.00036 -0.00053
Ni4 0.00016 0.00073 0.00051
Ni5 -0.00009 0.00138 -0.00096
Ni6 0.00013 -0.00088 0.00253
Ni7 -0.00005 -0.00030 0.00018
Ni8 -0.00005 -0.00272 -0.00091
Ni9 0.00007 0.00026 0.00040
Ni10 -0.00040 -0.00075 0.00129
Ni11 0.00081 0.00075 0.00217
Ni12 0.00026 -0.00053 0.00304
Ni13 -0.00045 0.00110 0.00247
Ni14 -0.00022 0.00022 0.00090
Ni15 0.00046 0.01692 0.03849
Ni16 0.00051 -0.00754 0.01680
Ni17 -0.00042 0.00086 -0.00001
Ni18 0.00014 -0.00173 0.00116
Ni19 -0.00066 0.00051 -0.00433
Ni20 0.00047 -0.00822 0.00223
Ni21 0.00069 -0.00008 0.00095
Ni22 -0.00015 0.00009 0.00139
Ni23 -0.00371 -0.02084 0.02449
Ni24 0.00090 0.00045 -0.00264
In1 0.00014 0.00029 -0.00108
In2 -0.00016 -0.00002 -0.00047
In3 -0.00011 -0.00052 -0.00252
In4 -0.00019 0.00134 0.00104
In5 0.00077 0.00143 -0.00110
In6 0.00002 -0.00053 0.00217
In7 0.00008 0.00150 0.00258
In8 -0.00066 0.00007 0.00004
In9 -0.00015 0.00104 -0.00321
In10 -0.00016 -0.00018 -0.00061
In11 0.00010 -0.00231 0.00153
In12 0.00010 -0.00413 0.00334
In13 -0.00012 0.00059 -0.00157
In14 -0.00042 0.00253 -0.00020
In15 0.00019 -0.00046 0.00411
In16 -0.00011 0.00272 0.00763

Si21 moved by 0.00048 0.00090 -0.01497
Si1 -0.00007 -0.00384 -0.00281
Si2 0.00014 0.00183 0.00145
Si3 -0.00003 -0.00062 0.00162
Si4 0.00030 0.00065 -0.00269
Si5 -0.00002 -0.00083 -0.00229
Si6 -0.00008 -0.00054 -0.00046
Si7 -0.00003 -0.00144 -0.00198
Si8 -0.00005 0.00464 0.00451
Si9 0.00014 -0.00177 0.00007
Si10 0.00001 -0.00006 -0.00192
Si11 0.00015 0.00001 0.00388
Si12 -0.00003 -0.00063 -0.00084
Si13 -0.00030 -0.00059 -0.01177
Si14 -0.00030 -0.00384 -0.00711
Si15 -0.00021 0.00018 -0.00314
Si16 0.00008 -0.00129 -0.01268
Si17 0.00012 0.00050 0.00042
Si18 0.00009 -0.00033 -0.00331
Si19 0.00156 0.00218 0.00412
Si20 0.00032 0.00254 0.00739
Si21 -0.00358 -0.00665 0.14225
Si22 -0.00248 -0.00053 0.00044
Si23 0.00043 -0.00035 0.01016
Si24 0.00149 -0.01323 -0.01403
Ni1 -0.00048 0.00180 0.00044
Ni2 0.00044 -0.00119 0.00110
Ni3 -0.00007 0.00036 -0.00052
Ni4 0.00015 0.00073 0.00054
Ni5 -0.00011 0.00140 -0.00129
Ni6 0.00014 -0.00096 0.00233
Ni7 -0.00005 0.00064 0.00059
Ni8 0.00000 -0.00273 -0.00084
Ni9 0.00008 0.00042 0.00072
Ni10 -0.00041 -0.00101 0.00069
Ni11 0.00081 0.00081 0.00213
Ni12 0.00024 -0.00063 0.00174
Ni13 -0.00036 0.00158 -0.00157
Ni14 -0.00027 0.00004 0.00189
Ni15 -0.00078 -0.01884 -0.04177
Ni16 0.00049 0.00896 -0.02091
Ni17 -0.00040 0.00086 0.00039
Ni18 0.00023 -0.00133 0.00280
Ni19 -0.00063 0.00043 -0.00435
Ni20 -0.00031 0.00544 -0.00820
Ni21 0.00063 0.00024 0.00102
Ni22 -0.00020 -0.00002 0.00179
Ni23 0.00313 0.02358 -0.03123
Ni24 0.00094 0.00053 -0.00272
In1 0.00013 0.00025 -0.00105
In2 -0.00016 -0.00001 -0.00046
In3 -0.00011 -0.00047 -0.00253
In4 -0.00018 0.00135 0.00106
In5 0.00076 0.00142 -0.00115
In6 0.00001 0.00044 0.00122
In7 0.00007 0.00099 0.00248
In8 -0.00066 0.00007 0.00005
In9 -0.00007 0.00107 -0.00316
In10 -0.00017 -0.00039 -0.00052
In11 0.00012 -0.00238 0.00155
In12 0.00001 -0.00492 0.00055
In13 -0.00013 0.00332 -0.01715
In14 -0.00045 0.00252 -0.00022
In15 0.00021 -0.00045 0.00405
In16 -0.00022 0.00007 -0.00072

Si22 moved by 0.01500 0.00000 -0.00028
Si1 -0.00008 -0.00386 -0.00289
Si2 0.00014 0.00171 0.00142
Si3 -0.00005 -0.00066 0.00142
Si4 0.00029 0.00066 -0.00277
Si5 -0.00002 -0.00089 -0.00225
Si6 -0.00008 -0.00057 -0.00051
Si7 -0.00002 -0.00139 -0.00213
Si8 -0.00007 0.00469 0.00449
Si9 0.00013 -0.00182 0.00003
Si10 0.00001 -0.00014 -0.00187
Si11 0.00015 0.00005 0.00331
Si12 -0.00007 -0.00062 -0.00088
Si13 -0.00013 -0.00069 -0.00081
Si14 0.00104 -0.00422 -0.00989
Si15 0.00001 0.00017 -0.00045
Si16 0.00029 0.00078 -0.00198
Si17 0.00018 0.00006 0.00164
Si18 -0.00008 0.00004 -0.00306
Si19 0.00480 0.00288 0.00565
Si20 0.00001 0.00074 0.00193
Si21 -0.00012 -0.00039 0.00258
Si22 -0.21278 -0.00077 -0.01161
Si23 0.01484 -0.00106 0.01412
Si24 0.00009 0.00028 -0.00059
Ni1 -0.00046 0.00179 0.00048
Ni2 0.00043 -0.00117 0.00121
Ni3 -0.00006 0.00035 -0.00058
Ni4 0.00015 0.00077 0.00062
Ni5 -0.00010 0.00141 -0.00112
Ni6 0.00014 -0.00093 0.00250
Ni7 -0.00006 0.00017 0.00042
Ni8 0.00000 -0.00282 -0.00086
Ni9 0.00007 0.00033 0.00055
Ni10 -0.00040 -0.00087 0.00101
Ni11 0.00075 0.00080 0.00237
Ni12 0.00025 -0.00058 0.00240
Ni13 -0.00039 0.00134 0.00056
Ni14 0.00053 -0.00002 0.00310
Ni15 -0.00011 -0.00005 -0.00032
Ni16 0.00051 0.00007 -0.00103
Ni17 -0.00040 0.00083 0.00026
Ni18 0.00020 -0.00166 0.00185
Ni19 0.09207 -0.00687 -0.01123
Ni20 0.00008 -0.00122 -0.00277
Ni21 0.00753 0.00590 0.00904
Ni22 0.00627 -0.00458 0.01052
Ni23 -0.00013 0.00171 -0.00349
Ni24 0.08075 0.00655 -0.00819
In1 0.00013 0.00029 -0.00105
In2 -0.00015 -0.00004 -0.00050
In3 0.00097 -0.00024 -0.00214
In4 -0.00011 0.00148 0.00088
In5 0.00077 0.00146 -0.00112
In6 0.00001 -0.00005 0.00169
In7 0.00008 0.00123 0.00253
In8 -0.00073 -0.00001 0.00012
In9 -0.00018 0.00097 -0.00318
In10 -0.00013 -0.00029 -0.00041
In11 0.00022 -0.00231 0.00137
In12 0.00006 -0.00453 0.00190
In13 -0.00013 0.00199 -0.00942
In14 -0.00074 0.00262 -0.00040
In15 0.00397 -0.00019 0.00410
In16 -0.00017 0.00140 0.00340

Si22 moved by -0.01500 0.00000 0.00028
Si1 -0.00004 -0.00380 -0.00277
Si2 0.00013 0.00169 0.00141
Si3 -0.00003 -0.00061 0.00151
Si4 0.00029 0.00064 -0.00268
Si5 -0.00001 -0.00082 -0.00229
Si6 -0.00008 -0.00061 -0.00057
Si7 -0.00001 -0.00136 -0.00211
Si8 -0.00003 0.00460 0.00458
Si9 0.00018 -0.00173 0.00008
Si10 0.00001 -0.00013 -0.00186
Si11 0.00014 0.00004 0.00338
Si12 -0.00002 -0.00063 -0.00083
Si13 -0.00012 -0.00087 -0.00073
Si14 -0.00177 -0.00345 -0.00390
Si15 -0.00042 0.00017 -0.00601
Si16 0.00030 0.00078 -0.00203
Si17 0.00015 0.00006 0.00173
Si18 0.00032 -0.00077 -0.00310
Si19 -0.00171 0.00141 0.00280
Si20 0.00001 0.00093 0.00194
Si21 -0.00013 -0.00040 0.00260
Si22 0.20773 0.00014 0.01605
Si23 -0.01400 0.00036 0.00605
Si24 0.00010 0.00027 -0.00063
Ni1 -0.00046 0.00178 0.00038
Ni2 0.00043 -0.00112 0.00123
Ni3 -0.00010 0.00037 -0.00047
Ni4 0.00016 0.00069 0.00043
Ni5 -0.00009 0.00138 -0.00114
Ni6 0.00012 -0.00091 0.00235
Ni7 -0.00005 0.00017 0.00037
Ni8 -0.00006 -0.00264 -0.00089
Ni9 0.00007 0.00034 0.00056
Ni10 -0.00041 -0.00089 0.00097
Ni11 0.00087 0.00076 0.00193
Ni12 0.00025 -0.00058 0.00239
Ni13 -0.00042 0.00132 0.00031
Ni14 -0.00099 0.00027 -0.00034
Ni15 -0.00013 -0.00011 -0.00030
Ni16 0.00053 0.00012 -0.00110
Ni17 -0.00042 0.00089 0.00011
Ni18 0.00017 -0.00143 0.00208
Ni19 -0.09327 0.00350 0.00064
Ni20 0.00008 -0.00131 -0.00291
Ni21 -0.00627 -0.00562 -0.00698
Ni22 -0.00667 0.00455 -0.00724
Ni23 -0.00012 0.00176 -0.00347
Ni24 -0.07882 -0.00167 0.00097
In1 0.00014 0.00024 -0.00109
In2 -0.00016 0.00000 -0.00043
In3 -0.00123 -0.00075 -0.00290
In4 -0.00026 0.00121 0.00124
In5 0.00076 0.00140 -0.00113
In6 0.00002 -0.00005 0.00168
In7 0.00007 0.00125 0.00253
In8 -0.00060 0.00014 -0.00003
In9 -0.00004 0.00114 -0.00320
In10 -0.00020 -0.00029 -0.00076
In11 0.00000 -0.00239 0.00170
In12 0.00005 -0.00453 0.00193
In13 -0.00012 0.00202 -0.00941
In14 -0.00012 0.00243 -0.00002
In15 -0.00356 -0.00071 0.00399
In16 -0.00017 0.00138 0.00339

Si22 moved by -0.00002 0.01500 -0.00033
Si1 -0.00002 -0.00380 -0.00265
Si2 0.00012 0.00171 0.00137
Si3 -0.00005 -0.00064 0.00146
Si4 0.00031 0.00065 -0.00271
Si5 -0.00002 -0.00084 -0.00216
Si6 -0.00005 -0.00056 -0.00055
Si7 -0.00003 -0.00142 -0.00212
Si8 -0.00001 0.00454 0.00444
Si9 0.00014 -0.00170 -0.00010
Si10 0.00002 -0.00014 -0.00186
Si11 0.00014 0.00006 0.00333
Si12 -0.00010 -0.00079 -0.00107
Si13 -0.00022 -0.00066 -0.00075
Si14 -0.00062 -0.00638 -0.00582
Si15 -0.00011 0.00324 -0.00209
Si16 0.00040 0.00070 -0.00187
Si17 -0.00004 -0.00003 0.00166
Si18 -0.00060 -0.00023 -0.00359
Si19 0.00242 0.00949 0.00353
Si20 -0.00006 0.00078 0.00195
Si21 -0.00010 -0.00040 0.00258
Si22 -0.00260 -0.10713 0.00176
Si23 -0.00040 0.01740 0.00884
Si24 0.00010 0.00028 -0.00057
Ni1 -0.00050 0.00172 0.00026
Ni2 0.00045 -0.00120 0.00121
Ni3 -0.00010 0.00044 -0.00058
Ni4 0.00013 0.00066 0.00051
Ni5 -0.00011 0.00144 -0.00114
Ni6 0.00011 -0.00097 0.00242
Ni7 -0.00005 0.00020 0.00045
Ni8 -0.00005 -0.00271 -0.00056
Ni9 0.00009 0.00036 0.00057
Ni10 -0.00042 -0.00090 0.00103
Ni11 0.00085 0.00076 0.00233
Ni12 0.00025 -0.00060 0.00236
Ni13 -0.00040 0.00131 0.00019
Ni14 -0.00041 0.00039 0.00227
Ni15 -0.00011 -0.00023 -0.00031
Ni16 0.00049 0.00022 -0.00109
Ni17 0.00042 0.00070 0.00029
Ni18 0.00042 -0.00144 0.00203
Ni19 -0.00045 0.03519 0.01243
Ni20 0.00009 -0.00119 -0.00289
Ni21 0.00480 0.00907 0.01077
Ni22 -0.00274 0.00668 -0.00845
Ni23 -0.00013 0.00174 -0.00348
Ni24 -0.00129 0.03323 -0.01957
In1 0.00013 0.00029 -0.00108
In2 -0.00017 -0.00003 -0.00041
In3 0.00037 -0.00164 -0.00210
In4 -0.00027 0.00097 0.00052
In5 0.00087 0.00149 -0.00102
In6 0.00001 -0.00005 0.00170
In7 0.00007 0.00123 0.00252
In8 -0.00085 0.00000 0.00014
In9 0.00007 0.00110 -0.00327
In10 -0.00013 -0.00019 -0.00046
In11 0.00024 -0.00201 0.00135
In12 0.00006 -0.00453 0.00189
In13 -0.00014 0.00198 -0.00938
In14 -0.00078 0.00235 -0.00068
In15 0.00068 -0.00140 0.00283
In16 -0.00016 0.00142 0.00338

Si22 moved by 0.00002 -0.01500 0.00033
Si1 -0.00010 -0.00387 -0.00301
Si2 0.00016 0.00169 0.00145
Si3 -0.00003 -0.00063 0.00147
Si4 0.00027 0.00064 -0.00274
Si5 -0.00002 -0.00088 -0.00237
Si6 -0.00011 -0.00062 -0.00052
Si7 -0.00001 -0.00134 -0.00213
Si8 -0.00010 0.00474 0.00463
Si9 0.00017 -0.00185 0.00022
Si10 0.00000 -0.00013 -0.00186
Si11 0.00015 0.00002 0.00335
Si12 0.00002 -0.00046 -0.00065
Si13 -0.00002 -0.00090 -0.00079
Si14 -0.00014 -0.00131 -0.00807
Si15 -0.00032 -0.00288 -0.00432
Si16 0.00019 0.00086 -0.00213
Si17 0.00037 0.00015 0.00170
Si18 0.00084 -0.00049 -0.00256
Si19 0.00053 -0.00522 0.00499
Si20 0.00008 0.00088 0.00191
Si21 -0.00015 -0.00038 0.00259
Si22 -0.00297 0.10608 -0.00051
Si23 0.00121 -0.01810 0.01085
Si24 0.00009 0.00026 -0.00065
Ni1 -0.00042 0.00185 0.00059
Ni2 0.00041 -0.00110 0.00123
Ni3 -0.00006 0.00028 -0.00047
Ni4 0.00018 0.00081 0.00053
Ni5 -0.00009 0.00135 -0.00111
Ni6 0.00015 -0.00087 0.00243
Ni7 -0.00006 0.00014 0.00034
Ni8 0.00000 -0.00274 -0.00118
Ni9 0.00006 0.00031 0.00055
Ni10 -0.00039 -0.00086 0.00095
Ni11 0.00077 0.00080 0.00196
Ni12 0.00025 -0.00056 0.00243
Ni13 -0.00042 0.00135 0.00068
Ni14 -0.00006 -0.00013 0.00049
Ni15 -0.00013 0.00007 -0.00030
Ni16 0.00054 -0.00004 -0.00105
Ni17 -0.00124 0.00101 0.00009
Ni18 -0.00005 -0.00166 0.00191
Ni19 -0.00070 -0.03490 -0.02182
Ni20 0.00008 -0.00133 -0.00277
Ni21 -0.00319 -0.00875 -0.00812
Ni22 0.00265 -0.00674 0.01225
Ni23 -0.00012 0.00173 -0.00348
Ni24 0.00323 -0.03158 0.01345
In1 0.00013 0.00025 -0.00106
In2 -0.00015 -0.00001 -0.00052
In3 -0.00059 0.00066 -0.00294
In4 -0.00010 0.00174 0.00158
In5 0.00066 0.00137 -0.00122
In6 0.00001 -0.00005 0.00167
In7 0.00008 0.00125 0.00253
In8 -0.00048 0.00014 -0.00003
In9 -0.00030 0.00100 -0.00313
In10 -0.00020 -0.00040 -0.00071
In11 -0.00002 -0.00268 0.00172
In12 0.00005 -0.00453 0.00194
In13 -0.00012 0.00204 -0.00945
In14 -0.00009 0.00268 0.00027
In15 -0.00023 0.00047 0.00549
In16 -0.00017 0.00137 0.00342

Si22 moved by -0.00048 -0.00090 0.01497
Si1 -0.00008 -0.00380 -0.00276
Si2 0.00014 0.00172 0.00142
Si3 -0.00003 -0.00061 0.00148
Si4 0.00030 0.00065 -0.00269
Si5 -0.00003 -0.00083 -0.00234
Si6 -0.00008 -0.00057 -0.00051
Si7 -0.00001 -0.00140 -0.00211
Si8 -0.00009 0.00455 0.00447
Si9 0.00016 -0.00181 0.00006
Si10 0.00000 -0.00012 -0.00185
Si11 0.00014 0.00002 0.00335
Si12 -0.00003 -0.00056 -0.00084
Si13 -0.00011 -0.00078 -0.00074
Si14 -0.00192 -0.00278 0.00763
Si15 -0.00044 0.00065 0.00565
Si16 0.00023 0.00076 -0.00217
Si17 0.00021 0.00016 0.00196
Si18 0.00030 -0.00069 -0.00239
Si19 0.00304 0.00050 -0.00465
Si20 0.00003 0.00080 0.00190
Si21 -0.00013 -0.00040 0.00250
Si22 -0.01251 0.00456 -0.10819
Si23 0.00160 -0.00278 0.01875
Si24 0.00011 0.00025 -0.00061
Ni1 -0.00048 0.00174 0.00040
Ni2 0.00044 -0.00115 0.00123
Ni3 -0.00006 0.00039 -0.00045
Ni4 0.00015 0.00075 0.00062
Ni5 -0.00012 0.00138 -0.00117
Ni6 0.00014 -0.00089 0.00240
Ni7 -0.00007 0.00020 0.00044
Ni8 0.00003 -0.00266 -0.00083
Ni9 0.00009 0.00036 0.00056
Ni10 -0.00040 -0.00092 0.00096
Ni11 0.00077 0.00097 0.00193
Ni12 0.00026 -0.00059 0.00236
Ni13 -0.00038 0.00134 0.00037
Ni14 -0.00206 -0.00018 0.00232
Ni15 -0.00016 -0.00013 -0.00031
Ni16 0.00053 0.00009 -0.00114
Ni17 -0.00016 0.00044 -0.00015
Ni18 0.00014 -0.00162 0.00209
Ni19 -0.00312 0.01338 0.00412
Ni20 0.00010 -0.00123 -0.00268
Ni21 0.00795 0.01491 0.02373
Ni22 0.00771 -0.01393 0.03062
Ni23 -0.00011 0.00175 -0.00345
Ni24 -0.00090 -0.01446 0.00865
In1 0.00013 0.00026 -0.00106
In2 -0.00016 -0.00004 -0.00048
In3 -0.00053 -0.00002 -0.00458
In4 -0.00012 0.00140 0.00195
In5 0.00075 0.00136 -0.00158
In6 0.00001 -0.00005 0.00166
In7 0.00009 0.00123 0.00251
In8 -0.00056 0.00010 -0.00003
In9 0.00021 0.00108 -0.00343
In10 -0.00023 -0.00037 -0.00048
In11 0.00025 -0.00281 0.00163
In12 0.00006 -0.00455 0.00191
In13 -0.00013 0.00199 -0.00945
In14 -0.00042 0.00186 0.00017
In15 -0.00022 -0.00028 0.01789
In16 -0.00017 0.00140 0.00342

Si22 moved by 0.00048 0.00090 -0.01497
Si1 -0.00003 -0.00387 -0.00289
Si2 0.00014 0.00168 0.00140
Si3 -0.00005 -0.00065 0.00145
Si4 0.00028 0.00064 -0.00277
Si5 0.00000 -0.00088 -0.00220
Si6 -0.00007 -0.00062 -0.00056
Si7 -0.00002 -0.00136 -0.00213
Si8 -0.00001 0.00473 0.00459
Si9 0.00015 -0.00174 0.00006
Si10 0.00001 -0.00015 -0.00188
Si11 0.00015 0.00006 0.00334
Si12 -0.00006 -0.00070 -0.00087
Si13 -0.00013 -0.00078 -0.00080
Si14 0.00107 -0.00479 -0.02106
Si15 0.00001 -0.00032 -0.01196
Si16 0.00035 0.00079 -0.00184
Si17 0.00013 -0.00003 0.00140
Si18 -0.00004 -0.00005 -0.00376
Si19 0.00001 0.00370 0.01276
Si20 0.00000 0.00087 0.00196
Si21 -0.00012 -0.00038 0.00267
Si22 0.00554 -0.00578 0.10451
Si23 -0.00082 0.00226 0.00151
Si24 0.00009 0.00029 -0.00061
Ni1 -0.00044 0.00183 0.00046
Ni2 0.00043 -0.00114 0.00121
Ni3 -0.00010 0.00034 -0.00059
Ni4 0.00016 0.00071 0.00042
Ni5 -0.00008 0.00141 -0.00108
Ni6 0.00012 -0.00095 0.00246
Ni7 -0.00004 0.00014 0.00035
Ni8 -0.00008 -0.00279 -0.00091
Ni9 0.00006 0.00032 0.00055
Ni10 -0.00041 -0.00084 0.00102
Ni11 0.00085 0.00059 0.00236
Ni12 0.00025 -0.00056 0.00243
Ni13 -0.00042 0.00132 0.00049
Ni14 0.00157 0.00041 0.00045
Ni15 -0.00009 -0.00002 -0.00031
Ni16 0.00051 0.00009 -0.00099
Ni17 -0.00067 0.00126 0.00051
Ni18 0.00024 -0.00147 0.00185
Ni19 0.00208 -0.01224 -0.01235
Ni20 0.00007 -0.00130 -0.00299
Ni21 -0.00591 -0.01353 -0.02028
Ni22 -0.00708 0.01268 -0.02532
Ni23 -0.00014 0.00173 -0.00350
Ni24 0.00305 0.01547 -0.01366
In1 0.00013 0.00028 -0.00107
In2 -0.00016 0.00001 -0.00045
In3 0.00029 -0.00097 -0.00047
In4 -0.00025 0.00129 0.00017
In5 0.00077 0.00150 -0.00067
In6 0.00002 -0.00005 0.00171
In7 0.00006 0.00125 0.00254
In8 -0.00077 0.00004 0.00013
In9 -0.00043 0.00103 -0.00295
In10 -0.00009 -0.00021 -0.00067
In11 -0.00004 -0.00189 0.00142
In12 0.00005 -0.00451 0.00192
In13 -0.00012 0.00202 -0.00938
In14 -0.00045 0.00317 -0.00057
In15 0.00065 -0.00068 -0.00993
In16 -0.00016 0.00139 0.00338

Si23 moved by 0.01500 0.00000 -0.00028
Si1 -0.00005 -0.00385 -0.00281
Si2 0.00014 0.00171 0.00141
Si3 -0.00004 -0.00063 0.00148
Si4 0.00030 0.00064 -0.00271
Si5 -0.00002 -0.00086 -0.00227
Si6 -0.00008 -0.00059 -0.00054
Si7 -0.00002 -0.00138 -0.00212
Si8 -0.00006 0.00465 0.00457
Si9 0.00010 -0.00178 0.00012
Si10 0.00001 -0.00015 -0.00188
Si11 0.00014 0.00003 0.00333
Si12 0.00006 -0.00052 -0.00099
Si13 -0.00013 -0.00079 -0.00082
Si14 -0.00048 -0.00393 -0.00692
Si15 -0.00023 0.00018 -0.00394
Si16 0.00028 0.00079 -0.00207
Si17 0.00017 0.00003 0.00166
Si18 0.00013 -0.00027 -0.00330
Si19 0.00384 0.00246 0.00009
Si20 0.00002 0.00081 0.00187
Si21 -0.00013 -0.00040 0.00258
Si22 0.01188 -0.00127 0.00193
Si23 -0.12351 -0.00095 0.01121
Si24 0.00010 0.00028 -0.00064
Ni1 -0.00046 0.00178 0.00045
Ni2 0.00044 -0.00115 0.00121
Ni3 -0.00008 0.00042 -0.00057
Ni4 0.00014 0.00071 0.00053
Ni5 -0.00009 0.00139 -0.00113
Ni6 0.00015 -0.00092 0.00240
Ni7 -0.00005 0.00018 0.00042
Ni8 0.00006 -0.00272 -0.00092
Ni9 0.00008 0.00035 0.00054
Ni10 -0.00040 -0.00089 0.00099
Ni11 0.00072 0.00078 0.00211
Ni12 0.00025 -0.00057 0.00242
Ni13 -0.00041 0.00130 0.00061
Ni14 0.00000 0.00003 0.00311
Ni15 -0.00012 -0.00003 -0.00031
Ni16 0.00052 0.00004 -0.00103
Ni17 -0.00039 0.00082 0.00003
Ni18 0.00022 -0.00156 0.00199
Ni19 0.04703 0.00441 -0.00633
Ni20 0.00007 -0.00126 -0.00275
Ni21 0.00117 0.00001 0.00178
Ni22 0.00044 0.00049 0.00405
Ni23 -0.00013 0.00174 -0.00347
Ni24 0.05663 -0.00190 -0.00442
In1 0.00013 0.00027 -0.00106
In2 -0.00016 -0.00002 -0.00048
In3 0.00166 -0.00078 -0.00050
In4 -0.00017 0.00146 0.00103
In5 0.00097 0.00128 -0.00115
In6 0.00001 -0.00007 0.00168
In7 0.00007 0.00125 0.00253
In8 -0.00076 0.00017 0.00020
In9 -0.00010 0.00093 -0.00340
In10 -0.00016 -0.00023 -0.00053
In11 -0.00006 -0.00230 0.00153
In12 0.00005 -0.00453 0.00191
In13 -0.00013 0.00197 -0.00944
In14 -0.00082 0.00240 0.00001
In15 0.00143 -0.00086 0.00328
In16 -0.00016 0.00141 0.00340

Si23 moved by -0.01500 0.00000 0.00028
Si1 -0.00007 -0.00381 -0.00286
Si2 0.00014 0.00169 0.00141
Si3 -0.00004 -0.00064 0.00146
Si4 0.00029 0.00065 -0.00275
Si5 -0.00002 -0.00085 -0.00226
Si6 -0.00008 -0.00059 -0.00054
Si7 -0.00001 -0.00138 -0.00213
Si8 -0.00004 0.00464 0.00451
Si9 0.00021 -0.00177 -0.00001
Si10 0.00000 -0.00012 -0.00185
Si11 0.00015 0.00005 0.00336
Si12 -0.00014 -0.00073 -0.00072
Si13 -0.00012 -0.00078 -0.00073
Si14 -0.00029 -0.00374 -0.00693
Si15 -0.00018 0.00018 -0.00251
Si16 0.00030 0.00076 -0.00194
Si17 0.00016 0.00009 0.00171
Si18 0.00012 -0.00045 -0.00285
Si19 -0.00065 0.00185 0.00831
Si20 0.00001 0.00085 0.00199
Si21 -0.00012 -0.00039 0.00259
Si22 -0.01686 0.00019 -0.00101
Si23 0.12432 0.00044 0.00525
Si24 0.00009 0.00026 -0.00059
Ni1 -0.00046 0.00179 0.00041
Ni2 0.00043 -0.00114 0.00123
Ni3 -0.00008 0.00031 -0.00049
Ni4 0.00017 0.00076 0.00052
Ni5 -0.00010 0.00140 -0.00113
Ni6 0.00012 -0.00092 0.00246
Ni7 -0.00006 0.00016 0.00036
Ni8 -0.00012 -0.00274 -0.00084
Ni9 0.00007 0.00033 0.00057
Ni10 -0.00041 -0.00087 0.00099
Ni11 0.00090 0.00079 0.00220
Ni12 0.00026 -0.00059 0.00237
Ni13 -0.00040 0.00136 0.00026
Ni14 -0.00049 0.00022 -0.00028
Ni15 -0.00012 -0.00013 -0.00031
Ni16 0.00052 0.00015 -0.00110
Ni17 -0.00044 0.00089 0.00034
Ni18 0.00016 -0.00152 0.00195
Ni19 -0.04829 -0.00091 -0.00062
Ni20 0.00009 -0.00127 -0.00293
Ni21 0.00011 0.00014 0.00019
Ni22 -0.00080 -0.00043 -0.00087
Ni23 -0.00012 0.00174 -0.00349
Ni24 -0.05477 0.00024 0.00109
In1 0.00013 0.00027 -0.00107
In2 -0.00015 -0.00002 -0.00046
In3 -0.00187 -0.00018 -0.00448
In4 -0.00020 0.00123 0.00110
In5 0.00056 0.00159 -0.00110
In6 0.00001 -0.00003 0.00169
In7 0.00007 0.00124 0.00252
In8 -0.00056 -0.00004 -0.00010
In9 -0.00012 0.00116 -0.00299
In10 -0.00017 -0.00034 -0.00063
In11 0.00028 -0.00240 0.00152
In12 0.00006 -0.00454 0.00193
In13 -0.00013 0.00204 -0.00939
In14 -0.00006 0.00266 -0.00047
In15 -0.00103 -0.00014 0.00472
In16 -0.00017 0.00138 0.00340

Si23 moved by -0.00002 0.01500 -0.00033
Si1 -0.00007 -0.00392 -0.00281
Si2 0.00014 0.00169 0.00138
Si3 -0.00003 -0.00062 0.00144
Si4 0.00028 0.00065 -0.00279
Si5 0.00000 -0.00092 -0.00232
Si6 -0.00011 -0.00065 -0.00058
Si7 -0.00001 -0.00134 -0.00210
Si8 -0.00006 0.00474 0.00432
Si9 0.00018 -0.00195 0.00029
Si10 0.00000 -0.00013 -0.00186
Si11 0.00015 0.00002 0.00336
Si12 -0.00007 -0.00038 -0.00093
Si13 -0.00007 -0.00085 -0.00076
Si14 -0.00033 -0.00464 -0.00702
Si15 -0.00029 0.00010 -0.00343
Si16 0.00026 0.00077 -0.00217
Si17 0.00023 0.00015 0.00151
Si18 0.00026 -0.00049 -0.00360
Si19 0.00191 -0.00060 0.00462
Si20 0.00005 0.00084 0.00193
Si21 -0.00014 -0.00038 0.00258
Si22 -0.00330 0.01721 -0.00079
Si23 -0.00014 -0.07042 0.01499
Si24 0.00009 0.00025 -0.00064
Ni1 -0.00045 0.00178 0.00058
Ni2 0.00042 -0.00110 0.00128
Ni3 -0.00013 0.00026 -0.00055
Ni4 0.00021 0.00080 0.00066
Ni5 -0.00009 0.00135 -0.00104
Ni6 0.00014 -0.00088 0.00246
Ni7 -0.00006 0.00014 0.00031
Ni8 -0.00003 -0.00274 -0.00098
Ni9 0.00007 0.00031 0.00057
Ni10 -0.00040 -0.00084 0.00098
Ni11 0.00085 0.00078 0.00218
Ni12 0.00024 -0.00056 0.00244
Ni13 -0.00045 0.00132 0.00069
Ni14 -0.00016 0.00081 0.00096
Ni15 -0.00012 0.00008 -0.00041
Ni16 0.00055 0.00001 -0.00103
Ni17 -0.00054 0.00077 0.00079
Ni18 0.00014 -0.00167 0.00214
Ni19 0.00130 0.02551 0.00291
Ni20 0.00007 -0.00134 -0.00281
Ni21 -0.00012 -0.00043 0.00175
Ni22 0.00073 -0.00033 -0.00041
Ni23 -0.00014 0.00175 -0.00343
Ni24 0.00019 0.02520 -0.01206
In1 0.00013 0.00026 -0.00105
In2 -0.00015 -0.00002 -0.00051
In3 -0.00062 -0.00031 -0.00728
In4 -0.00004 0.00177 0.00132
In5 0.00069 0.00145 -0.00161
In6 0.00001 -0.00005 0.00167
In7 0.00008 0.00125 0.00252
In8 -0.00055 -0.00023 0.00010
In9 -0.00013 0.00099 -0.00314
In10 -0.00015 -0.00046 -0.00056
In11 0.00006 -0.00253 0.00067
In12 0.00005 -0.00454 0.00195
In13 -0.00012 0.00202 -0.00947
In14 -0.00018 0.00175 0.00226
In15 -0.00010 0.00711 0.00714
In16 -0.00017 0.00139 0.00339

Si23 moved by 0.00002 -0.01500 0.00033
Si1 -0.00005 -0.00374 -0.00285
Si2 0.00014 0.00170 0.00144
Si3 -0.00005 -0.00065 0.00149
Si4 0.00031 0.00064 -0.00266
Si5 -0.00003 -0.00080 -0.00222
Si6 -0.00005 -0.00054 -0.00050
Si7 -0.00002 -0.00142 -0.00214
Si8 -0.00004 0.00454 0.00476
Si9 0.00013 -0.00161 -0.00018
Si10 0.00001 -0.00013 -0.00187
Si11 0.00014 0.00007 0.00333
Si12 -0.00001 -0.00087 -0.00077
Si13 -0.00018 -0.00071 -0.00077
Si14 -0.00043 -0.00303 -0.00685
Si15 -0.00012 0.00026 -0.00300
Si16 0.00033 0.00078 -0.00184
Si17 0.00010 -0.00003 0.00185
Si18 -0.00001 -0.00023 -0.00254
Si19 0.00123 0.00492 0.00355
Si20 -0.00003 0.00082 0.00194
Si21 -0.00011 -0.00041 0.00259
Si22 -0.00160 -0.01825 0.00257
Si23 0.00080 0.06975 0.00395
Si24 0.00010 0.00029 -0.00058
Ni1 -0.00047 0.00179 0.00027
Ni2 0.00044 -0.00120 0.00116
Ni3 -0.00003 0.00046 -0.00050
Ni4 0.00009 0.00067 0.00038
Ni5 -0.00011 0.00143 -0.00121
Ni6 0.00013 -0.00096 0.00240
Ni7 -0.00005 0.00020 0.00047
Ni8 -0.00002 -0.00272 -0.00078
Ni9 0.00007 0.00037 0.00054
Ni10 -0.00041 -0.00092 0.00100
Ni11 0.00076 0.00079 0.00214
Ni12 0.00026 -0.00059 0.00235
Ni13 -0.00036 0.00134 0.00017
Ni14 -0.00033 -0.00055 0.00185
Ni15 -0.00012 -0.00024 -0.00021
Ni16 0.00048 0.00017 -0.00111
Ni17 -0.00028 0.00094 -0.00042
Ni18 0.00023 -0.00142 0.00179
Ni19 -0.00252 -0.02402 -0.01114
Ni20 0.00010 -0.00119 -0.00286
Ni21 0.00141 0.00054 0.00022
Ni22 -0.00108 0.00043 0.00356
Ni23 -0.00011 0.00172 -0.00353
Ni24 0.00167 -0.02477 0.00724
In1 0.00013 0.00027 -0.00108
In2 -0.00017 -0.00002 -0.00042
In3 0.00040 -0.00067 0.00221
In4 -0.00032 0.00089 0.00084
In5 0.00083 0.00141 -0.00066
In6 0.00001 -0.00005 0.00171
In7 0.00007 0.00123 0.00253
In8 -0.00078 0.00037 -0.00003
In9 -0.00010 0.00111 -0.00326
In10 -0.00018 -0.00011 -0.00060
In11 0.00016 -0.00215 0.00237
In12 0.00006 -0.00453 0.00188
In13 -0.00013 0.00200 -0.00935
In14 -0.00070 0.00329 -0.00273
In15 0.00057 -0.00807 0.00070
In16 -0.00016 0.00140 0.00341

Si23 moved by -0.00048 -0.00090 0.01497
Si1 -0.00008 -0.00362 -0.00293
Si2 0.00014 0.00168 0.00142
Si3 -0.00004 -0.00061 0.00145
Si4 0.00032 0.00055 -0.00285
Si5 -0.00005 -0.00094 -0.00225
Si6 -0.00008 -0.00071 -0.00060
Si7 -0.00002 -0.00134 -0.00211
Si8 -0.00005 0.00463 0.00495
Si9 0.00010 -0.00185 -0.00047
Si10 0.00001 -0.00015 -0.00186
Si11 0.00013 0.00004 0.00337
Si12 0.00003 -0.00070 -0.00056
Si13 -0.00014 -0.00069 -0.00070
Si14 -0.00022 -0.00331 -0.00516
Si15 -0.00025 0.00013 -0.00153
Si16 0.00033 0.00079 -0.00203
Si17 0.00013 -0.00019 0.00172
Si18 0.00001 -0.00028 -0.00257
Si19 -0.00056 0.00289 0.02152
Si20 0.00000 0.00083 0.00207
Si21 -0.00012 -0.00037 0.00265
Si22 0.00129 -0.00245 0.00920
Si23 0.00637 0.00786 -0.06276
Si24 0.00011 0.00030 -0.00057
Ni1 -0.00047 0.00174 0.00044
Ni2 0.00043 -0.00112 0.00127
Ni3 -0.00009 0.00031 -0.00066
Ni4 0.00015 0.00081 0.00035
Ni5 -0.00009 0.00145 -0.00117
Ni6 0.00015 -0.00083 0.00251
Ni7 -0.00005 0.00016 0.00027
Ni8 0.00000 -0.00307 -0.00123
Ni9 0.00008 0.00029 0.00056
Ni10 -0.00042 -0.00082 0.00102
Ni11 0.00078 0.00106 0.00297
Ni12 0.00025 -0.00057 0.00242
Ni13 -0.00042 0.00133 0.00059
Ni14 -0.00034 0.00014 0.00204
Ni15 -0.00011 -0.00008 -0.00038
Ni16 0.00056 0.00010 -0.00119
Ni17 -0.00032 0.00139 -0.00102
Ni18 0.00021 -0.00149 0.00181
Ni19 -0.00453 0.01353 0.00899
Ni20 0.00008 -0.00134 -0.00299
Ni21 0.00196 -0.00089 0.00244
Ni22 -0.00023 0.00167 0.00367
Ni23 -0.00012 0.00173 -0.00355
Ni24 -0.00446 -0.01842 0.01184
In1 0.00013 0.00026 -0.00112
In2 -0.00016 -0.00001 -0.00050
In3 0.00079 -0.00079 0.01737
In4 -0.00011 0.00081 0.00208
In5 0.00076 0.00194 -0.00186
In6 0.00000 -0.00001 0.00171
In7 0.00009 0.00123 0.00251
In8 -0.00071 -0.00011 -0.00061
In9 -0.00011 0.00088 -0.00307
In10 -0.00023 -0.00019 -0.00063
In11 0.00039 -0.00344 0.00168
In12 0.00006 -0.00454 0.00193
In13 -0.00014 0.00202 -0.00938
In14 -0.00084 0.00386 -0.00289
In15 -0.00009 -0.00286 -0.00097
In16 -0.00018 0.00139 0.00338

Si23 moved by 0.00048 0.00090 -0.01497
Si1 -0.00004 -0.00404 -0.00273
Si2 0.00013 0.00172 0.00140
Si3 -0.00004 -0.00065 0.00149
Si4 0.00027 0.00074 -0.00261
Si5 0.00002 -0.00077 -0.00228
Si6 -0.00007 -0.00047 -0.00047
Si7 -0.00002 -0.00142 -0.00213
Si8 -0.00005 0.00465 0.00411
Si9 0.00021 -0.00171 0.00058
Si10 0.00000 -0.00011 -0.00186
Si11 0.00016 0.00005 0.00332
Si12 -0.00011 -0.00055 -0.00114
Si13 -0.00011 -0.00087 -0.00083
Si14 -0.00054 -0.00432 -0.00878
Si15 -0.00019 0.00021 -0.00494
Si16 0.00026 0.00076 -0.00198
Si17 0.00020 0.00031 0.00165
Si18 0.00025 -0.00046 -0.00360
Si19 0.00356 0.00144 -0.01271
Si20 0.00002 0.00083 0.00179
Si21 -0.00013 -0.00041 0.00252
Si22 -0.00624 0.00124 -0.00828
Si23 -0.00486 -0.00836 0.08543
Si24 0.00008 0.00024 -0.00065
Ni1 -0.00045 0.00183 0.00041
Ni2 0.00043 -0.00117 0.00117
Ni3 -0.00006 0.00041 -0.00038
Ni4 0.00016 0.00066 0.00071
Ni5 -0.00011 0.00133 -0.00109
Ni6 0.00011 -0.00101 0.00234
Ni7 -0.00005 0.00019 0.00052
Ni8 -0.00005 -0.00239 -0.00053
Ni9 0.00007 0.00039 0.00056
Ni10 -0.00039 -0.00094 0.00097
Ni11 0.00083 0.00050 0.00134
Ni12 0.00025 -0.00059 0.00237
Ni13 -0.00039 0.00133 0.00028
Ni14 -0.00013 0.00011 0.00085
Ni15 -0.00013 -0.00008 -0.00024
Ni16 0.00048 0.00009 -0.00094
Ni17 -0.00051 0.00032 0.00140
Ni18 0.00017 -0.00160 0.00213
Ni19 0.00306 -0.01250 -0.01818
Ni20 0.00009 -0.00119 -0.00268
Ni21 -0.00068 0.00111 -0.00055
Ni22 -0.00007 -0.00161 -0.00050
Ni23 -0.00013 0.00174 -0.00341
Ni24 0.00607 0.01898 -0.01757
In1 0.00013 0.00028 -0.00101
In2 -0.00016 -0.00003 -0.00043
In3 -0.00118 0.00001 -0.02441
In4 -0.00026 0.00187 0.00007
In5 0.00076 0.00094 -0.00043
In6 0.00003 -0.00009 0.00166
In7 0.00006 0.00125 0.00255
In8 -0.00062 0.00025 0.00072
In9 -0.00011 0.00122 -0.00333
In10 -0.00010 -0.00039 -0.00053
In11 -0.00016 -0.00129 0.00138
In12 0.00005 -0.00453 0.00191
In13 -0.00012 0.00200 -0.00945
In14 -0.00003 0.00121 0.00235
In15 0.00053 0.00195 0.00926
In16 -0.00016 0.00139 0.00342

Si24 moved by 0.01500 0.00000 -0.00028
Si1 -0.00008 -0.00384 -0.00283
Si2 0.00017 0.00169 0.00140
Si3 -0.00007 -0.00064 0.00147
Si4 0.00031 0.00066 -0.00272
Si5 0.00000 -0.00086 -0.00227
Si6 -0.00003 -0.00060 -0.00055
Si7 -0.00006 -0.00137 -0.00212
Si8 -0.00006 0.00465 0.00454
Si9 0.00016 -0.00177 0.00005
Si10 -0.00007 -0.00014 -0.00186
Si11 0.00053 0.00005 0.00334
Si12 -0.00006 -0.00062 -0.00084
Si13 0.00072 -0.00076 -0.00076
Si14 -0.00040 -0.00383 -0.00694
Si15 -0.00017 0.00018 -0.00323
Si16 0.00033 0.00075 -0.00198
Si17 -0.00010 0.00009 0.00171
Si18 0.00008 -0.00034 -0.00304
Si19 0.00158 0.00215 0.00415
Si20 0.00329 0.00081 0.00183
Si21 0.03518 -0.00098 0.00136
Si22 -0.00250 -0.00053 0.00037
Si23 0.00043 -0.00035 0.01023
Si24 -0.12270 -0.00106 0.00338
Ni1 -0.00046 0.00178 0.00042
Ni2 0.00049 -0.00114 0.00125
Ni3 -0.00007 0.00036 -0.00052
Ni4 0.00017 0.00073 0.00051
Ni5 -0.00011 0.00139 -0.00113
Ni6 0.00011 -0.00092 0.00242
Ni7 0.00005 0.00017 0.00038
Ni8 -0.00003 -0.00271 -0.00087
Ni9 0.00000 0.00035 0.00056
Ni10 -0.00038 -0.00089 0.00099
Ni11 0.00082 0.00077 0.00215
Ni12 0.00037 -0.00058 0.00239
Ni13 -0.00036 0.00132 0.00040
Ni14 -0.00024 0.00013 0.00139
Ni15 -0.00237 -0.00007 -0.00029
Ni16 0.00266 0.00011 -0.00107
Ni17 -0.00035 0.00085 0.00016
Ni18 0.00064 -0.00155 0.00196
Ni19 -0.00065 0.00048 -0.00435
Ni20 0.06795 0.00019 -0.00562
Ni21 0.00065 0.00008 0.00100
Ni22 -0.00018 0.00003 0.00159
Ni23 -0.00094 0.00188 -0.00338
Ni24 0.00094 0.00048 -0.00268
In1 0.00014 0.00027 -0.00108
In2 -0.00018 -0.00002 -0.00046
In3 -0.00013 -0.00049 -0.00253
In4 -0.00017 0.00135 0.00106
In5 0.00077 0.00142 -0.00113
In6 0.00010 -0.00004 0.00168
In7 0.00006 0.00124 0.00254
In8 -0.00067 0.00007 0.00004
In9 -0.00006 0.00103 -0.00318
In10 -0.00004 -0.00028 -0.00060
In11 0.00012 -0.00234 0.00154
In12 -0.00002 -0.00454 0.00193
In13 0.01430 0.00232 -0.00933
In14 -0.00045 0.00252 -0.00025
In15 0.00021 -0.00046 0.00408
In16 0.00080 0.00137 0.00329

Si24 moved by -0.01500 0.00000 0.00028
Si1 -0.00003 -0.00383 -0.00284
Si2 0.00010 0.00171 0.00142
Si3 -0.00001 -0.00063 0.00146
Si4 0.00028 0.00064 -0.00274
Si5 -0.00004 -0.00085 -0.00226
Si6 -0.00012 -0.00059 -0.00052
Si7 0.00003 -0.00139 -0.00213
Si8 -0.00004 0.00464 0.00453
Si9 0.00015 -0.00178 0.00006
Si10 0.00008 -0.00013 -0.00187
Si11 -0.00024 0.00003 0.00336
Si12 -0.00002 -0.00063 -0.00087
Si13 -0.00097 -0.00083 -0.00075
Si14 -0.00034 -0.00383 -0.00692
Si15 -0.00024 0.00018 -0.00322
Si16 0.00026 0.00079 -0.00202
Si17 0.00043 0.00003 0.00167
Si18 0.00017 -0.00039 -0.00311
Si19 0.00155 0.00216 0.00413
Si20 -0.00327 0.00087 0.00199
Si21 -0.03546 -0.00137 0.00248
Si22 -0.00248 -0.00054 0.00035
Si23 0.00042 -0.00034 0.01021
Si24 0.12295 -0.00034 -0.00108
Ni1 -0.00045 0.00179 0.00044
Ni2 0.00037 -0.00115 0.00119
Ni3 -0.00008 0.00036 -0.00053
Ni4 0.00014 0.00074 0.00053
Ni5 -0.00009 0.00139 -0.00113
Ni6 0.00016 -0.00092 0.00243
Ni7 -0.00016 0.00017 0.00041
Ni8 -0.00003 -0.00274 -0.00088
Ni9 0.00015 0.00033 0.00055
Ni10 -0.00043 -0.00087 0.00099
Ni11 0.00080 0.00079 0.00215
Ni12 0.00014 -0.00057 0.00241
Ni13 -0.00045 0.00133 0.00045
Ni14 -0.00025 0.00013 0.00141
Ni15 0.00213 -0.00005 -0.00033
Ni16 -0.00162 0.00011 -0.00102
Ni17 -0.00048 0.00086 0.00021
Ni18 -0.00026 -0.00153 0.00196
Ni19 -0.00064 0.00046 -0.00433
Ni20 -0.06783 -0.00018 -0.00277
Ni21 0.00066 0.00008 0.00096
Ni22 -0.00018 0.00004 0.00160
Ni23 0.00069 0.00195 -0.00351
Ni24 0.00091 0.00050 -0.00268
In1 0.00013 0.00026 -0.00106
In2 -0.00014 -0.00002 -0.00047
In3 -0.00009 -0.00050 -0.00253
In4 -0.00020 0.00135 0.00104
In5 0.00076 0.00143 -0.00112
In6 -0.00008 -0.00006 0.00169
In7 0.00008 0.00125 0.00250
In8 -0.00066 0.00006 0.00005
In9 -0.00016 0.00106 -0.00320
In10 -0.00028 -0.00029 -0.00056
In11 0.00010 -0.00235 0.00153
In12 0.00014 -0.00452 0.00194
In13 -0.01455 0.00222 -0.00889
In14 -0.00042 0.00254 -0.00017
In15 0.00019 -0.00045 0.00409
In16 -0.00114 0.00141 0.00329

Si24 moved by -0.00002 0.01500 -0.00033
Si1 -0.00006 -0.00383 -0.00279
Si2 0.00014 0.00160 0.00131
Si3 -0.00004 -0.00059 0.00147
Si4 0.00029 0.00065 -0.00277
Si5 -0.00002 -0.00084 -0.00222
Si6 -0.00008 -0.00062 -0.00062
Si7 -0.00002 -0.00130 -0.00216
Si8 -0.00005 0.00463 0.00453
Si9 0.00015 -0.00178 0.00004
Si10 0.00001 -0.00015 -0.00183
Si11 0.00015 0.00029 0.00353
Si12 -0.00004 -0.00061 -0.00086
Si13 -0.00011 -0.00095 -0.00019
Si14 -0.00035 -0.00376 -0.00689
Si15 -0.00020 0.00012 -0.00329
Si16 0.00027 0.00093 -0.00249
Si17 0.00019 0.00016 0.00186
Si18 0.00011 -0.00028 -0.00303
Si19 0.00156 0.00205 0.00417
Si20 -0.00016 0.00396 -0.00646
Si21 0.00029 0.02074 0.01700
Si22 -0.00249 -0.00052 0.00034
Si23 0.00044 -0.00037 0.01024
Si24 0.00016 -0.15734 0.01390
Ni1 -0.00045 0.00180 0.00045
Ni2 0.00043 -0.00099 0.00119
Ni3 -0.00008 0.00034 -0.00052
Ni4 0.00015 0.00071 0.00048
Ni5 -0.00010 0.00141 -0.00113
Ni6 0.00013 -0.00094 0.00239
Ni7 -0.00005 -0.00019 0.00026
Ni8 -0.00003 -0.00274 -0.00088
Ni9 0.00007 0.00011 0.00059
Ni10 -0.00039 -0.00070 0.00115
Ni11 0.00080 0.00080 0.00214
Ni12 0.00025 -0.00057 0.00268
Ni13 -0.00039 0.00094 0.00089
Ni14 -0.00025 0.00006 0.00128
Ni15 -0.00017 0.00147 -0.00176
Ni16 0.00054 0.00177 -0.00090
Ni17 -0.00039 0.00083 0.00022
Ni18 0.00018 -0.00141 0.00195
Ni19 -0.00066 0.00051 -0.00428
Ni20 -0.00024 0.02503 -0.02477
Ni21 0.00066 0.00003 0.00089
Ni22 -0.00019 0.00003 0.00157
Ni23 -0.00006 0.08902 0.00102
Ni24 0.00091 0.00047 -0.00272
In1 0.00013 0.00026 -0.00107
In2 -0.00016 0.00000 -0.00040
In3 -0.00011 -0.00048 -0.00255
In4 -0.00017 0.00137 0.00106
In5 0.00075 0.00144 -0.00109
In6 0.00002 -0.00067 0.00178
In7 0.00007 0.00136 0.00229
In8 -0.00065 0.00006 0.00004
In9 -0.00011 0.00112 -0.00298
In10 -0.00016 -0.00042 -0.00040
In11 0.00010 -0.00236 0.00154
In12 0.00007 -0.00305 0.00305
In13 0.00012 0.01309 0.00215
In14 -0.00044 0.00254 -0.00020
In15 0.00018 -0.00043 0.00410
In16 -0.00046 0.00618 -0.01234

Si24 moved by 0.00002 -0.01500 0.00033
Si1 -0.00006 -0.00384 -0.00287
Si2 0.00014 0.00180 0.00152
Si3 -0.00004 -0.00067 0.00147
Si4 0.00030 0.00064 -0.00269
Si5 -0.00001 -0.00087 -0.00231
Si6 -0.00007 -0.00057 -0.00045
Si7 -0.00001 -0.00146 -0.00208
Si8 -0.00005 0.00465 0.00454
Si9 0.00016 -0.00177 0.00008
Si10 0.00001 -0.00012 -0.00189
Si11 0.00014 -0.00019 0.00316
Si12 -0.00005 -0.00065 -0.00085
Si13 -0.00014 -0.00063 -0.00133
Si14 -0.00040 -0.00390 -0.00696
Si15 -0.00021 0.00023 -0.00316
Si16 0.00032 0.00061 -0.00151
Si17 0.00014 -0.00004 0.00152
Si18 0.00014 -0.00045 -0.00313
Si19 0.00157 0.00227 0.00412
Si20 0.00018 -0.00242 0.01010
Si21 -0.00056 -0.02167 -0.01250
Si22 -0.00249 -0.00055 0.00038
Si23 0.00041 -0.00032 0.01019
Si24 0.00006 0.16068 -0.01359
Ni1 -0.00046 0.00177 0.00041
Ni2 0.00044 -0.00131 0.00124
Ni3 -0.00008 0.00038 -0.00053
Ni4 0.00016 0.00076 0.00056
Ni5 -0.00010 0.00137 -0.00113
Ni6 0.00014 -0.00090 0.00246
Ni7 -0.00006 0.00053 0.00052
Ni8 -0.00002 -0.00271 -0.00087
Ni9 0.00008 0.00057 0.00052
Ni10 -0.00041 -0.00107 0.00082
Ni11 0.00081 0.00077 0.00216
Ni12 0.00025 -0.00059 0.00211
Ni13 -0.00042 0.00172 0.00001
Ni14 -0.00024 0.00020 0.00153
Ni15 -0.00007 -0.00162 0.00107
Ni16 0.00050 -0.00158 -0.00123
Ni17 -0.00044 0.00088 0.00016
Ni18 0.00020 -0.00168 0.00197
Ni19 -0.00063 0.00044 -0.00441
Ni20 0.00040 -0.02739 0.01847
Ni21 0.00066 0.00013 0.00107
Ni22 -0.00016 0.00004 0.00161
Ni23 -0.00020 -0.08835 -0.00863
Ni24 0.00094 0.00051 -0.00264
In1 0.00013 0.00027 -0.00107
In2 -0.00016 -0.00003 -0.00053
In3 -0.00011 -0.00051 -0.00251
In4 -0.00020 0.00132 0.00104
In5 0.00077 0.00141 -0.00116
In6 0.00001 0.00057 0.00161
In7 0.00008 0.00112 0.00276
In8 -0.00068 0.00008 0.00006
In9 -0.00011 0.00097 -0.00340
In10 -0.00017 -0.00016 -0.00075
In11 0.00012 -0.00234 0.00153
In12 0.00004 -0.00602 0.00085
In13 -0.00037 -0.00903 -0.02065
In14 -0.00043 0.00252 -0.00022
In15 0.00022 -0.00048 0.00406
In16 0.00014 -0.00332 0.01940

Si24 moved by -0.00048 -0.00090 0.01497
Si1 -0.00006 -0.00384 -0.00287
Si2 0.00014 0.00177 0.00139
Si3 -0.00004 -0.00062 0.00145
Si4 0.00030 0.00065 -0.00276
Si5 -0.00002 -0.00090 -0.00226
Si6 -0.00008 -0.00072 -0.00039
Si7 -0.00001 -0.00128 -0.00207
Si8 -0.00005 0.00465 0.00457
Si9 0.00015 -0.00178 0.00006
Si10 0.00002 -0.00027 -0.00170
Si11 0.00012 0.00020 0.00338
Si12 -0.00005 -0.00065 -0.00084
Si13 -0.00014 -0.00152 0.00098
Si14 -0.00033 -0.00379 -0.00694
Si15 -0.00025 0.00009 -0.00323
Si16 0.00032 0.00065 -0.00058
Si17 0.00015 -0.00012 0.00068
Si18 0.00012 -0.00029 -0.00338
Si19 0.00155 0.00205 0.00412
Si20 0.00023 -0.00432 0.02225
Si21 -0.00151 0.01651 0.01627
Si22 -0.00247 -0.00050 0.00037
Si23 0.00040 -0.00037 0.01025
Si24 0.00409 0.02104 -0.10869
Ni1 -0.00046 0.00177 0.00047
Ni2 0.00043 -0.00128 0.00127
Ni3 -0.00008 0.00034 -0.00051
Ni4 0.00015 0.00077 0.00056
Ni5 -0.00011 0.00145 -0.00104
Ni6 0.00014 -0.00087 0.00241
Ni7 -0.00006 0.00068 0.00021
Ni8 -0.00002 -0.00272 -0.00095
Ni9 0.00007 0.00032 0.00050
Ni10 -0.00041 -0.00080 0.00078
Ni11 0.00082 0.00081 0.00214
Ni12 0.00024 -0.00057 0.00167
Ni13 -0.00038 0.00301 0.00180
Ni14 -0.00024 0.00021 0.00165
Ni15 -0.00004 -0.00125 -0.00232
Ni16 0.00054 -0.00103 0.00538
Ni17 -0.00043 0.00081 0.00019
Ni18 0.00015 -0.00175 0.00124
Ni19 -0.00061 0.00039 -0.00433
Ni20 -0.00291 -0.01835 0.02026
Ni21 0.00067 0.00013 0.00092
Ni22 -0.00020 -0.00001 0.00161
Ni23 -0.00003 -0.01051 -0.00218
Ni24 0.00094 0.00059 -0.00273
In1 0.00013 0.00025 -0.00116
In2 -0.00015 0.00003 -0.00055
In3 -0.00012 -0.00049 -0.00258
In4 -0.00018 0.00136 0.00112
In5 0.00078 0.00142 -0.00118
In6 -0.00002 0.00073 0.00058
In7 0.00008 0.00121 0.00226
In8 -0.00068 0.00009 0.00001
In9 -0.00010 0.00100 -0.00306
In10 -0.00016 0.00002 -0.00072
In11 0.00010 -0.00239 0.00158
In12 0.00009 -0.00525 0.00346
In13 -0.00069 0.01557 -0.00029
In14 -0.00042 0.00255 -0.00023
In15 0.00020 -0.00043 0.00409
In16 0.00043 -0.01450 0.03763

Si24 moved by 0.00048 0.00090 -0.01497
Si1 -0.00005 -0.00382 -0.00280
Si2 0.00014 0.00163 0.00144
Si3 -0.00004 -0.00065 0.00148
Si4 0.00029 0.00064 -0.00269
Si5 -0.00001 -0.00081 -0.00227
Si6 -0.00008 -0.00047 -0.00069
Si7 -0.00002 -0.00148 -0.00220
Si8 -0.00005 0.00464 0.00451
Si9 0.00016 -0.00177 0.00006
Si10 0.00000 0.00000 -0.00203
Si11 0.00017 -0.00012 0.00328
Si12 -0.00003 -0.00060 -0.00087
Si13 -0.00010 -0.00011 -0.00258
Si14 -0.00042 -0.00388 -0.00691
Si15 -0.00016 0.00026 -0.00322
Si16 0.00027 0.00090 -0.00342
Si17 0.00018 0.00023 0.00271
Si18 0.00013 -0.00044 -0.00276
Si19 0.00159 0.00226 0.00416
Si20 -0.00022 0.00648 -0.01928
Si21 0.00139 -0.01786 -0.01093
Si22 -0.00251 -0.00057 0.00035
Si23 0.00044 -0.00032 0.01018
Si24 -0.00430 -0.02076 0.10588
Ni1 -0.00046 0.00179 0.00038
Ni2 0.00043 -0.00101 0.00117
Ni3 -0.00008 0.00038 -0.00054
Ni4 0.00016 0.00070 0.00048
Ni5 -0.00009 0.00133 -0.00122
Ni6 0.00013 -0.00097 0.00245
Ni7 -0.00005 -0.00036 0.00059
Ni8 -0.00004 -0.00273 -0.00081
Ni9 0.00007 0.00035 0.00062
Ni10 -0.00040 -0.00095 0.00123
Ni11 0.00080 0.00076 0.00216
Ni12 0.00026 -0.00058 0.00315
Ni13 -0.00043 -0.00036 -0.00093
Ni14 -0.00025 0.00004 0.00115
Ni15 -0.00020 0.00109 0.00161
Ni16 0.00050 0.00121 -0.00748
Ni17 -0.00039 0.00090 0.00021
Ni18 0.00023 -0.00132 0.00272
Ni19 -0.00068 0.00056 -0.00436
Ni20 0.00337 0.01644 -0.02628
Ni21 0.00065 0.00003 0.00105
Ni22 -0.00015 0.00008 0.00156
Ni23 -0.00022 0.01445 -0.00435
Ni24 0.00091 0.00038 -0.00262
In1 0.00014 0.00028 -0.00097
In2 -0.00016 -0.00006 -0.00038
In3 -0.00011 -0.00050 -0.00248
In4 -0.00018 0.00133 0.00098
In5 0.00075 0.00143 -0.00107
In6 0.00005 -0.00086 0.00283
In7 0.00007 0.00128 0.00277
In8 -0.00065 0.00004 0.00009
In9 -0.00012 0.00109 -0.00332
In10 -0.00016 -0.00059 -0.00042
In11 0.00012 -0.00230 0.00149
In12 0.00002 -0.00385 0.00042
In13 0.00038 -0.01114 -0.01843
In14 -0.00045 0.00250 -0.00019
In15 0.00020 -0.00048 0.00407
In16 -0.00071 0.01624 -0.02873

Ni1 moved by 0.01500 0.00000 -0.00028
Si1 0.03265 -0.00381 -0.00225
Si2 0.00021 0.00171 0.00141
Si3 -0.00005 -0.00063 0.00146
Si4 -0.00572 0.00041 -0.00262
Si5 0.07981 0.00083 -0.00524
Si6 0.00095 -0.00060 -0.00058
Si7 -0.00001 -0.00139 -0.00213
Si8 0.00070 0.00459 0.00454
Si9 0.00199 -0.00177 0.00002
Si10 -0.00003 -0.00013 -0.00186
Si11 0.00015 0.00005 0.00336
Si12 -0.00004 -0.00065 -0.00090
Si13 -0.00013 -0.00079 -0.00077
Si14 -0.00037 -0.00383 -0.00692
Si15 -0.00021 0.00017 -0.00322
Si16 0.00029 0.00079 -0.00200
Si17 0.00017 0.00006 0.00170
Si18 0.00015 -0.00038 -0.00307
Si19 0.00156 0.00218 0.00411
Si20 0.00001 0.00083 0.00193
Si21 -0.00013 -0.00040 0.00261
Si22 -0.00249 -0.00057 0.00034
Si23 0.00042 -0.00034 0.01021
Si24 0.00009 0.00028 -0.00062
Ni1 -0.13010 0.00153 0.00420
Ni2 0.00016 -0.00114 0.00123
Ni3 -0.00984 0.00039 -0.00043
Ni4 -0.01340 0.00060 0.00051
Ni5 0.00009 0.00140 -0.00113
Ni6 0.04818 -0.00205 0.00083
Ni7 -0.00004 0.00016 0.00037
Ni8 -0.00073 -0.00273 -0.00083
Ni9 0.00021 0.00034 0.00055
Ni10 -0.00030 -0.00087 0.00099
Ni11 0.00139 0.00079 0.00212
Ni12 0.00030 -0.00058 0.00241
Ni13 -0.00041 0.00134 0.00043
Ni14 -0.00024 0.00012 0.00139
Ni15 -0.00013 -0.00008 -0.00031
Ni16 0.00052 0.00009 -0.00107
Ni17 -0.00041 0.00087 0.00018
Ni18 0.00019 -0.00154 0.00196
Ni19 -0.00063 0.00047 -0.00433
Ni20 0.00011 -0.00127 -0.00284
Ni21 0.00064 0.00007 0.00100
Ni22 -0.00017 0.00006 0.00160
Ni23 -0.00013 0.00174 -0.00350
Ni24 0.00091 0.00049 -0.00268
In1 0.00032 0.00027 -0.00110
In2 -0.00577 0.00001 -0.00030
In3 -0.00014 -0.00050 -0.00252
In4 -0.00015 0.00134 0.00103
In5 0.00073 0.00145 -0.00110
In6 -0.00002 -0.00005 0.00169
In7 0.00008 0.00123 0.00252
In8 -0.00064 0.00007 0.00007
In9 -0.00011 0.00106 -0.00319
In10 -0.00017 -0.00030 -0.00058
In11 0.00013 -0.00235 0.00152
In12 0.00006 -0.00452 0.00192
In13 -0.00012 0.00201 -0.00942
In14 -0.00040 0.00254 -0.00018
In15 0.00021 -0.00045 0.00408
In16 -0.00015 0.00138 0.00339

Ni1 moved by -0.01500 0.00000 0.00028
Si1 -0.03272 -0.00400 -0.00099
Si2 0.00006 0.00168 0.00143
Si3 -0.00003 -0.00063 0.00147
Si4 0.00631 0.00051 -0.00289
Si5 -0.07989 0.00055 -0.00219
Si6 -0.00111 -0.00059 -0.00053
Si7 -0.00002 -0.00136 -0.00211
Si8 -0.00081 0.00467 0.00452
Si9 -0.00168 -0.00177 0.00007
Si10 0.00004 -0.00014 -0.00187
Si11 0.00015 0.00004 0.00333
Si12 -0.00004 -0.00062 -0.00082
Si13 -0.00012 -0.00078 -0.00077
Si14 -0.00038 -0.00384 -0.00694
Si15 -0.00020 0.00018 -0.00323
Si16 0.00029 0.00077 -0.00200
Si17 0.00016 0.00006 0.00166
Si18 0.00010 -0.00035 -0.00308
Si19 0.00157 0.00213 0.00417
Si20 0.00002 0.00083 0.00193
Si21 -0.00012 -0.00039 0.00257
Si22 -0.00249 -0.00050 0.00038
Si23 0.00042 -0.00035 0.01022
Si24 0.00010 0.00027 -0.00061
Ni1 0.12921 0.00203 -0.00073
Ni2 0.00070 -0.00115 0.00117
Ni3 0.00968 0.00040 -0.00083
Ni4 0.01370 0.00063 0.00008
Ni5 -0.00029 0.00140 -0.00111
Ni6 -0.04794 -0.00225 0.00256
Ni7 -0.00006 0.00018 0.00040
Ni8 0.00068 -0.00273 -0.00089
Ni9 -0.00006 0.00034 0.00056
Ni10 -0.00051 -0.00088 0.00098
Ni11 0.00023 0.00079 0.00217
Ni12 0.00020 -0.00057 0.00238
Ni13 -0.00040 0.00132 0.00044
Ni14 -0.00024 0.00014 0.00142
Ni15 -0.00011 -0.00008 -0.00031
Ni16 0.00052 0.00010 -0.00106
Ni17 -0.00041 0.00085 0.00020
Ni18 0.00018 -0.00154 0.00197
Ni19 -0.00065 0.00047 -0.00436
Ni20 0.00006 -0.00126 -0.00284
Ni21 0.00068 0.00009 0.00096
Ni22 -0.00018 0.00001 0.00158
Ni23 -0.00012 0.00173 -0.00347
Ni24 0.00094 0.00048 -0.00268
In1 -0.00005 0.00025 -0.00105
In2 0.00545 0.00003 -0.00050
In3 -0.00008 -0.00049 -0.00253
In4 -0.00021 0.00135 0.00107
In5 0.00079 0.00140 -0.00112
In6 0.00005 -0.00005 0.00169
In7 0.00006 0.00125 0.00254
In8 -0.00068 0.00007 0.00004
In9 -0.00011 0.00103 -0.00319
In10 -0.00016 -0.00027 -0.00058
In11 0.00009 -0.00234 0.00155
In12 0.00005 -0.00454 0.00192
In13 -0.00014 0.00200 -0.00941
In14 -0.00047 0.00252 -0.00024
In15 0.00019 -0.00046 0.00408
In16 -0.00018 0.00140 0.00341

Ni1 moved by -0.00002 0.01500 -0.00033
Si1 -0.00019 -0.00131 -0.00762
Si2 0.00014 0.00159 0.00146
Si3 -0.00003 -0.00042 0.00215
Si4 0.00023 0.08003 -0.00469
Si5 -0.00030 0.02862 -0.02151
Si6 -0.00009 0.00015 -0.00047
Si7 -0.00002 -0.00135 -0.00210
Si8 -0.00003 0.00409 0.00545
Si9 0.00013 -0.00033 -0.00025
Si10 0.00002 -0.00005 -0.00176
Si11 0.00014 0.00003 0.00334
Si12 0.00000 -0.00098 0.00070
Si13 -0.00013 -0.00082 -0.00074
Si14 -0.00039 -0.00380 -0.00697
Si15 -0.00018 0.00016 -0.00322
Si16 0.00029 0.00080 -0.00198
Si17 0.00017 0.00007 0.00169
Si18 0.00015 -0.00034 -0.00299
Si19 0.00156 0.00210 0.00412
Si20 0.00002 0.00085 0.00191
Si21 -0.00013 -0.00041 0.00257
Si22 -0.00249 -0.00060 0.00031
Si23 0.00042 -0.00035 0.01017
Si24 0.00009 0.00029 -0.00062
Ni1 -0.00084 -0.15941 -0.01558
Ni2 0.00044 -0.00065 0.00086
Ni3 -0.00032 0.00556 -0.01240
Ni4 0.00067 0.00680 0.02734
Ni5 -0.00010 0.00131 -0.00205
Ni6 0.00048 0.03550 0.01977
Ni7 -0.00005 0.00019 0.00030
Ni8 -0.00001 -0.00400 -0.00066
Ni9 0.00007 0.00032 0.00070
Ni10 -0.00041 -0.00086 0.00065
Ni11 0.00081 0.00079 0.00124
Ni12 0.00024 -0.00060 0.00235
Ni13 -0.00041 0.00133 0.00040
Ni14 -0.00024 0.00007 0.00132
Ni15 -0.00012 -0.00007 -0.00030
Ni16 0.00052 0.00006 -0.00106
Ni17 -0.00043 0.00085 0.00017
Ni18 0.00019 -0.00153 0.00195
Ni19 -0.00068 0.00055 -0.00422
Ni20 0.00008 -0.00126 -0.00279
Ni21 0.00064 0.00013 0.00094
Ni22 -0.00012 0.00006 0.00168
Ni23 -0.00012 0.00173 -0.00351
Ni24 0.00093 0.00043 -0.00274
In1 0.00015 -0.00001 -0.00022
In2 0.00001 0.00160 0.00779
In3 -0.00012 -0.00043 -0.00251
In4 -0.00017 0.00147 0.00109
In5 0.00076 0.00131 -0.00121
In6 0.00001 -0.00004 0.00167
In7 0.00008 0.00118 0.00250
In8 -0.00066 0.00020 -0.00018
In9 -0.00014 0.00106 -0.00316
In10 -0.00016 -0.00029 -0.00058
In11 0.00011 -0.00243 0.00165
In12 0.00006 -0.00447 0.00195
In13 -0.00012 0.00201 -0.00938
In14 -0.00044 0.00262 -0.00023
In15 0.00020 -0.00047 0.00409
In16 -0.00016 0.00139 0.00342

Ni1 moved by 0.00002 -0.01500 0.00033
Si1 0.00007 -0.00639 0.00170
Si2 0.00014 0.00181 0.00136
Si3 -0.00005 -0.00085 0.00080
Si4 0.00037 -0.07743 -0.00016
Si5 0.00026 -0.03023 0.01640
Si6 -0.00007 -0.00136 -0.00061
Si7 -0.00001 -0.00141 -0.00214
Si8 -0.00007 0.00515 0.00371
Si9 0.00017 -0.00320 0.00034
Si10 0.00000 -0.00021 -0.00196
Si11 0.00015 0.00006 0.00335
Si12 -0.00008 -0.00028 -0.00244
Si13 -0.00012 -0.00075 -0.00080
Si14 -0.00036 -0.00386 -0.00689
Si15 -0.00023 0.00020 -0.00324
Si16 0.00029 0.00075 -0.00203
Si17 0.00016 0.00005 0.00167
Si18 0.00010 -0.00040 -0.00317
Si19 0.00158 0.00222 0.00416
Si20 0.00000 0.00082 0.00196
Si21 -0.00013 -0.00038 0.00260
Si22 -0.00249 -0.00047 0.00041
Si23 0.00043 -0.00034 0.01026
Si24 0.00010 0.00025 -0.00060
Ni1 -0.00007 0.16198 0.01666
Ni2 0.00043 -0.00164 0.00155
Ni3 0.00017 -0.00504 0.01189
Ni4 -0.00036 -0.00546 -0.02592
Ni5 -0.00009 0.00147 -0.00023
Ni6 -0.00023 -0.03748 -0.01593
Ni7 -0.00006 0.00015 0.00047
Ni8 -0.00004 -0.00142 -0.00109
Ni9 0.00008 0.00035 0.00042
Ni10 -0.00040 -0.00090 0.00132
Ni11 0.00080 0.00080 0.00309
Ni12 0.00026 -0.00056 0.00244
Ni13 -0.00040 0.00134 0.00048
Ni14 -0.00024 0.00018 0.00149
Ni15 -0.00012 -0.00009 -0.00031
Ni16 0.00052 0.00012 -0.00107
Ni17 -0.00039 0.00087 0.00021
Ni18 0.00018 -0.00156 0.00199
Ni19 -0.00061 0.00040 -0.00447
Ni20 0.00009 -0.00128 -0.00289
Ni21 0.00067 0.00003 0.00103
Ni22 -0.00023 0.00001 0.00151
Ni23 -0.00013 0.00174 -0.00345
Ni24 0.00091 0.00054 -0.00262
In1 0.00011 0.00051 -0.00198
In2 -0.00033 -0.00150 -0.00857
In3 -0.00010 -0.00056 -0.00255
In4 -0.00019 0.00122 0.00101
In5 0.00076 0.00154 -0.00104
In6 0.00002 -0.00006 0.00171
In7 0.00007 0.00130 0.00255
In8 -0.00067 -0.00006 0.00029
In9 -0.00008 0.00104 -0.00322
In10 -0.00017 -0.00028 -0.00058
In11 0.00011 -0.00227 0.00142
In12 0.00006 -0.00459 0.00188
In13 -0.00013 0.00201 -0.00944
In14 -0.00044 0.00244 -0.00019
In15 0.00020 -0.00044 0.00407
In16 -0.00017 0.00140 0.00338

Ni1 moved by -0.00048 -0.00090 0.01497
Si1 -0.00142 -0.00216 0.02133
Si2 0.00011 0.00215 0.00029
Si3 -0.00005 -0.00117 0.00058
Si4 0.00079 -0.00639 0.00546
Si5 -0.00363 -0.02613 0.01867
Si6 -0.00017 -0.00076 -0.00301
Si7 -0.00002 -0.00149 -0.00245
Si8 -0.00004 0.00415 0.00687
Si9 0.00010 -0.00219 0.00232
Si10 0.00000 -0.00032 -0.00232
Si11 0.00015 -0.00003 0.00351
Si12 -0.00002 0.00056 0.00055
Si13 -0.00013 -0.00081 -0.00074
Si14 -0.00045 -0.00376 -0.00693
Si15 -0.00019 0.00012 -0.00327
Si16 0.00030 0.00081 -0.00193
Si17 0.00016 0.00008 0.00173
Si18 0.00013 -0.00031 -0.00302
Si19 0.00158 0.00219 0.00409
Si20 0.00001 0.00085 0.00193
Si21 -0.00013 -0.00039 0.00258
Si22 -0.00244 -0.00070 0.00033
Si23 0.00045 -0.00019 0.01025
Si24 0.00009 0.00029 -0.00057
Ni1 0.00327 -0.00813 -0.14921
Ni2 0.00052 -0.00150 0.00500
Ni3 0.00088 -0.00720 0.02006
Ni4 0.00166 0.02357 0.04677
Ni5 -0.00014 0.00049 -0.00209
Ni6 -0.00232 0.01734 -0.00533
Ni7 -0.00005 0.00032 0.00055
Ni8 -0.00012 -0.00264 -0.00924
Ni9 0.00007 0.00049 0.00033
Ni10 -0.00040 -0.00077 0.00183
Ni11 0.00079 0.00079 0.00351
Ni12 0.00026 -0.00068 0.00296
Ni13 -0.00042 0.00132 0.00046
Ni14 -0.00022 0.00006 0.00125
Ni15 -0.00013 -0.00005 -0.00029
Ni16 0.00054 0.00001 -0.00112
Ni17 -0.00043 0.00086 0.00016
Ni18 0.00020 -0.00152 0.00184
Ni19 -0.00062 0.00055 -0.00410
Ni20 0.00008 -0.00123 -0.00276
Ni21 0.00064 -0.00003 0.00105
Ni22 -0.00019 0.00013 0.00174
Ni23 -0.00013 0.00171 -0.00355
Ni24 0.00101 0.00049 -0.00296
In1 0.00014 0.00290 0.00159
In2 0.00081 0.00538 0.03600
In3 -0.00014 -0.00035 -0.00261
In4 -0.00020 0.00175 0.00146
In5 0.00080 0.00074 -0.00108
In6 0.00000 -0.00016 0.00171
In7 0.00007 0.00129 0.00238
In8 -0.00067 0.00054 -0.00038
In9 -0.00015 0.00107 -0.00320
In10 -0.00016 -0.00030 -0.00058
In11 0.00012 -0.00253 0.00182
In12 0.00006 -0.00446 0.00184
In13 -0.00013 0.00199 -0.00944
In14 -0.00048 0.00253 -0.00037
In15 0.00019 -0.00057 0.00434
In16 -0.00017 0.00143 0.00344

Ni1 moved by 0.00048 0.00090 -0.01497
Si1 0.00108 -0.00568 -0.02593
Si2 0.00017 0.00125 0.00257
Si3 -0.00003 -0.00010 0.00233
Si4 -0.00020 0.00752 -0.01114
Si5 0.00393 0.02512 -0.02349
Si6 0.00002 -0.00046 0.00197
Si7 -0.00001 -0.00125 -0.00178
Si8 -0.00007 0.00508 0.00236
Si9 0.00021 -0.00134 -0.00211
Si10 0.00002 0.00005 -0.00141
Si11 0.00014 0.00012 0.00317
Si12 -0.00005 -0.00181 -0.00228
Si13 -0.00012 -0.00076 -0.00081
Si14 -0.00029 -0.00391 -0.00694
Si15 -0.00022 0.00024 -0.00318
Si16 0.00029 0.00074 -0.00207
Si17 0.00018 0.00004 0.00164
Si18 0.00012 -0.00042 -0.00313
Si19 0.00156 0.00213 0.00418
Si20 0.00001 0.00082 0.00193
Si21 -0.00013 -0.00040 0.00260
Si22 -0.00254 -0.00038 0.00040
Si23 0.00040 -0.00050 0.01020
Si24 0.00010 0.00025 -0.00066
Ni1 -0.00449 0.01133 0.14855
Ni2 0.00034 -0.00078 -0.00270
Ni3 -0.00097 0.00688 -0.01955
Ni4 -0.00127 -0.02069 -0.04343
Ni5 -0.00006 0.00232 -0.00006
Ni6 0.00271 -0.01908 0.01038
Ni7 -0.00006 0.00001 0.00022
Ni8 0.00006 -0.00277 0.00729
Ni9 0.00008 0.00018 0.00076
Ni10 -0.00041 -0.00099 0.00010
Ni11 0.00083 0.00088 0.00077
Ni12 0.00025 -0.00047 0.00183
Ni13 -0.00039 0.00134 0.00042
Ni14 -0.00026 0.00020 0.00156
Ni15 -0.00011 -0.00011 -0.00032
Ni16 0.00050 0.00018 -0.00102
Ni17 -0.00040 0.00085 0.00021
Ni18 0.00018 -0.00156 0.00208
Ni19 -0.00067 0.00040 -0.00459
Ni20 0.00008 -0.00130 -0.00291
Ni21 0.00067 0.00019 0.00091
Ni22 -0.00018 -0.00006 0.00145
Ni23 -0.00012 0.00176 -0.00341
Ni24 0.00084 0.00048 -0.00241
In1 0.00013 -0.00225 -0.00391
In2 -0.00119 -0.00607 -0.03978
In3 -0.00008 -0.00064 -0.00244
In4 -0.00017 0.00094 0.00067
In5 0.00072 0.00210 -0.00118
In6 0.00002 0.00005 0.00167
In7 0.00007 0.00120 0.00268
In8 -0.00065 -0.00041 0.00047
In9 -0.00007 0.00102 -0.00319
In10 -0.00017 -0.00027 -0.00058
In11 0.00009 -0.00217 0.00126
In12 0.00005 -0.00460 0.00200
In13 -0.00013 0.00203 -0.00939
In14 -0.00040 0.00254 -0.00005
In15 0.00021 -0.00034 0.00381
In16 -0.00016 0.00136 0.00337

Ni2 moved by 0.01500 0.00000 -0.00028
Si1 -0.00002 -0.00383 -0.00285
Si2 0.03244 0.00179 -0.00033
Si3 -0.00611 -0.00049 0.00160
Si4 0.00032 0.00064 -0.00273
Si5 0.00097 -0.00086 -0.00228
Si6 0.07948 -0.00197 -0.00066
Si7 0.00083 -0.00135 -0.00213
Si8 -0.00004 0.00464 0.00453
Si9 0.00013 -0.00178 0.00005
Si10 0.00175 -0.00014 -0.00189
Si11 0.00021 0.00005 0.00335
Si12 -0.00004 -0.00062 -0.00085
Si13 -0.00012 -0.00078 -0.00077
Si14 -0.00038 -0.00381 -0.00693
Si15 -0.00019 0.00017 -0.00323
Si16 0.00029 0.00078 -0.00200
Si17 0.00015 0.00006 0.00167
Si18 0.00011 -0.00036 -0.00308
Si19 0.00157 0.00213 0.00416
Si20 0.00001 0.00083 0.00193
Si21 -0.00014 -0.00039 0.00258
Si22 -0.00249 -0.00052 0.00037
Si23 0.00043 -0.00035 0.01022
Si24 0.00016 0.00027 -0.00061
Ni1 -0.00073 0.00179 0.00045
Ni2 -0.12815 -0.00140 0.00233
Ni3 0.00008 0.00037 -0.00054
Ni4 0.00024 0.00073 0.00053
Ni5 0.04784 0.00275 -0.00124
Ni6 0.00034 -0.00092 0.00244
Ni7 -0.00082 0.00017 0.00040
Ni8 0.00001 -0.00272 -0.00087
Ni9 -0.00977 0.00029 0.00082
Ni10 -0.01398 -0.00078 0.00146
Ni11 0.00082 0.00078 0.00217
Ni12 0.00072 -0.00059 0.00239
Ni13 -0.00040 0.00133 0.00044
Ni14 -0.00024 0.00012 0.00140
Ni15 -0.00010 -0.00008 -0.00031
Ni16 0.00053 0.00010 -0.00107
Ni17 -0.00042 0.00086 0.00020
Ni18 0.00020 -0.00154 0.00197
Ni19 -0.00064 0.00047 -0.00435
Ni20 0.00007 -0.00127 -0.00284
Ni21 0.00066 0.00009 0.00097
Ni22 -0.00017 0.00003 0.00159
Ni23 -0.00011 0.00173 -0.00348
Ni24 0.00092 0.00049 -0.00268
In1 -0.00551 0.00023 -0.00102
In2 0.00005 -0.00001 -0.00047
In3 -0.00010 -0.00049 -0.00253
In4 -0.00021 0.00135 0.00106
In5 0.00076 0.00142 -0.00113
In6 0.00007 -0.00005 0.00167
In7 0.00008 0.00125 0.00252
In8 -0.00065 0.00008 0.00004
In9 -0.00012 0.00104 -0.00320
In10 -0.00015 -0.00029 -0.00058
In11 0.00010 -0.00235 0.00154
In12 0.00004 -0.00453 0.00192
In13 -0.00014 0.00201 -0.00941
In14 -0.00043 0.00252 -0.00022
In15 0.00020 -0.00046 0.00409
In16 -0.00018 0.00139 0.00339

Ni2 moved by -0.01500 0.00000 0.00028
Si1 -0.00010 -0.00383 -0.00284
Si2 -0.03221 0.00173 0.00074
Si3 0.00602 -0.00038 0.00139
Si4 0.00027 0.00065 -0.00273
Si5 -0.00100 -0.00085 -0.00222
Si6 -0.07959 -0.00230 0.00247
Si7 -0.00086 -0.00136 -0.00209
Si8 -0.00006 0.00464 0.00453
Si9 0.00018 -0.00177 0.00007
Si10 -0.00174 -0.00013 -0.00180
Si11 0.00008 0.00004 0.00334
Si12 -0.00004 -0.00063 -0.00087
Si13 -0.00013 -0.00078 -0.00078
Si14 -0.00036 -0.00385 -0.00693
Si15 -0.00022 0.00019 -0.00323
Si16 0.00030 0.00078 -0.00201
Si17 0.00018 0.00006 0.00169
Si18 0.00013 -0.00037 -0.00308
Si19 0.00157 0.00218 0.00412
Si20 0.00001 0.00084 0.00193
Si21 -0.00012 -0.00039 0.00260
Si22 -0.00249 -0.00056 0.00035
Si23 0.00042 -0.00034 0.01022
Si24 0.00003 0.00028 -0.00061
Ni1 -0.00019 0.00177 0.00044
Ni2 0.12898 -0.00091 -0.00249
Ni3 -0.00024 0.00036 -0.00050
Ni4 0.00007 0.00073 0.00052
Ni5 -0.04801 0.00250 0.00046
Ni6 -0.00008 -0.00093 0.00241
Ni7 0.00071 0.00017 0.00035
Ni8 -0.00006 -0.00272 -0.00086
Ni9 0.00992 0.00032 0.00048
Ni10 0.01318 -0.00075 0.00099
Ni11 0.00080 0.00078 0.00213
Ni12 -0.00022 -0.00059 0.00240
Ni13 -0.00041 0.00133 0.00043
Ni14 -0.00025 0.00014 0.00141
Ni15 -0.00014 -0.00008 -0.00031
Ni16 0.00051 0.00008 -0.00106
Ni17 -0.00040 0.00086 0.00018
Ni18 0.00018 -0.00154 0.00196
Ni19 -0.00064 0.00047 -0.00434
Ni20 0.00010 -0.00126 -0.00283
Ni21 0.00066 0.00007 0.00099
Ni22 -0.00019 0.00004 0.00159
Ni23 -0.00014 0.00174 -0.00349
Ni24 0.00093 0.00049 -0.00268
In1 0.00577 0.00023 -0.00124
In2 -0.00037 -0.00001 -0.00044
In3 -0.00012 -0.00050 -0.00252
In4 -0.00015 0.00135 0.00104
In5 0.00076 0.00143 -0.00112
In6 -0.00004 -0.00004 0.00169
In7 0.00007 0.00123 0.00251
In8 -0.00067 0.00006 0.00006
In9 -0.00010 0.00105 -0.00319
In10 -0.00017 -0.00028 -0.00058
In11 0.00011 -0.00235 0.00153
In12 0.00007 -0.00454 0.00191
In13 -0.00011 0.00201 -0.00942
In14 -0.00045 0.00253 -0.00020
In15 0.00020 -0.00045 0.00408
In16 -0.00015 0.00139 0.00340

Ni2 moved by -0.00002 0.01500 -0.00033
Si1 -0.00006 -0.00386 -0.00277
Si2 0.00000 0.00378 -0.00339
Si3 -0.00013 0.07787 -0.00136
Si4 0.00030 0.00078 -0.00217
Si5 -0.00001 -0.00009 -0.00203
Si6 -0.00036 0.02875 -0.01892
Si7 0.00000 -0.00158 -0.00094
Si8 -0.00005 0.00466 0.00449
Si9 0.00016 -0.00167 0.00020
Si10 -0.00001 0.00130 -0.00225
Si11 0.00017 -0.00026 0.00484
Si12 -0.00004 -0.00071 -0.00089
Si13 -0.00012 -0.00079 -0.00077
Si14 -0.00035 -0.00383 -0.00696
Si15 -0.00022 0.00020 -0.00323
Si16 0.00029 0.00079 -0.00203
Si17 0.00017 -0.00003 0.00171
Si18 0.00012 -0.00042 -0.00312
Si19 0.00159 0.00218 0.00416
Si20 0.00001 0.00081 0.00185
Si21 -0.00013 -0.00044 0.00262
Si22 -0.00252 -0.00059 0.00035
Si23 0.00042 -0.00030 0.01024
Si24 0.00010 0.00043 -0.00073
Ni1 -0.00046 0.00228 0.00003
Ni2 0.00005 -0.16021 -0.01525
Ni3 -0.00007 0.00031 -0.00044
Ni4 0.00015 0.00082 0.00023
Ni5 0.00031 0.03759 0.01719
Ni6 0.00013 -0.00110 0.00157
Ni7 -0.00005 -0.00124 0.00050
Ni8 -0.00003 -0.00270 -0.00101
Ni9 -0.00015 0.00535 -0.01139
Ni10 0.00011 0.00525 0.02759
Ni11 0.00080 0.00081 0.00213
Ni12 0.00024 -0.00066 0.00162
Ni13 -0.00040 0.00137 0.00050
Ni14 -0.00025 0.00013 0.00139
Ni15 -0.00012 -0.00011 -0.00029
Ni16 0.00052 0.00016 -0.00105
Ni17 -0.00040 0.00087 0.00024
Ni18 0.00018 -0.00153 0.00203
Ni19 -0.00063 0.00045 -0.00433
Ni20 0.00009 -0.00131 -0.00290
Ni21 0.00067 0.00006 0.00102
Ni22 -0.00018 0.00006 0.00159
Ni23 -0.00012 0.00169 -0.00341
Ni24 0.00092 0.00050 -0.00266
In1 0.00030 0.00159 0.00691
In2 -0.00015 -0.00022 0.00049
In3 -0.00012 -0.00048 -0.00255
In4 -0.00019 0.00131 0.00115
In5 0.00076 0.00142 -0.00119
In6 0.00001 -0.00016 0.00158
In7 0.00007 0.00137 0.00243
In8 -0.00067 0.00004 0.00004
In9 -0.00009 0.00106 -0.00323
In10 -0.00017 -0.00029 -0.00060
In11 0.00011 -0.00231 0.00154
In12 0.00006 -0.00446 0.00173
In13 -0.00012 0.00196 -0.00934
In14 -0.00045 0.00248 -0.00029
In15 0.00021 -0.00047 0.00409
In16 -0.00019 0.00133 0.00342

Ni2 moved by 0.00002 -0.01500 0.00033
Si1 -0.00006 -0.00380 -0.00289
Si2 0.00028 -0.00034 0.00646
Si3 0.00004 -0.08040 0.00367
Si4 0.00029 0.00051 -0.00331
Si5 -0.00002 -0.00160 -0.00251
Si6 0.00021 -0.03003 0.01840
Si7 -0.00003 -0.00115 -0.00337
Si8 -0.00005 0.00462 0.00458
Si9 0.00015 -0.00188 -0.00008
Si10 0.00002 -0.00158 -0.00145
Si11 0.00012 0.00036 0.00186
Si12 -0.00004 -0.00054 -0.00082
Si13 -0.00013 -0.00078 -0.00078
Si14 -0.00039 -0.00384 -0.00689
Si15 -0.00019 0.00016 -0.00323
Si16 0.00030 0.00076 -0.00197
Si17 0.00016 0.00015 0.00165
Si18 0.00013 -0.00031 -0.00303
Si19 0.00155 0.00213 0.00412
Si20 0.00001 0.00086 0.00202
Si21 -0.00013 -0.00034 0.00255
Si22 -0.00246 -0.00049 0.00037
Si23 0.00043 -0.00039 0.01019
Si24 0.00010 0.00011 -0.00049
Ni1 -0.00046 0.00129 0.00086
Ni2 0.00081 0.15886 0.01744
Ni3 -0.00008 0.00042 -0.00060
Ni4 0.00016 0.00065 0.00082
Ni5 -0.00048 -0.03466 -0.01842
Ni6 0.00014 -0.00074 0.00333
Ni7 -0.00006 0.00154 0.00029
Ni8 -0.00002 -0.00275 -0.00073
Ni9 0.00028 -0.00448 0.01198
Ni10 -0.00092 -0.00688 -0.02598
Ni11 0.00082 0.00076 0.00217
Ni12 0.00026 -0.00052 0.00313
Ni13 -0.00041 0.00129 0.00037
Ni14 -0.00023 0.00013 0.00142
Ni15 -0.00012 -0.00005 -0.00033
Ni16 0.00052 0.00003 -0.00108
Ni17 -0.00042 0.00084 0.00014
Ni18 0.00019 -0.00155 0.00191
Ni19 -0.00066 0.00049 -0.00436
Ni20 0.00008 -0.00122 -0.00278
Ni21 0.00065 0.00010 0.00094
Ni22 -0.00017 0.00001 0.00159
Ni23 -0.00013 0.00179 -0.00355
Ni24 0.00092 0.00047 -0.00270
In1 -0.00004 -0.00119 -0.00919
In2 -0.00017 0.00021 -0.00135
In3 -0.00011 -0.00051 -0.00251
In4 -0.00018 0.00139 0.00095
In5 0.00076 0.00143 -0.00106
In6 0.00002 0.00006 0.00179
In7 0.00008 0.00112 0.00263
In8 -0.00066 0.00009 0.00006
In9 -0.00013 0.00103 -0.00315
In10 -0.00016 -0.00028 -0.00056
In11 0.00010 -0.00239 0.00153
In12 0.00005 -0.00461 0.00210
In13 -0.00013 0.00205 -0.00948
In14 -0.00043 0.00257 -0.00013
In15 0.00019 -0.00045 0.00408
In16 -0.00015 0.00145 0.00338

Ni2 moved by -0.00048 -0.00090 0.01497
Si1 -0.00006 -0.00331 -0.00405
Si2 -0.00087 0.00335 0.02418
Si3 0.00042 -0.00775 0.00906
Si4 0.00025 0.00015 -0.00373
Si5 -0.00010 -0.00088 -0.00453
Si6 -0.00401 -0.02634 0.02045
Si7 -0.00001 -0.00138 0.00006
Si8 -0.00005 0.00432 0.00391
Si9 0.00015 -0.00182 -0.00034
Si10 -0.00004 -0.00031 0.00081
Si11 0.00018 0.00085 0.00530
Si12 -0.00004 -0.00061 -0.00075
Si13 -0.00012 -0.00089 -0.00075
Si14 -0.00038 -0.00383 -0.00704
Si15 -0.00021 0.00018 -0.00333
Si16 0.00030 0.00082 -0.00205
Si17 0.00016 -0.00001 0.00165
Si18 0.00012 -0.00042 -0.00304
Si19 0.00158 0.00215 0.00416
Si20 0.00001 0.00102 0.00191
Si21 -0.00014 -0.00050 0.00270
Si22 -0.00250 -0.00054 0.00037
Si23 0.00041 -0.00029 0.01027
Si24 0.00012 0.00024 -0.00056
Ni1 -0.00035 0.00149 0.00434
Ni2 0.00443 -0.01090 -0.14397
Ni3 -0.00008 0.00053 -0.00050
Ni4 0.00014 0.00071 0.00129
Ni5 -0.00270 0.01963 -0.00906
Ni6 0.00009 -0.00193 0.00140
Ni7 -0.00016 0.00000 -0.00810
Ni8 -0.00004 -0.00251 -0.00051
Ni9 0.00088 -0.00572 0.01916
Ni10 0.00106 0.02047 0.04488
Ni11 0.00081 0.00066 0.00257
Ni12 0.00027 -0.00064 0.00333
Ni13 -0.00040 0.00136 0.00038
Ni14 -0.00023 0.00014 0.00146
Ni15 -0.00012 -0.00020 -0.00036
Ni16 0.00050 0.00022 -0.00106
Ni17 -0.00041 0.00087 0.00023
Ni18 0.00020 -0.00150 0.00207
Ni19 -0.00062 0.00045 -0.00432
Ni20 0.00008 -0.00136 -0.00294
Ni21 0.00065 0.00006 0.00102
Ni22 -0.00018 0.00004 0.00161
Ni23 -0.00014 0.00175 -0.00369
Ni24 0.00090 0.00050 -0.00272
In1 0.00114 0.00641 0.03772
In2 -0.00013 0.00241 0.00231
In3 -0.00011 -0.00041 -0.00248
In4 -0.00017 0.00123 0.00106
In5 0.00077 0.00142 -0.00125
In6 0.00000 0.00107 0.00131
In7 0.00008 0.00040 0.00251
In8 -0.00069 0.00005 0.00006
In9 -0.00011 0.00105 -0.00323
In10 -0.00017 -0.00027 -0.00060
In11 0.00012 -0.00231 0.00145
In12 0.00005 -0.00481 0.00216
In13 -0.00012 0.00223 -0.00928
In14 -0.00044 0.00246 -0.00024
In15 0.00020 -0.00054 0.00405
In16 -0.00017 0.00129 0.00326

Ni2 moved by 0.00048 0.00090 -0.01497
Si1 -0.00006 -0.00436 -0.00164
Si2 0.00137 0.00024 -0.02240
Si3 -0.00050 0.00665 -0.00588
Si4 0.00034 0.00114 -0.00170
Si5 0.00006 -0.00079 -0.00004
Si6 0.00352 0.02447 -0.02124
Si7 -0.00002 -0.00132 -0.00447
Si8 -0.00006 0.00494 0.00515
Si9 0.00016 -0.00172 0.00047
Si10 0.00005 0.00004 -0.00468
Si11 0.00011 -0.00081 0.00140
Si12 -0.00004 -0.00064 -0.00095
Si13 -0.00013 -0.00067 -0.00079
Si14 -0.00036 -0.00383 -0.00681
Si15 -0.00020 0.00018 -0.00313
Si16 0.00028 0.00073 -0.00195
Si17 0.00017 0.00013 0.00171
Si18 0.00013 -0.00031 -0.00310
Si19 0.00155 0.00216 0.00413
Si20 0.00001 0.00066 0.00195
Si21 -0.00011 -0.00028 0.00247
Si22 -0.00248 -0.00053 0.00036
Si23 0.00044 -0.00041 0.01016
Si24 0.00007 0.00030 -0.00067
Ni1 -0.00057 0.00207 -0.00337
Ni2 -0.00327 0.00902 0.14784
Ni3 -0.00008 0.00020 -0.00052
Ni4 0.00016 0.00077 -0.00019
Ni5 0.00238 -0.01697 0.00659
Ni6 0.00017 0.00006 0.00336
Ni7 0.00006 0.00031 0.00917
Ni8 -0.00001 -0.00295 -0.00122
Ni9 -0.00079 0.00738 -0.01955
Ni10 -0.00195 -0.02362 -0.04519
Ni11 0.00081 0.00091 0.00172
Ni12 0.00024 -0.00060 0.00148
Ni13 -0.00041 0.00130 0.00048
Ni14 -0.00026 0.00011 0.00135
Ni15 -0.00013 0.00004 -0.00027
Ni16 0.00054 -0.00003 -0.00106
Ni17 -0.00042 0.00084 0.00014
Ni18 0.00018 -0.00158 0.00187
Ni19 -0.00066 0.00049 -0.00436
Ni20 0.00009 -0.00117 -0.00272
Ni21 0.00066 0.00010 0.00094
Ni22 -0.00018 0.00003 0.00157
Ni23 -0.00011 0.00172 -0.00326
Ni24 0.00095 0.00047 -0.00264
In1 -0.00080 -0.00521 -0.03699
In2 -0.00019 -0.00256 -0.00307
In3 -0.00011 -0.00058 -0.00257
In4 -0.00019 0.00147 0.00105
In5 0.00075 0.00142 -0.00101
In6 0.00003 -0.00117 0.00207
In7 0.00007 0.00211 0.00254
In8 -0.00064 0.00009 0.00003
In9 -0.00011 0.00105 -0.00316
In10 -0.00016 -0.00030 -0.00056
In11 0.00010 -0.00239 0.00162
In12 0.00006 -0.00427 0.00165
In13 -0.00013 0.00178 -0.00956
In14 -0.00044 0.00259 -0.00019
In15 0.00020 -0.00037 0.00411
In16 -0.00016 0.00149 0.00353

Ni3 moved by 0.01500 0.00000 -0.00028
Si1 0.07917 -0.00184 -0.00549
Si2 0.00014 0.00170 0.00141
Si3 -0.00010 -0.00064 0.00146
Si4 0.00218 0.00069 -0.00257
Si5 -0.00209 -0.00087 -0.00227
Si6 0.00005 -0.00059 -0.00056
Si7 0.00004 -0.00138 -0.00212
Si8 0.07461 0.00308 0.00418
Si9 0.00144 -0.00189 -0.00019
Si10 0.00000 -0.00013 -0.00186
Si11 0.00012 0.00005 0.00334
Si12 -0.00243 -0.00060 -0.00073
Si13 -0.00013 -0.00077 -0.00078
Si14 -0.00036 -0.00382 -0.00692
Si15 -0.00020 0.00017 -0.00322
Si16 0.00030 0.00077 -0.00200
Si17 0.00016 0.00006 0.00168
Si18 0.00013 -0.00037 -0.00307
Si19 0.00156 0.00220 0.00414
Si20 0.00001 0.00082 0.00193
Si21 -0.00013 -0.00039 0.00258
Si22 -0.00247 -0.00056 0.00038
Si23 0.00042 -0.00040 0.01020
Si24 0.00010 0.00027 -0.00062
Ni1 -0.01022 0.00175 0.00080
Ni2 0.00059 -0.00115 0.00122
Ni3 -0.10674 0.00014 0.00167
Ni4 -0.03151 0.00058 0.00112
Ni5 0.00006 0.00140 -0.00111
Ni6 0.00244 -0.00093 0.00236
Ni7 -0.00006 0.00017 0.00039
Ni8 -0.01004 -0.00273 -0.00087
Ni9 -0.00005 0.00033 0.00056
Ni10 -0.00037 -0.00087 0.00100
Ni11 0.00292 0.00083 0.00207
Ni12 0.00026 -0.00058 0.00240
Ni13 -0.00041 0.00133 0.00046
Ni14 -0.00024 0.00012 0.00140
Ni15 -0.00011 -0.00008 -0.00030
Ni16 0.00051 0.00009 -0.00106
Ni17 -0.00041 0.00087 0.00017
Ni18 0.00019 -0.00154 0.00196
Ni19 -0.00069 0.00049 -0.00433
Ni20 0.00008 -0.00126 -0.00284
Ni21 0.00066 0.00005 0.00095
Ni22 -0.00017 0.00004 0.00160
Ni23 -0.00012 0.00174 -0.00348
Ni24 0.00094 0.00050 -0.00269
In1 0.00018 0.00025 -0.00107
In2 0.00008 0.00000 -0.00045
In3 -0.00012 -0.00052 -0.00251
In4 -0.00024 0.00138 0.00106
In5 0.00106 0.00143 -0.00116
In6 0.00001 -0.00005 0.00169
In7 0.00008 0.00124 0.00253
In8 -0.00057 0.00005 0.00004
In9 -0.00010 0.00104 -0.00319
In10 -0.00017 -0.00028 -0.00058
In11 0.00015 -0.00237 0.00152
In12 0.00005 -0.00453 0.00191
In13 -0.00012 0.00201 -0.00941
In14 -0.00036 0.00256 -0.00021
In15 0.00020 -0.00045 0.00407
In16 -0.00017 0.00139 0.00340

Ni3 moved by -0.01500 0.00000 0.00028
Si1 -0.07932 -0.00225 -0.00241
Si2 0.00014 0.00170 0.00141
Si3 0.00002 -0.00063 0.00147
Si4 -0.00158 0.00070 -0.00250
Si5 0.00205 -0.00085 -0.00234
Si6 -0.00021 -0.00059 -0.00053
Si7 -0.00007 -0.00138 -0.00212
Si8 -0.07467 0.00279 0.00705
Si9 -0.00114 -0.00176 -0.00008
Si10 0.00002 -0.00014 -0.00185
Si11 0.00017 0.00004 0.00335
Si12 0.00235 -0.00061 -0.00090
Si13 -0.00011 -0.00080 -0.00076
Si14 -0.00039 -0.00385 -0.00693
Si15 -0.00021 0.00019 -0.00323
Si16 0.00029 0.00078 -0.00200
Si17 0.00017 0.00005 0.00168
Si18 0.00012 -0.00036 -0.00308
Si19 0.00158 0.00212 0.00414
Si20 0.00001 0.00084 0.00193
Si21 -0.00012 -0.00039 0.00259
Si22 -0.00251 -0.00052 0.00034
Si23 0.00042 -0.00030 0.01023
Si24 0.00009 0.00027 -0.00061
Ni1 0.00931 0.00181 0.00032
Ni2 0.00027 -0.00115 0.00121
Ni3 0.10657 0.00039 -0.00260
Ni4 0.03182 0.00087 -0.00005
Ni5 -0.00026 0.00140 -0.00113
Ni6 -0.00218 -0.00093 0.00249
Ni7 -0.00005 0.00017 0.00038
Ni8 0.00999 -0.00272 -0.00116
Ni9 0.00020 0.00035 0.00055
Ni10 -0.00044 -0.00088 0.00099
Ni11 -0.00130 0.00078 0.00220
Ni12 0.00024 -0.00058 0.00240
Ni13 -0.00040 0.00133 0.00042
Ni14 -0.00025 0.00013 0.00141
Ni15 -0.00013 -0.00007 -0.00032
Ni16 0.00053 0.00009 -0.00107
Ni17 -0.00041 0.00085 0.00021
Ni18 0.00019 -0.00154 0.00198
Ni19 -0.00060 0.00045 -0.00436
Ni20 0.00009 -0.00127 -0.00283
Ni21 0.00066 0.00011 0.00101
Ni22 -0.00018 0.00003 0.00158
Ni23 -0.00013 0.00173 -0.00348
Ni24 0.00091 0.00047 -0.00267
In1 0.00008 0.00026 -0.00106
In2 -0.00039 -0.00001 -0.00046
In3 -0.00010 -0.00048 -0.00253
In4 -0.00013 0.00131 0.00105
In5 0.00047 0.00140 -0.00112
In6 0.00002 -0.00005 0.00168
In7 0.00007 0.00124 0.00252
In8 -0.00076 0.00010 0.00007
In9 -0.00012 0.00106 -0.00319
In10 -0.00016 -0.00029 -0.00058
In11 0.00007 -0.00233 0.00154
In12 0.00006 -0.00453 0.00192
In13 -0.00013 0.00201 -0.00942
In14 -0.00051 0.00251 -0.00020
In15 0.00020 -0.00045 0.00409
In16 -0.00017 0.00139 0.00340

Ni3 moved by -0.00002 0.01500 -0.00033
Si1 -0.00017 0.02458 -0.01726
Si2 0.00014 0.00168 0.00147
Si3 -0.00004 -0.00071 0.00141
Si4 0.00060 0.01297 0.01569
Si5 -0.00003 0.00120 -0.00321
Si6 -0.00007 -0.00047 -0.00086
Si7 -0.00003 -0.00139 -0.00212
Si8 -0.00023 0.03098 -0.00861
Si9 0.00053 0.01063 0.01914
Si10 0.00001 -0.00019 -0.00194
Si11 0.00016 0.00003 0.00331
Si12 -0.00011 0.00139 -0.00197
Si13 -0.00013 -0.00078 -0.00079
Si14 -0.00045 -0.00386 -0.00680
Si15 -0.00016 0.00019 -0.00318
Si16 0.00030 0.00077 -0.00198
Si17 0.00015 0.00006 0.00163
Si18 0.00011 -0.00035 -0.00314
Si19 0.00158 0.00218 0.00417
Si20 0.00001 0.00082 0.00194
Si21 -0.00012 -0.00038 0.00259
Si22 -0.00250 -0.00046 0.00039
Si23 0.00048 -0.00045 0.01017
Si24 0.00010 0.00025 -0.00064
Ni1 -0.00060 0.00734 -0.00698
Ni2 0.00044 -0.00120 0.00136
Ni3 0.00025 -0.28262 0.01441
Ni4 -0.00022 0.18880 -0.01100
Ni5 -0.00010 0.00131 -0.00080
Ni6 0.00018 -0.00099 0.00455
Ni7 -0.00005 0.00018 0.00060
Ni8 -0.00020 0.00325 -0.00948
Ni9 0.00007 0.00047 0.00030
Ni10 -0.00040 -0.00081 0.00118
Ni11 0.00082 0.00047 0.00408
Ni12 0.00026 -0.00059 0.00253
Ni13 -0.00041 0.00131 0.00044
Ni14 -0.00022 0.00014 0.00142
Ni15 -0.00012 -0.00006 -0.00032
Ni16 0.00052 0.00008 -0.00103
Ni17 -0.00045 0.00088 0.00022
Ni18 0.00019 -0.00156 0.00197
Ni19 -0.00063 0.00044 -0.00455
Ni20 0.00009 -0.00125 -0.00278
Ni21 0.00062 0.00007 0.00096
Ni22 -0.00013 -0.00002 0.00147
Ni23 -0.00013 0.00175 -0.00350
Ni24 0.00094 0.00052 -0.00259
In1 0.00013 0.00016 -0.00057
In2 -0.00015 0.00024 -0.00071
In3 -0.00014 -0.00066 -0.00257
In4 -0.00019 0.00147 0.00063
In5 0.00077 0.00144 -0.00115
In6 0.00001 -0.00002 0.00169
In7 0.00007 0.00123 0.00246
In8 -0.00069 0.00020 0.00051
In9 -0.00013 0.00104 -0.00319
In10 -0.00015 -0.00028 -0.00057
In11 0.00015 -0.00237 0.00152
In12 0.00005 -0.00459 0.00189
In13 -0.00013 0.00201 -0.00942
In14 -0.00045 0.00249 0.00010
In15 0.00017 -0.00036 0.00410
In16 -0.00016 0.00140 0.00343

Ni3 moved by 0.00002 -0.01500 0.00033
Si1 0.00003 -0.03194 0.01054
Si2 0.00014 0.00172 0.00137
Si3 -0.00004 -0.00056 0.00153
Si4 -0.00003 -0.01170 -0.02213
Si5 0.00000 -0.00287 -0.00151
Si6 -0.00009 -0.00071 -0.00023
Si7 -0.00001 -0.00137 -0.00213
Si8 0.00015 -0.02197 0.01876
Si9 -0.00020 -0.01419 -0.01810
Si10 0.00001 -0.00007 -0.00179
Si11 0.00013 0.00006 0.00337
Si12 0.00003 -0.00266 0.00043
Si13 -0.00012 -0.00078 -0.00076
Si14 -0.00029 -0.00381 -0.00706
Si15 -0.00025 0.00016 -0.00327
Si16 0.00029 0.00079 -0.00202
Si17 0.00018 0.00005 0.00174
Si18 0.00014 -0.00038 -0.00301
Si19 0.00156 0.00213 0.00411
Si20 0.00001 0.00084 0.00192
Si21 -0.00013 -0.00041 0.00259
Si22 -0.00248 -0.00062 0.00033
Si23 0.00037 -0.00025 0.01027
Si24 0.00009 0.00029 -0.00059
Ni1 -0.00033 -0.00347 0.00735
Ni2 0.00042 -0.00110 0.00104
Ni3 -0.00040 0.28330 -0.01535
Ni4 0.00052 -0.18735 0.01199
Ni5 -0.00010 0.00148 -0.00144
Ni6 0.00009 -0.00084 0.00043
Ni7 -0.00005 0.00016 0.00018
Ni8 0.00016 -0.00898 0.00826
Ni9 0.00007 0.00020 0.00081
Ni10 -0.00041 -0.00094 0.00080
Ni11 0.00079 0.00110 0.00007
Ni12 0.00025 -0.00057 0.00227
Ni13 -0.00040 0.00135 0.00044
Ni14 -0.00027 0.00011 0.00139
Ni15 -0.00012 -0.00010 -0.00030
Ni16 0.00051 0.00010 -0.00109
Ni17 -0.00038 0.00084 0.00016
Ni18 0.00019 -0.00153 0.00197
Ni19 -0.00066 0.00051 -0.00414
Ni20 0.00008 -0.00128 -0.00290
Ni21 0.00069 0.00010 0.00101
Ni22 -0.00022 0.00009 0.00171
Ni23 -0.00012 0.00173 -0.00346
Ni24 0.00090 0.00044 -0.00276
In1 0.00013 0.00037 -0.00155
In2 -0.00017 -0.00026 -0.00020
In3 -0.00008 -0.00034 -0.00248
In4 -0.00018 0.00121 0.00145
In5 0.00076 0.00140 -0.00111
In6 0.00001 -0.00008 0.00169
In7 0.00008 0.00126 0.00260
In8 -0.00064 -0.00007 -0.00040
In9 -0.00009 0.00106 -0.00320
In10 -0.00017 -0.00029 -0.00059
In11 0.00006 -0.00233 0.00154
In12 0.00007 -0.00447 0.00194
In13 -0.00013 0.00200 -0.00940
In14 -0.00043 0.00258 -0.00051
In15 0.00023 -0.00055 0.00405
In16 -0.00018 0.00139 0.00337

Ni3 moved by -0.00048 -0.00090 0.01497
Si1 -0.00381 -0.02134 0.01142
Si2 0.00013 0.00185 0.00104
Si3 -0.00003 -0.00078 0.00145
Si4 0.00098 0.02142 0.03930
Si5 0.00004 -0.00323 -0.00445
Si6 -0.00010 -0.00032 -0.00066
Si7 -0.00002 -0.00142 -0.00225
Si8 -0.00379 -0.01385 0.01866
Si9 0.00082 0.02075 0.04181
Si10 0.00000 -0.00011 -0.00192
Si11 0.00014 0.00003 0.00329
Si12 0.00009 -0.00266 -0.00289
Si13 -0.00011 -0.00079 -0.00072
Si14 -0.00031 -0.00374 -0.00702
Si15 -0.00021 0.00017 -0.00316
Si16 0.00029 0.00077 -0.00196
Si17 0.00018 0.00012 0.00172
Si18 0.00012 -0.00033 -0.00285
Si19 0.00154 0.00209 0.00420
Si20 0.00003 0.00083 0.00190
Si21 -0.00014 -0.00039 0.00259
Si22 -0.00254 -0.00060 0.00042
Si23 0.00038 -0.00037 0.01008
Si24 0.00010 0.00028 -0.00060
Ni1 0.00039 -0.00964 0.01923
Ni2 0.00041 -0.00107 0.00117
Ni3 0.00301 0.02927 -0.13334
Ni4 0.00124 -0.00852 -0.02923
Ni5 -0.00008 0.00137 -0.00073
Ni6 0.00014 -0.00074 0.00957
Ni7 -0.00004 0.00036 0.00038
Ni8 0.00090 -0.01646 0.02062
Ni9 0.00008 0.00017 0.00075
Ni10 -0.00041 -0.00086 0.00105
Ni11 0.00085 0.00095 0.01008
Ni12 0.00025 -0.00059 0.00235
Ni13 -0.00042 0.00133 0.00033
Ni14 -0.00024 0.00011 0.00125
Ni15 -0.00013 -0.00009 -0.00031
Ni16 0.00051 0.00006 -0.00107
Ni17 -0.00037 0.00077 0.00007
Ni18 0.00019 -0.00150 0.00192
Ni19 -0.00063 0.00057 -0.00421
Ni20 0.00009 -0.00125 -0.00280
Ni21 0.00069 0.00009 0.00099
Ni22 -0.00026 0.00004 0.00162
Ni23 -0.00012 0.00177 -0.00351
Ni24 0.00094 0.00039 -0.00290
In1 0.00013 0.00090 -0.00103
In2 -0.00017 0.00033 -0.00052
In3 -0.00013 -0.00053 -0.00267
In4 -0.00019 0.00138 0.00137
In5 0.00072 0.00214 -0.00181
In6 0.00001 -0.00010 0.00172
In7 0.00008 0.00129 0.00258
In8 -0.00063 0.00028 0.00035
In9 -0.00010 0.00107 -0.00313
In10 -0.00016 -0.00028 -0.00059
In11 0.00008 -0.00257 0.00145
In12 0.00006 -0.00453 0.00191
In13 -0.00013 0.00203 -0.00942
In14 -0.00041 0.00285 -0.00048
In15 0.00026 -0.00056 0.00416
In16 -0.00017 0.00138 0.00340

Ni3 moved by 0.00048 0.00090 -0.01497
Si1 0.00398 0.01408 -0.01702
Si2 0.00015 0.00155 0.00181
Si3 -0.00005 -0.00049 0.00147
Si4 -0.00046 -0.02203 -0.04749
Si5 -0.00008 0.00151 -0.00030
Si6 -0.00005 -0.00086 -0.00044
Si7 -0.00002 -0.00135 -0.00199
Si8 0.00342 0.02269 -0.00967
Si9 -0.00045 -0.02246 -0.03919
Si10 0.00001 -0.00016 -0.00181
Si11 0.00016 0.00005 0.00339
Si12 -0.00017 0.00141 0.00137
Si13 -0.00014 -0.00078 -0.00082
Si14 -0.00044 -0.00392 -0.00683
Si15 -0.00020 0.00018 -0.00329
Si16 0.00030 0.00078 -0.00205
Si17 0.00016 0.00000 0.00164
Si18 0.00013 -0.00040 -0.00331
Si19 0.00159 0.00222 0.00408
Si20 -0.00001 0.00084 0.00196
Si21 -0.00011 -0.00039 0.00259
Si22 -0.00244 -0.00048 0.00030
Si23 0.00047 -0.00032 0.01036
Si24 0.00009 0.00027 -0.00063
Ni1 -0.00136 0.01438 -0.01978
Ni2 0.00045 -0.00124 0.00117
Ni3 -0.00317 -0.02843 0.13244
Ni4 -0.00094 0.00999 0.03034
Ni5 -0.00011 0.00143 -0.00145
Ni6 0.00014 -0.00105 -0.00464
Ni7 -0.00006 -0.00002 0.00040
Ni8 -0.00090 0.00979 -0.02090
Ni9 0.00007 0.00050 0.00034
Ni10 -0.00040 -0.00088 0.00093
Ni11 0.00076 0.00057 -0.00583
Ni12 0.00025 -0.00056 0.00244
Ni13 -0.00039 0.00133 0.00054
Ni14 -0.00024 0.00014 0.00155
Ni15 -0.00011 -0.00007 -0.00031
Ni16 0.00053 0.00012 -0.00106
Ni17 -0.00046 0.00095 0.00031
Ni18 0.00019 -0.00159 0.00202
Ni19 -0.00065 0.00038 -0.00448
Ni20 0.00008 -0.00128 -0.00287
Ni21 0.00062 0.00008 0.00097
Ni22 -0.00010 0.00003 0.00157
Ni23 -0.00013 0.00171 -0.00346
Ni24 0.00090 0.00058 -0.00245
In1 0.00013 -0.00040 -0.00107
In2 -0.00014 -0.00032 -0.00037
In3 -0.00009 -0.00046 -0.00237
In4 -0.00017 0.00133 0.00074
In5 0.00080 0.00068 -0.00049
In6 0.00001 0.00000 0.00165
In7 0.00007 0.00119 0.00248
In8 -0.00070 -0.00015 -0.00025
In9 -0.00012 0.00103 -0.00325
In10 -0.00017 -0.00029 -0.00057
In11 0.00013 -0.00213 0.00160
In12 0.00005 -0.00453 0.00192
In13 -0.00013 0.00199 -0.00940
In14 -0.00046 0.00222 0.00008
In15 0.00015 -0.00035 0.00400
In16 -0.00016 0.00141 0.00340

Ni4 moved by 0.01500 0.00000 -0.00028
Si1 0.05137 -0.00498 -0.00433
Si2 0.00021 0.00169 0.00142
Si3 -0.00004 -0.00062 0.00147
Si4 0.00766 0.00064 -0.00270
Si5 0.00144 -0.00084 -0.00221
Si6 0.00018 -0.00060 -0.00052
Si7 0.00002 -0.00137 -0.00212
Si8 0.04720 0.00604 0.00436
Si9 0.00690 -0.00176 -0.00022
Si10 0.00002 -0.00014 -0.00186
Si11 0.00014 0.00004 0.00333
Si12 0.00203 -0.00063 -0.00098
Si13 -0.00011 -0.00079 -0.00077
Si14 -0.00035 -0.00386 -0.00693
Si15 -0.00023 0.00019 -0.00321
Si16 0.00029 0.00078 -0.00201
Si17 0.00016 0.00005 0.00169
Si18 0.00012 -0.00037 -0.00307
Si19 0.00159 0.00218 0.00414
Si20 0.00001 0.00084 0.00193
Si21 -0.00013 -0.00040 0.00259
Si22 -0.00250 -0.00056 0.00036
Si23 0.00041 -0.00029 0.01022
Si24 0.00011 0.00027 -0.00062
Ni1 -0.01401 0.00184 0.00081
Ni2 0.00052 -0.00115 0.00119
Ni3 -0.03174 0.00022 0.00008
Ni4 -0.05738 0.00058 0.00152
Ni5 0.00000 0.00139 -0.00115
Ni6 -0.00038 -0.00085 0.00240
Ni7 -0.00007 0.00017 0.00039
Ni8 -0.01306 -0.00278 -0.00088
Ni9 0.00012 0.00034 0.00056
Ni10 -0.00035 -0.00088 0.00099
Ni11 0.00070 0.00073 0.00220
Ni12 0.00023 -0.00057 0.00240
Ni13 -0.00041 0.00133 0.00042
Ni14 -0.00026 0.00013 0.00140
Ni15 -0.00013 -0.00007 -0.00031
Ni16 0.00052 0.00009 -0.00107
Ni17 -0.00041 0.00086 0.00020
Ni18 0.00019 -0.00155 0.00198
Ni19 -0.00061 0.00047 -0.00434
Ni20 0.00008 -0.00127 -0.00283
Ni21 0.00066 0.00011 0.00095
Ni22 -0.00018 0.00001 0.00161
Ni23 -0.00013 0.00174 -0.00348
Ni24 0.00089 0.00048 -0.00266
In1 0.00076 0.00026 -0.00109
In2 -0.00100 -0.00002 -0.00045
In3 -0.00014 -0.00049 -0.00253
In4 -0.00018 0.00134 0.00103
In5 -0.00004 0.00144 -0.00108
In6 0.00003 -0.00006 0.00169
In7 0.00007 0.00125 0.00252
In8 -0.00021 0.00008 0.00004
In9 -0.00010 0.00106 -0.00321
In10 -0.00017 -0.00029 -0.00059
In11 0.00011 -0.00235 0.00153
In12 0.00005 -0.00453 0.00192
In13 -0.00013 0.00201 -0.00942
In14 -0.00043 0.00252 -0.00019
In15 0.00026 -0.00047 0.00408
In16 -0.00018 0.00139 0.00340

Ni4 moved by -0.01500 0.00000 0.00028
Si1 -0.05151 -0.00545 -0.00262
Si2 0.00007 0.00170 0.00141
Si3 -0.00004 -0.00064 0.00146
Si4 -0.00707 0.00066 -0.00248
Si5 -0.00147 -0.00088 -0.00216
Si6 -0.00034 -0.00059 -0.00053
Si7 -0.00005 -0.00138 -0.00212
Si8 -0.04727 0.00577 0.00597
Si9 -0.00660 -0.00180 0.00006
Si10 -0.00001 -0.00013 -0.00186
Si11 0.00015 0.00005 0.00336
Si12 -0.00211 -0.00060 -0.00085
Si13 -0.00014 -0.00077 -0.00078
Si14 -0.00039 -0.00381 -0.00693
Si15 -0.00018 0.00017 -0.00324
Si16 0.00030 0.00077 -0.00200
Si17 0.00017 0.00006 0.00167
Si18 0.00012 -0.00036 -0.00308
Si19 0.00155 0.00214 0.00414
Si20 0.00001 0.00082 0.00193
Si21 -0.00012 -0.00039 0.00258
Si22 -0.00248 -0.00051 0.00037
Si23 0.00044 -0.00040 0.01021
Si24 0.00008 0.00028 -0.00061
Ni1 0.01310 0.00182 0.00041
Ni2 0.00034 -0.00115 0.00123
Ni3 0.03158 0.00049 -0.00116
Ni4 0.05769 0.00110 -0.00043
Ni5 -0.00019 0.00140 -0.00112
Ni6 0.00064 -0.00087 0.00236
Ni7 -0.00003 0.00017 0.00040
Ni8 0.01301 -0.00275 -0.00124
Ni9 0.00003 0.00034 0.00056
Ni10 -0.00046 -0.00088 0.00099
Ni11 0.00092 0.00072 0.00219
Ni12 0.00027 -0.00058 0.00239
Ni13 -0.00040 0.00133 0.00045
Ni14 -0.00022 0.00013 0.00141
Ni15 -0.00011 -0.00008 -0.00030
Ni16 0.00051 0.00009 -0.00106
Ni17 -0.00041 0.00086 0.00017
Ni18 0.00019 -0.00154 0.00196
Ni19 -0.00068 0.00048 -0.00435
Ni20 0.00009 -0.00126 -0.00284
Ni21 0.00066 0.00005 0.00101
Ni22 -0.00018 0.00005 0.00158
Ni23 -0.00012 0.00174 -0.00348
Ni24 0.00096 0.00049 -0.00270
In1 -0.00050 0.00027 -0.00106
In2 0.00068 -0.00002 -0.00047
In3 -0.00008 -0.00050 -0.00252
In4 -0.00019 0.00136 0.00107
In5 0.00157 0.00144 -0.00117
In6 -0.00001 -0.00005 0.00169
In7 0.00007 0.00124 0.00252
In8 -0.00112 0.00004 0.00008
In9 -0.00012 0.00104 -0.00317
In10 -0.00016 -0.00028 -0.00057
In11 0.00010 -0.00234 0.00154
In12 0.00006 -0.00454 0.00191
In13 -0.00013 0.00200 -0.00941
In14 -0.00045 0.00254 -0.00022
In15 0.00014 -0.00044 0.00408
In16 -0.00016 0.00140 0.00340

Ni4 moved by -0.00002 0.01500 -0.00033
Si1 0.00022 0.02094 0.00401
Si2 0.00015 0.00160 0.00159
Si3 -0.00005 -0.00044 0.00135
Si4 0.00009 0.01239 -0.01419
Si5 -0.00003 0.00070 -0.00327
Si6 -0.00008 -0.00070 -0.00035
Si7 -0.00001 -0.00124 -0.00207
Si8 0.00023 0.02824 0.01264
Si9 -0.00002 0.00816 -0.00833
Si10 0.00001 -0.00013 -0.00186
Si11 0.00013 0.00003 0.00340
Si12 -0.00005 0.00043 -0.00209
Si13 -0.00012 -0.00077 -0.00075
Si14 -0.00031 -0.00391 -0.00702
Si15 -0.00025 0.00018 -0.00326
Si16 0.00029 0.00078 -0.00204
Si17 0.00017 0.00001 0.00172
Si18 0.00016 -0.00040 -0.00315
Si19 0.00154 0.00221 0.00411
Si20 0.00001 0.00087 0.00195
Si21 -0.00012 -0.00041 0.00259
Si22 -0.00245 -0.00061 0.00038
Si23 0.00040 -0.00028 0.01030
Si24 0.00009 0.00024 -0.00058
Ni1 -0.00007 0.00781 0.02169
Ni2 0.00043 -0.00106 0.00117
Ni3 -0.00019 0.18875 0.00221
Ni4 -0.00064 -0.27713 -0.03550
Ni5 -0.00009 0.00152 -0.00100
Ni6 0.00012 0.00122 0.00158
Ni7 -0.00006 0.00007 0.00018
Ni8 0.00035 0.00320 0.02086
Ni9 0.00007 0.00036 0.00066
Ni10 -0.00041 -0.00100 0.00069
Ni11 0.00080 0.00328 0.00082
Ni12 0.00025 -0.00057 0.00233
Ni13 -0.00039 0.00137 0.00050
Ni14 -0.00029 0.00015 0.00143
Ni15 -0.00013 -0.00009 -0.00032
Ni16 0.00052 0.00012 -0.00110
Ni17 -0.00042 0.00087 0.00025
Ni18 0.00018 -0.00155 0.00198
Ni19 -0.00064 0.00047 -0.00438
Ni20 0.00008 -0.00130 -0.00295
Ni21 0.00071 0.00010 0.00098
Ni22 -0.00024 0.00010 0.00176
Ni23 -0.00012 0.00173 -0.00345
Ni24 0.00088 0.00050 -0.00271
In1 0.00014 0.00019 -0.00106
In2 -0.00017 -0.00002 -0.00093
In3 -0.00008 -0.00050 -0.00241
In4 -0.00019 0.00116 0.00113
In5 0.00074 0.00164 -0.00147
In6 0.00002 -0.00010 0.00168
In7 0.00008 0.00129 0.00256
In8 -0.00063 0.00002 0.00032
In9 -0.00009 0.00106 -0.00323
In10 -0.00017 -0.00030 -0.00058
In11 0.00008 -0.00222 0.00152
In12 0.00007 -0.00447 0.00194
In13 -0.00013 0.00203 -0.00941
In14 -0.00041 0.00258 -0.00025
In15 0.00023 -0.00051 0.00404
In16 -0.00017 0.00136 0.00338

Ni4 moved by 0.00002 -0.01500 0.00033
Si1 -0.00035 -0.02950 -0.01057
Si2 0.00013 0.00180 0.00125
Si3 -0.00003 -0.00082 0.00159
Si4 0.00048 -0.01085 0.00783
Si5 0.00000 -0.00238 -0.00118
Si6 -0.00007 -0.00049 -0.00071
Si7 -0.00002 -0.00151 -0.00218
Si8 -0.00031 -0.01813 -0.00268
Si9 0.00034 -0.01192 0.00920
Si10 0.00000 -0.00014 -0.00186
Si11 0.00016 0.00005 0.00329
Si12 -0.00003 -0.00171 0.00028
Si13 -0.00013 -0.00079 -0.00079
Si14 -0.00043 -0.00376 -0.00683
Si15 -0.00016 0.00018 -0.00319
Si16 0.00030 0.00077 -0.00196
Si17 0.00016 0.00010 0.00164
Si18 0.00009 -0.00033 -0.00300
Si19 0.00159 0.00210 0.00417
Si20 0.00001 0.00080 0.00191
Si21 -0.00013 -0.00038 0.00259
Si22 -0.00253 -0.00046 0.00034
Si23 0.00045 -0.00041 0.01014
Si24 0.00010 0.00030 -0.00064
Ni1 -0.00086 -0.00422 -0.02139
Ni2 0.00043 -0.00124 0.00125
Ni3 0.00004 -0.18802 -0.00317
Ni4 0.00095 0.27863 0.03666
Ni5 -0.00010 0.00127 -0.00127
Ni6 0.00015 -0.00305 0.00322
Ni7 -0.00004 0.00027 0.00061
Ni8 -0.00040 -0.00868 -0.02208
Ni9 0.00007 0.00032 0.00046
Ni10 -0.00040 -0.00076 0.00128
Ni11 0.00082 -0.00172 0.00354
Ni12 0.00026 -0.00058 0.00246
Ni13 -0.00042 0.00130 0.00037
Ni14 -0.00020 0.00011 0.00138
Ni15 -0.00012 -0.00007 -0.00030
Ni16 0.00052 0.00007 -0.00103
Ni17 -0.00041 0.00085 0.00013
Ni18 0.00019 -0.00153 0.00195
Ni19 -0.00064 0.00047 -0.00432
Ni20 0.00009 -0.00123 -0.00273
Ni21 0.00061 0.00006 0.00098
Ni22 -0.00012 -0.00003 0.00142
Ni23 -0.00013 0.00175 -0.00351
Ni24 0.00096 0.00047 -0.00265
In1 0.00012 0.00036 -0.00110
In2 -0.00015 -0.00003 0.00001
In3 -0.00014 -0.00050 -0.00265
In4 -0.00018 0.00153 0.00096
In5 0.00079 0.00123 -0.00078
In6 0.00001 0.00000 0.00170
In7 0.00007 0.00120 0.00250
In8 -0.00069 0.00009 -0.00019
In9 -0.00013 0.00103 -0.00315
In10 -0.00016 -0.00028 -0.00058
In11 0.00014 -0.00247 0.00155
In12 0.00004 -0.00460 0.00189
In13 -0.00013 0.00199 -0.00941
In14 -0.00047 0.00247 -0.00017
In15 0.00017 -0.00039 0.00412
In16 -0.00017 0.00142 0.00342

Ni4 moved by -0.00048 -0.00090 0.01497
Si1 -0.00225 0.00293 0.01020
Si2 0.00013 0.00155 0.00123
Si3 -0.00005 -0.00043 0.00088
Si4 0.00033 -0.01018 0.01961
Si5 0.00003 -0.00083 0.00418
Si6 -0.00009 -0.00082 -0.00006
Si7 -0.00002 -0.00114 -0.00205
Si8 -0.00220 0.01178 0.01719
Si9 0.00019 -0.01141 0.02063
Si10 0.00001 -0.00023 -0.00200
Si11 0.00014 0.00008 0.00338
Si12 -0.00005 -0.00060 0.00513
Si13 -0.00013 -0.00074 -0.00076
Si14 -0.00038 -0.00402 -0.00683
Si15 -0.00019 0.00021 -0.00317
Si16 0.00029 0.00077 -0.00201
Si17 0.00015 0.00004 0.00167
Si18 0.00015 -0.00037 -0.00325
Si19 0.00147 0.00226 0.00405
Si20 0.00001 0.00082 0.00194
Si21 -0.00012 -0.00039 0.00257
Si22 -0.00240 -0.00053 0.00046
Si23 0.00043 -0.00021 0.01005
Si24 0.00008 0.00023 -0.00058
Ni1 0.00098 0.02813 0.04470
Ni2 0.00045 -0.00143 0.00192
Ni3 0.00097 -0.02305 -0.03121
Ni4 0.00024 -0.02195 -0.14805
Ni5 -0.00008 0.00127 -0.00005
Ni6 0.00021 0.00019 0.00520
Ni7 -0.00006 0.00010 0.00045
Ni8 0.00145 0.02383 0.04586
Ni9 0.00007 0.00048 0.00057
Ni10 -0.00041 -0.00107 0.00096
Ni11 0.00093 0.00181 0.00617
Ni12 0.00025 -0.00064 0.00250
Ni13 -0.00039 0.00133 0.00051
Ni14 -0.00026 0.00020 0.00139
Ni15 -0.00012 -0.00007 -0.00032
Ni16 0.00052 0.00009 -0.00107
Ni17 -0.00046 0.00083 0.00025
Ni18 0.00019 -0.00157 0.00199
Ni19 -0.00053 0.00046 -0.00469
Ni20 0.00009 -0.00126 -0.00283
Ni21 0.00077 0.00016 0.00087
Ni22 -0.00035 0.00006 0.00186
Ni23 -0.00012 0.00173 -0.00350
Ni24 0.00085 0.00039 -0.00259
In1 0.00011 0.00115 -0.00086
In2 -0.00013 -0.00169 -0.00124
In3 -0.00010 -0.00061 -0.00217
In4 -0.00015 0.00125 0.00117
In5 0.00074 -0.00015 -0.00202
In6 0.00002 -0.00009 0.00168
In7 0.00007 0.00122 0.00244
In8 -0.00066 0.00068 0.00048
In9 -0.00010 0.00104 -0.00320
In10 -0.00016 -0.00029 -0.00052
In11 0.00006 -0.00264 0.00099
In12 0.00006 -0.00451 0.00194
In13 -0.00013 0.00203 -0.00945
In14 -0.00040 0.00294 -0.00003
In15 0.00020 -0.00051 0.00401
In16 -0.00016 0.00139 0.00340

Ni4 moved by 0.00048 0.00090 -0.01497
Si1 0.00228 -0.01088 -0.01585
Si2 0.00015 0.00184 0.00160
Si3 -0.00003 -0.00082 0.00207
Si4 0.00022 0.01303 -0.02725
Si5 -0.00006 -0.00092 -0.00849
Si6 -0.00007 -0.00037 -0.00097
Si7 -0.00002 -0.00161 -0.00220
Si8 0.00195 -0.00218 -0.00816
Si9 0.00015 0.00649 -0.01858
Si10 0.00001 -0.00004 -0.00172
Si11 0.00015 0.00001 0.00331
Si12 -0.00004 -0.00062 -0.00702
Si13 -0.00012 -0.00083 -0.00079
Si14 -0.00037 -0.00364 -0.00703
Si15 -0.00022 0.00015 -0.00328
Si16 0.00029 0.00078 -0.00200
Si17 0.00018 0.00008 0.00169
Si18 0.00009 -0.00037 -0.00291
Si19 0.00167 0.00205 0.00423
Si20 0.00002 0.00085 0.00192
Si21 -0.00013 -0.00040 0.00260
Si22 -0.00258 -0.00053 0.00026
Si23 0.00042 -0.00048 0.01040
Si24 0.00011 0.00031 -0.00065
Ni1 -0.00198 -0.02628 -0.04611
Ni2 0.00041 -0.00087 0.00047
Ni3 -0.00112 0.02372 0.03007
Ni4 0.00007 0.02327 0.14940
Ni5 -0.00011 0.00152 -0.00225
Ni6 0.00006 -0.00203 -0.00054
Ni7 -0.00004 0.00024 0.00035
Ni8 -0.00143 -0.02762 -0.04528
Ni9 0.00008 0.00019 0.00056
Ni10 -0.00040 -0.00070 0.00102
Ni11 0.00069 -0.00023 -0.00170
Ni12 0.00025 -0.00052 0.00228
Ni13 -0.00042 0.00133 0.00036
Ni14 -0.00023 0.00007 0.00142
Ni15 -0.00012 -0.00009 -0.00030
Ni16 0.00052 0.00009 -0.00105
Ni17 -0.00037 0.00089 0.00012
Ni18 0.00019 -0.00151 0.00195
Ni19 -0.00075 0.00049 -0.00402
Ni20 0.00008 -0.00127 -0.00285
Ni21 0.00054 -0.00001 0.00111
Ni22 -0.00001 0.00001 0.00132
Ni23 -0.00013 0.00174 -0.00347
Ni24 0.00099 0.00058 -0.00276
In1 0.00015 -0.00059 -0.00134
In2 -0.00019 0.00163 0.00030
In3 -0.00012 -0.00039 -0.00287
In4 -0.00022 0.00143 0.00092
In5 0.00078 0.00304 -0.00022
In6 0.00001 -0.00001 0.00170
In7 0.00008 0.00126 0.00261
In8 -0.00066 -0.00058 -0.00030
In9 -0.00012 0.00106 -0.00318
In10 -0.00017 -0.00028 -0.00064
In11 0.00015 -0.00204 0.00205
In12 0.00005 -0.00456 0.00189
In13 -0.00012 0.00198 -0.00938
In14 -0.00047 0.00212 -0.00037
In15 0.00020 -0.00040 0.00415
In16 -0.00017 0.00139 0.00340

Ni5 moved by 0.01500 0.00000 -0.00028
Si1 -0.00007 -0.00384 -0.00284
Si2 0.00202 0.00166 0.00138
Si3 0.05786 0.00067 -0.00099
Si4 0.00090 0.00065 -0.00274
Si5 -0.00125 -0.00084 -0.00226
Si6 -0.00187 -0.00079 -0.00055
Si7 0.00067 -0.00139 -0.00210
Si8 -0.00010 0.00465 0.00453
Si9 0.00017 -0.00178 0.00006
Si10 -0.00002 -0.00012 -0.00184
Si11 0.00042 0.00004 0.00336
Si12 0.00000 -0.00063 -0.00087
Si13 -0.00011 -0.00079 -0.00078
Si14 -0.00039 -0.00383 -0.00693
Si15 -0.00020 0.00018 -0.00323
Si16 0.00028 0.00078 -0.00200
Si17 0.00016 0.00006 0.00169
Si18 0.00012 -0.00038 -0.00308
Si19 0.00157 0.00215 0.00412
Si20 0.00001 0.00083 0.00193
Si21 -0.00013 -0.00039 0.00259
Si22 -0.00249 -0.00055 0.00034
Si23 0.00043 -0.00034 0.01023
Si24 0.00009 0.00027 -0.00062
Ni1 -0.00027 0.00180 0.00042
Ni2 0.04835 -0.00223 -0.00029
Ni3 0.00009 0.00035 -0.00052
Ni4 0.00025 0.00074 0.00053
Ni5 -0.13001 0.00170 0.00277
Ni6 0.00246 -0.00093 0.00240
Ni7 0.00026 0.00015 0.00038
Ni8 -0.00002 -0.00274 -0.00086
Ni9 0.00235 0.00033 0.00054
Ni10 -0.00083 -0.00090 0.00096
Ni11 0.00076 0.00079 0.00216
Ni12 -0.00028 -0.00057 0.00239
Ni13 -0.00041 0.00132 0.00044
Ni14 -0.00024 0.00013 0.00140
Ni15 -0.00012 -0.00008 -0.00031
Ni16 0.00050 0.00009 -0.00106
Ni17 -0.00040 0.00086 0.00019
Ni18 0.00022 -0.00154 0.00196
Ni19 -0.00064 0.00047 -0.00433
Ni20 0.00011 -0.00126 -0.00284
Ni21 0.00066 0.00007 0.00100
Ni22 -0.00018 0.00004 0.00160
Ni23 -0.00017 0.00174 -0.00348
Ni24 0.00093 0.00049 -0.00268
In1 0.01914 -0.00001 -0.00086
In2 0.00018 -0.00001 -0.00051
In3 -0.00010 -0.00050 -0.00253
In4 -0.00020 0.00135 0.00106
In5 0.00075 0.00144 -0.00112
In6 0.00006 -0.00004 0.00169
In7 0.00001 0.00124 0.00253
In8 -0.00066 0.00005 0.00005
In9 -0.00012 0.00105 -0.00319
In10 -0.00016 -0.00029 -0.00058
In11 0.00012 -0.00235 0.00153
In12 0.00008 -0.00454 0.00192
In13 -0.00010 0.00201 -0.00942
In14 -0.00043 0.00254 -0.00021
In15 0.00019 -0.00045 0.00409
In16 -0.00018 0.00139 0.00340

Ni5 moved by -0.01500 0.00000 0.00028
Si1 -0.00005 -0.00381 -0.00283
Si2 -0.00174 0.00160 0.00142
Si3 -0.05798 0.00042 0.00130
Si4 -0.00031 0.00063 -0.00271
Si5 0.00121 -0.00085 -0.00232
Si6 0.00171 -0.00068 -0.00064
Si7 -0.00070 -0.00135 -0.00210
Si8 0.00000 0.00463 0.00454
Si9 0.00014 -0.00177 0.00006
Si10 0.00003 -0.00014 -0.00187
Si11 -0.00013 0.00005 0.00334
Si12 -0.00008 -0.00062 -0.00084
Si13 -0.00014 -0.00078 -0.00076
Si14 -0.00036 -0.00383 -0.00692
Si15 -0.00021 0.00018 -0.00323
Si16 0.00031 0.00078 -0.00200
Si17 0.00017 0.00006 0.00167
Si18 0.00012 -0.00035 -0.00307
Si19 0.00157 0.00216 0.00417
Si20 0.00001 0.00083 0.00193
Si21 -0.00012 -0.00040 0.00258
Si22 -0.00249 -0.00053 0.00038
Si23 0.00042 -0.00035 0.01021
Si24 0.00010 0.00027 -0.00060
Ni1 -0.00065 0.00178 0.00045
Ni2 -0.04751 -0.00248 0.00142
Ni3 -0.00024 0.00037 -0.00054
Ni4 0.00006 0.00073 0.00053
Ni5 0.12986 0.00214 -0.00210
Ni6 -0.00219 -0.00091 0.00251
Ni7 -0.00036 0.00016 0.00040
Ni8 -0.00003 -0.00271 -0.00088
Ni9 -0.00220 0.00033 0.00061
Ni10 0.00002 -0.00089 0.00097
Ni11 0.00086 0.00077 0.00215
Ni12 0.00078 -0.00059 0.00239
Ni13 -0.00040 0.00134 0.00043
Ni14 -0.00025 0.00013 0.00141
Ni15 -0.00012 -0.00008 -0.00031
Ni16 0.00054 0.00009 -0.00107
Ni17 -0.00042 0.00086 0.00018
Ni18 0.00016 -0.00154 0.00197
Ni19 -0.00064 0.00047 -0.00435
Ni20 0.00006 -0.00127 -0.00283
Ni21 0.00066 0.00009 0.00096
Ni22 -0.00017 0.00003 0.00158
Ni23 -0.00009 0.00174 -0.00349
Ni24 0.00092 0.00049 -0.00268
In1 -0.01885 -0.00006 -0.00013
In2 -0.00050 0.00001 -0.00048
In3 -0.00012 -0.00049 -0.00253
In4 -0.00016 0.00134 0.00105
In5 0.00077 0.00141 -0.00113
In6 -0.00004 -0.00006 0.00170
In7 0.00014 0.00125 0.00253
In8 -0.00067 0.00009 0.00005
In9 -0.00010 0.00105 -0.00320
In10 -0.00017 -0.00028 -0.00058
In11 0.00010 -0.00235 0.00154
In12 0.00003 -0.00453 0.00191
In13 -0.00015 0.00200 -0.00941
In14 -0.00044 0.00251 -0.00021
In15 0.00021 -0.00046 0.00407
In16 -0.00016 0.00140 0.00340

Ni5 moved by -0.00002 0.01500 -0.00033
Si1 -0.00007 -0.00374 -0.00291
Si2 0.00014 -0.00094 0.00093
Si3 -0.00037 0.02076 -0.01819
Si4 0.00030 0.00097 -0.00297
Si5 -0.00001 -0.00148 -0.00161
Si6 -0.00032 0.09217 -0.01064
Si7 -0.00001 -0.00070 -0.00177
Si8 -0.00005 0.00461 0.00472
Si9 0.00015 -0.00183 0.00007
Si10 0.00001 -0.00051 -0.00204
Si11 0.00013 0.00028 0.00331
Si12 -0.00004 -0.00061 -0.00086
Si13 -0.00013 -0.00074 -0.00081
Si14 -0.00038 -0.00385 -0.00689
Si15 -0.00020 0.00017 -0.00323
Si16 0.00030 0.00077 -0.00198
Si17 0.00017 0.00006 0.00169
Si18 0.00013 -0.00035 -0.00308
Si19 0.00156 0.00216 0.00414
Si20 0.00002 0.00077 0.00199
Si21 -0.00013 -0.00034 0.00258
Si22 -0.00247 -0.00049 0.00035
Si23 0.00042 -0.00039 0.01028
Si24 0.00010 0.00030 -0.00055
Ni1 -0.00047 0.00171 -0.00044
Ni2 0.00088 0.03502 0.02142
Ni3 -0.00008 0.00027 -0.00057
Ni4 0.00015 0.00086 0.00039
Ni5 0.00010 -0.15198 0.01267
Ni6 0.00013 -0.00018 0.00239
Ni7 -0.00005 0.00008 0.00005
Ni8 -0.00003 -0.00274 -0.00095
Ni9 0.00007 0.00014 0.00057
Ni10 -0.00038 0.00138 0.00207
Ni11 0.00081 0.00084 0.00210
Ni12 0.00026 -0.00052 0.00251
Ni13 -0.00040 0.00134 0.00043
Ni14 -0.00024 0.00012 0.00140
Ni15 -0.00012 -0.00007 -0.00027
Ni16 0.00052 0.00007 -0.00112
Ni17 -0.00042 0.00087 0.00018
Ni18 0.00019 -0.00155 0.00195
Ni19 -0.00064 0.00046 -0.00439
Ni20 0.00007 -0.00128 -0.00283
Ni21 0.00066 0.00008 0.00097
Ni22 -0.00018 0.00002 0.00158
Ni23 -0.00013 0.00172 -0.00353
Ni24 0.00092 0.00049 -0.00267
In1 -0.00009 0.00104 -0.01253
In2 -0.00002 0.00191 0.00722
In3 -0.00011 -0.00051 -0.00253
In4 -0.00019 0.00135 0.00107
In5 0.00076 0.00143 -0.00120
In6 0.00001 0.00004 0.00157
In7 0.00007 0.00113 0.00233
In8 -0.00066 0.00006 0.00004
In9 -0.00011 0.00103 -0.00317
In10 -0.00017 -0.00028 -0.00058
In11 0.00010 -0.00235 0.00150
In12 0.00005 -0.00455 0.00191
In13 -0.00013 0.00195 -0.00940
In14 -0.00043 0.00254 -0.00015
In15 0.00020 -0.00046 0.00408
In16 -0.00016 0.00145 0.00341

Ni5 moved by 0.00002 -0.01500 0.00033
Si1 -0.00005 -0.00391 -0.00279
Si2 0.00013 0.00410 0.00166
Si3 0.00027 -0.02169 0.02034
Si4 0.00029 0.00032 -0.00251
Si5 -0.00003 -0.00023 -0.00293
Si6 0.00015 -0.09046 0.00959
Si7 -0.00002 -0.00202 -0.00242
Si8 -0.00005 0.00467 0.00435
Si9 0.00016 -0.00172 0.00005
Si10 0.00001 0.00024 -0.00167
Si11 0.00016 -0.00020 0.00337
Si12 -0.00004 -0.00065 -0.00085
Si13 -0.00012 -0.00082 -0.00073
Si14 -0.00037 -0.00382 -0.00697
Si15 -0.00021 0.00019 -0.00322
Si16 0.00029 0.00079 -0.00202
Si17 0.00016 0.00005 0.00167
Si18 0.00012 -0.00039 -0.00308
Si19 0.00157 0.00215 0.00414
Si20 0.00000 0.00089 0.00188
Si21 -0.00012 -0.00045 0.00260
Si22 -0.00251 -0.00058 0.00037
Si23 0.00043 -0.00030 0.01016
Si24 0.00009 0.00025 -0.00068
Ni1 -0.00044 0.00186 0.00135
Ni2 -0.00003 -0.03735 -0.01999
Ni3 -0.00008 0.00045 -0.00048
Ni4 0.00016 0.00061 0.00067
Ni5 -0.00027 0.15170 -0.01339
Ni6 0.00014 -0.00167 0.00251
Ni7 -0.00005 0.00025 0.00073
Ni8 -0.00003 -0.00271 -0.00080
Ni9 0.00008 0.00055 0.00058
Ni10 -0.00043 -0.00315 -0.00018
Ni11 0.00080 0.00073 0.00221
Ni12 0.00025 -0.00063 0.00227
Ni13 -0.00041 0.00132 0.00044
Ni14 -0.00025 0.00014 0.00141
Ni15 -0.00013 -0.00009 -0.00035
Ni16 0.00052 0.00012 -0.00101
Ni17 -0.00040 0.00084 0.00020
Ni18 0.00019 -0.00153 0.00199
Ni19 -0.00064 0.00048 -0.00430
Ni20 0.00009 -0.00125 -0.00285
Ni21 0.00065 0.00008 0.00099
Ni22 -0.00017 0.00005 0.00160
Ni23 -0.00012 0.00176 -0.00343
Ni24 0.00093 0.00048 -0.00269
In1 0.00036 -0.00048 0.01057
In2 -0.00029 -0.00191 -0.00790
In3 -0.00011 -0.00048 -0.00253
In4 -0.00018 0.00135 0.00104
In5 0.00076 0.00143 -0.00105
In6 0.00002 -0.00014 0.00181
In7 0.00008 0.00136 0.00272
In8 -0.00067 0.00007 0.00006
In9 -0.00011 0.00106 -0.00321
In10 -0.00016 -0.00029 -0.00058
In11 0.00011 -0.00235 0.00158
In12 0.00006 -0.00451 0.00192
In13 -0.00013 0.00207 -0.00943
In14 -0.00044 0.00251 -0.00027
In15 0.00020 -0.00046 0.00408
In16 -0.00018 0.00134 0.00339

Ni5 moved by -0.00048 -0.00090 0.01497
Si1 -0.00007 -0.00499 -0.00363
Si2 0.00002 -0.00583 -0.00047
Si3 -0.00236 -0.02187 0.03030
Si4 0.00024 0.00098 -0.00400
Si5 -0.00011 -0.00088 -0.01077
Si6 -0.00001 -0.00241 -0.00190
Si7 -0.00004 -0.00090 -0.00174
Si8 -0.00005 0.00451 0.00445
Si9 0.00015 -0.00181 -0.00009
Si10 -0.00001 0.00005 -0.00247
Si11 0.00013 0.00006 0.00252
Si12 -0.00004 -0.00042 -0.00092
Si13 -0.00013 -0.00079 -0.00081
Si14 -0.00043 -0.00383 -0.00678
Si15 -0.00017 0.00012 -0.00314
Si16 0.00031 0.00085 -0.00191
Si17 0.00015 0.00009 0.00170
Si18 0.00010 -0.00033 -0.00311
Si19 0.00156 0.00216 0.00409
Si20 0.00001 0.00087 0.00194
Si21 -0.00012 -0.00033 0.00276
Si22 -0.00248 -0.00056 0.00031
Si23 0.00042 -0.00026 0.01018
Si24 0.00010 0.00028 -0.00053
Ni1 -0.00049 0.00085 -0.00060
Ni2 -0.00206 0.01433 -0.00664
Ni3 -0.00006 0.00070 -0.00016
Ni4 0.00016 0.00089 0.00167
Ni5 0.00516 0.02185 -0.06610
Ni6 0.00018 -0.00073 0.01118
Ni7 -0.00005 -0.00083 0.00127
Ni8 -0.00002 -0.00325 -0.00092
Ni9 0.00009 0.00238 0.00795
Ni10 -0.00034 -0.00164 0.00357
Ni11 0.00082 0.00076 0.00255
Ni12 0.00030 -0.00066 0.00395
Ni13 -0.00041 0.00135 0.00054
Ni14 -0.00024 0.00013 0.00126
Ni15 -0.00011 -0.00005 -0.00015
Ni16 0.00053 -0.00005 -0.00120
Ni17 -0.00041 0.00086 0.00017
Ni18 0.00019 -0.00160 0.00182
Ni19 -0.00062 0.00050 -0.00433
Ni20 0.00009 -0.00119 -0.00273
Ni21 0.00070 0.00007 0.00090
Ni22 -0.00019 0.00007 0.00167
Ni23 -0.00014 0.00176 -0.00375
Ni24 0.00090 0.00043 -0.00267
In1 -0.00048 -0.00559 0.02140
In2 0.00010 0.00132 0.01375
In3 -0.00012 -0.00048 -0.00233
In4 -0.00018 0.00145 0.00107
In5 0.00077 0.00131 -0.00122
In6 0.00002 -0.00018 0.00160
In7 0.00007 0.00110 0.00254
In8 -0.00068 0.00005 0.00016
In9 -0.00012 0.00106 -0.00320
In10 -0.00016 -0.00032 -0.00061
In11 0.00010 -0.00235 0.00138
In12 0.00006 -0.00460 0.00230
In13 -0.00014 0.00196 -0.00957
In14 -0.00046 0.00259 -0.00013
In15 0.00025 -0.00050 0.00412
In16 -0.00015 0.00148 0.00351

Ni5 moved by 0.00048 0.00090 -0.01497
Si1 -0.00005 -0.00264 -0.00210
Si2 0.00024 0.00874 0.00252
Si3 0.00258 0.02165 -0.02777
Si4 0.00034 0.00030 -0.00154
Si5 0.00008 -0.00084 0.00612
Si6 -0.00015 0.00085 0.00059
Si7 0.00000 -0.00178 -0.00254
Si8 -0.00005 0.00475 0.00462
Si9 0.00016 -0.00175 0.00020
Si10 0.00003 -0.00031 -0.00122
Si11 0.00016 0.00003 0.00421
Si12 -0.00004 -0.00083 -0.00080
Si13 -0.00012 -0.00077 -0.00074
Si14 -0.00032 -0.00384 -0.00707
Si15 -0.00024 0.00023 -0.00332
Si16 0.00028 0.00071 -0.00209
Si17 0.00018 0.00002 0.00166
Si18 0.00014 -0.00041 -0.00304
Si19 0.00158 0.00216 0.00419
Si20 0.00002 0.00080 0.00192
Si21 -0.00013 -0.00046 0.00242
Si22 -0.00250 -0.00052 0.00041
Si23 0.00042 -0.00043 0.01026
Si24 0.00010 0.00027 -0.00070
Ni1 -0.00043 0.00270 0.00144
Ni2 0.00303 -0.01648 0.00934
Ni3 -0.00009 0.00003 -0.00092
Ni4 0.00015 0.00059 -0.00057
Ni5 -0.00566 -0.01950 0.06324
Ni6 0.00009 -0.00110 -0.00592
Ni7 -0.00005 0.00114 -0.00053
Ni8 -0.00003 -0.00221 -0.00082
Ni9 0.00006 -0.00176 -0.00683
Ni10 -0.00046 0.00002 -0.00169
Ni11 0.00079 0.00081 0.00177
Ni12 0.00021 -0.00050 0.00078
Ni13 -0.00040 0.00131 0.00034
Ni14 -0.00025 0.00012 0.00155
Ni15 -0.00013 -0.00011 -0.00046
Ni16 0.00051 0.00024 -0.00093
Ni17 -0.00041 0.00086 0.00021
Ni18 0.00019 -0.00148 0.00212
Ni19 -0.00067 0.00044 -0.00435
Ni20 0.00008 -0.00135 -0.00295
Ni21 0.00061 0.00009 0.00107
Ni22 -0.00017 0.00000 0.00151
Ni23 -0.00012 0.00171 -0.00322
Ni24 0.00094 0.00054 -0.00268
In1 0.00063 0.00573 -0.02277
In2 -0.00039 -0.00101 -0.01372
In3 -0.00010 -0.00051 -0.00272
In4 -0.00018 0.00124 0.00103
In5 0.00076 0.00154 -0.00104
In6 0.00001 0.00009 0.00180
In7 0.00008 0.00138 0.00252
In8 -0.00065 0.00009 -0.00007
In9 -0.00010 0.00103 -0.00318
In10 -0.00016 -0.00026 -0.00055
In11 0.00011 -0.00234 0.00169
In12 0.00005 -0.00447 0.00154
In13 -0.00012 0.00205 -0.00924
In14 -0.00042 0.00246 -0.00029
In15 0.00015 -0.00041 0.00405
In16 -0.00018 0.00131 0.00329

Ni6 moved by 0.01500 0.00000 -0.00028
Si1 0.00178 -0.00375 -0.00285
Si2 0.00013 0.00169 0.00141
Si3 0.00057 -0.00063 0.00144
Si4 0.05852 -0.00045 -0.00257
Si5 -0.00167 -0.00074 -0.00217
Si6 -0.00132 -0.00060 -0.00049
Si7 -0.00009 -0.00137 -0.00211
Si8 0.00074 0.00463 0.00452
Si9 0.00002 -0.00177 0.00005
Si10 0.00005 -0.00014 -0.00187
Si11 0.00019 0.00004 0.00335
Si12 0.00038 -0.00064 -0.00085
Si13 -0.00012 -0.00078 -0.00077
Si14 -0.00036 -0.00383 -0.00692
Si15 -0.00020 0.00017 -0.00323
Si16 0.00030 0.00077 -0.00200
Si17 0.00017 0.00006 0.00167
Si18 0.00013 -0.00035 -0.00310
Si19 0.00158 0.00215 0.00414
Si20 0.00002 0.00084 0.00193
Si21 -0.00013 -0.00039 0.00258
Si22 -0.00248 -0.00056 0.00037
Si23 0.00044 -0.00034 0.01024
Si24 0.00007 0.00027 -0.00061
Ni1 0.04761 0.00307 0.00026
Ni2 0.00064 -0.00114 0.00119
Ni3 0.00223 0.00038 -0.00060
Ni4 -0.00035 0.00074 0.00056
Ni5 0.00223 0.00139 -0.00119
Ni6 -0.13045 -0.00162 0.00339
Ni7 -0.00007 0.00017 0.00040
Ni8 0.00033 -0.00271 -0.00088
Ni9 0.00026 0.00033 0.00056
Ni10 -0.00031 -0.00088 0.00099
Ni11 0.00022 0.00080 0.00217
Ni12 0.00021 -0.00057 0.00239
Ni13 -0.00040 0.00133 0.00044
Ni14 -0.00026 0.00012 0.00141
Ni15 -0.00012 -0.00008 -0.00031
Ni16 0.00052 0.00010 -0.00106
Ni17 -0.00042 0.00086 0.00021
Ni18 0.00018 -0.00154 0.00198
Ni19 -0.00063 0.00049 -0.00436
Ni20 0.00007 -0.00126 -0.00284
Ni21 0.00067 0.00009 0.00096
Ni22 -0.00018 0.00002 0.00159
Ni23 -0.00012 0.00174 -0.00347
Ni24 0.00092 0.00049 -0.00269
In1 0.00046 0.00025 -0.00105
In2 0.01886 0.00029 -0.00140
In3 -0.00009 -0.00050 -0.00253
In4 -0.00021 0.00134 0.00105
In5 0.00068 0.00143 -0.00112
In6 0.00005 -0.00006 0.00168
In7 0.00006 0.00125 0.00254
In8 -0.00065 0.00007 0.00003
In9 -0.00011 0.00104 -0.00320
In10 -0.00017 -0.00029 -0.00058
In11 0.00012 -0.00235 0.00155
In12 0.00006 -0.00453 0.00192
In13 -0.00012 0.00201 -0.00942
In14 -0.00039 0.00253 -0.00023
In15 0.00017 -0.00045 0.00409
In16 -0.00019 0.00140 0.00340

Ni6 moved by -0.01500 0.00000 0.00028
Si1 -0.00190 -0.00378 -0.00277
Si2 0.00014 0.00169 0.00142
Si3 -0.00065 -0.00062 0.00148
Si4 -0.05789 -0.00064 -0.00026
Si5 0.00163 -0.00068 -0.00225
Si6 0.00116 -0.00061 -0.00054
Si7 0.00006 -0.00138 -0.00212
Si8 -0.00084 0.00464 0.00450
Si9 0.00029 -0.00178 0.00006
Si10 -0.00003 -0.00013 -0.00184
Si11 0.00010 0.00004 0.00334
Si12 -0.00046 -0.00063 -0.00087
Si13 -0.00013 -0.00078 -0.00078
Si14 -0.00038 -0.00384 -0.00694
Si15 -0.00021 0.00018 -0.00323
Si16 0.00029 0.00078 -0.00201
Si17 0.00016 0.00006 0.00170
Si18 0.00012 -0.00038 -0.00305
Si19 0.00156 0.00217 0.00414
Si20 0.00000 0.00083 0.00193
Si21 -0.00012 -0.00039 0.00260
Si22 -0.00250 -0.00052 0.00035
Si23 0.00041 -0.00035 0.01020
Si24 0.00012 0.00028 -0.00062
Ni1 -0.04850 0.00291 0.00191
Ni2 0.00022 -0.00116 0.00123
Ni3 -0.00239 0.00037 -0.00049
Ni4 0.00066 0.00074 0.00054
Ni5 -0.00243 0.00139 -0.00111
Ni6 0.13067 -0.00128 -0.00145
Ni7 -0.00003 0.00017 0.00038
Ni8 -0.00038 -0.00271 -0.00086
Ni9 -0.00011 0.00035 0.00056
Ni10 -0.00049 -0.00088 0.00098
Ni11 0.00140 0.00077 0.00215
Ni12 0.00029 -0.00058 0.00240
Ni13 -0.00041 0.00134 0.00044
Ni14 -0.00023 0.00013 0.00140
Ni15 -0.00013 -0.00008 -0.00031
Ni16 0.00052 0.00009 -0.00107
Ni17 -0.00040 0.00086 0.00016
Ni18 0.00020 -0.00154 0.00196
Ni19 -0.00065 0.00045 -0.00432
Ni20 0.00010 -0.00127 -0.00283
Ni21 0.00065 0.00007 0.00100
Ni22 -0.00017 0.00005 0.00159
Ni23 -0.00013 0.00174 -0.00349
Ni24 0.00093 0.00049 -0.00267
In1 -0.00020 0.00025 -0.00103
In2 -0.01920 0.00028 -0.00068
In3 -0.00013 -0.00049 -0.00252
In4 -0.00016 0.00135 0.00105
In5 0.00084 0.00142 -0.00114
In6 -0.00003 -0.00004 0.00169
In7 0.00009 0.00123 0.00251
In8 -0.00068 0.00007 0.00006
In9 -0.00011 0.00105 -0.00319
In10 -0.00016 -0.00028 -0.00058
In11 0.00009 -0.00235 0.00152
In12 0.00005 -0.00453 0.00191
In13 -0.00014 0.00201 -0.00941
In14 -0.00048 0.00253 -0.00019
In15 0.00023 -0.00046 0.00407
In16 -0.00015 0.00139 0.00340

Ni6 moved by -0.00002 0.01500 -0.00033
Si1 -0.00005 -0.00593 -0.00277
Si2 0.00014 0.00185 0.00149
Si3 -0.00005 -0.00032 0.00121
Si4 -0.00003 0.02187 -0.02170
Si5 -0.00025 0.08897 -0.01255
Si6 -0.00007 -0.00130 0.00012
Si7 -0.00001 -0.00140 -0.00197
Si8 -0.00005 0.00515 0.00488
Si9 0.00016 -0.00215 -0.00018
Si10 0.00001 -0.00017 -0.00184
Si11 0.00014 0.00002 0.00326
Si12 -0.00005 -0.00048 -0.00097
Si13 -0.00012 -0.00076 -0.00081
Si14 -0.00033 -0.00385 -0.00697
Si15 -0.00023 0.00016 -0.00324
Si16 0.00029 0.00078 -0.00202
Si17 0.00016 0.00006 0.00169
Si18 0.00010 -0.00038 -0.00310
Si19 0.00158 0.00219 0.00416
Si20 0.00001 0.00081 0.00193
Si21 -0.00012 -0.00037 0.00262
Si22 -0.00250 -0.00059 0.00039
Si23 0.00042 -0.00031 0.01031
Si24 0.00010 0.00025 -0.00056
Ni1 -0.00002 0.03835 0.02157
Ni2 0.00042 -0.00133 0.00021
Ni3 -0.00008 0.00024 -0.00055
Ni4 0.00018 0.00291 0.00175
Ni5 -0.00011 0.00214 -0.00111
Ni6 0.00035 -0.15167 0.01475
Ni7 -0.00006 0.00017 0.00027
Ni8 -0.00003 -0.00280 -0.00104
Ni9 0.00008 0.00020 0.00044
Ni10 -0.00041 -0.00068 0.00083
Ni11 0.00082 0.00091 0.00230
Ni12 0.00025 -0.00053 0.00239
Ni13 -0.00041 0.00134 0.00046
Ni14 -0.00026 0.00015 0.00145
Ni15 -0.00012 -0.00009 -0.00026
Ni16 0.00052 0.00009 -0.00108
Ni17 -0.00040 0.00085 0.00020
Ni18 0.00019 -0.00156 0.00197
Ni19 -0.00062 0.00043 -0.00433
Ni20 0.00009 -0.00125 -0.00285
Ni21 0.00068 0.00010 0.00093
Ni22 -0.00022 0.00004 0.00162
Ni23 -0.00012 0.00175 -0.00354
Ni24 0.00091 0.00055 -0.00271
In1 0.00028 0.00217 0.00639
In2 -0.00040 0.00061 -0.01212
In3 -0.00010 -0.00041 -0.00263
In4 -0.00017 0.00137 0.00097
In5 0.00077 0.00141 -0.00128
In6 0.00002 -0.00007 0.00164
In7 0.00007 0.00121 0.00249
In8 -0.00069 0.00009 -0.00017
In9 -0.00009 0.00106 -0.00319
In10 -0.00017 -0.00029 -0.00057
In11 0.00009 -0.00245 0.00163
In12 0.00007 -0.00452 0.00202
In13 -0.00013 0.00199 -0.00946
In14 -0.00043 0.00250 -0.00025
In15 0.00020 -0.00051 0.00410
In16 -0.00017 0.00142 0.00338

Ni6 moved by 0.00002 -0.01500 0.00033
Si1 -0.00007 -0.00150 -0.00264
Si2 0.00014 0.00153 0.00136
Si3 -0.00003 -0.00094 0.00175
Si4 0.00063 -0.02092 0.01703
Si5 0.00022 -0.09359 0.00798
Si6 -0.00009 0.00011 -0.00119
Si7 -0.00002 -0.00135 -0.00227
Si8 -0.00005 0.00410 0.00414
Si9 0.00015 -0.00139 0.00028
Si10 0.00001 -0.00010 -0.00188
Si11 0.00015 0.00007 0.00344
Si12 -0.00003 -0.00077 -0.00074
Si13 -0.00013 -0.00080 -0.00073
Si14 -0.00041 -0.00381 -0.00689
Si15 -0.00018 0.00020 -0.00321
Si16 0.00029 0.00077 -0.00198
Si17 0.00017 0.00005 0.00167
Si18 0.00015 -0.00036 -0.00305
Si19 0.00156 0.00213 0.00412
Si20 0.00001 0.00086 0.00194
Si21 -0.00013 -0.00041 0.00255
Si22 -0.00248 -0.00049 0.00033
Si23 0.00042 -0.00039 0.01013
Si24 0.00010 0.00029 -0.00067
Ni1 -0.00088 -0.03475 -0.01970
Ni2 0.00044 -0.00096 0.00219
Ni3 -0.00007 0.00047 -0.00053
Ni4 0.00013 -0.00145 -0.00061
Ni5 -0.00009 0.00064 -0.00119
Ni6 -0.00012 0.15292 -0.01145
Ni7 -0.00004 0.00016 0.00051
Ni8 -0.00002 -0.00264 -0.00070
Ni9 0.00007 0.00048 0.00067
Ni10 -0.00040 -0.00108 0.00114
Ni11 0.00080 0.00065 0.00201
Ni12 0.00025 -0.00063 0.00240
Ni13 -0.00040 0.00132 0.00041
Ni14 -0.00022 0.00011 0.00136
Ni15 -0.00012 -0.00007 -0.00036
Ni16 0.00052 0.00010 -0.00105
Ni17 -0.00043 0.00087 0.00017
Ni18 0.00019 -0.00152 0.00196
Ni19 -0.00066 0.00051 -0.00435
Ni20 0.00008 -0.00129 -0.00282
Ni21 0.00064 0.00006 0.00103
Ni22 -0.00014 0.00003 0.00156
Ni23 -0.00013 0.00172 -0.00342
Ni24 0.00094 0.00042 -0.00265
In1 -0.00002 -0.00167 -0.00878
In2 0.00008 -0.00067 0.01102
In3 -0.00012 -0.00058 -0.00243
In4 -0.00019 0.00133 0.00114
In5 0.00076 0.00144 -0.00097
In6 0.00001 -0.00003 0.00174
In7 0.00008 0.00127 0.00256
In8 -0.00064 0.00005 0.00027
In9 -0.00013 0.00103 -0.00319
In10 -0.00016 -0.00028 -0.00059
In11 0.00013 -0.00225 0.00144
In12 0.00005 -0.00455 0.00181
In13 -0.00012 0.00202 -0.00937
In14 -0.00044 0.00255 -0.00017
In15 0.00020 -0.00040 0.00406
In16 -0.00016 0.00137 0.00342

Ni6 moved by -0.00048 -0.00090 0.01497
Si1 -0.00014 -0.01032 -0.00383
Si2 0.00013 0.00060 0.00067
Si3 -0.00010 -0.00031 0.00034
Si4 -0.00234 -0.02185 0.02626
Si5 0.00007 -0.00219 -0.00359
Si6 -0.00017 -0.00060 -0.00878
Si7 -0.00001 -0.00151 -0.00212
Si8 -0.00007 0.00462 0.00494
Si9 0.00015 -0.00173 -0.00065
Si10 0.00001 -0.00003 -0.00188
Si11 0.00012 0.00015 0.00323
Si12 -0.00008 -0.00043 -0.00160
Si13 -0.00013 -0.00078 -0.00086
Si14 -0.00041 -0.00396 -0.00688
Si15 -0.00019 0.00016 -0.00324
Si16 0.00030 0.00082 -0.00201
Si17 0.00015 -0.00002 0.00165
Si18 0.00014 -0.00039 -0.00321
Si19 0.00157 0.00227 0.00409
Si20 0.00001 0.00086 0.00196
Si21 -0.00012 -0.00040 0.00269
Si22 -0.00242 -0.00054 0.00033
Si23 0.00040 -0.00032 0.01030
Si24 0.00009 0.00024 -0.00064
Ni1 -0.00307 0.01715 -0.00773
Ni2 0.00042 -0.00203 0.00026
Ni3 -0.00008 0.00260 0.00671
Ni4 0.00024 -0.00022 0.00332
Ni5 -0.00007 0.00147 0.00721
Ni6 0.00569 0.02006 -0.06194
Ni7 -0.00007 -0.00030 0.00033
Ni8 -0.00003 -0.00374 0.00015
Ni9 0.00008 0.00063 0.00098
Ni10 -0.00040 -0.00074 0.00193
Ni11 0.00088 0.00075 0.00395
Ni12 0.00027 -0.00060 0.00261
Ni13 -0.00039 0.00138 0.00053
Ni14 -0.00027 0.00014 0.00144
Ni15 -0.00012 -0.00011 -0.00025
Ni16 0.00053 0.00014 -0.00106
Ni17 -0.00044 0.00090 0.00023
Ni18 0.00019 -0.00159 0.00199
Ni19 -0.00058 0.00040 -0.00449
Ni20 0.00008 -0.00129 -0.00282
Ni21 0.00070 0.00011 0.00092
Ni22 -0.00025 0.00006 0.00173
Ni23 -0.00014 0.00175 -0.00362
Ni24 0.00087 0.00052 -0.00255
In1 0.00036 0.00113 0.01217
In2 -0.00066 -0.00539 0.02137
In3 -0.00010 -0.00049 -0.00253
In4 -0.00017 0.00126 0.00102
In5 0.00074 0.00101 -0.00118
In6 0.00001 0.00007 0.00181
In7 0.00009 0.00113 0.00240
In8 -0.00065 0.00023 0.00011
In9 -0.00012 0.00107 -0.00319
In10 -0.00017 -0.00030 -0.00061
In11 0.00010 -0.00227 0.00152
In12 0.00006 -0.00470 0.00207
In13 -0.00013 0.00212 -0.00941
In14 -0.00043 0.00246 -0.00008
In15 0.00021 -0.00044 0.00410
In16 -0.00016 0.00133 0.00341

Ni6 moved by 0.00048 0.00090 -0.01497
Si1 0.00004 0.00315 -0.00107
Si2 0.00015 0.00275 0.00221
Si3 0.00002 -0.00093 0.00268
Si4 0.00263 0.02209 -0.03133
Si5 -0.00009 0.00085 -0.00071
Si6 0.00001 -0.00058 0.00784
Si7 -0.00002 -0.00122 -0.00212
Si8 -0.00003 0.00459 0.00416
Si9 0.00016 -0.00183 0.00073
Si10 0.00000 -0.00024 -0.00183
Si11 0.00017 -0.00006 0.00347
Si12 -0.00001 -0.00082 -0.00016
Si13 -0.00012 -0.00079 -0.00068
Si14 -0.00034 -0.00370 -0.00698
Si15 -0.00022 0.00020 -0.00322
Si16 0.00029 0.00073 -0.00199
Si17 0.00018 0.00013 0.00171
Si18 0.00011 -0.00035 -0.00294
Si19 0.00157 0.00205 0.00419
Si20 0.00002 0.00080 0.00191
Si21 -0.00014 -0.00039 0.00249
Si22 -0.00256 -0.00054 0.00039
Si23 0.00045 -0.00038 0.01014
Si24 0.00010 0.00031 -0.00059
Ni1 0.00204 -0.01371 0.00832
Ni2 0.00044 -0.00025 0.00220
Ni3 -0.00007 -0.00183 -0.00775
Ni4 0.00007 0.00155 -0.00217
Ni5 -0.00013 0.00130 -0.00987
Ni6 -0.00512 -0.02148 0.06740
Ni7 -0.00004 0.00063 0.00045
Ni8 -0.00003 -0.00169 -0.00186
Ni9 0.00007 0.00004 0.00017
Ni10 -0.00041 -0.00103 -0.00001
Ni11 0.00074 0.00082 0.00041
Ni12 0.00024 -0.00056 0.00216
Ni13 -0.00042 0.00128 0.00034
Ni14 -0.00022 0.00012 0.00138
Ni15 -0.00012 -0.00005 -0.00037
Ni16 0.00051 0.00005 -0.00107
Ni17 -0.00038 0.00082 0.00014
Ni18 0.00019 -0.00149 0.00195
Ni19 -0.00070 0.00054 -0.00420
Ni20 0.00009 -0.00124 -0.00285
Ni21 0.00062 0.00005 0.00105
Ni22 -0.00011 0.00001 0.00144
Ni23 -0.00011 0.00172 -0.00333
Ni24 0.00098 0.00046 -0.00280
In1 -0.00013 -0.00094 -0.01527
In2 0.00045 0.00576 -0.02307
In3 -0.00012 -0.00050 -0.00254
In4 -0.00020 0.00143 0.00108
In5 0.00078 0.00183 -0.00109
In6 0.00002 -0.00016 0.00158
In7 0.00006 0.00135 0.00265
In8 -0.00068 -0.00009 -0.00002
In9 -0.00010 0.00103 -0.00319
In10 -0.00016 -0.00027 -0.00055
In11 0.00012 -0.00243 0.00156
In12 0.00005 -0.00437 0.00175
In13 -0.00012 0.00190 -0.00942
In14 -0.00045 0.00259 -0.00035
In15 0.00019 -0.00047 0.00406
In16 -0.00018 0.00146 0.00339

Ni7 moved by 0.01500 0.00000 -0.00028
Si1 -0.00005 -0.00384 -0.00283
Si2 0.00107 0.00168 0.00138
Si3 0.00187 -0.00063 0.00141
Si4 0.00030 0.00066 -0.00273
Si5 0.00009 -0.00085 -0.00226
Si6 -0.00007 -0.00060 -0.00056
Si7 0.04260 -0.00143 -0.00133
Si8 -0.00002 0.00465 0.00453
Si9 0.00009 -0.00178 0.00006
Si10 -0.00561 -0.00039 -0.00175
Si11 0.06271 0.00143 0.00081
Si12 0.00001 -0.00062 -0.00085
Si13 -0.00012 -0.00078 -0.00077
Si14 -0.00039 -0.00384 -0.00693
Si15 -0.00020 0.00018 -0.00323
Si16 0.00026 0.00078 -0.00200
Si17 0.00018 0.00006 0.00169
Si18 0.00012 -0.00038 -0.00309
Si19 0.00157 0.00216 0.00413
Si20 -0.00002 0.00084 0.00193
Si21 -0.00009 -0.00039 0.00259
Si22 -0.00250 -0.00053 0.00035
Si23 0.00043 -0.00035 0.01022
Si24 0.00020 0.00028 -0.00061
Ni1 -0.00045 0.00179 0.00044
Ni2 -0.00034 -0.00114 0.00125
Ni3 -0.00008 0.00036 -0.00051
Ni4 0.00013 0.00073 0.00051
Ni5 0.00021 0.00140 -0.00114
Ni6 0.00011 -0.00093 0.00241
Ni7 -0.12931 0.00041 0.00358
Ni8 -0.00004 -0.00273 -0.00086
Ni9 -0.01022 0.00036 0.00067
Ni10 -0.01340 -0.00100 0.00098
Ni11 0.00084 0.00077 0.00213
Ni12 0.05421 -0.00182 0.00069
Ni13 -0.00041 0.00134 0.00044
Ni14 -0.00023 0.00012 0.00141
Ni15 -0.00010 -0.00008 -0.00031
Ni16 0.00047 0.00008 -0.00107
Ni17 -0.00042 0.00087 0.00019
Ni18 0.00020 -0.00154 0.00196
Ni19 -0.00064 0.00047 -0.00433
Ni20 0.00017 -0.00127 -0.00284
Ni21 0.00066 0.00009 0.00099
Ni22 -0.00017 0.00003 0.00160
Ni23 -0.00007 0.00174 -0.00349
Ni24 0.00092 0.00049 -0.00268
In1 0.00012 0.00027 -0.00106
In2 -0.00011 -0.00003 -0.00045
In3 -0.00012 -0.00049 -0.00253
In4 -0.00020 0.00137 0.00105
In5 0.00078 0.00142 -0.00112
In6 -0.00095 -0.00003 0.00170
In7 -0.00308 0.00125 0.00261
In8 -0.00066 0.00006 0.00005
In9 -0.00012 0.00106 -0.00319
In10 -0.00016 -0.00029 -0.00057
In11 0.00011 -0.00237 0.00154
In12 0.00003 -0.00454 0.00191
In13 -0.00009 0.00200 -0.00942
In14 -0.00043 0.00253 -0.00021
In15 0.00020 -0.00045 0.00408
In16 0.00019 0.00140 0.00341

Ni7 moved by -0.01500 0.00000 0.00028
Si1 -0.00006 -0.00383 -0.00284
Si2 -0.00079 0.00170 0.00143
Si3 -0.00196 -0.00064 0.00148
Si4 0.00029 0.00064 -0.00273
Si5 -0.00012 -0.00086 -0.00227
Si6 -0.00009 -0.00059 -0.00052
Si7 -0.04258 -0.00152 -0.00008
Si8 -0.00008 0.00464 0.00454
Si9 0.00022 -0.00177 0.00006
Si10 0.00563 -0.00025 -0.00196
Si11 -0.06246 0.00117 0.00335
Si12 -0.00009 -0.00063 -0.00085
Si13 -0.00013 -0.00078 -0.00078
Si14 -0.00036 -0.00382 -0.00692
Si15 -0.00021 0.00018 -0.00322
Si16 0.00032 0.00078 -0.00200
Si17 0.00015 0.00006 0.00167
Si18 0.00012 -0.00035 -0.00306
Si19 0.00157 0.00216 0.00415
Si20 0.00004 0.00083 0.00193
Si21 -0.00016 -0.00039 0.00258
Si22 -0.00248 -0.00054 0.00037
Si23 0.00042 -0.00034 0.01022
Si24 -0.00001 0.00026 -0.00061
Ni1 -0.00047 0.00178 0.00043
Ni2 0.00120 -0.00115 0.00120
Ni3 -0.00007 0.00036 -0.00053
Ni4 0.00017 0.00074 0.00053
Ni5 -0.00041 0.00139 -0.00112
Ni6 0.00016 -0.00092 0.00244
Ni7 0.12921 0.00072 -0.00113
Ni8 -0.00002 -0.00273 -0.00090
Ni9 0.01036 0.00041 0.00027
Ni10 0.01259 -0.00095 0.00060
Ni11 0.00078 0.00079 0.00217
Ni12 -0.05373 -0.00201 0.00265
Ni13 -0.00040 0.00133 0.00043
Ni14 -0.00026 0.00014 0.00140
Ni15 -0.00014 -0.00008 -0.00030
Ni16 0.00057 0.00009 -0.00106
Ni17 -0.00041 0.00085 0.00018
Ni18 0.00018 -0.00154 0.00197
Ni19 -0.00064 0.00047 -0.00435
Ni20 0.00000 -0.00126 -0.00283
Ni21 0.00066 0.00007 0.00098
Ni22 -0.00018 0.00004 0.00158
Ni23 -0.00018 0.00174 -0.00348
Ni24 0.00093 0.00049 -0.00268
In1 0.00014 0.00026 -0.00105
In2 -0.00020 -0.00001 -0.00047
In3 -0.00010 -0.00050 -0.00253
In4 -0.00017 0.00133 0.00105
In5 0.00074 0.00143 -0.00113
In6 0.00098 -0.00005 0.00167
In7 0.00323 0.00124 0.00249
In8 -0.00066 0.00008 0.00005
In9 -0.00010 0.00104 -0.00319
In10 -0.00017 -0.00029 -0.00059
In11 0.00011 -0.00233 0.00153
In12 0.00008 -0.00452 0.00190
In13 -0.00016 0.00202 -0.00941
In14 -0.00044 0.00253 -0.00021
In15 0.00020 -0.00046 0.00408
In16 -0.00052 0.00139 0.00341

Ni7 moved by -0.00002 0.01500 -0.00033
Si1 -0.00006 -0.00389 -0.00292
Si2 0.00016 0.00140 0.00266
Si3 -0.00004 0.00077 0.00178
Si4 0.00030 0.00074 -0.00266
Si5 -0.00002 -0.00087 -0.00193
Si6 -0.00005 -0.00086 0.00059
Si7 -0.00020 0.00087 -0.00810
Si8 -0.00005 0.00469 0.00448
Si9 0.00016 -0.00177 0.00007
Si10 -0.00010 0.08491 -0.00413
Si11 -0.00006 0.02441 -0.01214
Si12 -0.00004 -0.00060 -0.00080
Si13 -0.00012 -0.00074 -0.00066
Si14 -0.00037 -0.00382 -0.00697
Si15 -0.00019 0.00020 -0.00320
Si16 0.00029 0.00070 -0.00208
Si17 0.00016 0.00009 0.00165
Si18 0.00011 -0.00041 -0.00307
Si19 0.00156 0.00213 0.00414
Si20 0.00002 0.00091 0.00224
Si21 -0.00014 -0.00019 0.00213
Si22 -0.00249 -0.00051 0.00039
Si23 0.00043 -0.00037 0.01021
Si24 0.00011 -0.00008 -0.00011
Ni1 -0.00047 0.00181 0.00059
Ni2 0.00043 -0.00252 0.00116
Ni3 -0.00007 0.00037 -0.00033
Ni4 0.00015 0.00064 0.00045
Ni5 -0.00012 0.00130 -0.00213
Ni6 0.00013 -0.00092 0.00196
Ni7 -0.00025 -0.16641 -0.01114
Ni8 -0.00002 -0.00270 -0.00081
Ni9 -0.00018 0.00699 -0.01374
Ni10 0.00007 0.00549 0.02703
Ni11 0.00081 0.00073 0.00205
Ni12 0.00057 0.04060 0.01896
Ni13 -0.00042 0.00131 0.00035
Ni14 -0.00023 0.00016 0.00143
Ni15 -0.00012 -0.00014 -0.00036
Ni16 0.00051 0.00004 -0.00130
Ni17 -0.00042 0.00086 0.00011
Ni18 0.00020 -0.00146 0.00199
Ni19 -0.00065 0.00050 -0.00435
Ni20 0.00009 -0.00124 -0.00317
Ni21 0.00064 0.00009 0.00098
Ni22 -0.00017 0.00002 0.00159
Ni23 -0.00012 0.00174 -0.00276
Ni24 0.00093 0.00047 -0.00269
In1 0.00013 0.00015 -0.00119
In2 -0.00016 0.00013 -0.00072
In3 -0.00013 -0.00053 -0.00254
In4 -0.00019 0.00138 0.00103
In5 0.00077 0.00143 -0.00109
In6 0.00003 0.00051 0.00175
In7 0.00019 0.00323 0.00882
In8 -0.00066 0.00006 0.00005
In9 -0.00012 0.00101 -0.00321
In10 -0.00015 -0.00026 -0.00055
In11 0.00010 -0.00237 0.00155
In12 0.00005 -0.00582 0.00126
In13 -0.00013 0.00188 -0.00942
In14 -0.00044 0.00256 -0.00021
In15 0.00019 -0.00045 0.00408
In16 -0.00016 0.00167 0.00296

Ni7 moved by 0.00002 -0.01500 0.00033
Si1 -0.00006 -0.00379 -0.00275
Si2 0.00012 0.00195 0.00025
Si3 -0.00004 -0.00203 0.00114
Si4 0.00029 0.00056 -0.00281
Si5 -0.00002 -0.00084 -0.00261
Si6 -0.00011 -0.00034 -0.00169
Si7 0.00017 -0.00361 0.00374
Si8 -0.00005 0.00460 0.00459
Si9 0.00015 -0.00178 0.00005
Si10 0.00012 -0.08297 0.00095
Si11 0.00033 -0.02424 0.01823
Si12 -0.00004 -0.00065 -0.00091
Si13 -0.00013 -0.00083 -0.00088
Si14 -0.00038 -0.00385 -0.00689
Si15 -0.00022 0.00016 -0.00325
Si16 0.00030 0.00086 -0.00192
Si17 0.00017 0.00003 0.00171
Si18 0.00013 -0.00032 -0.00308
Si19 0.00157 0.00218 0.00414
Si20 0.00000 0.00076 0.00163
Si21 -0.00011 -0.00058 0.00304
Si22 -0.00249 -0.00057 0.00033
Si23 0.00042 -0.00032 0.01023
Si24 0.00008 0.00062 -0.00112
Ni1 -0.00045 0.00176 0.00029
Ni2 0.00043 0.00027 0.00125
Ni3 -0.00008 0.00036 -0.00072
Ni4 0.00015 0.00083 0.00060
Ni5 -0.00008 0.00150 -0.00009
Ni6 0.00014 -0.00092 0.00290
Ni7 0.00015 0.16497 0.01218
Ni8 -0.00003 -0.00276 -0.00094
Ni9 0.00034 -0.00650 0.01547
Ni10 -0.00087 -0.00736 -0.02475
Ni11 0.00080 0.00084 0.00225
Ni12 -0.00008 -0.04201 -0.01516
Ni13 -0.00039 0.00135 0.00051
Ni14 -0.00026 0.00010 0.00138
Ni15 -0.00012 -0.00002 -0.00025
Ni16 0.00053 0.00014 -0.00084
Ni17 -0.00041 0.00086 0.00026
Ni18 0.00018 -0.00163 0.00194
Ni19 -0.00063 0.00045 -0.00434
Ni20 0.00008 -0.00129 -0.00251
Ni21 0.00068 0.00007 0.00099
Ni22 -0.00019 0.00005 0.00159
Ni23 -0.00013 0.00174 -0.00418
Ni24 0.00091 0.00050 -0.00267
In1 0.00014 0.00038 -0.00093
In2 -0.00016 -0.00017 -0.00021
In3 -0.00010 -0.00046 -0.00251
In4 -0.00018 0.00131 0.00107
In5 0.00076 0.00143 -0.00117
In6 0.00000 -0.00066 0.00158
In7 -0.00004 -0.00066 -0.00376
In8 -0.00067 0.00008 0.00004
In9 -0.00010 0.00108 -0.00317
In10 -0.00018 -0.00031 -0.00061
In11 0.00011 -0.00233 0.00152
In12 0.00007 -0.00325 0.00255
In13 -0.00012 0.00212 -0.00941
In14 -0.00044 0.00249 -0.00021
In15 0.00021 -0.00046 0.00409
In16 -0.00017 0.00113 0.00383

Ni7 moved by -0.00048 -0.00090 0.01497
Si1 -0.00006 -0.00392 -0.00278
Si2 0.00015 0.00137 0.00461
Si3 -0.00009 -0.00074 0.00340
Si4 0.00031 0.00067 -0.00244
Si5 -0.00003 -0.00035 -0.00240
Si6 -0.00005 0.00010 0.00111
Si7 -0.00166 -0.00024 0.02322
Si8 -0.00005 0.00469 0.00456
Si9 0.00016 -0.00178 0.00025
Si10 0.00038 -0.00566 0.00185
Si11 -0.00258 -0.02273 0.02627
Si12 -0.00005 -0.00059 -0.00095
Si13 -0.00013 -0.00071 -0.00068
Si14 -0.00035 -0.00383 -0.00692
Si15 -0.00021 0.00020 -0.00317
Si16 0.00029 0.00071 -0.00219
Si17 0.00015 0.00009 0.00174
Si18 0.00011 -0.00033 -0.00312
Si19 0.00152 0.00212 0.00411
Si20 0.00000 0.00057 0.00168
Si21 -0.00012 -0.00023 0.00242
Si22 -0.00247 -0.00048 0.00041
Si23 0.00045 -0.00043 0.01009
Si24 0.00007 0.00017 -0.00084
Ni1 -0.00047 0.00170 0.00058
Ni2 0.00032 -0.00112 -0.00756
Ni3 -0.00008 0.00057 -0.00053
Ni4 0.00015 0.00053 0.00056
Ni5 -0.00010 0.00111 -0.00018
Ni6 0.00014 -0.00104 0.00238
Ni7 0.00382 -0.00474 -0.13726
Ni8 -0.00001 -0.00268 -0.00082
Ni9 0.00102 -0.01002 0.02375
Ni10 0.00109 0.02165 0.04774
Ni11 0.00080 0.00077 0.00202
Ni12 -0.00247 0.01478 -0.00129
Ni13 -0.00042 0.00119 0.00027
Ni14 -0.00028 0.00015 0.00145
Ni15 -0.00013 0.00008 -0.00031
Ni16 0.00053 -0.00004 -0.00081
Ni17 -0.00038 0.00087 0.00020
Ni18 0.00019 -0.00153 0.00202
Ni19 -0.00063 0.00050 -0.00438
Ni20 0.00010 -0.00121 -0.00209
Ni21 0.00062 0.00010 0.00100
Ni22 -0.00018 0.00000 0.00163
Ni23 -0.00010 0.00197 -0.00239
Ni24 0.00098 0.00048 -0.00268
In1 0.00014 -0.00019 -0.00031
In2 -0.00017 0.00013 -0.00065
In3 -0.00011 -0.00057 -0.00251
In4 -0.00019 0.00136 0.00104
In5 0.00077 0.00149 -0.00108
In6 0.00006 -0.00166 0.00308
In7 0.00061 0.00755 0.02286
In8 -0.00066 -0.00001 0.00012
In9 -0.00010 0.00108 -0.00322
In10 -0.00016 -0.00030 -0.00047
In11 0.00011 -0.00233 0.00151
In12 0.00000 -0.00482 -0.00155
In13 -0.00013 0.00196 -0.00987
In14 -0.00043 0.00257 -0.00021
In15 0.00018 -0.00043 0.00407
In16 -0.00020 0.00142 0.00361

Ni7 moved by 0.00048 0.00090 -0.01497
Si1 -0.00006 -0.00376 -0.00288
Si2 0.00012 0.00194 -0.00167
Si3 0.00001 -0.00051 -0.00038
Si4 0.00028 0.00064 -0.00302
Si5 -0.00001 -0.00136 -0.00213
Si6 -0.00010 -0.00125 -0.00223
Si7 0.00137 -0.00276 -0.02621
Si8 -0.00005 0.00461 0.00452
Si9 0.00015 -0.00177 -0.00013
Si10 -0.00038 0.00521 -0.00583
Si11 0.00316 0.02360 -0.02006
Si12 -0.00003 -0.00066 -0.00076
Si13 -0.00012 -0.00086 -0.00088
Si14 -0.00040 -0.00383 -0.00693
Si15 -0.00020 0.00015 -0.00328
Si16 0.00029 0.00085 -0.00182
Si17 0.00018 0.00003 0.00162
Si18 0.00014 -0.00039 -0.00304
Si19 0.00161 0.00219 0.00416
Si20 0.00002 0.00110 0.00216
Si21 -0.00013 -0.00054 0.00275
Si22 -0.00251 -0.00059 0.00031
Si23 0.00040 -0.00027 0.01035
Si24 0.00012 0.00039 -0.00039
Ni1 -0.00045 0.00187 0.00028
Ni2 0.00054 -0.00111 0.00969
Ni3 -0.00008 0.00015 -0.00051
Ni4 0.00016 0.00094 0.00048
Ni5 -0.00010 0.00174 -0.00206
Ni6 0.00012 -0.00080 0.00246
Ni7 -0.00416 0.00467 0.13494
Ni8 -0.00004 -0.00278 -0.00095
Ni9 -0.00081 0.00956 -0.02099
Ni10 -0.00182 -0.02202 -0.04343
Ni11 0.00082 0.00080 0.00227
Ni12 0.00309 -0.01578 0.00640
Ni13 -0.00039 0.00148 0.00062
Ni14 -0.00021 0.00010 0.00135
Ni15 -0.00012 -0.00023 -0.00028
Ni16 0.00050 0.00022 -0.00131
Ni17 -0.00045 0.00085 0.00018
Ni18 0.00018 -0.00155 0.00190
Ni19 -0.00065 0.00044 -0.00430
Ni20 0.00006 -0.00133 -0.00355
Ni21 0.00070 0.00006 0.00096
Ni22 -0.00017 0.00007 0.00155
Ni23 -0.00015 0.00151 -0.00455
Ni24 0.00087 0.00050 -0.00268
In1 0.00012 0.00071 -0.00176
In2 -0.00015 -0.00018 -0.00029
In3 -0.00011 -0.00042 -0.00255
In4 -0.00018 0.00134 0.00106
In5 0.00076 0.00136 -0.00117
In6 -0.00002 0.00171 0.00025
In7 -0.00051 -0.00566 -0.01951
In8 -0.00067 0.00015 -0.00001
In9 -0.00012 0.00102 -0.00317
In10 -0.00017 -0.00027 -0.00069
In11 0.00010 -0.00237 0.00157
In12 0.00011 -0.00429 0.00540
In13 -0.00012 0.00204 -0.00896
In14 -0.00045 0.00249 -0.00021
In15 0.00022 -0.00048 0.00410
In16 -0.00013 0.00138 0.00322

Ni8 moved by 0.01500 0.00000 -0.00028
Si1 0.00092 -0.00380 -0.00285
Si2 0.00013 0.00170 0.00143
Si3 -0.00002 -0.00064 0.00146
Si4 0.00213 0.00063 -0.00275
Si5 -0.00003 -0.00085 -0.00228
Si6 -0.00003 -0.00058 -0.00054
Si7 0.00000 -0.00138 -0.00213
Si8 0.04158 0.00475 0.00269
Si9 -0.00537 -0.00162 0.00014
Si10 -0.00004 -0.00013 -0.00186
Si11 0.00019 0.00004 0.00334
Si12 0.06675 -0.00175 -0.00102
Si13 -0.00012 -0.00077 -0.00077
Si14 -0.00038 -0.00381 -0.00694
Si15 -0.00018 0.00018 -0.00322
Si16 0.00028 0.00078 -0.00201
Si17 0.00017 0.00004 0.00166
Si18 0.00010 -0.00037 -0.00309
Si19 0.00157 0.00213 0.00415
Si20 0.00002 0.00083 0.00193
Si21 -0.00012 -0.00039 0.00257
Si22 -0.00246 -0.00057 0.00041
Si23 0.00052 -0.00034 0.01024
Si24 0.00010 0.00027 -0.00060
Ni1 -0.00116 0.00179 0.00045
Ni2 0.00046 -0.00115 0.00120
Ni3 -0.01009 0.00029 -0.00024
Ni4 -0.01288 0.00080 0.00092
Ni5 -0.00010 0.00139 -0.00112
Ni6 0.00049 -0.00093 0.00243
Ni7 -0.00006 0.00017 0.00040
Ni8 -0.13279 -0.00332 0.00062
Ni9 0.00007 0.00034 0.00056
Ni10 -0.00042 -0.00089 0.00099
Ni11 0.05552 0.00218 0.00192
Ni12 0.00025 -0.00058 0.00239
Ni13 -0.00039 0.00132 0.00044
Ni14 -0.00025 0.00013 0.00146
Ni15 -0.00012 -0.00008 -0.00031
Ni16 0.00051 0.00010 -0.00106
Ni17 -0.00041 0.00086 0.00019
Ni18 0.00018 -0.00154 0.00199
Ni19 -0.00070 0.00051 -0.00428
Ni20 0.00008 -0.00126 -0.00283
Ni21 0.00068 0.00010 0.00091
Ni22 -0.00016 -0.00003 0.00151
Ni23 -0.00013 0.00173 -0.00348
Ni24 0.00092 0.00050 -0.00268
In1 0.00017 0.00026 -0.00106
In2 -0.00015 -0.00001 -0.00048
In3 -0.00013 -0.00047 -0.00247
In4 0.00010 0.00139 0.00109
In5 -0.00367 0.00145 -0.00108
In6 0.00002 -0.00005 0.00169
In7 0.00008 0.00124 0.00252
In8 -0.00081 0.00004 0.00000
In9 -0.00012 0.00105 -0.00320
In10 -0.00016 -0.00027 -0.00057
In11 0.00015 -0.00232 0.00151
In12 0.00006 -0.00454 0.00191
In13 -0.00013 0.00201 -0.00940
In14 -0.00053 0.00249 -0.00029
In15 0.00006 -0.00046 0.00407
In16 -0.00016 0.00139 0.00341

Ni8 moved by -0.01500 0.00000 0.00028
Si1 -0.00103 -0.00384 -0.00278
Si2 0.00015 0.00169 0.00140
Si3 -0.00006 -0.00063 0.00147
Si4 -0.00154 0.00065 -0.00266
Si5 0.00000 -0.00086 -0.00224
Si6 -0.00013 -0.00061 -0.00055
Si7 -0.00003 -0.00138 -0.00211
Si8 -0.04175 0.00473 0.00355
Si9 0.00567 -0.00156 -0.00005
Si10 0.00005 -0.00014 -0.00186
Si11 0.00010 0.00004 0.00335
Si12 -0.06680 -0.00210 0.00196
Si13 -0.00013 -0.00079 -0.00077
Si14 -0.00037 -0.00385 -0.00691
Si15 -0.00023 0.00018 -0.00323
Si16 0.00031 0.00078 -0.00199
Si17 0.00016 0.00008 0.00171
Si18 0.00015 -0.00036 -0.00306
Si19 0.00157 0.00219 0.00413
Si20 0.00001 0.00084 0.00193
Si21 -0.00014 -0.00039 0.00261
Si22 -0.00252 -0.00051 0.00031
Si23 0.00033 -0.00034 0.01018
Si24 0.00010 0.00027 -0.00062
Ni1 0.00024 0.00178 0.00037
Ni2 0.00040 -0.00115 0.00124
Ni3 0.00993 0.00034 -0.00062
Ni4 0.01319 0.00087 0.00055
Ni5 -0.00010 0.00139 -0.00112
Ni6 -0.00022 -0.00093 0.00244
Ni7 -0.00004 0.00017 0.00038
Ni8 0.13276 -0.00291 -0.00422
Ni9 0.00007 0.00034 0.00055
Ni10 -0.00039 -0.00087 0.00100
Ni11 -0.05388 0.00212 0.00383
Ni12 0.00026 -0.00058 0.00241
Ni13 -0.00042 0.00134 0.00043
Ni14 -0.00023 0.00013 0.00134
Ni15 -0.00012 -0.00008 -0.00031
Ni16 0.00052 0.00008 -0.00107
Ni17 -0.00041 0.00085 0.00019
Ni18 0.00020 -0.00154 0.00195
Ni19 -0.00059 0.00043 -0.00441
Ni20 0.00009 -0.00127 -0.00284
Ni21 0.00063 0.00006 0.00105
Ni22 -0.00019 0.00009 0.00167
Ni23 -0.00013 0.00175 -0.00348
Ni24 0.00093 0.00046 -0.00268
In1 0.00009 0.00027 -0.00109
In2 -0.00017 -0.00002 -0.00047
In3 -0.00010 -0.00052 -0.00258
In4 -0.00046 0.00131 0.00105
In5 0.00519 0.00133 -0.00125
In6 0.00001 -0.00005 0.00169
In7 0.00007 0.00124 0.00253
In8 -0.00052 0.00010 0.00012
In9 -0.00010 0.00105 -0.00318
In10 -0.00017 -0.00030 -0.00059
In11 0.00007 -0.00238 0.00155
In12 0.00005 -0.00453 0.00192
In13 -0.00012 0.00201 -0.00942
In14 -0.00034 0.00258 -0.00013
In15 0.00034 -0.00045 0.00410
In16 -0.00017 0.00139 0.00339

Ni8 moved by -0.00002 0.01500 -0.00033
Si1 -0.00005 -0.00400 -0.00182
Si2 0.00014 0.00171 0.00126
Si3 -0.00004 -0.00062 0.00152
Si4 0.00029 0.00208 -0.00266
Si5 0.00002 -0.00118 -0.00093
Si6 -0.00007 -0.00064 -0.00019
Si7 -0.00001 -0.00137 -0.00218
Si8 -0.00021 0.00689 -0.00100
Si9 0.00005 0.08057 -0.00220
Si10 0.00001 -0.00010 -0.00184
Si11 0.00014 0.00006 0.00338
Si12 -0.00020 0.02506 -0.01609
Si13 -0.00012 -0.00078 -0.00078
Si14 -0.00033 -0.00376 -0.00697
Si15 -0.00022 0.00017 -0.00325
Si16 0.00029 0.00075 -0.00201
Si17 0.00017 0.00007 0.00169
Si18 0.00007 -0.00037 -0.00305
Si19 0.00159 0.00211 0.00418
Si20 0.00001 0.00083 0.00193
Si21 -0.00013 -0.00039 0.00259
Si22 -0.00258 -0.00053 0.00042
Si23 0.00043 -0.00036 0.00989
Si24 0.00011 0.00026 -0.00061
Ni1 -0.00045 0.00047 0.00061
Ni2 0.00043 -0.00112 0.00143
Ni3 -0.00032 0.00648 -0.01407
Ni4 0.00061 0.00681 0.02551
Ni5 -0.00012 0.00137 -0.00165
Ni6 0.00011 -0.00103 0.00136
Ni7 -0.00005 0.00020 0.00045
Ni8 -0.00035 -0.16874 -0.01658
Ni9 0.00008 0.00034 0.00071
Ni10 -0.00041 -0.00096 0.00099
Ni11 0.00112 0.04344 0.01958
Ni12 0.00026 -0.00060 0.00232
Ni13 -0.00041 0.00133 0.00043
Ni14 -0.00026 0.00015 0.00145
Ni15 -0.00013 -0.00008 -0.00033
Ni16 0.00052 0.00011 -0.00104
Ni17 -0.00036 0.00084 0.00017
Ni18 0.00019 -0.00153 0.00197
Ni19 -0.00062 0.00047 -0.00430
Ni20 0.00009 -0.00128 -0.00286
Ni21 0.00069 0.00007 0.00106
Ni22 -0.00021 0.00002 0.00148
Ni23 -0.00014 0.00174 -0.00344
Ni24 0.00090 0.00063 -0.00273
In1 0.00013 0.00049 -0.00129
In2 -0.00017 -0.00021 -0.00056
In3 -0.00012 -0.00045 -0.00261
In4 -0.00016 0.00150 0.00078
In5 0.00095 0.00277 0.00670
In6 0.00002 -0.00004 0.00172
In7 0.00008 0.00125 0.00255
In8 -0.00065 -0.00018 0.00072
In9 -0.00008 0.00105 -0.00318
In10 -0.00017 -0.00029 -0.00058
In11 0.00012 -0.00239 0.00226
In12 0.00005 -0.00454 0.00189
In13 -0.00013 0.00201 -0.00943
In14 -0.00044 0.00241 -0.00017
In15 0.00019 -0.00038 0.00401
In16 -0.00018 0.00140 0.00338

Ni8 moved by 0.00002 -0.01500 0.00033
Si1 -0.00007 -0.00364 -0.00392
Si2 0.00013 0.00168 0.00157
Si3 -0.00004 -0.00065 0.00141
Si4 0.00030 -0.00079 -0.00277
Si5 -0.00005 -0.00052 -0.00359
Si6 -0.00009 -0.00055 -0.00088
Si7 -0.00003 -0.00139 -0.00206
Si8 0.00011 0.00239 0.01019
Si9 0.00025 -0.08636 0.00171
Si10 0.00001 -0.00016 -0.00189
Si11 0.00015 0.00002 0.00330
Si12 0.00013 -0.02637 0.01494
Si13 -0.00013 -0.00079 -0.00076
Si14 -0.00042 -0.00391 -0.00688
Si15 -0.00019 0.00019 -0.00320
Si16 0.00030 0.00081 -0.00200
Si17 0.00016 0.00004 0.00168
Si18 0.00018 -0.00036 -0.00310
Si19 0.00154 0.00221 0.00410
Si20 0.00001 0.00084 0.00193
Si21 -0.00012 -0.00040 0.00258
Si22 -0.00240 -0.00055 0.00030
Si23 0.00042 -0.00033 0.01055
Si24 0.00008 0.00029 -0.00062
Ni1 -0.00047 0.00306 0.00027
Ni2 0.00043 -0.00118 0.00100
Ni3 0.00016 -0.00556 0.01243
Ni4 -0.00031 -0.00523 -0.02475
Ni5 -0.00008 0.00142 -0.00060
Ni6 0.00015 -0.00083 0.00347
Ni7 -0.00005 0.00014 0.00034
Ni8 0.00029 0.16508 0.01462
Ni9 0.00007 0.00034 0.00040
Ni10 -0.00040 -0.00080 0.00099
Ni11 0.00052 -0.04160 -0.01426
Ni12 0.00025 -0.00056 0.00247
Ni13 -0.00040 0.00133 0.00044
Ni14 -0.00023 0.00010 0.00136
Ni15 -0.00011 -0.00007 -0.00029
Ni16 0.00052 0.00007 -0.00108
Ni17 -0.00047 0.00088 0.00021
Ni18 0.00019 -0.00155 0.00196
Ni19 -0.00067 0.00048 -0.00439
Ni20 0.00008 -0.00125 -0.00281
Ni21 0.00062 0.00009 0.00090
Ni22 -0.00015 0.00005 0.00171
Ni23 -0.00012 0.00173 -0.00352
Ni24 0.00095 0.00034 -0.00263
In1 0.00014 0.00004 -0.00084
In2 -0.00015 0.00017 -0.00037
In3 -0.00010 -0.00054 -0.00244
In4 -0.00020 0.00120 0.00134
In5 0.00057 -0.00004 -0.00902
In6 0.00001 -0.00006 0.00165
In7 0.00007 0.00124 0.00250
In8 -0.00068 0.00036 -0.00054
In9 -0.00014 0.00104 -0.00321
In10 -0.00015 -0.00028 -0.00058
In11 0.00009 -0.00229 0.00081
In12 0.00006 -0.00452 0.00194
In13 -0.00013 0.00200 -0.00940
In14 -0.00044 0.00265 -0.00025
In15 0.00021 -0.00053 0.00415
In16 -0.00016 0.00139 0.00342

Ni8 moved by -0.00048 -0.00090 0.01497
Si1 -0.00003 -0.00390 -0.00008
Si2 0.00014 0.00153 0.00131
Si3 -0.00004 -0.00059 0.00173
Si4 0.00022 0.00026 -0.00119
Si5 0.00001 -0.00007 -0.00039
Si6 -0.00008 -0.00007 -0.00070
Si7 -0.00001 -0.00133 -0.00213
Si8 -0.00123 0.00570 0.02824
Si9 0.00050 -0.00760 0.00442
Si10 0.00000 -0.00015 -0.00165
Si11 0.00014 0.00012 0.00343
Si12 -0.00335 -0.02443 0.02044
Si13 -0.00013 -0.00077 -0.00078
Si14 -0.00043 -0.00399 -0.00677
Si15 -0.00008 0.00024 -0.00318
Si16 0.00028 0.00073 -0.00201
Si17 0.00018 0.00013 0.00157
Si18 0.00009 -0.00032 -0.00305
Si19 0.00147 0.00221 0.00377
Si20 0.00001 0.00080 0.00188
Si21 -0.00013 -0.00041 0.00255
Si22 -0.00247 -0.00023 0.00042
Si23 0.00038 -0.00045 0.00990
Si24 0.00010 0.00027 -0.00069
Ni1 -0.00055 0.00187 -0.00772
Ni2 0.00043 -0.00128 0.00154
Ni3 0.00075 -0.00785 0.01969
Ni4 0.00154 0.02211 0.04471
Ni5 -0.00009 0.00132 -0.00114
Ni6 0.00014 -0.00110 0.00349
Ni7 -0.00003 0.00024 0.00046
Ni8 0.00424 -0.01119 -0.13793
Ni9 0.00006 0.00063 0.00053
Ni10 -0.00040 -0.00112 0.00108
Ni11 -0.00206 0.01642 -0.00351
Ni12 0.00025 -0.00061 0.00227
Ni13 -0.00041 0.00129 0.00040
Ni14 -0.00016 0.00025 0.00141
Ni15 -0.00011 -0.00006 -0.00036
Ni16 0.00050 0.00013 -0.00094
Ni17 -0.00042 0.00079 0.00017
Ni18 0.00020 -0.00157 0.00200
Ni19 -0.00057 0.00079 -0.00464
Ni20 0.00008 -0.00125 -0.00274
Ni21 0.00074 0.00011 0.00089
Ni22 -0.00014 -0.00009 0.00170
Ni23 -0.00012 0.00177 -0.00343
Ni24 0.00071 -0.00003 -0.00236
In1 0.00013 0.00044 -0.00142
In2 -0.00014 -0.00035 0.00025
In3 -0.00024 -0.00141 -0.00223
In4 -0.00031 0.00174 -0.00125
In5 0.00150 0.00981 0.03006
In6 0.00003 0.00002 0.00174
In7 0.00007 0.00124 0.00259
In8 -0.00061 -0.00073 0.00237
In9 -0.00009 0.00098 -0.00311
In10 -0.00016 -0.00027 -0.00054
In11 -0.00003 -0.00199 -0.00034
In12 0.00004 -0.00468 0.00181
In13 -0.00013 0.00204 -0.00942
In14 -0.00030 0.00302 -0.00024
In15 0.00030 -0.00047 0.00374
In16 -0.00016 0.00138 0.00338

Ni8 moved by 0.00048 0.00090 -0.01497
Si1 -0.00008 -0.00370 -0.00571
Si2 0.00014 0.00187 0.00152
Si3 -0.00004 -0.00069 0.00120
Si4 0.00036 0.00101 -0.00434
Si5 -0.00005 -0.00165 -0.00411
Si6 -0.00007 -0.00111 -0.00038
Si7 -0.00002 -0.00143 -0.00212
Si8 0.00136 0.00379 -0.02031
Si9 -0.00018 0.00423 -0.00410
Si10 0.00001 -0.00012 -0.00209
Si11 0.00015 -0.00004 0.00326
Si12 0.00296 0.02251 -0.02171
Si13 -0.00012 -0.00080 -0.00076
Si14 -0.00033 -0.00367 -0.00707
Si15 -0.00032 0.00012 -0.00327
Si16 0.00030 0.00082 -0.00199
Si17 0.00015 -0.00001 0.00179
Si18 0.00016 -0.00041 -0.00310
Si19 0.00168 0.00211 0.00452
Si20 0.00001 0.00087 0.00198
Si21 -0.00012 -0.00038 0.00262
Si22 -0.00251 -0.00085 0.00031
Si23 0.00048 -0.00024 0.01058
Si24 0.00009 0.00028 -0.00054
Ni1 -0.00036 0.00165 0.00881
Ni2 0.00043 -0.00101 0.00087
Ni3 -0.00096 0.00966 -0.02236
Ni4 -0.00132 -0.02203 -0.04599
Ni5 -0.00011 0.00147 -0.00110
Ni6 0.00013 -0.00082 0.00137
Ni7 -0.00007 0.00010 0.00033
Ni8 -0.00404 0.00601 0.13842
Ni9 0.00009 0.00005 0.00058
Ni10 -0.00040 -0.00063 0.00092
Ni11 0.00356 -0.01503 0.00760
Ni12 0.00025 -0.00055 0.00253
Ni13 -0.00041 0.00137 0.00048
Ni14 -0.00032 0.00000 0.00139
Ni15 -0.00013 -0.00009 -0.00025
Ni16 0.00054 0.00005 -0.00119
Ni17 -0.00040 0.00093 0.00020
Ni18 0.00018 -0.00151 0.00193
Ni19 -0.00072 0.00015 -0.00404
Ni20 0.00008 -0.00128 -0.00293
Ni21 0.00056 0.00005 0.00107
Ni22 -0.00020 0.00016 0.00146
Ni23 -0.00013 0.00171 -0.00353
Ni24 0.00114 0.00100 -0.00302
In1 0.00013 0.00010 -0.00071
In2 -0.00018 0.00033 -0.00122
In3 0.00002 0.00043 -0.00286
In4 -0.00005 0.00099 0.00335
In5 0.00009 -0.00637 -0.03010
In6 0.00000 -0.00013 0.00164
In7 0.00008 0.00125 0.00246
In8 -0.00072 0.00078 -0.00212
In9 -0.00013 0.00111 -0.00328
In10 -0.00017 -0.00030 -0.00062
In11 0.00024 -0.00267 0.00347
In12 0.00007 -0.00439 0.00202
In13 -0.00013 0.00197 -0.00941
In14 -0.00058 0.00202 -0.00020
In15 0.00009 -0.00045 0.00444
In16 -0.00017 0.00141 0.00342

Ni9 moved by 0.01500 0.00000 -0.00028
Si1 -0.00007 -0.00383 -0.00283
Si2 0.07825 0.00011 0.00102
Si3 0.00215 -0.00068 0.00121
Si4 0.00023 0.00064 -0.00272
Si5 0.00012 -0.00086 -0.00227
Si6 -0.00215 -0.00060 -0.00045
Si7 0.07483 0.00049 -0.00466
Si8 -0.00001 0.00464 0.00453
Si9 0.00015 -0.00177 0.00006
Si10 0.00166 -0.00010 -0.00172
Si11 -0.00197 0.00002 0.00336
Si12 -0.00006 -0.00063 -0.00086
Si13 -0.00012 -0.00078 -0.00078
Si14 -0.00037 -0.00383 -0.00692
Si15 -0.00020 0.00017 -0.00323
Si16 0.00028 0.00077 -0.00200
Si17 0.00017 0.00006 0.00167
Si18 0.00011 -0.00036 -0.00307
Si19 0.00157 0.00214 0.00415
Si20 0.00001 0.00083 0.00193
Si21 -0.00010 -0.00039 0.00258
Si22 -0.00249 -0.00052 0.00037
Si23 0.00043 -0.00035 0.01022
Si24 0.00002 0.00026 -0.00061
Ni1 -0.00032 0.00178 0.00043
Ni2 -0.00942 -0.00115 0.00123
Ni3 -0.00020 0.00036 -0.00053
Ni4 0.00020 0.00073 0.00052
Ni5 0.00218 0.00140 -0.00117
Ni6 0.00032 -0.00092 0.00243
Ni7 -0.01034 0.00016 0.00071
Ni8 -0.00003 -0.00272 -0.00088
Ni9 -0.10647 0.00024 0.00271
Ni10 -0.03168 -0.00102 0.00155
Ni11 0.00082 0.00079 0.00216
Ni12 0.00227 -0.00058 0.00235
Ni13 -0.00041 0.00133 0.00043
Ni14 -0.00025 0.00013 0.00141
Ni15 -0.00010 -0.00007 -0.00031
Ni16 0.00050 0.00009 -0.00106
Ni17 -0.00041 0.00086 0.00019
Ni18 0.00019 -0.00154 0.00198
Ni19 -0.00064 0.00047 -0.00435
Ni20 0.00010 -0.00126 -0.00283
Ni21 0.00066 0.00007 0.00097
Ni22 -0.00018 0.00004 0.00158
Ni23 -0.00017 0.00173 -0.00348
Ni24 0.00093 0.00048 -0.00268
In1 0.00030 0.00025 -0.00107
In2 -0.00011 -0.00001 -0.00047
In3 -0.00011 -0.00049 -0.00252
In4 -0.00018 0.00135 0.00105
In5 0.00078 0.00143 -0.00112
In6 0.00012 -0.00005 0.00169
In7 0.00043 0.00125 0.00253
In8 -0.00066 0.00006 0.00005
In9 -0.00011 0.00104 -0.00319
In10 -0.00017 -0.00028 -0.00059
In11 0.00010 -0.00235 0.00153
In12 0.00024 -0.00454 0.00191
In13 -0.00012 0.00201 -0.00941
In14 -0.00045 0.00252 -0.00020
In15 0.00018 -0.00045 0.00408
In16 -0.00020 0.00139 0.00339

Ni9 moved by -0.01500 0.00000 0.00028
Si1 -0.00005 -0.00384 -0.00283
Si2 -0.07794 -0.00025 0.00402
Si3 -0.00223 -0.00068 0.00134
Si4 0.00036 0.00065 -0.00273
Si5 -0.00016 -0.00086 -0.00225
Si6 0.00200 -0.00058 -0.00056
Si7 -0.07490 0.00019 -0.00175
Si8 -0.00009 0.00465 0.00454
Si9 0.00016 -0.00177 0.00005
Si10 -0.00164 -0.00009 -0.00162
Si11 0.00226 0.00003 0.00326
Si12 -0.00002 -0.00063 -0.00085
Si13 -0.00013 -0.00078 -0.00077
Si14 -0.00037 -0.00384 -0.00694
Si15 -0.00021 0.00018 -0.00322
Si16 0.00030 0.00078 -0.00200
Si17 0.00016 0.00006 0.00170
Si18 0.00013 -0.00037 -0.00309
Si19 0.00157 0.00217 0.00413
Si20 0.00001 0.00084 0.00194
Si21 -0.00015 -0.00040 0.00259
Si22 -0.00249 -0.00055 0.00035
Si23 0.00042 -0.00034 0.01022
Si24 0.00017 0.00028 -0.00061
Ni1 -0.00060 0.00179 0.00043
Ni2 0.01027 -0.00114 0.00092
Ni3 0.00005 0.00036 -0.00052
Ni4 0.00011 0.00073 0.00052
Ni5 -0.00237 0.00141 -0.00107
Ni6 -0.00005 -0.00093 0.00242
Ni7 0.01024 0.00016 0.00036
Ni8 -0.00003 -0.00273 -0.00086
Ni9 0.10662 0.00058 -0.00169
Ni10 0.03087 -0.00072 0.00042
Ni11 0.00080 0.00078 0.00214
Ni12 -0.00177 -0.00060 0.00247
Ni13 -0.00040 0.00134 0.00044
Ni14 -0.00024 0.00012 0.00140
Ni15 -0.00014 -0.00009 -0.00031
Ni16 0.00054 0.00009 -0.00108
Ni17 -0.00041 0.00086 0.00019
Ni18 0.00019 -0.00155 0.00196
Ni19 -0.00064 0.00047 -0.00433
Ni20 0.00007 -0.00127 -0.00284
Ni21 0.00066 0.00009 0.00099
Ni22 -0.00017 0.00004 0.00160
Ni23 -0.00008 0.00174 -0.00348
Ni24 0.00092 0.00049 -0.00268
In1 -0.00003 0.00026 -0.00107
In2 -0.00021 -0.00001 -0.00045
In3 -0.00012 -0.00050 -0.00253
In4 -0.00019 0.00135 0.00105
In5 0.00074 0.00142 -0.00113
In6 -0.00009 -0.00005 0.00168
In7 -0.00028 0.00125 0.00254
In8 -0.00067 0.00007 0.00005
In9 -0.00011 0.00105 -0.00320
In10 -0.00016 -0.00029 -0.00057
In11 0.00011 -0.00235 0.00154
In12 -0.00013 -0.00453 0.00191
In13 -0.00013 0.00200 -0.00942
In14 -0.00043 0.00253 -0.00022
In15 0.00022 -0.00046 0.00409
In16 -0.00014 0.00140 0.00340

Ni9 moved by -0.00002 0.01500 -0.00033
Si1 -0.00006 -0.00386 -0.00279
Si2 -0.00001 0.03014 -0.01177
Si3 0.00029 0.01137 0.02017
Si4 0.00030 0.00062 -0.00278
Si5 -0.00004 -0.00064 -0.00258
Si6 -0.00008 0.00143 -0.00114
Si7 -0.00021 0.02539 -0.01645
Si8 -0.00005 0.00460 0.00448
Si9 0.00015 -0.00179 -0.00002
Si10 0.00033 0.01200 0.01547
Si11 0.00011 0.00155 0.00224
Si12 -0.00005 -0.00063 -0.00088
Si13 -0.00013 -0.00083 -0.00071
Si14 -0.00037 -0.00384 -0.00693
Si15 -0.00020 0.00019 -0.00323
Si16 0.00029 0.00075 -0.00202
Si17 0.00015 0.00011 0.00165
Si18 0.00012 -0.00036 -0.00308
Si19 0.00157 0.00213 0.00415
Si20 0.00001 0.00098 0.00197
Si21 -0.00013 -0.00047 0.00250
Si22 -0.00250 -0.00051 0.00038
Si23 0.00044 -0.00038 0.01017
Si24 0.00010 0.00004 -0.00064
Ni1 -0.00045 0.00177 0.00059
Ni2 0.00031 0.00374 -0.00526
Ni3 -0.00009 0.00050 -0.00068
Ni4 0.00016 0.00075 0.00067
Ni5 -0.00007 0.00122 0.00071
Ni6 0.00013 -0.00105 0.00270
Ni7 -0.00026 0.00715 -0.00975
Ni8 -0.00002 -0.00272 -0.00058
Ni9 0.00039 -0.28283 0.01778
Ni10 -0.00076 0.18776 -0.01048
Ni11 0.00082 0.00076 0.00223
Ni12 0.00029 -0.00085 0.00421
Ni13 -0.00041 0.00130 0.00031
Ni14 -0.00025 0.00015 0.00144
Ni15 -0.00012 -0.00006 -0.00046
Ni16 0.00052 0.00011 -0.00097
Ni17 -0.00040 0.00084 0.00017
Ni18 0.00020 -0.00152 0.00200
Ni19 -0.00063 0.00048 -0.00436
Ni20 0.00009 -0.00120 -0.00276
Ni21 0.00065 0.00009 0.00099
Ni22 -0.00018 0.00003 0.00158
Ni23 -0.00013 0.00173 -0.00344
Ni24 0.00093 0.00049 -0.00270
In1 0.00013 0.00050 -0.00119
In2 -0.00014 -0.00014 0.00000
In3 -0.00011 -0.00050 -0.00249
In4 -0.00019 0.00133 0.00102
In5 0.00077 0.00141 -0.00118
In6 0.00001 -0.00007 0.00159
In7 0.00008 0.00148 0.00255
In8 -0.00066 0.00011 0.00004
In9 -0.00011 0.00103 -0.00320
In10 -0.00015 -0.00028 -0.00054
In11 0.00011 -0.00237 0.00150
In12 0.00005 -0.00465 0.00215
In13 -0.00013 0.00228 -0.00959
In14 -0.00042 0.00254 -0.00022
In15 0.00018 -0.00045 0.00409
In16 -0.00015 0.00116 0.00335

Ni9 moved by 0.00002 -0.01500 0.00033
Si1 -0.00006 -0.00381 -0.00288
Si2 0.00031 -0.02703 0.01565
Si3 -0.00035 -0.01261 -0.01625
Si4 0.00029 0.00067 -0.00268
Si5 0.00000 -0.00107 -0.00195
Si6 -0.00007 -0.00264 0.00022
Si7 0.00015 -0.02786 0.01112
Si8 -0.00005 0.00469 0.00460
Si9 0.00016 -0.00176 0.00014
Si10 -0.00034 -0.01228 -0.02014
Si11 0.00018 -0.00146 0.00432
Si12 -0.00003 -0.00062 -0.00083
Si13 -0.00012 -0.00073 -0.00083
Si14 -0.00037 -0.00383 -0.00693
Si15 -0.00021 0.00016 -0.00322
Si16 0.00029 0.00080 -0.00198
Si17 0.00018 0.00001 0.00171
Si18 0.00012 -0.00037 -0.00307
Si19 0.00157 0.00218 0.00413
Si20 0.00001 0.00069 0.00189
Si21 -0.00012 -0.00032 0.00267
Si22 -0.00249 -0.00056 0.00034
Si23 0.00041 -0.00032 0.01027
Si24 0.00009 0.00051 -0.00058
Ni1 -0.00046 0.00180 0.00028
Ni2 0.00056 -0.00632 0.00811
Ni3 -0.00007 0.00022 -0.00036
Ni4 0.00015 0.00071 0.00038
Ni5 -0.00013 0.00155 -0.00309
Ni6 0.00014 -0.00079 0.00214
Ni7 0.00015 -0.00655 0.01004
Ni8 -0.00004 -0.00273 -0.00116
Ni9 -0.00025 0.28348 -0.01672
Ni10 -0.00005 -0.18949 0.01255
Ni11 0.00080 0.00080 0.00207
Ni12 0.00021 -0.00029 0.00071
Ni13 -0.00040 0.00136 0.00055
Ni14 -0.00024 0.00011 0.00137
Ni15 -0.00012 -0.00009 -0.00016
Ni16 0.00052 0.00007 -0.00115
Ni17 -0.00042 0.00087 0.00020
Ni18 0.00018 -0.00156 0.00194
Ni19 -0.00065 0.00047 -0.00432
Ni20 0.00008 -0.00133 -0.00292
Ni21 0.00067 0.00007 0.00098
Ni22 -0.00017 0.00004 0.00160
Ni23 -0.00012 0.00175 -0.00352
Ni24 0.00092 0.00049 -0.00266
In1 0.00013 0.00003 -0.00095
In2 -0.00018 0.00011 -0.00095
In3 -0.00012 -0.00049 -0.00256
In4 -0.00017 0.00137 0.00108
In5 0.00075 0.00144 -0.00107
In6 0.00002 -0.00001 0.00180
In7 0.00007 0.00100 0.00251
In8 -0.00067 0.00003 0.00006
In9 -0.00011 0.00106 -0.00319
In10 -0.00017 -0.00030 -0.00062
In11 0.00011 -0.00232 0.00157
In12 0.00006 -0.00442 0.00168
In13 -0.00012 0.00173 -0.00924
In14 -0.00045 0.00251 -0.00021
In15 0.00022 -0.00046 0.00408
In16 -0.00018 0.00162 0.00345

Ni9 moved by -0.00048 -0.00090 0.01497
Si1 -0.00007 -0.00365 -0.00317
Si2 -0.00378 -0.01577 0.01560
Si3 0.00065 0.02157 0.04578
Si4 0.00030 0.00049 -0.00274
Si5 -0.00003 -0.00064 -0.00230
Si6 -0.00002 -0.00303 -0.00267
Si7 -0.00348 -0.01934 0.01262
Si8 -0.00006 0.00460 0.00442
Si9 0.00016 -0.00172 0.00003
Si10 0.00059 0.01947 0.03570
Si11 0.00022 -0.00182 0.00153
Si12 -0.00004 -0.00067 -0.00091
Si13 -0.00012 -0.00079 -0.00082
Si14 -0.00034 -0.00384 -0.00699
Si15 -0.00023 0.00019 -0.00327
Si16 0.00029 0.00072 -0.00220
Si17 0.00017 -0.00004 0.00173
Si18 0.00012 -0.00042 -0.00312
Si19 0.00156 0.00217 0.00415
Si20 0.00001 0.00079 0.00186
Si21 -0.00013 -0.00039 0.00242
Si22 -0.00250 -0.00053 0.00036
Si23 0.00041 -0.00033 0.01022
Si24 0.00010 0.00032 -0.00067
Ni1 -0.00047 0.00193 0.00024
Ni2 0.00130 -0.01325 0.02095
Ni3 -0.00006 0.00010 -0.00032
Ni4 0.00015 0.00083 0.00052
Ni5 -0.00008 0.00153 0.00611
Ni6 0.00014 -0.00103 0.00277
Ni7 0.00086 -0.01370 0.02173
Ni8 -0.00002 -0.00257 -0.00090
Ni9 0.00325 0.03147 -0.13133
Ni10 0.00064 -0.01066 -0.02872
Ni11 0.00080 0.00078 0.00212
Ni12 0.00027 -0.00031 0.00989
Ni13 -0.00040 0.00134 0.00045
Ni14 -0.00023 0.00013 0.00148
Ni15 -0.00013 -0.00015 -0.00033
Ni16 0.00052 0.00020 -0.00095
Ni17 -0.00040 0.00091 0.00024
Ni18 0.00020 -0.00149 0.00214
Ni19 -0.00063 0.00045 -0.00433
Ni20 0.00009 -0.00131 -0.00294
Ni21 0.00064 0.00008 0.00104
Ni22 -0.00020 0.00003 0.00164
Ni23 -0.00012 0.00179 -0.00299
Ni24 0.00094 0.00050 -0.00266
In1 0.00013 0.00056 -0.00120
In2 -0.00017 0.00061 -0.00031
In3 -0.00012 -0.00049 -0.00253
In4 -0.00018 0.00128 0.00109
In5 0.00077 0.00145 -0.00113
In6 0.00002 0.00089 0.00225
In7 0.00004 0.00158 0.00220
In8 -0.00068 0.00005 0.00009
In9 -0.00010 0.00107 -0.00322
In10 -0.00017 -0.00030 -0.00058
In11 0.00011 -0.00235 0.00150
In12 0.00003 -0.00481 0.00064
In13 -0.00013 0.00203 -0.00922
In14 -0.00044 0.00254 -0.00022
In15 0.00021 -0.00048 0.00403
In16 -0.00018 0.00137 0.00315

Ni9 moved by 0.00048 0.00090 -0.01497
Si1 -0.00005 -0.00402 -0.00251
Si2 0.00377 0.01874 -0.01284
Si3 -0.00067 -0.02096 -0.04014
Si4 0.00029 0.00081 -0.00271
Si5 -0.00001 -0.00108 -0.00220
Si6 -0.00014 0.00185 0.00179
Si7 0.00372 0.01705 -0.01678
Si8 -0.00004 0.00469 0.00464
Si9 0.00015 -0.00183 0.00009
Si10 -0.00064 -0.02157 -0.04191
Si11 0.00007 0.00191 0.00499
Si12 -0.00004 -0.00057 -0.00080
Si13 -0.00013 -0.00077 -0.00071
Si14 -0.00040 -0.00383 -0.00687
Si15 -0.00018 0.00016 -0.00318
Si16 0.00030 0.00083 -0.00180
Si17 0.00016 0.00016 0.00163
Si18 0.00012 -0.00030 -0.00303
Si19 0.00157 0.00214 0.00413
Si20 0.00001 0.00087 0.00201
Si21 -0.00012 -0.00039 0.00274
Si22 -0.00248 -0.00054 0.00036
Si23 0.00044 -0.00036 0.01021
Si24 0.00009 0.00022 -0.00055
Ni1 -0.00044 0.00165 0.00068
Ni2 -0.00038 0.00983 -0.01715
Ni3 -0.00009 0.00062 -0.00071
Ni4 0.00016 0.00063 0.00052
Ni5 -0.00013 0.00120 -0.00845
Ni6 0.00013 -0.00083 0.00202
Ni7 -0.00103 0.01528 -0.02245
Ni8 -0.00003 -0.00288 -0.00084
Ni9 -0.00309 -0.03103 0.13240
Ni10 -0.00145 0.00890 0.03065
Ni11 0.00082 0.00078 0.00218
Ni12 0.00024 -0.00078 -0.00505
Ni13 -0.00041 0.00132 0.00041
Ni14 -0.00026 0.00013 0.00134
Ni15 -0.00011 0.00000 -0.00030
Ni16 0.00052 -0.00003 -0.00119
Ni17 -0.00043 0.00081 0.00013
Ni18 0.00018 -0.00160 0.00179
Ni19 -0.00065 0.00050 -0.00435
Ni20 0.00008 -0.00122 -0.00274
Ni21 0.00067 0.00009 0.00093
Ni22 -0.00016 0.00003 0.00154
Ni23 -0.00013 0.00169 -0.00397
Ni24 0.00091 0.00048 -0.00270
In1 0.00013 -0.00007 -0.00098
In2 -0.00015 -0.00062 -0.00065
In3 -0.00010 -0.00051 -0.00252
In4 -0.00019 0.00142 0.00101
In5 0.00076 0.00140 -0.00112
In6 0.00001 -0.00098 0.00113
In7 0.00011 0.00091 0.00289
In8 -0.00065 0.00009 0.00001
In9 -0.00012 0.00102 -0.00316
In10 -0.00016 -0.00027 -0.00057
In11 0.00010 -0.00235 0.00157
In12 0.00008 -0.00426 0.00319
In13 -0.00012 0.00197 -0.00960
In14 -0.00043 0.00251 -0.00020
In15 0.00019 -0.00043 0.00413
In16 -0.00015 0.00142 0.00365

Ni10 moved by 0.01500 0.00000 -0.00028
Si1 0.00002 -0.00383 -0.00284
Si2 0.05220 0.00328 0.00122
Si3 0.00729 -0.00065 0.00119
Si4 0.00030 0.00064 -0.00273
Si5 0.00019 -0.00085 -0.00227
Si6 0.00129 -0.00057 -0.00066
Si7 0.04745 -0.00244 -0.00356
Si8 -0.00002 0.00464 0.00454
Si9 0.00018 -0.00177 0.00006
Si10 0.00652 -0.00012 -0.00183
Si11 0.00190 0.00003 0.00337
Si12 -0.00004 -0.00063 -0.00085
Si13 -0.00013 -0.00078 -0.00076
Si14 -0.00037 -0.00383 -0.00694
Si15 -0.00021 0.00018 -0.00322
Si16 0.00031 0.00078 -0.00200
Si17 0.00016 0.00005 0.00168
Si18 0.00013 -0.00037 -0.00308
Si19 0.00157 0.00216 0.00415
Si20 0.00001 0.00084 0.00193
Si21 -0.00012 -0.00040 0.00259
Si22 -0.00249 -0.00055 0.00037
Si23 0.00042 -0.00034 0.01021
Si24 0.00012 0.00028 -0.00061
Ni1 -0.00035 0.00179 0.00043
Ni2 -0.01315 -0.00118 0.00127
Ni3 -0.00005 0.00036 -0.00052
Ni4 0.00021 0.00074 0.00053
Ni5 -0.00052 0.00133 -0.00107
Ni6 0.00022 -0.00093 0.00243
Ni7 -0.01304 0.00018 0.00076
Ni8 -0.00004 -0.00274 -0.00088
Ni9 -0.03120 0.00022 0.00117
Ni10 -0.05898 -0.00126 0.00190
Ni11 0.00079 0.00079 0.00215
Ni12 0.00030 -0.00052 0.00237
Ni13 -0.00040 0.00133 0.00043
Ni14 -0.00025 0.00013 0.00141
Ni15 -0.00014 -0.00009 -0.00031
Ni16 0.00055 0.00010 -0.00106
Ni17 -0.00042 0.00086 0.00019
Ni18 0.00018 -0.00154 0.00197
Ni19 -0.00065 0.00047 -0.00433
Ni20 0.00008 -0.00127 -0.00285
Ni21 0.00066 0.00008 0.00098
Ni22 -0.00017 0.00003 0.00159
Ni23 -0.00006 0.00174 -0.00348
Ni24 0.00092 0.00050 -0.00268
In1 -0.00064 0.00027 -0.00105
In2 0.00046 -0.00002 -0.00046
In3 -0.00011 -0.00051 -0.00253
In4 -0.00019 0.00134 0.00106
In5 0.00074 0.00143 -0.00113
In6 0.00031 -0.00006 0.00167
In7 -0.00037 0.00123 0.00254
In8 -0.00067 0.00007 0.00005
In9 -0.00011 0.00105 -0.00320
In10 -0.00017 -0.00029 -0.00058
In11 0.00012 -0.00234 0.00154
In12 -0.00007 -0.00452 0.00191
In13 -0.00013 0.00200 -0.00941
In14 -0.00043 0.00253 -0.00021
In15 0.00021 -0.00045 0.00408
In16 -0.00012 0.00139 0.00341

Ni10 moved by -0.01500 0.00000 0.00028
Si1 -0.00013 -0.00383 -0.00283
Si2 -0.05189 0.00291 0.00292
Si3 -0.00737 -0.00063 0.00144
Si4 0.00028 0.00065 -0.00272
Si5 -0.00022 -0.00085 -0.00228
Si6 -0.00145 -0.00059 -0.00059
Si7 -0.04751 -0.00283 -0.00195
Si8 -0.00008 0.00464 0.00453
Si9 0.00013 -0.00178 0.00006
Si10 -0.00650 -0.00013 -0.00159
Si11 -0.00161 0.00002 0.00345
Si12 -0.00004 -0.00062 -0.00085
Si13 -0.00012 -0.00078 -0.00078
Si14 -0.00038 -0.00383 -0.00692
Si15 -0.00020 0.00017 -0.00323
Si16 0.00028 0.00077 -0.00201
Si17 0.00017 0.00006 0.00168
Si18 0.00012 -0.00036 -0.00307
Si19 0.00157 0.00215 0.00414
Si20 0.00001 0.00083 0.00193
Si21 -0.00014 -0.00039 0.00259
Si22 -0.00249 -0.00052 0.00035
Si23 0.00042 -0.00035 0.01023
Si24 0.00007 0.00027 -0.00062
Ni1 -0.00057 0.00178 0.00044
Ni2 0.01401 -0.00120 0.00079
Ni3 -0.00011 0.00036 -0.00052
Ni4 0.00010 0.00073 0.00052
Ni5 0.00033 0.00132 -0.00107
Ni6 0.00004 -0.00092 0.00245
Ni7 0.01294 0.00022 0.00037
Ni8 -0.00001 -0.00272 -0.00087
Ni9 0.03135 0.00045 -0.00001
Ni10 0.05817 -0.00071 0.00004
Ni11 0.00083 0.00078 0.00215
Ni12 0.00020 -0.00052 0.00234
Ni13 -0.00041 0.00133 0.00044
Ni14 -0.00024 0.00012 0.00140
Ni15 -0.00010 -0.00007 -0.00031
Ni16 0.00049 0.00008 -0.00107
Ni17 -0.00041 0.00086 0.00019
Ni18 0.00020 -0.00154 0.00197
Ni19 -0.00064 0.00047 -0.00435
Ni20 0.00009 -0.00126 -0.00283
Ni21 0.00066 0.00008 0.00098
Ni22 -0.00018 0.00004 0.00159
Ni23 -0.00019 0.00173 -0.00349
Ni24 0.00093 0.00048 -0.00268
In1 0.00091 0.00026 -0.00110
In2 -0.00078 -0.00001 -0.00046
In3 -0.00012 -0.00048 -0.00252
In4 -0.00018 0.00136 0.00105
In5 0.00079 0.00142 -0.00112
In6 -0.00028 -0.00004 0.00169
In7 0.00052 0.00123 0.00251
In8 -0.00065 0.00006 0.00005
In9 -0.00011 0.00105 -0.00318
In10 -0.00016 -0.00029 -0.00059
In11 0.00009 -0.00235 0.00153
In12 0.00018 -0.00454 0.00192
In13 -0.00013 0.00201 -0.00941
In14 -0.00045 0.00252 -0.00021
In15 0.00020 -0.00046 0.00408
In16 -0.00021 0.00140 0.00340

Ni10 moved by -0.00002 0.01500 -0.00033
Si1 -0.00006 -0.00395 -0.00270
Si2 0.00046 0.02747 0.00920
Si3 -0.00024 0.01105 -0.00921
Si4 0.00029 0.00078 -0.00289
Si5 -0.00001 -0.00106 -0.00224
Si6 -0.00011 0.00091 -0.00167
Si7 0.00030 0.02100 0.00524
Si8 -0.00005 0.00479 0.00464
Si9 0.00016 -0.00179 0.00005
Si10 -0.00017 0.00962 -0.01007
Si11 0.00014 0.00171 0.00224
Si12 -0.00003 -0.00060 -0.00080
Si13 -0.00013 -0.00077 -0.00088
Si14 -0.00041 -0.00380 -0.00688
Si15 -0.00019 0.00014 -0.00320
Si16 0.00029 0.00084 -0.00192
Si17 0.00018 0.00008 0.00167
Si18 0.00013 -0.00034 -0.00307
Si19 0.00158 0.00216 0.00411
Si20 0.00000 0.00072 0.00185
Si21 -0.00012 -0.00032 0.00272
Si22 -0.00248 -0.00056 0.00032
Si23 0.00041 -0.00030 0.01028
Si24 0.00009 0.00046 -0.00052
Ni1 -0.00045 0.00182 0.00053
Ni2 0.00083 0.00479 0.02295
Ni3 -0.00007 0.00042 -0.00051
Ni4 0.00015 0.00062 0.00034
Ni5 -0.00012 0.00361 -0.00185
Ni6 0.00014 -0.00072 0.00257
Ni7 0.00032 0.00650 0.02139
Ni8 -0.00004 -0.00281 -0.00113
Ni9 -0.00006 0.18926 0.00268
Ni10 -0.00123 -0.27929 -0.03634
Ni11 0.00080 0.00079 0.00218
Ni12 0.00023 0.00170 0.00123
Ni13 -0.00040 0.00137 0.00061
Ni14 -0.00024 0.00011 0.00133
Ni15 -0.00011 -0.00005 -0.00008
Ni16 0.00052 -0.00001 -0.00114
Ni17 -0.00043 0.00085 0.00020
Ni18 0.00018 -0.00159 0.00183
Ni19 -0.00065 0.00047 -0.00432
Ni20 0.00007 -0.00130 -0.00284
Ni21 0.00068 0.00007 0.00095
Ni22 -0.00016 0.00004 0.00158
Ni23 -0.00012 0.00178 -0.00360
Ni24 0.00091 0.00048 -0.00267
In1 0.00012 0.00018 -0.00155
In2 -0.00016 0.00000 -0.00045
In3 -0.00011 -0.00050 -0.00253
In4 -0.00018 0.00139 0.00103
In5 0.00076 0.00143 -0.00107
In6 0.00002 -0.00017 0.00200
In7 0.00006 0.00120 0.00213
In8 -0.00067 0.00006 0.00007
In9 -0.00012 0.00106 -0.00315
In10 -0.00017 -0.00032 -0.00063
In11 0.00010 -0.00233 0.00154
In12 0.00007 -0.00464 0.00223
In13 -0.00013 0.00197 -0.00945
In14 -0.00045 0.00252 -0.00018
In15 0.00022 -0.00046 0.00408
In16 -0.00017 0.00152 0.00373

Ni10 moved by 0.00002 -0.01500 0.00033
Si1 -0.00006 -0.00371 -0.00297
Si2 -0.00017 -0.02318 -0.00549
Si3 0.00018 -0.01257 0.01305
Si4 0.00030 0.00051 -0.00258
Si5 -0.00003 -0.00065 -0.00231
Si6 -0.00005 -0.00211 0.00051
Si7 -0.00035 -0.02459 -0.01038
Si8 -0.00005 0.00449 0.00443
Si9 0.00015 -0.00176 0.00006
Si10 0.00017 -0.00968 0.00561
Si11 0.00015 -0.00161 0.00453
Si12 -0.00005 -0.00065 -0.00091
Si13 -0.00012 -0.00080 -0.00067
Si14 -0.00034 -0.00386 -0.00697
Si15 -0.00022 0.00021 -0.00325
Si16 0.00029 0.00072 -0.00208
Si17 0.00015 0.00003 0.00169
Si18 0.00011 -0.00039 -0.00308
Si19 0.00156 0.00216 0.00417
Si20 0.00002 0.00096 0.00201
Si21 -0.00014 -0.00046 0.00246
Si22 -0.00250 -0.00052 0.00040
Si23 0.00043 -0.00039 0.01016
Si24 0.00010 0.00009 -0.00070
Ni1 -0.00046 0.00176 0.00034
Ni2 0.00004 -0.00711 -0.01995
Ni3 -0.00008 0.00030 -0.00054
Ni4 0.00016 0.00085 0.00072
Ni5 -0.00008 -0.00084 -0.00034
Ni6 0.00013 -0.00113 0.00230
Ni7 -0.00044 -0.00614 -0.02112
Ni8 -0.00001 -0.00264 -0.00063
Ni9 0.00021 -0.18859 -0.00170
Ni10 0.00042 0.27755 0.03821
Ni11 0.00081 0.00078 0.00212
Ni12 0.00027 -0.00284 0.00352
Ni13 -0.00041 0.00129 0.00027
Ni14 -0.00025 0.00015 0.00148
Ni15 -0.00013 -0.00011 -0.00054
Ni16 0.00052 0.00020 -0.00099
Ni17 -0.00039 0.00086 0.00017
Ni18 0.00020 -0.00149 0.00210
Ni19 -0.00064 0.00047 -0.00437
Ni20 0.00010 -0.00123 -0.00285
Ni21 0.00064 0.00009 0.00102
Ni22 -0.00019 0.00003 0.00160
Ni23 -0.00013 0.00170 -0.00336
Ni24 0.00094 0.00049 -0.00269
In1 0.00014 0.00037 -0.00060
In2 -0.00016 -0.00005 -0.00047
In3 -0.00011 -0.00049 -0.00252
In4 -0.00019 0.00131 0.00108
In5 0.00077 0.00142 -0.00118
In6 0.00000 0.00008 0.00136
In7 0.00009 0.00127 0.00293
In8 -0.00066 0.00008 0.00003
In9 -0.00011 0.00104 -0.00324
In10 -0.00015 -0.00025 -0.00053
In11 0.00011 -0.00237 0.00153
In12 0.00004 -0.00444 0.00161
In13 -0.00013 0.00205 -0.00938
In14 -0.00042 0.00253 -0.00024
In15 0.00018 -0.00045 0.00408
In16 -0.00017 0.00126 0.00308

Ni10 moved by -0.00048 -0.00090 0.01497
Si1 -0.00007 -0.00398 -0.00300
Si2 -0.00221 0.00866 0.01483
Si3 0.00004 -0.01350 0.02654
Si4 0.00029 0.00088 -0.00333
Si5 -0.00002 -0.00103 -0.00175
Si6 -0.00001 -0.00040 0.00605
Si7 -0.00200 0.00565 0.01100
Si8 -0.00005 0.00477 0.00454
Si9 0.00015 -0.00185 -0.00011
Si10 -0.00001 -0.00757 0.01545
Si11 0.00018 0.00005 0.00987
Si12 -0.00004 -0.00048 -0.00084
Si13 -0.00013 -0.00079 -0.00089
Si14 -0.00039 -0.00383 -0.00688
Si15 -0.00020 0.00015 -0.00319
Si16 0.00029 0.00081 -0.00195
Si17 0.00017 0.00010 0.00170
Si18 0.00013 -0.00027 -0.00306
Si19 0.00157 0.00215 0.00409
Si20 0.00000 0.00072 0.00162
Si21 -0.00011 -0.00039 0.00288
Si22 -0.00247 -0.00050 0.00033
Si23 0.00043 -0.00036 0.01024
Si24 0.00009 0.00043 -0.00085
Ni1 -0.00044 0.00147 0.00129
Ni2 0.00197 0.02707 0.04772
Ni3 -0.00008 0.00055 -0.00046
Ni4 0.00015 0.00045 0.00049
Ni5 -0.00004 0.00244 0.00171
Ni6 0.00015 -0.00107 0.00341
Ni7 0.00136 0.02578 0.04508
Ni8 -0.00003 -0.00272 -0.00079
Ni9 0.00109 -0.02307 -0.02990
Ni10 -0.00037 -0.02457 -0.15009
Ni11 0.00081 0.00074 0.00224
Ni12 0.00033 0.00043 0.00628
Ni13 -0.00039 0.00134 0.00056
Ni14 -0.00025 0.00014 0.00135
Ni15 -0.00011 0.00000 -0.00011
Ni16 0.00052 0.00004 -0.00078
Ni17 -0.00042 0.00085 0.00022
Ni18 0.00017 -0.00163 0.00186
Ni19 -0.00063 0.00048 -0.00436
Ni20 0.00007 -0.00130 -0.00233
Ni21 0.00065 0.00006 0.00099
Ni22 -0.00017 0.00001 0.00156
Ni23 -0.00013 0.00186 -0.00383
Ni24 0.00092 0.00048 -0.00267
In1 0.00016 -0.00137 -0.00171
In2 -0.00019 0.00079 -0.00024
In3 -0.00011 -0.00052 -0.00246
In4 -0.00019 0.00135 0.00106
In5 0.00078 0.00143 -0.00117
In6 0.00000 -0.00036 0.00170
In7 0.00010 0.00027 0.00207
In8 -0.00067 0.00000 0.00008
In9 -0.00010 0.00109 -0.00315
In10 -0.00018 -0.00033 -0.00060
In11 0.00011 -0.00231 0.00145
In12 0.00007 -0.00475 0.00207
In13 -0.00013 0.00220 -0.00964
In14 -0.00046 0.00253 -0.00018
In15 0.00021 -0.00046 0.00409
In16 -0.00016 0.00119 0.00391

Ni10 moved by 0.00048 0.00090 -0.01497
Si1 -0.00005 -0.00368 -0.00266
Si2 0.00234 -0.00494 -0.01200
Si3 -0.00008 0.01065 -0.02141
Si4 0.00030 0.00040 -0.00214
Si5 -0.00001 -0.00068 -0.00282
Si6 -0.00015 -0.00075 -0.00734
Si7 0.00211 -0.00875 -0.01521
Si8 -0.00005 0.00451 0.00454
Si9 0.00016 -0.00170 0.00022
Si10 0.00000 0.00862 -0.02104
Si11 0.00012 0.00000 -0.00303
Si12 -0.00004 -0.00077 -0.00087
Si13 -0.00012 -0.00078 -0.00066
Si14 -0.00035 -0.00384 -0.00698
Si15 -0.00021 0.00020 -0.00327
Si16 0.00029 0.00075 -0.00205
Si17 0.00016 0.00001 0.00167
Si18 0.00011 -0.00046 -0.00309
Si19 0.00157 0.00217 0.00420
Si20 0.00002 0.00095 0.00224
Si21 -0.00014 -0.00040 0.00230
Si22 -0.00251 -0.00058 0.00039
Si23 0.00042 -0.00033 0.01020
Si24 0.00010 0.00013 -0.00040
Ni1 -0.00047 0.00210 -0.00039
Ni2 -0.00103 -0.02766 -0.04300
Ni3 -0.00008 0.00018 -0.00060
Ni4 0.00015 0.00102 0.00056
Ni5 -0.00016 0.00034 -0.00378
Ni6 0.00012 -0.00078 0.00149
Ni7 -0.00154 -0.02715 -0.04664
Ni8 -0.00003 -0.00274 -0.00098
Ni9 -0.00095 0.02381 0.03113
Ni10 -0.00044 0.02306 0.15168
Ni11 0.00081 0.00083 0.00207
Ni12 0.00017 -0.00159 -0.00167
Ni13 -0.00042 0.00132 0.00032
Ni14 -0.00024 0.00012 0.00145
Ni15 -0.00013 -0.00016 -0.00051
Ni16 0.00052 0.00015 -0.00135
Ni17 -0.00040 0.00087 0.00016
Ni18 0.00020 -0.00145 0.00208
Ni19 -0.00066 0.00046 -0.00433
Ni20 0.00009 -0.00124 -0.00335
Ni21 0.00066 0.00009 0.00098
Ni22 -0.00019 0.00007 0.00162
Ni23 -0.00012 0.00161 -0.00313
Ni24 0.00092 0.00050 -0.00269
In1 0.00010 0.00193 -0.00041
In2 -0.00013 -0.00085 -0.00064
In3 -0.00011 -0.00046 -0.00260
In4 -0.00018 0.00134 0.00104
In5 0.00075 0.00142 -0.00108
In6 0.00003 0.00029 0.00164
In7 0.00005 0.00218 0.00296
In8 -0.00066 0.00014 0.00001
In9 -0.00011 0.00101 -0.00323
In10 -0.00015 -0.00024 -0.00056
In11 0.00010 -0.00239 0.00163
In12 0.00004 -0.00430 0.00175
In13 -0.00012 0.00181 -0.00916
In14 -0.00042 0.00253 -0.00025
In15 0.00019 -0.00045 0.00407
In16 -0.00017 0.00158 0.00289

Ni11 moved by 0.01500 0.00000 -0.00028
Si1 0.00054 -0.00386 -0.00283
Si2 0.00017 0.00171 0.00142
Si3 -0.00005 -0.00063 0.00147
Si4 0.00013 0.00064 -0.00275
Si5 0.00040 -0.00084 -0.00228
Si6 -0.00001 -0.00060 -0.00054
Si7 -0.00001 -0.00139 -0.00213
Si8 0.00160 0.00465 0.00453
Si9 0.07645 -0.00015 -0.00289
Si10 -0.00001 -0.00013 -0.00185
Si11 0.00015 0.00004 0.00334
Si12 -0.00150 -0.00077 -0.00080
Si13 -0.00011 -0.00077 -0.00077
Si14 -0.00036 -0.00378 -0.00690
Si15 -0.00023 0.00017 -0.00318
Si16 0.00029 0.00077 -0.00200
Si17 0.00016 0.00006 0.00169
Si18 0.00014 -0.00037 -0.00308
Si19 0.00159 0.00208 0.00418
Si20 0.00002 0.00082 0.00193
Si21 -0.00013 -0.00038 0.00259
Si22 -0.00255 -0.00050 0.00033
Si23 0.00033 -0.00030 0.01018
Si24 0.00011 0.00027 -0.00060
Ni1 0.00013 0.00179 0.00040
Ni2 0.00044 -0.00116 0.00121
Ni3 0.00204 0.00033 -0.00053
Ni4 0.00004 0.00074 0.00056
Ni5 -0.00015 0.00140 -0.00112
Ni6 -0.00045 -0.00092 0.00244
Ni7 -0.00003 0.00018 0.00038
Ni8 0.05466 -0.00402 -0.00248
Ni9 0.00008 0.00034 0.00055
Ni10 -0.00043 -0.00089 0.00099
Ni11 -0.14750 0.00074 0.00675
Ni12 0.00026 -0.00058 0.00239
Ni13 -0.00041 0.00133 0.00044
Ni14 -0.00024 0.00014 0.00133
Ni15 -0.00012 -0.00007 -0.00031
Ni16 0.00051 0.00009 -0.00107
Ni17 -0.00041 0.00085 0.00021
Ni18 0.00019 -0.00154 0.00198
Ni19 -0.00059 0.00042 -0.00422
Ni20 0.00010 -0.00127 -0.00283
Ni21 0.00064 0.00014 0.00100
Ni22 -0.00017 0.00003 0.00151
Ni23 -0.00013 0.00173 -0.00348
Ni24 0.00092 0.00047 -0.00269
In1 0.00020 0.00028 -0.00105
In2 -0.00034 -0.00003 -0.00044
In3 -0.00016 -0.00054 -0.00249
In4 -0.00077 0.00138 0.00101
In5 0.01653 0.00121 -0.00130
In6 0.00001 -0.00005 0.00169
In7 0.00007 0.00125 0.00252
In8 -0.00160 0.00015 0.00004
In9 -0.00011 0.00106 -0.00321
In10 -0.00017 -0.00030 -0.00059
In11 0.00048 -0.00236 0.00155
In12 0.00005 -0.00454 0.00192
In13 -0.00013 0.00199 -0.00943
In14 -0.00067 0.00255 -0.00022
In15 0.00028 -0.00047 0.00412
In16 -0.00016 0.00141 0.00339

Ni11 moved by -0.01500 0.00000 0.00028
Si1 -0.00066 -0.00378 -0.00281
Si2 0.00011 0.00169 0.00140
Si3 -0.00003 -0.00064 0.00146
Si4 0.00046 0.00065 -0.00270
Si5 -0.00043 -0.00086 -0.00224
Si6 -0.00015 -0.00059 -0.00053
Si7 -0.00002 -0.00137 -0.00212
Si8 -0.00170 0.00448 0.00451
Si9 -0.07620 -0.00035 0.00008
Si10 0.00003 -0.00013 -0.00188
Si11 0.00014 0.00004 0.00335
Si12 0.00142 -0.00086 -0.00108
Si13 -0.00014 -0.00079 -0.00078
Si14 -0.00039 -0.00388 -0.00695
Si15 -0.00018 0.00019 -0.00327
Si16 0.00029 0.00078 -0.00200
Si17 0.00017 0.00006 0.00167
Si18 0.00010 -0.00036 -0.00308
Si19 0.00155 0.00224 0.00411
Si20 0.00000 0.00084 0.00193
Si21 -0.00012 -0.00040 0.00259
Si22 -0.00243 -0.00058 0.00040
Si23 0.00051 -0.00039 0.01026
Si24 0.00009 0.00028 -0.00062
Ni1 -0.00104 0.00174 0.00045
Ni2 0.00042 -0.00114 0.00123
Ni3 -0.00219 0.00037 -0.00046
Ni4 0.00026 0.00071 0.00046
Ni5 -0.00005 0.00139 -0.00114
Ni6 0.00072 -0.00093 0.00240
Ni7 -0.00008 0.00016 0.00040
Ni8 -0.05473 -0.00413 -0.00058
Ni9 0.00007 0.00033 0.00057
Ni10 -0.00038 -0.00088 0.00100
Ni11 0.14919 0.00140 0.00091
Ni12 0.00024 -0.00057 0.00240
Ni13 -0.00040 0.00133 0.00044
Ni14 -0.00024 0.00012 0.00147
Ni15 -0.00012 -0.00008 -0.00031
Ni16 0.00053 0.00010 -0.00105
Ni17 -0.00042 0.00086 0.00017
Ni18 0.00019 -0.00154 0.00195
Ni19 -0.00070 0.00053 -0.00447
Ni20 0.00007 -0.00126 -0.00284
Ni21 0.00067 0.00001 0.00097
Ni22 -0.00019 0.00003 0.00167
Ni23 -0.00012 0.00174 -0.00348
Ni24 0.00093 0.00050 -0.00268
In1 0.00007 0.00026 -0.00107
In2 0.00002 -0.00001 -0.00048
In3 -0.00006 -0.00046 -0.00257
In4 0.00040 0.00132 0.00112
In5 -0.01500 0.00123 -0.00002
In6 0.00002 -0.00005 0.00169
In7 0.00008 0.00124 0.00253
In8 0.00027 0.00003 0.00011
In9 -0.00011 0.00104 -0.00317
In10 -0.00016 -0.00028 -0.00057
In11 -0.00026 -0.00234 0.00152
In12 0.00006 -0.00453 0.00191
In13 -0.00012 0.00202 -0.00940
In14 -0.00021 0.00252 -0.00020
In15 0.00013 -0.00044 0.00404
In16 -0.00017 0.00138 0.00340

Ni11 moved by -0.00002 0.01500 -0.00033
Si1 -0.00006 -0.00334 -0.00258
Si2 0.00014 0.00161 0.00152
Si3 -0.00004 -0.00054 0.00157
Si4 0.00029 0.00052 -0.00311
Si5 -0.00004 -0.00072 -0.00237
Si6 -0.00008 -0.00061 -0.00057
Si7 -0.00002 -0.00130 -0.00218
Si8 0.00002 0.00351 0.00772
Si9 -0.00020 0.02569 -0.02248
Si10 0.00001 -0.00017 -0.00187
Si11 0.00014 0.00005 0.00336
Si12 -0.00021 0.08786 -0.00671
Si13 -0.00012 -0.00076 -0.00077
Si14 -0.00028 -0.00385 -0.00692
Si15 -0.00024 0.00019 -0.00328
Si16 0.00030 0.00077 -0.00199
Si17 0.00017 0.00007 0.00168
Si18 0.00015 -0.00036 -0.00313
Si19 0.00157 0.00219 0.00414
Si20 0.00002 0.00081 0.00191
Si21 -0.00013 -0.00039 0.00256
Si22 -0.00247 -0.00055 0.00056
Si23 0.00043 -0.00034 0.01048
Si24 0.00009 0.00029 -0.00059
Ni1 -0.00046 0.00179 0.00035
Ni2 0.00043 -0.00113 0.00108
Ni3 -0.00006 0.00001 -0.00051
Ni4 0.00018 0.00328 0.00159
Ni5 -0.00009 0.00145 -0.00116
Ni6 0.00015 -0.00079 0.00236
Ni7 -0.00006 0.00012 0.00037
Ni8 0.00027 0.03976 0.01709
Ni9 0.00008 0.00031 0.00056
Ni10 -0.00040 -0.00088 0.00094
Ni11 0.00091 -0.15697 0.01572
Ni12 0.00025 -0.00056 0.00241
Ni13 -0.00040 0.00134 0.00042
Ni14 -0.00026 0.00015 0.00153
Ni15 -0.00012 -0.00011 -0.00028
Ni16 0.00051 0.00011 -0.00108
Ni17 -0.00041 0.00084 0.00021
Ni18 0.00019 -0.00154 0.00197
Ni19 -0.00065 0.00044 -0.00442
Ni20 0.00009 -0.00126 -0.00280
Ni21 0.00065 0.00011 0.00090
Ni22 -0.00017 0.00000 0.00151
Ni23 -0.00013 0.00172 -0.00351
Ni24 0.00089 0.00062 -0.00264
In1 0.00012 0.00025 -0.00132
In2 -0.00015 -0.00008 -0.00066
In3 -0.00008 -0.00049 -0.00263
In4 -0.00009 0.00043 0.00149
In5 0.00069 -0.00022 -0.01014
In6 0.00001 -0.00009 0.00169
In7 0.00009 0.00129 0.00253
In8 -0.00065 0.00013 0.00201
In9 -0.00009 0.00105 -0.00320
In10 -0.00016 -0.00030 -0.00056
In11 0.00009 -0.00257 0.00165
In12 0.00006 -0.00453 0.00192
In13 -0.00012 0.00201 -0.00939
In14 -0.00047 0.00273 -0.00027
In15 0.00013 -0.00046 0.00396
In16 -0.00017 0.00140 0.00339

Ni11 moved by 0.00002 -0.01500 0.00033
Si1 -0.00006 -0.00431 -0.00304
Si2 0.00014 0.00179 0.00131
Si3 -0.00004 -0.00072 0.00137
Si4 0.00030 0.00078 -0.00234
Si5 0.00000 -0.00100 -0.00216
Si6 -0.00007 -0.00058 -0.00051
Si7 -0.00001 -0.00146 -0.00207
Si8 -0.00013 0.00551 0.00087
Si9 0.00049 -0.02891 0.02167
Si10 0.00001 -0.00010 -0.00185
Si11 0.00015 0.00003 0.00333
Si12 0.00013 -0.08649 0.00570
Si13 -0.00013 -0.00080 -0.00077
Si14 -0.00046 -0.00381 -0.00693
Si15 -0.00017 0.00016 -0.00317
Si16 0.00029 0.00078 -0.00202
Si17 0.00016 0.00004 0.00168
Si18 0.00009 -0.00037 -0.00302
Si19 0.00157 0.00213 0.00414
Si20 0.00000 0.00085 0.00195
Si21 -0.00012 -0.00040 0.00262
Si22 -0.00251 -0.00052 0.00017
Si23 0.00042 -0.00035 0.00995
Si24 0.00011 0.00026 -0.00064
Ni1 -0.00046 0.00177 0.00050
Ni2 0.00043 -0.00117 0.00135
Ni3 -0.00010 0.00072 -0.00051
Ni4 0.00013 -0.00182 -0.00059
Ni5 -0.00011 0.00134 -0.00110
Ni6 0.00012 -0.00105 0.00249
Ni7 -0.00004 0.00022 0.00041
Ni8 -0.00034 -0.04535 -0.01982
Ni9 0.00007 0.00036 0.00055
Ni10 -0.00041 -0.00089 0.00104
Ni11 0.00074 0.15595 -0.00992
Ni12 0.00025 -0.00060 0.00238
Ni13 -0.00041 0.00132 0.00046
Ni14 -0.00023 0.00011 0.00128
Ni15 -0.00013 -0.00005 -0.00033
Ni16 0.00053 0.00008 -0.00105
Ni17 -0.00042 0.00088 0.00017
Ni18 0.00019 -0.00154 0.00197
Ni19 -0.00063 0.00051 -0.00428
Ni20 0.00008 -0.00128 -0.00287
Ni21 0.00067 0.00005 0.00107
Ni22 -0.00018 0.00008 0.00167
Ni23 -0.00012 0.00176 -0.00345
Ni24 0.00096 0.00035 -0.00272
In1 0.00014 0.00029 -0.00082
In2 -0.00017 0.00004 -0.00027
In3 -0.00015 -0.00051 -0.00242
In4 -0.00027 0.00226 0.00064
In5 0.00084 0.00309 0.00797
In6 0.00002 -0.00001 0.00168
In7 0.00006 0.00120 0.00253
In8 -0.00068 0.00001 -0.00183
In9 -0.00013 0.00104 -0.00318
In10 -0.00016 -0.00028 -0.00060
In11 0.00012 -0.00214 0.00142
In12 0.00005 -0.00453 0.00191
In13 -0.00013 0.00201 -0.00944
In14 -0.00041 0.00234 -0.00014
In15 0.00027 -0.00045 0.00419
In16 -0.00017 0.00139 0.00341

Ni11 moved by -0.00048 -0.00090 0.01497
Si1 -0.00010 -0.00419 -0.00219
Si2 0.00013 0.00162 0.00132
Si3 -0.00005 -0.00057 0.00128
Si4 0.00029 0.00040 -0.00362
Si5 -0.00004 -0.00075 -0.00328
Si6 -0.00009 -0.00091 -0.00072
Si7 -0.00003 -0.00125 -0.00203
Si8 0.00000 0.00378 0.01096
Si9 -0.00301 -0.02871 0.02758
Si10 0.00001 -0.00019 -0.00187
Si11 0.00015 0.00004 0.00336
Si12 0.00000 -0.00104 -0.00002
Si13 -0.00013 -0.00072 -0.00074
Si14 -0.00049 -0.00414 -0.00709
Si15 -0.00023 0.00022 -0.00338
Si16 0.00030 0.00075 -0.00208
Si17 0.00015 -0.00003 0.00164
Si18 0.00016 -0.00043 -0.00332
Si19 0.00162 0.00247 0.00422
Si20 0.00000 0.00081 0.00199
Si21 -0.00012 -0.00039 0.00261
Si22 -0.00227 -0.00035 0.00016
Si23 0.00040 -0.00031 0.01104
Si24 0.00010 0.00026 -0.00062
Ni1 -0.00048 0.00087 0.00173
Ni2 0.00046 -0.00115 0.00165
Ni3 -0.00007 0.00255 0.00755
Ni4 0.00023 -0.00061 0.00427
Ni5 -0.00009 0.00134 -0.00075
Ni6 0.00020 -0.00074 0.00419
Ni7 -0.00007 0.00007 0.00026
Ni8 -0.00279 0.01154 -0.00643
Ni9 0.00008 0.00042 0.00053
Ni10 -0.00040 -0.00085 0.00107
Ni11 0.00723 0.02171 -0.05740
Ni12 0.00025 -0.00059 0.00248
Ni13 -0.00040 0.00131 0.00052
Ni14 -0.00026 0.00031 0.00154
Ni15 -0.00012 -0.00007 -0.00036
Ni16 0.00053 0.00011 -0.00106
Ni17 -0.00055 0.00095 0.00033
Ni18 0.00019 -0.00156 0.00200
Ni19 -0.00031 0.00008 -0.00502
Ni20 0.00009 -0.00128 -0.00293
Ni21 0.00069 -0.00008 0.00106
Ni22 -0.00053 0.00002 0.00215
Ni23 -0.00012 0.00173 -0.00349
Ni24 0.00091 0.00051 -0.00222
In1 0.00014 0.00010 -0.00100
In2 -0.00017 -0.00010 -0.00050
In3 0.00004 -0.00001 -0.00264
In4 -0.00041 0.00314 -0.00386
In5 0.00003 -0.00376 0.01841
In6 0.00003 -0.00008 0.00170
In7 0.00006 0.00128 0.00248
In8 -0.00059 -0.00164 0.00171
In9 -0.00014 0.00102 -0.00322
In10 -0.00016 -0.00028 -0.00053
In11 0.00015 -0.00240 0.00087
In12 0.00006 -0.00453 0.00194
In13 -0.00013 0.00203 -0.00940
In14 -0.00044 0.00188 -0.00114
In15 0.00030 -0.00099 0.00490
In16 -0.00015 0.00138 0.00339

Ni11 moved by 0.00048 0.00090 -0.01497
Si1 -0.00002 -0.00339 -0.00353
Si2 0.00015 0.00177 0.00151
Si3 -0.00003 -0.00069 0.00166
Si4 0.00030 0.00090 -0.00181
Si5 0.00001 -0.00096 -0.00122
Si6 -0.00006 -0.00028 -0.00033
Si7 -0.00001 -0.00150 -0.00221
Si8 -0.00013 0.00456 -0.00315
Si9 0.00366 0.02614 -0.02764
Si10 0.00000 -0.00008 -0.00185
Si11 0.00014 0.00004 0.00333
Si12 -0.00009 -0.00040 -0.00211
Si13 -0.00012 -0.00084 -0.00080
Si14 -0.00025 -0.00352 -0.00678
Si15 -0.00018 0.00013 -0.00308
Si16 0.00029 0.00080 -0.00192
Si17 0.00018 0.00015 0.00172
Si18 0.00008 -0.00031 -0.00283
Si19 0.00151 0.00186 0.00406
Si20 0.00002 0.00086 0.00187
Si21 -0.00013 -0.00040 0.00256
Si22 -0.00271 -0.00072 0.00057
Si23 0.00045 -0.00039 0.00943
Si24 0.00010 0.00028 -0.00060
Ni1 -0.00044 0.00266 -0.00091
Ni2 0.00041 -0.00114 0.00078
Ni3 -0.00009 -0.00184 -0.00860
Ni4 0.00008 0.00223 -0.00331
Ni5 -0.00011 0.00144 -0.00152
Ni6 0.00007 -0.00110 0.00062
Ni7 -0.00003 0.00027 0.00052
Ni8 0.00284 -0.01685 0.00486
Ni9 0.00007 0.00026 0.00059
Ni10 -0.00041 -0.00092 0.00090
Ni11 -0.00591 -0.01998 0.06272
Ni12 0.00026 -0.00057 0.00231
Ni13 -0.00041 0.00135 0.00035
Ni14 -0.00022 -0.00004 0.00128
Ni15 -0.00012 -0.00009 -0.00026
Ni16 0.00051 0.00007 -0.00107
Ni17 -0.00028 0.00076 0.00004
Ni18 0.00018 -0.00152 0.00194
Ni19 -0.00096 0.00085 -0.00371
Ni20 0.00008 -0.00125 -0.00275
Ni21 0.00062 0.00023 0.00092
Ni22 0.00017 0.00005 0.00104
Ni23 -0.00013 0.00174 -0.00347
Ni24 0.00094 0.00047 -0.00314
In1 0.00012 0.00044 -0.00114
In2 -0.00014 0.00008 -0.00042
In3 -0.00026 -0.00099 -0.00243
In4 0.00004 -0.00047 0.00596
In5 0.00139 0.00627 -0.02001
In6 0.00000 -0.00002 0.00168
In7 0.00009 0.00121 0.00257
In8 -0.00073 0.00182 -0.00137
In9 -0.00008 0.00107 -0.00317
In10 -0.00017 -0.00029 -0.00063
In11 0.00007 -0.00232 0.00218
In12 0.00005 -0.00453 0.00189
In13 -0.00013 0.00199 -0.00943
In14 -0.00044 0.00319 0.00064
In15 0.00011 0.00007 0.00326
In16 -0.00018 0.00140 0.00341

Ni12 moved by 0.01500 0.00000 -0.00028
Si1 -0.00005 -0.00383 -0.00283
Si2 0.00081 0.00167 0.00138
Si3 -0.00011 -0.00064 0.00145
Si4 0.00028 0.00064 -0.00273
Si5 0.00001 -0.00084 -0.00227
Si6 0.00026 -0.00058 -0.00054
Si7 0.00169 -0.00128 -0.00210
Si8 -0.00004 0.00464 0.00454
Si9 0.00016 -0.00176 0.00006
Si10 0.07542 -0.00151 -0.00190
Si11 -0.00042 0.00020 0.00344
Si12 -0.00005 -0.00064 -0.00085
Si13 -0.00016 -0.00079 -0.00076
Si14 -0.00036 -0.00384 -0.00693
Si15 -0.00020 0.00018 -0.00324
Si16 0.00034 0.00078 -0.00200
Si17 0.00017 0.00006 0.00166
Si18 0.00012 -0.00036 -0.00309
Si19 0.00157 0.00216 0.00415
Si20 0.00006 0.00085 0.00193
Si21 -0.00015 -0.00041 0.00259
Si22 -0.00249 -0.00054 0.00037
Si23 0.00042 -0.00035 0.01022
Si24 0.00021 0.00027 -0.00061
Ni1 -0.00041 0.00178 0.00042
Ni2 0.00090 -0.00113 0.00123
Ni3 -0.00007 0.00036 -0.00053
Ni4 0.00014 0.00073 0.00052
Ni5 -0.00063 0.00139 -0.00112
Ni6 0.00009 -0.00092 0.00244
Ni7 0.05393 0.00157 0.00007
Ni8 -0.00003 -0.00272 -0.00087
Ni9 0.00210 0.00036 0.00047
Ni10 -0.00036 -0.00086 0.00102
Ni11 0.00082 0.00078 0.00215
Ni12 -0.14659 -0.00107 0.00354
Ni13 -0.00042 0.00133 0.00043
Ni14 -0.00026 0.00014 0.00142
Ni15 -0.00011 -0.00008 -0.00032
Ni16 0.00055 0.00009 -0.00106
Ni17 -0.00041 0.00086 0.00020
Ni18 0.00015 -0.00154 0.00197
Ni19 -0.00065 0.00047 -0.00434
Ni20 0.00025 -0.00126 -0.00284
Ni21 0.00066 0.00008 0.00097
Ni22 -0.00018 0.00003 0.00159
Ni23 -0.00003 0.00174 -0.00348
Ni24 0.00092 0.00048 -0.00268
In1 -0.00003 0.00026 -0.00107
In2 -0.00007 -0.00002 -0.00047
In3 -0.00012 -0.00050 -0.00254
In4 -0.00018 0.00133 0.00105
In5 0.00077 0.00142 -0.00113
In6 -0.00094 -0.00010 0.00166
In7 0.01401 0.00146 0.00174
In8 -0.00066 0.00008 0.00004
In9 -0.00010 0.00104 -0.00318
In10 -0.00018 -0.00028 -0.00057
In11 0.00010 -0.00234 0.00154
In12 -0.00027 -0.00452 0.00191
In13 -0.00002 0.00200 -0.00942
In14 -0.00044 0.00252 -0.00021
In15 0.00021 -0.00045 0.00408
In16 0.00007 0.00139 0.00341

Ni12 moved by -0.01500 0.00000 0.00028
Si1 -0.00007 -0.00384 -0.00283
Si2 -0.00053 0.00170 0.00142
Si3 0.00003 -0.00063 0.00147
Si4 0.00031 0.00065 -0.00273
Si5 -0.00004 -0.00087 -0.00227
Si6 -0.00042 -0.00062 -0.00055
Si7 -0.00173 -0.00131 -0.00209
Si8 -0.00006 0.00465 0.00453
Si9 0.00015 -0.00179 0.00006
Si10 -0.07536 -0.00178 0.00105
Si11 0.00072 0.00025 0.00339
Si12 -0.00003 -0.00062 -0.00086
Si13 -0.00009 -0.00077 -0.00078
Si14 -0.00038 -0.00383 -0.00692
Si15 -0.00021 0.00018 -0.00321
Si16 0.00025 0.00077 -0.00200
Si17 0.00016 0.00006 0.00170
Si18 0.00013 -0.00037 -0.00306
Si19 0.00156 0.00215 0.00413
Si20 -0.00004 0.00082 0.00193
Si21 -0.00010 -0.00038 0.00259
Si22 -0.00249 -0.00054 0.00035
Si23 0.00043 -0.00034 0.01022
Si24 -0.00002 0.00028 -0.00062
Ni1 -0.00051 0.00179 0.00043
Ni2 -0.00004 -0.00114 0.00121
Ni3 -0.00009 0.00036 -0.00052
Ni4 0.00017 0.00074 0.00053
Ni5 0.00043 0.00139 -0.00112
Ni6 0.00018 -0.00092 0.00242
Ni7 -0.05401 0.00142 0.00201
Ni8 -0.00002 -0.00273 -0.00088
Ni9 -0.00195 0.00034 0.00059
Ni10 -0.00045 -0.00086 0.00101
Ni11 0.00080 0.00079 0.00216
Ni12 0.14704 -0.00061 -0.00208
Ni13 -0.00039 0.00133 0.00044
Ni14 -0.00023 0.00012 0.00140
Ni15 -0.00013 -0.00008 -0.00030
Ni16 0.00049 0.00009 -0.00107
Ni17 -0.00042 0.00086 0.00018
Ni18 0.00022 -0.00154 0.00197
Ni19 -0.00064 0.00047 -0.00434
Ni20 -0.00008 -0.00127 -0.00284
Ni21 0.00066 0.00008 0.00099
Ni22 -0.00017 0.00004 0.00159
Ni23 -0.00022 0.00174 -0.00348
Ni24 0.00092 0.00049 -0.00267
In1 0.00029 0.00027 -0.00108
In2 -0.00025 -0.00002 -0.00048
In3 -0.00010 -0.00049 -0.00252
In4 -0.00019 0.00137 0.00105
In5 0.00076 0.00143 -0.00112
In6 0.00097 -0.00012 0.00167
In7 -0.01388 0.00143 0.00237
In8 -0.00067 0.00005 0.00005
In9 -0.00012 0.00105 -0.00320
In10 -0.00015 -0.00029 -0.00059
In11 0.00011 -0.00236 0.00153
In12 0.00038 -0.00451 0.00194
In13 -0.00024 0.00200 -0.00942
In14 -0.00043 0.00253 -0.00021
In15 0.00019 -0.00046 0.00408
In16 -0.00041 0.00139 0.00340

Ni12 moved by -0.00002 0.01500 -0.00033
Si1 -0.00006 -0.00391 -0.00270
Si2 0.00014 0.00225 0.00159
Si3 -0.00004 -0.00082 0.00096
Si4 0.00030 0.00072 -0.00266
Si5 -0.00001 -0.00089 -0.00225
Si6 -0.00009 -0.00043 -0.00050
Si7 0.00004 -0.00145 0.00070
Si8 -0.00006 0.00472 0.00449
Si9 0.00015 -0.00180 0.00004
Si10 -0.00031 0.02655 -0.02277
Si11 -0.00006 0.08534 -0.00413
Si12 -0.00004 -0.00062 -0.00085
Si13 -0.00013 -0.00072 -0.00079
Si14 -0.00037 -0.00384 -0.00693
Si15 -0.00022 0.00018 -0.00322
Si16 0.00030 0.00081 -0.00196
Si17 0.00017 0.00007 0.00174
Si18 0.00013 -0.00033 -0.00309
Si19 0.00157 0.00217 0.00411
Si20 0.00000 0.00069 0.00186
Si21 -0.00012 -0.00033 0.00262
Si22 -0.00249 -0.00056 0.00035
Si23 0.00044 -0.00033 0.01023
Si24 0.00009 0.00028 -0.00059
Ni1 -0.00046 0.00176 0.00031
Ni2 0.00043 -0.00119 0.00117
Ni3 -0.00008 0.00035 -0.00054
Ni4 0.00016 0.00074 0.00047
Ni5 -0.00009 0.00144 -0.00123
Ni6 0.00014 -0.00087 0.00241
Ni7 0.00032 0.04156 0.01876
Ni8 -0.00002 -0.00274 -0.00091
Ni9 0.00008 0.00002 0.00059
Ni10 -0.00039 0.00144 0.00208
Ni11 0.00080 0.00080 0.00214
Ni12 0.00044 -0.15424 0.01510
Ni13 -0.00040 0.00129 0.00053
Ni14 -0.00026 0.00013 0.00142
Ni15 -0.00012 -0.00003 -0.00016
Ni16 0.00053 0.00003 -0.00108
Ni17 -0.00041 0.00086 0.00021
Ni18 0.00018 -0.00160 0.00189
Ni19 -0.00064 0.00045 -0.00434
Ni20 0.00008 -0.00130 -0.00277
Ni21 0.00065 0.00007 0.00100
Ni22 -0.00017 0.00005 0.00160
Ni23 -0.00012 0.00183 -0.00350
Ni24 0.00093 0.00050 -0.00268
In1 0.00014 0.00025 -0.00118
In2 -0.00017 -0.00003 -0.00070
In3 -0.00011 -0.00049 -0.00253
In4 -0.00018 0.00133 0.00106
In5 0.00076 0.00146 -0.00111
In6 0.00003 -0.00034 0.00234
In7 -0.00007 -0.00045 -0.00537
In8 -0.00067 0.00004 0.00008
In9 -0.00011 0.00107 -0.00322
In10 -0.00017 -0.00030 -0.00061
In11 0.00011 -0.00232 0.00153
In12 0.00008 -0.00495 0.00290
In13 -0.00013 0.00214 -0.00959
In14 -0.00044 0.00251 -0.00023
In15 0.00020 -0.00046 0.00409
In16 -0.00017 0.00143 0.00378

Ni12 moved by 0.00002 -0.01500 0.00033
Si1 -0.00005 -0.00375 -0.00297
Si2 0.00013 0.00113 0.00120
Si3 -0.00004 -0.00045 0.00198
Si4 0.00029 0.00057 -0.00280
Si5 -0.00002 -0.00082 -0.00229
Si6 -0.00007 -0.00076 -0.00059
Si7 -0.00007 -0.00108 -0.00448
Si8 -0.00004 0.00456 0.00458
Si9 0.00016 -0.00175 0.00007
Si10 0.00034 -0.02714 0.01995
Si11 0.00034 -0.08771 0.01012
Si12 -0.00005 -0.00063 -0.00085
Si13 -0.00012 -0.00084 -0.00076
Si14 -0.00038 -0.00383 -0.00692
Si15 -0.00019 0.00018 -0.00324
Si16 0.00029 0.00075 -0.00204
Si17 0.00016 0.00005 0.00162
Si18 0.00011 -0.00040 -0.00306
Si19 0.00157 0.00214 0.00417
Si20 0.00002 0.00098 0.00200
Si21 -0.00014 -0.00046 0.00255
Si22 -0.00249 -0.00052 0.00038
Si23 0.00041 -0.00036 0.01021
Si24 0.00010 0.00027 -0.00064
Ni1 -0.00045 0.00181 0.00055
Ni2 0.00043 -0.00109 0.00126
Ni3 -0.00008 0.00037 -0.00051
Ni4 0.00015 0.00073 0.00058
Ni5 -0.00011 0.00134 -0.00101
Ni6 0.00013 -0.00097 0.00245
Ni7 -0.00041 -0.04109 -0.01704
Ni8 -0.00003 -0.00271 -0.00085
Ni9 0.00007 0.00066 0.00049
Ni10 -0.00042 -0.00319 -0.00004
Ni11 0.00081 0.00076 0.00216
Ni12 0.00003 0.15545 -0.01177
Ni13 -0.00041 0.00137 0.00034
Ni14 -0.00023 0.00013 0.00140
Ni15 -0.00013 -0.00013 -0.00046
Ni16 0.00051 0.00015 -0.00105
Ni17 -0.00041 0.00086 0.00017
Ni18 0.00020 -0.00148 0.00205
Ni19 -0.00064 0.00049 -0.00435
Ni20 0.00009 -0.00123 -0.00290
Ni21 0.00067 0.00010 0.00096
Ni22 -0.00018 0.00001 0.00158
Ni23 -0.00013 0.00164 -0.00346
Ni24 0.00091 0.00047 -0.00268
In1 0.00013 0.00028 -0.00095
In2 -0.00015 -0.00001 -0.00022
In3 -0.00011 -0.00050 -0.00253
In4 -0.00019 0.00137 0.00104
In5 0.00076 0.00139 -0.00114
In6 -0.00001 0.00025 0.00098
In7 0.00022 0.00292 0.01033
In8 -0.00066 0.00010 0.00002
In9 -0.00011 0.00103 -0.00315
In10 -0.00016 -0.00027 -0.00055
In11 0.00011 -0.00238 0.00154
In12 0.00003 -0.00409 0.00093
In13 -0.00012 0.00187 -0.00923
In14 -0.00043 0.00255 -0.00019
In15 0.00020 -0.00045 0.00407
In16 -0.00016 0.00136 0.00302

Ni12 moved by -0.00048 -0.00090 0.01497
Si1 -0.00006 -0.00389 -0.00289
Si2 0.00012 0.00108 0.00224
Si3 -0.00006 -0.00075 0.00088
Si4 0.00028 0.00072 -0.00291
Si5 -0.00002 -0.00112 -0.00250
Si6 -0.00010 -0.00039 -0.00150
Si7 0.00003 -0.00202 0.00442
Si8 -0.00005 0.00469 0.00460
Si9 0.00016 -0.00184 0.00008
Si10 -0.00358 -0.02742 0.02509
Si11 0.00022 0.00025 0.00479
Si12 -0.00004 -0.00058 -0.00084
Si13 -0.00012 -0.00078 -0.00084
Si14 -0.00038 -0.00384 -0.00691
Si15 -0.00020 0.00015 -0.00319
Si16 0.00029 0.00085 -0.00185
Si17 0.00017 0.00013 0.00181
Si18 0.00013 -0.00029 -0.00304
Si19 0.00158 0.00217 0.00408
Si20 0.00000 0.00075 0.00160
Si21 -0.00011 -0.00069 0.00321
Si22 -0.00249 -0.00057 0.00032
Si23 0.00045 -0.00030 0.01025
Si24 0.00007 0.00055 -0.00135
Ni1 -0.00044 0.00175 0.00100
Ni2 0.00043 -0.00186 0.00212
Ni3 -0.00008 0.00049 -0.00057
Ni4 0.00016 0.00068 0.00064
Ni5 -0.00005 0.00154 0.00050
Ni6 0.00013 -0.00093 0.00266
Ni7 -0.00290 0.01457 -0.00363
Ni8 -0.00003 -0.00281 -0.00101
Ni9 0.00009 0.00227 0.00812
Ni10 -0.00032 -0.00215 0.00488
Ni11 0.00081 0.00080 0.00224
Ni12 0.00680 0.02069 -0.05879
Ni13 -0.00039 0.00130 0.00030
Ni14 -0.00027 0.00009 0.00128
Ni15 -0.00012 0.00009 -0.00034
Ni16 0.00052 0.00008 -0.00079
Ni17 -0.00042 0.00086 0.00021
Ni18 0.00018 -0.00166 0.00196
Ni19 -0.00065 0.00048 -0.00430
Ni20 0.00008 -0.00140 -0.00182
Ni21 0.00067 0.00006 0.00097
Ni22 -0.00018 0.00005 0.00160
Ni23 -0.00014 0.00195 -0.00438
Ni24 0.00091 0.00048 -0.00270
In1 0.00014 0.00010 -0.00106
In2 -0.00016 -0.00012 -0.00047
In3 -0.00011 -0.00047 -0.00251
In4 -0.00018 0.00137 0.00104
In5 0.00076 0.00146 -0.00112
In6 0.00008 -0.00598 0.00182
In7 -0.00029 -0.00220 0.01959
In8 -0.00065 0.00003 0.00009
In9 -0.00011 0.00109 -0.00313
In10 -0.00017 -0.00033 -0.00054
In11 0.00011 -0.00232 0.00151
In12 0.00005 -0.00181 0.00079
In13 -0.00015 0.00219 -0.01021
In14 -0.00044 0.00252 -0.00021
In15 0.00019 -0.00048 0.00409
In16 -0.00016 0.00065 0.00456

Ni12 moved by 0.00048 0.00090 -0.01497
Si1 -0.00006 -0.00378 -0.00278
Si2 0.00016 0.00224 0.00064
Si3 -0.00002 -0.00053 0.00203
Si4 0.00030 0.00057 -0.00255
Si5 -0.00001 -0.00059 -0.00205
Si6 -0.00005 -0.00080 0.00039
Si7 -0.00003 0.00015 -0.00746
Si8 -0.00005 0.00459 0.00447
Si9 0.00015 -0.00171 0.00004
Si10 0.00325 0.02615 -0.02865
Si11 0.00008 -0.00002 0.00230
Si12 -0.00004 -0.00067 -0.00087
Si13 -0.00013 -0.00079 -0.00071
Si14 -0.00037 -0.00383 -0.00695
Si15 -0.00021 0.00021 -0.00326
Si16 0.00030 0.00070 -0.00216
Si17 0.00016 -0.00001 0.00154
Si18 0.00011 -0.00044 -0.00312
Si19 0.00156 0.00214 0.00420
Si20 0.00002 0.00092 0.00226
Si21 -0.00014 -0.00009 0.00195
Si22 -0.00249 -0.00050 0.00040
Si23 0.00040 -0.00039 0.01019
Si24 0.00012 0.00002 0.00011
Ni1 -0.00048 0.00182 -0.00014
Ni2 0.00043 -0.00040 0.00035
Ni3 -0.00008 0.00023 -0.00049
Ni4 0.00015 0.00080 0.00042
Ni5 -0.00014 0.00124 -0.00270
Ni6 0.00013 -0.00092 0.00221
Ni7 0.00268 -0.01432 0.00417
Ni8 -0.00002 -0.00265 -0.00074
Ni9 0.00006 -0.00158 -0.00703
Ni10 -0.00049 0.00024 -0.00280
Ni11 0.00081 0.00077 0.00206
Ni12 -0.00598 -0.02201 0.06268
Ni13 -0.00042 0.00136 0.00059
Ni14 -0.00022 0.00017 0.00153
Ni15 -0.00012 -0.00024 -0.00028
Ni16 0.00052 0.00009 -0.00135
Ni17 -0.00041 0.00085 0.00017
Ni18 0.00020 -0.00142 0.00198
Ni19 -0.00063 0.00046 -0.00439
Ni20 0.00009 -0.00113 -0.00385
Ni21 0.00064 0.00010 0.00099
Ni22 -0.00017 0.00002 0.00158
Ni23 -0.00011 0.00150 -0.00251
Ni24 0.00094 0.00050 -0.00266
In1 0.00013 0.00043 -0.00109
In2 -0.00016 0.00008 -0.00046
In3 -0.00011 -0.00052 -0.00255
In4 -0.00018 0.00133 0.00106
In5 0.00076 0.00139 -0.00113
In6 -0.00006 0.00585 0.00143
In7 0.00053 0.00507 -0.01528
In8 -0.00068 0.00011 0.00000
In9 -0.00011 0.00100 -0.00326
In10 -0.00016 -0.00024 -0.00062
In11 0.00011 -0.00238 0.00156
In12 0.00007 -0.00720 0.00312
In13 -0.00011 0.00179 -0.00860
In14 -0.00043 0.00253 -0.00021
In15 0.00021 -0.00043 0.00407
In16 -0.00017 0.00214 0.00222

Ni13 moved by 0.01500 0.00000 -0.00028
Si1 -0.00006 -0.00383 -0.00284
Si2 0.00014 0.00168 0.00141
Si3 -0.00004 -0.00063 0.00146
Si4 0.00030 0.00064 -0.00274
Si5 -0.00002 -0.00086 -0.00226
Si6 -0.00007 -0.00060 -0.00054
Si7 -0.00004 -0.00137 -0.00212
Si8 -0.00005 0.00464 0.00454
Si9 0.00015 -0.00179 0.00006
Si10 -0.00001 -0.00014 -0.00188
Si11 0.00014 0.00004 0.00335
Si12 -0.00005 -0.00063 -0.00086
Si13 0.03298 -0.00088 0.00004
Si14 -0.00026 -0.00376 -0.00685
Si15 -0.00021 0.00017 -0.00319
Si16 -0.00577 0.00056 -0.00188
Si17 0.07903 0.00176 -0.00138
Si18 0.00104 -0.00039 -0.00316
Si19 0.00158 0.00209 0.00417
Si20 0.00081 0.00085 0.00189
Si21 0.00161 -0.00040 0.00255
Si22 -0.00248 -0.00052 0.00038
Si23 0.00041 -0.00039 0.01020
Si24 0.00014 0.00028 -0.00062
Ni1 -0.00046 0.00178 0.00041
Ni2 0.00043 -0.00114 0.00122
Ni3 -0.00008 0.00036 -0.00054
Ni4 0.00015 0.00074 0.00053
Ni5 -0.00011 0.00139 -0.00114
Ni6 0.00014 -0.00092 0.00245
Ni7 -0.00005 0.00016 0.00038
Ni8 -0.00001 -0.00273 -0.00088
Ni9 0.00007 0.00034 0.00056
Ni10 -0.00040 -0.00088 0.00100
Ni11 0.00080 0.00079 0.00216
Ni12 0.00024 -0.00058 0.00242
Ni13 -0.12898 0.00120 0.00406
Ni14 -0.00049 0.00011 0.00135
Ni15 -0.00997 -0.00005 -0.00023
Ni16 -0.01305 -0.00007 -0.00113
Ni17 -0.00029 0.00085 0.00020
Ni18 0.04806 -0.00265 0.00041
Ni19 -0.00066 0.00048 -0.00431
Ni20 -0.00056 -0.00128 -0.00279
Ni21 0.00074 0.00011 0.00085
Ni22 -0.00005 0.00003 0.00151
Ni23 0.00045 0.00174 -0.00350
Ni24 0.00091 0.00047 -0.00254
In1 0.00013 0.00027 -0.00106
In2 -0.00015 -0.00002 -0.00046
In3 -0.00010 -0.00051 -0.00254
In4 -0.00019 0.00135 0.00105
In5 0.00075 0.00142 -0.00113
In6 0.00001 -0.00005 0.00170
In7 0.00008 0.00124 0.00252
In8 -0.00066 0.00007 0.00004
In9 0.00008 0.00110 -0.00316
In10 -0.00579 -0.00030 -0.00044
In11 0.00012 -0.00236 0.00153
In12 0.00007 -0.00454 0.00191
In13 -0.00007 0.00203 -0.00941
In14 -0.00045 0.00253 -0.00018
In15 0.00020 -0.00043 0.00403
In16 -0.00014 0.00139 0.00341

Ni13 moved by -0.01500 0.00000 0.00028
Si1 -0.00006 -0.00384 -0.00283
Si2 0.00013 0.00171 0.00142
Si3 -0.00004 -0.00064 0.00147
Si4 0.00029 0.00065 -0.00272
Si5 -0.00002 -0.00086 -0.00227
Si6 -0.00009 -0.00059 -0.00054
Si7 0.00000 -0.00139 -0.00212
Si8 -0.00005 0.00464 0.00453
Si9 0.00016 -0.00177 0.00005
Si10 0.00002 -0.00012 -0.00185
Si11 0.00015 0.00004 0.00334
Si12 -0.00003 -0.00062 -0.00085
Si13 -0.03318 -0.00082 0.00089
Si14 -0.00049 -0.00391 -0.00700
Si15 -0.00020 0.00019 -0.00327
Si16 0.00636 0.00061 -0.00218
Si17 -0.07874 0.00142 0.00187
Si18 -0.00080 -0.00034 -0.00303
Si19 0.00156 0.00223 0.00412
Si20 -0.00078 0.00078 0.00195
Si21 -0.00187 -0.00038 0.00260
Si22 -0.00250 -0.00055 0.00034
Si23 0.00043 -0.00029 0.01024
Si24 0.00005 0.00026 -0.00061
Ni1 -0.00046 0.00179 0.00044
Ni2 0.00043 -0.00116 0.00122
Ni3 -0.00007 0.00036 -0.00051
Ni4 0.00016 0.00072 0.00051
Ni5 -0.00009 0.00139 -0.00112
Ni6 0.00013 -0.00092 0.00241
Ni7 -0.00005 0.00018 0.00040
Ni8 -0.00004 -0.00272 -0.00088
Ni9 0.00008 0.00035 0.00055
Ni10 -0.00041 -0.00089 0.00098
Ni11 0.00082 0.00078 0.00215
Ni12 0.00026 -0.00058 0.00238
Ni13 0.12819 0.00150 -0.00060
Ni14 0.00001 0.00015 0.00143
Ni15 0.00972 -0.00003 -0.00060
Ni16 0.01409 0.00002 -0.00148
Ni17 -0.00054 0.00087 0.00018
Ni18 -0.04771 -0.00290 0.00205
Ni19 -0.00062 0.00046 -0.00439
Ni20 0.00073 -0.00125 -0.00285
Ni21 0.00057 0.00005 0.00111
Ni22 -0.00030 0.00005 0.00166
Ni23 -0.00070 0.00175 -0.00347
Ni24 0.00094 0.00050 -0.00282
In1 0.00013 0.00027 -0.00107
In2 -0.00016 -0.00002 -0.00047
In3 -0.00013 -0.00048 -0.00251
In4 -0.00018 0.00134 0.00105
In5 0.00077 0.00143 -0.00112
In6 0.00002 -0.00005 0.00168
In7 0.00007 0.00124 0.00254
In8 -0.00067 0.00007 0.00005
In9 -0.00030 0.00097 -0.00325
In10 0.00547 -0.00019 -0.00060
In11 0.00010 -0.00234 0.00155
In12 0.00004 -0.00452 0.00191
In13 -0.00018 0.00199 -0.00939
In14 -0.00042 0.00253 -0.00024
In15 0.00020 -0.00048 0.00413
In16 -0.00019 0.00140 0.00340

Ni13 moved by -0.00002 0.01500 -0.00033
Si1 -0.00006 -0.00383 -0.00285
Si2 0.00014 0.00166 0.00137
Si3 -0.00005 -0.00061 0.00149
Si4 0.00029 0.00064 -0.00274
Si5 -0.00002 -0.00090 -0.00228
Si6 -0.00007 -0.00066 -0.00051
Si7 -0.00001 -0.00131 -0.00216
Si8 -0.00006 0.00466 0.00456
Si9 0.00015 -0.00179 0.00007
Si10 0.00001 -0.00016 -0.00186
Si11 0.00015 0.00008 0.00339
Si12 -0.00004 -0.00064 -0.00082
Si13 -0.00026 0.00124 -0.00537
Si14 -0.00035 -0.00396 -0.00697
Si15 -0.00021 0.00041 -0.00265
Si16 0.00020 0.08054 -0.00405
Si17 -0.00015 0.02940 -0.01737
Si18 0.00014 0.00036 -0.00308
Si19 0.00160 0.00223 0.00413
Si20 0.00002 0.00058 0.00283
Si21 -0.00013 0.00109 0.00238
Si22 -0.00248 -0.00055 0.00037
Si23 0.00039 -0.00036 0.01022
Si24 0.00012 -0.00010 0.00101
Ni1 -0.00045 0.00178 0.00042
Ni2 0.00043 -0.00111 0.00126
Ni3 -0.00008 0.00034 -0.00053
Ni4 0.00016 0.00077 0.00052
Ni5 -0.00011 0.00140 -0.00111
Ni6 0.00013 -0.00091 0.00248
Ni7 -0.00005 0.00015 0.00025
Ni8 -0.00003 -0.00273 -0.00091
Ni9 0.00007 0.00031 0.00057
Ni10 -0.00041 -0.00085 0.00100
Ni11 0.00081 0.00079 0.00214
Ni12 0.00025 -0.00062 0.00237
Ni13 -0.00067 -0.15939 -0.01486
Ni14 -0.00022 0.00060 0.00116
Ni15 -0.00035 0.00533 -0.01243
Ni16 0.00100 0.00609 0.02542
Ni17 -0.00048 0.00080 -0.00047
Ni18 0.00056 0.03465 0.01938
Ni19 -0.00062 0.00040 -0.00430
Ni20 0.00010 -0.00265 -0.00296
Ni21 0.00069 0.00015 0.00095
Ni22 -0.00022 0.00004 0.00133
Ni23 -0.00015 0.00172 -0.00433
Ni24 0.00089 0.00057 -0.00262
In1 0.00012 0.00026 -0.00109
In2 -0.00015 0.00001 -0.00050
In3 -0.00012 -0.00046 -0.00251
In4 -0.00019 0.00131 0.00109
In5 0.00076 0.00141 -0.00116
In6 0.00001 0.00005 0.00177
In7 0.00008 0.00128 0.00254
In8 -0.00066 0.00009 0.00002
In9 -0.00009 0.00072 -0.00236
In10 0.00000 0.00128 0.00753
In11 0.00012 -0.00237 0.00154
In12 0.00006 -0.00465 0.00188
In13 -0.00013 0.00209 -0.00949
In14 -0.00044 0.00253 -0.00025
In15 0.00021 -0.00043 0.00411
In16 -0.00017 0.00121 0.00307

Ni13 moved by 0.00002 -0.01500 0.00033
Si1 -0.00006 -0.00384 -0.00281
Si2 0.00013 0.00174 0.00145
Si3 -0.00003 -0.00065 0.00145
Si4 0.00030 0.00065 -0.00271
Si5 -0.00002 -0.00081 -0.00225
Si6 -0.00009 -0.00052 -0.00057
Si7 -0.00002 -0.00144 -0.00209
Si8 -0.00005 0.00463 0.00452
Si9 0.00016 -0.00177 0.00005
Si10 0.00001 -0.00011 -0.00186
Si11 0.00014 0.00000 0.00330
Si12 -0.00004 -0.00062 -0.00089
Si13 0.00001 -0.00285 0.00356
Si14 -0.00040 -0.00371 -0.00689
Si15 -0.00020 -0.00005 -0.00378
Si16 0.00039 -0.07770 0.00066
Si17 0.00047 -0.02920 0.02018
Si18 0.00011 -0.00112 -0.00308
Si19 0.00154 0.00208 0.00415
Si20 0.00000 0.00105 0.00112
Si21 -0.00012 -0.00186 0.00277
Si22 -0.00250 -0.00052 0.00035
Si23 0.00046 -0.00033 0.01022
Si24 0.00007 0.00063 -0.00226
Ni1 -0.00047 0.00179 0.00044
Ni2 0.00043 -0.00119 0.00118
Ni3 -0.00008 0.00038 -0.00052
Ni4 0.00015 0.00070 0.00052
Ni5 -0.00009 0.00138 -0.00114
Ni6 0.00014 -0.00093 0.00238
Ni7 -0.00005 0.00019 0.00053
Ni8 -0.00002 -0.00272 -0.00084
Ni9 0.00008 0.00037 0.00055
Ni10 -0.00040 -0.00092 0.00098
Ni11 0.00081 0.00077 0.00217
Ni12 0.00026 -0.00054 0.00242
Ni13 -0.00013 0.16107 0.01598
Ni14 -0.00027 -0.00034 0.00163
Ni15 0.00012 -0.00567 0.01234
Ni16 0.00004 -0.00604 -0.02718
Ni17 -0.00035 0.00091 0.00082
Ni18 -0.00020 -0.03788 -0.01647
Ni19 -0.00066 0.00054 -0.00439
Ni20 0.00007 0.00016 -0.00273
Ni21 0.00062 0.00000 0.00102
Ni22 -0.00014 0.00004 0.00185
Ni23 -0.00010 0.00177 -0.00258
Ni24 0.00095 0.00041 -0.00274
In1 0.00014 0.00028 -0.00104
In2 -0.00017 -0.00005 -0.00043
In3 -0.00011 -0.00053 -0.00255
In4 -0.00018 0.00138 0.00101
In5 0.00076 0.00144 -0.00109
In6 0.00002 -0.00015 0.00161
In7 0.00007 0.00120 0.00251
In8 -0.00067 0.00005 0.00007
In9 -0.00013 0.00135 -0.00410
In10 -0.00033 -0.00170 -0.00854
In11 0.00009 -0.00232 0.00153
In12 0.00005 -0.00443 0.00195
In13 -0.00013 0.00192 -0.00934
In14 -0.00043 0.00253 -0.00017
In15 0.00020 -0.00049 0.00405
In16 -0.00017 0.00157 0.00373

Ni13 moved by -0.00048 -0.00090 0.01497
Si1 -0.00007 -0.00380 -0.00288
Si2 0.00014 0.00163 0.00138
Si3 -0.00004 -0.00060 0.00137
Si4 0.00031 0.00059 -0.00281
Si5 -0.00002 -0.00089 -0.00224
Si6 -0.00009 -0.00064 -0.00054
Si7 -0.00002 -0.00133 -0.00224
Si8 -0.00006 0.00463 0.00463
Si9 0.00014 -0.00178 0.00005
Si10 0.00001 -0.00023 -0.00175
Si11 0.00015 0.00017 0.00327
Si12 -0.00004 -0.00062 -0.00098
Si13 -0.00124 0.00089 0.02328
Si14 -0.00059 -0.00336 -0.00805
Si15 -0.00030 -0.00024 -0.00422
Si16 0.00074 -0.00623 0.00564
Si17 -0.00346 -0.02511 0.02257
Si18 0.00008 -0.00072 -0.00550
Si19 0.00157 0.00205 0.00398
Si20 0.00001 0.00029 0.00379
Si21 -0.00015 -0.00036 0.00469
Si22 -0.00237 -0.00079 0.00029
Si23 0.00060 -0.00007 0.01040
Si24 0.00009 0.00078 0.00065
Ni1 -0.00046 0.00174 0.00044
Ni2 0.00043 -0.00109 0.00117
Ni3 -0.00006 0.00036 -0.00063
Ni4 0.00014 0.00080 0.00060
Ni5 -0.00009 0.00139 -0.00103
Ni6 0.00014 -0.00089 0.00252
Ni7 -0.00005 0.00009 0.00021
Ni8 -0.00002 -0.00274 -0.00091
Ni9 0.00007 0.00022 0.00057
Ni10 -0.00041 -0.00071 0.00111
Ni11 0.00081 0.00076 0.00224
Ni12 0.00024 -0.00049 0.00225
Ni13 0.00320 -0.00785 -0.14634
Ni14 -0.00014 0.00001 0.00496
Ni15 0.00076 -0.00810 0.02109
Ni16 0.00204 0.02280 0.04462
Ni17 -0.00037 0.00010 -0.00092
Ni18 -0.00236 0.01647 -0.00597
Ni19 -0.00054 0.00049 -0.00470
Ni20 -0.00003 -0.00109 -0.01038
Ni21 0.00058 0.00005 0.00125
Ni22 -0.00029 0.00009 0.00238
Ni23 -0.00012 0.00173 -0.00238
Ni24 0.00102 0.00037 -0.00306
In1 0.00014 0.00021 -0.00108
In2 -0.00016 0.00004 -0.00048
In3 -0.00006 -0.00054 -0.00244
In4 -0.00014 0.00140 0.00102
In5 0.00080 0.00141 -0.00114
In6 0.00002 0.00003 0.00182
In7 0.00006 0.00123 0.00253
In8 -0.00070 -0.00001 0.00015
In9 -0.00009 0.00346 -0.00074
In10 0.00066 0.00547 0.03520
In11 0.00007 -0.00234 0.00144
In12 0.00007 -0.00421 0.00226
In13 -0.00014 0.00137 -0.00953
In14 -0.00048 0.00255 -0.00027
In15 0.00021 -0.00050 0.00417
In16 -0.00017 0.00160 0.00320

Ni13 moved by 0.00048 0.00090 -0.01497
Si1 -0.00005 -0.00387 -0.00278
Si2 0.00014 0.00176 0.00144
Si3 -0.00004 -0.00067 0.00156
Si4 0.00028 0.00070 -0.00264
Si5 -0.00002 -0.00082 -0.00229
Si6 -0.00007 -0.00055 -0.00054
Si7 -0.00002 -0.00143 -0.00201
Si8 -0.00004 0.00465 0.00445
Si9 0.00017 -0.00177 0.00006
Si10 0.00000 -0.00004 -0.00197
Si11 0.00014 -0.00009 0.00343
Si12 -0.00004 -0.00063 -0.00073
Si13 0.00078 -0.00265 -0.02374
Si14 -0.00016 -0.00431 -0.00580
Si15 -0.00011 0.00061 -0.00225
Si16 -0.00016 0.00760 -0.00991
Si17 0.00412 0.02592 -0.01947
Si18 0.00017 -0.00006 -0.00065
Si19 0.00157 0.00229 0.00432
Si20 0.00000 0.00131 0.00022
Si21 -0.00010 -0.00040 0.00062
Si22 -0.00261 -0.00029 0.00043
Si23 0.00024 -0.00061 0.01005
Si24 0.00010 -0.00020 -0.00193
Ni1 -0.00045 0.00182 0.00041
Ni2 0.00043 -0.00121 0.00127
Ni3 -0.00009 0.00036 -0.00042
Ni4 0.00016 0.00067 0.00045
Ni5 -0.00011 0.00139 -0.00123
Ni6 0.00013 -0.00095 0.00234
Ni7 -0.00005 0.00025 0.00055
Ni8 -0.00003 -0.00272 -0.00084
Ni9 0.00008 0.00046 0.00054
Ni10 -0.00040 -0.00105 0.00086
Ni11 0.00081 0.00080 0.00207
Ni12 0.00026 -0.00067 0.00252
Ni13 -0.00431 0.01015 0.14574
Ni14 -0.00034 0.00027 -0.00226
Ni15 -0.00094 0.00690 -0.02015
Ni16 -0.00092 -0.02124 -0.04451
Ni17 -0.00045 0.00165 0.00138
Ni18 0.00285 -0.01947 0.01011
Ni19 -0.00074 0.00045 -0.00401
Ni20 0.00019 -0.00139 0.00445
Ni21 0.00073 0.00011 0.00072
Ni22 -0.00007 -0.00002 0.00078
Ni23 -0.00013 0.00183 -0.00459
Ni24 0.00083 0.00060 -0.00230
In1 0.00013 0.00032 -0.00105
In2 -0.00015 -0.00008 -0.00044
In3 -0.00016 -0.00045 -0.00262
In4 -0.00022 0.00129 0.00108
In5 0.00073 0.00144 -0.00112
In6 0.00001 -0.00011 0.00156
In7 0.00008 0.00125 0.00254
In8 -0.00063 0.00015 -0.00005
In9 -0.00014 -0.00127 -0.00584
In10 -0.00106 -0.00666 -0.03917
In11 0.00014 -0.00236 0.00163
In12 0.00004 -0.00487 0.00159
In13 -0.00012 0.00264 -0.00929
In14 -0.00039 0.00250 -0.00016
In15 0.00019 -0.00041 0.00400
In16 -0.00016 0.00117 0.00359

Ni14 moved by 0.01500 0.00000 -0.00028
Si1 -0.00004 -0.00385 -0.00278
Si2 0.00014 0.00171 0.00140
Si3 -0.00004 -0.00063 0.00148
Si4 0.00027 0.00065 -0.00272
Si5 0.00000 -0.00086 -0.00224
Si6 -0.00008 -0.00058 -0.00059
Si7 -0.00003 -0.00139 -0.00211
Si8 -0.00004 0.00466 0.00452
Si9 0.00015 -0.00177 0.00008
Si10 0.00001 -0.00013 -0.00184
Si11 0.00015 0.00004 0.00337
Si12 -0.00005 -0.00062 -0.00092
Si13 -0.00006 -0.00077 -0.00075
Si14 0.03840 -0.00300 -0.01113
Si15 -0.00591 0.00048 -0.00278
Si16 0.00027 0.00080 -0.00205
Si17 0.00136 -0.00007 0.00165
Si18 0.08041 -0.00178 -0.00402
Si19 0.00206 0.00208 0.00361
Si20 0.00003 0.00086 0.00197
Si21 -0.00014 -0.00041 0.00262
Si22 -0.00179 -0.00077 -0.00145
Si23 0.00063 -0.00024 0.01013
Si24 0.00010 0.00027 -0.00061
Ni1 -0.00046 0.00179 0.00045
Ni2 0.00043 -0.00116 0.00123
Ni3 -0.00007 0.00039 -0.00052
Ni4 0.00013 0.00069 0.00050
Ni5 -0.00009 0.00140 -0.00112
Ni6 0.00012 -0.00094 0.00240
Ni7 -0.00004 0.00018 0.00036
Ni8 -0.00004 -0.00274 -0.00080
Ni9 0.00007 0.00034 0.00057
Ni10 -0.00041 -0.00087 0.00099
Ni11 0.00081 0.00076 0.00213
Ni12 0.00023 -0.00059 0.00237
Ni13 -0.00065 0.00135 0.00048
Ni14 -0.13882 0.00016 0.00560
Ni15 -0.00005 -0.00009 -0.00038
Ni16 0.00065 0.00012 -0.00109
Ni17 0.04906 0.00076 -0.00094
Ni18 0.00034 -0.00154 0.00200
Ni19 -0.00073 0.00107 -0.00299
Ni20 0.00007 -0.00129 -0.00294
Ni21 -0.00768 -0.00046 0.00107
Ni22 -0.01301 0.00118 0.00237
Ni23 -0.00010 0.00175 -0.00347
Ni24 0.00100 -0.00007 -0.00141
In1 0.00013 0.00028 -0.00110
In2 -0.00016 -0.00003 -0.00044
In3 -0.00013 -0.00051 -0.00245
In4 -0.00016 0.00139 0.00104
In5 0.00079 0.00141 -0.00110
In6 0.00002 -0.00003 0.00170
In7 0.00006 0.00124 0.00254
In8 -0.00064 0.00001 0.00015
In9 -0.00613 0.00115 -0.00277
In10 0.00012 -0.00028 -0.00050
In11 0.00011 -0.00234 0.00144
In12 0.00004 -0.00453 0.00192
In13 -0.00012 0.00202 -0.00943
In14 -0.00048 0.00254 -0.00006
In15 0.00014 -0.00055 0.00399
In16 -0.00017 0.00139 0.00337

Ni14 moved by -0.01500 0.00000 0.00028
Si1 -0.00008 -0.00382 -0.00289
Si2 0.00014 0.00169 0.00143
Si3 -0.00004 -0.00064 0.00145
Si4 0.00032 0.00064 -0.00273
Si5 -0.00003 -0.00085 -0.00230
Si6 -0.00008 -0.00061 -0.00049
Si7 -0.00001 -0.00137 -0.00214
Si8 -0.00006 0.00462 0.00456
Si9 0.00016 -0.00178 0.00003
Si10 0.00000 -0.00014 -0.00188
Si11 0.00014 0.00004 0.00331
Si12 -0.00003 -0.00063 -0.00078
Si13 -0.00018 -0.00079 -0.00081
Si14 -0.03926 -0.00444 -0.00557
Si15 0.00551 0.00028 -0.00363
Si16 0.00032 0.00075 -0.00196
Si17 -0.00103 0.00018 0.00177
Si18 -0.08020 -0.00210 0.00075
Si19 0.00110 0.00227 0.00471
Si20 -0.00001 0.00080 0.00188
Si21 -0.00011 -0.00037 0.00255
Si22 -0.00319 -0.00031 0.00222
Si23 0.00021 -0.00043 0.01033
Si24 0.00009 0.00028 -0.00061
Ni1 -0.00046 0.00178 0.00040
Ni2 0.00043 -0.00114 0.00120
Ni3 -0.00008 0.00033 -0.00053
Ni4 0.00017 0.00078 0.00054
Ni5 -0.00010 0.00139 -0.00114
Ni6 0.00015 -0.00090 0.00246
Ni7 -0.00006 0.00016 0.00043
Ni8 -0.00002 -0.00271 -0.00095
Ni9 0.00008 0.00034 0.00055
Ni10 -0.00040 -0.00089 0.00099
Ni11 0.00081 0.00080 0.00217
Ni12 0.00027 -0.00057 0.00242
Ni13 -0.00016 0.00130 0.00042
Ni14 0.13846 -0.00003 -0.00498
Ni15 -0.00020 -0.00007 -0.00023
Ni16 0.00039 0.00006 -0.00103
Ni17 -0.04987 0.00350 0.00280
Ni18 0.00004 -0.00156 0.00194
Ni19 -0.00059 -0.00011 -0.00574
Ni20 0.00010 -0.00123 -0.00271
Ni21 0.00897 0.00054 0.00112
Ni22 0.01272 -0.00086 0.00124
Ni23 -0.00015 0.00172 -0.00349
Ni24 0.00083 0.00103 -0.00396
In1 0.00013 0.00026 -0.00103
In2 -0.00015 -0.00001 -0.00049
In3 -0.00009 -0.00049 -0.00261
In4 -0.00021 0.00130 0.00105
In5 0.00074 0.00144 -0.00114
In6 0.00001 -0.00007 0.00168
In7 0.00008 0.00124 0.00251
In8 -0.00069 0.00012 -0.00005
In9 0.00588 0.00086 -0.00377
In10 -0.00045 -0.00027 -0.00065
In11 0.00011 -0.00236 0.00163
In12 0.00007 -0.00453 0.00191
In13 -0.00013 0.00199 -0.00940
In14 -0.00040 0.00253 -0.00037
In15 0.00026 -0.00036 0.00418
In16 -0.00016 0.00140 0.00343

Ni14 moved by -0.00002 0.01500 -0.00033
Si1 -0.00005 -0.00382 -0.00281
Si2 0.00015 0.00170 0.00143
Si3 -0.00003 -0.00062 0.00147
Si4 0.00030 0.00062 -0.00275
Si5 -0.00001 -0.00082 -0.00223
Si6 -0.00009 -0.00057 -0.00054
Si7 -0.00001 -0.00140 -0.00213
Si8 -0.00005 0.00459 0.00451
Si9 0.00016 -0.00178 -0.00003
Si10 0.00000 -0.00013 -0.00182
Si11 0.00014 0.00003 0.00331
Si12 -0.00006 -0.00067 -0.00099
Si13 -0.00013 -0.00074 -0.00081
Si14 -0.00017 -0.00273 -0.01243
Si15 -0.00029 0.07723 -0.00536
Si16 0.00029 0.00097 -0.00151
Si17 0.00017 0.00094 0.00192
Si18 0.00052 0.02879 -0.02182
Si19 0.00187 0.00328 0.00550
Si20 0.00000 0.00077 0.00192
Si21 -0.00012 -0.00031 0.00269
Si22 -0.00268 -0.00030 0.00007
Si23 0.00030 0.00034 0.01025
Si24 0.00010 0.00020 -0.00054
Ni1 -0.00047 0.00173 0.00036
Ni2 0.00042 -0.00115 0.00123
Ni3 -0.00008 0.00038 -0.00054
Ni4 0.00016 0.00075 0.00059
Ni5 -0.00010 0.00138 -0.00112
Ni6 0.00013 -0.00091 0.00243
Ni7 -0.00006 0.00020 0.00042
Ni8 -0.00003 -0.00270 -0.00075
Ni9 0.00008 0.00036 0.00056
Ni10 -0.00040 -0.00090 0.00100
Ni11 0.00082 0.00081 0.00232
Ni12 0.00026 -0.00058 0.00236
Ni13 -0.00043 0.00180 0.00026
Ni14 -0.00032 -0.15833 -0.01572
Ni15 -0.00010 -0.00004 -0.00017
Ni16 0.00053 0.00008 -0.00135
Ni17 -0.00171 0.03898 0.01897
Ni18 0.00013 -0.00169 0.00122
Ni19 0.00045 0.00048 -0.00598
Ni20 0.00008 -0.00126 -0.00294
Ni21 0.00062 0.00418 -0.00840
Ni22 0.00011 0.00456 0.02678
Ni23 -0.00012 0.00175 -0.00354
Ni24 0.00036 0.00077 -0.00146
In1 0.00014 0.00025 -0.00107
In2 -0.00016 -0.00001 -0.00045
In3 -0.00022 -0.00072 -0.00245
In4 -0.00016 0.00129 0.00081
In5 0.00073 0.00143 -0.00112
In6 0.00001 -0.00006 0.00168
In7 0.00008 0.00124 0.00252
In8 -0.00065 0.00001 0.00006
In9 0.00007 0.00226 0.00469
In10 -0.00017 -0.00062 0.00031
In11 0.00006 -0.00230 0.00149
In12 0.00006 -0.00452 0.00195
In13 -0.00012 0.00199 -0.00941
In14 -0.00038 0.00261 -0.00030
In15 0.00030 -0.00049 0.00406
In16 -0.00018 0.00138 0.00338

Ni14 moved by 0.00002 -0.01500 0.00033
Si1 -0.00006 -0.00384 -0.00285
Si2 0.00013 0.00170 0.00139
Si3 -0.00005 -0.00065 0.00146
Si4 0.00029 0.00067 -0.00270
Si5 -0.00002 -0.00089 -0.00230
Si6 -0.00007 -0.00062 -0.00054
Si7 -0.00003 -0.00136 -0.00212
Si8 -0.00005 0.00469 0.00457
Si9 0.00015 -0.00177 0.00015
Si10 0.00001 -0.00013 -0.00190
Si11 0.00015 0.00005 0.00338
Si12 -0.00002 -0.00058 -0.00071
Si13 -0.00012 -0.00082 -0.00073
Si14 -0.00060 -0.00491 -0.00113
Si15 -0.00009 -0.07803 -0.00182
Si16 0.00029 0.00057 -0.00251
Si17 0.00016 -0.00080 0.00145
Si18 -0.00029 -0.02960 0.01623
Si19 0.00125 0.00106 0.00271
Si20 0.00002 0.00090 0.00193
Si21 -0.00013 -0.00048 0.00248
Si22 -0.00230 -0.00077 0.00067
Si23 0.00056 -0.00104 0.01016
Si24 0.00010 0.00034 -0.00069
Ni1 -0.00045 0.00184 0.00050
Ni2 0.00044 -0.00115 0.00121
Ni3 -0.00007 0.00035 -0.00051
Ni4 0.00015 0.00071 0.00045
Ni5 -0.00010 0.00140 -0.00113
Ni6 0.00014 -0.00094 0.00242
Ni7 -0.00004 0.00014 0.00037
Ni8 -0.00003 -0.00275 -0.00100
Ni9 0.00007 0.00032 0.00056
Ni10 -0.00041 -0.00086 0.00098
Ni11 0.00080 0.00076 0.00197
Ni12 0.00024 -0.00058 0.00243
Ni13 -0.00038 0.00086 0.00062
Ni14 -0.00012 0.15934 0.01821
Ni15 -0.00014 -0.00011 -0.00045
Ni16 0.00051 0.00010 -0.00077
Ni17 0.00085 -0.03709 -0.01751
Ni18 0.00024 -0.00138 0.00275
Ni19 -0.00174 0.00046 -0.00271
Ni20 0.00009 -0.00127 -0.00273
Ni21 0.00069 -0.00387 0.00990
Ni22 -0.00044 -0.00433 -0.02391
Ni23 -0.00013 0.00172 -0.00342
Ni24 0.00148 0.00020 -0.00389
In1 0.00013 0.00028 -0.00106
In2 -0.00016 -0.00003 -0.00048
In3 0.00000 -0.00027 -0.00261
In4 -0.00021 0.00140 0.00129
In5 0.00080 0.00142 -0.00113
In6 0.00002 -0.00004 0.00169
In7 0.00007 0.00124 0.00253
In8 -0.00067 0.00013 0.00003
In9 -0.00031 -0.00031 -0.01122
In10 -0.00015 0.00008 -0.00140
In11 0.00015 -0.00240 0.00159
In12 0.00006 -0.00455 0.00189
In13 -0.00013 0.00202 -0.00942
In14 -0.00049 0.00243 -0.00013
In15 0.00010 -0.00042 0.00410
In16 -0.00016 0.00141 0.00342

Ni14 moved by -0.00048 -0.00090 0.01497
Si1 -0.00005 -0.00379 -0.00271
Si2 0.00013 0.00173 0.00143
Si3 -0.00003 -0.00062 0.00149
Si4 0.00030 0.00060 -0.00270
Si5 -0.00001 -0.00080 -0.00239
Si6 -0.00007 -0.00056 -0.00048
Si7 -0.00002 -0.00144 -0.00211
Si8 -0.00004 0.00465 0.00471
Si9 0.00012 -0.00178 -0.00016
Si10 0.00000 -0.00010 -0.00177
Si11 0.00014 0.00005 0.00330
Si12 0.00000 -0.00076 -0.00060
Si13 -0.00014 -0.00024 -0.00192
Si14 -0.00488 -0.00335 0.01864
Si15 0.00026 -0.00673 0.00578
Si16 0.00027 0.00028 -0.00267
Si17 0.00010 0.00005 -0.00076
Si18 -0.00482 -0.02560 0.01750
Si19 0.00158 0.00277 0.00683
Si20 0.00005 0.00058 0.00150
Si21 -0.00015 -0.00049 0.00208
Si22 -0.00077 0.00036 0.00146
Si23 0.00213 -0.00081 0.01080
Si24 0.00009 0.00016 -0.00038
Ni1 -0.00048 0.00170 0.00027
Ni2 0.00043 -0.00116 0.00127
Ni3 -0.00008 0.00037 -0.00067
Ni4 0.00015 0.00075 0.00050
Ni5 -0.00011 0.00139 -0.00128
Ni6 0.00014 -0.00087 0.00245
Ni7 -0.00005 0.00019 0.00045
Ni8 0.00003 -0.00268 -0.00086
Ni9 0.00008 0.00038 0.00063
Ni10 -0.00040 -0.00096 0.00094
Ni11 0.00074 0.00090 0.00227
Ni12 0.00026 -0.00057 0.00228
Ni13 -0.00037 0.00114 0.00410
Ni14 0.00684 -0.01038 -0.14568
Ni15 -0.00012 -0.00022 -0.00026
Ni16 0.00052 0.00036 -0.00029
Ni17 -0.00385 0.01857 -0.00893
Ni18 0.00019 -0.00269 0.00064
Ni19 -0.00123 0.00013 -0.00518
Ni20 0.00005 -0.00113 -0.00259
Ni21 0.00067 -0.00258 0.01684
Ni22 0.00175 0.01870 0.04236
Ni23 -0.00009 0.00167 -0.00307
Ni24 0.00066 0.00105 -0.00334
In1 0.00012 0.00024 -0.00104
In2 -0.00016 -0.00002 -0.00047
In3 0.00044 -0.00037 -0.00271
In4 -0.00013 0.00118 0.00102
In5 0.00082 0.00137 -0.00124
In6 0.00001 -0.00005 0.00168
In7 0.00007 0.00119 0.00251
In8 -0.00071 0.00014 -0.00016
In9 0.00111 0.00751 0.03829
In10 -0.00024 0.00208 0.00234
In11 0.00013 -0.00246 0.00136
In12 0.00005 -0.00452 0.00181
In13 -0.00012 0.00208 -0.00935
In14 -0.00067 0.00247 -0.00041
In15 -0.00047 -0.00035 0.00316
In16 -0.00017 0.00130 0.00350

Ni14 moved by 0.00048 0.00090 -0.01497
Si1 -0.00007 -0.00388 -0.00295
Si2 0.00015 0.00167 0.00140
Si3 -0.00005 -0.00065 0.00144
Si4 0.00029 0.00069 -0.00275
Si5 -0.00002 -0.00090 -0.00215
Si6 -0.00009 -0.00062 -0.00059
Si7 -0.00002 -0.00132 -0.00213
Si8 -0.00006 0.00464 0.00437
Si9 0.00019 -0.00176 0.00028
Si10 0.00001 -0.00017 -0.00195
Si11 0.00015 0.00003 0.00339
Si12 -0.00008 -0.00049 -0.00111
Si13 -0.00011 -0.00133 0.00035
Si14 0.00441 -0.00408 -0.03356
Si15 -0.00067 0.00719 -0.01210
Si16 0.00031 0.00127 -0.00132
Si17 0.00023 0.00010 0.00411
Si18 0.00471 0.02425 -0.02344
Si19 0.00153 0.00159 0.00122
Si20 -0.00003 0.00106 0.00234
Si21 -0.00010 -0.00029 0.00309
Si22 -0.00421 -0.00146 -0.00079
Si23 -0.00127 0.00013 0.00956
Si24 0.00010 0.00039 -0.00085
Ni1 -0.00044 0.00187 0.00059
Ni2 0.00043 -0.00114 0.00116
Ni3 -0.00007 0.00036 -0.00037
Ni4 0.00016 0.00070 0.00054
Ni5 -0.00009 0.00140 -0.00098
Ni6 0.00013 -0.00097 0.00240
Ni7 -0.00006 0.00015 0.00034
Ni8 -0.00008 -0.00277 -0.00087
Ni9 0.00007 0.00030 0.00048
Ni10 -0.00041 -0.00080 0.00105
Ni11 0.00088 0.00065 0.00202
Ni12 0.00024 -0.00059 0.00252
Ni13 -0.00044 0.00151 -0.00311
Ni14 -0.00713 0.01095 0.14989
Ni15 -0.00012 0.00007 -0.00033
Ni16 0.00052 -0.00017 -0.00179
Ni17 0.00293 -0.01698 0.00910
Ni18 0.00018 -0.00042 0.00320
Ni19 -0.00005 0.00080 -0.00357
Ni20 0.00012 -0.00139 -0.00306
Ni21 0.00060 0.00358 -0.01616
Ni22 -0.00217 -0.01995 -0.04126
Ni23 -0.00016 0.00181 -0.00388
Ni24 0.00119 -0.00007 -0.00205
In1 0.00014 0.00030 -0.00109
In2 -0.00016 -0.00002 -0.00046
In3 -0.00066 -0.00064 -0.00234
In4 -0.00023 0.00152 0.00107
In5 0.00070 0.00147 -0.00100
In6 0.00001 -0.00005 0.00169
In7 0.00008 0.00130 0.00255
In8 -0.00062 0.00000 0.00027
In9 -0.00124 -0.00477 -0.04169
In10 -0.00009 -0.00275 -0.00329
In11 0.00009 -0.00224 0.00171
In12 0.00006 -0.00455 0.00203
In13 -0.00013 0.00192 -0.00949
In14 -0.00020 0.00258 -0.00001
In15 0.00088 -0.00054 0.00503
In16 -0.00017 0.00150 0.00330

Ni15 moved by 0.01500 0.00000 -0.00028
Si1 -0.00006 -0.00385 -0.00282
Si2 0.00015 0.00171 0.00141
Si3 -0.00007 -0.00064 0.00147
Si4 0.00030 0.00065 -0.00273
Si5 -0.00002 -0.00085 -0.00227
Si6 -0.00007 -0.00059 -0.00054
Si7 -0.00002 -0.00139 -0.00212
Si8 -0.00006 0.00465 0.00453
Si9 0.00015 -0.00178 0.00006
Si10 0.00002 -0.00013 -0.00186
Si11 0.00016 0.00004 0.00333
Si12 -0.00003 -0.00062 -0.00087
Si13 0.07843 0.00127 -0.00344
Si14 -0.00030 -0.00384 -0.00694
Si15 -0.00032 0.00017 -0.00322
Si16 0.00234 0.00079 -0.00191
Si17 -0.00201 0.00005 0.00174
Si18 0.00028 -0.00038 -0.00311
Si19 0.00157 0.00216 0.00409
Si20 0.07563 -0.00079 0.00159
Si21 0.00122 -0.00045 0.00233
Si22 -0.00248 -0.00053 0.00033
Si23 0.00042 -0.00034 0.01023
Si24 -0.00215 0.00027 -0.00054
Ni1 -0.00047 0.00178 0.00042
Ni2 0.00045 -0.00115 0.00123
Ni3 -0.00007 0.00036 -0.00053
Ni4 0.00015 0.00073 0.00052
Ni5 -0.00010 0.00140 -0.00112
Ni6 0.00014 -0.00092 0.00243
Ni7 -0.00003 0.00016 0.00039
Ni8 -0.00002 -0.00273 -0.00087
Ni9 0.00009 0.00034 0.00055
Ni10 -0.00042 -0.00088 0.00101
Ni11 0.00081 0.00079 0.00215
Ni12 0.00026 -0.00057 0.00240
Ni13 -0.01025 0.00131 0.00074
Ni14 -0.00017 0.00015 0.00140
Ni15 -0.10798 -0.00035 0.00195
Ni16 -0.03061 -0.00004 -0.00049
Ni17 -0.00023 0.00091 0.00021
Ni18 0.00259 -0.00157 0.00190
Ni19 -0.00063 0.00046 -0.00430
Ni20 -0.00997 -0.00127 -0.00280
Ni21 0.00057 0.00008 0.00100
Ni22 -0.00017 0.00003 0.00159
Ni23 0.00216 0.00177 -0.00353
Ni24 0.00093 0.00048 -0.00267
In1 0.00013 0.00027 -0.00108
In2 -0.00016 -0.00002 -0.00046
In3 -0.00011 -0.00047 -0.00252
In4 -0.00019 0.00135 0.00104
In5 0.00076 0.00143 -0.00112
In6 0.00003 -0.00006 0.00170
In7 0.00012 0.00125 0.00253
In8 -0.00066 0.00006 0.00007
In9 0.00003 0.00108 -0.00320
In10 -0.00001 -0.00031 -0.00056
In11 0.00011 -0.00236 0.00153
In12 -0.00013 -0.00454 0.00192
In13 0.00020 0.00200 -0.00943
In14 -0.00043 0.00253 -0.00020
In15 0.00020 -0.00049 0.00407
In16 -0.00002 0.00140 0.00341

Ni15 moved by -0.01500 0.00000 0.00028
Si1 -0.00006 -0.00382 -0.00285
Si2 0.00013 0.00168 0.00141
Si3 -0.00001 -0.00063 0.00146
Si4 0.00029 0.00064 -0.00273
Si5 -0.00002 -0.00086 -0.00227
Si6 -0.00009 -0.00060 -0.00053
Si7 -0.00002 -0.00136 -0.00212
Si8 -0.00004 0.00463 0.00454
Si9 0.00016 -0.00177 0.00006
Si10 -0.00001 -0.00014 -0.00186
Si11 0.00013 0.00004 0.00336
Si12 -0.00005 -0.00063 -0.00084
Si13 -0.07872 0.00071 -0.00033
Si14 -0.00044 -0.00383 -0.00691
Si15 -0.00009 0.00019 -0.00322
Si16 -0.00175 0.00086 -0.00173
Si17 0.00234 0.00005 0.00156
Si18 -0.00004 -0.00035 -0.00306
Si19 0.00157 0.00215 0.00419
Si20 -0.07557 -0.00100 0.00449
Si21 -0.00147 -0.00042 0.00247
Si22 -0.00250 -0.00055 0.00040
Si23 0.00042 -0.00035 0.01021
Si24 0.00234 0.00032 -0.00062
Ni1 -0.00045 0.00179 0.00044
Ni2 0.00041 -0.00115 0.00121
Ni3 -0.00009 0.00036 -0.00052
Ni4 0.00016 0.00074 0.00052
Ni5 -0.00010 0.00139 -0.00113
Ni6 0.00013 -0.00092 0.00243
Ni7 -0.00008 0.00017 0.00039
Ni8 -0.00003 -0.00272 -0.00089
Ni9 0.00006 0.00034 0.00056
Ni10 -0.00039 -0.00088 0.00099
Ni11 0.00081 0.00078 0.00215
Ni12 0.00024 -0.00058 0.00240
Ni13 0.00944 0.00134 0.00043
Ni14 -0.00032 0.00011 0.00140
Ni15 0.10773 0.00006 -0.00252
Ni16 0.03166 0.00021 -0.00163
Ni17 -0.00060 0.00082 0.00018
Ni18 -0.00221 -0.00153 0.00202
Ni19 -0.00066 0.00048 -0.00438
Ni20 0.01013 -0.00125 -0.00318
Ni21 0.00075 0.00008 0.00096
Ni22 -0.00019 0.00004 0.00160
Ni23 -0.00241 0.00174 -0.00344
Ni24 0.00092 0.00050 -0.00269
In1 0.00013 0.00027 -0.00106
In2 -0.00016 -0.00002 -0.00047
In3 -0.00011 -0.00052 -0.00254
In4 -0.00018 0.00134 0.00106
In5 0.00077 0.00142 -0.00113
In6 -0.00001 -0.00005 0.00168
In7 0.00003 0.00124 0.00252
In8 -0.00067 0.00007 0.00003
In9 -0.00025 0.00100 -0.00319
In10 -0.00032 -0.00024 -0.00059
In11 0.00011 -0.00234 0.00155
In12 0.00024 -0.00453 0.00192
In13 -0.00045 0.00199 -0.00943
In14 -0.00044 0.00252 -0.00022
In15 0.00020 -0.00042 0.00409
In16 -0.00032 0.00140 0.00339

Ni15 moved by -0.00002 0.01500 -0.00033
Si1 -0.00006 -0.00386 -0.00282
Si2 0.00014 0.00172 0.00147
Si3 -0.00004 -0.00065 0.00146
Si4 0.00029 0.00067 -0.00271
Si5 -0.00001 -0.00086 -0.00227
Si6 -0.00008 -0.00059 -0.00056
Si7 -0.00002 -0.00136 -0.00208
Si8 -0.00005 0.00466 0.00453
Si9 0.00016 -0.00179 0.00008
Si10 0.00001 -0.00015 -0.00193
Si11 0.00014 0.00008 0.00320
Si12 -0.00004 -0.00061 -0.00090
Si13 -0.00020 0.02766 -0.01539
Si14 -0.00042 -0.00383 -0.00671
Si15 -0.00021 0.00015 -0.00321
Si16 0.00062 0.01317 0.01644
Si17 0.00012 0.00210 0.00085
Si18 0.00014 -0.00024 -0.00319
Si19 0.00154 0.00219 0.00409
Si20 -0.00018 0.02749 -0.01174
Si21 0.00020 0.01177 0.02080
Si22 -0.00246 -0.00069 0.00030
Si23 0.00047 -0.00018 0.01023
Si24 0.00007 0.00182 -0.00157
Ni1 -0.00046 0.00179 0.00046
Ni2 0.00043 -0.00118 0.00110
Ni3 -0.00008 0.00038 -0.00053
Ni4 0.00016 0.00072 0.00053
Ni5 -0.00010 0.00140 -0.00110
Ni6 0.00014 -0.00093 0.00240
Ni7 -0.00005 0.00011 0.00054
Ni8 -0.00003 -0.00273 -0.00086
Ni9 0.00008 0.00036 0.00049
Ni10 -0.00041 -0.00086 0.00107
Ni11 0.00081 0.00076 0.00216
Ni12 0.00025 -0.00053 0.00256
Ni13 -0.00055 0.00709 -0.00742
Ni14 -0.00025 0.00016 0.00125
Ni15 0.00014 -0.28342 0.01547
Ni16 0.00014 0.18857 -0.01222
Ni17 -0.00041 0.00076 0.00055
Ni18 0.00022 -0.00171 0.00399
Ni19 -0.00061 0.00053 -0.00440
Ni20 -0.00008 0.00486 -0.01124
Ni21 0.00073 0.00009 0.00079
Ni22 -0.00022 0.00011 0.00170
Ni23 -0.00007 0.00100 -0.00153
Ni24 0.00085 0.00042 -0.00272
In1 0.00013 0.00027 -0.00104
In2 -0.00016 -0.00002 -0.00046
In3 -0.00010 -0.00050 -0.00246
In4 -0.00019 0.00138 0.00104
In5 0.00076 0.00143 -0.00110
In6 0.00002 -0.00032 0.00174
In7 0.00007 0.00122 0.00252
In8 -0.00067 0.00005 0.00009
In9 -0.00009 0.00088 -0.00270
In10 -0.00017 0.00009 -0.00074
In11 0.00010 -0.00236 0.00151
In12 0.00006 -0.00417 0.00188
In13 -0.00013 0.00208 -0.00944
In14 -0.00042 0.00253 -0.00015
In15 0.00021 -0.00049 0.00412
In16 -0.00016 0.00153 0.00378

Ni15 moved by 0.00002 -0.01500 0.00033
Si1 -0.00006 -0.00381 -0.00284
Si2 0.00014 0.00168 0.00135
Si3 -0.00004 -0.00061 0.00147
Si4 0.00030 0.00062 -0.00275
Si5 -0.00002 -0.00085 -0.00226
Si6 -0.00008 -0.00060 -0.00051
Si7 -0.00002 -0.00140 -0.00216
Si8 -0.00006 0.00463 0.00454
Si9 0.00015 -0.00176 0.00004
Si10 0.00001 -0.00012 -0.00179
Si11 0.00015 0.00001 0.00349
Si12 -0.00004 -0.00064 -0.00080
Si13 -0.00007 -0.02892 0.01281
Si14 -0.00032 -0.00384 -0.00715
Si15 -0.00020 0.00020 -0.00323
Si16 -0.00005 -0.01163 -0.02143
Si17 0.00020 -0.00196 0.00235
Si18 0.00011 -0.00049 -0.00298
Si19 0.00160 0.00212 0.00420
Si20 0.00023 -0.02612 0.01668
Si21 -0.00044 -0.01255 -0.01471
Si22 -0.00252 -0.00039 0.00042
Si23 0.00037 -0.00051 0.01021
Si24 0.00012 -0.00129 0.00050
Ni1 -0.00046 0.00178 0.00040
Ni2 0.00043 -0.00111 0.00134
Ni3 -0.00007 0.00034 -0.00051
Ni4 0.00015 0.00075 0.00052
Ni5 -0.00010 0.00138 -0.00116
Ni6 0.00013 -0.00091 0.00246
Ni7 -0.00005 0.00023 0.00024
Ni8 -0.00002 -0.00272 -0.00089
Ni9 0.00007 0.00032 0.00063
Ni10 -0.00040 -0.00091 0.00091
Ni11 0.00080 0.00081 0.00214
Ni12 0.00025 -0.00063 0.00223
Ni13 -0.00027 -0.00413 0.00784
Ni14 -0.00024 0.00010 0.00154
Ni15 -0.00038 0.28326 -0.01602
Ni16 0.00089 -0.18843 0.01004
Ni17 -0.00041 0.00096 -0.00016
Ni18 0.00016 -0.00134 0.00006
Ni19 -0.00067 0.00041 -0.00428
Ni20 0.00025 -0.00766 0.00605
Ni21 0.00058 0.00007 0.00117
Ni22 -0.00014 -0.00004 0.00148
Ni23 -0.00019 0.00245 -0.00556
Ni24 0.00100 0.00056 -0.00264
In1 0.00013 0.00027 -0.00109
In2 -0.00016 -0.00001 -0.00047
In3 -0.00013 -0.00049 -0.00259
In4 -0.00017 0.00132 0.00106
In5 0.00076 0.00142 -0.00115
In6 0.00000 0.00022 0.00165
In7 0.00008 0.00126 0.00253
In8 -0.00066 0.00009 0.00001
In9 -0.00013 0.00121 -0.00367
In10 -0.00015 -0.00065 -0.00041
In11 0.00012 -0.00234 0.00157
In12 0.00005 -0.00490 0.00194
In13 -0.00013 0.00193 -0.00940
In14 -0.00045 0.00253 -0.00027
In15 0.00020 -0.00042 0.00404
In16 -0.00017 0.00125 0.00301

Ni15 moved by -0.00048 -0.00090 0.01497
Si1 -0.00006 -0.00384 -0.00283
Si2 0.00014 0.00170 0.00122
Si3 -0.00004 -0.00064 0.00135
Si4 0.00029 0.00064 -0.00277
Si5 -0.00002 -0.00089 -0.00227
Si6 -0.00007 -0.00067 -0.00049
Si7 -0.00001 -0.00138 -0.00225
Si8 -0.00006 0.00466 0.00456
Si9 0.00015 -0.00177 0.00007
Si10 0.00000 -0.00026 -0.00187
Si11 0.00015 -0.00012 0.00328
Si12 -0.00003 -0.00059 -0.00081
Si13 -0.00386 -0.01795 0.01353
Si14 -0.00034 -0.00368 -0.00737
Si15 -0.00022 0.00006 -0.00322
Si16 0.00092 0.02171 0.04000
Si17 0.00027 -0.00230 -0.00084
Si18 0.00008 -0.00026 -0.00325
Si19 0.00160 0.00210 0.00416
Si20 -0.00374 -0.01772 0.01675
Si21 0.00058 0.02140 0.04415
Si22 -0.00251 -0.00053 0.00036
Si23 0.00042 -0.00046 0.01014
Si24 0.00016 -0.00128 -0.00249
Ni1 -0.00046 0.00179 0.00044
Ni2 0.00043 -0.00112 0.00119
Ni3 -0.00007 0.00035 -0.00052
Ni4 0.00015 0.00072 0.00051
Ni5 -0.00009 0.00144 -0.00097
Ni6 0.00014 -0.00087 0.00249
Ni7 -0.00006 0.00012 0.00037
Ni8 -0.00003 -0.00275 -0.00093
Ni9 0.00007 0.00019 0.00055
Ni10 -0.00040 -0.00065 0.00121
Ni11 0.00081 0.00081 0.00210
Ni12 0.00024 -0.00043 0.00237
Ni13 0.00045 -0.01033 0.02006
Ni14 -0.00032 0.00026 0.00142
Ni15 0.00307 0.02971 -0.13466
Ni16 0.00157 -0.00980 -0.03096
Ni17 -0.00037 0.00083 0.00067
Ni18 0.00018 -0.00134 0.00945
Ni19 -0.00062 0.00046 -0.00425
Ni20 0.00101 -0.01510 0.01831
Ni21 0.00066 0.00004 0.00113
Ni22 -0.00025 0.00000 0.00167
Ni23 -0.00011 0.00218 0.00477
Ni24 0.00101 0.00057 -0.00284
In1 0.00013 0.00026 -0.00109
In2 -0.00016 0.00001 -0.00049
In3 -0.00011 -0.00049 -0.00247
In4 -0.00018 0.00135 0.00110
In5 0.00076 0.00142 -0.00113
In6 0.00000 -0.00015 0.00140
In7 0.00007 0.00142 0.00241
In8 -0.00066 0.00008 0.00006
In9 -0.00012 0.00164 -0.00305
In10 -0.00018 0.00002 -0.00074
In11 0.00010 -0.00234 0.00152
In12 0.00006 -0.00444 0.00178
In13 -0.00016 0.00229 -0.00973
In14 -0.00043 0.00250 -0.00028
In15 0.00020 -0.00039 0.00411
In16 -0.00016 0.00183 0.00392

Ni15 moved by 0.00048 0.00090 -0.01497
Si1 -0.00006 -0.00383 -0.00283
Si2 0.00014 0.00169 0.00160
Si3 -0.00004 -0.00062 0.00159
Si4 0.00030 0.00065 -0.00269
Si5 -0.00001 -0.00082 -0.00226
Si6 -0.00008 -0.00052 -0.00058
Si7 -0.00002 -0.00138 -0.00202
Si8 -0.00005 0.00463 0.00451
Si9 0.00016 -0.00178 0.00004
Si10 0.00001 -0.00001 -0.00185
Si11 0.00014 0.00022 0.00341
Si12 -0.00005 -0.00067 -0.00090
Si13 0.00389 0.01680 -0.01501
Si14 -0.00040 -0.00399 -0.00646
Si15 -0.00019 0.00029 -0.00323
Si16 -0.00040 -0.02207 -0.04675
Si17 0.00006 0.00242 0.00401
Si18 0.00016 -0.00046 -0.00293
Si19 0.00153 0.00221 0.00414
Si20 0.00348 0.01891 -0.01296
Si21 -0.00077 -0.02033 -0.03648
Si22 -0.00248 -0.00054 0.00036
Si23 0.00043 -0.00023 0.01030
Si24 0.00004 0.00182 0.00148
Ni1 -0.00046 0.00178 0.00041
Ni2 0.00043 -0.00117 0.00126
Ni3 -0.00009 0.00037 -0.00052
Ni4 0.00016 0.00074 0.00053
Ni5 -0.00010 0.00135 -0.00129
Ni6 0.00013 -0.00097 0.00237
Ni7 -0.00005 0.00022 0.00042
Ni8 -0.00002 -0.00271 -0.00082
Ni9 0.00008 0.00049 0.00058
Ni10 -0.00041 -0.00112 0.00078
Ni11 0.00081 0.00076 0.00220
Ni12 0.00026 -0.00073 0.00243
Ni13 -0.00132 0.01415 -0.02061
Ni14 -0.00017 -0.00002 0.00132
Ni15 -0.00332 -0.02969 0.13414
Ni16 -0.00053 0.01000 0.02889
Ni17 -0.00045 0.00090 -0.00024
Ni18 0.00021 -0.00169 -0.00542
Ni19 -0.00066 0.00049 -0.00444
Ni20 -0.00079 0.01136 -0.02254
Ni21 0.00066 0.00012 0.00081
Ni22 -0.00011 0.00008 0.00150
Ni23 -0.00015 0.00123 -0.01177
Ni24 0.00083 0.00041 -0.00254
In1 0.00013 0.00028 -0.00105
In2 -0.00016 -0.00005 -0.00044
In3 -0.00012 -0.00050 -0.00259
In4 -0.00019 0.00135 0.00101
In5 0.00076 0.00143 -0.00112
In6 0.00002 0.00006 0.00199
In7 0.00008 0.00107 0.00264
In8 -0.00067 0.00006 0.00003
In9 -0.00010 0.00042 -0.00331
In10 -0.00015 -0.00054 -0.00038
In11 0.00012 -0.00236 0.00155
In12 0.00005 -0.00464 0.00205
In13 -0.00009 0.00170 -0.00912
In14 -0.00044 0.00255 -0.00014
In15 0.00020 -0.00051 0.00405
In16 -0.00018 0.00094 0.00286

Ni16 moved by 0.01500 0.00000 -0.00028
Si1 -0.00006 -0.00381 -0.00285
Si2 0.00013 0.00169 0.00142
Si3 -0.00002 -0.00063 0.00147
Si4 0.00029 0.00064 -0.00273
Si5 -0.00001 -0.00087 -0.00227
Si6 -0.00008 -0.00060 -0.00053
Si7 -0.00004 -0.00137 -0.00213
Si8 -0.00004 0.00463 0.00455
Si9 0.00015 -0.00177 0.00006
Si10 0.00000 -0.00014 -0.00187
Si11 0.00014 0.00004 0.00335
Si12 -0.00003 -0.00063 -0.00084
Si13 0.05123 -0.00197 -0.00227
Si14 -0.00028 -0.00385 -0.00694
Si15 -0.00022 0.00019 -0.00322
Si16 0.00767 0.00081 -0.00201
Si17 0.00154 0.00004 0.00171
Si18 0.00037 -0.00035 -0.00307
Si19 0.00158 0.00217 0.00415
Si20 0.04650 0.00226 0.00176
Si21 0.00664 -0.00041 0.00232
Si22 -0.00250 -0.00056 0.00037
Si23 0.00042 -0.00031 0.01026
Si24 0.00223 0.00031 -0.00071
Ni1 -0.00046 0.00178 0.00045
Ni2 0.00044 -0.00115 0.00120
Ni3 -0.00008 0.00037 -0.00053
Ni4 0.00016 0.00073 0.00052
Ni5 -0.00012 0.00139 -0.00112
Ni6 0.00014 -0.00092 0.00244
Ni7 -0.00010 0.00017 0.00040
Ni8 -0.00003 -0.00272 -0.00090
Ni9 0.00006 0.00034 0.00055
Ni10 -0.00037 -0.00088 0.00099
Ni11 0.00080 0.00077 0.00216
Ni12 0.00028 -0.00057 0.00240
Ni13 -0.01397 0.00136 0.00085
Ni14 -0.00012 0.00014 0.00138
Ni15 -0.03126 -0.00023 0.00027
Ni16 -0.05678 -0.00002 -0.00007
Ni17 -0.00036 0.00084 0.00017
Ni18 -0.00047 -0.00148 0.00190
Ni19 -0.00064 0.00048 -0.00437
Ni20 -0.01281 -0.00130 -0.00279
Ni21 0.00070 0.00008 0.00096
Ni22 -0.00013 0.00002 0.00156
Ni23 -0.00025 0.00167 -0.00342
Ni24 0.00094 0.00048 -0.00267
In1 0.00013 0.00027 -0.00106
In2 -0.00015 -0.00001 -0.00047
In3 -0.00012 -0.00050 -0.00253
In4 -0.00018 0.00133 0.00106
In5 0.00076 0.00142 -0.00112
In6 0.00001 -0.00006 0.00168
In7 0.00005 0.00125 0.00253
In8 -0.00066 0.00008 0.00004
In9 0.00053 0.00102 -0.00321
In10 -0.00100 -0.00027 -0.00056
In11 0.00011 -0.00234 0.00153
In12 0.00006 -0.00454 0.00190
In13 -0.00085 0.00201 -0.00941
In14 -0.00044 0.00252 -0.00022
In15 0.00021 -0.00045 0.00412
In16 0.00038 0.00140 0.00341

Ni16 moved by -0.01500 0.00000 0.00028
Si1 -0.00006 -0.00385 -0.00282
Si2 0.00015 0.00171 0.00140
Si3 -0.00006 -0.00064 0.00146
Si4 0.00030 0.00066 -0.00272
Si5 -0.00003 -0.00084 -0.00226
Si6 -0.00008 -0.00059 -0.00054
Si7 0.00000 -0.00139 -0.00212
Si8 -0.00006 0.00466 0.00453
Si9 0.00016 -0.00178 0.00006
Si10 0.00001 -0.00013 -0.00186
Si11 0.00015 0.00004 0.00334
Si12 -0.00005 -0.00062 -0.00086
Si13 -0.05151 -0.00236 -0.00057
Si14 -0.00047 -0.00381 -0.00691
Si15 -0.00019 0.00016 -0.00323
Si16 -0.00708 0.00075 -0.00171
Si17 -0.00120 0.00004 0.00183
Si18 -0.00012 -0.00038 -0.00306
Si19 0.00156 0.00214 0.00413
Si20 -0.04645 0.00192 0.00334
Si21 -0.00690 -0.00040 0.00257
Si22 -0.00248 -0.00051 0.00035
Si23 0.00042 -0.00038 0.01017
Si24 -0.00204 0.00027 -0.00065
Ni1 -0.00046 0.00179 0.00040
Ni2 0.00043 -0.00115 0.00124
Ni3 -0.00007 0.00036 -0.00052
Ni4 0.00015 0.00073 0.00052
Ni5 -0.00008 0.00139 -0.00114
Ni6 0.00013 -0.00093 0.00242
Ni7 -0.00001 0.00017 0.00039
Ni8 -0.00002 -0.00273 -0.00085
Ni9 0.00009 0.00034 0.00056
Ni10 -0.00043 -0.00088 0.00100
Ni11 0.00082 0.00079 0.00214
Ni12 0.00023 -0.00059 0.00241
Ni13 0.01316 0.00139 0.00038
Ni14 -0.00037 0.00011 0.00141
Ni15 0.03101 0.00007 -0.00092
Ni16 0.05784 0.00043 -0.00201
Ni17 -0.00047 0.00088 0.00019
Ni18 0.00085 -0.00148 0.00193
Ni19 -0.00065 0.00046 -0.00431
Ni20 0.01297 -0.00129 -0.00325
Ni21 0.00062 0.00008 0.00100
Ni22 -0.00022 0.00005 0.00162
Ni23 0.00000 0.00168 -0.00343
Ni24 0.00091 0.00050 -0.00269
In1 0.00014 0.00027 -0.00107
In2 -0.00016 -0.00003 -0.00046
In3 -0.00011 -0.00049 -0.00253
In4 -0.00019 0.00137 0.00104
In5 0.00077 0.00143 -0.00113
In6 0.00001 -0.00005 0.00169
In7 0.00010 0.00124 0.00252
In8 -0.00067 0.00006 0.00006
In9 -0.00075 0.00107 -0.00319
In10 0.00067 -0.00030 -0.00058
In11 0.00011 -0.00236 0.00154
In12 0.00005 -0.00453 0.00193
In13 0.00059 0.00201 -0.00942
In14 -0.00043 0.00253 -0.00020
In15 0.00020 -0.00046 0.00403
In16 -0.00072 0.00139 0.00341

Ni16 moved by -0.00002 0.01500 -0.00033
Si1 -0.00006 -0.00378 -0.00282
Si2 0.00013 0.00166 0.00141
Si3 -0.00004 -0.00062 0.00149
Si4 0.00030 0.00060 -0.00272
Si5 -0.00002 -0.00083 -0.00227
Si6 -0.00008 -0.00054 -0.00051
Si7 -0.00002 -0.00137 -0.00219
Si8 -0.00005 0.00460 0.00455
Si9 0.00015 -0.00175 0.00003
Si10 0.00001 -0.00011 -0.00187
Si11 0.00015 0.00007 0.00346
Si12 -0.00004 -0.00067 -0.00085
Si13 0.00019 0.02381 0.00618
Si14 -0.00033 -0.00393 -0.00689
Si15 -0.00020 0.00031 -0.00343
Si16 0.00007 0.01244 -0.01318
Si17 0.00015 0.00168 0.00067
Si18 0.00011 -0.00042 -0.00311
Si19 0.00158 0.00220 0.00420
Si20 0.00025 0.02395 0.01014
Si21 -0.00027 0.00949 -0.00512
Si22 -0.00252 -0.00041 0.00037
Si23 0.00037 -0.00043 0.01022
Si24 0.00007 0.00191 -0.00182
Ni1 -0.00047 0.00175 0.00034
Ni2 0.00044 -0.00108 0.00135
Ni3 -0.00008 0.00035 -0.00055
Ni4 0.00015 0.00076 0.00052
Ni5 -0.00010 0.00136 -0.00127
Ni6 0.00014 -0.00093 0.00247
Ni7 -0.00006 0.00012 0.00026
Ni8 -0.00002 -0.00270 -0.00084
Ni9 0.00007 0.00036 0.00067
Ni10 -0.00040 -0.00099 0.00093
Ni11 0.00081 0.00080 0.00217
Ni12 0.00026 -0.00064 0.00239
Ni13 -0.00004 0.00731 0.02159
Ni14 -0.00021 0.00013 0.00165
Ni15 -0.00023 0.18873 0.00179
Ni16 -0.00025 -0.27814 -0.03762
Ni17 -0.00040 0.00105 0.00024
Ni18 0.00020 0.00064 0.00125
Ni19 -0.00064 0.00046 -0.00441
Ni20 0.00047 0.00510 0.01870
Ni21 0.00061 0.00016 0.00112
Ni22 -0.00013 -0.00006 0.00142
Ni23 -0.00016 0.00410 -0.00475
Ni24 0.00094 0.00047 -0.00255
In1 0.00013 0.00025 -0.00106
In2 -0.00016 -0.00001 -0.00045
In3 -0.00012 -0.00052 -0.00257
In4 -0.00018 0.00128 0.00104
In5 0.00076 0.00141 -0.00115
In6 0.00001 0.00005 0.00182
In7 0.00008 0.00125 0.00251
In8 -0.00067 0.00008 0.00002
In9 -0.00011 0.00107 -0.00321
In10 -0.00018 -0.00042 -0.00104
In11 0.00011 -0.00231 0.00152
In12 0.00006 -0.00479 0.00201
In13 -0.00013 0.00217 -0.00983
In14 -0.00043 0.00250 -0.00024
In15 0.00019 -0.00042 0.00406
In16 -0.00016 0.00140 0.00377

Ni16 moved by 0.00002 -0.01500 0.00033
Si1 -0.00006 -0.00389 -0.00284
Si2 0.00014 0.00174 0.00142
Si3 -0.00004 -0.00065 0.00144
Si4 0.00029 0.00069 -0.00273
Si5 -0.00001 -0.00088 -0.00227
Si6 -0.00008 -0.00065 -0.00057
Si7 -0.00001 -0.00139 -0.00206
Si8 -0.00005 0.00468 0.00452
Si9 0.00016 -0.00180 0.00009
Si10 0.00000 -0.00016 -0.00185
Si11 0.00014 0.00001 0.00323
Si12 -0.00004 -0.00058 -0.00085
Si13 -0.00046 -0.02627 -0.00860
Si14 -0.00041 -0.00373 -0.00696
Si15 -0.00021 0.00005 -0.00301
Si16 0.00050 -0.01064 0.00828
Si17 0.00018 -0.00154 0.00278
Si18 0.00013 -0.00032 -0.00302
Si19 0.00156 0.00211 0.00409
Si20 -0.00021 -0.02145 -0.00540
Si21 0.00003 -0.01049 0.01105
Si22 -0.00246 -0.00067 0.00035
Si23 0.00048 -0.00027 0.01022
Si24 0.00012 -0.00138 0.00051
Ni1 -0.00045 0.00182 0.00051
Ni2 0.00042 -0.00121 0.00109
Ni3 -0.00008 0.00037 -0.00049
Ni4 0.00016 0.00071 0.00052
Ni5 -0.00010 0.00142 -0.00099
Ni6 0.00013 -0.00092 0.00239
Ni7 -0.00004 0.00022 0.00054
Ni8 -0.00003 -0.00275 -0.00091
Ni9 0.00008 0.00032 0.00044
Ni10 -0.00041 -0.00077 0.00106
Ni11 0.00081 0.00077 0.00213
Ni12 0.00025 -0.00052 0.00241
Ni13 -0.00078 -0.00461 -0.02128
Ni14 -0.00028 0.00012 0.00115
Ni15 -0.00001 -0.18885 -0.00234
Ni16 0.00129 0.27827 0.03561
Ni17 -0.00042 0.00067 0.00013
Ni18 0.00018 -0.00371 0.00263
Ni19 -0.00065 0.00048 -0.00427
Ni20 -0.00029 -0.00763 -0.02385
Ni21 0.00071 0.00000 0.00085
Ni22 -0.00023 0.00012 0.00175
Ni23 -0.00009 -0.00064 -0.00216
Ni24 0.00091 0.00051 -0.00281
In1 0.00013 0.00029 -0.00107
In2 -0.00016 -0.00003 -0.00048
In3 -0.00011 -0.00047 -0.00249
In4 -0.00019 0.00141 0.00106
In5 0.00076 0.00144 -0.00110
In6 0.00002 -0.00015 0.00155
In7 0.00007 0.00123 0.00254
In8 -0.00066 0.00006 0.00008
In9 -0.00011 0.00104 -0.00320
In10 -0.00015 -0.00016 -0.00011
In11 0.00010 -0.00239 0.00155
In12 0.00005 -0.00427 0.00180
In13 -0.00012 0.00185 -0.00899
In14 -0.00044 0.00255 -0.00018
In15 0.00021 -0.00049 0.00410
In16 -0.00017 0.00138 0.00304

Ni16 moved by -0.00048 -0.00090 0.01497
Si1 -0.00006 -0.00383 -0.00282
Si2 0.00013 0.00175 0.00143
Si3 -0.00004 -0.00068 0.00145
Si4 0.00030 0.00064 -0.00269
Si5 -0.00002 -0.00080 -0.00225
Si6 -0.00008 -0.00053 -0.00046
Si7 -0.00003 -0.00148 -0.00244
Si8 -0.00005 0.00464 0.00451
Si9 0.00015 -0.00174 0.00009
Si10 0.00001 -0.00016 -0.00194
Si11 0.00013 0.00026 0.00301
Si12 -0.00003 -0.00064 -0.00088
Si13 -0.00230 0.00592 0.01236
Si14 -0.00040 -0.00388 -0.00692
Si15 -0.00021 0.00035 -0.00381
Si16 0.00035 -0.00987 0.02026
Si17 0.00017 0.00026 0.00853
Si18 0.00014 -0.00054 -0.00251
Si19 0.00157 0.00228 0.00414
Si20 -0.00214 0.00771 0.01485
Si21 -0.00011 -0.00936 0.02239
Si22 -0.00245 -0.00056 0.00029
Si23 0.00046 -0.00030 0.01010
Si24 0.00012 0.00051 0.00582
Ni1 -0.00047 0.00179 0.00038
Ni2 0.00043 -0.00114 0.00121
Ni3 -0.00008 0.00039 -0.00053
Ni4 0.00015 0.00069 0.00051
Ni5 -0.00010 0.00133 -0.00126
Ni6 0.00014 -0.00094 0.00243
Ni7 -0.00005 -0.00005 0.00064
Ni8 -0.00002 -0.00270 -0.00075
Ni9 0.00009 0.00043 0.00068
Ni10 -0.00040 -0.00094 0.00128
Ni11 0.00080 0.00076 0.00215
Ni12 0.00026 -0.00058 0.00268
Ni13 0.00099 0.02735 0.04415
Ni14 -0.00027 -0.00015 0.00210
Ni15 0.00089 -0.02315 -0.03108
Ni16 0.00058 -0.02314 -0.15002
Ni17 -0.00037 0.00076 0.00100
Ni18 0.00031 -0.00036 0.00458
Ni19 -0.00065 0.00063 -0.00438
Ni20 0.00158 0.02515 0.04377
Ni21 0.00062 0.00021 0.00117
Ni22 -0.00016 -0.00018 0.00153
Ni23 -0.00005 0.00270 0.00058
Ni24 0.00091 0.00029 -0.00259
In1 0.00014 0.00026 -0.00100
In2 -0.00016 0.00001 -0.00046
In3 -0.00006 -0.00052 -0.00245
In4 -0.00017 0.00133 0.00097
In5 0.00076 0.00139 -0.00113
In6 0.00002 -0.00043 0.00207
In7 0.00008 0.00133 0.00245
In8 -0.00068 0.00007 0.00009
In9 -0.00012 0.00198 -0.00286
In10 -0.00016 -0.00201 -0.00130
In11 0.00011 -0.00231 0.00148
In12 0.00006 -0.00498 0.00170
In13 -0.00011 0.00028 -0.01014
In14 -0.00046 0.00248 -0.00017
In15 0.00019 -0.00046 0.00400
In16 -0.00019 0.00247 0.00402

Ni16 moved by 0.00048 0.00090 -0.01497
Si1 -0.00006 -0.00384 -0.00284
Si2 0.00014 0.00166 0.00139
Si3 -0.00004 -0.00059 0.00148
Si4 0.00029 0.00066 -0.00276
Si5 -0.00001 -0.00091 -0.00228
Si6 -0.00007 -0.00065 -0.00062
Si7 -0.00001 -0.00129 -0.00181
Si8 -0.00005 0.00464 0.00456
Si9 0.00016 -0.00181 0.00003
Si10 0.00000 -0.00011 -0.00179
Si11 0.00016 -0.00017 0.00368
Si12 -0.00005 -0.00061 -0.00082
Si13 0.00221 -0.00780 -0.01390
Si14 -0.00034 -0.00379 -0.00693
Si15 -0.00020 0.00001 -0.00262
Si16 0.00020 0.01297 -0.02642
Si17 0.00017 -0.00018 -0.00495
Si18 0.00010 -0.00019 -0.00359
Si19 0.00157 0.00203 0.00414
Si20 0.00201 -0.00571 -0.01102
Si21 -0.00011 0.00722 -0.01532
Si22 -0.00253 -0.00051 0.00043
Si23 0.00039 -0.00039 0.01034
Si24 0.00007 0.00009 -0.00720
Ni1 -0.00045 0.00178 0.00048
Ni2 0.00043 -0.00116 0.00122
Ni3 -0.00008 0.00033 -0.00052
Ni4 0.00016 0.00077 0.00053
Ni5 -0.00010 0.00145 -0.00100
Ni6 0.00013 -0.00090 0.00242
Ni7 -0.00005 0.00039 0.00015
Ni8 -0.00004 -0.00275 -0.00100
Ni9 0.00006 0.00025 0.00044
Ni10 -0.00041 -0.00082 0.00071
Ni11 0.00082 0.00080 0.00215
Ni12 0.00024 -0.00057 0.00213
Ni13 -0.00188 -0.02639 -0.04555
Ni14 -0.00022 0.00040 0.00066
Ni15 -0.00114 0.02295 0.03036
Ni16 0.00045 0.02312 0.14816
Ni17 -0.00045 0.00096 -0.00067
Ni18 0.00007 -0.00272 -0.00084
Ni19 -0.00064 0.00031 -0.00430
Ni20 -0.00133 -0.02601 -0.04710
Ni21 0.00069 -0.00006 0.00080
Ni22 -0.00020 0.00025 0.00164
Ni23 -0.00020 0.00077 -0.00734
Ni24 0.00095 0.00068 -0.00277
In1 0.00012 0.00028 -0.00113
In2 -0.00015 -0.00005 -0.00047
In3 -0.00016 -0.00047 -0.00260
In4 -0.00020 0.00137 0.00113
In5 0.00076 0.00146 -0.00112
In6 0.00001 0.00031 0.00129
In7 0.00007 0.00116 0.00260
In8 -0.00065 0.00007 0.00001
In9 -0.00009 0.00015 -0.00358
In10 -0.00017 0.00142 0.00012
In11 0.00010 -0.00239 0.00159
In12 0.00005 -0.00408 0.00214
In13 -0.00015 0.00376 -0.00868
In14 -0.00042 0.00257 -0.00025
In15 0.00021 -0.00045 0.00416
In16 -0.00015 0.00030 0.00284

Ni17 moved by 0.01500 0.00000 -0.00028
Si1 -0.00007 -0.00382 -0.00282
Si2 0.00013 0.00169 0.00141
Si3 -0.00004 -0.00063 0.00146
Si4 0.00032 0.00065 -0.00270
Si5 -0.00002 -0.00084 -0.00227
Si6 -0.00008 -0.00059 -0.00051
Si7 -0.00001 -0.00137 -0.00214
Si8 -0.00005 0.00462 0.00455
Si9 0.00015 -0.00175 0.00011
Si10 -0.00001 -0.00014 -0.00187
Si11 0.00015 0.00005 0.00334
Si12 -0.00005 -0.00062 -0.00077
Si13 -0.00011 -0.00081 -0.00081
Si14 0.00155 -0.00350 -0.00672
Si15 0.05793 0.00103 -0.00541
Si16 0.00094 0.00076 -0.00196
Si17 -0.00128 0.00008 0.00169
Si18 -0.00203 -0.00045 -0.00269
Si19 0.00213 0.00148 0.00393
Si20 -0.00004 0.00083 0.00190
Si21 -0.00011 -0.00038 0.00258
Si22 -0.00248 0.00030 0.00068
Si23 0.00045 -0.00049 0.01033
Si24 0.00016 0.00029 -0.00063
Ni1 -0.00046 0.00176 0.00041
Ni2 0.00042 -0.00114 0.00122
Ni3 -0.00008 0.00033 -0.00048
Ni4 0.00015 0.00072 0.00048
Ni5 -0.00009 0.00138 -0.00113
Ni6 0.00012 -0.00091 0.00240
Ni7 -0.00005 0.00017 0.00043
Ni8 -0.00003 -0.00267 -0.00088
Ni9 0.00008 0.00035 0.00057
Ni10 -0.00041 -0.00090 0.00098
Ni11 0.00081 0.00078 0.00201
Ni12 0.00026 -0.00058 0.00239
Ni13 -0.00028 0.00128 0.00051
Ni14 0.04921 -0.00271 -0.00099
Ni15 0.00006 -0.00009 -0.00027
Ni16 0.00057 0.00011 -0.00103
Ni17 -0.13057 0.00286 0.00446
Ni18 0.00260 -0.00156 0.00185
Ni19 -0.00062 0.00055 -0.00357
Ni20 0.00013 -0.00125 -0.00279
Ni21 0.00292 -0.00017 0.00094
Ni22 -0.00070 0.00023 0.00153
Ni23 -0.00019 0.00173 -0.00344
Ni24 0.00104 0.00046 -0.00359
In1 0.00014 0.00024 -0.00105
In2 -0.00016 0.00000 -0.00047
In3 -0.00007 -0.00050 -0.00261
In4 -0.00017 0.00134 0.00116
In5 0.00078 0.00143 -0.00114
In6 0.00000 -0.00006 0.00169
In7 0.00008 0.00125 0.00252
In8 -0.00070 0.00007 0.00002
In9 0.01772 0.00068 -0.00327
In10 0.00029 -0.00014 -0.00077
In11 0.00010 -0.00230 0.00155
In12 0.00005 -0.00454 0.00191
In13 -0.00018 0.00198 -0.00943
In14 -0.00041 0.00239 -0.00033
In15 0.00019 -0.00041 0.00412
In16 -0.00015 0.00141 0.00341

Ni17 moved by -0.01500 0.00000 0.00028
Si1 -0.00005 -0.00385 -0.00284
Si2 0.00015 0.00171 0.00141
Si3 -0.00005 -0.00064 0.00147
Si4 0.00027 0.00065 -0.00275
Si5 -0.00002 -0.00087 -0.00227
Si6 -0.00007 -0.00060 -0.00056
Si7 -0.00003 -0.00139 -0.00211
Si8 -0.00005 0.00466 0.00453
Si9 0.00016 -0.00179 0.00001
Si10 0.00002 -0.00013 -0.00185
Si11 0.00014 0.00004 0.00335
Si12 -0.00003 -0.00063 -0.00094
Si13 -0.00014 -0.00074 -0.00074
Si14 -0.00228 -0.00430 -0.00712
Si15 -0.05841 0.00166 -0.00370
Si16 -0.00035 0.00078 -0.00205
Si17 0.00160 0.00006 0.00163
Si18 0.00229 -0.00058 -0.00357
Si19 0.00100 0.00284 0.00438
Si20 0.00006 0.00083 0.00196
Si21 -0.00014 -0.00040 0.00259
Si22 -0.00251 -0.00136 0.00006
Si23 0.00039 -0.00021 0.01011
Si24 0.00003 0.00025 -0.00060
Ni1 -0.00046 0.00180 0.00045
Ni2 0.00044 -0.00116 0.00122
Ni3 -0.00008 0.00039 -0.00056
Ni4 0.00015 0.00074 0.00057
Ni5 -0.00011 0.00140 -0.00113
Ni6 0.00015 -0.00094 0.00246
Ni7 -0.00005 0.00017 0.00036
Ni8 -0.00003 -0.00278 -0.00087
Ni9 0.00007 0.00033 0.00054
Ni10 -0.00040 -0.00086 0.00100
Ni11 0.00081 0.00078 0.00229
Ni12 0.00025 -0.00058 0.00240
Ni13 -0.00053 0.00138 0.00038
Ni14 -0.04972 0.00045 0.00248
Ni15 -0.00031 -0.00007 -0.00035
Ni16 0.00047 0.00008 -0.00109
Ni17 0.12978 -0.00001 -0.00109
Ni18 -0.00223 -0.00153 0.00215
Ni19 -0.00065 0.00040 -0.00515
Ni20 0.00004 -0.00127 -0.00288
Ni21 -0.00161 0.00031 0.00108
Ni22 0.00035 -0.00019 0.00162
Ni23 -0.00007 0.00174 -0.00351
Ni24 0.00083 0.00052 -0.00178
In1 0.00013 0.00030 -0.00109
In2 -0.00016 -0.00004 -0.00046
In3 -0.00016 -0.00049 -0.00245
In4 -0.00020 0.00136 0.00094
In5 0.00075 0.00142 -0.00111
In6 0.00002 -0.00005 0.00169
In7 0.00007 0.00124 0.00253
In8 -0.00063 0.00007 0.00007
In9 -0.01793 0.00085 -0.00204
In10 -0.00062 -0.00040 -0.00045
In11 0.00012 -0.00240 0.00153
In12 0.00006 -0.00452 0.00192
In13 -0.00008 0.00203 -0.00940
In14 -0.00047 0.00265 -0.00009
In15 0.00022 -0.00050 0.00405
In16 -0.00019 0.00138 0.00339

Ni17 moved by -0.00002 0.01500 -0.00033
Si1 -0.00007 -0.00382 -0.00286
Si2 0.00014 0.00169 0.00138
Si3 -0.00004 -0.00062 0.00145
Si4 0.00029 0.00063 -0.00276
Si5 -0.00002 -0.00089 -0.00222
Si6 -0.00007 -0.00060 -0.00056
Si7 -0.00002 -0.00136 -0.00213
Si8 -0.00005 0.00466 0.00461
Si9 0.00015 -0.00180 0.00003
Si10 0.00000 -0.00012 -0.00187
Si11 0.00016 0.00005 0.00338
Si12 -0.00003 -0.00059 -0.00091
Si13 -0.00014 -0.00059 -0.00085
Si14 -0.00021 -0.00532 -0.00496
Si15 -0.00083 0.02166 -0.02239
Si16 0.00029 0.00105 -0.00224
Si17 0.00022 -0.00063 0.00234
Si18 -0.00004 0.09390 -0.01317
Si19 0.00127 0.00262 0.00427
Si20 0.00000 0.00079 0.00207
Si21 -0.00013 -0.00041 0.00259
Si22 -0.00253 -0.00071 -0.00005
Si23 0.00040 -0.00043 0.01078
Si24 0.00009 0.00025 -0.00066
Ni1 -0.00045 0.00178 0.00044
Ni2 0.00043 -0.00113 0.00124
Ni3 -0.00007 0.00037 -0.00061
Ni4 0.00015 0.00074 0.00049
Ni5 -0.00010 0.00141 -0.00113
Ni6 0.00013 -0.00093 0.00247
Ni7 -0.00004 0.00017 0.00040
Ni8 -0.00002 -0.00275 -0.00095
Ni9 0.00007 0.00032 0.00061
Ni10 -0.00041 -0.00089 0.00098
Ni11 0.00081 0.00076 0.00224
Ni12 0.00025 -0.00058 0.00240
Ni13 -0.00043 0.00127 -0.00030
Ni14 -0.00126 0.03819 0.02117
Ni15 -0.00007 -0.00019 -0.00036
Ni16 0.00050 0.00028 -0.00117
Ni17 0.00136 -0.15693 0.01013
Ni18 0.00018 -0.00079 0.00198
Ni19 -0.00071 0.00072 -0.00446
Ni20 0.00007 -0.00124 -0.00298
Ni21 0.00074 -0.00065 0.00127
Ni22 0.00013 0.00267 0.00240
Ni23 -0.00011 0.00177 -0.00352
Ni24 0.00086 0.00026 -0.00265
In1 0.00013 0.00027 -0.00107
In2 -0.00016 -0.00001 -0.00045
In3 0.00001 -0.00048 -0.00251
In4 -0.00019 0.00137 0.00101
In5 0.00078 0.00146 -0.00108
In6 0.00001 -0.00004 0.00167
In7 0.00007 0.00124 0.00253
In8 -0.00069 0.00001 0.00012
In9 -0.00038 0.00189 -0.01399
In10 0.00004 0.00163 0.00724
In11 0.00011 -0.00226 0.00143
In12 0.00005 -0.00457 0.00195
In13 -0.00012 0.00198 -0.00941
In14 -0.00049 0.00252 -0.00026
In15 0.00017 -0.00049 0.00405
In16 -0.00016 0.00145 0.00339

Ni17 moved by 0.00002 -0.01500 0.00033
Si1 -0.00005 -0.00385 -0.00281
Si2 0.00014 0.00171 0.00144
Si3 -0.00004 -0.00064 0.00148
Si4 0.00030 0.00066 -0.00270
Si5 -0.00002 -0.00083 -0.00231
Si6 -0.00008 -0.00059 -0.00052
Si7 -0.00001 -0.00140 -0.00211
Si8 -0.00005 0.00463 0.00446
Si9 0.00016 -0.00175 0.00008
Si10 0.00001 -0.00014 -0.00185
Si11 0.00013 0.00003 0.00331
Si12 -0.00005 -0.00066 -0.00080
Si13 -0.00011 -0.00096 -0.00072
Si14 -0.00053 -0.00260 -0.00924
Si15 0.00041 -0.02098 0.01514
Si16 0.00029 0.00050 -0.00179
Si17 0.00011 0.00075 0.00102
Si18 0.00025 -0.09144 0.00713
Si19 0.00186 0.00173 0.00407
Si20 0.00002 0.00087 0.00179
Si21 -0.00012 -0.00037 0.00258
Si22 -0.00246 -0.00037 0.00077
Si23 0.00044 -0.00025 0.00966
Si24 0.00010 0.00030 -0.00057
Ni1 -0.00047 0.00179 0.00042
Ni2 0.00043 -0.00116 0.00120
Ni3 -0.00009 0.00035 -0.00044
Ni4 0.00016 0.00073 0.00055
Ni5 -0.00010 0.00138 -0.00113
Ni6 0.00013 -0.00091 0.00239
Ni7 -0.00006 0.00017 0.00038
Ni8 -0.00003 -0.00271 -0.00081
Ni9 0.00008 0.00035 0.00051
Ni10 -0.00040 -0.00087 0.00100
Ni11 0.00081 0.00080 0.00206
Ni12 0.00025 -0.00058 0.00239
Ni13 -0.00038 0.00139 0.00121
Ni14 0.00081 -0.03797 -0.01939
Ni15 -0.00017 0.00003 -0.00026
Ni16 0.00054 -0.00010 -0.00095
Ni17 -0.00217 0.15531 -0.00816
Ni18 0.00020 -0.00230 0.00200
Ni19 -0.00057 0.00021 -0.00424
Ni20 0.00010 -0.00129 -0.00269
Ni21 0.00057 0.00081 0.00075
Ni22 -0.00048 -0.00259 0.00069
Ni23 -0.00014 0.00170 -0.00343
Ni24 0.00099 0.00072 -0.00270
In1 0.00013 0.00026 -0.00107
In2 -0.00016 -0.00002 -0.00048
In3 -0.00023 -0.00050 -0.00255
In4 -0.00018 0.00132 0.00109
In5 0.00075 0.00140 -0.00117
In6 0.00001 -0.00006 0.00170
In7 0.00008 0.00124 0.00253
In8 -0.00064 0.00013 -0.00002
In9 0.00015 0.00024 0.00779
In10 -0.00036 -0.00217 -0.00817
In11 0.00011 -0.00243 0.00164
In12 0.00006 -0.00450 0.00189
In13 -0.00013 0.00203 -0.00941
In14 -0.00039 0.00253 -0.00017
In15 0.00023 -0.00043 0.00412
In16 -0.00017 0.00134 0.00341

Ni17 moved by -0.00048 -0.00090 0.01497
Si1 -0.00006 -0.00391 -0.00279
Si2 0.00012 0.00174 0.00139
Si3 -0.00004 -0.00062 0.00152
Si4 0.00030 0.00061 -0.00271
Si5 -0.00004 -0.00088 -0.00235
Si6 -0.00008 -0.00067 -0.00057
Si7 -0.00002 -0.00139 -0.00215
Si8 -0.00006 0.00477 0.00455
Si9 0.00016 -0.00183 0.00007
Si10 0.00002 -0.00013 -0.00184
Si11 0.00014 0.00009 0.00332
Si12 -0.00005 -0.00070 -0.00104
Si13 -0.00013 -0.00209 -0.00143
Si14 0.00005 -0.00938 -0.00409
Si15 -0.00188 -0.02056 0.02611
Si16 0.00024 0.00114 -0.00319
Si17 0.00013 0.00025 -0.00625
Si18 0.00034 -0.00236 -0.00421
Si19 0.00244 0.00085 0.00461
Si20 0.00001 0.00082 0.00183
Si21 -0.00014 -0.00036 0.00238
Si22 -0.00244 -0.00045 0.00007
Si23 0.00025 0.00024 0.00901
Si24 0.00007 0.00030 -0.00063
Ni1 -0.00047 0.00177 0.00040
Ni2 0.00044 -0.00110 0.00127
Ni3 -0.00010 0.00039 -0.00064
Ni4 0.00017 0.00080 0.00060
Ni5 -0.00009 0.00138 -0.00115
Ni6 0.00016 -0.00091 0.00247
Ni7 -0.00005 0.00010 0.00040
Ni8 -0.00003 -0.00274 -0.00089
Ni9 0.00007 0.00033 0.00061
Ni10 -0.00040 -0.00086 0.00102
Ni11 0.00083 0.00080 0.00230
Ni12 0.00026 -0.00056 0.00242
Ni13 -0.00042 0.00066 -0.00072
Ni14 -0.00374 0.01598 -0.00761
Ni15 -0.00010 0.00030 0.00015
Ni16 0.00053 0.00016 -0.00019
Ni17 0.00502 0.01759 -0.06872
Ni18 0.00017 -0.00148 0.01030
Ni19 0.00002 0.00056 -0.00398
Ni20 0.00007 -0.00167 -0.00267
Ni21 0.00049 0.00253 0.00945
Ni22 -0.00073 -0.00175 0.00394
Ni23 -0.00011 0.00163 -0.00328
Ni24 -0.00001 0.00081 -0.00059
In1 0.00012 0.00026 -0.00109
In2 -0.00015 0.00000 -0.00049
In3 -0.00018 -0.00028 -0.00232
In4 -0.00020 0.00128 0.00090
In5 0.00076 0.00150 -0.00100
In6 0.00001 -0.00009 0.00174
In7 0.00007 0.00131 0.00255
In8 -0.00069 0.00006 0.00001
In9 -0.00102 -0.00421 0.01764
In10 0.00008 0.00143 0.01415
In11 0.00015 -0.00233 0.00153
In12 0.00006 -0.00455 0.00192
In13 -0.00011 0.00186 -0.00943
In14 -0.00036 0.00238 0.00007
In15 0.00032 -0.00032 0.00386
In16 -0.00017 0.00151 0.00343

Ni17 moved by 0.00048 0.00090 -0.01497
Si1 -0.00006 -0.00376 -0.00287
Si2 0.00015 0.00166 0.00144
Si3 -0.00004 -0.00065 0.00142
Si4 0.00029 0.00068 -0.00275
Si5 0.00000 -0.00083 -0.00219
Si6 -0.00008 -0.00052 -0.00051
Si7 -0.00001 -0.00137 -0.00209
Si8 -0.00004 0.00452 0.00453
Si9 0.00015 -0.00172 0.00005
Si10 -0.00001 -0.00013 -0.00188
Si11 0.00015 0.00000 0.00337
Si12 -0.00003 -0.00054 -0.00067
Si13 -0.00012 0.00057 -0.00018
Si14 -0.00081 0.00101 -0.01083
Si15 0.00176 0.02195 -0.03303
Si16 0.00034 0.00039 -0.00090
Si17 0.00019 -0.00014 0.00950
Si18 -0.00010 0.00128 -0.00214
Si19 0.00069 0.00359 0.00364
Si20 0.00001 0.00082 0.00202
Si21 -0.00011 -0.00043 0.00278
Si22 -0.00258 -0.00060 0.00068
Si23 0.00060 -0.00093 0.01144
Si24 0.00012 0.00024 -0.00062
Ni1 -0.00045 0.00180 0.00046
Ni2 0.00042 -0.00120 0.00117
Ni3 -0.00005 0.00034 -0.00042
Ni4 0.00014 0.00067 0.00045
Ni5 -0.00010 0.00141 -0.00111
Ni6 0.00011 -0.00094 0.00238
Ni7 -0.00006 0.00024 0.00039
Ni8 -0.00002 -0.00271 -0.00086
Ni9 0.00007 0.00035 0.00050
Ni10 -0.00041 -0.00090 0.00096
Ni11 0.00079 0.00076 0.00201
Ni12 0.00024 -0.00060 0.00237
Ni13 -0.00039 0.00198 0.00157
Ni14 0.00335 -0.01552 0.01068
Ni15 -0.00014 -0.00045 -0.00080
Ni16 0.00051 0.00004 -0.00188
Ni17 -0.00613 -0.01624 0.06879
Ni18 0.00021 -0.00159 -0.00594
Ni19 -0.00131 0.00036 -0.00477
Ni20 0.00010 -0.00086 -0.00301
Ni21 0.00081 -0.00243 -0.00748
Ni22 0.00041 0.00198 -0.00087
Ni23 -0.00014 0.00185 -0.00366
Ni24 0.00189 0.00015 -0.00477
In1 0.00014 0.00028 -0.00105
In2 -0.00017 -0.00004 -0.00044
In3 -0.00004 -0.00071 -0.00272
In4 -0.00017 0.00141 0.00119
In5 0.00077 0.00135 -0.00125
In6 0.00001 -0.00001 0.00163
In7 0.00008 0.00117 0.00250
In8 -0.00064 0.00008 0.00009
In9 0.00068 0.00592 -0.02326
In10 -0.00037 -0.00165 -0.01431
In11 0.00007 -0.00236 0.00154
In12 0.00006 -0.00452 0.00192
In13 -0.00014 0.00214 -0.00940
In14 -0.00051 0.00267 -0.00050
In15 0.00008 -0.00059 0.00431
In16 -0.00017 0.00129 0.00337

Ni18 moved by 0.01500 0.00000 -0.00028
Si1 -0.00007 -0.00383 -0.00282
Si2 0.00015 0.00169 0.00141
Si3 -0.00007 -0.00063 0.00147
Si4 0.00030 0.00065 -0.00272
Si5 -0.00002 -0.00087 -0.00228
Si6 -0.00008 -0.00060 -0.00055
Si7 -0.00002 -0.00137 -0.00211
Si8 -0.00005 0.00464 0.00453
Si9 0.00016 -0.00178 0.00006
Si10 0.00001 -0.00013 -0.00186
Si11 0.00019 0.00004 0.00335
Si12 -0.00003 -0.00063 -0.00086
Si13 0.00164 -0.00062 -0.00071
Si14 -0.00034 -0.00379 -0.00695
Si15 0.00044 0.00014 -0.00325
Si16 0.05774 -0.00034 -0.00180
Si17 -0.00167 0.00019 0.00182
Si18 -0.00134 -0.00039 -0.00294
Si19 0.00158 0.00205 0.00414
Si20 0.00084 0.00075 0.00191
Si21 -0.00030 -0.00037 0.00255
Si22 -0.00247 -0.00030 0.00032
Si23 0.00045 -0.00039 0.01024
Si24 0.00055 0.00025 -0.00064
Ni1 -0.00045 0.00179 0.00044
Ni2 0.00044 -0.00115 0.00123
Ni3 -0.00008 0.00036 -0.00052
Ni4 0.00015 0.00073 0.00052
Ni5 -0.00007 0.00139 -0.00112
Ni6 0.00012 -0.00092 0.00243
Ni7 -0.00005 0.00018 0.00040
Ni8 -0.00003 -0.00273 -0.00086
Ni9 0.00007 0.00035 0.00056
Ni10 -0.00042 -0.00089 0.00098
Ni11 0.00081 0.00078 0.00215
Ni12 0.00022 -0.00059 0.00239
Ni13 0.04749 0.00264 0.00018
Ni14 -0.00009 0.00008 0.00142
Ni15 0.00228 -0.00007 -0.00041
Ni16 -0.00014 0.00013 -0.00098
Ni17 0.00200 0.00085 0.00007
Ni18 -0.12924 -0.00228 0.00280
Ni19 -0.00070 0.00047 -0.00411
Ni20 0.00037 -0.00124 -0.00285
Ni21 0.00084 0.00007 0.00097
Ni22 -0.00005 0.00005 0.00147
Ni23 -0.00066 0.00176 -0.00344
Ni24 0.00090 0.00045 -0.00274
In1 0.00015 0.00027 -0.00107
In2 -0.00018 -0.00002 -0.00046
In3 -0.00012 -0.00049 -0.00252
In4 -0.00018 0.00135 0.00104
In5 0.00077 0.00141 -0.00113
In6 0.00003 -0.00004 0.00168
In7 0.00006 0.00124 0.00253
In8 -0.00066 0.00006 0.00005
In9 0.00029 0.00111 -0.00315
In10 0.01900 -0.00003 -0.00156
In11 0.00009 -0.00235 0.00152
In12 0.00000 -0.00453 0.00193
In13 -0.00026 0.00199 -0.00940
In14 -0.00044 0.00252 -0.00024
In15 0.00019 -0.00045 0.00408
In16 -0.00004 0.00141 0.00340

Ni18 moved by -0.01500 0.00000 0.00028
Si1 -0.00005 -0.00383 -0.00284
Si2 0.00013 0.00171 0.00142
Si3 -0.00001 -0.00064 0.00146
Si4 0.00029 0.00065 -0.00273
Si5 -0.00002 -0.00084 -0.00226
Si6 -0.00008 -0.00059 -0.00053
Si7 -0.00002 -0.00139 -0.00213
Si8 -0.00005 0.00464 0.00454
Si9 0.00015 -0.00177 0.00005
Si10 0.00000 -0.00014 -0.00186
Si11 0.00010 0.00004 0.00334
Si12 -0.00005 -0.00063 -0.00085
Si13 -0.00188 -0.00080 -0.00081
Si14 -0.00041 -0.00389 -0.00690
Si15 -0.00085 0.00023 -0.00320
Si16 -0.05711 -0.00046 0.00039
Si17 0.00201 0.00021 0.00167
Si18 0.00159 -0.00037 -0.00317
Si19 0.00156 0.00227 0.00414
Si20 -0.00082 0.00090 0.00192
Si21 0.00005 -0.00041 0.00262
Si22 -0.00251 -0.00077 0.00040
Si23 0.00040 -0.00030 0.01020
Si24 -0.00035 0.00028 -0.00061
Ni1 -0.00046 0.00178 0.00042
Ni2 0.00042 -0.00114 0.00121
Ni3 -0.00008 0.00036 -0.00053
Ni4 0.00016 0.00074 0.00052
Ni5 -0.00013 0.00139 -0.00113
Ni6 0.00014 -0.00092 0.00243
Ni7 -0.00006 0.00016 0.00039
Ni8 -0.00002 -0.00272 -0.00089
Ni9 0.00008 0.00033 0.00055
Ni10 -0.00039 -0.00087 0.00101
Ni11 0.00081 0.00079 0.00215
Ni12 0.00029 -0.00057 0.00241
Ni13 -0.04828 0.00244 0.00201
Ni14 -0.00039 0.00016 0.00136
Ni15 -0.00252 -0.00006 -0.00025
Ni16 0.00118 0.00008 -0.00109
Ni17 -0.00283 0.00087 0.00025
Ni18 0.12957 -0.00188 -0.00178
Ni19 -0.00059 0.00047 -0.00458
Ni20 -0.00020 -0.00125 -0.00282
Ni21 0.00047 0.00009 0.00100
Ni22 -0.00030 0.00002 0.00169
Ni23 0.00041 0.00171 -0.00350
Ni24 0.00094 0.00053 -0.00262
In1 0.00012 0.00027 -0.00106
In2 -0.00014 -0.00002 -0.00047
In3 -0.00010 -0.00050 -0.00254
In4 -0.00019 0.00134 0.00106
In5 0.00076 0.00144 -0.00112
In6 0.00000 -0.00006 0.00169
In7 0.00009 0.00125 0.00252
In8 -0.00067 0.00007 0.00005
In9 -0.00051 0.00095 -0.00318
In10 -0.01935 0.00006 -0.00076
In11 0.00012 -0.00235 0.00156
In12 0.00011 -0.00453 0.00191
In13 0.00001 0.00201 -0.00944
In14 -0.00044 0.00254 -0.00018
In15 0.00021 -0.00046 0.00408
In16 -0.00030 0.00138 0.00339

Ni18 moved by -0.00002 0.01500 -0.00033
Si1 -0.00005 -0.00384 -0.00283
Si2 0.00013 0.00173 0.00138
Si3 -0.00004 -0.00064 0.00148
Si4 0.00029 0.00065 -0.00273
Si5 -0.00001 -0.00082 -0.00224
Si6 -0.00008 -0.00058 -0.00051
Si7 -0.00002 -0.00143 -0.00210
Si8 -0.00005 0.00464 0.00450
Si9 0.00016 -0.00175 0.00008
Si10 0.00001 -0.00010 -0.00185
Si11 0.00015 0.00007 0.00345
Si12 -0.00004 -0.00063 -0.00082
Si13 -0.00011 -0.00297 -0.00097
Si14 -0.00037 -0.00367 -0.00676
Si15 -0.00019 0.00042 -0.00334
Si16 -0.00002 0.02179 -0.02067
Si17 -0.00006 0.08939 -0.00842
Si18 0.00014 -0.00085 -0.00250
Si19 0.00158 0.00205 0.00426
Si20 0.00003 0.00131 0.00225
Si21 -0.00013 -0.00075 0.00237
Si22 -0.00261 -0.00043 0.00029
Si23 0.00040 -0.00047 0.01027
Si24 0.00008 0.00041 -0.00080
Ni1 -0.00046 0.00180 0.00045
Ni2 0.00043 -0.00114 0.00125
Ni3 -0.00008 0.00035 -0.00048
Ni4 0.00015 0.00072 0.00049
Ni5 -0.00010 0.00138 -0.00118
Ni6 0.00013 -0.00094 0.00238
Ni7 -0.00005 0.00025 0.00041
Ni8 -0.00003 -0.00272 -0.00090
Ni9 0.00008 0.00036 0.00061
Ni10 -0.00041 -0.00093 0.00090
Ni11 0.00081 0.00078 0.00213
Ni12 0.00025 -0.00064 0.00228
Ni13 0.00005 0.03767 0.02133
Ni14 -0.00026 -0.00003 0.00026
Ni15 -0.00015 -0.00032 -0.00033
Ni16 0.00054 0.00231 0.00024
Ni17 -0.00043 0.00161 0.00008
Ni18 0.00036 -0.15141 0.01330
Ni19 -0.00060 0.00060 -0.00424
Ni20 0.00008 -0.00134 -0.00290
Ni21 0.00072 -0.00007 0.00089
Ni22 -0.00018 0.00022 0.00150
Ni23 -0.00011 0.00180 -0.00327
Ni24 0.00091 0.00038 -0.00270
In1 0.00013 0.00028 -0.00107
In2 -0.00016 -0.00003 -0.00045
In3 -0.00011 -0.00052 -0.00256
In4 -0.00019 0.00137 0.00104
In5 0.00075 0.00143 -0.00111
In6 0.00001 0.00003 0.00171
In7 0.00007 0.00122 0.00255
In8 -0.00067 0.00008 0.00004
In9 0.00007 0.00310 0.00460
In10 -0.00043 0.00025 -0.01196
In11 0.00011 -0.00234 0.00156
In12 0.00006 -0.00456 0.00182
In13 -0.00013 0.00190 -0.00966
In14 -0.00043 0.00254 -0.00022
In15 0.00020 -0.00042 0.00409
In16 -0.00017 0.00146 0.00332

Ni18 moved by 0.00002 -0.01500 0.00033
Si1 -0.00007 -0.00383 -0.00283
Si2 0.00015 0.00167 0.00144
Si3 -0.00004 -0.00063 0.00144
Si4 0.00030 0.00065 -0.00272
Si5 -0.00002 -0.00089 -0.00229
Si6 -0.00008 -0.00061 -0.00056
Si7 -0.00001 -0.00133 -0.00214
Si8 -0.00005 0.00465 0.00457
Si9 0.00015 -0.00180 0.00004
Si10 0.00000 -0.00016 -0.00188
Si11 0.00015 0.00001 0.00323
Si12 -0.00004 -0.00062 -0.00089
Si13 -0.00014 0.00165 -0.00034
Si14 -0.00037 -0.00400 -0.00707
Si15 -0.00022 -0.00006 -0.00308
Si16 0.00062 -0.02058 0.01744
Si17 0.00039 -0.09211 0.01175
Si18 0.00010 0.00011 -0.00364
Si19 0.00156 0.00226 0.00402
Si20 -0.00001 0.00031 0.00156
Si21 -0.00012 -0.00002 0.00278
Si22 -0.00238 -0.00065 0.00044
Si23 0.00045 -0.00022 0.01017
Si24 0.00011 0.00014 -0.00042
Ni1 -0.00046 0.00177 0.00041
Ni2 0.00043 -0.00116 0.00119
Ni3 -0.00008 0.00038 -0.00057
Ni4 0.00016 0.00074 0.00056
Ni5 -0.00010 0.00140 -0.00107
Ni6 0.00013 -0.00090 0.00248
Ni7 -0.00005 0.00009 0.00038
Ni8 -0.00002 -0.00273 -0.00085
Ni9 0.00007 0.00032 0.00050
Ni10 -0.00040 -0.00083 0.00108
Ni11 0.00081 0.00078 0.00217
Ni12 0.00025 -0.00052 0.00252
Ni13 -0.00084 -0.03497 -0.01945
Ni14 -0.00023 0.00029 0.00250
Ni15 -0.00010 0.00014 -0.00033
Ni16 0.00050 -0.00212 -0.00227
Ni17 -0.00040 0.00011 0.00024
Ni18 -0.00002 0.15134 -0.01090
Ni19 -0.00068 0.00034 -0.00445
Ni20 0.00009 -0.00118 -0.00277
Ni21 0.00060 0.00023 0.00107
Ni22 -0.00018 -0.00015 0.00167
Ni23 -0.00014 0.00167 -0.00367
Ni24 0.00093 0.00060 -0.00265
In1 0.00013 0.00026 -0.00107
In2 -0.00016 -0.00001 -0.00048
In3 -0.00012 -0.00048 -0.00249
In4 -0.00018 0.00133 0.00106
In5 0.00077 0.00143 -0.00115
In6 0.00001 -0.00013 0.00166
In7 0.00008 0.00127 0.00251
In8 -0.00066 0.00006 0.00006
In9 -0.00030 -0.00103 -0.01124
In10 0.00010 -0.00085 0.01063
In11 0.00010 -0.00235 0.00151
In12 0.00005 -0.00451 0.00202
In13 -0.00013 0.00210 -0.00917
In14 -0.00045 0.00252 -0.00020
In15 0.00020 -0.00049 0.00407
In16 -0.00016 0.00133 0.00347

Ni18 moved by -0.00048 -0.00090 0.01497
Si1 -0.00006 -0.00383 -0.00280
Si2 0.00013 0.00168 0.00140
Si3 -0.00004 -0.00061 0.00150
Si4 0.00030 0.00062 -0.00269
Si5 -0.00003 -0.00082 -0.00228
Si6 -0.00008 -0.00057 -0.00053
Si7 -0.00002 -0.00134 -0.00214
Si8 -0.00005 0.00464 0.00453
Si9 0.00016 -0.00178 0.00005
Si10 0.00001 -0.00006 -0.00184
Si11 0.00014 0.00015 0.00341
Si12 -0.00005 -0.00065 -0.00096
Si13 -0.00022 -0.00754 -0.00181
Si14 -0.00029 -0.00502 -0.00758
Si15 -0.00026 0.00067 -0.00421
Si16 -0.00230 -0.02169 0.02698
Si17 0.00026 -0.00136 0.00062
Si18 0.00018 -0.00018 -0.01098
Si19 0.00156 0.00190 0.00397
Si20 -0.00001 0.00114 0.00230
Si21 -0.00015 -0.00017 0.00178
Si22 -0.00260 -0.00049 0.00049
Si23 0.00045 -0.00017 0.01007
Si24 0.00007 0.00024 -0.00137
Ni1 -0.00047 0.00176 0.00031
Ni2 0.00044 -0.00109 0.00132
Ni3 -0.00009 0.00036 -0.00058
Ni4 0.00016 0.00075 0.00055
Ni5 -0.00011 0.00137 -0.00127
Ni6 0.00014 -0.00092 0.00245
Ni7 -0.00005 0.00020 0.00046
Ni8 -0.00001 -0.00272 -0.00084
Ni9 0.00009 0.00037 0.00073
Ni10 -0.00041 -0.00102 0.00088
Ni11 0.00082 0.00078 0.00218
Ni12 0.00025 -0.00065 0.00239
Ni13 -0.00297 0.01678 -0.00789
Ni14 -0.00024 -0.00064 0.00015
Ni15 -0.00012 0.00208 0.00725
Ni16 0.00057 -0.00073 0.00158
Ni17 -0.00049 0.00098 0.00810
Ni18 0.00557 0.01839 -0.06290
Ni19 -0.00033 0.00044 -0.00453
Ni20 0.00009 -0.00226 -0.00175
Ni21 0.00061 0.00030 0.00177
Ni22 -0.00029 0.00010 0.00246
Ni23 -0.00006 0.00157 -0.00173
Ni24 0.00080 0.00055 -0.00239
In1 0.00013 0.00024 -0.00103
In2 -0.00015 0.00001 -0.00042
In3 -0.00010 -0.00045 -0.00241
In4 -0.00016 0.00132 0.00098
In5 0.00078 0.00145 -0.00108
In6 0.00001 -0.00001 0.00184
In7 0.00008 0.00121 0.00251
In8 -0.00068 0.00004 0.00015
In9 -0.00002 0.00241 0.01086
In10 -0.00050 -0.00592 0.02105
In11 0.00011 -0.00226 0.00141
In12 0.00006 -0.00467 0.00184
In13 -0.00012 0.00164 -0.00942
In14 -0.00042 0.00234 -0.00020
In15 0.00015 -0.00041 0.00396
In16 -0.00018 0.00156 0.00337

Ni18 moved by 0.00048 0.00090 -0.01497
Si1 -0.00005 -0.00384 -0.00286
Si2 0.00014 0.00172 0.00143
Si3 -0.00004 -0.00065 0.00143
Si4 0.00029 0.00067 -0.00276
Si5 0.00000 -0.00089 -0.00225
Si6 -0.00008 -0.00061 -0.00055
Si7 -0.00001 -0.00142 -0.00210
Si8 -0.00005 0.00464 0.00454
Si9 0.00015 -0.00177 0.00007
Si10 0.00000 -0.00021 -0.00189
Si11 0.00015 -0.00007 0.00328
Si12 -0.00003 -0.00060 -0.00075
Si13 -0.00002 0.00646 0.00104
Si14 -0.00045 -0.00269 -0.00622
Si15 -0.00015 -0.00031 -0.00217
Si16 0.00259 0.02219 -0.03058
Si17 0.00008 0.00185 0.00299
Si18 0.00008 -0.00054 0.00495
Si19 0.00157 0.00244 0.00431
Si20 0.00004 0.00046 0.00159
Si21 -0.00010 -0.00062 0.00336
Si22 -0.00238 -0.00058 0.00024
Si23 0.00040 -0.00052 0.01037
Si24 0.00012 0.00030 0.00009
Ni1 -0.00045 0.00181 0.00055
Ni2 0.00042 -0.00121 0.00111
Ni3 -0.00006 0.00037 -0.00047
Ni4 0.00014 0.00072 0.00050
Ni5 -0.00009 0.00141 -0.00098
Ni6 0.00012 -0.00093 0.00240
Ni7 -0.00005 0.00015 0.00034
Ni8 -0.00005 -0.00273 -0.00091
Ni9 0.00006 0.00031 0.00038
Ni10 -0.00040 -0.00075 0.00110
Ni11 0.00079 0.00078 0.00212
Ni12 0.00025 -0.00051 0.00240
Ni13 0.00205 -0.01426 0.00848
Ni14 -0.00024 0.00091 0.00268
Ni15 -0.00012 -0.00219 -0.00786
Ni16 0.00047 0.00079 -0.00361
Ni17 -0.00034 0.00073 -0.00815
Ni18 -0.00489 -0.02102 0.06751
Ni19 -0.00096 0.00050 -0.00418
Ni20 0.00007 -0.00024 -0.00388
Ni21 0.00070 -0.00015 0.00022
Ni22 -0.00006 -0.00003 0.00067
Ni23 -0.00019 0.00191 -0.00516
Ni24 0.00106 0.00042 -0.00297
In1 0.00014 0.00030 -0.00110
In2 -0.00017 -0.00004 -0.00051
In3 -0.00013 -0.00055 -0.00264
In4 -0.00021 0.00138 0.00112
In5 0.00075 0.00140 -0.00117
In6 0.00002 -0.00010 0.00152
In7 0.00007 0.00127 0.00254
In8 -0.00065 0.00009 -0.00005
In9 -0.00023 -0.00068 -0.01825
In10 0.00028 0.00575 -0.02298
In11 0.00010 -0.00243 0.00167
In12 0.00005 -0.00439 0.00200
In13 -0.00014 0.00236 -0.00943
In14 -0.00045 0.00271 -0.00023
In15 0.00025 -0.00051 0.00420
In16 -0.00015 0.00123 0.00343

Ni19 moved by 0.01500 0.00000 -0.00028
Si1 -0.00004 -0.00384 -0.00283
Si2 0.00014 0.00169 0.00139
Si3 -0.00004 -0.00063 0.00145
Si4 0.00027 0.00064 -0.00278
Si5 -0.00002 -0.00086 -0.00229
Si6 -0.00008 -0.00061 -0.00054
Si7 -0.00001 -0.00137 -0.00213
Si8 -0.00005 0.00463 0.00445
Si9 0.00018 -0.00174 -0.00008
Si10 0.00001 -0.00013 -0.00186
Si11 0.00015 0.00005 0.00334
Si12 -0.00005 -0.00073 -0.00085
Si13 -0.00014 -0.00089 -0.00076
Si14 0.00039 -0.00387 -0.00581
Si15 -0.00053 -0.00041 -0.00315
Si16 0.00029 0.00080 -0.00206
Si17 0.00019 0.00012 0.00160
Si18 0.00027 -0.00011 -0.00400
Si19 0.00905 -0.00527 0.01837
Si20 0.00001 0.00091 0.00195
Si21 -0.00012 -0.00040 0.00257
Si22 0.09030 0.00175 0.00140
Si23 0.04810 0.00011 0.00717
Si24 0.00009 0.00026 -0.00058
Ni1 -0.00045 0.00175 0.00045
Ni2 0.00043 -0.00113 0.00124
Ni3 -0.00012 0.00038 -0.00052
Ni4 0.00019 0.00073 0.00064
Ni5 -0.00010 0.00139 -0.00110
Ni6 0.00014 -0.00090 0.00249
Ni7 -0.00005 0.00016 0.00040
Ni8 -0.00008 -0.00270 -0.00079
Ni9 0.00008 0.00035 0.00057
Ni10 -0.00041 -0.00089 0.00100
Ni11 0.00087 0.00078 0.00249
Ni12 0.00025 -0.00058 0.00239
Ni13 -0.00043 0.00135 0.00054
Ni14 -0.00035 0.00124 0.00089
Ni15 -0.00011 -0.00005 -0.00029
Ni16 0.00052 0.00010 -0.00107
Ni17 -0.00040 0.00081 0.00086
Ni18 0.00014 -0.00149 0.00229
Ni19 -0.12464 0.00418 -0.01417
Ni20 0.00007 -0.00133 -0.00295
Ni21 0.00065 -0.00064 -0.00140
Ni22 0.00547 0.00271 0.00650
Ni23 -0.00014 0.00174 -0.00343
Ni24 -0.03047 -0.00231 -0.00771
In1 0.00014 0.00027 -0.00107
In2 -0.00016 -0.00002 -0.00048
In3 0.00113 -0.00067 -0.00232
In4 -0.00010 0.00119 0.00082
In5 0.00078 0.00142 -0.00117
In6 0.00001 -0.00005 0.00169
In7 0.00008 0.00125 0.00253
In8 -0.00068 0.00020 0.00008
In9 -0.00007 0.00117 -0.00300
In10 -0.00025 -0.00049 -0.00045
In11 0.00010 -0.00229 0.00173
In12 0.00006 -0.00454 0.00194
In13 -0.00012 0.00202 -0.00943
In14 -0.00014 0.00242 -0.00082
In15 -0.00001 0.00100 0.00328
In16 -0.00016 0.00137 0.00338

Ni19 moved by -0.01500 0.00000 0.00028
Si1 -0.00008 -0.00383 -0.00283
Si2 0.00014 0.00171 0.00143
Si3 -0.00004 -0.00064 0.00148
Si4 0.00032 0.00065 -0.00267
Si5 -0.00001 -0.00085 -0.00225
Si6 -0.00008 -0.00058 -0.00054
Si7 -0.00002 -0.00139 -0.00211
Si8 -0.00005 0.00465 0.00462
Si9 0.00013 -0.00181 0.00019
Si10 0.00001 -0.00013 -0.00186
Si11 0.00014 0.00004 0.00335
Si12 -0.00003 -0.00053 -0.00086
Si13 -0.00011 -0.00067 -0.00079
Si14 -0.00116 -0.00377 -0.00809
Si15 0.00010 0.00075 -0.00332
Si16 0.00029 0.00075 -0.00195
Si17 0.00014 -0.00001 0.00176
Si18 -0.00003 -0.00061 -0.00216
Si19 -0.00605 0.00918 -0.00997
Si20 0.00001 0.00076 0.00191
Si21 -0.00013 -0.00038 0.00260
Si22 -0.09528 0.00185 0.00096
Si23 -0.04725 -0.00348 0.01200
Si24 0.00010 0.00029 -0.00065
Ni1 -0.00047 0.00182 0.00041
Ni2 0.00043 -0.00116 0.00120
Ni3 -0.00003 0.00034 -0.00053
Ni4 0.00012 0.00073 0.00041
Ni5 -0.00010 0.00139 -0.00115
Ni6 0.00012 -0.00094 0.00236
Ni7 -0.00005 0.00018 0.00038
Ni8 0.00003 -0.00275 -0.00096
Ni9 0.00007 0.00033 0.00055
Ni10 -0.00040 -0.00088 0.00098
Ni11 0.00075 0.00078 0.00181
Ni12 0.00026 -0.00058 0.00241
Ni13 -0.00038 0.00131 0.00033
Ni14 -0.00014 -0.00099 0.00192
Ni15 -0.00014 -0.00011 -0.00032
Ni16 0.00052 0.00009 -0.00106
Ni17 -0.00043 0.00091 -0.00046
Ni18 0.00024 -0.00158 0.00165
Ni19 0.12361 -0.00492 0.00440
Ni20 0.00010 -0.00120 -0.00272
Ni21 0.00072 0.00077 0.00339
Ni22 -0.00592 -0.00268 -0.00289
Ni23 -0.00011 0.00174 -0.00352
Ni24 0.03238 0.00339 0.00234
In1 0.00013 0.00027 -0.00106
In2 -0.00016 -0.00002 -0.00045
In3 -0.00139 -0.00034 -0.00278
In4 -0.00027 0.00148 0.00130
In5 0.00074 0.00144 -0.00108
In6 0.00002 -0.00005 0.00169
In7 0.00007 0.00123 0.00253
In8 -0.00065 -0.00005 0.00002
In9 -0.00015 0.00093 -0.00338
In10 -0.00008 -0.00009 -0.00071
In11 0.00011 -0.00240 0.00134
In12 0.00006 -0.00453 0.00189
In13 -0.00013 0.00199 -0.00939
In14 -0.00073 0.00262 0.00034
In15 0.00037 -0.00185 0.00516
In16 -0.00017 0.00142 0.00342

Ni19 moved by -0.00002 0.01500 -0.00033
Si1 -0.00007 -0.00387 -0.00286
Si2 0.00014 0.00172 0.00140
Si3 -0.00004 -0.00066 0.00147
Si4 0.00031 0.00070 -0.00269
Si5 -0.00004 -0.00086 -0.00219
Si6 -0.00008 -0.00057 -0.00055
Si7 -0.00003 -0.00139 -0.00212
Si8 -0.00008 0.00471 0.00444
Si9 0.00013 -0.00180 0.00029
Si10 0.00001 -0.00014 -0.00188
Si11 0.00015 0.00003 0.00335
Si12 0.00002 -0.00060 -0.00114
Si13 -0.00011 -0.00080 -0.00086
Si14 -0.00006 -0.00392 -0.00547
Si15 -0.00033 0.00059 -0.00297
Si16 0.00028 0.00075 -0.00196
Si17 0.00023 0.00019 0.00154
Si18 0.00013 0.00001 -0.00306
Si19 -0.00936 0.01429 -0.02137
Si20 0.00002 0.00085 0.00193
Si21 -0.00012 -0.00040 0.00263
Si22 -0.00738 0.03483 0.01547
Si23 0.00320 0.02429 0.02418
Si24 0.00010 0.00030 -0.00070
Ni1 -0.00046 0.00186 0.00050
Ni2 0.00043 -0.00117 0.00120
Ni3 -0.00006 0.00033 -0.00043
Ni4 0.00015 0.00074 0.00052
Ni5 -0.00010 0.00138 -0.00110
Ni6 0.00015 -0.00096 0.00236
Ni7 -0.00005 0.00020 0.00043
Ni8 0.00002 -0.00273 -0.00055
Ni9 0.00007 0.00035 0.00053
Ni10 -0.00041 -0.00088 0.00100
Ni11 0.00074 0.00074 0.00178
Ni12 0.00026 -0.00060 0.00240
Ni13 -0.00039 0.00126 0.00046
Ni14 0.00030 0.00017 0.00112
Ni15 -0.00013 -0.00001 -0.00032
Ni16 0.00054 0.00008 -0.00091
Ni17 -0.00035 0.00112 0.00031
Ni18 0.00018 -0.00142 0.00195
Ni19 0.00440 -0.26265 0.00541
Ni20 0.00007 -0.00131 -0.00284
Ni21 0.00242 0.00269 0.00069
Ni22 0.00240 0.00198 0.00231
Ni23 -0.00011 0.00175 -0.00346
Ni24 0.00335 0.18062 -0.00485
In1 0.00013 0.00032 -0.00105
In2 -0.00016 -0.00005 -0.00045
In3 -0.00007 -0.00061 -0.00154
In4 -0.00013 0.00194 0.00082
In5 0.00072 0.00143 -0.00069
In6 0.00001 -0.00004 0.00171
In7 0.00008 0.00124 0.00252
In8 -0.00068 -0.00010 0.00046
In9 -0.00011 0.00086 -0.00297
In10 -0.00016 -0.00026 -0.00067
In11 0.00016 -0.00232 0.00122
In12 0.00005 -0.00454 0.00192
In13 -0.00014 0.00203 -0.00943
In14 -0.00050 0.00275 0.00140
In15 0.00052 0.00418 -0.01205
In16 -0.00016 0.00137 0.00340

Ni19 moved by 0.00002 -0.01500 0.00033
Si1 -0.00004 -0.00380 -0.00281
Si2 0.00014 0.00168 0.00143
Si3 -0.00004 -0.00060 0.00146
Si4 0.00028 0.00060 -0.00276
Si5 0.00000 -0.00086 -0.00235
Si6 -0.00008 -0.00062 -0.00053
Si7 -0.00001 -0.00137 -0.00212
Si8 -0.00002 0.00458 0.00463
Si9 0.00018 -0.00175 -0.00017
Si10 0.00001 -0.00013 -0.00184
Si11 0.00014 0.00005 0.00334
Si12 -0.00010 -0.00066 -0.00056
Si13 -0.00013 -0.00077 -0.00068
Si14 -0.00069 -0.00376 -0.00840
Si15 -0.00008 -0.00024 -0.00344
Si16 0.00031 0.00081 -0.00205
Si17 0.00009 -0.00007 0.00183
Si18 0.00011 -0.00074 -0.00312
Si19 0.01306 -0.01018 0.03101
Si20 0.00001 0.00082 0.00194
Si21 -0.00013 -0.00038 0.00254
Si22 0.00246 -0.03515 -0.01376
Si23 -0.00264 -0.02557 -0.00451
Si24 0.00009 0.00024 -0.00053
Ni1 -0.00046 0.00171 0.00036
Ni2 0.00043 -0.00113 0.00124
Ni3 -0.00010 0.00039 -0.00062
Ni4 0.00016 0.00073 0.00053
Ni5 -0.00010 0.00140 -0.00116
Ni6 0.00012 -0.00088 0.00250
Ni7 -0.00005 0.00014 0.00036
Ni8 -0.00007 -0.00273 -0.00121
Ni9 0.00007 0.00033 0.00058
Ni10 -0.00040 -0.00088 0.00098
Ni11 0.00087 0.00082 0.00253
Ni12 0.00025 -0.00056 0.00239
Ni13 -0.00042 0.00140 0.00041
Ni14 -0.00081 0.00009 0.00171
Ni15 -0.00011 -0.00014 -0.00030
Ni16 0.00050 0.00010 -0.00122
Ni17 -0.00047 0.00060 0.00009
Ni18 0.00020 -0.00167 0.00199
Ni19 -0.00596 0.26454 -0.01492
Ni20 0.00010 -0.00122 -0.00283
Ni21 -0.00103 -0.00256 0.00122
Ni22 -0.00284 -0.00191 0.00088
Ni23 -0.00014 0.00172 -0.00349
Ni24 -0.00145 -0.18067 -0.00062
In1 0.00013 0.00022 -0.00108
In2 -0.00015 0.00001 -0.00048
In3 -0.00017 -0.00035 -0.00352
In4 -0.00024 0.00075 0.00128
In5 0.00080 0.00142 -0.00157
In6 0.00002 -0.00006 0.00167
In7 0.00007 0.00124 0.00253
In8 -0.00065 0.00024 -0.00037
In9 -0.00012 0.00123 -0.00344
In10 -0.00017 -0.00031 -0.00050
In11 0.00006 -0.00237 0.00186
In12 0.00006 -0.00453 0.00191
In13 -0.00012 0.00199 -0.00940
In14 -0.00038 0.00231 -0.00185
In15 -0.00016 -0.00497 0.01960
In16 -0.00017 0.00141 0.00340

Ni19 moved by -0.00048 -0.00090 0.01497
Si1 -0.00007 -0.00392 -0.00290
Si2 0.00014 0.00172 0.00139
Si3 -0.00005 -0.00065 0.00144
Si4 0.00031 0.00073 -0.00266
Si5 0.00000 -0.00088 -0.00238
Si6 -0.00009 -0.00062 -0.00057
Si7 -0.00002 -0.00139 -0.00212
Si8 -0.00002 0.00486 0.00469
Si9 0.00019 -0.00172 0.00034
Si10 0.00001 -0.00014 -0.00189
Si11 0.00015 0.00007 0.00333
Si12 0.00005 -0.00076 -0.00008
Si13 -0.00013 -0.00088 -0.00083
Si14 0.00128 -0.00247 -0.00592
Si15 -0.00016 0.00044 -0.00409
Si16 0.00037 0.00089 -0.00188
Si17 0.00021 0.00011 0.00194
Si18 -0.00037 -0.00082 -0.00177
Si19 0.01922 -0.02084 0.04568
Si20 0.00002 0.00090 0.00188
Si21 -0.00012 -0.00044 0.00259
Si22 -0.01101 0.01461 0.00840
Si23 -0.00377 0.00528 0.02352
Si24 0.00008 0.00034 -0.00059
Ni1 -0.00044 0.00191 0.00068
Ni2 0.00043 -0.00113 0.00124
Ni3 -0.00006 0.00016 -0.00041
Ni4 0.00016 0.00070 0.00020
Ni5 -0.00009 0.00135 -0.00112
Ni6 0.00011 -0.00091 0.00229
Ni7 -0.00004 0.00017 0.00035
Ni8 0.00003 -0.00269 -0.00119
Ni9 0.00006 0.00032 0.00056
Ni10 -0.00040 -0.00086 0.00098
Ni11 0.00092 0.00070 0.00150
Ni12 0.00025 -0.00057 0.00244
Ni13 -0.00038 0.00137 0.00010
Ni14 0.00107 -0.00155 0.00061
Ni15 -0.00008 -0.00014 -0.00021
Ni16 0.00049 0.00002 -0.00112
Ni17 0.00039 0.00075 0.00062
Ni18 0.00042 -0.00145 0.00181
Ni19 -0.00832 0.02441 -0.10473
Ni20 0.00008 -0.00123 -0.00271
Ni21 -0.00277 0.00041 0.00337
Ni22 0.00527 0.00191 0.00924
Ni23 -0.00012 0.00172 -0.00358
Ni24 -0.00354 -0.01682 -0.00739
In1 0.00015 0.00024 -0.00102
In2 -0.00017 -0.00002 -0.00050
In3 -0.00013 0.00322 0.00146
In4 -0.00040 0.00100 0.00173
In5 0.00080 0.00153 -0.00106
In6 0.00002 -0.00008 0.00171
In7 0.00007 0.00126 0.00256
In8 -0.00063 0.00018 -0.00039
In9 0.00007 0.00140 -0.00324
In10 0.00003 -0.00015 -0.00100
In11 0.00019 -0.00162 0.00123
In12 0.00006 -0.00449 0.00188
In13 -0.00012 0.00198 -0.00938
In14 -0.00097 0.00209 -0.00117
In15 0.00154 -0.01087 0.03273
In16 -0.00017 0.00141 0.00340

Ni19 moved by 0.00048 0.00090 -0.01497
Si1 -0.00004 -0.00375 -0.00277
Si2 0.00013 0.00168 0.00143
Si3 -0.00003 -0.00062 0.00149
Si4 0.00028 0.00056 -0.00279
Si5 -0.00003 -0.00084 -0.00217
Si6 -0.00006 -0.00056 -0.00050
Si7 -0.00001 -0.00137 -0.00212
Si8 -0.00008 0.00442 0.00436
Si9 0.00012 -0.00183 -0.00022
Si10 0.00000 -0.00012 -0.00183
Si11 0.00014 0.00002 0.00336
Si12 -0.00012 -0.00050 -0.00164
Si13 -0.00012 -0.00068 -0.00072
Si14 -0.00207 -0.00521 -0.00801
Si15 -0.00029 -0.00009 -0.00246
Si16 0.00022 0.00066 -0.00214
Si17 0.00011 0.00000 0.00143
Si18 0.00061 0.00012 -0.00439
Si19 -0.01479 0.02335 -0.03479
Si20 0.00000 0.00077 0.00198
Si21 -0.00014 -0.00035 0.00258
Si22 0.00585 -0.01568 -0.00798
Si23 0.00481 -0.00621 -0.00274
Si24 0.00011 0.00021 -0.00064
Ni1 -0.00048 0.00166 0.00018
Ni2 0.00043 -0.00116 0.00120
Ni3 -0.00009 0.00055 -0.00063
Ni4 0.00015 0.00078 0.00087
Ni5 -0.00011 0.00144 -0.00113
Ni6 0.00016 -0.00093 0.00257
Ni7 -0.00006 0.00017 0.00044
Ni8 -0.00008 -0.00277 -0.00056
Ni9 0.00008 0.00036 0.00055
Ni10 -0.00041 -0.00090 0.00101
Ni11 0.00070 0.00086 0.00279
Ni12 0.00025 -0.00059 0.00235
Ni13 -0.00044 0.00129 0.00080
Ni14 -0.00158 0.00182 0.00226
Ni15 -0.00016 -0.00002 -0.00040
Ni16 0.00055 0.00016 -0.00101
Ni17 -0.00120 0.00098 -0.00015
Ni18 -0.00004 -0.00163 0.00216
Ni19 0.00652 -0.02280 0.09410
Ni20 0.00009 -0.00130 -0.00296
Ni21 0.00409 -0.00031 -0.00117
Ni22 -0.00623 -0.00168 -0.00469
Ni23 -0.00013 0.00176 -0.00338
Ni24 0.00546 0.01793 0.00159
In1 0.00012 0.00030 -0.00111
In2 -0.00015 -0.00002 -0.00043
In3 -0.00011 -0.00424 -0.00656
In4 0.00004 0.00168 0.00041
In5 0.00072 0.00135 -0.00120
In6 0.00001 -0.00002 0.00167
In7 0.00008 0.00123 0.00249
In8 -0.00070 -0.00004 0.00049
In9 -0.00030 0.00067 -0.00317
In10 -0.00037 -0.00041 -0.00015
In11 0.00000 -0.00304 0.00185
In12 0.00005 -0.00458 0.00195
In13 -0.00013 0.00204 -0.00945
In14 0.00011 0.00290 0.00069
In15 -0.00129 0.01119 -0.02638
In16 -0.00016 0.00137 0.00339

Ni20 moved by 0.01500 0.00000 -0.00028
Si1 -0.00006 -0.00384 -0.00283
Si2 0.00015 0.00168 0.00141
Si3 -0.00006 -0.00063 0.00147
Si4 0.00029 0.00064 -0.00272
Si5 -0.00003 -0.00086 -0.00227
Si6 -0.00009 -0.00059 -0.00054
Si7 -0.00002 -0.00136 -0.00211
Si8 -0.00005 0.00465 0.00453
Si9 0.00016 -0.00177 0.00006
Si10 0.00008 -0.00013 -0.00185
Si11 0.00014 0.00004 0.00335
Si12 -0.00004 -0.00062 -0.00084
Si13 0.00084 -0.00080 -0.00080
Si14 -0.00032 -0.00384 -0.00687
Si15 -0.00022 0.00016 -0.00323
Si16 0.00206 0.00077 -0.00202
Si17 0.00020 0.00005 0.00169
Si18 0.00016 -0.00032 -0.00308
Si19 0.00158 0.00218 0.00414
Si20 0.04142 0.00099 -0.00017
Si21 -0.00553 -0.00024 0.00269
Si22 -0.00249 -0.00053 0.00037
Si23 0.00041 -0.00036 0.01021
Si24 0.06801 -0.00091 -0.00068
Ni1 -0.00043 0.00178 0.00043
Ni2 0.00041 -0.00115 0.00122
Ni3 -0.00008 0.00036 -0.00052
Ni4 0.00015 0.00073 0.00053
Ni5 -0.00007 0.00138 -0.00112
Ni6 0.00012 -0.00092 0.00242
Ni7 0.00003 0.00017 0.00040
Ni8 -0.00003 -0.00272 -0.00088
Ni9 0.00009 0.00034 0.00056
Ni10 -0.00041 -0.00089 0.00098
Ni11 0.00082 0.00078 0.00216
Ni12 0.00042 -0.00058 0.00238
Ni13 -0.00105 0.00135 0.00044
Ni14 -0.00026 0.00012 0.00136
Ni15 -0.01017 -0.00014 -0.00002
Ni16 -0.01237 0.00017 -0.00065
Ni17 -0.00037 0.00085 0.00018
Ni18 0.00047 -0.00155 0.00197
Ni19 -0.00065 0.00045 -0.00435
Ni20 -0.13401 -0.00183 -0.00130
Ni21 0.00065 0.00007 0.00100
Ni22 -0.00017 0.00004 0.00161
Ni23 0.05406 0.00319 -0.00368
Ni24 0.00094 0.00050 -0.00268
In1 0.00014 0.00026 -0.00107
In2 -0.00016 -0.00001 -0.00046
In3 -0.00012 -0.00049 -0.00254
In4 -0.00018 0.00135 0.00106
In5 0.00077 0.00141 -0.00113
In6 0.00005 -0.00005 0.00168
In7 0.00013 0.00124 0.00252
In8 -0.00067 0.00008 0.00003
In9 -0.00005 0.00103 -0.00319
In10 -0.00016 -0.00027 -0.00056
In11 0.00011 -0.00235 0.00154
In12 -0.00022 -0.00453 0.00194
In13 -0.00371 0.00199 -0.00937
In14 -0.00045 0.00253 -0.00024
In15 0.00021 -0.00045 0.00408
In16 -0.00035 0.00138 0.00338

Ni20 moved by -0.01500 0.00000 0.00028
Si1 -0.00006 -0.00383 -0.00283
Si2 0.00012 0.00171 0.00142
Si3 -0.00002 -0.00064 0.00146
Si4 0.00030 0.00065 -0.00273
Si5 -0.00001 -0.00085 -0.00226
Si6 -0.00007 -0.00060 -0.00054
Si7 -0.00002 -0.00139 -0.00214
Si8 -0.00005 0.00464 0.00454
Si9 0.00015 -0.00178 0.00006
Si10 -0.00006 -0.00014 -0.00187
Si11 0.00015 0.00005 0.00333
Si12 -0.00004 -0.00063 -0.00087
Si13 -0.00109 -0.00074 -0.00071
Si14 -0.00042 -0.00382 -0.00698
Si15 -0.00019 0.00019 -0.00322
Si16 -0.00148 0.00077 -0.00194
Si17 0.00013 0.00007 0.00167
Si18 0.00009 -0.00041 -0.00308
Si19 0.00156 0.00214 0.00414
Si20 -0.04145 0.00086 0.00124
Si21 0.00527 -0.00017 0.00246
Si22 -0.00249 -0.00055 0.00035
Si23 0.00044 -0.00032 0.01022
Si24 -0.06778 -0.00120 0.00211
Ni1 -0.00048 0.00179 0.00043
Ni2 0.00045 -0.00115 0.00122
Ni3 -0.00007 0.00036 -0.00053
Ni4 0.00016 0.00073 0.00052
Ni5 -0.00012 0.00140 -0.00113
Ni6 0.00015 -0.00092 0.00244
Ni7 -0.00013 0.00016 0.00038
Ni8 -0.00002 -0.00274 -0.00088
Ni9 0.00006 0.00033 0.00054
Ni10 -0.00040 -0.00086 0.00102
Ni11 0.00080 0.00078 0.00215
Ni12 0.00009 -0.00057 0.00242
Ni13 0.00024 0.00131 0.00043
Ni14 -0.00023 0.00013 0.00144
Ni15 0.00993 -0.00011 -0.00041
Ni16 0.01341 0.00021 -0.00108
Ni17 -0.00045 0.00087 0.00021
Ni18 -0.00009 -0.00154 0.00197
Ni19 -0.00063 0.00049 -0.00434
Ni20 0.13417 -0.00136 -0.00627
Ni21 0.00067 0.00009 0.00096
Ni22 -0.00018 0.00003 0.00158
Ni23 -0.05428 0.00296 -0.00182
Ni24 0.00091 0.00048 -0.00267
In1 0.00012 0.00027 -0.00107
In2 -0.00016 -0.00002 -0.00047
In3 -0.00011 -0.00050 -0.00251
In4 -0.00019 0.00135 0.00104
In5 0.00076 0.00144 -0.00112
In6 -0.00003 -0.00005 0.00170
In7 0.00002 0.00124 0.00253
In8 -0.00065 0.00006 0.00007
In9 -0.00017 0.00107 -0.00320
In10 -0.00017 -0.00030 -0.00063
In11 0.00010 -0.00235 0.00153
In12 0.00034 -0.00454 0.00193
In13 0.00346 0.00198 -0.00950
In14 -0.00043 0.00252 -0.00018
In15 0.00019 -0.00046 0.00408
In16 0.00002 0.00141 0.00342

Ni20 moved by -0.00002 0.01500 -0.00033
Si1 -0.00007 -0.00384 -0.00283
Si2 0.00015 0.00173 0.00140
Si3 -0.00004 -0.00067 0.00138
Si4 0.00030 0.00066 -0.00272
Si5 -0.00002 -0.00085 -0.00226
Si6 -0.00009 -0.00057 -0.00048
Si7 -0.00001 -0.00148 -0.00216
Si8 -0.00005 0.00462 0.00455
Si9 0.00015 -0.00177 0.00005
Si10 0.00001 -0.00019 -0.00172
Si11 0.00014 0.00010 0.00339
Si12 -0.00004 -0.00060 -0.00085
Si13 -0.00008 -0.00085 0.00041
Si14 -0.00036 -0.00387 -0.00702
Si15 -0.00020 0.00022 -0.00315
Si16 0.00029 0.00223 -0.00164
Si17 0.00017 -0.00026 0.00295
Si18 0.00012 -0.00044 -0.00275
Si19 0.00158 0.00221 0.00410
Si20 -0.00014 0.00275 -0.00387
Si21 -0.00023 0.08161 0.00030
Si22 -0.00245 -0.00047 0.00040
Si23 0.00042 -0.00042 0.01014
Si24 -0.00008 0.02656 -0.01668
Ni1 -0.00046 0.00179 0.00047
Ni2 0.00042 -0.00120 0.00112
Ni3 -0.00008 0.00037 -0.00051
Ni4 0.00015 0.00070 0.00053
Ni5 -0.00010 0.00138 -0.00105
Ni6 0.00014 -0.00090 0.00240
Ni7 -0.00005 0.00020 0.00043
Ni8 -0.00002 -0.00274 -0.00086
Ni9 0.00008 0.00040 0.00052
Ni10 -0.00041 -0.00092 0.00095
Ni11 0.00081 0.00079 0.00214
Ni12 0.00026 -0.00062 0.00223
Ni13 -0.00041 -0.00008 0.00068
Ni14 -0.00027 0.00014 0.00153
Ni15 -0.00038 0.00617 -0.01392
Ni16 0.00099 0.00659 0.02380
Ni17 -0.00041 0.00088 -0.00022
Ni18 0.00018 -0.00165 0.00092
Ni19 -0.00070 0.00042 -0.00432
Ni20 -0.00021 -0.16799 -0.01541
Ni21 0.00062 0.00009 0.00114
Ni22 -0.00018 -0.00003 0.00155
Ni23 0.00024 0.04389 0.01471
Ni24 0.00099 0.00053 -0.00266
In1 0.00014 0.00030 -0.00103
In2 -0.00017 -0.00006 -0.00049
In3 -0.00011 -0.00051 -0.00250
In4 -0.00018 0.00135 0.00104
In5 0.00077 0.00142 -0.00112
In6 0.00000 -0.00006 0.00157
In7 0.00008 0.00128 0.00240
In8 -0.00067 0.00008 0.00006
In9 -0.00012 0.00122 -0.00352
In10 -0.00014 -0.00041 -0.00077
In11 0.00011 -0.00234 0.00153
In12 0.00006 -0.00383 0.00205
In13 -0.00003 0.00341 -0.00460
In14 -0.00045 0.00254 -0.00023
In15 0.00020 -0.00045 0.00407
In16 -0.00016 0.00139 0.00442

Ni20 moved by 0.00002 -0.01500 0.00033
Si1 -0.00005 -0.00383 -0.00283
Si2 0.00013 0.00166 0.00142
Si3 -0.00004 -0.00060 0.00155
Si4 0.00029 0.00063 -0.00273
Si5 -0.00002 -0.00086 -0.00227
Si6 -0.00007 -0.00062 -0.00060
Si7 -0.00002 -0.00128 -0.00208
Si8 -0.00005 0.00466 0.00452
Si9 0.00016 -0.00179 0.00007
Si10 0.00001 -0.00008 -0.00200
Si11 0.00015 -0.00002 0.00330
Si12 -0.00004 -0.00065 -0.00086
Si13 -0.00017 -0.00069 -0.00205
Si14 -0.00038 -0.00379 -0.00683
Si15 -0.00021 0.00013 -0.00330
Si16 0.00030 -0.00069 -0.00236
Si17 0.00016 0.00038 0.00043
Si18 0.00013 -0.00029 -0.00340
Si19 0.00156 0.00211 0.00418
Si20 0.00016 -0.00110 0.00785
Si21 -0.00003 -0.08435 0.00427
Si22 -0.00253 -0.00061 0.00032
Si23 0.00042 -0.00026 0.01030
Si24 0.00028 -0.02610 0.01605
Ni1 -0.00045 0.00177 0.00039
Ni2 0.00044 -0.00110 0.00132
Ni3 -0.00008 0.00035 -0.00054
Ni4 0.00015 0.00076 0.00052
Ni5 -0.00010 0.00141 -0.00120
Ni6 0.00013 -0.00094 0.00245
Ni7 -0.00005 0.00014 0.00034
Ni8 -0.00004 -0.00272 -0.00089
Ni9 0.00007 0.00028 0.00059
Ni10 -0.00040 -0.00084 0.00104
Ni11 0.00081 0.00077 0.00216
Ni12 0.00025 -0.00054 0.00256
Ni13 -0.00040 0.00271 0.00022
Ni14 -0.00022 0.00012 0.00128
Ni15 0.00012 -0.00614 0.01275
Ni16 0.00005 -0.00631 -0.02623
Ni17 -0.00041 0.00084 0.00059
Ni18 0.00020 -0.00145 0.00299
Ni19 -0.00058 0.00052 -0.00437
Ni20 0.00038 0.16702 0.00951
Ni21 0.00070 0.00006 0.00082
Ni22 -0.00018 0.00010 0.00163
Ni23 -0.00047 -0.04017 -0.02062
Ni24 0.00086 0.00044 -0.00270
In1 0.00012 0.00024 -0.00110
In2 -0.00015 0.00002 -0.00045
In3 -0.00012 -0.00048 -0.00256
In4 -0.00018 0.00135 0.00106
In5 0.00076 0.00144 -0.00113
In6 0.00002 -0.00003 0.00181
In7 0.00007 0.00121 0.00265
In8 -0.00066 0.00005 0.00003
In9 -0.00010 0.00088 -0.00286
In10 -0.00019 -0.00016 -0.00040
In11 0.00011 -0.00236 0.00155
In12 0.00005 -0.00522 0.00182
In13 -0.00022 0.00053 -0.01431
In14 -0.00043 0.00251 -0.00019
In15 0.00020 -0.00046 0.00409
In16 -0.00018 0.00143 0.00243

Ni20 moved by -0.00048 -0.00090 0.01497
Si1 -0.00006 -0.00390 -0.00283
Si2 0.00014 0.00182 0.00130
Si3 -0.00004 -0.00069 0.00132
Si4 0.00028 0.00069 -0.00272
Si5 0.00000 -0.00081 -0.00228
Si6 -0.00006 -0.00063 -0.00046
Si7 -0.00003 -0.00166 -0.00256
Si8 -0.00006 0.00469 0.00448
Si9 0.00016 -0.00179 0.00013
Si10 -0.00001 -0.00020 -0.00203
Si11 0.00013 0.00019 0.00270
Si12 -0.00002 -0.00057 -0.00086
Si13 -0.00013 -0.00085 0.00200
Si14 -0.00030 -0.00387 -0.00703
Si15 -0.00024 0.00006 -0.00308
Si16 0.00022 0.00049 -0.00055
Si17 0.00020 0.00073 0.00319
Si18 0.00010 0.00013 -0.00292
Si19 0.00157 0.00225 0.00413
Si20 -0.00143 0.00208 0.02633
Si21 0.00027 -0.00598 0.00796
Si22 -0.00242 -0.00060 0.00051
Si23 0.00051 -0.00031 0.01007
Si24 -0.00323 -0.02274 0.02255
Ni1 -0.00046 0.00184 0.00051
Ni2 0.00043 -0.00121 0.00111
Ni3 -0.00008 0.00042 -0.00048
Ni4 0.00016 0.00062 0.00052
Ni5 -0.00010 0.00141 -0.00102
Ni6 0.00013 -0.00094 0.00244
Ni7 -0.00004 -0.00013 0.00109
Ni8 -0.00002 -0.00275 -0.00079
Ni9 0.00008 0.00041 0.00046
Ni10 -0.00040 -0.00086 0.00150
Ni11 0.00081 0.00081 0.00207
Ni12 0.00026 -0.00049 0.00340
Ni13 -0.00049 0.00111 -0.00687
Ni14 -0.00035 0.00003 0.00161
Ni15 0.00074 -0.00809 0.01961
Ni16 0.00195 0.02125 0.04297
Ni17 -0.00037 0.00072 0.00038
Ni18 0.00018 -0.00162 0.00308
Ni19 -0.00075 0.00047 -0.00422
Ni20 0.00442 -0.00647 -0.14096
Ni21 0.00058 0.00025 0.00090
Ni22 -0.00020 -0.00012 0.00171
Ni23 -0.00294 0.01707 -0.00807
Ni24 0.00099 0.00053 -0.00279
In1 0.00013 0.00030 -0.00100
In2 -0.00016 -0.00002 -0.00048
In3 -0.00010 -0.00052 -0.00248
In4 -0.00018 0.00140 0.00103
In5 0.00075 0.00141 -0.00112
In6 0.00002 -0.00076 0.00170
In7 0.00007 0.00119 0.00232
In8 -0.00065 0.00006 0.00011
In9 -0.00001 0.00130 -0.00327
In10 -0.00019 -0.00074 -0.00026
In11 0.00011 -0.00238 0.00152
In12 -0.00001 -0.00458 -0.00087
In13 0.00053 0.00673 0.01541
In14 -0.00047 0.00254 -0.00016
In15 0.00018 -0.00048 0.00403
In16 -0.00012 0.00176 0.00598

Ni20 moved by 0.00048 0.00090 -0.01497
Si1 -0.00006 -0.00377 -0.00284
Si2 0.00013 0.00157 0.00153
Si3 -0.00004 -0.00057 0.00161
Si4 0.00030 0.00060 -0.00274
Si5 -0.00003 -0.00091 -0.00226
Si6 -0.00009 -0.00056 -0.00063
Si7 0.00000 -0.00109 -0.00166
Si8 -0.00004 0.00460 0.00460
Si9 0.00015 -0.00176 -0.00002
Si10 0.00002 -0.00006 -0.00168
Si11 0.00016 -0.00009 0.00401
Si12 -0.00007 -0.00068 -0.00085
Si13 -0.00010 -0.00068 -0.00368
Si14 -0.00045 -0.00378 -0.00683
Si15 -0.00017 0.00028 -0.00338
Si16 0.00036 0.00106 -0.00356
Si17 0.00013 -0.00065 0.00023
Si18 0.00014 -0.00085 -0.00324
Si19 0.00157 0.00205 0.00415
Si20 0.00170 -0.00015 -0.02367
Si21 -0.00051 0.00537 -0.00260
Si22 -0.00256 -0.00048 0.00021
Si23 0.00034 -0.00037 0.01036
Si24 0.00313 0.02254 -0.02336
Ni1 -0.00046 0.00173 0.00035
Ni2 0.00043 -0.00109 0.00132
Ni3 -0.00008 0.00030 -0.00057
Ni4 0.00014 0.00084 0.00052
Ni5 -0.00009 0.00138 -0.00122
Ni6 0.00014 -0.00090 0.00241
Ni7 -0.00006 0.00049 -0.00033
Ni8 -0.00003 -0.00270 -0.00098
Ni9 0.00007 0.00026 0.00064
Ni10 -0.00041 -0.00090 0.00047
Ni11 0.00081 0.00075 0.00224
Ni12 0.00024 -0.00067 0.00135
Ni13 -0.00032 0.00151 0.00800
Ni14 -0.00014 0.00023 0.00118
Ni15 -0.00105 0.00900 -0.02180
Ni16 -0.00099 -0.02244 -0.04746
Ni17 -0.00046 0.00100 0.00001
Ni18 0.00020 -0.00154 0.00084
Ni19 -0.00053 0.00047 -0.00446
Ni20 -0.00400 0.00445 0.13817
Ni21 0.00074 -0.00009 0.00105
Ni22 -0.00016 0.00020 0.00149
Ni23 0.00257 -0.01381 0.00084
Ni24 0.00086 0.00044 -0.00256
In1 0.00013 0.00024 -0.00114
In2 -0.00016 -0.00002 -0.00045
In3 -0.00012 -0.00047 -0.00257
In4 -0.00018 0.00129 0.00107
In5 0.00077 0.00144 -0.00113
In6 0.00000 0.00069 0.00164
In7 0.00008 0.00129 0.00273
In8 -0.00068 0.00008 -0.00001
In9 -0.00021 0.00080 -0.00311
In10 -0.00014 0.00019 -0.00093
In11 0.00010 -0.00232 0.00156
In12 0.00012 -0.00445 0.00475
In13 -0.00074 -0.00225 -0.03240
In14 -0.00040 0.00252 -0.00026
In15 0.00022 -0.00043 0.00413
In16 -0.00022 0.00087 0.00089

Ni21 moved by 0.01500 0.00000 -0.00028
Si1 -0.00005 -0.00383 -0.00286
Si2 0.00013 0.00168 0.00142
Si3 -0.00004 -0.00063 0.00146
Si4 0.00030 0.00065 -0.00276
Si5 -0.00002 -0.00090 -0.00230
Si6 -0.00008 -0.00063 -0.00055
Si7 -0.00002 -0.00135 -0.00209
Si8 -0.00004 0.00461 0.00446
Si9 0.00013 -0.00180 0.00003
Si10 0.00001 -0.00015 -0.00187
Si11 0.00015 0.00004 0.00337
Si12 0.00005 -0.00064 -0.00096
Si13 -0.00009 -0.00084 -0.00071
Si14 0.07355 -0.00489 -0.00944
Si15 0.00173 -0.00208 -0.00559
Si16 0.00021 0.00083 -0.00199
Si17 0.00028 0.00013 0.00158
Si18 -0.00182 -0.00021 -0.00327
Si19 0.07737 0.00428 0.00443
Si20 0.00004 0.00084 0.00196
Si21 -0.00011 -0.00038 0.00262
Si22 0.00444 0.00330 0.00736
Si23 0.00098 -0.00108 0.01152
Si24 0.00009 0.00027 -0.00060
Ni1 -0.00048 0.00177 0.00041
Ni2 0.00043 -0.00114 0.00121
Ni3 -0.00008 0.00033 -0.00049
Ni4 0.00016 0.00079 0.00065
Ni5 -0.00010 0.00140 -0.00108
Ni6 0.00015 -0.00090 0.00247
Ni7 -0.00005 0.00015 0.00035
Ni8 0.00000 -0.00269 -0.00079
Ni9 0.00007 0.00033 0.00054
Ni10 -0.00041 -0.00086 0.00099
Ni11 0.00080 0.00077 0.00218
Ni12 0.00025 -0.00059 0.00241
Ni13 -0.00032 0.00136 0.00037
Ni14 -0.00857 0.00026 0.00073
Ni15 -0.00021 -0.00001 -0.00030
Ni16 0.00056 0.00004 -0.00110
Ni17 0.00187 0.00095 -0.00005
Ni18 0.00037 -0.00148 0.00191
Ni19 -0.00073 0.00210 -0.00775
Ni20 0.00007 -0.00131 -0.00291
Ni21 -0.12188 -0.00356 0.00316
Ni22 -0.03599 0.00101 -0.00328
Ni23 -0.00011 0.00173 -0.00352
Ni24 0.00756 -0.00184 0.00055
In1 0.00011 0.00026 -0.00108
In2 -0.00015 -0.00001 -0.00047
In3 0.00004 -0.00038 -0.00206
In4 -0.00028 0.00139 0.00115
In5 0.00069 0.00140 -0.00132
In6 0.00001 -0.00003 0.00169
In7 0.00008 0.00125 0.00253
In8 -0.00056 0.00010 0.00006
In9 0.00011 0.00132 -0.00291
In10 -0.00007 -0.00056 -0.00056
In11 -0.00008 -0.00237 0.00144
In12 0.00006 -0.00454 0.00194
In13 -0.00014 0.00202 -0.00940
In14 -0.00037 0.00236 -0.00018
In15 0.00016 0.00055 0.00396
In16 -0.00016 0.00139 0.00339

Ni21 moved by -0.01500 0.00000 0.00028
Si1 -0.00007 -0.00384 -0.00281
Si2 0.00015 0.00171 0.00141
Si3 -0.00004 -0.00064 0.00147
Si4 0.00029 0.00064 -0.00270
Si5 -0.00001 -0.00081 -0.00224
Si6 -0.00008 -0.00056 -0.00053
Si7 -0.00001 -0.00141 -0.00215
Si8 -0.00006 0.00467 0.00461
Si9 0.00018 -0.00175 0.00009
Si10 0.00000 -0.00011 -0.00186
Si11 0.00014 0.00005 0.00332
Si12 -0.00012 -0.00061 -0.00074
Si13 -0.00016 -0.00072 -0.00085
Si14 -0.07423 -0.00607 -0.00208
Si15 -0.00209 0.00239 -0.00131
Si16 0.00038 0.00072 -0.00203
Si17 0.00005 -0.00002 0.00181
Si18 0.00207 -0.00048 -0.00281
Si19 -0.07421 0.00410 0.00213
Si20 -0.00002 0.00082 0.00191
Si21 -0.00014 -0.00041 0.00255
Si22 -0.00932 -0.00467 -0.00663
Si23 -0.00010 0.00042 0.00898
Si24 0.00010 0.00027 -0.00063
Ni1 -0.00044 0.00180 0.00045
Ni2 0.00043 -0.00116 0.00123
Ni3 -0.00008 0.00039 -0.00056
Ni4 0.00015 0.00068 0.00040
Ni5 -0.00010 0.00138 -0.00117
Ni6 0.00012 -0.00094 0.00238
Ni7 -0.00005 0.00019 0.00044
Ni8 -0.00005 -0.00276 -0.00097
Ni9 0.00007 0.00035 0.00057
Ni10 -0.00040 -0.00090 0.00100
Ni11 0.00082 0.00079 0.00212
Ni12 0.00025 -0.00057 0.00238
Ni13 -0.00049 0.00130 0.00052
Ni14 0.00811 0.00004 0.00179
Ni15 -0.00003 -0.00016 -0.00031
Ni16 0.00048 0.00015 -0.00102
Ni17 -0.00266 0.00079 0.00042
Ni18 0.00001 -0.00161 0.00201
Ni19 -0.00062 -0.00121 -0.00098
Ni20 0.00010 -0.00122 -0.00276
Ni21 0.12271 0.00346 -0.00091
Ni22 0.03568 -0.00111 0.00662
Ni23 -0.00014 0.00174 -0.00344
Ni24 -0.00557 0.00277 -0.00637
In1 0.00015 0.00028 -0.00105
In2 -0.00017 -0.00003 -0.00046
In3 -0.00025 -0.00063 -0.00300
In4 -0.00009 0.00132 0.00095
In5 0.00083 0.00145 -0.00092
In6 0.00002 -0.00007 0.00169
In7 0.00007 0.00124 0.00253
In8 -0.00077 0.00003 0.00004
In9 -0.00032 0.00076 -0.00347
In10 -0.00026 0.00001 -0.00058
In11 0.00030 -0.00233 0.00163
In12 0.00005 -0.00453 0.00189
In13 -0.00011 0.00200 -0.00942
In14 -0.00052 0.00271 -0.00025
In15 0.00025 -0.00148 0.00424
In16 -0.00017 0.00139 0.00341

Ni21 moved by -0.00002 0.01500 -0.00033
Si1 -0.00008 -0.00386 -0.00282
Si2 0.00014 0.00169 0.00144
Si3 -0.00004 -0.00064 0.00149
Si4 0.00032 0.00065 -0.00264
Si5 -0.00004 -0.00085 -0.00238
Si6 -0.00007 -0.00060 -0.00056
Si7 -0.00003 -0.00139 -0.00211
Si8 -0.00008 0.00469 0.00448
Si9 0.00014 -0.00177 0.00005
Si10 0.00001 -0.00012 -0.00186
Si11 0.00015 0.00002 0.00336
Si12 -0.00003 -0.00065 -0.00069
Si13 -0.00010 -0.00076 -0.00066
Si14 0.00018 0.02131 -0.02372
Si15 -0.00048 0.01254 0.01421
Si16 0.00027 0.00071 -0.00212
Si17 0.00024 0.00022 0.00150
Si18 -0.00004 0.00155 -0.00482
Si19 0.00511 0.03216 -0.00886
Si20 0.00002 0.00075 0.00185
Si21 -0.00012 -0.00035 0.00243
Si22 0.00316 0.00836 0.01440
Si23 0.00033 -0.00088 0.00917
Si24 0.00009 0.00022 -0.00057
Ni1 -0.00048 0.00183 0.00032
Ni2 0.00045 -0.00117 0.00120
Ni3 -0.00011 0.00035 -0.00052
Ni4 0.00018 0.00075 0.00061
Ni5 -0.00011 0.00139 -0.00113
Ni6 0.00014 -0.00090 0.00246
Ni7 -0.00005 0.00018 0.00041
Ni8 0.00000 -0.00274 -0.00084
Ni9 0.00007 0.00035 0.00055
Ni10 -0.00040 -0.00089 0.00098
Ni11 0.00087 0.00081 0.00200
Ni12 0.00025 -0.00060 0.00237
Ni13 -0.00037 0.00140 0.00041
Ni14 -0.00078 0.00419 -0.00165
Ni15 -0.00012 -0.00006 -0.00035
Ni16 0.00052 0.00017 -0.00093
Ni17 -0.00061 0.00017 0.00236
Ni18 0.00018 -0.00168 0.00216
Ni19 -0.00132 0.00311 -0.00386
Ni20 0.00008 -0.00125 -0.00267
Ni21 -0.00230 -0.27353 0.01345
Ni22 -0.00241 0.18723 -0.00715
Ni23 -0.00013 0.00172 -0.00345
Ni24 -0.00195 0.00285 -0.00520
In1 0.00013 0.00026 -0.00106
In2 -0.00015 -0.00001 -0.00046
In3 0.00005 -0.00053 -0.00280
In4 -0.00027 0.00130 0.00127
In5 0.00085 0.00142 -0.00114
In6 0.00001 -0.00004 0.00165
In7 0.00007 0.00123 0.00250
In8 -0.00068 0.00019 -0.00002
In9 -0.00031 0.00141 -0.00344
In10 -0.00011 -0.00057 0.00012
In11 0.00025 -0.00258 0.00164
In12 0.00006 -0.00455 0.00196
In13 -0.00013 0.00200 -0.00944
In14 -0.00058 0.00243 -0.00012
In15 0.00031 -0.00007 0.00381
In16 -0.00017 0.00141 0.00345

Ni21 moved by 0.00002 -0.01500 0.00033
Si1 -0.00003 -0.00381 -0.00285
Si2 0.00014 0.00171 0.00138
Si3 -0.00004 -0.00063 0.00144
Si4 0.00027 0.00064 -0.00281
Si5 0.00000 -0.00086 -0.00215
Si6 -0.00009 -0.00059 -0.00051
Si7 -0.00001 -0.00137 -0.00213
Si8 -0.00002 0.00460 0.00460
Si9 0.00017 -0.00178 0.00007
Si10 0.00001 -0.00015 -0.00186
Si11 0.00014 0.00006 0.00333
Si12 -0.00005 -0.00060 -0.00102
Si13 -0.00015 -0.00081 -0.00088
Si14 -0.00075 -0.02930 0.01093
Si15 0.00008 -0.01207 -0.01969
Si16 0.00032 0.00085 -0.00189
Si17 0.00008 -0.00011 0.00188
Si18 0.00028 -0.00228 -0.00119
Si19 -0.00203 -0.02708 0.01626
Si20 0.00000 0.00092 0.00200
Si21 -0.00013 -0.00043 0.00274
Si22 -0.00852 -0.00969 -0.01456
Si23 0.00054 0.00018 0.01132
Si24 0.00010 0.00032 -0.00066
Ni1 -0.00044 0.00174 0.00054
Ni2 0.00042 -0.00113 0.00124
Ni3 -0.00005 0.00037 -0.00052
Ni4 0.00012 0.00071 0.00043
Ni5 -0.00009 0.00139 -0.00112
Ni6 0.00013 -0.00094 0.00240
Ni7 -0.00006 0.00016 0.00037
Ni8 -0.00005 -0.00271 -0.00091
Ni9 0.00008 0.00033 0.00056
Ni10 -0.00041 -0.00087 0.00101
Ni11 0.00075 0.00075 0.00230
Ni12 0.00025 -0.00056 0.00242
Ni13 -0.00044 0.00125 0.00047
Ni14 0.00031 -0.00413 0.00478
Ni15 -0.00012 -0.00010 -0.00026
Ni16 0.00052 0.00001 -0.00120
Ni17 -0.00020 0.00154 -0.00214
Ni18 0.00020 -0.00140 0.00175
Ni19 -0.00002 -0.00216 -0.00476
Ni20 0.00009 -0.00128 -0.00300
Ni21 0.00384 0.27366 -0.01240
Ni22 0.00198 -0.18718 0.01060
Ni23 -0.00012 0.00175 -0.00351
Ni24 0.00390 -0.00193 -0.00016
In1 0.00013 0.00028 -0.00108
In2 -0.00016 -0.00002 -0.00047
In3 -0.00028 -0.00045 -0.00227
In4 -0.00009 0.00140 0.00083
In5 0.00068 0.00143 -0.00111
In6 0.00001 -0.00006 0.00173
In7 0.00008 0.00125 0.00256
In8 -0.00065 -0.00005 0.00012
In9 0.00009 0.00067 -0.00294
In10 -0.00022 0.00000 -0.00129
In11 -0.00003 -0.00212 0.00144
In12 0.00005 -0.00451 0.00187
In13 -0.00012 0.00201 -0.00939
In14 -0.00029 0.00263 -0.00031
In15 0.00009 -0.00085 0.00433
In16 -0.00017 0.00138 0.00335

Ni21 moved by -0.00048 -0.00090 0.01497
Si1 -0.00003 -0.00377 -0.00293
Si2 0.00015 0.00168 0.00139
Si3 -0.00005 -0.00062 0.00145
Si4 0.00029 0.00062 -0.00276
Si5 -0.00001 -0.00082 -0.00211
Si6 -0.00009 -0.00054 -0.00044
Si7 -0.00001 -0.00136 -0.00218
Si8 -0.00002 0.00458 0.00473
Si9 0.00015 -0.00168 0.00005
Si10 0.00001 -0.00014 -0.00185
Si11 0.00015 0.00007 0.00333
Si12 -0.00028 -0.00069 -0.00077
Si13 -0.00017 -0.00061 -0.00122
Si14 -0.00649 -0.02173 0.00827
Si15 0.00101 0.02193 0.03915
Si16 0.00031 0.00066 -0.00214
Si17 -0.00003 -0.00007 0.00163
Si18 0.00023 -0.00273 -0.00466
Si19 -0.00525 -0.01428 0.01763
Si20 -0.00002 0.00081 0.00187
Si21 -0.00015 -0.00041 0.00255
Si22 0.00500 0.00816 0.02150
Si23 0.00129 0.00050 0.01186
Si24 0.00011 0.00018 -0.00069
Ni1 -0.00043 0.00174 0.00051
Ni2 0.00042 -0.00111 0.00126
Ni3 -0.00010 0.00034 -0.00051
Ni4 0.00012 0.00073 0.00039
Ni5 -0.00008 0.00138 -0.00121
Ni6 0.00011 -0.00098 0.00235
Ni7 -0.00005 0.00016 0.00042
Ni8 -0.00010 -0.00265 -0.00098
Ni9 0.00007 0.00034 0.00061
Ni10 -0.00040 -0.00092 0.00100
Ni11 0.00082 0.00070 0.00220
Ni12 0.00024 -0.00056 0.00239
Ni13 -0.00053 0.00129 0.00073
Ni14 0.00036 -0.00935 0.01817
Ni15 -0.00009 -0.00027 -0.00015
Ni16 0.00050 0.00022 -0.00088
Ni17 -0.00038 0.00133 0.00852
Ni18 0.00018 -0.00162 0.00270
Ni19 -0.00299 0.00001 -0.00217
Ni20 0.00011 -0.00110 -0.00290
Ni21 0.00467 0.02737 -0.10876
Ni22 -0.00433 -0.01103 -0.01583
Ni23 -0.00015 0.00176 -0.00347
Ni24 0.00572 -0.00056 0.00620
In1 0.00014 0.00027 -0.00108
In2 -0.00016 0.00002 -0.00046
In3 0.00008 -0.00069 -0.00222
In4 -0.00013 0.00125 0.00048
In5 0.00093 0.00141 -0.00055
In6 0.00001 -0.00009 0.00168
In7 0.00007 0.00127 0.00251
In8 -0.00097 0.00002 0.00011
In9 -0.00036 0.00094 -0.00385
In10 -0.00015 0.00062 -0.00064
In11 0.00044 -0.00180 0.00124
In12 0.00005 -0.00454 0.00187
In13 -0.00011 0.00205 -0.00936
In14 -0.00049 0.00225 -0.00067
In15 0.00103 -0.00135 0.00322
In16 -0.00017 0.00137 0.00345

Ni21 moved by 0.00048 0.00090 -0.01497
Si1 -0.00009 -0.00389 -0.00273
Si2 0.00013 0.00172 0.00143
Si3 -0.00004 -0.00064 0.00148
Si4 0.00030 0.00067 -0.00269
Si5 -0.00002 -0.00089 -0.00243
Si6 -0.00007 -0.00065 -0.00063
Si7 -0.00002 -0.00140 -0.00206
Si8 -0.00009 0.00470 0.00436
Si9 0.00016 -0.00187 0.00008
Si10 0.00000 -0.00013 -0.00188
Si11 0.00014 0.00001 0.00335
Si12 0.00020 -0.00055 -0.00093
Si13 -0.00008 -0.00095 -0.00034
Si14 0.00548 0.01353 -0.02211
Si15 -0.00128 -0.01976 -0.04307
Si16 0.00027 0.00089 -0.00186
Si17 0.00035 0.00017 0.00178
Si18 0.00001 0.00200 -0.00128
Si19 0.00862 0.01887 -0.00914
Si20 0.00004 0.00086 0.00198
Si21 -0.00011 -0.00038 0.00261
Si22 -0.01066 -0.01036 -0.02199
Si23 -0.00034 -0.00120 0.00868
Si24 0.00008 0.00036 -0.00054
Ni1 -0.00048 0.00183 0.00036
Ni2 0.00044 -0.00119 0.00117
Ni3 -0.00005 0.00038 -0.00053
Ni4 0.00019 0.00074 0.00064
Ni5 -0.00012 0.00140 -0.00104
Ni6 0.00016 -0.00087 0.00250
Ni7 -0.00006 0.00018 0.00037
Ni8 0.00005 -0.00280 -0.00079
Ni9 0.00008 0.00033 0.00050
Ni10 -0.00040 -0.00084 0.00099
Ni11 0.00080 0.00086 0.00206
Ni12 0.00026 -0.00060 0.00240
Ni13 -0.00028 0.00137 0.00020
Ni14 -0.00078 0.00870 -0.01416
Ni15 -0.00015 0.00011 -0.00045
Ni16 0.00054 -0.00005 -0.00125
Ni17 -0.00043 0.00036 -0.00819
Ni18 0.00019 -0.00148 0.00118
Ni19 0.00163 0.00088 -0.00669
Ni20 0.00006 -0.00142 -0.00275
Ni21 -0.00359 -0.02656 0.10932
Ni22 0.00393 0.01099 0.01920
Ni23 -0.00010 0.00171 -0.00350
Ni24 -0.00314 0.00156 -0.01316
In1 0.00012 0.00027 -0.00105
In2 -0.00016 -0.00006 -0.00047
In3 -0.00029 -0.00027 -0.00294
In4 -0.00023 0.00146 0.00167
In5 0.00060 0.00146 -0.00170
In6 0.00002 -0.00001 0.00169
In7 0.00008 0.00122 0.00254
In8 -0.00037 0.00010 -0.00001
In9 0.00013 0.00111 -0.00258
In10 -0.00018 -0.00114 -0.00053
In11 -0.00023 -0.00292 0.00184
In12 0.00006 -0.00453 0.00196
In13 -0.00014 0.00197 -0.00947
In14 -0.00039 0.00280 0.00025
In15 -0.00062 0.00043 0.00497
In16 -0.00016 0.00141 0.00335

Ni22 moved by 0.01500 0.00000 -0.00028
Si1 -0.00007 -0.00383 -0.00277
Si2 0.00014 0.00172 0.00141
Si3 -0.00004 -0.00066 0.00148
Si4 0.00031 0.00065 -0.00267
Si5 -0.00002 -0.00082 -0.00220
Si6 -0.00008 -0.00057 -0.00058
Si7 -0.00002 -0.00140 -0.00213
Si8 -0.00005 0.00466 0.00462
Si9 0.00019 -0.00180 0.00018
Si10 0.00001 -0.00012 -0.00187
Si11 0.00016 0.00004 0.00336
Si12 -0.00005 -0.00057 -0.00083
Si13 -0.00004 -0.00073 -0.00078
Si14 0.04178 -0.00435 -0.01015
Si15 0.00660 0.00179 -0.00425
Si16 0.00034 0.00073 -0.00197
Si17 0.00039 0.00004 0.00172
Si18 0.00129 -0.00061 -0.00325
Si19 0.07738 0.00308 0.00506
Si20 0.00006 0.00081 0.00194
Si21 -0.00016 -0.00038 0.00261
Si22 0.00399 -0.00275 0.00734
Si23 0.00101 0.00059 0.01022
Si24 0.00010 0.00026 -0.00064
Ni1 -0.00046 0.00184 0.00043
Ni2 0.00044 -0.00115 0.00122
Ni3 -0.00007 0.00040 -0.00060
Ni4 0.00015 0.00067 0.00034
Ni5 -0.00010 0.00139 -0.00114
Ni6 0.00013 -0.00096 0.00235
Ni7 -0.00005 0.00018 0.00038
Ni8 -0.00001 -0.00275 -0.00085
Ni9 0.00007 0.00033 0.00053
Ni10 -0.00040 -0.00087 0.00100
Ni11 0.00082 0.00078 0.00179
Ni12 0.00025 -0.00058 0.00239
Ni13 -0.00028 0.00129 0.00032
Ni14 -0.01313 -0.00011 0.00196
Ni15 -0.00011 -0.00012 -0.00038
Ni16 0.00057 0.00015 -0.00104
Ni17 -0.00095 0.00109 -0.00036
Ni18 0.00031 -0.00154 0.00185
Ni19 0.00513 0.00323 0.00144
Ni20 0.00009 -0.00126 -0.00286
Ni21 -0.03525 -0.00198 -0.00401
Ni22 -0.08976 0.00183 -0.00035
Ni23 -0.00013 0.00174 -0.00348
Ni24 0.00051 -0.00126 -0.00522
In1 0.00013 0.00029 -0.00106
In2 -0.00016 -0.00005 -0.00044
In3 -0.00003 -0.00056 -0.00256
In4 -0.00022 0.00152 0.00127
In5 0.00076 0.00152 -0.00094
In6 0.00002 -0.00005 0.00169
In7 0.00006 0.00124 0.00252
In8 -0.00068 -0.00008 0.00003
In9 -0.00084 0.00102 -0.00334
In10 0.00040 -0.00017 -0.00073
In11 0.00018 -0.00223 0.00138
In12 0.00005 -0.00453 0.00192
In13 -0.00011 0.00201 -0.00942
In14 -0.00051 0.00243 0.00028
In15 0.00017 -0.00185 0.00443
In16 -0.00018 0.00139 0.00340

Ni22 moved by -0.01500 0.00000 0.00028
Si1 -0.00005 -0.00384 -0.00289
Si2 0.00014 0.00168 0.00141
Si3 -0.00004 -0.00061 0.00145
Si4 0.00028 0.00064 -0.00278
Si5 -0.00002 -0.00089 -0.00233
Si6 -0.00008 -0.00062 -0.00049
Si7 -0.00002 -0.00136 -0.00212
Si8 -0.00005 0.00462 0.00444
Si9 0.00013 -0.00175 -0.00006
Si10 0.00001 -0.00014 -0.00186
Si11 0.00013 0.00005 0.00333
Si12 -0.00003 -0.00069 -0.00087
Si13 -0.00021 -0.00084 -0.00078
Si14 -0.04249 -0.00103 -0.00262
Si15 -0.00699 -0.00142 -0.00260
Si16 0.00025 0.00082 -0.00204
Si17 -0.00006 0.00008 0.00163
Si18 -0.00102 -0.00010 -0.00304
Si19 -0.07434 -0.00274 0.00163
Si20 -0.00004 0.00085 0.00193
Si21 -0.00009 -0.00040 0.00256
Si22 -0.00887 0.00192 -0.00654
Si23 -0.00014 -0.00129 0.01031
Si24 0.00010 0.00029 -0.00059
Ni1 -0.00046 0.00173 0.00043
Ni2 0.00042 -0.00114 0.00122
Ni3 -0.00008 0.00032 -0.00045
Ni4 0.00016 0.00080 0.00070
Ni5 -0.00009 0.00140 -0.00111
Ni6 0.00014 -0.00088 0.00251
Ni7 -0.00006 0.00016 0.00040
Ni8 -0.00004 -0.00270 -0.00091
Ni9 0.00008 0.00034 0.00058
Ni10 -0.00041 -0.00090 0.00098
Ni11 0.00080 0.00078 0.00251
Ni12 0.00026 -0.00058 0.00240
Ni13 -0.00053 0.00137 0.00057
Ni14 0.01260 0.00027 0.00042
Ni15 -0.00013 -0.00004 -0.00023
Ni16 0.00047 0.00004 -0.00109
Ni17 0.00012 0.00054 0.00086
Ni18 0.00006 -0.00154 0.00210
Ni19 -0.00631 -0.00226 -0.01054
Ni20 0.00008 -0.00127 -0.00282
Ni21 0.03642 0.00230 0.00618
Ni22 0.08942 -0.00038 0.00494
Ni23 -0.00013 0.00173 -0.00349
Ni24 0.00127 0.00226 -0.00024
In1 0.00013 0.00025 -0.00107
In2 -0.00015 0.00001 -0.00049
In3 -0.00019 -0.00044 -0.00250
In4 -0.00014 0.00118 0.00084
In5 0.00076 0.00134 -0.00131
In6 0.00001 -0.00005 0.00168
In7 0.00009 0.00124 0.00253
In8 -0.00064 0.00022 0.00007
In9 0.00063 0.00108 -0.00302
In10 -0.00073 -0.00040 -0.00041
In11 0.00002 -0.00246 0.00170
In12 0.00006 -0.00454 0.00191
In13 -0.00014 0.00200 -0.00941
In14 -0.00036 0.00262 -0.00072
In15 0.00025 0.00095 0.00377
In16 -0.00016 0.00140 0.00340

Ni22 moved by -0.00002 0.01500 -0.00033
Si1 -0.00003 -0.00387 -0.00293
Si2 0.00014 0.00172 0.00141
Si3 -0.00004 -0.00063 0.00144
Si4 0.00027 0.00066 -0.00279
Si5 0.00000 -0.00090 -0.00227
Si6 -0.00009 -0.00062 -0.00051
Si7 -0.00001 -0.00137 -0.00210
Si8 -0.00002 0.00470 0.00454
Si9 0.00016 -0.00184 0.00012
Si10 0.00001 -0.00014 -0.00187
Si11 0.00015 0.00007 0.00335
Si12 -0.00008 -0.00061 -0.00090
Si13 -0.00012 -0.00091 -0.00067
Si14 -0.00259 0.01903 0.00156
Si15 0.00053 0.01229 -0.01409
Si16 0.00031 0.00092 -0.00207
Si17 0.00015 -0.00006 0.00187
Si18 0.00014 0.00118 -0.00298
Si19 0.00124 0.03190 0.01665
Si20 0.00001 0.00102 0.00200
Si21 -0.00014 -0.00045 0.00264
Si22 -0.00769 0.00620 -0.01376
Si23 0.00087 -0.00064 0.01184
Si24 0.00009 0.00027 -0.00066
Ni1 -0.00043 0.00181 0.00052
Ni2 0.00043 -0.00112 0.00122
Ni3 -0.00008 0.00031 -0.00053
Ni4 0.00013 0.00079 0.00055
Ni5 -0.00009 0.00138 -0.00110
Ni6 0.00012 -0.00092 0.00245
Ni7 -0.00005 0.00016 0.00036
Ni8 -0.00009 -0.00274 -0.00100
Ni9 0.00007 0.00033 0.00056
Ni10 -0.00041 -0.00088 0.00096
Ni11 0.00081 0.00074 0.00212
Ni12 0.00025 -0.00056 0.00241
Ni13 -0.00041 0.00134 0.00047
Ni14 0.00114 0.00441 0.02036
Ni15 -0.00013 -0.00001 -0.00035
Ni16 0.00050 0.00000 -0.00129
Ni17 -0.00024 0.00342 -0.00155
Ni18 0.00020 -0.00135 0.00203
Ni19 0.00201 0.00245 -0.00250
Ni20 0.00009 -0.00134 -0.00301
Ni21 0.00187 0.18754 0.00151
Ni22 0.00098 -0.27198 -0.01544
Ni23 -0.00013 0.00173 -0.00345
Ni24 0.00114 0.00301 -0.00289
In1 0.00012 0.00027 -0.00106
In2 -0.00015 0.00000 -0.00049
In3 -0.00018 -0.00029 -0.00247
In4 -0.00016 0.00165 0.00104
In5 0.00074 0.00151 -0.00108
In6 0.00001 -0.00006 0.00170
In7 0.00007 0.00126 0.00257
In8 -0.00063 -0.00005 0.00014
In9 0.00000 0.00084 -0.00360
In10 -0.00019 -0.00014 -0.00075
In11 0.00004 -0.00238 0.00152
In12 0.00005 -0.00452 0.00187
In13 -0.00012 0.00203 -0.00940
In14 -0.00047 0.00265 0.00009
In15 0.00006 -0.00058 0.00430
In16 -0.00015 0.00136 0.00337

Ni22 moved by 0.00002 -0.01500 0.00033
Si1 -0.00009 -0.00380 -0.00273
Si2 0.00014 0.00168 0.00141
Si3 -0.00004 -0.00063 0.00149
Si4 0.00032 0.00064 -0.00267
Si5 -0.00004 -0.00081 -0.00226
Si6 -0.00007 -0.00056 -0.00057
Si7 -0.00002 -0.00139 -0.00214
Si8 -0.00008 0.00458 0.00453
Si9 0.00015 -0.00171 0.00000
Si10 0.00001 -0.00012 -0.00185
Si11 0.00014 0.00002 0.00334
Si12 0.00000 -0.00064 -0.00081
Si13 -0.00012 -0.00066 -0.00087
Si14 0.00195 -0.02593 -0.01454
Si15 -0.00092 -0.01221 0.00859
Si16 0.00028 0.00063 -0.00194
Si17 0.00019 0.00018 0.00148
Si18 0.00011 -0.00193 -0.00324
Si19 0.00174 -0.02840 -0.00928
Si20 0.00001 0.00065 0.00186
Si21 -0.00011 -0.00034 0.00253
Si22 0.00236 -0.00707 0.01367
Si23 0.00001 -0.00004 0.00866
Si24 0.00010 0.00028 -0.00057
Ni1 -0.00049 0.00176 0.00033
Ni2 0.00043 -0.00117 0.00122
Ni3 -0.00008 0.00042 -0.00052
Ni4 0.00017 0.00067 0.00050
Ni5 -0.00011 0.00141 -0.00116
Ni6 0.00015 -0.00093 0.00240
Ni7 -0.00005 0.00018 0.00043
Ni8 0.00003 -0.00271 -0.00074
Ni9 0.00007 0.00035 0.00056
Ni10 -0.00040 -0.00088 0.00102
Ni11 0.00081 0.00082 0.00219
Ni12 0.00025 -0.00060 0.00238
Ni13 -0.00040 0.00132 0.00040
Ni14 -0.00160 -0.00418 -0.01709
Ni15 -0.00011 -0.00015 -0.00027
Ni16 0.00054 0.00019 -0.00084
Ni17 -0.00060 -0.00172 0.00197
Ni18 0.00017 -0.00173 0.00192
Ni19 -0.00323 -0.00149 -0.00618
Ni20 0.00008 -0.00119 -0.00267
Ni21 -0.00050 -0.18730 0.00022
Ni22 -0.00111 0.27213 0.01819
Ni23 -0.00012 0.00175 -0.00351
Ni24 0.00068 -0.00206 -0.00241
In1 0.00014 0.00027 -0.00108
In2 -0.00017 -0.00003 -0.00043
In3 -0.00005 -0.00070 -0.00259
In4 -0.00021 0.00104 0.00106
In5 0.00078 0.00135 -0.00117
In6 0.00001 -0.00004 0.00167
In7 0.00008 0.00122 0.00248
In8 -0.00070 0.00019 -0.00005
In9 -0.00022 0.00127 -0.00277
In10 -0.00014 -0.00044 -0.00039
In11 0.00017 -0.00231 0.00154
In12 0.00006 -0.00455 0.00196
In13 -0.00013 0.00199 -0.00943
In14 -0.00040 0.00239 -0.00052
In15 0.00033 -0.00032 0.00383
In16 -0.00018 0.00142 0.00343

Ni22 moved by -0.00048 -0.00090 0.01497
Si1 -0.00008 -0.00399 -0.00296
Si2 0.00014 0.00171 0.00139
Si3 -0.00005 -0.00063 0.00143
Si4 0.00029 0.00068 -0.00280
Si5 -0.00002 -0.00096 -0.00243
Si6 -0.00007 -0.00063 -0.00052
Si7 -0.00003 -0.00137 -0.00212
Si8 -0.00011 0.00483 0.00435
Si9 0.00015 -0.00184 -0.00008
Si10 0.00001 -0.00013 -0.00187
Si11 0.00015 0.00005 0.00333
Si12 -0.00010 -0.00074 -0.00102
Si13 -0.00015 -0.00090 -0.00092
Si14 -0.00484 0.00055 0.00362
Si15 0.00019 -0.01350 0.01916
Si16 0.00023 0.00093 -0.00253
Si17 0.00021 -0.00018 0.00237
Si18 0.00016 -0.00027 0.00364
Si19 -0.00311 0.01692 0.01880
Si20 0.00003 0.00106 0.00196
Si21 -0.00015 -0.00047 0.00238
Si22 0.00650 -0.00991 0.02769
Si23 0.00288 -0.00230 0.01220
Si24 0.00009 0.00026 -0.00059
Ni1 -0.00045 0.00187 0.00057
Ni2 0.00043 -0.00115 0.00124
Ni3 -0.00007 0.00024 -0.00051
Ni4 0.00018 0.00091 0.00081
Ni5 -0.00009 0.00139 -0.00105
Ni6 0.00014 -0.00089 0.00258
Ni7 -0.00004 0.00017 0.00044
Ni8 -0.00010 -0.00284 -0.00076
Ni9 0.00006 0.00033 0.00061
Ni10 -0.00041 -0.00089 0.00096
Ni11 0.00075 0.00072 0.00270
Ni12 0.00026 -0.00057 0.00241
Ni13 -0.00047 0.00109 0.00124
Ni14 0.00150 0.02689 0.04467
Ni15 -0.00012 0.00003 -0.00021
Ni16 0.00048 -0.00006 -0.00111
Ni17 -0.00041 0.00162 0.00290
Ni18 0.00009 -0.00162 0.00288
Ni19 0.00412 0.00110 0.00187
Ni20 0.00010 -0.00130 -0.00273
Ni21 -0.00354 -0.02023 -0.01694
Ni22 -0.00225 -0.00387 -0.11971
Ni23 -0.00012 0.00171 -0.00337
Ni24 -0.00144 0.00127 -0.00081
In1 0.00013 0.00027 -0.00105
In2 -0.00016 0.00000 -0.00054
In3 -0.00018 0.00027 -0.00167
In4 0.00004 0.00153 0.00063
In5 0.00068 0.00154 -0.00084
In6 0.00000 -0.00008 0.00167
In7 0.00008 0.00126 0.00253
In8 -0.00071 0.00006 0.00013
In9 -0.00033 -0.00066 -0.00395
In10 -0.00033 0.00064 -0.00016
In11 -0.00011 -0.00206 0.00145
In12 0.00005 -0.00452 0.00192
In13 -0.00013 0.00199 -0.00943
In14 0.00013 0.00207 -0.00026
In15 0.00008 0.00122 0.00301
In16 -0.00016 0.00138 0.00335

Ni22 moved by 0.00048 0.00090 -0.01497
Si1 -0.00004 -0.00367 -0.00270
Si2 0.00014 0.00168 0.00143
Si3 -0.00003 -0.00063 0.00150
Si4 0.00030 0.00061 -0.00266
Si5 -0.00001 -0.00075 -0.00211
Si6 -0.00009 -0.00056 -0.00056
Si7 -0.00001 -0.00139 -0.00212
Si8 0.00000 0.00445 0.00473
Si9 0.00016 -0.00172 0.00019
Si10 0.00001 -0.00014 -0.00185
Si11 0.00014 0.00003 0.00335
Si12 0.00002 -0.00051 -0.00072
Si13 -0.00009 -0.00066 -0.00062
Si14 0.00405 -0.00802 -0.01753
Si15 -0.00050 0.01231 -0.02369
Si16 0.00035 0.00061 -0.00150
Si17 0.00012 0.00030 0.00095
Si18 0.00010 -0.00040 -0.01001
Si19 0.00640 -0.01278 -0.01033
Si20 -0.00001 0.00061 0.00191
Si21 -0.00010 -0.00031 0.00279
Si22 -0.01242 0.01013 -0.02879
Si23 -0.00200 0.00158 0.00831
Si24 0.00010 0.00028 -0.00064
Ni1 -0.00047 0.00170 0.00028
Ni2 0.00043 -0.00115 0.00120
Ni3 -0.00009 0.00048 -0.00055
Ni4 0.00013 0.00056 0.00024
Ni5 -0.00011 0.00139 -0.00120
Ni6 0.00013 -0.00096 0.00228
Ni7 -0.00006 0.00017 0.00035
Ni8 0.00005 -0.00261 -0.00099
Ni9 0.00008 0.00035 0.00051
Ni10 -0.00040 -0.00087 0.00102
Ni11 0.00088 0.00085 0.00158
Ni12 0.00025 -0.00059 0.00238
Ni13 -0.00034 0.00157 -0.00032
Ni14 -0.00188 -0.02504 -0.03973
Ni15 -0.00012 -0.00019 -0.00041
Ni16 0.00056 0.00026 -0.00101
Ni17 -0.00042 0.00013 -0.00226
Ni18 0.00029 -0.00147 0.00111
Ni19 -0.00479 -0.00024 -0.01183
Ni20 0.00007 -0.00124 -0.00296
Ni21 0.00483 0.02056 0.01922
Ni22 0.00188 0.00246 0.12143
Ni23 -0.00013 0.00177 -0.00358
Ni24 0.00325 -0.00026 -0.00476
In1 0.00013 0.00027 -0.00109
In2 -0.00016 -0.00004 -0.00039
In3 -0.00005 -0.00129 -0.00342
In4 -0.00040 0.00117 0.00149
In5 0.00084 0.00134 -0.00141
In6 0.00003 -0.00002 0.00171
In7 0.00007 0.00123 0.00252
In8 -0.00062 0.00007 -0.00005
In9 0.00011 0.00277 -0.00239
In10 0.00000 -0.00125 -0.00092
In11 0.00030 -0.00264 0.00165
In12 0.00007 -0.00455 0.00191
In13 -0.00013 0.00203 -0.00940
In14 -0.00099 0.00295 -0.00018
In15 0.00034 -0.00213 0.00519
In16 -0.00017 0.00141 0.00344

Ni23 moved by 0.01500 0.00000 -0.00028
Si1 -0.00005 -0.00383 -0.00284
Si2 0.00013 0.00171 0.00142
Si3 -0.00002 -0.00063 0.00146
Si4 0.00028 0.00064 -0.00273
Si5 -0.00001 -0.00085 -0.00226
Si6 -0.00007 -0.00060 -0.00052
Si7 -0.00003 -0.00139 -0.00213
Si8 -0.00005 0.00464 0.00453
Si9 0.00016 -0.00177 0.00005
Si10 -0.00002 -0.00013 -0.00187
Si11 0.00014 0.00004 0.00332
Si12 -0.00004 -0.00063 -0.00086
Si13 0.00051 -0.00078 -0.00078
Si14 -0.00037 -0.00385 -0.00694
Si15 -0.00019 0.00019 -0.00322
Si16 0.00018 0.00078 -0.00201
Si17 0.00059 0.00005 0.00168
Si18 0.00016 -0.00038 -0.00309
Si19 0.00157 0.00217 0.00414
Si20 0.00170 0.00078 0.00191
Si21 0.07626 0.00123 -0.00038
Si22 -0.00249 -0.00054 0.00037
Si23 0.00042 -0.00036 0.01022
Si24 -0.00072 0.00008 -0.00066
Ni1 -0.00046 0.00179 0.00043
Ni2 0.00044 -0.00115 0.00121
Ni3 -0.00008 0.00035 -0.00051
Ni4 0.00015 0.00074 0.00053
Ni5 -0.00014 0.00139 -0.00113
Ni6 0.00014 -0.00092 0.00242
Ni7 0.00001 0.00016 0.00040
Ni8 -0.00003 -0.00274 -0.00087
Ni9 0.00003 0.00033 0.00056
Ni10 -0.00034 -0.00087 0.00100
Ni11 0.00080 0.00078 0.00215
Ni12 0.00035 -0.00057 0.00240
Ni13 0.00017 0.00131 0.00043
Ni14 -0.00022 0.00013 0.00143
Ni15 0.00216 -0.00007 -0.00034
Ni16 0.00040 0.00007 -0.00108
Ni17 -0.00047 0.00087 0.00019
Ni18 -0.00035 -0.00152 0.00198
Ni19 -0.00065 0.00048 -0.00433
Ni20 0.05424 -0.00250 -0.00441
Ni21 0.00067 0.00007 0.00096
Ni22 -0.00018 0.00003 0.00160
Ni23 -0.14416 0.00171 0.00106
Ni24 0.00092 0.00048 -0.00267
In1 0.00012 0.00027 -0.00106
In2 -0.00014 -0.00002 -0.00047
In3 -0.00010 -0.00050 -0.00254
In4 -0.00019 0.00135 0.00104
In5 0.00076 0.00142 -0.00111
In6 -0.00018 -0.00007 0.00170
In7 0.00022 0.00125 0.00252
In8 -0.00066 0.00007 0.00005
In9 -0.00004 0.00105 -0.00320
In10 -0.00034 -0.00028 -0.00056
In11 0.00010 -0.00236 0.00153
In12 -0.00043 -0.00451 0.00192
In13 0.01062 0.00187 -0.00934
In14 -0.00042 0.00255 -0.00021
In15 0.00020 -0.00044 0.00408
In16 -0.00093 0.00141 0.00343

Ni23 moved by -0.01500 0.00000 0.00028
Si1 -0.00007 -0.00384 -0.00282
Si2 0.00015 0.00169 0.00140
Si3 -0.00006 -0.00064 0.00147
Si4 0.00030 0.00065 -0.00272
Si5 -0.00002 -0.00086 -0.00228
Si6 -0.00009 -0.00058 -0.00055
Si7 0.00000 -0.00137 -0.00212
Si8 -0.00006 0.00464 0.00454
Si9 0.00015 -0.00178 0.00007
Si10 0.00003 -0.00014 -0.00185
Si11 0.00015 0.00004 0.00336
Si12 -0.00004 -0.00062 -0.00084
Si13 -0.00076 -0.00077 -0.00075
Si14 -0.00038 -0.00382 -0.00692
Si15 -0.00022 0.00016 -0.00323
Si16 0.00041 0.00078 -0.00200
Si17 -0.00026 0.00008 0.00170
Si18 0.00008 -0.00035 -0.00306
Si19 0.00157 0.00215 0.00414
Si20 -0.00168 0.00074 0.00192
Si21 -0.07656 0.00100 0.00260
Si22 -0.00249 -0.00054 0.00035
Si23 0.00043 -0.00033 0.01022
Si24 0.00091 0.00007 -0.00074
Ni1 -0.00045 0.00178 0.00043
Ni2 0.00042 -0.00115 0.00123
Ni3 -0.00008 0.00037 -0.00053
Ni4 0.00016 0.00072 0.00052
Ni5 -0.00006 0.00140 -0.00112
Ni6 0.00012 -0.00092 0.00244
Ni7 -0.00011 0.00017 0.00038
Ni8 -0.00003 -0.00272 -0.00088
Ni9 0.00012 0.00034 0.00056
Ni10 -0.00047 -0.00089 0.00099
Ni11 0.00081 0.00078 0.00215
Ni12 0.00015 -0.00058 0.00239
Ni13 -0.00098 0.00132 0.00043
Ni14 -0.00027 0.00013 0.00138
Ni15 -0.00240 -0.00011 -0.00022
Ni16 0.00064 0.00009 -0.00108
Ni17 -0.00035 0.00085 0.00017
Ni18 0.00072 -0.00155 0.00194
Ni19 -0.00063 0.00046 -0.00435
Ni20 -0.05410 -0.00268 -0.00255
Ni21 0.00065 0.00008 0.00101
Ni22 -0.00018 0.00004 0.00158
Ni23 0.14397 0.00222 -0.00432
Ni24 0.00093 0.00050 -0.00269
In1 0.00014 0.00027 -0.00108
In2 -0.00017 -0.00002 -0.00047
In3 -0.00012 -0.00049 -0.00251
In4 -0.00018 0.00135 0.00107
In5 0.00077 0.00143 -0.00114
In6 0.00021 -0.00004 0.00166
In7 -0.00007 0.00123 0.00252
In8 -0.00067 0.00006 0.00004
In9 -0.00017 0.00104 -0.00317
In10 0.00002 -0.00029 -0.00058
In11 0.00011 -0.00233 0.00154
In12 0.00054 -0.00452 0.00193
In13 -0.01086 0.00182 -0.00883
In14 -0.00045 0.00251 -0.00021
In15 0.00020 -0.00047 0.00408
In16 0.00059 0.00143 0.00340

Ni23 moved by -0.00002 0.01500 -0.00033
Si1 -0.00006 -0.00385 -0.00284
Si2 0.00014 0.00174 0.00145
Si3 -0.00004 -0.00065 0.00142
Si4 0.00029 0.00066 -0.00271
Si5 -0.00002 -0.00086 -0.00227
Si6 -0.00007 -0.00056 -0.00052
Si7 -0.00003 -0.00146 -0.00231
Si8 -0.00005 0.00466 0.00450
Si9 0.00016 -0.00177 0.00006
Si10 0.00001 -0.00015 -0.00188
Si11 0.00014 0.00003 0.00310
Si12 -0.00004 -0.00062 -0.00085
Si13 -0.00014 -0.00038 -0.00052
Si14 -0.00037 -0.00387 -0.00689
Si15 -0.00020 0.00022 -0.00321
Si16 0.00030 0.00075 -0.00241
Si17 0.00017 0.00026 0.00171
Si18 0.00013 -0.00036 -0.00306
Si19 0.00158 0.00218 0.00415
Si20 0.00006 -0.00006 0.00467
Si21 -0.00047 0.02631 -0.01915
Si22 -0.00251 -0.00053 0.00037
Si23 0.00042 -0.00033 0.01022
Si24 -0.00009 0.09004 -0.00752
Ni1 -0.00045 0.00178 0.00041
Ni2 0.00043 -0.00120 0.00124
Ni3 -0.00008 0.00037 -0.00049
Ni4 0.00015 0.00072 0.00052
Ni5 -0.00010 0.00137 -0.00110
Ni6 0.00013 -0.00090 0.00245
Ni7 -0.00005 0.00015 0.00061
Ni8 -0.00003 -0.00272 -0.00085
Ni9 0.00007 0.00033 0.00060
Ni10 -0.00040 -0.00083 0.00113
Ni11 0.00080 0.00076 0.00215
Ni12 0.00026 -0.00048 0.00266
Ni13 -0.00041 0.00132 0.00037
Ni14 -0.00023 0.00014 0.00133
Ni15 -0.00010 -0.00084 -0.00004
Ni16 0.00053 0.00251 -0.00008
Ni17 -0.00042 0.00089 0.00007
Ni18 0.00021 -0.00149 0.00175
Ni19 -0.00064 0.00048 -0.00436
Ni20 0.00046 0.04073 0.01478
Ni21 0.00066 0.00006 0.00100
Ni22 -0.00017 0.00002 0.00156
Ni23 0.00001 -0.15689 0.00773
Ni24 0.00093 0.00048 -0.00264
In1 0.00013 0.00029 -0.00107
In2 -0.00016 -0.00003 -0.00049
In3 -0.00012 -0.00051 -0.00253
In4 -0.00018 0.00134 0.00104
In5 0.00076 0.00143 -0.00113
In6 0.00001 -0.00018 0.00170
In7 0.00007 0.00134 0.00242
In8 -0.00066 0.00006 0.00005
In9 -0.00013 0.00115 -0.00334
In10 -0.00016 -0.00049 -0.00073
In11 0.00011 -0.00234 0.00154
In12 0.00006 -0.00518 0.00219
In13 -0.00025 0.00126 -0.01651
In14 -0.00044 0.00253 -0.00021
In15 0.00019 -0.00046 0.00406
In16 -0.00010 0.00165 0.00672

Ni23 moved by 0.00002 -0.01500 0.00033
Si1 -0.00006 -0.00381 -0.00283
Si2 0.00014 0.00166 0.00138
Si3 -0.00004 -0.00062 0.00151
Si4 0.00030 0.00063 -0.00275
Si5 -0.00001 -0.00086 -0.00227
Si6 -0.00008 -0.00063 -0.00055
Si7 -0.00001 -0.00130 -0.00194
Si8 -0.00005 0.00463 0.00458
Si9 0.00015 -0.00178 0.00006
Si10 0.00001 -0.00012 -0.00185
Si11 0.00015 0.00006 0.00357
Si12 -0.00004 -0.00063 -0.00086
Si13 -0.00011 -0.00117 -0.00099
Si14 -0.00037 -0.00380 -0.00696
Si15 -0.00021 0.00014 -0.00323
Si16 0.00029 0.00081 -0.00159
Si17 0.00016 -0.00015 0.00166
Si18 0.00012 -0.00038 -0.00309
Si19 0.00155 0.00214 0.00413
Si20 -0.00004 0.00149 -0.00124
Si21 0.00020 -0.02674 0.02342
Si22 -0.00247 -0.00054 0.00035
Si23 0.00042 -0.00036 0.01022
Si24 0.00029 -0.08680 0.00694
Ni1 -0.00047 0.00179 0.00045
Ni2 0.00043 -0.00110 0.00120
Ni3 -0.00008 0.00035 -0.00056
Ni4 0.00015 0.00075 0.00053
Ni5 -0.00010 0.00141 -0.00115
Ni6 0.00013 -0.00094 0.00241
Ni7 -0.00006 0.00018 0.00019
Ni8 -0.00002 -0.00273 -0.00091
Ni9 0.00007 0.00035 0.00052
Ni10 -0.00041 -0.00092 0.00086
Ni11 0.00081 0.00080 0.00216
Ni12 0.00025 -0.00067 0.00215
Ni13 -0.00040 0.00134 0.00052
Ni14 -0.00026 0.00012 0.00148
Ni15 -0.00014 0.00068 -0.00054
Ni16 0.00050 -0.00234 -0.00213
Ni17 -0.00040 0.00083 0.00030
Ni18 0.00017 -0.00159 0.00216
Ni19 -0.00064 0.00046 -0.00432
Ni20 -0.00031 -0.04336 -0.02145
Ni21 0.00066 0.00010 0.00096
Ni22 -0.00018 0.00005 0.00162
Ni23 -0.00023 0.15764 -0.01323
Ni24 0.00092 0.00050 -0.00272
In1 0.00013 0.00024 -0.00106
In2 -0.00016 0.00000 -0.00044
In3 -0.00011 -0.00048 -0.00252
In4 -0.00018 0.00135 0.00106
In5 0.00077 0.00142 -0.00112
In6 0.00001 0.00007 0.00167
In7 0.00008 0.00115 0.00263
In8 -0.00067 0.00008 0.00005
In9 -0.00009 0.00095 -0.00305
In10 -0.00016 -0.00007 -0.00043
In11 0.00010 -0.00236 0.00153
In12 0.00005 -0.00389 0.00164
In13 0.00000 0.00277 -0.00221
In14 -0.00043 0.00252 -0.00021
In15 0.00021 -0.00045 0.00410
In16 -0.00023 0.00116 0.00019

Ni23 moved by -0.00048 -0.00090 0.01497
Si1 -0.00006 -0.00380 -0.00278
Si2 0.00013 0.00176 0.00158
Si3 -0.00003 -0.00055 0.00171
Si4 0.00030 0.00061 -0.00263
Si5 -0.00001 -0.00080 -0.00228
Si6 -0.00009 -0.00044 -0.00052
Si7 -0.00002 -0.00133 -0.00200
Si8 -0.00005 0.00463 0.00452
Si9 0.00015 -0.00176 0.00007
Si10 0.00000 0.00006 -0.00234
Si11 0.00017 -0.00024 0.00400
Si12 -0.00004 -0.00064 -0.00085
Si13 -0.00017 -0.00137 -0.00025
Si14 -0.00034 -0.00384 -0.00691
Si15 -0.00022 0.00025 -0.00333
Si16 0.00030 0.00061 -0.00276
Si17 0.00010 0.00033 0.00074
Si18 0.00011 -0.00053 -0.00318
Si19 0.00153 0.00218 0.00414
Si20 0.00000 -0.00112 0.00734
Si21 -0.00341 -0.02682 0.03004
Si22 -0.00250 -0.00054 0.00039
Si23 0.00043 -0.00030 0.01015
Si24 0.00021 -0.00028 0.00097
Ni1 -0.00048 0.00175 0.00036
Ni2 0.00043 -0.00108 0.00100
Ni3 -0.00007 0.00034 -0.00055
Ni4 0.00015 0.00076 0.00051
Ni5 -0.00010 0.00134 -0.00140
Ni6 0.00014 -0.00099 0.00228
Ni7 -0.00004 0.00091 0.00150
Ni8 -0.00002 -0.00269 -0.00082
Ni9 0.00009 0.00038 0.00105
Ni10 -0.00041 -0.00100 0.00062
Ni11 0.00081 0.00075 0.00214
Ni12 0.00023 -0.00061 0.00141
Ni13 -0.00042 0.00047 0.00148
Ni14 -0.00023 0.00008 0.00181
Ni15 -0.00008 0.00215 0.00808
Ni16 0.00060 -0.00119 0.00270
Ni17 -0.00037 0.00082 0.00038
Ni18 0.00026 -0.00130 0.00368
Ni19 -0.00060 0.00048 -0.00444
Ni20 -0.00262 0.01379 -0.00720
Ni21 0.00062 0.00011 0.00100
Ni22 -0.00017 0.00007 0.00169
Ni23 0.00593 0.02029 -0.06104
Ni24 0.00092 0.00044 -0.00262
In1 0.00014 0.00015 -0.00105
In2 -0.00017 0.00004 -0.00040
In3 -0.00013 -0.00052 -0.00252
In4 -0.00018 0.00132 0.00102
In5 0.00075 0.00142 -0.00112
In6 0.00001 -0.00021 0.00079
In7 0.00007 0.00107 0.00304
In8 -0.00067 0.00007 0.00007
In9 -0.00008 0.00098 -0.00305
In10 -0.00017 -0.00048 -0.00067
In11 0.00011 -0.00235 0.00152
In12 0.00002 -0.00498 -0.00190
In13 -0.00054 -0.00220 0.00323
In14 -0.00044 0.00253 -0.00021
In15 0.00021 -0.00046 0.00405
In16 -0.00001 0.00147 0.00775

Ni23 moved by 0.00048 0.00090 -0.01497
Si1 -0.00006 -0.00387 -0.00289
Si2 0.00015 0.00164 0.00126
Si3 -0.00005 -0.00072 0.00122
Si4 0.00029 0.00068 -0.00282
Si5 -0.00002 -0.00091 -0.00226
Si6 -0.00007 -0.00075 -0.00055
Si7 -0.00002 -0.00144 -0.00222
Si8 -0.00005 0.00466 0.00456
Si9 0.00016 -0.00179 0.00005
Si10 0.00001 -0.00032 -0.00138
Si11 0.00012 0.00031 0.00269
Si12 -0.00004 -0.00061 -0.00085
Si13 -0.00008 -0.00011 -0.00135
Si14 -0.00040 -0.00383 -0.00695
Si15 -0.00018 0.00011 -0.00312
Si16 0.00029 0.00095 -0.00122
Si17 0.00023 -0.00021 0.00267
Si18 0.00013 -0.00021 -0.00296
Si19 0.00161 0.00214 0.00414
Si20 -0.00001 0.00189 -0.00474
Si21 0.00350 0.02703 -0.02511
Si22 -0.00249 -0.00053 0.00034
Si23 0.00041 -0.00040 0.01028
Si24 -0.00003 0.00064 -0.00264
Ni1 -0.00044 0.00182 0.00050
Ni2 0.00043 -0.00122 0.00142
Ni3 -0.00008 0.00038 -0.00049
Ni4 0.00016 0.00070 0.00054
Ni5 -0.00010 0.00145 -0.00086
Ni6 0.00013 -0.00086 0.00257
Ni7 -0.00007 -0.00054 -0.00072
Ni8 -0.00003 -0.00276 -0.00093
Ni9 0.00006 0.00028 0.00007
Ni10 -0.00040 -0.00074 0.00135
Ni11 0.00081 0.00081 0.00216
Ni12 0.00027 -0.00053 0.00331
Ni13 -0.00039 0.00216 -0.00064
Ni14 -0.00026 0.00018 0.00100
Ni15 -0.00016 -0.00233 -0.00867
Ni16 0.00044 0.00151 -0.00494
Ni17 -0.00045 0.00090 -0.00001
Ni18 0.00011 -0.00177 0.00019
Ni19 -0.00069 0.00046 -0.00425
Ni20 0.00289 -0.01619 0.00176
Ni21 0.00070 0.00005 0.00097
Ni22 -0.00018 0.00000 0.00148
Ni23 -0.00653 -0.01692 0.05521
Ni24 0.00093 0.00053 -0.00274
In1 0.00012 0.00038 -0.00108
In2 -0.00015 -0.00008 -0.00053
In3 -0.00009 -0.00048 -0.00253
In4 -0.00018 0.00138 0.00108
In5 0.00077 0.00143 -0.00113
In6 0.00002 0.00006 0.00251
In7 0.00008 0.00144 0.00199
In8 -0.00066 0.00006 0.00003
In9 -0.00014 0.00112 -0.00335
In10 -0.00015 -0.00009 -0.00047
In11 0.00010 -0.00235 0.00156
In12 0.00010 -0.00409 0.00572
In13 0.00021 0.00591 -0.02159
In14 -0.00044 0.00253 -0.00021
In15 0.00019 -0.00045 0.00411
In16 -0.00031 0.00148 -0.00053

Ni24 moved by 0.01500 0.00000 -0.00028
Si1 -0.00007 -0.00386 -0.00291
Si2 0.00015 0.00170 0.00143
Si3 -0.00004 -0.00062 0.00147
Si4 0.00032 0.00066 -0.00272
Si5 -0.00003 -0.00082 -0.00227
Si6 -0.00008 -0.00058 -0.00051
Si7 -0.00001 -0.00140 -0.00215
Si8 -0.00004 0.00464 0.00467
Si9 0.00011 -0.00174 0.00010
Si10 0.00000 -0.00012 -0.00186
Si11 0.00014 0.00004 0.00333
Si12 -0.00012 -0.00053 -0.00076
Si13 -0.00016 -0.00071 -0.00087
Si14 0.00035 -0.00413 -0.00585
Si15 -0.00058 0.00102 -0.00256
Si16 0.00031 0.00072 -0.00190
Si17 0.00011 -0.00001 0.00184
Si18 0.00013 -0.00023 -0.00211
Si19 0.00903 0.00958 0.01521
Si20 -0.00001 0.00084 0.00190
Si21 -0.00013 -0.00038 0.00257
Si22 0.07739 -0.00450 0.00139
Si23 0.05610 0.00051 0.00565
Si24 0.00011 0.00025 -0.00060
Ni1 -0.00047 0.00180 0.00052
Ni2 0.00043 -0.00115 0.00120
Ni3 -0.00006 0.00038 -0.00050
Ni4 0.00012 0.00069 0.00045
Ni5 -0.00010 0.00138 -0.00115
Ni6 0.00013 -0.00094 0.00237
Ni7 -0.00005 0.00018 0.00045
Ni8 -0.00003 -0.00275 -0.00110
Ni9 0.00008 0.00035 0.00057
Ni10 -0.00041 -0.00089 0.00099
Ni11 0.00080 0.00074 0.00213
Ni12 0.00025 -0.00057 0.00238
Ni13 -0.00042 0.00130 0.00054
Ni14 -0.00018 -0.00045 0.00111
Ni15 -0.00011 -0.00015 -0.00022
Ni16 0.00053 0.00011 -0.00108
Ni17 -0.00031 0.00077 -0.00080
Ni18 0.00017 -0.00156 0.00183
Ni19 -0.03202 0.00276 -0.00964
Ni20 0.00010 -0.00120 -0.00276
Ni21 0.00718 -0.00266 0.00553
Ni22 -0.00053 0.00024 -0.00078
Ni23 -0.00013 0.00174 -0.00349
Ni24 -0.11655 -0.00281 -0.00785
In1 0.00014 0.00026 -0.00105
In2 -0.00016 0.00000 -0.00046
In3 0.00075 -0.00065 -0.00324
In4 -0.00011 0.00133 0.00091
In5 0.00088 0.00141 -0.00101
In6 0.00001 -0.00005 0.00168
In7 0.00008 0.00124 0.00252
In8 -0.00082 0.00002 0.00011
In9 -0.00011 0.00056 -0.00340
In10 -0.00018 0.00003 -0.00070
In11 0.00040 -0.00235 0.00155
In12 0.00005 -0.00454 0.00190
In13 -0.00013 0.00201 -0.00940
In14 -0.00053 0.00260 -0.00011
In15 -0.00150 -0.00090 0.00409
In16 -0.00017 0.00140 0.00342

Ni24 moved by -0.01500 0.00000 0.00028
Si1 -0.00005 -0.00380 -0.00275
Si2 0.00013 0.00169 0.00140
Si3 -0.00004 -0.00064 0.00146
Si4 0.00026 0.00063 -0.00273
Si5 0.00000 -0.00089 -0.00227
Si6 -0.00008 -0.00061 -0.00057
Si7 -0.00002 -0.00136 -0.00209
Si8 -0.00006 0.00464 0.00441
Si9 0.00020 -0.00181 0.00002
Si10 0.00001 -0.00014 -0.00186
Si11 0.00015 0.00004 0.00336
Si12 0.00003 -0.00072 -0.00095
Si13 -0.00008 -0.00085 -0.00068
Si14 -0.00114 -0.00356 -0.00804
Si15 0.00014 -0.00066 -0.00392
Si16 0.00028 0.00083 -0.00211
Si17 0.00022 0.00012 0.00153
Si18 0.00013 -0.00052 -0.00403
Si19 -0.00600 -0.00489 -0.00690
Si20 0.00003 0.00083 0.00196
Si21 -0.00012 -0.00040 0.00261
Si22 -0.08237 -0.00085 0.00087
Si23 -0.05527 0.00163 0.01325
Si24 0.00008 0.00029 -0.00063
Ni1 -0.00045 0.00177 0.00033
Ni2 0.00043 -0.00115 0.00124
Ni3 -0.00010 0.00035 -0.00055
Ni4 0.00019 0.00077 0.00060
Ni5 -0.00010 0.00140 -0.00111
Ni6 0.00014 -0.00091 0.00249
Ni7 -0.00005 0.00016 0.00034
Ni8 -0.00002 -0.00270 -0.00065
Ni9 0.00007 0.00033 0.00054
Ni10 -0.00040 -0.00087 0.00099
Ni11 0.00082 0.00082 0.00218
Ni12 0.00025 -0.00059 0.00241
Ni13 -0.00039 0.00136 0.00035
Ni14 -0.00030 0.00073 0.00169
Ni15 -0.00013 0.00000 -0.00040
Ni16 0.00051 0.00007 -0.00104
Ni17 -0.00052 0.00095 0.00118
Ni18 0.00021 -0.00153 0.00211
Ni19 0.03085 -0.00189 0.00096
Ni20 0.00007 -0.00133 -0.00291
Ni21 -0.00598 0.00289 -0.00309
Ni22 0.00023 -0.00013 0.00399
Ni23 -0.00012 0.00174 -0.00347
Ni24 0.11857 0.00485 0.00172
In1 0.00012 0.00028 -0.00108
In2 -0.00016 -0.00003 -0.00047
In3 -0.00100 -0.00037 -0.00189
In4 -0.00025 0.00137 0.00119
In5 0.00064 0.00145 -0.00124
In6 0.00002 -0.00005 0.00170
In7 0.00007 0.00125 0.00253
In8 -0.00051 0.00011 -0.00001
In9 -0.00012 0.00152 -0.00299
In10 -0.00015 -0.00059 -0.00046
In11 -0.00018 -0.00235 0.00151
In12 0.00006 -0.00452 0.00193
In13 -0.00013 0.00201 -0.00942
In14 -0.00034 0.00247 -0.00032
In15 0.00190 0.00000 0.00445
In16 -0.00016 0.00138 0.00338

Ni24 moved by -0.00002 0.01500 -0.00033
Si1 -0.00005 -0.00377 -0.00287
Si2 0.00014 0.00169 0.00143
Si3 -0.00004 -0.00062 0.00147
Si4 0.00028 0.00063 -0.00273
Si5 -0.00001 -0.00086 -0.00237
Si6 -0.00008 -0.00063 -0.00050
Si7 -0.00001 -0.00137 -0.00213
Si8 -0.00004 0.00458 0.00481
Si9 0.00021 -0.00173 -0.00005
Si10 0.00001 -0.00013 -0.00185
Si11 0.00014 0.00005 0.00334
Si12 -0.00006 -0.00061 -0.00051
Si13 -0.00012 -0.00085 -0.00065
Si14 -0.00060 -0.00445 -0.00814
Si15 -0.00014 0.00053 -0.00369
Si16 0.00027 0.00087 -0.00204
Si17 0.00013 0.00008 0.00189
Si18 0.00017 -0.00041 -0.00324
Si19 0.01091 0.01564 0.02711
Si20 0.00002 0.00085 0.00191
Si21 -0.00013 -0.00039 0.00255
Si22 0.00141 0.03155 -0.01235
Si23 -0.00113 0.02474 -0.00784
Si24 0.00009 0.00026 -0.00051
Ni1 -0.00045 0.00173 0.00044
Ni2 0.00043 -0.00114 0.00124
Ni3 -0.00007 0.00040 -0.00061
Ni4 0.00015 0.00074 0.00042
Ni5 -0.00010 0.00139 -0.00118
Ni6 0.00013 -0.00085 0.00246
Ni7 -0.00005 0.00016 0.00038
Ni8 -0.00002 -0.00259 -0.00139
Ni9 0.00007 0.00034 0.00057
Ni10 -0.00040 -0.00089 0.00098
Ni11 0.00079 0.00091 0.00217
Ni12 0.00025 -0.00057 0.00239
Ni13 -0.00042 0.00141 0.00033
Ni14 -0.00082 0.00041 0.00199
Ni15 -0.00013 -0.00015 -0.00023
Ni16 0.00051 0.00007 -0.00126
Ni17 -0.00042 0.00064 0.00045
Ni18 0.00015 -0.00165 0.00202
Ni19 -0.00350 0.18153 -0.01100
Ni20 0.00009 -0.00122 -0.00279
Ni21 -0.00178 0.00251 -0.00022
Ni22 -0.00185 0.00261 0.00241
Ni23 -0.00014 0.00173 -0.00353
Ni24 -0.00274 -0.26404 -0.00475
In1 0.00014 0.00022 -0.00108
In2 -0.00016 -0.00001 -0.00051
In3 -0.00036 -0.00108 -0.00244
In4 -0.00020 0.00099 0.00143
In5 0.00079 0.00116 -0.00122
In6 0.00002 -0.00006 0.00167
In7 0.00007 0.00125 0.00253
In8 -0.00067 0.00063 -0.00059
In9 -0.00013 0.00135 -0.00338
In10 -0.00020 -0.00035 -0.00052
In11 -0.00001 -0.00260 0.00205
In12 0.00006 -0.00452 0.00192
In13 -0.00012 0.00201 -0.00941
In14 -0.00017 0.00289 -0.00204
In15 0.00005 0.00760 0.02386
In16 -0.00016 0.00139 0.00339

Ni24 moved by 0.00002 -0.01500 0.00033
Si1 -0.00006 -0.00390 -0.00280
Si2 0.00014 0.00171 0.00140
Si3 -0.00004 -0.00065 0.00146
Si4 0.00031 0.00066 -0.00273
Si5 -0.00003 -0.00085 -0.00216
Si6 -0.00008 -0.00056 -0.00058
Si7 -0.00002 -0.00139 -0.00211
Si8 -0.00006 0.00470 0.00426
Si9 0.00010 -0.00182 0.00017
Si10 0.00001 -0.00014 -0.00187
Si11 0.00015 0.00004 0.00335
Si12 -0.00002 -0.00064 -0.00119
Si13 -0.00012 -0.00072 -0.00089
Si14 -0.00017 -0.00321 -0.00574
Si15 -0.00026 -0.00016 -0.00272
Si16 0.00031 0.00068 -0.00196
Si17 0.00019 0.00003 0.00148
Si18 0.00007 -0.00032 -0.00291
Si19 -0.00724 -0.01100 -0.01755
Si20 0.00000 0.00082 0.00195
Si21 -0.00012 -0.00039 0.00263
Si22 -0.00629 -0.03342 0.01399
Si23 0.00171 -0.02488 0.02740
Si24 0.00010 0.00029 -0.00072
Ni1 -0.00047 0.00184 0.00042
Ni2 0.00043 -0.00116 0.00120
Ni3 -0.00009 0.00032 -0.00044
Ni4 0.00016 0.00072 0.00062
Ni5 -0.00010 0.00139 -0.00107
Ni6 0.00013 -0.00099 0.00240
Ni7 -0.00005 0.00019 0.00041
Ni8 -0.00003 -0.00286 -0.00036
Ni9 0.00008 0.00034 0.00055
Ni10 -0.00041 -0.00088 0.00100
Ni11 0.00082 0.00065 0.00214
Ni12 0.00026 -0.00059 0.00240
Ni13 -0.00039 0.00125 0.00054
Ni14 0.00031 -0.00014 0.00084
Ni15 -0.00011 -0.00001 -0.00039
Ni16 0.00053 0.00012 -0.00086
Ni17 -0.00041 0.00109 -0.00009
Ni18 0.00023 -0.00143 0.00192
Ni19 0.00224 -0.17956 0.00213
Ni20 0.00008 -0.00131 -0.00289
Ni21 0.00304 -0.00233 0.00221
Ni22 0.00154 -0.00250 0.00075
Ni23 -0.00011 0.00175 -0.00343
Ni24 0.00431 0.26392 -0.00109
In1 0.00013 0.00031 -0.00105
In2 -0.00016 -0.00003 -0.00042
In3 0.00013 0.00007 -0.00265
In4 -0.00017 0.00170 0.00065
In5 0.00074 0.00169 -0.00103
In6 0.00001 -0.00004 0.00171
In7 0.00008 0.00124 0.00252
In8 -0.00066 -0.00049 0.00069
In9 -0.00009 0.00074 -0.00303
In10 -0.00013 -0.00022 -0.00065
In11 0.00022 -0.00209 0.00103
In12 0.00005 -0.00455 0.00191
In13 -0.00014 0.00201 -0.00942
In14 -0.00070 0.00218 0.00158
In15 0.00031 -0.00860 -0.01631
In16 -0.00017 0.00139 0.00341

Ni24 moved by -0.00048 -0.00090 0.01497
Si1 -0.00003 -0.00387 -0.00276
Si2 0.00014 0.00169 0.00142
Si3 -0.00004 -0.00063 0.00150
Si4 0.00026 0.00057 -0.00277
Si5 0.00000 -0.00078 -0.00224
Si6 -0.00007 -0.00053 -0.00057
Si7 -0.00001 -0.00139 -0.00211
Si8 -0.00001 0.00467 0.00464
Si9 0.00015 -0.00168 -0.00014
Si10 0.00000 -0.00012 -0.00184
Si11 0.00015 0.00004 0.00334
Si12 0.00011 -0.00098 -0.00102
Si13 -0.00007 -0.00066 -0.00079
Si14 0.00181 -0.00474 -0.00488
Si15 -0.00024 -0.00019 -0.00350
Si16 0.00027 0.00065 -0.00210
Si17 0.00038 0.00018 0.00128
Si18 0.00101 -0.00101 -0.00382
Si19 0.01381 0.02173 0.03508
Si20 0.00003 0.00071 0.00198
Si21 -0.00014 -0.00036 0.00263
Si22 -0.00979 -0.01876 0.01103
Si23 -0.00364 -0.01091 0.02553
Si24 0.00010 0.00023 -0.00068
Ni1 -0.00046 0.00172 0.00015
Ni2 0.00043 -0.00113 0.00118
Ni3 -0.00009 0.00044 -0.00074
Ni4 0.00017 0.00070 0.00062
Ni5 -0.00010 0.00140 -0.00112
Ni6 0.00013 -0.00095 0.00255
Ni7 -0.00006 0.00016 0.00039
Ni8 -0.00002 -0.00277 -0.00051
Ni9 0.00007 0.00032 0.00057
Ni10 -0.00040 -0.00087 0.00100
Ni11 0.00082 0.00082 0.00259
Ni12 0.00025 -0.00058 0.00238
Ni13 -0.00027 0.00137 0.00008
Ni14 0.00105 0.00135 0.00088
Ni15 -0.00011 -0.00012 -0.00046
Ni16 0.00053 0.00022 -0.00095
Ni17 -0.00128 0.00095 0.00226
Ni18 0.00014 -0.00155 0.00227
Ni19 -0.00450 -0.01273 -0.00873
Ni20 0.00008 -0.00125 -0.00296
Ni21 0.00385 -0.00232 0.01139
Ni22 -0.00249 -0.00028 0.00364
Ni23 -0.00011 0.00178 -0.00341
Ni24 -0.00178 0.01216 -0.10819
In1 0.00012 0.00025 -0.00109
In2 -0.00016 0.00001 -0.00038
In3 -0.00008 -0.00410 0.00122
In4 -0.00034 0.00075 -0.00042
In5 0.00057 0.00133 -0.00074
In6 0.00002 -0.00004 0.00168
In7 0.00007 0.00123 0.00253
In8 -0.00051 0.00008 -0.00019
In9 -0.00009 0.00143 -0.00293
In10 -0.00008 -0.00045 -0.00055
In11 -0.00038 -0.00137 0.00071
In12 0.00005 -0.00455 0.00195
In13 -0.00012 0.00200 -0.00946
In14 -0.00040 0.00292 -0.00091
In15 0.00148 0.01641 0.04112
In16 -0.00016 0.00140 0.00338

Ni24 moved by 0.00048 0.00090 -0.01497
Si1 -0.00008 -0.00379 -0.00291
Si2 0.00014 0.00171 0.00140
Si3 -0.00004 -0.00063 0.00144
Si4 0.00032 0.00072 -0.00268
Si5 -0.00004 -0.00092 -0.00228
Si6 -0.00008 -0.00065 -0.00051
Si7 -0.00002 -0.00137 -0.00213
Si8 -0.00009 0.00460 0.00443
Si9 0.00016 -0.00187 0.00027
Si10 0.00001 -0.00014 -0.00188
Si11 0.00014 0.00004 0.00334
Si12 -0.00020 -0.00026 -0.00068
Si13 -0.00018 -0.00090 -0.00077
Si14 -0.00265 -0.00296 -0.00914
Si15 -0.00021 0.00058 -0.00301
Si16 0.00032 0.00090 -0.00192
Si17 -0.00006 -0.00007 0.00211
Si18 -0.00075 0.00025 -0.00227
Si19 -0.00981 -0.01588 -0.02511
Si20 -0.00001 0.00095 0.00188
Si21 -0.00012 -0.00043 0.00254
Si22 0.00455 0.01747 -0.01056
Si23 0.00474 0.01064 -0.00490
Si24 0.00010 0.00031 -0.00055
Ni1 -0.00045 0.00185 0.00071
Ni2 0.00043 -0.00117 0.00126
Ni3 -0.00007 0.00028 -0.00031
Ni4 0.00014 0.00076 0.00043
Ni5 -0.00009 0.00138 -0.00114
Ni6 0.00014 -0.00089 0.00230
Ni7 -0.00005 0.00018 0.00040
Ni8 -0.00004 -0.00268 -0.00125
Ni9 0.00008 0.00036 0.00054
Ni10 -0.00040 -0.00090 0.00098
Ni11 0.00081 0.00074 0.00166
Ni12 0.00026 -0.00058 0.00241
Ni13 -0.00054 0.00128 0.00082
Ni14 -0.00154 -0.00105 0.00200
Ni15 -0.00013 -0.00005 -0.00014
Ni16 0.00051 -0.00004 -0.00117
Ni17 0.00044 0.00078 -0.00190
Ni18 0.00024 -0.00154 0.00168
Ni19 0.00332 0.01348 -0.00030
Ni20 0.00009 -0.00128 -0.00272
Ni21 -0.00325 0.00237 -0.00777
Ni22 0.00217 0.00044 -0.00018
Ni23 -0.00014 0.00170 -0.00355
Ni24 0.00368 -0.01134 0.10197
In1 0.00014 0.00029 -0.00105
In2 -0.00016 -0.00005 -0.00054
In3 -0.00016 0.00314 -0.00646
In4 -0.00002 0.00197 0.00257
In5 0.00096 0.00155 -0.00150
In6 0.00001 -0.00006 0.00170
In7 0.00008 0.00125 0.00252
In8 -0.00083 0.00003 0.00031
In9 -0.00014 0.00064 -0.00348
In10 -0.00024 -0.00008 -0.00061
In11 0.00060 -0.00332 0.00231
In12 0.00006 -0.00451 0.00188
In13 -0.00013 0.00201 -0.00937
In14 -0.00048 0.00211 0.00042
In15 -0.00124 -0.01874 -0.03498
In16 -0.00017 0.00139 0.00342

In1 moved by 0.01500 0.00000 -0.00028
Si1 0.00004 -0.00384 -0.00285
Si2 0.00066 0.00170 0.00140
Si3 0.00227 -0.00061 0.00147
Si4 0.00097 0.00064 -0.00271
Si5 -0.00251 -0.00082 -0.00235
Si6 0.01704 -0.00081 -0.00118
Si7 0.00040 -0.00138 -0.00212
Si8 -0.00012 0.00465 0.00454
Si9 0.00012 -0.00178 0.00004
Si10 -0.00003 -0.00013 -0.00186
Si11 0.00026 0.00004 0.00332
Si12 -0.00003 -0.00063 -0.00086
Si13 -0.00012 -0.00077 -0.00078
Si14 -0.00037 -0.00383 -0.00693
Si15 -0.00021 0.00018 -0.00322
Si16 0.00028 0.00077 -0.00201
Si17 0.00017 0.00005 0.00170
Si18 0.00012 -0.00037 -0.00306
Si19 0.00157 0.00216 0.00413
Si20 0.00000 0.00082 0.00192
Si21 -0.00013 -0.00039 0.00259
Si22 -0.00249 -0.00054 0.00036
Si23 0.00043 -0.00035 0.01022
Si24 0.00010 0.00027 -0.00062
Ni1 -0.00027 0.00178 0.00044
Ni2 -0.00521 -0.00111 0.00137
Ni3 -0.00003 0.00035 -0.00052
Ni4 0.00078 0.00074 0.00053
Ni5 0.01888 0.00170 -0.00212
Ni6 0.00046 -0.00093 0.00238
Ni7 -0.00006 0.00017 0.00039
Ni8 0.00002 -0.00273 -0.00086
Ni9 0.00024 0.00034 0.00056
Ni10 -0.00118 -0.00088 0.00101
Ni11 0.00088 0.00078 0.00216
Ni12 0.00009 -0.00057 0.00239
Ni13 -0.00040 0.00132 0.00044
Ni14 -0.00025 0.00013 0.00140
Ni15 -0.00012 -0.00008 -0.00031
Ni16 0.00051 0.00009 -0.00106
Ni17 -0.00041 0.00086 0.00018
Ni18 0.00020 -0.00154 0.00196
Ni19 -0.00064 0.00047 -0.00433
Ni20 0.00009 -0.00125 -0.00284
Ni21 0.00064 0.00008 0.00099
Ni22 -0.00017 0.00003 0.00159
Ni23 -0.00013 0.00174 -0.00347
Ni24 0.00093 0.00049 -0.00269
In1 -0.05757 -0.00041 0.00076
In2 0.02502 0.00050 -0.00067
In3 -0.00011 -0.00049 -0.00254
In4 -0.00021 0.00135 0.00106
In5 0.00077 0.00144 -0.00113
In6 0.00009 -0.00006 0.00169
In7 0.00001 0.00124 0.00255
In8 -0.00064 0.00007 0.00004
In9 -0.00010 0.00105 -0.00319
In10 -0.00017 -0.00028 -0.00057
In11 0.00012 -0.00234 0.00154
In12 0.00007 -0.00453 0.00191
In13 -0.00010 0.00200 -0.00943
In14 -0.00045 0.00252 -0.00022
In15 0.00020 -0.00046 0.00408
In16 -0.00019 0.00140 0.00340

In1 moved by -0.01500 0.00000 0.00028
Si1 -0.00016 -0.00383 -0.00286
Si2 -0.00039 0.00168 0.00142
Si3 -0.00235 -0.00061 0.00159
Si4 -0.00038 0.00066 -0.00271
Si5 0.00247 -0.00080 -0.00247
Si6 -0.01721 -0.00090 -0.00067
Si7 -0.00043 -0.00136 -0.00211
Si8 0.00001 0.00463 0.00453
Si9 0.00019 -0.00178 0.00008
Si10 0.00005 -0.00014 -0.00186
Si11 0.00003 0.00005 0.00336
Si12 -0.00006 -0.00062 -0.00086
Si13 -0.00013 -0.00079 -0.00076
Si14 -0.00038 -0.00384 -0.00693
Si15 -0.00021 0.00018 -0.00323
Si16 0.00030 0.00078 -0.00200
Si17 0.00016 0.00006 0.00167
Si18 0.00013 -0.00036 -0.00310
Si19 0.00157 0.00215 0.00415
Si20 0.00002 0.00084 0.00194
Si21 -0.00012 -0.00039 0.00258
Si22 -0.00249 -0.00054 0.00036
Si23 0.00042 -0.00034 0.01022
Si24 0.00009 0.00027 -0.00061
Ni1 -0.00064 0.00178 0.00051
Ni2 0.00608 -0.00115 0.00117
Ni3 -0.00013 0.00037 -0.00052
Ni4 -0.00048 0.00072 0.00054
Ni5 -0.01910 0.00169 -0.00141
Ni6 -0.00020 -0.00095 0.00237
Ni7 -0.00004 0.00018 0.00040
Ni8 -0.00007 -0.00273 -0.00088
Ni9 -0.00009 0.00034 0.00054
Ni10 0.00037 -0.00088 0.00097
Ni11 0.00074 0.00079 0.00214
Ni12 0.00041 -0.00059 0.00240
Ni13 -0.00041 0.00134 0.00043
Ni14 -0.00024 0.00012 0.00141
Ni15 -0.00012 -0.00008 -0.00031
Ni16 0.00053 0.00010 -0.00107
Ni17 -0.00042 0.00086 0.00020
Ni18 0.00018 -0.00154 0.00197
Ni19 -0.00065 0.00047 -0.00436
Ni20 0.00008 -0.00128 -0.00283
Ni21 0.00067 0.00008 0.00097
Ni22 -0.00018 0.00004 0.00159
Ni23 -0.00012 0.00174 -0.00349
Ni24 0.00092 0.00048 -0.00267
In1 0.05787 -0.00007 -0.00128
In2 -0.02533 0.00028 0.00025
In3 -0.00011 -0.00050 -0.00251
In4 -0.00016 0.00135 0.00104
In5 0.00075 0.00141 -0.00112
In6 -0.00006 -0.00005 0.00169
In7 0.00014 0.00125 0.00251
In8 -0.00069 0.00008 0.00006
In9 -0.00012 0.00105 -0.00319
In10 -0.00016 -0.00029 -0.00059
In11 0.00009 -0.00236 0.00153
In12 0.00004 -0.00454 0.00191
In13 -0.00015 0.00201 -0.00940
In14 -0.00042 0.00253 -0.00020
In15 0.00021 -0.00045 0.00408
In16 -0.00015 0.00139 0.00340

In1 moved by -0.00002 0.01500 -0.00033
Si1 -0.00010 -0.00258 -0.00419
Si2 0.00015 0.00028 0.00173
Si3 -0.00006 0.00555 -0.00015
Si4 0.00031 0.00051 -0.00157
Si5 -0.00036 0.00400 -0.01909
Si6 0.00018 0.01298 0.01155
Si7 -0.00003 -0.00103 -0.00239
Si8 -0.00006 0.00429 0.00432
Si9 0.00016 -0.00186 0.00009
Si10 0.00001 0.00001 -0.00168
Si11 0.00015 0.00002 0.00361
Si12 -0.00003 -0.00058 -0.00076
Si13 -0.00012 -0.00079 -0.00073
Si14 -0.00039 -0.00382 -0.00690
Si15 -0.00018 0.00017 -0.00322
Si16 0.00029 0.00078 -0.00196
Si17 0.00017 0.00007 0.00169
Si18 0.00014 -0.00036 -0.00303
Si19 0.00154 0.00214 0.00412
Si20 0.00002 0.00084 0.00193
Si21 -0.00013 -0.00039 0.00261
Si22 -0.00247 -0.00052 0.00035
Si23 0.00042 -0.00035 0.01021
Si24 0.00010 0.00027 -0.00063
Ni1 -0.00040 0.00155 0.00297
Ni2 0.00053 0.00024 0.00636
Ni3 -0.00007 0.00026 0.00013
Ni4 0.00016 0.00066 0.00140
Ni5 -0.00021 0.00220 -0.00741
Ni6 0.00015 0.00081 0.00337
Ni7 -0.00005 0.00005 -0.00008
Ni8 -0.00003 -0.00249 -0.00068
Ni9 0.00008 0.00059 0.00089
Ni10 -0.00043 -0.00100 -0.00065
Ni11 0.00082 0.00077 0.00198
Ni12 0.00024 -0.00060 0.00223
Ni13 -0.00041 0.00132 0.00038
Ni14 -0.00023 0.00011 0.00138
Ni15 -0.00012 -0.00008 -0.00032
Ni16 0.00052 0.00007 -0.00108
Ni17 -0.00044 0.00086 0.00018
Ni18 0.00019 -0.00153 0.00194
Ni19 -0.00064 0.00052 -0.00437
Ni20 0.00008 -0.00123 -0.00281
Ni21 0.00065 0.00007 0.00098
Ni22 -0.00016 0.00003 0.00159
Ni23 -0.00013 0.00176 -0.00359
Ni24 0.00092 0.00044 -0.00270
In1 -0.00007 -0.08204 -0.00708
In2 0.00011 0.05414 0.00972
In3 -0.00011 -0.00058 -0.00249
In4 -0.00019 0.00142 0.00105
In5 0.00075 0.00137 -0.00117
In6 0.00001 -0.00003 0.00168
In7 0.00007 0.00119 0.00262
In8 -0.00065 0.00020 0.00001
In9 -0.00013 0.00105 -0.00317
In10 -0.00015 -0.00029 -0.00058
In11 0.00010 -0.00242 0.00156
In12 0.00005 -0.00463 0.00186
In13 -0.00013 0.00200 -0.00944
In14 -0.00043 0.00259 -0.00011
In15 0.00019 -0.00041 0.00410
In16 -0.00016 0.00143 0.00346

In1 moved by 0.00002 -0.01500 0.00033
Si1 -0.00002 -0.00507 -0.00151
Si2 0.00013 0.00312 0.00109
Si3 -0.00002 -0.00687 0.00305
Si4 0.00028 0.00080 -0.00388
Si5 0.00033 -0.00555 0.01495
Si6 -0.00034 -0.01423 -0.01298
Si7 -0.00001 -0.00172 -0.00185
Si8 -0.00004 0.00498 0.00474
Si9 0.00015 -0.00169 0.00003
Si10 0.00000 -0.00028 -0.00204
Si11 0.00014 0.00007 0.00308
Si12 -0.00005 -0.00067 -0.00095
Si13 -0.00013 -0.00077 -0.00081
Si14 -0.00036 -0.00385 -0.00695
Si15 -0.00023 0.00018 -0.00324
Si16 0.00029 0.00077 -0.00204
Si17 0.00016 0.00005 0.00167
Si18 0.00011 -0.00037 -0.00312
Si19 0.00159 0.00218 0.00416
Si20 0.00000 0.00083 0.00193
Si21 -0.00012 -0.00040 0.00257
Si22 -0.00251 -0.00056 0.00037
Si23 0.00042 -0.00034 0.01023
Si24 0.00009 0.00028 -0.00060
Ni1 -0.00052 0.00200 -0.00205
Ni2 0.00033 -0.00241 -0.00378
Ni3 -0.00008 0.00047 -0.00117
Ni4 0.00014 0.00080 -0.00032
Ni5 0.00000 0.00044 0.00481
Ni6 0.00012 -0.00272 0.00170
Ni7 -0.00005 0.00029 0.00086
Ni8 -0.00002 -0.00296 -0.00107
Ni9 0.00007 0.00010 0.00022
Ni10 -0.00038 -0.00076 0.00264
Ni11 0.00080 0.00080 0.00232
Ni12 0.00026 -0.00056 0.00256
Ni13 -0.00040 0.00134 0.00049
Ni14 -0.00025 0.00014 0.00144
Ni15 -0.00012 -0.00008 -0.00030
Ni16 0.00052 0.00011 -0.00105
Ni17 -0.00038 0.00085 0.00020
Ni18 0.00019 -0.00155 0.00200
Ni19 -0.00064 0.00042 -0.00432
Ni20 0.00009 -0.00130 -0.00287
Ni21 0.00067 0.00009 0.00098
Ni22 -0.00020 0.00004 0.00159
Ni23 -0.00012 0.00172 -0.00337
Ni24 0.00093 0.00053 -0.00266
In1 0.00032 0.08212 0.00403
In2 -0.00041 -0.05370 -0.00983
In3 -0.00011 -0.00041 -0.00256
In4 -0.00018 0.00128 0.00106
In5 0.00077 0.00148 -0.00109
In6 0.00002 -0.00007 0.00170
In7 0.00007 0.00130 0.00244
In8 -0.00068 -0.00006 0.00009
In9 -0.00009 0.00105 -0.00321
In10 -0.00018 -0.00028 -0.00058
In11 0.00011 -0.00228 0.00152
In12 0.00006 -0.00444 0.00197
In13 -0.00013 0.00201 -0.00939
In14 -0.00044 0.00246 -0.00031
In15 0.00022 -0.00050 0.00406
In16 -0.00018 0.00136 0.00334

In1 moved by -0.00048 -0.00090 0.01497
Si1 -0.00004 -0.00432 -0.00111
Si2 0.00017 0.00161 0.00448
Si3 -0.00001 -0.00209 0.01019
Si4 0.00038 0.00020 0.00277
Si5 0.00087 -0.02092 0.03722
Si6 -0.00070 0.01170 0.00837
Si7 -0.00004 -0.00078 -0.00190
Si8 -0.00004 0.00483 0.00459
Si9 0.00015 -0.00176 0.00017
Si10 0.00001 -0.00018 -0.00226
Si11 0.00012 0.00004 0.00306
Si12 -0.00004 -0.00039 -0.00080
Si13 -0.00012 -0.00076 -0.00079
Si14 -0.00036 -0.00385 -0.00692
Si15 -0.00020 0.00017 -0.00318
Si16 0.00029 0.00077 -0.00199
Si17 0.00017 0.00006 0.00169
Si18 0.00011 -0.00034 -0.00311
Si19 0.00156 0.00217 0.00413
Si20 0.00002 0.00079 0.00190
Si21 -0.00012 -0.00040 0.00257
Si22 -0.00247 -0.00055 0.00037
Si23 0.00043 -0.00033 0.01017
Si24 0.00008 0.00027 -0.00071
Ni1 -0.00044 0.00273 0.00315
Ni2 0.00137 0.00727 0.03729
Ni3 -0.00009 0.00086 -0.00050
Ni4 0.00013 0.00076 0.00074
Ni5 -0.00061 -0.00942 0.02022
Ni6 0.00038 0.00712 0.01708
Ni7 -0.00005 0.00007 0.00114
Ni8 -0.00002 -0.00297 -0.00125
Ni9 0.00006 0.00020 0.00041
Ni10 -0.00037 -0.00136 0.00039
Ni11 0.00082 0.00053 0.00222
Ni12 0.00026 -0.00069 0.00241
Ni13 -0.00040 0.00130 0.00042
Ni14 -0.00028 0.00012 0.00143
Ni15 -0.00013 -0.00005 -0.00032
Ni16 0.00053 0.00010 -0.00100
Ni17 -0.00039 0.00086 0.00017
Ni18 0.00018 -0.00154 0.00200
Ni19 -0.00064 0.00049 -0.00430
Ni20 0.00009 -0.00123 -0.00276
Ni21 0.00065 0.00009 0.00097
Ni22 -0.00018 0.00005 0.00161
Ni23 -0.00012 0.00173 -0.00346
Ni24 0.00094 0.00047 -0.00270
In1 0.00030 -0.00281 -0.14312
In2 -0.00146 0.00662 -0.00027
In3 -0.00012 -0.00053 -0.00262
In4 -0.00019 0.00132 0.00094
In5 0.00076 0.00135 -0.00109
In6 0.00001 -0.00028 0.00185
In7 0.00009 0.00133 0.00256
In8 -0.00065 0.00014 0.00002
In9 -0.00011 0.00107 -0.00317
In10 -0.00016 -0.00030 -0.00056
In11 0.00009 -0.00233 0.00167
In12 0.00006 -0.00446 0.00161
In13 -0.00013 0.00200 -0.00942
In14 -0.00043 0.00251 -0.00020
In15 0.00019 -0.00042 0.00408
In16 -0.00017 0.00140 0.00348

In1 moved by 0.00048 0.00090 -0.01497
Si1 -0.00008 -0.00333 -0.00459
Si2 0.00010 0.00177 -0.00172
Si3 -0.00006 0.00090 -0.00740
Si4 0.00021 0.00110 -0.00815
Si5 -0.00084 0.01803 -0.03953
Si6 0.00061 -0.01328 -0.00960
Si7 0.00000 -0.00196 -0.00235
Si8 -0.00006 0.00445 0.00446
Si9 0.00016 -0.00180 -0.00005
Si10 0.00000 -0.00010 -0.00147
Si11 0.00017 0.00004 0.00364
Si12 -0.00004 -0.00085 -0.00092
Si13 -0.00012 -0.00080 -0.00076
Si14 -0.00039 -0.00382 -0.00693
Si15 -0.00021 0.00019 -0.00327
Si16 0.00030 0.00078 -0.00201
Si17 0.00017 0.00005 0.00168
Si18 0.00014 -0.00039 -0.00305
Si19 0.00157 0.00214 0.00415
Si20 0.00001 0.00087 0.00197
Si21 -0.00013 -0.00038 0.00261
Si22 -0.00251 -0.00053 0.00035
Si23 0.00042 -0.00036 0.01027
Si24 0.00011 0.00027 -0.00052
Ni1 -0.00048 0.00082 -0.00215
Ni2 -0.00059 -0.01030 -0.03777
Ni3 -0.00007 -0.00013 -0.00052
Ni4 0.00018 0.00070 0.00036
Ni5 0.00053 0.01275 -0.02330
Ni6 -0.00009 -0.00841 -0.01116
Ni7 -0.00006 0.00027 -0.00035
Ni8 -0.00004 -0.00248 -0.00049
Ni9 0.00008 0.00048 0.00068
Ni10 -0.00044 -0.00040 0.00156
Ni11 0.00080 0.00104 0.00208
Ni12 0.00024 -0.00046 0.00237
Ni13 -0.00041 0.00136 0.00045
Ni14 -0.00021 0.00014 0.00138
Ni15 -0.00011 -0.00010 -0.00029
Ni16 0.00051 0.00008 -0.00113
Ni17 -0.00044 0.00086 0.00021
Ni18 0.00019 -0.00154 0.00193
Ni19 -0.00064 0.00046 -0.00439
Ni20 0.00008 -0.00130 -0.00291
Ni21 0.00067 0.00007 0.00100
Ni22 -0.00018 0.00002 0.00157
Ni23 -0.00013 0.00174 -0.00351
Ni24 0.00091 0.00050 -0.00266
In1 -0.00019 0.00470 0.14191
In2 0.00109 -0.00686 -0.00094
In3 -0.00011 -0.00046 -0.00243
In4 -0.00018 0.00138 0.00117
In5 0.00076 0.00150 -0.00118
In6 0.00002 0.00018 0.00153
In7 0.00005 0.00116 0.00250
In8 -0.00068 0.00000 0.00009
In9 -0.00011 0.00103 -0.00321
In10 -0.00017 -0.00027 -0.00060
In11 0.00013 -0.00236 0.00140
In12 0.00005 -0.00461 0.00222
In13 -0.00012 0.00202 -0.00941
In14 -0.00044 0.00254 -0.00022
In15 0.00021 -0.00049 0.00408
In16 -0.00016 0.00139 0.00332

In2 moved by 0.01500 0.00000 -0.00028
Si1 0.00038 -0.00382 -0.00286
Si2 0.00020 0.00170 0.00144
Si3 0.00065 -0.00065 0.00144
Si4 0.00258 0.00063 -0.00286
Si5 0.01721 -0.00054 -0.00213
Si6 -0.00256 -0.00065 -0.00033
Si7 -0.00008 -0.00138 -0.00211
Si8 0.00043 0.00463 0.00453
Si9 0.00002 -0.00177 0.00007
Si10 -0.00001 -0.00013 -0.00186
Si11 0.00016 0.00004 0.00335
Si12 0.00010 -0.00062 -0.00086
Si13 -0.00013 -0.00079 -0.00077
Si14 -0.00036 -0.00383 -0.00693
Si15 -0.00021 0.00018 -0.00323
Si16 0.00030 0.00078 -0.00199
Si17 0.00016 0.00006 0.00166
Si18 0.00013 -0.00036 -0.00310
Si19 0.00157 0.00215 0.00415
Si20 0.00002 0.00084 0.00194
Si21 -0.00012 -0.00039 0.00259
Si22 -0.00248 -0.00055 0.00036
Si23 0.00042 -0.00034 0.01022
Si24 0.00008 0.00027 -0.00061
Ni1 -0.00607 0.00178 0.00050
Ni2 0.00064 -0.00115 0.00115
Ni3 0.00016 0.00037 -0.00052
Ni4 -0.00068 0.00073 0.00055
Ni5 0.00024 0.00141 -0.00106
Ni6 0.01918 -0.00123 0.00271
Ni7 -0.00001 0.00017 0.00039
Ni8 -0.00002 -0.00274 -0.00087
Ni9 0.00012 0.00035 0.00054
Ni10 0.00021 -0.00088 0.00097
Ni11 0.00063 0.00079 0.00213
Ni12 0.00034 -0.00058 0.00240
Ni13 -0.00040 0.00134 0.00043
Ni14 -0.00025 0.00012 0.00140
Ni15 -0.00012 -0.00008 -0.00030
Ni16 0.00052 0.00009 -0.00107
Ni17 -0.00041 0.00086 0.00020
Ni18 0.00017 -0.00154 0.00198
Ni19 -0.00064 0.00047 -0.00435
Ni20 0.00008 -0.00127 -0.00284
Ni21 0.00067 0.00008 0.00098
Ni22 -0.00018 0.00004 0.00159
Ni23 -0.00011 0.00174 -0.00349
Ni24 0.00093 0.00049 -0.00268
In1 0.02530 -0.00002 -0.00179
In2 -0.05796 0.00033 -0.00028
In3 -0.00011 -0.00050 -0.00252
In4 -0.00015 0.00135 0.00105
In5 0.00076 0.00143 -0.00111
In6 -0.00003 -0.00005 0.00169
In7 0.00011 0.00124 0.00251
In8 -0.00069 0.00006 0.00005
In9 -0.00012 0.00105 -0.00318
In10 -0.00016 -0.00029 -0.00059
In11 0.00011 -0.00236 0.00154
In12 0.00002 -0.00453 0.00191
In13 -0.00015 0.00201 -0.00940
In14 -0.00042 0.00253 -0.00020
In15 0.00020 -0.00044 0.00409
In16 -0.00014 0.00139 0.00340

In2 moved by -0.01500 0.00000 0.00028
Si1 -0.00050 -0.00383 -0.00280
Si2 0.00008 0.00170 0.00142
Si3 -0.00073 -0.00063 0.00145
Si4 -0.00200 0.00062 -0.00273
Si5 -0.01723 -0.00065 -0.00163
Si6 0.00241 -0.00063 -0.00046
Si7 0.00005 -0.00138 -0.00212
Si8 -0.00053 0.00465 0.00454
Si9 0.00029 -0.00177 0.00004
Si10 0.00002 -0.00014 -0.00186
Si11 0.00013 0.00004 0.00333
Si12 -0.00018 -0.00063 -0.00085
Si13 -0.00012 -0.00077 -0.00077
Si14 -0.00038 -0.00383 -0.00693
Si15 -0.00020 0.00018 -0.00323
Si16 0.00028 0.00077 -0.00201
Si17 0.00017 0.00006 0.00170
Si18 0.00012 -0.00037 -0.00306
Si19 0.00157 0.00216 0.00413
Si20 0.00000 0.00082 0.00192
Si21 -0.00013 -0.00039 0.00258
Si22 -0.00250 -0.00052 0.00036
Si23 0.00043 -0.00035 0.01021
Si24 0.00011 0.00027 -0.00062
Ni1 0.00515 0.00175 0.00026
Ni2 0.00022 -0.00114 0.00118
Ni3 -0.00031 0.00035 -0.00051
Ni4 0.00099 0.00074 0.00051
Ni5 -0.00043 0.00142 -0.00107
Ni6 -0.01889 -0.00121 0.00342
Ni7 -0.00010 0.00016 0.00039
Ni8 -0.00003 -0.00272 -0.00089
Ni9 0.00003 0.00033 0.00057
Ni10 -0.00102 -0.00088 0.00100
Ni11 0.00099 0.00077 0.00217
Ni12 0.00016 -0.00057 0.00239
Ni13 -0.00041 0.00132 0.00044
Ni14 -0.00024 0.00013 0.00141
Ni15 -0.00012 -0.00008 -0.00031
Ni16 0.00051 0.00009 -0.00106
Ni17 -0.00041 0.00086 0.00018
Ni18 0.00021 -0.00154 0.00196
Ni19 -0.00064 0.00048 -0.00433
Ni20 0.00009 -0.00126 -0.00283
Ni21 0.00065 0.00008 0.00098
Ni22 -0.00017 0.00003 0.00159
Ni23 -0.00014 0.00173 -0.00347
Ni24 0.00092 0.00048 -0.00268
In1 -0.02505 -0.00026 -0.00086
In2 0.05761 0.00065 -0.00226
In3 -0.00012 -0.00049 -0.00254
In4 -0.00021 0.00135 0.00106
In5 0.00076 0.00142 -0.00114
In6 0.00006 -0.00006 0.00169
In7 0.00004 0.00125 0.00255
In8 -0.00064 0.00008 0.00005
In9 -0.00010 0.00105 -0.00320
In10 -0.00017 -0.00028 -0.00057
In11 0.00011 -0.00234 0.00154
In12 0.00009 -0.00454 0.00191
In13 -0.00010 0.00200 -0.00943
In14 -0.00045 0.00252 -0.00022
In15 0.00020 -0.00047 0.00408
In16 -0.00019 0.00140 0.00340

In2 moved by -0.00002 0.01500 -0.00033
Si1 -0.00004 -0.00510 -0.00258
Si2 0.00012 0.00287 0.00008
Si3 -0.00003 -0.00081 0.00264
Si4 0.00027 0.00680 -0.00434
Si5 0.00026 0.01283 0.00997
Si6 -0.00042 0.00414 -0.01798
Si7 -0.00002 -0.00161 -0.00226
Si8 -0.00004 0.00486 0.00435
Si9 0.00016 -0.00153 0.00025
Si10 0.00001 -0.00024 -0.00183
Si11 0.00015 0.00005 0.00341
Si12 -0.00005 -0.00074 -0.00074
Si13 -0.00013 -0.00078 -0.00082
Si14 -0.00036 -0.00383 -0.00696
Si15 -0.00023 0.00018 -0.00323
Si16 0.00029 0.00079 -0.00204
Si17 0.00016 0.00003 0.00168
Si18 0.00011 -0.00037 -0.00311
Si19 0.00158 0.00216 0.00414
Si20 0.00000 0.00085 0.00191
Si21 -0.00012 -0.00041 0.00258
Si22 -0.00251 -0.00055 0.00033
Si23 0.00042 -0.00034 0.01023
Si24 0.00009 0.00029 -0.00056
Ni1 -0.00037 0.00320 0.00533
Ni2 0.00047 -0.00132 0.00361
Ni3 -0.00007 0.00063 -0.00018
Ni4 0.00013 0.00071 -0.00113
Ni5 -0.00009 0.00319 -0.00027
Ni6 0.00001 -0.00009 -0.00343
Ni7 -0.00006 0.00032 0.00056
Ni8 -0.00003 -0.00292 -0.00124
Ni9 0.00009 0.00021 0.00116
Ni10 -0.00039 -0.00083 0.00180
Ni11 0.00080 0.00073 0.00206
Ni12 0.00025 -0.00059 0.00229
Ni13 -0.00040 0.00136 0.00050
Ni14 -0.00026 0.00014 0.00140
Ni15 -0.00012 -0.00009 -0.00028
Ni16 0.00053 0.00011 -0.00104
Ni17 -0.00039 0.00086 0.00021
Ni18 0.00019 -0.00155 0.00199
Ni19 -0.00064 0.00044 -0.00434
Ni20 0.00009 -0.00130 -0.00284
Ni21 0.00067 0.00009 0.00102
Ni22 -0.00021 0.00005 0.00161
Ni23 -0.00012 0.00172 -0.00342
Ni24 0.00094 0.00050 -0.00265
In1 0.00038 0.05395 0.00852
In2 -0.00033 -0.08191 -0.00542
In3 -0.00011 -0.00043 -0.00252
In4 -0.00018 0.00125 0.00115
In5 0.00077 0.00131 -0.00120
In6 0.00002 0.00002 0.00166
In7 0.00007 0.00120 0.00247
In8 -0.00068 0.00007 0.00008
In9 -0.00009 0.00106 -0.00320
In10 -0.00017 -0.00030 -0.00059
In11 0.00012 -0.00222 0.00151
In12 0.00006 -0.00444 0.00199
In13 -0.00013 0.00202 -0.00940
In14 -0.00046 0.00245 -0.00028
In15 0.00021 -0.00047 0.00404
In16 -0.00017 0.00135 0.00334

In2 moved by 0.00002 -0.01500 0.00033
Si1 -0.00008 -0.00257 -0.00308
Si2 0.00016 0.00051 0.00277
Si3 -0.00005 -0.00048 0.00028
Si4 0.00032 -0.00546 -0.00109
Si5 -0.00028 -0.01447 -0.01414
Si6 0.00025 -0.00548 0.01652
Si7 -0.00001 -0.00114 -0.00198
Si8 -0.00006 0.00441 0.00472
Si9 0.00015 -0.00202 -0.00014
Si10 0.00000 -0.00003 -0.00190
Si11 0.00014 0.00004 0.00328
Si12 -0.00003 -0.00051 -0.00097
Si13 -0.00012 -0.00078 -0.00072
Si14 -0.00038 -0.00384 -0.00689
Si15 -0.00018 0.00018 -0.00322
Si16 0.00030 0.00077 -0.00197
Si17 0.00017 0.00009 0.00169
Si18 0.00014 -0.00036 -0.00304
Si19 0.00155 0.00216 0.00414
Si20 0.00002 0.00082 0.00196
Si21 -0.00013 -0.00037 0.00259
Si22 -0.00247 -0.00053 0.00039
Si23 0.00042 -0.00035 0.01020
Si24 0.00010 0.00026 -0.00066
Ni1 -0.00055 0.00024 -0.00463
Ni2 0.00039 -0.00096 -0.00123
Ni3 -0.00009 0.00009 -0.00087
Ni4 0.00018 0.00075 0.00217
Ni5 -0.00011 -0.00034 -0.00220
Ni6 0.00026 -0.00161 0.00863
Ni7 -0.00005 0.00001 0.00023
Ni8 -0.00002 -0.00253 -0.00050
Ni9 0.00006 0.00046 -0.00005
Ni10 -0.00042 -0.00092 0.00016
Ni11 0.00082 0.00084 0.00224
Ni12 0.00025 -0.00057 0.00250
Ni13 -0.00041 0.00130 0.00037
Ni14 -0.00023 0.00012 0.00141
Ni15 -0.00012 -0.00007 -0.00034
Ni16 0.00051 0.00008 -0.00109
Ni17 -0.00044 0.00085 0.00017
Ni18 0.00019 -0.00153 0.00195
Ni19 -0.00064 0.00050 -0.00434
Ni20 0.00008 -0.00123 -0.00284
Ni21 0.00064 0.00008 0.00094
Ni22 -0.00015 0.00002 0.00157
Ni23 -0.00013 0.00175 -0.00353
Ni24 0.00091 0.00047 -0.00271
In1 -0.00013 -0.05389 -0.01148
In2 0.00003 0.08233 0.00541
In3 -0.00011 -0.00056 -0.00254
In4 -0.00019 0.00145 0.00096
In5 0.00075 0.00154 -0.00106
In6 0.00001 -0.00013 0.00172
In7 0.00008 0.00128 0.00259
In8 -0.00065 0.00007 0.00001
In9 -0.00013 0.00104 -0.00318
In10 -0.00015 -0.00027 -0.00057
In11 0.00010 -0.00248 0.00156
In12 0.00005 -0.00462 0.00184
In13 -0.00013 0.00199 -0.00943
In14 -0.00041 0.00260 -0.00015
In15 0.00019 -0.00044 0.00412
In16 -0.00016 0.00144 0.00346

In2 moved by -0.00048 -0.00090 0.01497
Si1 -0.00002 -0.00388 0.00030
Si2 0.00016 0.00108 0.00315
Si3 0.00003 -0.00102 0.00693
Si4 0.00033 -0.00107 0.00601
Si5 -0.00070 0.01201 0.00683
Si6 0.00075 -0.01945 0.03642
Si7 -0.00002 -0.00114 -0.00215
Si8 -0.00007 0.00519 0.00486
Si9 0.00016 -0.00167 -0.00010
Si10 0.00001 -0.00010 -0.00182
Si11 0.00015 0.00027 0.00343
Si12 -0.00005 -0.00052 -0.00120
Si13 -0.00012 -0.00079 -0.00075
Si14 -0.00041 -0.00384 -0.00685
Si15 -0.00018 0.00021 -0.00318
Si16 0.00030 0.00077 -0.00201
Si17 0.00017 0.00005 0.00164
Si18 0.00011 -0.00038 -0.00307
Si19 0.00158 0.00214 0.00415
Si20 0.00001 0.00082 0.00197
Si21 -0.00013 -0.00040 0.00258
Si22 -0.00252 -0.00048 0.00035
Si23 0.00041 -0.00039 0.01017
Si24 0.00010 0.00033 -0.00070
Ni1 0.00056 0.01107 0.03998
Ni2 0.00046 -0.00015 0.00374
Ni3 -0.00008 0.00008 -0.00062
Ni4 0.00018 0.00025 -0.00015
Ni5 0.00012 0.00886 0.01247
Ni6 -0.00049 -0.01229 0.02474
Ni7 -0.00005 -0.00010 0.00019
Ni8 -0.00002 -0.00279 -0.00012
Ni9 0.00006 0.00082 0.00070
Ni10 -0.00042 -0.00087 0.00112
Ni11 0.00084 0.00059 0.00211
Ni12 0.00025 -0.00082 0.00238
Ni13 -0.00040 0.00130 0.00041
Ni14 -0.00022 0.00014 0.00140
Ni15 -0.00012 -0.00007 -0.00034
Ni16 0.00051 0.00011 -0.00106
Ni17 -0.00042 0.00088 0.00016
Ni18 0.00019 -0.00152 0.00201
Ni19 -0.00066 0.00049 -0.00438
Ni20 0.00009 -0.00128 -0.00285
Ni21 0.00065 0.00009 0.00098
Ni22 -0.00015 0.00000 0.00151
Ni23 -0.00013 0.00172 -0.00342
Ni24 0.00093 0.00044 -0.00260
In1 -0.00112 0.00688 -0.00061
In2 0.00013 -0.00432 -0.14380
In3 -0.00013 -0.00055 -0.00243
In4 -0.00019 0.00134 0.00092
In5 0.00076 0.00145 -0.00116
In6 0.00002 0.00001 0.00168
In7 0.00006 0.00121 0.00260
In8 -0.00065 -0.00011 0.00022
In9 -0.00012 0.00102 -0.00320
In10 -0.00017 -0.00027 -0.00060
In11 0.00011 -0.00228 0.00133
In12 0.00005 -0.00455 0.00183
In13 -0.00012 0.00195 -0.00935
In14 -0.00043 0.00257 -0.00027
In15 0.00023 -0.00046 0.00406
In16 -0.00017 0.00141 0.00344

In2 moved by 0.00048 0.00090 -0.01497
Si1 -0.00010 -0.00376 -0.00590
Si2 0.00012 0.00231 -0.00028
Si3 -0.00011 -0.00026 -0.00408
Si4 0.00026 0.00228 -0.01134
Si5 0.00060 -0.01331 -0.01122
Si6 -0.00098 0.01945 -0.03969
Si7 -0.00002 -0.00162 -0.00208
Si8 -0.00003 0.00406 0.00421
Si9 0.00015 -0.00186 0.00021
Si10 0.00001 -0.00017 -0.00190
Si11 0.00014 -0.00020 0.00327
Si12 -0.00003 -0.00073 -0.00052
Si13 -0.00013 -0.00078 -0.00080
Si14 -0.00034 -0.00383 -0.00701
Si15 -0.00023 0.00015 -0.00327
Si16 0.00029 0.00078 -0.00200
Si17 0.00016 0.00006 0.00172
Si18 0.00013 -0.00035 -0.00308
Si19 0.00156 0.00217 0.00413
Si20 0.00001 0.00085 0.00190
Si21 -0.00012 -0.00039 0.00259
Si22 -0.00246 -0.00060 0.00037
Si23 0.00043 -0.00030 0.01026
Si24 0.00009 0.00021 -0.00053
Ni1 -0.00140 -0.00676 -0.03618
Ni2 0.00040 -0.00213 -0.00145
Ni3 -0.00007 0.00063 -0.00040
Ni4 0.00013 0.00122 0.00124
Ni5 -0.00035 -0.00662 -0.01578
Ni6 0.00064 0.00990 -0.01905
Ni7 -0.00005 0.00044 0.00059
Ni8 -0.00004 -0.00267 -0.00162
Ni9 0.00009 -0.00015 0.00038
Ni10 -0.00039 -0.00089 0.00081
Ni11 0.00078 0.00098 0.00220
Ni12 0.00025 -0.00034 0.00241
Ni13 -0.00041 0.00136 0.00046
Ni14 -0.00027 0.00011 0.00141
Ni15 -0.00013 -0.00008 -0.00028
Ni16 0.00053 0.00008 -0.00107
Ni17 -0.00041 0.00084 0.00021
Ni18 0.00018 -0.00156 0.00193
Ni19 -0.00063 0.00046 -0.00431
Ni20 0.00008 -0.00125 -0.00282
Ni21 0.00066 0.00007 0.00098
Ni22 -0.00021 0.00007 0.00167
Ni23 -0.00012 0.00176 -0.00354
Ni24 0.00092 0.00053 -0.00276
In1 0.00142 -0.00614 -0.00125
In2 -0.00029 0.00292 0.14189
In3 -0.00009 -0.00045 -0.00262
In4 -0.00018 0.00136 0.00119
In5 0.00076 0.00139 -0.00110
In6 0.00000 -0.00012 0.00169
In7 0.00008 0.00128 0.00246
In8 -0.00068 0.00025 -0.00012
In9 -0.00010 0.00108 -0.00318
In10 -0.00016 -0.00030 -0.00056
In11 0.00011 -0.00242 0.00174
In12 0.00006 -0.00452 0.00200
In13 -0.00013 0.00206 -0.00947
In14 -0.00044 0.00249 -0.00015
In15 0.00017 -0.00045 0.00411
In16 -0.00017 0.00138 0.00336

In3 moved by 0.01500 0.00000 -0.00028
Si1 -0.00005 -0.00384 -0.00283
Si2 0.00014 0.00168 0.00141
Si3 -0.00005 -0.00063 0.00146
Si4 0.00031 0.00065 -0.00271
Si5 -0.00003 -0.00086 -0.00228
Si6 -0.00008 -0.00059 -0.00051
Si7 -0.00002 -0.00136 -0.00212
Si8 -0.00004 0.00465 0.00457
Si9 0.00017 -0.00175 0.00006
Si10 0.00002 -0.00013 -0.00186
Si11 0.00015 0.00005 0.00334
Si12 -0.00033 -0.00060 -0.00090
Si13 -0.00014 -0.00074 -0.00081
Si14 -0.00041 -0.00382 -0.00683
Si15 -0.00019 0.00016 -0.00343
Si16 0.00029 0.00077 -0.00202
Si17 0.00016 0.00002 0.00164
Si18 0.00006 -0.00029 -0.00309
Si19 0.00124 0.00196 0.00451
Si20 0.00001 0.00080 0.00191
Si21 -0.00011 -0.00039 0.00259
Si22 -0.00140 -0.00007 0.00005
Si23 0.00216 -0.00076 0.01081
Si24 0.00008 0.00027 -0.00062
Ni1 -0.00049 0.00177 0.00040
Ni2 0.00044 -0.00115 0.00122
Ni3 -0.00009 0.00033 -0.00054
Ni4 0.00012 0.00076 0.00052
Ni5 -0.00009 0.00139 -0.00114
Ni6 0.00016 -0.00091 0.00244
Ni7 -0.00006 0.00016 0.00039
Ni8 -0.00004 -0.00274 -0.00102
Ni9 0.00008 0.00034 0.00055
Ni10 -0.00040 -0.00088 0.00099
Ni11 0.00076 0.00082 0.00230
Ni12 0.00024 -0.00058 0.00240
Ni13 -0.00039 0.00132 0.00048
Ni14 -0.00026 0.00003 0.00196
Ni15 -0.00012 -0.00006 -0.00030
Ni16 0.00051 0.00009 -0.00101
Ni17 -0.00037 0.00098 0.00012
Ni18 0.00018 -0.00154 0.00198
Ni19 0.00062 0.00050 -0.00439
Ni20 0.00008 -0.00126 -0.00283
Ni21 0.00079 0.00026 0.00119
Ni22 -0.00010 -0.00004 0.00151
Ni23 -0.00012 0.00173 -0.00350
Ni24 0.00181 0.00024 -0.00272
In1 0.00013 0.00027 -0.00107
In2 -0.00015 -0.00002 -0.00049
In3 -0.02657 -0.00082 -0.00381
In4 0.00000 0.00135 0.00081
In5 0.00098 0.00127 -0.00119
In6 0.00001 -0.00006 0.00170
In7 0.00007 0.00124 0.00252
In8 -0.00106 0.00017 0.00016
In9 -0.00008 0.00103 -0.00319
In10 -0.00017 -0.00031 -0.00055
In11 0.00027 -0.00243 0.00183
In12 0.00006 -0.00453 0.00191
In13 -0.00013 0.00202 -0.00941
In14 0.01019 0.00273 0.00000
In15 0.01142 -0.00003 0.00404
In16 -0.00016 0.00138 0.00340

In3 moved by -0.01500 0.00000 0.00028
Si1 -0.00007 -0.00383 -0.00283
Si2 0.00014 0.00171 0.00141
Si3 -0.00003 -0.00063 0.00147
Si4 0.00028 0.00064 -0.00274
Si5 0.00000 -0.00085 -0.00226
Si6 -0.00008 -0.00060 -0.00057
Si7 -0.00001 -0.00139 -0.00213
Si8 -0.00006 0.00463 0.00451
Si9 0.00014 -0.00180 0.00007
Si10 0.00000 -0.00013 -0.00187
Si11 0.00014 0.00003 0.00335
Si12 0.00025 -0.00065 -0.00080
Si13 -0.00011 -0.00082 -0.00073
Si14 -0.00034 -0.00384 -0.00704
Si15 -0.00022 0.00019 -0.00302
Si16 0.00029 0.00078 -0.00199
Si17 0.00017 0.00009 0.00173
Si18 0.00018 -0.00043 -0.00307
Si19 0.00189 0.00235 0.00376
Si20 0.00002 0.00087 0.00196
Si21 -0.00014 -0.00039 0.00259
Si22 -0.00357 -0.00100 0.00068
Si23 -0.00132 0.00005 0.00955
Si24 0.00012 0.00027 -0.00061
Ni1 -0.00043 0.00179 0.00046
Ni2 0.00042 -0.00114 0.00122
Ni3 -0.00007 0.00039 -0.00051
Ni4 0.00018 0.00071 0.00052
Ni5 -0.00011 0.00140 -0.00111
Ni6 0.00011 -0.00093 0.00242
Ni7 -0.00004 0.00018 0.00040
Ni8 -0.00001 -0.00272 -0.00074
Ni9 0.00007 0.00034 0.00056
Ni10 -0.00041 -0.00088 0.00099
Ni11 0.00085 0.00074 0.00200
Ni12 0.00026 -0.00058 0.00239
Ni13 -0.00042 0.00134 0.00039
Ni14 -0.00023 0.00023 0.00086
Ni15 -0.00012 -0.00010 -0.00031
Ni16 0.00052 0.00010 -0.00111
Ni17 -0.00046 0.00074 0.00026
Ni18 0.00020 -0.00155 0.00195
Ni19 -0.00190 0.00044 -0.00431
Ni20 0.00009 -0.00127 -0.00284
Ni21 0.00052 -0.00009 0.00080
Ni22 -0.00026 0.00010 0.00168
Ni23 -0.00013 0.00174 -0.00346
Ni24 0.00004 0.00072 -0.00268
In1 0.00013 0.00027 -0.00106
In2 -0.00016 -0.00002 -0.00044
In3 0.02636 -0.00007 -0.00114
In4 -0.00037 0.00135 0.00128
In5 0.00055 0.00158 -0.00104
In6 0.00001 -0.00004 0.00168
In7 0.00008 0.00124 0.00254
In8 -0.00027 -0.00003 -0.00006
In9 -0.00014 0.00106 -0.00320
In10 -0.00016 -0.00026 -0.00061
In11 -0.00005 -0.00225 0.00130
In12 0.00005 -0.00454 0.00192
In13 -0.00013 0.00200 -0.00942
In14 -0.01108 0.00178 -0.00095
In15 -0.01100 -0.00044 0.00457
In16 -0.00018 0.00141 0.00340

In3 moved by -0.00002 0.01500 -0.00033
Si1 -0.00007 -0.00378 -0.00286
Si2 0.00015 0.00170 0.00139
Si3 -0.00004 -0.00061 0.00143
Si4 0.00030 0.00059 -0.00280
Si5 -0.00003 -0.00091 -0.00238
Si6 -0.00009 -0.00067 -0.00055
Si7 -0.00001 -0.00138 -0.00209
Si8 -0.00006 0.00479 0.00474
Si9 0.00016 -0.00183 -0.00018
Si10 0.00001 -0.00014 -0.00185
Si11 0.00014 0.00006 0.00336
Si12 -0.00008 -0.00048 -0.00004
Si13 -0.00013 -0.00082 -0.00076
Si14 -0.00025 -0.00373 -0.00720
Si15 -0.00023 0.00007 -0.00340
Si16 0.00031 0.00078 -0.00197
Si17 0.00018 0.00003 0.00178
Si18 0.00011 -0.00028 -0.00330
Si19 0.00189 0.00216 0.00348
Si20 0.00000 0.00088 0.00194
Si21 -0.00013 -0.00040 0.00256
Si22 -0.00224 -0.00167 0.00084
Si23 0.00006 -0.00005 0.00934
Si24 0.00010 0.00028 -0.00061
Ni1 -0.00046 0.00185 0.00058
Ni2 0.00044 -0.00113 0.00131
Ni3 -0.00010 0.00020 -0.00057
Ni4 0.00016 0.00072 0.00041
Ni5 -0.00010 0.00138 -0.00112
Ni6 0.00013 -0.00083 0.00244
Ni7 -0.00005 0.00014 0.00032
Ni8 -0.00002 -0.00269 -0.00181
Ni9 0.00008 0.00034 0.00057
Ni10 -0.00042 -0.00088 0.00096
Ni11 0.00078 0.00080 0.00265
Ni12 0.00025 -0.00057 0.00242
Ni13 -0.00042 0.00136 0.00039
Ni14 -0.00026 -0.00010 0.00153
Ni15 -0.00010 -0.00009 -0.00030
Ni16 0.00051 0.00006 -0.00109
Ni17 -0.00041 0.00087 0.00040
Ni18 0.00019 -0.00156 0.00201
Ni19 -0.00074 0.00040 -0.00073
Ni20 0.00009 -0.00128 -0.00286
Ni21 0.00077 0.00004 0.00076
Ni22 -0.00022 0.00025 0.00236
Ni23 -0.00013 0.00173 -0.00350
Ni24 0.00072 -0.00016 -0.00644
In1 0.00013 0.00019 -0.00111
In2 -0.00017 0.00005 -0.00052
In3 -0.00075 -0.03969 -0.02164
In4 0.00002 0.00083 0.00216
In5 0.00078 0.00178 -0.00163
In6 0.00002 -0.00006 0.00169
In7 0.00007 0.00124 0.00253
In8 -0.00074 0.00044 -0.00053
In9 -0.00017 0.00107 -0.00328
In10 -0.00012 -0.00027 -0.00045
In11 0.00021 -0.00318 0.00016
In12 0.00005 -0.00450 0.00191
In13 -0.00013 0.00203 -0.00937
In14 -0.00005 0.02146 0.01143
In15 0.00024 0.02179 0.01373
In16 -0.00017 0.00137 0.00338

In3 moved by 0.00002 -0.01500 0.00033
Si1 -0.00005 -0.00388 -0.00280
Si2 0.00013 0.00169 0.00143
Si3 -0.00004 -0.00066 0.00150
Si4 0.00028 0.00070 -0.00266
Si5 -0.00001 -0.00080 -0.00216
Si6 -0.00007 -0.00052 -0.00053
Si7 -0.00002 -0.00138 -0.00215
Si8 -0.00004 0.00449 0.00433
Si9 0.00015 -0.00172 0.00030
Si10 0.00001 -0.00013 -0.00187
Si11 0.00015 0.00002 0.00333
Si12 0.00000 -0.00078 -0.00165
Si13 -0.00011 -0.00075 -0.00079
Si14 -0.00050 -0.00394 -0.00665
Si15 -0.00018 0.00029 -0.00304
Si16 0.00027 0.00077 -0.00204
Si17 0.00015 0.00009 0.00158
Si18 0.00013 -0.00045 -0.00285
Si19 0.00124 0.00217 0.00480
Si20 0.00002 0.00079 0.00192
Si21 -0.00012 -0.00038 0.00261
Si22 -0.00274 0.00063 -0.00009
Si23 0.00078 -0.00058 0.01105
Si24 0.00009 0.00026 -0.00062
Ni1 -0.00046 0.00171 0.00028
Ni2 0.00043 -0.00117 0.00114
Ni3 -0.00006 0.00053 -0.00048
Ni4 0.00015 0.00074 0.00064
Ni5 -0.00009 0.00140 -0.00113
Ni6 0.00014 -0.00101 0.00242
Ni7 -0.00006 0.00020 0.00047
Ni8 -0.00003 -0.00275 0.00005
Ni9 0.00007 0.00034 0.00055
Ni10 -0.00039 -0.00088 0.00102
Ni11 0.00084 0.00076 0.00166
Ni12 0.00026 -0.00059 0.00237
Ni13 -0.00039 0.00130 0.00048
Ni14 -0.00024 0.00035 0.00128
Ni15 -0.00015 -0.00007 -0.00031
Ni16 0.00053 0.00012 -0.00103
Ni17 -0.00041 0.00085 -0.00003
Ni18 0.00019 -0.00152 0.00192
Ni19 -0.00053 0.00053 -0.00801
Ni20 0.00008 -0.00125 -0.00281
Ni21 0.00055 0.00011 0.00119
Ni22 -0.00013 -0.00018 0.00081
Ni23 -0.00012 0.00175 -0.00346
Ni24 0.00111 0.00115 0.00107
In1 0.00013 0.00035 -0.00103
In2 -0.00015 -0.00009 -0.00042
In3 0.00056 0.03849 0.01664
In4 -0.00038 0.00186 -0.00002
In5 0.00074 0.00108 -0.00062
In6 0.00001 -0.00004 0.00169
In7 0.00008 0.00124 0.00253
In8 -0.00058 -0.00029 0.00062
In9 -0.00005 0.00104 -0.00310
In10 -0.00020 -0.00031 -0.00071
In11 0.00000 -0.00151 0.00290
In12 0.00006 -0.00457 0.00192
In13 -0.00013 0.00199 -0.00946
In14 -0.00086 -0.01658 -0.01253
In15 0.00016 -0.02242 -0.00485
In16 -0.00017 0.00141 0.00342

In3 moved by -0.00048 -0.00090 0.01497
Si1 -0.00007 -0.00409 -0.00264
Si2 0.00014 0.00169 0.00132
Si3 -0.00004 -0.00066 0.00140
Si4 0.00028 0.00071 -0.00272
Si5 -0.00001 -0.00088 -0.00206
Si6 -0.00008 -0.00051 -0.00056
Si7 -0.00002 -0.00138 -0.00214
Si8 -0.00006 0.00469 0.00410
Si9 0.00017 -0.00179 0.00040
Si10 0.00000 -0.00014 -0.00188
Si11 0.00015 0.00005 0.00336
Si12 -0.00005 -0.00054 -0.00174
Si13 -0.00011 -0.00077 -0.00087
Si14 -0.00080 -0.00405 -0.00672
Si15 -0.00003 0.00024 -0.00326
Si16 0.00029 0.00078 -0.00207
Si17 0.00013 0.00007 0.00156
Si18 0.00014 -0.00054 -0.00299
Si19 0.00071 0.00244 0.00381
Si20 0.00001 0.00081 0.00189
Si21 -0.00012 -0.00039 0.00259
Si22 -0.00219 -0.00010 -0.00167
Si23 0.00282 -0.00472 0.03184
Si24 0.00009 0.00025 -0.00067
Ni1 -0.00045 0.00180 0.00033
Ni2 0.00043 -0.00117 0.00126
Ni3 -0.00007 0.00033 -0.00067
Ni4 0.00015 0.00086 0.00089
Ni5 -0.00010 0.00140 -0.00093
Ni6 0.00013 -0.00103 0.00243
Ni7 -0.00005 0.00016 0.00041
Ni8 0.00003 -0.00280 -0.00050
Ni9 0.00008 0.00037 0.00055
Ni10 -0.00041 -0.00088 0.00107
Ni11 0.00085 0.00067 0.00201
Ni12 0.00024 -0.00058 0.00241
Ni13 -0.00042 0.00135 0.00053
Ni14 -0.00017 0.00022 0.00121
Ni15 -0.00011 -0.00001 -0.00024
Ni16 0.00052 0.00005 -0.00099
Ni17 -0.00049 0.00088 0.00037
Ni18 0.00020 -0.00158 0.00208
Ni19 -0.00037 0.00153 -0.00048
Ni20 0.00007 -0.00123 -0.00279
Ni21 0.00110 -0.00019 0.00137
Ni22 -0.00019 0.00010 0.00244
Ni23 -0.00014 0.00173 -0.00347
Ni24 0.00030 0.00073 0.00140
In1 0.00012 0.00030 -0.00115
In2 -0.00015 -0.00001 -0.00036
In3 -0.00151 -0.01817 -0.05131
In4 -0.00031 0.00210 0.00049
In5 0.00079 0.00096 -0.00070
In6 0.00003 -0.00005 0.00166
In7 0.00007 0.00123 0.00252
In8 -0.00055 -0.00052 0.00155
In9 -0.00022 0.00102 -0.00309
In10 -0.00012 -0.00022 -0.00059
In11 0.00002 -0.00322 0.00877
In12 0.00005 -0.00453 0.00193
In13 -0.00013 0.00201 -0.00943
In14 -0.00018 0.01430 0.00789
In15 -0.00026 0.00949 0.00742
In16 -0.00014 0.00140 0.00342

In3 moved by 0.00048 0.00090 -0.01497
Si1 -0.00005 -0.00358 -0.00302
Si2 0.00014 0.00170 0.00150
Si3 -0.00005 -0.00061 0.00153
Si4 0.00031 0.00058 -0.00274
Si5 -0.00002 -0.00083 -0.00248
Si6 -0.00008 -0.00068 -0.00051
Si7 -0.00001 -0.00138 -0.00210
Si8 -0.00004 0.00460 0.00497
Si9 0.00014 -0.00176 -0.00028
Si10 0.00001 -0.00013 -0.00185
Si11 0.00014 0.00003 0.00333
Si12 -0.00003 -0.00074 0.00002
Si13 -0.00014 -0.00079 -0.00067
Si14 0.00005 -0.00362 -0.00714
Si15 -0.00038 0.00012 -0.00320
Si16 0.00030 0.00078 -0.00193
Si17 0.00020 0.00004 0.00181
Si18 0.00010 -0.00020 -0.00316
Si19 0.00243 0.00188 0.00445
Si20 0.00001 0.00086 0.00197
Si21 -0.00013 -0.00040 0.00258
Si22 -0.00277 -0.00095 0.00240
Si23 -0.00185 0.00383 -0.00956
Si24 0.00010 0.00029 -0.00056
Ni1 -0.00047 0.00177 0.00052
Ni2 0.00043 -0.00113 0.00118
Ni3 -0.00009 0.00040 -0.00038
Ni4 0.00015 0.00061 0.00016
Ni5 -0.00010 0.00139 -0.00132
Ni6 0.00014 -0.00081 0.00243
Ni7 -0.00005 0.00018 0.00037
Ni8 -0.00008 -0.00265 -0.00124
Ni9 0.00007 0.00030 0.00056
Ni10 -0.00040 -0.00088 0.00092
Ni11 0.00077 0.00089 0.00230
Ni12 0.00026 -0.00058 0.00238
Ni13 -0.00039 0.00131 0.00034
Ni14 -0.00032 0.00004 0.00161
Ni15 -0.00013 -0.00015 -0.00037
Ni16 0.00052 0.00013 -0.00114
Ni17 -0.00034 0.00084 0.00000
Ni18 0.00017 -0.00151 0.00186
Ni19 -0.00091 -0.00063 -0.00820
Ni20 0.00010 -0.00130 -0.00289
Ni21 0.00019 0.00033 0.00064
Ni22 -0.00016 -0.00003 0.00077
Ni23 -0.00011 0.00174 -0.00349
Ni24 0.00154 0.00026 -0.00671
In1 0.00015 0.00023 -0.00098
In2 -0.00017 -0.00003 -0.00057
In3 0.00118 0.01741 0.04498
In4 -0.00006 0.00058 0.00158
In5 0.00073 0.00191 -0.00155
In6 0.00000 -0.00005 0.00172
In7 0.00008 0.00126 0.00253
In8 -0.00078 0.00065 -0.00146
In9 0.00000 0.00107 -0.00330
In10 -0.00020 -0.00035 -0.00057
In11 0.00018 -0.00135 -0.00627
In12 0.00006 -0.00454 0.00191
In13 -0.00012 0.00201 -0.00940
In14 -0.00066 -0.00948 -0.00822
In15 0.00062 -0.01030 0.00060
In16 -0.00019 0.00139 0.00338

In4 moved by 0.01500 0.00000 -0.00028
Si1 0.00004 -0.00383 -0.00284
Si2 0.00015 0.00171 0.00141
Si3 -0.00004 -0.00064 0.00146
Si4 0.00026 0.00063 -0.00273
Si5 0.00001 -0.00086 -0.00226
Si6 -0.00008 -0.00058 -0.00053
Si7 0.00000 -0.00140 -0.00214
Si8 0.00025 0.00465 0.00453
Si9 -0.00022 -0.00180 0.00012
Si10 -0.00001 -0.00013 -0.00185
Si11 0.00013 0.00006 0.00334
Si12 0.00059 -0.00071 -0.00084
Si13 -0.00013 -0.00078 -0.00081
Si14 -0.00037 -0.00386 -0.00696
Si15 -0.00023 0.00017 -0.00331
Si16 0.00029 0.00078 -0.00201
Si17 0.00015 0.00006 0.00166
Si18 0.00012 -0.00035 -0.00307
Si19 0.00157 0.00225 0.00415
Si20 0.00001 0.00083 0.00193
Si21 -0.00013 -0.00040 0.00258
Si22 -0.00242 -0.00062 0.00041
Si23 0.00044 -0.00021 0.01029
Si24 0.00011 0.00029 -0.00061
Ni1 -0.00043 0.00179 0.00041
Ni2 0.00040 -0.00115 0.00123
Ni3 -0.00013 0.00036 -0.00054
Ni4 0.00016 0.00073 0.00055
Ni5 -0.00012 0.00139 -0.00113
Ni6 0.00011 -0.00091 0.00244
Ni7 -0.00006 0.00017 0.00039
Ni8 0.00025 -0.00270 -0.00094
Ni9 0.00008 0.00033 0.00056
Ni10 -0.00041 -0.00088 0.00098
Ni11 0.00022 0.00086 0.00200
Ni12 0.00026 -0.00058 0.00240
Ni13 -0.00041 0.00133 0.00047
Ni14 -0.00022 0.00016 0.00146
Ni15 -0.00013 -0.00009 -0.00031
Ni16 0.00052 0.00010 -0.00105
Ni17 -0.00040 0.00085 0.00018
Ni18 0.00019 -0.00154 0.00199
Ni19 -0.00055 0.00052 -0.00457
Ni20 0.00009 -0.00127 -0.00284
Ni21 0.00056 -0.00001 0.00103
Ni22 -0.00022 0.00006 0.00183
Ni23 -0.00013 0.00174 -0.00348
Ni24 0.00100 0.00046 -0.00282
In1 0.00011 0.00026 -0.00107
In2 -0.00013 -0.00001 -0.00047
In3 0.00007 -0.00031 -0.00264
In4 -0.02022 0.00359 0.00301
In5 -0.00149 0.00148 -0.00066
In6 0.00001 -0.00006 0.00170
In7 0.00009 0.00123 0.00253
In8 0.01008 -0.00123 -0.00169
In9 -0.00010 0.00103 -0.00317
In10 -0.00016 -0.00027 -0.00059
In11 0.01325 -0.00337 0.00085
In12 0.00007 -0.00452 0.00190
In13 -0.00013 0.00203 -0.00939
In14 -0.00224 0.00244 0.00011
In15 -0.00016 -0.00068 0.00401
In16 -0.00017 0.00137 0.00339

In4 moved by -0.01500 0.00000 0.00028
Si1 -0.00016 -0.00384 -0.00282
Si2 0.00012 0.00169 0.00141
Si3 -0.00004 -0.00063 0.00147
Si4 0.00033 0.00066 -0.00272
Si5 -0.00004 -0.00085 -0.00227
Si6 -0.00008 -0.00061 -0.00055
Si7 -0.00004 -0.00136 -0.00211
Si8 -0.00035 0.00464 0.00454
Si9 0.00053 -0.00175 -0.00001
Si10 0.00002 -0.00014 -0.00187
Si11 0.00016 0.00002 0.00335
Si12 -0.00067 -0.00057 -0.00087
Si13 -0.00012 -0.00078 -0.00074
Si14 -0.00037 -0.00381 -0.00690
Si15 -0.00018 0.00018 -0.00315
Si16 0.00030 0.00077 -0.00199
Si17 0.00018 0.00006 0.00171
Si18 0.00013 -0.00038 -0.00309
Si19 0.00157 0.00208 0.00413
Si20 0.00001 0.00083 0.00194
Si21 -0.00012 -0.00038 0.00259
Si22 -0.00257 -0.00046 0.00032
Si23 0.00041 -0.00048 0.01015
Si24 0.00008 0.00026 -0.00061
Ni1 -0.00049 0.00177 0.00044
Ni2 0.00046 -0.00114 0.00121
Ni3 -0.00002 0.00035 -0.00050
Ni4 0.00015 0.00074 0.00050
Ni5 -0.00008 0.00140 -0.00112
Ni6 0.00016 -0.00093 0.00241
Ni7 -0.00004 0.00018 0.00040
Ni8 -0.00030 -0.00274 -0.00079
Ni9 0.00007 0.00035 0.00055
Ni10 -0.00040 -0.00089 0.00100
Ni11 0.00140 0.00071 0.00230
Ni12 0.00025 -0.00058 0.00239
Ni13 -0.00040 0.00133 0.00040
Ni14 -0.00027 0.00010 0.00136
Ni15 -0.00011 -0.00007 -0.00031
Ni16 0.00052 0.00009 -0.00108
Ni17 -0.00043 0.00087 0.00020
Ni18 0.00019 -0.00154 0.00194
Ni19 -0.00072 0.00042 -0.00412
Ni20 0.00008 -0.00126 -0.00284
Ni21 0.00075 0.00017 0.00093
Ni22 -0.00014 0.00001 0.00137
Ni23 -0.00012 0.00174 -0.00348
Ni24 0.00085 0.00051 -0.00255
In1 0.00016 0.00027 -0.00107
In2 -0.00019 -0.00003 -0.00047
In3 -0.00030 -0.00067 -0.00244
In4 0.01985 -0.00097 -0.00083
In5 0.00301 0.00137 -0.00142
In6 0.00001 -0.00004 0.00168
In7 0.00006 0.00125 0.00252
In8 -0.01141 0.00093 0.00117
In9 -0.00012 0.00106 -0.00322
In10 -0.00016 -0.00030 -0.00057
In11 -0.01302 -0.00082 0.00277
In12 0.00004 -0.00455 0.00193
In13 -0.00013 0.00199 -0.00944
In14 0.00136 0.00261 -0.00069
In15 0.00056 -0.00024 0.00415
In16 -0.00016 0.00142 0.00341

In4 moved by -0.00002 0.01500 -0.00033
Si1 -0.00006 -0.00387 -0.00264
Si2 0.00013 0.00179 0.00144
Si3 -0.00003 -0.00068 0.00151
Si4 0.00029 0.00069 -0.00292
Si5 -0.00003 -0.00087 -0.00229
Si6 -0.00010 -0.00061 -0.00060
Si7 -0.00001 -0.00147 -0.00212
Si8 -0.00005 0.00483 0.00458
Si9 0.00016 -0.00182 -0.00086
Si10 0.00000 -0.00012 -0.00189
Si11 0.00015 0.00007 0.00333
Si12 -0.00001 -0.00064 -0.00056
Si13 -0.00012 -0.00080 -0.00075
Si14 -0.00058 -0.00382 -0.00673
Si15 -0.00006 0.00013 -0.00319
Si16 0.00028 0.00082 -0.00199
Si17 0.00016 0.00006 0.00170
Si18 0.00009 -0.00033 -0.00306
Si19 0.00139 0.00209 0.00399
Si20 0.00002 0.00083 0.00192
Si21 -0.00014 -0.00041 0.00258
Si22 -0.00236 -0.00091 0.00038
Si23 0.00053 0.00008 0.00970
Si24 0.00010 0.00030 -0.00060
Ni1 -0.00045 0.00192 0.00083
Ni2 0.00043 -0.00119 0.00110
Ni3 -0.00004 0.00050 -0.00049
Ni4 0.00015 0.00055 0.00042
Ni5 -0.00009 0.00139 -0.00102
Ni6 0.00013 -0.00090 0.00235
Ni7 -0.00003 0.00020 0.00041
Ni8 0.00002 -0.00256 -0.00044
Ni9 0.00008 0.00032 0.00049
Ni10 -0.00042 -0.00084 0.00100
Ni11 0.00088 -0.00010 0.00404
Ni12 0.00023 -0.00060 0.00241
Ni13 -0.00040 0.00130 0.00049
Ni14 -0.00020 0.00007 0.00124
Ni15 -0.00012 -0.00005 -0.00031
Ni16 0.00050 0.00003 -0.00109
Ni17 -0.00043 0.00088 0.00013
Ni18 0.00019 -0.00152 0.00194
Ni19 -0.00079 0.00107 -0.00466
Ni20 0.00009 -0.00126 -0.00278
Ni21 0.00069 0.00003 0.00089
Ni22 -0.00001 0.00034 0.00180
Ni23 -0.00012 0.00173 -0.00351
Ni24 0.00090 0.00011 -0.00328
In1 0.00013 0.00034 -0.00110
In2 -0.00016 -0.00012 -0.00048
In3 -0.00010 -0.00100 -0.00179
In4 0.00187 -0.03614 -0.01171
In5 0.00074 0.00184 -0.00878
In6 0.00002 -0.00006 0.00169
In7 0.00007 0.00120 0.00251
In8 -0.00143 0.01142 0.01478
In9 -0.00019 0.00101 -0.00317
In10 -0.00012 -0.00027 -0.00060
In11 -0.00104 0.02511 0.01237
In12 0.00006 -0.00447 0.00194
In13 -0.00012 0.00199 -0.00941
In14 -0.00051 0.00161 -0.00570
In15 0.00002 -0.00057 0.00316
In16 -0.00017 0.00139 0.00340

In4 moved by 0.00002 -0.01500 0.00033
Si1 -0.00005 -0.00378 -0.00302
Si2 0.00015 0.00160 0.00137
Si3 -0.00005 -0.00058 0.00142
Si4 0.00030 0.00060 -0.00254
Si5 0.00000 -0.00084 -0.00224
Si6 -0.00006 -0.00057 -0.00047
Si7 -0.00002 -0.00128 -0.00212
Si8 -0.00005 0.00445 0.00448
Si9 0.00015 -0.00173 0.00096
Si10 0.00002 -0.00015 -0.00183
Si11 0.00014 0.00002 0.00335
Si12 -0.00007 -0.00063 -0.00116
Si13 -0.00013 -0.00076 -0.00079
Si14 -0.00017 -0.00384 -0.00713
Si15 -0.00035 0.00022 -0.00325
Si16 0.00030 0.00073 -0.00202
Si17 0.00018 0.00006 0.00166
Si18 0.00016 -0.00041 -0.00310
Si19 0.00175 0.00222 0.00429
Si20 0.00000 0.00084 0.00195
Si21 -0.00011 -0.00038 0.00259
Si22 -0.00263 -0.00016 0.00034
Si23 0.00031 -0.00077 0.01074
Si24 0.00010 0.00025 -0.00063
Ni1 -0.00046 0.00164 0.00002
Ni2 0.00044 -0.00110 0.00134
Ni3 -0.00012 0.00022 -0.00056
Ni4 0.00016 0.00092 0.00063
Ni5 -0.00010 0.00139 -0.00123
Ni6 0.00014 -0.00094 0.00251
Ni7 -0.00007 0.00013 0.00038
Ni8 -0.00007 -0.00289 -0.00132
Ni9 0.00007 0.00036 0.00063
Ni10 -0.00039 -0.00092 0.00098
Ni11 0.00074 0.00166 0.00031
Ni12 0.00027 -0.00056 0.00238
Ni13 -0.00041 0.00136 0.00038
Ni14 -0.00028 0.00018 0.00158
Ni15 -0.00013 -0.00011 -0.00031
Ni16 0.00054 0.00016 -0.00104
Ni17 -0.00040 0.00084 0.00025
Ni18 0.00018 -0.00156 0.00199
Ni19 -0.00050 -0.00013 -0.00402
Ni20 0.00008 -0.00127 -0.00289
Ni21 0.00062 0.00014 0.00107
Ni22 -0.00034 -0.00028 0.00137
Ni23 -0.00013 0.00174 -0.00345
Ni24 0.00095 0.00086 -0.00207
In1 0.00013 0.00020 -0.00105
In2 -0.00016 0.00009 -0.00045
In3 -0.00013 0.00005 -0.00327
In4 -0.00221 0.03860 0.01357
In5 0.00078 0.00091 0.00645
In6 0.00001 -0.00004 0.00169
In7 0.00008 0.00129 0.00254
In8 0.00012 -0.01131 -0.01509
In9 -0.00003 0.00108 -0.00322
In10 -0.00021 -0.00030 -0.00056
In11 0.00122 -0.02956 -0.00860
In12 0.00005 -0.00459 0.00189
In13 -0.00014 0.00202 -0.00942
In14 -0.00037 0.00353 0.00529
In15 0.00039 -0.00034 0.00501
In16 -0.00017 0.00139 0.00340

In4 moved by -0.00048 -0.00090 0.01497
Si1 -0.00006 -0.00342 -0.00330
Si2 0.00014 0.00162 0.00135
Si3 -0.00005 -0.00064 0.00140
Si4 0.00030 0.00053 -0.00297
Si5 -0.00002 -0.00084 -0.00214
Si6 -0.00007 -0.00050 -0.00034
Si7 -0.00002 -0.00129 -0.00213
Si8 -0.00007 0.00440 0.00421
Si9 0.00015 -0.00218 0.00142
Si10 0.00001 -0.00019 -0.00190
Si11 0.00014 0.00007 0.00340
Si12 -0.00005 0.00027 0.00144
Si13 -0.00012 -0.00081 -0.00076
Si14 -0.00015 -0.00371 -0.00679
Si15 -0.00032 0.00014 -0.00318
Si16 0.00029 0.00083 -0.00196
Si17 0.00019 0.00001 0.00173
Si18 0.00010 -0.00038 -0.00309
Si19 0.00160 0.00228 0.00459
Si20 0.00001 0.00087 0.00193
Si21 -0.00013 -0.00039 0.00258
Si22 -0.00267 -0.00102 0.00122
Si23 0.00040 -0.00011 0.01126
Si24 0.00011 0.00028 -0.00054
Ni1 -0.00047 0.00183 0.00079
Ni2 0.00044 -0.00105 0.00124
Ni3 -0.00006 -0.00006 -0.00023
Ni4 0.00014 0.00084 0.00067
Ni5 -0.00009 0.00141 -0.00111
Ni6 0.00013 -0.00101 0.00239
Ni7 -0.00006 0.00015 0.00038
Ni8 -0.00006 -0.00306 -0.00321
Ni9 0.00007 0.00031 0.00060
Ni10 -0.00040 -0.00091 0.00100
Ni11 0.00068 0.00117 -0.00282
Ni12 0.00025 -0.00056 0.00239
Ni13 -0.00040 0.00137 0.00040
Ni14 -0.00025 -0.00011 0.00137
Ni15 -0.00013 -0.00009 -0.00026
Ni16 0.00053 0.00009 -0.00115
Ni17 -0.00030 0.00081 0.00005
Ni18 0.00018 -0.00155 0.00190
Ni19 -0.00087 0.00023 -0.00369
Ni20 0.00009 -0.00127 -0.00286
Ni21 0.00074 0.00029 0.00041
Ni22 0.00003 0.00000 0.00115
Ni23 -0.00014 0.00173 -0.00351
Ni24 0.00075 0.00086 -0.00412
In1 0.00014 0.00025 -0.00119
In2 -0.00017 0.00008 -0.00059
In3 -0.00036 0.00059 -0.00302
In4 0.00115 -0.01032 -0.05700
In5 0.00176 -0.00667 0.02458
In6 0.00003 -0.00002 0.00167
In7 0.00007 0.00124 0.00251
In8 -0.00202 0.01220 0.01294
In9 -0.00003 0.00117 -0.00313
In10 -0.00020 -0.00035 -0.00053
In11 -0.00148 0.00823 0.00390
In12 0.00005 -0.00456 0.00191
In13 -0.00013 0.00201 -0.00940
In14 0.00056 -0.00174 0.02050
In15 0.00029 -0.00076 0.00421
In16 -0.00017 0.00140 0.00341

In4 moved by 0.00048 0.00090 -0.01497
Si1 -0.00005 -0.00425 -0.00236
Si2 0.00014 0.00177 0.00147
Si3 -0.00003 -0.00063 0.00152
Si4 0.00029 0.00076 -0.00248
Si5 -0.00002 -0.00087 -0.00239
Si6 -0.00008 -0.00069 -0.00074
Si7 -0.00001 -0.00146 -0.00212
Si8 -0.00003 0.00489 0.00482
Si9 0.00016 -0.00138 -0.00130
Si10 0.00000 -0.00008 -0.00182
Si11 0.00015 0.00001 0.00329
Si12 -0.00003 -0.00153 -0.00324
Si13 -0.00013 -0.00076 -0.00079
Si14 -0.00059 -0.00396 -0.00707
Si15 -0.00009 0.00021 -0.00328
Si16 0.00029 0.00073 -0.00205
Si17 0.00014 0.00010 0.00163
Si18 0.00015 -0.00035 -0.00307
Si19 0.00153 0.00203 0.00369
Si20 0.00001 0.00080 0.00193
Si21 -0.00012 -0.00040 0.00259
Si22 -0.00232 -0.00005 -0.00048
Si23 0.00045 -0.00057 0.00917
Si24 0.00008 0.00026 -0.00068
Ni1 -0.00044 0.00174 0.00005
Ni2 0.00042 -0.00125 0.00120
Ni3 -0.00009 0.00076 -0.00081
Ni4 0.00017 0.00064 0.00040
Ni5 -0.00010 0.00138 -0.00114
Ni6 0.00013 -0.00083 0.00246
Ni7 -0.00005 0.00019 0.00040
Ni8 0.00001 -0.00238 0.00147
Ni9 0.00008 0.00037 0.00052
Ni10 -0.00041 -0.00085 0.00098
Ni11 0.00094 0.00043 0.00716
Ni12 0.00025 -0.00059 0.00241
Ni13 -0.00041 0.00129 0.00047
Ni14 -0.00023 0.00036 0.00144
Ni15 -0.00011 -0.00007 -0.00035
Ni16 0.00051 0.00010 -0.00098
Ni17 -0.00052 0.00090 0.00033
Ni18 0.00020 -0.00153 0.00204
Ni19 -0.00042 0.00073 -0.00502
Ni20 0.00008 -0.00126 -0.00281
Ni21 0.00056 -0.00013 0.00156
Ni22 -0.00037 0.00007 0.00203
Ni23 -0.00011 0.00175 -0.00345
Ni24 0.00109 0.00010 -0.00125
In1 0.00012 0.00028 -0.00095
In2 -0.00015 -0.00011 -0.00033
In3 0.00014 -0.00162 -0.00197
In4 -0.00154 0.01311 0.05986
In5 -0.00031 0.01002 -0.02836
In6 0.00000 -0.00008 0.00171
In7 0.00008 0.00124 0.00254
In8 0.00078 -0.01246 -0.01304
In9 -0.00019 0.00093 -0.00325
In10 -0.00013 -0.00022 -0.00063
In11 0.00163 -0.01289 -0.00100
In12 0.00006 -0.00450 0.00192
In13 -0.00013 0.00201 -0.00943
In14 -0.00138 0.00652 -0.01973
In15 0.00010 -0.00011 0.00390
In16 -0.00016 0.00138 0.00339

In5 moved by 0.01500 0.00000 -0.00028
Si1 0.00032 -0.00383 -0.00283
Si2 0.00013 0.00169 0.00141
Si3 -0.00004 -0.00063 0.00145
Si4 0.00019 0.00063 -0.00272
Si5 0.00012 -0.00084 -0.00226
Si6 -0.00010 -0.00061 -0.00055
Si7 -0.00002 -0.00137 -0.00212
Si8 0.00038 0.00464 0.00453
Si9 0.00321 -0.00170 0.00006
Si10 0.00001 -0.00014 -0.00186
Si11 0.00013 0.00004 0.00333
Si12 0.01396 -0.00102 -0.00147
Si13 -0.00012 -0.00077 -0.00079
Si14 -0.00040 -0.00375 -0.00694
Si15 -0.00017 0.00015 -0.00325
Si16 0.00030 0.00078 -0.00201
Si17 0.00016 0.00004 0.00169
Si18 0.00009 -0.00039 -0.00308
Si19 0.00151 0.00197 0.00415
Si20 0.00001 0.00083 0.00194
Si21 -0.00013 -0.00039 0.00259
Si22 -0.00248 -0.00043 0.00036
Si23 0.00063 -0.00041 0.01024
Si24 0.00010 0.00026 -0.00060
Ni1 -0.00049 0.00179 0.00046
Ni2 0.00043 -0.00114 0.00123
Ni3 0.00022 0.00037 -0.00054
Ni4 -0.00065 0.00071 0.00048
Ni5 -0.00011 0.00140 -0.00112
Ni6 0.00006 -0.00092 0.00240
Ni7 -0.00003 0.00018 0.00040
Ni8 -0.00445 -0.00266 -0.00082
Ni9 0.00009 0.00035 0.00056
Ni10 -0.00043 -0.00089 0.00101
Ni11 0.01657 0.00109 0.00109
Ni12 0.00026 -0.00058 0.00239
Ni13 -0.00041 0.00133 0.00047
Ni14 -0.00022 0.00009 0.00147
Ni15 -0.00012 -0.00008 -0.00031
Ni16 0.00051 0.00009 -0.00107
Ni17 -0.00040 0.00087 0.00018
Ni18 0.00019 -0.00155 0.00198
Ni19 -0.00062 0.00043 -0.00431
Ni20 0.00009 -0.00126 -0.00285
Ni21 0.00060 0.00017 0.00114
Ni22 -0.00019 0.00001 0.00150
Ni23 -0.00013 0.00173 -0.00349
Ni24 0.00104 0.00051 -0.00288
In1 0.00014 0.00026 -0.00107
In2 -0.00016 -0.00001 -0.00046
In3 0.00011 -0.00045 -0.00250
In4 -0.00244 0.00149 0.00145
In5 -0.04449 0.00176 0.00079
In6 0.00002 -0.00005 0.00169
In7 0.00007 0.00125 0.00253
In8 0.01843 -0.00033 -0.00057
In9 -0.00012 0.00105 -0.00323
In10 -0.00016 -0.00027 -0.00057
In11 0.00023 -0.00241 0.00155
In12 0.00006 -0.00455 0.00192
In13 -0.00013 0.00200 -0.00942
In14 -0.00087 0.00249 -0.00023
In15 -0.00012 -0.00043 0.00406
In16 -0.00017 0.00140 0.00341

In5 moved by -0.01500 0.00000 0.00028
Si1 -0.00044 -0.00382 -0.00282
Si2 0.00015 0.00171 0.00141
Si3 -0.00004 -0.00064 0.00148
Si4 0.00040 0.00066 -0.00272
Si5 -0.00015 -0.00087 -0.00228
Si6 -0.00006 -0.00058 -0.00053
Si7 -0.00001 -0.00138 -0.00212
Si8 -0.00049 0.00462 0.00452
Si9 -0.00290 -0.00179 0.00014
Si10 0.00000 -0.00013 -0.00186
Si11 0.00016 0.00005 0.00336
Si12 -0.01405 -0.00077 -0.00092
Si13 -0.00013 -0.00080 -0.00075
Si14 -0.00034 -0.00392 -0.00692
Si15 -0.00024 0.00020 -0.00320
Si16 0.00029 0.00078 -0.00199
Si17 0.00017 0.00007 0.00168
Si18 0.00015 -0.00034 -0.00308
Si19 0.00163 0.00234 0.00413
Si20 0.00001 0.00084 0.00193
Si21 -0.00012 -0.00040 0.00258
Si22 -0.00249 -0.00064 0.00036
Si23 0.00022 -0.00029 0.01021
Si24 0.00009 0.00028 -0.00063
Ni1 -0.00043 0.00178 0.00039
Ni2 0.00043 -0.00115 0.00121
Ni3 -0.00037 0.00035 -0.00051
Ni4 0.00096 0.00075 0.00055
Ni5 -0.00009 0.00139 -0.00113
Ni6 0.00021 -0.00093 0.00245
Ni7 -0.00007 0.00017 0.00039
Ni8 0.00440 -0.00274 -0.00084
Ni9 0.00005 0.00033 0.00055
Ni10 -0.00038 -0.00087 0.00098
Ni11 -0.01496 0.00089 0.00215
Ni12 0.00025 -0.00058 0.00240
Ni13 -0.00040 0.00133 0.00040
Ni14 -0.00027 0.00016 0.00135
Ni15 -0.00012 -0.00008 -0.00031
Ni16 0.00052 0.00009 -0.00106
Ni17 -0.00043 0.00084 0.00020
Ni18 0.00019 -0.00153 0.00195
Ni19 -0.00066 0.00052 -0.00438
Ni20 0.00008 -0.00127 -0.00283
Ni21 0.00072 -0.00001 0.00083
Ni22 -0.00017 0.00006 0.00168
Ni23 -0.00012 0.00174 -0.00347
Ni24 0.00081 0.00046 -0.00248
In1 0.00012 0.00028 -0.00107
In2 -0.00016 -0.00003 -0.00047
In3 -0.00033 -0.00051 -0.00256
In4 0.00206 0.00123 0.00048
In5 0.04604 0.00042 -0.00184
In6 0.00001 -0.00005 0.00169
In7 0.00008 0.00123 0.00253
In8 -0.01975 0.00114 0.00123
In9 -0.00010 0.00105 -0.00316
In10 -0.00017 -0.00030 -0.00058
In11 -0.00002 -0.00228 0.00156
In12 0.00005 -0.00452 0.00191
In13 -0.00013 0.00201 -0.00941
In14 -0.00001 0.00255 -0.00019
In15 0.00052 -0.00050 0.00408
In16 -0.00017 0.00138 0.00339

In5 moved by -0.00002 0.01500 -0.00033
Si1 -0.00007 -0.00392 -0.00302
Si2 0.00014 0.00164 0.00140
Si3 -0.00005 -0.00061 0.00144
Si4 0.00030 0.00090 -0.00246
Si5 -0.00002 -0.00094 -0.00175
Si6 -0.00008 -0.00058 -0.00048
Si7 -0.00001 -0.00132 -0.00209
Si8 -0.00003 0.00398 0.00433
Si9 0.00008 0.00368 -0.00206
Si10 0.00000 -0.00016 -0.00190
Si11 0.00014 0.00000 0.00329
Si12 0.00024 0.01219 0.01023
Si13 -0.00012 -0.00080 -0.00073
Si14 -0.00035 -0.00378 -0.00694
Si15 -0.00023 0.00014 -0.00331
Si16 0.00029 0.00079 -0.00201
Si17 0.00019 0.00004 0.00171
Si18 0.00015 -0.00036 -0.00310
Si19 0.00156 0.00204 0.00406
Si20 0.00002 0.00085 0.00194
Si21 -0.00013 -0.00039 0.00259
Si22 -0.00246 -0.00048 0.00031
Si23 0.00028 -0.00030 0.01074
Si24 0.00009 0.00029 -0.00061
Ni1 -0.00045 0.00165 -0.00026
Ni2 0.00042 -0.00115 0.00122
Ni3 -0.00005 0.00040 0.00024
Ni4 0.00012 0.00090 -0.00104
Ni5 -0.00008 0.00139 -0.00124
Ni6 0.00013 -0.00094 0.00202
Ni7 -0.00006 0.00017 0.00046
Ni8 0.00018 -0.00128 0.00666
Ni9 0.00008 0.00033 0.00059
Ni10 -0.00040 -0.00088 0.00100
Ni11 0.00069 -0.00088 -0.00345
Ni12 0.00025 -0.00054 0.00243
Ni13 -0.00041 0.00131 0.00042
Ni14 -0.00026 0.00013 0.00136
Ni15 -0.00011 -0.00008 -0.00031
Ni16 0.00051 0.00008 -0.00110
Ni17 -0.00041 0.00089 0.00027
Ni18 0.00018 -0.00154 0.00199
Ni19 -0.00065 0.00047 -0.00427
Ni20 0.00007 -0.00128 -0.00285
Ni21 0.00063 0.00008 0.00094
Ni22 -0.00009 0.00012 0.00170
Ni23 -0.00013 0.00174 -0.00349
Ni24 0.00090 0.00022 -0.00282
In1 0.00014 0.00021 -0.00114
In2 -0.00015 -0.00013 -0.00044
In3 -0.00027 -0.00013 -0.00301
In4 -0.00029 0.00183 -0.00779
In5 0.00130 -0.05756 -0.01192
In6 0.00001 -0.00011 0.00170
In7 0.00008 0.00133 0.00255
In8 -0.00120 0.04093 0.01071
In9 -0.00010 0.00101 -0.00328
In10 -0.00019 -0.00031 -0.00056
In11 -0.00003 -0.00276 0.00235
In12 0.00005 -0.00451 0.00191
In13 -0.00012 0.00201 -0.00941
In14 -0.00037 0.00320 -0.00088
In15 0.00030 -0.00056 0.00377
In16 -0.00017 0.00138 0.00340

In5 moved by 0.00002 -0.01500 0.00033
Si1 -0.00005 -0.00375 -0.00264
Si2 0.00013 0.00176 0.00143
Si3 -0.00003 -0.00065 0.00149
Si4 0.00029 0.00039 -0.00300
Si5 -0.00001 -0.00077 -0.00279
Si6 -0.00007 -0.00061 -0.00059
Si7 -0.00002 -0.00144 -0.00215
Si8 -0.00007 0.00532 0.00471
Si9 0.00022 -0.00726 0.00209
Si10 0.00001 -0.00011 -0.00183
Si11 0.00015 0.00008 0.00339
Si12 -0.00033 -0.01360 -0.01231
Si13 -0.00013 -0.00077 -0.00081
Si14 -0.00040 -0.00389 -0.00692
Si15 -0.00018 0.00022 -0.00315
Si16 0.00030 0.00076 -0.00200
Si17 0.00015 0.00007 0.00165
Si18 0.00010 -0.00037 -0.00305
Si19 0.00158 0.00228 0.00422
Si20 0.00000 0.00082 0.00192
Si21 -0.00013 -0.00040 0.00258
Si22 -0.00252 -0.00059 0.00042
Si23 0.00057 -0.00038 0.00971
Si24 0.00010 0.00025 -0.00061
Ni1 -0.00047 0.00191 0.00111
Ni2 0.00044 -0.00115 0.00122
Ni3 -0.00011 0.00033 -0.00127
Ni4 0.00019 0.00055 0.00210
Ni5 -0.00011 0.00139 -0.00101
Ni6 0.00014 -0.00090 0.00284
Ni7 -0.00005 0.00017 0.00033
Ni8 -0.00023 -0.00407 -0.00837
Ni9 0.00007 0.00035 0.00053
Ni10 -0.00041 -0.00088 0.00099
Ni11 0.00093 0.00228 0.00764
Ni12 0.00025 -0.00061 0.00236
Ni13 -0.00040 0.00135 0.00045
Ni14 -0.00022 0.00013 0.00146
Ni15 -0.00013 -0.00008 -0.00030
Ni16 0.00053 0.00011 -0.00103
Ni17 -0.00042 0.00083 0.00011
Ni18 0.00020 -0.00154 0.00195
Ni19 -0.00063 0.00047 -0.00444
Ni20 0.00010 -0.00125 -0.00282
Ni21 0.00068 0.00008 0.00103
Ni22 -0.00027 -0.00005 0.00149
Ni23 -0.00012 0.00173 -0.00347
Ni24 0.00095 0.00075 -0.00254
In1 0.00012 0.00033 -0.00099
In2 -0.00017 0.00010 -0.00049
In3 0.00005 -0.00084 -0.00206
In4 -0.00006 0.00096 0.01006
In5 0.00026 0.06024 0.00922
In6 0.00001 0.00001 0.00168
In7 0.00007 0.00116 0.00250
In8 -0.00017 -0.04046 -0.00981
In9 -0.00012 0.00108 -0.00311
In10 -0.00013 -0.00026 -0.00060
In11 0.00024 -0.00194 0.00072
In12 0.00006 -0.00455 0.00192
In13 -0.00013 0.00200 -0.00942
In14 -0.00051 0.00186 0.00047
In15 0.00010 -0.00034 0.00438
In16 -0.00017 0.00140 0.00340

In5 moved by -0.00048 -0.00090 0.01497
Si1 -0.00006 -0.00341 -0.00182
Si2 0.00014 0.00181 0.00163
Si3 -0.00004 -0.00065 0.00160
Si4 0.00030 0.00055 -0.00244
Si5 -0.00004 -0.00085 -0.00268
Si6 -0.00009 -0.00062 -0.00075
Si7 -0.00002 -0.00146 -0.00218
Si8 0.00002 0.00514 0.00780
Si9 0.00012 -0.00386 0.00867
Si10 0.00000 -0.00008 -0.00195
Si11 0.00015 -0.00001 0.00328
Si12 -0.00068 0.01044 0.00722
Si13 -0.00014 -0.00082 -0.00075
Si14 -0.00056 -0.00378 -0.00705
Si15 -0.00013 0.00017 -0.00329
Si16 0.00030 0.00079 -0.00199
Si17 0.00016 0.00006 0.00170
Si18 0.00011 -0.00040 -0.00303
Si19 0.00156 0.00206 0.00376
Si20 0.00000 0.00086 0.00194
Si21 -0.00012 -0.00040 0.00261
Si22 -0.00249 -0.00045 -0.00008
Si23 0.00038 -0.00084 0.00946
Si24 0.00009 0.00030 -0.00066
Ni1 -0.00045 0.00170 0.00052
Ni2 0.00042 -0.00121 0.00109
Ni3 -0.00012 0.00033 -0.00123
Ni4 0.00021 0.00036 -0.00030
Ni5 -0.00010 0.00131 -0.00121
Ni6 0.00014 -0.00107 0.00240
Ni7 -0.00005 0.00021 0.00043
Ni8 0.00072 0.00536 0.02808
Ni9 0.00008 0.00029 0.00055
Ni10 -0.00041 -0.00082 0.00094
Ni11 0.00008 -0.00753 0.02078
Ni12 0.00025 -0.00056 0.00240
Ni13 -0.00041 0.00130 0.00042
Ni14 -0.00023 0.00014 0.00129
Ni15 -0.00012 -0.00006 -0.00031
Ni16 0.00053 0.00007 -0.00107
Ni17 -0.00042 0.00091 0.00031
Ni18 0.00019 -0.00152 0.00201
Ni19 -0.00069 0.00091 -0.00427
Ni20 0.00008 -0.00126 -0.00283
Ni21 0.00047 0.00007 0.00155
Ni22 0.00001 0.00008 0.00188
Ni23 -0.00011 0.00173 -0.00348
Ni24 0.00105 0.00042 -0.00229
In1 0.00013 0.00023 -0.00102
In2 -0.00015 -0.00008 -0.00050
In3 -0.00017 -0.00101 -0.00210
In4 0.00080 -0.00596 0.02840
In5 0.00166 -0.00714 -0.09565
In6 0.00001 -0.00008 0.00173
In7 0.00008 0.00124 0.00258
In8 -0.00199 0.00691 -0.00079
In9 -0.00017 0.00099 -0.00328
In10 -0.00017 -0.00024 -0.00068
In11 0.00012 -0.00130 0.00281
In12 0.00005 -0.00447 0.00195
In13 -0.00013 0.00199 -0.00941
In14 -0.00035 0.00223 -0.00008
In15 0.00036 -0.00038 0.00395
In16 -0.00017 0.00138 0.00340

In5 moved by 0.00048 0.00090 -0.01497
Si1 -0.00006 -0.00424 -0.00386
Si2 0.00013 0.00159 0.00120
Si3 -0.00004 -0.00061 0.00133
Si4 0.00029 0.00072 -0.00301
Si5 0.00000 -0.00085 -0.00185
Si6 -0.00007 -0.00057 -0.00033
Si7 -0.00002 -0.00129 -0.00206
Si8 -0.00013 0.00412 0.00114
Si9 0.00019 0.00040 -0.00879
Si10 0.00001 -0.00019 -0.00177
Si11 0.00014 0.00010 0.00340
Si12 0.00066 -0.01204 -0.00902
Si13 -0.00011 -0.00074 -0.00080
Si14 -0.00019 -0.00388 -0.00681
Si15 -0.00028 0.00018 -0.00316
Si16 0.00029 0.00076 -0.00201
Si17 0.00017 0.00005 0.00166
Si18 0.00014 -0.00033 -0.00312
Si19 0.00158 0.00225 0.00454
Si20 0.00002 0.00081 0.00192
Si21 -0.00013 -0.00038 0.00257
Si22 -0.00248 -0.00061 0.00081
Si23 0.00046 0.00014 0.01101
Si24 0.00010 0.00024 -0.00056
Ni1 -0.00047 0.00186 0.00034
Ni2 0.00044 -0.00108 0.00134
Ni3 -0.00004 0.00040 0.00018
Ni4 0.00010 0.00110 0.00135
Ni5 -0.00010 0.00147 -0.00104
Ni6 0.00012 -0.00077 0.00246
Ni7 -0.00006 0.00013 0.00035
Ni8 -0.00084 -0.01149 -0.03212
Ni9 0.00007 0.00039 0.00056
Ni10 -0.00040 -0.00094 0.00103
Ni11 0.00165 0.00951 -0.01722
Ni12 0.00026 -0.00060 0.00239
Ni13 -0.00040 0.00136 0.00045
Ni14 -0.00026 0.00012 0.00152
Ni15 -0.00012 -0.00010 -0.00030
Ni16 0.00051 0.00012 -0.00106
Ni17 -0.00040 0.00081 0.00007
Ni18 0.00019 -0.00156 0.00192
Ni19 -0.00060 0.00003 -0.00445
Ni20 0.00009 -0.00127 -0.00284
Ni21 0.00084 0.00009 0.00041
Ni22 -0.00036 -0.00001 0.00130
Ni23 -0.00014 0.00174 -0.00348
Ni24 0.00080 0.00056 -0.00308
In1 0.00014 0.00030 -0.00112
In2 -0.00017 0.00005 -0.00043
In3 -0.00005 0.00002 -0.00295
In4 -0.00109 0.00812 -0.02469
In5 -0.00026 0.01114 0.09555
In6 0.00002 -0.00002 0.00164
In7 0.00007 0.00124 0.00247
In8 0.00061 -0.00685 0.00058
In9 -0.00005 0.00110 -0.00310
In10 -0.00016 -0.00033 -0.00048
In11 0.00010 -0.00342 0.00033
In12 0.00006 -0.00460 0.00188
In13 -0.00013 0.00203 -0.00941
In14 -0.00053 0.00285 -0.00037
In15 0.00004 -0.00053 0.00420
In16 -0.00017 0.00141 0.00340

In6 moved by 0.01500 0.00000 -0.00028
Si1 -0.00003 -0.00383 -0.00282
Si2 0.00015 0.00169 0.00141
Si3 -0.00006 -0.00063 0.00146
Si4 0.00029 0.00064 -0.00273
Si5 0.00000 -0.00086 -0.00226
Si6 -0.00014 -0.00059 -0.00055
Si7 0.00025 -0.00137 -0.00214
Si8 -0.00005 0.00464 0.00453
Si9 0.00015 -0.00177 0.00005
Si10 -0.00021 -0.00013 -0.00186
Si11 0.00092 0.00003 0.00331
Si12 -0.00005 -0.00062 -0.00085
Si13 -0.00011 -0.00078 -0.00077
Si14 -0.00038 -0.00383 -0.00692
Si15 -0.00021 0.00017 -0.00321
Si16 0.00025 0.00077 -0.00200
Si17 0.00020 0.00006 0.00169
Si18 0.00011 -0.00037 -0.00308
Si19 0.00157 0.00216 0.00415
Si20 0.00000 0.00082 0.00193
Si21 -0.00007 -0.00039 0.00258
Si22 -0.00249 -0.00054 0.00035
Si23 0.00042 -0.00035 0.01020
Si24 0.00019 0.00028 -0.00064
Ni1 -0.00049 0.00178 0.00042
Ni2 0.00049 -0.00115 0.00121
Ni3 -0.00008 0.00036 -0.00052
Ni4 0.00017 0.00074 0.00053
Ni5 -0.00005 0.00139 -0.00112
Ni6 0.00018 -0.00091 0.00243
Ni7 -0.00102 0.00017 0.00041
Ni8 -0.00002 -0.00273 -0.00086
Ni9 0.00018 0.00034 0.00056
Ni10 -0.00011 -0.00088 0.00099
Ni11 0.00081 0.00077 0.00216
Ni12 -0.00070 -0.00058 0.00241
Ni13 -0.00041 0.00133 0.00043
Ni14 -0.00024 0.00013 0.00141
Ni15 -0.00010 -0.00007 -0.00031
Ni16 0.00052 0.00008 -0.00107
Ni17 -0.00042 0.00086 0.00019
Ni18 0.00020 -0.00154 0.00196
Ni19 -0.00065 0.00046 -0.00434
Ni20 0.00013 -0.00127 -0.00282
Ni21 0.00065 0.00008 0.00098
Ni22 -0.00017 0.00004 0.00157
Ni23 -0.00032 0.00173 -0.00346
Ni24 0.00092 0.00050 -0.00268
In1 0.00020 0.00027 -0.00107
In2 -0.00020 -0.00002 -0.00046
In3 -0.00011 -0.00049 -0.00251
In4 -0.00018 0.00135 0.00107
In5 0.00077 0.00143 -0.00113
In6 -0.01302 -0.00032 0.00178
In7 0.01626 0.00150 0.00245
In8 -0.00066 0.00006 0.00005
In9 -0.00007 0.00105 -0.00320
In10 -0.00020 -0.00029 -0.00057
In11 0.00010 -0.00234 0.00153
In12 -0.00265 -0.00451 0.00193
In13 -0.00011 0.00201 -0.00941
In14 -0.00043 0.00252 -0.00023
In15 0.00021 -0.00046 0.00409
In16 -0.00004 0.00138 0.00338

In6 moved by -0.01500 0.00000 0.00028
Si1 -0.00009 -0.00384 -0.00284
Si2 0.00013 0.00170 0.00141
Si3 -0.00002 -0.00064 0.00147
Si4 0.00030 0.00065 -0.00273
Si5 -0.00003 -0.00085 -0.00227
Si6 -0.00001 -0.00060 -0.00053
Si7 -0.00029 -0.00138 -0.00213
Si8 -0.00005 0.00464 0.00455
Si9 0.00016 -0.00178 0.00007
Si10 0.00023 -0.00012 -0.00185
Si11 -0.00064 0.00006 0.00327
Si12 -0.00003 -0.00063 -0.00085
Si13 -0.00014 -0.00079 -0.00077
Si14 -0.00037 -0.00384 -0.00693
Si15 -0.00020 0.00018 -0.00324
Si16 0.00033 0.00078 -0.00200
Si17 0.00013 0.00006 0.00167
Si18 0.00014 -0.00036 -0.00307
Si19 0.00157 0.00216 0.00413
Si20 0.00002 0.00084 0.00193
Si21 -0.00019 -0.00040 0.00259
Si22 -0.00249 -0.00054 0.00037
Si23 0.00042 -0.00034 0.01024
Si24 0.00001 0.00027 -0.00061
Ni1 -0.00043 0.00179 0.00044
Ni2 0.00037 -0.00114 0.00123
Ni3 -0.00007 0.00036 -0.00052
Ni4 0.00013 0.00073 0.00052
Ni5 -0.00015 0.00139 -0.00114
Ni6 0.00009 -0.00093 0.00243
Ni7 0.00092 0.00015 0.00044
Ni8 -0.00003 -0.00273 -0.00089
Ni9 -0.00003 0.00034 0.00056
Ni10 -0.00070 -0.00089 0.00100
Ni11 0.00081 0.00079 0.00214
Ni12 0.00120 -0.00059 0.00235
Ni13 -0.00040 0.00133 0.00043
Ni14 -0.00025 0.00013 0.00141
Ni15 -0.00014 -0.00009 -0.00031
Ni16 0.00052 0.00010 -0.00106
Ni17 -0.00040 0.00086 0.00019
Ni18 0.00018 -0.00154 0.00197
Ni19 -0.00064 0.00048 -0.00435
Ni20 0.00004 -0.00126 -0.00284
Ni21 0.00066 0.00008 0.00098
Ni22 -0.00018 0.00003 0.00161
Ni23 0.00007 0.00173 -0.00347
Ni24 0.00093 0.00048 -0.00268
In1 0.00006 0.00027 -0.00106
In2 -0.00011 -0.00002 -0.00047
In3 -0.00011 -0.00050 -0.00254
In4 -0.00019 0.00135 0.00104
In5 0.00076 0.00143 -0.00112
In6 0.01305 -0.00022 0.00117
In7 -0.01610 0.00136 0.00302
In8 -0.00067 0.00007 0.00005
In9 -0.00015 0.00104 -0.00319
In10 -0.00013 -0.00028 -0.00059
In11 0.00012 -0.00236 0.00154
In12 0.00276 -0.00447 0.00198
In13 -0.00015 0.00200 -0.00941
In14 -0.00044 0.00253 -0.00019
In15 0.00019 -0.00045 0.00407
In16 -0.00030 0.00139 0.00341

In6 moved by -0.00002 0.01500 -0.00033
Si1 -0.00006 -0.00377 -0.00279
Si2 0.00014 0.00187 0.00120
Si3 -0.00004 -0.00050 0.00143
Si4 0.00030 0.00059 -0.00272
Si5 -0.00003 -0.00076 -0.00217
Si6 -0.00008 -0.00059 -0.00068
Si7 -0.00003 -0.00195 -0.00262
Si8 -0.00005 0.00456 0.00452
Si9 0.00015 -0.00172 0.00000
Si10 0.00006 0.00078 0.00103
Si11 -0.00007 0.00240 -0.00662
Si12 -0.00004 -0.00061 -0.00079
Si13 -0.00013 -0.00074 -0.00068
Si14 -0.00038 -0.00382 -0.00691
Si15 -0.00019 0.00020 -0.00322
Si16 0.00030 0.00074 -0.00212
Si17 0.00015 -0.00003 0.00155
Si18 0.00012 -0.00049 -0.00308
Si19 0.00157 0.00217 0.00416
Si20 0.00004 0.00101 0.00236
Si21 -0.00014 -0.00028 0.00209
Si22 -0.00249 -0.00054 0.00036
Si23 0.00041 -0.00035 0.01026
Si24 0.00012 -0.00032 0.00018
Ni1 -0.00046 0.00179 0.00032
Ni2 0.00045 -0.00123 0.00233
Ni3 -0.00008 0.00039 -0.00058
Ni4 0.00015 0.00068 0.00047
Ni5 -0.00009 0.00148 -0.00126
Ni6 0.00013 -0.00094 0.00254
Ni7 -0.00007 0.00074 -0.00132
Ni8 -0.00002 -0.00271 -0.00080
Ni9 0.00009 0.00032 0.00149
Ni10 -0.00042 -0.00101 0.00065
Ni11 0.00081 0.00075 0.00212
Ni12 0.00015 -0.00102 -0.00357
Ni13 -0.00040 0.00143 0.00051
Ni14 -0.00023 0.00012 0.00141
Ni15 -0.00013 -0.00035 -0.00042
Ni16 0.00051 0.00018 -0.00144
Ni17 -0.00042 0.00087 0.00015
Ni18 0.00020 -0.00146 0.00202
Ni19 -0.00064 0.00048 -0.00437
Ni20 0.00007 -0.00130 -0.00356
Ni21 0.00068 0.00009 0.00095
Ni22 -0.00018 0.00003 0.00156
Ni23 -0.00014 0.00161 -0.00359
Ni24 0.00092 0.00048 -0.00267
In1 0.00012 0.00029 -0.00130
In2 -0.00015 0.00006 -0.00041
In3 -0.00012 -0.00051 -0.00253
In4 -0.00019 0.00134 0.00108
In5 0.00076 0.00136 -0.00116
In6 0.00009 -0.06767 0.00681
In7 0.00027 0.03387 0.00932
In8 -0.00066 0.00008 0.00000
In9 -0.00011 0.00105 -0.00317
In10 -0.00016 -0.00029 -0.00063
In11 0.00011 -0.00236 0.00154
In12 0.00010 0.02768 0.00597
In13 -0.00011 0.00248 -0.00832
In14 -0.00042 0.00257 -0.00022
In15 0.00020 -0.00046 0.00410
In16 -0.00021 0.00124 0.00124

In6 moved by 0.00002 -0.01500 0.00033
Si1 -0.00006 -0.00390 -0.00287
Si2 0.00013 0.00154 0.00162
Si3 -0.00004 -0.00076 0.00151
Si4 0.00029 0.00070 -0.00274
Si5 0.00000 -0.00094 -0.00237
Si6 -0.00008 -0.00059 -0.00039
Si7 0.00000 -0.00081 -0.00161
Si8 -0.00005 0.00472 0.00456
Si9 0.00016 -0.00183 0.00011
Si10 -0.00005 -0.00100 -0.00480
Si11 0.00036 -0.00218 0.01342
Si12 -0.00004 -0.00065 -0.00092
Si13 -0.00012 -0.00082 -0.00086
Si14 -0.00036 -0.00384 -0.00695
Si15 -0.00022 0.00016 -0.00324
Si16 0.00029 0.00081 -0.00188
Si17 0.00018 0.00015 0.00180
Si18 0.00013 -0.00024 -0.00307
Si19 0.00157 0.00214 0.00412
Si20 -0.00001 0.00065 0.00151
Si21 -0.00011 -0.00050 0.00307
Si22 -0.00249 -0.00053 0.00036
Si23 0.00044 -0.00034 0.01018
Si24 0.00007 0.00088 -0.00139
Ni1 -0.00046 0.00177 0.00054
Ni2 0.00041 -0.00106 0.00009
Ni3 -0.00008 0.00033 -0.00047
Ni4 0.00016 0.00079 0.00057
Ni5 -0.00010 0.00131 -0.00101
Ni6 0.00014 -0.00091 0.00231
Ni7 -0.00003 -0.00035 0.00206
Ni8 -0.00003 -0.00274 -0.00095
Ni9 0.00005 0.00033 -0.00036
Ni10 -0.00039 -0.00074 0.00132
Ni11 0.00081 0.00082 0.00218
Ni12 0.00035 -0.00014 0.00836
Ni13 -0.00041 0.00123 0.00036
Ni14 -0.00026 0.00014 0.00140
Ni15 -0.00012 0.00020 -0.00019
Ni16 0.00053 0.00000 -0.00069
Ni17 -0.00041 0.00085 0.00023
Ni18 0.00018 -0.00162 0.00192
Ni19 -0.00064 0.00046 -0.00431
Ni20 0.00010 -0.00124 -0.00210
Ni21 0.00064 0.00007 0.00102
Ni22 -0.00017 0.00004 0.00162
Ni23 -0.00011 0.00187 -0.00335
Ni24 0.00093 0.00050 -0.00269
In1 0.00014 0.00025 -0.00083
In2 -0.00017 -0.00010 -0.00054
In3 -0.00010 -0.00048 -0.00253
In4 -0.00018 0.00135 0.00102
In5 0.00076 0.00149 -0.00109
In6 -0.00005 0.06727 -0.00287
In7 -0.00011 -0.03118 -0.00340
In8 -0.00067 0.00006 0.00010
In9 -0.00011 0.00104 -0.00321
In10 -0.00016 -0.00028 -0.00053
In11 0.00010 -0.00234 0.00154
In12 -0.00001 -0.03690 -0.00365
In13 -0.00014 0.00153 -0.01048
In14 -0.00045 0.00248 -0.00020
In15 0.00020 -0.00045 0.00406
In16 -0.00012 0.00156 0.00559

In6 moved by -0.00048 -0.00090 0.01497
Si1 -0.00007 -0.00378 -0.00286
Si2 0.00015 0.00166 0.00147
Si3 -0.00004 -0.00057 0.00163
Si4 0.00030 0.00063 -0.00275
Si5 -0.00002 -0.00085 -0.00228
Si6 -0.00007 -0.00062 -0.00029
Si7 -0.00002 -0.00218 -0.00164
Si8 -0.00005 0.00463 0.00452
Si9 0.00016 -0.00178 0.00003
Si10 0.00008 -0.00023 0.00156
Si11 0.00074 -0.01312 0.03511
Si12 -0.00004 -0.00067 -0.00092
Si13 -0.00013 -0.00092 -0.00074
Si14 -0.00039 -0.00380 -0.00690
Si15 -0.00020 0.00018 -0.00325
Si16 0.00029 0.00073 -0.00199
Si17 0.00017 -0.00001 0.00152
Si18 0.00013 -0.00037 -0.00305
Si19 0.00157 0.00213 0.00415
Si20 0.00001 0.00098 0.00178
Si21 -0.00012 -0.00061 0.00307
Si22 -0.00248 -0.00052 0.00034
Si23 0.00042 -0.00036 0.01024
Si24 0.00007 0.00037 -0.00180
Ni1 -0.00046 0.00177 0.00046
Ni2 0.00041 -0.00125 0.00076
Ni3 -0.00007 0.00036 -0.00048
Ni4 0.00015 0.00073 0.00052
Ni5 -0.00011 0.00126 -0.00123
Ni6 0.00013 -0.00097 0.00253
Ni7 0.00002 0.00025 0.00193
Ni8 -0.00003 -0.00269 -0.00083
Ni9 0.00008 0.00024 0.00106
Ni10 -0.00042 -0.00055 0.00106
Ni11 0.00081 0.00079 0.00216
Ni12 0.00029 0.00017 0.00304
Ni13 -0.00040 0.00141 0.00056
Ni14 -0.00023 0.00012 0.00140
Ni15 -0.00012 -0.00003 -0.00059
Ni16 0.00052 0.00024 -0.00064
Ni17 -0.00041 0.00084 0.00024
Ni18 0.00019 -0.00152 0.00213
Ni19 -0.00064 0.00049 -0.00432
Ni20 0.00007 -0.00139 -0.00277
Ni21 0.00065 0.00004 0.00098
Ni22 -0.00017 0.00005 0.00157
Ni23 -0.00011 0.00174 -0.00432
Ni24 0.00091 0.00047 -0.00269
In1 0.00013 0.00026 -0.00089
In2 -0.00015 -0.00006 -0.00048
In3 -0.00010 -0.00050 -0.00256
In4 -0.00018 0.00135 0.00103
In5 0.00076 0.00144 -0.00108
In6 -0.00032 0.00797 -0.05666
In7 -0.00077 0.00225 0.00296
In8 -0.00066 0.00008 0.00008
In9 -0.00012 0.00109 -0.00312
In10 -0.00017 -0.00025 -0.00062
In11 0.00011 -0.00233 0.00155
In12 0.00045 0.00068 0.02071
In13 -0.00010 0.00216 -0.00846
In14 -0.00044 0.00253 -0.00019
In15 0.00019 -0.00046 0.00404
In16 -0.00015 0.00033 0.00421

In6 moved by 0.00048 0.00090 -0.01497
Si1 -0.00005 -0.00389 -0.00280
Si2 0.00013 0.00175 0.00135
Si3 -0.00004 -0.00070 0.00131
Si4 0.00029 0.00066 -0.00270
Si5 -0.00002 -0.00086 -0.00226
Si6 -0.00009 -0.00056 -0.00080
Si7 -0.00002 -0.00057 -0.00259
Si8 -0.00005 0.00466 0.00455
Si9 0.00015 -0.00177 0.00009
Si10 -0.00007 -0.00004 -0.00519
Si11 -0.00039 0.01245 -0.02637
Si12 -0.00004 -0.00059 -0.00079
Si13 -0.00012 -0.00064 -0.00080
Si14 -0.00036 -0.00386 -0.00696
Si15 -0.00021 0.00018 -0.00321
Si16 0.00029 0.00082 -0.00202
Si17 0.00016 0.00012 0.00184
Si18 0.00012 -0.00036 -0.00310
Si19 0.00157 0.00218 0.00413
Si20 0.00001 0.00068 0.00208
Si21 -0.00013 -0.00017 0.00209
Si22 -0.00250 -0.00055 0.00038
Si23 0.00043 -0.00033 0.01019
Si24 0.00012 0.00018 0.00054
Ni1 -0.00046 0.00181 0.00040
Ni2 0.00045 -0.00104 0.00167
Ni3 -0.00008 0.00036 -0.00056
Ni4 0.00015 0.00074 0.00053
Ni5 -0.00009 0.00152 -0.00103
Ni6 0.00014 -0.00087 0.00232
Ni7 -0.00013 0.00008 -0.00110
Ni8 -0.00002 -0.00276 -0.00092
Ni9 0.00006 0.00042 0.00007
Ni10 -0.00039 -0.00121 0.00093
Ni11 0.00081 0.00078 0.00214
Ni12 0.00021 -0.00126 0.00185
Ni13 -0.00041 0.00125 0.00030
Ni14 -0.00025 0.00013 0.00141
Ni15 -0.00012 -0.00013 -0.00003
Ni16 0.00052 -0.00005 -0.00148
Ni17 -0.00041 0.00087 0.00014
Ni18 0.00019 -0.00157 0.00181
Ni19 -0.00064 0.00045 -0.00436
Ni20 0.00009 -0.00115 -0.00291
Ni21 0.00066 0.00012 0.00099
Ni22 -0.00018 0.00002 0.00161
Ni23 -0.00014 0.00173 -0.00261
Ni24 0.00093 0.00051 -0.00267
In1 0.00013 0.00028 -0.00124
In2 -0.00016 0.00002 -0.00045
In3 -0.00012 -0.00049 -0.00250
In4 -0.00019 0.00135 0.00107
In5 0.00076 0.00141 -0.00117
In6 0.00036 -0.00726 0.05843
In7 0.00088 0.00008 0.00187
In8 -0.00067 0.00006 0.00001
In9 -0.00010 0.00101 -0.00326
In10 -0.00016 -0.00032 -0.00054
In11 0.00011 -0.00236 0.00152
In12 -0.00036 -0.00967 -0.01728
In13 -0.00015 0.00184 -0.01036
In14 -0.00043 0.00253 -0.00023
In15 0.00021 -0.00045 0.00412
In16 -0.00018 0.00244 0.00254

In7 moved by 0.01500 0.00000 -0.00028
Si1 -0.00009 -0.00384 -0.00284
Si2 0.00044 0.00170 0.00141
Si3 -0.00017 -0.00064 0.00145
Si4 0.00031 0.00065 -0.00272
Si5 -0.00004 -0.00086 -0.00229
Si6 0.00007 -0.00059 -0.00053
Si7 0.00065 -0.00137 -0.00214
Si8 -0.00007 0.00465 0.00454
Si9 0.00017 -0.00178 0.00007
Si10 0.00302 -0.00016 -0.00197
Si11 0.01371 0.00030 0.00342
Si12 -0.00006 -0.00062 -0.00085
Si13 -0.00016 -0.00079 -0.00077
Si14 -0.00035 -0.00384 -0.00692
Si15 -0.00021 0.00018 -0.00323
Si16 0.00030 0.00078 -0.00200
Si17 0.00014 0.00005 0.00168
Si18 0.00013 -0.00036 -0.00307
Si19 0.00157 0.00216 0.00414
Si20 0.00001 0.00084 0.00193
Si21 -0.00005 -0.00040 0.00259
Si22 -0.00249 -0.00054 0.00037
Si23 0.00042 -0.00034 0.01023
Si24 0.00009 0.00027 -0.00060
Ni1 -0.00045 0.00179 0.00043
Ni2 0.00043 -0.00115 0.00123
Ni3 -0.00007 0.00036 -0.00052
Ni4 0.00015 0.00074 0.00052
Ni5 -0.00016 0.00139 -0.00114
Ni6 0.00011 -0.00092 0.00244
Ni7 -0.00321 0.00015 0.00042
Ni8 -0.00002 -0.00273 -0.00088
Ni9 0.00043 0.00035 0.00054
Ni10 -0.00085 -0.00088 0.00101
Ni11 0.00080 0.00079 0.00214
Ni12 0.01420 -0.00075 0.00263
Ni13 -0.00040 0.00133 0.00043
Ni14 -0.00025 0.00013 0.00140
Ni15 -0.00007 -0.00008 -0.00031
Ni16 0.00050 0.00010 -0.00106
Ni17 -0.00040 0.00085 0.00018
Ni18 0.00018 -0.00154 0.00197
Ni19 -0.00064 0.00047 -0.00435
Ni20 0.00014 -0.00126 -0.00283
Ni21 0.00066 0.00008 0.00098
Ni22 -0.00020 0.00003 0.00160
Ni23 0.00002 0.00174 -0.00351
Ni24 0.00093 0.00048 -0.00268
In1 0.00006 0.00027 -0.00105
In2 -0.00013 -0.00002 -0.00048
In3 -0.00011 -0.00050 -0.00253
In4 -0.00017 0.00135 0.00104
In5 0.00076 0.00143 -0.00112
In6 0.01619 -0.00007 0.00116
In7 -0.04793 0.00121 0.00294
In8 -0.00066 0.00007 0.00004
In9 -0.00013 0.00104 -0.00319
In10 -0.00014 -0.00028 -0.00059
In11 0.00011 -0.00235 0.00154
In12 0.00326 -0.00454 0.00179
In13 -0.00018 0.00202 -0.00940
In14 -0.00045 0.00252 -0.00021
In15 0.00019 -0.00045 0.00408
In16 0.00014 0.00139 0.00340

In7 moved by -0.01500 0.00000 0.00028
Si1 -0.00003 -0.00383 -0.00282
Si2 -0.00016 0.00169 0.00140
Si3 0.00009 -0.00063 0.00146
Si4 0.00028 0.00064 -0.00273
Si5 0.00000 -0.00086 -0.00225
Si6 -0.00023 -0.00060 -0.00055
Si7 -0.00069 -0.00136 -0.00208
Si8 -0.00003 0.00464 0.00453
Si9 0.00014 -0.00177 0.00005
Si10 -0.00301 -0.00018 -0.00181
Si11 -0.01341 0.00023 0.00390
Si12 -0.00002 -0.00063 -0.00086
Si13 -0.00009 -0.00078 -0.00077
Si14 -0.00040 -0.00383 -0.00693
Si15 -0.00020 0.00017 -0.00322
Si16 0.00028 0.00078 -0.00200
Si17 0.00019 0.00006 0.00168
Si18 0.00012 -0.00037 -0.00309
Si19 0.00156 0.00216 0.00414
Si20 0.00001 0.00083 0.00194
Si21 -0.00020 -0.00039 0.00259
Si22 -0.00249 -0.00053 0.00035
Si23 0.00042 -0.00035 0.01020
Si24 0.00011 0.00027 -0.00062
Ni1 -0.00047 0.00178 0.00042
Ni2 0.00043 -0.00115 0.00123
Ni3 -0.00009 0.00036 -0.00053
Ni4 0.00015 0.00073 0.00052
Ni5 -0.00004 0.00139 -0.00112
Ni6 0.00015 -0.00092 0.00242
Ni7 0.00311 0.00015 0.00028
Ni8 -0.00003 -0.00273 -0.00087
Ni9 -0.00028 0.00033 0.00057
Ni10 0.00004 -0.00088 0.00098
Ni11 0.00081 0.00077 0.00216
Ni12 -0.01368 -0.00078 0.00319
Ni13 -0.00041 0.00133 0.00045
Ni14 -0.00023 0.00012 0.00141
Ni15 -0.00017 -0.00008 -0.00031
Ni16 0.00054 0.00009 -0.00107
Ni17 -0.00042 0.00086 0.00019
Ni18 0.00020 -0.00154 0.00196
Ni19 -0.00064 0.00047 -0.00434
Ni20 0.00003 -0.00127 -0.00284
Ni21 0.00065 0.00008 0.00099
Ni22 -0.00016 0.00004 0.00158
Ni23 -0.00027 0.00174 -0.00349
Ni24 0.00092 0.00049 -0.00268
In1 0.00020 0.00027 -0.00109
In2 -0.00019 -0.00001 -0.00046
In3 -0.00011 -0.00049 -0.00252
In4 -0.00019 0.00135 0.00106
In5 0.00077 0.00142 -0.00113
In6 -0.01617 -0.00028 0.00179
In7 0.04806 0.00150 0.00119
In8 -0.00067 0.00007 0.00006
In9 -0.00009 0.00106 -0.00320
In10 -0.00019 -0.00030 -0.00057
In11 0.00011 -0.00235 0.00153
In12 -0.00315 -0.00450 0.00184
In13 -0.00007 0.00202 -0.00941
In14 -0.00043 0.00253 -0.00021
In15 0.00021 -0.00046 0.00408
In16 -0.00047 0.00138 0.00340

In7 moved by -0.00002 0.01500 -0.00033
Si1 -0.00006 -0.00390 -0.00279
Si2 0.00012 0.00146 0.00115
Si3 -0.00003 -0.00051 0.00170
Si4 0.00029 0.00069 -0.00278
Si5 -0.00001 -0.00091 -0.00227
Si6 -0.00008 -0.00075 -0.00024
Si7 -0.00001 -0.00129 -0.00240
Si8 -0.00005 0.00473 0.00453
Si9 0.00016 -0.00181 0.00009
Si10 -0.00005 0.00439 -0.00461
Si11 0.00039 0.01106 0.01486
Si12 -0.00005 -0.00068 -0.00094
Si13 -0.00013 -0.00076 -0.00092
Si14 -0.00037 -0.00381 -0.00695
Si15 -0.00022 0.00017 -0.00324
Si16 0.00029 0.00079 -0.00199
Si17 0.00017 0.00006 0.00176
Si18 0.00013 -0.00032 -0.00305
Si19 0.00158 0.00213 0.00414
Si20 -0.00001 0.00071 0.00170
Si21 -0.00011 -0.00038 0.00285
Si22 -0.00250 -0.00055 0.00035
Si23 0.00043 -0.00034 0.01021
Si24 0.00009 0.00040 -0.00063
Ni1 -0.00047 0.00173 0.00048
Ni2 0.00042 -0.00104 0.00037
Ni3 -0.00008 0.00035 -0.00048
Ni4 0.00016 0.00078 0.00051
Ni5 -0.00011 0.00128 -0.00127
Ni6 0.00014 -0.00095 0.00232
Ni7 0.00007 0.00208 0.00660
Ni8 -0.00003 -0.00272 -0.00088
Ni9 0.00008 0.00057 0.00090
Ni10 -0.00042 -0.00091 0.00003
Ni11 0.00081 0.00083 0.00219
Ni12 0.00018 -0.00211 -0.00169
Ni13 -0.00040 0.00137 0.00043
Ni14 -0.00025 0.00013 0.00135
Ni15 -0.00012 -0.00009 -0.00013
Ni16 0.00053 0.00010 -0.00098
Ni17 -0.00041 0.00086 0.00026
Ni18 0.00018 -0.00157 0.00194
Ni19 -0.00063 0.00047 -0.00433
Ni20 0.00008 -0.00124 -0.00288
Ni21 0.00066 0.00007 0.00101
Ni22 -0.00018 0.00005 0.00161
Ni23 -0.00012 0.00183 -0.00368
Ni24 0.00092 0.00049 -0.00269
In1 0.00013 0.00021 -0.00099
In2 -0.00016 -0.00006 -0.00050
In3 -0.00011 -0.00050 -0.00254
In4 -0.00019 0.00130 0.00105
In5 0.00077 0.00151 -0.00112
In6 0.00011 0.03234 0.00433
In7 -0.00021 -0.04340 -0.00823
In8 -0.00067 0.00005 0.00011
In9 -0.00011 0.00104 -0.00324
In10 -0.00016 -0.00026 -0.00058
In11 0.00011 -0.00234 0.00153
In12 0.00005 -0.00825 0.00203
In13 -0.00013 0.00189 -0.01018
In14 -0.00044 0.00250 -0.00023
In15 0.00020 -0.00044 0.00409
In16 -0.00018 0.00144 0.00298

In7 moved by 0.00002 -0.01500 0.00033
Si1 -0.00006 -0.00377 -0.00287
Si2 0.00016 0.00194 0.00167
Si3 -0.00005 -0.00076 0.00123
Si4 0.00030 0.00061 -0.00268
Si5 -0.00002 -0.00080 -0.00227
Si6 -0.00008 -0.00043 -0.00083
Si7 -0.00002 -0.00147 -0.00181
Si8 -0.00005 0.00456 0.00455
Si9 0.00015 -0.00174 0.00003
Si10 0.00007 -0.00463 0.00098
Si11 -0.00009 -0.01082 -0.00779
Si12 -0.00004 -0.00057 -0.00077
Si13 -0.00012 -0.00080 -0.00062
Si14 -0.00037 -0.00385 -0.00690
Si15 -0.00019 0.00019 -0.00322
Si16 0.00030 0.00077 -0.00201
Si17 0.00016 0.00006 0.00160
Si18 0.00012 -0.00042 -0.00310
Si19 0.00156 0.00218 0.00414
Si20 0.00003 0.00095 0.00217
Si21 -0.00014 -0.00041 0.00234
Si22 -0.00248 -0.00053 0.00037
Si23 0.00042 -0.00035 0.01023
Si24 0.00010 0.00015 -0.00059
Ni1 -0.00045 0.00184 0.00039
Ni2 0.00044 -0.00125 0.00207
Ni3 -0.00008 0.00037 -0.00057
Ni4 0.00015 0.00069 0.00054
Ni5 -0.00009 0.00150 -0.00098
Ni6 0.00013 -0.00089 0.00254
Ni7 -0.00018 -0.00180 -0.00593
Ni8 -0.00002 -0.00273 -0.00087
Ni9 0.00007 0.00007 0.00019
Ni10 -0.00039 -0.00082 0.00193
Ni11 0.00081 0.00074 0.00211
Ni12 0.00033 0.00110 0.00655
Ni13 -0.00041 0.00129 0.00044
Ni14 -0.00024 0.00013 0.00146
Ni15 -0.00012 -0.00006 -0.00049
Ni16 0.00051 0.00008 -0.00115
Ni17 -0.00042 0.00086 0.00012
Ni18 0.00020 -0.00152 0.00200
Ni19 -0.00065 0.00047 -0.00436
Ni20 0.00009 -0.00130 -0.00279
Ni21 0.00066 0.00009 0.00096
Ni22 -0.00018 0.00002 0.00157
Ni23 -0.00013 0.00164 -0.00330
Ni24 0.00093 0.00048 -0.00267
In1 0.00013 0.00033 -0.00114
In2 -0.00016 0.00002 -0.00043
In3 -0.00011 -0.00049 -0.00251
In4 -0.00017 0.00139 0.00105
In5 0.00075 0.00134 -0.00113
In6 -0.00009 -0.03256 -0.00173
In7 0.00036 0.04572 0.01357
In8 -0.00066 0.00009 -0.00002
In9 -0.00011 0.00105 -0.00315
In10 -0.00016 -0.00030 -0.00058
In11 0.00011 -0.00236 0.00155
In12 0.00006 -0.00082 0.00190
In13 -0.00012 0.00214 -0.00865
In14 -0.00044 0.00255 -0.00019
In15 0.00020 -0.00047 0.00407
In16 -0.00015 0.00134 0.00382

In7 moved by -0.00048 -0.00090 0.01497
Si1 -0.00005 -0.00378 -0.00260
Si2 0.00013 0.00259 0.00197
Si3 -0.00003 -0.00093 0.00172
Si4 0.00030 0.00066 -0.00260
Si5 -0.00002 -0.00084 -0.00240
Si6 -0.00010 -0.00063 -0.00074
Si7 0.00001 -0.00132 0.00089
Si8 -0.00005 0.00462 0.00448
Si9 0.00015 -0.00173 0.00000
Si10 0.00003 -0.00294 0.00773
Si11 -0.00047 0.00989 0.00848
Si12 -0.00003 -0.00069 -0.00088
Si13 -0.00013 -0.00093 -0.00074
Si14 -0.00038 -0.00381 -0.00692
Si15 -0.00021 0.00016 -0.00324
Si16 0.00030 0.00084 -0.00202
Si17 0.00016 0.00001 0.00169
Si18 0.00012 -0.00037 -0.00309
Si19 0.00157 0.00215 0.00414
Si20 0.00002 0.00105 0.00222
Si21 -0.00014 -0.00038 0.00262
Si22 -0.00249 -0.00054 0.00035
Si23 0.00042 -0.00035 0.01020
Si24 0.00011 0.00003 -0.00088
Ni1 -0.00047 0.00176 0.00028
Ni2 0.00043 -0.00125 0.00124
Ni3 -0.00007 0.00029 -0.00048
Ni4 0.00015 0.00076 0.00045
Ni5 -0.00009 0.00120 -0.00112
Ni6 0.00014 -0.00096 0.00231
Ni7 0.00052 0.00706 0.02251
Ni8 -0.00003 -0.00270 -0.00080
Ni9 0.00005 0.00034 0.00021
Ni10 -0.00038 -0.00129 0.00060
Ni11 0.00081 0.00078 0.00210
Ni12 -0.00024 -0.00813 0.02009
Ni13 -0.00041 0.00134 0.00043
Ni14 -0.00023 0.00012 0.00139
Ni15 -0.00012 -0.00008 -0.00044
Ni16 0.00052 0.00008 -0.00116
Ni17 -0.00042 0.00086 0.00021
Ni18 0.00020 -0.00152 0.00196
Ni19 -0.00064 0.00047 -0.00431
Ni20 0.00007 -0.00139 -0.00305
Ni21 0.00066 0.00005 0.00096
Ni22 -0.00018 0.00008 0.00159
Ni23 -0.00012 0.00164 -0.00295
Ni24 0.00092 0.00049 -0.00267
In1 0.00015 0.00036 -0.00104
In2 -0.00018 -0.00008 -0.00040
In3 -0.00012 -0.00049 -0.00253
In4 -0.00018 0.00134 0.00104
In5 0.00076 0.00145 -0.00107
In6 -0.00076 0.00438 0.00255
In7 0.00131 -0.00862 -0.06473
In8 -0.00068 0.00009 0.00011
In9 -0.00011 0.00106 -0.00314
In10 -0.00017 -0.00029 -0.00055
In11 0.00010 -0.00235 0.00153
In12 0.00007 -0.00533 0.00997
In13 -0.00011 0.00132 -0.00871
In14 -0.00041 0.00252 -0.00019
In15 0.00020 -0.00045 0.00408
In16 -0.00019 0.00235 0.00338

In7 moved by 0.00048 0.00090 -0.01497
Si1 -0.00007 -0.00389 -0.00306
Si2 0.00015 0.00082 0.00083
Si3 -0.00005 -0.00033 0.00121
Si4 0.00029 0.00063 -0.00285
Si5 -0.00001 -0.00086 -0.00213
Si6 -0.00006 -0.00055 -0.00034
Si7 -0.00005 -0.00145 -0.00507
Si8 -0.00005 0.00466 0.00459
Si9 0.00016 -0.00182 0.00012
Si10 -0.00002 0.00253 -0.01130
Si11 0.00071 -0.00955 -0.00169
Si12 -0.00005 -0.00057 -0.00082
Si13 -0.00012 -0.00063 -0.00079
Si14 -0.00036 -0.00385 -0.00693
Si15 -0.00020 0.00020 -0.00321
Si16 0.00029 0.00071 -0.00198
Si17 0.00017 0.00011 0.00166
Si18 0.00012 -0.00036 -0.00306
Si19 0.00157 0.00216 0.00414
Si20 0.00001 0.00061 0.00166
Si21 -0.00011 -0.00038 0.00256
Si22 -0.00249 -0.00053 0.00037
Si23 0.00042 -0.00034 0.01024
Si24 0.00008 0.00052 -0.00035
Ni1 -0.00045 0.00181 0.00059
Ni2 0.00043 -0.00104 0.00119
Ni3 -0.00009 0.00043 -0.00057
Ni4 0.00016 0.00070 0.00061
Ni5 -0.00010 0.00157 -0.00114
Ni6 0.00012 -0.00089 0.00255
Ni7 -0.00058 -0.00620 -0.01986
Ni8 -0.00002 -0.00275 -0.00094
Ni9 0.00010 0.00035 0.00094
Ni10 -0.00043 -0.00048 0.00143
Ni11 0.00081 0.00079 0.00220
Ni12 0.00065 0.00658 -0.01435
Ni13 -0.00040 0.00131 0.00044
Ni14 -0.00025 0.00013 0.00142
Ni15 -0.00012 -0.00007 -0.00019
Ni16 0.00052 0.00010 -0.00099
Ni17 -0.00041 0.00086 0.00017
Ni18 0.00018 -0.00156 0.00198
Ni19 -0.00064 0.00047 -0.00437
Ni20 0.00009 -0.00113 -0.00264
Ni21 0.00066 0.00011 0.00100
Ni22 -0.00018 -0.00001 0.00159
Ni23 -0.00013 0.00184 -0.00402
Ni24 0.00093 0.00048 -0.00269
In1 0.00011 0.00018 -0.00110
In2 -0.00014 0.00004 -0.00054
In3 -0.00010 -0.00049 -0.00252
In4 -0.00019 0.00136 0.00107
In5 0.00076 0.00140 -0.00118
In6 0.00083 -0.00443 0.00106
In7 -0.00112 0.01066 0.06664
In8 -0.00065 0.00005 -0.00001
In9 -0.00011 0.00103 -0.00324
In10 -0.00016 -0.00028 -0.00061
In11 0.00011 -0.00235 0.00154
In12 0.00005 -0.00364 -0.00647
In13 -0.00015 0.00266 -0.01002
In14 -0.00046 0.00253 -0.00023
In15 0.00020 -0.00046 0.00408
In16 -0.00015 0.00047 0.00342

In8 moved by 0.01500 0.00000 -0.00028
Si1 -0.00007 -0.00386 -0.00286
Si2 0.00015 0.00169 0.00143
Si3 -0.00004 -0.00063 0.00148
Si4 0.00027 0.00066 -0.00275
Si5 -0.00002 -0.00085 -0.00228
Si6 -0.00005 -0.00059 -0.00053
Si7 -0.00001 -0.00137 -0.00212
Si8 0.00014 0.00463 0.00454
Si9 0.00010 -0.00179 -0.00002
Si10 0.00000 -0.00014 -0.00186
Si11 0.00012 0.00005 0.00334
Si12 0.00135 -0.00060 -0.00077
Si13 -0.00012 -0.00079 -0.00076
Si14 -0.00034 -0.00386 -0.00692
Si15 -0.00021 0.00020 -0.00317
Si16 0.00029 0.00078 -0.00200
Si17 0.00018 0.00009 0.00168
Si18 0.00018 -0.00036 -0.00309
Si19 0.00161 0.00230 0.00418
Si20 0.00001 0.00083 0.00193
Si21 -0.00012 -0.00040 0.00259
Si22 -0.00255 -0.00072 0.00046
Si23 0.00032 -0.00023 0.01019
Si24 0.00009 0.00029 -0.00062
Ni1 -0.00044 0.00179 0.00043
Ni2 0.00044 -0.00115 0.00120
Ni3 0.00002 0.00033 -0.00050
Ni4 0.00061 0.00076 0.00053
Ni5 -0.00009 0.00140 -0.00114
Ni6 0.00015 -0.00094 0.00244
Ni7 -0.00005 0.00018 0.00039
Ni8 -0.00017 -0.00271 -0.00092
Ni9 0.00008 0.00034 0.00054
Ni10 -0.00041 -0.00088 0.00098
Ni11 -0.00012 0.00076 0.00216
Ni12 0.00025 -0.00058 0.00241
Ni13 -0.00040 0.00134 0.00040
Ni14 -0.00022 0.00014 0.00137
Ni15 -0.00012 -0.00009 -0.00030
Ni16 0.00052 0.00009 -0.00108
Ni17 -0.00045 0.00083 0.00016
Ni18 0.00019 -0.00155 0.00195
Ni19 -0.00066 0.00045 -0.00430
Ni20 0.00007 -0.00127 -0.00282
Ni21 0.00076 0.00006 0.00069
Ni22 -0.00020 0.00007 0.00154
Ni23 -0.00012 0.00174 -0.00348
Ni24 0.00078 0.00050 -0.00253
In1 0.00016 0.00029 -0.00105
In2 -0.00019 -0.00003 -0.00046
In3 -0.00051 -0.00057 -0.00247
In4 0.01056 0.00047 -0.00001
In5 0.01985 0.00040 -0.00213
In6 0.00002 -0.00004 0.00169
In7 0.00008 0.00123 0.00251
In8 -0.03087 0.00189 0.00222
In9 -0.00012 0.00105 -0.00316
In10 -0.00017 -0.00030 -0.00056
In11 -0.00012 -0.00220 0.00157
In12 0.00005 -0.00454 0.00192
In13 -0.00013 0.00201 -0.00942
In14 -0.00049 0.00251 -0.00033
In15 0.00035 -0.00046 0.00407
In16 -0.00016 0.00139 0.00340

In8 moved by -0.01500 0.00000 0.00028
Si1 -0.00005 -0.00380 -0.00280
Si2 0.00013 0.00171 0.00139
Si3 -0.00004 -0.00063 0.00145
Si4 0.00032 0.00063 -0.00270
Si5 -0.00001 -0.00086 -0.00225
Si6 -0.00011 -0.00059 -0.00054
Si7 -0.00002 -0.00139 -0.00212
Si8 -0.00025 0.00465 0.00455
Si9 0.00021 -0.00177 0.00014
Si10 0.00001 -0.00012 -0.00187
Si11 0.00017 0.00004 0.00335
Si12 -0.00142 -0.00063 -0.00076
Si13 -0.00013 -0.00077 -0.00078
Si14 -0.00040 -0.00381 -0.00694
Si15 -0.00020 0.00016 -0.00329
Si16 0.00030 0.00077 -0.00201
Si17 0.00015 0.00003 0.00168
Si18 0.00007 -0.00037 -0.00306
Si19 0.00153 0.00202 0.00410
Si20 0.00001 0.00083 0.00193
Si21 -0.00013 -0.00039 0.00259
Si22 -0.00243 -0.00036 0.00026
Si23 0.00052 -0.00045 0.01026
Si24 0.00010 0.00026 -0.00060
Ni1 -0.00048 0.00177 0.00043
Ni2 0.00042 -0.00114 0.00124
Ni3 -0.00017 0.00039 -0.00056
Ni4 -0.00030 0.00071 0.00051
Ni5 -0.00010 0.00139 -0.00111
Ni6 0.00012 -0.00090 0.00242
Ni7 -0.00005 0.00016 0.00039
Ni8 0.00011 -0.00272 -0.00093
Ni9 0.00007 0.00034 0.00057
Ni10 -0.00039 -0.00088 0.00100
Ni11 0.00174 0.00080 0.00214
Ni12 0.00025 -0.00058 0.00238
Ni13 -0.00041 0.00132 0.00047
Ni14 -0.00027 0.00012 0.00145
Ni15 -0.00013 -0.00007 -0.00032
Ni16 0.00052 0.00009 -0.00105
Ni17 -0.00037 0.00089 0.00021
Ni18 0.00018 -0.00153 0.00198
Ni19 -0.00063 0.00049 -0.00438
Ni20 0.00009 -0.00126 -0.00285
Ni21 0.00055 0.00010 0.00128
Ni22 -0.00016 0.00000 0.00164
Ni23 -0.00013 0.00173 -0.00348
Ni24 0.00108 0.00047 -0.00284
In1 0.00010 0.00025 -0.00108
In2 -0.00013 -0.00001 -0.00047
In3 0.00028 -0.00044 -0.00261
In4 -0.01093 0.00261 0.00271
In5 -0.01834 0.00177 -0.00070
In6 0.00001 -0.00006 0.00169
In7 0.00007 0.00125 0.00254
In8 0.02955 -0.00146 -0.00219
In9 -0.00010 0.00104 -0.00322
In10 -0.00016 -0.00027 -0.00060
In11 0.00033 -0.00250 0.00144
In12 0.00006 -0.00453 0.00191
In13 -0.00012 0.00201 -0.00941
In14 -0.00038 0.00255 -0.00008
In15 0.00006 -0.00044 0.00409
In16 -0.00017 0.00139 0.00340

In8 moved by -0.00002 0.01500 -0.00033
Si1 -0.00005 -0.00387 -0.00316
Si2 0.00014 0.00176 0.00147
Si3 -0.00004 -0.00065 0.00154
Si4 0.00028 0.00059 -0.00263
Si5 0.00000 -0.00092 -0.00259
Si6 -0.00007 -0.00064 -0.00046
Si7 -0.00001 -0.00138 -0.00211
Si8 -0.00006 0.00509 0.00398
Si9 0.00018 -0.00161 0.00147
Si10 0.00002 -0.00010 -0.00184
Si11 0.00015 0.00005 0.00337
Si12 -0.00036 0.00198 -0.01098
Si13 -0.00013 -0.00079 -0.00077
Si14 -0.00029 -0.00378 -0.00703
Si15 -0.00025 0.00016 -0.00329
Si16 0.00030 0.00076 -0.00197
Si17 0.00017 0.00010 0.00172
Si18 0.00012 -0.00031 -0.00304
Si19 0.00161 0.00222 0.00430
Si20 0.00000 0.00084 0.00192
Si21 -0.00012 -0.00039 0.00258
Si22 -0.00257 -0.00061 0.00039
Si23 0.00052 -0.00065 0.01004
Si24 0.00010 0.00026 -0.00059
Ni1 -0.00045 0.00193 0.00093
Ni2 0.00044 -0.00117 0.00120
Ni3 -0.00010 0.00049 -0.00030
Ni4 0.00019 0.00071 0.00114
Ni5 -0.00012 0.00139 -0.00115
Ni6 0.00013 -0.00090 0.00259
Ni7 -0.00006 0.00016 0.00031
Ni8 -0.00007 -0.00304 -0.00169
Ni9 0.00007 0.00038 0.00054
Ni10 -0.00040 -0.00089 0.00092
Ni11 0.00084 0.00077 0.00037
Ni12 0.00027 -0.00061 0.00235
Ni13 -0.00041 0.00134 0.00036
Ni14 -0.00030 0.00007 0.00147
Ni15 -0.00013 -0.00010 -0.00030
Ni16 0.00053 0.00010 -0.00106
Ni17 -0.00041 0.00080 0.00017
Ni18 0.00018 -0.00153 0.00194
Ni19 -0.00052 0.00029 -0.00423
Ni20 0.00009 -0.00125 -0.00285
Ni21 0.00069 0.00020 0.00095
Ni22 -0.00033 -0.00009 0.00157
Ni23 -0.00012 0.00172 -0.00348
Ni24 0.00088 0.00106 -0.00262
In1 0.00013 0.00040 -0.00099
In2 -0.00018 -0.00003 -0.00065
In3 -0.00002 -0.00014 -0.00312
In4 -0.00103 0.01264 0.01399
In5 0.00019 0.04189 0.00774
In6 0.00001 -0.00004 0.00170
In7 0.00007 0.00122 0.00255
In8 0.00081 -0.05464 -0.01044
In9 -0.00010 0.00112 -0.00312
In10 -0.00016 -0.00031 -0.00059
In11 0.00032 -0.00270 0.00151
In12 0.00005 -0.00454 0.00191
In13 -0.00013 0.00200 -0.00942
In14 -0.00048 0.00212 -0.00028
In15 0.00015 -0.00034 0.00438
In16 -0.00017 0.00141 0.00338

In8 moved by 0.00002 -0.01500 0.00033
Si1 -0.00007 -0.00380 -0.00250
Si2 0.00014 0.00163 0.00135
Si3 -0.00004 -0.00062 0.00140
Si4 0.00030 0.00070 -0.00284
Si5 -0.00003 -0.00079 -0.00195
Si6 -0.00009 -0.00055 -0.00061
Si7 -0.00002 -0.00137 -0.00213
Si8 -0.00004 0.00419 0.00508
Si9 0.00013 -0.00195 -0.00137
Si10 0.00000 -0.00016 -0.00189
Si11 0.00014 0.00004 0.00331
Si12 0.00028 -0.00337 0.00907
Si13 -0.00012 -0.00077 -0.00077
Si14 -0.00045 -0.00388 -0.00683
Si15 -0.00016 0.00020 -0.00316
Si16 0.00028 0.00079 -0.00204
Si17 0.00016 0.00002 0.00165
Si18 0.00013 -0.00042 -0.00311
Si19 0.00153 0.00210 0.00398
Si20 0.00002 0.00083 0.00194
Si21 -0.00013 -0.00040 0.00259
Si22 -0.00241 -0.00047 0.00034
Si23 0.00033 -0.00005 0.01040
Si24 0.00009 0.00028 -0.00064
Ni1 -0.00047 0.00164 -0.00006
Ni2 0.00042 -0.00112 0.00124
Ni3 -0.00006 0.00023 -0.00074
Ni4 0.00012 0.00076 -0.00009
Ni5 -0.00008 0.00140 -0.00111
Ni6 0.00013 -0.00095 0.00227
Ni7 -0.00004 0.00018 0.00047
Ni8 0.00002 -0.00243 -0.00004
Ni9 0.00008 0.00030 0.00058
Ni10 -0.00041 -0.00087 0.00106
Ni11 0.00078 0.00081 0.00391
Ni12 0.00024 -0.00055 0.00244
Ni13 -0.00040 0.00132 0.00052
Ni14 -0.00019 0.00019 0.00134
Ni15 -0.00012 -0.00006 -0.00031
Ni16 0.00051 0.00008 -0.00107
Ni17 -0.00042 0.00092 0.00020
Ni18 0.00019 -0.00155 0.00199
Ni19 -0.00077 0.00065 -0.00446
Ni20 0.00007 -0.00128 -0.00282
Ni21 0.00062 -0.00004 0.00102
Ni22 -0.00002 0.00016 0.00161
Ni23 -0.00013 0.00175 -0.00348
Ni24 0.00097 -0.00008 -0.00274
In1 0.00013 0.00014 -0.00114
In2 -0.00014 -0.00001 -0.00028
In3 -0.00020 -0.00087 -0.00193
In4 0.00064 -0.00998 -0.01146
In5 0.00136 -0.03946 -0.01093
In6 0.00002 -0.00007 0.00168
In7 0.00008 0.00126 0.00251
In8 -0.00215 0.05537 0.01122
In9 -0.00012 0.00098 -0.00326
In10 -0.00017 -0.00026 -0.00057
In11 -0.00010 -0.00199 0.00160
In12 0.00006 -0.00453 0.00192
In13 -0.00012 0.00202 -0.00941
In14 -0.00040 0.00296 -0.00013
In15 0.00026 -0.00056 0.00378
In16 -0.00016 0.00137 0.00342

In8 moved by -0.00048 -0.00090 0.01497
Si1 -0.00006 -0.00382 -0.00301
Si2 0.00014 0.00165 0.00132
Si3 -0.00004 -0.00064 0.00145
Si4 0.00029 0.00070 -0.00263
Si5 0.00000 -0.00082 -0.00188
Si6 -0.00007 -0.00051 -0.00055
Si7 -0.00003 -0.00133 -0.00215
Si8 -0.00003 0.00357 0.00513
Si9 0.00022 -0.00203 0.00401
Si10 0.00001 -0.00016 -0.00190
Si11 0.00016 0.00001 0.00327
Si12 0.00049 -0.01213 0.02317
Si13 -0.00014 -0.00080 -0.00082
Si14 -0.00052 -0.00384 -0.00672
Si15 -0.00008 0.00019 -0.00306
Si16 0.00029 0.00080 -0.00204
Si17 0.00016 0.00005 0.00152
Si18 0.00012 -0.00037 -0.00302
Si19 0.00131 0.00209 0.00407
Si20 0.00001 0.00083 0.00191
Si21 -0.00012 -0.00039 0.00258
Si22 -0.00241 -0.00044 0.00029
Si23 0.00056 -0.00028 0.00959
Si24 0.00009 0.00026 -0.00065
Ni1 -0.00045 0.00153 -0.00004
Ni2 0.00042 -0.00115 0.00123
Ni3 -0.00009 0.00082 -0.00022
Ni4 0.00013 0.00100 0.00088
Ni5 -0.00010 0.00139 -0.00101
Ni6 0.00012 -0.00114 0.00248
Ni7 -0.00005 0.00018 0.00046
Ni8 -0.00003 -0.00203 0.00141
Ni9 0.00008 0.00033 0.00060
Ni10 -0.00040 -0.00086 0.00103
Ni11 0.00083 0.00266 0.00380
Ni12 0.00025 -0.00055 0.00244
Ni13 -0.00041 0.00131 0.00054
Ni14 -0.00014 0.00014 0.00119
Ni15 -0.00010 -0.00004 -0.00029
Ni16 0.00051 0.00006 -0.00103
Ni17 -0.00044 0.00094 0.00015
Ni18 0.00019 -0.00155 0.00207
Ni19 -0.00063 0.00089 -0.00477
Ni20 0.00007 -0.00125 -0.00277
Ni21 0.00065 0.00000 0.00105
Ni22 -0.00018 0.00014 0.00169
Ni23 -0.00012 0.00174 -0.00346
Ni24 0.00099 -0.00019 -0.00299
In1 0.00012 0.00022 -0.00111
In2 -0.00016 0.00002 -0.00028
In3 0.00004 -0.00105 -0.00102
In4 -0.00170 0.01608 0.01426
In5 -0.00069 0.00929 -0.00164
In6 0.00002 -0.00010 0.00172
In7 0.00007 0.00131 0.00259
In8 0.00143 -0.00920 -0.05446
In9 -0.00014 0.00102 -0.00309
In10 -0.00015 -0.00030 -0.00062
In11 0.00043 -0.00527 0.01028
In12 0.00005 -0.00455 0.00188
In13 -0.00012 0.00198 -0.00945
In14 -0.00052 0.00292 -0.00036
In15 0.00009 -0.00075 0.00354
In16 -0.00017 0.00142 0.00340

In8 moved by 0.00048 0.00090 -0.01497
Si1 -0.00006 -0.00383 -0.00264
Si2 0.00014 0.00174 0.00149
Si3 -0.00004 -0.00063 0.00147
Si4 0.00030 0.00059 -0.00283
Si5 -0.00003 -0.00089 -0.00264
Si6 -0.00009 -0.00068 -0.00053
Si7 -0.00001 -0.00143 -0.00209
Si8 -0.00007 0.00569 0.00393
Si9 0.00009 -0.00151 -0.00397
Si10 0.00000 -0.00011 -0.00183
Si11 0.00014 0.00008 0.00342
Si12 -0.00064 0.01165 -0.02662
Si13 -0.00011 -0.00077 -0.00073
Si14 -0.00022 -0.00382 -0.00714
Si15 -0.00032 0.00016 -0.00339
Si16 0.00029 0.00075 -0.00196
Si17 0.00018 0.00006 0.00184
Si18 0.00013 -0.00036 -0.00313
Si19 0.00184 0.00222 0.00421
Si20 0.00002 0.00084 0.00195
Si21 -0.00013 -0.00039 0.00259
Si22 -0.00257 -0.00064 0.00044
Si23 0.00029 -0.00041 0.01088
Si24 0.00010 0.00028 -0.00057
Ni1 -0.00047 0.00203 0.00090
Ni2 0.00044 -0.00114 0.00120
Ni3 -0.00007 -0.00009 -0.00084
Ni4 0.00018 0.00047 0.00014
Ni5 -0.00010 0.00140 -0.00124
Ni6 0.00015 -0.00071 0.00238
Ni7 -0.00005 0.00016 0.00032
Ni8 -0.00001 -0.00342 -0.00325
Ni9 0.00007 0.00035 0.00051
Ni10 -0.00041 -0.00090 0.00095
Ni11 0.00079 -0.00124 0.00028
Ni12 0.00026 -0.00061 0.00235
Ni13 -0.00040 0.00135 0.00033
Ni14 -0.00035 0.00011 0.00161
Ni15 -0.00014 -0.00012 -0.00032
Ni16 0.00053 0.00012 -0.00110
Ni17 -0.00039 0.00079 0.00022
Ni18 0.00018 -0.00153 0.00186
Ni19 -0.00066 0.00005 -0.00393
Ni20 0.00010 -0.00128 -0.00290
Ni21 0.00065 0.00015 0.00092
Ni22 -0.00017 -0.00007 0.00149
Ni23 -0.00013 0.00173 -0.00350
Ni24 0.00086 0.00116 -0.00240
In1 0.00014 0.00032 -0.00103
In2 -0.00016 -0.00006 -0.00065
In3 -0.00026 0.00007 -0.00403
In4 0.00124 -0.01299 -0.01198
In5 0.00227 -0.00631 -0.00038
In6 0.00001 0.00000 0.00166
In7 0.00008 0.00118 0.00247
In8 -0.00268 0.00833 0.05582
In9 -0.00008 0.00108 -0.00330
In10 -0.00018 -0.00027 -0.00055
In11 -0.00019 0.00045 -0.00674
In12 0.00007 -0.00452 0.00195
In13 -0.00013 0.00203 -0.00938
In14 -0.00036 0.00212 -0.00002
In15 0.00032 -0.00016 0.00461
In16 -0.00017 0.00137 0.00340

In9 moved by 0.01500 0.00000 -0.00028
Si1 -0.00005 -0.00382 -0.00282
Si2 0.00013 0.00169 0.00142
Si3 -0.00003 -0.00062 0.00146
Si4 0.00029 0.00063 -0.00271
Si5 -0.00001 -0.00085 -0.00228
Si6 -0.00009 -0.00058 -0.00052
Si7 0.00000 -0.00137 -0.00214
Si8 -0.00006 0.00464 0.00454
Si9 0.00017 -0.00176 0.00004
Si10 0.00001 -0.00014 -0.00187
Si11 0.00013 0.00004 0.00334
Si12 -0.00006 -0.00067 -0.00082
Si13 0.00006 -0.00079 -0.00078
Si14 0.00046 -0.00374 -0.00674
Si15 0.00183 -0.00001 -0.00317
Si16 0.00106 0.00075 -0.00195
Si17 -0.00244 0.00015 0.00153
Si18 0.01732 -0.00049 -0.00393
Si19 0.00175 0.00203 0.00418
Si20 -0.00004 0.00084 0.00187
Si21 -0.00016 -0.00039 0.00254
Si22 -0.00256 -0.00035 0.00070
Si23 0.00044 -0.00036 0.01022
Si24 0.00015 0.00027 -0.00061
Ni1 -0.00046 0.00176 0.00039
Ni2 0.00042 -0.00113 0.00122
Ni3 -0.00007 0.00034 -0.00052
Ni4 0.00016 0.00075 0.00054
Ni5 -0.00010 0.00139 -0.00114
Ni6 0.00014 -0.00090 0.00242
Ni7 -0.00006 0.00017 0.00041
Ni8 -0.00004 -0.00269 -0.00086
Ni9 0.00008 0.00034 0.00057
Ni10 -0.00040 -0.00089 0.00100
Ni11 0.00081 0.00080 0.00212
Ni12 0.00026 -0.00057 0.00240
Ni13 -0.00022 0.00133 0.00047
Ni14 -0.00624 0.00019 0.00170
Ni15 0.00001 -0.00007 -0.00032
Ni16 0.00116 0.00009 -0.00106
Ni17 0.01740 0.00108 -0.00107
Ni18 0.00059 -0.00153 0.00177
Ni19 -0.00060 0.00048 -0.00415
Ni20 0.00015 -0.00126 -0.00273
Ni21 0.00086 -0.00012 0.00073
Ni22 -0.00092 0.00015 0.00136
Ni23 -0.00006 0.00172 -0.00345
Ni24 0.00093 0.00047 -0.00266
In1 0.00014 0.00025 -0.00107
In2 -0.00016 0.00000 -0.00047
In3 -0.00009 -0.00055 -0.00264
In4 -0.00017 0.00127 0.00113
In5 0.00075 0.00144 -0.00119
In6 0.00005 -0.00006 0.00168
In7 0.00005 0.00124 0.00252
In8 -0.00067 0.00008 0.00001
In9 -0.05682 0.00051 -0.00106
In10 0.02525 0.00024 -0.00083
In11 0.00008 -0.00233 0.00156
In12 0.00004 -0.00454 0.00190
In13 -0.00025 0.00199 -0.00941
In14 -0.00044 0.00252 -0.00029
In15 0.00021 -0.00044 0.00407
In16 -0.00007 0.00140 0.00342

In9 moved by -0.01500 0.00000 0.00028
Si1 -0.00007 -0.00385 -0.00285
Si2 0.00014 0.00171 0.00141
Si3 -0.00005 -0.00065 0.00147
Si4 0.00030 0.00066 -0.00274
Si5 -0.00002 -0.00086 -0.00226
Si6 -0.00007 -0.00060 -0.00056
Si7 -0.00003 -0.00139 -0.00211
Si8 -0.00004 0.00465 0.00453
Si9 0.00014 -0.00179 0.00007
Si10 0.00001 -0.00013 -0.00185
Si11 0.00016 0.00004 0.00334
Si12 -0.00002 -0.00058 -0.00089
Si13 -0.00031 -0.00077 -0.00080
Si14 -0.00121 -0.00394 -0.00712
Si15 -0.00224 0.00041 -0.00314
Si16 -0.00047 0.00082 -0.00203
Si17 0.00277 0.00006 0.00153
Si18 -0.01708 -0.00077 -0.00299
Si19 0.00139 0.00230 0.00410
Si20 0.00006 0.00082 0.00199
Si21 -0.00009 -0.00040 0.00263
Si22 -0.00243 -0.00073 0.00002
Si23 0.00041 -0.00033 0.01022
Si24 0.00004 0.00027 -0.00062
Ni1 -0.00046 0.00181 0.00047
Ni2 0.00044 -0.00116 0.00122
Ni3 -0.00009 0.00038 -0.00053
Ni4 0.00015 0.00071 0.00051
Ni5 -0.00009 0.00139 -0.00111
Ni6 0.00013 -0.00094 0.00244
Ni7 -0.00004 0.00017 0.00038
Ni8 -0.00001 -0.00276 -0.00089
Ni9 0.00007 0.00034 0.00054
Ni10 -0.00041 -0.00088 0.00099
Ni11 0.00081 0.00076 0.00218
Ni12 0.00024 -0.00058 0.00239
Ni13 -0.00059 0.00132 0.00050
Ni14 0.00577 0.00011 0.00120
Ni15 -0.00026 -0.00008 -0.00030
Ni16 -0.00012 0.00010 -0.00105
Ni17 -0.01824 0.00120 0.00025
Ni18 -0.00021 -0.00160 0.00207
Ni19 -0.00068 0.00047 -0.00453
Ni20 0.00002 -0.00127 -0.00294
Ni21 0.00046 0.00028 0.00121
Ni22 0.00056 -0.00008 0.00181
Ni23 -0.00019 0.00175 -0.00351
Ni24 0.00091 0.00050 -0.00270
In1 0.00012 0.00029 -0.00106
In2 -0.00015 -0.00004 -0.00046
In3 -0.00014 -0.00044 -0.00242
In4 -0.00020 0.00143 0.00098
In5 0.00078 0.00141 -0.00106
In6 -0.00002 -0.00005 0.00170
In7 0.00010 0.00124 0.00253
In8 -0.00065 0.00006 0.00008
In9 0.05661 0.00058 -0.00377
In10 -0.02558 0.00003 0.00017
In11 0.00013 -0.00237 0.00151
In12 0.00007 -0.00453 0.00194
In13 0.00000 0.00202 -0.00942
In14 -0.00044 0.00254 -0.00013
In15 0.00020 -0.00047 0.00411
In16 -0.00027 0.00139 0.00338

In9 moved by -0.00002 0.01500 -0.00033
Si1 -0.00007 -0.00384 -0.00284
Si2 0.00015 0.00169 0.00139
Si3 -0.00005 -0.00063 0.00143
Si4 0.00030 0.00066 -0.00271
Si5 -0.00002 -0.00091 -0.00230
Si6 -0.00006 -0.00063 -0.00052
Si7 -0.00002 -0.00136 -0.00217
Si8 -0.00006 0.00466 0.00452
Si9 0.00015 -0.00179 0.00009
Si10 0.00000 -0.00016 -0.00189
Si11 0.00015 0.00006 0.00329
Si12 -0.00004 -0.00061 -0.00082
Si13 -0.00016 0.00056 -0.00213
Si14 -0.00035 -0.00528 -0.00688
Si15 -0.00023 0.00610 -0.00459
Si16 0.00033 0.00067 -0.00098
Si17 -0.00013 0.00541 -0.01570
Si18 0.00018 0.01315 0.00894
Si19 0.00165 0.00230 0.00406
Si20 0.00002 0.00045 0.00174
Si21 -0.00013 -0.00052 0.00257
Si22 -0.00257 -0.00048 0.00040
Si23 0.00031 -0.00041 0.01004
Si24 0.00008 0.00034 -0.00066
Ni1 -0.00044 0.00180 0.00045
Ni2 0.00043 -0.00113 0.00122
Ni3 -0.00009 0.00035 -0.00051
Ni4 0.00017 0.00075 0.00051
Ni5 -0.00010 0.00138 -0.00111
Ni6 0.00013 -0.00091 0.00245
Ni7 -0.00004 0.00014 0.00042
Ni8 -0.00003 -0.00272 -0.00094
Ni9 0.00007 0.00033 0.00058
Ni10 -0.00040 -0.00087 0.00103
Ni11 0.00082 0.00079 0.00213
Ni12 0.00025 -0.00056 0.00244
Ni13 -0.00030 0.00104 0.00276
Ni14 0.00000 0.00142 0.00682
Ni15 -0.00007 -0.00024 0.00030
Ni16 0.00051 0.00012 -0.00014
Ni17 -0.00061 0.00174 -0.00545
Ni18 0.00030 0.00034 0.00342
Ni19 -0.00052 0.00029 -0.00398
Ni20 0.00007 -0.00108 -0.00257
Ni21 0.00093 0.00046 0.00095
Ni22 -0.00023 -0.00021 -0.00012
Ni23 -0.00012 0.00184 -0.00354
Ni24 0.00046 0.00080 -0.00229
In1 0.00013 0.00027 -0.00105
In2 -0.00016 -0.00001 -0.00050
In3 -0.00013 -0.00048 -0.00256
In4 -0.00019 0.00131 0.00117
In5 0.00076 0.00139 -0.00118
In6 0.00002 -0.00005 0.00172
In7 0.00007 0.00124 0.00254
In8 -0.00066 0.00014 0.00002
In9 -0.00021 -0.08201 -0.01031
In10 0.00012 0.05422 0.00980
In11 0.00012 -0.00239 0.00156
In12 0.00005 -0.00455 0.00197
In13 -0.00013 0.00204 -0.00945
In14 -0.00042 0.00250 -0.00035
In15 0.00021 -0.00035 0.00416
In16 -0.00016 0.00143 0.00340

In9 moved by 0.00002 -0.01500 0.00033
Si1 -0.00005 -0.00383 -0.00282
Si2 0.00013 0.00170 0.00144
Si3 -0.00003 -0.00064 0.00150
Si4 0.00029 0.00063 -0.00275
Si5 -0.00002 -0.00081 -0.00223
Si6 -0.00009 -0.00056 -0.00055
Si7 -0.00001 -0.00140 -0.00207
Si8 -0.00004 0.00463 0.00455
Si9 0.00016 -0.00177 0.00003
Si10 0.00001 -0.00011 -0.00184
Si11 0.00014 0.00002 0.00340
Si12 -0.00004 -0.00064 -0.00089
Si13 -0.00009 -0.00210 0.00056
Si14 -0.00040 -0.00238 -0.00699
Si15 -0.00019 -0.00579 -0.00189
Si16 0.00026 0.00090 -0.00301
Si17 0.00047 -0.00514 0.01948
Si18 0.00007 -0.01393 -0.01545
Si19 0.00149 0.00202 0.00423
Si20 0.00000 0.00121 0.00212
Si21 -0.00012 -0.00026 0.00261
Si22 -0.00241 -0.00059 0.00033
Si23 0.00053 -0.00028 0.01041
Si24 0.00011 0.00020 -0.00057
Ni1 -0.00047 0.00177 0.00040
Ni2 0.00043 -0.00117 0.00122
Ni3 -0.00007 0.00037 -0.00054
Ni4 0.00014 0.00072 0.00053
Ni5 -0.00010 0.00141 -0.00114
Ni6 0.00014 -0.00094 0.00241
Ni7 -0.00006 0.00020 0.00037
Ni8 -0.00002 -0.00273 -0.00081
Ni9 0.00008 0.00035 0.00053
Ni10 -0.00041 -0.00089 0.00095
Ni11 0.00080 0.00078 0.00217
Ni12 0.00026 -0.00060 0.00235
Ni13 -0.00051 0.00160 -0.00184
Ni14 -0.00048 -0.00104 -0.00385
Ni15 -0.00017 0.00009 -0.00091
Ni16 0.00053 0.00005 -0.00196
Ni17 -0.00022 -0.00014 0.00549
Ni18 0.00008 -0.00350 0.00074
Ni19 -0.00076 0.00065 -0.00471
Ni20 0.00010 -0.00145 -0.00310
Ni21 0.00039 -0.00030 0.00102
Ni22 -0.00012 0.00028 0.00332
Ni23 -0.00013 0.00164 -0.00341
Ni24 0.00140 0.00017 -0.00308
In1 0.00013 0.00027 -0.00109
In2 -0.00016 -0.00003 -0.00043
In3 -0.00010 -0.00051 -0.00250
In4 -0.00017 0.00138 0.00094
In5 0.00076 0.00146 -0.00107
In6 0.00001 -0.00005 0.00165
In7 0.00008 0.00125 0.00251
In8 -0.00067 0.00000 0.00008
In9 -0.00004 0.08357 0.00295
In10 -0.00043 -0.05426 -0.01014
In11 0.00009 -0.00231 0.00152
In12 0.00006 -0.00451 0.00186
In13 -0.00013 0.00197 -0.00939
In14 -0.00045 0.00255 -0.00007
In15 0.00020 -0.00056 0.00401
In16 -0.00017 0.00136 0.00340

In9 moved by -0.00048 -0.00090 0.01497
Si1 -0.00004 -0.00383 -0.00278
Si2 0.00014 0.00166 0.00142
Si3 -0.00004 -0.00065 0.00147
Si4 0.00029 0.00066 -0.00270
Si5 -0.00002 -0.00083 -0.00227
Si6 -0.00008 -0.00059 -0.00051
Si7 -0.00001 -0.00138 -0.00213
Si8 -0.00004 0.00462 0.00447
Si9 0.00017 -0.00173 0.00009
Si10 0.00001 -0.00014 -0.00190
Si11 0.00014 0.00004 0.00326
Si12 -0.00008 -0.00061 -0.00093
Si13 -0.00013 -0.00138 0.00093
Si14 -0.00031 -0.00389 -0.00306
Si15 -0.00011 -0.00121 0.00542
Si16 0.00039 0.00040 0.00353
Si17 0.00104 -0.02035 0.04163
Si18 -0.00084 0.01255 0.00612
Si19 0.00137 0.00256 0.00391
Si20 0.00002 0.00105 0.00163
Si21 -0.00014 -0.00036 0.00256
Si22 -0.00248 -0.00063 0.00009
Si23 0.00023 -0.00028 0.01036
Si24 0.00011 0.00049 -0.00048
Ni1 -0.00046 0.00181 0.00043
Ni2 0.00043 -0.00119 0.00118
Ni3 -0.00008 0.00037 -0.00046
Ni4 0.00013 0.00069 0.00051
Ni5 -0.00009 0.00141 -0.00113
Ni6 0.00013 -0.00093 0.00243
Ni7 -0.00005 0.00015 0.00036
Ni8 -0.00004 -0.00271 -0.00079
Ni9 0.00008 0.00033 0.00053
Ni10 -0.00041 -0.00084 0.00103
Ni11 0.00079 0.00077 0.00213
Ni12 0.00026 -0.00061 0.00245
Ni13 -0.00033 0.00226 0.00297
Ni14 0.00113 0.00850 0.04005
Ni15 -0.00013 0.00042 -0.00017
Ni16 0.00050 0.00010 -0.00073
Ni17 -0.00116 -0.00935 0.01990
Ni18 0.00047 0.00686 0.01747
Ni19 -0.00046 0.00071 -0.00438
Ni20 0.00008 -0.00160 -0.00295
Ni21 0.00090 -0.00019 0.00036
Ni22 -0.00032 -0.00040 0.00089
Ni23 -0.00014 0.00159 -0.00333
Ni24 0.00075 0.00030 -0.00245
In1 0.00013 0.00029 -0.00105
In2 -0.00015 -0.00003 -0.00047
In3 -0.00011 -0.00058 -0.00243
In4 -0.00016 0.00137 0.00111
In5 0.00073 0.00134 -0.00122
In6 0.00001 -0.00003 0.00175
In7 0.00008 0.00120 0.00257
In8 -0.00063 0.00014 0.00016
In9 0.00030 -0.00309 -0.14779
In10 -0.00147 0.00613 -0.00060
In11 0.00007 -0.00234 0.00151
In12 0.00006 -0.00452 0.00186
In13 -0.00011 0.00207 -0.00942
In14 -0.00040 0.00255 -0.00019
In15 0.00024 -0.00044 0.00439
In16 -0.00018 0.00130 0.00338

In9 moved by 0.00048 0.00090 -0.01497
Si1 -0.00008 -0.00383 -0.00289
Si2 0.00014 0.00173 0.00140
Si3 -0.00004 -0.00062 0.00146
Si4 0.00030 0.00064 -0.00275
Si5 -0.00002 -0.00088 -0.00227
Si6 -0.00008 -0.00060 -0.00056
Si7 -0.00002 -0.00138 -0.00211
Si8 -0.00006 0.00467 0.00461
Si9 0.00014 -0.00182 0.00003
Si10 0.00001 -0.00013 -0.00182
Si11 0.00015 0.00005 0.00344
Si12 -0.00001 -0.00064 -0.00079
Si13 -0.00012 -0.00016 -0.00250
Si14 -0.00045 -0.00379 -0.01093
Si15 -0.00029 0.00164 -0.01204
Si16 0.00020 0.00116 -0.00746
Si17 -0.00064 0.01924 -0.03600
Si18 0.00116 -0.01372 -0.01242
Si19 0.00177 0.00177 0.00434
Si20 0.00000 0.00061 0.00221
Si21 -0.00011 -0.00043 0.00261
Si22 -0.00251 -0.00046 0.00061
Si23 0.00062 -0.00041 0.01008
Si24 0.00009 0.00006 -0.00077
Ni1 -0.00046 0.00175 0.00043
Ni2 0.00044 -0.00111 0.00126
Ni3 -0.00008 0.00035 -0.00059
Ni4 0.00018 0.00078 0.00054
Ni5 -0.00010 0.00137 -0.00112
Ni6 0.00014 -0.00092 0.00243
Ni7 -0.00005 0.00019 0.00042
Ni8 -0.00001 -0.00274 -0.00096
Ni9 0.00007 0.00034 0.00059
Ni10 -0.00040 -0.00093 0.00095
Ni11 0.00083 0.00080 0.00218
Ni12 0.00024 -0.00054 0.00234
Ni13 -0.00049 0.00038 -0.00197
Ni14 -0.00171 -0.00900 -0.04026
Ni15 -0.00011 -0.00057 -0.00042
Ni16 0.00054 0.00009 -0.00134
Ni17 0.00046 0.01160 -0.02035
Ni18 -0.00007 -0.00936 -0.01245
Ni19 -0.00082 0.00022 -0.00430
Ni20 0.00008 -0.00092 -0.00271
Ni21 0.00041 0.00037 0.00162
Ni22 -0.00003 0.00044 0.00229
Ni23 -0.00011 0.00188 -0.00362
Ni24 0.00110 0.00068 -0.00291
In1 0.00013 0.00025 -0.00108
In2 -0.00017 0.00000 -0.00046
In3 -0.00012 -0.00040 -0.00263
In4 -0.00021 0.00132 0.00100
In5 0.00080 0.00151 -0.00103
In6 0.00002 -0.00007 0.00162
In7 0.00007 0.00129 0.00248
In8 -0.00070 0.00000 -0.00006
In9 -0.00068 0.00661 0.14238
In10 0.00110 -0.00689 -0.00080
In11 0.00014 -0.00235 0.00156
In12 0.00005 -0.00455 0.00197
In13 -0.00014 0.00193 -0.00942
In14 -0.00048 0.00250 -0.00024
In15 0.00016 -0.00047 0.00378
In16 -0.00016 0.00149 0.00342

In10 moved by 0.01500 0.00000 -0.00028
Si1 -0.00006 -0.00384 -0.00283
Si2 0.00014 0.00171 0.00142
Si3 -0.00005 -0.00064 0.00147
Si4 0.00030 0.00066 -0.00272
Si5 -0.00003 -0.00086 -0.00228
Si6 -0.00007 -0.00059 -0.00054
Si7 -0.00002 -0.00139 -0.00212
Si8 -0.00005 0.00464 0.00452
Si9 0.00015 -0.00178 0.00007
Si10 0.00000 -0.00013 -0.00185
Si11 0.00015 0.00004 0.00335
Si12 -0.00004 -0.00061 -0.00087
Si13 0.00021 -0.00073 -0.00078
Si14 -0.00015 -0.00374 -0.00684
Si15 0.00048 0.00016 -0.00319
Si16 0.00263 0.00076 -0.00215
Si17 0.01719 0.00042 0.00188
Si18 -0.00258 -0.00062 -0.00275
Si19 0.00158 0.00208 0.00411
Si20 0.00044 0.00079 0.00194
Si21 -0.00023 -0.00040 0.00258
Si22 -0.00246 -0.00051 0.00029
Si23 0.00043 -0.00033 0.01016
Si24 0.00022 0.00027 -0.00060
Ni1 -0.00046 0.00179 0.00043
Ni2 0.00044 -0.00115 0.00122
Ni3 -0.00008 0.00037 -0.00052
Ni4 0.00015 0.00073 0.00052
Ni5 -0.00009 0.00139 -0.00113
Ni6 0.00013 -0.00092 0.00243
Ni7 -0.00004 0.00018 0.00039
Ni8 -0.00002 -0.00274 -0.00087
Ni9 0.00007 0.00035 0.00055
Ni10 -0.00041 -0.00089 0.00098
Ni11 0.00081 0.00078 0.00215
Ni12 0.00023 -0.00058 0.00239
Ni13 -0.00604 0.00132 0.00038
Ni14 0.00004 0.00010 0.00123
Ni15 0.00004 -0.00008 -0.00031
Ni16 -0.00031 0.00008 -0.00108
Ni17 0.00004 0.00094 0.00022
Ni18 0.01937 -0.00188 0.00243
Ni19 -0.00073 0.00049 -0.00414
Ni20 0.00009 -0.00124 -0.00287
Ni21 0.00076 0.00012 0.00100
Ni22 0.00039 0.00001 0.00142
Ni23 -0.00031 0.00174 -0.00349
Ni24 0.00091 0.00045 -0.00260
In1 0.00012 0.00028 -0.00106
In2 -0.00015 -0.00003 -0.00047
In3 -0.00011 -0.00046 -0.00249
In4 -0.00018 0.00139 0.00102
In5 0.00077 0.00140 -0.00113
In6 -0.00003 -0.00005 0.00169
In7 0.00010 0.00124 0.00252
In8 -0.00067 0.00007 0.00006
In9 0.02530 0.00076 -0.00391
In10 -0.05797 0.00015 -0.00057
In11 0.00014 -0.00238 0.00151
In12 0.00008 -0.00453 0.00194
In13 -0.00004 0.00200 -0.00940
In14 -0.00046 0.00251 -0.00011
In15 0.00019 -0.00047 0.00400
In16 -0.00024 0.00139 0.00339

In10 moved by -0.01500 0.00000 0.00028
Si1 -0.00006 -0.00383 -0.00284
Si2 0.00013 0.00169 0.00141
Si3 -0.00003 -0.00063 0.00146
Si4 0.00029 0.00064 -0.00274
Si5 -0.00001 -0.00085 -0.00226
Si6 -0.00008 -0.00059 -0.00054
Si7 -0.00001 -0.00137 -0.00213
Si8 -0.00006 0.00464 0.00455
Si9 0.00016 -0.00177 0.00005
Si10 0.00001 -0.00014 -0.00188
Si11 0.00014 0.00005 0.00334
Si12 -0.00004 -0.00064 -0.00084
Si13 -0.00046 -0.00082 -0.00076
Si14 -0.00059 -0.00393 -0.00697
Si15 -0.00089 0.00018 -0.00328
Si16 -0.00204 0.00076 -0.00199
Si17 -0.01685 0.00023 0.00225
Si18 0.00284 -0.00020 -0.00311
Si19 0.00156 0.00224 0.00417
Si20 -0.00042 0.00086 0.00191
Si21 -0.00002 -0.00038 0.00259
Si22 -0.00252 -0.00057 0.00043
Si23 0.00042 -0.00036 0.01028
Si24 -0.00002 0.00027 -0.00062
Ni1 -0.00045 0.00178 0.00042
Ni2 0.00042 -0.00114 0.00122
Ni3 -0.00007 0.00035 -0.00053
Ni4 0.00016 0.00074 0.00052
Ni5 -0.00010 0.00140 -0.00113
Ni6 0.00014 -0.00092 0.00243
Ni7 -0.00006 0.00016 0.00039
Ni8 -0.00003 -0.00272 -0.00088
Ni9 0.00008 0.00033 0.00056
Ni10 -0.00040 -0.00087 0.00101
Ni11 0.00081 0.00078 0.00215
Ni12 0.00027 -0.00057 0.00240
Ni13 0.00522 0.00130 0.00039
Ni14 -0.00053 0.00016 0.00147
Ni15 -0.00028 -0.00007 -0.00029
Ni16 0.00135 0.00010 -0.00105
Ni17 -0.00087 0.00082 0.00026
Ni18 -0.01897 -0.00181 0.00281
Ni19 -0.00056 0.00046 -0.00455
Ni20 0.00008 -0.00130 -0.00281
Ni21 0.00057 0.00004 0.00095
Ni22 -0.00075 0.00006 0.00174
Ni23 0.00005 0.00174 -0.00346
Ni24 0.00093 0.00052 -0.00275
In1 0.00014 0.00026 -0.00107
In2 -0.00016 -0.00001 -0.00046
In3 -0.00011 -0.00054 -0.00257
In4 -0.00018 0.00130 0.00109
In5 0.00075 0.00146 -0.00112
In6 0.00005 -0.00005 0.00169
In7 0.00005 0.00124 0.00253
In8 -0.00066 0.00006 0.00004
In9 -0.02553 0.00050 -0.00298
In10 0.05761 0.00033 -0.00222
In11 0.00008 -0.00231 0.00156
In12 0.00003 -0.00454 0.00190
In13 -0.00021 0.00201 -0.00943
In14 -0.00042 0.00255 -0.00031
In15 0.00021 -0.00044 0.00417
In16 -0.00010 0.00140 0.00341

In10 moved by -0.00002 0.01500 -0.00033
Si1 -0.00006 -0.00383 -0.00283
Si2 0.00013 0.00170 0.00145
Si3 -0.00003 -0.00063 0.00150
Si4 0.00030 0.00064 -0.00274
Si5 -0.00002 -0.00083 -0.00224
Si6 -0.00009 -0.00057 -0.00054
Si7 -0.00002 -0.00139 -0.00209
Si8 -0.00005 0.00462 0.00457
Si9 0.00015 -0.00175 0.00003
Si10 0.00001 -0.00011 -0.00182
Si11 0.00014 0.00007 0.00335
Si12 -0.00003 -0.00062 -0.00083
Si13 -0.00009 -0.00211 -0.00041
Si14 -0.00035 -0.00241 -0.00832
Si15 -0.00019 0.00002 -0.00223
Si16 0.00026 0.00689 -0.00346
Si17 0.00038 0.01351 0.01421
Si18 -0.00040 0.00467 -0.02070
Si19 0.00165 0.00194 0.00408
Si20 0.00001 0.00111 0.00172
Si21 -0.00011 -0.00013 0.00270
Si22 -0.00250 -0.00044 0.00028
Si23 0.00048 -0.00052 0.01031
Si24 0.00011 0.00014 -0.00032
Ni1 -0.00047 0.00178 0.00041
Ni2 0.00043 -0.00115 0.00123
Ni3 -0.00007 0.00037 -0.00052
Ni4 0.00015 0.00072 0.00051
Ni5 -0.00010 0.00140 -0.00115
Ni6 0.00013 -0.00093 0.00241
Ni7 -0.00005 0.00019 0.00038
Ni8 -0.00002 -0.00273 -0.00086
Ni9 0.00008 0.00035 0.00055
Ni10 -0.00041 -0.00091 0.00095
Ni11 0.00080 0.00077 0.00215
Ni12 0.00025 -0.00059 0.00235
Ni13 -0.00036 0.00270 0.00569
Ni14 -0.00021 -0.00018 0.00372
Ni15 -0.00015 0.00030 -0.00001
Ni16 0.00050 -0.00006 -0.00278
Ni17 -0.00026 0.00265 0.00141
Ni18 0.00001 -0.00081 -0.00416
Ni19 -0.00084 0.00051 -0.00422
Ni20 0.00009 -0.00140 -0.00331
Ni21 0.00039 -0.00020 0.00184
Ni22 -0.00004 0.00021 0.00254
Ni23 -0.00012 0.00153 -0.00368
Ni24 0.00123 0.00041 -0.00287
In1 0.00013 0.00027 -0.00109
In2 -0.00016 -0.00004 -0.00046
In3 -0.00014 -0.00048 -0.00246
In4 -0.00017 0.00136 0.00099
In5 0.00078 0.00141 -0.00108
In6 0.00001 -0.00006 0.00172
In7 0.00008 0.00127 0.00253
In8 -0.00068 0.00005 0.00003
In9 0.00013 0.05502 0.00619
In10 -0.00027 -0.08225 -0.00586
In11 0.00012 -0.00229 0.00153
In12 0.00006 -0.00451 0.00191
In13 -0.00013 0.00182 -0.00937
In14 -0.00044 0.00253 -0.00017
In15 0.00020 -0.00048 0.00400
In16 -0.00018 0.00148 0.00333

In10 moved by 0.00002 -0.01500 0.00033
Si1 -0.00006 -0.00384 -0.00283
Si2 0.00014 0.00170 0.00137
Si3 -0.00005 -0.00064 0.00143
Si4 0.00029 0.00065 -0.00271
Si5 -0.00002 -0.00088 -0.00230
Si6 -0.00006 -0.00061 -0.00053
Si7 -0.00002 -0.00137 -0.00215
Si8 -0.00005 0.00467 0.00451
Si9 0.00016 -0.00180 0.00009
Si10 0.00001 -0.00016 -0.00191
Si11 0.00015 0.00001 0.00334
Si12 -0.00005 -0.00064 -0.00088
Si13 -0.00016 0.00055 -0.00113
Si14 -0.00040 -0.00528 -0.00551
Si15 -0.00022 0.00032 -0.00424
Si16 0.00033 -0.00530 -0.00051
Si17 -0.00004 -0.01333 -0.01047
Si18 0.00064 -0.00554 0.01414
Si19 0.00148 0.00238 0.00420
Si20 0.00001 0.00055 0.00213
Si21 -0.00014 -0.00065 0.00246
Si22 -0.00248 -0.00063 0.00044
Si23 0.00037 -0.00017 0.01013
Si24 0.00008 0.00040 -0.00092
Ni1 -0.00045 0.00179 0.00045
Ni2 0.00043 -0.00115 0.00121
Ni3 -0.00008 0.00035 -0.00053
Ni4 0.00016 0.00074 0.00053
Ni5 -0.00010 0.00139 -0.00110
Ni6 0.00014 -0.00091 0.00244
Ni7 -0.00005 0.00015 0.00041
Ni8 -0.00004 -0.00272 -0.00089
Ni9 0.00007 0.00033 0.00057
Ni10 -0.00040 -0.00085 0.00104
Ni11 0.00082 0.00079 0.00214
Ni12 0.00025 -0.00056 0.00244
Ni13 -0.00046 -0.00016 -0.00498
Ni14 -0.00028 0.00045 -0.00096
Ni15 -0.00009 -0.00046 -0.00061
Ni16 0.00053 0.00025 0.00064
Ni17 -0.00057 -0.00087 -0.00125
Ni18 0.00037 -0.00212 0.00843
Ni19 -0.00044 0.00044 -0.00448
Ni20 0.00008 -0.00113 -0.00235
Ni21 0.00093 0.00036 0.00012
Ni22 -0.00032 -0.00014 0.00063
Ni23 -0.00013 0.00195 -0.00327
Ni24 0.00062 0.00056 -0.00250
In1 0.00013 0.00027 -0.00105
In2 -0.00015 -0.00001 -0.00048
In3 -0.00008 -0.00051 -0.00259
In4 -0.00020 0.00134 0.00112
In5 0.00075 0.00145 -0.00117
In6 0.00002 -0.00005 0.00165
In7 0.00006 0.00122 0.00253
In8 -0.00065 0.00009 0.00006
In9 -0.00037 -0.05345 -0.01340
In10 -0.00005 0.08216 0.00566
In11 0.00010 -0.00241 0.00154
In12 0.00005 -0.00457 0.00192
In13 -0.00013 0.00218 -0.00946
In14 -0.00043 0.00253 -0.00025
In15 0.00020 -0.00044 0.00417
In16 -0.00016 0.00131 0.00348

In10 moved by -0.00048 -0.00090 0.01497
Si1 -0.00006 -0.00384 -0.00280
Si2 0.00014 0.00172 0.00145
Si3 -0.00004 -0.00062 0.00150
Si4 0.00029 0.00064 -0.00269
Si5 -0.00002 -0.00084 -0.00233
Si6 -0.00008 -0.00058 -0.00050
Si7 -0.00001 -0.00138 -0.00212
Si8 -0.00006 0.00465 0.00452
Si9 0.00016 -0.00179 0.00002
Si10 0.00000 -0.00012 -0.00188
Si11 0.00015 0.00003 0.00331
Si12 -0.00005 -0.00066 -0.00085
Si13 -0.00007 -0.00087 0.00219
Si14 -0.00041 -0.00447 -0.00507
Si15 -0.00010 0.00002 0.00205
Si16 0.00030 -0.00077 0.00658
Si17 -0.00039 0.01266 0.01084
Si18 0.00119 -0.01971 0.03376
Si19 0.00146 0.00222 0.00385
Si20 -0.00002 0.00152 0.00244
Si21 -0.00012 -0.00052 0.00253
Si22 -0.00232 -0.00042 0.00047
Si23 0.00047 -0.00031 0.01018
Si24 0.00007 0.00045 -0.00078
Ni1 -0.00046 0.00178 0.00043
Ni2 0.00043 -0.00117 0.00120
Ni3 -0.00007 0.00037 -0.00054
Ni4 0.00015 0.00074 0.00059
Ni5 -0.00010 0.00139 -0.00116
Ni6 0.00014 -0.00091 0.00240
Ni7 -0.00004 0.00020 0.00050
Ni8 -0.00002 -0.00273 -0.00084
Ni9 0.00007 0.00038 0.00055
Ni10 -0.00040 -0.00093 0.00097
Ni11 0.00080 0.00081 0.00221
Ni12 0.00026 -0.00061 0.00244
Ni13 0.00058 0.01045 0.03922
Ni14 -0.00012 0.00108 0.00407
Ni15 -0.00011 -0.00027 -0.00050
Ni16 0.00054 -0.00037 -0.00169
Ni17 -0.00034 0.00848 0.01426
Ni18 -0.00048 -0.01264 0.02410
Ni19 -0.00051 0.00038 -0.00479
Ni20 0.00012 -0.00144 -0.00249
Ni21 0.00068 0.00080 0.00091
Ni22 -0.00036 -0.00015 0.00188
Ni23 -0.00011 0.00159 -0.00357
Ni24 0.00079 0.00056 -0.00265
In1 0.00014 0.00027 -0.00104
In2 -0.00017 -0.00002 -0.00048
In3 -0.00008 -0.00037 -0.00254
In4 -0.00019 0.00133 0.00111
In5 0.00076 0.00145 -0.00122
In6 0.00002 -0.00010 0.00164
In7 0.00006 0.00124 0.00255
In8 -0.00064 0.00006 0.00001
In9 -0.00140 0.00783 -0.00296
In10 -0.00001 -0.00489 -0.14255
In11 0.00008 -0.00237 0.00165
In12 0.00005 -0.00454 0.00169
In13 -0.00013 0.00209 -0.00941
In14 -0.00045 0.00250 -0.00009
In15 0.00020 -0.00053 0.00404
In16 -0.00016 0.00126 0.00344

In10 moved by 0.00048 0.00090 -0.01497
Si1 -0.00006 -0.00382 -0.00287
Si2 0.00014 0.00168 0.00138
Si3 -0.00004 -0.00064 0.00143
Si4 0.00030 0.00065 -0.00276
Si5 -0.00002 -0.00087 -0.00221
Si6 -0.00008 -0.00060 -0.00057
Si7 -0.00002 -0.00138 -0.00212
Si8 -0.00004 0.00463 0.00456
Si9 0.00015 -0.00176 0.00009
Si10 0.00001 -0.00015 -0.00184
Si11 0.00015 0.00005 0.00338
Si12 -0.00003 -0.00059 -0.00086
Si13 -0.00018 -0.00067 -0.00365
Si14 -0.00034 -0.00323 -0.00876
Si15 -0.00031 0.00033 -0.00859
Si16 0.00028 0.00224 -0.01045
Si17 0.00065 -0.01213 -0.00731
Si18 -0.00102 0.02018 -0.04212
Si19 0.00167 0.00210 0.00444
Si20 0.00004 0.00012 0.00143
Si21 -0.00013 -0.00025 0.00265
Si22 -0.00267 -0.00066 0.00025
Si23 0.00037 -0.00037 0.01028
Si24 0.00012 0.00009 -0.00046
Ni1 -0.00046 0.00179 0.00043
Ni2 0.00044 -0.00113 0.00124
Ni3 -0.00008 0.00035 -0.00051
Ni4 0.00016 0.00073 0.00046
Ni5 -0.00010 0.00139 -0.00109
Ni6 0.00013 -0.00093 0.00245
Ni7 -0.00006 0.00014 0.00028
Ni8 -0.00003 -0.00273 -0.00091
Ni9 0.00008 0.00030 0.00056
Ni10 -0.00041 -0.00083 0.00101
Ni11 0.00082 0.00076 0.00210
Ni12 0.00024 -0.00055 0.00236
Ni13 -0.00132 -0.00705 -0.03547
Ni14 -0.00036 -0.00079 -0.00140
Ni15 -0.00013 0.00010 -0.00009
Ni16 0.00050 0.00057 -0.00041
Ni17 -0.00051 -0.00732 -0.01495
Ni18 0.00074 0.00901 -0.01933
Ni19 -0.00077 0.00057 -0.00391
Ni20 0.00005 -0.00109 -0.00319
Ni21 0.00064 -0.00064 0.00103
Ni22 0.00000 0.00022 0.00126
Ni23 -0.00014 0.00188 -0.00338
Ni24 0.00106 0.00041 -0.00272
In1 0.00012 0.00026 -0.00109
In2 -0.00015 -0.00001 -0.00045
In3 -0.00014 -0.00062 -0.00252
In4 -0.00018 0.00137 0.00100
In5 0.00076 0.00141 -0.00103
In6 0.00001 0.00000 0.00173
In7 0.00008 0.00124 0.00250
In8 -0.00069 0.00008 0.00008
In9 0.00123 -0.00555 -0.00317
In10 -0.00015 0.00298 0.14052
In11 0.00013 -0.00233 0.00143
In12 0.00006 -0.00453 0.00215
In13 -0.00013 0.00191 -0.00944
In14 -0.00042 0.00255 -0.00034
In15 0.00020 -0.00038 0.00413
In16 -0.00017 0.00153 0.00337

In11 moved by 0.01500 0.00000 -0.00028
Si1 -0.00015 -0.00380 -0.00282
Si2 0.00014 0.00171 0.00140
Si3 -0.00003 -0.00064 0.00146
Si4 0.00036 0.00063 -0.00272
Si5 -0.00008 -0.00086 -0.00223
Si6 -0.00009 -0.00058 -0.00053
Si7 -0.00002 -0.00139 -0.00212
Si8 -0.00025 0.00460 0.00456
Si9 0.00016 -0.00176 0.00008
Si10 0.00001 -0.00013 -0.00188
Si11 0.00016 0.00004 0.00336
Si12 -0.00023 -0.00050 -0.00086
Si13 -0.00012 -0.00078 -0.00076
Si14 -0.00039 -0.00372 -0.00698
Si15 -0.00019 0.00017 -0.00321
Si16 0.00030 0.00077 -0.00201
Si17 0.00015 0.00003 0.00169
Si18 0.00011 -0.00042 -0.00305
Si19 0.00159 0.00186 0.00411
Si20 0.00001 0.00084 0.00194
Si21 -0.00013 -0.00039 0.00258
Si22 -0.00238 -0.00040 0.00052
Si23 0.00026 -0.00039 0.01050
Si24 0.00011 0.00026 -0.00062
Ni1 -0.00044 0.00178 0.00044
Ni2 0.00042 -0.00114 0.00123
Ni3 -0.00004 0.00041 -0.00054
Ni4 0.00016 0.00070 0.00048
Ni5 -0.00009 0.00139 -0.00113
Ni6 0.00015 -0.00094 0.00242
Ni7 -0.00005 0.00017 0.00040
Ni8 0.00001 -0.00272 -0.00098
Ni9 0.00007 0.00034 0.00056
Ni10 -0.00039 -0.00088 0.00100
Ni11 0.00118 0.00077 0.00220
Ni12 0.00025 -0.00058 0.00240
Ni13 -0.00040 0.00134 0.00040
Ni14 -0.00024 0.00008 0.00143
Ni15 -0.00012 -0.00009 -0.00032
Ni16 0.00052 0.00010 -0.00106
Ni17 -0.00042 0.00086 0.00023
Ni18 0.00018 -0.00154 0.00197
Ni19 -0.00066 0.00053 -0.00425
Ni20 0.00009 -0.00126 -0.00283
Ni21 0.00046 0.00022 0.00133
Ni22 -0.00010 -0.00004 0.00138
Ni23 -0.00013 0.00174 -0.00347
Ni24 0.00121 0.00035 -0.00316
In1 0.00015 0.00026 -0.00109
In2 -0.00016 -0.00001 -0.00046
In3 0.00004 -0.00038 -0.00278
In4 0.01294 -0.00025 -0.00048
In5 0.00089 0.00126 -0.00114
In6 0.00001 -0.00005 0.00169
In7 0.00007 0.00124 0.00252
In8 -0.00089 0.00030 0.00024
In9 -0.00014 0.00106 -0.00323
In10 -0.00013 -0.00027 -0.00061
In11 -0.02399 -0.00032 0.00382
In12 0.00005 -0.00454 0.00191
In13 -0.00013 0.00200 -0.00941
In14 0.01076 0.00180 -0.00103
In15 -0.00024 -0.00027 0.00411
In16 -0.00017 0.00141 0.00341

In11 moved by -0.01500 0.00000 0.00028
Si1 0.00003 -0.00386 -0.00284
Si2 0.00014 0.00169 0.00142
Si3 -0.00005 -0.00063 0.00147
Si4 0.00023 0.00066 -0.00273
Si5 0.00004 -0.00085 -0.00230
Si6 -0.00007 -0.00061 -0.00054
Si7 -0.00001 -0.00137 -0.00212
Si8 0.00015 0.00467 0.00451
Si9 0.00015 -0.00179 0.00006
Si10 0.00001 -0.00014 -0.00185
Si11 0.00013 0.00004 0.00333
Si12 0.00015 -0.00072 -0.00084
Si13 -0.00013 -0.00078 -0.00078
Si14 -0.00036 -0.00394 -0.00688
Si15 -0.00022 0.00018 -0.00324
Si16 0.00028 0.00078 -0.00199
Si17 0.00018 0.00008 0.00167
Si18 0.00013 -0.00031 -0.00311
Si19 0.00155 0.00245 0.00417
Si20 0.00001 0.00083 0.00192
Si21 -0.00012 -0.00040 0.00260
Si22 -0.00261 -0.00067 0.00020
Si23 0.00059 -0.00033 0.00996
Si24 0.00009 0.00028 -0.00060
Ni1 -0.00048 0.00178 0.00042
Ni2 0.00044 -0.00115 0.00121
Ni3 -0.00012 0.00032 -0.00050
Ni4 0.00015 0.00076 0.00056
Ni5 -0.00011 0.00139 -0.00112
Ni6 0.00012 -0.00090 0.00244
Ni7 -0.00005 0.00017 0.00039
Ni8 -0.00006 -0.00272 -0.00078
Ni9 0.00008 0.00034 0.00055
Ni10 -0.00042 -0.00088 0.00099
Ni11 0.00043 0.00080 0.00208
Ni12 0.00026 -0.00058 0.00239
Ni13 -0.00041 0.00132 0.00047
Ni14 -0.00024 0.00017 0.00139
Ni15 -0.00012 -0.00007 -0.00030
Ni16 0.00052 0.00009 -0.00107
Ni17 -0.00040 0.00086 0.00015
Ni18 0.00020 -0.00155 0.00196
Ni19 -0.00064 0.00042 -0.00445
Ni20 0.00008 -0.00127 -0.00284
Ni21 0.00084 -0.00006 0.00065
Ni22 -0.00025 0.00010 0.00180
Ni23 -0.00012 0.00173 -0.00348
Ni24 0.00064 0.00062 -0.00220
In1 0.00012 0.00028 -0.00104
In2 -0.00016 -0.00003 -0.00047
In3 -0.00026 -0.00063 -0.00237
In4 -0.01332 0.00240 0.00204
In5 0.00064 0.00157 -0.00110
In6 0.00002 -0.00005 0.00169
In7 0.00007 0.00124 0.00253
In8 -0.00044 -0.00012 -0.00008
In9 -0.00009 0.00103 -0.00316
In10 -0.00019 -0.00030 -0.00056
In11 0.02420 -0.00435 -0.00077
In12 0.00006 -0.00453 0.00192
In13 -0.00013 0.00201 -0.00942
In14 -0.01163 0.00375 0.00121
In15 0.00064 -0.00062 0.00405
In16 -0.00016 0.00138 0.00339

In11 moved by -0.00002 0.01500 -0.00033
Si1 -0.00007 -0.00365 -0.00274
Si2 0.00014 0.00166 0.00138
Si3 -0.00006 -0.00062 0.00138
Si4 0.00031 0.00065 -0.00267
Si5 -0.00001 -0.00086 -0.00219
Si6 -0.00006 -0.00055 -0.00054
Si7 -0.00002 -0.00136 -0.00214
Si8 -0.00006 0.00437 0.00474
Si9 0.00013 -0.00165 0.00034
Si10 0.00002 -0.00017 -0.00187
Si11 0.00014 0.00004 0.00331
Si12 -0.00008 -0.00058 -0.00188
Si13 -0.00011 -0.00074 -0.00083
Si14 -0.00044 -0.00389 -0.00713
Si15 -0.00029 0.00025 -0.00329
Si16 0.00029 0.00075 -0.00203
Si17 0.00015 0.00004 0.00160
Si18 0.00013 -0.00044 -0.00297
Si19 0.00155 0.00228 0.00377
Si20 0.00001 0.00081 0.00194
Si21 -0.00012 -0.00038 0.00262
Si22 -0.00246 -0.00021 -0.00008
Si23 0.00045 -0.00055 0.00916
Si24 0.00010 0.00026 -0.00066
Ni1 -0.00047 0.00169 0.00024
Ni2 0.00043 -0.00111 0.00127
Ni3 -0.00010 0.00034 -0.00075
Ni4 0.00014 0.00084 0.00024
Ni5 -0.00010 0.00139 -0.00113
Ni6 0.00013 -0.00102 0.00250
Ni7 -0.00007 0.00015 0.00041
Ni8 0.00001 -0.00278 -0.00050
Ni9 0.00008 0.00031 0.00056
Ni10 -0.00040 -0.00086 0.00104
Ni11 0.00080 0.00057 0.00212
Ni12 0.00026 -0.00055 0.00243
Ni13 -0.00042 0.00131 0.00045
Ni14 -0.00023 0.00018 0.00131
Ni15 -0.00013 -0.00009 -0.00030
Ni16 0.00053 0.00014 -0.00102
Ni17 -0.00036 0.00095 0.00021
Ni18 0.00019 -0.00154 0.00205
Ni19 -0.00058 0.00052 -0.00363
Ni20 0.00008 -0.00126 -0.00287
Ni21 0.00064 -0.00014 0.00154
Ni22 -0.00005 0.00001 0.00188
Ni23 -0.00014 0.00174 -0.00348
Ni24 0.00094 0.00024 -0.00171
In1 0.00014 0.00020 -0.00106
In2 -0.00017 0.00011 -0.00038
In3 -0.00023 -0.00131 -0.00370
In4 -0.00122 0.02861 0.01285
In5 0.00072 0.00102 -0.00011
In6 0.00002 -0.00006 0.00171
In7 0.00007 0.00125 0.00253
In8 -0.00057 -0.00037 -0.00305
In9 -0.00009 0.00100 -0.00319
In10 -0.00020 -0.00022 -0.00060
In11 0.00168 -0.04395 -0.02169
In12 0.00007 -0.00456 0.00190
In13 -0.00013 0.00201 -0.00940
In14 -0.00117 0.01858 0.01406
In15 0.00038 -0.00019 0.00464
In16 -0.00016 0.00138 0.00341

In11 moved by 0.00002 -0.01500 0.00033
Si1 -0.00005 -0.00400 -0.00292
Si2 0.00013 0.00173 0.00143
Si3 -0.00002 -0.00064 0.00155
Si4 0.00027 0.00064 -0.00278
Si5 -0.00003 -0.00086 -0.00235
Si6 -0.00009 -0.00063 -0.00054
Si7 -0.00001 -0.00139 -0.00211
Si8 -0.00004 0.00490 0.00432
Si9 0.00018 -0.00190 -0.00021
Si10 0.00000 -0.00010 -0.00185
Si11 0.00015 0.00004 0.00338
Si12 0.00000 -0.00067 0.00015
Si13 -0.00014 -0.00083 -0.00071
Si14 -0.00031 -0.00377 -0.00673
Si15 -0.00012 0.00011 -0.00316
Si16 0.00030 0.00081 -0.00198
Si17 0.00018 0.00008 0.00176
Si18 0.00011 -0.00029 -0.00318
Si19 0.00160 0.00204 0.00451
Si20 0.00001 0.00086 0.00192
Si21 -0.00013 -0.00041 0.00255
Si22 -0.00253 -0.00087 0.00081
Si23 0.00039 -0.00015 0.01135
Si24 0.00009 0.00028 -0.00057
Ni1 -0.00045 0.00187 0.00062
Ni2 0.00043 -0.00119 0.00117
Ni3 -0.00006 0.00039 -0.00030
Ni4 0.00016 0.00061 0.00081
Ni5 -0.00010 0.00139 -0.00113
Ni6 0.00013 -0.00082 0.00236
Ni7 -0.00003 0.00019 0.00037
Ni8 -0.00006 -0.00266 -0.00126
Ni9 0.00007 0.00036 0.00056
Ni10 -0.00041 -0.00090 0.00095
Ni11 0.00082 0.00101 0.00219
Ni12 0.00024 -0.00061 0.00237
Ni13 -0.00039 0.00135 0.00043
Ni14 -0.00025 0.00008 0.00151
Ni15 -0.00011 -0.00007 -0.00032
Ni16 0.00050 0.00005 -0.00111
Ni17 -0.00047 0.00077 0.00016
Ni18 0.00019 -0.00155 0.00188
Ni19 -0.00071 0.00042 -0.00508
Ni20 0.00009 -0.00127 -0.00281
Ni21 0.00066 0.00030 0.00044
Ni22 -0.00030 0.00006 0.00129
Ni23 -0.00011 0.00173 -0.00348
Ni24 0.00091 0.00073 -0.00367
In1 0.00012 0.00034 -0.00108
In2 -0.00015 -0.00015 -0.00055
In3 0.00001 0.00035 -0.00138
In4 0.00089 -0.02613 -0.01143
In5 0.00081 0.00183 -0.00213
In6 0.00000 -0.00005 0.00168
In7 0.00008 0.00123 0.00253
In8 -0.00076 0.00048 0.00311
In9 -0.00013 0.00109 -0.00320
In10 -0.00013 -0.00035 -0.00056
In11 -0.00148 0.03931 0.02501
In12 0.00004 -0.00451 0.00193
In13 -0.00012 0.00200 -0.00942
In14 0.00027 -0.01339 -0.01399
In15 0.00003 -0.00069 0.00350
In16 -0.00017 0.00141 0.00339

In11 moved by -0.00048 -0.00090 0.01497
Si1 -0.00005 -0.00367 -0.00303
Si2 0.00014 0.00173 0.00154
Si3 -0.00003 -0.00064 0.00151
Si4 0.00029 0.00069 -0.00267
Si5 -0.00002 -0.00085 -0.00262
Si6 -0.00008 -0.00067 -0.00039
Si7 -0.00001 -0.00139 -0.00210
Si8 -0.00004 0.00467 0.00531
Si9 0.00015 -0.00185 0.00010
Si10 0.00000 -0.00012 -0.00186
Si11 0.00014 0.00003 0.00335
Si12 -0.00007 -0.00047 0.00011
Si13 -0.00010 -0.00080 -0.00067
Si14 -0.00028 -0.00374 -0.00685
Si15 -0.00026 0.00014 -0.00313
Si16 0.00028 0.00077 -0.00197
Si17 0.00015 0.00009 0.00184
Si18 0.00014 -0.00029 -0.00308
Si19 0.00166 0.00223 0.00467
Si20 0.00003 0.00086 0.00195
Si21 -0.00013 -0.00040 0.00257
Si22 -0.00266 -0.00074 0.00047
Si23 0.00043 -0.00118 0.01035
Si24 0.00010 0.00027 -0.00057
Ni1 -0.00046 0.00191 0.00072
Ni2 0.00043 -0.00115 0.00113
Ni3 -0.00008 0.00035 -0.00058
Ni4 0.00014 0.00070 0.00002
Ni5 -0.00011 0.00135 -0.00128
Ni6 0.00014 -0.00082 0.00241
Ni7 -0.00005 0.00019 0.00036
Ni8 -0.00008 -0.00204 -0.00277
Ni9 0.00007 0.00031 0.00052
Ni10 -0.00041 -0.00088 0.00090
Ni11 0.00080 0.00090 0.00151
Ni12 0.00026 -0.00059 0.00237
Ni13 -0.00042 0.00134 0.00034
Ni14 -0.00034 0.00007 0.00124
Ni15 -0.00013 -0.00011 -0.00032
Ni16 0.00051 0.00007 -0.00112
Ni17 -0.00041 0.00075 0.00018
Ni18 0.00017 -0.00152 0.00183
Ni19 -0.00046 0.00014 -0.00471
Ni20 0.00009 -0.00128 -0.00285
Ni21 0.00056 0.00018 0.00064
Ni22 -0.00035 0.00002 0.00147
Ni23 -0.00013 0.00174 -0.00350
Ni24 0.00092 0.00100 -0.00349
In1 0.00014 0.00030 -0.00093
In2 -0.00016 -0.00005 -0.00068
In3 0.00031 -0.00172 0.00528
In4 -0.00141 0.01021 0.00351
In5 0.00078 0.00229 0.00006
In6 0.00001 -0.00005 0.00170
In7 0.00008 0.00123 0.00252
In8 -0.00045 0.00029 0.00849
In9 -0.00008 0.00107 -0.00321
In10 -0.00019 -0.00029 -0.00047
In11 0.00257 -0.02388 -0.02514
In12 0.00006 -0.00451 0.00192
In13 -0.00013 0.00203 -0.00940
In14 -0.00196 0.01422 0.00868
In15 0.00018 0.00020 0.00441
In16 -0.00017 0.00137 0.00338

In11 moved by 0.00048 0.00090 -0.01497
Si1 -0.00006 -0.00400 -0.00263
Si2 0.00014 0.00166 0.00129
Si3 -0.00005 -0.00063 0.00142
Si4 0.00030 0.00061 -0.00278
Si5 -0.00002 -0.00086 -0.00192
Si6 -0.00007 -0.00051 -0.00068
Si7 -0.00002 -0.00137 -0.00215
Si8 -0.00006 0.00462 0.00373
Si9 0.00016 -0.00170 0.00003
Si10 0.00001 -0.00015 -0.00187
Si11 0.00015 0.00006 0.00333
Si12 0.00000 -0.00079 -0.00180
Si13 -0.00015 -0.00076 -0.00087
Si14 -0.00047 -0.00393 -0.00700
Si15 -0.00016 0.00021 -0.00332
Si16 0.00030 0.00078 -0.00204
Si17 0.00018 0.00003 0.00151
Si18 0.00011 -0.00045 -0.00308
Si19 0.00148 0.00209 0.00362
Si20 -0.00001 0.00081 0.00192
Si21 -0.00012 -0.00039 0.00260
Si22 -0.00233 -0.00033 0.00025
Si23 0.00041 0.00049 0.01003
Si24 0.00009 0.00027 -0.00066
Ni1 -0.00045 0.00166 0.00013
Ni2 0.00043 -0.00114 0.00131
Ni3 -0.00007 0.00037 -0.00046
Ni4 0.00017 0.00077 0.00105
Ni5 -0.00009 0.00143 -0.00097
Ni6 0.00012 -0.00102 0.00245
Ni7 -0.00006 0.00015 0.00042
Ni8 0.00003 -0.00342 0.00100
Ni9 0.00008 0.00037 0.00060
Ni10 -0.00040 -0.00089 0.00108
Ni11 0.00082 0.00067 0.00281
Ni12 0.00025 -0.00057 0.00242
Ni13 -0.00039 0.00132 0.00053
Ni14 -0.00014 0.00018 0.00158
Ni15 -0.00011 -0.00005 -0.00029
Ni16 0.00053 0.00011 -0.00100
Ni17 -0.00042 0.00096 0.00021
Ni18 0.00021 -0.00156 0.00211
Ni19 -0.00083 0.00079 -0.00397
Ni20 0.00008 -0.00125 -0.00282
Ni21 0.00075 -0.00002 0.00132
Ni22 -0.00001 0.00004 0.00171
Ni23 -0.00012 0.00173 -0.00346
Ni24 0.00093 -0.00003 -0.00186
In1 0.00013 0.00024 -0.00121
In2 -0.00015 0.00002 -0.00025
In3 -0.00050 0.00059 -0.00977
In4 0.00111 -0.00761 -0.00122
In5 0.00074 0.00054 -0.00240
In6 0.00002 -0.00005 0.00168
In7 0.00007 0.00125 0.00253
In8 -0.00090 -0.00002 -0.00889
In9 -0.00014 0.00103 -0.00317
In10 -0.00014 -0.00028 -0.00069
In11 -0.00235 0.01899 0.02800
In12 0.00005 -0.00455 0.00191
In13 -0.00013 0.00198 -0.00943
In14 0.00102 -0.00887 -0.00909
In15 0.00023 -0.00108 0.00378
In16 -0.00016 0.00142 0.00342

In12 moved by 0.01500 0.00000 -0.00028
Si1 -0.00007 -0.00384 -0.00284
Si2 0.00011 0.00169 0.00141
Si3 -0.00004 -0.00062 0.00146
Si4 0.00031 0.00065 -0.00273
Si5 -0.00001 -0.00087 -0.00229
Si6 -0.00008 -0.00060 -0.00054
Si7 -0.00007 -0.00138 -0.00213
Si8 -0.00005 0.00465 0.00454
Si9 0.00015 -0.00178 0.00006
Si10 -0.00005 -0.00014 -0.00187
Si11 0.00058 0.00004 0.00332
Si12 -0.00004 -0.00062 -0.00085
Si13 -0.00012 -0.00077 -0.00079
Si14 -0.00036 -0.00382 -0.00692
Si15 -0.00021 0.00018 -0.00323
Si16 0.00029 0.00077 -0.00201
Si17 0.00016 0.00006 0.00168
Si18 0.00014 -0.00037 -0.00307
Si19 0.00157 0.00213 0.00414
Si20 0.00008 0.00083 0.00192
Si21 -0.00031 -0.00039 0.00261
Si22 -0.00249 -0.00053 0.00037
Si23 0.00042 -0.00035 0.01023
Si24 0.00002 0.00028 -0.00060
Ni1 -0.00046 0.00178 0.00043
Ni2 0.00041 -0.00114 0.00120
Ni3 -0.00008 0.00035 -0.00052
Ni4 0.00015 0.00074 0.00053
Ni5 -0.00007 0.00139 -0.00112
Ni6 0.00014 -0.00091 0.00244
Ni7 -0.00008 0.00017 0.00040
Ni8 -0.00002 -0.00273 -0.00089
Ni9 0.00026 0.00033 0.00056
Ni10 -0.00053 -0.00087 0.00100
Ni11 0.00080 0.00079 0.00215
Ni12 -0.00007 -0.00057 0.00239
Ni13 -0.00039 0.00134 0.00044
Ni14 -0.00026 0.00013 0.00140
Ni15 -0.00030 -0.00007 -0.00030
Ni16 0.00053 0.00009 -0.00105
Ni17 -0.00041 0.00085 0.00019
Ni18 0.00014 -0.00154 0.00198
Ni19 -0.00064 0.00047 -0.00434
Ni20 -0.00020 -0.00126 -0.00286
Ni21 0.00066 0.00009 0.00098
Ni22 -0.00018 0.00003 0.00158
Ni23 -0.00061 0.00174 -0.00346
Ni24 0.00092 0.00049 -0.00268
In1 0.00014 0.00026 -0.00105
In2 -0.00019 -0.00002 -0.00047
In3 -0.00011 -0.00050 -0.00253
In4 -0.00017 0.00135 0.00105
In5 0.00076 0.00142 -0.00113
In6 -0.00269 -0.00011 0.00155
In7 0.00328 0.00124 0.00254
In8 -0.00067 0.00006 0.00004
In9 -0.00013 0.00104 -0.00319
In10 -0.00014 -0.00028 -0.00058
In11 0.00011 -0.00233 0.00154
In12 -0.01269 -0.00424 0.00274
In13 -0.00248 0.00199 -0.00934
In14 -0.00045 0.00251 -0.00021
In15 0.00020 -0.00045 0.00408
In16 0.01561 0.00115 0.00262

In12 moved by -0.01500 0.00000 0.00028
Si1 -0.00005 -0.00383 -0.00283
Si2 0.00017 0.00171 0.00142
Si3 -0.00004 -0.00064 0.00147
Si4 0.00028 0.00064 -0.00273
Si5 -0.00002 -0.00085 -0.00225
Si6 -0.00008 -0.00059 -0.00053
Si7 0.00004 -0.00139 -0.00212
Si8 -0.00005 0.00464 0.00453
Si9 0.00016 -0.00177 0.00006
Si10 0.00007 -0.00013 -0.00186
Si11 -0.00029 0.00003 0.00334
Si12 -0.00004 -0.00063 -0.00086
Si13 -0.00013 -0.00079 -0.00075
Si14 -0.00038 -0.00385 -0.00693
Si15 -0.00020 0.00018 -0.00322
Si16 0.00029 0.00079 -0.00199
Si17 0.00017 0.00006 0.00168
Si18 0.00010 -0.00036 -0.00308
Si19 0.00156 0.00218 0.00414
Si20 -0.00006 0.00084 0.00194
Si21 0.00006 -0.00040 0.00258
Si22 -0.00249 -0.00054 0.00035
Si23 0.00043 -0.00034 0.01021
Si24 0.00018 0.00028 -0.00061
Ni1 -0.00046 0.00178 0.00043
Ni2 0.00045 -0.00116 0.00123
Ni3 -0.00008 0.00037 -0.00053
Ni4 0.00016 0.00072 0.00052
Ni5 -0.00013 0.00139 -0.00113
Ni6 0.00013 -0.00093 0.00242
Ni7 -0.00003 0.00017 0.00038
Ni8 -0.00003 -0.00272 -0.00086
Ni9 -0.00011 0.00035 0.00055
Ni10 -0.00028 -0.00089 0.00098
Ni11 0.00082 0.00078 0.00215
Ni12 0.00057 -0.00058 0.00239
Ni13 -0.00042 0.00132 0.00043
Ni14 -0.00023 0.00013 0.00141
Ni15 0.00006 -0.00008 -0.00031
Ni16 0.00051 0.00009 -0.00107
Ni17 -0.00041 0.00086 0.00019
Ni18 0.00024 -0.00154 0.00196
Ni19 -0.00064 0.00047 -0.00434
Ni20 0.00036 -0.00126 -0.00282
Ni21 0.00066 0.00007 0.00098
Ni22 -0.00018 0.00004 0.00160
Ni23 0.00036 0.00174 -0.00349
Ni24 0.00093 0.00048 -0.00268
In1 0.00012 0.00027 -0.00108
In2 -0.00013 -0.00002 -0.00047
In3 -0.00011 -0.00049 -0.00252
In4 -0.00020 0.00134 0.00105
In5 0.00076 0.00143 -0.00112
In6 0.00272 -0.00004 0.00161
In7 -0.00313 0.00124 0.00261
In8 -0.00066 0.00007 0.00006
In9 -0.00009 0.00105 -0.00320
In10 -0.00018 -0.00029 -0.00058
In11 0.00011 -0.00236 0.00153
In12 0.01282 -0.00427 0.00214
In13 0.00223 0.00201 -0.00944
In14 -0.00042 0.00254 -0.00021
In15 0.00020 -0.00046 0.00408
In16 -0.01596 0.00113 0.00322

In12 moved by -0.00002 0.01500 -0.00033
Si1 -0.00006 -0.00385 -0.00289
Si2 0.00014 0.00187 0.00156
Si3 -0.00004 -0.00068 0.00149
Si4 0.00028 0.00066 -0.00267
Si5 0.00000 -0.00091 -0.00229
Si6 -0.00008 -0.00063 -0.00047
Si7 -0.00001 -0.00140 -0.00175
Si8 -0.00005 0.00470 0.00460
Si9 0.00016 -0.00181 0.00009
Si10 -0.00001 0.00005 -0.00306
Si11 0.00013 -0.00085 0.00254
Si12 -0.00004 -0.00062 -0.00082
Si13 -0.00011 -0.00068 -0.00063
Si14 -0.00038 -0.00382 -0.00696
Si15 -0.00020 0.00015 -0.00326
Si16 0.00029 0.00082 -0.00200
Si17 0.00018 0.00010 0.00168
Si18 0.00012 -0.00031 -0.00306
Si19 0.00158 0.00211 0.00414
Si20 0.00001 0.00035 0.00214
Si21 -0.00012 -0.00030 0.00295
Si22 -0.00249 -0.00054 0.00034
Si23 0.00043 -0.00035 0.01021
Si24 0.00007 0.00173 -0.00124
Ni1 -0.00045 0.00185 0.00051
Ni2 0.00043 -0.00107 0.00095
Ni3 -0.00008 0.00030 -0.00053
Ni4 0.00016 0.00079 0.00055
Ni5 -0.00010 0.00137 -0.00121
Ni6 0.00013 -0.00091 0.00226
Ni7 -0.00007 -0.00111 0.00009
Ni8 -0.00003 -0.00274 -0.00102
Ni9 0.00007 0.00021 0.00031
Ni10 -0.00040 -0.00099 0.00075
Ni11 0.00080 0.00078 0.00215
Ni12 0.00030 -0.00099 0.00510
Ni13 -0.00041 0.00123 0.00076
Ni14 -0.00024 0.00015 0.00142
Ni15 -0.00012 0.00029 -0.00018
Ni16 0.00051 -0.00018 -0.00153
Ni17 -0.00042 0.00082 0.00017
Ni18 0.00019 -0.00157 0.00182
Ni19 -0.00065 0.00047 -0.00430
Ni20 0.00009 -0.00057 -0.00279
Ni21 0.00065 0.00006 0.00098
Ni22 -0.00017 0.00005 0.00160
Ni23 -0.00013 0.00107 -0.00388
Ni24 0.00091 0.00050 -0.00270
In1 0.00014 0.00018 -0.00099
In2 -0.00016 0.00007 -0.00047
In3 -0.00010 -0.00046 -0.00252
In4 -0.00017 0.00141 0.00103
In5 0.00075 0.00145 -0.00106
In6 0.00013 0.03240 0.00917
In7 0.00003 -0.00248 0.00122
In8 -0.00067 0.00006 0.00004
In9 -0.00012 0.00103 -0.00317
In10 -0.00016 -0.00025 -0.00058
In11 0.00010 -0.00237 0.00155
In12 -0.00026 -0.03953 -0.01718
In13 -0.00017 0.00356 -0.01284
In14 -0.00045 0.00248 -0.00019
In15 0.00020 -0.00047 0.00406
In16 0.00015 0.00730 0.02002

In12 moved by 0.00002 -0.01500 0.00033
Si1 -0.00006 -0.00382 -0.00278
Si2 0.00014 0.00152 0.00126
Si3 -0.00004 -0.00058 0.00144
Si4 0.00031 0.00064 -0.00279
Si5 -0.00003 -0.00080 -0.00225
Si6 -0.00008 -0.00056 -0.00060
Si7 -0.00002 -0.00136 -0.00249
Si8 -0.00005 0.00459 0.00447
Si9 0.00015 -0.00174 0.00003
Si10 0.00003 -0.00031 -0.00065
Si11 0.00016 0.00092 0.00413
Si12 -0.00004 -0.00063 -0.00089
Si13 -0.00014 -0.00089 -0.00091
Si14 -0.00037 -0.00385 -0.00690
Si15 -0.00021 0.00020 -0.00319
Si16 0.00030 0.00073 -0.00200
Si17 0.00015 0.00001 0.00168
Si18 0.00013 -0.00042 -0.00309
Si19 0.00156 0.00220 0.00414
Si20 0.00002 0.00131 0.00170
Si21 -0.00013 -0.00049 0.00222
Si22 -0.00249 -0.00054 0.00038
Si23 0.00042 -0.00034 0.01023
Si24 0.00012 -0.00116 0.00005
Ni1 -0.00047 0.00172 0.00036
Ni2 0.00043 -0.00122 0.00149
Ni3 -0.00008 0.00042 -0.00052
Ni4 0.00015 0.00067 0.00049
Ni5 -0.00010 0.00142 -0.00105
Ni6 0.00014 -0.00093 0.00260
Ni7 -0.00004 0.00145 0.00062
Ni8 -0.00002 -0.00271 -0.00073
Ni9 0.00008 0.00046 0.00082
Ni10 -0.00041 -0.00077 0.00122
Ni11 0.00082 0.00078 0.00215
Ni12 0.00020 -0.00020 -0.00031
Ni13 -0.00040 0.00144 0.00013
Ni14 -0.00024 0.00011 0.00139
Ni15 -0.00012 -0.00045 -0.00043
Ni16 0.00053 0.00036 -0.00060
Ni17 -0.00040 0.00090 0.00020
Ni18 0.00019 -0.00152 0.00211
Ni19 -0.00064 0.00048 -0.00438
Ni20 0.00008 -0.00196 -0.00287
Ni21 0.00066 0.00010 0.00099
Ni22 -0.00018 0.00001 0.00158
Ni23 -0.00013 0.00239 -0.00308
Ni24 0.00093 0.00047 -0.00266
In1 0.00013 0.00036 -0.00114
In2 -0.00016 -0.00011 -0.00046
In3 -0.00012 -0.00053 -0.00253
In4 -0.00020 0.00129 0.00108
In5 0.00077 0.00140 -0.00119
In6 -0.00008 -0.03226 -0.00426
In7 0.00012 0.00501 0.00374
In8 -0.00066 0.00008 0.00006
In9 -0.00010 0.00107 -0.00320
In10 -0.00017 -0.00032 -0.00058
In11 0.00011 -0.00232 0.00152
In12 0.00035 0.03007 0.01986
In13 -0.00008 0.00043 -0.00610
In14 -0.00042 0.00257 -0.00024
In15 0.00020 -0.00044 0.00410
In16 -0.00048 -0.00435 -0.01335

In12 moved by -0.00048 -0.00090 0.01497
Si1 -0.00006 -0.00388 -0.00284
Si2 0.00014 0.00138 0.00134
Si3 -0.00003 -0.00059 0.00163
Si4 0.00029 0.00065 -0.00273
Si5 -0.00002 -0.00082 -0.00227
Si6 -0.00008 -0.00070 -0.00059
Si7 0.00001 -0.00100 -0.00128
Si8 -0.00005 0.00470 0.00460
Si9 0.00016 -0.00180 -0.00001
Si10 0.00004 -0.00082 -0.00018
Si11 0.00013 0.00260 0.00338
Si12 -0.00005 -0.00059 -0.00080
Si13 -0.00011 -0.00088 -0.00087
Si14 -0.00039 -0.00383 -0.00690
Si15 -0.00019 0.00015 -0.00321
Si16 0.00029 0.00089 -0.00205
Si17 0.00016 0.00019 0.00171
Si18 0.00012 -0.00033 -0.00295
Si19 0.00157 0.00216 0.00415
Si20 0.00001 0.00087 0.00183
Si21 -0.00010 -0.00073 0.00392
Si22 -0.00250 -0.00056 0.00036
Si23 0.00041 -0.00031 0.01023
Si24 0.00012 0.00134 0.00098
Ni1 -0.00046 0.00181 0.00035
Ni2 0.00044 -0.00133 0.00148
Ni3 -0.00008 0.00034 -0.00053
Ni4 0.00016 0.00075 0.00054
Ni5 -0.00009 0.00140 -0.00074
Ni6 0.00014 -0.00081 0.00261
Ni7 -0.00011 -0.00050 -0.00315
Ni8 -0.00003 -0.00276 -0.00097
Ni9 0.00004 0.00056 -0.00070
Ni10 -0.00040 -0.00056 0.00119
Ni11 0.00082 0.00078 0.00218
Ni12 0.00023 0.00039 0.00114
Ni13 -0.00040 0.00131 0.00075
Ni14 -0.00024 0.00015 0.00130
Ni15 -0.00012 -0.00014 -0.00045
Ni16 0.00050 0.00022 -0.00124
Ni17 -0.00042 0.00089 0.00020
Ni18 0.00020 -0.00164 0.00189
Ni19 -0.00062 0.00048 -0.00438
Ni20 0.00005 -0.00125 -0.00564
Ni21 0.00068 0.00012 0.00094
Ni22 -0.00018 -0.00002 0.00159
Ni23 -0.00018 0.00197 -0.00717
Ni24 0.00091 0.00049 -0.00264
In1 0.00012 0.00022 -0.00138
In2 -0.00016 0.00005 -0.00055
In3 -0.00011 -0.00050 -0.00252
In4 -0.00020 0.00137 0.00105
In5 0.00077 0.00142 -0.00109
In6 0.00044 0.00318 0.02075
In7 0.00010 0.00172 0.01098
In8 -0.00066 0.00007 0.00001
In9 -0.00013 0.00110 -0.00325
In10 -0.00015 -0.00030 -0.00081
In11 0.00010 -0.00236 0.00154
In12 -0.00029 -0.02193 -0.05262
In13 0.00017 -0.00394 0.00095
In14 -0.00044 0.00251 -0.00022
In15 0.00021 -0.00045 0.00412
In16 -0.00046 0.01709 0.02707

In12 moved by 0.00048 0.00090 -0.01497
Si1 -0.00006 -0.00379 -0.00282
Si2 0.00014 0.00202 0.00147
Si3 -0.00005 -0.00068 0.00132
Si4 0.00030 0.00065 -0.00272
Si5 -0.00001 -0.00089 -0.00226
Si6 -0.00008 -0.00048 -0.00049
Si7 -0.00004 -0.00176 -0.00292
Si8 -0.00005 0.00458 0.00447
Si9 0.00015 -0.00175 0.00013
Si10 -0.00002 0.00055 -0.00355
Si11 0.00016 -0.00250 0.00339
Si12 -0.00004 -0.00066 -0.00091
Si13 -0.00014 -0.00068 -0.00069
Si14 -0.00035 -0.00383 -0.00696
Si15 -0.00022 0.00021 -0.00325
Si16 0.00030 0.00066 -0.00196
Si17 0.00017 -0.00007 0.00166
Si18 0.00013 -0.00040 -0.00320
Si19 0.00157 0.00215 0.00413
Si20 0.00001 0.00077 0.00200
Si21 -0.00015 -0.00007 0.00121
Si22 -0.00248 -0.00052 0.00036
Si23 0.00043 -0.00038 0.01021
Si24 0.00007 -0.00075 -0.00227
Ni1 -0.00046 0.00176 0.00051
Ni2 0.00042 -0.00096 0.00096
Ni3 -0.00008 0.00038 -0.00052
Ni4 0.00015 0.00071 0.00050
Ni5 -0.00011 0.00139 -0.00151
Ni6 0.00013 -0.00103 0.00225
Ni7 0.00001 0.00079 0.00384
Ni8 -0.00002 -0.00270 -0.00078
Ni9 0.00010 0.00013 0.00179
Ni10 -0.00040 -0.00120 0.00080
Ni11 0.00080 0.00078 0.00212
Ni12 0.00028 -0.00157 0.00368
Ni13 -0.00041 0.00135 0.00012
Ni14 -0.00025 0.00010 0.00152
Ni15 -0.00012 -0.00003 -0.00016
Ni16 0.00054 -0.00001 -0.00086
Ni17 -0.00040 0.00082 0.00019
Ni18 0.00018 -0.00144 0.00205
Ni19 -0.00067 0.00046 -0.00430
Ni20 0.00012 -0.00127 -0.00003
Ni21 0.00063 0.00004 0.00103
Ni22 -0.00018 0.00008 0.00159
Ni23 -0.00006 0.00151 0.00036
Ni24 0.00094 0.00048 -0.00271
In1 0.00014 0.00033 -0.00075
In2 -0.00016 -0.00009 -0.00038
In3 -0.00011 -0.00049 -0.00254
In4 -0.00017 0.00132 0.00105
In5 0.00076 0.00143 -0.00116
In6 -0.00039 -0.00337 -0.01701
In7 0.00004 0.00078 -0.00561
In8 -0.00067 0.00007 0.00008
In9 -0.00009 0.00099 -0.00314
In10 -0.00018 -0.00028 -0.00035
In11 0.00011 -0.00234 0.00153
In12 0.00031 0.01326 0.05717
In13 -0.00044 0.00833 -0.02060
In14 -0.00044 0.00254 -0.00020
In15 0.00019 -0.00046 0.00405
In16 0.00020 -0.01496 -0.02093

In13 moved by 0.01500 0.00000 -0.00028
Si1 -0.00005 -0.00383 -0.00283
Si2 0.00013 0.00171 0.00141
Si3 -0.00002 -0.00064 0.00147
Si4 0.00029 0.00064 -0.00273
Si5 -0.00002 -0.00085 -0.00226
Si6 -0.00012 -0.00059 -0.00054
Si7 -0.00005 -0.00139 -0.00212
Si8 -0.00005 0.00464 0.00453
Si9 0.00015 -0.00177 0.00006
Si10 0.00005 -0.00013 -0.00187
Si11 0.00013 0.00003 0.00333
Si12 -0.00003 -0.00063 -0.00087
Si13 0.00025 -0.00078 -0.00075
Si14 -0.00038 -0.00384 -0.00694
Si15 -0.00021 0.00018 -0.00323
Si16 0.00015 0.00077 -0.00199
Si17 0.00030 0.00006 0.00167
Si18 0.00019 -0.00038 -0.00309
Si19 0.00157 0.00217 0.00414
Si20 0.00086 0.00083 0.00190
Si21 0.00247 -0.00037 0.00257
Si22 -0.00249 -0.00055 0.00036
Si23 0.00042 -0.00034 0.01021
Si24 0.01451 0.00006 -0.00118
Ni1 -0.00045 0.00179 0.00043
Ni2 0.00042 -0.00115 0.00122
Ni3 -0.00007 0.00036 -0.00052
Ni4 0.00015 0.00073 0.00052
Ni5 -0.00007 0.00140 -0.00113
Ni6 0.00014 -0.00092 0.00242
Ni7 -0.00002 0.00017 0.00040
Ni8 -0.00003 -0.00273 -0.00088
Ni9 0.00008 0.00034 0.00055
Ni10 -0.00040 -0.00088 0.00099
Ni11 0.00081 0.00079 0.00215
Ni12 0.00036 -0.00058 0.00239
Ni13 -0.00035 0.00134 0.00043
Ni14 -0.00024 0.00013 0.00141
Ni15 0.00020 -0.00008 -0.00033
Ni16 -0.00020 0.00009 -0.00106
Ni17 -0.00046 0.00086 0.00020
Ni18 0.00005 -0.00155 0.00197
Ni19 -0.00064 0.00046 -0.00434
Ni20 -0.00350 -0.00125 -0.00272
Ni21 0.00064 0.00008 0.00100
Ni22 -0.00017 0.00004 0.00159
Ni23 0.01061 0.00190 -0.00412
Ni24 0.00092 0.00050 -0.00268
In1 0.00015 0.00027 -0.00108
In2 -0.00018 -0.00002 -0.00047
In3 -0.00011 -0.00049 -0.00253
In4 -0.00019 0.00136 0.00105
In5 0.00076 0.00143 -0.00112
In6 0.00003 -0.00006 0.00170
In7 0.00002 0.00125 0.00252
In8 -0.00067 0.00006 0.00006
In9 -0.00023 0.00105 -0.00318
In10 -0.00008 -0.00029 -0.00057
In11 0.00011 -0.00235 0.00154
In12 -0.00230 -0.00450 0.00191
In13 -0.04448 0.00160 -0.00810
In14 -0.00043 0.00253 -0.00020
In15 0.00019 -0.00046 0.00408
In16 0.02157 0.00179 0.00324

In13 moved by -0.01500 0.00000 0.00028
Si1 -0.00007 -0.00384 -0.00283
Si2 0.00015 0.00169 0.00141
Si3 -0.00006 -0.00063 0.00146
Si4 0.00030 0.00065 -0.00273
Si5 -0.00001 -0.00086 -0.00228
Si6 -0.00004 -0.00060 -0.00054
Si7 0.00002 -0.00138 -0.00214
Si8 -0.00005 0.00465 0.00454
Si9 0.00015 -0.00178 0.00006
Si10 -0.00004 -0.00014 -0.00186
Si11 0.00016 0.00006 0.00333
Si12 -0.00005 -0.00062 -0.00084
Si13 -0.00050 -0.00077 -0.00079
Si14 -0.00036 -0.00383 -0.00691
Si15 -0.00020 0.00017 -0.00322
Si16 0.00044 0.00078 -0.00200
Si17 0.00003 0.00005 0.00169
Si18 0.00006 -0.00035 -0.00307
Si19 0.00157 0.00215 0.00414
Si20 -0.00084 0.00082 0.00195
Si21 -0.00273 -0.00036 0.00269
Si22 -0.00249 -0.00053 0.00036
Si23 0.00042 -0.00035 0.01023
Si24 -0.01433 -0.00003 -0.00071
Ni1 -0.00047 0.00178 0.00043
Ni2 0.00044 -0.00115 0.00121
Ni3 -0.00008 0.00036 -0.00052
Ni4 0.00015 0.00073 0.00053
Ni5 -0.00013 0.00139 -0.00112
Ni6 0.00012 -0.00092 0.00243
Ni7 -0.00009 0.00018 0.00040
Ni8 -0.00002 -0.00273 -0.00088
Ni9 0.00007 0.00034 0.00057
Ni10 -0.00040 -0.00088 0.00100
Ni11 0.00081 0.00078 0.00215
Ni12 0.00014 -0.00058 0.00240
Ni13 -0.00046 0.00133 0.00044
Ni14 -0.00025 0.00013 0.00140
Ni15 -0.00045 -0.00008 -0.00029
Ni16 0.00124 0.00009 -0.00108
Ni17 -0.00036 0.00085 0.00018
Ni18 0.00032 -0.00155 0.00196
Ni19 -0.00065 0.00048 -0.00434
Ni20 0.00367 -0.00126 -0.00289
Ni21 0.00067 0.00008 0.00097
Ni22 -0.00019 0.00003 0.00159
Ni23 -0.01087 0.00187 -0.00360
Ni24 0.00093 0.00048 -0.00269
In1 0.00010 0.00027 -0.00106
In2 -0.00014 -0.00002 -0.00047
In3 -0.00011 -0.00050 -0.00252
In4 -0.00018 0.00134 0.00105
In5 0.00076 0.00142 -0.00113
In6 -0.00001 -0.00004 0.00168
In7 0.00013 0.00123 0.00251
In8 -0.00066 0.00008 0.00004
In9 0.00001 0.00105 -0.00321
In10 -0.00025 -0.00028 -0.00058
In11 0.00011 -0.00235 0.00154
In12 0.00241 -0.00453 0.00185
In13 0.04424 0.00196 -0.00980
In14 -0.00045 0.00253 -0.00022
In15 0.00021 -0.00045 0.00409
In16 -0.02190 0.00155 0.00404

In13 moved by -0.00002 0.01500 -0.00033
Si1 -0.00006 -0.00382 -0.00288
Si2 0.00014 0.00181 0.00129
Si3 -0.00005 -0.00068 0.00142
Si4 0.00030 0.00063 -0.00277
Si5 -0.00002 -0.00085 -0.00227
Si6 -0.00007 -0.00063 -0.00041
Si7 -0.00003 -0.00155 -0.00250
Si8 -0.00005 0.00465 0.00451
Si9 0.00015 -0.00177 0.00005
Si10 0.00002 -0.00026 -0.00152
Si11 0.00013 0.00078 0.00289
Si12 -0.00004 -0.00066 -0.00085
Si13 -0.00014 -0.00103 -0.00091
Si14 -0.00037 -0.00390 -0.00689
Si15 -0.00022 0.00016 -0.00330
Si16 0.00031 0.00100 -0.00163
Si17 0.00019 -0.00004 0.00195
Si18 0.00016 -0.00036 -0.00309
Si19 0.00157 0.00226 0.00415
Si20 0.00001 0.00070 0.00241
Si21 -0.00016 0.00437 0.00129
Si22 -0.00250 -0.00057 0.00034
Si23 0.00039 -0.00034 0.01023
Si24 0.00038 0.01132 0.01312
Ni1 -0.00045 0.00178 0.00041
Ni2 0.00043 -0.00119 0.00144
Ni3 -0.00008 0.00037 -0.00050
Ni4 0.00016 0.00075 0.00055
Ni5 -0.00010 0.00133 -0.00118
Ni6 0.00014 -0.00093 0.00254
Ni7 -0.00006 0.00006 0.00036
Ni8 -0.00003 -0.00272 -0.00084
Ni9 0.00008 0.00062 0.00060
Ni10 -0.00040 -0.00092 0.00119
Ni11 0.00080 0.00078 0.00217
Ni12 0.00026 -0.00043 0.00262
Ni13 -0.00040 0.00141 -0.00020
Ni14 -0.00023 0.00012 0.00148
Ni15 -0.00011 0.00001 0.00001
Ni16 0.00049 0.00021 -0.00279
Ni17 -0.00044 0.00083 0.00005
Ni18 0.00017 -0.00165 0.00160
Ni19 -0.00063 0.00049 -0.00437
Ni20 0.00017 0.00018 0.00126
Ni21 0.00067 0.00008 0.00102
Ni22 -0.00018 0.00005 0.00157
Ni23 -0.00019 0.00097 -0.00792
Ni24 0.00092 0.00049 -0.00268
In1 0.00013 0.00026 -0.00108
In2 -0.00016 0.00000 -0.00052
In3 -0.00010 -0.00048 -0.00253
In4 -0.00016 0.00133 0.00105
In5 0.00076 0.00143 -0.00115
In6 0.00002 0.00041 0.00184
In7 0.00006 0.00112 0.00182
In8 -0.00067 0.00006 0.00002
In9 -0.00012 0.00108 -0.00312
In10 -0.00017 -0.00046 -0.00049
In11 0.00010 -0.00234 0.00156
In12 -0.00007 -0.00301 -0.00426
In13 -0.00045 -0.06210 -0.02066
In14 -0.00044 0.00253 -0.00020
In15 0.00021 -0.00049 0.00406
In16 0.00005 0.04675 0.01065

In13 moved by 0.00002 -0.01500 0.00033
Si1 -0.00006 -0.00384 -0.00278
Si2 0.00014 0.00159 0.00153
Si3 -0.00003 -0.00058 0.00151
Si4 0.00029 0.00067 -0.00269
Si5 -0.00001 -0.00086 -0.00226
Si6 -0.00009 -0.00056 -0.00066
Si7 -0.00001 -0.00121 -0.00174
Si8 -0.00005 0.00464 0.00456
Si9 0.00016 -0.00178 0.00007
Si10 -0.00001 -0.00001 -0.00221
Si11 0.00016 -0.00070 0.00380
Si12 -0.00005 -0.00059 -0.00085
Si13 -0.00011 -0.00055 -0.00063
Si14 -0.00037 -0.00377 -0.00697
Si15 -0.00019 0.00020 -0.00315
Si16 0.00028 0.00055 -0.00237
Si17 0.00014 0.00015 0.00142
Si18 0.00009 -0.00037 -0.00307
Si19 0.00157 0.00205 0.00413
Si20 0.00001 0.00098 0.00144
Si21 -0.00010 -0.00518 0.00381
Si22 -0.00248 -0.00051 0.00038
Si23 0.00046 -0.00036 0.01021
Si24 -0.00019 -0.01091 -0.01461
Ni1 -0.00046 0.00179 0.00045
Ni2 0.00043 -0.00111 0.00100
Ni3 -0.00008 0.00035 -0.00055
Ni4 0.00015 0.00071 0.00049
Ni5 -0.00010 0.00145 -0.00108
Ni6 0.00013 -0.00091 0.00232
Ni7 -0.00004 0.00029 0.00043
Ni8 -0.00003 -0.00273 -0.00091
Ni9 0.00007 0.00006 0.00052
Ni10 -0.00041 -0.00084 0.00079
Ni11 0.00082 0.00078 0.00213
Ni12 0.00025 -0.00072 0.00217
Ni13 -0.00041 0.00125 0.00105
Ni14 -0.00026 0.00014 0.00133
Ni15 -0.00013 -0.00015 -0.00061
Ni16 0.00055 -0.00005 0.00065
Ni17 -0.00038 0.00089 0.00034
Ni18 0.00021 -0.00144 0.00233
Ni19 -0.00066 0.00045 -0.00432
Ni20 0.00000 -0.00266 -0.00684
Ni21 0.00064 0.00008 0.00095
Ni22 -0.00018 0.00002 0.00161
Ni23 -0.00006 0.00236 0.00084
Ni24 0.00093 0.00049 -0.00268
In1 0.00014 0.00027 -0.00106
In2 -0.00016 -0.00003 -0.00041
In3 -0.00012 -0.00051 -0.00253
In4 -0.00020 0.00136 0.00105
In5 0.00077 0.00142 -0.00110
In6 0.00001 -0.00050 0.00150
In7 0.00009 0.00138 0.00321
In8 -0.00066 0.00008 0.00007
In9 -0.00010 0.00101 -0.00326
In10 -0.00016 -0.00010 -0.00065
In11 0.00011 -0.00236 0.00151
In12 0.00018 -0.00602 0.00833
In13 0.00019 0.06601 0.00128
In14 -0.00044 0.00252 -0.00022
In15 0.00019 -0.00042 0.00410
In16 -0.00037 -0.04367 -0.00313

In13 moved by -0.00048 -0.00090 0.01497
Si1 -0.00006 -0.00382 -0.00282
Si2 0.00014 0.00164 0.00140
Si3 -0.00004 -0.00055 0.00149
Si4 0.00030 0.00063 -0.00277
Si5 -0.00002 -0.00085 -0.00221
Si6 -0.00007 -0.00063 -0.00062
Si7 -0.00001 -0.00143 -0.00197
Si8 -0.00005 0.00464 0.00456
Si9 0.00015 -0.00177 0.00004
Si10 0.00002 -0.00004 -0.00144
Si11 0.00015 -0.00007 0.00372
Si12 -0.00004 -0.00063 -0.00085
Si13 -0.00012 0.00015 0.00004
Si14 -0.00035 -0.00382 -0.00693
Si15 -0.00022 0.00018 -0.00321
Si16 0.00030 0.00053 -0.00163
Si17 0.00015 0.00001 0.00142
Si18 0.00013 -0.00038 -0.00325
Si19 0.00159 0.00214 0.00414
Si20 0.00003 0.00095 0.00433
Si21 -0.00015 -0.00178 0.01028
Si22 -0.00249 -0.00050 0.00033
Si23 0.00040 -0.00041 0.01025
Si24 -0.00039 0.01101 0.00826
Ni1 -0.00046 0.00182 0.00041
Ni2 0.00044 -0.00107 0.00135
Ni3 -0.00007 0.00035 -0.00054
Ni4 0.00015 0.00073 0.00048
Ni5 -0.00011 0.00141 -0.00129
Ni6 0.00013 -0.00097 0.00242
Ni7 -0.00007 0.00016 -0.00007
Ni8 -0.00001 -0.00274 -0.00088
Ni9 0.00008 0.00015 0.00074
Ni10 -0.00041 -0.00092 0.00074
Ni11 0.00080 0.00080 0.00216
Ni12 0.00023 -0.00078 0.00158
Ni13 -0.00042 0.00125 0.00036
Ni14 -0.00026 0.00013 0.00147
Ni15 -0.00014 -0.00011 -0.00064
Ni16 0.00054 -0.00035 -0.00172
Ni17 -0.00042 0.00086 0.00019
Ni18 0.00022 -0.00177 0.00198
Ni19 -0.00066 0.00046 -0.00431
Ni20 0.00068 0.00378 0.02012
Ni21 0.00067 0.00006 0.00103
Ni22 -0.00018 0.00005 0.00158
Ni23 -0.00046 -0.00492 0.00848
Ni24 0.00093 0.00050 -0.00272
In1 0.00012 0.00025 -0.00108
In2 -0.00014 -0.00001 -0.00040
In3 -0.00011 -0.00045 -0.00254
In4 -0.00016 0.00136 0.00106
In5 0.00076 0.00143 -0.00112
In6 0.00003 0.00103 0.00268
In7 0.00009 0.00052 0.00312
In8 -0.00067 0.00006 0.00001
In9 -0.00010 0.00101 -0.00320
In10 -0.00015 -0.00023 -0.00056
In11 0.00011 -0.00234 0.00155
In12 0.00040 -0.00792 0.01331
In13 0.00090 -0.00605 -0.07441
In14 -0.00044 0.00250 -0.00021
In15 0.00019 -0.00046 0.00407
In16 -0.00133 0.00524 0.00224

In13 moved by 0.00048 0.00090 -0.01497
Si1 -0.00006 -0.00384 -0.00285
Si2 0.00014 0.00176 0.00143
Si3 -0.00004 -0.00072 0.00145
Si4 0.00029 0.00066 -0.00268
Si5 -0.00001 -0.00086 -0.00232
Si6 -0.00008 -0.00056 -0.00046
Si7 -0.00002 -0.00132 -0.00227
Si8 -0.00005 0.00465 0.00451
Si9 0.00016 -0.00178 0.00008
Si10 0.00000 -0.00024 -0.00230
Si11 0.00014 0.00015 0.00301
Si12 -0.00004 -0.00062 -0.00086
Si13 -0.00012 -0.00170 -0.00161
Si14 -0.00039 -0.00384 -0.00693
Si15 -0.00019 0.00018 -0.00325
Si16 0.00028 0.00102 -0.00239
Si17 0.00018 0.00010 0.00197
Si18 0.00011 -0.00035 -0.00290
Si19 0.00155 0.00217 0.00414
Si20 -0.00001 0.00070 -0.00055
Si21 -0.00010 0.00104 -0.00529
Si22 -0.00249 -0.00057 0.00039
Si23 0.00044 -0.00029 0.01019
Si24 0.00065 -0.01079 -0.00959
Ni1 -0.00045 0.00175 0.00045
Ni2 0.00042 -0.00122 0.00109
Ni3 -0.00008 0.00037 -0.00051
Ni4 0.00016 0.00074 0.00056
Ni5 -0.00009 0.00138 -0.00097
Ni6 0.00014 -0.00088 0.00243
Ni7 -0.00003 0.00017 0.00084
Ni8 -0.00004 -0.00272 -0.00087
Ni9 0.00007 0.00053 0.00038
Ni10 -0.00040 -0.00084 0.00125
Ni11 0.00082 0.00076 0.00214
Ni12 0.00027 -0.00037 0.00323
Ni13 -0.00039 0.00141 0.00053
Ni14 -0.00023 0.00012 0.00134
Ni15 -0.00011 -0.00005 0.00002
Ni16 0.00050 0.00053 -0.00041
Ni17 -0.00040 0.00086 0.00020
Ni18 0.00016 -0.00130 0.00195
Ni19 -0.00062 0.00048 -0.00438
Ni20 -0.00056 -0.00680 -0.02778
Ni21 0.00065 0.00010 0.00093
Ni22 -0.00017 0.00002 0.00160
Ni23 0.00028 0.00872 -0.01601
Ni24 0.00092 0.00048 -0.00264
In1 0.00014 0.00029 -0.00106
In2 -0.00018 -0.00003 -0.00053
In3 -0.00012 -0.00054 -0.00251
In4 -0.00020 0.00134 0.00104
In5 0.00076 0.00142 -0.00113
In6 0.00000 -0.00112 0.00068
In7 0.00005 0.00200 0.00182
In8 -0.00066 0.00008 0.00008
In9 -0.00012 0.00108 -0.00319
In10 -0.00017 -0.00033 -0.00058
In11 0.00010 -0.00236 0.00152
In12 -0.00026 -0.00148 -0.00858
In13 -0.00120 0.01106 0.05810
In14 -0.00043 0.00255 -0.00021
In15 0.00021 -0.00045 0.00409
In16 0.00094 -0.00269 0.00416

In14 moved by 0.01500 0.00000 -0.00028
Si1 -0.00005 -0.00386 -0.00282
Si2 0.00012 0.00168 0.00141
Si3 -0.00004 -0.00063 0.00149
Si4 0.00023 0.00066 -0.00272
Si5 -0.00002 -0.00085 -0.00229
Si6 -0.00009 -0.00061 -0.00054
Si7 -0.00003 -0.00135 -0.00210
Si8 0.00004 0.00466 0.00448
Si9 0.00023 -0.00182 0.00000
Si10 0.00002 -0.00013 -0.00187
Si11 0.00016 0.00003 0.00334
Si12 0.00022 -0.00072 -0.00086
Si13 -0.00011 -0.00081 -0.00076
Si14 -0.00038 -0.00396 -0.00691
Si15 -0.00025 0.00018 -0.00324
Si16 0.00029 0.00078 -0.00197
Si17 0.00017 0.00005 0.00167
Si18 0.00016 -0.00034 -0.00315
Si19 0.00172 0.00247 0.00418
Si20 0.00002 0.00085 0.00194
Si21 -0.00012 -0.00038 0.00260
Si22 -0.00281 -0.00087 0.00034
Si23 0.00003 -0.00012 0.00985
Si24 0.00008 0.00026 -0.00060
Ni1 -0.00043 0.00179 0.00039
Ni2 0.00044 -0.00115 0.00122
Ni3 0.00000 0.00035 -0.00049
Ni4 0.00016 0.00077 0.00056
Ni5 -0.00009 0.00140 -0.00115
Ni6 0.00018 -0.00091 0.00244
Ni7 -0.00005 0.00017 0.00040
Ni8 -0.00012 -0.00272 -0.00074
Ni9 0.00006 0.00036 0.00055
Ni10 -0.00040 -0.00090 0.00097
Ni11 0.00058 0.00075 0.00215
Ni12 0.00024 -0.00058 0.00239
Ni13 -0.00042 0.00132 0.00039
Ni14 -0.00029 0.00018 0.00117
Ni15 -0.00011 -0.00007 -0.00030
Ni16 0.00052 0.00010 -0.00109
Ni17 -0.00038 0.00081 0.00025
Ni18 0.00019 -0.00153 0.00199
Ni19 -0.00034 0.00037 -0.00485
Ni20 0.00007 -0.00128 -0.00287
Ni21 0.00073 -0.00007 0.00094
Ni22 -0.00025 0.00001 0.00216
Ni23 -0.00011 0.00173 -0.00348
Ni24 0.00083 0.00078 -0.00263
In1 0.00011 0.00027 -0.00106
In2 -0.00015 -0.00004 -0.00046
In3 0.01053 -0.00002 -0.00181
In4 -0.00197 0.00139 0.00166
In5 0.00033 0.00152 -0.00105
In6 0.00002 -0.00003 0.00168
In7 0.00006 0.00124 0.00255
In8 -0.00072 0.00002 -0.00003
In9 -0.00011 0.00106 -0.00315
In10 -0.00019 -0.00029 -0.00060
In11 0.01129 -0.00359 -0.00010
In12 0.00004 -0.00455 0.00191
In13 -0.00012 0.00201 -0.00942
In14 -0.01789 0.00340 0.00048
In15 -0.00168 -0.00064 0.00413
In16 -0.00017 0.00141 0.00339

In14 moved by -0.01500 0.00000 0.00028
Si1 -0.00007 -0.00381 -0.00284
Si2 0.00015 0.00172 0.00141
Si3 -0.00004 -0.00064 0.00144
Si4 0.00036 0.00064 -0.00274
Si5 -0.00002 -0.00086 -0.00225
Si6 -0.00007 -0.00058 -0.00054
Si7 0.00000 -0.00140 -0.00214
Si8 -0.00014 0.00463 0.00459
Si9 0.00008 -0.00173 0.00012
Si10 -0.00001 -0.00013 -0.00186
Si11 0.00013 0.00005 0.00335
Si12 -0.00030 -0.00055 -0.00084
Si13 -0.00013 -0.00076 -0.00079
Si14 -0.00036 -0.00371 -0.00694
Si15 -0.00016 0.00018 -0.00322
Si16 0.00030 0.00078 -0.00204
Si17 0.00016 0.00006 0.00169
Si18 0.00009 -0.00039 -0.00301
Si19 0.00142 0.00185 0.00409
Si20 0.00000 0.00082 0.00192
Si21 -0.00013 -0.00040 0.00257
Si22 -0.00218 -0.00021 0.00038
Si23 0.00081 -0.00053 0.01057
Si24 0.00011 0.00028 -0.00063
Ni1 -0.00049 0.00178 0.00047
Ni2 0.00042 -0.00114 0.00122
Ni3 -0.00016 0.00037 -0.00056
Ni4 0.00014 0.00070 0.00049
Ni5 -0.00010 0.00139 -0.00111
Ni6 0.00009 -0.00093 0.00242
Ni7 -0.00005 0.00017 0.00038
Ni8 0.00007 -0.00273 -0.00101
Ni9 0.00008 0.00032 0.00056
Ni10 -0.00041 -0.00087 0.00101
Ni11 0.00104 0.00081 0.00214
Ni12 0.00026 -0.00057 0.00240
Ni13 -0.00039 0.00134 0.00048
Ni14 -0.00020 0.00008 0.00164
Ni15 -0.00013 -0.00009 -0.00032
Ni16 0.00052 0.00009 -0.00104
Ni17 -0.00044 0.00091 0.00012
Ni18 0.00019 -0.00155 0.00195
Ni19 -0.00093 0.00057 -0.00381
Ni20 0.00010 -0.00126 -0.00280
Ni21 0.00058 0.00022 0.00104
Ni22 -0.00011 0.00006 0.00104
Ni23 -0.00014 0.00174 -0.00348
Ni24 0.00102 0.00018 -0.00276
In1 0.00015 0.00026 -0.00107
In2 -0.00017 0.00000 -0.00047
In3 -0.01073 -0.00045 -0.00270
In4 0.00162 0.00131 0.00058
In5 0.00119 0.00135 -0.00120
In6 0.00001 -0.00007 0.00169
In7 0.00009 0.00124 0.00250
In8 -0.00061 0.00011 0.00013
In9 -0.00011 0.00103 -0.00323
In10 -0.00014 -0.00028 -0.00056
In11 -0.01109 -0.00161 0.00261
In12 0.00007 -0.00452 0.00192
In13 -0.00014 0.00201 -0.00941
In14 0.01699 0.00163 -0.00078
In15 0.00208 -0.00028 0.00379
In16 -0.00017 0.00138 0.00341

In14 moved by -0.00002 0.01500 -0.00033
Si1 -0.00006 -0.00401 -0.00294
Si2 0.00013 0.00167 0.00139
Si3 -0.00003 -0.00066 0.00148
Si4 0.00028 0.00066 -0.00272
Si5 -0.00002 -0.00083 -0.00223
Si6 -0.00008 -0.00053 -0.00055
Si7 -0.00002 -0.00135 -0.00213
Si8 -0.00005 0.00465 0.00392
Si9 0.00015 -0.00186 0.00010
Si10 0.00000 -0.00012 -0.00188
Si11 0.00016 0.00002 0.00334
Si12 -0.00004 -0.00037 -0.00099
Si13 -0.00015 -0.00081 -0.00070
Si14 -0.00041 -0.00390 -0.00659
Si15 -0.00015 0.00019 -0.00301
Si16 0.00029 0.00082 -0.00198
Si17 0.00020 -0.00001 0.00173
Si18 0.00018 -0.00033 -0.00297
Si19 0.00179 0.00226 0.00458
Si20 0.00001 0.00086 0.00194
Si21 -0.00012 -0.00041 0.00259
Si22 -0.00241 -0.00071 -0.00031
Si23 0.00031 -0.00112 0.01157
Si24 0.00009 0.00028 -0.00059
Ni1 -0.00045 0.00187 0.00043
Ni2 0.00043 -0.00119 0.00115
Ni3 -0.00005 0.00031 -0.00020
Ni4 0.00015 0.00080 0.00094
Ni5 -0.00008 0.00141 -0.00106
Ni6 0.00013 -0.00095 0.00236
Ni7 -0.00005 0.00021 0.00043
Ni8 -0.00006 -0.00284 -0.00039
Ni9 0.00007 0.00036 0.00057
Ni10 -0.00040 -0.00089 0.00099
Ni11 0.00081 0.00097 0.00152
Ni12 0.00025 -0.00060 0.00239
Ni13 -0.00040 0.00133 0.00046
Ni14 -0.00024 0.00021 0.00135
Ni15 -0.00012 -0.00008 -0.00033
Ni16 0.00052 0.00007 -0.00111
Ni17 -0.00054 0.00085 0.00003
Ni18 0.00018 -0.00153 0.00178
Ni19 -0.00073 0.00064 -0.00472
Ni20 0.00009 -0.00125 -0.00283
Ni21 0.00047 -0.00003 0.00071
Ni22 -0.00030 0.00015 0.00116
Ni23 -0.00010 0.00174 -0.00348
Ni24 0.00099 0.00089 -0.00224
In1 0.00013 0.00033 -0.00108
In2 -0.00015 -0.00009 -0.00043
In3 0.00059 0.01867 0.01066
In4 -0.00036 0.00037 -0.00356
In5 0.00073 0.00211 -0.00142
In6 0.00001 -0.00001 0.00169
In7 0.00007 0.00122 0.00252
In8 -0.00067 -0.00036 0.00043
In9 -0.00012 0.00103 -0.00316
In10 -0.00019 -0.00029 -0.00061
In11 -0.00063 0.01355 0.01362
In12 0.00004 -0.00458 0.00190
In13 -0.00013 0.00201 -0.00944
In14 0.00019 -0.02990 -0.01394
In15 0.00005 -0.00233 -0.00359
In16 -0.00017 0.00142 0.00343

In14 moved by 0.00002 -0.01500 0.00033
Si1 -0.00006 -0.00365 -0.00272
Si2 0.00014 0.00172 0.00143
Si3 -0.00005 -0.00061 0.00145
Si4 0.00030 0.00064 -0.00273
Si5 -0.00001 -0.00088 -0.00232
Si6 -0.00007 -0.00066 -0.00053
Si7 -0.00001 -0.00141 -0.00212
Si8 -0.00006 0.00462 0.00514
Si9 0.00016 -0.00169 0.00004
Si10 0.00001 -0.00015 -0.00184
Si11 0.00013 0.00006 0.00335
Si12 -0.00004 -0.00089 -0.00072
Si13 -0.00010 -0.00076 -0.00085
Si14 -0.00033 -0.00376 -0.00726
Si15 -0.00026 0.00017 -0.00343
Si16 0.00030 0.00073 -0.00203
Si17 0.00013 0.00012 0.00163
Si18 0.00006 -0.00040 -0.00318
Si19 0.00135 0.00205 0.00369
Si20 0.00001 0.00081 0.00192
Si21 -0.00013 -0.00038 0.00258
Si22 -0.00258 -0.00037 0.00103
Si23 0.00053 0.00047 0.00890
Si24 0.00010 0.00026 -0.00064
Ni1 -0.00047 0.00169 0.00043
Ni2 0.00044 -0.00110 0.00129
Ni3 -0.00011 0.00041 -0.00084
Ni4 0.00016 0.00066 0.00012
Ni5 -0.00011 0.00138 -0.00119
Ni6 0.00013 -0.00089 0.00250
Ni7 -0.00005 0.00013 0.00035
Ni8 0.00001 -0.00261 -0.00138
Ni9 0.00008 0.00032 0.00054
Ni10 -0.00041 -0.00087 0.00099
Ni11 0.00080 0.00060 0.00277
Ni12 0.00026 -0.00056 0.00241
Ni13 -0.00041 0.00133 0.00041
Ni14 -0.00025 0.00004 0.00144
Ni15 -0.00013 -0.00008 -0.00028
Ni16 0.00052 0.00012 -0.00102
Ni17 -0.00028 0.00087 0.00034
Ni18 0.00020 -0.00155 0.00215
Ni19 -0.00054 0.00029 -0.00395
Ni20 0.00008 -0.00128 -0.00285
Ni21 0.00084 0.00018 0.00126
Ni22 -0.00006 -0.00007 0.00203
Ni23 -0.00015 0.00173 -0.00348
Ni24 0.00086 0.00008 -0.00314
In1 0.00014 0.00021 -0.00106
In2 -0.00016 0.00005 -0.00050
In3 -0.00078 -0.01941 -0.01515
In4 0.00000 0.00226 0.00573
In5 0.00080 0.00075 -0.00088
In6 0.00002 -0.00010 0.00169
In7 0.00008 0.00127 0.00253
In8 -0.00065 0.00047 -0.00034
In9 -0.00010 0.00107 -0.00322
In10 -0.00014 -0.00028 -0.00055
In11 0.00086 -0.01834 -0.01100
In12 0.00007 -0.00449 0.00193
In13 -0.00013 0.00201 -0.00939
In14 -0.00111 0.03476 0.01349
In15 0.00035 0.00153 0.01164
In16 -0.00016 0.00137 0.00337

In14 moved by -0.00048 -0.00090 0.01497
Si1 -0.00005 -0.00402 -0.00264
Si2 0.00014 0.00174 0.00141
Si3 -0.00004 -0.00066 0.00147
Si4 0.00030 0.00076 -0.00249
Si5 -0.00001 -0.00099 -0.00232
Si6 -0.00007 -0.00055 -0.00058
Si7 -0.00002 -0.00142 -0.00213
Si8 -0.00008 0.00462 0.00438
Si9 0.00021 -0.00199 0.00081
Si10 0.00000 -0.00011 -0.00188
Si11 0.00016 0.00005 0.00335
Si12 -0.00014 -0.00050 -0.00216
Si13 -0.00011 -0.00077 -0.00072
Si14 -0.00042 -0.00384 -0.00649
Si15 -0.00009 0.00011 -0.00322
Si16 0.00028 0.00074 -0.00196
Si17 0.00018 0.00011 0.00166
Si18 0.00019 -0.00017 -0.00335
Si19 0.00134 0.00171 0.00376
Si20 0.00002 0.00082 0.00192
Si21 -0.00011 -0.00040 0.00260
Si22 -0.00266 -0.00097 0.00073
Si23 0.00063 0.00214 0.00774
Si24 0.00006 0.00028 -0.00064
Ni1 -0.00044 0.00175 0.00027
Ni2 0.00042 -0.00123 0.00119
Ni3 -0.00009 0.00066 -0.00081
Ni4 0.00017 0.00069 0.00067
Ni5 -0.00010 0.00145 -0.00104
Ni6 0.00011 -0.00095 0.00257
Ni7 -0.00005 0.00017 0.00039
Ni8 -0.00010 -0.00268 -0.00094
Ni9 0.00008 0.00033 0.00055
Ni10 -0.00041 -0.00085 0.00103
Ni11 0.00079 0.00069 0.00132
Ni12 0.00025 -0.00059 0.00240
Ni13 -0.00037 0.00129 0.00038
Ni14 -0.00009 0.00004 0.00122
Ni15 -0.00011 -0.00002 -0.00038
Ni16 0.00051 0.00006 -0.00102
Ni17 -0.00052 0.00083 0.00048
Ni18 0.00016 -0.00155 0.00199
Ni19 -0.00124 0.00206 -0.00518
Ni20 0.00006 -0.00128 -0.00278
Ni21 0.00068 0.00016 0.00057
Ni22 0.00033 0.00033 0.00160
Ni23 -0.00012 0.00174 -0.00348
Ni24 0.00102 -0.00138 -0.00347
In1 0.00012 0.00037 -0.00105
In2 -0.00015 -0.00008 -0.00053
In3 0.00012 0.01057 0.00546
In4 0.00062 -0.00350 0.02053
In5 0.00076 0.00071 -0.00098
In6 -0.00001 -0.00007 0.00170
In7 0.00008 0.00122 0.00254
In8 -0.00079 0.00003 -0.00016
In9 -0.00019 0.00091 -0.00318
In10 -0.00006 -0.00024 -0.00044
In11 -0.00111 0.01078 0.01051
In12 0.00006 -0.00451 0.00191
In13 -0.00011 0.00202 -0.00941
In14 -0.00049 -0.01054 -0.06416
In15 0.00066 -0.00743 0.03711
In16 -0.00016 0.00138 0.00339

In14 moved by 0.00048 0.00090 -0.01497
Si1 -0.00007 -0.00364 -0.00301
Si2 0.00014 0.00166 0.00141
Si3 -0.00004 -0.00061 0.00146
Si4 0.00029 0.00053 -0.00297
Si5 -0.00002 -0.00072 -0.00222
Si6 -0.00009 -0.00064 -0.00050
Si7 -0.00002 -0.00133 -0.00211
Si8 -0.00002 0.00465 0.00470
Si9 0.00010 -0.00156 -0.00070
Si10 0.00001 -0.00015 -0.00184
Si11 0.00013 0.00004 0.00334
Si12 0.00006 -0.00075 0.00045
Si13 -0.00014 -0.00079 -0.00083
Si14 -0.00033 -0.00383 -0.00737
Si15 -0.00032 0.00025 -0.00323
Si16 0.00031 0.00081 -0.00204
Si17 0.00015 0.00000 0.00170
Si18 0.00006 -0.00056 -0.00280
Si19 0.00182 0.00261 0.00451
Si20 0.00000 0.00084 0.00195
Si21 -0.00014 -0.00039 0.00258
Si22 -0.00230 -0.00008 -0.00002
Si23 0.00021 -0.00280 0.01281
Si24 0.00013 0.00026 -0.00059
Ni1 -0.00048 0.00181 0.00059
Ni2 0.00044 -0.00107 0.00125
Ni3 -0.00006 0.00006 -0.00025
Ni4 0.00013 0.00077 0.00037
Ni5 -0.00010 0.00133 -0.00121
Ni6 0.00015 -0.00089 0.00229
Ni7 -0.00006 0.00017 0.00039
Ni8 0.00005 -0.00277 -0.00083
Ni9 0.00007 0.00034 0.00057
Ni10 -0.00040 -0.00091 0.00095
Ni11 0.00083 0.00087 0.00303
Ni12 0.00025 -0.00056 0.00239
Ni13 -0.00044 0.00137 0.00049
Ni14 -0.00040 0.00023 0.00159
Ni15 -0.00013 -0.00014 -0.00024
Ni16 0.00052 0.00012 -0.00111
Ni17 -0.00031 0.00089 -0.00010
Ni18 0.00021 -0.00153 0.00194
Ni19 -0.00005 -0.00113 -0.00356
Ni20 0.00011 -0.00125 -0.00289
Ni21 0.00061 -0.00002 0.00144
Ni22 -0.00068 -0.00027 0.00159
Ni23 -0.00013 0.00174 -0.00348
Ni24 0.00084 0.00233 -0.00187
In1 0.00014 0.00017 -0.00109
In2 -0.00017 0.00005 -0.00040
In3 -0.00038 -0.01140 -0.01054
In4 -0.00105 0.00648 -0.01960
In5 0.00076 0.00214 -0.00122
In6 0.00003 -0.00004 0.00167
In7 0.00007 0.00126 0.00251
In8 -0.00054 0.00013 0.00023
In9 -0.00003 0.00118 -0.00321
In10 -0.00027 -0.00033 -0.00071
In11 0.00140 -0.01573 -0.00747
In12 0.00005 -0.00456 0.00192
In13 -0.00014 0.00200 -0.00941
In14 -0.00043 0.01578 0.06303
In15 -0.00020 0.00613 -0.02716
In16 -0.00018 0.00141 0.00341

In15 moved by 0.01500 0.00000 -0.00028
Si1 -0.00004 -0.00380 -0.00284
Si2 0.00014 0.00170 0.00140
Si3 -0.00005 -0.00063 0.00144
Si4 0.00024 0.00064 -0.00275
Si5 0.00002 -0.00085 -0.00226
Si6 -0.00007 -0.00059 -0.00055
Si7 -0.00001 -0.00138 -0.00213
Si8 0.00000 0.00458 0.00447
Si9 0.00021 -0.00177 -0.00003
Si10 0.00000 -0.00013 -0.00187
Si11 0.00015 0.00004 0.00336
Si12 0.00011 -0.00069 -0.00090
Si13 -0.00012 -0.00080 -0.00073
Si14 -0.00034 -0.00368 -0.00719
Si15 -0.00024 0.00013 -0.00287
Si16 0.00029 0.00078 -0.00201
Si17 0.00015 0.00009 0.00175
Si18 0.00014 -0.00039 -0.00297
Si19 0.00207 0.00178 0.00404
Si20 0.00000 0.00084 0.00196
Si21 -0.00013 -0.00039 0.00258
Si22 0.00127 -0.00006 -0.00013
Si23 0.00166 -0.00074 0.01010
Si24 0.00011 0.00025 -0.00061
Ni1 -0.00045 0.00178 0.00041
Ni2 0.00043 -0.00114 0.00122
Ni3 -0.00008 0.00033 -0.00047
Ni4 0.00021 0.00077 0.00053
Ni5 -0.00011 0.00140 -0.00108
Ni6 0.00010 -0.00092 0.00244
Ni7 -0.00005 0.00016 0.00037
Ni8 -0.00016 -0.00273 -0.00077
Ni9 0.00005 0.00032 0.00057
Ni10 -0.00040 -0.00086 0.00100
Ni11 0.00088 0.00072 0.00223
Ni12 0.00026 -0.00058 0.00239
Ni13 -0.00040 0.00133 0.00044
Ni14 -0.00032 0.00022 0.00076
Ni15 -0.00012 -0.00007 -0.00031
Ni16 0.00052 0.00008 -0.00108
Ni17 -0.00043 0.00084 0.00031
Ni18 0.00018 -0.00154 0.00192
Ni19 -0.00079 0.00113 -0.00353
Ni20 0.00009 -0.00126 -0.00286
Ni21 0.00062 0.00022 0.00185
Ni22 -0.00023 -0.00011 0.00148
Ni23 -0.00013 0.00173 -0.00347
Ni24 -0.00076 -0.00004 -0.00219
In1 0.00013 0.00025 -0.00108
In2 -0.00016 0.00000 -0.00044
In3 0.01109 -0.00084 -0.00290
In4 -0.00054 0.00117 0.00112
In5 0.00044 0.00154 -0.00096
In6 0.00002 -0.00005 0.00168
In7 0.00006 0.00124 0.00253
In8 -0.00052 0.00000 -0.00006
In9 -0.00010 0.00105 -0.00316
In10 -0.00017 -0.00028 -0.00058
In11 -0.00034 -0.00217 0.00149
In12 0.00006 -0.00453 0.00193
In13 -0.00013 0.00201 -0.00942
In14 -0.00233 0.00250 -0.00040
In15 -0.01184 0.00002 0.00342
In16 -0.00017 0.00140 0.00339

In15 moved by -0.01500 0.00000 0.00028
Si1 -0.00008 -0.00386 -0.00282
Si2 0.00014 0.00170 0.00143
Si3 -0.00003 -0.00064 0.00148
Si4 0.00035 0.00065 -0.00271
Si5 -0.00006 -0.00086 -0.00228
Si6 -0.00008 -0.00060 -0.00053
Si7 -0.00002 -0.00138 -0.00212
Si8 -0.00010 0.00470 0.00460
Si9 0.00010 -0.00178 0.00015
Si10 0.00001 -0.00013 -0.00186
Si11 0.00014 0.00004 0.00333
Si12 -0.00018 -0.00056 -0.00080
Si13 -0.00013 -0.00077 -0.00081
Si14 -0.00041 -0.00399 -0.00667
Si15 -0.00018 0.00022 -0.00359
Si16 0.00030 0.00077 -0.00199
Si17 0.00018 0.00002 0.00161
Si18 0.00011 -0.00034 -0.00319
Si19 0.00105 0.00255 0.00421
Si20 0.00002 0.00082 0.00190
Si21 -0.00013 -0.00040 0.00260
Si22 -0.00624 -0.00101 0.00095
Si23 -0.00082 0.00005 0.01050
Si24 0.00009 0.00029 -0.00061
Ni1 -0.00047 0.00179 0.00045
Ni2 0.00043 -0.00116 0.00122
Ni3 -0.00008 0.00039 -0.00057
Ni4 0.00009 0.00070 0.00052
Ni5 -0.00009 0.00139 -0.00117
Ni6 0.00017 -0.00092 0.00242
Ni7 -0.00005 0.00018 0.00041
Ni8 0.00011 -0.00272 -0.00098
Ni9 0.00009 0.00036 0.00055
Ni10 -0.00041 -0.00090 0.00098
Ni11 0.00073 0.00085 0.00207
Ni12 0.00025 -0.00058 0.00240
Ni13 -0.00041 0.00133 0.00042
Ni14 -0.00017 0.00004 0.00207
Ni15 -0.00012 -0.00009 -0.00031
Ni16 0.00052 0.00011 -0.00105
Ni17 -0.00040 0.00088 0.00006
Ni18 0.00020 -0.00154 0.00202
Ni19 -0.00048 -0.00018 -0.00533
Ni20 0.00008 -0.00127 -0.00282
Ni21 0.00068 -0.00005 0.00014
Ni22 -0.00013 0.00017 0.00172
Ni23 -0.00012 0.00174 -0.00349
Ni24 0.00261 0.00094 -0.00335
In1 0.00014 0.00028 -0.00106
In2 -0.00016 -0.00003 -0.00049
In3 -0.01133 -0.00061 -0.00261
In4 0.00018 0.00151 0.00098
In5 0.00108 0.00133 -0.00128
In6 0.00001 -0.00005 0.00169
In7 0.00009 0.00124 0.00252
In8 -0.00081 0.00013 0.00015
In9 -0.00012 0.00104 -0.00323
In10 -0.00015 -0.00029 -0.00058
In11 0.00055 -0.00250 0.00156
In12 0.00005 -0.00454 0.00190
In13 -0.00012 0.00200 -0.00940
In14 0.00145 0.00254 0.00006
In15 0.01228 -0.00042 0.00521
In16 -0.00016 0.00139 0.00341

In15 moved by -0.00002 0.01500 -0.00033
Si1 -0.00006 -0.00385 -0.00283
Si2 0.00013 0.00170 0.00146
Si3 -0.00004 -0.00065 0.00149
Si4 0.00029 0.00068 -0.00264
Si5 -0.00003 -0.00084 -0.00227
Si6 -0.00007 -0.00056 -0.00047
Si7 -0.00003 -0.00139 -0.00212
Si8 -0.00004 0.00459 0.00459
Si9 0.00014 -0.00175 0.00029
Si10 0.00001 -0.00013 -0.00186
Si11 0.00014 0.00004 0.00335
Si12 -0.00011 -0.00067 -0.00100
Si13 -0.00013 -0.00077 -0.00080
Si14 -0.00039 -0.00395 -0.00688
Si15 -0.00014 0.00016 -0.00332
Si16 0.00029 0.00078 -0.00202
Si17 0.00011 0.00013 0.00169
Si18 0.00010 -0.00039 -0.00304
Si19 0.00095 0.00401 0.00385
Si20 0.00001 0.00081 0.00193
Si21 -0.00012 -0.00039 0.00258
Si22 -0.00224 -0.00144 0.00017
Si23 0.00001 0.00717 0.00854
Si24 0.00009 0.00029 -0.00059
Ni1 -0.00046 0.00176 0.00031
Ni2 0.00043 -0.00116 0.00114
Ni3 -0.00008 0.00045 -0.00062
Ni4 0.00014 0.00067 0.00047
Ni5 -0.00009 0.00139 -0.00117
Ni6 0.00014 -0.00097 0.00244
Ni7 -0.00005 0.00018 0.00042
Ni8 -0.00003 -0.00265 -0.00087
Ni9 0.00008 0.00034 0.00053
Ni10 -0.00040 -0.00089 0.00099
Ni11 0.00078 0.00077 0.00160
Ni12 0.00025 -0.00058 0.00237
Ni13 -0.00038 0.00136 0.00040
Ni14 -0.00034 0.00010 0.00151
Ni15 -0.00015 -0.00011 -0.00025
Ni16 0.00052 0.00013 -0.00107
Ni17 -0.00037 0.00083 0.00033
Ni18 0.00019 -0.00150 0.00202
Ni19 0.00061 0.00511 -0.01550
Ni20 0.00009 -0.00126 -0.00285
Ni21 0.00166 0.00046 0.00016
Ni22 -0.00155 -0.00006 0.00323
Ni23 -0.00011 0.00173 -0.00349
Ni24 0.00082 0.00853 0.01480
In1 0.00012 0.00032 -0.00103
In2 -0.00015 -0.00004 -0.00047
In3 0.00028 0.02154 0.00828
In4 -0.00041 0.00124 0.00070
In5 0.00080 0.00132 -0.00106
In6 0.00001 -0.00006 0.00168
In7 0.00008 0.00126 0.00253
In8 -0.00068 0.00017 -0.00022
In9 -0.00010 0.00115 -0.00317
In10 -0.00018 -0.00031 -0.00066
In11 0.00030 -0.00210 0.00219
In12 0.00006 -0.00455 0.00192
In13 -0.00013 0.00198 -0.00942
In14 -0.00076 0.00055 -0.00783
In15 0.00033 -0.04211 -0.00388
In16 -0.00016 0.00141 0.00341

In15 moved by 0.00002 -0.01500 0.00033
Si1 -0.00006 -0.00382 -0.00284
Si2 0.00015 0.00169 0.00136
Si3 -0.00004 -0.00062 0.00144
Si4 0.00030 0.00062 -0.00281
Si5 -0.00001 -0.00087 -0.00226
Si6 -0.00009 -0.00063 -0.00061
Si7 -0.00001 -0.00136 -0.00212
Si8 -0.00006 0.00469 0.00447
Si9 0.00017 -0.00181 -0.00017
Si10 0.00000 -0.00014 -0.00186
Si11 0.00015 0.00004 0.00334
Si12 0.00003 -0.00058 -0.00071
Si13 -0.00012 -0.00079 -0.00074
Si14 -0.00035 -0.00370 -0.00697
Si15 -0.00027 0.00020 -0.00311
Si16 0.00029 0.00077 -0.00199
Si17 0.00022 -0.00002 0.00166
Si18 0.00015 -0.00035 -0.00312
Si19 0.00219 0.00029 0.00444
Si20 0.00001 0.00086 0.00194
Si21 -0.00013 -0.00040 0.00259
Si22 -0.00274 0.00038 0.00047
Si23 0.00077 -0.00779 0.01227
Si24 0.00010 0.00025 -0.00064
Ni1 -0.00046 0.00180 0.00055
Ni2 0.00043 -0.00114 0.00130
Ni3 -0.00008 0.00027 -0.00042
Ni4 0.00017 0.00079 0.00058
Ni5 -0.00011 0.00139 -0.00108
Ni6 0.00013 -0.00087 0.00242
Ni7 -0.00006 0.00016 0.00037
Ni8 -0.00002 -0.00280 -0.00088
Ni9 0.00007 0.00034 0.00058
Ni10 -0.00041 -0.00087 0.00100
Ni11 0.00084 0.00079 0.00270
Ni12 0.00025 -0.00058 0.00243
Ni13 -0.00043 0.00130 0.00048
Ni14 -0.00015 0.00016 0.00129
Ni15 -0.00009 -0.00004 -0.00037
Ni16 0.00052 0.00006 -0.00106
Ni17 -0.00046 0.00088 0.00005
Ni18 0.00019 -0.00158 0.00191
Ni19 -0.00186 -0.00424 0.00726
Ni20 0.00008 -0.00127 -0.00282
Ni21 -0.00035 -0.00030 0.00181
Ni22 0.00119 0.00014 -0.00007
Ni23 -0.00014 0.00174 -0.00347
Ni24 0.00107 -0.00755 -0.01967
In1 0.00014 0.00022 -0.00111
In2 -0.00017 0.00000 -0.00046
In3 -0.00051 -0.02276 -0.01409
In4 0.00004 0.00145 0.00138
In5 0.00073 0.00152 -0.00120
In6 0.00002 -0.00004 0.00170
In7 0.00007 0.00123 0.00252
In8 -0.00065 -0.00002 0.00033
In9 -0.00013 0.00095 -0.00321
In10 -0.00015 -0.00027 -0.00050
In11 -0.00008 -0.00261 0.00088
In12 0.00005 -0.00452 0.00191
In13 -0.00012 0.00204 -0.00941
In14 -0.00011 0.00440 0.00743
In15 0.00008 0.04154 0.01152
In16 -0.00018 0.00138 0.00339

In15 moved by -0.00048 -0.00090 0.01497
Si1 -0.00007 -0.00388 -0.00300
Si2 0.00014 0.00172 0.00144
Si3 -0.00004 -0.00064 0.00146
Si4 0.00030 0.00062 -0.00296
Si5 -0.00003 -0.00088 -0.00219
Si6 -0.00009 -0.00065 -0.00054
Si7 -0.00001 -0.00138 -0.00210
Si8 -0.00005 0.00459 0.00461
Si9 0.00016 -0.00181 -0.00004
Si10 0.00002 -0.00014 -0.00187
Si11 0.00013 0.00001 0.00336
Si12 -0.00003 -0.00023 -0.00095
Si13 -0.00014 -0.00076 -0.00074
Si14 -0.00068 -0.00344 -0.00553
Si15 -0.00020 0.00019 -0.00265
Si16 0.00032 0.00080 -0.00203
Si17 0.00015 -0.00003 0.00157
Si18 0.00019 -0.00043 -0.00285
Si19 0.00483 0.00227 0.01161
Si20 -0.00001 0.00082 0.00199
Si21 -0.00012 -0.00036 0.00262
Si22 -0.00232 -0.00152 0.01434
Si23 -0.00043 0.00233 0.00537
Si24 0.00009 0.00029 -0.00060
Ni1 -0.00045 0.00180 0.00070
Ni2 0.00044 -0.00114 0.00120
Ni3 -0.00009 0.00038 -0.00044
Ni4 0.00015 0.00069 0.00045
Ni5 -0.00008 0.00139 -0.00109
Ni6 0.00015 -0.00090 0.00245
Ni7 -0.00005 0.00016 0.00038
Ni8 -0.00004 -0.00281 -0.00124
Ni9 0.00007 0.00034 0.00051
Ni10 -0.00040 -0.00088 0.00100
Ni11 0.00086 0.00069 0.00299
Ni12 0.00025 -0.00057 0.00241
Ni13 -0.00046 0.00136 0.00052
Ni14 -0.00035 0.00009 0.00049
Ni15 -0.00013 -0.00004 -0.00028
Ni16 0.00056 0.00007 -0.00114
Ni17 -0.00038 0.00082 -0.00004
Ni18 0.00019 -0.00154 0.00185
Ni19 -0.00104 -0.01556 0.02584
Ni20 0.00008 -0.00128 -0.00288
Ni21 0.00042 -0.00023 0.00013
Ni22 0.00020 0.00026 0.00045
Ni23 -0.00013 0.00172 -0.00351
Ni24 0.00162 0.02161 0.03661
In1 0.00013 0.00028 -0.00107
In2 -0.00016 -0.00006 -0.00049
In3 -0.00067 0.00747 0.00086
In4 -0.00023 0.00043 0.00120
In5 0.00076 0.00112 -0.00128
In6 0.00002 -0.00003 0.00165
In7 0.00007 0.00125 0.00253
In8 -0.00069 0.00035 -0.00045
In9 -0.00013 0.00112 -0.00289
In10 -0.00025 -0.00037 -0.00063
In11 0.00015 -0.00179 0.00182
In12 0.00006 -0.00455 0.00195
In13 -0.00013 0.00199 -0.00942
In14 0.00037 -0.00405 0.03102
In15 -0.00262 -0.00854 -0.11586
In16 -0.00017 0.00142 0.00341

In15 moved by 0.00048 0.00090 -0.01497
Si1 -0.00005 -0.00379 -0.00266
Si2 0.00014 0.00168 0.00138
Si3 -0.00004 -0.00063 0.00147
Si4 0.00029 0.00068 -0.00249
Si5 0.00000 -0.00083 -0.00234
Si6 -0.00006 -0.00053 -0.00053
Si7 -0.00002 -0.00138 -0.00215
Si8 -0.00005 0.00469 0.00446
Si9 0.00015 -0.00174 0.00016
Si10 0.00000 -0.00013 -0.00186
Si11 0.00016 0.00007 0.00333
Si12 -0.00005 -0.00103 -0.00074
Si13 -0.00011 -0.00080 -0.00080
Si14 -0.00007 -0.00423 -0.00835
Si15 -0.00022 0.00017 -0.00381
Si16 0.00027 0.00075 -0.00198
Si17 0.00018 0.00015 0.00180
Si18 0.00006 -0.00031 -0.00330
Si19 -0.00164 0.00206 -0.00320
Si20 0.00003 0.00085 0.00187
Si21 -0.00014 -0.00043 0.00255
Si22 -0.00267 0.00044 -0.01338
Si23 0.00123 -0.00299 0.01503
Si24 0.00010 0.00025 -0.00062
Ni1 -0.00046 0.00177 0.00015
Ni2 0.00043 -0.00115 0.00125
Ni3 -0.00007 0.00034 -0.00061
Ni4 0.00015 0.00077 0.00059
Ni5 -0.00011 0.00139 -0.00116
Ni6 0.00012 -0.00094 0.00241
Ni7 -0.00006 0.00018 0.00041
Ni8 -0.00001 -0.00264 -0.00053
Ni9 0.00008 0.00034 0.00060
Ni10 -0.00041 -0.00088 0.00098
Ni11 0.00076 0.00088 0.00131
Ni12 0.00025 -0.00059 0.00238
Ni13 -0.00035 0.00130 0.00035
Ni14 -0.00015 0.00017 0.00234
Ni15 -0.00012 -0.00012 -0.00033
Ni16 0.00048 0.00011 -0.00099
Ni17 -0.00044 0.00089 0.00043
Ni18 0.00019 -0.00154 0.00209
Ni19 -0.00010 0.01533 -0.03262
Ni20 0.00009 -0.00125 -0.00279
Ni21 0.00086 0.00039 0.00188
Ni22 -0.00059 -0.00019 0.00277
Ni23 -0.00012 0.00176 -0.00345
Ni24 0.00041 -0.01923 -0.03978
In1 0.00013 0.00025 -0.00107
In2 -0.00016 0.00002 -0.00044
In3 0.00049 -0.00855 -0.00572
In4 -0.00014 0.00225 0.00096
In5 0.00076 0.00174 -0.00098
In6 0.00001 -0.00007 0.00172
In7 0.00008 0.00123 0.00252
In8 -0.00063 -0.00021 0.00055
In9 -0.00010 0.00098 -0.00350
In10 -0.00008 -0.00020 -0.00053
In11 0.00007 -0.00290 0.00119
In12 0.00005 -0.00452 0.00188
In13 -0.00012 0.00203 -0.00941
In14 -0.00130 0.00950 -0.03327
In15 0.00280 0.00704 0.12120
In16 -0.00016 0.00136 0.00339

In16 moved by 0.01500 0.00000 -0.00028
Si1 -0.00006 -0.00383 -0.00284
Si2 0.00012 0.00170 0.00142
Si3 -0.00007 -0.00063 0.00147
Si4 0.00030 0.00065 -0.00273
Si5 -0.00002 -0.00086 -0.00227
Si6 -0.00006 -0.00060 -0.00055
Si7 -0.00004 -0.00139 -0.00213
Si8 -0.00005 0.00464 0.00453
Si9 0.00015 -0.00178 0.00006
Si10 0.00005 -0.00013 -0.00185
Si11 0.00055 0.00005 0.00334
Si12 -0.00004 -0.00062 -0.00086
Si13 -0.00011 -0.00079 -0.00077
Si14 -0.00037 -0.00383 -0.00693
Si15 -0.00021 0.00017 -0.00322
Si16 0.00028 0.00079 -0.00201
Si17 0.00014 0.00007 0.00169
Si18 0.00008 -0.00037 -0.00307
Si19 0.00157 0.00215 0.00413
Si20 0.00009 0.00084 0.00193
Si21 -0.00006 -0.00041 0.00257
Si22 -0.00249 -0.00053 0.00035
Si23 0.00043 -0.00035 0.01021
Si24 0.00107 0.00027 -0.00052
Ni1 -0.00044 0.00179 0.00042
Ni2 0.00041 -0.00117 0.00121
Ni3 -0.00008 0.00037 -0.00053
Ni4 0.00015 0.00073 0.00053
Ni5 -0.00011 0.00140 -0.00111
Ni6 0.00011 -0.00093 0.00244
Ni7 0.00030 0.00018 0.00038
Ni8 -0.00002 -0.00274 -0.00087
Ni9 0.00004 0.00035 0.00055
Ni10 -0.00036 -0.00089 0.00099
Ni11 0.00081 0.00078 0.00216
Ni12 0.00049 -0.00059 0.00240
Ni13 -0.00038 0.00134 0.00044
Ni14 -0.00025 0.00012 0.00140
Ni15 0.00003 -0.00008 -0.00031
Ni16 0.00107 0.00009 -0.00107
Ni17 -0.00039 0.00086 0.00019
Ni18 0.00032 -0.00155 0.00196
Ni19 -0.00064 0.00048 -0.00435
Ni20 -0.00010 -0.00126 -0.00288
Ni21 0.00067 0.00008 0.00098
Ni22 -0.00019 0.00005 0.00160
Ni23 -0.00089 0.00174 -0.00342
Ni24 0.00092 0.00050 -0.00268
In1 0.00011 0.00027 -0.00107
In2 -0.00014 -0.00002 -0.00047
In3 -0.00010 -0.00049 -0.00250
In4 -0.00019 0.00135 0.00105
In5 0.00076 0.00143 -0.00113
In6 0.00014 -0.00007 0.00169
In7 0.00038 0.00124 0.00251
In8 -0.00066 0.00006 0.00005
In9 -0.00001 0.00105 -0.00320
In10 -0.00023 -0.00030 -0.00058
In11 0.00010 -0.00234 0.00153
In12 0.01585 -0.00426 0.00213
In13 0.02161 0.00178 -0.01011
In14 -0.00044 0.00252 -0.00020
In15 0.00020 -0.00045 0.00407
In16 -0.04008 0.00138 0.00384

In16 moved by -0.01500 0.00000 0.00028
Si1 -0.00006 -0.00384 -0.00283
Si2 0.00016 0.00170 0.00141
Si3 -0.00001 -0.00063 0.00146
Si4 0.00029 0.00064 -0.00273
Si5 -0.00001 -0.00085 -0.00227
Si6 -0.00010 -0.00059 -0.00053
Si7 0.00001 -0.00137 -0.00212
Si8 -0.00005 0.00464 0.00454
Si9 0.00016 -0.00177 0.00006
Si10 -0.00003 -0.00014 -0.00188
Si11 -0.00026 0.00003 0.00334
Si12 -0.00004 -0.00063 -0.00085
Si13 -0.00013 -0.00077 -0.00077
Si14 -0.00038 -0.00384 -0.00693
Si15 -0.00020 0.00018 -0.00323
Si16 0.00031 0.00077 -0.00199
Si17 0.00019 0.00005 0.00168
Si18 0.00017 -0.00036 -0.00308
Si19 0.00157 0.00217 0.00415
Si20 -0.00006 0.00083 0.00195
Si21 -0.00019 -0.00039 0.00261
Si22 -0.00249 -0.00054 0.00037
Si23 0.00042 -0.00034 0.01023
Si24 -0.00087 0.00028 -0.00049
Ni1 -0.00048 0.00178 0.00043
Ni2 0.00045 -0.00113 0.00122
Ni3 -0.00008 0.00035 -0.00052
Ni4 0.00016 0.00073 0.00052
Ni5 -0.00009 0.00138 -0.00114
Ni6 0.00015 -0.00092 0.00242
Ni7 -0.00041 0.00016 0.00043
Ni8 -0.00003 -0.00272 -0.00088
Ni9 0.00011 0.00033 0.00057
Ni10 -0.00045 -0.00087 0.00100
Ni11 0.00081 0.00078 0.00214
Ni12 0.00001 -0.00057 0.00242
Ni13 -0.00043 0.00132 0.00043
Ni14 -0.00024 0.00014 0.00141
Ni15 -0.00027 -0.00008 -0.00032
Ni16 -0.00003 0.00010 -0.00105
Ni17 -0.00043 0.00085 0.00019
Ni18 0.00006 -0.00154 0.00198
Ni19 -0.00064 0.00047 -0.00434
Ni20 0.00027 -0.00125 -0.00287
Ni21 0.00065 0.00008 0.00099
Ni22 -0.00017 0.00002 0.00158
Ni23 0.00064 0.00173 -0.00352
Ni24 0.00093 0.00048 -0.00268
In1 0.00015 0.00026 -0.00106
In2 -0.00018 -0.00001 -0.00046
In3 -0.00012 -0.00050 -0.00255
In4 -0.00018 0.00135 0.00106
In5 0.00076 0.00142 -0.00112
In6 -0.00012 -0.00007 0.00169
In7 -0.00023 0.00125 0.00252
In8 -0.00067 0.00008 0.00005
In9 -0.00021 0.00105 -0.00318
In10 -0.00010 -0.00028 -0.00058
In11 0.00011 -0.00236 0.00154
In12 -0.01572 -0.00431 0.00265
In13 -0.02187 0.00156 -0.00929
In14 -0.00044 0.00253 -0.00022
In15 0.00020 -0.00046 0.00409
In16 0.03974 0.00163 0.00242

In16 moved by -0.00002 0.01500 -0.00033
Si1 -0.00006 -0.00385 -0.00280
Si2 0.00014 0.00165 0.00149
Si3 -0.00003 -0.00060 0.00139
Si4 0.00029 0.00067 -0.00272
Si5 -0.00001 -0.00085 -0.00226
Si6 -0.00010 -0.00058 -0.00056
Si7 -0.00001 -0.00138 -0.00181
Si8 -0.00005 0.00463 0.00454
Si9 0.00016 -0.00178 0.00007
Si10 0.00000 -0.00012 -0.00191
Si11 0.00016 -0.00045 0.00369
Si12 -0.00005 -0.00061 -0.00086
Si13 -0.00012 -0.00063 -0.00101
Si14 -0.00038 -0.00379 -0.00692
Si15 -0.00019 0.00019 -0.00314
Si16 0.00029 0.00070 -0.00203
Si17 0.00015 0.00007 0.00168
Si18 0.00010 -0.00039 -0.00298
Si19 0.00158 0.00212 0.00411
Si20 0.00000 0.00102 0.00084
Si21 -0.00009 -0.00017 0.00384
Si22 -0.00248 -0.00051 0.00037
Si23 0.00044 -0.00035 0.01022
Si24 -0.00022 0.00494 -0.01658
Ni1 -0.00047 0.00178 0.00046
Ni2 0.00043 -0.00121 0.00111
Ni3 -0.00008 0.00036 -0.00054
Ni4 0.00015 0.00070 0.00052
Ni5 -0.00010 0.00145 -0.00104
Ni6 0.00013 -0.00089 0.00236
Ni7 -0.00004 0.00045 0.00043
Ni8 -0.00003 -0.00272 -0.00089
Ni9 0.00007 0.00011 0.00053
Ni10 -0.00041 -0.00076 0.00079
Ni11 0.00083 0.00079 0.00214
Ni12 0.00024 -0.00057 0.00162
Ni13 -0.00041 0.00116 0.00065
Ni14 -0.00025 0.00011 0.00130
Ni15 -0.00011 0.00006 0.00014
Ni16 0.00054 0.00012 0.00001
Ni17 -0.00040 0.00092 0.00030
Ni18 0.00021 -0.00147 0.00214
Ni19 -0.00066 0.00045 -0.00433
Ni20 0.00008 -0.00130 -0.00243
Ni21 0.00066 0.00009 0.00096
Ni22 -0.00018 0.00001 0.00158
Ni23 -0.00013 0.00190 -0.00361
Ni24 0.00094 0.00049 -0.00267
In1 0.00014 0.00030 -0.00106
In2 -0.00016 -0.00006 -0.00045
In3 -0.00013 -0.00052 -0.00253
In4 -0.00021 0.00135 0.00106
In5 0.00077 0.00141 -0.00114
In6 -0.00001 -0.00019 0.00061
In7 0.00010 0.00132 0.00347
In8 -0.00067 0.00009 0.00008
In9 -0.00010 0.00108 -0.00329
In10 -0.00017 -0.00020 -0.00070
In11 0.00012 -0.00236 0.00151
In12 0.00034 0.00120 0.01791
In13 0.00008 0.04700 -0.00313
In14 -0.00042 0.00255 -0.00022
In15 0.00021 -0.00044 0.00411
In16 -0.00039 -0.05450 -0.00442

In16 moved by 0.00002 -0.01500 0.00033
Si1 -0.00006 -0.00382 -0.00286
Si2 0.00014 0.00175 0.00133
Si3 -0.00005 -0.00066 0.00155
Si4 0.00029 0.00063 -0.00274
Si5 -0.00002 -0.00086 -0.00228
Si6 -0.00006 -0.00061 -0.00052
Si7 -0.00003 -0.00138 -0.00243
Si8 -0.00005 0.00466 0.00453
Si9 0.00015 -0.00177 0.00005
Si10 0.00002 -0.00015 -0.00181
Si11 0.00013 0.00052 0.00300
Si12 -0.00003 -0.00064 -0.00085
Si13 -0.00013 -0.00095 -0.00053
Si14 -0.00036 -0.00387 -0.00694
Si15 -0.00022 0.00016 -0.00331
Si16 0.00030 0.00085 -0.00199
Si17 0.00018 0.00005 0.00169
Si18 0.00015 -0.00034 -0.00318
Si19 0.00156 0.00219 0.00417
Si20 0.00002 0.00065 0.00302
Si21 -0.00016 -0.00063 0.00134
Si22 -0.00250 -0.00056 0.00035
Si23 0.00041 -0.00034 0.01022
Si24 0.00041 -0.00457 0.01511
Ni1 -0.00045 0.00179 0.00040
Ni2 0.00043 -0.00109 0.00132
Ni3 -0.00008 0.00036 -0.00051
Ni4 0.00016 0.00076 0.00052
Ni5 -0.00009 0.00134 -0.00121
Ni6 0.00013 -0.00095 0.00249
Ni7 -0.00006 -0.00011 0.00036
Ni8 -0.00003 -0.00273 -0.00087
Ni9 0.00008 0.00056 0.00059
Ni10 -0.00040 -0.00100 0.00119
Ni11 0.00079 0.00078 0.00216
Ni12 0.00026 -0.00059 0.00316
Ni13 -0.00040 0.00150 0.00022
Ni14 -0.00023 0.00014 0.00151
Ni15 -0.00013 -0.00022 -0.00075
Ni16 0.00049 0.00006 -0.00215
Ni17 -0.00043 0.00080 0.00007
Ni18 0.00017 -0.00162 0.00179
Ni19 -0.00062 0.00049 -0.00436
Ni20 0.00009 -0.00124 -0.00321
Ni21 0.00066 0.00007 0.00100
Ni22 -0.00017 0.00006 0.00161
Ni23 -0.00012 0.00156 -0.00343
Ni24 0.00091 0.00049 -0.00269
In1 0.00013 0.00023 -0.00107
In2 -0.00015 0.00002 -0.00048
In3 -0.00010 -0.00047 -0.00253
In4 -0.00016 0.00135 0.00104
In5 0.00075 0.00144 -0.00111
In6 0.00004 0.00008 0.00279
In7 0.00005 0.00117 0.00158
In8 -0.00066 0.00005 0.00002
In9 -0.00012 0.00101 -0.00310
In10 -0.00016 -0.00036 -0.00044
In11 0.00010 -0.00234 0.00156
In12 -0.00023 -0.01042 -0.01386
In13 -0.00034 -0.04341 -0.01657
In14 -0.00045 0.00250 -0.00020
In15 0.00019 -0.00047 0.00405
In16 0.00007 0.05810 0.01218

In16 moved by -0.00048 -0.00090 0.01497
Si1 -0.00006 -0.00385 -0.00282
Si2 0.00014 0.00157 0.00150
Si3 -0.00003 -0.00077 0.00134
Si4 0.00031 0.00068 -0.00273
Si5 -0.00002 -0.00089 -0.00226
Si6 -0.00010 -0.00048 -0.00068
Si7 -0.00001 -0.00125 -0.00209
Si8 -0.00005 0.00464 0.00454
Si9 0.00015 -0.00177 0.00007
Si10 -0.00001 -0.00046 -0.00225
Si11 0.00011 -0.00012 0.00263
Si12 -0.00003 -0.00063 -0.00085
Si13 -0.00013 -0.00063 -0.00093
Si14 -0.00035 -0.00388 -0.00699
Si15 -0.00021 0.00020 -0.00322
Si16 0.00029 0.00078 -0.00185
Si17 0.00018 0.00010 0.00192
Si18 0.00013 -0.00040 -0.00307
Si19 0.00157 0.00224 0.00413
Si20 0.00003 0.00002 0.00291
Si21 -0.00004 -0.00068 0.00663
Si22 -0.00249 -0.00056 0.00038
Si23 0.00042 -0.00036 0.01020
Si24 0.00065 -0.01463 0.03156
Ni1 -0.00047 0.00181 0.00046
Ni2 0.00042 -0.00113 0.00110
Ni3 -0.00008 0.00038 -0.00052
Ni4 0.00016 0.00072 0.00052
Ni5 -0.00010 0.00140 -0.00103
Ni6 0.00014 -0.00094 0.00244
Ni7 -0.00006 -0.00028 0.00056
Ni8 -0.00002 -0.00274 -0.00090
Ni9 0.00007 0.00029 0.00032
Ni10 -0.00039 -0.00055 0.00153
Ni11 0.00080 0.00077 0.00214
Ni12 0.00027 -0.00017 0.00365
Ni13 -0.00041 0.00101 0.00021
Ni14 -0.00027 0.00011 0.00151
Ni15 -0.00011 0.00031 0.00022
Ni16 0.00051 0.00047 -0.00054
Ni17 -0.00041 0.00084 0.00022
Ni18 0.00019 -0.00162 0.00192
Ni19 -0.00066 0.00047 -0.00434
Ni20 0.00012 -0.00021 -0.00030
Ni21 0.00065 0.00013 0.00104
Ni22 -0.00018 0.00001 0.00154
Ni23 -0.00001 0.00496 0.00063
Ni24 0.00095 0.00048 -0.00270
In1 0.00014 0.00033 -0.00099
In2 -0.00016 -0.00007 -0.00043
In3 -0.00011 -0.00051 -0.00251
In4 -0.00019 0.00134 0.00106
In5 0.00077 0.00142 -0.00113
In6 0.00001 -0.00221 0.00247
In7 0.00006 0.00083 0.00242
In8 -0.00066 0.00005 0.00005
In9 -0.00009 0.00104 -0.00321
In10 -0.00017 -0.00036 -0.00054
In11 0.00012 -0.00234 0.00152
In12 -0.00035 0.01262 0.02626
In13 -0.00122 0.00623 -0.01020
In14 -0.00045 0.00255 -0.00021
In15 0.00019 -0.00045 0.00409
In16 0.00057 -0.00584 -0.06641

In16 moved by 0.00048 0.00090 -0.01497
Si1 -0.00006 -0.00382 -0.00284
Si2 0.00014 0.00183 0.00132
Si3 -0.00005 -0.00049 0.00159
Si4 0.00028 0.00062 -0.00272
Si5 -0.00001 -0.00082 -0.00228
Si6 -0.00006 -0.00071 -0.00040
Si7 -0.00002 -0.00152 -0.00215
Si8 -0.00005 0.00464 0.00453
Si9 0.00016 -0.00177 0.00005
Si10 0.00002 0.00020 -0.00147
Si11 0.00018 0.00021 0.00409
Si12 -0.00005 -0.00062 -0.00086
Si13 -0.00012 -0.00093 -0.00060
Si14 -0.00039 -0.00378 -0.00687
Si15 -0.00020 0.00016 -0.00324
Si16 0.00030 0.00077 -0.00215
Si17 0.00015 0.00001 0.00145
Si18 0.00012 -0.00033 -0.00308
Si19 0.00156 0.00207 0.00415
Si20 -0.00001 0.00161 0.00094
Si21 -0.00021 -0.00009 -0.00153
Si22 -0.00250 -0.00051 0.00034
Si23 0.00042 -0.00033 0.01024
Si24 -0.00052 0.01616 -0.03479
Ni1 -0.00045 0.00176 0.00039
Ni2 0.00044 -0.00116 0.00136
Ni3 -0.00008 0.00033 -0.00053
Ni4 0.00015 0.00075 0.00052
Ni5 -0.00010 0.00139 -0.00123
Ni6 0.00013 -0.00090 0.00241
Ni7 -0.00004 0.00061 0.00022
Ni8 -0.00003 -0.00271 -0.00085
Ni9 0.00008 0.00038 0.00081
Ni10 -0.00042 -0.00121 0.00045
Ni11 0.00081 0.00080 0.00216
Ni12 0.00023 -0.00098 0.00117
Ni13 -0.00040 0.00165 0.00066
Ni14 -0.00022 0.00014 0.00130
Ni15 -0.00013 -0.00047 -0.00084
Ni16 0.00053 -0.00028 -0.00162
Ni17 -0.00042 0.00088 0.00016
Ni18 0.00019 -0.00146 0.00201
Ni19 -0.00063 0.00047 -0.00434
Ni20 0.00005 -0.00231 -0.00546
Ni21 0.00067 0.00003 0.00093
Ni22 -0.00017 0.00006 0.00164
Ni23 -0.00025 -0.00171 -0.00804
Ni24 0.00090 0.00050 -0.00266
In1 0.00013 0.00021 -0.00115
In2 -0.00016 0.00003 -0.00050
In3 -0.00012 -0.00048 -0.00255
In4 -0.00018 0.00135 0.00104
In5 0.00075 0.00143 -0.00112
In6 0.00002 0.00207 0.00094
In7 0.00008 0.00167 0.00262
In8 -0.00067 0.00009 0.00005
In9 -0.00013 0.00105 -0.00318
In10 -0.00016 -0.00021 -0.00062
In11 0.00009 -0.00236 0.00155
In12 0.00038 -0.02103 -0.02184
In13 0.00102 -0.00203 -0.00830
In14 -0.00042 0.00250 -0.00021
In15 0.00022 -0.00046 0.00407
In16 -0.00082 0.00706 0.07486
```

### The modes' shifts

Each relaxed mode's eigenvector was applied to the two cells' dynamical matrices, which gives its frequency in each to first order and keeps the modes paired. The bulk modulus from the two cells is 2.3153/0.02400 = 96.5 GPa. For the highest mode the slope is (421.48 − 408.66)/2.3153 = 5.54 cm⁻¹ per GPa, and its Grüneisen parameter, the modulus times the slope over the frequency, is 96.5 × 5.54/415.1 = 1.29. An error bar is half the difference between the slopes from squeezing and from stretching, so it holds both the noise and the curvature.

| cm⁻¹ | Symmetry | Squeezed | Stretched | Slope (cm⁻¹ per GPa) | Grüneisen parameter | Kinetic energy and motion |
| --- | --- | --- | --- | --- | --- | --- |
| 8.14 | A | 7.79 | 8.25 | -0.20 ± 0.10 | -2.34 | In 42%, Ni 40%, Si 19% |
| 10.18 | A | 10.76 | 9.68 | 0.47 ± 0.02 | 4.41 | Ni 48%, In 29%, Si 23% |
| 15.23 | A | 15.64 | 14.81 | 0.36 ± 0.02 | 2.26 | In 84% |
| 15.59 | A | 16.18 | 15.02 | 0.50 ± 0.01 | 3.10 | In 83% |
| 20.03 | A | 20.02 | 20.12 | -0.04 ± 0.04 | -0.21 | In 77%, Ni 16% |
| 21.34 | A | 23.18 | 19.50 | 1.59 ± 0.06 | 7.18 | In 41%, Ni 41%, Si 19% |
| 23.47 | A | 24.98 | 22.16 | 1.22 ± 0.05 | 5.01 | In 73%, Ni 19% |
| 24.43 | A | 25.09 | 23.79 | 0.56 ± 0.02 | 2.21 | In 68%, Ni 22% |
| 27.18 | A | 28.10 | 26.24 | 0.81 ± 0.04 | 2.86 | Ni 44%, In 35%, Si 21% |
| 28.20 | A | 28.90 | 27.57 | 0.58 ± 0.01 | 1.97 | In 79% |
| 30.80 | A | 33.41 | 28.50 | 2.12 ± 0.06 | 6.64 | In 89% |
| 32.39 | A | 34.46 | 30.69 | 1.63 ± 0.10 | 4.86 | Ni 41%, In 40%, Si 19% |
| 34.93 | A | 36.52 | 33.49 | 1.31 ± 0.02 | 3.61 | In 76%, Ni 16% |
| 36.81 | A | 37.72 | 35.95 | 0.76 ± 0.01 | 2.00 | In 51%, Ni 33%, Si 15% |
| 37.20 | A | 37.72 | 36.65 | 0.46 ± 0.03 | 1.20 | In 62%, Ni 26% |
| 41.55 | A | 43.18 | 40.05 | 1.35 ± 0.01 | 3.14 | In 85% |
| 45.64 | A | 46.79 | 44.47 | 1.00 ± 0.06 | 2.12 | In 75%, Ni 17% |
| 47.81 | A | 50.02 | 45.85 | 1.80 ± 0.04 | 3.63 | In 62%, Ni 26% |
| 50.43 | A | 52.55 | 48.53 | 1.73 ± 0.04 | 3.32 | In 65%, Ni 24% |
| 50.71 | A | 51.76 | 49.59 | 0.94 ± 0.07 | 1.78 | In 50%, Ni 35% |
| 52.77 | A | 54.59 | 50.81 | 1.63 ± 0.13 | 2.99 | In 49%, Ni 35%, Si 16% |
| 52.93 | A | 54.30 | 51.57 | 1.18 ± 0.04 | 2.14 | In 58%, Ni 29% |
| 56.74 | A | 59.85 | 53.87 | 2.58 ± 0.02 | 4.39 | In 73%, Ni 19% |
| 60.00 | A | 62.76 | 57.60 | 2.23 ± 0.08 | 3.58 | In 67%, Ni 24% |
| 62.26 | A | 63.90 | 60.53 | 1.46 ± 0.10 | 2.26 | In 61%, Ni 27% |
| 63.67 | A | 65.48 | 61.87 | 1.56 ± 0.06 | 2.36 | In 58%, Ni 30% |
| 65.68 | A | 67.83 | 63.60 | 1.83 ± 0.05 | 2.68 | In 62%, Ni 27% |
| 66.91 | A | 69.00 | 64.89 | 1.78 ± 0.04 | 2.57 | In 60%, Ni 29% |
| 70.48 | A | 73.90 | 67.19 | 2.90 ± 0.06 | 3.97 | In 81% |
| 73.21 | A | 75.23 | 71.19 | 1.74 ± 0.07 | 2.30 | In 59%, Ni 29% |
| 74.22 | A | 76.79 | 71.64 | 2.22 ± 0.09 | 2.89 | In 78%, Ni 16% |
| 75.74 | A | 78.11 | 73.29 | 2.08 ± 0.11 | 2.65 | In 49%, Ni 38% |
| 77.50 | A | 80.04 | 74.99 | 2.18 ± 0.08 | 2.71 | In 67%, Ni 25% |
| 78.97 | A | 81.10 | 77.03 | 1.76 ± 0.02 | 2.15 | Ni 49%, In 35%, Si 16% |
| 81.37 | A | 83.88 | 79.01 | 2.10 ± 0.02 | 2.49 | Ni 53%, In 28%, Si 19% |
| 82.05 | A | 84.75 | 79.42 | 2.30 ± 0.06 | 2.71 | In 50%, Ni 38% |
| 83.22 | A | 85.67 | 80.59 | 2.20 ± 0.16 | 2.55 | In 47%, Ni 40% |
| 83.82 | A | 86.95 | 80.88 | 2.62 ± 0.02 | 3.02 | In 68%, Ni 25% |
| 84.82 | A | 87.40 | 82.32 | 2.19 ± 0.05 | 2.50 | Ni 50%, In 39% |
| 86.75 | A | 89.96 | 83.71 | 2.70 ± 0.04 | 3.00 | In 54%, Ni 38% |
| 87.28 | A | 89.87 | 84.75 | 2.21 ± 0.06 | 2.44 | Ni 47%, In 40% |
| 90.57 | A | 93.74 | 87.54 | 2.68 ± 0.05 | 2.85 | In 50%, Ni 41% |
| 90.97 | A | 94.12 | 87.82 | 2.72 ± 0.10 | 2.89 | In 47%, Ni 41% |
| 93.21 | A | 96.95 | 89.63 | 3.16 ± 0.05 | 3.27 | In 57%, Ni 35% |
| 95.43 | A | 98.50 | 92.51 | 2.59 ± 0.04 | 2.62 | In 61%, Ni 31% |
| 96.23 | A | 98.39 | 93.99 | 1.90 ± 0.11 | 1.91 | In 55%, Ni 33% |
| 97.48 | A | 100.71 | 94.51 | 2.68 ± 0.02 | 2.65 | In 49%, Ni 38% |
| 99.76 | A | 102.31 | 97.21 | 2.20 ± 0.09 | 2.13 | Ni 57%, In 31% |
| 102.66 | A | 105.51 | 99.62 | 2.54 ± 0.18 | 2.39 | Ni 48%, In 36%, Si 16% |
| 102.96 | A | 105.23 | 100.55 | 2.02 ± 0.13 | 1.89 | Ni 53%, In 27%, Si 20% |
| 105.44 | A | 107.84 | 103.01 | 2.08 ± 0.09 | 1.91 | Ni 49%, In 30%, Si 21% |
| 108.24 | A | 112.32 | 104.18 | 3.51 ± 0.12 | 3.13 | In 47%, Ni 41% |
| 108.53 | A | 112.23 | 104.79 | 3.21 ± 0.14 | 2.86 | In 54%, Ni 39% |
| 108.94 | A | 112.35 | 105.73 | 2.86 ± 0.02 | 2.53 | In 45%, Ni 41% |
| 109.62 | A | 113.41 | 105.97 | 3.21 ± 0.07 | 2.83 | In 57%, Ni 36% |
| 109.99 | A | 111.77 | 108.26 | 1.52 ± 0.04 | 1.33 | Ni 65%, Si 29% |
| 110.61 | A | 114.23 | 107.11 | 3.07 ± 0.07 | 2.68 | In 64%, Ni 28% |
| 110.65 | A | 113.23 | 108.14 | 2.20 ± 0.06 | 1.92 | Ni 50%, In 28%, Si 21% |
| 115.93 | A | 119.96 | 111.87 | 3.49 ± 0.14 | 2.91 | In 86% |
| 121.47 | A | 124.56 | 118.37 | 2.68 ± 0.11 | 2.13 | Ni 58%, In 39% |
| 122.14 | A | 125.44 | 118.89 | 2.83 ± 0.09 | 2.23 | In 51%, Ni 45% |
| 122.42 | A | 125.74 | 119.12 | 2.86 ± 0.10 | 2.25 | In 55%, Ni 39% |
| 124.26 | A | 127.73 | 120.77 | 3.00 ± 0.13 | 2.33 | Ni 82% |
| 124.81 | A | 126.99 | 122.73 | 1.84 ± 0.03 | 1.42 | In 76%, Ni 17% |
| 125.14 | A | 127.39 | 122.92 | 1.93 ± 0.07 | 1.49 | In 75%, Ni 18% |
| 125.32 | A | 129.03 | 122.52 | 2.81 ± 0.29 | 2.16 | Ni 53%, In 41% |
| 125.64 | A | 128.76 | 122.67 | 2.63 ± 0.04 | 2.02 | Ni 60%, In 34% |
| 125.93 | A | 129.15 | 122.68 | 2.79 ± 0.12 | 2.14 | Ni 66%, In 28% |
| 127.71 | A | 130.82 | 124.71 | 2.64 ± 0.06 | 1.99 | Ni 51%, In 39% |
| 128.93 | A | 132.01 | 125.94 | 2.62 ± 0.06 | 1.96 | Ni 63%, In 27% |
| 130.31 | A | 133.36 | 127.37 | 2.59 ± 0.05 | 1.91 | Ni 62%, In 29% |
| 131.71 | A | 135.17 | 128.50 | 2.88 ± 0.01 | 2.11 | In 50%, Ni 45% |
| 132.40 | A | 135.63 | 129.24 | 2.76 ± 0.08 | 2.01 | Ni 53%, In 41% |
| 135.89 | A | 139.41 | 132.45 | 3.01 ± 0.08 | 2.14 | In 48%, Ni 44% |
| 137.07 | A | 140.81 | 133.64 | 3.10 ± 0.03 | 2.18 | Ni 53%, In 38% |
| 138.75 | A | 141.84 | 135.70 | 2.65 ± 0.08 | 1.84 | Ni 79% |
| 139.57 | A | 143.29 | 135.97 | 3.16 ± 0.07 | 2.19 | In 62%, Ni 33% |
| 144.66 | A | 149.53 | 139.95 | 4.14 ± 0.09 | 2.76 | In 55%, Ni 38% |
| 145.97 | A | 149.48 | 142.49 | 3.02 ± 0.11 | 2.00 | Ni 81% |
| 148.41 | A | 153.80 | 142.92 | 4.70 ± 0.22 | 3.06 | In 76%, Ni 21% |
| 150.17 | A | 152.89 | 147.46 | 2.34 ± 0.09 | 1.51 | Ni 48%, In 38% |
| 151.99 | A | 155.67 | 148.44 | 3.13 ± 0.07 | 1.98 | Ni 50%, In 42% |
| 153.36 | A | 155.76 | 151.02 | 2.05 ± 0.05 | 1.29 | Ni 52%, In 28%, Si 20% |
| 154.25 | A | 157.57 | 151.00 | 2.83 ± 0.08 | 1.77 | Ni 49%, In 34%, Si 17% |
| 155.59 | A | 158.98 | 152.29 | 2.89 ± 0.08 | 1.79 | In 48%, Ni 39% |
| 157.75 | A | 160.95 | 154.61 | 2.74 ± 0.08 | 1.67 | Ni 61%, In 27% |
| 161.58 | A | 164.69 | 158.54 | 2.66 ± 0.08 | 1.59 | Ni 51%, In 39% |
| 162.16 | A | 165.66 | 158.73 | 2.99 ± 0.08 | 1.78 | In 50%, Ni 42% |
| 169.31 | A | 172.62 | 166.01 | 2.86 ± 0.11 | 1.63 | Ni 98% |
| 173.17 | A | 176.69 | 169.69 | 3.02 ± 0.10 | 1.68 | Ni 84% |
| 178.67 | A | 181.83 | 175.58 | 2.70 ± 0.07 | 1.46 | Si 42%, Ni 41%, In 17% |
| 182.17 | A | 186.55 | 177.90 | 3.74 ± 0.09 | 1.98 | Ni 43%, Si 34%, In 24% |
| 187.84 | A | 192.12 | 183.60 | 3.68 ± 0.12 | 1.89 | Ni 45%, Si 31%, In 24% |
| 189.88 | A | 193.06 | 186.75 | 2.72 ± 0.09 | 1.38 | Ni 41%, Si 39%, In 21% |
| 195.48 | A | 198.43 | 192.56 | 2.54 ± 0.09 | 1.25 | Ni 76%, Si 23% |
| 195.69 | A | 198.61 | 192.79 | 2.51 ± 0.09 | 1.24 | Ni 77%, Si 22% |
| 199.44 | A | 202.20 | 196.68 | 2.39 ± 0.09 | 1.15 | Ni 76%, Si 23% |
| 200.15 | A | 202.93 | 197.39 | 2.39 ± 0.08 | 1.15 | Ni 76%, Si 24% |
| 202.45 | A | 204.85 | 200.06 | 2.07 ± 0.07 | 0.99 | Ni 76%, Si 23% |
| 202.61 | A | 204.92 | 200.23 | 2.03 ± 0.11 | 0.96 | Ni 76%, Si 24% |
| 203.47 | A | 206.13 | 200.84 | 2.28 ± 0.08 | 1.08 | Ni 76%, Si 24% |
| 208.73 | A | 211.68 | 205.75 | 2.56 ± 0.11 | 1.18 | Ni 68%, Si 28% |
| 211.90 | A | 214.92 | 208.85 | 2.62 ± 0.11 | 1.19 | Ni 59%, Si 40%; stretches Ni–Si |
| 213.67 | A | 216.58 | 210.77 | 2.51 ± 0.09 | 1.13 | Ni 65%, Si 34% |
| 214.70 | A | 217.44 | 211.95 | 2.37 ± 0.10 | 1.07 | Ni 75%, Si 24% |
| 216.13 | A | 218.37 | 213.92 | 1.92 ± 0.07 | 0.86 | Ni 75%, Si 25% |
| 217.55 | A | 220.07 | 215.00 | 2.19 ± 0.10 | 0.97 | Ni 56%, Si 43% |
| 217.67 | A | 220.27 | 215.08 | 2.24 ± 0.09 | 0.99 | Ni 60%, Si 40% |
| 218.24 | A | 221.38 | 215.10 | 2.71 ± 0.10 | 1.20 | Ni 51%, Si 48%; stretches Ni–Si |
| 230.53 | A | 235.05 | 225.92 | 3.95 ± 0.19 | 1.65 | Si 72%, Ni 25% |
| 232.40 | A | 235.75 | 229.05 | 2.89 ± 0.12 | 1.20 | Si 53%, Ni 47%; stretches Ni–Si |
| 233.28 | A | 236.77 | 229.84 | 2.99 ± 0.09 | 1.24 | Si 51%, Ni 49%; stretches Ni–Si |
| 233.95 | A | 236.80 | 231.11 | 2.46 ± 0.09 | 1.01 | Ni 61%, Si 38% |
| 236.46 | A | 239.63 | 233.31 | 2.73 ± 0.10 | 1.11 | Ni 60%, Si 39% |
| 237.40 | A | 240.42 | 234.39 | 2.60 ± 0.09 | 1.06 | Ni 74%, Si 25% |
| 239.35 | A | 243.13 | 235.54 | 3.28 ± 0.14 | 1.32 | Si 56%, Ni 42% |
| 239.78 | A | 243.10 | 236.50 | 2.85 ± 0.09 | 1.15 | Ni 74%, Si 25% |
| 246.38 | A | 250.28 | 242.52 | 3.35 ± 0.11 | 1.31 | Si 53%, Ni 45% |
| 248.50 | A | 252.34 | 244.67 | 3.31 ± 0.12 | 1.29 | Si 77%, Ni 19% |
| 250.81 | A | 254.26 | 247.31 | 3.00 ± 0.14 | 1.16 | Si 65%, Ni 33% |
| 251.67 | A | 254.76 | 248.56 | 2.68 ± 0.11 | 1.03 | Si 67%, Ni 28% |
| 253.97 | A | 257.54 | 250.36 | 3.10 ± 0.13 | 1.18 | Si 76%, Ni 20% |
| 254.55 | A | 258.48 | 250.61 | 3.40 ± 0.13 | 1.29 | Si 66%, Ni 27% |
| 254.99 | A | 258.15 | 251.81 | 2.74 ± 0.11 | 1.04 | Si 61%, Ni 33% |
| 258.46 | A | 261.03 | 255.87 | 2.23 ± 0.09 | 0.83 | Si 58%, Ni 41% |
| 259.94 | A | 263.46 | 256.54 | 2.99 ± 0.06 | 1.11 | Si 79%, Ni 18% |
| 263.84 | A | 266.92 | 260.75 | 2.66 ± 0.10 | 0.97 | Si 75%, Ni 24%; stretches Ni–Si |
| 265.67 | A | 269.12 | 262.24 | 2.97 ± 0.10 | 1.08 | Si 67%, Ni 29% |
| 266.71 | A | 270.14 | 263.29 | 2.96 ± 0.11 | 1.07 | Si 66%, Ni 30% |
| 267.32 | A | 270.23 | 264.40 | 2.52 ± 0.10 | 0.91 | Si 72%, Ni 28%; stretches Ni–Si |
| 268.28 | A | 271.36 | 265.19 | 2.66 ± 0.11 | 0.96 | Si 72%, Ni 28%; stretches Ni–Si |
| 269.27 | A | 272.07 | 266.45 | 2.43 ± 0.10 | 0.87 | Si 71%, Ni 29%; stretches Ni–Si |
| 270.12 | A | 273.24 | 266.99 | 2.70 ± 0.11 | 0.96 | Si 71%, Ni 29%; stretches Ni–Si |
| 273.46 | A | 276.44 | 270.46 | 2.58 ± 0.11 | 0.91 | Si 73%, Ni 27%; stretches Ni–Si |
| 277.54 | A | 280.31 | 274.76 | 2.40 ± 0.10 | 0.83 | Si 73%, Ni 27%; stretches Ni–Si |
| 277.56 | A | 279.36 | 275.73 | 1.57 ± 0.07 | 0.55 | Si 73%, Ni 27%; stretches Ni–Si |
| 284.75 | A | 288.51 | 280.97 | 3.26 ± 0.14 | 1.10 | Si 85%; stretches Ni–Si |
| 286.36 | A | 290.58 | 282.18 | 3.63 ± 0.12 | 1.22 | Si 65%, Ni 35%; stretches Ni–Si |
| 286.98 | A | 290.97 | 282.98 | 3.45 ± 0.14 | 1.16 | Si 71%, Ni 27%; stretches Ni–Si |
| 287.44 | A | 291.68 | 283.21 | 3.66 ± 0.13 | 1.23 | Si 58%, Ni 40%; stretches Ni–Si |
| 287.88 | A | 291.89 | 283.90 | 3.45 ± 0.12 | 1.16 | Si 65%, Ni 34%; stretches Ni–Si |
| 291.68 | A | 295.32 | 288.03 | 3.15 ± 0.13 | 1.04 | Si 93%; stretches Ni–Si |
| 291.96 | A | 295.30 | 288.61 | 2.89 ± 0.11 | 0.95 | Si 93%; stretches Ni–Si |
| 292.88 | A | 296.68 | 289.08 | 3.28 ± 0.13 | 1.08 | Si 93%; stretches Ni–Si |
| 302.56 | A | 307.01 | 298.12 | 3.84 ± 0.15 | 1.22 | Si 80%, Ni 20%; stretches Ni–Si |
| 308.29 | A | 311.78 | 304.75 | 3.04 ± 0.14 | 0.95 | Si 82%, Ni 17%; stretches Ni–Si |
| 316.39 | A | 319.60 | 313.10 | 2.81 ± 0.15 | 0.86 | Si 86%; stretches Ni–Si |
| 324.33 | A | 328.65 | 320.12 | 3.69 ± 0.10 | 1.10 | Si 79%, Ni 21%; stretches Ni–Si |
| 326.71 | A | 330.91 | 322.69 | 3.55 ± 0.06 | 1.05 | Si 79%, Ni 21%; stretches Ni–Si |
| 327.34 | A | 332.17 | 322.56 | 4.15 ± 0.14 | 1.22 | Si 78%, Ni 22%; stretches Ni–Si |
| 335.76 | A | 339.46 | 332.06 | 3.20 ± 0.12 | 0.92 | Si 85%, Ni 15%; stretches Ni–Si |
| 335.87 | A | 339.55 | 332.21 | 3.17 ± 0.11 | 0.91 | Si 85%, Ni 15%; stretches Ni–Si |
| 336.44 | A | 340.44 | 332.42 | 3.46 ± 0.14 | 0.99 | Si 89%; stretches Ni–Si |
| 336.54 | A | 340.27 | 332.83 | 3.21 ± 0.12 | 0.92 | Si 84%, Ni 15%; stretches Ni–Si |
| 345.71 | A | 349.75 | 341.65 | 3.50 ± 0.15 | 0.98 | Si 79%, Ni 21%; stretches Ni–Si |
| 348.33 | A | 352.30 | 344.35 | 3.43 ± 0.14 | 0.95 | Si 78%, Ni 21%; stretches Ni–Si |
| 348.39 | A | 352.65 | 344.13 | 3.68 ± 0.14 | 1.02 | Si 82%, Ni 18%; stretches Ni–Si |
| 348.94 | A | 351.85 | 345.99 | 2.53 ± 0.12 | 0.70 | Si 79%, Ni 20%; stretches Ni–Si |
| 351.57 | A | 356.02 | 347.13 | 3.84 ± 0.14 | 1.05 | Si 83%, Ni 17%; stretches Ni–Si |
| 351.59 | A | 356.21 | 346.98 | 3.98 ± 0.15 | 1.09 | Si 81%, Ni 18%; stretches Ni–Si |
| 354.36 | A | 358.99 | 349.74 | 3.99 ± 0.15 | 1.09 | Si 83%, Ni 17%; stretches Ni–Si |
| 359.24 | A | 365.69 | 352.80 | 5.57 ± 0.21 | 1.50 | Si 74%, Ni 25%; stretches Ni–Si |
| 363.06 | A | 369.11 | 357.02 | 5.22 ± 0.19 | 1.39 | Si 74%, Ni 25%; stretches Ni–Si |
| 365.61 | A | 371.21 | 360.11 | 4.80 ± 0.14 | 1.27 | Si 75%, Ni 25%; stretches Ni–Si |
| 367.64 | A | 372.72 | 362.59 | 4.37 ± 0.15 | 1.15 | Si 81%, Ni 19%; stretches Ni–Si |
| 368.30 | A | 373.49 | 363.14 | 4.47 ± 0.16 | 1.17 | Si 79%, Ni 21%; stretches Ni–Si |
| 369.93 | A | 375.01 | 364.88 | 4.38 ± 0.16 | 1.14 | Si 78%, Ni 22%; stretches Ni–Si |
| 370.24 | A | 375.46 | 365.04 | 4.50 ± 0.16 | 1.17 | Si 63%, Ni 37%; stretches Ni–Si |
| 370.59 | A | 375.73 | 365.48 | 4.43 ± 0.16 | 1.15 | Si 81%, Ni 19%; stretches Ni–Si |
| 375.06 | A | 379.97 | 370.13 | 4.25 ± 0.17 | 1.09 | Si 81%, Ni 19%; stretches Ni–Si |
| 376.12 | A | 381.21 | 371.04 | 4.39 ± 0.16 | 1.13 | Si 78%, Ni 21%; stretches Ni–Si |
| 376.19 | A | 381.24 | 371.15 | 4.36 ± 0.16 | 1.12 | Si 78%, Ni 22%; stretches Ni–Si |
| 377.28 | A | 382.59 | 371.99 | 4.58 ± 0.16 | 1.17 | Si 73%, Ni 26%; stretches Ni–Si |
| 377.39 | A | 382.74 | 372.06 | 4.61 ± 0.16 | 1.18 | Si 76%, Ni 24%; stretches Ni–Si |
| 378.72 | A | 383.96 | 373.51 | 4.51 ± 0.16 | 1.15 | Si 55%, Ni 45%; stretches Ni–Si |
| 380.84 | A | 386.23 | 375.48 | 4.65 ± 0.16 | 1.18 | Si 75%, Ni 24%; stretches Ni–Si |
| 383.05 | A | 388.49 | 377.64 | 4.69 ± 0.17 | 1.18 | Si 71%, Ni 28%; stretches Ni–Si |
| 384.83 | A | 390.50 | 379.18 | 4.89 ± 0.18 | 1.23 | Si 95%; stretches Ni–Si |
| 384.87 | A | 390.56 | 379.20 | 4.91 ± 0.18 | 1.23 | Si 95%; stretches Ni–Si |
| 384.89 | A | 390.41 | 379.39 | 4.76 ± 0.17 | 1.19 | Si 95%; stretches Ni–Si |
| 390.03 | A | 395.25 | 384.82 | 4.50 ± 0.16 | 1.11 | Ni 71%, Si 29%; stretches Ni–Si |
| 392.55 | A | 398.91 | 386.21 | 5.49 ± 0.20 | 1.35 | Si 75%, Ni 25%; stretches Ni–Si |
| 392.78 | A | 399.08 | 386.49 | 5.44 ± 0.20 | 1.34 | Si 75%, Ni 25%; stretches Ni–Si |
| 392.93 | A | 398.80 | 387.10 | 5.05 ± 0.18 | 1.24 | Si 51%, Ni 49%; stretches Ni–Si |
| 393.07 | A | 398.55 | 387.62 | 4.72 ± 0.17 | 1.16 | Ni 64%, Si 36%; stretches Ni–Si |
| 393.50 | A | 398.38 | 388.64 | 4.20 ± 0.15 | 1.03 | Ni 85%, Si 15%; stretches Ni–Si |
| 393.58 | A | 398.53 | 388.65 | 4.27 ± 0.15 | 1.05 | Ni 84%, Si 16%; stretches Ni–Si |
| 405.69 | A | 412.07 | 399.32 | 5.50 ± 0.20 | 1.31 | Si 70%, Ni 30%; stretches Ni–Si |
| 415.06 | A | 421.48 | 408.66 | 5.54 ± 0.20 | 1.29 | Si 72%, Ni 28%; stretches Ni–Si |

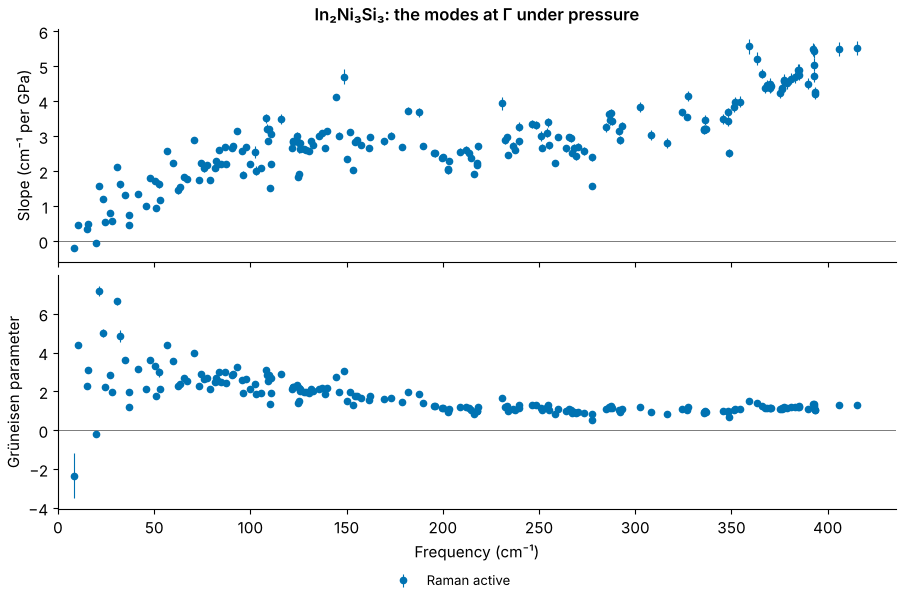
The slope with pressure (top) and the Grüneisen parameter (bottom) of each mode at Γ of polymorph S26 of In2Ni3Si3. An error bar is half the difference between the slopes from squeezing and from stretching.

The error bars are numerical, and rounded up. They leave out the functional's own error, which is usually the larger, and all effects of temperature.

```
Our DFT code, r²SCAN+rVV10, the stress and forces of a strained cell: 64 atoms (P1 at rest), 11×8×1 k-points, 500 eV, 36 s (median of 12 runs) on one NVIDIA H100 GPU
Our DFT code, r²SCAN+rVV10, the forces in the squeezed cell: 64 atoms (P1 at rest), 9×8×1 k-points, 500 eV, 9 s (median of 385 runs) on one NVIDIA H100 GPU
Our DFT code, r²SCAN+rVV10, the forces in the stretched cell: 64 atoms (P1 at rest), 9×8×1 k-points, 500 eV, 10 s (median of 385 runs) on one NVIDIA H100 GPU
```

## Optical properties of In2Ni3Si3 in polymorph S26

It is one ordered structure, in space group P1.

#### Set-up

The cell has 64 atoms, and these vectors in Å, which fix the axes x, y and z and all fractional coordinates: a₁ = (3.7478, -0.0010, -0.0028); a₂ = (-0.0064, 4.7434, -0.0062); a₃ = (-0.7121, -2.0492, 55.0506). The ground state is that of r²SCAN+rVV10 in VASP, at 600 eV on a 9×7×1 mesh, with 736 valence electrons.

```
       N       E                     dE             d eps       ncg     rms          rms(c)
DAV:   1    -0.901727056426E+03   -0.90173E+03   -0.71213E+01 54945   0.161E+02    0.252E+01
DAV:   2    -0.947661826859E+03   -0.45935E+02   -0.18112E+02 40470   0.393E+02    0.108E+02
DAV:   3    -0.890363226068E+03    0.57299E+02   -0.19375E+02 40065   0.248E+02    0.353E+01
DAV:   4    -0.884080423993E+03    0.62828E+01   -0.44172E+01 48315   0.123E+02    0.196E+01
DAV:   5    -0.881795482720E+03    0.22849E+01   -0.91461E+00 46095   0.818E+01    0.144E+01
DAV:   6    -0.880763024326E+03    0.10325E+01   -0.34240E+00 51510   0.392E+01    0.984E+00
DAV:   7    -0.879928630075E+03    0.83439E+00   -0.20025E+00 52350   0.293E+01    0.530E+00
DAV:   8    -0.879872814947E+03    0.55815E-01   -0.18395E+00 49935   0.343E+01    0.453E+00
DAV:   9    -0.879757510743E+03    0.11530E+00   -0.88205E-01 44955   0.271E+01    0.204E+00
DAV:  10    -0.879772354013E+03   -0.14843E-01   -0.39443E-01 46065   0.165E+01    0.198E+00
DAV:  11    -0.879752241054E+03    0.20113E-01   -0.18443E-01 42165   0.107E+01    0.783E-01
DAV:  12    -0.879753279465E+03   -0.10384E-02   -0.65657E-02 45660   0.560E+00    0.628E-01
DAV:  13    -0.879754162541E+03   -0.88308E-03   -0.31078E-02 50040   0.329E+00    0.571E-01
DAV:  14    -0.879753344270E+03    0.81827E-03   -0.10497E-02 52980   0.221E+00    0.478E-01
DAV:  15    -0.879751466320E+03    0.18779E-02   -0.68749E-03 48150   0.213E+00    0.138E-01
DAV:  16    -0.879751792162E+03   -0.32584E-03   -0.36992E-03 51525   0.859E-01    0.124E-01
DAV:  17    -0.879751721950E+03    0.70212E-04   -0.73793E-04 36750   0.742E-01    0.774E-02
DAV:  18    -0.879751659828E+03    0.62122E-04   -0.40128E-04 38610   0.414E-01    0.258E-02
DAV:  19    -0.879751662151E+03   -0.23232E-05   -0.10060E-04 26895   0.258E-01
   1 F= -.87975166E+03 E0= -.87969774E+03  d E =-.107841E+00
```

Its density was then held while many empty bands were found on other meshes. ε₂ is the sum of the squared dipoles of all the vertical transitions at each energy, broadened by Gaussians of 0.2 eV, and ε₁ follows from it by the Kramers–Kronig relation. This treats electrons and holes as independent, so it has no excitons, no local fields and no transitions that need a phonon. These are the optical run's main settings.

```
ENCUT = 600
NBANDS = 642
ISMEAR = 0
SIGMA = 0.2
METAGGA = R2SCAN
LUSE_VDW = True
BPARAM = 11.95
CPARAM = 0.0093
ICHARG = 11
LOPTICS = True
OMEGAMAX = 120
NEDOS = 12001
CSHIFT = 0.01
```

#### Convergence

Bands cross the Fermi level, so there is no gap, and the free electrons screen light with a plasma energy ωp, which their velocities at the Fermi level set. The run has no spin. Magnetic order or a larger cell, which it doesn't allow, could open a gap. A run is complete up to its top band's lowest level, measured from the Fermi level, and VASP rounds the number of bands up to suit its processors.

On the 2×2×2 mesh VASP gives this tensor of ωp², in eV²:

```
 plasma frequency squared (from intraband transitions)
       0.000      -0.000      -0.000
      -0.000       0.000      -0.000
      -0.000      -0.000       0.000
```

On the 3×2×2 mesh VASP gives this tensor of ωp², in eV²:

```
 plasma frequency squared (from intraband transitions)
       9.058      -0.546      -0.088
      -0.546       1.013      -0.029
      -0.088      -0.029       0.250
```

On the 3×3×2 mesh VASP gives this tensor of ωp², in eV²:

```
 plasma frequency squared (from intraband transitions)
       7.581       1.068       0.014
       1.068       9.659      -0.005
       0.014      -0.005       0.639
```

| Mesh | Distinct points | Bands | Complete to (eV) | ωp² along x (eV²) | Along y | Along z |
| --- | --- | --- | --- | --- | --- | --- |
| 2×2×2 | 8 | 660 | 19.19 | 0.00 | 0.00 | 0.00 |
| 3×2×2 | 8 | 660 | 19.52 | 9.06 | 1.01 | 0.25 |
| 3×3×2 | 10 | 660 | 19.72 | 7.58 | 9.66 | 0.64 |

A metal's sums are rough, so the meshes are averaged. Symmetry cancels the velocity at every point of the 2×2×2 mesh, so its ωp² is left out of the mean, and it takes the others'. The free electrons add −ωp² / (ω (ω + iγ)) to the tensor, with an assumed damping γ of 0.1 eV. VASP's mean ωp² is 4.700 eV², whose root is 2.17 eV.

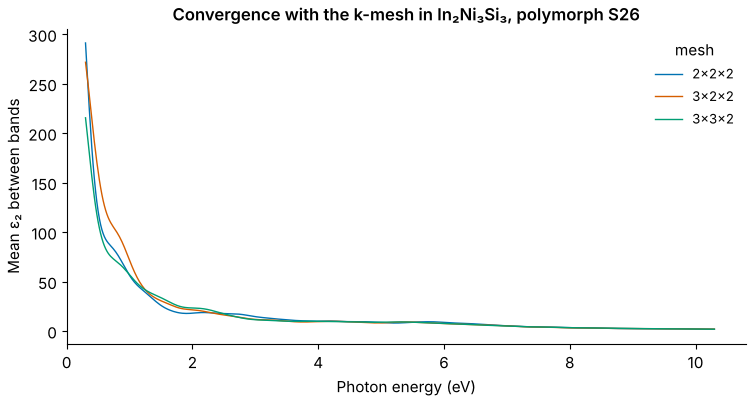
The mean ε₂ of transitions between bands on each k-mesh, as calculated, with no shift and no further smoothing.

#### The spectrum

 These are rows of VASP's imaginary part, every 0.1 eV and then every 0.5, on the 3×3×2 mesh, which has only the transitions between bands.

```
  frequency dependent IMAGINARY DIELECTRIC FUNCTION (independent particle, no local field effects) density-density
     E(ev)      X         Y         Z
    0.100000   91.655347  218.807355  221.658584
    0.200000  126.961759  306.992128  303.784550
    0.300000  111.982630  277.652561  257.201593
    0.400000   82.698734  207.934294  178.058821
    0.500000   60.131499  145.414017  126.128228
    0.600000   48.060840  106.801775  103.323871
    0.700000   43.700585   91.427299   91.280134
    0.800000   42.799468   87.006351   80.075867
    0.900000   41.748156   80.685683   69.956909
    1.000000   38.843036   68.821984   62.985124
    1.100000   34.481616   55.219240   59.193248
    1.200000   30.122633   44.586168   56.748687
    1.300000   26.878368   38.440083   53.783757
    1.400000   25.088934   35.103271   49.596386
    1.500000   24.354644   32.363204   44.330480
    1.600000   23.877886   29.103163   38.529874
    1.700000   23.075385   25.678791   33.187901
    1.800000   21.988690   23.351098   29.348322
    1.900000   21.216116   22.742401   27.039046
    2.000000   21.246137   23.058989   25.478002
    2.100000   21.838793   23.036595   24.073154
    2.200000   22.114543   22.095453   22.554139
    2.300000   21.371729   20.535266   20.777895
    2.400000   19.702363   18.975576   18.781700
    2.500000   17.753861   17.589106   16.843112
    2.600000   16.037309   16.056002   15.243331
    2.700000   14.558687   14.300234   14.012332
    2.800000   13.211159   12.735587   13.012925
    2.900000   12.166664   11.689650   12.187827
    3.000000   11.604573   11.055000   11.577577
    3.100000   11.462378   10.550727   11.147372
    3.200000   11.532421   10.036573   10.807832
    3.300000   11.552743    9.542804   10.487826
    3.400000   11.359624    9.158562   10.125580
    3.500000   11.020491    8.955879    9.768962
    3.600000   10.722504    8.969491    9.601386
    3.700000   10.563669    9.115791    9.697106
    3.800000   10.487735    9.204198    9.900905
    3.900000   10.383725    9.164961   10.039683
    4.000000   10.172751    9.106642   10.066847
    4.100000    9.861882    9.131109   10.008708
    4.200000    9.575271    9.256691    9.893300
    4.300000    9.407030    9.415819    9.722315
    4.400000    9.303725    9.435427    9.521279
    4.500000    9.197027    9.208746    9.369295
    4.600000    9.101518    8.856720    9.295058
    4.700000    9.089293    8.545891    9.194977
    4.800000    9.231360    8.348671    8.951389
    4.900000    9.471570    8.347004    8.622691
    5.000000    9.616872    8.628068    8.390943
    5.100000    9.515146    9.175070    8.327608
    5.200000    9.215806    9.831518    8.326608
    5.300000    8.964543   10.294336    8.259635
    5.400000    9.002369   10.211925    8.093432
    5.500000    9.317123    9.545837    7.875623
    5.600000    9.600436    8.719911    7.685518
    5.700000    9.592389    8.148388    7.524369
    5.800000    9.396988    7.865351    7.279978
    5.900000    9.199731    7.715774    6.902268
    6.000000    8.929718    7.663620    6.486586
    6.100000    8.505012    7.748105    6.146208
    6.200000    8.036324    7.853613    5.922583
    6.300000    7.589060    7.766918    5.786041
    6.400000    7.114474    7.428937    5.657606
    6.500000    6.627234    6.974418    5.478360
    6.600000    6.235502    6.544123    5.273536
    6.700000    5.999917    6.171376    5.080396
    6.800000    5.846904    5.823154    4.870736
    6.900000    5.672946    5.480783    4.632538
    7.000000    5.439412    5.175127    4.426385
    7.100000    5.154136    4.915386    4.286661
    7.200000    4.863502    4.657811    4.166021
    7.300000    4.614843    4.409481    4.025630
    7.400000    4.414272    4.236420    3.895209
    7.500000    4.254733    4.151866    3.812743
    7.600000    4.105935    4.084052    3.763721
    7.700000    3.909321    3.957982    3.704948
    7.800000    3.662862    3.783060    3.614854
    7.900000    3.426097    3.632168    3.497610
    8.000000    3.232201    3.546482    3.371270
    8.100000    3.079261    3.496103    3.269322
    8.200000    2.961695    3.417414    3.213380
    8.300000    2.870830    3.268240    3.177197
    8.400000    2.802662    3.069054    3.111030
    8.500000    2.758354    2.883846    2.999079
    8.600000    2.734930    2.757010    2.871343
    8.700000    2.722397    2.689648    2.763469
    8.800000    2.701857    2.650252    2.674700
    8.900000    2.656914    2.597562    2.577915
    9.000000    2.589623    2.517945    2.474763
    9.100000    2.523862    2.434821    2.398652
    9.200000    2.497220    2.376409    2.353857
    9.300000    2.515627    2.345544    2.306663
    9.400000    2.516433    2.325340    2.240982
    9.500000    2.442717    2.305999    2.175004
    9.600000    2.320009    2.289897    2.127136
    9.700000    2.195035    2.273549    2.092802
    9.800000    2.077803    2.242404    2.053585
    9.900000    1.970812    2.186582    2.002646
   10.000000    1.886869    2.104066    1.950473
   10.100000    1.830903    1.998572    1.908013
   10.200000    1.791649    1.893725    1.875427
   10.300000    1.760458    1.819505    1.839386
   10.500000    1.722526    1.752742    1.714104
   11.000000    1.477534    1.524603    1.408106
   11.500000    1.374880    1.318442    1.236253
   12.000000    1.078687    1.094028    1.108930
   12.500000    0.969723    0.917093    1.089823
   13.000000    0.858651    0.865530    0.980262
   13.500000    0.781465    0.849457    0.863764
   14.000000    0.721395    0.751422    0.756464
   14.500000    0.617066    0.685365    0.715780
   15.000000    0.652019    0.652705    0.698383
   15.500000    0.736015    0.634355    0.702782
   16.000000    0.723671    0.626210    0.678046
   16.500000    0.668822    0.620853    0.621250
   17.000000    0.616186    0.624446    0.615224
   17.500000    0.578654    0.564332    0.591552
   18.000000    0.537563    0.594726    0.581284
   18.500000    0.500948    0.534779    0.547844
   19.000000    0.474578    0.485533    0.514040
```

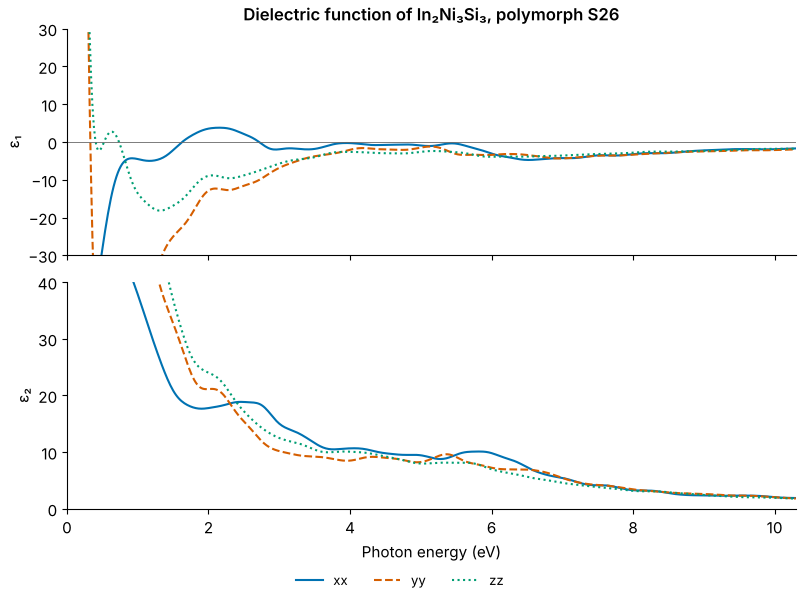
The real (top) and imaginary (bottom) diagonal parts of the dielectric tensor from independent transitions in r²SCAN+rVV10, with the free electrons' term. It is drawn from 0.1 eV, with the scales cut.

The table gives the tensor that results, in the axes above, each value as a mean over 0.02 eV. The complex index is n + ik = √ε, the absorption coefficient is α = 4πk/λ, and the reflectance face on is |(√ε − 1)/(√ε + 1)|². In the table n, k and α are those of the mean of the tensor's diagonal, and R is the mean over its three principal polarisations.

| Energy (eV) | ε₁ xx | ε₁ yy | ε₁ zz | ε₂ xx | ε₂ yy | ε₂ zz | n | k | α (1/µm) | R (%) |
| --- | --- | --- | --- | --- | --- | --- | --- | --- | --- | --- |
| 0.2 | -54.94 | 187.31 | 181.51 | 243.45 | 478.84 | 328.50 | 15.333 | 11.422 | 23.15 | 85.2 |
| 0.3 | -45.10 | 33.74 | 43.56 | 162.84 | 403.77 | 258.83 | 11.960 | 11.503 | 34.98 | 84.1 |
| 0.4 | -40.14 | -48.08 | 0.64 | 108.37 | 291.47 | 177.25 | 9.093 | 10.577 | 42.88 | 82.6 |
| 0.5 | -28.35 | -62.08 | -1.06 | 75.07 | 199.35 | 129.77 | 7.336 | 9.183 | 46.53 | 80.3 |
| 0.6 | -16.91 | -48.24 | 2.48 | 57.62 | 148.60 | 108.29 | 6.558 | 7.993 | 48.61 | 77.5 |
| 0.7 | -9.16 | -38.64 | 1.49 | 49.13 | 128.11 | 97.97 | 6.228 | 7.364 | 52.25 | 75.5 |
| 0.8 | -5.36 | -42.04 | -3.62 | 44.71 | 115.68 | 90.10 | 5.840 | 7.149 | 57.97 | 74.6 |
| 0.9 | -4.34 | -50.03 | -9.59 | 41.34 | 98.30 | 81.05 | 5.257 | 6.997 | 63.82 | 74.3 |
| 1.0 | -4.52 | -52.62 | -13.57 | 37.85 | 76.80 | 71.40 | 4.625 | 6.705 | 67.96 | 74.1 |
| 1.1 | -4.91 | -47.60 | -15.73 | 34.11 | 58.11 | 62.97 | 4.109 | 6.295 | 70.19 | 73.5 |
| 1.2 | -4.98 | -39.31 | -17.34 | 30.33 | 46.27 | 55.57 | 3.746 | 5.880 | 71.52 | 72.5 |
| 1.3 | -4.60 | -32.31 | -18.16 | 26.75 | 39.96 | 48.49 | 3.479 | 5.519 | 72.72 | 71.2 |
| 1.4 | -3.67 | -27.82 | -17.83 | 23.49 | 36.07 | 42.14 | 3.259 | 5.202 | 73.81 | 69.7 |
| 1.5 | -2.16 | -25.05 | -16.88 | 20.88 | 32.75 | 36.90 | 3.071 | 4.912 | 74.68 | 68.1 |
| 1.6 | -0.45 | -23.08 | -15.65 | 19.22 | 29.29 | 32.42 | 2.908 | 4.638 | 75.22 | 66.5 |
| 1.7 | 0.98 | -20.87 | -13.88 | 18.32 | 25.64 | 28.61 | 2.777 | 4.355 | 75.04 | 65.1 |
| 1.8 | 2.10 | -17.89 | -11.69 | 17.82 | 22.70 | 25.99 | 2.723 | 4.071 | 74.27 | 63.3 |
| 1.9 | 2.98 | -14.85 | -9.88 | 17.66 | 21.29 | 24.67 | 2.753 | 3.851 | 74.17 | 61.5 |
| 2.0 | 3.53 | -12.88 | -8.97 | 17.77 | 21.12 | 24.01 | 2.804 | 3.738 | 75.77 | 60.4 |
| 2.1 | 3.75 | -12.33 | -8.91 | 17.97 | 21.07 | 23.36 | 2.808 | 3.704 | 78.83 | 60.2 |
| 2.2 | 3.75 | -12.59 | -9.35 | 18.23 | 20.26 | 22.22 | 2.744 | 3.687 | 82.21 | 60.5 |
| 2.3 | 3.49 | -12.72 | -9.61 | 18.57 | 18.64 | 20.49 | 2.641 | 3.641 | 84.88 | 60.8 |
| 2.4 | 2.89 | -12.27 | -9.37 | 18.82 | 16.87 | 18.70 | 2.543 | 3.566 | 86.74 | 60.8 |
| 2.5 | 2.12 | -11.59 | -8.85 | 18.84 | 15.41 | 17.20 | 2.460 | 3.487 | 88.35 | 60.6 |
| 2.6 | 1.30 | -10.99 | -8.30 | 18.77 | 14.05 | 15.93 | 2.380 | 3.414 | 89.98 | 60.3 |
| 2.7 | 0.18 | -10.21 | -7.69 | 18.59 | 12.61 | 14.79 | 2.294 | 3.342 | 91.45 | 60.0 |
| 2.8 | -1.13 | -9.09 | -7.03 | 17.79 | 11.38 | 13.84 | 2.202 | 3.256 | 92.39 | 59.3 |
| 2.9 | -1.93 | -7.88 | -6.36 | 16.35 | 10.61 | 13.07 | 2.121 | 3.145 | 92.44 | 58.1 |
| 3.0 | -1.94 | -6.85 | -5.74 | 15.02 | 10.17 | 12.48 | 2.076 | 3.025 | 91.99 | 56.4 |
| 3.1 | -1.72 | -6.04 | -5.19 | 14.24 | 9.88 | 12.06 | 2.061 | 2.926 | 91.94 | 54.9 |
| 3.2 | -1.71 | -5.37 | -4.80 | 13.73 | 9.61 | 11.76 | 2.048 | 2.856 | 92.63 | 53.8 |
| 3.3 | -1.87 | -4.75 | -4.58 | 13.15 | 9.38 | 11.42 | 2.023 | 2.797 | 93.55 | 52.9 |
| 3.4 | -1.97 | -4.19 | -4.37 | 12.40 | 9.27 | 10.95 | 1.989 | 2.733 | 94.17 | 51.9 |
| 3.5 | -1.84 | -3.79 | -4.03 | 11.59 | 9.21 | 10.43 | 1.960 | 2.657 | 94.25 | 50.8 |
| 3.6 | -1.45 | -3.51 | -3.51 | 10.91 | 9.11 | 10.06 | 1.948 | 2.573 | 93.87 | 49.4 |
| 3.7 | -0.91 | -3.26 | -3.01 | 10.54 | 8.93 | 9.96 | 1.963 | 2.499 | 93.72 | 48.1 |
| 3.8 | -0.48 | -2.96 | -2.72 | 10.49 | 8.70 | 10.04 | 1.988 | 2.451 | 94.38 | 47.1 |
| 3.9 | -0.29 | -2.54 | -2.63 | 10.58 | 8.50 | 10.10 | 2.009 | 2.421 | 95.69 | 46.5 |
| 4.0 | -0.30 | -2.06 | -2.63 | 10.66 | 8.49 | 10.07 | 2.027 | 2.403 | 97.40 | 46.0 |
| 4.1 | -0.43 | -1.70 | -2.66 | 10.66 | 8.72 | 10.00 | 2.040 | 2.400 | 99.75 | 45.8 |
| 4.2 | -0.63 | -1.62 | -2.75 | 10.55 | 9.01 | 9.91 | 2.036 | 2.412 | 102.66 | 46.0 |
| 4.3 | -0.79 | -1.76 | -2.87 | 10.29 | 9.16 | 9.73 | 2.010 | 2.419 | 105.41 | 46.2 |
| 4.4 | -0.82 | -1.91 | -2.95 | 10.00 | 9.11 | 9.48 | 1.978 | 2.409 | 107.45 | 46.2 |
| 4.5 | -0.77 | -1.97 | -2.98 | 9.79 | 8.99 | 9.24 | 1.953 | 2.392 | 109.10 | 46.1 |
| 4.6 | -0.74 | -2.02 | -3.01 | 9.65 | 8.89 | 9.01 | 1.931 | 2.377 | 110.84 | 46.0 |
| 4.7 | -0.70 | -2.09 | -3.05 | 9.54 | 8.72 | 8.73 | 1.905 | 2.361 | 112.48 | 45.9 |
| 4.8 | -0.67 | -2.06 | -3.01 | 9.50 | 8.46 | 8.41 | 1.881 | 2.336 | 113.62 | 45.6 |
| 4.9 | -0.75 | -1.84 | -2.84 | 9.51 | 8.23 | 8.12 | 1.871 | 2.304 | 114.43 | 45.1 |
| 5.0 | -0.94 | -1.49 | -2.61 | 9.43 | 8.24 | 7.98 | 1.876 | 2.279 | 115.51 | 44.5 |
| 5.1 | -1.07 | -1.23 | -2.43 | 9.17 | 8.55 | 7.99 | 1.889 | 2.269 | 117.28 | 44.2 |
| 5.2 | -0.98 | -1.28 | -2.39 | 8.87 | 9.05 | 8.08 | 1.905 | 2.275 | 119.91 | 44.2 |
| 5.3 | -0.67 | -1.74 | -2.47 | 8.78 | 9.51 | 8.13 | 1.914 | 2.300 | 123.56 | 44.6 |
| 5.4 | -0.40 | -2.52 | -2.58 | 9.04 | 9.58 | 8.12 | 1.906 | 2.338 | 127.98 | 45.4 |
| 5.5 | -0.44 | -3.19 | -2.71 | 9.52 | 9.13 | 8.11 | 1.878 | 2.375 | 132.40 | 46.4 |
| 5.6 | -0.84 | -3.43 | -2.89 | 9.91 | 8.51 | 8.12 | 1.841 | 2.403 | 136.41 | 47.3 |
| 5.7 | -1.36 | -3.39 | -3.22 | 10.06 | 8.08 | 8.09 | 1.800 | 2.428 | 140.30 | 48.1 |
| 5.8 | -1.86 | -3.40 | -3.61 | 10.10 | 7.84 | 7.84 | 1.750 | 2.454 | 144.25 | 48.9 |
| 5.9 | -2.44 | -3.46 | -3.86 | 10.06 | 7.56 | 7.41 | 1.688 | 2.471 | 147.76 | 49.8 |
| 6.0 | -3.08 | -3.43 | -3.92 | 9.82 | 7.24 | 6.97 | 1.621 | 2.470 | 150.21 | 50.4 |
| 6.1 | -3.58 | -3.29 | -3.88 | 9.38 | 7.03 | 6.65 | 1.565 | 2.456 | 151.84 | 50.6 |
| 6.2 | -3.91 | -3.20 | -3.85 | 8.94 | 6.96 | 6.40 | 1.521 | 2.443 | 153.54 | 50.8 |
| 6.3 | -4.25 | -3.19 | -3.87 | 8.53 | 6.94 | 6.18 | 1.478 | 2.440 | 155.82 | 51.2 |
| 6.4 | -4.59 | -3.27 | -3.89 | 8.00 | 6.93 | 5.92 | 1.425 | 2.439 | 158.22 | 51.8 |
| 6.5 | -4.76 | -3.44 | -3.88 | 7.34 | 6.90 | 5.63 | 1.365 | 2.427 | 159.88 | 52.5 |
| 6.6 | -4.72 | -3.67 | -3.80 | 6.73 | 6.80 | 5.38 | 1.311 | 2.405 | 160.85 | 52.9 |
| 6.7 | -4.58 | -3.93 | -3.74 | 6.27 | 6.60 | 5.20 | 1.263 | 2.382 | 161.79 | 53.2 |
| 6.8 | -4.43 | -4.17 | -3.71 | 5.92 | 6.29 | 5.01 | 1.215 | 2.362 | 162.81 | 53.7 |
| 6.9 | -4.31 | -4.34 | -3.68 | 5.65 | 5.88 | 4.78 | 1.163 | 2.337 | 163.43 | 54.1 |
| 7.0 | -4.27 | -4.36 | -3.59 | 5.43 | 5.42 | 4.56 | 1.115 | 2.305 | 163.56 | 54.4 |
| 7.1 | -4.29 | -4.26 | -3.49 | 5.14 | 5.03 | 4.39 | 1.069 | 2.271 | 163.40 | 54.6 |
| 7.2 | -4.23 | -4.12 | -3.42 | 4.75 | 4.72 | 4.24 | 1.025 | 2.230 | 162.73 | 54.7 |
| 7.3 | -4.03 | -3.95 | -3.35 | 4.39 | 4.47 | 4.09 | 0.990 | 2.181 | 161.34 | 54.5 |
| 7.4 | -3.75 | -3.78 | -3.26 | 4.19 | 4.30 | 3.95 | 0.972 | 2.131 | 159.83 | 53.8 |
| 7.5 | -3.55 | -3.64 | -3.19 | 4.14 | 4.19 | 3.83 | 0.967 | 2.096 | 159.34 | 53.2 |
| 7.6 | -3.52 | -3.59 | -3.13 | 4.12 | 4.12 | 3.72 | 0.958 | 2.081 | 160.27 | 53.0 |
| 7.7 | -3.58 | -3.59 | -3.09 | 3.97 | 3.98 | 3.59 | 0.930 | 2.069 | 161.51 | 53.5 |
| 7.8 | -3.57 | -3.56 | -3.03 | 3.69 | 3.78 | 3.45 | 0.890 | 2.045 | 161.64 | 54.0 |
| 7.9 | -3.42 | -3.48 | -2.95 | 3.43 | 3.58 | 3.29 | 0.857 | 2.005 | 160.50 | 54.0 |
| 8.0 | -3.21 | -3.37 | -2.83 | 3.27 | 3.41 | 3.16 | 0.837 | 1.959 | 158.84 | 53.5 |
| 8.1 | -3.04 | -3.24 | -2.69 | 3.22 | 3.28 | 3.09 | 0.832 | 1.919 | 157.53 | 52.7 |
| 8.2 | -2.96 | -3.13 | -2.58 | 3.21 | 3.18 | 3.08 | 0.833 | 1.894 | 157.40 | 52.0 |
| 8.3 | -2.98 | -3.05 | -2.56 | 3.15 | 3.09 | 3.08 | 0.825 | 1.883 | 158.39 | 52.0 |
| 8.4 | -3.00 | -2.98 | -2.59 | 2.98 | 2.99 | 3.03 | 0.801 | 1.870 | 159.20 | 52.4 |
| 8.5 | -2.93 | -2.88 | -2.59 | 2.76 | 2.87 | 2.92 | 0.773 | 1.844 | 158.84 | 52.7 |
| 8.6 | -2.78 | -2.78 | -2.55 | 2.58 | 2.78 | 2.79 | 0.752 | 1.808 | 157.63 | 52.6 |
| 8.7 | -2.62 | -2.67 | -2.49 | 2.47 | 2.73 | 2.70 | 0.742 | 1.773 | 156.36 | 52.0 |
| 8.8 | -2.46 | -2.59 | -2.45 | 2.40 | 2.69 | 2.63 | 0.737 | 1.744 | 155.55 | 51.4 |
| 8.9 | -2.33 | -2.53 | -2.42 | 2.37 | 2.66 | 2.53 | 0.733 | 1.721 | 155.26 | 50.9 |
| 9.0 | -2.23 | -2.50 | -2.37 | 2.35 | 2.61 | 2.43 | 0.724 | 1.700 | 155.11 | 50.6 |
| 9.1 | -2.14 | -2.47 | -2.29 | 2.31 | 2.54 | 2.34 | 0.714 | 1.677 | 154.72 | 50.3 |
| 9.2 | -2.05 | -2.43 | -2.23 | 2.28 | 2.46 | 2.27 | 0.707 | 1.653 | 154.15 | 49.9 |
| 9.3 | -1.96 | -2.36 | -2.17 | 2.29 | 2.38 | 2.20 | 0.703 | 1.630 | 153.65 | 49.4 |
| 9.4 | -1.91 | -2.28 | -2.11 | 2.31 | 2.33 | 2.13 | 0.701 | 1.609 | 153.31 | 48.9 |
| 9.5 | -1.89 | -2.21 | -2.03 | 2.32 | 2.31 | 2.06 | 0.701 | 1.592 | 153.27 | 48.4 |
| 9.6 | -1.88 | -2.19 | -1.94 | 2.32 | 2.30 | 2.03 | 0.701 | 1.581 | 153.80 | 48.0 |
| 9.7 | -1.90 | -2.20 | -1.89 | 2.30 | 2.27 | 2.01 | 0.697 | 1.575 | 154.88 | 48.0 |
| 9.8 | -1.94 | -2.21 | -1.85 | 2.25 | 2.19 | 2.00 | 0.684 | 1.571 | 155.99 | 48.4 |
| 9.9 | -1.95 | -2.19 | -1.83 | 2.15 | 2.10 | 1.97 | 0.665 | 1.560 | 156.53 | 48.9 |
| 10.0 | -1.92 | -2.14 | -1.82 | 2.04 | 2.01 | 1.93 | 0.646 | 1.542 | 156.33 | 49.2 |
| 10.1 | -1.85 | -2.09 | -1.80 | 1.96 | 1.93 | 1.89 | 0.633 | 1.521 | 155.71 | 49.2 |
| 10.2 | -1.77 | -2.03 | -1.79 | 1.91 | 1.86 | 1.83 | 0.623 | 1.500 | 155.11 | 49.0 |
| 10.5 | -1.66 | -1.84 | -1.71 | 1.88 | 1.72 | 1.62 | 0.601 | 1.448 | 154.12 | 48.5 |
| 11.0 | -1.62 | -1.71 | -1.41 | 1.61 | 1.54 | 1.36 | 0.548 | 1.372 | 152.93 | 48.7 |
| 11.5 | -1.55 | -1.52 | -1.20 | 1.38 | 1.36 | 1.24 | 0.510 | 1.298 | 151.33 | 48.4 |
| 12.0 | -1.29 | -1.34 | -0.99 | 1.00 | 1.15 | 1.19 | 0.466 | 1.194 | 145.18 | 47.8 |
| 12.5 | -1.04 | -1.15 | -0.95 | 0.90 | 0.97 | 1.15 | 0.451 | 1.118 | 141.65 | 46.4 |
| 13.0 | -0.85 | -1.00 | -0.87 | 0.80 | 0.91 | 0.97 | 0.428 | 1.044 | 137.51 | 45.3 |
| 13.5 | -0.65 | -0.82 | -0.71 | 0.75 | 0.78 | 0.82 | 0.413 | 0.947 | 129.56 | 42.9 |
| 14.0 | -0.56 | -0.67 | -0.54 | 0.70 | 0.70 | 0.76 | 0.413 | 0.874 | 123.95 | 40.2 |
| 14.5 | -0.39 | -0.52 | -0.45 | 0.62 | 0.66 | 0.72 | 0.420 | 0.794 | 116.63 | 36.5 |
| 15.0 | -0.30 | -0.38 | -0.34 | 0.64 | 0.65 | 0.67 | 0.445 | 0.733 | 111.37 | 32.2 |
| 15.5 | -0.16 | -0.33 | -0.23 | 0.64 | 0.66 | 0.68 | 0.482 | 0.685 | 107.67 | 27.7 |
| 16.0 | -0.14 | -0.25 | -0.19 | 0.68 | 0.63 | 0.66 | 0.496 | 0.663 | 107.44 | 26.0 |
| 16.5 | -0.10 | -0.19 | -0.13 | 0.65 | 0.60 | 0.64 | 0.502 | 0.627 | 104.84 | 24.3 |
| 17.0 | -0.11 | -0.15 | -0.08 | 0.63 | 0.62 | 0.62 | 0.511 | 0.612 | 105.38 | 23.1 |
| 17.5 | -0.07 | -0.06 | -0.05 | 0.58 | 0.56 | 0.60 | 0.510 | 0.567 | 100.62 | 21.6 |
| 18.0 | -0.04 | -0.09 | -0.01 | 0.53 | 0.61 | 0.58 | 0.514 | 0.557 | 101.60 | 21.0 |
| 18.5 | 0.00 | -0.04 | 0.01 | 0.51 | 0.55 | 0.57 | 0.515 | 0.525 | 98.50 | 19.9 |
| 19.0 | 0.05 | -0.02 | 0.01 | 0.47 | 0.52 | 0.55 | 0.513 | 0.500 | 96.22 | 19.2 |

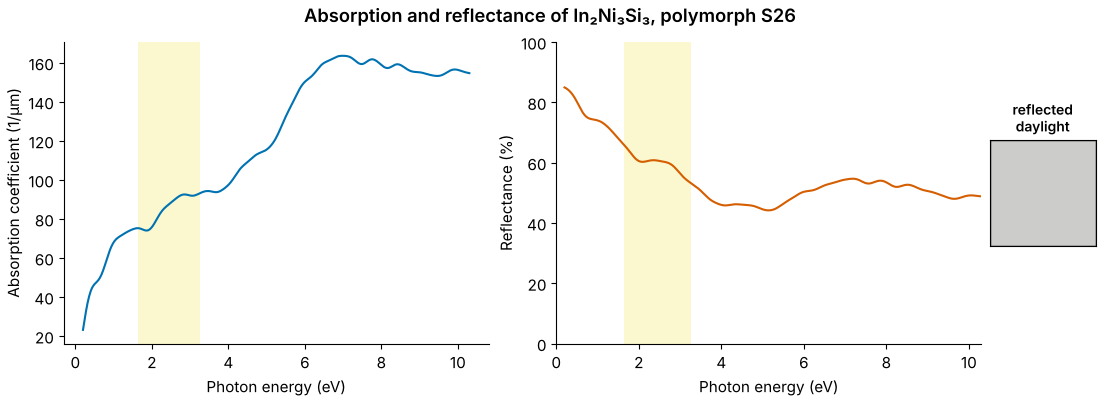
The absorption coefficient of the mean permittivity (left), and the reflectance face on as a mean over polarisations, smoothed by 0.05 eV (middle). Yellow marks the visible range. The square is the colour of reflected daylight.

Reflected daylight has the CIELAB coordinates L* 82, a* -1, b* 1, which is light grey.

#### Energy loss and films

A fast electron loses energy in proportion to −Im(1/ε), which peaks at a plasmon, where ε₁ passes through zero. A peak at which ε₁ stays far from zero comes from transitions between bands, and the main plasmon can lie above the range shown. Local fields, which are left out, move such peaks. The curve is highest near the end of its range, and isn't reliable there, since local fields can damp such a rise strongly and the calculated bands are running out.

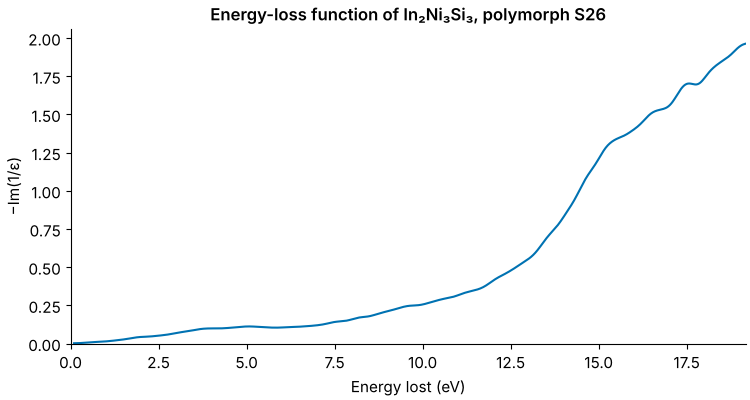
The loss function of the mean permittivity, as fast electrons would see it at small angles, smoothed by 0.1 eV.

A free-standing film of thickness d passes the share |(1 − r²) e^(iδ) / (1 − r² e^(2iδ))|² of the light, with r = (√ε − 1)/(√ε + 1) and δ = 2π √ε d/λ. The table gives it in %, for the mean permittivity.

| Wavelength (nm) | 5 nm | 20 nm | 50 nm |
| --- | --- | --- | --- |
| 193 | 37.5 | 3.7 | 0.0 |
| 248 | 41.2 | 7.0 | 0.2 |
| 355 | 45.7 | 9.5 | 0.6 |
| 405 | 44.8 | 9.1 | 0.6 |
| 486 | 41.0 | 7.8 | 0.6 |
| 589 | 40.7 | 8.2 | 0.8 |
| 656 | 43.0 | 9.1 | 1.0 |
| 1064 | 33.7 | 5.7 | 0.6 |
| 1550 | 29.0 | 4.8 | 0.7 |
| 2500 | 28.6 | 4.8 | 0.8 |

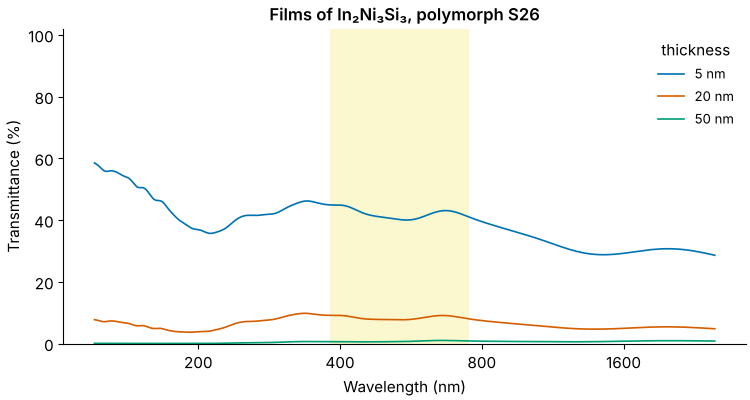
The transmittance of free-standing films of fine grains. Yellow marks the visible range.

#### Error bars

Each value was found again on each mesh alone. Its error bar is their standard deviation. The meshes are close to each other, and all have the same count along a₃, so that covers only part of the sampling's error, and not the smearing, the functional or the assumed damping.

|  | Value | 2×2×2 | 3×2×2 | 3×3×2 | ± |
| --- | --- | --- | --- | --- | --- |
| Plasma edge along x, where ε₁ first rises through zero (eV) | 1.63 | left out | 2.16 | 0.69 | 1.04 |
| Plasma energy of the free electrons, as a root mean square (eV) | 2.17 | left out | 1.85 | 2.44 | 0.41 |
| Least principal plasma energy (eV) | 0.67 | left out | 0.50 | 0.80 | 0.21 |
| Greatest principal plasma energy (eV) | 2.89 | left out | 3.02 | 3.18 | 0.12 |
| Reflectance at 193 nm (%) | 52.0 | 52.8 | 51.1 | 51.9 | 0.9 |
| Reflectance at 450 nm (%) | 59.7 | 57.9 | 61.1 | 59.9 | 1.6 |
| Reflectance at 589 nm (%) | 60.2 | 58.2 | 61.8 | 61.5 | 2.0 |
| Reflectance at 1550 nm (%) | 74.6 | 73.9 | 77.2 | 71.9 | 2.7 |

#### Limits

The filling is smeared by 0.2 eV, which lowers the plasma energy of a band not much wider than that. The error bars don't cover it.

Along an axis with only two k-points symmetry can cancel the velocity, so VASP's plasma energy along it is probably too low, and a value near zero isn't a result.

The plasma energy isn't converged with the k-mesh, and so neither is the infrared.

n, k, α, the loss function and the films use the plain mean of ε, which is rough wherever ε₁ has unlike signs along the axes.
